# Simulated properties of TaVCu18As3PO24, polymorph S51 (part 2 of 4)

The nominal charges in TaVCu18As3PO24 are Ta +5, V +5, Cu +1, As +5, P +5 and O -2. A structure search gave the polymorphs and their orderings their names. “The learned potential” is the interatomic potential of that search. PET-MAD and PET-OMat are open learned potentials, and are named wherever they're used. Our DFT code, like VASP, is a plane-wave DFT code. These logs supplement a report on the compound, whose other calculations supply the inputs that aren't derived here.

S51, an ordered state, as partly relaxed in r²SCAN+rVV10 with no U, in fractional coordinates:
P1; a 8.217, b 8.260, c 9.590, α 105.4, β 104.4, γ 109.4
Ta 0.857 0.165 0.504
V 0.169 0.858 0.010
Cu 0.426 0.055 0.845
Cu 0.728 0.758 0.350
Cu 0.602 0.970 0.675
Cu 0.294 0.261 0.164
Cu 0.017 0.017 0.769
Cu 0.350 0.683 0.260
Cu 0.766 0.736 0.857
Cu 0.054 0.421 0.336
Cu 0.939 0.644 0.683
Cu 0.632 0.936 0.175
Cu 0.340 0.672 0.755
Cu 0.664 0.340 0.244
Cu 0.088 0.392 0.836
Cu 0.381 0.084 0.335
Cu 0.262 0.289 0.656
Cu 0.969 0.596 0.169
Cu 0.683 0.359 0.765
Cu 0.010 0.007 0.246
As 0.499 0.520 0.005
As 0.523 0.505 0.508
As 0.187 0.829 0.509
P 0.837 0.191 0.005
O 0.786 0.946 0.541
O 0.736 0.576 0.495
O 0.237 0.065 0.980
O 0.572 0.731 0.991
O 0.288 0.449 0.021
O 0.539 0.664 0.675
O 0.659 0.535 0.168
O 0.365 0.489 0.343
O 0.121 0.619 0.527
O 0.074 0.218 0.460
O 0.483 0.360 0.840
O 0.645 0.126 0.019
O 0.825 0.045 0.857
O 0.865 0.346 0.677
O 0.984 0.206 0.150
O 0.680 0.162 0.333
O 0.451 0.292 0.521
O 0.397 0.902 0.490
O 0.898 0.382 0.989
O 0.960 0.800 0.044
O 0.159 0.690 0.846
O 0.202 0.992 0.672
O 0.333 0.862 0.171
O 0.024 0.810 0.347
Ta has 4 O at 1.86–1.89 Å; V has 4 O at 1.75–1.77 Å; Cu has 2 to 4 O at 1.88–2.30 Å (uncounted ones from 2.28); As has 4 O at 1.70–1.73 Å; P has 4 O at 1.54–1.56 Å.
By those neighbours, no two Ta share an anion; no two V share an anion; the Cu polyhedra share corners and edges with one another and form chains; no two As share an anion; no two P share an anion. All the bonds between cations and anions together form a three-dimensional network.

A calculation below may use another cell or other axes, or relax the structure again.

## Vibrations at the zone centre, in DFT: polymorph S51 of TaVCu18As3PO24

### The relaxed cell

Frequencies are curvatures of the energy at its minimum, and a low one moves a lot with a small error in the structure. So the cell and the atoms were relaxed again with the settings that give the forces: r²SCAN+rVV10 in our DFT code, with projector-augmented waves up to 500 eV and a mesh of 5×5×4 k-points through Γ. All the runs here are without spin polarisation or spin–orbit coupling. Our DFT code's steps follow, between which the energy can also shift slightly as the basis follows the cell. The aim was forces under 0.004 eV/Å and stresses under 0.01 GPa.

| Step | Energy above the lowest (meV/atom) | Largest force component (eV/Å) | Pressure (GPa) |
| --- | --- | --- | --- |
| 1 | 0.148 | 0.1041 | -0.367 |
| 2 | 0.060 | 0.0632 | -0.036 |
| 3 | 0.032 | 0.0514 | -0.007 |
| 4 | 0.014 | 0.0360 | -0.009 |
| 5 | 0.002 | 0.0197 | -0.001 |
| 6 | 0.000 | 0.0042 | -0.003 |
| 7 | 0.000 | 0.0009 | 0.000 |

The volume went from 11.454 to 11.444 Å³ per atom. The total energy at rest is -3357.8883 eV per atom, which compares only with runs of the same build and settings. The space group is P1 and the point group 1. The gap on this mesh is 0.61 eV. The primitive cell that it returned, averaged over that symmetry, has these vectors, as rows in Å. They fix the Cartesian axes x, y and z of every tensor below:

```
 8.2105  -0.0104   0.0179
-2.7579   7.7963  -0.0261
-2.3528  -3.5583   8.5893
```

| Atom | Fractional coordinates in the primitive cell |
| --- | --- |
| O1 | 0.77730 0.94475 0.53392 |
| O2 | 0.73750 0.57765 0.49643 |
| O3 | 0.24344 0.06614 0.98404 |
| O4 | 0.57071 0.72950 0.98999 |
| O5 | 0.28640 0.44729 0.01994 |
| O6 | 0.53944 0.66486 0.67684 |
| O7 | 0.65718 0.53311 0.16501 |
| O8 | 0.36645 0.49046 0.34532 |
| O9 | 0.12217 0.61745 0.52898 |
| O10 | 0.07367 0.21273 0.45653 |
| O11 | 0.48168 0.35854 0.83780 |
| O12 | 0.64704 0.12529 0.01835 |
| O13 | 0.82710 0.04663 0.85475 |
| O14 | 0.86524 0.34624 0.67622 |
| O15 | 0.98673 0.21015 0.14822 |
| O16 | 0.68053 0.16335 0.33217 |
| O17 | 0.45263 0.29432 0.52132 |
| O18 | 0.39516 0.90229 0.49112 |
| O19 | 0.89715 0.38383 0.98740 |
| O20 | 0.96061 0.80410 0.04713 |
| O21 | 0.15784 0.68952 0.84730 |
| O22 | 0.20191 0.99044 0.67370 |
| O23 | 0.33269 0.86127 0.17288 |
| O24 | 0.02109 0.80673 0.35022 |
| P1 | 0.83898 0.19350 0.00321 |
| V1 | 0.16966 0.85857 0.01286 |
| Cu1 | 0.42663 0.05391 0.84650 |
| Cu2 | 0.72457 0.75656 0.34558 |
| Cu3 | 0.60169 0.96984 0.67431 |
| Cu4 | 0.29585 0.26162 0.16633 |
| Cu5 | 0.01887 0.02007 0.76911 |
| Cu6 | 0.35259 0.68336 0.26227 |
| Cu7 | 0.76613 0.73705 0.85872 |
| Cu8 | 0.05468 0.42128 0.33593 |
| Cu9 | 0.93857 0.64352 0.68462 |
| Cu10 | 0.63233 0.93662 0.17303 |
| Cu11 | 0.33999 0.67274 0.75705 |
| Cu12 | 0.66345 0.34038 0.24322 |
| Cu13 | 0.08813 0.39083 0.83406 |
| Cu14 | 0.38167 0.08393 0.33624 |
| Cu15 | 0.25965 0.28636 0.65354 |
| Cu16 | 0.96749 0.59547 0.16973 |
| Cu17 | 0.68266 0.35879 0.76463 |
| Cu18 | 0.01242 0.00821 0.24707 |
| As1 | 0.49739 0.51802 0.00338 |
| As2 | 0.52483 0.50685 0.50976 |
| As3 | 0.18474 0.82656 0.50977 |
| Ta1 | 0.85613 0.16486 0.50159 |

### Displaced cells and force constants

Each atom that symmetry doesn't relate to an earlier one was moved by 0.015 Å, in as many directions as its site's symmetry needs, and in both senses unless symmetry turns one into the other. That takes 288 cells, where there would be 288 without symmetry. Our DFT code returned these energies in eV (at zero smearing) and forces along x, y and z in eV/Å, with the shifts in Å:

```
at rest; energy -161178.638260
O1 -0.00015 -0.00003 0.00028
O2 -0.00005 0.00033 0.00014
O3 0.00014 0.00017 -0.00053
O4 0.00005 0.00003 -0.00016
O5 0.00018 0.00006 -0.00029
O6 0.00012 0.00011 -0.00015
O7 -0.00012 -0.00006 0.00002
O8 0.00005 0.00018 -0.00009
O9 -0.00025 0.00006 -0.00029
O10 0.00008 -0.00011 -0.00001
O11 -0.00004 -0.00005 0.00004
O12 0.00013 0.00003 -0.00021
O13 0.00004 0.00002 -0.00027
O14 0.00029 0.00005 0.00027
O15 0.00019 -0.00025 -0.00031
O16 0.00002 -0.00003 0.00002
O17 0.00007 0.00010 0.00017
O18 0.00022 -0.00015 -0.00006
O19 0.00021 -0.00017 -0.00017
O20 0.00046 0.00016 -0.00046
O21 -0.00088 0.00003 0.00040
O22 0.00007 -0.00011 0.00000
O23 0.00016 -0.00043 0.00004
O24 0.00003 -0.00009 0.00026
P1 -0.00054 0.00016 0.00076
V1 0.00006 -0.00002 -0.00035
Cu1 0.00009 -0.00007 0.00009
Cu2 -0.00004 -0.00010 -0.00013
Cu3 0.00013 -0.00003 -0.00008
Cu4 -0.00014 0.00020 0.00016
Cu5 -0.00011 -0.00010 -0.00017
Cu6 0.00005 -0.00002 0.00018
Cu7 -0.00002 0.00012 0.00017
Cu8 -0.00026 0.00005 -0.00008
Cu9 0.00026 -0.00014 0.00031
Cu10 -0.00017 -0.00004 -0.00014
Cu11 0.00007 -0.00005 0.00033
Cu12 0.00022 -0.00015 -0.00001
Cu13 -0.00019 -0.00008 0.00010
Cu14 -0.00030 0.00021 0.00025
Cu15 0.00008 0.00005 -0.00004
Cu16 -0.00008 -0.00014 0.00007
Cu17 -0.00012 0.00019 -0.00011
Cu18 0.00004 -0.00012 0.00012
As1 0.00005 -0.00016 0.00055
As2 -0.00010 -0.00032 -0.00017
As3 -0.00031 0.00018 -0.00033
Ta1 0.00031 0.00048 -0.00011

O1 moved by 0.01500 -0.00002 0.00003; energy -161178.637840
O1 -0.05561 -0.00414 0.04807
O2 -0.00174 -0.00507 0.00086
O3 -0.00082 0.00090 -0.00142
O4 0.00001 -0.00017 -0.00052
O5 0.00036 0.00005 -0.00036
O6 -0.00003 0.00299 -0.00016
O7 -0.00379 0.00200 0.00191
O8 -0.00050 0.00028 -0.00024
O9 0.00053 0.00081 -0.00029
O10 -0.00881 0.00803 0.00094
O11 0.00025 -0.00015 0.00034
O12 -0.00101 -0.00004 -0.00312
O13 -0.00298 0.00024 -0.00515
O14 -0.00309 -0.00416 0.00469
O15 -0.00015 -0.00059 -0.00171
O16 -0.00579 -0.00230 -0.00617
O17 -0.00037 0.00001 0.00028
O18 0.01709 0.00267 0.00347
O19 -0.00006 -0.00076 -0.00029
O20 0.00053 0.00032 -0.00058
O21 -0.00071 0.00033 0.00041
O22 0.01118 -0.00087 -0.00031
O23 -0.00029 -0.00080 0.00014
O24 0.00879 -0.00031 -0.00023
P1 -0.00016 0.00143 0.00229
V1 -0.00037 -0.00048 -0.00111
Cu1 -0.00234 0.00042 0.00116
Cu2 0.01537 -0.01820 -0.03428
Cu3 0.00653 0.00100 -0.00430
Cu4 -0.00016 0.00020 0.00010
Cu5 -0.00134 -0.00205 -0.00073
Cu6 0.00133 -0.00043 -0.00058
Cu7 0.00049 -0.00016 0.00059
Cu8 -0.00044 -0.00011 -0.00008
Cu9 0.00041 -0.00055 0.00020
Cu10 -0.00074 -0.00088 0.00087
Cu11 -0.00055 -0.00103 0.00047
Cu12 0.00014 -0.00041 0.00075
Cu13 0.00006 0.00079 0.00108
Cu14 -0.00045 0.00125 -0.00025
Cu15 0.00051 0.00070 0.00053
Cu16 0.00001 0.00021 0.00076
Cu17 0.00035 0.00019 -0.00042
Cu18 0.00089 -0.00020 -0.00007
As1 -0.00068 0.00024 -0.00063
As2 0.00294 -0.00159 -0.00166
As3 -0.00884 0.00009 0.00106
Ta1 0.03403 0.02026 -0.00629

O1 moved by -0.01500 0.00002 -0.00003; energy -161178.637835
O1 0.05730 0.00696 -0.04835
O2 0.00159 0.00573 -0.00059
O3 0.00110 -0.00053 0.00032
O4 0.00009 0.00022 0.00016
O5 -0.00002 0.00007 -0.00024
O6 0.00025 -0.00280 -0.00011
O7 0.00352 -0.00225 -0.00203
O8 0.00060 0.00006 0.00006
O9 -0.00104 -0.00070 -0.00027
O10 0.00885 -0.00797 -0.00101
O11 -0.00032 0.00004 -0.00028
O12 0.00125 0.00009 0.00265
O13 0.00310 -0.00022 0.00458
O14 0.00375 0.00425 -0.00417
O15 0.00052 0.00009 0.00104
O16 0.00597 0.00238 0.00623
O17 0.00051 0.00018 0.00007
O18 -0.01711 -0.00302 -0.00365
O19 0.00048 0.00041 -0.00006
O20 0.00041 0.00001 -0.00036
O21 -0.00105 -0.00027 0.00039
O22 -0.01085 0.00065 0.00047
O23 0.00059 -0.00004 -0.00008
O24 -0.00864 0.00010 0.00062
P1 -0.00089 -0.00105 -0.00068
V1 0.00048 0.00038 0.00044
Cu1 0.00249 -0.00056 -0.00098
Cu2 -0.01589 0.01820 0.03413
Cu3 -0.00711 -0.00118 0.00479
Cu4 -0.00013 0.00019 0.00024
Cu5 0.00117 0.00188 0.00035
Cu6 -0.00121 0.00041 0.00100
Cu7 -0.00054 0.00039 -0.00026
Cu8 -0.00010 0.00018 -0.00005
Cu9 0.00013 0.00027 0.00041
Cu10 0.00040 0.00076 -0.00105
Cu11 0.00070 0.00093 0.00018
Cu12 0.00030 0.00010 -0.00075
Cu13 -0.00043 -0.00094 -0.00087
Cu14 -0.00015 -0.00086 0.00075
Cu15 -0.00035 -0.00062 -0.00064
Cu16 -0.00019 -0.00047 -0.00058
Cu17 -0.00058 0.00021 0.00021
Cu18 -0.00082 -0.00008 0.00036
As1 0.00082 -0.00057 0.00179
As2 -0.00313 0.00098 0.00130
As3 0.00812 0.00034 -0.00179
Ta1 -0.03393 -0.02238 0.00630

O1 moved by -0.00500 0.01414 -0.00005; energy -161178.635246
O1 0.01055 -0.42662 -0.00892
O2 -0.00200 0.02369 -0.00069
O3 0.00116 -0.00081 0.00070
O4 -0.00031 0.00176 0.00265
O5 0.00053 0.00038 0.00000
O6 0.00223 0.00322 -0.00163
O7 0.00077 -0.00510 0.00112
O8 0.00112 0.00481 -0.00006
O9 -0.00028 0.00119 -0.00037
O10 0.04045 -0.00117 -0.00936
O11 0.00051 0.00026 -0.00036
O12 0.00136 -0.00058 -0.00242
O13 0.00419 -0.00178 -0.00638
O14 -0.01141 0.01375 0.02394
O15 0.00011 0.00029 -0.00223
O16 -0.01941 0.00037 -0.03059
O17 0.00172 0.00430 -0.00060
O18 -0.00166 -0.00114 -0.00031
O19 0.00025 -0.00157 0.00138
O20 0.00042 0.00052 0.00044
O21 -0.00083 0.00144 0.00199
O22 -0.00695 -0.00023 -0.00053
O23 -0.00028 -0.00236 -0.00009
O24 -0.00798 -0.00033 0.00300
P1 -0.00097 0.00307 0.00446
V1 0.00002 0.00034 -0.00038
Cu1 0.00016 -0.00032 0.00135
Cu2 -0.01075 0.02415 0.03932
Cu3 -0.01312 -0.00025 0.00936
Cu4 0.00008 -0.00030 -0.00057
Cu5 0.00642 0.00002 0.01176
Cu6 -0.00057 -0.00151 -0.00125
Cu7 0.00033 -0.00015 0.00061
Cu8 0.00034 -0.00175 0.00027
Cu9 0.00140 -0.00226 0.00209
Cu10 -0.00022 0.00366 -0.00370
Cu11 -0.00084 -0.00024 0.00018
Cu12 0.00074 -0.00203 -0.00113
Cu13 -0.00159 0.00107 -0.00103
Cu14 0.00187 0.00139 -0.00008
Cu15 -0.00095 0.00151 -0.00205
Cu16 -0.00059 -0.00139 -0.00099
Cu17 0.00093 0.00104 -0.00040
Cu18 0.00005 0.00227 0.00177
As1 -0.00053 -0.00268 -0.00003
As2 -0.00742 -0.01115 0.00001
As3 0.00292 -0.00315 0.00008
Ta1 0.00803 0.37434 -0.03032

O1 moved by 0.00500 -0.01414 0.00005; energy -161178.635356
O1 -0.01520 0.40166 0.01650
O2 0.00200 -0.02363 0.00084
O3 -0.00087 0.00116 -0.00174
O4 0.00039 -0.00166 -0.00291
O5 -0.00017 -0.00024 -0.00058
O6 -0.00205 -0.00303 0.00140
O7 -0.00098 0.00493 -0.00139
O8 -0.00105 -0.00444 -0.00015
O9 -0.00021 -0.00102 -0.00021
O10 -0.03896 0.00077 0.00909
O11 -0.00060 -0.00036 0.00042
O12 -0.00107 0.00058 0.00194
O13 -0.00396 0.00182 0.00557
O14 0.01156 -0.01315 -0.02263
O15 0.00025 -0.00079 0.00151
O16 0.01881 -0.00040 0.02972
O17 -0.00160 -0.00409 0.00095
O18 0.00221 0.00088 0.00023
O19 0.00017 0.00119 -0.00168
O20 0.00050 -0.00018 -0.00136
O21 -0.00093 -0.00135 -0.00115
O22 0.00706 0.00003 0.00061
O23 0.00057 0.00149 0.00015
O24 0.00804 0.00016 -0.00249
P1 -0.00010 -0.00261 -0.00280
V1 0.00010 -0.00041 -0.00034
Cu1 -0.00003 0.00020 -0.00114
Cu2 0.01131 -0.02504 -0.04196
Cu3 0.01324 0.00001 -0.00943
Cu4 -0.00036 0.00069 0.00090
Cu5 -0.00651 -0.00036 -0.01196
Cu6 0.00073 0.00143 0.00162
Cu7 -0.00037 0.00037 -0.00028
Cu8 -0.00085 0.00179 -0.00040
Cu9 -0.00086 0.00188 -0.00151
Cu10 -0.00017 -0.00363 0.00348
Cu11 0.00098 0.00012 0.00045
Cu12 -0.00029 0.00167 0.00120
Cu13 0.00115 -0.00122 0.00115
Cu14 -0.00241 -0.00093 0.00057
Cu15 0.00109 -0.00142 0.00185
Cu16 0.00042 0.00110 0.00114
Cu17 -0.00108 -0.00064 0.00014
Cu18 0.00002 -0.00246 -0.00140
As1 0.00067 0.00227 0.00110
As2 0.00734 0.01050 -0.00034
As3 -0.00361 0.00341 -0.00073
Ta1 -0.00433 -0.34710 0.02606

O1 moved by -0.00368 -0.00557 0.01343; energy -161178.636728
O1 0.05923 0.16624 -0.14281
O2 0.00044 -0.00273 -0.00468
O3 -0.00084 0.00046 -0.00215
O4 -0.00007 0.00159 0.00202
O5 0.00033 0.00030 0.00012
O6 -0.00074 -0.00455 -0.00036
O7 0.00095 -0.00136 -0.00646
O8 -0.00018 -0.00010 -0.00107
O9 -0.00057 -0.00168 -0.00142
O10 -0.01724 -0.00511 0.00345
O11 -0.00076 0.00071 0.00027
O12 -0.00294 -0.00158 0.00696
O13 -0.01058 0.00170 0.02593
O14 0.00992 0.00089 -0.01988
O15 0.00060 -0.00006 0.00466
O16 0.00902 -0.00633 0.00900
O17 0.00024 -0.00122 -0.00037
O18 -0.00749 -0.00117 -0.00494
O19 -0.00046 0.00241 0.00050
O20 -0.00002 -0.00037 0.00001
O21 -0.00118 0.00002 0.00087
O22 0.00578 -0.00044 -0.00278
O23 0.00232 -0.00011 0.00126
O24 -0.00649 0.00038 -0.00223
P1 0.00388 -0.00667 -0.01029
V1 -0.00082 0.00124 -0.00433
Cu1 0.00224 -0.00034 -0.00301
Cu2 -0.02729 0.04411 0.09508
Cu3 0.00009 -0.00041 0.00063
Cu4 -0.00047 0.00045 -0.00001
Cu5 -0.00380 -0.00120 -0.00851
Cu6 0.00123 0.00061 0.00226
Cu7 -0.00029 0.00143 -0.00068
Cu8 -0.00064 0.00094 0.00001
Cu9 0.00086 0.00068 0.00073
Cu10 -0.00164 0.00001 0.00511
Cu11 0.00099 0.00080 -0.00024
Cu12 0.00004 0.00100 -0.00023
Cu13 0.00078 0.00056 0.00142
Cu14 -0.00174 -0.00074 0.00122
Cu15 0.00129 -0.00075 0.00168
Cu16 -0.00062 -0.00005 -0.00056
Cu17 -0.00076 0.00010 0.00027
Cu18 -0.00110 -0.00139 0.00073
As1 0.00062 -0.00328 0.00047
As2 0.00060 0.00530 0.00369
As3 0.00278 0.00379 0.00593
Ta1 -0.01549 -0.19411 0.04276

O1 moved by 0.00368 0.00557 -0.01343; energy -161178.636703
O1 -0.06001 -0.16972 0.14530
O2 -0.00052 0.00338 0.00494
O3 0.00108 -0.00003 0.00097
O4 0.00014 -0.00154 -0.00237
O5 0.00002 -0.00019 -0.00070
O6 0.00092 0.00468 0.00009
O7 -0.00118 0.00107 0.00644
O8 0.00027 0.00045 0.00088
O9 0.00007 0.00182 0.00084
O10 0.01747 0.00509 -0.00348
O11 0.00069 -0.00083 -0.00020
O12 0.00311 0.00166 -0.00738
O13 0.01035 -0.00172 -0.02568
O14 -0.00965 -0.00078 0.02090
O15 -0.00022 -0.00043 -0.00524
O16 -0.00904 0.00653 -0.00895
O17 -0.00011 0.00141 0.00072
O18 0.00802 0.00092 0.00480
O19 0.00088 -0.00272 -0.00080
O20 0.00095 0.00070 -0.00094
O21 -0.00057 0.00005 -0.00007
O22 -0.00554 0.00023 0.00280
O23 -0.00198 -0.00077 -0.00115
O24 0.00656 -0.00056 0.00275
P1 -0.00489 0.00694 0.01175
V1 0.00092 -0.00135 0.00363
Cu1 -0.00208 0.00021 0.00321
Cu2 0.02870 -0.04749 -0.09974
Cu3 -0.00049 0.00029 -0.00025
Cu4 0.00017 -0.00005 0.00034
Cu5 0.00355 0.00100 0.00823
Cu6 -0.00112 -0.00067 -0.00189
Cu7 0.00023 -0.00117 0.00102
Cu8 0.00011 -0.00088 -0.00015
Cu9 -0.00032 -0.00101 -0.00012
Cu10 0.00134 -0.00013 -0.00550
Cu11 -0.00083 -0.00090 0.00090
Cu12 0.00040 -0.00133 0.00024
Cu13 -0.00120 -0.00071 -0.00124
Cu14 0.00115 0.00117 -0.00073
Cu15 -0.00115 0.00084 -0.00180
Cu16 0.00046 -0.00023 0.00070
Cu17 0.00059 0.00029 -0.00049
Cu18 0.00121 0.00117 -0.00049
As1 -0.00049 0.00297 0.00064
As2 -0.00078 -0.00591 -0.00400
As3 -0.00343 -0.00350 -0.00660
Ta1 0.01623 0.20170 -0.04209

O2 moved by 0.01500 -0.00002 0.00003; energy -161178.635195
O1 -0.00177 -0.00283 -0.00081
O2 -0.40365 -0.11255 -0.02075
O3 0.00004 0.00028 -0.00048
O4 -0.00099 0.00114 -0.00296
O5 0.00016 -0.00001 0.00056
O6 0.01504 0.00322 -0.01391
O7 -0.00188 0.00149 -0.00264
O8 0.01348 0.00412 0.00583
O9 0.01434 0.00262 -0.00238
O10 0.00266 0.00087 -0.00004
O11 -0.00030 -0.00001 -0.00088
O12 -0.00043 0.00033 0.00080
O13 -0.00123 0.00009 0.00059
O14 0.00446 -0.00941 0.00117
O15 0.00107 0.00035 0.00138
O16 0.00188 -0.00548 -0.00033
O17 0.00304 0.00828 -0.00176
O18 0.00234 0.00093 -0.00065
O19 0.00014 -0.00033 0.00052
O20 0.00205 0.00094 0.00151
O21 -0.00719 -0.00062 0.00246
O22 0.00313 0.00204 -0.00034
O23 0.00042 -0.00036 -0.00028
O24 0.00254 0.00183 -0.00104
P1 -0.00038 0.00086 -0.00119
V1 -0.00223 -0.00083 -0.00119
Cu1 -0.00023 -0.00009 -0.00050
Cu2 0.00422 -0.00592 0.00516
Cu3 0.00015 0.00172 0.00018
Cu4 0.00055 -0.00093 -0.00219
Cu5 -0.00047 -0.00104 -0.00110
Cu6 -0.00061 0.00200 -0.00083
Cu7 0.00449 0.00014 0.00219
Cu8 -0.00122 0.00040 0.00050
Cu9 0.03324 -0.00012 0.03864
Cu10 -0.00053 -0.00007 0.00082
Cu11 -0.00289 0.00016 0.00005
Cu12 -0.00154 0.00309 0.00683
Cu13 -0.00128 -0.00073 -0.00066
Cu14 0.00098 -0.00056 -0.00059
Cu15 -0.00108 -0.00132 0.00162
Cu16 -0.00009 0.00037 0.00036
Cu17 0.00082 0.00023 0.00077
Cu18 0.00025 -0.00102 0.00010
As1 0.00072 -0.00025 0.00151
As2 0.32796 0.10907 -0.01793
As3 -0.00569 -0.00470 0.00031
Ta1 -0.00448 0.00258 0.00157

O2 moved by -0.01500 0.00002 -0.00003; energy -161178.635036
O1 0.00155 0.00266 0.00133
O2 0.43550 0.12759 0.01667
O3 0.00025 0.00004 -0.00058
O4 0.00110 -0.00107 0.00267
O5 0.00021 0.00015 -0.00118
O6 -0.01605 -0.00301 0.01484
O7 0.00166 -0.00169 0.00284
O8 -0.01505 -0.00384 -0.00725
O9 -0.01450 -0.00245 0.00186
O10 -0.00256 -0.00110 0.00002
O11 0.00021 -0.00010 0.00101
O12 0.00066 -0.00025 -0.00120
O13 0.00129 -0.00003 -0.00111
O14 -0.00387 0.00946 -0.00061
O15 -0.00074 -0.00089 -0.00205
O16 -0.00188 0.00545 0.00031
O17 -0.00316 -0.00889 0.00219
O18 -0.00191 -0.00121 0.00053
O19 0.00028 0.00000 -0.00085
O20 -0.00116 -0.00061 -0.00252
O21 0.00548 0.00061 -0.00138
O22 -0.00299 -0.00224 0.00037
O23 -0.00011 -0.00050 0.00034
O24 -0.00242 -0.00193 0.00151
P1 -0.00065 -0.00054 0.00273
V1 0.00245 0.00080 0.00058
Cu1 0.00039 -0.00004 0.00068
Cu2 -0.00424 0.00573 -0.00545
Cu3 0.00010 -0.00187 -0.00035
Cu4 -0.00093 0.00144 0.00265
Cu5 0.00027 0.00081 0.00073
Cu6 0.00072 -0.00226 0.00126
Cu7 -0.00469 0.00009 -0.00193
Cu8 0.00091 -0.00025 -0.00065
Cu9 -0.03173 -0.00017 -0.03619
Cu10 0.00018 0.00001 -0.00112
Cu11 0.00327 -0.00020 0.00054
Cu12 0.00210 -0.00339 -0.00689
Cu13 0.00091 0.00058 0.00087
Cu14 -0.00164 0.00101 0.00118
Cu15 0.00134 0.00143 -0.00177
Cu16 -0.00007 -0.00063 -0.00020
Cu17 -0.00108 0.00016 -0.00104
Cu18 -0.00016 0.00078 0.00016
As1 -0.00068 -0.00011 -0.00046
As2 -0.35873 -0.12305 0.01965
As3 0.00504 0.00502 -0.00099
Ta1 0.00513 -0.00157 -0.00175

O2 moved by -0.00500 0.01414 -0.00005; energy -161178.637740
O1 -0.00474 0.02310 0.00515
O2 0.02551 -0.06503 0.02742
O3 0.00011 0.00049 -0.00033
O4 -0.00002 -0.00151 -0.00117
O5 0.00007 -0.00024 -0.00083
O6 -0.01084 -0.00559 0.00626
O7 0.00068 -0.00163 -0.00430
O8 -0.00738 -0.00541 -0.00253
O9 -0.00285 -0.00103 0.00039
O10 0.00250 0.00016 0.00088
O11 0.00032 -0.00043 -0.00161
O12 0.00034 0.00041 -0.00043
O13 0.00017 0.00006 -0.00031
O14 -0.00453 0.00876 0.00081
O15 -0.00008 -0.00031 -0.00078
O16 -0.00542 0.00970 0.00036
O17 0.01746 0.00935 -0.00144
O18 0.00018 0.00038 0.00005
O19 0.00017 0.00006 -0.00070
O20 0.00024 -0.00011 -0.00067
O21 0.00141 -0.00296 0.00072
O22 0.00008 -0.00024 0.00009
O23 -0.00018 -0.00036 -0.00014
O24 0.00175 0.00065 0.00022
P1 -0.00047 -0.00065 0.00109
V1 0.00071 -0.00085 -0.00120
Cu1 0.00015 -0.00016 0.00014
Cu2 -0.00171 0.00286 0.00136
Cu3 0.00167 -0.00136 -0.00099
Cu4 -0.00021 0.00124 0.00147
Cu5 -0.00091 0.00073 -0.00068
Cu6 0.00001 -0.00081 0.00043
Cu7 -0.00136 -0.00024 -0.00148
Cu8 0.00012 0.00026 -0.00001
Cu9 -0.01749 0.00832 -0.02440
Cu10 0.00132 -0.00236 0.00052
Cu11 0.00164 -0.00020 0.00041
Cu12 -0.00020 -0.00202 -0.00030
Cu13 0.00026 0.00018 0.00118
Cu14 0.00028 -0.00146 -0.00211
Cu15 -0.00188 -0.00027 0.00156
Cu16 -0.00033 0.00005 0.00041
Cu17 0.00050 0.00098 0.00161
Cu18 -0.00060 -0.00078 -0.00001
As1 0.00084 0.00127 0.00230
As2 0.00011 0.03567 -0.00385
As3 -0.00109 0.00066 -0.00147
Ta1 0.00371 -0.00932 -0.00310

O2 moved by 0.00500 -0.01414 0.00005; energy -161178.637735
O1 0.00430 -0.02247 -0.00450
O2 -0.02792 0.06373 -0.02657
O3 0.00018 -0.00015 -0.00073
O4 0.00011 0.00158 0.00084
O5 0.00029 0.00037 0.00026
O6 0.01094 0.00580 -0.00636
O7 -0.00090 0.00149 0.00432
O8 0.00727 0.00571 0.00213
O9 0.00238 0.00114 -0.00096
O10 -0.00232 -0.00036 -0.00092
O11 -0.00040 0.00033 0.00170
O12 -0.00009 -0.00033 0.00004
O13 -0.00011 -0.00003 -0.00021
O14 0.00522 -0.00878 -0.00016
O15 0.00046 -0.00018 0.00015
O16 0.00549 -0.00992 -0.00046
O17 -0.01781 -0.00964 0.00177
O18 0.00026 -0.00068 -0.00019
O19 0.00025 -0.00039 0.00038
O20 0.00068 0.00044 -0.00027
O21 -0.00310 0.00306 0.00025
O22 0.00007 0.00002 -0.00008
O23 0.00051 -0.00051 0.00022
O24 -0.00166 -0.00080 0.00028
P1 -0.00057 0.00099 0.00042
V1 -0.00054 0.00080 0.00048
Cu1 0.00002 0.00003 0.00004
Cu2 0.00155 -0.00268 -0.00190
Cu3 -0.00139 0.00129 0.00082
Cu4 -0.00010 -0.00084 -0.00112
Cu5 0.00068 -0.00093 0.00031
Cu6 0.00006 0.00074 -0.00006
Cu7 0.00132 0.00046 0.00177
Cu8 -0.00061 -0.00016 -0.00015
Cu9 0.01783 -0.00823 0.02486
Cu10 -0.00164 0.00229 -0.00078
Cu11 -0.00148 0.00011 0.00025
Cu12 0.00063 0.00171 0.00032
Cu13 -0.00065 -0.00033 -0.00100
Cu14 -0.00089 0.00189 0.00265
Cu15 0.00208 0.00036 -0.00168
Cu16 0.00016 -0.00032 -0.00026
Cu17 -0.00073 -0.00057 -0.00188
Cu18 0.00068 0.00053 0.00026
As1 -0.00075 -0.00161 -0.00125
As2 0.00297 -0.03496 0.00319
As3 0.00042 -0.00031 0.00082
Ta1 -0.00315 0.01032 0.00293

O2 moved by -0.00368 -0.00557 0.01343; energy -161178.636967
O1 0.00292 -0.00852 -0.00602
O2 0.13201 0.09054 -0.11920
O3 0.00024 0.00059 -0.00022
O4 -0.00011 -0.00244 0.00688
O5 0.00110 0.00001 0.00179
O6 -0.02283 -0.00272 0.00494
O7 0.00309 -0.00643 0.01761
O8 0.01414 0.00461 0.00142
O9 -0.00250 -0.00051 -0.00351
O10 -0.00284 -0.00068 -0.00140
O11 -0.00021 -0.00003 0.00365
O12 0.00048 0.00003 0.00114
O13 -0.00023 0.00112 0.00126
O14 0.00490 -0.00692 -0.00251
O15 0.00058 0.00005 0.00129
O16 -0.00149 0.00552 -0.00266
O17 -0.00906 -0.00934 -0.00237
O18 -0.00067 -0.00084 -0.00126
O19 0.00003 0.00015 0.00118
O20 0.00214 0.00072 0.00132
O21 -0.00139 0.00158 -0.00674
O22 0.00018 -0.00044 -0.00104
O23 0.00143 -0.00044 0.00121
O24 -0.00333 -0.00179 -0.00027
P1 0.00001 -0.00037 -0.00275
V1 -0.00403 0.00038 -0.00070
Cu1 0.00003 0.00005 -0.00042
Cu2 0.00061 0.00042 -0.00270
Cu3 -0.00007 -0.00139 0.00064
Cu4 0.00062 -0.00068 -0.00031
Cu5 -0.00016 0.00106 0.00075
Cu6 0.00015 0.00120 0.00009
Cu7 0.00036 0.00085 0.00189
Cu8 -0.00152 0.00003 0.00022
Cu9 0.03673 -0.00793 0.06992
Cu10 -0.00123 0.00175 -0.00306
Cu11 0.00344 0.00001 -0.00062
Cu12 -0.00013 -0.00096 -0.00507
Cu13 -0.00017 -0.00059 -0.00115
Cu14 -0.00197 0.00138 0.00240
Cu15 0.00128 0.00074 -0.00097
Cu16 0.00073 -0.00006 -0.00072
Cu17 -0.00153 -0.00204 -0.00079
Cu18 0.00058 0.00058 -0.00016
As1 -0.00453 0.00134 -0.00784
As2 -0.15123 -0.06648 0.04226
As3 0.00247 0.00161 0.00296
Ta1 0.00103 0.00522 0.00966

O2 moved by 0.00368 0.00557 -0.01343; energy -161178.636975
O1 -0.00322 0.00838 0.00665
O2 -0.12971 -0.08929 0.11850
O3 0.00006 -0.00024 -0.00083
O4 0.00017 0.00255 -0.00725
O5 -0.00077 0.00010 -0.00238
O6 0.02193 0.00313 -0.00476
O7 -0.00335 0.00649 -0.01810
O8 -0.01422 -0.00419 -0.00173
O9 0.00204 0.00060 0.00297
O10 0.00300 0.00048 0.00138
O11 0.00012 -0.00009 -0.00361
O12 -0.00027 0.00006 -0.00147
O13 0.00029 -0.00107 -0.00177
O14 -0.00427 0.00698 0.00306
O15 -0.00020 -0.00054 -0.00191
O16 0.00153 -0.00561 0.00271
O17 0.00897 0.00907 0.00244
O18 0.00111 0.00054 0.00112
O19 0.00039 -0.00049 -0.00150
O20 -0.00121 -0.00039 -0.00223
O21 -0.00020 -0.00149 0.00762
O22 -0.00006 0.00021 0.00106
O23 -0.00109 -0.00043 -0.00112
O24 0.00347 0.00167 0.00078
P1 -0.00102 0.00072 0.00425
V1 0.00417 -0.00047 -0.00004
Cu1 0.00013 -0.00018 0.00060
Cu2 -0.00074 -0.00028 0.00221
Cu3 0.00032 0.00128 -0.00079
Cu4 -0.00092 0.00106 0.00062
Cu5 -0.00005 -0.00126 -0.00110
Cu6 -0.00008 -0.00126 0.00026
Cu7 -0.00040 -0.00059 -0.00160
Cu8 0.00103 0.00007 -0.00038
Cu9 -0.03379 0.00763 -0.06626
Cu10 0.00091 -0.00185 0.00279
Cu11 -0.00316 -0.00006 0.00126
Cu12 0.00060 0.00066 0.00505
Cu13 -0.00021 0.00045 0.00136
Cu14 0.00133 -0.00096 -0.00184
Cu15 -0.00108 -0.00064 0.00088
Cu16 -0.00091 -0.00020 0.00086
Cu17 0.00127 0.00239 0.00056
Cu18 -0.00050 -0.00085 0.00041
As1 0.00471 -0.00164 0.00898
As2 0.14742 0.06503 -0.04412
As3 -0.00315 -0.00126 -0.00363
Ta1 -0.00038 -0.00429 -0.00993

O3 moved by 0.01500 -0.00002 0.00003; energy -161178.637819
O1 -0.00110 0.00070 -0.00073
O2 -0.00015 0.00026 0.00019
O3 -0.05930 0.00064 0.04251
O4 -0.00025 0.00011 -0.00034
O5 -0.00107 -0.00383 0.00079
O6 0.00036 0.00009 0.00028
O7 -0.00058 0.00038 -0.00035
O8 -0.00351 0.00192 0.00174
O9 -0.00043 -0.00018 -0.00034
O10 0.00039 0.00003 -0.00031
O11 -0.00010 0.00194 -0.00005
O12 0.01257 0.00219 0.00222
O13 0.01083 -0.00073 -0.00118
O14 0.00029 0.00041 0.00029
O15 0.00664 0.00011 -0.00036
O16 -0.00044 -0.00085 0.00026
O17 -0.00011 0.00003 0.00019
O18 -0.00052 0.00021 -0.00212
O19 0.00100 0.00019 -0.00017
O20 -0.00663 0.01025 -0.00131
O21 -0.00479 -0.00628 0.00168
O22 -0.00221 0.00027 -0.00488
O23 -0.00690 -0.00373 -0.00295
O24 0.00012 -0.00044 -0.00046
P1 -0.00719 0.00074 0.00205
V1 0.04105 0.01672 -0.00341
Cu1 0.00307 -0.00029 -0.00121
Cu2 -0.00005 -0.00011 -0.00021
Cu3 -0.00187 0.00032 0.00072
Cu4 0.01775 -0.01907 -0.03354
Cu5 -0.00040 -0.00180 0.00015
Cu6 0.00003 0.00011 0.00035
Cu7 0.00006 0.00092 0.00048
Cu8 -0.00029 0.00012 0.00041
Cu9 0.00105 0.00088 0.00175
Cu10 -0.00046 0.00085 -0.00043
Cu11 0.00014 -0.00034 0.00009
Cu12 0.00145 -0.00047 -0.00040
Cu13 -0.00003 -0.00025 0.00012
Cu14 -0.00005 -0.00083 0.00005
Cu15 0.00040 -0.00018 0.00023
Cu16 -0.00019 -0.00046 0.00009
Cu17 -0.00056 -0.00056 -0.00007
Cu18 0.00121 0.00017 0.00007
As1 0.00244 -0.00117 -0.00015
As2 -0.00050 -0.00004 -0.00165
As3 -0.00090 0.00107 0.00062
Ta1 -0.00026 -0.00004 -0.00068

O3 moved by -0.01500 0.00002 -0.00003; energy -161178.637821
O1 0.00082 -0.00077 0.00134
O2 0.00007 0.00041 0.00010
O3 0.05821 -0.00282 -0.04275
O4 0.00033 -0.00004 0.00000
O5 0.00145 0.00398 -0.00139
O6 -0.00013 0.00015 -0.00055
O7 0.00032 -0.00046 0.00039
O8 0.00363 -0.00146 -0.00177
O9 -0.00007 0.00032 -0.00023
O10 -0.00023 -0.00024 0.00029
O11 0.00004 -0.00202 0.00010
O12 -0.01201 -0.00208 -0.00260
O13 -0.01096 0.00077 0.00051
O14 0.00029 -0.00033 0.00025
O15 -0.00638 -0.00058 -0.00017
O16 0.00049 0.00076 -0.00019
O17 0.00024 0.00016 0.00019
O18 0.00099 -0.00050 0.00204
O19 -0.00057 -0.00051 -0.00018
O20 0.00759 -0.01028 0.00045
O21 0.00303 0.00630 -0.00097
O22 0.00229 -0.00047 0.00492
O23 0.00711 0.00269 0.00307
O24 -0.00005 0.00028 0.00101
P1 0.00617 -0.00046 -0.00045
V1 -0.04058 -0.01405 0.00258
Cu1 -0.00220 0.00030 0.00094
Cu2 -0.00002 -0.00011 -0.00007
Cu3 0.00215 -0.00037 -0.00087
Cu4 -0.01756 0.01938 0.03384
Cu5 0.00008 0.00162 -0.00067
Cu6 0.00007 -0.00015 -0.00001
Cu7 -0.00011 -0.00066 -0.00011
Cu8 -0.00023 -0.00003 -0.00060
Cu9 -0.00051 -0.00116 -0.00113
Cu10 0.00011 -0.00090 0.00013
Cu11 0.00000 0.00022 0.00057
Cu12 -0.00104 0.00013 0.00032
Cu13 -0.00036 0.00012 0.00010
Cu14 -0.00053 0.00129 0.00032
Cu15 -0.00024 0.00028 -0.00032
Cu16 0.00003 0.00021 0.00003
Cu17 0.00033 0.00093 -0.00014
Cu18 -0.00111 -0.00038 0.00011
As1 -0.00234 0.00081 0.00128
As2 0.00029 -0.00059 0.00125
As3 0.00024 -0.00077 -0.00135
Ta1 0.00088 0.00104 0.00041

O3 moved by -0.00500 0.01414 -0.00005; energy -161178.635727
O1 0.00086 -0.00102 0.00078
O2 0.00010 0.00071 0.00073
O3 0.02272 -0.34722 -0.02676
O4 0.00124 0.00406 -0.00129
O5 -0.00176 0.02017 -0.00163
O6 0.00071 0.00013 -0.00100
O7 0.00048 0.00470 -0.00004
O8 0.00107 -0.00568 0.00020
O9 -0.00025 -0.00107 0.00096
O10 0.00011 0.00009 0.00032
O11 0.00127 0.00302 -0.00105
O12 -0.00015 -0.00001 0.00045
O13 -0.00874 0.00017 0.00019
O14 0.00064 0.00090 0.00140
O15 -0.00754 -0.00118 0.00265
O16 -0.00005 -0.00243 0.00066
O17 -0.00032 0.00177 0.00282
O18 0.00208 -0.00092 -0.00414
O19 0.00041 0.00225 0.00037
O20 0.02774 -0.00084 -0.00468
O21 -0.00897 0.01452 0.01458
O22 0.00474 -0.00258 -0.01015
O23 -0.01197 0.00147 -0.01934
O24 -0.00016 0.00011 -0.00235
P1 0.00120 -0.00510 -0.00053
V1 -0.00107 0.28574 -0.01986
Cu1 -0.01155 0.00038 0.00813
Cu2 0.00014 -0.00060 -0.00084
Cu3 -0.00038 -0.00008 0.00183
Cu4 -0.01322 0.03222 0.04573
Cu5 0.00756 0.00073 0.01380
Cu6 -0.00011 -0.00009 -0.00161
Cu7 -0.00089 0.00196 0.00076
Cu8 -0.00072 -0.00107 -0.00103
Cu9 0.00040 0.00108 -0.00087
Cu10 0.00084 0.00141 -0.00049
Cu11 -0.00055 0.00120 0.00042
Cu12 -0.00007 -0.00183 -0.00160
Cu13 0.00044 -0.00087 0.00191
Cu14 0.00125 0.00152 -0.00428
Cu15 0.00071 -0.00057 0.00045
Cu16 -0.00038 -0.00148 0.00020
Cu17 -0.00100 -0.00023 -0.00009
Cu18 0.00007 0.00225 -0.00134
As1 -0.00572 -0.01010 0.00070
As2 -0.00044 -0.00271 -0.00029
As3 -0.00052 0.00454 0.00521
Ta1 -0.00025 0.00055 0.00001

O3 moved by 0.00500 -0.01414 0.00005; energy -161178.635633
O1 -0.00113 0.00097 -0.00018
O2 -0.00019 -0.00006 -0.00047
O3 -0.01854 0.36829 0.01911
O4 -0.00113 -0.00402 0.00097
O5 0.00203 -0.01961 0.00112
O6 -0.00047 0.00009 0.00073
O7 -0.00069 -0.00482 0.00012
O8 -0.00102 0.00613 -0.00004
O9 -0.00026 0.00120 -0.00160
O10 0.00007 -0.00031 -0.00037
O11 -0.00129 -0.00310 0.00108
O12 0.00029 0.00004 -0.00091
O13 0.00882 -0.00016 -0.00076
O14 -0.00007 -0.00083 -0.00090
O15 0.00786 0.00070 -0.00328
O16 0.00011 0.00240 -0.00060
O17 0.00046 -0.00162 -0.00253
O18 -0.00167 0.00069 0.00405
O19 0.00000 -0.00264 -0.00072
O20 -0.02790 0.00135 0.00391
O21 0.00763 -0.01513 -0.01450
O22 -0.00478 0.00234 0.01053
O23 0.01283 -0.00242 0.02024
O24 0.00023 -0.00028 0.00295
P1 -0.00221 0.00552 0.00208
V1 -0.00126 -0.30831 0.02229
Cu1 0.01197 -0.00028 -0.00812
Cu2 -0.00022 0.00039 0.00056
Cu3 0.00067 0.00000 -0.00201
Cu4 0.01201 -0.03056 -0.04215
Cu5 -0.00804 -0.00069 -0.01456
Cu6 0.00021 0.00004 0.00190
Cu7 0.00086 -0.00170 -0.00037
Cu8 0.00021 0.00119 0.00086
Cu9 0.00018 -0.00136 0.00159
Cu10 -0.00120 -0.00153 0.00020
Cu11 0.00066 -0.00130 0.00026
Cu12 0.00043 0.00155 0.00157
Cu13 -0.00082 0.00082 -0.00166
Cu14 -0.00180 -0.00114 0.00471
Cu15 -0.00056 0.00069 -0.00053
Cu16 0.00021 0.00126 -0.00009
Cu17 0.00077 0.00062 -0.00011
Cu18 0.00003 -0.00249 0.00151
As1 0.00573 0.00977 0.00040
As2 0.00020 0.00216 -0.00005
As3 -0.00009 -0.00434 -0.00600
Ta1 0.00088 0.00043 -0.00025

O3 moved by -0.00368 -0.00557 0.01343; energy -161178.636822
O1 -0.00093 0.00094 -0.00085
O2 -0.00002 0.00042 0.00028
O3 0.05289 0.13284 -0.14418
O4 0.00029 -0.00149 -0.00032
O5 0.00074 -0.00317 -0.00355
O6 -0.00041 0.00069 -0.00030
O7 -0.00033 -0.00107 -0.00052
O8 0.00084 0.00033 -0.00570
O9 -0.00070 0.00131 0.00023
O10 0.00005 -0.00032 0.00067
O11 -0.00053 -0.00352 -0.00013
O12 -0.00680 -0.00111 -0.00431
O13 0.00723 -0.00092 -0.00234
O14 -0.00002 0.00032 0.00074
O15 -0.00388 0.00058 -0.00319
O16 0.00114 0.00097 -0.00018
O17 0.00025 0.00138 0.00152
O18 -0.00297 -0.00164 0.00640
O19 -0.00019 -0.00228 -0.00133
O20 -0.01130 -0.00637 -0.00035
O21 0.00561 0.00602 -0.01280
O22 -0.01036 0.00063 0.02912
O23 0.00847 -0.01026 0.00319
O24 0.00010 0.00030 0.00418
P1 0.00208 0.00397 0.00728
V1 -0.01652 -0.16301 0.04543
Cu1 0.00435 0.00072 -0.00225
Cu2 -0.00018 0.00026 -0.00014
Cu3 0.00233 -0.00029 -0.00277
Cu4 -0.02882 0.04537 0.08996
Cu5 -0.00312 -0.00033 -0.00953
Cu6 -0.00034 0.00078 0.00048
Cu7 0.00132 -0.00054 0.00080
Cu8 -0.00076 0.00027 -0.00032
Cu9 0.00026 0.00076 0.00131
Cu10 -0.00118 -0.00100 0.00064
Cu11 0.00058 -0.00005 0.00035
Cu12 0.00143 0.00065 0.00192
Cu13 0.00040 -0.00047 0.00006
Cu14 -0.00351 0.00055 0.00695
Cu15 -0.00031 0.00142 -0.00076
Cu16 -0.00009 0.00083 0.00041
Cu17 0.00057 0.00085 -0.00050
Cu18 -0.00189 -0.00220 0.00254
As1 0.00083 0.00523 0.00297
As2 0.00048 -0.00271 0.00109
As3 0.00323 -0.00646 -0.00946
Ta1 -0.00033 0.00076 -0.00272

O3 moved by 0.00368 0.00557 -0.01343; energy -161178.636848
O1 0.00068 -0.00104 0.00157
O2 -0.00008 0.00025 -0.00001
O3 -0.05198 -0.13027 0.14227
O4 -0.00018 0.00153 -0.00001
O5 -0.00040 0.00333 0.00297
O6 0.00063 -0.00045 0.00000
O7 0.00008 0.00094 0.00057
O8 -0.00076 0.00018 0.00558
O9 0.00019 -0.00121 -0.00086
O10 0.00010 0.00010 -0.00069
O11 0.00050 0.00348 0.00019
O12 0.00706 0.00116 0.00392
O13 -0.00725 0.00095 0.00178
O14 0.00061 -0.00025 -0.00021
O15 0.00427 -0.00107 0.00255
O16 -0.00111 -0.00100 0.00021
O17 -0.00010 -0.00119 -0.00119
O18 0.00352 0.00133 -0.00653
O19 0.00061 0.00191 0.00099
O20 0.01197 0.00646 -0.00055
O21 -0.00714 -0.00593 0.01324
O22 0.01077 -0.00072 -0.03001
O23 -0.00800 0.00909 -0.00293
O24 -0.00003 -0.00049 -0.00371
P1 -0.00315 -0.00358 -0.00574
V1 0.01667 0.15748 -0.04728
Cu1 -0.00363 -0.00074 0.00197
Cu2 0.00012 -0.00047 -0.00013
Cu3 -0.00208 0.00023 0.00261
Cu4 0.02722 -0.04186 -0.08606
Cu5 0.00265 0.00017 0.00878
Cu6 0.00042 -0.00080 -0.00013
Cu7 -0.00132 0.00077 -0.00040
Cu8 0.00024 -0.00016 0.00017
Cu9 0.00029 -0.00102 -0.00067
Cu10 0.00082 0.00091 -0.00091
Cu11 -0.00047 -0.00006 0.00031
Cu12 -0.00098 -0.00093 -0.00193
Cu13 -0.00079 0.00037 0.00016
Cu14 0.00288 -0.00011 -0.00626
Cu15 0.00048 -0.00135 0.00067
Cu16 -0.00007 -0.00105 -0.00027
Cu17 -0.00082 -0.00047 0.00029
Cu18 0.00190 0.00192 -0.00225
As1 -0.00074 -0.00557 -0.00190
As2 -0.00068 0.00207 -0.00142
As3 -0.00391 0.00687 0.00883
Ta1 0.00098 0.00027 0.00245

O4 moved by 0.01500 -0.00002 0.00003; energy -161178.637730
O1 -0.00018 -0.00041 0.00001
O2 -0.00109 -0.00010 -0.00046
O3 -0.00014 0.00133 0.00013
O4 -0.07108 0.00382 0.03399
O5 0.00214 0.01784 -0.00157
O6 -0.00293 0.00075 -0.00624
O7 -0.00129 -0.01316 0.00651
O8 -0.00037 0.00026 -0.00177
O9 -0.00089 0.00092 -0.00157
O10 0.00023 -0.00007 0.00020
O11 -0.00247 -0.00902 -0.00244
O12 0.00016 -0.00167 0.00037
O13 0.00002 0.00141 0.00007
O14 0.00047 -0.00025 0.00023
O15 0.00020 -0.00032 -0.00021
O16 -0.00382 0.00142 0.00054
O17 -0.00009 -0.00013 -0.00030
O18 0.00015 -0.00015 -0.00038
O19 0.00070 0.00002 -0.00006
O20 0.02181 0.00431 0.00478
O21 0.01110 -0.00278 -0.00136
O22 0.00004 -0.00047 -0.00048
O23 0.00964 -0.00201 0.00137
O24 0.00004 0.00013 0.00016
P1 -0.00044 -0.00048 -0.00029
V1 -0.01179 0.00141 -0.00222
Cu1 0.00026 0.00033 0.00016
Cu2 -0.00016 -0.00144 -0.00183
Cu3 0.00031 -0.00029 0.00011
Cu4 0.00025 -0.00133 0.00171
Cu5 -0.00058 -0.00112 -0.00033
Cu6 0.00080 0.00087 0.00184
Cu7 0.00738 0.00048 -0.00123
Cu8 -0.00034 0.00014 0.00011
Cu9 -0.00220 0.00104 0.00079
Cu10 0.01491 -0.01716 -0.02741
Cu11 -0.00016 -0.00165 0.00133
Cu12 -0.00049 0.00137 -0.00007
Cu13 -0.00130 0.00045 -0.00225
Cu14 -0.00022 0.00072 0.00104
Cu15 0.00119 0.00037 0.00132
Cu16 -0.00165 0.00054 -0.00045
Cu17 -0.00058 -0.00084 -0.00042
Cu18 0.00124 -0.00057 -0.00033
As1 0.03313 0.01397 -0.00325
As2 -0.00022 0.00085 0.00137
As3 -0.00087 -0.00025 0.00004
Ta1 -0.00080 0.00087 -0.00125

O4 moved by -0.01500 0.00002 -0.00003; energy -161178.637735
O1 -0.00011 0.00034 0.00057
O2 0.00101 0.00078 0.00075
O3 0.00044 -0.00098 -0.00119
O4 0.06980 -0.00657 -0.03354
O5 -0.00210 -0.01838 0.00100
O6 0.00312 -0.00049 0.00595
O7 0.00110 0.01282 -0.00622
O8 0.00047 0.00009 0.00161
O9 0.00041 -0.00082 0.00105
O10 -0.00006 -0.00013 -0.00022
O11 0.00241 0.00870 0.00229
O12 0.00009 0.00177 -0.00078
O13 0.00006 -0.00137 -0.00062
O14 0.00010 0.00035 0.00032
O15 0.00018 -0.00017 -0.00041
O16 0.00386 -0.00137 -0.00033
O17 0.00023 0.00033 0.00065
O18 0.00029 -0.00016 0.00025
O19 -0.00028 -0.00035 -0.00028
O20 -0.02032 -0.00385 -0.00561
O21 -0.01304 0.00281 0.00204
O22 0.00009 0.00024 0.00048
O23 -0.00946 0.00119 -0.00123
O24 0.00003 -0.00032 0.00039
P1 -0.00064 0.00079 0.00183
V1 0.01191 -0.00147 0.00161
Cu1 -0.00010 -0.00044 0.00004
Cu2 0.00006 0.00125 0.00150
Cu3 -0.00005 0.00023 -0.00027
Cu4 -0.00055 0.00176 -0.00141
Cu5 0.00036 0.00093 0.00000
Cu6 -0.00067 -0.00091 -0.00153
Cu7 -0.00671 -0.00005 0.00108
Cu8 -0.00018 -0.00005 -0.00030
Cu9 0.00274 -0.00130 -0.00018
Cu10 -0.01475 0.01700 0.02694
Cu11 0.00029 0.00155 -0.00070
Cu12 0.00093 -0.00165 0.00004
Cu13 0.00094 -0.00060 0.00251
Cu14 -0.00037 -0.00031 -0.00057
Cu15 -0.00102 -0.00030 -0.00139
Cu16 0.00146 -0.00080 0.00059
Cu17 0.00034 0.00118 0.00020
Cu18 -0.00118 0.00031 0.00056
As1 -0.03278 -0.01082 0.00404
As2 0.00001 -0.00153 -0.00176
As3 0.00025 0.00065 -0.00072
Ta1 0.00140 0.00011 0.00098

O4 moved by -0.00500 0.01414 -0.00005; energy -161178.635264
O1 -0.00032 0.00173 0.00261
O2 0.00135 -0.00069 -0.00251
O3 0.00032 0.00383 -0.00063
O4 0.02939 -0.40825 -0.02982
O5 0.00589 0.00424 -0.00226
O6 0.00361 -0.00159 -0.00542
O7 -0.00136 0.01465 -0.01318
O8 0.00009 -0.00026 -0.00158
O9 0.00067 -0.00071 0.00152
O10 0.00065 0.00020 0.00079
O11 -0.00100 0.01553 0.00605
O12 -0.00039 0.01305 -0.00237
O13 0.00102 0.00161 -0.00083
O14 0.00020 0.00022 0.00018
O15 0.00119 0.00183 -0.00021
O16 0.00145 -0.00674 0.00225
O17 -0.00012 -0.00032 0.00104
O18 0.00000 -0.00026 0.00046
O19 0.00087 0.00279 -0.00060
O20 0.00051 -0.00221 -0.00147
O21 -0.00727 0.00007 0.00124
O22 0.00043 0.00136 0.00153
O23 -0.00901 -0.00008 0.00050
O24 -0.00021 -0.00064 0.00010
P1 -0.00493 -0.00492 0.00099
V1 0.00184 -0.00471 0.00053
Cu1 0.00074 -0.00124 0.00080
Cu2 -0.00140 0.00384 0.00101
Cu3 0.00030 -0.00003 -0.00002
Cu4 -0.00069 -0.00094 0.00171
Cu5 -0.00096 -0.00028 -0.00026
Cu6 0.00007 0.00091 0.00131
Cu7 -0.00800 0.00194 0.00591
Cu8 -0.00018 -0.00038 -0.00050
Cu9 -0.00003 -0.00039 0.00129
Cu10 -0.01456 0.03815 0.04614
Cu11 0.00378 -0.00053 0.00675
Cu12 0.00155 -0.00270 -0.00006
Cu13 -0.00120 0.00111 -0.00064
Cu14 -0.00046 -0.00083 -0.00038
Cu15 -0.00153 0.00054 -0.00285
Cu16 0.00134 0.00048 0.00028
Cu17 0.00211 0.00051 -0.00090
Cu18 -0.00135 -0.00053 -0.00103
As1 -0.00505 0.33067 -0.01637
As2 -0.00014 0.00110 0.00150
As3 0.00050 0.00076 -0.00158
Ta1 0.00029 -0.00186 -0.00101

O4 moved by 0.00500 -0.01414 0.00005; energy -161178.635110
O1 0.00003 -0.00182 -0.00212
O2 -0.00145 0.00139 0.00279
O3 -0.00003 -0.00353 -0.00042
O4 -0.02608 0.44193 0.02461
O5 -0.00620 -0.00467 0.00176
O6 -0.00347 0.00179 0.00532
O7 0.00158 -0.01608 0.01450
O8 0.00000 0.00061 0.00145
O9 -0.00116 0.00080 -0.00208
O10 -0.00049 -0.00040 -0.00081
O11 0.00142 -0.01727 -0.00725
O12 0.00063 -0.01268 0.00200
O13 -0.00092 -0.00153 0.00026
O14 0.00039 -0.00013 0.00034
O15 -0.00080 -0.00233 -0.00039
O16 -0.00150 0.00668 -0.00191
O17 0.00027 0.00054 -0.00075
O18 0.00045 -0.00004 -0.00059
O19 -0.00042 -0.00312 0.00029
O20 0.00029 0.00252 0.00049
O21 0.00553 -0.00004 -0.00049
O22 -0.00032 -0.00164 -0.00158
O23 0.00928 -0.00078 -0.00041
O24 0.00030 0.00046 0.00045
P1 0.00382 0.00525 0.00052
V1 -0.00168 0.00468 -0.00117
Cu1 -0.00060 0.00130 -0.00060
Cu2 0.00136 -0.00418 -0.00136
Cu3 -0.00004 -0.00002 -0.00012
Cu4 0.00039 0.00144 -0.00145
Cu5 0.00075 0.00011 -0.00006
Cu6 0.00005 -0.00098 -0.00101
Cu7 0.00786 -0.00160 -0.00554
Cu8 -0.00033 0.00047 0.00032
Cu9 0.00058 0.00010 -0.00069
Cu10 0.01375 -0.03705 -0.04424
Cu11 -0.00364 0.00060 -0.00613
Cu12 -0.00112 0.00265 -0.00002
Cu13 0.00088 -0.00130 0.00095
Cu14 -0.00014 0.00126 0.00088
Cu15 0.00183 -0.00050 0.00292
Cu16 -0.00159 -0.00078 -0.00015
Cu17 -0.00255 -0.00020 0.00074
Cu18 0.00139 0.00029 0.00126
As1 0.00257 -0.36292 0.01956
As2 -0.00007 -0.00185 -0.00188
As3 -0.00115 -0.00035 0.00094
Ta1 0.00034 0.00292 0.00088

O4 moved by -0.00368 -0.00557 0.01343; energy -161178.636884
O1 -0.00037 0.00195 0.00264
O2 -0.00270 -0.00093 0.00700
O3 0.00004 -0.00284 -0.00140
O4 0.04593 0.15134 -0.12959
O5 -0.00499 -0.01111 -0.00183
O6 -0.00911 -0.00048 0.02488
O7 0.00333 -0.02117 0.00475
O8 -0.00011 0.00014 0.00403
O9 -0.00105 0.00140 -0.00104
O10 0.00029 -0.00010 0.00057
O11 -0.00065 0.01453 0.00142
O12 0.00043 -0.00247 -0.00244
O13 -0.00002 -0.00240 -0.00116
O14 0.00026 0.00071 0.00103
O15 -0.00026 -0.00089 -0.00105
O16 0.00163 -0.00010 -0.00673
O17 -0.00023 0.00086 0.00209
O18 0.00093 -0.00010 0.00081
O19 -0.00003 -0.00159 -0.00132
O20 -0.00703 0.00046 -0.00593
O21 0.00490 0.00015 -0.00293
O22 0.00011 0.00030 0.00132
O23 -0.00738 0.00168 -0.00313
O24 0.00107 0.00056 0.00137
P1 0.00010 0.00279 0.00303
V1 0.00513 0.00188 0.00974
Cu1 0.00055 -0.00128 0.00045
Cu2 0.00065 -0.00001 0.00183
Cu3 -0.00007 0.00099 -0.00071
Cu4 0.00014 0.00131 -0.00105
Cu5 0.00054 0.00066 -0.00036
Cu6 -0.00173 -0.00192 -0.00044
Cu7 -0.00267 0.00006 -0.00025
Cu8 -0.00029 0.00026 -0.00032
Cu9 0.00206 -0.00089 -0.00205
Cu10 -0.02146 0.03693 0.07037
Cu11 0.00034 -0.00080 -0.00357
Cu12 -0.00109 0.00294 -0.00079
Cu13 0.00174 -0.00080 0.00236
Cu14 -0.00059 -0.00014 -0.00082
Cu15 -0.00123 0.00063 -0.00057
Cu16 -0.00125 -0.00060 0.00058
Cu17 0.00072 0.00118 0.00024
Cu18 0.00119 0.00006 0.00080
As1 -0.01203 -0.16538 0.04153
As2 0.00404 -0.00444 -0.00928
As3 -0.00117 -0.00031 -0.00334
Ta1 0.00139 -0.00305 -0.00075

O4 moved by 0.00368 0.00557 -0.01343; energy -161178.636896
O1 0.00008 -0.00201 -0.00204
O2 0.00268 0.00159 -0.00676
O3 0.00026 0.00319 0.00035
O4 -0.04620 -0.14836 0.12895
O5 0.00494 0.01078 0.00099
O6 0.00958 0.00082 -0.02595
O7 -0.00299 0.01997 -0.00419
O8 0.00019 0.00019 -0.00426
O9 0.00058 -0.00133 0.00057
O10 -0.00012 -0.00010 -0.00060
O11 0.00069 -0.01476 -0.00147
O12 -0.00019 0.00259 0.00205
O13 0.00010 0.00248 0.00062
O14 0.00033 -0.00060 -0.00047
O15 0.00064 0.00038 0.00043
O16 -0.00163 0.00023 0.00685
O17 0.00037 -0.00070 -0.00176
O18 -0.00049 -0.00020 -0.00093
O19 0.00045 0.00126 0.00097
O20 0.00785 -0.00018 0.00505
O21 -0.00669 -0.00011 0.00371
O22 0.00003 -0.00053 -0.00130
O23 0.00767 -0.00252 0.00324
O24 -0.00098 -0.00074 -0.00082
P1 -0.00117 -0.00248 -0.00151
V1 -0.00501 -0.00188 -0.01047
Cu1 -0.00038 0.00117 -0.00026
Cu2 -0.00071 -0.00018 -0.00214
Cu3 0.00034 -0.00107 0.00055
Cu4 -0.00043 -0.00087 0.00136
Cu5 -0.00077 -0.00085 0.00002
Cu6 0.00181 0.00184 0.00079
Cu7 0.00319 0.00034 0.00029
Cu8 -0.00022 -0.00017 0.00014
Cu9 -0.00154 0.00062 0.00265
Cu10 0.02034 -0.03471 -0.06802
Cu11 -0.00026 0.00073 0.00409
Cu12 0.00153 -0.00309 0.00075
Cu13 -0.00210 0.00060 -0.00208
Cu14 0.00001 0.00056 0.00131
Cu15 0.00139 -0.00055 0.00047
Cu16 0.00103 0.00031 -0.00043
Cu17 -0.00095 -0.00084 -0.00047
Cu18 -0.00112 -0.00029 -0.00055
As1 0.01242 0.16083 -0.04183
As2 -0.00427 0.00388 0.00898
As3 0.00054 0.00073 0.00265
Ta1 -0.00082 0.00399 0.00044

O5 moved by 0.01500 -0.00002 0.00003; energy -161178.635022
O1 0.00004 0.00041 0.00069
O2 -0.00008 0.00020 0.00114
O3 -0.00113 -0.00227 -0.00124
O4 0.00230 0.00757 -0.00221
O5 -0.43742 -0.12733 -0.01419
O6 -0.00030 0.00016 -0.00134
O7 0.01573 0.00457 0.00683
O8 -0.00217 0.00210 -0.00338
O9 -0.00032 0.00017 0.00037
O10 0.00140 0.00045 0.00230
O11 0.01566 0.00371 -0.01449
O12 0.00316 0.00165 -0.00091
O13 0.00341 0.00204 -0.00076
O14 -0.00650 -0.00090 0.00225
O15 0.00250 0.00144 -0.00138
O16 0.00017 0.00009 -0.00013
O17 -0.00123 0.00102 -0.00247
O18 -0.00099 0.00031 0.00179
O19 0.01382 0.00342 -0.00223
O20 0.00329 0.00120 -0.00075
O21 0.00323 -0.00859 0.00008
O22 -0.00103 -0.00015 0.00059
O23 0.00249 -0.00616 0.00071
O24 0.00128 0.00065 0.00220
P1 -0.00473 -0.00493 0.00138
V1 -0.00446 0.00138 0.00121
Cu1 0.00008 0.00171 0.00028
Cu2 0.00083 -0.00144 -0.00279
Cu3 -0.00035 -0.00016 -0.00074
Cu4 0.00395 -0.00530 0.00509
Cu5 -0.00096 -0.00146 -0.00131
Cu6 -0.00155 0.00349 0.00724
Cu7 -0.00114 -0.00126 0.00174
Cu8 -0.00031 0.00050 0.00015
Cu9 -0.00073 -0.00081 -0.00039
Cu10 0.00115 -0.00088 -0.00078
Cu11 0.00102 -0.00001 0.00148
Cu12 -0.00042 0.00212 -0.00090
Cu13 0.03432 -0.00235 0.03880
Cu14 -0.00046 0.00016 0.00103
Cu15 0.00505 0.00013 0.00230
Cu16 -0.00149 0.00016 0.00071
Cu17 -0.00319 0.00039 -0.00054
Cu18 0.00028 -0.00106 0.00006
As1 0.35704 0.12300 -0.02507
As2 0.00072 -0.00014 0.00087
As3 0.00002 0.00110 -0.00227
Ta1 -0.00200 -0.00015 -0.00101

O5 moved by -0.01500 0.00002 -0.00003; energy -161178.635174
O1 -0.00034 -0.00047 -0.00012
O2 -0.00003 0.00045 -0.00083
O3 0.00138 0.00269 0.00023
O4 -0.00192 -0.00672 0.00179
O5 0.40635 0.11293 0.01879
O6 0.00055 0.00007 0.00101
O7 -0.01424 -0.00462 -0.00555
O8 0.00223 -0.00166 0.00304
O9 -0.00018 -0.00006 -0.00095
O10 -0.00119 -0.00065 -0.00225
O11 -0.01446 -0.00378 0.01333
O12 -0.00288 -0.00160 0.00048
O13 -0.00333 -0.00202 0.00019
O14 0.00704 0.00107 -0.00202
O15 -0.00217 -0.00201 0.00080
O16 -0.00013 -0.00015 0.00018
O17 0.00134 -0.00085 0.00279
O18 0.00144 -0.00061 -0.00193
O19 -0.01375 -0.00384 0.00184
O20 -0.00232 -0.00086 -0.00019
O21 -0.00500 0.00869 0.00071
O22 0.00116 -0.00008 -0.00060
O23 -0.00213 0.00528 -0.00058
O24 -0.00117 -0.00079 -0.00163
P1 0.00364 0.00529 0.00017
V1 0.00456 -0.00146 -0.00197
Cu1 0.00009 -0.00175 -0.00008
Cu2 -0.00082 0.00112 0.00238
Cu3 0.00061 0.00010 0.00060
Cu4 -0.00429 0.00568 -0.00476
Cu5 0.00073 0.00132 0.00098
Cu6 0.00150 -0.00357 -0.00684
Cu7 0.00098 0.00148 -0.00134
Cu8 -0.00021 -0.00041 -0.00033
Cu9 0.00126 0.00052 0.00100
Cu10 -0.00142 0.00077 0.00038
Cu11 -0.00085 -0.00010 -0.00076
Cu12 0.00085 -0.00221 0.00082
Cu13 -0.03570 0.00234 -0.04054
Cu14 -0.00013 0.00025 -0.00052
Cu15 -0.00474 -0.00003 -0.00231
Cu16 0.00112 -0.00047 -0.00058
Cu17 0.00273 -0.00009 0.00037
Cu18 -0.00021 0.00082 0.00017
As1 -0.32692 -0.10990 0.02349
As2 -0.00083 -0.00045 -0.00116
As3 -0.00069 -0.00073 0.00160
Ta1 0.00253 0.00107 0.00071

O5 moved by -0.00500 0.01414 -0.00005; energy -161178.637766
O1 -0.00022 0.00012 0.00053
O2 -0.00012 0.00004 -0.00041
O3 -0.00306 0.01932 0.00298
O4 0.01669 0.00839 -0.00199
O5 0.02882 -0.05943 0.03155
O6 0.00046 -0.00022 -0.00190
O7 -0.00832 -0.00540 -0.00253
O8 0.00098 -0.00169 -0.00519
O9 -0.00019 0.00000 -0.00065
O10 -0.00005 -0.00023 -0.00056
O11 -0.01137 -0.00564 0.00668
O12 0.00023 0.00051 -0.00008
O13 0.00013 -0.00015 -0.00014
O14 0.00308 -0.00291 0.00087
O15 0.00184 0.00056 -0.00014
O16 -0.00031 0.00012 0.00005
O17 0.00001 -0.00118 -0.00040
O18 0.00102 -0.00040 -0.00112
O19 -0.00187 -0.00109 0.00053
O20 0.00232 0.00047 0.00044
O21 -0.00541 0.00849 0.00207
O22 0.00024 0.00003 -0.00007
O23 -0.00544 0.00916 -0.00077
O24 -0.00027 -0.00037 -0.00025
P1 -0.00150 0.00069 -0.00033
V1 0.00307 -0.01022 -0.00293
Cu1 0.00126 -0.00137 -0.00046
Cu2 0.00005 0.00108 0.00144
Cu3 0.00021 -0.00009 0.00006
Cu4 -0.00132 0.00164 0.00229
Cu5 -0.00105 0.00105 -0.00062
Cu6 -0.00115 -0.00115 0.00054
Cu7 -0.00182 -0.00017 0.00176
Cu8 -0.00057 0.00013 0.00018
Cu9 0.00063 0.00011 0.00124
Cu10 0.00057 -0.00134 -0.00242
Cu11 0.00079 0.00094 0.00197
Cu12 -0.00022 -0.00108 0.00003
Cu13 -0.02121 0.00934 -0.02828
Cu14 0.00114 -0.00165 0.00060
Cu15 -0.00145 -0.00046 -0.00178
Cu16 0.00026 0.00016 0.00020
Cu17 0.00151 0.00003 -0.00002
Cu18 -0.00064 -0.00077 0.00003
As1 0.00083 0.03535 -0.00323
As2 0.00083 0.00039 0.00169
As3 -0.00051 -0.00055 -0.00002
Ta1 0.00109 -0.00055 -0.00143

O5 moved by 0.00500 -0.01414 0.00005; energy -161178.637761
O1 -0.00008 -0.00019 0.00004
O2 0.00002 0.00062 0.00067
O3 0.00344 -0.01953 -0.00409
O4 -0.01609 -0.00783 0.00165
O5 -0.02602 0.06137 -0.03251
O6 -0.00021 0.00045 0.00159
O7 0.00829 0.00535 0.00280
O8 -0.00092 0.00208 0.00503
O9 -0.00031 0.00012 0.00005
O10 0.00022 0.00002 0.00053
O11 0.01148 0.00556 -0.00681
O12 0.00003 -0.00043 -0.00034
O13 -0.00007 0.00019 -0.00040
O14 -0.00260 0.00296 -0.00051
O15 -0.00148 -0.00107 -0.00047
O16 0.00033 -0.00016 -0.00002
O17 0.00013 0.00135 0.00073
O18 -0.00056 0.00009 0.00094
O19 0.00227 0.00078 -0.00087
O20 -0.00141 -0.00015 -0.00136
O21 0.00356 -0.00831 -0.00133
O22 -0.00009 -0.00025 0.00005
O23 0.00573 -0.00987 0.00095
O24 0.00034 0.00020 0.00078
P1 0.00045 -0.00036 0.00185
V1 -0.00292 0.01020 0.00216
Cu1 -0.00111 0.00125 0.00066
Cu2 -0.00011 -0.00130 -0.00172
Cu3 0.00005 0.00003 -0.00020
Cu4 0.00111 -0.00159 -0.00173
Cu5 0.00084 -0.00120 0.00032
Cu6 0.00126 0.00111 -0.00017
Cu7 0.00173 0.00041 -0.00140
Cu8 0.00005 -0.00004 -0.00035
Cu9 -0.00009 -0.00039 -0.00061
Cu10 -0.00089 0.00126 0.00208
Cu11 -0.00065 -0.00107 -0.00126
Cu12 0.00069 0.00079 -0.00005
Cu13 0.02095 -0.00987 0.02844
Cu14 -0.00175 0.00207 -0.00011
Cu15 0.00159 0.00056 0.00174
Cu16 -0.00045 -0.00043 -0.00006
Cu17 -0.00176 0.00034 -0.00020
Cu18 0.00072 0.00053 0.00021
As1 -0.00402 -0.03711 0.00468
As2 -0.00101 -0.00100 -0.00197
As3 -0.00015 0.00090 -0.00061
Ta1 -0.00049 0.00152 0.00123

O5 moved by -0.00368 -0.00557 0.01343; energy -161178.636924
O1 -0.00025 -0.00001 0.00053
O2 0.00078 0.00027 0.00218
O3 0.00289 -0.00749 -0.00506
O4 -0.00821 -0.00792 -0.00125
O5 0.13221 0.09338 -0.12323
O6 0.00012 0.00007 0.00367
O7 0.01424 0.00424 0.00142
O8 0.00360 -0.00717 0.02075
O9 -0.00053 0.00074 0.00057
O10 0.00161 0.00004 0.00201
O11 -0.02059 -0.00383 0.00400
O12 -0.00113 -0.00081 -0.00147
O13 0.00027 -0.00049 -0.00155
O14 -0.00206 0.00170 -0.00681
O15 -0.00299 -0.00195 -0.00107
O16 0.00060 0.00009 0.00057
O17 -0.00033 -0.00297 0.00692
O18 0.00179 -0.00035 -0.00068
O19 -0.00230 -0.00065 -0.00310
O20 -0.00243 -0.00079 -0.00179
O21 0.00349 -0.00664 -0.00341
O22 0.00000 0.00108 0.00131
O23 -0.00214 0.00556 -0.00317
O24 0.00053 0.00033 0.00168
P1 0.00219 0.00170 0.00399
V1 0.00133 0.00505 0.00973
Cu1 -0.00001 -0.00134 0.00084
Cu2 0.00100 -0.00095 -0.00048
Cu3 0.00030 0.00007 -0.00037
Cu4 0.00010 0.00150 -0.00282
Cu5 -0.00026 0.00148 0.00085
Cu6 -0.00087 -0.00083 -0.00499
Cu7 0.00101 0.00084 -0.00086
Cu8 0.00054 0.00015 -0.00064
Cu9 0.00021 -0.00078 -0.00086
Cu10 -0.00144 0.00133 0.00178
Cu11 -0.00118 -0.00257 -0.00023
Cu12 0.00070 0.00109 0.00012
Cu13 0.03825 -0.01046 0.06806
Cu14 -0.00121 0.00167 -0.00210
Cu15 0.00047 0.00106 0.00188
Cu16 -0.00141 -0.00008 0.00041
Cu17 0.00324 0.00011 -0.00082
Cu18 0.00033 0.00092 0.00000
As1 -0.15400 -0.06812 0.04583
As2 -0.00483 0.00187 -0.00856
As3 -0.00061 -0.00105 -0.00351
Ta1 -0.00298 0.00089 -0.00025

O5 moved by 0.00368 0.00557 -0.01343; energy -161178.636923
O1 -0.00005 -0.00006 0.00003
O2 -0.00084 0.00041 -0.00190
O3 -0.00258 0.00789 0.00395
O4 0.00859 0.00850 0.00118
O5 -0.13470 -0.09434 0.12375
O6 0.00014 0.00018 -0.00392
O7 -0.01433 -0.00443 -0.00126
O8 -0.00349 0.00733 -0.02031
O9 0.00002 -0.00062 -0.00117
O10 -0.00144 -0.00025 -0.00207
O11 0.02171 0.00354 -0.00441
O12 0.00139 0.00088 0.00105
O13 -0.00018 0.00054 0.00100
O14 0.00246 -0.00165 0.00727
O15 0.00330 0.00142 0.00046
O16 -0.00058 -0.00014 -0.00055
O17 0.00051 0.00310 -0.00655
O18 -0.00130 0.00003 0.00044
O19 0.00268 0.00034 0.00273
O20 0.00334 0.00110 0.00085
O21 -0.00529 0.00672 0.00419
O22 0.00014 -0.00131 -0.00133
O23 0.00246 -0.00639 0.00326
O24 -0.00046 -0.00051 -0.00117
P1 -0.00323 -0.00138 -0.00244
V1 -0.00124 -0.00508 -0.01038
Cu1 0.00018 0.00126 -0.00065
Cu2 -0.00107 0.00074 0.00023
Cu3 -0.00003 -0.00013 0.00023
Cu4 -0.00035 -0.00138 0.00332
Cu5 0.00003 -0.00166 -0.00118
Cu6 0.00094 0.00078 0.00543
Cu7 -0.00111 -0.00061 0.00121
Cu8 -0.00105 -0.00007 0.00048
Cu9 0.00033 0.00049 0.00147
Cu10 0.00116 -0.00140 -0.00214
Cu11 0.00135 0.00250 0.00090
Cu12 -0.00023 -0.00139 -0.00013
Cu13 -0.04113 0.01051 -0.07100
Cu14 0.00059 -0.00123 0.00260
Cu15 -0.00034 -0.00099 -0.00191
Cu16 0.00122 -0.00019 -0.00028
Cu17 -0.00361 0.00020 0.00061
Cu18 -0.00025 -0.00114 0.00025
As1 0.15824 0.06888 -0.04331
As2 0.00456 -0.00252 0.00818
As3 -0.00007 0.00139 0.00290
Ta1 0.00360 0.00011 0.00009

O6 moved by 0.01500 -0.00002 0.00003; energy -161178.636762
O1 -0.00030 0.00220 0.00024
O2 0.01618 -0.00575 -0.02374
O3 0.00040 0.00087 -0.00076
O4 -0.00296 0.00272 -0.01032
O5 -0.00024 0.00027 -0.00033
O6 -0.19950 0.04293 0.10538
O7 -0.00123 0.00215 -0.00287
O8 -0.00545 0.00293 0.01058
O9 0.01151 -0.00386 0.00830
O10 0.00258 0.00067 0.00078
O11 -0.00181 0.00017 -0.00169
O12 -0.00074 -0.00034 -0.00103
O13 -0.00124 0.00247 0.00083
O14 0.00065 -0.00146 0.00052
O15 0.00001 -0.00029 -0.00020
O16 0.00125 -0.00168 0.00053
O17 -0.00286 -0.00291 -0.00249
O18 0.00303 -0.00281 0.00226
O19 0.00031 0.00022 0.00024
O20 -0.00559 -0.00002 -0.00303
O21 -0.00858 0.00058 0.00430
O22 0.00050 0.00143 -0.00013
O23 0.00021 -0.00045 0.00128
O24 0.00122 -0.00133 0.00200
P1 0.00047 0.00061 -0.00001
V1 0.00165 -0.00084 -0.00508
Cu1 0.00108 -0.00145 -0.00035
Cu2 -0.00015 -0.00267 0.00230
Cu3 -0.00010 0.00078 -0.00088
Cu4 0.00031 -0.00089 -0.00037
Cu5 -0.00011 -0.00020 -0.00047
Cu6 0.00004 0.00083 -0.00064
Cu7 0.03681 -0.00385 0.03201
Cu8 -0.00069 -0.00072 -0.00152
Cu9 0.00120 0.00016 0.00048
Cu10 -0.00078 0.00051 0.00096
Cu11 0.05870 0.01035 -0.01716
Cu12 -0.00067 0.00043 0.00349
Cu13 -0.00043 0.00026 0.00025
Cu14 -0.00047 0.00093 0.00077
Cu15 0.00161 0.00080 0.00076
Cu16 -0.00006 -0.00035 -0.00014
Cu17 0.00163 -0.00208 -0.00076
Cu18 -0.00033 0.00026 -0.00002
As1 0.00021 -0.00328 0.00290
As2 0.09843 -0.04281 -0.10536
As3 -0.00248 0.00368 -0.00075
Ta1 -0.00323 0.00077 -0.00108

O6 moved by -0.01500 0.00002 -0.00003; energy -161178.636742
O1 -0.00001 -0.00222 0.00033
O2 -0.01493 0.00645 0.02274
O3 -0.00010 -0.00054 -0.00032
O4 0.00306 -0.00257 0.00988
O5 0.00061 -0.00014 -0.00026
O6 0.20302 -0.03974 -0.10525
O7 0.00098 -0.00224 0.00287
O8 0.00543 -0.00243 -0.01105
O9 -0.01216 0.00402 -0.00897
O10 -0.00247 -0.00091 -0.00085
O11 0.00174 -0.00031 0.00181
O12 0.00099 0.00041 0.00061
O13 0.00129 -0.00246 -0.00139
O14 -0.00007 0.00154 0.00003
O15 0.00037 -0.00021 -0.00044
O16 -0.00122 0.00162 -0.00051
O17 0.00294 0.00268 0.00270
O18 -0.00257 0.00256 -0.00239
O19 0.00011 -0.00056 -0.00058
O20 0.00657 0.00038 0.00231
O21 0.00661 -0.00052 -0.00329
O22 -0.00035 -0.00164 0.00015
O23 0.00012 -0.00042 -0.00123
O24 -0.00114 0.00117 -0.00148
P1 -0.00154 -0.00027 0.00157
V1 -0.00161 0.00073 0.00439
Cu1 -0.00093 0.00133 0.00055
Cu2 0.00009 0.00237 -0.00250
Cu3 0.00037 -0.00101 0.00072
Cu4 -0.00061 0.00129 0.00071
Cu5 -0.00010 0.00002 0.00012
Cu6 0.00006 -0.00091 0.00102
Cu7 -0.03553 0.00389 -0.02984
Cu8 0.00020 0.00083 0.00139
Cu9 -0.00072 -0.00041 0.00005
Cu10 0.00044 -0.00058 -0.00123
Cu11 -0.06400 -0.01130 0.02009
Cu12 0.00110 -0.00067 -0.00339
Cu13 0.00005 -0.00043 -0.00005
Cu14 -0.00016 -0.00049 -0.00023
Cu15 -0.00141 -0.00061 -0.00088
Cu16 -0.00011 0.00009 0.00029
Cu17 -0.00189 0.00248 0.00051
Cu18 0.00042 -0.00051 0.00027
As1 -0.00009 0.00287 -0.00181
As2 -0.09850 0.04051 0.10190
As3 0.00181 -0.00339 0.00006
Ta1 0.00388 0.00020 0.00085

O6 moved by -0.00500 0.01414 -0.00005; energy -161178.637211
O1 0.00265 0.00335 -0.00213
O2 -0.00211 -0.00220 0.00359
O3 0.00003 -0.00006 0.00013
O4 0.00166 -0.00231 0.00197
O5 0.00036 -0.00031 -0.00046
O6 0.10446 -0.11160 -0.12119
O7 0.00023 -0.00111 0.00068
O8 0.00340 -0.00430 -0.00687
O9 -0.00487 0.00106 -0.00351
O10 0.00133 -0.00018 -0.00020
O11 0.00111 0.00182 -0.00276
O12 -0.00001 0.00015 0.00129
O13 0.00320 0.00732 0.00861
O14 0.00156 0.00174 0.00010
O15 0.00051 -0.00024 0.00166
O16 -0.00142 0.00036 0.00015
O17 -0.00676 0.01352 0.01908
O18 -0.00681 0.00553 -0.00611
O19 -0.00024 0.00153 0.00044
O20 0.00251 -0.00257 0.00057
O21 0.00197 -0.00213 -0.00072
O22 -0.00125 0.00071 0.00009
O23 0.00050 -0.00089 -0.00123
O24 -0.00102 0.00059 -0.00093
P1 0.00186 -0.00205 -0.00469
V1 -0.00041 -0.00026 -0.00004
Cu1 -0.00041 0.00115 0.00078
Cu2 -0.00014 0.00069 -0.00019
Cu3 0.00144 -0.00178 -0.00007
Cu4 -0.00082 0.00094 0.00056
Cu5 -0.00145 -0.00011 -0.00010
Cu6 -0.00015 -0.00055 0.00156
Cu7 -0.01612 0.00978 -0.01435
Cu8 -0.00029 0.00059 0.00035
Cu9 -0.00123 -0.00061 0.00010
Cu10 -0.00014 -0.00011 -0.00072
Cu11 -0.01056 0.00185 0.00506
Cu12 0.00058 -0.00022 -0.00122
Cu13 -0.00079 -0.00024 0.00027
Cu14 0.00036 -0.00164 -0.00254
Cu15 -0.00141 0.00032 0.00197
Cu16 0.00002 -0.00007 0.00001
Cu17 -0.00014 0.00087 0.00155
Cu18 -0.00014 -0.00030 -0.00018
As1 -0.00112 0.00274 0.00205
As2 -0.07204 0.08231 0.11727
As3 0.00332 -0.00041 -0.00085
Ta1 -0.00119 -0.00268 0.00120

O6 moved by 0.00500 -0.01414 0.00005; energy -161178.637202
O1 -0.00291 -0.00334 0.00267
O2 0.00231 0.00307 -0.00349
O3 0.00026 0.00038 -0.00121
O4 -0.00154 0.00239 -0.00237
O5 -0.00002 0.00044 -0.00012
O6 -0.10729 0.11225 0.12767
O7 -0.00047 0.00100 -0.00062
O8 -0.00340 0.00479 0.00647
O9 0.00436 -0.00097 0.00296
O10 -0.00121 -0.00004 0.00016
O11 -0.00120 -0.00202 0.00294
O12 0.00026 -0.00008 -0.00173
O13 -0.00301 -0.00711 -0.00901
O14 -0.00097 -0.00162 0.00045
O15 -0.00013 -0.00026 -0.00229
O16 0.00146 -0.00041 -0.00012
O17 0.00727 -0.01459 -0.01981
O18 0.00716 -0.00571 0.00587
O19 0.00066 -0.00185 -0.00078
O20 -0.00150 0.00293 -0.00137
O21 -0.00382 0.00212 0.00153
O22 0.00141 -0.00094 -0.00008
O23 -0.00017 0.00002 0.00129
O24 0.00108 -0.00077 0.00146
P1 -0.00290 0.00238 0.00623
V1 0.00048 0.00021 -0.00061
Cu1 0.00053 -0.00124 -0.00055
Cu2 0.00008 -0.00094 -0.00006
Cu3 -0.00120 0.00205 -0.00005
Cu4 0.00052 -0.00055 -0.00021
Cu5 0.00123 -0.00008 -0.00023
Cu6 0.00025 0.00046 -0.00118
Cu7 0.01596 -0.00920 0.01464
Cu8 -0.00022 -0.00050 -0.00052
Cu9 0.00175 0.00035 0.00045
Cu10 -0.00019 0.00005 0.00044
Cu11 0.01111 -0.00183 -0.00442
Cu12 -0.00015 -0.00007 0.00123
Cu13 0.00042 0.00008 -0.00006
Cu14 -0.00102 0.00210 0.00321
Cu15 0.00163 -0.00015 -0.00210
Cu16 -0.00019 -0.00020 0.00014
Cu17 -0.00012 -0.00051 -0.00183
Cu18 0.00024 0.00006 0.00043
As1 0.00124 -0.00311 -0.00098
As2 0.07409 -0.08351 -0.12313
As3 -0.00397 0.00080 0.00016
Ta1 0.00184 0.00364 -0.00144

O6 moved by -0.00368 -0.00557 0.01343; energy -161178.636339
O1 -0.00119 -0.00356 0.00041
O2 -0.01721 0.00502 0.00915
O3 0.00047 -0.00072 -0.00105
O4 -0.00506 -0.00707 0.02408
O5 -0.00080 -0.00188 0.00242
O6 0.12556 -0.05304 -0.27168
O7 0.00097 -0.00331 0.00403
O8 -0.00535 0.00899 0.01392
O9 -0.00177 0.00028 -0.00466
O10 -0.00100 -0.00036 -0.00119
O11 -0.00175 -0.00405 0.00432
O12 0.00087 0.00051 0.00117
O13 0.00023 0.00574 0.00261
O14 0.00044 -0.00019 -0.00150
O15 0.00179 0.00023 0.00181
O16 -0.00132 0.00206 -0.00099
O17 0.00210 0.00158 -0.00279
O18 0.00311 -0.00144 0.00019
O19 -0.00016 0.00088 0.00136
O20 0.00168 0.00176 -0.00527
O21 0.00209 0.00164 -0.00173
O22 0.00058 -0.00132 -0.00114
O23 -0.00043 0.00006 0.00035
O24 -0.00009 0.00023 -0.00040
P1 -0.00043 -0.00057 -0.00403
V1 0.00167 0.00010 -0.00226
Cu1 -0.00059 0.00088 0.00011
Cu2 0.00041 0.00208 -0.00225
Cu3 -0.00015 -0.00228 0.00181
Cu4 -0.00039 -0.00173 -0.00208
Cu5 -0.00025 0.00020 0.00032
Cu6 -0.00077 0.00160 -0.00179
Cu7 0.01509 -0.00782 0.03376
Cu8 -0.00185 -0.00033 -0.00041
Cu9 0.00212 -0.00055 0.00510
Cu10 0.00054 -0.00172 -0.00261
Cu11 -0.03151 -0.00609 0.01722
Cu12 0.00084 -0.00060 -0.00288
Cu13 -0.00036 -0.00047 -0.00024
Cu14 -0.00054 0.00038 0.00016
Cu15 -0.00072 0.00063 0.00025
Cu16 -0.00012 -0.00023 -0.00057
Cu17 -0.00001 0.00003 0.00048
Cu18 -0.00019 -0.00023 -0.00007
As1 0.00225 0.00754 -0.00593
As2 -0.08824 0.05609 0.18783
As3 -0.00283 -0.00009 0.00201
Ta1 0.00227 0.00111 0.00265

O6 moved by 0.00368 0.00557 -0.01343; energy -161178.636300
O1 0.00094 0.00364 0.00015
O2 0.01850 -0.00455 -0.00941
O3 -0.00018 0.00102 -0.00002
O4 0.00496 0.00703 -0.02382
O5 0.00115 0.00202 -0.00308
O6 -0.13230 0.06123 0.28281
O7 -0.00120 0.00320 -0.00402
O8 0.00534 -0.00890 -0.01588
O9 0.00133 -0.00022 0.00423
O10 0.00115 0.00014 0.00117
O11 0.00167 0.00381 -0.00416
O12 -0.00062 -0.00042 -0.00158
O13 -0.00017 -0.00569 -0.00321
O14 0.00015 0.00026 0.00207
O15 -0.00144 -0.00075 -0.00248
O16 0.00135 -0.00211 0.00101
O17 -0.00193 -0.00181 0.00324
O18 -0.00270 0.00118 -0.00030
O19 0.00058 -0.00121 -0.00171
O20 -0.00055 -0.00139 0.00445
O21 -0.00413 -0.00157 0.00254
O22 -0.00046 0.00111 0.00115
O23 0.00075 -0.00094 -0.00030
O24 0.00017 -0.00042 0.00093
P1 -0.00063 0.00087 0.00560
V1 -0.00154 -0.00013 0.00167
Cu1 0.00077 -0.00102 0.00007
Cu2 -0.00051 -0.00238 0.00205
Cu3 0.00039 0.00226 -0.00198
Cu4 0.00001 0.00228 0.00254
Cu5 0.00002 -0.00040 -0.00067
Cu6 0.00092 -0.00183 0.00221
Cu7 -0.01407 0.00809 -0.03194
Cu8 0.00145 0.00043 0.00025
Cu9 -0.00172 0.00028 -0.00467
Cu10 -0.00087 0.00162 0.00232
Cu11 0.03013 0.00605 -0.01607
Cu12 -0.00042 0.00035 0.00296
Cu13 0.00000 0.00031 0.00046
Cu14 -0.00008 0.00006 0.00037
Cu15 0.00094 -0.00047 -0.00037
Cu16 -0.00005 -0.00004 0.00073
Cu17 -0.00029 0.00043 -0.00073
Cu18 0.00028 0.00000 0.00032
As1 -0.00213 -0.00786 0.00704
As2 0.09444 -0.06390 -0.20032
As3 0.00223 0.00050 -0.00269
Ta1 -0.00164 -0.00020 -0.00290

O7 moved by 0.01500 -0.00002 0.00003; energy -161178.637079
O1 -0.00382 -0.00035 0.00038
O2 -0.00184 0.00056 0.00336
O3 -0.00030 0.00060 -0.00069
O4 -0.00110 -0.00177 0.00213
O5 0.01441 -0.00343 0.01776
O6 -0.00100 0.00010 0.00076
O7 -0.15663 0.07127 -0.13154
O8 0.00120 0.00152 -0.00251
O9 -0.00027 0.00019 0.00121
O10 0.00005 -0.00027 0.00089
O11 -0.00506 0.00143 -0.00728
O12 0.00332 -0.00349 -0.00325
O13 0.00188 -0.00110 -0.00208
O14 -0.00013 0.00004 -0.00085
O15 0.00156 -0.00159 0.00008
O16 -0.00289 0.00137 -0.00043
O17 -0.00039 -0.00009 0.00002
O18 0.00133 0.00000 0.00066
O19 0.00785 -0.00543 -0.00600
O20 0.00269 0.00307 -0.00184
O21 0.00008 -0.00093 0.00022
O22 0.00004 0.00007 0.00176
O23 0.00080 0.00184 -0.00053
O24 0.00743 0.00584 0.01182
P1 -0.00292 0.00383 0.00014
V1 -0.00201 -0.00194 0.00083
Cu1 0.00057 0.00033 0.00069
Cu2 0.01570 -0.01494 -0.01938
Cu3 0.00008 0.00014 -0.00001
Cu4 0.00129 0.00001 0.00170
Cu5 -0.00053 -0.00022 -0.00048
Cu6 0.00049 -0.00004 0.00142
Cu7 0.00055 0.00048 0.00006
Cu8 0.00054 0.00042 0.00021
Cu9 0.00012 -0.00022 -0.00022
Cu10 0.00002 -0.00135 -0.00025
Cu11 0.00007 0.00031 -0.00087
Cu12 0.00545 -0.01253 0.00610
Cu13 -0.00178 0.00040 -0.00276
Cu14 -0.00022 -0.00039 0.00042
Cu15 0.00107 -0.00028 0.00030
Cu16 -0.00120 0.00072 0.00026
Cu17 -0.00038 -0.00042 0.00121
Cu18 0.00032 -0.00131 0.00028
As1 0.11365 -0.04494 0.13181
As2 0.00310 -0.00026 0.00063
As3 -0.00283 0.00181 -0.00545
Ta1 -0.00035 0.00092 -0.00068

O7 moved by -0.01500 0.00002 -0.00003; energy -161178.637070
O1 0.00350 0.00037 0.00033
O2 0.00174 0.00013 -0.00313
O3 0.00060 -0.00031 -0.00037
O4 0.00125 0.00227 -0.00268
O5 -0.01548 0.00349 -0.01946
O6 0.00123 0.00014 -0.00106
O7 0.15879 -0.07479 0.13968
O8 -0.00117 -0.00119 0.00242
O9 -0.00024 -0.00008 -0.00182
O10 0.00010 0.00006 -0.00095
O11 0.00515 -0.00159 0.00711
O12 -0.00306 0.00354 0.00286
O13 -0.00182 0.00114 0.00156
O14 0.00071 0.00006 0.00136
O15 -0.00120 0.00112 -0.00069
O16 0.00288 -0.00154 0.00047
O17 0.00055 0.00027 0.00032
O18 -0.00087 -0.00030 -0.00080
O19 -0.00728 0.00505 0.00556
O20 -0.00173 -0.00270 0.00091
O21 -0.00184 0.00100 0.00057
O22 0.00010 -0.00029 -0.00175
O23 -0.00047 -0.00271 0.00063
O24 -0.00725 -0.00583 -0.01114
P1 0.00188 -0.00351 0.00133
V1 0.00213 0.00193 -0.00154
Cu1 -0.00041 -0.00045 -0.00051
Cu2 -0.01530 0.01474 0.01902
Cu3 0.00018 -0.00020 -0.00014
Cu4 -0.00154 0.00047 -0.00143
Cu5 0.00031 0.00005 0.00014
Cu6 -0.00041 -0.00006 -0.00113
Cu7 -0.00064 -0.00024 0.00030
Cu8 -0.00099 -0.00036 -0.00034
Cu9 0.00041 -0.00006 0.00085
Cu10 -0.00033 0.00128 -0.00011
Cu11 0.00011 -0.00041 0.00156
Cu12 -0.00506 0.01276 -0.00617
Cu13 0.00146 -0.00061 0.00316
Cu14 -0.00039 0.00082 0.00008
Cu15 -0.00091 0.00037 -0.00037
Cu16 0.00129 -0.00093 -0.00008
Cu17 0.00011 0.00079 -0.00142
Cu18 -0.00025 0.00107 -0.00003
As1 -0.11566 0.04705 -0.13747
As2 -0.00336 -0.00039 -0.00097
As3 0.00222 -0.00142 0.00485
Ta1 0.00098 -0.00001 0.00051

O7 moved by -0.00500 0.01414 -0.00005; energy -161178.636566
O1 0.00307 -0.00420 -0.00210
O2 0.00210 -0.00077 -0.00786
O3 0.00069 0.00489 0.00060
O4 -0.01201 0.01243 -0.02207
O5 -0.00072 -0.00273 -0.00243
O6 0.00259 -0.00020 -0.00349
O7 0.12236 -0.19521 0.10597
O8 0.00113 -0.00181 -0.00288
O9 -0.00009 -0.00076 -0.00086
O10 0.00063 0.00049 -0.00030
O11 0.00409 -0.00415 0.01139
O12 -0.00739 0.00780 0.00668
O13 -0.00227 0.00076 0.00197
O14 0.00011 0.00015 0.00117
O15 0.00141 0.00038 -0.00052
O16 0.00148 -0.00561 0.00163
O17 0.00033 -0.00007 0.00010
O18 0.00048 -0.00015 0.00014
O19 -0.00325 0.00168 0.00232
O20 0.00250 0.00075 -0.00046
O21 -0.00306 0.00075 0.00165
O22 0.00011 -0.00020 -0.00017
O23 -0.00147 -0.00124 -0.00015
O24 0.00337 -0.00066 0.00155
P1 0.00377 -0.00021 0.00020
V1 0.00127 -0.00472 -0.00101
Cu1 -0.00029 -0.00094 -0.00126
Cu2 -0.02121 0.03824 0.04253
Cu3 -0.00016 -0.00017 -0.00045
Cu4 0.00001 0.00227 0.00080
Cu5 0.00031 -0.00030 -0.00046
Cu6 -0.00239 0.00106 -0.00005
Cu7 -0.00241 -0.00100 0.00241
Cu8 -0.00170 0.00034 -0.00019
Cu9 0.00076 -0.00032 0.00121
Cu10 -0.00038 0.00058 -0.00023
Cu11 0.00079 -0.00081 0.00408
Cu12 -0.01146 0.07440 -0.02323
Cu13 0.00044 -0.00013 0.00037
Cu14 0.00017 0.00009 0.00048
Cu15 -0.00115 0.00002 -0.00067
Cu16 0.00107 -0.00008 -0.00058
Cu17 0.00075 0.00054 -0.00109
Cu18 -0.00018 -0.00063 -0.00023
As1 -0.08197 0.07894 -0.11452
As2 -0.00240 -0.00094 0.00297
As3 0.00013 0.00123 -0.00039
Ta1 -0.00001 0.00019 -0.00258

O7 moved by 0.00500 -0.01414 0.00005; energy -161178.636547
O1 -0.00337 0.00420 0.00292
O2 -0.00213 0.00144 0.00802
O3 -0.00042 -0.00461 -0.00168
O4 0.01159 -0.01094 0.02040
O5 0.00063 0.00262 0.00168
O6 -0.00232 0.00044 0.00312
O7 -0.12043 0.20011 -0.10595
O8 -0.00108 0.00217 0.00273
O9 -0.00041 0.00084 0.00027
O10 -0.00045 -0.00069 0.00024
O11 -0.00401 0.00398 -0.01158
O12 0.00775 -0.00779 -0.00716
O13 0.00235 -0.00070 -0.00249
O14 0.00046 -0.00004 -0.00065
O15 -0.00102 -0.00086 -0.00008
O16 -0.00136 0.00533 -0.00138
O17 -0.00019 0.00027 0.00023
O18 -0.00006 -0.00015 -0.00027
O19 0.00371 -0.00196 -0.00264
O20 -0.00153 -0.00042 -0.00046
O21 0.00130 -0.00071 -0.00087
O22 0.00003 -0.00003 0.00015
O23 0.00178 0.00037 0.00026
O24 -0.00335 0.00044 -0.00109
P1 -0.00489 0.00048 0.00128
V1 -0.00117 0.00469 0.00030
Cu1 0.00045 0.00083 0.00148
Cu2 0.02045 -0.03715 -0.04063
Cu3 0.00043 0.00011 0.00030
Cu4 -0.00022 -0.00178 -0.00052
Cu5 -0.00054 0.00012 0.00012
Cu6 0.00253 -0.00113 0.00039
Cu7 0.00224 0.00122 -0.00200
Cu8 0.00121 -0.00025 0.00003
Cu9 -0.00023 0.00003 -0.00057
Cu10 0.00009 -0.00070 -0.00015
Cu11 -0.00055 0.00072 -0.00327
Cu12 0.01314 -0.08133 0.02606
Cu13 -0.00079 -0.00005 -0.00011
Cu14 -0.00078 0.00031 0.00001
Cu15 0.00132 0.00007 0.00060
Cu16 -0.00142 -0.00025 0.00071
Cu17 -0.00101 -0.00017 0.00089
Cu18 0.00026 0.00040 0.00047
As1 0.07999 -0.07959 0.11205
As2 0.00212 0.00028 -0.00328
As3 -0.00075 -0.00084 -0.00022
Ta1 0.00059 0.00063 0.00235

O7 moved by -0.00368 -0.00557 0.01343; energy -161178.636245
O1 0.00171 0.00367 -0.00389
O2 -0.00270 -0.00431 0.01734
O3 -0.00023 -0.00206 -0.00162
O4 0.01048 -0.01428 0.00842
O5 0.00014 0.00179 -0.00382
O6 -0.00300 -0.00002 0.00399
O7 -0.10409 0.10538 -0.28336
O8 -0.00351 -0.00284 0.00532
O9 -0.00037 0.00078 0.00066
O10 -0.00067 -0.00012 -0.00001
O11 0.01059 -0.00229 0.01571
O12 0.00148 -0.00116 -0.00376
O13 0.00046 0.00035 -0.00104
O14 0.00075 -0.00036 0.00090
O15 -0.00160 0.00019 -0.00171
O16 0.00101 0.00263 -0.00188
O17 -0.00132 -0.00152 0.00309
O18 0.00151 0.00000 0.00145
O19 -0.00185 0.00227 -0.00022
O20 -0.00170 -0.00129 -0.00084
O21 0.00171 -0.00105 -0.00170
O22 0.00013 0.00157 0.00181
O23 0.00020 -0.00041 -0.00100
O24 0.00655 0.00289 0.00434
P1 -0.00021 -0.00292 0.00306
V1 -0.00017 0.00284 0.00253
Cu1 0.00013 -0.00183 0.00046
Cu2 -0.01798 0.01745 0.04244
Cu3 -0.00004 -0.00015 -0.00071
Cu4 0.00082 -0.00086 0.00019
Cu5 -0.00005 -0.00026 -0.00016
Cu6 0.00036 0.00013 0.00105
Cu7 0.00204 0.00128 -0.00171
Cu8 0.00098 -0.00028 0.00013
Cu9 -0.00113 -0.00007 -0.00173
Cu10 -0.00131 0.00153 0.00443
Cu11 -0.00042 0.00057 -0.00263
Cu12 0.00709 -0.04478 0.02140
Cu13 0.00011 -0.00008 0.00021
Cu14 -0.00050 -0.00019 -0.00026
Cu15 -0.00194 -0.00029 -0.00282
Cu16 -0.00213 -0.00111 0.00135
Cu17 0.00197 0.00016 -0.00163
Cu18 0.00029 -0.00029 0.00067
As1 0.09323 -0.06656 0.19048
As2 0.00414 0.00410 -0.00721
As3 -0.00094 0.00033 -0.00505
Ta1 0.00001 0.00143 -0.00263

O7 moved by 0.00368 0.00557 -0.01343; energy -161178.636199
O1 -0.00206 -0.00351 0.00458
O2 0.00260 0.00484 -0.01672
O3 0.00052 0.00241 0.00058
O4 -0.01107 0.01566 -0.00932
O5 -0.00019 -0.00179 0.00335
O6 0.00324 0.00027 -0.00433
O7 0.11427 -0.10923 0.29446
O8 0.00346 0.00315 -0.00544
O9 -0.00012 -0.00070 -0.00124
O10 0.00081 -0.00009 -0.00003
O11 -0.01096 0.00199 -0.01749
O12 -0.00130 0.00127 0.00347
O13 -0.00041 -0.00030 0.00053
O14 -0.00019 0.00045 -0.00039
O15 0.00200 -0.00069 0.00110
O16 -0.00088 -0.00295 0.00192
O17 0.00148 0.00172 -0.00283
O18 -0.00107 -0.00030 -0.00159
O19 0.00230 -0.00262 -0.00007
O20 0.00272 0.00168 -0.00009
O21 -0.00347 0.00111 0.00250
O22 0.00000 -0.00183 -0.00185
O23 0.00009 -0.00045 0.00111
O24 -0.00649 -0.00305 -0.00391
P1 -0.00081 0.00331 -0.00156
V1 0.00023 -0.00290 -0.00324
Cu1 0.00001 0.00180 -0.00028
Cu2 0.01753 -0.01638 -0.04105
Cu3 0.00031 0.00008 0.00056
Cu4 -0.00105 0.00135 0.00011
Cu5 -0.00016 0.00008 -0.00018
Cu6 -0.00016 -0.00021 -0.00071
Cu7 -0.00218 -0.00109 0.00211
Cu8 -0.00149 0.00038 -0.00029
Cu9 0.00164 -0.00022 0.00234
Cu10 0.00102 -0.00171 -0.00490
Cu11 0.00066 -0.00066 0.00341
Cu12 -0.00589 0.04249 -0.02079
Cu13 -0.00045 -0.00008 0.00003
Cu14 -0.00011 0.00061 0.00077
Cu15 0.00229 0.00034 0.00287
Cu16 0.00197 0.00083 -0.00122
Cu17 -0.00238 0.00019 0.00146
Cu18 -0.00022 0.00003 -0.00044
As1 -0.10261 0.06988 -0.20113
As2 -0.00435 -0.00475 0.00690
As3 0.00030 0.00005 0.00445
Ta1 0.00063 -0.00047 0.00250

O8 moved by 0.01500 -0.00002 0.00003; energy -161178.637155
O1 -0.00069 0.00094 0.00028
O2 0.01486 -0.00231 0.01931
O3 -0.00341 -0.00003 -0.00075
O4 -0.00038 -0.00007 -0.00048
O5 -0.00204 0.00027 0.00324
O6 -0.00536 0.00180 -0.00675
O7 0.00110 0.00154 -0.00292
O8 -0.14731 0.06839 -0.12660
O9 0.00843 -0.00495 -0.00718
O10 0.00199 0.00335 -0.00182
O11 -0.00132 -0.00013 0.00086
O12 0.00192 0.00021 0.00038
O13 -0.00016 0.00037 0.00175
O14 0.00124 -0.00112 0.00035
O15 0.00568 0.00407 0.00892
O16 0.00118 0.00200 -0.00023
O17 -0.00161 -0.00320 0.00345
O18 0.00316 -0.00403 -0.00354
O19 0.00047 -0.00030 0.00159
O20 0.00033 0.00005 0.00019
O21 -0.00139 0.00014 -0.00082
O22 0.00153 -0.00075 -0.00151
O23 -0.00279 0.00196 -0.00080
O24 0.00143 -0.00112 0.00031
P1 -0.00346 0.00155 -0.00473
V1 -0.00028 0.00009 -0.00067
Cu1 0.00005 0.00006 0.00006
Cu2 0.00079 -0.00039 0.00154
Cu3 0.00072 0.00021 0.00046
Cu4 0.01446 -0.01388 -0.01586
Cu5 -0.00033 -0.00023 -0.00035
Cu6 0.00492 -0.01004 0.00520
Cu7 0.00093 -0.00030 0.00051
Cu8 -0.00161 0.00087 -0.00047
Cu9 -0.00166 0.00017 -0.00272
Cu10 -0.00002 -0.00067 0.00007
Cu11 -0.00026 -0.00044 0.00187
Cu12 0.00136 -0.00012 0.00134
Cu13 -0.00035 -0.00011 -0.00053
Cu14 -0.00012 -0.00099 0.00038
Cu15 0.00098 0.00037 -0.00018
Cu16 0.00073 0.00012 0.00053
Cu17 -0.00027 0.00058 -0.00136
Cu18 0.00046 -0.00138 0.00021
As1 0.00374 -0.00001 0.00169
As2 0.10725 -0.04387 0.12514
As3 -0.00280 0.00343 -0.00061
Ta1 -0.00210 -0.00207 0.00126

O8 moved by -0.01500 0.00002 -0.00003; energy -161178.637163
O1 0.00040 -0.00095 0.00030
O2 -0.01360 0.00303 -0.01793
O3 0.00373 0.00026 -0.00043
O4 0.00046 0.00014 0.00016
O5 0.00240 -0.00017 -0.00377
O6 0.00544 -0.00152 0.00672
O7 -0.00127 -0.00162 0.00288
O8 0.14553 -0.06516 0.11905
O9 -0.00910 0.00511 0.00672
O10 -0.00187 -0.00360 0.00179
O11 0.00125 0.00002 -0.00078
O12 -0.00167 -0.00014 -0.00079
O13 0.00024 -0.00032 -0.00227
O14 -0.00066 0.00120 0.00020
O15 -0.00542 -0.00470 -0.00967
O16 -0.00115 -0.00205 0.00025
O17 0.00167 0.00299 -0.00291
O18 -0.00271 0.00375 0.00338
O19 -0.00005 -0.00002 -0.00190
O20 0.00060 0.00028 -0.00110
O21 -0.00037 -0.00009 0.00165
O22 -0.00139 0.00054 0.00150
O23 0.00314 -0.00273 0.00087
O24 -0.00135 0.00093 0.00020
P1 0.00238 -0.00126 0.00622
V1 0.00039 -0.00008 -0.00008
Cu1 0.00012 -0.00019 0.00012
Cu2 -0.00092 0.00009 -0.00176
Cu3 -0.00046 -0.00028 -0.00062
Cu4 -0.01520 0.01431 0.01628
Cu5 0.00012 0.00003 0.00000
Cu6 -0.00481 0.00964 -0.00484
Cu7 -0.00098 0.00055 -0.00019
Cu8 0.00076 -0.00085 0.00023
Cu9 0.00214 -0.00039 0.00314
Cu10 -0.00031 0.00059 -0.00036
Cu11 0.00044 0.00035 -0.00122
Cu12 -0.00090 -0.00014 -0.00129
Cu13 -0.00002 -0.00004 0.00073
Cu14 -0.00051 0.00142 0.00018
Cu15 -0.00078 -0.00027 0.00008
Cu16 -0.00096 -0.00036 -0.00042
Cu17 0.00002 -0.00020 0.00111
Cu18 -0.00038 0.00114 0.00003
As1 -0.00358 -0.00030 -0.00058
As2 -0.10565 0.04110 -0.11940
As3 0.00213 -0.00306 0.00001
Ta1 0.00272 0.00298 -0.00147

O8 moved by -0.00500 0.01414 -0.00005; energy -161178.636720
O1 0.00015 0.00435 0.00198
O2 -0.00087 -0.00289 -0.00210
O3 0.00292 -0.00518 -0.00228
O4 0.00027 -0.00034 -0.00023
O5 0.00267 -0.00129 -0.00912
O6 0.00432 -0.00403 0.01079
O7 0.00079 -0.00213 -0.00248
O8 0.11080 -0.17887 0.09593
O9 -0.00418 0.00156 0.00236
O10 0.00286 0.00072 -0.00005
O11 0.00244 -0.00027 -0.00307
O12 0.00033 0.00024 0.00024
O13 0.00010 -0.00009 -0.00020
O14 -0.00172 0.00066 0.00095
O15 0.00236 -0.00081 0.00024
O16 -0.00181 -0.00027 0.00001
O17 -0.01053 0.01161 -0.02104
O18 -0.00724 0.00878 0.00823
O19 0.00013 -0.00086 -0.00109
O20 0.00095 0.00075 -0.00053
O21 -0.00091 -0.00003 0.00160
O22 -0.00181 0.00037 0.00209
O23 0.00299 -0.00716 0.00273
O24 0.00150 0.00021 0.00034
P1 -0.00016 0.00099 0.00052
V1 -0.00066 0.00096 -0.00398
Cu1 -0.00008 -0.00015 -0.00024
Cu2 0.00026 0.00209 0.00047
Cu3 -0.00034 -0.00084 -0.00168
Cu4 -0.01952 0.03784 0.03597
Cu5 0.00025 -0.00033 -0.00064
Cu6 -0.01117 0.06043 -0.01944
Cu7 -0.00127 0.00026 -0.00044
Cu8 0.00117 -0.00001 -0.00068
Cu9 0.00097 -0.00011 0.00068
Cu10 0.00028 -0.00029 0.00012
Cu11 0.00095 0.00025 -0.00061
Cu12 -0.00269 0.00084 -0.00028
Cu13 0.00033 -0.00043 0.00113
Cu14 -0.00061 0.00108 0.00014
Cu15 -0.00246 -0.00118 0.00224
Cu16 -0.00153 0.00026 -0.00014
Cu17 0.00065 -0.00068 0.00321
Cu18 -0.00006 -0.00040 -0.00013
As1 -0.00238 -0.00078 0.00337
As2 -0.07380 0.07875 -0.10240
As3 0.00405 0.00013 -0.00133
Ta1 0.00131 -0.00375 -0.00113

O8 moved by 0.00500 -0.01414 0.00005; energy -161178.636729
O1 -0.00042 -0.00434 -0.00137
O2 0.00117 0.00377 0.00252
O3 -0.00263 0.00543 0.00098
O4 -0.00018 0.00039 -0.00009
O5 -0.00239 0.00139 0.00863
O6 -0.00423 0.00432 -0.01081
O7 -0.00099 0.00201 0.00249
O8 -0.11267 0.17581 -0.09636
O9 0.00363 -0.00150 -0.00295
O10 -0.00275 -0.00094 0.00001
O11 -0.00254 0.00016 0.00321
O12 -0.00005 -0.00016 -0.00065
O13 -0.00003 0.00014 -0.00031
O14 0.00231 -0.00055 -0.00039
O15 -0.00195 0.00034 -0.00083
O16 0.00185 0.00022 0.00000
O17 0.01113 -0.01278 0.02266
O18 0.00758 -0.00896 -0.00827
O19 0.00028 0.00055 0.00076
O20 -0.00003 -0.00043 -0.00038
O21 -0.00084 0.00008 -0.00077
O22 0.00194 -0.00060 -0.00209
O23 -0.00276 0.00650 -0.00284
O24 -0.00145 -0.00039 0.00016
P1 -0.00092 -0.00069 0.00097
V1 0.00082 -0.00091 0.00327
Cu1 0.00024 0.00002 0.00042
Cu2 -0.00042 -0.00239 -0.00069
Cu3 0.00059 0.00075 0.00149
Cu4 0.01990 -0.03882 -0.03778
Cu5 -0.00046 0.00013 0.00030
Cu6 0.01015 -0.05536 0.01751
Cu7 0.00121 -0.00001 0.00076
Cu8 -0.00151 0.00016 0.00052
Cu9 -0.00046 -0.00014 -0.00013
Cu10 -0.00061 0.00024 -0.00040
Cu11 -0.00078 -0.00035 0.00126
Cu12 0.00309 -0.00112 0.00028
Cu13 -0.00070 0.00029 -0.00094
Cu14 -0.00002 -0.00062 0.00046
Cu15 0.00272 0.00129 -0.00240
Cu16 0.00134 -0.00052 0.00027
Cu17 -0.00095 0.00105 -0.00356
Cu18 0.00013 0.00014 0.00039
As1 0.00257 0.00047 -0.00227
As2 0.07542 -0.07906 0.10535
As3 -0.00463 0.00028 0.00071
Ta1 -0.00068 0.00468 0.00091

O8 moved by -0.00368 -0.00557 0.01343; energy -161178.636319
O1 -0.00018 -0.00211 -0.00140
O2 0.00105 0.00257 -0.00290
O3 0.00200 0.00286 -0.00480
O4 -0.00141 -0.00176 0.00294
O5 -0.00290 -0.00524 0.01897
O6 0.01024 -0.00164 0.01537
O7 -0.00307 -0.00325 0.00540
O8 -0.10316 0.09860 -0.27799
O9 -0.00292 0.00241 -0.00011
O10 -0.00275 -0.00196 -0.00057
O11 -0.00337 -0.00020 0.00427
O12 0.00144 0.00018 0.00144
O13 -0.00007 0.00173 0.00187
O14 0.00286 -0.00070 -0.00103
O15 0.00605 0.00207 0.00394
O16 -0.00005 0.00035 -0.00154
O17 0.01054 -0.01578 0.00976
O18 0.00115 -0.00171 -0.00437
O19 0.00032 0.00045 0.00140
O20 -0.00067 0.00010 -0.00085
O21 -0.00032 -0.00026 0.00081
O22 0.00066 0.00002 -0.00084
O23 0.00036 0.00324 -0.00239
O24 -0.00160 0.00004 -0.00099
P1 -0.00144 0.00037 -0.00450
V1 0.00019 0.00083 -0.00196
Cu1 -0.00009 -0.00011 -0.00059
Cu2 0.00071 -0.00141 0.00012
Cu3 0.00023 -0.00197 -0.00009
Cu4 -0.01501 0.01416 0.03585
Cu5 -0.00023 -0.00026 -0.00036
Cu6 0.00524 -0.03009 0.01712
Cu7 -0.00192 -0.00032 -0.00257
Cu8 -0.00252 -0.00114 0.00130
Cu9 0.00060 -0.00026 0.00022
Cu10 -0.00046 -0.00034 -0.00065
Cu11 0.00224 -0.00019 -0.00165
Cu12 0.00003 -0.00006 0.00058
Cu13 -0.00169 0.00016 -0.00223
Cu14 -0.00151 0.00243 0.00473
Cu15 0.00251 0.00144 -0.00218
Cu16 0.00111 -0.00042 0.00009
Cu17 -0.00081 0.00084 -0.00310
Cu18 0.00040 -0.00031 0.00087
As1 0.00470 0.00453 -0.00668
As2 0.09327 -0.06829 0.19416
As3 0.00013 -0.00270 0.00221
Ta1 0.00013 0.00304 0.00290

O8 moved by 0.00368 0.00557 -0.01343; energy -161178.636369
O1 -0.00010 0.00205 0.00195
O2 -0.00072 -0.00179 0.00308
O3 -0.00166 -0.00275 0.00365
O4 0.00149 0.00180 -0.00318
O5 0.00326 0.00553 -0.01999
O6 -0.00974 0.00205 -0.01389
O7 0.00297 0.00318 -0.00544
O8 0.09332 -0.09427 0.26651
O9 0.00237 -0.00228 -0.00051
O10 0.00282 0.00169 0.00054
O11 0.00330 0.00008 -0.00414
O12 -0.00118 -0.00010 -0.00184
O13 0.00016 -0.00165 -0.00236
O14 -0.00228 0.00080 0.00158
O15 -0.00570 -0.00258 -0.00451
O16 0.00012 -0.00041 0.00155
O17 -0.00974 0.01467 -0.00888
O18 -0.00064 0.00137 0.00412
O19 0.00009 -0.00076 -0.00174
O20 0.00162 0.00024 -0.00007
O21 -0.00142 0.00033 0.00003
O22 -0.00051 -0.00025 0.00083
O23 -0.00014 -0.00386 0.00247
O24 0.00165 -0.00020 0.00150
P1 0.00039 -0.00006 0.00598
V1 -0.00008 -0.00087 0.00116
Cu1 0.00025 -0.00002 0.00078
Cu2 -0.00084 0.00110 -0.00034
Cu3 0.00006 0.00179 -0.00006
Cu4 0.01499 -0.01484 -0.03692
Cu5 0.00001 0.00007 0.00000
Cu6 -0.00577 0.03154 -0.01737
Cu7 0.00167 0.00060 0.00277
Cu8 0.00200 0.00125 -0.00146
Cu9 -0.00011 0.00000 0.00036
Cu10 0.00013 0.00027 0.00035
Cu11 -0.00191 0.00010 0.00225
Cu12 0.00031 -0.00022 -0.00056
Cu13 0.00134 -0.00031 0.00244
Cu14 0.00087 -0.00191 -0.00405
Cu15 -0.00226 -0.00130 0.00202
Cu16 -0.00128 0.00014 0.00006
Cu17 0.00051 -0.00048 0.00276
Cu18 -0.00031 0.00008 -0.00062
As1 -0.00460 -0.00485 0.00777
As2 -0.08442 0.06407 -0.18259
As3 -0.00079 0.00300 -0.00284
Ta1 0.00053 -0.00207 -0.00311

O9 moved by 0.01500 -0.00002 0.00003; energy -161178.637815
O1 0.00064 0.00021 0.00024
O2 0.01416 0.00264 0.00248
O3 -0.00003 0.00011 -0.00110
O4 -0.00062 0.00078 -0.00096
O5 0.00011 0.00010 -0.00061
O6 0.01206 -0.00060 0.00114
O7 -0.00013 0.00011 -0.00006
O8 0.00886 -0.00089 -0.00115
O9 -0.05908 0.01742 0.02032
O10 0.00024 -0.00313 -0.00006
O11 -0.00014 -0.00029 -0.00046
O12 0.00037 0.00008 0.00012
O13 0.00024 -0.00007 -0.00015
O14 0.00024 0.00183 0.00068
O15 -0.00348 0.00062 0.00053
O16 -0.00019 -0.00024 -0.00023
O17 0.00061 0.00070 0.00027
O18 0.00180 0.01853 -0.00224
O19 0.00031 -0.00057 -0.00078
O20 -0.00138 0.00012 -0.00125
O21 -0.00373 0.00079 -0.00511
O22 -0.00194 -0.00859 -0.00187
O23 -0.00103 0.00021 -0.00218
O24 -0.00182 -0.01203 0.00781
P1 -0.00131 0.00035 0.00001
V1 0.00306 0.00065 0.00452
Cu1 0.00112 0.00050 0.00181
Cu2 -0.00185 0.00058 -0.00090
Cu3 -0.00140 0.00006 -0.00211
Cu4 -0.00018 0.00071 0.00110
Cu5 -0.00098 -0.00020 0.00015
Cu6 0.00004 0.00052 0.00234
Cu7 -0.00245 0.00009 0.00047
Cu8 0.01297 -0.01230 -0.02438
Cu9 -0.00028 -0.00195 0.00017
Cu10 -0.00013 0.00003 0.00000
Cu11 -0.00040 -0.00166 0.00317
Cu12 0.00128 -0.00041 -0.00022
Cu13 -0.00008 -0.00032 0.00035
Cu14 0.00008 -0.00167 0.00137
Cu15 0.00043 0.00037 -0.00019
Cu16 0.00002 -0.00167 -0.00180
Cu17 -0.00047 -0.00062 -0.00023
Cu18 -0.00026 0.00122 -0.00040
As1 -0.00049 -0.00061 0.00072
As2 -0.00834 0.00075 0.00034
As3 0.03302 -0.00215 -0.00077
Ta1 0.00053 -0.00015 -0.00089

O9 moved by -0.01500 0.00002 -0.00003; energy -161178.637820
O1 -0.00093 -0.00026 0.00033
O2 -0.01466 -0.00203 -0.00226
O3 0.00033 0.00022 0.00004
O4 0.00069 -0.00071 0.00061
O5 0.00024 0.00003 0.00001
O6 -0.01165 0.00081 -0.00128
O7 -0.00011 -0.00021 0.00009
O8 -0.00865 0.00119 0.00083
O9 0.05911 -0.01486 -0.02174
O10 -0.00006 0.00289 0.00001
O11 0.00005 0.00020 0.00055
O12 -0.00012 -0.00001 -0.00055
O13 -0.00016 0.00011 -0.00040
O14 0.00033 -0.00177 -0.00012
O15 0.00384 -0.00120 -0.00133
O16 0.00022 0.00017 0.00025
O17 -0.00048 -0.00053 0.00008
O18 -0.00112 -0.01826 0.00208
O19 0.00011 0.00026 0.00046
O20 0.00228 0.00019 0.00033
O21 0.00204 -0.00075 0.00589
O22 0.00206 0.00860 0.00209
O23 0.00135 -0.00107 0.00225
O24 0.00186 0.01213 -0.00758
P1 0.00028 -0.00007 0.00155
V1 -0.00295 -0.00067 -0.00517
Cu1 -0.00097 -0.00062 -0.00165
Cu2 0.00180 -0.00081 0.00066
Cu3 0.00164 -0.00013 0.00191
Cu4 -0.00011 -0.00030 -0.00075
Cu5 0.00077 0.00004 -0.00049
Cu6 0.00004 -0.00058 -0.00192
Cu7 0.00239 0.00014 -0.00016
Cu8 -0.01390 0.01256 0.02463
Cu9 0.00056 0.00168 0.00061
Cu10 -0.00021 -0.00010 -0.00027
Cu11 0.00059 0.00155 -0.00241
Cu12 -0.00084 0.00012 0.00024
Cu13 -0.00030 0.00016 -0.00014
Cu14 -0.00068 0.00206 -0.00085
Cu15 -0.00026 -0.00030 0.00009
Cu16 -0.00018 0.00140 0.00200
Cu17 0.00024 0.00100 -0.00001
Cu18 0.00034 -0.00148 0.00066
As1 0.00061 0.00026 0.00040
As2 0.00808 -0.00132 -0.00072
As3 -0.03360 -0.00089 0.00051
Ta1 0.00010 0.00116 0.00065

O9 moved by -0.00500 0.01414 -0.00005; energy -161178.635235
O1 0.00030 0.00125 -0.00079
O2 -0.00243 -0.00068 -0.00066
O3 -0.00004 -0.00107 0.00045
O4 0.00108 -0.00068 0.00157
O5 0.00030 0.00003 0.00055
O6 -0.00758 0.00007 -0.00140
O7 0.00000 -0.00087 0.00054
O8 -0.00759 0.00038 0.00133
O9 0.03343 -0.42200 -0.00623
O10 -0.00208 0.01340 -0.00055
O11 0.00036 0.00119 0.00183
O12 0.00052 0.00037 0.00036
O13 0.00051 0.00042 -0.00030
O14 0.00095 0.00213 -0.00157
O15 0.00176 -0.00535 -0.00013
O16 0.00036 0.00341 -0.00033
O17 0.00017 0.00207 -0.00008
O18 0.00659 0.00554 -0.00253
O19 0.00005 0.00161 0.00197
O20 0.00260 0.00001 -0.00368
O21 0.00414 -0.00199 -0.00550
O22 -0.00129 0.01516 0.00539
O23 0.00027 -0.00018 -0.00130
O24 -0.00212 0.01168 -0.01504
P1 -0.00132 -0.00209 0.00003
V1 -0.00134 0.00195 0.00203
Cu1 -0.00153 0.00069 -0.00248
Cu2 0.00186 0.00067 0.00052
Cu3 -0.00144 0.00115 -0.00075
Cu4 -0.00052 -0.00092 -0.00058
Cu5 0.00219 -0.00013 -0.00164
Cu6 -0.00040 0.00150 0.00137
Cu7 0.00030 -0.00021 0.00125
Cu8 -0.01051 0.02687 0.04000
Cu9 -0.00580 0.00172 0.00548
Cu10 -0.00002 -0.00034 -0.00063
Cu11 0.00307 -0.00012 0.00601
Cu12 0.00007 -0.00077 -0.00075
Cu13 0.00055 0.00013 -0.00015
Cu14 -0.00114 -0.00189 0.00104
Cu15 -0.00012 -0.00097 0.00092
Cu16 -0.00150 0.00253 0.00262
Cu17 -0.00096 0.00017 -0.00011
Cu18 0.00134 -0.00240 0.00069
As1 0.00033 0.00022 -0.00142
As2 0.00367 -0.00373 0.00111
As3 -0.01480 0.35710 -0.02987
Ta1 -0.00222 -0.00709 0.00141

O9 moved by 0.00500 -0.01414 0.00005; energy -161178.635390
O1 -0.00061 -0.00129 0.00135
O2 0.00239 0.00135 0.00096
O3 0.00032 0.00133 -0.00144
O4 -0.00100 0.00075 -0.00190
O5 0.00004 0.00009 -0.00112
O6 0.00780 0.00020 0.00116
O7 -0.00025 0.00075 -0.00051
O8 0.00770 -0.00002 -0.00155
O9 -0.03520 0.38796 0.01090
O10 0.00231 -0.01389 0.00038
O11 -0.00042 -0.00123 -0.00169
O12 -0.00024 -0.00030 -0.00077
O13 -0.00043 -0.00038 -0.00023
O14 -0.00042 -0.00211 0.00219
O15 -0.00132 0.00483 -0.00072
O16 -0.00034 -0.00347 0.00032
O17 -0.00003 -0.00186 0.00040
O18 -0.00549 -0.00530 0.00228
O19 0.00038 -0.00192 -0.00220
O20 -0.00170 0.00031 0.00272
O21 -0.00580 0.00210 0.00608
O22 0.00090 -0.01376 -0.00421
O23 0.00002 -0.00066 0.00131
O24 0.00172 -0.01064 0.01424
P1 0.00025 0.00232 0.00143
V1 0.00150 -0.00189 -0.00265
Cu1 0.00157 -0.00076 0.00252
Cu2 -0.00184 -0.00084 -0.00077
Cu3 0.00164 -0.00117 0.00048
Cu4 0.00024 0.00132 0.00090
Cu5 -0.00219 0.00001 0.00120
Cu6 0.00049 -0.00152 -0.00094
Cu7 -0.00036 0.00045 -0.00090
Cu8 0.01027 -0.02740 -0.04159
Cu9 0.00633 -0.00204 -0.00488
Cu10 -0.00033 0.00028 0.00035
Cu11 -0.00288 -0.00014 -0.00531
Cu12 0.00039 0.00046 0.00074
Cu13 -0.00093 -0.00029 0.00035
Cu14 0.00056 0.00224 -0.00048
Cu15 0.00030 0.00088 -0.00102
Cu16 0.00125 -0.00267 -0.00241
Cu17 0.00072 0.00020 -0.00013
Cu18 -0.00124 0.00189 -0.00032
As1 -0.00019 -0.00058 0.00249
As2 -0.00389 0.00304 -0.00145
As3 0.01515 -0.32486 0.02603
Ta1 0.00289 0.00817 -0.00159

O9 moved by -0.00368 -0.00557 0.01343; energy -161178.636851
O1 -0.00062 -0.00070 -0.00043
O2 -0.00641 -0.00018 -0.00423
O3 0.00024 0.00188 0.00033
O4 -0.00132 0.00135 -0.00121
O5 0.00073 -0.00006 0.00047
O6 0.00644 0.00006 -0.00256
O7 0.00118 0.00015 0.00113
O8 -0.00645 0.00080 -0.00166
O9 0.02760 0.14978 -0.13932
O10 0.00092 -0.00126 -0.00325
O11 -0.00003 0.00025 0.00127
O12 0.00008 0.00036 -0.00024
O13 -0.00015 0.00091 0.00005
O14 0.00035 -0.00308 -0.00003
O15 0.00129 0.00057 -0.00642
O16 -0.00042 0.00061 -0.00082
O17 -0.00011 -0.00121 -0.00101
O18 -0.00445 -0.01171 -0.00021
O19 -0.00030 0.00229 0.00262
O20 -0.00310 -0.00317 0.00530
O21 -0.01353 -0.00069 0.02871
O22 -0.00074 0.01353 0.00081
O23 0.00177 -0.00208 0.00353
O24 0.00424 -0.01717 0.00330
P1 0.00070 -0.00349 0.00042
V1 0.00504 -0.00395 -0.01338
Cu1 -0.00094 0.00116 -0.00003
Cu2 -0.00162 -0.00059 0.00026
Cu3 0.00227 -0.00028 0.00170
Cu4 -0.00044 0.00014 -0.00045
Cu5 0.00101 0.00026 -0.00044
Cu6 -0.00053 -0.00180 -0.00055
Cu7 0.00167 0.00026 -0.00240
Cu8 -0.01765 0.03111 0.07701
Cu9 0.00313 0.00153 -0.00038
Cu10 0.00003 -0.00006 -0.00027
Cu11 0.00310 -0.00187 0.00087
Cu12 0.00098 -0.00033 0.00089
Cu13 -0.00045 0.00096 -0.00036
Cu14 -0.00025 0.00245 0.00004
Cu15 0.00050 -0.00134 0.00026
Cu16 0.00045 -0.00085 0.00196
Cu17 0.00017 0.00077 -0.00068
Cu18 -0.00162 0.00306 -0.00081
As1 -0.00085 -0.00052 -0.00260
As2 0.00280 0.00143 0.00609
As3 -0.00513 -0.16295 0.04424
Ta1 0.00042 0.00362 0.00252

O9 moved by 0.00368 0.00557 -0.01343; energy -161178.636844
O1 0.00033 0.00065 0.00102
O2 0.00634 0.00087 0.00448
O3 0.00006 -0.00151 -0.00141
O4 0.00135 -0.00124 0.00074
O5 -0.00039 0.00019 -0.00107
O6 -0.00615 0.00017 0.00227
O7 -0.00144 -0.00025 -0.00112
O8 0.00657 -0.00047 0.00147
O9 -0.02808 -0.15311 0.14040
O10 -0.00072 0.00105 0.00316
O11 -0.00006 -0.00034 -0.00120
O12 0.00017 -0.00030 -0.00019
O13 0.00021 -0.00088 -0.00059
O14 0.00020 0.00309 0.00061
O15 -0.00089 -0.00128 0.00566
O16 0.00046 -0.00066 0.00084
O17 0.00024 0.00140 0.00135
O18 0.00530 0.01190 0.00033
O19 0.00072 -0.00262 -0.00297
O20 0.00396 0.00347 -0.00619
O21 0.01147 0.00065 -0.02715
O22 0.00076 -0.01365 -0.00069
O23 -0.00143 0.00120 -0.00341
O24 -0.00483 0.01808 -0.00336
P1 -0.00171 0.00378 0.00116
V1 -0.00489 0.00384 0.01258
Cu1 0.00111 -0.00128 0.00022
Cu2 0.00160 0.00040 -0.00052
Cu3 -0.00204 0.00026 -0.00193
Cu4 0.00015 0.00026 0.00078
Cu5 -0.00123 -0.00042 0.00011
Cu6 0.00066 0.00179 0.00095
Cu7 -0.00168 -0.00001 0.00271
Cu8 0.01800 -0.03344 -0.08073
Cu9 -0.00275 -0.00184 0.00113
Cu10 -0.00038 0.00000 0.00000
Cu11 -0.00267 0.00169 0.00017
Cu12 -0.00054 0.00002 -0.00090
Cu13 0.00006 -0.00111 0.00058
Cu14 -0.00035 -0.00207 0.00049
Cu15 -0.00033 0.00141 -0.00035
Cu16 -0.00064 0.00057 -0.00178
Cu17 -0.00039 -0.00039 0.00046
Cu18 0.00169 -0.00344 0.00112
As1 0.00097 0.00012 0.00375
As2 -0.00298 -0.00209 -0.00645
As3 0.00400 0.16806 -0.04378
Ta1 0.00019 -0.00258 -0.00273

O10 moved by 0.01500 -0.00002 0.00003; energy -161178.635430
O1 -0.00871 0.03828 -0.00530
O2 0.00256 0.00382 -0.00097
O3 0.00045 0.00030 -0.00041
O4 0.00019 0.00069 0.00038
O5 0.00145 0.00038 0.00187
O6 0.00262 0.00236 0.00028
O7 -0.00014 0.00051 -0.00056
O8 0.00197 0.00386 -0.00118
O9 -0.00010 -0.00228 -0.00032
O10 -0.37393 -0.08159 0.01329
O11 -0.00494 0.00016 0.00133
O12 -0.00120 -0.00061 0.00104
O13 0.00011 0.00015 -0.00193
O14 0.00307 -0.01780 -0.03001
O15 -0.00262 0.00274 -0.00504
O16 0.01559 -0.00694 0.02062
O17 0.02446 0.01004 0.00254
O18 0.00167 0.00001 0.00003
O19 -0.00077 0.00076 -0.00196
O20 -0.00323 0.00134 0.00197
O21 -0.00214 -0.00149 -0.00038
O22 0.00234 -0.00666 0.00272
O23 0.00172 0.00006 0.00056
O24 0.00235 -0.00946 -0.00011
P1 0.00219 0.00093 0.00377
V1 0.00095 0.00083 0.00041
Cu1 -0.00102 -0.00070 -0.00078
Cu2 0.00297 -0.00004 -0.00103
Cu3 -0.00206 -0.00041 0.00106
Cu4 -0.00010 0.00034 0.00046
Cu5 0.00208 0.00008 0.00147
Cu6 0.00000 -0.00088 0.00003
Cu7 -0.00046 0.00016 -0.00039
Cu8 0.00398 -0.01039 0.00667
Cu9 0.00061 0.00231 0.00027
Cu10 0.00171 -0.00001 -0.00028
Cu11 -0.00064 -0.00068 -0.00069
Cu12 0.00023 0.00091 -0.00035
Cu13 0.00335 0.00069 -0.00209
Cu14 -0.00233 -0.00003 0.00152
Cu15 0.02032 -0.00215 0.02829
Cu16 -0.00046 -0.00009 0.00142
Cu17 -0.00186 0.00010 -0.00145
Cu18 0.00527 0.00157 0.00600
As1 -0.00203 -0.00193 0.00002
As2 -0.00607 -0.01263 -0.00049
As3 -0.00512 0.00331 -0.00092
Ta1 0.31574 0.08007 -0.04135

O10 moved by -0.01500 0.00002 -0.00003; energy -161178.635315
O1 0.00885 -0.03967 0.00594
O2 -0.00267 -0.00314 0.00124
O3 -0.00017 0.00003 -0.00065
O4 -0.00011 -0.00063 -0.00071
O5 -0.00114 -0.00026 -0.00252
O6 -0.00243 -0.00213 -0.00055
O7 -0.00010 -0.00062 0.00064
O8 -0.00188 -0.00344 0.00095
O9 -0.00040 0.00230 -0.00033
O10 0.39668 0.08999 -0.02107
O11 0.00494 -0.00026 -0.00096
O12 0.00152 0.00071 -0.00148
O13 -0.00004 -0.00009 0.00149
O14 -0.00264 0.01859 0.03159
O15 0.00307 -0.00342 0.00471
O16 -0.01618 0.00717 -0.02136
O17 -0.02370 -0.00965 -0.00197
O18 -0.00127 -0.00033 -0.00017
O19 0.00127 -0.00110 0.00171
O20 0.00419 -0.00109 -0.00309
O21 0.00040 0.00158 0.00121
O22 -0.00221 0.00645 -0.00272
O23 -0.00142 -0.00094 -0.00051
O24 -0.00235 0.00937 0.00054
P1 -0.00340 -0.00067 -0.00241
V1 -0.00085 -0.00089 -0.00110
Cu1 0.00120 0.00058 0.00097
Cu2 -0.00309 -0.00016 0.00088
Cu3 0.00240 0.00037 -0.00128
Cu4 -0.00016 0.00006 -0.00012
Cu5 -0.00234 -0.00026 -0.00191
Cu6 0.00012 0.00085 0.00036
Cu7 0.00042 0.00007 0.00073
Cu8 -0.00447 0.01073 -0.00693
Cu9 -0.00010 -0.00268 0.00034
Cu10 -0.00209 -0.00001 0.00007
Cu11 0.00082 0.00056 0.00135
Cu12 0.00022 -0.00131 0.00038
Cu13 -0.00385 -0.00082 0.00226
Cu14 0.00178 0.00047 -0.00100
Cu15 -0.01963 0.00204 -0.02653
Cu16 0.00027 -0.00014 -0.00132
Cu17 0.00169 0.00029 0.00114
Cu18 -0.00493 -0.00194 -0.00600
As1 0.00225 0.00162 0.00108
As2 0.00596 0.01190 0.00017
As3 0.00459 -0.00285 0.00030
Ta1 -0.33903 -0.08724 0.04665

O10 moved by -0.00500 0.01414 -0.00005; energy -161178.637852
O1 0.01022 -0.01134 -0.00042
O2 0.00001 -0.00024 0.00039
O3 0.00017 0.00036 -0.00065
O4 0.00002 0.00012 -0.00020
O5 0.00026 0.00001 -0.00070
O6 0.00002 -0.00044 -0.00027
O7 -0.00027 0.00029 0.00040
O8 0.00271 0.00097 0.00006
O9 -0.00317 0.01364 0.00300
O10 0.04645 -0.04120 0.01274
O11 0.00188 -0.00275 0.00033
O12 -0.00062 -0.00056 -0.00072
O13 -0.00008 -0.00052 -0.00200
O14 0.00043 -0.00340 -0.00461
O15 0.00087 -0.00173 -0.00652
O16 -0.00368 -0.00379 0.00203
O17 -0.00354 -0.00451 0.00020
O18 0.00037 0.00078 0.00007
O19 0.00034 -0.00131 -0.00330
O20 0.00366 -0.00210 -0.00362
O21 -0.00046 -0.00048 0.00011
O22 -0.00244 0.00651 -0.00058
O23 0.00059 -0.00041 0.00050
O24 -0.00587 0.01484 0.00090
P1 0.00130 0.00110 0.00338
V1 -0.00185 -0.00108 -0.00081
Cu1 0.00052 0.00004 0.00087
Cu2 -0.00001 0.00080 0.00084
Cu3 0.00056 -0.00014 -0.00023
Cu4 -0.00092 0.00049 0.00051
Cu5 -0.00057 0.00094 -0.00033
Cu6 -0.00084 -0.00100 0.00021
Cu7 0.00021 0.00013 0.00033
Cu8 -0.00012 0.00112 -0.00110
Cu9 0.00084 0.00000 -0.00009
Cu10 0.00057 0.00064 0.00088
Cu11 -0.00056 0.00100 0.00006
Cu12 0.00053 0.00010 -0.00006
Cu13 -0.00116 -0.00086 0.00141
Cu14 -0.00097 0.00064 0.00061
Cu15 -0.01306 0.00762 -0.02094
Cu16 0.00159 -0.00255 0.00053
Cu17 -0.00017 0.00011 0.00079
Cu18 -0.00724 0.00860 0.01287
As1 0.00025 -0.00044 0.00010
As2 -0.00191 0.00242 -0.00196
As3 0.00434 -0.00818 0.00185
Ta1 -0.02920 0.02574 0.00318

O10 moved by 0.00500 -0.01414 0.00005; energy -161178.637857
O1 -0.01071 0.01123 0.00102
O2 -0.00010 0.00091 -0.00013
O3 0.00012 -0.00004 -0.00040
O4 0.00006 -0.00005 -0.00011
O5 0.00010 0.00011 0.00014
O6 0.00023 0.00068 -0.00003
O7 0.00003 -0.00041 -0.00033
O8 -0.00257 -0.00058 -0.00027
O9 0.00259 -0.01319 -0.00351
O10 -0.04856 0.03987 -0.01099
O11 -0.00184 0.00268 -0.00008
O12 0.00090 0.00064 0.00032
O13 0.00015 0.00057 0.00150
O14 0.00012 0.00328 0.00503
O15 -0.00044 0.00118 0.00589
O16 0.00368 0.00364 -0.00193
O17 0.00362 0.00474 0.00016
O18 0.00008 -0.00107 -0.00021
O19 0.00010 0.00098 0.00299
O20 -0.00271 0.00241 0.00260
O21 -0.00132 0.00053 0.00070
O22 0.00263 -0.00678 0.00069
O23 -0.00027 -0.00045 -0.00042
O24 0.00603 -0.01528 -0.00059
P1 -0.00241 -0.00079 -0.00194
V1 0.00198 0.00104 0.00008
Cu1 -0.00037 -0.00017 -0.00071
Cu2 -0.00004 -0.00100 -0.00106
Cu3 -0.00028 0.00009 0.00005
Cu4 0.00064 -0.00009 -0.00017
Cu5 0.00037 -0.00110 -0.00006
Cu6 0.00094 0.00094 0.00017
Cu7 -0.00026 0.00010 0.00000
Cu8 -0.00053 -0.00060 0.00070
Cu9 -0.00029 -0.00027 0.00070
Cu10 -0.00089 -0.00070 -0.00116
Cu11 0.00070 -0.00111 0.00057
Cu12 -0.00011 -0.00041 0.00004
Cu13 0.00081 0.00072 -0.00126
Cu14 0.00035 -0.00023 -0.00011
Cu15 0.01276 -0.00723 0.02039
Cu16 -0.00176 0.00229 -0.00033
Cu17 -0.00008 0.00027 -0.00101
Cu18 0.00745 -0.00905 -0.01317
As1 -0.00011 0.00010 0.00094
As2 0.00168 -0.00307 0.00163
As3 -0.00506 0.00862 -0.00246
Ta1 0.03259 -0.02397 -0.00386

O10 moved by -0.00368 -0.00557 0.01343; energy -161178.636780
O1 -0.00017 -0.01880 0.00292
O2 -0.00108 0.00010 -0.00059
O3 -0.00025 0.00026 0.00019
O4 0.00018 0.00057 0.00063
O5 0.00169 0.00018 0.00175
O6 -0.00006 -0.00042 -0.00119
O7 0.00077 -0.00037 0.00036
O8 -0.00331 -0.00206 -0.00101
O9 0.00080 -0.00486 -0.00500
O10 0.14339 0.06527 -0.15450
O11 -0.00240 0.00105 -0.00671
O12 0.00258 0.00046 0.00080
O13 -0.00032 0.00048 0.00470
O14 -0.00666 0.00656 0.00896
O15 0.00594 -0.01267 0.02440
O16 -0.00284 0.00793 -0.02060
O17 -0.00118 -0.00105 -0.00592
O18 -0.00127 -0.00096 -0.00147
O19 -0.00016 -0.00392 0.00712
O20 0.00433 -0.00211 -0.00760
O21 -0.00091 0.00245 0.00215
O22 0.00223 -0.00579 -0.00217
O23 0.00066 -0.00084 0.00136
O24 -0.00188 0.00678 -0.00458
P1 -0.00847 0.00102 -0.01102
V1 -0.00055 -0.00160 -0.00499
Cu1 0.00010 -0.00054 -0.00079
Cu2 -0.00159 0.00068 0.00125
Cu3 0.00128 0.00011 -0.00034
Cu4 0.00094 0.00023 -0.00022
Cu5 -0.00147 -0.00187 0.00017
Cu6 0.00050 0.00097 -0.00009
Cu7 0.00070 -0.00009 -0.00005
Cu8 -0.00219 0.00586 -0.00292
Cu9 -0.00012 -0.00160 0.00117
Cu10 0.00051 0.00128 0.00144
Cu11 -0.00007 0.00089 0.00200
Cu12 0.00014 -0.00058 0.00022
Cu13 0.00079 -0.00119 0.00466
Cu14 -0.00004 0.00165 0.00127
Cu15 0.04391 -0.00638 0.09038
Cu16 -0.00099 0.00214 -0.00265
Cu17 0.00094 0.00049 -0.00011
Cu18 -0.00696 0.00588 0.01569
As1 -0.00312 -0.00050 0.00039
As2 0.00422 0.00210 0.00364
As3 0.00167 0.00451 0.00715
Ta1 -0.17022 -0.05173 0.04975

O10 moved by 0.00368 0.00557 -0.01343; energy -161178.636793
O1 -0.00026 0.01857 -0.00229
O2 0.00098 0.00058 0.00086
O3 0.00054 0.00005 -0.00123
O4 -0.00010 -0.00052 -0.00097
O5 -0.00133 -0.00004 -0.00229
O6 0.00030 0.00066 0.00091
O7 -0.00100 0.00026 -0.00031
O8 0.00345 0.00251 0.00081
O9 -0.00131 0.00490 0.00438
O10 -0.14055 -0.06385 0.15302
O11 0.00249 -0.00111 0.00686
O12 -0.00233 -0.00039 -0.00125
O13 0.00039 -0.00046 -0.00528
O14 0.00695 -0.00650 -0.00845
O15 -0.00557 0.01246 -0.02567
O16 0.00272 -0.00769 0.02015
O17 0.00133 0.00126 0.00627
O18 0.00169 0.00065 0.00133
O19 0.00055 0.00363 -0.00745
O20 -0.00341 0.00234 0.00666
O21 -0.00087 -0.00238 -0.00135
O22 -0.00208 0.00552 0.00219
O23 -0.00035 -0.00003 -0.00131
O24 0.00191 -0.00690 0.00508
P1 0.00745 -0.00071 0.01259
V1 0.00074 0.00157 0.00427
Cu1 0.00008 0.00041 0.00098
Cu2 0.00149 -0.00084 -0.00147
Cu3 -0.00099 -0.00016 0.00016
Cu4 -0.00125 0.00017 0.00054
Cu5 0.00125 0.00166 -0.00051
Cu6 -0.00039 -0.00104 0.00046
Cu7 -0.00076 0.00034 0.00039
Cu8 0.00163 -0.00567 0.00260
Cu9 0.00065 0.00130 -0.00056
Cu10 -0.00083 -0.00130 -0.00167
Cu11 0.00023 -0.00100 -0.00134
Cu12 0.00032 0.00020 -0.00024
Cu13 -0.00107 0.00102 -0.00437
Cu14 -0.00054 -0.00122 -0.00077
Cu15 -0.04085 0.00645 -0.08583
Cu16 0.00082 -0.00242 0.00278
Cu17 -0.00116 -0.00011 -0.00013
Cu18 0.00746 -0.00693 -0.01718
As1 0.00323 0.00016 0.00067
As2 -0.00443 -0.00276 -0.00400
As3 -0.00224 -0.00410 -0.00775
Ta1 0.16504 0.05144 -0.05030

O11 moved by 0.01500 -0.00002 0.00003; energy -161178.636601
O1 0.00014 0.00066 -0.00015
O2 -0.00030 0.00061 0.00001
O3 0.00008 0.00148 -0.00057
O4 -0.00235 -0.00189 -0.00241
O5 0.01455 -0.00679 -0.02192
O6 -0.00166 0.00071 -0.00230
O7 -0.00520 0.00242 0.01189
O8 -0.00122 0.00235 -0.00321
O9 -0.00035 0.00045 -0.00014
O10 -0.00486 0.00010 -0.00413
O11 -0.22222 0.03888 0.11267
O12 0.00308 -0.00211 0.00188
O13 0.00079 0.00139 -0.00071
O14 -0.00571 -0.00036 0.00235
O15 0.00174 -0.00206 0.00169
O16 0.00020 -0.00003 0.00083
O17 -0.00235 0.00241 -0.00924
O18 -0.00082 -0.00038 -0.00061
O19 0.01091 -0.00464 0.00688
O20 0.00351 0.00136 0.00009
O21 -0.00114 -0.00149 0.00035
O22 -0.00126 0.00352 0.00187
O23 0.00151 -0.00220 0.00113
O24 -0.00014 0.00009 0.00015
P1 -0.00262 0.00379 0.00067
V1 -0.00384 0.00027 -0.00100
Cu1 0.00001 0.00101 -0.00062
Cu2 0.00031 -0.00129 -0.00079
Cu3 0.00104 -0.00151 -0.00031
Cu4 -0.00025 -0.00197 0.00237
Cu5 -0.00022 -0.00015 -0.00076
Cu6 -0.00064 0.00036 0.00390
Cu7 0.00138 0.00060 0.00094
Cu8 -0.00023 -0.00024 -0.00031
Cu9 0.00012 0.00029 0.00051
Cu10 -0.00038 0.00049 0.00014
Cu11 0.00186 -0.00203 -0.00021
Cu12 0.00022 0.00079 -0.00084
Cu13 0.00082 -0.00006 0.00032
Cu14 -0.00073 0.00079 0.00124
Cu15 0.03365 -0.00413 0.03388
Cu16 -0.00084 -0.00088 -0.00122
Cu17 0.08405 0.01693 -0.02481
Cu18 -0.00046 0.00034 0.00006
As1 0.09799 -0.04528 -0.10821
As2 -0.00001 -0.00328 0.00261
As3 0.00074 0.00068 -0.00092
Ta1 0.00111 -0.00002 -0.00301

O11 moved by -0.01500 0.00002 -0.00003; energy -161178.636627
O1 -0.00044 -0.00072 0.00074
O2 0.00020 0.00004 0.00027
O3 0.00022 -0.00117 -0.00049
O4 0.00252 0.00241 0.00223
O5 -0.01558 0.00689 0.02269
O6 0.00189 -0.00044 0.00197
O7 0.00509 -0.00268 -0.01156
O8 0.00132 -0.00201 0.00310
O9 -0.00016 -0.00032 -0.00044
O10 0.00501 -0.00034 0.00389
O11 0.21720 -0.04246 -0.11264
O12 -0.00284 0.00213 -0.00230
O13 -0.00073 -0.00136 0.00015
O14 0.00651 0.00045 -0.00204
O15 -0.00138 0.00155 -0.00232
O16 -0.00018 -0.00002 -0.00077
O17 0.00249 -0.00230 0.00970
O18 0.00129 0.00008 0.00047
O19 -0.01041 0.00425 -0.00714
O20 -0.00254 -0.00101 -0.00099
O21 -0.00062 0.00156 0.00044
O22 0.00145 -0.00370 -0.00183
O23 -0.00118 0.00135 -0.00103
O24 0.00022 -0.00027 0.00039
P1 0.00159 -0.00341 0.00090
V1 0.00395 -0.00031 0.00030
Cu1 0.00014 -0.00099 0.00082
Cu2 -0.00038 0.00107 0.00050
Cu3 -0.00077 0.00143 0.00015
Cu4 -0.00006 0.00246 -0.00211
Cu5 -0.00001 -0.00005 0.00043
Cu6 0.00075 -0.00049 -0.00368
Cu7 -0.00148 -0.00046 -0.00057
Cu8 -0.00029 0.00033 0.00013
Cu9 0.00042 -0.00055 0.00011
Cu10 0.00008 -0.00057 -0.00049
Cu11 -0.00168 0.00190 0.00090
Cu12 0.00021 -0.00107 0.00081
Cu13 -0.00112 -0.00012 -0.00004
Cu14 0.00013 -0.00037 -0.00077
Cu15 -0.03475 0.00442 -0.03580
Cu16 0.00064 0.00060 0.00134
Cu17 -0.07733 -0.01529 0.02188
Cu18 0.00053 -0.00057 0.00019
As1 -0.09795 0.04669 0.11246
As2 -0.00019 0.00273 -0.00295
As3 -0.00139 -0.00034 0.00024
Ta1 -0.00038 0.00104 0.00280

O11 moved by -0.00500 0.01414 -0.00005; energy -161178.637146
O1 -0.00034 0.00002 0.00135
O2 0.00009 -0.00012 0.00007
O3 0.00202 0.00341 -0.00213
O4 -0.00769 0.01488 0.01985
O5 -0.00143 -0.00212 0.00252
O6 0.00096 0.00197 -0.00273
O7 0.00309 -0.00457 -0.00718
O8 0.00040 -0.00078 0.00068
O9 -0.00045 0.00105 0.00037
O10 0.00189 -0.00284 0.00137
O11 0.11309 -0.11829 -0.14081
O12 -0.00671 0.00445 -0.00513
O13 -0.00162 0.00076 0.00012
O14 0.00263 -0.00229 -0.00048
O15 -0.00134 0.00064 -0.00179
O16 0.00017 -0.00045 -0.00094
O17 0.00139 -0.00196 0.00241
O18 0.00041 -0.00013 0.00130
O19 -0.00416 0.00129 -0.00302
O20 0.00134 0.00006 -0.00062
O21 0.00088 0.00131 -0.00021
O22 0.00402 0.00927 0.01052
O23 -0.00110 0.00003 -0.00004
O24 0.00013 -0.00002 0.00192
P1 0.00342 -0.00038 0.00002
V1 -0.00117 -0.00274 0.00081
Cu1 0.00148 -0.00268 0.00050
Cu2 -0.00066 0.00067 0.00027
Cu3 -0.00019 0.00107 0.00024
Cu4 -0.00010 0.00081 0.00006
Cu5 -0.00135 -0.00007 0.00014
Cu6 0.00036 0.00002 -0.00107
Cu7 -0.00146 0.00086 0.00209
Cu8 -0.00013 0.00011 -0.00008
Cu9 -0.00036 -0.00037 0.00045
Cu10 0.00085 -0.00156 -0.00311
Cu11 0.00025 0.00013 0.00201
Cu12 -0.00016 -0.00066 0.00119
Cu13 -0.00184 -0.00051 -0.00016
Cu14 -0.00029 0.00014 -0.00029
Cu15 -0.01561 0.00902 -0.01659
Cu16 0.00009 0.00042 0.00057
Cu17 -0.01368 0.00159 0.00545
Cu18 0.00001 -0.00046 -0.00031
As1 -0.07803 0.08830 0.13519
As2 -0.00118 0.00242 0.00101
As3 0.00206 -0.00169 -0.00541
Ta1 0.00004 -0.00004 -0.00041

O11 moved by 0.00500 -0.01414 0.00005; energy -161178.637156
O1 0.00004 -0.00007 -0.00075
O2 -0.00017 0.00078 0.00020
O3 -0.00177 -0.00313 0.00110
O4 0.00742 -0.01352 -0.01910
O5 0.00147 0.00206 -0.00291
O6 -0.00071 -0.00165 0.00234
O7 -0.00323 0.00432 0.00744
O8 -0.00031 0.00114 -0.00087
O9 -0.00005 -0.00094 -0.00095
O10 -0.00178 0.00261 -0.00153
O11 -0.10972 0.11756 0.13356
O12 0.00709 -0.00448 0.00482
O13 0.00168 -0.00071 -0.00067
O14 -0.00194 0.00245 0.00101
O15 0.00172 -0.00112 0.00115
O16 -0.00015 0.00039 0.00100
O17 -0.00128 0.00214 -0.00200
O18 0.00004 -0.00017 -0.00141
O19 0.00459 -0.00160 0.00265
O20 -0.00037 0.00027 -0.00031
O21 -0.00265 -0.00127 0.00100
O22 -0.00404 -0.00969 -0.01068
O23 0.00141 -0.00090 0.00012
O24 -0.00006 -0.00015 -0.00140
P1 -0.00449 0.00067 0.00154
V1 0.00128 0.00270 -0.00151
Cu1 -0.00129 0.00233 -0.00033
Cu2 0.00059 -0.00088 -0.00056
Cu3 0.00050 -0.00117 -0.00043
Cu4 -0.00020 -0.00038 0.00025
Cu5 0.00114 -0.00012 -0.00049
Cu6 -0.00026 -0.00009 0.00141
Cu7 0.00133 -0.00067 -0.00171
Cu8 -0.00039 -0.00002 -0.00009
Cu9 0.00089 0.00010 0.00016
Cu10 -0.00111 0.00145 0.00265
Cu11 -0.00006 -0.00021 -0.00128
Cu12 0.00060 0.00038 -0.00122
Cu13 0.00147 0.00034 0.00042
Cu14 -0.00032 0.00028 0.00077
Cu15 0.01587 -0.00928 0.01658
Cu16 -0.00027 -0.00069 -0.00042
Cu17 0.01288 -0.00137 -0.00562
Cu18 0.00006 0.00022 0.00056
As1 0.07570 -0.08797 -0.12803
As2 0.00097 -0.00300 -0.00132
As3 -0.00272 0.00204 0.00474
Ta1 0.00062 0.00099 0.00013

O11 moved by -0.00368 -0.00557 0.01343; energy -161178.636186
O1 0.00009 -0.00057 0.00024
O2 -0.00086 -0.00147 0.00287
O3 -0.00066 -0.00272 -0.00047
O4 0.00181 0.00102 -0.00385
O5 -0.01808 0.00558 0.00896
O6 -0.00111 -0.00401 0.00409
O7 -0.00583 0.00955 0.01783
O8 0.00110 -0.00298 0.00409
O9 -0.00059 0.00104 0.00113
O10 0.00216 0.00141 -0.00541
O11 0.14370 -0.06866 -0.29958
O12 0.00310 -0.00081 -0.00028
O13 0.00097 -0.00128 -0.00159
O14 0.00247 0.00193 -0.00118
O15 0.00033 0.00001 -0.00095
O16 -0.00063 0.00044 0.00063
O17 -0.00440 -0.00624 0.02169
O18 0.00109 0.00017 0.00084
O19 -0.00125 0.00064 -0.00390
O20 -0.00064 -0.00043 -0.00141
O21 -0.00112 -0.00019 -0.00089
O22 0.00058 0.00610 0.00235
O23 -0.00147 0.00165 -0.00162
O24 0.00162 0.00056 0.00217
P1 -0.00341 -0.00048 0.00305
V1 0.00210 0.00077 0.00232
Cu1 -0.00004 -0.00189 0.00180
Cu2 0.00007 -0.00233 -0.00267
Cu3 -0.00057 0.00094 0.00006
Cu4 0.00024 0.00224 -0.00184
Cu5 -0.00015 0.00023 0.00039
Cu6 0.00064 -0.00045 -0.00297
Cu7 -0.00088 0.00083 0.00028
Cu8 -0.00035 -0.00004 -0.00068
Cu9 -0.00001 -0.00044 -0.00014
Cu10 -0.00020 0.00007 -0.00008
Cu11 0.00020 0.00011 0.00120
Cu12 -0.00063 0.00182 -0.00168
Cu13 0.00112 -0.00073 0.00529
Cu14 0.00012 -0.00139 -0.00197
Cu15 0.01561 -0.00881 0.03679
Cu16 -0.00175 -0.00056 0.00015
Cu17 -0.04068 -0.00890 0.01875
Cu18 -0.00037 -0.00001 0.00021
As1 -0.09730 0.07129 0.21037
As2 0.00192 0.00704 -0.00654
As3 -0.00040 -0.00032 -0.00478
Ta1 0.00235 0.00025 -0.00302

O11 moved by 0.00368 0.00557 -0.01343; energy -161178.636229
O1 -0.00039 0.00053 0.00034
O2 0.00077 0.00212 -0.00252
O3 0.00092 0.00294 -0.00057
O4 -0.00174 -0.00055 0.00340
O5 0.01703 -0.00524 -0.00895
O6 0.00136 0.00437 -0.00444
O7 0.00572 -0.00938 -0.01593
O8 -0.00103 0.00334 -0.00423
O9 0.00009 -0.00092 -0.00170
O10 -0.00218 -0.00165 0.00526
O11 -0.13687 0.06006 0.28811
O12 -0.00281 0.00086 -0.00017
O13 -0.00089 0.00131 0.00105
O14 -0.00159 -0.00184 0.00171
O15 0.00003 -0.00049 0.00030
O16 0.00066 -0.00048 -0.00056
O17 0.00470 0.00652 -0.02186
O18 -0.00062 -0.00047 -0.00098
O19 0.00160 -0.00089 0.00342
O20 0.00158 0.00076 0.00048
O21 -0.00065 0.00027 0.00167
O22 -0.00044 -0.00629 -0.00224
O23 0.00180 -0.00252 0.00171
O24 -0.00152 -0.00071 -0.00160
P1 0.00231 0.00073 -0.00150
V1 -0.00199 -0.00075 -0.00301
Cu1 0.00022 0.00172 -0.00159
Cu2 -0.00005 0.00196 0.00227
Cu3 0.00082 -0.00100 -0.00021
Cu4 -0.00051 -0.00176 0.00210
Cu5 -0.00006 -0.00040 -0.00073
Cu6 -0.00052 0.00032 0.00323
Cu7 0.00076 -0.00065 0.00008
Cu8 -0.00017 0.00013 0.00051
Cu9 0.00053 0.00018 0.00073
Cu10 -0.00012 -0.00016 -0.00024
Cu11 0.00000 -0.00029 -0.00051
Cu12 0.00102 -0.00195 0.00162
Cu13 -0.00135 0.00057 -0.00492
Cu14 -0.00072 0.00184 0.00247
Cu15 -0.01670 0.00888 -0.03859
Cu16 0.00147 0.00028 0.00001
Cu17 0.04231 0.00923 -0.01940
Cu18 0.00044 -0.00024 0.00004
As1 0.09089 -0.06401 -0.19702
As2 -0.00212 -0.00767 0.00619
As3 -0.00024 0.00069 0.00408
Ta1 -0.00174 0.00068 0.00268

O12 moved by 0.01500 -0.00002 0.00003; energy -161178.633999
O1 -0.00129 0.00084 -0.00303
O2 -0.00058 0.00036 0.00038
O3 0.01234 0.00426 -0.00322
O4 0.00009 -0.00046 -0.00001
O5 0.00320 0.00125 -0.00038
O6 -0.00074 -0.00034 0.00025
O7 0.00307 -0.00693 -0.00039
O8 0.00186 0.00103 0.00223
O9 0.00000 0.00055 -0.00008
O10 -0.00130 -0.00140 0.00184
O11 0.00291 -0.00630 0.00155
O12 -0.57546 -0.17653 -0.01323
O13 0.04631 0.00369 -0.04258
O14 0.00075 0.00000 -0.00253
O15 0.05613 0.01024 0.02840
O16 -0.00249 0.00543 -0.00934
O17 0.00034 -0.00011 0.00055
O18 0.00290 0.00015 0.00409
O19 0.01134 0.02441 -0.00461
O20 0.00331 0.00081 -0.00138
O21 0.00139 0.00094 -0.00077
O22 -0.00606 0.00042 -0.00210
O23 0.00102 0.00005 0.00010
O24 0.00024 0.00078 -0.00015
P1 0.41358 0.14503 -0.02018
V1 -0.00308 -0.00400 0.00021
Cu1 0.04303 -0.00176 0.05617
Cu2 -0.00030 -0.00027 0.00136
Cu3 0.00582 -0.00009 0.00236
Cu4 -0.00555 0.00008 -0.00052
Cu5 -0.00711 0.00046 0.00180
Cu6 -0.00008 -0.00087 -0.00044
Cu7 0.00008 0.00382 0.00088
Cu8 0.00180 -0.00256 -0.00578
Cu9 0.00029 -0.00025 0.00013
Cu10 0.00240 -0.00498 0.00373
Cu11 -0.00036 -0.00064 -0.00057
Cu12 -0.00187 0.00197 0.00509
Cu13 -0.00328 -0.00228 0.00220
Cu14 -0.00069 0.00031 0.00017
Cu15 -0.00109 -0.00076 -0.00068
Cu16 0.00239 -0.00248 -0.00285
Cu17 0.00223 -0.00021 0.00245
Cu18 -0.00177 0.00537 -0.00267
As1 -0.00502 0.00086 0.00115
As2 -0.00092 0.00031 -0.00203
As3 -0.00336 -0.00158 -0.00088
Ta1 0.00361 0.00137 0.00334

O12 moved by -0.01500 0.00002 -0.00003; energy -161178.634199
O1 0.00096 -0.00091 0.00357
O2 0.00051 0.00029 -0.00019
O3 -0.01226 -0.00396 0.00212
O4 0.00000 0.00063 -0.00027
O5 -0.00284 -0.00111 -0.00020
O6 0.00100 0.00055 -0.00057
O7 -0.00329 0.00687 0.00049
O8 -0.00172 -0.00065 -0.00238
O9 -0.00050 -0.00044 -0.00052
O10 0.00142 0.00116 -0.00183
O11 -0.00301 0.00627 -0.00148
O12 0.53490 0.15670 0.02040
O13 -0.04472 -0.00355 0.04061
O14 -0.00016 0.00009 0.00303
O15 -0.05350 -0.01036 -0.02765
O16 0.00258 -0.00539 0.00916
O17 -0.00018 0.00030 -0.00022
O18 -0.00244 -0.00045 -0.00420
O19 -0.01099 -0.02433 0.00421
O20 -0.00236 -0.00050 0.00044
O21 -0.00317 -0.00089 0.00156
O22 0.00617 -0.00061 0.00182
O23 -0.00070 -0.00095 0.00003
O24 -0.00019 -0.00094 0.00066
P1 -0.37464 -0.12584 0.01793
V1 0.00320 0.00398 -0.00089
Cu1 -0.04510 0.00159 -0.05945
Cu2 0.00024 0.00006 -0.00161
Cu3 -0.00548 0.00004 -0.00234
Cu4 0.00509 0.00028 0.00082
Cu5 0.00679 -0.00066 -0.00210
Cu6 0.00017 0.00080 0.00080
Cu7 -0.00012 -0.00353 -0.00055
Cu8 -0.00226 0.00259 0.00547
Cu9 0.00025 -0.00003 0.00049
Cu10 -0.00287 0.00484 -0.00401
Cu11 0.00050 0.00061 0.00125
Cu12 0.00219 -0.00226 -0.00497
Cu13 0.00289 0.00211 -0.00198
Cu14 0.00006 0.00010 0.00032
Cu15 0.00124 0.00085 0.00060
Cu16 -0.00256 0.00218 0.00296
Cu17 -0.00245 0.00056 -0.00263
Cu18 0.00184 -0.00550 0.00286
As1 0.00511 -0.00121 -0.00008
As2 0.00066 -0.00095 0.00172
As3 0.00266 0.00195 0.00024
Ta1 -0.00287 -0.00040 -0.00346

O12 moved by -0.00500 0.01414 -0.00005; energy -161178.637568
O1 0.00017 -0.00093 -0.00057
O2 0.00041 0.00078 0.00026
O3 -0.00196 -0.00051 0.00000
O4 -0.00156 0.01234 0.00176
O5 0.00069 0.00067 -0.00030
O6 0.00007 0.00025 0.00009
O7 -0.00452 0.00892 0.00078
O8 -0.00039 0.00015 -0.00057
O9 -0.00030 0.00023 0.00013
O10 -0.00009 -0.00050 -0.00070
O11 -0.00305 0.00583 -0.00037
O12 0.02957 -0.08720 0.02297
O13 -0.02396 -0.01216 0.01776
O14 0.00126 -0.00055 -0.00206
O15 -0.01732 -0.01400 -0.01031
O16 0.00200 -0.00363 -0.00527
O17 0.00002 0.00001 -0.00003
O18 -0.00005 -0.00019 -0.00065
O19 0.03656 0.02820 -0.00441
O20 0.00036 0.00099 -0.00050
O21 -0.00096 0.00009 0.00015
O22 0.00205 -0.00321 0.00073
O23 0.00110 -0.00009 0.00055
O24 -0.00010 -0.00013 0.00044
P1 -0.00268 0.07270 -0.00411
V1 -0.00011 -0.00022 -0.00094
Cu1 -0.02019 0.00662 -0.02455
Cu2 0.00065 -0.00225 0.00019
Cu3 -0.00133 -0.00095 -0.00227
Cu4 0.00114 0.00057 0.00052
Cu5 0.00270 -0.00066 -0.00069
Cu6 -0.00072 -0.00064 -0.00007
Cu7 0.00132 -0.00159 -0.00060
Cu8 -0.00057 0.00153 0.00204
Cu9 0.00030 -0.00016 0.00033
Cu10 -0.00298 -0.00264 0.00049
Cu11 -0.00051 0.00097 0.00009
Cu12 -0.00076 -0.00072 0.00237
Cu13 -0.00338 -0.00063 0.00226
Cu14 -0.00053 0.00037 0.00038
Cu15 0.00033 0.00010 0.00087
Cu16 0.00143 -0.00207 -0.00323
Cu17 0.00117 0.00027 0.00279
Cu18 0.00041 -0.00122 0.00076
As1 0.00322 -0.00656 0.00143
As2 0.00031 -0.00112 -0.00062
As3 -0.00007 -0.00045 -0.00132
Ta1 0.00086 0.00330 0.00402

O12 moved by 0.00500 -0.01414 0.00005; energy -161178.637564
O1 -0.00048 0.00085 0.00119
O2 -0.00049 -0.00012 -0.00003
O3 0.00222 0.00086 -0.00108
O4 0.00169 -0.01263 -0.00214
O5 -0.00037 -0.00057 -0.00028
O6 0.00019 -0.00001 -0.00040
O7 0.00420 -0.00890 -0.00065
O8 0.00048 0.00020 0.00038
O9 -0.00021 -0.00013 -0.00072
O10 0.00025 0.00029 0.00066
O11 0.00292 -0.00590 0.00037
O12 -0.02660 0.08912 -0.02424
O13 0.02394 0.01239 -0.01839
O14 -0.00068 0.00065 0.00260
O15 0.01764 0.01363 0.00976
O16 -0.00200 0.00363 0.00536
O17 0.00013 0.00018 0.00037
O18 0.00050 -0.00011 0.00053
O19 -0.03538 -0.02793 0.00401
O20 0.00056 -0.00065 -0.00041
O21 -0.00081 -0.00004 0.00065
O22 -0.00199 0.00297 -0.00089
O23 -0.00079 -0.00079 -0.00046
O24 0.00017 -0.00004 0.00008
P1 -0.00184 -0.07430 0.00608
V1 0.00026 0.00018 0.00023
Cu1 0.02064 -0.00724 0.02503
Cu2 -0.00074 0.00205 -0.00049
Cu3 0.00156 0.00090 0.00217
Cu4 -0.00141 -0.00017 -0.00019
Cu5 -0.00286 0.00047 0.00032
Cu6 0.00082 0.00061 0.00043
Cu7 -0.00139 0.00182 0.00096
Cu8 0.00005 -0.00142 -0.00220
Cu9 0.00023 -0.00011 0.00029
Cu10 0.00269 0.00240 -0.00062
Cu11 0.00066 -0.00106 0.00061
Cu12 0.00119 0.00037 -0.00228
Cu13 0.00300 0.00048 -0.00204
Cu14 -0.00007 0.00004 0.00011
Cu15 -0.00016 -0.00001 -0.00094
Cu16 -0.00160 0.00180 0.00337
Cu17 -0.00142 0.00009 -0.00299
Cu18 -0.00030 0.00095 -0.00050
As1 -0.00304 0.00625 -0.00035
As2 -0.00052 0.00046 0.00031
As3 -0.00061 0.00083 0.00071
Ta1 -0.00023 -0.00237 -0.00426

O12 moved by -0.00368 -0.00557 0.01343; energy -161178.636531
O1 -0.00245 -0.00300 0.00712
O2 0.00088 0.00023 0.00151
O3 -0.00154 0.00029 -0.00268
O4 0.00120 -0.00660 -0.00389
O5 -0.00179 -0.00073 -0.00173
O6 -0.00027 0.00141 0.00125
O7 -0.00233 0.00465 -0.00213
O8 0.00006 0.00048 0.00126
O9 -0.00003 0.00044 -0.00022
O10 0.00180 0.00045 0.00084
O11 0.00189 -0.00407 -0.00162
O12 0.18066 0.11346 -0.16061
O13 -0.05087 0.00000 0.01847
O14 -0.00162 0.00064 0.00432
O15 0.02532 0.00728 0.00009
O16 0.00043 -0.01093 0.02637
O17 -0.00046 0.00056 0.00142
O18 0.00195 0.00005 0.00249
O19 -0.02166 -0.02593 -0.00711
O20 0.00012 -0.00016 -0.00112
O21 -0.00026 -0.00089 -0.00071
O22 0.00142 0.00148 -0.00517
O23 -0.00183 -0.00074 -0.00118
O24 0.00068 0.00029 0.00053
P1 -0.17120 -0.09020 0.07655
V1 0.00131 0.00119 0.00225
Cu1 0.03691 -0.00467 0.05836
Cu2 -0.00049 0.00098 -0.00273
Cu3 -0.00061 0.00065 0.00176
Cu4 -0.00141 -0.00009 0.00040
Cu5 0.00645 -0.00032 -0.00235
Cu6 0.00069 0.00034 -0.00001
Cu7 -0.00017 -0.00245 0.00072
Cu8 0.00092 -0.00050 -0.00016
Cu9 -0.00010 0.00015 -0.00018
Cu10 0.00192 0.00420 -0.00122
Cu11 0.00028 0.00092 0.00136
Cu12 -0.00115 0.00190 -0.00143
Cu13 0.00269 0.00138 -0.00099
Cu14 0.00129 0.00075 -0.00048
Cu15 0.00035 -0.00013 -0.00086
Cu16 -0.00200 0.00233 0.00375
Cu17 -0.00214 -0.00075 -0.00195
Cu18 -0.00014 0.00064 0.00002
As1 0.00169 0.00334 0.00614
As2 0.00099 -0.00091 -0.00386
As3 -0.00326 -0.00039 -0.00085
Ta1 -0.00412 0.00297 -0.01176

O12 moved by 0.00368 0.00557 -0.01343; energy -161178.636535
O1 0.00215 0.00290 -0.00651
O2 -0.00095 0.00042 -0.00133
O3 0.00175 0.00004 0.00161
O4 -0.00109 0.00663 0.00353
O5 0.00214 0.00085 0.00114
O6 0.00050 -0.00118 -0.00157
O7 0.00207 -0.00473 0.00218
O8 0.00003 -0.00013 -0.00146
O9 -0.00047 -0.00033 -0.00037
O10 -0.00161 -0.00064 -0.00091
O11 -0.00197 0.00395 0.00169
O12 -0.18562 -0.11463 0.15874
O13 0.05247 -0.00028 -0.01946
O14 0.00218 -0.00053 -0.00373
O15 -0.02504 -0.00783 -0.00089
O16 -0.00049 0.01060 -0.02558
O17 0.00060 -0.00037 -0.00109
O18 -0.00150 -0.00035 -0.00263
O19 0.02235 0.02611 0.00722
O20 0.00081 0.00049 0.00022
O21 -0.00151 0.00094 0.00150
O22 -0.00141 -0.00171 0.00506
O23 0.00212 -0.00014 0.00127
O24 -0.00061 -0.00047 -0.00001
P1 0.17634 0.09228 -0.07294
V1 -0.00116 -0.00120 -0.00296
Cu1 -0.03895 0.00417 -0.05962
Cu2 0.00040 -0.00115 0.00244
Cu3 0.00088 -0.00073 -0.00194
Cu4 0.00114 0.00048 -0.00008
Cu5 -0.00672 0.00010 0.00203
Cu6 -0.00058 -0.00037 0.00038
Cu7 0.00013 0.00272 -0.00039
Cu8 -0.00144 0.00062 0.00002
Cu9 0.00063 -0.00043 0.00080
Cu10 -0.00222 -0.00450 0.00109
Cu11 -0.00013 -0.00102 -0.00069
Cu12 0.00144 -0.00197 0.00170
Cu13 -0.00306 -0.00153 0.00120
Cu14 -0.00188 -0.00033 0.00098
Cu15 -0.00019 0.00022 0.00077
Cu16 0.00186 -0.00260 -0.00362
Cu17 0.00192 0.00116 0.00173
Cu18 0.00025 -0.00092 0.00025
As1 -0.00159 -0.00364 -0.00503
As2 -0.00121 0.00025 0.00355
As3 0.00258 0.00078 0.00023
Ta1 0.00468 -0.00204 0.01148

O13 moved by 0.01500 -0.00002 0.00003; energy -161178.636247
O1 -0.00320 0.00315 -0.01084
O2 -0.00131 0.00003 -0.00064
O3 0.01110 -0.00532 0.00835
O4 0.00003 0.00105 0.00018
O5 0.00358 0.00139 0.00145
O6 -0.00114 0.00298 0.00092
O7 0.00173 -0.00185 0.00027
O8 -0.00016 0.00018 -0.00027
O9 -0.00005 0.00063 -0.00020
O10 0.00015 -0.00020 -0.00044
O11 0.00073 -0.00153 0.00067
O12 0.04480 -0.00936 -0.04837
O13 -0.26922 0.07045 0.14788
O14 -0.00117 -0.00020 -0.00140
O15 -0.01131 0.00356 0.01719
O16 -0.00078 0.00265 -0.00421
O17 0.00028 0.00064 0.00036
O18 -0.00619 0.00030 -0.00088
O19 -0.00526 -0.01455 -0.01089
O20 0.00277 -0.00093 0.00168
O21 -0.00070 0.00216 0.00133
O22 -0.00695 0.00025 0.00513
O23 0.00159 -0.00158 0.00120
O24 -0.00043 0.00004 0.00142
P1 0.14340 -0.05485 -0.12326
V1 0.00007 0.00240 -0.00159
Cu1 -0.00013 0.00050 -0.00209
Cu2 -0.00095 0.00044 0.00081
Cu3 0.04069 -0.00383 0.03622
Cu4 -0.00042 -0.00027 -0.00082
Cu5 0.06373 0.00743 -0.02343
Cu6 -0.00011 0.00006 0.00006
Cu7 0.00014 0.00063 -0.00045
Cu8 -0.00015 -0.00113 -0.00071
Cu9 0.00116 -0.00139 0.00002
Cu10 -0.00038 -0.00426 0.00237
Cu11 0.00006 -0.00071 -0.00006
Cu12 -0.00215 0.00206 0.00607
Cu13 0.00179 0.00083 -0.00133
Cu14 -0.00077 0.00031 0.00022
Cu15 -0.00051 0.00076 -0.00019
Cu16 -0.00109 0.00137 0.00175
Cu17 0.00046 -0.00045 -0.00158
Cu18 0.00013 0.00026 -0.00060
As1 -0.00418 -0.00012 0.00017
As2 0.00073 -0.00010 -0.00073
As3 -0.00065 -0.00112 -0.00449
Ta1 0.00023 -0.00275 0.00375

O13 moved by -0.01500 0.00002 -0.00003; energy -161178.636261
O1 0.00284 -0.00326 0.01140
O2 0.00121 0.00063 0.00088
O3 -0.01063 0.00556 -0.00925
O4 0.00007 -0.00099 -0.00051
O5 -0.00315 -0.00122 -0.00197
O6 0.00139 -0.00274 -0.00120
O7 -0.00195 0.00174 -0.00021
O8 0.00023 0.00018 0.00009
O9 -0.00046 -0.00051 -0.00038
O10 0.00001 0.00001 0.00038
O11 -0.00078 0.00143 -0.00059
O12 -0.04623 0.00945 0.04979
O13 0.26621 -0.07351 -0.14981
O14 0.00171 0.00032 0.00189
O15 0.01166 -0.00426 -0.01825
O16 0.00083 -0.00271 0.00429
O17 -0.00014 -0.00044 -0.00002
O18 0.00657 -0.00062 0.00059
O19 0.00597 0.01420 0.01049
O20 -0.00188 0.00123 -0.00256
O21 -0.00106 -0.00211 -0.00054
O22 0.00715 -0.00048 -0.00523
O23 -0.00126 0.00071 -0.00112
O24 0.00049 -0.00022 -0.00087
P1 -0.14457 0.05796 0.12977
V1 0.00010 -0.00238 0.00091
Cu1 0.00028 -0.00065 0.00232
Cu2 0.00087 -0.00064 -0.00109
Cu3 -0.04171 0.00386 -0.03862
Cu4 0.00015 0.00066 0.00113
Cu5 -0.05828 -0.00716 0.02048
Cu6 0.00021 -0.00010 0.00030
Cu7 -0.00018 -0.00028 0.00074
Cu8 -0.00039 0.00126 0.00059
Cu9 -0.00063 0.00111 0.00059
Cu10 0.00004 0.00424 -0.00269
Cu11 0.00007 0.00060 0.00073
Cu12 0.00262 -0.00242 -0.00618
Cu13 -0.00216 -0.00107 0.00153
Cu14 0.00016 0.00011 0.00027
Cu15 0.00067 -0.00066 0.00010
Cu16 0.00094 -0.00162 -0.00157
Cu17 -0.00069 0.00082 0.00134
Cu18 -0.00003 -0.00054 0.00086
As1 0.00424 -0.00021 0.00094
As2 -0.00091 -0.00056 0.00039
As3 0.00005 0.00152 0.00385
Ta1 0.00036 0.00374 -0.00395

O13 moved by -0.00500 0.01414 -0.00005; energy -161178.636642
O1 0.00108 -0.00280 0.00512
O2 0.00042 0.00050 0.00157
O3 -0.00418 0.00193 -0.00469
O4 0.00135 0.00169 -0.00163
O5 0.00097 0.00013 -0.00067
O6 0.00279 0.00712 0.00937
O7 -0.00179 0.00088 0.00015
O8 0.00042 0.00018 0.00181
O9 -0.00042 0.00024 0.00076
O10 0.00017 -0.00057 0.00042
O11 0.00100 0.00162 -0.00068
O12 -0.01152 -0.00811 0.01262
O13 0.15900 -0.17388 -0.19101
O14 0.00090 0.00119 -0.00224
O15 0.00400 -0.01039 -0.00575
O16 -0.00016 -0.00111 0.00131
O17 -0.00017 0.00105 0.00084
O18 0.00191 -0.00300 -0.00016
O19 -0.01885 0.04906 0.04370
O20 -0.00648 0.00385 -0.00536
O21 -0.00260 0.00140 0.00058
O22 0.00290 -0.00146 -0.00158
O23 -0.00125 0.00113 -0.00178
O24 0.00041 -0.00030 -0.00080
P1 -0.10200 0.12938 0.15242
V1 0.00371 -0.00039 0.00013
Cu1 -0.00040 -0.00072 0.00112
Cu2 0.00013 -0.00049 -0.00070
Cu3 -0.01588 0.00862 -0.01600
Cu4 -0.00072 0.00073 0.00031
Cu5 -0.01585 -0.00108 0.00709
Cu6 -0.00028 -0.00025 -0.00031
Cu7 0.00076 -0.00238 -0.00092
Cu8 -0.00093 0.00016 -0.00028
Cu9 -0.00006 0.00052 0.00056
Cu10 -0.00028 0.00189 -0.00056
Cu11 -0.00125 -0.00005 0.00050
Cu12 0.00119 -0.00066 -0.00229
Cu13 -0.00269 0.00026 0.00241
Cu14 0.00005 0.00009 0.00013
Cu15 -0.00048 -0.00020 0.00019
Cu16 0.00135 -0.00443 -0.00582
Cu17 0.00144 -0.00091 0.00318
Cu18 -0.00038 0.00054 0.00098
As1 0.00000 -0.00326 0.00198
As2 0.00215 -0.00202 -0.00537
As3 0.00027 -0.00010 -0.00011
Ta1 0.00025 0.00437 -0.00054

O13 moved by 0.00500 -0.01414 0.00005; energy -161178.636658
O1 -0.00139 0.00275 -0.00446
O2 -0.00052 0.00016 -0.00132
O3 0.00448 -0.00151 0.00361
O4 -0.00129 -0.00169 0.00134
O5 -0.00061 -0.00001 0.00008
O6 -0.00268 -0.00705 -0.00987
O7 0.00154 -0.00102 -0.00010
O8 -0.00034 0.00018 -0.00202
O9 -0.00010 -0.00012 -0.00132
O10 -0.00001 0.00036 -0.00046
O11 -0.00110 -0.00175 0.00076
O12 0.01181 0.00780 -0.01303
O13 -0.15469 0.17191 0.18000
O14 -0.00032 -0.00106 0.00273
O15 -0.00355 0.00970 0.00479
O16 0.00019 0.00108 -0.00129
O17 0.00032 -0.00088 -0.00051
O18 -0.00155 0.00270 -0.00009
O19 0.01870 -0.04748 -0.04244
O20 0.00756 -0.00360 0.00458
O21 0.00085 -0.00136 0.00021
O22 -0.00265 0.00129 0.00155
O23 0.00159 -0.00199 0.00187
O24 -0.00036 0.00014 0.00135
P1 0.09700 -0.12745 -0.14155
V1 -0.00367 0.00024 -0.00080
Cu1 0.00057 0.00059 -0.00093
Cu2 -0.00020 0.00028 0.00044
Cu3 0.01643 -0.00909 0.01600
Cu4 0.00045 -0.00033 0.00002
Cu5 0.01552 0.00092 -0.00756
Cu6 0.00036 0.00019 0.00068
Cu7 -0.00077 0.00232 0.00126
Cu8 0.00039 -0.00001 0.00013
Cu9 0.00062 -0.00082 0.00003
Cu10 -0.00006 -0.00197 0.00027
Cu11 0.00141 -0.00004 0.00015
Cu12 -0.00077 0.00037 0.00230
Cu13 0.00229 -0.00046 -0.00217
Cu14 -0.00065 0.00032 0.00036
Cu15 0.00064 0.00029 -0.00028
Cu16 -0.00148 0.00414 0.00586
Cu17 -0.00165 0.00134 -0.00334
Cu18 0.00048 -0.00081 -0.00073
As1 0.00012 0.00297 -0.00088
As2 -0.00239 0.00139 0.00508
As3 -0.00088 0.00048 -0.00058
Ta1 0.00037 -0.00338 0.00033

O13 moved by -0.00368 -0.00557 0.01343; energy -161178.635578
O1 -0.00385 -0.00727 0.02391
O2 0.00100 0.00060 0.00166
O3 -0.00302 0.00177 -0.00446
O4 -0.00016 -0.00145 -0.00068
O5 -0.00183 -0.00049 -0.00219
O6 0.00050 0.00498 0.00249
O7 -0.00178 0.00179 -0.00071
O8 0.00178 0.00088 0.00213
O9 -0.00016 -0.00022 -0.00038
O10 -0.00152 -0.00208 0.00365
O11 -0.00112 0.00009 -0.00124
O12 -0.05045 0.01093 0.02391
O13 0.17788 -0.09468 -0.39169
O14 -0.00045 -0.00071 0.00375
O15 -0.00217 0.01726 0.06097
O16 0.00117 -0.00293 0.00468
O17 -0.00037 0.00079 0.00177
O18 0.00097 0.00198 -0.00600
O19 0.00087 0.00773 -0.00609
O20 0.00492 -0.00030 -0.00084
O21 0.00032 -0.00237 -0.00141
O22 0.00470 0.00012 -0.00205
O23 -0.00024 0.00011 -0.00058
O24 -0.00131 0.00095 0.00046
P1 -0.11773 0.07099 0.25147
V1 -0.00382 -0.00149 0.00250
Cu1 0.00419 0.00014 0.00602
Cu2 0.00085 -0.00162 -0.00222
Cu3 0.02359 -0.00844 0.03810
Cu4 -0.00400 -0.00034 -0.00036
Cu5 -0.03355 -0.00384 0.01530
Cu6 -0.00028 -0.00034 0.00008
Cu7 -0.00077 -0.00078 0.00225
Cu8 0.00096 -0.00385 -0.00607
Cu9 -0.00053 0.00088 0.00002
Cu10 0.00039 0.00398 -0.00229
Cu11 0.00008 0.00049 0.00061
Cu12 0.00242 -0.00215 -0.00507
Cu13 -0.00197 -0.00056 0.00157
Cu14 0.00001 -0.00013 -0.00027
Cu15 -0.00003 -0.00049 -0.00025
Cu16 0.00018 -0.00100 -0.00119
Cu17 0.00039 -0.00035 0.00177
Cu18 -0.00158 0.00436 -0.00311
As1 0.00277 0.00035 0.00252
As2 -0.00036 -0.00045 -0.00458
As3 0.00102 0.00038 -0.00194
Ta1 0.00209 0.00675 -0.00591

O13 moved by 0.00368 0.00557 -0.01343; energy -161178.635644
O1 0.00368 0.00729 -0.02393
O2 -0.00109 0.00006 -0.00140
O3 0.00326 -0.00134 0.00328
O4 0.00024 0.00148 0.00036
O5 0.00218 0.00061 0.00161
O6 -0.00027 -0.00475 -0.00273
O7 0.00155 -0.00190 0.00076
O8 -0.00166 -0.00052 -0.00229
O9 -0.00035 0.00034 -0.00020
O10 0.00169 0.00186 -0.00363
O11 0.00104 -0.00018 0.00132
O12 0.04914 -0.01048 -0.02380
O13 -0.16823 0.08371 0.37620
O14 0.00101 0.00091 -0.00328
O15 0.00273 -0.01712 -0.05940
O16 -0.00115 0.00287 -0.00465
O17 0.00050 -0.00060 -0.00143
O18 -0.00073 -0.00232 0.00578
O19 -0.00027 -0.00837 0.00523
O20 -0.00398 0.00060 -0.00008
O21 -0.00208 0.00242 0.00222
O22 -0.00437 -0.00036 0.00204
O23 0.00055 -0.00097 0.00065
O24 0.00135 -0.00110 0.00007
P1 0.10773 -0.06010 -0.23416
V1 0.00393 0.00139 -0.00319
Cu1 -0.00389 -0.00026 -0.00576
Cu2 -0.00094 0.00142 0.00198
Cu3 -0.02480 0.00828 -0.03996
Cu4 0.00365 0.00074 0.00069
Cu5 0.03515 0.00346 -0.01614
Cu6 0.00038 0.00028 0.00029
Cu7 0.00075 0.00098 -0.00194
Cu8 -0.00142 0.00388 0.00583
Cu9 0.00106 -0.00115 0.00059
Cu10 -0.00071 -0.00401 0.00198
Cu11 0.00006 -0.00058 0.00005
Cu12 -0.00196 0.00181 0.00500
Cu13 0.00159 0.00035 -0.00135
Cu14 -0.00061 0.00054 0.00077
Cu15 0.00019 0.00058 0.00015
Cu16 -0.00036 0.00074 0.00140
Cu17 -0.00060 0.00067 -0.00200
Cu18 0.00163 -0.00453 0.00333
As1 -0.00267 -0.00065 -0.00142
As2 0.00018 -0.00019 0.00423
As3 -0.00162 0.00000 0.00127
Ta1 -0.00147 -0.00581 0.00567

O14 moved by 0.01500 -0.00002 0.00003; energy -161178.636574
O1 -0.00360 -0.01348 0.00473
O2 0.00413 -0.00333 0.00487
O3 0.00014 0.00054 -0.00073
O4 0.00023 -0.00001 -0.00017
O5 -0.00656 0.00068 -0.00431
O6 0.00048 0.00159 0.00072
O7 -0.00054 -0.00039 0.00030
O8 0.00100 -0.00161 0.00230
O9 -0.00030 0.00077 0.00008
O10 0.00290 0.00098 -0.00654
O11 -0.00622 0.00020 0.00084
O12 0.00059 0.00122 -0.00172
O13 -0.00139 0.00013 -0.00140
O14 -0.22443 0.05806 0.09225
O15 -0.00119 0.00311 -0.00308
O16 -0.00818 0.00353 -0.00171
O17 0.01231 -0.00159 0.00875
O18 0.00274 0.00075 0.00161
O19 -0.00433 0.00532 -0.01174
O20 -0.00137 -0.00028 -0.00015
O21 -0.00060 0.00737 0.00370
O22 0.00058 -0.00199 0.00045
O23 -0.00195 -0.00011 -0.00141
O24 0.00109 -0.00111 0.00099
P1 -0.00197 -0.00522 0.00258
V1 0.00198 -0.00059 0.00095
Cu1 -0.00028 0.00068 0.00030
Cu2 -0.00025 -0.00133 -0.00159
Cu3 0.00105 -0.00001 -0.00105
Cu4 0.00001 -0.00021 -0.00003
Cu5 0.00148 -0.00188 0.00014
Cu6 0.00012 0.00082 -0.00014
Cu7 0.00036 -0.00082 -0.00089
Cu8 -0.00030 -0.00074 0.00039
Cu9 -0.00108 0.00347 -0.00118
Cu10 -0.00085 -0.00154 -0.00423
Cu11 0.00066 0.00047 0.00066
Cu12 -0.00014 0.00014 -0.00070
Cu13 0.06537 -0.01258 0.06437
Cu14 0.00033 -0.00075 -0.00172
Cu15 0.00314 -0.00309 0.00396
Cu16 -0.00059 0.00086 0.00109
Cu17 0.08370 0.00956 -0.02920
Cu18 0.00145 -0.00109 -0.00065
As1 0.00091 -0.00004 -0.00160
As2 -0.00216 0.00317 -0.00180
As3 -0.00270 0.00001 -0.00083
Ta1 0.08421 -0.04968 -0.11747

O14 moved by -0.01500 0.00002 -0.00003; energy -161178.636538
O1 0.00326 0.01320 -0.00408
O2 -0.00419 0.00405 -0.00458
O3 0.00014 -0.00021 -0.00034
O4 -0.00013 0.00007 -0.00016
O5 0.00695 -0.00054 0.00397
O6 -0.00025 -0.00134 -0.00101
O7 0.00031 0.00027 -0.00025
O8 -0.00090 0.00197 -0.00247
O9 -0.00021 -0.00064 -0.00066
O10 -0.00275 -0.00130 0.00615
O11 0.00600 -0.00033 -0.00055
O12 -0.00031 -0.00114 0.00128
O13 0.00148 -0.00012 0.00090
O14 0.23032 -0.05448 -0.09614
O15 0.00156 -0.00358 0.00241
O16 0.00802 -0.00342 0.00154
O17 -0.01230 0.00180 -0.00849
O18 -0.00232 -0.00107 -0.00177
O19 0.00475 -0.00558 0.01135
O20 0.00229 0.00061 -0.00075
O21 -0.00124 -0.00728 -0.00294
O22 -0.00046 0.00176 -0.00043
O23 0.00225 -0.00074 0.00147
O24 -0.00103 0.00093 -0.00047
P1 0.00091 0.00543 -0.00102
V1 -0.00186 0.00057 -0.00157
Cu1 0.00044 -0.00082 -0.00011
Cu2 0.00016 0.00114 0.00135
Cu3 -0.00073 0.00005 0.00087
Cu4 -0.00029 0.00060 0.00035
Cu5 -0.00173 0.00172 -0.00048
Cu6 -0.00002 -0.00087 0.00050
Cu7 -0.00042 0.00107 0.00124
Cu8 -0.00022 0.00082 -0.00053
Cu9 0.00159 -0.00386 0.00177
Cu10 0.00050 0.00148 0.00392
Cu11 -0.00050 -0.00055 -0.00001
Cu12 0.00057 -0.00049 0.00072
Cu13 -0.06264 0.01180 -0.06040
Cu14 -0.00091 0.00118 0.00223
Cu15 -0.00293 0.00315 -0.00395
Cu16 0.00042 -0.00112 -0.00092
Cu17 -0.09183 -0.01027 0.03278
Cu18 -0.00140 0.00086 0.00094
As1 -0.00090 -0.00034 0.00268
As2 0.00194 -0.00384 0.00143
As3 0.00207 0.00036 0.00015
Ta1 -0.08350 0.04903 0.11410

O14 moved by -0.00500 0.01414 -0.00005; energy -161178.637076
O1 -0.00288 0.01624 0.00345
O2 -0.01037 0.00726 -0.00893
O3 0.00049 0.00103 0.00033
O4 -0.00030 0.00012 0.00047
O5 0.00153 -0.00338 0.00135
O6 -0.00140 0.00081 -0.00056
O7 0.00002 0.00014 -0.00045
O8 -0.00137 0.00099 -0.00188
O9 0.00148 0.00257 -0.00207
O10 -0.01780 -0.00983 0.00042
O11 0.00154 -0.00268 0.00066
O12 -0.00006 -0.00096 0.00063
O13 0.00029 0.00100 -0.00035
O14 0.12728 -0.12266 -0.11878
O15 0.00019 -0.00139 0.00063
O16 0.00827 -0.00609 0.00563
O17 -0.00631 -0.00052 -0.00297
O18 0.00015 -0.00017 -0.00091
O19 0.00244 -0.00215 -0.00004
O20 -0.00015 -0.00081 0.00022
O21 0.00504 0.01322 0.01889
O22 0.00193 0.00256 -0.00085
O23 0.00280 -0.00199 0.00317
O24 -0.00072 0.00076 0.00008
P1 -0.00006 0.00216 0.00074
V1 0.00317 -0.00069 -0.01147
Cu1 -0.00059 -0.00036 -0.00011
Cu2 0.00036 -0.00042 0.00097
Cu3 0.00116 0.00266 0.00023
Cu4 0.00002 0.00039 0.00023
Cu5 -0.00073 0.00016 -0.00090
Cu6 0.00011 -0.00061 0.00005
Cu7 0.00008 0.00124 0.00118
Cu8 -0.00051 0.00187 -0.00015
Cu9 0.00088 -0.00100 0.00174
Cu10 0.00051 0.00087 0.00267
Cu11 -0.00155 -0.00019 0.00033
Cu12 0.00010 0.00022 0.00115
Cu13 -0.03268 0.01313 -0.03344
Cu14 -0.00114 0.00081 0.00131
Cu15 -0.00121 0.00053 -0.00081
Cu16 -0.00007 0.00001 -0.00042
Cu17 -0.01536 0.00223 0.00456
Cu18 -0.00085 -0.00007 0.00018
As1 0.00067 -0.00085 -0.00006
As2 0.00529 0.00104 0.00011
As3 -0.00088 -0.00289 0.00125
Ta1 -0.06882 0.08568 0.13248

O14 moved by 0.00500 -0.01414 0.00005; energy -161178.637073
O1 0.00276 -0.01665 -0.00325
O2 0.01014 -0.00641 0.00905
O3 -0.00020 -0.00069 -0.00139
O4 0.00040 -0.00006 -0.00081
O5 -0.00110 0.00356 -0.00175
O6 0.00166 -0.00057 0.00028
O7 -0.00025 -0.00025 0.00051
O8 0.00145 -0.00064 0.00170
O9 -0.00196 -0.00241 0.00148
O10 0.01823 0.00966 -0.00038
O11 -0.00175 0.00251 -0.00056
O12 0.00032 0.00104 -0.00106
O13 -0.00019 -0.00102 -0.00013
O14 -0.13005 0.12254 0.12519
O15 0.00019 0.00091 -0.00127
O16 -0.00854 0.00619 -0.00573
O17 0.00643 0.00070 0.00333
O18 0.00026 -0.00014 0.00077
O19 -0.00203 0.00189 -0.00037
O20 0.00105 0.00111 -0.00116
O21 -0.00661 -0.01303 -0.01788
O22 -0.00180 -0.00277 0.00088
O23 -0.00248 0.00110 -0.00308
O24 0.00080 -0.00093 0.00045
P1 -0.00099 -0.00191 0.00079
V1 -0.00299 0.00073 0.01080
Cu1 0.00076 0.00023 0.00030
Cu2 -0.00046 0.00024 -0.00118
Cu3 -0.00089 -0.00270 -0.00041
Cu4 -0.00030 0.00001 0.00010
Cu5 0.00051 -0.00040 0.00054
Cu6 0.00000 0.00056 0.00030
Cu7 -0.00018 -0.00096 -0.00081
Cu8 -0.00001 -0.00178 -0.00001
Cu9 -0.00049 0.00156 -0.00110
Cu10 -0.00085 -0.00092 -0.00293
Cu11 0.00169 0.00008 0.00032
Cu12 0.00034 -0.00056 -0.00114
Cu13 0.03261 -0.01283 0.03402
Cu14 0.00057 -0.00037 -0.00082
Cu15 0.00137 -0.00040 0.00073
Cu16 -0.00010 -0.00028 0.00057
Cu17 0.01557 -0.00194 -0.00489
Cu18 0.00092 -0.00017 0.00009
As1 -0.00060 0.00050 0.00117
As2 -0.00547 -0.00167 -0.00049
As3 0.00026 0.00324 -0.00195
Ta1 0.07200 -0.08595 -0.13881

O14 moved by -0.00368 -0.00557 0.01343; energy -161178.636387
O1 0.00613 0.02167 -0.01200
O2 0.00322 -0.00023 -0.00035
O3 0.00003 0.00078 0.00013
O4 0.00008 -0.00007 0.00028
O5 0.00425 0.00253 -0.00522
O6 0.00081 -0.00081 -0.00207
O7 -0.00099 0.00050 0.00069
O8 0.00033 0.00117 -0.00128
O9 -0.00055 -0.00281 -0.00063
O10 -0.02120 -0.01094 -0.00262
O11 0.00344 0.00086 -0.00140
O12 -0.00247 -0.00311 0.00206
O13 -0.00099 -0.00335 0.00216
O14 0.11859 -0.05632 -0.26944
O15 0.00203 -0.00425 0.00392
O16 0.00541 0.00027 0.01974
O17 -0.00206 0.00065 -0.00429
O18 -0.00075 -0.00085 -0.00159
O19 -0.00318 -0.01191 0.02562
O20 0.00138 0.00053 -0.00073
O21 -0.00159 0.00968 0.00507
O22 -0.00070 -0.00025 -0.00095
O23 0.00271 -0.00034 0.00198
O24 -0.00087 0.00043 -0.00014
P1 0.00218 0.01193 -0.00356
V1 0.00132 -0.00128 -0.00495
Cu1 0.00019 -0.00052 0.00011
Cu2 0.00071 0.00237 0.00097
Cu3 -0.00119 0.00053 0.00157
Cu4 -0.00072 0.00000 -0.00010
Cu5 0.00009 -0.00009 0.00168
Cu6 -0.00064 -0.00040 -0.00004
Cu7 -0.00027 0.00073 0.00070
Cu8 -0.00037 0.00156 -0.00111
Cu9 0.00078 -0.00544 0.00112
Cu10 0.00022 0.00035 0.00136
Cu11 -0.00021 0.00039 0.00061
Cu12 0.00071 0.00053 -0.00137
Cu13 0.02479 -0.01363 0.03709
Cu14 -0.00234 -0.00007 0.00078
Cu15 -0.00149 0.00044 0.00177
Cu16 0.00078 -0.00231 -0.00249
Cu17 -0.05634 -0.00816 0.02688
Cu18 -0.00099 0.00015 -0.00013
As1 0.00143 -0.00027 -0.00131
As2 -0.00318 -0.00223 0.00297
As3 0.00129 0.00151 0.00090
Ta1 -0.07981 0.07009 0.17763

O14 moved by 0.00368 0.00557 -0.01343; energy -161178.636372
O1 -0.00671 -0.02242 0.01305
O2 -0.00333 0.00090 0.00065
O3 0.00026 -0.00046 -0.00120
O4 0.00002 0.00014 -0.00062
O5 -0.00366 -0.00238 0.00481
O6 -0.00057 0.00103 0.00178
O7 0.00077 -0.00063 -0.00065
O8 -0.00021 -0.00085 0.00114
O9 0.00005 0.00300 0.00006
O10 0.02188 0.01093 0.00250
O11 -0.00380 -0.00096 0.00143
O12 0.00272 0.00317 -0.00252
O13 0.00107 0.00329 -0.00262
O14 -0.12097 0.06309 0.27426
O15 -0.00162 0.00373 -0.00454
O16 -0.00552 -0.00033 -0.02033
O17 0.00227 -0.00055 0.00484
O18 0.00119 0.00056 0.00146
O19 0.00342 0.01142 -0.02536
O20 -0.00046 -0.00019 -0.00020
O21 -0.00018 -0.00972 -0.00443
O22 0.00085 0.00003 0.00098
O23 -0.00244 -0.00051 -0.00194
O24 0.00094 -0.00060 0.00066
P1 -0.00325 -0.01155 0.00512
V1 -0.00120 0.00123 0.00437
Cu1 -0.00001 0.00039 0.00009
Cu2 -0.00081 -0.00258 -0.00120
Cu3 0.00155 -0.00051 -0.00178
Cu4 0.00043 0.00040 0.00042
Cu5 -0.00039 -0.00001 -0.00208
Cu6 0.00074 0.00035 0.00040
Cu7 0.00022 -0.00049 -0.00037
Cu8 -0.00016 -0.00150 0.00097
Cu9 -0.00029 0.00523 -0.00048
Cu10 -0.00056 -0.00039 -0.00163
Cu11 0.00035 -0.00050 0.00004
Cu12 -0.00026 -0.00089 0.00138
Cu13 -0.02340 0.01337 -0.03554
Cu14 0.00180 0.00047 -0.00031
Cu15 0.00158 -0.00032 -0.00190
Cu16 -0.00094 0.00200 0.00263
Cu17 0.05269 0.00834 -0.02593
Cu18 0.00106 -0.00036 0.00042
As1 -0.00136 -0.00007 0.00246
As2 0.00298 0.00174 -0.00335
As3 -0.00194 -0.00118 -0.00159
Ta1 0.08521 -0.07493 -0.18534

O15 moved by 0.01500 -0.00002 0.00003; energy -161178.636476
O1 -0.00048 -0.00022 0.00059
O2 0.00087 0.00037 0.00084
O3 0.00674 -0.00578 -0.00581
O4 0.00006 0.00109 -0.00022
O5 0.00255 0.00268 -0.00212
O6 -0.00006 0.00041 0.00175
O7 0.00128 0.00173 -0.00087
O8 0.00565 0.00454 0.00988
O9 -0.00393 0.00045 0.00011
O10 -0.00280 -0.00042 0.00553
O11 0.00154 -0.00112 0.00018
O12 0.05388 0.00088 0.04251
O13 -0.01131 -0.00004 -0.00591
O14 -0.00111 -0.00044 0.00175
O15 -0.23690 0.08159 -0.19282
O16 0.00091 0.00067 -0.00248
O17 0.00004 -0.00002 0.00124
O18 0.00079 -0.00006 0.00116
O19 -0.00250 -0.01470 0.01391
O20 0.00378 -0.00436 -0.00493
O21 0.00096 -0.00109 -0.00177
O22 -0.00038 0.00018 -0.00133
O23 0.00174 -0.00169 0.00098
O24 -0.00058 0.00232 -0.00143
P1 0.17436 -0.05275 0.16540
V1 -0.00060 0.00357 -0.00057
Cu1 -0.00561 -0.00018 -0.00541
Cu2 -0.00020 -0.00066 0.00013
Cu3 0.00063 -0.00053 -0.00048
Cu4 0.00002 0.00072 -0.00195
Cu5 0.00098 -0.00034 0.00084
Cu6 0.00056 -0.00124 0.00024
Cu7 0.00079 -0.00021 0.00042
Cu8 0.01480 -0.01301 -0.02179
Cu9 0.00005 0.00025 0.00015
Cu10 0.00009 -0.00272 0.00198
Cu11 -0.00006 -0.00035 -0.00015
Cu12 -0.00167 0.00083 0.00328
Cu13 0.00205 0.00037 -0.00028
Cu14 0.00036 0.00038 0.00041
Cu15 -0.00049 0.00002 -0.00049
Cu16 -0.00047 -0.00129 0.00105
Cu17 -0.00107 0.00097 -0.00264
Cu18 -0.00284 -0.00238 0.00174
As1 -0.00328 -0.00115 0.00198
As2 -0.00245 0.00166 -0.00550
As3 -0.00057 -0.00015 0.00063
Ta1 0.00388 0.00121 0.00029

O15 moved by -0.01500 0.00002 -0.00003; energy -161178.636453
O1 0.00019 0.00017 -0.00001
O2 -0.00094 0.00030 -0.00056
O3 -0.00629 0.00596 0.00460
O4 0.00004 -0.00103 -0.00010
O5 -0.00213 -0.00248 0.00149
O6 0.00030 -0.00017 -0.00201
O7 -0.00150 -0.00182 0.00093
O8 -0.00544 -0.00402 -0.00984
O9 0.00339 -0.00025 -0.00057
O10 0.00294 0.00022 -0.00564
O11 -0.00159 0.00103 -0.00011
O12 -0.05566 -0.00106 -0.04453
O13 0.01158 0.00009 0.00565
O14 0.00167 0.00053 -0.00120
O15 0.24080 -0.08567 0.20471
O16 -0.00088 -0.00073 0.00255
O17 0.00010 0.00021 -0.00089
O18 -0.00037 -0.00023 -0.00132
O19 0.00329 0.01449 -0.01425
O20 -0.00294 0.00463 0.00401
O21 -0.00273 0.00113 0.00257
O22 0.00050 -0.00038 0.00131
O23 -0.00141 0.00082 -0.00089
O24 0.00064 -0.00252 0.00193
P1 -0.17910 0.05659 -0.17508
V1 0.00081 -0.00350 -0.00017
Cu1 0.00583 0.00001 0.00570
Cu2 0.00011 0.00045 -0.00039
Cu3 -0.00042 0.00046 0.00033
Cu4 0.00037 -0.00022 0.00234
Cu5 -0.00117 0.00014 -0.00118
Cu6 -0.00045 0.00117 0.00013
Cu7 -0.00084 0.00044 -0.00009
Cu8 -0.01468 0.01292 0.02144
Cu9 0.00049 -0.00052 0.00046
Cu10 -0.00040 0.00268 -0.00230
Cu11 0.00020 0.00027 0.00082
Cu12 0.00206 -0.00117 -0.00336
Cu13 -0.00241 -0.00051 0.00049
Cu14 -0.00093 0.00003 0.00010
Cu15 0.00064 0.00007 0.00041
Cu16 0.00031 0.00101 -0.00092
Cu17 0.00082 -0.00059 0.00240
Cu18 0.00295 0.00226 -0.00144
As1 0.00336 0.00083 -0.00089
As2 0.00223 -0.00227 0.00512
As3 -0.00004 0.00049 -0.00122
Ta1 -0.00329 -0.00027 -0.00052

O15 moved by -0.00500 0.01414 -0.00005; energy -161178.636553
O1 -0.00035 0.00046 0.00047
O2 0.00023 0.00047 0.00043
O3 -0.00168 0.00132 0.00180
O4 -0.00003 0.00170 0.00001
O5 0.00103 0.00058 -0.00043
O6 0.00014 0.00002 -0.00028
O7 -0.00186 -0.00049 0.00052
O8 0.00229 -0.00036 0.00054
O9 0.00180 -0.00481 -0.00110
O10 0.00399 -0.00042 -0.01446
O11 -0.00226 0.00058 -0.00009
O12 -0.00842 -0.01076 -0.00837
O13 0.00752 -0.00861 0.01713
O14 0.00392 0.00016 -0.00362
O15 0.16029 -0.18389 0.13351
O16 -0.00038 -0.00083 0.00016
O17 0.00014 -0.00048 0.00006
O18 0.00054 0.00003 0.00000
O19 -0.02589 0.03745 -0.04857
O20 -0.01053 0.01115 0.00986
O21 -0.00286 0.00142 0.00249
O22 0.00025 -0.00047 0.00112
O23 0.00104 0.00108 -0.00075
O24 0.00160 -0.00437 0.00577
P1 -0.11275 0.11305 -0.13665
V1 0.00372 0.00100 -0.00126
Cu1 0.00202 -0.00038 0.00123
Cu2 0.00066 -0.00036 -0.00034
Cu3 -0.00108 -0.00038 -0.00062
Cu4 -0.00004 -0.00009 0.00003
Cu5 0.00030 0.00005 -0.00102
Cu6 -0.00024 0.00026 -0.00037
Cu7 -0.00077 -0.00032 -0.00056
Cu8 -0.01862 0.03654 0.04586
Cu9 0.00058 -0.00055 0.00023
Cu10 0.00047 0.00138 -0.00075
Cu11 0.00033 -0.00013 0.00038
Cu12 -0.00037 0.00034 -0.00115
Cu13 -0.00457 -0.00161 0.00310
Cu14 -0.00141 0.00058 -0.00013
Cu15 0.00141 -0.00053 0.00085
Cu16 0.00033 0.00020 -0.00193
Cu17 0.00275 -0.00128 0.00610
Cu18 0.00064 0.01406 -0.00458
As1 0.00135 -0.00263 0.00028
As2 0.00004 -0.00007 -0.00054
As3 -0.00201 0.00019 -0.00523
Ta1 -0.00326 -0.00031 0.00086

O15 moved by 0.00500 -0.01414 0.00005; energy -161178.636562
O1 0.00005 -0.00054 0.00012
O2 -0.00033 0.00020 -0.00016
O3 0.00201 -0.00094 -0.00292
O4 0.00012 -0.00170 -0.00036
O5 -0.00067 -0.00047 -0.00014
O6 0.00010 0.00023 -0.00002
O7 0.00163 0.00036 -0.00045
O8 -0.00221 0.00072 -0.00074
O9 -0.00234 0.00500 0.00065
O10 -0.00381 0.00024 0.01458
O11 0.00219 -0.00070 0.00018
O12 0.00888 0.01061 0.00808
O13 -0.00730 0.00875 -0.01733
O14 -0.00334 -0.00008 0.00409
O15 -0.15688 0.18454 -0.13078
O16 0.00040 0.00081 -0.00011
O17 0.00001 0.00067 0.00028
O18 -0.00012 -0.00033 -0.00015
O19 0.02561 -0.03624 0.04643
O20 0.01170 -0.01109 -0.01103
O21 0.00113 -0.00136 -0.00170
O22 -0.00013 0.00025 -0.00116
O23 -0.00073 -0.00195 0.00086
O24 -0.00160 0.00437 -0.00532
P1 0.10892 -0.11393 0.13301
V1 -0.00366 -0.00113 0.00053
Cu1 -0.00188 0.00022 -0.00107
Cu2 -0.00076 0.00013 0.00008
Cu3 0.00131 0.00031 0.00043
Cu4 -0.00034 0.00046 0.00035
Cu5 -0.00049 -0.00024 0.00068
Cu6 0.00036 -0.00029 0.00073
Cu7 0.00073 0.00055 0.00091
Cu8 0.01774 -0.03580 -0.04387
Cu9 -0.00005 0.00027 0.00039
Cu10 -0.00077 -0.00144 0.00046
Cu11 -0.00020 0.00003 0.00029
Cu12 0.00081 -0.00065 0.00114
Cu13 0.00416 0.00146 -0.00288
Cu14 0.00084 -0.00016 0.00064
Cu15 -0.00129 0.00063 -0.00092
Cu16 -0.00048 -0.00047 0.00201
Cu17 -0.00291 0.00164 -0.00622
Cu18 -0.00018 -0.01616 0.00580
As1 -0.00125 0.00234 0.00080
As2 -0.00023 -0.00058 0.00022
As3 0.00142 0.00014 0.00466
Ta1 0.00384 0.00130 -0.00103

O15 moved by -0.00368 -0.00557 0.01343; energy -161178.635583
O1 -0.00118 -0.00236 0.00378
O2 0.00104 0.00038 0.00183
O3 -0.00165 0.00473 -0.00123
O4 0.00016 -0.00093 -0.00089
O5 -0.00200 -0.00130 -0.00066
O6 0.00028 0.00196 0.00216
O7 0.00039 -0.00065 -0.00118
O8 0.00539 0.00227 0.00387
O9 0.00113 0.00254 -0.00560
O10 -0.00480 -0.00735 0.02466
O11 0.00205 -0.00067 -0.00041
O12 0.00817 0.00321 -0.00602
O13 0.01689 0.00404 0.05882
O14 -0.00308 0.00023 0.00481
O15 -0.14137 0.09900 -0.39376
O16 -0.00035 -0.00227 0.00207
O17 -0.00002 0.00057 0.00117
O18 -0.00015 0.00011 -0.00032
O19 0.02897 -0.04108 0.02183
O20 0.00505 -0.00271 -0.00674
O21 0.00030 -0.00068 -0.00115
O22 0.00121 -0.00067 0.00035
O23 -0.00147 -0.00045 -0.00060
O24 -0.00198 0.00528 -0.00080
P1 0.10689 -0.08286 0.25208
V1 -0.00168 -0.00477 0.00273
Cu1 -0.00100 -0.00025 -0.00117
Cu2 -0.00031 -0.00052 -0.00022
Cu3 -0.00440 -0.00062 -0.00562
Cu4 -0.00124 -0.00073 0.00186
Cu5 0.00525 -0.00022 -0.00276
Cu6 0.00023 -0.00001 0.00065
Cu7 0.00070 -0.00364 -0.00006
Cu8 -0.02162 0.02820 0.05542
Cu9 -0.00011 0.00003 -0.00030
Cu10 -0.00053 -0.00136 0.00115
Cu11 -0.00019 -0.00039 0.00010
Cu12 -0.00080 0.00030 0.00177
Cu13 0.00373 0.00215 -0.00247
Cu14 0.00091 -0.00031 0.00026
Cu15 -0.00167 0.00024 -0.00229
Cu16 -0.00097 0.00332 0.00582
Cu17 -0.00277 0.00157 -0.00526
Cu18 0.00127 -0.00997 0.00077
As1 0.00023 0.00163 0.00265
As2 -0.00045 0.00007 -0.00490
As3 -0.00030 0.00056 -0.00119
Ta1 0.00586 0.00434 -0.00501

O15 moved by 0.00368 0.00557 -0.01343; energy -161178.635530
O1 0.00089 0.00230 -0.00325
O2 -0.00112 0.00029 -0.00155
O3 0.00195 -0.00437 0.00018
O4 -0.00007 0.00097 0.00055
O5 0.00238 0.00144 0.00008
O6 -0.00005 -0.00175 -0.00247
O7 -0.00064 0.00053 0.00123
O8 -0.00527 -0.00188 -0.00408
O9 -0.00168 -0.00219 0.00512
O10 0.00495 0.00693 -0.02409
O11 -0.00212 0.00055 0.00049
O12 -0.00751 -0.00320 0.00610
O13 -0.01735 -0.00440 -0.06153
O14 0.00366 -0.00013 -0.00426
O15 0.15774 -0.10620 0.40816
O16 0.00028 0.00218 -0.00198
O17 0.00017 -0.00039 -0.00083
O18 0.00058 -0.00040 0.00017
O19 -0.02945 0.04196 -0.02264
O20 -0.00421 0.00306 0.00590
O21 -0.00207 0.00076 0.00196
O22 -0.00110 0.00046 -0.00036
O23 0.00178 -0.00041 0.00068
O24 0.00204 -0.00542 0.00128
P1 -0.12241 0.08785 -0.26710
V1 0.00186 0.00472 -0.00345
Cu1 0.00114 0.00012 0.00129
Cu2 0.00021 0.00030 -0.00003
Cu3 0.00476 0.00053 0.00553
Cu4 0.00095 0.00108 -0.00147
Cu5 -0.00557 0.00003 0.00244
Cu6 -0.00013 -0.00005 -0.00029
Cu7 -0.00077 0.00394 0.00039
Cu8 0.02040 -0.02608 -0.05303
Cu9 0.00064 -0.00030 0.00091
Cu10 0.00024 0.00131 -0.00144
Cu11 0.00034 0.00029 0.00055
Cu12 0.00130 -0.00061 -0.00178
Cu13 -0.00414 -0.00233 0.00270
Cu14 -0.00148 0.00073 0.00024
Cu15 0.00180 -0.00015 0.00218
Cu16 0.00084 -0.00374 -0.00575
Cu17 0.00258 -0.00121 0.00508
Cu18 -0.00094 0.00910 -0.00029
As1 -0.00014 -0.00194 -0.00156
As2 0.00025 -0.00072 0.00458
As3 -0.00031 -0.00022 0.00061
Ta1 -0.00523 -0.00338 0.00480

O16 moved by 0.01500 -0.00002 0.00003; energy -161178.637062
O1 -0.00608 -0.02263 -0.00058
O2 0.00185 -0.00480 -0.00319
O3 -0.00031 -0.00006 0.00050
O4 -0.00381 0.00021 0.00059
O5 0.00033 -0.00023 0.00030
O6 0.00136 -0.00098 -0.00176
O7 -0.00301 0.00052 0.00047
O8 0.00120 -0.00136 -0.00052
O9 -0.00046 0.00036 -0.00071
O10 0.01622 0.00159 0.00207
O11 0.00016 0.00017 -0.00053
O12 -0.00246 0.00124 0.00022
O13 -0.00079 -0.00045 0.00063
O14 -0.00794 0.00625 0.00678
O15 0.00110 -0.00034 -0.00049
O16 -0.15966 0.09542 -0.12634
O17 0.01004 -0.00670 -0.00840
O18 0.00091 0.00144 -0.00127
O19 -0.00058 -0.00079 0.00071
O20 0.00137 0.00109 0.00091
O21 -0.00323 0.00207 0.00372
O22 0.00081 -0.00057 0.00008
O23 0.01036 0.00849 0.01549
O24 0.00129 0.00171 -0.00050
P1 0.00101 0.00158 0.00040
V1 -0.00116 0.00212 -0.01024
Cu1 0.00023 0.00003 -0.00055
Cu2 0.00003 -0.00134 -0.00047
Cu3 0.00198 0.00054 -0.00078
Cu4 0.00106 0.00051 0.00134
Cu5 -0.00050 -0.00055 -0.00093
Cu6 0.00051 -0.00133 0.00045
Cu7 -0.00003 0.00029 0.00023
Cu8 0.00196 0.00219 0.00015
Cu9 0.00124 -0.00102 0.00134
Cu10 0.02151 -0.02643 -0.03234
Cu11 -0.00049 -0.00017 0.00020
Cu12 0.00819 -0.01620 0.00604
Cu13 0.00048 0.00068 0.00260
Cu14 -0.00394 0.00034 0.00257
Cu15 -0.00017 -0.00016 0.00117
Cu16 -0.00007 -0.00091 -0.00002
Cu17 0.00042 0.00010 0.00099
Cu18 0.00035 -0.00105 -0.00137
As1 -0.00082 0.00063 0.00011
As2 -0.00106 0.00493 -0.00002
As3 -0.00219 -0.00118 0.00103
Ta1 0.11280 -0.04532 0.13994

O16 moved by -0.01500 0.00002 -0.00003; energy -161178.637068
O1 0.00576 0.02225 0.00102
O2 -0.00193 0.00549 0.00344
O3 0.00062 0.00042 -0.00155
O4 0.00387 -0.00024 -0.00110
O5 0.00003 0.00034 -0.00087
O6 -0.00112 0.00122 0.00146
O7 0.00277 -0.00048 -0.00045
O8 -0.00112 0.00170 0.00032
O9 -0.00004 -0.00023 0.00014
O10 -0.01566 -0.00191 -0.00178
O11 -0.00023 -0.00030 0.00060
O12 0.00266 -0.00118 -0.00056
O13 0.00085 0.00049 -0.00115
O14 0.00829 -0.00592 -0.00612
O15 -0.00067 -0.00014 -0.00020
O16 0.15827 -0.09206 0.12010
O17 -0.01011 0.00695 0.00890
O18 -0.00050 -0.00176 0.00114
O19 0.00100 0.00046 -0.00103
O20 -0.00046 -0.00077 -0.00182
O21 0.00149 -0.00201 -0.00293
O22 -0.00068 0.00034 -0.00007
O23 -0.01011 -0.00958 -0.01560
O24 -0.00123 -0.00190 0.00102
P1 -0.00200 -0.00124 0.00113
V1 0.00124 -0.00224 0.00951
Cu1 -0.00007 -0.00016 0.00073
Cu2 -0.00015 0.00112 0.00021
Cu3 -0.00172 -0.00060 0.00061
Cu4 -0.00141 -0.00008 -0.00105
Cu5 0.00028 0.00036 0.00057
Cu6 -0.00040 0.00129 -0.00008
Cu7 -0.00002 -0.00005 0.00011
Cu8 -0.00251 -0.00212 -0.00030
Cu9 -0.00071 0.00070 -0.00074
Cu10 -0.02224 0.02607 0.03184
Cu11 0.00064 0.00006 0.00047
Cu12 -0.00750 0.01564 -0.00599
Cu13 -0.00087 -0.00082 -0.00241
Cu14 0.00272 -0.00005 -0.00206
Cu15 0.00030 0.00024 -0.00131
Cu16 -0.00010 0.00064 0.00017
Cu17 -0.00063 0.00029 -0.00124
Cu18 -0.00022 0.00084 0.00165
As1 0.00094 -0.00090 0.00097
As2 0.00086 -0.00561 -0.00028
As3 0.00156 0.00154 -0.00165
Ta1 -0.10978 0.04389 -0.13378

O16 moved by -0.00500 0.01414 -0.00005; energy -161178.636397
O1 -0.00028 0.00707 -0.00679
O2 -0.00587 0.01012 0.00905
O3 -0.00046 -0.00244 -0.00117
O4 0.00263 -0.00634 -0.00296
O5 0.00025 0.00033 -0.00026
O6 -0.00185 0.00031 0.00208
O7 0.00218 -0.00513 0.00102
O8 0.00156 0.00113 0.00116
O9 -0.00037 0.00335 0.00188
O10 -0.01183 -0.00671 0.00323
O11 -0.00011 -0.00055 0.00054
O12 0.00609 -0.00222 -0.01106
O13 0.00283 -0.00003 -0.00299
O14 0.00615 -0.00690 -0.00268
O15 0.00058 -0.00081 -0.00268
O16 0.14036 -0.21431 0.10569
O17 -0.00517 0.00171 0.00457
O18 0.00087 0.00014 0.00015
O19 0.00097 0.00089 -0.00193
O20 0.00075 0.00003 -0.00112
O21 0.00016 -0.00191 -0.00094
O22 -0.00075 0.00087 0.00057
O23 0.00657 0.00300 0.00339
O24 -0.00142 0.00039 0.00092
P1 -0.00383 -0.00346 0.00373
V1 -0.00160 0.00230 -0.00043
Cu1 0.00109 -0.00017 0.00110
Cu2 -0.00282 0.00246 0.00301
Cu3 -0.00086 -0.00056 0.00101
Cu4 -0.00167 0.00031 -0.00106
Cu5 -0.00061 0.00037 -0.00008
Cu6 -0.00036 -0.00009 0.00037
Cu7 -0.00029 0.00024 0.00001
Cu8 -0.00083 0.00078 -0.00121
Cu9 -0.00083 0.00046 -0.00196
Cu10 -0.03114 0.05837 0.06161
Cu11 0.00075 0.00029 -0.00022
Cu12 -0.02302 0.08886 -0.03506
Cu13 -0.00152 -0.00109 -0.00366
Cu14 0.00435 0.00037 -0.00118
Cu15 -0.00174 -0.00037 -0.00190
Cu16 0.00087 -0.00026 0.00014
Cu17 0.00027 0.00010 -0.00086
Cu18 -0.00240 0.00138 0.00094
As1 -0.00012 -0.00011 -0.00181
As2 0.00433 -0.00058 -0.00192
As3 0.00044 -0.00314 -0.00097
Ta1 -0.08230 0.07149 -0.11928

O16 moved by 0.00500 -0.01414 0.00005; energy -161178.636421
O1 0.00012 -0.00723 0.00772
O2 0.00571 -0.00932 -0.00869
O3 0.00074 0.00278 0.00008
O4 -0.00255 0.00633 0.00238
O5 0.00011 -0.00022 -0.00032
O6 0.00209 -0.00009 -0.00239
O7 -0.00247 0.00518 -0.00117
O8 -0.00149 -0.00077 -0.00134
O9 -0.00012 -0.00321 -0.00244
O10 0.01222 0.00661 -0.00332
O11 0.00004 0.00044 -0.00044
O12 -0.00589 0.00225 0.01070
O13 -0.00280 0.00007 0.00251
O14 -0.00581 0.00716 0.00344
O15 -0.00017 0.00031 0.00203
O16 -0.14225 0.20863 -0.10206
O17 0.00528 -0.00157 -0.00425
O18 -0.00044 -0.00043 -0.00029
O19 -0.00056 -0.00124 0.00163
O20 0.00018 0.00030 0.00020
O21 -0.00193 0.00198 0.00176
O22 0.00090 -0.00108 -0.00057
O23 -0.00629 -0.00382 -0.00327
O24 0.00149 -0.00056 -0.00041
P1 0.00289 0.00382 -0.00224
V1 0.00170 -0.00235 -0.00034
Cu1 -0.00093 0.00003 -0.00094
Cu2 0.00280 -0.00275 -0.00332
Cu3 0.00114 0.00051 -0.00120
Cu4 0.00137 0.00008 0.00138
Cu5 0.00038 -0.00054 -0.00031
Cu6 0.00045 0.00001 0.00000
Cu7 0.00024 -0.00001 0.00032
Cu8 0.00024 -0.00078 0.00106
Cu9 0.00136 -0.00077 0.00255
Cu10 0.03230 -0.06114 -0.06574
Cu11 -0.00060 -0.00040 0.00088
Cu12 0.02163 -0.08139 0.03113
Cu13 0.00112 0.00095 0.00390
Cu14 -0.00489 0.00011 0.00171
Cu15 0.00190 0.00045 0.00181
Cu16 -0.00103 0.00001 0.00000
Cu17 -0.00046 0.00030 0.00060
Cu18 0.00245 -0.00160 -0.00070
As1 0.00024 -0.00010 0.00290
As2 -0.00450 -0.00003 0.00163
As3 -0.00108 0.00350 0.00034
Ta1 0.08515 -0.07042 0.12308

O16 moved by -0.00368 -0.00557 0.01343; energy -161178.636329
O1 -0.00341 -0.02533 -0.00175
O2 0.00129 -0.00130 -0.00485
O3 0.00075 0.00195 -0.00052
O4 0.00090 0.00442 -0.00531
O5 -0.00005 0.00005 0.00000
O6 0.00092 0.00073 -0.00119
O7 -0.00039 0.00320 -0.00204
O8 -0.00120 0.00031 -0.00207
O9 -0.00034 -0.00174 -0.00203
O10 0.01792 0.01055 -0.01399
O11 0.00064 -0.00062 0.00058
O12 -0.00956 -0.00738 0.02404
O13 -0.00456 0.00011 0.00406
O14 -0.00052 0.00554 0.02102
O15 -0.00250 -0.00063 0.00177
O16 -0.10913 0.10733 -0.27339
O17 -0.00150 0.00365 0.00013
O18 -0.00143 -0.00096 -0.00029
O19 -0.00185 -0.00342 0.00214
O20 0.00023 0.00030 0.00057
O21 -0.00165 0.00247 0.00237
O22 0.00070 -0.00105 -0.00036
O23 0.00780 0.00143 0.00272
O24 0.00074 -0.00167 -0.00045
P1 0.00992 0.00723 -0.00343
V1 -0.00079 0.00031 -0.00343
Cu1 -0.00228 0.00009 -0.00246
Cu2 -0.00039 -0.00008 0.00212
Cu3 0.00191 0.00058 -0.00160
Cu4 0.00062 0.00003 0.00082
Cu5 -0.00001 -0.00051 -0.00119
Cu6 0.00077 0.00019 0.00059
Cu7 -0.00007 -0.00052 -0.00007
Cu8 0.00105 -0.00132 0.00106
Cu9 0.00077 -0.00232 0.00076
Cu10 -0.01874 0.01686 0.03455
Cu11 0.00000 -0.00071 0.00027
Cu12 0.01221 -0.05405 0.02811
Cu13 -0.00004 0.00032 0.00145
Cu14 -0.00524 -0.00116 0.00107
Cu15 0.00299 0.00142 0.00140
Cu16 -0.00068 -0.00014 0.00028
Cu17 0.00030 0.00094 -0.00138
Cu18 0.00088 -0.00081 0.00267
As1 -0.00023 0.00098 -0.00106
As2 -0.00124 -0.00428 0.00283
As3 -0.00031 0.00284 0.00048
Ta1 0.10480 -0.06385 0.18497

O16 moved by 0.00368 0.00557 -0.01343; energy -161178.636342
O1 0.00313 0.02465 0.00241
O2 -0.00130 0.00193 0.00493
O3 -0.00048 -0.00163 -0.00053
O4 -0.00076 -0.00460 0.00483
O5 0.00039 0.00007 -0.00058
O6 -0.00064 -0.00051 0.00085
O7 0.00005 -0.00305 0.00212
O8 0.00130 0.00006 0.00187
O9 -0.00017 0.00184 0.00145
O10 -0.01721 -0.01039 0.01342
O11 -0.00070 0.00050 -0.00049
O12 0.00991 0.00764 -0.02502
O13 0.00466 -0.00009 -0.00459
O14 0.00107 -0.00529 -0.01985
O15 0.00297 0.00018 -0.00246
O16 0.10181 -0.10653 0.26872
O17 0.00163 -0.00344 0.00020
O18 0.00182 0.00064 0.00014
O19 0.00227 0.00311 -0.00243
O20 0.00070 0.00003 -0.00148
O21 -0.00013 -0.00237 -0.00151
O22 -0.00057 0.00082 0.00036
O23 -0.00738 -0.00225 -0.00250
O24 -0.00066 0.00148 0.00096
P1 -0.01104 -0.00692 0.00492
V1 0.00091 -0.00034 0.00261
Cu1 0.00249 -0.00022 0.00265
Cu2 0.00025 -0.00004 -0.00231
Cu3 -0.00161 -0.00061 0.00141
Cu4 -0.00090 0.00036 -0.00049
Cu5 -0.00025 0.00032 0.00080
Cu6 -0.00066 -0.00023 -0.00021
Cu7 0.00001 0.00076 0.00041
Cu8 -0.00162 0.00130 -0.00120
Cu9 -0.00021 0.00199 -0.00012
Cu10 0.01897 -0.01837 -0.03600
Cu11 0.00014 0.00061 0.00039
Cu12 -0.01289 0.05726 -0.02941
Cu13 -0.00037 -0.00048 -0.00125
Cu14 0.00453 0.00158 -0.00059
Cu15 -0.00282 -0.00132 -0.00151
Cu16 0.00051 -0.00014 -0.00014
Cu17 -0.00048 -0.00055 0.00114
Cu18 -0.00091 0.00063 -0.00235
As1 0.00034 -0.00126 0.00210
As2 0.00091 0.00358 -0.00311
As3 -0.00030 -0.00243 -0.00111
Ta1 -0.09673 0.06171 -0.17748

O17 moved by 0.01500 -0.00002 0.00003; energy -161178.637705
O1 -0.00059 0.00156 0.00102
O2 0.00322 0.02044 -0.00087
O3 -0.00003 -0.00030 -0.00056
O4 -0.00012 -0.00024 -0.00065
O5 -0.00112 -0.00046 -0.00131
O6 -0.00279 -0.00823 -0.00210
O7 -0.00059 0.00005 -0.00162
O8 -0.00163 -0.01186 0.00569
O9 0.00029 0.00035 -0.00022
O10 0.02379 0.00455 0.00705
O11 -0.00245 0.00048 -0.00541
O12 0.00040 0.00007 -0.00072
O13 0.00025 -0.00016 -0.00077
O14 0.01271 -0.00234 0.00029
O15 0.00017 -0.00018 -0.00040
O16 0.01015 -0.00204 0.00014
O17 -0.07390 0.00441 0.02725
O18 0.00008 -0.00248 0.00054
O19 0.00043 0.00029 -0.00054
O20 0.00075 0.00021 -0.00027
O21 -0.00076 -0.00031 0.00013
O22 -0.00021 0.00136 0.00028
O23 -0.00353 0.00035 -0.00011
O24 0.00002 0.00003 0.00030
P1 -0.00138 -0.00012 0.00124
V1 -0.00073 0.00021 -0.00102
Cu1 0.00034 -0.00025 0.00035
Cu2 0.00042 -0.00186 0.00147
Cu3 0.00021 0.00034 -0.00006
Cu4 -0.00005 -0.00106 -0.00129
Cu5 -0.00047 -0.00113 -0.00027
Cu6 -0.00059 0.00135 0.00014
Cu7 0.00099 0.00031 0.00134
Cu8 -0.00189 0.00099 -0.00079
Cu9 -0.00128 0.00009 -0.00228
Cu10 -0.00015 0.00057 0.00089
Cu11 -0.00049 -0.00058 0.00032
Cu12 0.00074 0.00055 0.00178
Cu13 -0.00307 0.00089 0.00080
Cu14 0.01208 -0.01331 -0.02228
Cu15 0.00837 -0.00004 -0.00098
Cu16 -0.00017 -0.00009 0.00018
Cu17 -0.00147 -0.00095 0.00004
Cu18 0.00102 -0.00057 -0.00063
As1 0.00073 0.00124 0.00203
As2 0.03366 0.00551 -0.00369
As3 -0.00023 -0.00036 -0.00141
Ta1 -0.01113 0.00269 -0.00301

O17 moved by -0.01500 0.00002 -0.00003; energy -161178.637695
O1 0.00029 -0.00164 -0.00045
O2 -0.00301 -0.01914 0.00115
O3 0.00032 0.00064 -0.00049
O4 0.00020 0.00029 0.00032
O5 0.00146 0.00058 0.00073
O6 0.00302 0.00867 0.00202
O7 0.00034 -0.00016 0.00165
O8 0.00169 0.01239 -0.00608
O9 -0.00080 -0.00023 -0.00036
O10 -0.02433 -0.00493 -0.00723
O11 0.00241 -0.00061 0.00550
O12 -0.00013 0.00001 0.00029
O13 -0.00018 0.00021 0.00024
O14 -0.01194 0.00246 0.00039
O15 0.00021 -0.00030 -0.00024
O16 -0.00997 0.00192 -0.00023
O17 0.07560 -0.00142 -0.02787
O18 0.00038 0.00215 -0.00068
O19 -0.00003 -0.00060 0.00016
O20 0.00017 0.00011 -0.00065
O21 -0.00099 0.00036 0.00066
O22 0.00034 -0.00159 -0.00026
O23 0.00384 -0.00128 0.00003
O24 0.00005 -0.00020 0.00023
P1 0.00031 0.00040 0.00030
V1 0.00088 -0.00029 0.00035
Cu1 -0.00017 0.00012 -0.00016
Cu2 -0.00049 0.00162 -0.00170
Cu3 0.00005 -0.00043 -0.00010
Cu4 -0.00021 0.00144 0.00167
Cu5 0.00026 0.00095 -0.00009
Cu6 0.00069 -0.00142 0.00024
Cu7 -0.00105 -0.00005 -0.00103
Cu8 0.00139 -0.00090 0.00063
Cu9 0.00180 -0.00037 0.00284
Cu10 -0.00019 -0.00062 -0.00115
Cu11 0.00065 0.00052 0.00034
Cu12 -0.00033 -0.00088 -0.00176
Cu13 0.00268 -0.00106 -0.00061
Cu14 -0.01315 0.01389 0.02314
Cu15 -0.00902 -0.00008 0.00144
Cu16 0.00000 -0.00018 -0.00002
Cu17 0.00124 0.00133 -0.00028
Cu18 -0.00093 0.00034 0.00090
As1 -0.00061 -0.00153 -0.00088
As2 -0.03401 -0.00956 0.00367
As3 -0.00039 0.00074 0.00074
Ta1 0.01167 -0.00171 0.00270

O17 moved by -0.00500 0.01414 -0.00005; energy -161178.635138
O1 -0.00007 0.00364 0.00036
O2 0.00737 0.00636 -0.00190
O3 0.00014 0.00201 0.00155
O4 -0.00013 -0.00041 0.00057
O5 0.00150 -0.00073 -0.00333
O6 -0.00179 0.01683 0.00769
O7 -0.00013 -0.00032 -0.00130
O8 -0.00252 0.01604 -0.01489
O9 0.00013 0.00213 -0.00063
O10 0.00141 -0.00302 -0.00157
O11 0.00307 -0.00150 -0.00492
O12 -0.00015 -0.00013 0.00033
O13 0.00049 0.00126 0.00127
O14 -0.00545 -0.00032 0.00002
O15 0.00007 -0.00088 -0.00009
O16 -0.00973 0.00000 0.00166
O17 0.02571 -0.43830 -0.02397
O18 -0.00142 0.01303 -0.00229
O19 0.00071 -0.00031 0.00065
O20 0.00067 0.00013 0.00017
O21 -0.00102 0.00025 0.00022
O22 0.00097 0.00139 -0.00054
O23 0.00198 -0.00672 0.00143
O24 0.00114 0.00178 0.00037
P1 0.00021 0.00032 -0.00066
V1 0.00016 -0.00231 -0.00112
Cu1 0.00035 0.00000 0.00015
Cu2 -0.00053 -0.00144 0.00147
Cu3 0.00073 -0.00123 0.00053
Cu4 -0.00147 0.00420 0.00152
Cu5 -0.00089 -0.00031 -0.00032
Cu6 0.00135 -0.00282 0.00042
Cu7 -0.00166 0.00070 -0.00262
Cu8 0.00127 0.00083 0.00025
Cu9 -0.00086 0.00120 -0.00079
Cu10 -0.00031 -0.00127 -0.00082
Cu11 0.00259 0.00030 -0.00075
Cu12 0.00013 0.00090 0.00095
Cu13 -0.00066 -0.00046 0.00145
Cu14 -0.01147 0.03479 0.04126
Cu15 -0.00824 0.00182 0.00608
Cu16 -0.00004 -0.00038 -0.00019
Cu17 0.00350 -0.00079 0.00642
Cu18 -0.00113 -0.00028 -0.00077
As1 -0.00007 0.00123 0.00230
As2 -0.00455 0.36233 -0.01617
As3 -0.00397 -0.00520 -0.00011
Ta1 0.00264 -0.00437 0.00070

O17 moved by 0.00500 -0.01414 0.00005; energy -161178.635291
O1 -0.00021 -0.00364 0.00020
O2 -0.00679 -0.00515 0.00210
O3 0.00015 -0.00165 -0.00253
O4 0.00020 0.00044 -0.00085
O5 -0.00115 0.00083 0.00272
O6 0.00154 -0.01499 -0.00670
O7 -0.00011 0.00022 0.00130
O8 0.00216 -0.01441 0.01345
O9 -0.00066 -0.00200 0.00004
O10 -0.00108 0.00283 0.00162
O11 -0.00305 0.00142 0.00481
O12 0.00041 0.00020 -0.00075
O13 -0.00039 -0.00116 -0.00176
O14 0.00600 0.00043 0.00056
O15 0.00029 0.00039 -0.00057
O16 0.00981 -0.00006 -0.00164
O17 -0.02838 0.40460 0.02863
O18 0.00190 -0.01363 0.00211
O19 -0.00030 0.00001 -0.00102
O20 0.00027 0.00020 -0.00110
O21 -0.00074 -0.00019 0.00060
O22 -0.00086 -0.00164 0.00059
O23 -0.00159 0.00585 -0.00164
O24 -0.00108 -0.00195 0.00013
P1 -0.00126 -0.00006 0.00218
V1 -0.00004 0.00217 0.00031
Cu1 -0.00019 -0.00014 0.00003
Cu2 0.00046 0.00114 -0.00166
Cu3 -0.00045 0.00096 -0.00069
Cu4 0.00115 -0.00368 -0.00110
Cu5 0.00067 0.00010 -0.00004
Cu6 -0.00122 0.00252 0.00002
Cu7 0.00148 -0.00040 0.00281
Cu8 -0.00170 -0.00069 -0.00039
Cu9 0.00134 -0.00143 0.00130
Cu10 -0.00003 0.00119 0.00053
Cu11 -0.00224 -0.00033 0.00134
Cu12 0.00029 -0.00119 -0.00091
Cu13 0.00027 0.00033 -0.00123
Cu14 0.01120 -0.03554 -0.04282
Cu15 0.00849 -0.00183 -0.00619
Cu16 -0.00013 0.00011 0.00035
Cu17 -0.00371 0.00103 -0.00661
Cu18 0.00125 0.00004 0.00103
As1 0.00019 -0.00144 -0.00114
As2 0.00659 -0.33068 0.01409
As3 0.00337 0.00557 -0.00053
Ta1 -0.00209 0.00530 -0.00098

O17 moved by -0.00368 -0.00557 0.01343; energy -161178.636935
O1 0.00008 -0.00277 -0.00084
O2 -0.00559 -0.01136 -0.00233
O3 0.00021 0.00217 0.00108
O4 -0.00026 0.00102 0.00185
O5 -0.00226 -0.00079 0.00683
O6 -0.00049 0.01475 0.00153
O7 -0.00008 -0.00008 0.00406
O8 0.00412 -0.02047 0.00493
O9 -0.00053 -0.00106 -0.00141
O10 -0.00738 0.00000 -0.00733
O11 -0.00897 -0.00059 0.02344
O12 0.00049 0.00003 0.00109
O13 -0.00005 0.00032 0.00127
O14 0.00564 0.00084 -0.00216
O15 0.00119 0.00022 0.00097
O16 -0.00764 0.00214 -0.00227
O17 0.04283 0.14699 -0.12453
O18 0.00047 -0.00265 -0.00267
O19 -0.00009 0.00041 0.00083
O20 0.00072 0.00043 0.00028
O21 -0.00124 0.00127 0.00174
O22 0.00019 -0.00277 -0.00090
O23 0.00141 0.00064 -0.00693
O24 -0.00041 -0.00066 -0.00042
P1 -0.00111 0.00032 -0.00254
V1 0.00170 -0.00385 -0.00094
Cu1 -0.00013 0.00097 -0.00066
Cu2 0.00014 0.00106 -0.00116
Cu3 0.00051 -0.00128 0.00029
Cu4 0.00038 0.00007 0.00201
Cu5 0.00028 0.00072 -0.00059
Cu6 -0.00115 0.00285 -0.00080
Cu7 -0.00124 0.00063 -0.00032
Cu8 -0.00141 -0.00047 0.00025
Cu9 0.00215 -0.00123 0.00260
Cu10 -0.00050 -0.00028 -0.00133
Cu11 0.00104 0.00069 0.00045
Cu12 -0.00127 -0.00198 -0.00070
Cu13 0.00207 -0.00073 -0.00279
Cu14 -0.01723 0.03099 0.06566
Cu15 -0.00445 0.00014 0.00022
Cu16 -0.00003 -0.00015 -0.00037
Cu17 -0.00001 -0.00034 -0.00410
Cu18 0.00102 0.00007 0.00112
As1 0.00348 -0.00466 -0.00866
As2 -0.01237 -0.15584 0.04229
As3 0.00038 0.00282 0.00235
Ta1 0.00541 0.00145 0.00964

O17 moved by 0.00368 0.00557 -0.01343; energy -161178.636928
O1 -0.00038 0.00272 0.00140
O2 0.00586 0.01241 0.00290
O3 0.00008 -0.00184 -0.00215
O4 0.00035 -0.00093 -0.00216
O5 0.00255 0.00092 -0.00736
O6 0.00062 -0.01438 -0.00169
O7 -0.00016 -0.00001 -0.00396
O8 -0.00460 0.02189 -0.00562
O9 0.00002 0.00118 0.00084
O10 0.00766 -0.00017 0.00726
O11 0.00867 0.00038 -0.02266
O12 -0.00022 0.00005 -0.00152
O13 0.00012 -0.00028 -0.00180
O14 -0.00503 -0.00073 0.00270
O15 -0.00082 -0.00071 -0.00162
O16 0.00772 -0.00222 0.00228
O17 -0.04196 -0.14939 0.12502
O18 -0.00001 0.00231 0.00251
O19 0.00047 -0.00068 -0.00126
O20 0.00018 -0.00011 -0.00121
O21 -0.00052 -0.00122 -0.00095
O22 -0.00006 0.00251 0.00092
O23 -0.00106 -0.00167 0.00691
O24 0.00048 0.00050 0.00094
P1 0.00003 -0.00006 0.00409
V1 -0.00153 0.00381 0.00029
Cu1 0.00029 -0.00110 0.00085
Cu2 -0.00022 -0.00131 0.00091
Cu3 -0.00024 0.00119 -0.00045
Cu4 -0.00068 0.00031 -0.00165
Cu5 -0.00048 -0.00090 0.00024
Cu6 0.00125 -0.00305 0.00119
Cu7 0.00119 -0.00037 0.00067
Cu8 0.00094 0.00059 -0.00042
Cu9 -0.00163 0.00100 -0.00205
Cu10 0.00016 0.00021 0.00104
Cu11 -0.00089 -0.00076 0.00022
Cu12 0.00173 0.00171 0.00069
Cu13 -0.00241 0.00057 0.00298
Cu14 0.01721 -0.03278 -0.06766
Cu15 0.00393 -0.00022 0.00004
Cu16 -0.00014 -0.00011 0.00053
Cu17 -0.00017 0.00068 0.00394
Cu18 -0.00093 -0.00032 -0.00086
As1 -0.00336 0.00425 0.00972
As2 0.01178 0.15907 -0.04117
As3 -0.00101 -0.00243 -0.00300
Ta1 -0.00477 -0.00053 -0.00984

O18 moved by 0.01500 -0.00002 0.00003; energy -161178.635343
O1 0.01718 0.00398 -0.00198
O2 0.00206 0.00104 0.00003
O3 -0.00061 0.00188 -0.00363
O4 -0.00003 -0.00023 0.00050
O5 -0.00105 0.00048 0.00128
O6 0.00293 -0.00634 0.00121
O7 0.00095 0.00061 0.00202
O8 0.00295 -0.00664 -0.00115
O9 0.00110 0.00659 -0.00241
O10 0.00153 0.00058 -0.00097
O11 -0.00110 -0.00021 0.00064
O12 0.00278 0.00069 0.00268
O13 -0.00634 -0.00041 -0.00113
O14 0.00283 0.00088 0.00025
O15 0.00077 0.00030 -0.00033
O16 0.00074 0.00093 -0.00124
O17 -0.00007 -0.00178 -0.00038
O18 -0.38455 -0.11802 -0.01714
O19 0.00053 0.00036 0.00030
O20 -0.00091 -0.00071 0.00037
O21 -0.00076 0.00001 -0.00133
O22 0.01380 0.00274 -0.01574
O23 -0.00317 0.00336 -0.00548
O24 0.01656 0.00561 0.00682
P1 -0.00345 -0.00160 0.00084
V1 0.00211 -0.00014 0.00194
Cu1 0.00327 -0.00045 0.00107
Cu2 -0.00149 -0.00013 0.00029
Cu3 0.03537 -0.00055 0.04724
Cu4 -0.00047 0.00029 0.00129
Cu5 -0.00248 0.00017 0.00095
Cu6 -0.00091 0.00266 0.00558
Cu7 -0.00085 -0.00068 -0.00051
Cu8 0.00131 -0.00076 -0.00065
Cu9 -0.00106 -0.00144 0.00093
Cu10 -0.00021 0.00041 -0.00028
Cu11 0.00146 -0.00002 0.00149
Cu12 0.00038 -0.00091 -0.00019
Cu13 -0.00049 0.00004 -0.00032
Cu14 0.00340 -0.00429 0.00467
Cu15 0.00043 0.00192 0.00032
Cu16 0.00114 -0.00105 -0.00295
Cu17 -0.00065 -0.00015 -0.00080
Cu18 -0.00105 0.00237 -0.00118
As1 0.00053 0.00072 -0.00164
As2 -0.00451 0.00167 0.00099
As3 0.30404 0.11063 -0.02263
Ta1 -0.00392 -0.00444 0.00039

O18 moved by -0.01500 0.00002 -0.00003; energy -161178.635191
O1 -0.01705 -0.00401 0.00267
O2 -0.00218 -0.00038 0.00026
O3 0.00090 -0.00152 0.00258
O4 0.00012 0.00030 -0.00082
O5 0.00138 -0.00035 -0.00184
O6 -0.00267 0.00653 -0.00148
O7 -0.00125 -0.00075 -0.00203
O8 -0.00290 0.00700 0.00092
O9 -0.00179 -0.00721 0.00192
O10 -0.00141 -0.00077 0.00097
O11 0.00102 0.00013 -0.00054
O12 -0.00256 -0.00064 -0.00319
O13 0.00642 0.00042 0.00085
O14 -0.00224 -0.00079 0.00033
O15 -0.00040 -0.00081 -0.00029
O16 -0.00067 -0.00095 0.00121
O17 0.00022 0.00190 0.00069
O18 0.41410 0.13231 0.01145
O19 -0.00010 -0.00070 -0.00063
O20 0.00190 0.00108 -0.00136
O21 -0.00103 0.00005 0.00219
O22 -0.01501 -0.00296 0.01707
O23 0.00348 -0.00435 0.00581
O24 -0.01830 -0.00601 -0.00750
P1 0.00249 0.00194 0.00071
V1 -0.00210 0.00005 -0.00273
Cu1 -0.00323 0.00033 -0.00099
Cu2 0.00166 -0.00004 -0.00053
Cu3 -0.03381 0.00044 -0.04524
Cu4 0.00018 0.00011 -0.00098
Cu5 0.00252 -0.00033 -0.00137
Cu6 0.00117 -0.00271 -0.00528
Cu7 0.00081 0.00092 0.00085
Cu8 -0.00187 0.00088 0.00058
Cu9 0.00166 0.00119 -0.00038
Cu10 -0.00012 -0.00046 0.00000
Cu11 -0.00135 -0.00007 -0.00089
Cu12 0.00007 0.00061 0.00019
Cu13 0.00011 -0.00018 0.00052
Cu14 -0.00394 0.00474 -0.00417
Cu15 -0.00028 -0.00191 -0.00042
Cu16 -0.00142 0.00087 0.00326
Cu17 0.00043 0.00050 0.00057
Cu18 0.00114 -0.00279 0.00151
As1 -0.00037 -0.00105 0.00275
As2 0.00434 -0.00228 -0.00132
As3 -0.33254 -0.12371 0.02479
Ta1 0.00451 0.00537 -0.00066

O18 moved by -0.00500 0.01414 -0.00005; energy -161178.637815
O1 -0.00316 -0.00143 0.00069
O2 0.00027 0.00100 0.00009
O3 0.00074 -0.00106 -0.00127
O4 0.00007 0.00001 -0.00037
O5 0.00101 -0.00016 -0.00091
O6 -0.00330 0.00697 -0.00066
O7 -0.00036 -0.00023 -0.00044
O8 -0.00453 0.00993 0.00071
O9 0.01637 0.00906 -0.00243
O10 -0.00025 0.00064 -0.00009
O11 0.00009 -0.00006 0.00011
O12 -0.00050 -0.00013 -0.00089
O13 0.00263 -0.00250 0.00143
O14 0.00031 0.00005 -0.00010
O15 0.00008 -0.00023 0.00008
O16 0.00130 0.00048 0.00033
O17 -0.00208 0.01345 0.00238
O18 0.01439 -0.05778 0.02582
O19 0.00017 -0.00004 0.00022
O20 0.00043 -0.00013 -0.00093
O21 0.00011 -0.00085 -0.00180
O22 -0.01175 -0.00580 0.00797
O23 0.00152 -0.00262 -0.00632
O24 -0.00825 -0.00598 -0.00289
P1 0.00028 -0.00040 -0.00060
V1 0.00033 0.00254 0.00470
Cu1 -0.00128 -0.00075 -0.00175
Cu2 0.00053 0.00025 0.00003
Cu3 -0.01868 0.00741 -0.02625
Cu4 0.00045 -0.00185 0.00036
Cu5 0.00138 -0.00018 -0.00070
Cu6 -0.00124 -0.00080 0.00285
Cu7 0.00034 0.00014 0.00099
Cu8 0.00048 -0.00104 -0.00217
Cu9 -0.00165 -0.00018 0.00147
Cu10 -0.00043 0.00000 0.00002
Cu11 0.00077 0.00021 0.00254
Cu12 -0.00035 -0.00067 -0.00009
Cu13 -0.00010 -0.00001 0.00019
Cu14 -0.00232 -0.00232 0.00088
Cu15 0.00139 -0.00134 -0.00063
Cu16 -0.00007 0.00092 0.00186
Cu17 -0.00077 0.00118 -0.00043
Cu18 0.00004 -0.00097 0.00045
As1 -0.00006 -0.00089 0.00039
As2 0.00350 -0.00708 0.00085
As3 0.01235 0.04324 -0.00518
Ta1 -0.00016 -0.00004 -0.00049

O18 moved by 0.00500 -0.01414 0.00005; energy -161178.637826
O1 0.00290 0.00136 -0.00010
O2 -0.00034 -0.00031 0.00017
O3 -0.00045 0.00143 0.00020
O4 0.00001 0.00005 0.00006
O5 -0.00066 0.00029 0.00036
O6 0.00363 -0.00680 0.00046
O7 0.00010 0.00012 0.00049
O8 0.00471 -0.00973 -0.00103
O9 -0.01739 -0.00946 0.00188
O10 0.00041 -0.00086 0.00005
O11 -0.00019 -0.00005 0.00000
O12 0.00074 0.00019 0.00046
O13 -0.00249 0.00260 -0.00179
O14 0.00028 0.00004 0.00064
O15 0.00031 -0.00027 -0.00069
O16 -0.00126 -0.00053 -0.00032
O17 0.00217 -0.01291 -0.00200
O18 -0.01596 0.05580 -0.02526
O19 0.00025 -0.00028 -0.00054
O20 0.00051 0.00046 0.00001
O21 -0.00187 0.00091 0.00262
O22 0.01171 0.00554 -0.00774
O23 -0.00116 0.00170 0.00642
O24 0.00815 0.00574 0.00324
P1 -0.00129 0.00070 0.00208
V1 -0.00024 -0.00259 -0.00546
Cu1 0.00146 0.00060 0.00187
Cu2 -0.00059 -0.00047 -0.00028
Cu3 0.01871 -0.00710 0.02585
Cu4 -0.00073 0.00225 -0.00001
Cu5 -0.00159 -0.00001 0.00035
Cu6 0.00136 0.00071 -0.00258
Cu7 -0.00040 0.00010 -0.00067
Cu8 -0.00101 0.00115 0.00205
Cu9 0.00222 -0.00010 -0.00089
Cu10 0.00010 -0.00007 -0.00030
Cu11 -0.00062 -0.00029 -0.00194
Cu12 0.00079 0.00036 0.00009
Cu13 -0.00028 -0.00014 0.00001
Cu14 0.00165 0.00296 -0.00054
Cu15 -0.00120 0.00141 0.00052
Cu16 -0.00011 -0.00118 -0.00170
Cu17 0.00053 -0.00081 0.00018
Cu18 0.00001 0.00072 -0.00020
As1 0.00020 0.00058 0.00068
As2 -0.00378 0.00647 -0.00114
As3 -0.01003 -0.04132 0.00418
Ta1 0.00074 0.00098 0.00027

O18 moved by -0.00368 -0.00557 0.01343; energy -161178.636888
O1 -0.00218 -0.00014 -0.00261
O2 -0.00149 -0.00026 -0.00117
O3 -0.00168 -0.00449 0.00497
O4 -0.00022 0.00054 0.00064
O5 0.00195 -0.00038 -0.00083
O6 0.00252 -0.00513 -0.00167
O7 0.00020 0.00019 0.00133
O8 -0.00231 0.00559 -0.00234
O9 -0.00953 -0.00945 -0.00078
O10 -0.00025 -0.00050 -0.00094
O11 -0.00019 0.00114 0.00105
O12 0.00307 0.00061 0.00285
O13 0.00087 0.00093 -0.00664
O14 0.00085 -0.00053 -0.00078
O15 0.00113 0.00001 -0.00019
O16 -0.00181 -0.00074 -0.00025
O17 0.00150 -0.00632 -0.00371
O18 0.13361 0.08939 -0.13096
O19 0.00048 0.00005 -0.00015
O20 0.00173 0.00064 0.00043
O21 -0.00278 0.00119 0.00429
O22 -0.02219 -0.00267 0.00608
O23 0.00333 -0.01187 0.02688
O24 0.01344 0.00515 0.00055
P1 -0.00467 -0.00029 0.00125
V1 -0.00475 0.00352 -0.01268
Cu1 -0.00070 0.00066 0.00219
Cu2 -0.00169 -0.00033 0.00006
Cu3 0.03826 -0.00563 0.06979
Cu4 -0.00053 0.00149 -0.00216
Cu5 0.00335 -0.00030 -0.00205
Cu6 -0.00209 0.00130 -0.00002
Cu7 0.00002 -0.00017 -0.00044
Cu8 -0.00119 0.00183 0.00191
Cu9 0.00219 0.00062 0.00021
Cu10 0.00090 0.00037 -0.00075
Cu11 -0.00143 -0.00132 -0.00059
Cu12 0.00061 0.00008 -0.00058
Cu13 -0.00028 0.00012 -0.00006
Cu14 0.00073 0.00418 -0.00109
Cu15 -0.00017 -0.00148 0.00064
Cu16 0.00134 -0.00071 -0.00020
Cu17 -0.00022 0.00108 0.00085
Cu18 0.00014 0.00066 0.00000
As1 -0.00006 -0.00127 -0.00263
As2 0.00082 0.00296 0.00528
As3 -0.15302 -0.07274 0.04283
Ta1 0.00242 0.00240 0.00220

O18 moved by 0.00368 0.00557 -0.01343; energy -161178.636899
O1 0.00193 0.00005 0.00323
O2 0.00140 0.00094 0.00144
O3 0.00198 0.00490 -0.00608
O4 0.00031 -0.00048 -0.00095
O5 -0.00164 0.00054 0.00038
O6 -0.00226 0.00535 0.00138
O7 -0.00045 -0.00030 -0.00126
O8 0.00242 -0.00527 0.00215
O9 0.00873 0.00900 -0.00005
O10 0.00041 0.00028 0.00089
O11 0.00010 -0.00123 -0.00093
O12 -0.00282 -0.00054 -0.00325
O13 -0.00064 -0.00084 0.00624
O14 -0.00027 0.00062 0.00133
O15 -0.00074 -0.00049 -0.00041
O16 0.00189 0.00072 0.00025
O17 -0.00138 0.00650 0.00407
O18 -0.12995 -0.08829 0.13015
O19 -0.00005 -0.00037 -0.00018
O20 -0.00083 -0.00033 -0.00134
O21 0.00104 -0.00116 -0.00354
O22 0.02106 0.00267 -0.00546
O23 -0.00301 0.01131 -0.02754
O24 -0.01350 -0.00527 -0.00012
P1 0.00364 0.00056 0.00021
V1 0.00493 -0.00359 0.01207
Cu1 0.00086 -0.00077 -0.00202
Cu2 0.00165 0.00011 -0.00032
Cu3 -0.03557 0.00562 -0.06731
Cu4 0.00025 -0.00113 0.00250
Cu5 -0.00343 0.00016 0.00166
Cu6 0.00234 -0.00156 0.00003
Cu7 -0.00007 0.00042 0.00077
Cu8 0.00062 -0.00172 -0.00200
Cu9 -0.00163 -0.00088 0.00038
Cu10 -0.00124 -0.00042 0.00046
Cu11 0.00155 0.00119 0.00122
Cu12 -0.00017 -0.00041 0.00057
Cu13 -0.00011 -0.00026 0.00025
Cu14 -0.00134 -0.00359 0.00146
Cu15 0.00033 0.00152 -0.00072
Cu16 -0.00151 0.00044 0.00034
Cu17 0.00000 -0.00071 -0.00108
Cu18 -0.00009 -0.00090 0.00024
As1 0.00024 0.00098 0.00368
As2 -0.00101 -0.00361 -0.00557
As3 0.14790 0.07167 -0.04477
Ta1 -0.00185 -0.00147 -0.00242

O19 moved by 0.01500 -0.00002 0.00003; energy -161178.637554
O1 -0.00042 -0.00008 -0.00056
O2 -0.00012 0.00026 -0.00011
O3 0.00093 0.00066 -0.00056
O4 0.00054 0.00090 0.00005
O5 0.01415 0.00279 0.00184
O6 0.00023 -0.00032 -0.00071
O7 0.00739 -0.00104 -0.00059
O8 0.00031 0.00019 0.00013
O9 -0.00016 -0.00009 -0.00089
O10 -0.00094 -0.00034 -0.00079
O11 0.01057 -0.00091 0.00097
O12 0.01122 0.04170 -0.00425
O13 -0.00566 -0.02192 -0.01033
O14 -0.00430 0.00079 -0.00430
O15 -0.00283 -0.02874 0.01993
O16 -0.00076 0.00050 -0.00227
O17 0.00031 0.00071 0.00020
O18 0.00054 -0.00008 0.00035
O19 -0.09440 0.02075 0.02074
O20 0.00100 -0.00199 -0.00022
O21 -0.00102 0.00121 0.00089
O22 0.00019 -0.00025 0.00000
O23 0.00010 -0.00065 -0.00009
O24 -0.00402 0.00043 0.00039
P1 0.06736 0.00273 -0.00126
V1 0.00004 -0.00056 -0.00095
Cu1 -0.00251 0.00047 -0.00289
Cu2 -0.00004 0.00026 0.00086
Cu3 0.00187 0.00041 0.00200
Cu4 -0.00235 0.00083 -0.00078
Cu5 -0.00148 -0.00025 0.00038
Cu6 0.00105 -0.00027 -0.00007
Cu7 0.00013 0.00129 0.00027
Cu8 -0.00026 -0.00184 -0.00252
Cu9 0.00053 -0.00022 0.00046
Cu10 0.00009 -0.00290 0.00171
Cu11 -0.00032 -0.00107 0.00006
Cu12 -0.00009 0.00086 0.00265
Cu13 -0.00039 -0.00291 -0.00005
Cu14 -0.00033 0.00020 0.00029
Cu15 -0.00261 0.00011 0.00039
Cu16 0.01415 -0.01490 -0.02515
Cu17 -0.00058 -0.00087 0.00200
Cu18 -0.00108 0.00256 -0.00107
As1 -0.00725 0.00053 0.00104
As2 -0.00093 -0.00022 -0.00035
As3 -0.00098 -0.00005 -0.00072
Ta1 0.00314 0.00133 0.00390

O19 moved by -0.01500 0.00002 -0.00003; energy -161178.637550
O1 0.00012 0.00002 0.00114
O2 0.00002 0.00040 0.00039
O3 -0.00064 -0.00032 -0.00050
O4 -0.00044 -0.00081 -0.00038
O5 -0.01341 -0.00259 -0.00236
O6 0.00002 0.00056 0.00042
O7 -0.00773 0.00099 0.00075
O8 -0.00022 0.00016 -0.00030
O9 -0.00035 0.00019 0.00030
O10 0.00111 0.00015 0.00071
O11 -0.01079 0.00083 -0.00097
O12 -0.01115 -0.04240 0.00388
O13 0.00559 0.02188 0.00968
O14 0.00482 -0.00069 0.00479
O15 0.00302 0.02813 -0.02035
O16 0.00079 -0.00055 0.00230
O17 -0.00015 -0.00053 0.00018
O18 -0.00009 -0.00022 -0.00048
O19 0.09440 -0.02431 -0.02010
O20 -0.00010 0.00235 -0.00069
O21 -0.00074 -0.00113 -0.00010
O22 -0.00005 0.00003 0.00002
O23 0.00022 -0.00019 0.00018
O24 0.00409 -0.00053 0.00030
P1 -0.06839 0.00164 0.00227
V1 0.00008 0.00048 0.00025
Cu1 0.00267 -0.00059 0.00308
Cu2 -0.00003 -0.00049 -0.00115
Cu3 -0.00162 -0.00047 -0.00215
Cu4 0.00207 -0.00042 0.00109
Cu5 0.00129 0.00004 -0.00073
Cu6 -0.00096 0.00021 0.00040
Cu7 -0.00019 -0.00106 0.00007
Cu8 -0.00028 0.00195 0.00232
Cu9 0.00000 -0.00005 0.00016
Cu10 -0.00043 0.00284 -0.00201
Cu11 0.00046 0.00096 0.00062
Cu12 0.00053 -0.00114 -0.00270
Cu13 0.00026 0.00279 0.00006
Cu14 -0.00027 0.00021 0.00019
Cu15 0.00275 -0.00001 -0.00044
Cu16 -0.01377 0.01448 0.02491
Cu17 0.00037 0.00127 -0.00235
Cu18 0.00118 -0.00284 0.00133
As1 0.00739 -0.00092 0.00009
As2 0.00074 -0.00041 0.00000
As3 0.00030 0.00045 0.00003
Ta1 -0.00249 -0.00038 -0.00413

O19 moved by -0.00500 0.01414 -0.00005; energy -161178.634175
O1 -0.00061 -0.00156 0.00243
O2 -0.00018 0.00052 0.00059
O3 0.00023 0.00255 -0.00156
O4 0.00006 0.00275 -0.00044
O5 -0.00105 -0.00058 -0.00047
O6 0.00044 0.00206 0.00197
O7 -0.00759 0.00035 0.00151
O8 -0.00017 -0.00058 0.00013
O9 -0.00068 0.00173 0.00303
O10 0.00131 -0.00084 -0.00384
O11 -0.00782 0.00018 -0.00066
O12 0.01918 0.02208 -0.00485
O13 -0.01133 0.04968 0.02519
O14 0.00696 -0.00047 -0.00911
O15 -0.01225 0.04053 -0.04054
O16 -0.00030 0.00064 -0.00245
O17 0.00043 -0.00013 0.00088
O18 0.00062 0.00013 0.00028
O19 0.05311 -0.55126 -0.01401
O20 -0.00089 0.01125 -0.00162
O21 -0.00073 0.00183 0.00047
O22 0.00063 -0.00001 -0.00044
O23 0.00014 0.00273 -0.00141
O24 0.00262 -0.00510 -0.00030
P1 -0.02511 0.39900 -0.02337
V1 -0.00142 -0.00473 0.00031
Cu1 -0.00322 0.00144 -0.00280
Cu2 -0.00039 -0.00131 -0.00089
Cu3 -0.00314 0.00078 -0.00496
Cu4 0.00361 0.00127 0.00130
Cu5 0.00571 0.00040 -0.00245
Cu6 -0.00057 -0.00064 -0.00087
Cu7 0.00088 -0.00391 0.00027
Cu8 -0.00256 0.00535 0.00385
Cu9 0.00057 -0.00053 0.00027
Cu10 -0.00102 -0.00373 0.00193
Cu11 -0.00070 -0.00032 -0.00004
Cu12 -0.00083 0.00210 0.00245
Cu13 -0.00644 0.00131 0.00458
Cu14 -0.00044 0.00010 -0.00002
Cu15 0.00012 -0.00022 0.00135
Cu16 -0.01514 0.03607 0.05630
Cu17 0.00250 -0.00114 0.00519
Cu18 0.00272 -0.00619 0.00298
As1 0.00311 -0.00433 0.00131
As2 0.00059 -0.00100 -0.00199
As3 -0.00107 -0.00207 -0.00198
Ta1 0.00013 0.00377 0.00251

O19 moved by 0.00500 -0.01414 0.00005; energy -161178.633961
O1 0.00032 0.00155 -0.00191
O2 0.00009 0.00013 -0.00031
O3 0.00008 -0.00224 0.00051
O4 0.00003 -0.00271 0.00011
O5 0.00129 0.00066 -0.00015
O6 -0.00022 -0.00188 -0.00230
O7 0.00730 -0.00047 -0.00145
O8 0.00029 0.00093 -0.00029
O9 0.00018 -0.00162 -0.00364
O10 -0.00115 0.00066 0.00385
O11 0.00771 -0.00032 0.00069
O12 -0.01943 -0.02225 0.00454
O13 0.01195 -0.05179 -0.02705
O14 -0.00646 0.00046 0.00988
O15 0.01315 -0.04244 0.04137
O16 0.00035 -0.00071 0.00253
O17 -0.00025 0.00030 -0.00047
O18 -0.00017 -0.00043 -0.00041
O19 -0.05066 0.59847 0.00620
O20 0.00180 -0.01077 0.00074
O21 -0.00099 -0.00174 0.00028
O22 -0.00050 -0.00020 0.00046
O23 0.00019 -0.00358 0.00151
O24 -0.00261 0.00494 0.00111
P1 0.02235 -0.44427 0.02911
V1 0.00151 0.00466 -0.00104
Cu1 0.00343 -0.00157 0.00304
Cu2 0.00031 0.00111 0.00063
Cu3 0.00349 -0.00086 0.00493
Cu4 -0.00395 -0.00091 -0.00098
Cu5 -0.00606 -0.00062 0.00217
Cu6 0.00061 0.00058 0.00122
Cu7 -0.00094 0.00431 0.00007
Cu8 0.00207 -0.00533 -0.00418
Cu9 -0.00003 0.00028 0.00035
Cu10 0.00068 0.00369 -0.00223
Cu11 0.00085 0.00024 0.00071
Cu12 0.00129 -0.00241 -0.00251
Cu13 0.00610 -0.00131 -0.00438
Cu14 -0.00015 0.00031 0.00050
Cu15 0.00005 0.00030 -0.00146
Cu16 0.01446 -0.03492 -0.05332
Cu17 -0.00281 0.00164 -0.00556
Cu18 -0.00267 0.00605 -0.00280
As1 -0.00298 0.00405 -0.00018
As2 -0.00080 0.00041 0.00164
As3 0.00041 0.00248 0.00132
Ta1 0.00051 -0.00293 -0.00284

O19 moved by -0.00368 -0.00557 0.01343; energy -161178.636444
O1 0.00003 0.00200 0.00098
O2 0.00064 -0.00001 0.00144
O3 -0.00017 -0.00045 -0.00106
O4 -0.00004 -0.00176 -0.00141
O5 -0.00637 -0.00070 -0.00440
O6 0.00032 0.00022 0.00116
O7 -0.00521 0.00069 -0.00158
O8 0.00159 0.00015 0.00161
O9 -0.00068 0.00124 0.00200
O10 -0.00166 -0.00327 0.00711
O11 0.00526 -0.00030 -0.00219
O12 -0.01581 -0.03019 -0.00754
O13 -0.00278 0.02588 0.00058
O14 -0.01090 -0.00340 0.02654
O15 0.01929 -0.04717 0.01729
O16 0.00120 -0.00189 0.00375
O17 -0.00045 0.00062 0.00119
O18 0.00037 0.00023 -0.00002
O19 0.03352 0.21664 -0.17150
O20 0.00172 -0.00102 -0.00294
O21 -0.00026 -0.00265 -0.00135
O22 0.00006 0.00058 0.00044
O23 -0.00056 0.00010 -0.00076
O24 0.00133 0.00246 -0.00438
P1 -0.01479 -0.20149 0.07762
V1 -0.00021 0.00159 0.00269
Cu1 0.00333 -0.00105 0.00365
Cu2 -0.00028 -0.00011 -0.00101
Cu3 -0.00086 0.00095 0.00008
Cu4 -0.00307 -0.00055 0.00021
Cu5 0.00085 0.00026 -0.00010
Cu6 0.00068 0.00013 0.00105
Cu7 0.00012 -0.00103 0.00067
Cu8 0.00042 -0.00094 0.00126
Cu9 0.00008 0.00154 -0.00032
Cu10 0.00010 0.00313 -0.00125
Cu11 0.00035 0.00078 0.00019
Cu12 0.00000 -0.00235 -0.00173
Cu13 0.00317 0.00270 -0.00048
Cu14 0.00012 -0.00004 -0.00022
Cu15 0.00166 0.00001 -0.00278
Cu16 -0.01820 0.03514 0.07012
Cu17 0.00289 -0.00020 -0.00180
Cu18 -0.00250 0.00600 -0.00264
As1 0.00260 0.00221 0.00690
As2 -0.00101 0.00062 -0.00389
As3 0.00039 -0.00250 -0.00162
Ta1 0.00373 -0.00284 -0.01152

O19 moved by 0.00368 0.00557 -0.01343; energy -161178.636454
O1 -0.00033 -0.00211 -0.00038
O2 -0.00073 0.00068 -0.00116
O3 0.00046 0.00078 -0.00001
O4 0.00014 0.00182 0.00109
O5 0.00672 0.00081 0.00386
O6 -0.00007 0.00001 -0.00144
O7 0.00497 -0.00080 0.00164
O8 -0.00150 0.00021 -0.00178
O9 0.00018 -0.00113 -0.00259
O10 0.00185 0.00307 -0.00719
O11 -0.00538 0.00019 0.00228
O12 0.01570 0.02982 0.00667
O13 0.00288 -0.02572 -0.00094
O14 0.01173 0.00368 -0.02678
O15 -0.01800 0.04537 -0.01745
O16 -0.00119 0.00186 -0.00376
O17 0.00063 -0.00046 -0.00075
O18 0.00008 -0.00052 -0.00012
O19 -0.03392 -0.21163 0.17182
O20 -0.00082 0.00140 0.00203
O21 -0.00149 0.00276 0.00214
O22 0.00008 -0.00080 -0.00043
O23 0.00088 -0.00096 0.00086
O24 -0.00131 -0.00247 0.00502
P1 0.01446 0.19504 -0.07806
V1 0.00032 -0.00168 -0.00340
Cu1 -0.00316 0.00089 -0.00344
Cu2 0.00021 -0.00010 0.00075
Cu3 0.00109 -0.00101 -0.00026
Cu4 0.00276 0.00092 0.00012
Cu5 -0.00103 -0.00046 -0.00026
Cu6 -0.00058 -0.00018 -0.00069
Cu7 -0.00017 0.00127 -0.00033
Cu8 -0.00092 0.00103 -0.00140
Cu9 0.00047 -0.00183 0.00093
Cu10 -0.00044 -0.00321 0.00097
Cu11 -0.00022 -0.00090 0.00047
Cu12 0.00040 0.00202 0.00172
Cu13 -0.00327 -0.00279 0.00050
Cu14 -0.00071 0.00046 0.00070
Cu15 -0.00156 0.00009 0.00272
Cu16 0.01749 -0.03294 -0.06776
Cu17 -0.00343 0.00063 0.00125
Cu18 0.00257 -0.00618 0.00285
As1 -0.00251 -0.00252 -0.00582
As2 0.00082 -0.00122 0.00353
As3 -0.00106 0.00289 0.00094
Ta1 -0.00308 0.00387 0.01135

O20 moved by 0.01500 -0.00002 0.00003; energy -161178.635662
O1 -0.00008 -0.00006 -0.00024
O2 0.00158 0.00068 0.00263
O3 -0.00716 0.02767 -0.00432
O4 0.02090 0.00754 0.00034
O5 0.00299 0.00302 -0.00153
O6 -0.00601 0.00010 -0.00075
O7 0.00209 0.00283 -0.00061
O8 -0.00008 0.00064 -0.00123
O9 -0.00211 0.00168 -0.00407
O10 -0.00365 0.00201 0.00424
O11 0.00301 0.00192 0.00044
O12 0.00299 0.00095 0.00056
O13 0.00234 -0.00659 0.00259
O14 -0.00155 -0.00125 0.00025
O15 0.00356 -0.01087 0.00140
O16 0.00093 0.00062 0.00029
O17 0.00037 0.00041 0.00068
O18 -0.00120 -0.00069 0.00078
O19 0.00076 -0.00135 0.00091
O20 -0.35029 -0.07887 0.00007
O21 0.00146 -0.01039 -0.01891
O22 -0.00059 -0.00030 -0.00251
O23 0.01610 -0.00484 0.01450
O24 -0.00356 0.00444 -0.00859
P1 -0.00694 0.00077 -0.00161
V1 0.28649 0.07819 -0.03019
Cu1 -0.00106 -0.00084 0.00035
Cu2 -0.00058 0.00012 0.00024
Cu3 -0.00094 -0.00068 -0.00081
Cu4 0.00272 0.00088 0.00168
Cu5 0.00212 0.00046 -0.00001
Cu6 0.00090 -0.00018 0.00026
Cu7 0.02706 -0.00235 0.03270
Cu8 -0.00011 -0.00053 0.00189
Cu9 0.00136 0.00111 -0.00346
Cu10 -0.00111 0.00010 0.00118
Cu11 0.00030 0.00006 -0.00159
Cu12 0.00000 -0.00116 -0.00006
Cu13 0.00089 0.00148 -0.00015
Cu14 0.00126 0.00120 -0.00026
Cu15 -0.00072 0.00026 -0.00053
Cu16 0.00425 -0.00999 0.00613
Cu17 -0.00128 -0.00021 -0.00132
Cu18 0.00587 0.00176 0.00336
As1 -0.00602 -0.01040 -0.00012
As2 -0.00275 -0.00172 -0.00004
As3 0.00412 0.00175 0.00500
Ta1 0.00139 0.00059 0.00046

O20 moved by -0.01500 0.00002 -0.00003; energy -161178.635743
O1 -0.00021 -0.00002 0.00082
O2 -0.00162 0.00000 -0.00229
O3 0.00702 -0.02629 0.00318
O4 -0.02127 -0.00762 -0.00084
O5 -0.00262 -0.00292 0.00093
O6 0.00615 0.00014 0.00014
O7 -0.00233 -0.00301 0.00070
O8 0.00018 -0.00029 0.00101
O9 0.00152 -0.00155 0.00343
O10 0.00378 -0.00214 -0.00405
O11 -0.00305 -0.00204 -0.00038
O12 -0.00268 -0.00084 -0.00097
O13 -0.00229 0.00667 -0.00312
O14 0.00211 0.00131 0.00026
O15 -0.00312 0.01033 -0.00196
O16 -0.00090 -0.00064 -0.00021
O17 -0.00021 -0.00022 -0.00034
O18 0.00161 0.00038 -0.00087
O19 -0.00034 0.00114 -0.00118
O20 0.33219 0.07083 0.00538
O21 -0.00310 0.00994 0.01885
O22 0.00071 0.00006 0.00244
O23 -0.01504 0.00374 -0.01372
O24 0.00358 -0.00440 0.00873
P1 0.00579 -0.00056 0.00308
V1 -0.26546 -0.07054 0.02577
Cu1 0.00118 0.00068 -0.00012
Cu2 0.00047 -0.00033 -0.00053
Cu3 0.00118 0.00060 0.00066
Cu4 -0.00300 -0.00050 -0.00140
Cu5 -0.00232 -0.00067 -0.00026
Cu6 -0.00080 0.00018 0.00008
Cu7 -0.02832 0.00289 -0.03512
Cu8 -0.00038 0.00058 -0.00201
Cu9 -0.00075 -0.00143 0.00412
Cu10 0.00074 -0.00019 -0.00149
Cu11 -0.00015 -0.00016 0.00233
Cu12 0.00042 0.00084 0.00002
Cu13 -0.00123 -0.00158 0.00037
Cu14 -0.00184 -0.00082 0.00066
Cu15 0.00086 -0.00016 0.00044
Cu16 -0.00448 0.00937 -0.00583
Cu17 0.00101 0.00063 0.00111
Cu18 -0.00621 -0.00172 -0.00253
As1 0.00607 0.01017 0.00122
As2 0.00244 0.00108 -0.00028
As3 -0.00458 -0.00133 -0.00551
Ta1 -0.00072 0.00036 -0.00074

O20 moved by -0.00500 0.01414 -0.00005; energy -161178.637795
O1 -0.00001 0.00037 0.00010
O2 0.00014 0.00021 0.00008
O3 0.01233 -0.00645 -0.00241
O4 -0.00316 -0.00353 0.00062
O5 0.00021 -0.00028 -0.00034
O6 0.00192 -0.00271 0.00037
O7 0.00185 0.00050 0.00008
O8 -0.00003 0.00058 0.00040
O9 0.00033 -0.00065 -0.00264
O10 0.00245 -0.00264 -0.00413
O11 0.00006 -0.00042 -0.00029
O12 -0.00021 0.00077 -0.00020
O13 -0.00178 0.00565 -0.00062
O14 0.00050 -0.00064 0.00007
O15 -0.00517 0.01301 -0.00099
O16 0.00058 -0.00005 0.00039
O17 0.00002 -0.00004 0.00028
O18 -0.00017 -0.00057 -0.00031
O19 -0.00199 0.01044 0.00189
O20 0.04474 -0.04994 0.01088
O21 -0.00093 -0.00572 -0.00198
O22 -0.00019 -0.00017 -0.00095
O23 -0.00443 -0.00656 0.00073
O24 0.00070 -0.00114 -0.00543
P1 0.00382 -0.00620 0.00281
V1 -0.02408 0.03457 0.00051
Cu1 0.00012 -0.00014 0.00017
Cu2 -0.00065 0.00001 0.00015
Cu3 0.00037 -0.00011 0.00064
Cu4 0.00026 0.00089 0.00051
Cu5 -0.00039 0.00080 0.00025
Cu6 0.00020 -0.00008 0.00014
Cu7 -0.01672 0.00963 -0.02417
Cu8 0.00097 -0.00201 0.00024
Cu9 -0.00104 -0.00032 0.00052
Cu10 -0.00086 0.00027 0.00010
Cu11 0.00027 0.00007 0.00068
Cu12 -0.00050 -0.00089 -0.00008
Cu13 0.00027 -0.00007 -0.00014
Cu14 0.00051 0.00157 0.00158
Cu15 0.00053 -0.00008 0.00013
Cu16 -0.00031 -0.00245 0.00113
Cu17 -0.00073 0.00127 -0.00007
Cu18 -0.00808 0.01183 0.01950
As1 -0.00147 0.00220 -0.00049
As2 -0.00004 -0.00047 -0.00093
As3 0.00132 0.00016 0.00143
Ta1 -0.00152 -0.00049 -0.00022

O20 moved by 0.00500 -0.01414 0.00005; energy -161178.637793
O1 -0.00027 -0.00044 0.00047
O2 -0.00024 0.00046 0.00017
O3 -0.01177 0.00687 0.00134
O4 0.00325 0.00353 -0.00096
O5 0.00014 0.00040 -0.00023
O6 -0.00177 0.00291 -0.00082
O7 -0.00212 -0.00065 -0.00001
O8 0.00011 -0.00021 -0.00060
O9 -0.00084 0.00075 0.00202
O10 -0.00231 0.00244 0.00418
O11 -0.00016 0.00031 0.00038
O12 0.00045 -0.00071 -0.00021
O13 0.00180 -0.00553 -0.00001
O14 0.00012 0.00074 0.00045
O15 0.00548 -0.01325 0.00052
O16 -0.00055 0.00001 -0.00035
O17 0.00012 0.00022 0.00005
O18 0.00059 0.00026 0.00017
O19 0.00245 -0.01098 -0.00228
O20 -0.04164 0.05135 -0.01354
O21 -0.00073 0.00596 0.00279
O22 0.00032 -0.00006 0.00094
O23 0.00486 0.00574 -0.00060
O24 -0.00066 0.00102 0.00596
P1 -0.00481 0.00647 -0.00133
V1 0.02167 -0.03548 -0.00101
Cu1 0.00003 -0.00001 0.00004
Cu2 0.00056 -0.00022 -0.00042
Cu3 -0.00010 0.00004 -0.00076
Cu4 -0.00058 -0.00051 -0.00024
Cu5 0.00014 -0.00102 -0.00054
Cu6 -0.00008 0.00005 0.00022
Cu7 0.01703 -0.00978 0.02476
Cu8 -0.00149 0.00208 -0.00044
Cu9 0.00155 0.00001 0.00020
Cu10 0.00052 -0.00034 -0.00039
Cu11 -0.00013 -0.00017 -0.00001
Cu12 0.00094 0.00058 0.00005
Cu13 -0.00067 -0.00008 0.00035
Cu14 -0.00113 -0.00116 -0.00111
Cu15 -0.00037 0.00017 -0.00021
Cu16 0.00023 0.00181 -0.00082
Cu17 0.00051 -0.00087 -0.00011
Cu18 0.00789 -0.01178 -0.01831
As1 0.00161 -0.00249 0.00158
As2 -0.00018 -0.00015 0.00066
As3 -0.00192 0.00023 -0.00201
Ta1 0.00213 0.00144 0.00000

O20 moved by -0.00368 -0.00557 0.01343; energy -161178.636869
O1 -0.00032 0.00065 0.00134
O2 0.00108 0.00071 0.00169
O3 -0.00262 -0.01157 -0.00032
O4 -0.00199 -0.00074 -0.00463
O5 -0.00114 -0.00017 -0.00088
O6 -0.00077 0.00127 -0.00573
O7 -0.00299 -0.00186 -0.00064
O8 0.00069 -0.00002 -0.00004
O9 -0.00050 -0.00358 0.00623
O10 0.00280 -0.00202 -0.00734
O11 -0.00073 -0.00063 -0.00079
O12 -0.00160 -0.00092 -0.00153
O13 0.00177 -0.00372 -0.00276
O14 0.00118 0.00155 0.00047
O15 -0.00294 0.00705 -0.00452
O16 0.00067 -0.00044 0.00108
O17 0.00015 0.00070 0.00101
O18 0.00168 0.00005 0.00076
O19 0.00110 -0.00496 -0.00424
O20 0.10937 0.05774 -0.15236
O21 -0.01147 0.00448 0.00186
O22 0.00043 0.00014 0.00365
O23 0.00316 0.00641 -0.01412
O24 0.00414 -0.01266 0.02685
P1 0.00170 0.00377 0.00813
V1 -0.12995 -0.05099 0.04969
Cu1 0.00081 0.00022 0.00045
Cu2 0.00131 -0.00010 -0.00061
Cu3 0.00018 -0.00044 -0.00059
Cu4 -0.00118 0.00074 0.00042
Cu5 -0.00132 -0.00242 0.00079
Cu6 -0.00031 0.00063 0.00001
Cu7 0.04088 -0.00856 0.07881
Cu8 -0.00132 0.00247 -0.00253
Cu9 0.00216 -0.00271 0.00622
Cu10 -0.00088 0.00063 0.00039
Cu11 0.00090 -0.00012 0.00070
Cu12 0.00064 0.00073 -0.00029
Cu13 -0.00078 -0.00120 0.00095
Cu14 0.00063 0.00069 0.00136
Cu15 0.00113 -0.00021 -0.00015
Cu16 -0.00172 0.00731 -0.00307
Cu17 -0.00015 0.00110 0.00147
Cu18 -0.00706 0.00925 0.02148
As1 0.00430 0.00224 0.00346
As2 -0.00255 -0.00063 0.00067
As3 -0.00768 0.00070 -0.00984
Ta1 -0.00091 -0.00061 -0.00293

O20 moved by 0.00368 0.00557 -0.01343; energy -161178.636883
O1 0.00002 -0.00069 -0.00078
O2 -0.00117 -0.00005 -0.00141
O3 0.00311 0.01222 -0.00078
O4 0.00205 0.00077 0.00428
O5 0.00150 0.00027 0.00029
O6 0.00086 -0.00108 0.00538
O7 0.00270 0.00168 0.00069
O8 -0.00061 0.00038 -0.00014
O9 0.00003 0.00364 -0.00680
O10 -0.00268 0.00189 0.00731
O11 0.00067 0.00053 0.00086
O12 0.00190 0.00100 0.00111
O13 -0.00169 0.00378 0.00223
O14 -0.00059 -0.00146 0.00008
O15 0.00334 -0.00758 0.00392
O16 -0.00063 0.00039 -0.00101
O17 -0.00001 -0.00050 -0.00065
O18 -0.00123 -0.00034 -0.00086
O19 -0.00067 0.00465 0.00391
O20 -0.10937 -0.05919 0.15140
O21 0.01004 -0.00447 -0.00121
O22 -0.00029 -0.00035 -0.00359
O23 -0.00277 -0.00750 0.01452
O24 -0.00409 0.01217 -0.02562
P1 -0.00285 -0.00348 -0.00664
V1 0.13446 0.05198 -0.04950
Cu1 -0.00069 -0.00037 -0.00025
Cu2 -0.00137 -0.00011 0.00035
Cu3 0.00006 0.00038 0.00043
Cu4 0.00091 -0.00040 -0.00014
Cu5 0.00111 0.00227 -0.00114
Cu6 0.00040 -0.00064 0.00036
Cu7 -0.04392 0.00882 -0.08223
Cu8 0.00080 -0.00237 0.00237
Cu9 -0.00168 0.00245 -0.00576
Cu10 0.00052 -0.00070 -0.00068
Cu11 -0.00079 0.00002 -0.00002
Cu12 -0.00021 -0.00102 0.00027
Cu13 0.00041 0.00108 -0.00074
Cu14 -0.00127 -0.00031 -0.00092
Cu15 -0.00096 0.00029 0.00005
Cu16 0.00156 -0.00772 0.00341
Cu17 -0.00010 -0.00072 -0.00169
Cu18 0.00652 -0.00832 -0.01919
As1 -0.00419 -0.00253 -0.00233
As2 0.00235 -0.00001 -0.00100
As3 0.00699 -0.00034 0.00915
Ta1 0.00150 0.00155 0.00270

O21 moved by 0.01500 -0.00002 0.00003; energy -161178.636724
O1 0.00002 0.00009 0.00004
O2 -0.00639 0.00048 -0.00232
O3 -0.00371 -0.00987 0.00123
O4 0.01218 -0.00248 0.00861
O5 0.00427 -0.00327 0.00437
O6 -0.00741 0.00051 0.00132
O7 0.00083 -0.00202 0.00236
O8 -0.00047 -0.00004 0.00030
O9 -0.00311 0.00423 -0.01318
O10 -0.00119 -0.00010 -0.00039
O11 -0.00029 0.00172 0.00044
O12 0.00242 0.00077 0.00142
O13 0.00022 -0.00174 0.00038
O14 0.00064 0.00636 0.00221
O15 0.00203 -0.00170 0.00090
O16 -0.00232 0.00025 -0.00134
O17 0.00019 -0.00001 -0.00024
O18 0.00035 0.00093 -0.00169
O19 0.00008 -0.00008 0.00051
O20 0.00259 0.00085 -0.01140
O21 -0.20488 0.04623 0.07336
O22 -0.00055 0.00009 -0.00133
O23 -0.00689 0.00262 0.00320
O24 -0.00105 0.00279 -0.00229
P1 -0.00340 0.00043 -0.00058
V1 0.07769 -0.03903 -0.08872
Cu1 0.00029 -0.00017 -0.00079
Cu2 0.00011 -0.00040 -0.00011
Cu3 0.00001 0.00109 0.00032
Cu4 -0.00018 -0.00027 -0.00168
Cu5 0.00120 -0.00169 -0.00002
Cu6 -0.00018 0.00060 -0.00108
Cu7 0.00381 -0.00294 0.00429
Cu8 -0.00117 0.00119 0.00081
Cu9 0.05565 -0.01100 0.05455
Cu10 0.00012 -0.00110 -0.00233
Cu11 0.07753 0.00961 -0.02787
Cu12 0.00020 0.00050 -0.00029
Cu13 -0.00051 0.00310 -0.00162
Cu14 -0.00005 -0.00171 -0.00307
Cu15 0.00053 -0.00155 -0.00061
Cu16 -0.00007 -0.00107 0.00031
Cu17 0.00022 0.00022 0.00033
Cu18 0.00135 -0.00131 -0.00015
As1 -0.00169 0.00299 -0.00077
As2 0.00120 -0.00040 -0.00237
As3 -0.00162 -0.00416 0.00226
Ta1 0.00140 0.00040 0.00274

O21 moved by -0.01500 0.00002 -0.00003; energy -161178.636777
O1 -0.00032 -0.00013 0.00053
O2 0.00626 0.00018 0.00239
O3 0.00412 0.01047 -0.00236
O4 -0.01192 0.00251 -0.00885
O5 -0.00394 0.00333 -0.00496
O6 0.00778 -0.00027 -0.00178
O7 -0.00108 0.00190 -0.00232
O8 0.00056 0.00040 -0.00046
O9 0.00261 -0.00417 0.01268
O10 0.00135 -0.00012 0.00034
O11 0.00022 -0.00183 -0.00037
O12 -0.00213 -0.00068 -0.00182
O13 -0.00013 0.00178 -0.00093
O14 0.00000 -0.00629 -0.00162
O15 -0.00164 0.00122 -0.00154
O16 0.00238 -0.00030 0.00141
O17 -0.00005 0.00020 0.00059
O18 0.00008 -0.00124 0.00158
O19 0.00036 -0.00026 -0.00086
O20 -0.00197 -0.00047 0.01082
O21 0.19795 -0.04888 -0.06811
O22 0.00064 -0.00030 0.00133
O23 0.00736 -0.00365 -0.00300
O24 0.00112 -0.00298 0.00285
P1 0.00232 -0.00012 0.00213
V1 -0.07733 0.04022 0.09060
Cu1 -0.00019 -0.00006 0.00101
Cu2 -0.00019 0.00019 -0.00016
Cu3 0.00026 -0.00114 -0.00048
Cu4 -0.00008 0.00065 0.00198
Cu5 -0.00140 0.00151 -0.00033
Cu6 0.00030 -0.00062 0.00141
Cu7 -0.00398 0.00319 -0.00399
Cu8 0.00065 -0.00109 -0.00100
Cu9 -0.05771 0.01128 -0.05741
Cu10 -0.00047 0.00102 0.00202
Cu11 -0.07016 -0.00884 0.02497
Cu12 0.00024 -0.00080 0.00027
Cu13 0.00019 -0.00322 0.00183
Cu14 -0.00056 0.00212 0.00356
Cu15 -0.00038 0.00163 0.00052
Cu16 -0.00010 0.00083 -0.00018
Cu17 -0.00047 0.00013 -0.00054
Cu18 -0.00124 0.00104 0.00034
As1 0.00182 -0.00328 0.00192
As2 -0.00133 -0.00021 0.00202
As3 0.00098 0.00463 -0.00297
Ta1 -0.00076 0.00052 -0.00304

O21 moved by -0.00500 0.01414 -0.00005; energy -161178.637164
O1 0.00008 0.00142 0.00104
O2 0.00145 -0.00295 0.00098
O3 -0.00460 0.01660 0.00907
O4 -0.00660 -0.00001 -0.00402
O5 -0.00925 0.00657 -0.00874
O6 0.00323 -0.00192 0.00035
O7 -0.00134 0.00101 -0.00197
O8 0.00032 0.00023 -0.00052
O9 0.00144 -0.00313 0.00276
O10 -0.00094 -0.00112 0.00182
O11 -0.00140 0.00013 -0.00041
O12 0.00025 0.00016 -0.00131
O13 0.00199 0.00269 -0.00160
O14 0.00694 0.01342 0.01804
O15 -0.00146 0.00124 -0.00134
O16 0.00271 -0.00137 0.00302
O17 -0.00029 0.00024 0.00159
O18 0.00017 -0.00138 0.00135
O19 0.00136 0.00194 -0.00204
O20 -0.00996 -0.00930 0.00148
O21 0.11227 -0.11606 -0.10292
O22 0.00006 0.00137 0.00007
O23 0.00583 -0.00636 -0.00009
O24 0.00042 -0.00188 0.00178
P1 -0.00045 -0.00301 0.00348
V1 -0.06207 0.08058 0.10934
Cu1 0.00074 0.00222 0.00035
Cu2 0.00020 0.00013 -0.00037
Cu3 -0.00052 -0.00055 -0.00036
Cu4 0.00008 -0.00044 0.00153
Cu5 -0.00038 -0.00041 -0.00032
Cu6 -0.00006 -0.00030 0.00190
Cu7 -0.00241 0.00117 -0.00212
Cu8 0.00003 -0.00016 -0.00062
Cu9 -0.02968 0.01386 -0.03028
Cu10 -0.00032 0.00064 0.00128
Cu11 -0.01326 0.00218 0.00489
Cu12 0.00018 -0.00054 -0.00015
Cu13 0.00062 -0.00468 0.00145
Cu14 -0.00068 0.00179 0.00226
Cu15 0.00039 0.00129 0.00035
Cu16 -0.00029 0.00120 0.00037
Cu17 -0.00173 0.00009 -0.00022
Cu18 -0.00124 0.00109 0.00093
As1 0.00466 0.00055 0.00146
As2 0.00027 -0.00092 -0.00117
As3 -0.00006 0.00301 -0.00168
Ta1 0.00331 -0.00038 -0.01067

O21 moved by 0.00500 -0.01414 0.00005; energy -161178.637158
O1 -0.00038 -0.00148 -0.00047
O2 -0.00159 0.00358 -0.00087
O3 0.00467 -0.01561 -0.00966
O4 0.00670 0.00008 0.00368
O5 0.00973 -0.00662 0.00830
O6 -0.00285 0.00222 -0.00068
O7 0.00111 -0.00111 0.00201
O8 -0.00024 0.00012 0.00032
O9 -0.00194 0.00321 -0.00324
O10 0.00111 0.00091 -0.00185
O11 0.00131 -0.00025 0.00048
O12 0.00003 -0.00009 0.00091
O13 -0.00192 -0.00267 0.00104
O14 -0.00658 -0.01348 -0.01772
O15 0.00184 -0.00176 0.00071
O16 -0.00268 0.00132 -0.00299
O17 0.00042 -0.00006 -0.00123
O18 0.00029 0.00110 -0.00146
O19 -0.00095 -0.00233 0.00171
O20 0.01064 0.00956 -0.00248
O21 -0.11139 0.11640 0.09886
O22 0.00004 -0.00154 -0.00010
O23 -0.00529 0.00536 0.00017
O24 -0.00036 0.00172 -0.00127
P1 -0.00064 0.00336 -0.00191
V1 0.06021 -0.07967 -0.10482
Cu1 -0.00058 -0.00235 -0.00012
Cu2 -0.00027 -0.00035 0.00011
Cu3 0.00077 0.00048 0.00021
Cu4 -0.00035 0.00080 -0.00125
Cu5 0.00015 0.00028 0.00001
Cu6 0.00017 0.00026 -0.00156
Cu7 0.00234 -0.00098 0.00244
Cu8 -0.00055 0.00026 0.00044
Cu9 0.02992 -0.01461 0.03050
Cu10 -0.00003 -0.00073 -0.00157
Cu11 0.01319 -0.00230 -0.00421
Cu12 0.00025 0.00023 0.00014
Cu13 -0.00082 0.00371 -0.00129
Cu14 0.00008 -0.00138 -0.00179
Cu15 -0.00020 -0.00123 -0.00047
Cu16 0.00013 -0.00147 -0.00023
Cu17 0.00151 0.00030 0.00001
Cu18 0.00133 -0.00134 -0.00070
As1 -0.00458 -0.00087 -0.00031
As2 -0.00044 0.00031 0.00083
As3 -0.00059 -0.00261 0.00101
Ta1 -0.00272 0.00128 0.01040

O21 moved by -0.00368 -0.00557 0.01343; energy -161178.636549
O1 -0.00030 0.00086 0.00117
O2 0.00336 0.00236 -0.00578
O3 0.00480 0.01206 -0.01191
O4 -0.00343 0.00131 -0.00565
O5 0.00209 0.00022 -0.00196
O6 0.00532 0.00091 -0.00207
O7 -0.00016 0.00142 -0.00176
O8 -0.00099 0.00099 0.00032
O9 -0.00473 -0.00742 0.02668
O10 0.00025 -0.00025 0.00074
O11 0.00056 -0.00138 -0.00147
O12 -0.00180 -0.00090 -0.00202
O13 0.00004 0.00010 -0.00139
O14 0.00048 0.01098 0.00583
O15 -0.00179 0.00101 -0.00193
O16 0.00284 0.00017 0.00203
O17 -0.00008 -0.00019 0.00094
O18 -0.00138 -0.00272 0.00240
O19 0.00026 -0.00081 -0.00122
O20 -0.01352 -0.00468 -0.00356
O21 0.09609 -0.04909 -0.24963
O22 -0.00153 -0.00428 0.00324
O23 0.00130 0.00277 0.01754
O24 0.00134 -0.00318 0.00372
P1 0.00187 0.00058 0.00349
V1 -0.07102 0.05554 0.16372
Cu1 0.00068 0.00085 0.00080
Cu2 -0.00041 -0.00024 -0.00040
Cu3 -0.00004 -0.00074 -0.00035
Cu4 -0.00013 0.00181 0.00288
Cu5 -0.00085 -0.00012 0.00097
Cu6 0.00038 -0.00036 -0.00002
Cu7 -0.00104 0.00025 0.00052
Cu8 0.00085 -0.00240 -0.00277
Cu9 0.02315 -0.01319 0.03865
Cu10 -0.00143 0.00005 0.00118
Cu11 -0.04253 -0.00750 0.02216
Cu12 -0.00022 -0.00049 0.00018
Cu13 -0.00010 -0.00507 0.00184
Cu14 -0.00076 0.00116 0.00172
Cu15 -0.00022 0.00123 0.00009
Cu16 0.00004 0.00100 0.00023
Cu17 -0.00040 0.00061 -0.00005
Cu18 -0.00139 0.00079 0.00155
As1 -0.00183 -0.00243 0.00378
As2 0.00123 -0.00006 -0.00184
As3 0.00301 0.00960 -0.00634
Ta1 0.00216 -0.00115 -0.00628

O21 moved by 0.00368 0.00557 -0.01343; energy -161178.636540
O1 0.00000 -0.00090 -0.00060
O2 -0.00369 -0.00173 0.00590
O3 -0.00425 -0.01135 0.01040
O4 0.00344 -0.00116 0.00514
O5 -0.00175 -0.00008 0.00134
O6 -0.00481 -0.00068 0.00181
O7 -0.00010 -0.00150 0.00177
O8 0.00106 -0.00061 -0.00050
O9 0.00442 0.00761 -0.02784
O10 -0.00009 0.00002 -0.00076
O11 -0.00063 0.00128 0.00155
O12 0.00208 0.00097 0.00161
O13 0.00003 -0.00005 0.00084
O14 0.00011 -0.01077 -0.00512
O15 0.00217 -0.00150 0.00128
O16 -0.00275 -0.00023 -0.00195
O17 0.00021 0.00036 -0.00060
O18 0.00184 0.00243 -0.00248
O19 0.00017 0.00046 0.00086
O20 0.01388 0.00491 0.00267
O21 -0.09511 0.04345 0.24706
O22 0.00165 0.00421 -0.00333
O23 -0.00083 -0.00359 -0.01669
O24 -0.00130 0.00304 -0.00321
P1 -0.00292 -0.00024 -0.00192
V1 0.06704 -0.05052 -0.15758
Cu1 -0.00059 -0.00107 -0.00058
Cu2 0.00035 0.00002 0.00014
Cu3 0.00028 0.00068 0.00018
Cu4 -0.00014 -0.00141 -0.00254
Cu5 0.00071 -0.00016 -0.00130
Cu6 -0.00027 0.00034 0.00040
Cu7 0.00107 -0.00005 -0.00013
Cu8 -0.00138 0.00253 0.00262
Cu9 -0.02466 0.01312 -0.03981
Cu10 0.00105 -0.00010 -0.00143
Cu11 0.04594 0.00756 -0.02280
Cu12 0.00066 0.00018 -0.00020
Cu13 -0.00019 0.00470 -0.00168
Cu14 0.00013 -0.00074 -0.00122
Cu15 0.00037 -0.00113 -0.00017
Cu16 -0.00020 -0.00124 -0.00008
Cu17 0.00016 -0.00024 -0.00017
Cu18 0.00147 -0.00106 -0.00130
As1 0.00195 0.00197 -0.00265
As2 -0.00140 -0.00056 0.00146
As3 -0.00365 -0.00929 0.00569
Ta1 -0.00152 0.00210 0.00594

O22 moved by 0.01500 -0.00002 0.00003; energy -161178.636724
O1 0.01078 -0.00352 0.00811
O2 0.00299 0.00141 0.00154
O3 -0.00206 0.00444 -0.01118
O4 0.00002 0.00042 0.00004
O5 -0.00093 -0.00015 -0.00075
O6 0.00054 -0.00115 0.00003
O7 -0.00015 -0.00002 0.00010
O8 0.00150 -0.00130 0.00035
O9 -0.00227 -0.00206 -0.00256
O10 0.00237 -0.00197 0.00223
O11 -0.00141 0.00374 0.00180
O12 -0.00594 0.00004 -0.00021
O13 -0.00706 0.00049 0.00313
O14 0.00082 0.00221 0.00046
O15 -0.00024 -0.00020 0.00088
O16 0.00077 -0.00065 0.00068
O17 -0.00021 0.00097 0.00060
O18 0.01535 -0.00753 -0.02400
O19 0.00034 0.00049 0.00012
O20 -0.00018 -0.00034 -0.00045
O21 -0.00147 -0.00020 -0.00159
O22 -0.20466 0.05244 0.09753
O23 -0.00122 0.00198 -0.00342
O24 -0.00559 0.00388 0.01322
P1 -0.00034 -0.00135 -0.00398
V1 0.00002 -0.00286 0.00301
Cu1 0.05051 -0.00504 0.04311
Cu2 -0.00065 -0.00058 -0.00130
Cu3 0.00092 0.00063 0.00032
Cu4 -0.00070 0.00069 0.00075
Cu5 0.05612 0.00479 -0.01839
Cu6 -0.00119 0.00116 0.00385
Cu7 -0.00049 0.00096 0.00004
Cu8 -0.00070 0.00049 -0.00001
Cu9 0.00110 0.00017 -0.00058
Cu10 -0.00031 0.00007 -0.00009
Cu11 0.00101 -0.00133 0.00000
Cu12 0.00003 -0.00014 -0.00026
Cu13 0.00059 -0.00146 -0.00032
Cu14 -0.00025 -0.00238 0.00196
Cu15 0.00037 0.00035 -0.00097
Cu16 0.00040 -0.00129 -0.00105
Cu17 -0.00007 -0.00017 -0.00026
Cu18 -0.00006 0.00083 -0.00094
As1 0.00077 0.00019 -0.00032
As2 -0.00354 -0.00033 -0.00047
As3 0.09560 -0.04948 -0.11030
Ta1 -0.00123 0.00262 -0.00044

O22 moved by -0.01500 0.00002 -0.00003; energy -161178.636712
O1 -0.01121 0.00352 -0.00762
O2 -0.00313 -0.00077 -0.00131
O3 0.00241 -0.00395 0.01000
O4 0.00007 -0.00037 -0.00037
O5 0.00126 0.00027 0.00018
O6 -0.00031 0.00137 -0.00031
O7 -0.00010 -0.00009 -0.00007
O8 -0.00141 0.00164 -0.00054
O9 0.00172 0.00169 0.00181
O10 -0.00219 0.00180 -0.00228
O11 0.00130 -0.00388 -0.00175
O12 0.00630 0.00007 0.00003
O13 0.00703 -0.00044 -0.00351
O14 -0.00023 -0.00211 0.00011
O15 0.00065 -0.00030 -0.00151
O16 -0.00072 0.00058 -0.00064
O17 0.00033 -0.00077 -0.00025
O18 -0.01346 0.00727 0.02250
O19 0.00010 -0.00080 -0.00046
O20 0.00114 0.00067 -0.00048
O21 -0.00028 0.00023 0.00244
O22 0.20688 -0.04985 -0.09824
O23 0.00152 -0.00282 0.00342
O24 0.00553 -0.00393 -0.01293
P1 -0.00083 0.00159 0.00550
V1 0.00010 0.00267 -0.00366
Cu1 -0.04854 0.00457 -0.04039
Cu2 0.00061 0.00039 0.00107
Cu3 -0.00071 -0.00067 -0.00056
Cu4 0.00041 -0.00030 -0.00040
Cu5 -0.06127 -0.00536 0.02057
Cu6 0.00126 -0.00112 -0.00333
Cu7 0.00043 -0.00073 0.00030
Cu8 0.00015 -0.00038 -0.00009
Cu9 -0.00051 -0.00034 0.00115
Cu10 -0.00002 -0.00013 -0.00019
Cu11 -0.00090 0.00125 0.00063
Cu12 0.00041 -0.00017 0.00024
Cu13 -0.00098 0.00133 0.00054
Cu14 -0.00034 0.00271 -0.00141
Cu15 -0.00019 -0.00041 0.00089
Cu16 -0.00057 0.00102 0.00121
Cu17 -0.00015 0.00056 0.00003
Cu18 0.00014 -0.00110 0.00120
As1 -0.00064 -0.00050 0.00144
As2 0.00337 -0.00029 0.00013
As3 -0.09622 0.04808 0.10674
Ta1 0.00183 -0.00172 0.00017

O22 moved by -0.00500 0.01414 -0.00005; energy -161178.637123
O1 -0.00454 0.00075 -0.00302
O2 0.00094 0.00055 0.00011
O3 0.00126 -0.00354 0.00272
O4 -0.00028 0.00129 0.00068
O5 0.00050 0.00026 0.00116
O6 0.00143 0.00188 -0.00052
O7 0.00005 -0.00009 0.00182
O8 -0.00104 0.00094 -0.00016
O9 -0.00750 0.01165 0.01680
O10 -0.00689 0.00502 -0.00664
O11 0.00389 0.00947 0.01141
O12 0.00272 -0.00286 0.00052
O13 0.00268 -0.00141 -0.00154
O14 -0.00165 0.00137 0.00043
O15 0.00063 -0.00053 -0.00136
O16 -0.00066 0.00098 -0.00095
O17 0.00156 0.00183 -0.00155
O18 -0.00170 -0.00230 0.00356
O19 0.00005 -0.00033 0.00044
O20 0.00052 0.00022 -0.00031
O21 -0.00049 0.00158 -0.00267
O22 0.11493 -0.12006 -0.13054
O23 0.00019 -0.00129 0.00089
O24 0.00246 -0.00409 -0.00714
P1 -0.00045 0.00000 0.00198
V1 -0.00015 0.00336 0.00048
Cu1 -0.02205 0.01070 -0.02027
Cu2 -0.00006 0.00034 0.00021
Cu3 -0.00110 -0.00089 -0.00075
Cu4 -0.00017 0.00001 -0.00022
Cu5 -0.01251 0.00032 0.00497
Cu6 0.00053 -0.00005 -0.00097
Cu7 -0.00058 -0.00026 0.00039
Cu8 0.00060 -0.00132 -0.00227
Cu9 -0.00051 0.00075 0.00131
Cu10 0.00004 -0.00007 -0.00040
Cu11 0.00074 -0.00025 0.00184
Cu12 0.00020 -0.00026 -0.00026
Cu13 -0.00037 0.00081 0.00047
Cu14 -0.00036 0.00114 0.00031
Cu15 0.00029 -0.00214 0.00031
Cu16 -0.00074 0.00013 0.00068
Cu17 -0.00155 0.00024 0.00000
Cu18 0.00008 -0.00075 0.00141
As1 0.00277 -0.00210 -0.00471
As2 -0.00073 -0.00330 0.00118
As3 -0.07681 0.09210 0.13033
Ta1 0.00387 0.00016 -0.00014

O22 moved by 0.00500 -0.01414 0.00005; energy -161178.637116
O1 0.00422 -0.00083 0.00363
O2 -0.00105 0.00011 0.00016
O3 -0.00094 0.00388 -0.00389
O4 0.00036 -0.00121 -0.00101
O5 -0.00015 -0.00013 -0.00174
O6 -0.00118 -0.00163 0.00024
O7 -0.00029 -0.00003 -0.00176
O8 0.00114 -0.00057 -0.00003
O9 0.00740 -0.01286 -0.01844
O10 0.00696 -0.00513 0.00645
O11 -0.00380 -0.00937 -0.01114
O12 -0.00234 0.00297 -0.00080
O13 -0.00269 0.00141 0.00101
O14 0.00224 -0.00128 0.00011
O15 -0.00021 0.00004 0.00071
O16 0.00069 -0.00106 0.00101
O17 -0.00141 -0.00159 0.00187
O18 0.00244 0.00224 -0.00386
O19 0.00039 0.00000 -0.00080
O20 0.00041 0.00011 -0.00061
O21 -0.00129 -0.00159 0.00358
O22 -0.11839 0.12084 0.13816
O23 0.00014 0.00041 -0.00080
O24 -0.00252 0.00407 0.00749
P1 -0.00067 0.00030 -0.00041
V1 0.00029 -0.00346 -0.00122
Cu1 0.02211 -0.01048 0.02047
Cu2 0.00000 -0.00055 -0.00047
Cu3 0.00135 0.00085 0.00055
Cu4 -0.00012 0.00038 0.00055
Cu5 0.01258 -0.00043 -0.00529
Cu6 -0.00043 0.00001 0.00137
Cu7 0.00054 0.00050 -0.00006
Cu8 -0.00118 0.00143 0.00229
Cu9 0.00112 -0.00094 -0.00075
Cu10 -0.00037 0.00001 0.00011
Cu11 -0.00063 0.00012 -0.00127
Cu12 0.00024 -0.00004 0.00024
Cu13 -0.00005 -0.00093 -0.00022
Cu14 -0.00024 -0.00075 0.00020
Cu15 -0.00017 0.00261 -0.00037
Cu16 0.00057 -0.00040 -0.00051
Cu17 0.00131 0.00014 -0.00021
Cu18 0.00000 0.00048 -0.00114
As1 -0.00262 0.00178 0.00580
As2 0.00054 0.00265 -0.00152
As3 0.07894 -0.09294 -0.13752
Ta1 -0.00324 0.00086 -0.00016

O22 moved by -0.00368 -0.00557 0.01343; energy -161178.636312
O1 -0.00287 0.00029 -0.00445
O2 -0.00191 -0.00020 -0.00154
O3 -0.00398 -0.01133 0.02613
O4 -0.00025 0.00072 0.00116
O5 0.00098 0.00020 0.00084
O6 -0.00067 -0.00008 -0.00122
O7 0.00137 0.00034 0.00169
O8 -0.00142 0.00194 -0.00082
O9 0.00167 -0.00032 -0.00445
O10 0.00436 -0.00111 0.00032
O11 0.00061 0.00546 0.00205
O12 -0.00020 0.00134 -0.00593
O13 0.00619 0.00056 -0.00174
O14 0.00125 -0.00197 -0.00100
O15 -0.00097 0.00049 -0.00005
O16 0.00008 0.00037 0.00005
O17 -0.00016 -0.00134 -0.00035
O18 -0.01835 0.00571 0.00961
O19 0.00024 -0.00079 -0.00028
O20 -0.00152 -0.00134 0.00175
O21 -0.00200 -0.00089 0.00525
O22 0.11646 -0.06528 -0.28373
O23 0.00176 -0.00305 0.00395
O24 -0.00634 0.01008 0.01906
P1 0.00069 0.00076 0.00011
V1 0.00162 0.00658 -0.00491
Cu1 0.02711 -0.00841 0.03839
Cu2 -0.00228 -0.00045 -0.00049
Cu3 0.00210 0.00009 0.00342
Cu4 0.00066 -0.00139 -0.00147
Cu5 -0.03611 -0.00169 0.01548
Cu6 0.00138 -0.00113 -0.00267
Cu7 -0.00016 -0.00061 0.00010
Cu8 -0.00032 0.00034 -0.00010
Cu9 -0.00041 0.00058 0.00083
Cu10 0.00001 -0.00034 -0.00062
Cu11 -0.00008 0.00024 0.00141
Cu12 -0.00004 -0.00032 -0.00001
Cu13 -0.00094 0.00105 -0.00001
Cu14 -0.00030 0.00272 -0.00121
Cu15 -0.00039 -0.00162 0.00187
Cu16 0.00088 -0.00158 -0.00275
Cu17 -0.00025 0.00063 -0.00001
Cu18 -0.00058 0.00160 -0.00220
As1 -0.00007 -0.00031 -0.00351
As2 0.00221 0.00037 0.00157
As3 -0.08646 0.06388 0.18795
Ta1 -0.00257 -0.00084 0.00256

O22 moved by 0.00368 0.00557 -0.01343; energy -161178.636272
O1 0.00264 -0.00041 0.00517
O2 0.00182 0.00086 0.00182
O3 0.00411 0.01154 -0.02654
O4 0.00034 -0.00066 -0.00149
O5 -0.00064 -0.00008 -0.00140
O6 0.00093 0.00029 0.00094
O7 -0.00165 -0.00047 -0.00169
O8 0.00151 -0.00158 0.00062
O9 -0.00216 0.00006 0.00400
O10 -0.00426 0.00096 -0.00033
O11 -0.00069 -0.00559 -0.00206
O12 0.00067 -0.00123 0.00557
O13 -0.00628 -0.00050 0.00118
O14 -0.00067 0.00207 0.00154
O15 0.00139 -0.00102 -0.00059
O16 -0.00003 -0.00043 -0.00001
O17 0.00031 0.00158 0.00069
O18 0.02025 -0.00620 -0.01034
O19 0.00021 0.00044 -0.00007
O20 0.00247 0.00169 -0.00274
O21 0.00025 0.00086 -0.00437
O22 -0.12305 0.07328 0.29403
O23 -0.00146 0.00221 -0.00389
O24 0.00624 -0.01062 -0.02033
P1 -0.00180 -0.00044 0.00147
V1 -0.00153 -0.00666 0.00427
Cu1 -0.02560 0.00829 -0.03669
Cu2 0.00233 0.00024 0.00024
Cu3 -0.00196 -0.00016 -0.00375
Cu4 -0.00094 0.00177 0.00178
Cu5 0.03419 0.00165 -0.01510
Cu6 -0.00131 0.00115 0.00317
Cu7 0.00010 0.00084 0.00025
Cu8 -0.00022 -0.00022 -0.00003
Cu9 0.00098 -0.00078 -0.00027
Cu10 -0.00035 0.00028 0.00033
Cu11 0.00018 -0.00027 -0.00079
Cu12 0.00048 0.00003 0.00000
Cu13 0.00057 -0.00119 0.00021
Cu14 -0.00031 -0.00239 0.00175
Cu15 0.00054 0.00178 -0.00198
Cu16 -0.00117 0.00144 0.00304
Cu17 0.00001 -0.00025 -0.00021
Cu18 0.00069 -0.00199 0.00251
As1 0.00019 -0.00003 0.00465
As2 -0.00241 -0.00103 -0.00191
As3 0.09184 -0.07101 -0.19977
Ta1 0.00325 0.00186 -0.00281

O23 moved by 0.01500 -0.00002 0.00003; energy -161178.637159
O1 -0.00059 -0.00063 0.00232
O2 0.00022 0.00007 0.00150
O3 -0.00687 -0.01536 0.00032
O4 0.00971 -0.00635 -0.00866
O5 0.00249 -0.00508 -0.00437
O6 0.00018 0.00049 -0.00063
O7 0.00051 -0.00155 -0.00036
O8 -0.00293 0.00212 0.00022
O9 -0.00146 -0.00025 0.00105
O10 0.00165 0.00091 0.00140
O11 0.00131 -0.00092 -0.00178
O12 0.00102 0.00135 -0.00163
O13 0.00147 -0.00098 -0.00074
O14 -0.00182 0.00213 0.00343
O15 0.00178 0.00126 -0.00107
O16 0.01029 0.01060 0.01576
O17 -0.00360 0.00074 0.00086
O18 -0.00311 0.00009 0.00268
O19 0.00016 -0.00023 -0.00102
O20 0.01571 0.00084 0.00713
O21 -0.00791 0.00333 0.00108
O22 -0.00132 -0.00057 0.00125
O23 -0.14655 0.07824 -0.09911
O24 0.00090 0.00001 0.00043
P1 -0.00304 -0.00053 0.00273
V1 0.10104 -0.03621 0.10777
Cu1 0.00138 0.00040 0.00004
Cu2 0.00133 0.00027 0.00050
Cu3 -0.00014 0.00013 -0.00074
Cu4 0.00128 -0.00192 -0.00143
Cu5 0.00035 -0.00026 -0.00055
Cu6 0.00698 -0.01310 0.00564
Cu7 -0.00094 -0.00024 0.00150
Cu8 -0.00048 -0.00065 -0.00030
Cu9 0.00201 -0.00009 0.00211
Cu10 -0.00524 -0.00087 0.00183
Cu11 0.00000 -0.00041 0.00203
Cu12 0.00060 -0.00155 0.00010
Cu13 0.00060 -0.00029 0.00156
Cu14 0.02220 -0.02338 -0.02929
Cu15 0.00022 0.00030 -0.00028
Cu16 0.00174 0.00125 0.00030
Cu17 -0.00047 0.00007 -0.00032
Cu18 0.00070 -0.00194 -0.00143
As1 -0.00123 0.00420 0.00122
As2 -0.00087 -0.00009 -0.00094
As3 0.00212 0.00207 -0.00185
Ta1 -0.00135 0.00255 -0.01020

O23 moved by -0.01500 0.00002 -0.00003; energy -161178.637148
O1 0.00030 0.00057 -0.00175
O2 -0.00031 0.00061 -0.00124
O3 0.00718 0.01599 -0.00127
O4 -0.00942 0.00634 0.00819
O5 -0.00215 0.00518 0.00379
O6 0.00007 -0.00024 0.00035
O7 -0.00074 0.00146 0.00042
O8 0.00300 -0.00191 -0.00036
O9 0.00094 0.00034 -0.00164
O10 -0.00148 -0.00112 -0.00144
O11 -0.00139 0.00080 0.00186
O12 -0.00072 -0.00126 0.00122
O13 -0.00139 0.00103 0.00021
O14 0.00240 -0.00203 -0.00289
O15 -0.00139 -0.00173 0.00046
O16 -0.01018 -0.01040 -0.01551
O17 0.00376 -0.00047 -0.00035
O18 0.00359 -0.00038 -0.00292
O19 0.00027 -0.00012 0.00068
O20 -0.01546 -0.00040 -0.00847
O21 0.00633 -0.00345 -0.00027
O22 0.00145 0.00035 -0.00124
O23 0.14791 -0.08194 0.10445
O24 -0.00088 -0.00018 0.00013
P1 0.00197 0.00085 -0.00123
V1 -0.10278 0.03811 -0.11403
Cu1 -0.00120 -0.00054 0.00017
Cu2 -0.00136 -0.00051 -0.00073
Cu3 0.00039 -0.00019 0.00060
Cu4 -0.00153 0.00234 0.00177
Cu5 -0.00056 0.00007 0.00022
Cu6 -0.00694 0.01313 -0.00524
Cu7 0.00092 0.00049 -0.00113
Cu8 -0.00003 0.00074 0.00013
Cu9 -0.00147 -0.00019 -0.00146
Cu10 0.00554 0.00091 -0.00212
Cu11 0.00014 0.00030 -0.00134
Cu12 -0.00017 0.00123 -0.00012
Cu13 -0.00096 0.00016 -0.00134
Cu14 -0.02240 0.02411 0.03004
Cu15 -0.00006 -0.00020 0.00019
Cu16 -0.00191 -0.00151 -0.00019
Cu17 0.00024 0.00031 0.00010
Cu18 -0.00071 0.00166 0.00166
As1 0.00133 -0.00449 -0.00016
As2 0.00065 -0.00060 0.00061
As3 -0.00280 -0.00171 0.00121
Ta1 0.00201 -0.00155 0.01001

O23 moved by -0.00500 0.01414 -0.00005; energy -161178.636599
O1 -0.00036 -0.00188 -0.00099
O2 -0.00007 0.00052 -0.00027
O3 -0.00059 0.00645 -0.01161
O4 -0.00464 0.00198 0.00438
O5 -0.00596 0.00933 0.00900
O6 0.00009 -0.00046 0.00033
O7 0.00182 0.00040 0.00075
O8 0.00326 -0.00661 0.00173
O9 0.00076 0.00061 -0.00213
O10 0.00003 -0.00026 -0.00072
O11 -0.00217 0.00012 0.00234
O12 0.00032 0.00011 0.00031
O13 -0.00153 0.00154 0.00066
O14 0.00130 -0.00210 -0.00124
O15 -0.00153 0.00036 0.00006
O16 0.00508 0.00287 0.00168
O17 0.00206 -0.00610 -0.00098
O18 0.00503 -0.00109 -0.01267
O19 0.00001 0.00293 0.00189
O20 -0.00896 -0.00774 0.00005
O21 0.00453 -0.00598 0.00222
O22 0.00282 -0.00001 -0.00261
O23 0.12538 -0.18911 0.07733
O24 0.00071 -0.00041 -0.00194
P1 0.00107 -0.00325 -0.00031
V1 -0.07276 0.06952 -0.09952
Cu1 -0.00103 -0.00068 0.00074
Cu2 -0.00220 0.00001 -0.00081
Cu3 0.00154 -0.00039 0.00082
Cu4 -0.00371 0.00346 0.00319
Cu5 -0.00088 0.00023 0.00049
Cu6 -0.01735 0.06808 -0.02553
Cu7 -0.00040 -0.00001 -0.00164
Cu8 0.00094 0.00013 0.00013
Cu9 -0.00176 -0.00049 -0.00272
Cu10 0.00381 0.00063 -0.00197
Cu11 0.00069 0.00009 -0.00101
Cu12 -0.00025 -0.00046 0.00031
Cu13 -0.00124 0.00017 -0.00252
Cu14 -0.03000 0.05610 0.06080
Cu15 -0.00027 0.00016 0.00008
Cu16 -0.00068 0.00018 -0.00098
Cu17 0.00046 0.00043 -0.00051
Cu18 -0.00288 0.00227 0.00127
As1 0.00405 -0.00025 -0.00101
As2 -0.00063 0.00018 -0.00237
As3 -0.00373 -0.00348 0.00320
Ta1 -0.00017 0.00189 0.00232

O23 moved by 0.00500 -0.01414 0.00005; energy -161178.636590
O1 0.00007 0.00183 0.00158
O2 -0.00003 0.00015 0.00054
O3 0.00071 -0.00581 0.01019
O4 0.00477 -0.00188 -0.00469
O5 0.00638 -0.00935 -0.00968
O6 0.00015 0.00070 -0.00065
O7 -0.00205 -0.00051 -0.00070
O8 -0.00312 0.00683 -0.00176
O9 -0.00126 -0.00049 0.00152
O10 0.00013 0.00005 0.00068
O11 0.00209 -0.00021 -0.00225
O12 -0.00005 -0.00005 -0.00071
O13 0.00160 -0.00150 -0.00118
O14 -0.00071 0.00218 0.00174
O15 0.00190 -0.00084 -0.00067
O16 -0.00503 -0.00296 -0.00170
O17 -0.00192 0.00635 0.00153
O18 -0.00454 0.00083 0.01245
O19 0.00040 -0.00329 -0.00225
O20 0.00962 0.00786 -0.00093
O21 -0.00609 0.00591 -0.00154
O22 -0.00265 -0.00021 0.00257
O23 -0.12369 0.19345 -0.08083
O24 -0.00066 0.00025 0.00249
P1 -0.00212 0.00358 0.00182
V1 0.07112 -0.06971 0.09523
Cu1 0.00117 0.00054 -0.00052
Cu2 0.00214 -0.00022 0.00055
Cu3 -0.00128 0.00034 -0.00095
Cu4 0.00337 -0.00295 -0.00285
Cu5 0.00068 -0.00043 -0.00078
Cu6 0.01924 -0.07528 0.02952
Cu7 0.00036 0.00024 0.00200
Cu8 -0.00147 -0.00005 -0.00030
Cu9 0.00230 0.00021 0.00334
Cu10 -0.00412 -0.00076 0.00167
Cu11 -0.00057 -0.00021 0.00170
Cu12 0.00070 0.00018 -0.00034
Cu13 0.00087 -0.00030 0.00275
Cu14 0.02807 -0.05335 -0.05666
Cu15 0.00042 -0.00007 -0.00016
Cu16 0.00058 -0.00036 0.00110
Cu17 -0.00070 -0.00005 0.00029
Cu18 0.00294 -0.00251 -0.00100
As1 -0.00396 -0.00009 0.00207
As2 0.00043 -0.00090 0.00207
As3 0.00299 0.00380 -0.00380
Ta1 0.00082 -0.00095 -0.00247

O23 moved by -0.00368 -0.00557 0.01343; energy -161178.636508
O1 0.00021 0.00086 0.00121
O2 -0.00041 0.00010 0.00076
O3 0.00029 -0.01580 -0.00245
O4 -0.00054 0.00250 -0.00128
O5 0.00227 -0.00227 -0.00565
O6 0.00122 -0.00058 0.00014
O7 -0.00164 -0.00005 -0.00146
O8 -0.00079 0.00433 -0.00254
O9 -0.00219 -0.00200 0.00202
O10 -0.00002 0.00018 0.00143
O11 0.00124 0.00048 -0.00144
O12 -0.00022 0.00000 -0.00088
O13 0.00115 -0.00157 -0.00134
O14 -0.00059 0.00260 0.00229
O15 0.00110 -0.00151 -0.00077
O16 0.00802 0.00295 0.00316
O17 0.00061 0.00386 -0.00583
O18 -0.00553 -0.00774 0.02669
O19 0.00019 -0.00280 -0.00210
O20 0.01074 0.00793 -0.01210
O21 0.00245 0.00192 0.01725
O22 -0.00357 -0.00024 0.00352
O23 -0.08077 0.08640 -0.24701
O24 -0.00307 -0.00086 0.00295
P1 -0.00155 0.00299 0.00237
V1 0.07485 -0.05597 0.15759
Cu1 0.00127 0.00053 0.00008
Cu2 0.00125 -0.00020 0.00011
Cu3 -0.00266 0.00022 -0.00263
Cu4 -0.00026 -0.00008 0.00051
Cu5 0.00044 -0.00022 -0.00053
Cu6 0.01034 -0.04680 0.02456
Cu7 0.00128 0.00074 0.00269
Cu8 -0.00099 -0.00019 -0.00011
Cu9 0.00131 -0.00037 0.00154
Cu10 -0.00415 -0.00167 0.00151
Cu11 -0.00045 0.00009 0.00022
Cu12 0.00085 -0.00003 0.00012
Cu13 0.00029 -0.00137 0.00126
Cu14 -0.01913 0.01988 0.04074
Cu15 0.00000 -0.00045 -0.00026
Cu16 0.00110 0.00007 0.00063
Cu17 -0.00016 -0.00029 0.00015
Cu18 0.00076 -0.00178 0.00119
As1 -0.00148 -0.00314 0.00341
As2 -0.00009 0.00101 -0.00148
As3 0.00801 0.00698 -0.00559
Ta1 -0.00099 0.00130 -0.00465

O23 moved by 0.00368 0.00557 -0.01343; energy -161178.636492
O1 -0.00048 -0.00090 -0.00066
O2 0.00033 0.00058 -0.00049
O3 -0.00011 0.01675 0.00129
O4 0.00062 -0.00243 0.00099
O5 -0.00201 0.00246 0.00525
O6 -0.00101 0.00083 -0.00044
O7 0.00140 -0.00006 0.00152
O8 0.00097 -0.00421 0.00234
O9 0.00168 0.00209 -0.00265
O10 0.00017 -0.00040 -0.00148
O11 -0.00136 -0.00057 0.00157
O12 0.00051 0.00007 0.00048
O13 -0.00108 0.00161 0.00083
O14 0.00120 -0.00256 -0.00180
O15 -0.00073 0.00103 0.00015
O16 -0.00809 -0.00307 -0.00329
O17 -0.00050 -0.00342 0.00632
O18 0.00595 0.00725 -0.02624
O19 0.00023 0.00248 0.00176
O20 -0.01015 -0.00792 0.01164
O21 -0.00421 -0.00202 -0.01723
O22 0.00368 0.00004 -0.00352
O23 0.08753 -0.08840 0.25077
O24 0.00301 0.00064 -0.00234
P1 0.00048 -0.00270 -0.00088
V1 -0.08126 0.05874 -0.16529
Cu1 -0.00113 -0.00068 0.00011
Cu2 -0.00134 -0.00001 -0.00038
Cu3 0.00287 -0.00028 0.00246
Cu4 0.00006 0.00037 -0.00023
Cu5 -0.00062 0.00002 0.00022
Cu6 -0.00918 0.04345 -0.02284
Cu7 -0.00133 -0.00051 -0.00237
Cu8 0.00047 0.00030 -0.00004
Cu9 -0.00078 0.00011 -0.00093
Cu10 0.00406 0.00162 -0.00177
Cu11 0.00057 -0.00020 0.00042
Cu12 -0.00042 -0.00026 -0.00015
Cu13 -0.00070 0.00126 -0.00109
Cu14 0.01776 -0.01774 -0.03862
Cu15 0.00018 0.00053 0.00016
Cu16 -0.00121 -0.00026 -0.00051
Cu17 -0.00008 0.00066 -0.00037
Cu18 -0.00053 0.00148 -0.00096
As1 0.00173 0.00284 -0.00236
As2 -0.00012 -0.00170 0.00119
As3 -0.00861 -0.00660 0.00494
Ta1 0.00161 -0.00036 0.00454

O24 moved by 0.01500 -0.00002 0.00003; energy -161178.636917
O1 0.00849 -0.00544 -0.00678
O2 0.00240 0.00298 -0.00185
O3 0.00023 -0.00002 -0.00050
O4 0.00004 -0.00023 0.00088
O5 0.00139 0.00018 0.00065
O6 0.00130 -0.00059 -0.00026
O7 0.00715 0.00605 0.01179
O8 0.00144 0.00224 -0.00068
O9 -0.00212 -0.00283 0.00327
O10 0.00246 -0.00558 -0.00380
O11 -0.00022 0.00000 0.00176
O12 0.00035 -0.00004 0.00055
O13 -0.00041 0.00025 -0.00177
O14 0.00137 -0.00039 -0.00065
O15 -0.00042 0.00126 -0.00210
O16 0.00128 -0.00113 0.00068
O17 0.00005 0.00127 0.00015
O18 0.01837 -0.00254 0.01926
O19 -0.00384 0.00112 0.00067
O20 -0.00313 -0.00040 0.00304
O21 -0.00197 0.00006 0.00160
O22 -0.00555 0.00058 -0.00812
O23 0.00108 0.00061 -0.00271
O24 -0.17905 0.06654 -0.14636
P1 -0.00047 -0.00008 0.00257
V1 0.00356 0.00020 0.00030
Cu1 0.00073 -0.00051 0.00079
Cu2 0.00105 0.00009 -0.00039
Cu3 -0.00258 0.00032 -0.00233
Cu4 -0.00045 -0.00037 0.00032
Cu5 -0.00060 -0.00020 0.00103
Cu6 -0.00090 0.00050 0.00179
Cu7 -0.00022 -0.00002 -0.00008
Cu8 -0.00068 -0.00175 -0.00083
Cu9 0.00125 -0.00017 0.00055
Cu10 0.00067 0.00023 0.00009
Cu11 -0.00018 0.00043 -0.00083
Cu12 0.00079 -0.00144 -0.00008
Cu13 -0.00038 0.00013 -0.00013
Cu14 0.00010 -0.00118 0.00146
Cu15 0.00067 0.00020 0.00038
Cu16 0.01932 -0.01918 -0.02707
Cu17 -0.00019 0.00016 -0.00032
Cu18 -0.00143 0.00107 0.00136
As1 -0.00250 0.00213 -0.00473
As2 -0.00299 -0.00162 0.00123
As3 0.13490 -0.04698 0.15731
Ta1 -0.00017 0.00404 -0.00110

O24 moved by -0.01500 0.00002 -0.00003; energy -161178.636927
O1 -0.00896 0.00543 0.00752
O2 -0.00256 -0.00237 0.00216
O3 0.00006 0.00035 -0.00056
O4 0.00004 0.00029 -0.00119
O5 -0.00106 -0.00005 -0.00123
O6 -0.00108 0.00081 -0.00003
O7 -0.00753 -0.00636 -0.01194
O8 -0.00136 -0.00187 0.00048
O9 0.00152 0.00259 -0.00367
O10 -0.00227 0.00543 0.00374
O11 0.00015 -0.00010 -0.00169
O12 -0.00008 0.00009 -0.00095
O13 0.00050 -0.00023 0.00126
O14 -0.00076 0.00048 0.00115
O15 0.00080 -0.00173 0.00150
O16 -0.00123 0.00106 -0.00065
O17 0.00008 -0.00106 0.00019
O18 -0.01641 0.00242 -0.01827
O19 0.00427 -0.00158 -0.00114
O20 0.00407 0.00070 -0.00388
O21 0.00023 -0.00001 -0.00080
O22 0.00549 -0.00072 0.00835
O23 -0.00071 -0.00145 0.00271
O24 0.17697 -0.06340 0.13792
P1 -0.00061 0.00046 -0.00110
V1 -0.00339 -0.00023 -0.00098
Cu1 -0.00056 0.00039 -0.00063
Cu2 -0.00200 -0.00047 0.00001
Cu3 0.00279 -0.00031 0.00197
Cu4 0.00016 0.00076 0.00000
Cu5 0.00041 0.00002 -0.00139
Cu6 0.00100 -0.00051 -0.00134
Cu7 0.00017 0.00026 0.00040
Cu8 0.00014 0.00183 0.00071
Cu9 -0.00069 -0.00011 0.00004
Cu10 -0.00105 -0.00027 -0.00042
Cu11 0.00031 -0.00053 0.00146
Cu12 -0.00036 0.00114 0.00005
Cu13 0.00000 -0.00029 0.00034
Cu14 -0.00074 0.00151 -0.00092
Cu15 -0.00051 -0.00011 -0.00046
Cu16 -0.01996 0.01889 0.02714
Cu17 -0.00004 0.00020 0.00010
Cu18 0.00145 -0.00158 -0.00106
As1 0.00262 -0.00248 0.00581
As2 0.00280 0.00095 -0.00154
As3 -0.13286 0.04482 -0.15013
Ta1 0.00075 -0.00310 0.00095

O24 moved by -0.00500 0.01414 -0.00005; energy -161178.637003
O1 -0.00328 0.00146 0.00301
O2 0.00089 0.00080 0.00003
O3 -0.00022 0.00030 -0.00018
O4 0.00025 -0.00035 0.00002
O5 0.00044 -0.00002 0.00000
O6 -0.00145 0.00061 0.00002
O7 0.00290 -0.00073 0.00127
O8 -0.00139 -0.00055 -0.00007
O9 -0.01071 0.00741 -0.01952
O10 -0.00967 0.01383 0.01105
O11 0.00019 0.00006 0.00024
O12 0.00088 0.00030 0.00028
O13 0.00031 -0.00024 0.00130
O14 -0.00102 0.00069 0.00105
O15 0.00272 -0.00440 0.00510
O16 0.00131 0.00141 -0.00096
O17 0.00018 0.00163 0.00039
O18 0.00004 -0.00312 -0.00091
O19 0.00202 -0.00554 0.00015
O20 0.00583 0.00071 -0.01344
O21 0.00220 -0.00082 -0.00282
O22 0.00547 -0.00303 0.01359
O23 -0.00005 -0.00107 0.00003
O24 0.11922 -0.13512 0.08064
P1 -0.00284 -0.00007 -0.00487
V1 -0.00394 -0.00072 0.00113
Cu1 -0.00137 -0.00009 -0.00110
Cu2 0.00038 -0.00002 -0.00087
Cu3 0.00088 -0.00007 -0.00049
Cu4 0.00080 0.00014 0.00007
Cu5 0.00107 0.00005 -0.00143
Cu6 -0.00092 0.00050 0.00019
Cu7 0.00090 -0.00017 0.00064
Cu8 0.00003 0.00103 0.00056
Cu9 -0.00195 -0.00053 0.00205
Cu10 -0.00167 0.00029 -0.00068
Cu11 0.00129 -0.00078 0.00344
Cu12 0.00019 0.00027 -0.00025
Cu13 0.00026 -0.00006 -0.00006
Cu14 0.00012 0.00083 0.00007
Cu15 -0.00092 -0.00061 -0.00102
Cu16 -0.02273 0.04225 0.04726
Cu17 0.00001 0.00006 -0.00033
Cu18 -0.00229 0.01384 -0.00743
As1 0.00008 -0.00009 -0.00016
As2 0.00049 -0.00236 -0.00046
As3 -0.08821 0.07262 -0.11763
Ta1 0.00329 -0.00056 0.00110

O24 moved by 0.00500 -0.01414 0.00005; energy -161178.637003
O1 0.00293 -0.00154 -0.00239
O2 -0.00101 -0.00012 0.00023
O3 0.00051 0.00001 -0.00086
O4 -0.00017 0.00043 -0.00036
O5 -0.00009 0.00015 -0.00058
O6 0.00171 -0.00038 -0.00031
O7 -0.00312 0.00063 -0.00120
O8 0.00148 0.00091 -0.00015
O9 0.01078 -0.00862 0.02023
O10 0.00966 -0.01372 -0.01091
O11 -0.00027 -0.00016 -0.00014
O12 -0.00060 -0.00024 -0.00067
O13 -0.00022 0.00026 -0.00179
O14 0.00161 -0.00061 -0.00052
O15 -0.00223 0.00372 -0.00566
O16 -0.00127 -0.00147 0.00097
O17 -0.00004 -0.00141 -0.00004
O18 0.00074 0.00304 0.00090
O19 -0.00157 0.00508 -0.00068
O20 -0.00499 -0.00043 0.01250
O21 -0.00400 0.00090 0.00374
O22 -0.00546 0.00290 -0.01329
O23 0.00036 0.00021 0.00001
O24 -0.12220 0.13448 -0.08160
P1 0.00173 0.00049 0.00629
V1 0.00421 0.00068 -0.00196
Cu1 0.00152 -0.00003 0.00126
Cu2 -0.00029 -0.00016 0.00059
Cu3 -0.00064 0.00004 0.00028
Cu4 -0.00106 0.00029 0.00026
Cu5 -0.00127 -0.00024 0.00106
Cu6 0.00101 -0.00053 0.00020
Cu7 -0.00094 0.00041 -0.00034
Cu8 -0.00059 -0.00089 -0.00061
Cu9 0.00258 0.00027 -0.00150
Cu10 0.00129 -0.00035 0.00038
Cu11 -0.00123 0.00068 -0.00295
Cu12 0.00023 -0.00059 0.00024
Cu13 -0.00064 -0.00009 0.00027
Cu14 -0.00076 -0.00047 0.00046
Cu15 0.00107 0.00067 0.00090
Cu16 0.02336 -0.04353 -0.04955
Cu17 -0.00024 0.00031 0.00011
Cu18 0.00201 -0.01253 0.00687
As1 0.00004 -0.00024 0.00124
As2 -0.00069 0.00170 0.00014
As3 0.08939 -0.07149 0.12022
Ta1 -0.00262 0.00155 -0.00129

O24 moved by -0.00368 -0.00557 0.01343; energy -161178.636279
O1 -0.00261 0.00391 0.00033
O2 -0.00253 -0.00131 -0.00008
O3 -0.00041 -0.00259 0.00199
O4 -0.00015 0.00009 0.00034
O5 0.00131 0.00017 0.00118
O6 0.00185 -0.00040 -0.00064
O7 0.00618 0.00278 0.00407
O8 0.00015 -0.00021 -0.00109
O9 0.01190 -0.01415 0.00699
O10 0.00277 -0.00289 -0.00766
O11 -0.00017 0.00146 0.00183
O12 -0.00058 -0.00001 -0.00048
O13 0.00114 -0.00064 -0.00009
O14 0.00107 0.00000 0.00010
O15 -0.00204 0.00551 -0.00119
O16 -0.00163 0.00020 -0.00057
O17 0.00006 -0.00082 -0.00053
O18 0.00038 0.00144 -0.00502
O19 0.00110 0.00064 -0.00565
O20 -0.00810 -0.00784 0.02376
O21 -0.00401 0.00100 0.00437
O22 0.01179 -0.00177 0.02048
O23 0.00006 -0.00260 0.00285
O24 -0.11302 0.06240 -0.30194
P1 -0.00023 0.00111 0.00059
V1 0.00641 0.00324 -0.00439
Cu1 -0.00220 0.00013 -0.00275
Cu2 -0.00322 -0.00136 0.00159
Cu3 0.00021 -0.00005 -0.00008
Cu4 -0.00071 -0.00032 0.00011
Cu5 0.00219 -0.00037 -0.00251
Cu6 -0.00010 0.00021 0.00129
Cu7 -0.00165 0.00019 -0.00147
Cu8 -0.00041 0.00127 0.00311
Cu9 0.00260 0.00077 -0.00128
Cu10 0.00124 -0.00053 0.00009
Cu11 -0.00140 0.00074 -0.00240
Cu12 0.00036 -0.00028 0.00026
Cu13 -0.00062 -0.00009 -0.00041
Cu14 -0.00040 -0.00032 0.00092
Cu15 0.00072 -0.00245 -0.00015
Cu16 -0.02120 0.02792 0.04933
Cu17 -0.00023 -0.00003 -0.00020
Cu18 0.00332 -0.00832 0.00318
As1 -0.00028 0.00059 -0.00382
As2 0.00073 0.00126 0.00178
As3 0.11084 -0.06445 0.21213
Ta1 -0.00049 -0.00328 0.00175

O24 moved by 0.00368 0.00557 -0.01343; energy -161178.636313
O1 0.00227 -0.00394 0.00020
O2 0.00236 0.00194 0.00036
O3 0.00070 0.00287 -0.00297
O4 0.00022 -0.00001 -0.00068
O5 -0.00098 -0.00005 -0.00177
O6 -0.00161 0.00064 0.00036
O7 -0.00644 -0.00292 -0.00396
O8 -0.00004 0.00056 0.00088
O9 -0.01169 0.01304 -0.00698
O10 -0.00251 0.00264 0.00748
O11 0.00009 -0.00151 -0.00170
O12 0.00089 0.00007 0.00009
O13 -0.00103 0.00067 -0.00042
O14 -0.00047 0.00008 0.00044
O15 0.00245 -0.00605 0.00066
O16 0.00168 -0.00027 0.00062
O17 0.00007 0.00101 0.00087
O18 0.00041 -0.00158 0.00477
O19 -0.00064 -0.00120 0.00528
O20 0.00907 0.00840 -0.02530
O21 0.00221 -0.00094 -0.00351
O22 -0.01138 0.00188 -0.01862
O23 0.00032 0.00178 -0.00285
O24 0.10115 -0.05738 0.29197
P1 -0.00089 -0.00078 0.00080
V1 -0.00623 -0.00325 0.00362
Cu1 0.00219 -0.00021 0.00280
Cu2 0.00312 0.00117 -0.00187
Cu3 0.00002 0.00000 -0.00011
Cu4 0.00045 0.00073 0.00021
Cu5 -0.00223 0.00018 0.00209
Cu6 0.00013 -0.00025 -0.00088
Cu7 0.00162 0.00005 0.00181
Cu8 -0.00014 -0.00106 -0.00310
Cu9 -0.00199 -0.00100 0.00183
Cu10 -0.00160 0.00045 -0.00038
Cu11 0.00148 -0.00084 0.00293
Cu12 0.00007 -0.00002 -0.00027
Cu13 0.00024 -0.00006 0.00062
Cu14 -0.00024 0.00069 -0.00038
Cu15 -0.00053 0.00243 0.00006
Cu16 0.02174 -0.02993 -0.05137
Cu17 -0.00001 0.00040 -0.00003
Cu18 -0.00345 0.00855 -0.00324
As1 0.00041 -0.00093 0.00489
As2 -0.00089 -0.00190 -0.00210
As3 -0.10140 0.06161 -0.20116
Ta1 0.00104 0.00418 -0.00194

P1 moved by 0.01500 -0.00002 0.00003; energy -161178.632055
O1 0.00020 -0.00036 0.00514
O2 0.00009 0.00043 0.00075
O3 -0.00654 -0.00031 0.00031
O4 0.00014 -0.00458 -0.00133
O5 -0.00401 -0.00246 0.00057
O6 0.00113 0.00296 0.00138
O7 -0.00254 0.00367 0.00128
O8 -0.00287 -0.00047 -0.00222
O9 -0.00107 -0.00103 0.00041
O10 0.00289 0.00283 -0.00688
O11 -0.00216 0.00337 -0.00230
O12 0.37351 0.12907 -0.02670
O13 0.14405 -0.05628 -0.11155
O14 -0.00112 0.00005 0.00283
O15 0.17892 -0.05717 0.15982
O16 0.00147 -0.00301 0.01084
O17 -0.00077 0.00056 -0.00051
O18 -0.00277 -0.00038 -0.00565
O19 0.06797 -0.00404 0.00203
O20 -0.00588 0.00252 0.00131
O21 -0.00376 -0.00087 0.00193
O22 0.00025 0.00012 0.00146
O23 -0.00234 0.00038 -0.00144
O24 0.00009 -0.00248 -0.00035
P1 -0.82067 -0.01086 -0.02905
V1 0.01015 -0.00035 -0.00066
Cu1 0.03365 0.00114 0.02372
Cu2 -0.00017 0.00053 -0.00273
Cu3 -0.01399 -0.00030 -0.00587
Cu4 0.01594 0.00036 0.00542
Cu5 0.01244 -0.00290 -0.01086
Cu6 0.00016 0.00165 0.00134
Cu7 -0.00110 -0.01021 -0.00095
Cu8 -0.00310 0.00958 0.01761
Cu9 0.00039 -0.00019 0.00041
Cu10 -0.00038 0.02009 -0.01302
Cu11 0.00050 0.00216 0.00305
Cu12 0.01319 -0.00981 -0.02498
Cu13 0.00164 0.00716 -0.00246
Cu14 0.00082 -0.00020 0.00032
Cu15 0.00203 0.00049 0.00136
Cu16 -0.00074 -0.00242 -0.00164
Cu17 -0.00152 -0.00277 0.00282
Cu18 0.00544 -0.01436 0.00888
As1 0.01132 -0.00082 0.00060
As2 0.00256 -0.00105 0.00076
As3 0.00292 0.00226 0.00201
Ta1 -0.00636 -0.00176 -0.00717

P1 moved by -0.01500 0.00002 -0.00003; energy -161178.631882
O1 -0.00051 0.00027 -0.00455
O2 -0.00016 0.00023 -0.00053
O3 0.00682 0.00079 -0.00143
O4 -0.00005 0.00462 0.00101
O5 0.00435 0.00257 -0.00112
O6 -0.00088 -0.00279 -0.00175
O7 0.00227 -0.00382 -0.00120
O8 0.00299 0.00082 0.00200
O9 0.00053 0.00120 -0.00092
O10 -0.00274 -0.00307 0.00696
O11 0.00204 -0.00351 0.00238
O12 -0.41480 -0.14879 0.03042
O13 -0.14385 0.05333 0.10554
O14 0.00174 0.00007 -0.00239
O15 -0.17461 0.05287 -0.14875
O16 -0.00148 0.00298 -0.01084
O17 0.00092 -0.00040 0.00084
O18 0.00314 0.00009 0.00543
O19 -0.06776 -0.00032 -0.00185
O20 0.00686 -0.00216 -0.00224
O21 0.00198 0.00093 -0.00112
O22 -0.00021 -0.00030 -0.00161
O23 0.00265 -0.00123 0.00152
O24 -0.00006 0.00234 0.00088
P1 0.85752 0.04214 0.01964
V1 -0.01002 0.00011 -0.00001
Cu1 -0.03366 -0.00147 -0.02367
Cu2 0.00009 -0.00073 0.00247
Cu3 0.01436 0.00024 0.00601
Cu4 -0.01609 0.00005 -0.00500
Cu5 -0.01266 0.00270 0.01037
Cu6 -0.00008 -0.00170 -0.00097
Cu7 0.00101 0.01056 0.00129
Cu8 0.00258 -0.00957 -0.01788
Cu9 0.00015 -0.00010 0.00021
Cu10 0.00006 -0.02017 0.01272
Cu11 -0.00035 -0.00221 -0.00236
Cu12 -0.01276 0.00958 0.02515
Cu13 -0.00211 -0.00736 0.00271
Cu14 -0.00143 0.00060 0.00019
Cu15 -0.00188 -0.00040 -0.00146
Cu16 0.00068 0.00192 0.00165
Cu17 0.00138 0.00302 -0.00290
Cu18 -0.00543 0.01420 -0.00864
As1 -0.01121 0.00059 0.00048
As2 -0.00280 0.00041 -0.00102
As3 -0.00354 -0.00191 -0.00266
Ta1 0.00702 0.00275 0.00700

P1 moved by -0.00500 0.01414 -0.00005; energy -161178.631927
O1 0.00092 0.00331 -0.00686
O2 0.00059 -0.00029 -0.00069
O3 0.00291 -0.00478 0.00117
O4 -0.00058 -0.00373 0.00062
O5 -0.00325 -0.00028 -0.00077
O6 0.00021 -0.00291 -0.00214
O7 0.00416 -0.00040 -0.00235
O8 0.00239 0.00171 0.00180
O9 0.00021 -0.00168 -0.00512
O10 -0.00011 0.00013 0.00393
O11 0.00407 -0.00051 0.00138
O12 -0.00188 0.07341 -0.00311
O13 -0.09880 0.12707 0.13022
O14 -0.00430 0.00035 0.01052
O15 -0.10895 0.11399 -0.11410
O16 0.00083 -0.00221 0.00295
O17 0.00011 0.00003 0.00061
O18 -0.00049 -0.00121 0.00037
O19 -0.02026 0.44606 -0.03730
O20 0.00314 -0.00675 0.00041
O21 0.00033 -0.00276 -0.00090
O22 -0.00138 -0.00081 -0.00052
O23 0.00033 -0.00433 0.00183
O24 -0.00030 0.00041 0.00133
P1 0.24708 -0.81633 0.02111
V1 -0.00379 0.01034 -0.00072
Cu1 -0.00071 -0.00114 0.00009
Cu2 -0.00041 0.00164 0.00138
Cu3 0.01091 0.00097 0.01596
Cu4 -0.01024 -0.00321 -0.00220
Cu5 -0.01567 0.00212 0.00812
Cu6 0.00202 0.00098 0.00284
Cu7 -0.00403 0.01540 0.00371
Cu8 0.00471 -0.01137 -0.00905
Cu9 -0.00061 0.00107 0.00038
Cu10 0.00470 0.00452 -0.00253
Cu11 0.00163 0.00062 0.00114
Cu12 -0.00145 -0.00326 0.00163
Cu13 0.02110 0.00576 -0.01430
Cu14 -0.00019 0.00049 0.00024
Cu15 0.00094 0.00005 -0.00253
Cu16 -0.01044 0.03089 0.02711
Cu17 -0.01413 0.00907 -0.02589
Cu18 -0.00480 0.01000 -0.00836
As1 -0.00495 0.00887 0.00030
As2 -0.00157 0.00215 0.00076
As3 0.00038 0.00285 0.00361
Ta1 -0.00036 -0.00638 -0.00608

P1 moved by 0.00500 -0.01414 0.00005; energy -161178.632130
O1 -0.00121 -0.00335 0.00732
O2 -0.00066 0.00095 0.00098
O3 -0.00265 0.00506 -0.00223
O4 0.00068 0.00379 -0.00097
O5 0.00359 0.00040 0.00019
O6 0.00004 0.00313 0.00188
O7 -0.00437 0.00034 0.00241
O8 -0.00223 -0.00135 -0.00191
O9 -0.00075 0.00186 0.00463
O10 0.00029 -0.00032 -0.00398
O11 -0.00412 0.00043 -0.00132
O12 0.00558 -0.07127 0.00223
O13 0.10310 -0.12865 -0.14041
O14 0.00484 -0.00022 -0.00994
O15 0.11224 -0.11328 0.11904
O16 -0.00081 0.00211 -0.00283
O17 0.00005 0.00014 -0.00021
O18 0.00088 0.00092 -0.00056
O19 0.02259 -0.39884 0.03227
O20 -0.00235 0.00704 -0.00127
O21 -0.00211 0.00284 0.00169
O22 0.00152 0.00060 0.00052
O23 -0.00001 0.00349 -0.00176
O24 0.00027 -0.00048 -0.00063
P1 -0.26080 0.76709 -0.01026
V1 0.00411 -0.01034 0.00000
Cu1 0.00109 0.00099 0.00021
Cu2 0.00033 -0.00185 -0.00162
Cu3 -0.01058 -0.00097 -0.01600
Cu4 0.00985 0.00361 0.00252
Cu5 0.01532 -0.00225 -0.00852
Cu6 -0.00197 -0.00106 -0.00250
Cu7 0.00399 -0.01526 -0.00343
Cu8 -0.00518 0.01139 0.00857
Cu9 0.00116 -0.00134 0.00022
Cu10 -0.00502 -0.00451 0.00221
Cu11 -0.00149 -0.00070 -0.00048
Cu12 0.00204 0.00291 -0.00179
Cu13 -0.02144 -0.00593 0.01451
Cu14 -0.00040 -0.00008 0.00025
Cu15 -0.00080 0.00003 0.00244
Cu16 0.01038 -0.03096 -0.02681
Cu17 0.01380 -0.00870 0.02548
Cu18 0.00491 -0.01029 0.00872
As1 0.00497 -0.00921 0.00081
As2 0.00135 -0.00276 -0.00117
As3 -0.00100 -0.00250 -0.00427
Ta1 0.00097 0.00728 0.00583

P1 moved by -0.00368 -0.00557 0.01343; energy -161178.632070
O1 0.00064 0.00268 -0.00777
O2 -0.00208 0.00022 -0.00390
O3 0.00267 0.00149 0.00492
O4 -0.00070 0.00313 0.00193
O5 0.00364 0.00031 0.00260
O6 -0.00100 -0.00524 -0.00724
O7 -0.00145 -0.00199 0.00239
O8 -0.00465 -0.00214 -0.00739
O9 -0.00085 0.00028 0.00049
O10 0.00188 0.00219 -0.00856
O11 -0.00099 -0.00191 0.00230
O12 -0.16726 -0.09247 0.07607
O13 -0.12320 0.06488 0.23210
O14 0.00424 0.00048 -0.00841
O15 0.13684 -0.10050 0.26676
O16 -0.00118 0.00467 -0.00835
O17 0.00081 -0.00129 -0.00342
O18 0.00163 -0.00089 0.00180
O19 -0.01894 -0.18711 0.08070
O20 -0.00034 0.00323 0.00587
O21 -0.00149 0.00358 0.00358
O22 -0.00370 -0.00027 -0.00242
O23 0.00282 0.00044 0.00186
O24 0.00174 -0.00405 -0.00146
P1 0.18586 0.33264 -0.73371
V1 -0.00052 -0.00256 -0.00662
Cu1 -0.00796 0.00172 -0.01263
Cu2 -0.00043 -0.00002 0.00184
Cu3 0.01421 0.00366 0.02486
Cu4 0.01458 0.00315 0.00022
Cu5 -0.02006 0.00176 0.00994
Cu6 -0.00025 0.00036 -0.00050
Cu7 -0.00076 0.01332 -0.00199
Cu8 -0.00109 0.01215 0.02790
Cu9 0.00057 -0.00110 0.00159
Cu10 -0.00547 -0.01530 0.00540
Cu11 0.00047 -0.00056 -0.00036
Cu12 -0.00789 0.00683 0.01173
Cu13 -0.01423 -0.01197 0.00628
Cu14 -0.00151 0.00017 0.00141
Cu15 -0.00017 -0.00034 0.00218
Cu16 0.00333 -0.00499 -0.01349
Cu17 0.00943 -0.00515 0.01184
Cu18 0.00763 -0.01764 0.00946
As1 -0.00200 -0.00287 -0.00373
As2 -0.00007 -0.00054 0.01147
As3 -0.00047 0.00194 0.00423
Ta1 -0.00226 -0.00444 0.01824

P1 moved by 0.00368 0.00557 -0.01343; energy -161178.632049
O1 -0.00097 -0.00272 0.00835
O2 0.00201 0.00044 0.00414
O3 -0.00238 -0.00114 -0.00601
O4 0.00078 -0.00309 -0.00226
O5 -0.00327 -0.00018 -0.00317
O6 0.00122 0.00545 0.00689
O7 0.00118 0.00193 -0.00230
O8 0.00475 0.00252 0.00726
O9 0.00031 -0.00013 -0.00097
O10 -0.00174 -0.00238 0.00852
O11 0.00086 0.00182 -0.00226
O12 0.16068 0.09032 -0.07867
O13 0.13328 -0.07623 -0.24919
O14 -0.00369 -0.00038 0.00896
O15 -0.12081 0.09467 -0.25006
O16 0.00120 -0.00471 0.00836
O17 -0.00065 0.00145 0.00378
O18 -0.00125 0.00060 -0.00204
O19 0.01873 0.19436 -0.07891
O20 0.00126 -0.00292 -0.00676
O21 -0.00025 -0.00358 -0.00281
O22 0.00381 0.00008 0.00232
O23 -0.00245 -0.00128 -0.00175
O24 -0.00172 0.00394 0.00208
P1 -0.20521 -0.32081 0.73454
V1 0.00065 0.00250 0.00590
Cu1 0.00835 -0.00190 0.01304
Cu2 0.00035 -0.00020 -0.00211
Cu3 -0.01403 -0.00383 -0.02491
Cu4 -0.01500 -0.00279 0.00007
Cu5 0.01983 -0.00211 -0.01027
Cu6 0.00032 -0.00044 0.00083
Cu7 0.00071 -0.01295 0.00236
Cu8 0.00066 -0.01190 -0.02815
Cu9 -0.00004 0.00084 -0.00097
Cu10 0.00511 0.01517 -0.00573
Cu11 -0.00031 0.00049 0.00106
Cu12 0.00840 -0.00708 -0.01179
Cu13 0.01392 0.01186 -0.00603
Cu14 0.00090 0.00025 -0.00092
Cu15 0.00033 0.00043 -0.00225
Cu16 -0.00338 0.00450 0.01338
Cu17 -0.00968 0.00544 -0.01202
Cu18 -0.00748 0.01740 -0.00923
As1 0.00214 0.00252 0.00483
As2 -0.00017 -0.00007 -0.01180
As3 -0.00019 -0.00155 -0.00487
Ta1 0.00295 0.00534 -0.01845

V1 moved by 0.01500 -0.00002 0.00003; energy -161178.634348
O1 -0.00057 -0.00024 -0.00089
O2 -0.00240 0.00016 -0.00518
O3 0.04044 0.01425 -0.00158
O4 -0.01181 -0.00223 0.00126
O5 -0.00428 0.00172 0.00056
O6 0.00171 0.00024 0.00207
O7 -0.00217 0.00056 -0.00053
O8 -0.00029 -0.00075 -0.00042
O9 0.00273 -0.00043 0.00592
O10 0.00096 -0.00180 -0.00118
O11 -0.00392 -0.00273 0.00014
O12 -0.00297 -0.00125 -0.00020
O13 -0.00006 0.00391 -0.00297
O14 0.00220 0.00395 0.00375
O15 -0.00055 0.00338 -0.00092
O16 -0.00122 -0.00221 -0.00218
O17 -0.00073 -0.00005 0.00171
O18 0.00236 0.00088 -0.00441
O19 0.00018 -0.00174 -0.00110
O20 0.26531 0.06908 -0.03987
O21 0.07660 -0.03875 -0.07274
O22 0.00005 -0.00035 0.00154
O23 0.10319 -0.04216 0.10230
O24 0.00346 -0.00315 0.00693
P1 0.00954 -0.00044 0.00257
V1 -0.51815 -0.01117 0.00878
Cu1 0.00351 0.00547 -0.00145
Cu2 0.00091 -0.00100 -0.00009
Cu3 0.00195 -0.00020 0.00083
Cu4 -0.00242 0.00021 0.00177
Cu5 -0.00416 -0.00150 0.00018
Cu6 0.00280 -0.01039 0.00779
Cu7 0.01825 0.00064 0.01614
Cu8 -0.00040 0.00059 -0.00228
Cu9 -0.01347 -0.00056 -0.00793
Cu10 0.01509 0.00205 0.00249
Cu11 0.00957 0.00017 -0.00727
Cu12 0.00038 0.00144 0.00137
Cu13 -0.00115 -0.01027 -0.00223
Cu14 -0.00481 0.01143 0.01778
Cu15 0.00081 0.00025 -0.00009
Cu16 -0.00406 0.01580 -0.00824
Cu17 0.00113 0.00285 0.00158
Cu18 0.00663 -0.00691 -0.02056
As1 0.01035 0.00221 0.00146
As2 0.00407 0.00031 0.00163
As3 -0.00692 -0.00255 -0.00565
Ta1 0.00231 0.00126 -0.00057

V1 moved by -0.01500 0.00002 -0.00003; energy -161178.634236
O1 0.00028 0.00015 0.00146
O2 0.00226 0.00053 0.00541
O3 -0.04116 -0.01375 0.00084
O4 0.01192 0.00241 -0.00169
O5 0.00473 -0.00148 -0.00120
O6 -0.00152 0.00003 -0.00248
O7 0.00197 -0.00058 0.00058
O8 0.00039 0.00109 0.00023
O9 -0.00326 0.00041 -0.00641
O10 -0.00084 0.00163 0.00120
O11 0.00389 0.00262 -0.00009
O12 0.00331 0.00137 -0.00016
O13 -0.00004 -0.00390 0.00242
O14 -0.00164 -0.00392 -0.00336
O15 0.00087 -0.00394 0.00036
O16 0.00123 0.00216 0.00222
O17 0.00089 0.00030 -0.00131
O18 -0.00189 -0.00122 0.00444
O19 0.00023 0.00138 0.00078
O20 -0.28671 -0.07737 0.04342
O21 -0.07834 0.03633 0.06936
O22 0.00012 0.00014 -0.00172
O23 -0.10066 0.03836 -0.09539
O24 -0.00345 0.00300 -0.00651
P1 -0.01062 0.00083 -0.00110
V1 0.54032 0.02547 -0.01726
Cu1 -0.00372 -0.00577 0.00195
Cu2 -0.00099 0.00079 -0.00017
Cu3 -0.00172 0.00016 -0.00099
Cu4 0.00225 -0.00013 -0.00182
Cu5 0.00408 0.00118 -0.00011
Cu6 -0.00274 0.01040 -0.00750
Cu7 -0.01867 -0.00046 -0.01643
Cu8 -0.00012 -0.00051 0.00212
Cu9 0.01432 0.00018 0.00902
Cu10 -0.01543 -0.00209 -0.00278
Cu11 -0.00972 -0.00027 0.00802
Cu12 0.00004 -0.00177 -0.00141
Cu13 0.00078 0.01027 0.00249
Cu14 0.00411 -0.01114 -0.01761
Cu15 -0.00067 -0.00019 0.00002
Cu16 0.00404 -0.01624 0.00841
Cu17 -0.00137 -0.00245 -0.00179
Cu18 -0.00663 0.00699 0.02131
As1 -0.01044 -0.00285 -0.00035
As2 -0.00430 -0.00100 -0.00198
As3 0.00632 0.00311 0.00508
Ta1 -0.00169 -0.00029 0.00048

V1 moved by -0.00500 0.01414 -0.00005; energy -161178.634173
O1 -0.00041 0.00026 0.00206
O2 -0.00006 -0.00071 0.00166
O3 0.00305 0.30973 -0.04174
O4 0.00532 -0.00348 -0.00006
O5 0.00295 -0.01023 0.00109
O6 -0.00114 -0.00041 -0.00118
O7 -0.00125 -0.00561 0.00052
O8 0.00022 0.00149 0.00141
O9 -0.00061 0.00232 -0.00544
O10 0.00061 -0.00031 -0.00138
O11 0.00151 -0.00182 -0.00022
O12 -0.00257 -0.00104 -0.00063
O13 0.00233 -0.00075 -0.00011
O14 -0.00089 -0.00215 -0.00274
O15 0.00377 0.00085 -0.00326
O16 0.00253 0.00378 0.00301
O17 0.00057 -0.00200 -0.00517
O18 -0.00055 0.00207 0.00616
O19 -0.00028 -0.00455 -0.00032
O20 -0.02159 0.03588 0.00304
O21 -0.06245 0.07893 0.09378
O22 -0.00258 0.00251 0.00681
O23 -0.06735 0.07034 -0.07703
O24 -0.00092 0.00029 0.00133
P1 -0.00414 0.01063 0.00174
V1 0.15407 -0.52712 0.01682
Cu1 0.01706 0.00278 -0.01083
Cu2 0.00011 0.00056 0.00008
Cu3 0.00042 -0.00003 -0.00224
Cu4 -0.00956 0.01965 0.01838
Cu5 -0.01079 0.00314 -0.02045
Cu6 -0.00342 0.01015 -0.00768
Cu7 -0.00009 -0.00135 0.00207
Cu8 -0.00106 0.00188 0.00101
Cu9 0.01251 -0.00039 0.01642
Cu10 -0.01003 -0.00512 -0.00167
Cu11 -0.01038 -0.00136 0.00824
Cu12 0.00305 0.00251 0.00242
Cu13 -0.00360 0.01395 0.00391
Cu14 0.00352 -0.01474 -0.00888
Cu15 -0.00125 0.00049 -0.00007
Cu16 0.00477 0.00430 -0.00077
Cu17 0.00137 0.00043 0.00128
Cu18 0.00068 -0.00646 0.00174
As1 -0.00260 0.01028 0.00057
As2 -0.00101 0.00353 0.00235
As3 0.00017 -0.00580 -0.00557
Ta1 0.00002 0.00268 -0.00046

V1 moved by 0.00500 -0.01414 0.00005; energy -161178.634278
O1 0.00012 -0.00034 -0.00144
O2 -0.00008 0.00135 -0.00144
O3 0.00018 -0.28516 0.03668
O4 -0.00530 0.00339 -0.00023
O5 -0.00269 0.01029 -0.00159
O6 0.00139 0.00064 0.00090
O7 0.00104 0.00546 -0.00044
O8 -0.00016 -0.00108 -0.00146
O9 0.00014 -0.00220 0.00470
O10 -0.00041 0.00010 0.00133
O11 -0.00164 0.00165 0.00029
O12 0.00287 0.00114 0.00019
O13 -0.00220 0.00088 -0.00050
O14 0.00148 0.00224 0.00328
O15 -0.00339 -0.00119 0.00264
O16 -0.00244 -0.00381 -0.00284
O17 -0.00046 0.00222 0.00556
O18 0.00108 -0.00229 -0.00637
O19 0.00068 0.00415 -0.00007
O20 0.02210 -0.03490 -0.00404
O21 0.06364 -0.07990 -0.09934
O22 0.00266 -0.00265 -0.00670
O23 0.07085 -0.07102 0.08221
O24 0.00099 -0.00050 -0.00063
P1 0.00299 -0.01033 -0.00015
V1 -0.16288 0.50204 -0.01191
Cu1 -0.01664 -0.00296 0.01097
Cu2 -0.00017 -0.00076 -0.00037
Cu3 -0.00016 -0.00003 0.00208
Cu4 0.00916 -0.01885 -0.01743
Cu5 0.01029 -0.00340 0.01977
Cu6 0.00346 -0.00999 0.00798
Cu7 0.00036 0.00160 -0.00138
Cu8 0.00052 -0.00177 -0.00117
Cu9 -0.01187 0.00020 -0.01548
Cu10 0.00959 0.00501 0.00135
Cu11 0.01045 0.00129 -0.00750
Cu12 -0.00262 -0.00281 -0.00245
Cu13 0.00319 -0.01408 -0.00375
Cu14 -0.00399 0.01492 0.00886
Cu15 0.00142 -0.00039 -0.00003
Cu16 -0.00490 -0.00419 0.00063
Cu17 -0.00160 -0.00004 -0.00148
Cu18 -0.00042 0.00611 -0.00197
As1 0.00292 -0.01032 0.00053
As2 0.00085 -0.00412 -0.00268
As3 -0.00097 0.00605 0.00483
Ta1 0.00058 -0.00168 0.00008

V1 moved by -0.00368 -0.00557 0.01343; energy -161178.634328
O1 -0.00057 -0.00036 -0.00421
O2 0.00002 -0.00027 0.00049
O3 -0.01831 -0.13961 0.05268
O4 0.00075 0.00249 0.00891
O5 0.00217 0.00157 0.00854
O6 -0.00425 -0.00094 -0.00426
O7 0.00218 0.00166 0.00312
O8 -0.00019 -0.00350 -0.00359
O9 0.00313 0.00305 -0.01086
O10 0.00023 0.00044 -0.00355
O11 0.00024 0.00253 0.00297
O12 0.00290 0.00059 0.00255
O13 -0.00201 -0.00108 0.00321
O14 0.00117 -0.01079 -0.00848
O15 -0.00115 -0.00289 0.00375
O16 -0.00930 -0.00388 -0.00703
O17 -0.00044 0.00012 0.00061
O18 0.00186 0.00413 -0.01034
O19 -0.00014 0.00257 0.00331
O20 -0.12292 -0.05031 0.05296
O21 -0.08303 0.05358 0.15392
O22 0.00409 0.00087 -0.00630
O23 0.09190 -0.07203 0.16337
O24 -0.00035 0.00257 -0.00578
P1 -0.00320 -0.00420 -0.00681
V1 0.14526 0.22876 -0.45052
Cu1 -0.01583 -0.00888 0.00418
Cu2 -0.00025 -0.00088 0.00102
Cu3 0.00118 -0.00033 0.00284
Cu4 0.00721 -0.00806 -0.01739
Cu5 0.00960 -0.00258 0.00974
Cu6 0.00542 -0.01264 0.00603
Cu7 -0.00700 0.00225 -0.01708
Cu8 -0.00073 0.00051 0.00244
Cu9 0.00765 0.00437 0.01247
Cu10 0.01231 0.00266 -0.00438
Cu11 -0.01352 0.00074 0.00601
Cu12 0.00023 -0.00013 -0.00125
Cu13 -0.00274 0.01349 -0.00318
Cu14 0.00183 0.00903 0.01393
Cu15 -0.00064 -0.00051 0.00143
Cu16 -0.00317 -0.01593 0.00194
Cu17 -0.00005 0.00083 -0.00061
Cu18 -0.00562 0.00806 0.00774
As1 -0.00169 -0.00340 -0.00644
As2 0.00165 0.00251 0.00839
As3 -0.00530 -0.00615 0.01636
Ta1 -0.00057 -0.00005 0.01714

V1 moved by 0.00368 0.00557 -0.01343; energy -161178.634340
O1 0.00027 0.00028 0.00483
O2 -0.00015 0.00094 -0.00030
O3 0.01910 0.14692 -0.05296
O4 -0.00052 -0.00241 -0.00934
O5 -0.00180 -0.00153 -0.00904
O6 0.00443 0.00120 0.00390
O7 -0.00239 -0.00180 -0.00306
O8 0.00023 0.00391 0.00349
O9 -0.00364 -0.00294 0.01024
O10 -0.00006 -0.00062 0.00352
O11 -0.00029 -0.00266 -0.00290
O12 -0.00258 -0.00051 -0.00295
O13 0.00201 0.00111 -0.00378
O14 -0.00058 0.01084 0.00897
O15 0.00151 0.00248 -0.00437
O16 0.00939 0.00384 0.00713
O17 0.00057 0.00012 -0.00018
O18 -0.00141 -0.00444 0.01024
O19 0.00056 -0.00294 -0.00366
O20 0.11792 0.04873 -0.05433
O21 0.08685 -0.05969 -0.16166
O22 -0.00398 -0.00100 0.00624
O23 -0.08355 0.06733 -0.15462
O24 0.00034 -0.00276 0.00635
P1 0.00215 0.00450 0.00836
V1 -0.15365 -0.22359 0.44918
Cu1 0.01584 0.00866 -0.00392
Cu2 0.00017 0.00069 -0.00129
Cu3 -0.00090 0.00029 -0.00298
Cu4 -0.00734 0.00801 0.01730
Cu5 -0.00973 0.00227 -0.01005
Cu6 -0.00528 0.01258 -0.00558
Cu7 0.00734 -0.00203 0.01788
Cu8 0.00022 -0.00044 -0.00262
Cu9 -0.00736 -0.00472 -0.01199
Cu10 -0.01274 -0.00274 0.00407
Cu11 0.01368 -0.00086 -0.00543
Cu12 0.00020 -0.00018 0.00120
Cu13 0.00235 -0.01355 0.00341
Cu14 -0.00244 -0.00830 -0.01316
Cu15 0.00077 0.00061 -0.00152
Cu16 0.00304 0.01586 -0.00189
Cu17 -0.00018 -0.00045 0.00042
Cu18 0.00576 -0.00845 -0.00753
As1 0.00185 0.00305 0.00753
As2 -0.00184 -0.00317 -0.00872
As3 0.00472 0.00649 -0.01704
Ta1 0.00118 0.00102 -0.01739

Cu1 moved by 0.01500 -0.00002 0.00003; energy -161178.637130
O1 -0.00258 -0.00077 0.00172
O2 -0.00037 0.00029 -0.00002
O3 0.00230 -0.01147 0.00025
O4 0.00022 0.00082 0.00073
O5 0.00017 0.00131 0.00012
O6 0.00112 -0.00003 -0.00069
O7 0.00036 -0.00028 0.00014
O8 0.00001 0.00000 -0.00036
O9 0.00082 -0.00125 -0.00170
O10 -0.00104 -0.00003 -0.00026
O11 -0.00010 0.00145 0.00048
O12 0.04545 -0.00599 0.05395
O13 -0.00012 -0.00059 0.00392
O14 -0.00008 -0.00080 -0.00007
O15 -0.00545 -0.00020 -0.00304
O16 0.00017 0.00109 -0.00214
O17 0.00033 0.00048 0.00017
O18 0.00356 -0.00044 -0.00006
O19 -0.00236 -0.00460 0.00091
O20 -0.00067 -0.00019 -0.00009
O21 -0.00059 0.00079 0.00145
O22 0.04862 -0.00583 0.03884
O23 0.00146 -0.00115 0.00145
O24 0.00070 -0.00140 -0.00263
P1 0.03318 0.01117 0.00565
V1 0.00367 0.01905 -0.00897
Cu1 -0.15077 0.00519 -0.09414
Cu2 0.00040 -0.00049 0.00021
Cu3 0.01778 -0.00041 -0.01642
Cu4 0.00202 -0.00159 -0.00388
Cu5 0.01252 -0.00064 0.00404
Cu6 -0.00012 -0.00002 0.00000
Cu7 0.00060 -0.00046 -0.00008
Cu8 -0.00049 0.00032 0.00068
Cu9 0.00103 0.00116 0.00050
Cu10 -0.00064 -0.00346 0.00196
Cu11 0.00031 -0.00040 -0.00009
Cu12 -0.00155 0.00111 0.00327
Cu13 0.00079 0.00037 -0.00012
Cu14 -0.00074 0.00038 0.00030
Cu15 0.00112 -0.00437 0.00177
Cu16 -0.00039 0.00075 0.00107
Cu17 -0.00131 0.00009 -0.00071
Cu18 0.00029 -0.00093 0.00086
As1 -0.00053 -0.00498 -0.00280
As2 0.00000 -0.00114 -0.00036
As3 -0.01168 0.00665 0.01297
Ta1 0.00258 0.00141 0.00120

Cu1 moved by -0.01500 0.00002 -0.00003; energy -161178.637132
O1 0.00225 0.00072 -0.00114
O2 0.00026 0.00037 0.00030
O3 -0.00293 0.01159 -0.00052
O4 -0.00014 -0.00074 -0.00106
O5 0.00018 -0.00120 -0.00071
O6 -0.00090 0.00027 0.00040
O7 -0.00061 0.00017 -0.00009
O8 0.00008 0.00038 0.00020
O9 -0.00128 0.00131 0.00109
O10 0.00118 -0.00019 0.00025
O11 0.00004 -0.00145 -0.00040
O12 -0.04269 0.00594 -0.05029
O13 0.00032 0.00057 -0.00453
O14 0.00064 0.00089 0.00060
O15 0.00601 -0.00027 0.00246
O16 -0.00014 -0.00115 0.00219
O17 -0.00019 -0.00027 0.00019
O18 -0.00296 0.00017 0.00014
O19 0.00284 0.00431 -0.00124
O20 0.00158 0.00051 -0.00086
O21 -0.00107 -0.00078 -0.00075
O22 -0.05042 0.00584 -0.04254
O23 -0.00111 0.00026 -0.00136
O24 -0.00061 0.00122 0.00300
P1 -0.03424 -0.01081 -0.00363
V1 -0.00363 -0.01917 0.00851
Cu1 0.14997 -0.00517 0.09372
Cu2 -0.00047 0.00028 -0.00048
Cu3 -0.01637 0.00032 0.01510
Cu4 -0.00234 0.00197 0.00426
Cu5 -0.01290 0.00046 -0.00453
Cu6 0.00023 -0.00004 0.00035
Cu7 -0.00064 0.00069 0.00042
Cu8 -0.00003 -0.00023 -0.00086
Cu9 -0.00049 -0.00143 0.00011
Cu10 0.00031 0.00342 -0.00225
Cu11 -0.00017 0.00024 0.00072
Cu12 0.00200 -0.00142 -0.00332
Cu13 -0.00116 -0.00052 0.00033
Cu14 0.00012 0.00006 0.00018
Cu15 -0.00094 0.00443 -0.00185
Cu16 0.00022 -0.00102 -0.00092
Cu17 0.00104 0.00029 0.00052
Cu18 -0.00021 0.00069 -0.00061
As1 0.00074 0.00462 0.00384
As2 -0.00018 0.00047 -0.00001
As3 0.01073 -0.00621 -0.01346
Ta1 -0.00192 -0.00043 -0.00146

Cu1 moved by -0.00500 0.01414 -0.00005; energy -161178.637860
O1 0.00110 0.00013 -0.00040
O2 0.00003 0.00024 0.00026
O3 -0.00103 0.00413 0.00016
O4 0.00037 -0.00140 -0.00214
O5 0.00182 -0.00109 -0.00167
O6 -0.00153 0.00088 0.00098
O7 0.00008 -0.00074 -0.00217
O8 0.00018 0.00020 -0.00002
O9 -0.00007 0.00137 0.00196
O10 -0.00015 -0.00024 -0.00064
O11 0.00091 -0.00247 -0.00269
O12 -0.01606 0.00866 -0.02004
O13 0.00066 -0.00026 -0.00160
O14 0.00112 0.00028 0.00008
O15 0.00213 -0.00058 0.00029
O16 0.00006 -0.00048 0.00093
O17 -0.00020 -0.00002 0.00124
O18 -0.00117 -0.00085 0.00034
O19 0.00161 0.00307 -0.00073
O20 0.00013 -0.00004 -0.00062
O21 -0.00096 0.00203 0.00191
O22 -0.02128 0.01060 -0.02044
O23 0.00018 -0.00066 0.00015
O24 -0.00060 0.00016 0.00111
P1 -0.01087 -0.00426 0.00132
V1 0.00416 -0.00147 -0.00322
Cu1 0.05539 -0.03682 0.03642
Cu2 -0.00019 0.00043 0.00006
Cu3 -0.00587 0.00164 0.00573
Cu4 -0.00095 -0.00018 0.00120
Cu5 -0.00374 -0.00074 -0.00097
Cu6 0.00003 0.00014 0.00056
Cu7 0.00002 0.00093 0.00009
Cu8 -0.00018 -0.00015 -0.00045
Cu9 0.00106 0.00005 0.00093
Cu10 -0.00051 0.00186 -0.00128
Cu11 -0.00108 0.00003 0.00072
Cu12 0.00085 -0.00120 -0.00071
Cu13 -0.00083 0.00042 0.00002
Cu14 -0.00004 0.00009 0.00001
Cu15 -0.00419 0.00484 -0.00557
Cu16 0.00048 -0.00018 -0.00001
Cu17 0.00454 0.00009 -0.00202
Cu18 -0.00021 0.00024 -0.00002
As1 -0.00850 0.01248 0.01519
As2 -0.00013 0.00059 -0.00064
As3 0.00387 -0.00173 -0.00249
Ta1 -0.00041 -0.00004 -0.00111

Cu1 moved by 0.00500 -0.01414 0.00005; energy -161178.637866
O1 -0.00142 -0.00016 0.00096
O2 -0.00014 0.00042 0.00001
O3 0.00127 -0.00399 -0.00115
O4 -0.00025 0.00142 0.00179
O5 -0.00145 0.00121 0.00106
O6 0.00176 -0.00067 -0.00126
O7 -0.00033 0.00063 0.00217
O8 -0.00008 0.00016 -0.00015
O9 -0.00042 -0.00133 -0.00259
O10 0.00030 0.00003 0.00061
O11 -0.00102 0.00285 0.00270
O12 0.01673 -0.00808 0.01997
O13 -0.00058 0.00029 0.00091
O14 -0.00053 -0.00019 0.00047
O15 -0.00154 0.00011 -0.00085
O16 -0.00002 0.00040 -0.00085
O17 0.00033 0.00021 -0.00087
O18 0.00174 0.00055 -0.00035
O19 -0.00114 -0.00329 0.00037
O20 0.00081 0.00037 -0.00032
O21 -0.00069 -0.00199 -0.00122
O22 0.02095 -0.01126 0.01954
O23 0.00015 -0.00023 -0.00006
O24 0.00069 -0.00036 -0.00076
P1 0.00927 0.00436 0.00042
V1 -0.00405 0.00175 0.00257
Cu1 -0.05498 0.03620 -0.03572
Cu2 0.00012 -0.00063 -0.00032
Cu3 0.00618 -0.00165 -0.00599
Cu4 0.00067 0.00054 -0.00091
Cu5 0.00366 0.00053 0.00060
Cu6 0.00007 -0.00018 -0.00019
Cu7 -0.00006 -0.00067 0.00026
Cu8 -0.00034 0.00024 0.00027
Cu9 -0.00054 -0.00030 -0.00034
Cu10 0.00016 -0.00187 0.00098
Cu11 0.00130 -0.00057 -0.00021
Cu12 -0.00037 0.00085 0.00062
Cu13 0.00045 -0.00059 0.00020
Cu14 -0.00056 0.00033 0.00048
Cu15 0.00429 -0.00474 0.00537
Cu16 -0.00065 -0.00009 0.00018
Cu17 -0.00467 0.00032 0.00177
Cu18 0.00029 -0.00047 0.00027
As1 0.00846 -0.01257 -0.01374
As2 -0.00004 -0.00123 0.00025
As3 -0.00482 0.00232 0.00226
Ta1 0.00104 0.00099 0.00084

Cu1 moved by -0.00368 -0.00557 0.01343; energy -161178.637416
O1 0.00121 0.00170 -0.00220
O2 -0.00049 0.00024 -0.00057
O3 -0.00181 0.01022 -0.00006
O4 -0.00009 0.00097 0.00092
O5 -0.00031 -0.00043 0.00069
O6 -0.00002 0.00037 -0.00026
O7 0.00015 -0.00081 0.00091
O8 -0.00001 -0.00008 -0.00083
O9 0.00084 -0.00185 -0.00114
O10 -0.00021 0.00039 -0.00057
O11 -0.00103 0.00068 0.00253
O12 0.04319 -0.00584 0.06004
O13 -0.00216 0.00062 0.00398
O14 0.00027 0.00014 0.00048
O15 -0.00324 -0.00079 -0.00235
O16 -0.00063 0.00048 -0.00190
O17 0.00031 0.00014 -0.00088
O18 0.00060 -0.00111 0.00165
O19 -0.00200 -0.00342 0.00090
O20 0.00121 0.00051 -0.00008
O21 -0.00172 -0.00115 -0.00022
O22 0.02583 -0.00827 0.03674
O23 -0.00039 0.00049 -0.00029
O24 0.00068 -0.00061 -0.00211
P1 0.01171 0.00508 -0.00497
V1 -0.00445 -0.01747 0.00315
Cu1 -0.04904 0.01649 -0.13226
Cu2 0.00027 0.00016 0.00073
Cu3 -0.01821 -0.00023 0.00917
Cu4 -0.00156 0.00254 0.00397
Cu5 0.00012 0.00048 -0.00631
Cu6 0.00007 0.00011 0.00086
Cu7 0.00009 -0.00037 -0.00016
Cu8 -0.00024 0.00027 0.00105
Cu9 0.00033 0.00023 -0.00004
Cu10 0.00047 -0.00293 0.00176
Cu11 0.00021 -0.00094 0.00012
Cu12 -0.00085 0.00207 0.00405
Cu13 0.00007 -0.00024 -0.00059
Cu14 -0.00038 -0.00040 0.00128
Cu15 0.00279 -0.00505 0.00219
Cu16 -0.00027 0.00029 0.00072
Cu17 -0.00181 0.00051 -0.00003
Cu18 0.00029 -0.00095 0.00080
As1 0.00269 -0.00107 -0.00608
As2 -0.00013 -0.00038 0.00119
As3 -0.00308 0.01055 0.02181
Ta1 0.00077 -0.00141 0.00223

Cu1 moved by 0.00368 0.00557 -0.01343; energy -161178.637410
O1 -0.00155 -0.00177 0.00278
O2 0.00039 0.00042 0.00084
O3 0.00116 -0.01004 -0.00062
O4 0.00018 -0.00092 -0.00126
O5 0.00066 0.00055 -0.00127
O6 0.00024 -0.00011 -0.00002
O7 -0.00040 0.00071 -0.00083
O8 0.00011 0.00044 0.00066
O9 -0.00132 0.00191 0.00053
O10 0.00034 -0.00060 0.00054
O11 0.00097 -0.00067 -0.00244
O12 -0.03971 0.00638 -0.05847
O13 0.00213 -0.00060 -0.00475
O14 0.00028 -0.00006 0.00005
O15 0.00381 0.00030 0.00176
O16 0.00065 -0.00054 0.00195
O17 -0.00017 0.00006 0.00122
O18 0.00008 0.00089 -0.00172
O19 0.00248 0.00316 -0.00127
O20 -0.00032 -0.00019 -0.00084
O21 -0.00003 0.00114 0.00095
O22 -0.02802 0.00797 -0.03883
O23 0.00071 -0.00137 0.00043
O24 -0.00061 0.00042 0.00245
P1 -0.01329 -0.00491 0.00674
V1 0.00460 0.01744 -0.00394
Cu1 0.04862 -0.01662 0.13297
Cu2 -0.00033 -0.00037 -0.00100
Cu3 0.01963 0.00007 -0.00986
Cu4 0.00123 -0.00213 -0.00362
Cu5 -0.00025 -0.00066 0.00592
Cu6 0.00003 -0.00016 -0.00052
Cu7 -0.00013 0.00061 0.00051
Cu8 -0.00028 -0.00017 -0.00122
Cu9 0.00020 -0.00048 0.00065
Cu10 -0.00080 0.00290 -0.00207
Cu11 -0.00006 0.00079 0.00053
Cu12 0.00131 -0.00237 -0.00410
Cu13 -0.00044 0.00008 0.00081
Cu14 -0.00021 0.00082 -0.00080
Cu15 -0.00266 0.00513 -0.00228
Cu16 0.00009 -0.00056 -0.00057
Cu17 0.00157 -0.00011 -0.00017
Cu18 -0.00021 0.00070 -0.00056
As1 -0.00252 0.00067 0.00715
As2 -0.00005 -0.00027 -0.00155
As3 0.00197 -0.01028 -0.02240
Ta1 -0.00009 0.00239 -0.00248

Cu2 moved by 0.01500 -0.00002 0.00003; energy -161178.637788
O1 0.01558 -0.00590 -0.02873
O2 0.00415 0.00007 0.00198
O3 0.00013 0.00033 -0.00062
O4 -0.00008 -0.00141 0.00001
O5 0.00095 0.00044 0.00122
O6 -0.00002 -0.00005 0.00027
O7 0.01514 -0.01695 -0.02277
O8 0.00088 0.00089 0.00124
O9 -0.00208 0.00137 -0.00206
O10 0.00315 0.00098 -0.00048
O11 0.00029 -0.00058 -0.00011
O12 -0.00012 0.00067 -0.00052
O13 -0.00087 -0.00012 0.00045
O14 0.00008 0.00043 0.00121
O15 0.00004 0.00045 -0.00035
O16 0.00010 -0.00301 -0.00160
O17 0.00051 -0.00026 0.00032
O18 -0.00136 -0.00011 -0.00236
O19 0.00021 -0.00054 -0.00059
O20 -0.00006 -0.00066 0.00056
O21 -0.00073 0.00034 0.00015
O22 -0.00058 -0.00037 -0.00288
O23 0.00150 -0.00227 0.00112
O24 0.00214 0.00091 -0.00252
P1 -0.00068 -0.00029 0.00008
V1 0.00099 0.00049 -0.00016
Cu1 0.00052 -0.00007 0.00055
Cu2 -0.06317 0.03342 0.04708
Cu3 0.00240 -0.00020 -0.00154
Cu4 -0.00011 0.00108 0.00089
Cu5 -0.00124 0.00008 -0.00062
Cu6 0.00361 -0.00063 0.00126
Cu7 -0.00026 0.00029 0.00002
Cu8 0.00054 -0.00034 -0.00030
Cu9 0.00000 -0.00096 0.00106
Cu10 0.00199 -0.00234 0.00310
Cu11 0.00044 -0.00017 0.00080
Cu12 0.00046 -0.00228 -0.00103
Cu13 -0.00035 -0.00010 0.00009
Cu14 0.00019 0.00074 0.00016
Cu15 0.00003 0.00059 0.00009
Cu16 0.00711 -0.00277 -0.00669
Cu17 0.00002 0.00016 -0.00013
Cu18 -0.00215 0.00436 -0.00219
As1 -0.00184 0.00233 0.00133
As2 -0.00191 0.00611 -0.00603
As3 0.01603 -0.00417 0.01656
Ta1 -0.00160 -0.00999 0.00264

Cu2 moved by -0.01500 0.00002 -0.00003; energy -161178.637792
O1 -0.01567 0.00651 0.02999
O2 -0.00434 0.00050 -0.00166
O3 0.00016 -0.00004 -0.00043
O4 0.00014 0.00160 -0.00021
O5 -0.00069 -0.00032 -0.00184
O6 0.00020 0.00026 -0.00056
O7 -0.01586 0.01632 0.02201
O8 -0.00083 -0.00044 -0.00151
O9 0.00156 -0.00126 0.00144
O10 -0.00291 -0.00119 0.00040
O11 -0.00040 0.00050 0.00002
O12 0.00041 -0.00063 0.00011
O13 0.00094 0.00016 -0.00093
O14 0.00050 -0.00031 -0.00067
O15 0.00034 -0.00094 -0.00026
O16 -0.00009 0.00289 0.00149
O17 -0.00041 0.00045 -0.00002
O18 0.00178 -0.00017 0.00221
O19 0.00023 0.00021 0.00027
O20 0.00099 0.00098 -0.00146
O21 -0.00104 -0.00027 0.00066
O22 0.00068 0.00015 0.00284
O23 -0.00118 0.00138 -0.00101
O24 -0.00093 -0.00086 0.00300
P1 -0.00040 0.00060 0.00139
V1 -0.00091 -0.00048 -0.00062
Cu1 -0.00034 -0.00005 -0.00036
Cu2 0.06234 -0.03354 -0.04727
Cu3 -0.00210 0.00016 0.00138
Cu4 -0.00016 -0.00069 -0.00060
Cu5 0.00099 -0.00026 0.00022
Cu6 -0.00414 0.00047 -0.00107
Cu7 0.00021 -0.00005 0.00031
Cu8 -0.00107 0.00043 0.00013
Cu9 0.00049 0.00069 -0.00048
Cu10 -0.00233 0.00239 -0.00358
Cu11 -0.00029 0.00007 -0.00014
Cu12 -0.00008 0.00210 0.00099
Cu13 -0.00003 -0.00005 0.00011
Cu14 -0.00080 -0.00030 0.00035
Cu15 0.00014 -0.00049 -0.00016
Cu16 -0.00724 0.00245 0.00671
Cu17 -0.00027 0.00022 -0.00009
Cu18 0.00223 -0.00450 0.00239
As1 0.00230 -0.00293 0.00019
As2 0.00203 -0.00670 0.00582
As3 -0.01639 0.00448 -0.01689
Ta1 0.00221 0.01045 -0.00259

Cu2 moved by -0.00500 0.01414 -0.00005; energy -161178.637357
O1 -0.02279 0.02087 0.06252
O2 -0.00692 0.00092 -0.00096
O3 0.00015 -0.00040 -0.00032
O4 -0.00121 0.00422 0.00112
O5 -0.00134 0.00071 -0.00172
O6 -0.00224 0.00015 0.00141
O7 -0.01894 0.03745 0.03332
O8 -0.00049 0.00214 -0.00104
O9 0.00101 0.00060 0.00036
O10 -0.00085 0.00047 0.00132
O11 -0.00127 0.00052 -0.00241
O12 0.00006 -0.00241 0.00008
O13 0.00084 -0.00014 -0.00201
O14 -0.00086 -0.00079 0.00200
O15 -0.00028 -0.00091 -0.00104
O16 -0.00121 0.00317 0.00101
O17 -0.00173 -0.00166 0.00012
O18 0.00072 0.00018 0.00059
O19 0.00057 -0.00113 -0.00036
O20 0.00086 0.00064 -0.00065
O21 -0.00120 0.00008 0.00035
O22 -0.00017 0.00026 0.00060
O23 0.00010 0.00041 -0.00020
O24 -0.00017 -0.00018 -0.00001
P1 0.00012 0.00228 0.00202
V1 -0.00112 0.00019 -0.00137
Cu1 -0.00043 0.00035 0.00028
Cu2 0.05254 -0.10921 -0.09604
Cu3 -0.00176 -0.00080 0.00177
Cu4 0.00067 0.00123 0.00036
Cu5 0.00070 -0.00033 0.00137
Cu6 -0.00114 -0.00094 -0.00031
Cu7 0.00011 -0.00006 -0.00012
Cu8 -0.00025 0.00064 0.00019
Cu9 -0.00184 0.00065 -0.00340
Cu10 -0.00368 0.00877 -0.00956
Cu11 0.00036 -0.00012 -0.00026
Cu12 -0.00305 0.00866 0.00515
Cu13 -0.00029 -0.00030 0.00017
Cu14 -0.00059 0.00078 0.00059
Cu15 0.00076 0.00014 0.00009
Cu16 -0.00513 -0.00049 0.00230
Cu17 -0.00043 0.00030 -0.00014
Cu18 -0.00043 -0.00067 0.00096
As1 0.00951 -0.01013 0.01230
As2 0.01707 0.00866 -0.00480
As3 -0.00579 -0.00191 -0.00419
Ta1 0.00146 0.02717 -0.00148

Cu2 moved by 0.00500 -0.01414 0.00005; energy -161178.637358
O1 0.02195 -0.02043 -0.05885
O2 0.00691 -0.00085 0.00186
O3 0.00014 0.00071 -0.00074
O4 0.00124 -0.00392 -0.00123
O5 0.00160 -0.00056 0.00111
O6 0.00245 0.00009 -0.00170
O7 0.01933 -0.03910 -0.03647
O8 0.00053 -0.00173 0.00086
O9 -0.00152 -0.00050 -0.00094
O10 0.00106 -0.00064 -0.00135
O11 0.00117 -0.00059 0.00234
O12 0.00021 0.00243 -0.00046
O13 -0.00079 0.00018 0.00153
O14 0.00133 0.00094 -0.00133
O15 0.00066 0.00041 0.00043
O16 0.00116 -0.00317 -0.00114
O17 0.00187 0.00185 0.00018
O18 -0.00024 -0.00048 -0.00072
O19 -0.00014 0.00078 0.00006
O20 0.00008 -0.00029 -0.00026
O21 -0.00055 -0.00001 0.00048
O22 0.00032 -0.00049 -0.00057
O23 0.00026 -0.00130 0.00030
O24 0.00032 0.00009 0.00055
P1 -0.00117 -0.00193 -0.00054
V1 0.00119 -0.00021 0.00061
Cu1 0.00059 -0.00047 -0.00011
Cu2 -0.05229 0.10966 0.09544
Cu3 0.00205 0.00076 -0.00193
Cu4 -0.00096 -0.00082 -0.00005
Cu5 -0.00094 0.00014 -0.00176
Cu6 0.00117 0.00084 0.00065
Cu7 -0.00014 0.00031 0.00044
Cu8 -0.00026 -0.00054 -0.00035
Cu9 0.00238 -0.00094 0.00405
Cu10 0.00303 -0.00808 0.00839
Cu11 -0.00021 0.00003 0.00090
Cu12 0.00352 -0.00905 -0.00532
Cu13 -0.00009 0.00015 0.00003
Cu14 -0.00002 -0.00037 -0.00008
Cu15 -0.00059 -0.00005 -0.00017
Cu16 0.00490 0.00023 -0.00214
Cu17 0.00020 0.00008 -0.00008
Cu18 0.00053 0.00040 -0.00068
As1 -0.00917 0.00949 -0.01093
As2 -0.01742 -0.00942 0.00458
As3 0.00506 0.00236 0.00345
Ta1 -0.00072 -0.02602 0.00169

Cu2 moved by -0.00368 -0.00557 0.01343; energy -161178.637231
O1 -0.02889 0.02411 0.09045
O2 0.00591 0.00298 0.00038
O3 0.00008 -0.00038 -0.00088
O4 -0.00093 -0.00031 0.00115
O5 -0.00189 0.00035 -0.00104
O6 0.00325 0.00086 -0.00220
O7 -0.01540 0.02351 0.04458
O8 0.00141 0.00026 0.00082
O9 -0.00076 -0.00029 0.00047
O10 -0.00148 -0.00012 0.00099
O11 -0.00026 0.00012 -0.00161
O12 0.00159 0.00151 -0.00208
O13 0.00090 -0.00011 -0.00178
O14 -0.00055 0.00085 0.00025
O15 0.00067 -0.00037 -0.00009
O16 0.00011 0.00270 0.00341
O17 0.00203 0.00291 0.00029
O18 0.00099 -0.00001 0.00094
O19 0.00098 -0.00006 -0.00072
O20 0.00086 0.00069 -0.00100
O21 -0.00079 -0.00032 0.00018
O22 -0.00065 -0.00021 0.00019
O23 0.00025 -0.00054 -0.00004
O24 -0.00056 -0.00111 0.00279
P1 -0.00306 0.00012 0.00209
V1 0.00018 -0.00004 0.00120
Cu1 0.00043 0.00008 0.00091
Cu2 0.04614 -0.04640 -0.16022
Cu3 -0.00372 0.00022 0.00260
Cu4 0.00022 -0.00017 -0.00084
Cu5 0.00178 0.00016 0.00353
Cu6 -0.00189 -0.00005 -0.00064
Cu7 -0.00037 -0.00013 0.00151
Cu8 -0.00073 -0.00016 -0.00075
Cu9 0.00291 -0.00090 0.00431
Cu10 0.00374 -0.00971 0.00478
Cu11 -0.00042 0.00003 0.00123
Cu12 0.00049 -0.00005 -0.00593
Cu13 -0.00018 -0.00009 0.00079
Cu14 -0.00018 -0.00017 -0.00068
Cu15 -0.00016 0.00000 0.00063
Cu16 -0.00604 0.00084 0.00192
Cu17 -0.00018 0.00007 0.00084
Cu18 0.00129 -0.00124 -0.00023
As1 0.00957 0.00115 0.02046
As2 -0.01916 -0.01535 0.00384
As3 -0.00011 0.00229 -0.00551
Ta1 0.00259 0.01245 -0.01130

Cu2 moved by 0.00368 0.00557 -0.01343; energy -161178.637246
O1 0.02691 -0.02039 -0.08492
O2 -0.00585 -0.00294 0.00027
O3 0.00020 0.00070 -0.00018
O4 0.00102 0.00057 -0.00147
O5 0.00219 -0.00022 0.00043
O6 -0.00299 -0.00062 0.00188
O7 0.01574 -0.02596 -0.04658
O8 -0.00131 0.00014 -0.00105
O9 0.00026 0.00040 -0.00104
O10 0.00176 -0.00007 -0.00104
O11 0.00018 -0.00021 0.00156
O12 -0.00133 -0.00149 0.00168
O13 -0.00085 0.00014 0.00128
O14 0.00107 -0.00068 0.00037
O15 -0.00028 -0.00013 -0.00054
O16 -0.00015 -0.00284 -0.00357
O17 -0.00188 -0.00272 0.00004
O18 -0.00054 -0.00029 -0.00107
O19 -0.00055 -0.00029 0.00040
O20 0.00008 -0.00035 0.00006
O21 -0.00097 0.00039 0.00064
O22 0.00081 -0.00001 -0.00015
O23 0.00010 -0.00033 0.00015
O24 0.00076 0.00095 -0.00224
P1 0.00200 0.00023 -0.00057
V1 -0.00008 0.00002 -0.00193
Cu1 -0.00026 -0.00020 -0.00073
Cu2 -0.04491 0.04555 0.15709
Cu3 0.00399 -0.00025 -0.00274
Cu4 -0.00049 0.00058 0.00116
Cu5 -0.00199 -0.00034 -0.00388
Cu6 0.00197 -0.00003 0.00099
Cu7 0.00033 0.00037 -0.00118
Cu8 0.00021 0.00025 0.00059
Cu9 -0.00234 0.00059 -0.00365
Cu10 -0.00438 0.01031 -0.00548
Cu11 0.00056 -0.00013 -0.00058
Cu12 -0.00007 -0.00021 0.00587
Cu13 -0.00020 -0.00007 -0.00059
Cu14 -0.00042 0.00059 0.00118
Cu15 0.00033 0.00008 -0.00072
Cu16 0.00587 -0.00112 -0.00175
Cu17 -0.00005 0.00031 -0.00106
Cu18 -0.00120 0.00101 0.00051
As1 -0.00943 -0.00187 -0.01930
As2 0.01876 0.01447 -0.00411
As3 -0.00065 -0.00187 0.00477
Ta1 -0.00190 -0.01204 0.01120

Cu3 moved by 0.01500 -0.00002 0.00003; energy -161178.637265
O1 0.00718 -0.01153 -0.00282
O2 -0.00002 0.00197 0.00061
O3 -0.00185 -0.00108 0.00085
O4 0.00022 0.00026 -0.00026
O5 -0.00030 -0.00002 -0.00028
O6 -0.00013 0.00139 0.00004
O7 -0.00017 -0.00040 -0.00034
O8 0.00064 -0.00011 0.00004
O9 -0.00181 -0.00214 0.00079
O10 -0.00213 -0.00044 0.00051
O11 0.00088 -0.00010 -0.00051
O12 0.00567 0.00048 0.00056
O13 0.04201 -0.00245 0.03884
O14 0.00113 0.00148 -0.00040
O15 0.00070 -0.00134 -0.00568
O16 0.00185 -0.00041 0.00232
O17 0.00016 0.00075 0.00089
O18 0.03410 -0.00751 0.04597
O19 0.00193 -0.00307 -0.00198
O20 -0.00058 0.00004 -0.00075
O21 -0.00099 -0.00070 -0.00012
O22 0.00083 -0.00109 0.00215
O23 -0.00010 0.00098 -0.00256
O24 -0.00272 -0.00024 -0.00047
P1 -0.01453 0.00656 0.01519
V1 0.00188 0.00091 0.00174
Cu1 0.01658 -0.00045 -0.01589
Cu2 0.00222 -0.00132 -0.00434
Cu3 -0.13266 0.00276 -0.08215
Cu4 0.00037 -0.00021 0.00057
Cu5 0.01143 -0.00009 0.00416
Cu6 -0.00140 0.00122 0.00323
Cu7 0.00101 -0.00431 0.00167
Cu8 -0.00043 0.00080 0.00071
Cu9 0.00096 0.00018 0.00026
Cu10 -0.00037 0.00004 -0.00002
Cu11 -0.00087 -0.00017 0.00003
Cu12 0.00014 -0.00016 -0.00043
Cu13 0.00064 0.00109 0.00005
Cu14 -0.00054 -0.00278 0.00218
Cu15 0.00056 -0.00035 -0.00009
Cu16 -0.00036 0.00018 0.00054
Cu17 -0.00007 0.00032 -0.00046
Cu18 0.00023 -0.00088 0.00057
As1 0.00034 -0.00089 0.00026
As2 -0.00122 -0.00534 -0.00341
As3 0.02648 0.00906 0.00551
Ta1 0.00312 0.01906 -0.00728

Cu3 moved by -0.01500 0.00002 -0.00003; energy -161178.637260
O1 -0.00642 0.01159 0.00239
O2 -0.00007 -0.00130 -0.00033
O3 0.00218 0.00144 -0.00192
O4 -0.00013 -0.00023 -0.00009
O5 0.00066 0.00015 -0.00031
O6 0.00034 -0.00125 -0.00034
O7 -0.00007 0.00026 0.00035
O8 -0.00054 0.00046 -0.00024
O9 0.00125 0.00221 -0.00139
O10 0.00232 0.00024 -0.00052
O11 -0.00094 -0.00001 0.00059
O12 -0.00564 -0.00045 -0.00126
O13 -0.04039 0.00254 -0.03593
O14 -0.00065 -0.00132 0.00100
O15 -0.00037 0.00086 0.00518
O16 -0.00183 0.00039 -0.00228
O17 0.00000 -0.00058 -0.00055
O18 -0.03505 0.00752 -0.04952
O19 -0.00156 0.00277 0.00166
O20 0.00154 0.00030 -0.00019
O21 -0.00075 0.00076 0.00092
O22 -0.00079 0.00093 -0.00201
O23 0.00042 -0.00182 0.00261
O24 0.00266 0.00006 0.00092
P1 0.01390 -0.00634 -0.01401
V1 -0.00179 -0.00100 -0.00240
Cu1 -0.01758 0.00035 0.01730
Cu2 -0.00228 0.00114 0.00403
Cu3 0.13306 -0.00333 0.08249
Cu4 -0.00066 0.00060 -0.00024
Cu5 -0.01153 -0.00009 -0.00437
Cu6 0.00149 -0.00126 -0.00283
Cu7 -0.00109 0.00460 -0.00135
Cu8 -0.00009 -0.00071 -0.00087
Cu9 -0.00043 -0.00046 0.00034
Cu10 0.00005 -0.00014 -0.00023
Cu11 0.00104 0.00005 0.00060
Cu12 0.00029 -0.00014 0.00044
Cu13 -0.00103 -0.00126 0.00017
Cu14 -0.00007 0.00317 -0.00168
Cu15 -0.00041 0.00045 -0.00001
Cu16 0.00019 -0.00045 -0.00038
Cu17 -0.00015 0.00012 0.00027
Cu18 -0.00015 0.00063 -0.00032
As1 -0.00024 0.00060 0.00089
As2 0.00093 0.00475 0.00314
As3 -0.02713 -0.00880 -0.00658
Ta1 -0.00247 -0.01802 0.00689

Cu3 moved by -0.00500 0.01414 -0.00005; energy -161178.637909
O1 -0.00137 0.00413 0.00113
O2 0.00163 -0.00094 -0.00125
O3 0.00115 0.00065 -0.00114
O4 -0.00026 -0.00015 0.00083
O5 0.00022 -0.00001 -0.00027
O6 0.00107 -0.00225 -0.00301
O7 0.00005 -0.00003 0.00003
O8 0.00008 -0.00043 -0.00232
O9 0.00034 0.00195 -0.00040
O10 0.00047 -0.00024 -0.00025
O11 -0.00172 0.00061 0.00112
O12 -0.00191 -0.00106 -0.00027
O13 -0.01726 0.00868 -0.01913
O14 -0.00009 0.00226 0.00220
O15 -0.00047 -0.00038 0.00067
O16 -0.00006 -0.00022 -0.00012
O17 0.00040 -0.00108 -0.00166
O18 -0.01206 0.00929 -0.01951
O19 0.00002 0.00185 0.00202
O20 0.00022 -0.00009 -0.00108
O21 0.00021 0.00012 0.00005
O22 0.00043 -0.00043 -0.00061
O23 0.00040 -0.00120 0.00106
O24 0.00117 0.00001 0.00055
P1 0.00416 -0.00127 -0.00020
V1 -0.00072 -0.00040 -0.00142
Cu1 -0.00594 0.00156 0.00605
Cu2 -0.00096 -0.00052 0.00113
Cu3 0.04738 -0.03261 0.03370
Cu4 -0.00024 0.00064 0.00040
Cu5 -0.00331 -0.00068 -0.00123
Cu6 0.00074 -0.00112 -0.00050
Cu7 -0.00440 0.00505 -0.00517
Cu8 0.00019 0.00011 -0.00006
Cu9 -0.00023 0.00032 0.00009
Cu10 0.00010 -0.00025 -0.00027
Cu11 0.00460 -0.00055 -0.00163
Cu12 0.00010 0.00004 0.00048
Cu13 0.00057 0.00013 0.00066
Cu14 -0.00073 0.00180 -0.00070
Cu15 0.00022 0.00080 -0.00024
Cu16 0.00000 -0.00035 -0.00010
Cu17 -0.00058 -0.00140 -0.00076
Cu18 -0.00013 0.00015 0.00004
As1 0.00001 0.00084 0.00029
As2 -0.00845 0.01224 0.01488
As3 -0.00962 -0.00484 -0.00082
Ta1 0.00457 -0.00079 -0.00324

Cu3 moved by 0.00500 -0.01414 0.00005; energy -161178.637909
O1 0.00109 -0.00401 -0.00061
O2 -0.00173 0.00161 0.00156
O3 -0.00084 -0.00033 0.00009
O4 0.00036 0.00020 -0.00119
O5 0.00015 0.00014 -0.00031
O6 -0.00079 0.00187 0.00278
O7 -0.00031 -0.00009 0.00001
O8 0.00001 0.00080 0.00219
O9 -0.00087 -0.00190 -0.00015
O10 -0.00027 0.00003 0.00022
O11 0.00165 -0.00069 -0.00105
O12 0.00200 0.00113 -0.00029
O13 0.01760 -0.00809 0.01935
O14 0.00057 -0.00215 -0.00155
O15 0.00081 -0.00009 -0.00110
O16 0.00008 0.00019 0.00014
O17 -0.00028 0.00130 0.00203
O18 0.01211 -0.00993 0.01894
O19 0.00037 -0.00207 -0.00230
O20 0.00072 0.00041 0.00016
O21 -0.00197 -0.00007 0.00075
O22 -0.00025 0.00020 0.00074
O23 -0.00008 0.00036 -0.00104
O24 -0.00123 -0.00020 -0.00007
P1 -0.00482 0.00132 0.00123
V1 0.00085 0.00035 0.00077
Cu1 0.00605 -0.00175 -0.00574
Cu2 0.00087 0.00035 -0.00136
Cu3 -0.04724 0.03306 -0.03400
Cu4 -0.00006 -0.00026 -0.00008
Cu5 0.00295 0.00051 0.00090
Cu6 -0.00067 0.00110 0.00093
Cu7 0.00440 -0.00481 0.00561
Cu8 -0.00071 -0.00002 -0.00013
Cu9 0.00076 -0.00059 0.00051
Cu10 -0.00044 0.00018 -0.00001
Cu11 -0.00454 0.00042 0.00232
Cu12 0.00034 -0.00035 -0.00050
Cu13 -0.00093 -0.00030 -0.00043
Cu14 0.00013 -0.00144 0.00120
Cu15 -0.00008 -0.00072 0.00014
Cu16 -0.00017 0.00008 0.00026
Cu17 0.00030 0.00205 0.00063
Cu18 0.00022 -0.00040 0.00021
As1 0.00007 -0.00116 0.00087
As2 0.00840 -0.01311 -0.01556
As3 0.00940 0.00536 -0.00001
Ta1 -0.00395 0.00145 0.00295

Cu3 moved by -0.00368 -0.00557 0.01343; energy -161178.637315
O1 -0.00571 0.01025 0.00311
O2 -0.00048 -0.00056 0.00096
O3 0.00124 0.00253 -0.00244
O4 0.00027 0.00011 -0.00107
O5 -0.00025 0.00004 -0.00081
O6 -0.00089 0.00012 0.00251
O7 -0.00012 -0.00029 -0.00062
O8 0.00030 -0.00081 0.00029
O9 -0.00175 -0.00115 0.00018
O10 0.00185 0.00032 0.00002
O11 0.00008 -0.00005 0.00000
O12 0.00074 -0.00111 0.00130
O13 0.02589 -0.00543 0.04116
O14 -0.00079 -0.00132 0.00127
O15 -0.00014 -0.00041 -0.00447
O16 -0.00126 0.00103 -0.00215
O17 -0.00007 0.00091 0.00125
O18 0.03158 -0.01109 0.06372
O19 0.00146 -0.00385 -0.00131
O20 0.00032 0.00075 -0.00063
O21 -0.00089 0.00012 0.00051
O22 0.00005 -0.00007 0.00309
O23 -0.00043 -0.00003 -0.00187
O24 -0.00145 -0.00112 -0.00059
P1 -0.00202 0.01166 0.02444
V1 0.00046 -0.00201 0.00172
Cu1 -0.01864 0.00008 0.01016
Cu2 -0.00182 0.00182 0.00380
Cu3 -0.04149 0.01720 -0.14468
Cu4 0.00027 0.00044 0.00098
Cu5 0.00097 0.00009 -0.00542
Cu6 -0.00065 0.00211 0.00440
Cu7 0.00272 -0.00492 0.00185
Cu8 -0.00035 0.00031 0.00075
Cu9 0.00030 -0.00037 -0.00039
Cu10 -0.00037 -0.00087 0.00097
Cu11 -0.00133 0.00035 0.00020
Cu12 0.00003 0.00007 0.00121
Cu13 -0.00019 0.00029 -0.00026
Cu14 0.00057 -0.00266 0.00211
Cu15 0.00016 -0.00026 -0.00066
Cu16 -0.00022 0.00030 0.00131
Cu17 -0.00023 -0.00018 -0.00023
Cu18 0.00035 -0.00098 0.00097
As1 -0.00001 -0.00002 0.00200
As2 0.00243 0.00000 -0.00630
As3 0.01446 0.00664 -0.00602
Ta1 -0.00498 -0.01801 0.00370

Cu3 moved by 0.00368 0.00557 -0.01343; energy -161178.637315
O1 0.00657 -0.01024 -0.00302
O2 0.00039 0.00122 -0.00070
O3 -0.00093 -0.00217 0.00139
O4 -0.00018 -0.00006 0.00075
O5 0.00061 0.00009 0.00023
O6 0.00111 0.00000 -0.00281
O7 -0.00014 0.00017 0.00065
O8 -0.00019 0.00116 -0.00050
O9 0.00118 0.00117 -0.00073
O10 -0.00163 -0.00052 -0.00004
O11 -0.00014 -0.00007 0.00008
O12 -0.00072 0.00110 -0.00173
O13 -0.02359 0.00576 -0.03948
O14 0.00135 0.00147 -0.00066
O15 0.00046 -0.00006 0.00402
O16 0.00130 -0.00108 0.00214
O17 0.00021 -0.00071 -0.00090
O18 -0.03436 0.01064 -0.06687
O19 -0.00107 0.00357 0.00101
O20 0.00064 -0.00041 -0.00030
O21 -0.00084 -0.00006 0.00029
O22 0.00016 -0.00014 -0.00286
O23 0.00075 -0.00083 0.00191
O24 0.00132 0.00095 0.00102
P1 0.00154 -0.01126 -0.02302
V1 -0.00039 0.00193 -0.00239
Cu1 0.01773 -0.00011 -0.00948
Cu2 0.00178 -0.00205 -0.00408
Cu3 0.04237 -0.01770 0.14512
Cu4 -0.00056 -0.00005 -0.00065
Cu5 -0.00126 -0.00029 0.00512
Cu6 0.00073 -0.00217 -0.00402
Cu7 -0.00276 0.00517 -0.00152
Cu8 -0.00017 -0.00021 -0.00092
Cu9 0.00023 0.00009 0.00100
Cu10 0.00002 0.00078 -0.00123
Cu11 0.00149 -0.00046 0.00043
Cu12 0.00040 -0.00037 -0.00120
Cu13 -0.00020 -0.00047 0.00047
Cu14 -0.00119 0.00305 -0.00160
Cu15 -0.00001 0.00035 0.00055
Cu16 0.00005 -0.00057 -0.00115
Cu17 0.00000 0.00060 0.00002
Cu18 -0.00027 0.00074 -0.00072
As1 0.00011 -0.00029 -0.00087
As2 -0.00269 -0.00057 0.00601
As3 -0.01480 -0.00618 0.00517
Ta1 0.00559 0.01904 -0.00391

Cu4 moved by 0.01500 -0.00002 0.00003; energy -161178.637806
O1 -0.00016 0.00022 0.00001
O2 0.00073 0.00054 0.00130
O3 0.01768 -0.00740 -0.03010
O4 0.00047 -0.00040 0.00010
O5 0.00435 0.00029 0.00113
O6 0.00060 -0.00044 -0.00039
O7 0.00132 0.00053 0.00176
O8 0.01511 -0.01525 -0.01881
O9 -0.00030 -0.00036 -0.00082
O10 0.00010 -0.00092 0.00086
O11 -0.00010 -0.00002 0.00044
O12 -0.00512 -0.00050 -0.00328
O13 -0.00024 -0.00071 -0.00487
O14 0.00045 0.00026 -0.00025
O15 -0.00039 -0.00022 -0.00158
O16 0.00125 -0.00118 0.00070
O17 0.00016 -0.00133 0.00017
O18 -0.00011 0.00038 -0.00038
O19 -0.00198 0.00303 -0.00266
O20 0.00329 0.00163 -0.00022
O21 -0.00093 0.00023 0.00049
O22 -0.00049 -0.00032 0.00063
O23 0.00157 -0.00367 -0.00103
O24 -0.00027 0.00078 -0.00011
P1 0.01532 -0.00474 0.01942
V1 -0.00227 -0.01052 0.00248
Cu1 0.00223 -0.00016 -0.00091
Cu2 -0.00003 0.00077 0.00065
Cu3 0.00064 0.00005 0.00056
Cu4 -0.06044 0.03481 0.04306
Cu5 -0.00173 0.00033 -0.00061
Cu6 0.00028 -0.00218 -0.00088
Cu7 -0.00018 0.00087 0.00042
Cu8 0.00680 -0.00256 -0.00640
Cu9 0.00027 -0.00025 0.00031
Cu10 0.00029 0.00057 -0.00047
Cu11 0.00011 -0.00011 0.00031
Cu12 0.00595 -0.00036 0.00079
Cu13 -0.00055 -0.00092 0.00102
Cu14 0.00178 -0.00351 0.00473
Cu15 -0.00023 0.00018 -0.00015
Cu16 0.00077 -0.00068 -0.00040
Cu17 0.00032 0.00002 0.00055
Cu18 -0.00242 0.00507 -0.00289
As1 -0.00245 0.00508 -0.00495
As2 -0.00259 0.00254 0.00018
As3 -0.00034 -0.00024 -0.00058
Ta1 0.00146 0.00073 0.00067

Cu4 moved by -0.01500 0.00002 -0.00003; energy -161178.637810
O1 -0.00013 -0.00023 0.00055
O2 -0.00073 0.00013 -0.00099
O3 -0.01762 0.00694 0.02840
O4 -0.00034 0.00046 -0.00039
O5 -0.00391 -0.00008 -0.00177
O6 -0.00033 0.00066 0.00026
O7 -0.00151 -0.00073 -0.00163
O8 -0.01455 0.01611 0.01941
O9 -0.00022 0.00047 0.00021
O10 0.00004 0.00071 -0.00092
O11 0.00007 -0.00007 -0.00036
O12 0.00552 0.00058 0.00293
O13 0.00032 0.00077 0.00443
O14 0.00014 -0.00018 0.00077
O15 -0.00002 -0.00040 0.00089
O16 -0.00122 0.00117 -0.00070
O17 0.00001 0.00140 0.00007
O18 0.00053 -0.00066 0.00026
O19 0.00242 -0.00342 0.00239
O20 -0.00244 -0.00129 -0.00067
O21 -0.00081 -0.00020 0.00033
O22 0.00062 0.00011 -0.00066
O23 -0.00123 0.00285 0.00126
O24 0.00033 -0.00097 0.00062
P1 -0.01665 0.00514 -0.01826
V1 0.00243 0.01095 -0.00352
Cu1 -0.00211 0.00002 0.00108
Cu2 -0.00007 -0.00098 -0.00088
Cu3 -0.00040 -0.00012 -0.00073
Cu4 0.06027 -0.03445 -0.04278
Cu5 0.00156 -0.00053 0.00031
Cu6 -0.00012 0.00200 0.00126
Cu7 0.00012 -0.00064 -0.00011
Cu8 -0.00735 0.00272 0.00636
Cu9 0.00026 -0.00002 0.00031
Cu10 -0.00062 -0.00067 0.00018
Cu11 0.00005 0.00001 0.00035
Cu12 -0.00473 0.00020 -0.00060
Cu13 0.00021 0.00077 -0.00079
Cu14 -0.00241 0.00384 -0.00407
Cu15 0.00039 -0.00009 0.00006
Cu16 -0.00093 0.00043 0.00055
Cu17 -0.00057 0.00035 -0.00078
Cu18 0.00250 -0.00546 0.00322
As1 0.00226 -0.00546 0.00593
As2 0.00206 -0.00294 -0.00092
As3 -0.00027 0.00062 -0.00005
Ta1 -0.00080 0.00017 -0.00082

Cu4 moved by -0.00500 0.01414 -0.00005; energy -161178.637314
O1 -0.00014 -0.00058 0.00044
O2 -0.00136 0.00090 -0.00118
O3 -0.02348 0.02704 0.05849
O4 -0.00155 -0.00153 -0.00018
O5 -0.00643 0.00006 -0.00105
O6 -0.00105 0.00066 -0.00219
O7 -0.00079 0.00166 -0.00096
O8 -0.01846 0.03982 0.03332
O9 0.00023 -0.00075 -0.00045
O10 0.00020 0.00049 -0.00011
O11 -0.00210 -0.00021 0.00138
O12 0.00179 0.00055 0.00063
O13 -0.00030 0.00065 0.00074
O14 -0.00015 0.00002 0.00013
O15 0.00064 -0.00044 -0.00081
O16 -0.00014 0.00059 -0.00023
O17 -0.00111 0.00397 0.00107
O18 0.00040 -0.00232 0.00060
O19 0.00154 0.00007 0.00059
O20 0.00015 0.00060 0.00062
O21 -0.00125 -0.00084 0.00159
O22 0.00072 -0.00006 -0.00176
O23 -0.00227 0.00311 0.00073
O24 -0.00040 -0.00064 -0.00043
P1 -0.00569 -0.00159 -0.00369
V1 0.00098 0.02282 -0.00194
Cu1 -0.00232 -0.00099 0.00202
Cu2 0.00078 0.00092 0.00000
Cu3 -0.00042 0.00025 -0.00001
Cu4 0.05226 -0.11587 -0.09075
Cu5 0.00134 -0.00085 0.00221
Cu6 -0.00323 0.00886 0.00515
Cu7 0.00068 0.00014 0.00034
Cu8 -0.00532 -0.00037 0.00197
Cu9 0.00011 -0.00026 0.00039
Cu10 -0.00057 0.00044 0.00026
Cu11 -0.00028 0.00000 0.00027
Cu12 -0.00118 -0.00094 -0.00041
Cu13 -0.00220 0.00099 -0.00375
Cu14 -0.00466 0.01137 -0.01052
Cu15 0.00015 -0.00006 -0.00026
Cu16 -0.00015 0.00051 0.00043
Cu17 0.00007 0.00017 -0.00065
Cu18 -0.00042 -0.00063 0.00086
As1 0.01676 0.00906 -0.00403
As2 0.00910 -0.00958 0.01164
As3 0.00017 0.00210 0.00052
Ta1 -0.00066 0.00063 -0.00100

Cu4 moved by 0.00500 -0.01414 0.00005; energy -161178.637307
O1 -0.00015 0.00055 0.00013
O2 0.00135 -0.00025 0.00148
O3 0.02453 -0.02778 -0.06311
O4 0.00164 0.00160 -0.00011
O5 0.00670 0.00063 -0.00010
O6 0.00130 -0.00046 0.00205
O7 0.00059 -0.00181 0.00100
O8 0.01796 -0.03786 -0.03035
O9 -0.00075 0.00087 -0.00015
O10 -0.00004 -0.00072 0.00007
O11 0.00204 0.00009 -0.00130
O12 -0.00158 -0.00049 -0.00107
O13 0.00037 -0.00060 -0.00130
O14 0.00072 0.00007 0.00038
O15 -0.00038 -0.00014 0.00014
O16 0.00013 -0.00062 0.00025
O17 0.00129 -0.00399 -0.00092
O18 0.00003 0.00206 -0.00074
O19 -0.00112 -0.00037 -0.00094
O20 0.00077 -0.00029 -0.00155
O21 -0.00042 0.00085 -0.00086
O22 -0.00058 -0.00015 0.00175
O23 0.00267 -0.00405 -0.00052
O24 0.00046 0.00047 0.00094
P1 0.00472 0.00182 0.00533
V1 -0.00095 -0.02286 0.00082
Cu1 0.00247 0.00085 -0.00184
Cu2 -0.00087 -0.00114 -0.00025
Cu3 0.00069 -0.00032 -0.00014
Cu4 -0.05313 0.11607 0.09168
Cu5 -0.00154 0.00064 -0.00253
Cu6 0.00330 -0.00883 -0.00463
Cu7 -0.00074 0.00011 -0.00002
Cu8 0.00486 0.00045 -0.00216
Cu9 0.00042 -0.00002 0.00023
Cu10 0.00025 -0.00051 -0.00056
Cu11 0.00044 -0.00011 0.00039
Cu12 0.00166 0.00068 0.00041
Cu13 0.00182 -0.00111 0.00392
Cu14 0.00444 -0.01185 0.01201
Cu15 -0.00002 0.00015 0.00019
Cu16 -0.00001 -0.00079 -0.00030
Cu17 -0.00031 0.00020 0.00045
Cu18 0.00046 0.00040 -0.00064
As1 -0.01649 -0.00925 0.00502
As2 -0.00950 0.00924 -0.01223
As3 -0.00081 -0.00178 -0.00115
Ta1 0.00132 0.00030 0.00081

Cu4 moved by -0.00368 -0.00557 0.01343; energy -161178.637318
O1 -0.00020 -0.00060 -0.00016
O2 -0.00193 0.00049 -0.00063
O3 -0.02661 0.02144 0.07709
O4 0.00192 0.00279 -0.00022
O5 0.00555 0.00385 -0.00122
O6 -0.00007 0.00029 -0.00149
O7 0.00101 0.00013 0.00068
O8 -0.01305 0.02186 0.04032
O9 0.00040 0.00013 -0.00060
O10 0.00028 0.00037 -0.00045
O11 0.00280 0.00061 -0.00180
O12 0.00085 0.00016 0.00075
O13 -0.00060 -0.00012 0.00023
O14 0.00024 -0.00003 0.00019
O15 -0.00191 -0.00105 0.00110
O16 0.00066 -0.00059 0.00046
O17 -0.00082 -0.00028 0.00154
O18 0.00129 0.00107 -0.00204
O19 -0.00032 -0.00067 0.00062
O20 0.00082 0.00028 0.00005
O21 -0.00231 0.00100 0.00243
O22 0.00054 -0.00023 -0.00112
O23 -0.00080 0.00179 0.00128
O24 0.00046 -0.00024 0.00065
P1 0.00021 0.00208 -0.00339
V1 0.00221 0.01288 -0.01068
Cu1 -0.00343 0.00004 0.00238
Cu2 0.00029 -0.00042 -0.00110
Cu3 0.00051 0.00018 0.00071
Cu4 0.03986 -0.04005 -0.14576
Cu5 0.00246 0.00005 0.00438
Cu6 0.00054 -0.00046 -0.00553
Cu7 -0.00021 0.00016 0.00065
Cu8 -0.00588 0.00079 0.00092
Cu9 0.00021 -0.00006 0.00094
Cu10 0.00004 -0.00031 -0.00088
Cu11 0.00015 -0.00008 0.00124
Cu12 -0.00143 -0.00029 -0.00048
Cu13 0.00240 -0.00108 0.00401
Cu14 0.00496 -0.01225 0.00772
Cu15 -0.00027 -0.00028 0.00126
Cu16 -0.00043 -0.00052 -0.00037
Cu17 -0.00055 0.00022 0.00062
Cu18 0.00112 -0.00121 0.00028
As1 -0.01756 -0.01398 0.00455
As2 0.00856 0.00159 0.01903
As3 -0.00236 0.00014 0.00079
Ta1 0.00042 0.00038 0.00107

Cu4 moved by 0.00368 0.00557 -0.01343; energy -161178.637305
O1 -0.00009 0.00056 0.00073
O2 0.00188 0.00017 0.00092
O3 0.02845 -0.02501 -0.08231
O4 -0.00184 -0.00276 -0.00009
O5 -0.00534 -0.00317 0.00035
O6 0.00031 -0.00006 0.00132
O7 -0.00127 -0.00028 -0.00059
O8 0.01268 -0.01944 -0.03870
O9 -0.00091 0.00000 0.00001
O10 -0.00012 -0.00060 0.00043
O11 -0.00292 -0.00072 0.00189
O12 -0.00062 -0.00009 -0.00118
O13 0.00067 0.00016 -0.00080
O14 0.00035 0.00012 0.00032
O15 0.00219 0.00055 -0.00179
O16 -0.00066 0.00055 -0.00045
O17 0.00095 0.00028 -0.00123
O18 -0.00085 -0.00133 0.00191
O19 0.00074 0.00036 -0.00097
O20 -0.00002 0.00004 -0.00094
O21 0.00060 -0.00100 -0.00167
O22 -0.00040 0.00003 0.00111
O23 0.00117 -0.00257 -0.00100
O24 -0.00039 0.00006 -0.00011
P1 -0.00117 -0.00181 0.00503
V1 -0.00211 -0.01231 0.00972
Cu1 0.00361 -0.00019 -0.00221
Cu2 -0.00038 0.00020 0.00085
Cu3 -0.00025 -0.00025 -0.00086
Cu4 -0.04149 0.04165 0.14831
Cu5 -0.00270 -0.00027 -0.00475
Cu6 -0.00043 0.00036 0.00594
Cu7 0.00016 0.00009 -0.00032
Cu8 0.00538 -0.00068 -0.00112
Cu9 0.00032 -0.00022 -0.00032
Cu10 -0.00038 0.00024 0.00059
Cu11 0.00001 -0.00002 -0.00059
Cu12 0.00189 0.00000 0.00047
Cu13 -0.00282 0.00095 -0.00385
Cu14 -0.00518 0.01183 -0.00671
Cu15 0.00042 0.00037 -0.00134
Cu16 0.00027 0.00025 0.00051
Cu17 0.00033 0.00016 -0.00083
Cu18 -0.00109 0.00092 -0.00004
As1 0.01788 0.01391 -0.00350
As2 -0.00878 -0.00183 -0.01941
As3 0.00172 0.00019 -0.00145
Ta1 0.00021 0.00056 -0.00127

Cu5 moved by 0.01500 -0.00002 0.00003; energy -161178.637110
O1 -0.00142 0.00644 -0.00170
O2 -0.00042 -0.00065 -0.00042
O3 0.00000 0.00831 -0.00013
O4 -0.00042 -0.00105 -0.00001
O5 -0.00066 -0.00125 -0.00124
O6 0.00010 -0.00131 -0.00089
O7 -0.00054 0.00024 0.00009
O8 -0.00018 0.00048 -0.00016
O9 -0.00112 0.00206 0.00155
O10 0.00229 0.00017 -0.00080
O11 -0.00014 -0.00141 -0.00060
O12 -0.00684 0.00054 0.00546
O13 0.05811 0.00478 -0.01843
O14 0.00191 -0.00005 0.00095
O15 0.00125 0.00056 0.00634
O16 -0.00037 -0.00069 -0.00022
O17 -0.00030 -0.00086 0.00010
O18 -0.00225 0.00055 0.00330
O19 -0.00117 0.00558 0.00289
O20 0.00271 0.00067 -0.00101
O21 0.00042 0.00022 -0.00005
O22 0.06145 0.00744 -0.02161
O23 0.00062 -0.00109 0.00046
O24 -0.00048 0.00099 0.00301
P1 0.01194 -0.01189 -0.02295
V1 -0.00411 -0.01274 0.00421
Cu1 0.01291 0.00052 0.00402
Cu2 -0.00116 0.00039 0.00187
Cu3 0.01151 0.00071 0.00459
Cu4 -0.00180 0.00114 0.00300
Cu5 -0.15333 -0.00002 0.04262
Cu6 0.00022 -0.00021 -0.00008
Cu7 -0.00088 0.00514 0.00059
Cu8 0.00004 -0.00061 -0.00126
Cu9 0.00009 -0.00176 0.00055
Cu10 0.00007 0.00072 -0.00083
Cu11 0.00101 0.00009 0.00092
Cu12 0.00062 -0.00049 -0.00057
Cu13 -0.00082 -0.00161 0.00072
Cu14 -0.00001 0.00053 -0.00019
Cu15 -0.00063 0.00481 -0.00002
Cu16 0.00034 -0.00094 -0.00108
Cu17 0.00087 0.00017 0.00073
Cu18 -0.00034 0.00105 -0.00077
As1 0.00132 0.00208 0.00162
As2 0.00061 0.00153 0.00108
As3 0.01064 -0.00969 -0.01976
Ta1 -0.00166 -0.00965 0.00414

Cu5 moved by -0.01500 0.00002 -0.00003; energy -161178.637112
O1 0.00107 -0.00644 0.00189
O2 0.00031 0.00131 0.00071
O3 0.00045 -0.00813 -0.00033
O4 0.00052 0.00110 -0.00033
O5 0.00103 0.00137 0.00064
O6 0.00011 0.00154 0.00059
O7 0.00030 -0.00036 -0.00005
O8 0.00027 -0.00011 -0.00002
O9 0.00063 -0.00197 -0.00214
O10 -0.00214 -0.00039 0.00078
O11 0.00008 0.00130 0.00068
O12 0.00707 -0.00047 -0.00584
O13 -0.06389 -0.00496 0.02085
O14 -0.00130 0.00013 -0.00041
O15 -0.00087 -0.00107 -0.00699
O16 0.00041 0.00063 0.00028
O17 0.00044 0.00105 0.00026
O18 0.00276 -0.00084 -0.00347
O19 0.00159 -0.00594 -0.00323
O20 -0.00173 -0.00033 0.00005
O21 -0.00219 -0.00014 0.00082
O22 -0.05597 -0.00732 0.01862
O23 -0.00029 0.00023 -0.00043
O24 0.00053 -0.00115 -0.00253
P1 -0.01320 0.01222 0.02464
V1 0.00417 0.01262 -0.00466
Cu1 -0.01251 -0.00064 -0.00380
Cu2 0.00109 -0.00058 -0.00214
Cu3 -0.01145 -0.00079 -0.00480
Cu4 0.00151 -0.00077 -0.00267
Cu5 0.15347 -0.00017 -0.04296
Cu6 -0.00012 0.00016 0.00045
Cu7 0.00082 -0.00496 -0.00024
Cu8 -0.00056 0.00071 0.00109
Cu9 0.00045 0.00148 0.00004
Cu10 -0.00039 -0.00080 0.00056
Cu11 -0.00087 -0.00019 -0.00026
Cu12 -0.00019 0.00019 0.00055
Cu13 0.00043 0.00147 -0.00049
Cu14 -0.00060 -0.00011 0.00067
Cu15 0.00079 -0.00463 -0.00010
Cu16 -0.00051 0.00067 0.00123
Cu17 -0.00110 0.00021 -0.00095
Cu18 0.00043 -0.00130 0.00101
As1 -0.00122 -0.00238 -0.00048
As2 -0.00080 -0.00218 -0.00144
As3 -0.01109 0.01002 0.01887
Ta1 0.00228 0.01066 -0.00451

Cu5 moved by -0.00500 0.01414 -0.00005; energy -161178.638033
O1 -0.00157 -0.00265 -0.00099
O2 -0.00078 0.00118 0.00152
O3 -0.00138 -0.00251 -0.00113
O4 -0.00076 -0.00016 0.00008
O5 -0.00087 0.00117 0.00158
O6 0.00002 0.00053 0.00037
O7 -0.00012 -0.00041 -0.00033
O8 0.00001 -0.00019 -0.00038
O9 -0.00006 -0.00073 -0.00064
O10 -0.00049 0.00088 -0.00111
O11 -0.00005 0.00042 0.00057
O12 0.00291 -0.00051 -0.00228
O13 -0.01355 -0.00024 0.00501
O14 -0.00197 -0.00018 -0.00058
O15 -0.00039 -0.00045 -0.00265
O16 -0.00029 0.00050 -0.00034
O17 -0.00080 -0.00014 0.00056
O18 0.00133 -0.00039 -0.00140
O19 0.00052 -0.00158 -0.00063
O20 0.00027 0.00108 -0.00215
O21 -0.00278 -0.00097 -0.00023
O22 -0.01448 -0.00042 0.00689
O23 -0.00013 0.00005 -0.00015
O24 0.00010 -0.00034 -0.00096
P1 -0.00732 0.00533 0.01038
V1 0.00016 0.00714 -0.00351
Cu1 -0.00470 -0.00107 -0.00110
Cu2 0.00050 -0.00045 -0.00057
Cu3 -0.00369 -0.00088 -0.00165
Cu4 0.00081 -0.00074 -0.00078
Cu5 0.05098 -0.01408 -0.01225
Cu6 0.00018 0.00008 0.00054
Cu7 -0.00014 -0.00217 0.00041
Cu8 -0.00041 0.00025 0.00028
Cu9 0.00068 0.00192 -0.00029
Cu10 -0.00021 -0.00038 0.00015
Cu11 -0.00004 0.00061 0.00003
Cu12 0.00018 -0.00009 0.00031
Cu13 0.00004 0.00284 -0.00021
Cu14 -0.00026 0.00001 0.00043
Cu15 -0.00002 -0.00237 0.00047
Cu16 -0.00029 0.00014 0.00039
Cu17 -0.00012 0.00084 -0.00055
Cu18 0.00005 -0.00041 0.00032
As1 0.00228 0.00088 0.00099
As2 0.00165 0.00055 0.00013
As3 -0.00593 0.00397 0.00661
Ta1 0.00095 0.00413 -0.00116

Cu5 moved by 0.00500 -0.01414 0.00005; energy -161178.638035
O1 0.00130 0.00264 0.00151
O2 0.00072 -0.00053 -0.00125
O3 0.00170 0.00276 0.00020
O4 0.00086 0.00020 -0.00042
O5 0.00118 -0.00103 -0.00218
O6 0.00022 -0.00032 -0.00066
O7 -0.00015 0.00031 0.00036
O8 0.00010 0.00055 0.00021
O9 -0.00042 0.00082 0.00002
O10 0.00066 -0.00107 0.00109
O11 -0.00003 -0.00050 -0.00049
O12 -0.00277 0.00058 0.00196
O13 0.01322 0.00015 -0.00526
O14 0.00249 0.00040 0.00115
O15 0.00078 -0.00004 0.00211
O16 0.00029 -0.00056 0.00034
O17 0.00092 0.00033 -0.00020
O18 -0.00081 0.00008 0.00121
O19 -0.00013 0.00133 0.00035
O20 0.00066 -0.00078 0.00123
O21 0.00110 0.00091 0.00100
O22 0.01497 0.00036 -0.00725
O23 0.00047 -0.00093 0.00025
O24 -0.00002 0.00016 0.00143
P1 0.00629 -0.00521 -0.00910
V1 -0.00010 -0.00707 0.00291
Cu1 0.00483 0.00096 0.00124
Cu2 -0.00057 0.00025 0.00033
Cu3 0.00399 0.00081 0.00155
Cu4 -0.00111 0.00111 0.00108
Cu5 -0.05113 0.01379 0.01183
Cu6 -0.00008 -0.00012 -0.00016
Cu7 0.00006 0.00246 -0.00005
Cu8 -0.00011 -0.00016 -0.00046
Cu9 0.00000 -0.00271 0.00074
Cu10 -0.00013 0.00032 -0.00043
Cu11 0.00019 -0.00069 0.00063
Cu12 0.00026 -0.00022 -0.00035
Cu13 -0.00058 -0.00239 0.00058
Cu14 -0.00034 0.00040 0.00006
Cu15 0.00021 0.00242 -0.00058
Cu16 0.00013 -0.00041 -0.00024
Cu17 -0.00011 -0.00048 0.00034
Cu18 0.00003 0.00017 -0.00007
As1 -0.00212 -0.00120 0.00013
As2 -0.00188 -0.00119 -0.00048
As3 0.00526 -0.00342 -0.00706
Ta1 -0.00030 -0.00327 0.00090

Cu5 moved by -0.00368 -0.00557 0.01343; energy -161178.637768
O1 0.00029 0.00965 -0.00249
O2 -0.00043 -0.00039 0.00020
O3 0.00145 0.01170 -0.00359
O4 0.00039 0.00036 -0.00061
O5 -0.00013 -0.00069 -0.00030
O6 -0.00011 0.00044 0.00033
O7 -0.00025 -0.00040 -0.00008
O8 0.00000 -0.00029 -0.00038
O9 0.00029 -0.00167 -0.00159
O10 0.00097 -0.00016 0.00161
O11 -0.00052 0.00040 0.00055
O12 0.00334 0.00019 -0.00311
O13 -0.03859 -0.00155 0.01562
O14 0.00087 -0.00040 0.00207
O15 0.00094 -0.00098 -0.00442
O16 -0.00041 -0.00013 -0.00101
O17 0.00047 0.00038 -0.00046
O18 0.00184 -0.00045 -0.00249
O19 0.00110 -0.00376 -0.00173
O20 -0.00018 0.00000 0.00160
O21 -0.00049 0.00023 0.00194
O22 -0.03225 -0.00410 0.01437
O23 -0.00023 0.00012 -0.00030
O24 0.00127 -0.00118 -0.00267
P1 -0.01218 0.00715 0.01517
V1 0.00168 -0.01718 0.00126
Cu1 0.00101 0.00072 -0.00576
Cu2 -0.00020 0.00120 0.00344
Cu3 0.00113 0.00034 -0.00526
Cu4 -0.00033 0.00233 0.00480
Cu5 0.07564 0.00732 -0.04931
Cu6 -0.00010 0.00044 0.00112
Cu7 0.00084 -0.00282 -0.00060
Cu8 -0.00034 0.00050 0.00128
Cu9 0.00061 0.00068 0.00087
Cu10 -0.00010 -0.00065 0.00029
Cu11 -0.00035 -0.00034 -0.00042
Cu12 0.00014 0.00034 0.00102
Cu13 -0.00005 0.00091 0.00051
Cu14 -0.00007 -0.00050 0.00092
Cu15 0.00127 -0.00263 -0.00090
Cu16 -0.00027 0.00043 0.00134
Cu17 -0.00047 -0.00007 -0.00087
Cu18 0.00026 -0.00146 0.00158
As1 0.00129 0.00051 0.00039
As2 0.00108 0.00031 -0.00002
As3 -0.01033 0.00761 0.01389
Ta1 0.00022 -0.01251 0.00220

Cu5 moved by 0.00368 0.00557 -0.01343; energy -161178.637769
O1 -0.00086 -0.00977 0.00297
O2 0.00034 0.00107 0.00009
O3 -0.00072 -0.01137 0.00279
O4 -0.00030 -0.00029 0.00030
O5 0.00048 0.00080 -0.00032
O6 0.00034 -0.00023 -0.00065
O7 0.00000 0.00029 0.00014
O8 0.00011 0.00065 0.00020
O9 -0.00079 0.00174 0.00097
O10 -0.00083 0.00000 -0.00171
O11 0.00046 -0.00048 -0.00044
O12 -0.00316 -0.00012 0.00280
O13 0.03608 0.00187 -0.01579
O14 -0.00023 0.00047 -0.00153
O15 -0.00054 0.00046 0.00384
O16 0.00041 0.00006 0.00100
O17 -0.00033 -0.00020 0.00079
O18 -0.00130 0.00016 0.00227
O19 -0.00068 0.00347 0.00143
O20 0.00111 0.00028 -0.00247
O21 -0.00130 -0.00016 -0.00113
O22 0.03522 0.00367 -0.01514
O23 0.00056 -0.00096 0.00042
O24 -0.00124 0.00103 0.00315
P1 0.01096 -0.00691 -0.01385
V1 -0.00154 0.01697 -0.00198
Cu1 -0.00086 -0.00084 0.00588
Cu2 0.00014 -0.00144 -0.00373
Cu3 -0.00090 -0.00041 0.00518
Cu4 0.00003 -0.00191 -0.00445
Cu5 -0.07629 -0.00757 0.04928
Cu6 0.00019 -0.00049 -0.00074
Cu7 -0.00090 0.00303 0.00095
Cu8 -0.00018 -0.00039 -0.00144
Cu9 -0.00005 -0.00095 -0.00026
Cu10 -0.00024 0.00061 -0.00059
Cu11 0.00050 0.00025 0.00107
Cu12 0.00030 -0.00065 -0.00105
Cu13 -0.00037 -0.00105 -0.00030
Cu14 -0.00053 0.00090 -0.00041
Cu15 -0.00111 0.00275 0.00079
Cu16 0.00010 -0.00071 -0.00120
Cu17 0.00024 0.00043 0.00066
Cu18 -0.00018 0.00122 -0.00133
As1 -0.00116 -0.00084 0.00067
As2 -0.00129 -0.00095 -0.00029
As3 0.00986 -0.00717 -0.01439
Ta1 0.00045 0.01366 -0.00246

Cu6 moved by 0.01500 -0.00002 0.00003; energy -161178.637990
O1 0.00113 -0.00028 0.00185
O2 -0.00069 0.00006 -0.00001
O3 0.00012 0.00000 -0.00103
O4 0.00080 0.00033 -0.00183
O5 -0.00133 -0.00176 -0.00251
O6 0.00012 -0.00010 -0.00117
O7 0.00042 -0.00254 -0.00056
O8 0.00494 -0.00967 0.00360
O9 -0.00027 -0.00044 -0.00114
O10 0.00001 -0.00107 0.00005
O11 -0.00073 0.00004 0.00054
O12 0.00001 -0.00083 0.00012
O13 -0.00013 -0.00037 -0.00084
O14 0.00037 0.00012 -0.00046
O15 0.00069 -0.00039 -0.00002
O16 0.00048 -0.00028 0.00083
O17 -0.00054 0.00119 -0.00084
O18 -0.00081 -0.00188 -0.00348
O19 0.00120 -0.00042 0.00071
O20 0.00127 0.00061 -0.00045
O21 -0.00112 -0.00017 0.00060
O22 -0.00116 -0.00003 0.00118
O23 0.00714 -0.01725 0.00570
O24 -0.00099 -0.00143 -0.00070
P1 -0.00041 0.00230 0.00136
V1 0.00297 -0.00272 0.00541
Cu1 -0.00009 -0.00015 0.00003
Cu2 0.00416 0.00005 -0.00108
Cu3 -0.00132 0.00020 -0.00115
Cu4 0.00004 -0.00318 -0.00063
Cu5 0.00006 0.00011 -0.00020
Cu6 -0.03604 0.04295 -0.00369
Cu7 0.00016 0.00013 0.00018
Cu8 -0.00211 -0.00036 0.00024
Cu9 0.00064 -0.00012 0.00041
Cu10 -0.00122 -0.00034 -0.00049
Cu11 -0.00020 0.00008 -0.00013
Cu12 0.00101 0.00000 -0.00035
Cu13 -0.00103 -0.00001 -0.00043
Cu14 0.00069 -0.00517 -0.00017
Cu15 -0.00009 -0.00028 0.00008
Cu16 0.00017 -0.00040 -0.00064
Cu17 0.00011 0.00025 0.00023
Cu18 0.00067 -0.00008 0.00035
As1 0.00621 0.00147 -0.00235
As2 0.00522 -0.00424 0.00672
As3 0.00935 0.00235 -0.00507
Ta1 0.00010 0.00369 0.00123

Cu6 moved by -0.01500 0.00002 -0.00003; energy -161178.637991
O1 -0.00140 0.00020 -0.00127
O2 0.00065 0.00059 0.00033
O3 0.00016 0.00036 -0.00003
O4 -0.00068 -0.00021 0.00148
O5 0.00169 0.00187 0.00186
O6 0.00014 0.00033 0.00092
O7 -0.00048 0.00237 0.00064
O8 -0.00480 0.00969 -0.00350
O9 -0.00027 0.00051 0.00057
O10 0.00013 0.00086 -0.00010
O11 0.00065 -0.00013 -0.00044
O12 0.00026 0.00089 -0.00051
O13 0.00020 0.00043 0.00032
O14 0.00024 -0.00005 0.00098
O15 -0.00033 -0.00011 -0.00059
O16 -0.00043 0.00025 -0.00080
O17 0.00073 -0.00109 0.00125
O18 0.00125 0.00161 0.00347
O19 -0.00080 0.00011 -0.00103
O20 -0.00043 -0.00029 -0.00049
O21 -0.00064 0.00023 0.00017
O22 0.00128 -0.00020 -0.00120
O23 -0.00676 0.01687 -0.00597
O24 0.00090 0.00130 0.00120
P1 -0.00065 -0.00202 0.00014
V1 -0.00260 0.00263 -0.00591
Cu1 0.00026 0.00002 0.00015
Cu2 -0.00360 -0.00023 0.00099
Cu3 0.00156 -0.00027 0.00097
Cu4 -0.00035 0.00361 0.00102
Cu5 -0.00028 -0.00029 -0.00014
Cu6 0.03571 -0.04301 0.00389
Cu7 -0.00022 0.00011 0.00014
Cu8 0.00166 0.00045 -0.00038
Cu9 -0.00011 -0.00015 0.00020
Cu10 0.00086 0.00027 0.00016
Cu11 0.00035 -0.00018 0.00078
Cu12 -0.00059 -0.00032 0.00033
Cu13 0.00066 -0.00012 0.00067
Cu14 -0.00126 0.00557 0.00063
Cu15 0.00026 0.00038 -0.00018
Cu16 -0.00073 0.00010 0.00066
Cu17 -0.00035 0.00013 -0.00046
Cu18 -0.00057 -0.00014 -0.00010
As1 -0.00624 -0.00179 0.00340
As2 -0.00562 0.00356 -0.00727
As3 -0.00987 -0.00198 0.00451
Ta1 0.00049 -0.00272 -0.00143

Cu6 moved by -0.00500 0.01414 -0.00005; energy -161178.636979
O1 -0.00097 -0.00155 -0.00035
O2 0.00220 0.00036 0.00201
O3 0.00027 0.00025 0.00049
O4 0.00063 0.00117 -0.00083
O5 0.00403 0.00071 0.00038
O6 0.00093 -0.00001 0.00218
O7 -0.00026 0.00186 0.00085
O8 -0.01012 0.05527 -0.01239
O9 0.00026 0.00190 -0.00106
O10 -0.00071 -0.00104 0.00027
O11 0.00059 0.00011 -0.00033
O12 -0.00061 -0.00058 -0.00052
O13 0.00017 -0.00003 -0.00046
O14 0.00107 -0.00030 0.00020
O15 -0.00111 -0.00033 -0.00076
O16 -0.00138 -0.00042 -0.00059
O17 0.00160 -0.00255 0.00309
O18 0.00301 0.00056 0.00357
O19 -0.00035 -0.00076 -0.00063
O20 -0.00005 -0.00012 0.00011
O21 -0.00021 0.00000 0.00007
O22 0.00154 0.00021 -0.00116
O23 -0.01537 0.07623 -0.02710
O24 0.00083 0.00105 0.00123
P1 0.00100 0.00101 0.00206
V1 -0.01058 0.00747 -0.01545
Cu1 0.00015 0.00012 0.00032
Cu2 -0.00185 -0.00122 -0.00037
Cu3 0.00176 -0.00081 0.00255
Cu4 -0.00215 0.00938 0.00284
Cu5 -0.00034 -0.00012 0.00029
Cu6 0.05249 -0.16281 0.04555
Cu7 -0.00036 0.00008 0.00003
Cu8 0.00440 0.00068 0.00015
Cu9 0.00004 -0.00012 -0.00002
Cu10 0.00563 0.00134 -0.00060
Cu11 0.00058 -0.00010 0.00015
Cu12 0.00007 0.00066 0.00053
Cu13 0.00075 -0.00057 0.00200
Cu14 -0.00420 0.01312 0.00357
Cu15 0.00045 0.00053 -0.00033
Cu16 -0.00134 -0.00039 -0.00033
Cu17 -0.00038 0.00029 -0.00026
Cu18 -0.00010 0.00087 -0.00012
As1 -0.00893 -0.00476 0.00388
As2 -0.01316 0.00714 -0.01985
As3 -0.01178 -0.00643 0.00447
Ta1 0.00185 0.00259 0.00067

Cu6 moved by 0.00500 -0.01414 0.00005; energy -161178.636989
O1 0.00067 0.00151 0.00090
O2 -0.00225 0.00031 -0.00173
O3 0.00002 0.00015 -0.00157
O4 -0.00055 -0.00111 0.00054
O5 -0.00360 -0.00058 -0.00127
O6 -0.00071 0.00026 -0.00241
O7 0.00002 -0.00198 -0.00082
O8 0.01155 -0.06044 0.01481
O9 -0.00077 -0.00179 0.00046
O10 0.00087 0.00083 -0.00031
O11 -0.00066 -0.00022 0.00041
O12 0.00088 0.00065 0.00012
O13 -0.00009 0.00009 -0.00007
O14 -0.00048 0.00037 0.00033
O15 0.00150 -0.00018 0.00013
O16 0.00139 0.00038 0.00060
O17 -0.00142 0.00262 -0.00270
O18 -0.00270 -0.00087 -0.00325
O19 0.00078 0.00044 0.00032
O20 0.00086 0.00042 -0.00102
O21 -0.00153 0.00003 0.00070
O22 -0.00140 -0.00043 0.00114
O23 0.01379 -0.06977 0.02295
O24 -0.00074 -0.00123 -0.00071
P1 -0.00207 -0.00070 -0.00055
V1 0.01083 -0.00748 0.01479
Cu1 0.00002 -0.00026 -0.00014
Cu2 0.00178 0.00102 0.00013
Cu3 -0.00151 0.00073 -0.00269
Cu4 0.00190 -0.00917 -0.00254
Cu5 0.00012 -0.00007 -0.00063
Cu6 -0.05198 0.16108 -0.04404
Cu7 0.00032 0.00016 0.00030
Cu8 -0.00501 -0.00062 -0.00030
Cu9 0.00048 -0.00015 0.00064
Cu10 -0.00582 -0.00136 0.00028
Cu11 -0.00043 0.00000 0.00050
Cu12 0.00036 -0.00096 -0.00055
Cu13 -0.00112 0.00045 -0.00180
Cu14 0.00349 -0.01240 -0.00300
Cu15 -0.00030 -0.00044 0.00025
Cu16 0.00114 0.00012 0.00046
Cu17 0.00015 0.00009 0.00004
Cu18 0.00018 -0.00111 0.00036
As1 0.00906 0.00446 -0.00289
As2 0.01306 -0.00799 0.01975
As3 0.01112 0.00674 -0.00502
Ta1 -0.00120 -0.00164 -0.00086

Cu6 moved by -0.00368 -0.00557 0.01343; energy -161178.637583
O1 -0.00102 -0.00095 0.00114
O2 -0.00158 0.00033 -0.00091
O3 0.00027 -0.00134 -0.00110
O4 0.00105 0.00112 0.00118
O5 0.00558 0.00293 -0.00226
O6 -0.00096 0.00130 -0.00241
O7 0.00087 0.00032 0.00119
O8 0.00745 -0.03618 0.01604
O9 0.00144 0.00128 0.00087
O10 0.00027 0.00059 -0.00047
O11 0.00333 -0.00013 -0.00214
O12 -0.00008 0.00017 -0.00073
O13 -0.00006 -0.00031 -0.00032
O14 -0.00031 -0.00008 0.00017
O15 0.00055 -0.00067 0.00001
O16 0.00063 0.00049 0.00053
O17 -0.00031 0.00081 -0.00145
O18 0.00423 0.00477 0.00320
O19 -0.00015 -0.00088 0.00007
O20 0.00038 0.00008 -0.00085
O21 -0.00213 0.00133 0.00040
O22 0.00319 -0.00025 -0.00204
O23 0.00733 -0.04517 0.02203
O24 0.00149 0.00048 0.00191
P1 -0.00014 0.00190 0.00086
V1 0.01008 -0.00694 0.00926
Cu1 -0.00004 0.00019 0.00080
Cu2 0.00026 0.00018 -0.00020
Cu3 0.00274 0.00048 0.00438
Cu4 -0.00036 0.00210 -0.00475
Cu5 -0.00032 0.00009 0.00063
Cu6 -0.01001 0.08805 -0.06721
Cu7 -0.00007 0.00008 0.00113
Cu8 -0.00335 -0.00087 -0.00147
Cu9 -0.00011 -0.00020 0.00114
Cu10 -0.00427 -0.00164 -0.00060
Cu11 -0.00016 -0.00059 0.00229
Cu12 -0.00023 -0.00014 -0.00078
Cu13 0.00214 -0.00009 0.00409
Cu14 0.00037 0.00183 -0.00534
Cu15 -0.00054 0.00019 0.00077
Cu16 0.00065 -0.00007 0.00030
Cu17 -0.00027 0.00021 0.00080
Cu18 -0.00037 0.00000 -0.00047
As1 -0.01807 -0.00364 0.00496
As2 0.00921 -0.00879 0.01253
As3 -0.01989 -0.00368 0.00338
Ta1 0.00129 0.00129 -0.00056

Cu6 moved by 0.00368 0.00557 -0.01343; energy -161178.637575
O1 0.00072 0.00088 -0.00060
O2 0.00154 0.00035 0.00121
O3 0.00004 0.00178 -0.00003
O4 -0.00094 -0.00106 -0.00156
O5 -0.00517 -0.00307 0.00158
O6 0.00115 -0.00104 0.00216
O7 -0.00117 -0.00041 -0.00114
O8 -0.00632 0.03390 -0.01570
O9 -0.00196 -0.00116 -0.00139
O10 -0.00011 -0.00080 0.00047
O11 -0.00349 0.00003 0.00226
O12 0.00034 -0.00010 0.00030
O13 0.00013 0.00036 -0.00022
O14 0.00092 0.00016 0.00036
O15 -0.00020 0.00017 -0.00067
O16 -0.00059 -0.00055 -0.00047
O17 0.00048 -0.00071 0.00191
O18 -0.00400 -0.00461 -0.00291
O19 0.00059 0.00057 -0.00039
O20 0.00050 0.00023 -0.00008
O21 0.00044 -0.00134 0.00030
O22 -0.00300 0.00003 0.00202
O23 -0.00855 0.04815 -0.02309
O24 -0.00140 -0.00065 -0.00139
P1 -0.00090 -0.00161 0.00070
V1 -0.00991 0.00694 -0.00960
Cu1 0.00020 -0.00033 -0.00061
Cu2 -0.00034 -0.00042 -0.00005
Cu3 -0.00245 -0.00054 -0.00449
Cu4 0.00008 -0.00174 0.00517
Cu5 0.00010 -0.00029 -0.00097
Cu6 0.01059 -0.08940 0.06774
Cu7 0.00003 0.00017 -0.00080
Cu8 0.00280 0.00094 0.00130
Cu9 0.00063 -0.00007 -0.00055
Cu10 0.00400 0.00163 0.00031
Cu11 0.00031 0.00050 -0.00164
Cu12 0.00066 -0.00017 0.00077
Cu13 -0.00257 -0.00003 -0.00393
Cu14 -0.00098 -0.00137 0.00577
Cu15 0.00072 -0.00009 -0.00088
Cu16 -0.00083 -0.00019 -0.00017
Cu17 0.00005 0.00017 -0.00103
Cu18 0.00046 -0.00023 0.00072
As1 0.01849 0.00336 -0.00393
As2 -0.00941 0.00796 -0.01303
As3 0.01903 0.00401 -0.00401
Ta1 -0.00068 -0.00031 0.00030

Cu7 moved by 0.01500 -0.00002 0.00003; energy -161178.637369
O1 0.00037 0.00054 0.00036
O2 0.00465 0.00055 0.00200
O3 0.00024 -0.00073 0.00061
O4 0.00660 -0.00604 -0.00355
O5 -0.00089 -0.00220 -0.00035
O6 0.03553 -0.00404 0.02302
O7 0.00048 -0.00232 0.00161
O8 0.00102 -0.00081 -0.00232
O9 -0.00270 -0.00045 0.00071
O10 -0.00038 -0.00001 0.00072
O11 0.00142 -0.00103 -0.00089
O12 0.00022 0.00151 0.00028
O13 0.00022 0.00093 -0.00070
O14 0.00066 0.00034 0.00023
O15 0.00100 -0.00075 0.00053
O16 0.00001 -0.00031 -0.00014
O17 0.00112 -0.00126 -0.00147
O18 -0.00062 -0.00004 -0.00019
O19 0.00036 0.00088 0.00047
O20 0.02854 -0.00791 0.05285
O21 0.00306 -0.00114 -0.00028
O22 -0.00041 -0.00087 -0.00057
O23 -0.00074 -0.00121 0.00097
O24 -0.00016 0.00081 -0.00124
P1 -0.00152 -0.00452 -0.00234
V1 0.01852 0.00635 -0.00050
Cu1 0.00071 0.00020 0.00050
Cu2 -0.00028 -0.00004 -0.00056
Cu3 0.00119 -0.00437 0.00150
Cu4 -0.00030 0.00090 0.00021
Cu5 -0.00099 -0.00050 0.00041
Cu6 0.00025 -0.00032 0.00006
Cu7 -0.11858 0.00544 -0.07038
Cu8 0.00015 -0.00036 -0.00004
Cu9 0.01677 -0.00136 -0.01486
Cu10 0.00192 -0.00201 -0.00457
Cu11 0.01027 -0.00039 0.00557
Cu12 0.00015 0.00007 -0.00058
Cu13 0.00036 -0.00025 0.00063
Cu14 -0.00035 0.00012 0.00031
Cu15 0.00080 0.00101 0.00012
Cu16 -0.00010 -0.00242 0.00147
Cu17 -0.00059 -0.00006 -0.00013
Cu18 -0.00135 0.00115 0.00258
As1 0.00340 0.02089 -0.00370
As2 -0.01242 0.00514 0.01275
As3 0.00153 0.00153 0.00018
Ta1 0.00088 -0.00069 -0.00130

Cu7 moved by -0.01500 0.00002 -0.00003; energy -161178.637366
O1 -0.00066 -0.00057 0.00021
O2 -0.00453 0.00014 -0.00154
O3 0.00008 0.00106 -0.00164
O4 -0.00748 0.00581 0.00406
O5 0.00122 0.00231 -0.00026
O6 -0.03684 0.00433 -0.02610
O7 -0.00069 0.00218 -0.00155
O8 -0.00090 0.00117 0.00199
O9 0.00215 0.00056 -0.00128
O10 0.00051 -0.00020 -0.00074
O11 -0.00144 0.00092 0.00097
O12 0.00002 -0.00144 -0.00068
O13 -0.00010 -0.00080 0.00018
O14 -0.00011 -0.00021 0.00033
O15 -0.00062 0.00026 -0.00113
O16 0.00002 0.00027 0.00019
O17 -0.00093 0.00138 0.00179
O18 0.00104 -0.00025 0.00008
O19 0.00004 -0.00118 -0.00080
O20 -0.02674 0.00813 -0.05072
O21 -0.00476 0.00115 0.00089
O22 0.00052 0.00065 0.00059
O23 0.00112 0.00026 -0.00084
O24 0.00022 -0.00099 0.00178
P1 0.00056 0.00477 0.00376
V1 -0.01848 -0.00628 0.00024
Cu1 -0.00054 -0.00033 -0.00031
Cu2 0.00019 -0.00015 0.00029
Cu3 -0.00090 0.00425 -0.00163
Cu4 0.00000 -0.00050 0.00012
Cu5 0.00072 0.00032 -0.00073
Cu6 -0.00014 0.00026 0.00030
Cu7 0.11919 -0.00460 0.07024
Cu8 -0.00065 0.00046 -0.00014
Cu9 -0.01516 0.00099 0.01431
Cu10 -0.00227 0.00194 0.00433
Cu11 -0.01022 0.00031 -0.00507
Cu12 0.00029 -0.00038 0.00054
Cu13 -0.00072 0.00009 -0.00041
Cu14 -0.00026 0.00030 0.00017
Cu15 -0.00063 -0.00090 -0.00023
Cu16 -0.00007 0.00217 -0.00132
Cu17 0.00035 0.00039 -0.00012
Cu18 0.00147 -0.00142 -0.00236
As1 -0.00337 -0.02140 0.00492
As2 0.01187 -0.00570 -0.01284
As3 -0.00213 -0.00115 -0.00087
Ta1 -0.00023 0.00160 0.00103

Cu7 moved by -0.00500 0.01414 -0.00005; energy -161178.637873
O1 -0.00058 -0.00055 0.00143
O2 -0.00150 -0.00007 0.00022
O3 0.00085 0.00259 -0.00054
O4 -0.00205 0.00379 0.00180
O5 -0.00077 0.00004 -0.00020
O6 -0.01583 0.00950 -0.01481
O7 0.00002 -0.00033 0.00043
O8 -0.00066 0.00049 -0.00004
O9 0.00052 -0.00011 -0.00062
O10 0.00026 -0.00011 -0.00046
O11 0.00002 0.00119 0.00161
O12 0.00359 -0.00094 -0.00237
O13 0.00039 -0.00224 -0.00187
O14 -0.00075 0.00073 0.00102
O15 -0.00039 -0.00063 -0.00494
O16 0.00019 0.00025 -0.00047
O17 -0.00009 0.00111 0.00152
O18 -0.00026 -0.00042 -0.00063
O19 0.00129 -0.00429 -0.00286
O20 -0.01104 0.01193 -0.02390
O21 -0.00512 0.00046 -0.00010
O22 0.00102 0.00004 -0.00039
O23 0.00013 -0.00043 0.00018
O24 -0.00003 -0.00073 0.00068
P1 -0.01008 0.01372 0.01805
V1 -0.00584 -0.00352 0.00185
Cu1 -0.00067 0.00045 -0.00045
Cu2 0.00020 -0.00025 -0.00027
Cu3 -0.00444 0.00485 -0.00569
Cu4 0.00062 0.00023 0.00050
Cu5 0.00500 -0.00057 -0.00243
Cu6 0.00000 0.00003 0.00016
Cu7 0.04456 -0.03903 0.03320
Cu8 -0.00038 0.00050 0.00056
Cu9 -0.00451 0.00100 0.00559
Cu10 -0.00079 -0.00091 0.00074
Cu11 -0.00203 -0.00053 -0.00034
Cu12 -0.00012 0.00020 0.00059
Cu13 0.00030 0.00061 -0.00013
Cu14 -0.00041 0.00013 0.00026
Cu15 0.00077 0.00015 0.00059
Cu16 -0.00083 0.00151 -0.00054
Cu17 -0.00120 0.00093 -0.00072
Cu18 0.00142 -0.00162 -0.00015
As1 0.00597 0.00134 -0.00451
As2 0.00378 -0.00206 -0.00129
As3 -0.00058 0.00006 -0.00060
Ta1 0.00004 0.00150 0.00034

Cu7 moved by 0.00500 -0.01414 0.00005; energy -161178.637871
O1 0.00028 0.00051 -0.00083
O2 0.00153 0.00074 0.00017
O3 -0.00058 -0.00219 -0.00055
O4 0.00214 -0.00386 -0.00211
O5 0.00112 0.00005 -0.00042
O6 0.01569 -0.00968 0.01371
O7 -0.00026 0.00016 -0.00037
O8 0.00077 -0.00015 -0.00030
O9 -0.00106 0.00024 0.00003
O10 -0.00013 -0.00011 0.00044
O11 -0.00001 -0.00133 -0.00162
O12 -0.00327 0.00101 0.00190
O13 -0.00035 0.00274 0.00131
O14 0.00129 -0.00065 -0.00045
O15 0.00075 0.00014 0.00422
O16 -0.00015 -0.00031 0.00052
O17 0.00025 -0.00100 -0.00122
O18 0.00069 0.00014 0.00051
O19 -0.00082 0.00385 0.00246
O20 0.01244 -0.01110 0.02341
O21 0.00328 -0.00041 0.00074
O22 -0.00088 -0.00026 0.00040
O23 0.00021 -0.00044 -0.00012
O24 0.00010 0.00055 -0.00012
P1 0.00884 -0.01317 -0.01613
V1 0.00556 0.00331 -0.00218
Cu1 0.00082 -0.00059 0.00064
Cu2 -0.00027 0.00004 0.00000
Cu3 0.00463 -0.00492 0.00542
Cu4 -0.00090 0.00017 -0.00015
Cu5 -0.00509 0.00043 0.00202
Cu6 0.00011 -0.00010 0.00020
Cu7 -0.04438 0.03900 -0.03256
Cu8 -0.00013 -0.00039 -0.00071
Cu9 0.00515 -0.00123 -0.00517
Cu10 0.00048 0.00079 -0.00106
Cu11 0.00232 0.00042 0.00099
Cu12 0.00055 -0.00049 -0.00060
Cu13 -0.00065 -0.00075 0.00034
Cu14 -0.00021 0.00029 0.00023
Cu15 -0.00062 -0.00004 -0.00071
Cu16 0.00065 -0.00174 0.00070
Cu17 0.00102 -0.00104 0.00035
Cu18 -0.00130 0.00132 0.00035
As1 -0.00590 -0.00134 0.00573
As2 -0.00430 0.00163 0.00137
As3 -0.00005 0.00028 -0.00009
Ta1 0.00064 -0.00057 -0.00065

Cu7 moved by -0.00368 -0.00557 0.01343; energy -161178.637323
O1 0.00021 0.00053 -0.00071
O2 0.00072 -0.00044 0.00136
O3 0.00009 0.00025 -0.00003
O4 -0.00326 0.00574 0.00224
O5 0.00233 0.00291 -0.00015
O6 0.01930 -0.00606 0.03408
O7 -0.00050 0.00295 -0.00183
O8 0.00029 -0.00004 -0.00216
O9 0.00062 0.00143 -0.00255
O10 -0.00034 -0.00017 -0.00048
O11 0.00011 0.00188 0.00088
O12 -0.00062 -0.00065 0.00097
O13 -0.00070 -0.00048 0.00198
O14 -0.00041 0.00029 0.00053
O15 0.00033 -0.00051 0.00077
O16 0.00001 -0.00016 0.00001
O17 0.00082 -0.00205 -0.00089
O18 0.00010 0.00050 -0.00032
O19 -0.00018 0.00119 0.00122
O20 0.02675 -0.01361 0.07515
O21 0.00295 -0.00060 0.00165
O22 -0.00025 0.00029 0.00034
O23 0.00173 -0.00148 0.00196
O24 -0.00008 0.00020 -0.00086
P1 0.00262 -0.00039 -0.00603
V1 0.00967 0.00567 -0.01154
Cu1 -0.00008 -0.00053 -0.00030
Cu2 -0.00018 -0.00037 0.00126
Cu3 0.00286 -0.00497 0.00166
Cu4 -0.00015 0.00018 0.00068
Cu5 -0.00139 0.00063 -0.00003
Cu6 0.00002 -0.00007 0.00116
Cu7 -0.03593 0.02249 -0.14053
Cu8 -0.00014 0.00037 0.00072
Cu9 -0.01535 0.00126 0.00893
Cu10 -0.00271 0.00248 0.00419
Cu11 -0.00029 0.00059 -0.00545
Cu12 0.00045 -0.00057 0.00065
Cu13 -0.00060 -0.00005 -0.00072
Cu14 -0.00020 0.00022 0.00088
Cu15 -0.00023 0.00034 -0.00094
Cu16 0.00123 -0.00338 0.00195
Cu17 0.00022 -0.00123 -0.00046
Cu18 -0.00072 0.00214 0.00546
As1 -0.00699 -0.02331 0.00358
As2 -0.00232 0.00786 0.01936
As3 0.00012 -0.00189 0.00098
Ta1 0.00006 0.00060 0.00136

Cu7 moved by 0.00368 0.00557 -0.01343; energy -161178.637330
O1 -0.00051 -0.00058 0.00127
O2 -0.00068 0.00117 -0.00105
O3 0.00019 0.00019 -0.00105
O4 0.00245 -0.00587 -0.00219
O5 -0.00198 -0.00278 -0.00044
O6 -0.02104 0.00611 -0.03622
O7 0.00026 -0.00304 0.00187
O8 -0.00019 0.00040 0.00186
O9 -0.00116 -0.00132 0.00197
O10 0.00048 -0.00005 0.00045
O11 -0.00015 -0.00195 -0.00082
O12 0.00088 0.00072 -0.00138
O13 0.00079 0.00064 -0.00249
O14 0.00098 -0.00018 0.00002
O15 0.00004 0.00004 -0.00137
O16 0.00003 0.00010 0.00004
O17 -0.00066 0.00220 0.00121
O18 0.00032 -0.00079 0.00020
O19 0.00060 -0.00150 -0.00156
O20 -0.02204 0.01400 -0.07179
O21 -0.00482 0.00058 -0.00109
O22 0.00038 -0.00051 -0.00034
O23 -0.00134 0.00058 -0.00186
O24 0.00014 -0.00039 0.00140
P1 -0.00363 0.00063 0.00751
V1 -0.01009 -0.00580 0.01112
Cu1 0.00025 0.00039 0.00049
Cu2 0.00010 0.00017 -0.00153
Cu3 -0.00262 0.00491 -0.00180
Cu4 -0.00014 0.00022 -0.00034
Cu5 0.00119 -0.00077 -0.00031
Cu6 0.00009 0.00001 -0.00079
Cu7 0.03478 -0.02162 0.13857
Cu8 -0.00037 -0.00027 -0.00089
Cu9 0.01694 -0.00167 -0.00889
Cu10 0.00233 -0.00252 -0.00444
Cu11 0.00049 -0.00068 0.00607
Cu12 -0.00001 0.00026 -0.00067
Cu13 0.00023 -0.00010 0.00093
Cu14 -0.00041 0.00021 -0.00039
Cu15 0.00039 -0.00024 0.00084
Cu16 -0.00138 0.00310 -0.00179
Cu17 -0.00047 0.00158 0.00022
Cu18 0.00084 -0.00236 -0.00517
As1 0.00695 0.02273 -0.00245
As2 0.00175 -0.00861 -0.01968
As3 -0.00072 0.00226 -0.00164
Ta1 0.00057 0.00035 -0.00162

Cu8 moved by 0.01500 -0.00002 0.00003; energy -161178.637884
O1 -0.00031 0.00053 0.00005
O2 -0.00112 0.00034 -0.00160
O3 0.00012 -0.00033 -0.00130
O4 -0.00004 0.00008 -0.00020
O5 0.00014 -0.00028 0.00046
O6 -0.00033 -0.00009 -0.00222
O7 0.00063 -0.00133 0.00109
O8 -0.00082 0.00127 -0.00252
O9 0.01328 -0.00600 -0.01875
O10 0.00429 0.00156 -0.00024
O11 -0.00001 0.00010 0.00002
O12 0.00209 0.00042 0.00180
O13 0.00013 -0.00063 0.00071
O14 0.00024 -0.00024 0.00002
O15 0.01467 -0.01453 -0.02590
O16 0.00222 0.00024 0.00215
O17 -0.00157 0.00109 -0.00120
O18 0.00183 0.00122 -0.00010
O19 0.00019 -0.00253 -0.00037
O20 0.00062 0.00150 -0.00105
O21 -0.00181 0.00001 0.00142
O22 -0.00038 0.00073 0.00017
O23 -0.00006 0.00077 -0.00034
O24 -0.00036 0.00007 0.00000
P1 -0.00312 0.00427 0.00110
V1 -0.00008 -0.00092 -0.00132
Cu1 -0.00014 -0.00006 0.00005
Cu2 0.00077 0.00019 -0.00031
Cu3 -0.00004 0.00039 -0.00003
Cu4 0.00694 -0.00274 -0.00545
Cu5 0.00019 -0.00014 -0.00020
Cu6 -0.00182 0.00435 -0.00200
Cu7 0.00038 0.00014 0.00042
Cu8 -0.05005 0.03183 0.03978
Cu9 0.00175 -0.00014 -0.00062
Cu10 -0.00019 0.00080 0.00038
Cu11 -0.00122 0.00020 -0.00046
Cu12 -0.00110 -0.00117 -0.00061
Cu13 -0.00052 0.00012 0.00005
Cu14 0.00026 -0.00010 0.00005
Cu15 0.00005 -0.00085 0.00139
Cu16 0.00370 -0.00630 0.00654
Cu17 0.00011 0.00014 0.00041
Cu18 0.00049 -0.00375 -0.00078
As1 0.00093 0.00017 0.00033
As2 0.01422 -0.00389 0.01483
As3 -0.00175 -0.01072 -0.00233
Ta1 -0.00340 0.00419 -0.00332

Cu8 moved by -0.01500 0.00002 -0.00003; energy -161178.637895
O1 0.00003 -0.00062 0.00050
O2 0.00101 0.00033 0.00183
O3 0.00018 0.00067 0.00025
O4 0.00013 -0.00003 -0.00012
O5 0.00023 0.00040 -0.00101
O6 0.00056 0.00031 0.00188
O7 -0.00089 0.00121 -0.00103
O8 0.00154 -0.00072 0.00233
O9 -0.01357 0.00654 0.01858
O10 -0.00423 -0.00188 0.00030
O11 -0.00007 -0.00020 0.00008
O12 -0.00195 -0.00037 -0.00227
O13 -0.00010 0.00068 -0.00145
O14 0.00032 0.00032 0.00052
O15 -0.01481 0.01366 0.02442
O16 -0.00223 -0.00020 -0.00224
O17 0.00170 -0.00089 0.00150
O18 -0.00135 -0.00148 -0.00007
O19 0.00017 0.00238 0.00015
O20 0.00033 -0.00121 0.00013
O21 0.00001 0.00004 -0.00055
O22 0.00047 -0.00084 -0.00012
O23 0.00038 -0.00163 0.00043
O24 0.00045 -0.00030 0.00036
P1 0.00250 -0.00423 0.00097
V1 0.00021 0.00086 0.00055
Cu1 0.00031 -0.00007 0.00013
Cu2 -0.00085 -0.00039 0.00006
Cu3 0.00031 -0.00045 -0.00010
Cu4 -0.00721 0.00308 0.00566
Cu5 -0.00041 -0.00004 -0.00015
Cu6 0.00192 -0.00429 0.00232
Cu7 -0.00042 0.00012 -0.00007
Cu8 0.04885 -0.03176 -0.03975
Cu9 -0.00116 -0.00012 0.00123
Cu10 -0.00013 -0.00087 -0.00070
Cu11 0.00132 -0.00028 0.00105
Cu12 0.00129 0.00082 0.00050
Cu13 0.00014 -0.00027 0.00015
Cu14 -0.00088 0.00051 0.00046
Cu15 0.00007 0.00094 -0.00150
Cu16 -0.00383 0.00614 -0.00652
Cu17 -0.00033 0.00024 -0.00062
Cu18 -0.00048 0.00366 0.00102
As1 -0.00084 -0.00047 0.00071
As2 -0.01415 0.00320 -0.01483
As3 0.00116 0.01061 0.00186
Ta1 0.00429 -0.00316 0.00317

Cu8 moved by -0.00500 0.01414 -0.00005; energy -161178.637351
O1 -0.00023 -0.00204 0.00052
O2 0.00062 0.00065 0.00090
O3 0.00022 -0.00078 -0.00047
O4 0.00016 -0.00039 -0.00006
O5 0.00063 0.00041 -0.00020
O6 -0.00045 0.00046 0.00006
O7 0.00000 0.00079 -0.00039
O8 0.00129 0.00008 -0.00022
O9 -0.01669 0.02543 0.04745
O10 -0.01119 -0.00365 0.00256
O11 -0.00031 -0.00013 -0.00011
O12 -0.00299 0.00052 -0.00190
O13 -0.00113 -0.00006 -0.00520
O14 -0.00044 0.00170 0.00240
O15 -0.01674 0.03582 0.04462
O16 0.00127 0.00143 -0.00093
O17 0.00150 0.00084 0.00075
O18 -0.00107 -0.00191 0.00104
O19 -0.00159 0.00547 0.00045
O20 -0.00012 -0.00255 0.00122
O21 0.00049 0.00020 -0.00212
O22 0.00060 -0.00153 -0.00011
O23 -0.00041 -0.00099 -0.00032
O24 -0.00158 0.00025 0.00112
P1 0.00952 -0.00960 0.01262
V1 0.00065 0.00230 0.00140
Cu1 0.00041 -0.00017 0.00036
Cu2 -0.00068 0.00026 -0.00018
Cu3 0.00090 0.00015 0.00052
Cu4 -0.00502 -0.00012 0.00158
Cu5 -0.00083 -0.00009 0.00012
Cu6 0.00031 -0.00097 0.00009
Cu7 -0.00054 0.00043 0.00044
Cu8 0.04632 -0.11269 -0.09280
Cu9 -0.00211 -0.00105 0.00198
Cu10 0.00051 0.00103 -0.00017
Cu11 0.00158 -0.00075 0.00315
Cu12 0.00028 -0.00025 -0.00029
Cu13 0.00006 -0.00030 0.00014
Cu14 -0.00029 0.00096 0.00020
Cu15 -0.00159 0.00128 -0.00427
Cu16 -0.00754 0.01695 -0.01674
Cu17 -0.00011 0.00010 -0.00054
Cu18 -0.00398 0.01133 0.00345
As1 -0.00080 -0.00016 -0.00007
As2 -0.00409 -0.00281 -0.00338
As3 -0.00142 0.02662 0.00852
Ta1 0.01663 0.00748 -0.00714

Cu8 moved by 0.00500 -0.01414 0.00005; energy -161178.637348
O1 -0.00006 0.00197 0.00002
O2 -0.00070 0.00002 -0.00063
O3 0.00007 0.00109 -0.00057
O4 -0.00007 0.00043 -0.00026
O5 -0.00025 -0.00028 -0.00037
O6 0.00071 -0.00024 -0.00034
O7 -0.00023 -0.00090 0.00045
O8 -0.00113 0.00034 0.00006
O9 0.01569 -0.02476 -0.04510
O10 0.01161 0.00282 -0.00209
O11 0.00025 0.00003 0.00022
O12 0.00317 -0.00043 0.00145
O13 0.00117 0.00014 0.00450
O14 0.00101 -0.00163 -0.00188
O15 0.01752 -0.03727 -0.04868
O16 -0.00132 -0.00142 0.00093
O17 -0.00137 -0.00066 -0.00041
O18 0.00155 0.00170 -0.00115
O19 0.00197 -0.00557 -0.00057
O20 0.00104 0.00281 -0.00214
O21 -0.00227 -0.00014 0.00298
O22 -0.00051 0.00144 0.00019
O23 0.00074 0.00010 0.00041
O24 0.00153 -0.00035 -0.00080
P1 -0.01024 0.00954 -0.01064
V1 -0.00049 -0.00231 -0.00216
Cu1 -0.00025 0.00005 -0.00018
Cu2 0.00059 -0.00047 -0.00006
Cu3 -0.00064 -0.00021 -0.00066
Cu4 0.00464 0.00053 -0.00124
Cu5 0.00062 -0.00009 -0.00047
Cu6 -0.00019 0.00089 0.00032
Cu7 0.00049 -0.00018 -0.00012
Cu8 -0.04649 0.11269 0.09308
Cu9 0.00269 0.00079 -0.00139
Cu10 -0.00084 -0.00108 -0.00012
Cu11 -0.00146 0.00066 -0.00255
Cu12 0.00011 -0.00010 0.00024
Cu13 -0.00041 0.00016 0.00004
Cu14 -0.00031 -0.00054 0.00030
Cu15 0.00174 -0.00121 0.00425
Cu16 0.00690 -0.01614 0.01576
Cu17 -0.00013 0.00028 0.00031
Cu18 0.00410 -0.01168 -0.00331
As1 0.00088 -0.00016 0.00112
As2 0.00381 0.00225 0.00297
As3 0.00094 -0.02634 -0.00878
Ta1 -0.01617 -0.00658 0.00709

Cu8 moved by -0.00368 -0.00557 0.01343; energy -161178.637221
O1 -0.00006 0.00082 0.00047
O2 0.00060 0.00045 0.00101
O3 0.00058 -0.00003 -0.00068
O4 0.00021 -0.00016 -0.00050
O5 0.00024 0.00038 -0.00097
O6 -0.00078 0.00000 -0.00015
O7 -0.00020 0.00007 0.00007
O8 -0.00026 -0.00080 0.00190
O9 -0.02156 0.02537 0.07619
O10 0.00917 0.00156 -0.00137
O11 -0.00014 -0.00014 -0.00055
O12 -0.00448 -0.00008 -0.00170
O13 -0.00014 -0.00010 -0.00513
O14 0.00100 -0.00044 -0.00136
O15 -0.01769 0.02528 0.05299
O16 -0.00115 -0.00167 0.00029
O17 -0.00051 -0.00049 0.00064
O18 -0.00039 -0.00210 0.00038
O19 -0.00126 0.00174 0.00171
O20 0.00238 0.00163 -0.00248
O21 -0.00027 -0.00026 -0.00151
O22 0.00001 -0.00189 -0.00087
O23 0.00028 -0.00054 0.00030
O24 0.00011 0.00000 0.00287
P1 0.01250 -0.00058 0.02740
V1 -0.00207 -0.00022 0.00141
Cu1 0.00072 -0.00011 0.00128
Cu2 -0.00028 -0.00016 -0.00067
Cu3 0.00060 0.00003 0.00083
Cu4 -0.00662 0.00135 0.00114
Cu5 -0.00099 -0.00009 0.00078
Cu6 0.00096 -0.00098 -0.00013
Cu7 0.00007 0.00063 0.00103
Cu8 0.03630 -0.04406 -0.16297
Cu9 -0.00269 -0.00028 0.00232
Cu10 0.00011 0.00023 -0.00055
Cu11 0.00218 -0.00023 0.00430
Cu12 -0.00019 -0.00040 -0.00025
Cu13 -0.00075 -0.00049 0.00106
Cu14 -0.00034 0.00024 -0.00038
Cu15 0.00175 -0.00062 0.00345
Cu16 0.00659 -0.01608 0.00770
Cu17 0.00013 0.00008 0.00096
Cu18 -0.00006 0.00097 -0.00514
As1 0.00007 -0.00033 0.00181
As2 -0.00032 0.00168 -0.00500
As3 -0.00050 0.01821 -0.00553
Ta1 -0.01287 -0.00738 0.00360

Cu8 moved by 0.00368 0.00557 -0.01343; energy -161178.637222
O1 -0.00022 -0.00096 0.00008
O2 -0.00070 0.00021 -0.00076
O3 -0.00029 0.00034 -0.00037
O4 -0.00012 0.00020 0.00018
O5 0.00012 -0.00026 0.00038
O6 0.00103 0.00022 -0.00012
O7 -0.00002 -0.00019 -0.00001
O8 0.00043 0.00120 -0.00206
O9 0.01999 -0.02206 -0.07283
O10 -0.00879 -0.00230 0.00138
O11 0.00006 0.00005 0.00065
O12 0.00469 0.00015 0.00126
O13 0.00018 0.00016 0.00441
O14 -0.00043 0.00051 0.00193
O15 0.01882 -0.02843 -0.05672
O16 0.00115 0.00163 -0.00033
O17 0.00066 0.00068 -0.00030
O18 0.00089 0.00189 -0.00055
O19 0.00168 -0.00187 -0.00208
O20 -0.00147 -0.00134 0.00155
O21 -0.00150 0.00031 0.00235
O22 0.00005 0.00184 0.00096
O23 0.00005 -0.00034 -0.00021
O24 -0.00002 -0.00025 -0.00259
P1 -0.01346 0.00041 -0.02588
V1 0.00221 0.00023 -0.00216
Cu1 -0.00056 -0.00001 -0.00110
Cu2 0.00020 -0.00004 0.00043
Cu3 -0.00034 -0.00009 -0.00097
Cu4 0.00632 -0.00097 -0.00080
Cu5 0.00078 -0.00010 -0.00113
Cu6 -0.00082 0.00093 0.00052
Cu7 -0.00012 -0.00037 -0.00071
Cu8 -0.03621 0.04348 0.16270
Cu9 0.00324 0.00003 -0.00172
Cu10 -0.00044 -0.00028 0.00026
Cu11 -0.00204 0.00015 -0.00366
Cu12 0.00057 0.00007 0.00022
Cu13 0.00038 0.00035 -0.00087
Cu14 -0.00026 0.00017 0.00088
Cu15 -0.00156 0.00069 -0.00352
Cu16 -0.00726 0.01678 -0.00799
Cu17 -0.00037 0.00030 -0.00120
Cu18 0.00012 -0.00115 0.00535
As1 0.00003 0.00002 -0.00075
As2 0.00004 -0.00229 0.00463
As3 -0.00009 -0.01814 0.00506
Ta1 0.01340 0.00840 -0.00381

Cu9 moved by 0.01500 -0.00002 0.00003; energy -161178.637238
O1 -0.00001 0.00123 0.00151
O2 0.03194 -0.00667 0.04406
O3 0.00093 0.00061 -0.00019
O4 -0.00240 -0.00116 0.00066
O5 -0.00081 0.00010 -0.00064
O6 0.00103 -0.00109 0.00183
O7 -0.00027 0.00042 -0.00139
O8 -0.00192 0.00027 -0.00022
O9 -0.00046 -0.00649 -0.00008
O10 0.00044 0.00063 -0.00004
O11 -0.00018 -0.00076 -0.00061
O12 0.00016 0.00008 -0.00060
O13 0.00095 -0.00004 -0.00094
O14 -0.00108 0.00026 0.00062
O15 -0.00003 0.00000 -0.00070
O16 0.00100 -0.00085 0.00050
O17 -0.00151 -0.00165 0.00114
O18 -0.00115 -0.00269 0.00066
O19 0.00048 0.00024 -0.00015
O20 0.00138 -0.00087 0.00145
O21 0.05726 -0.01173 0.04025
O22 0.00082 -0.00070 -0.00080
O23 0.00192 -0.00200 0.00110
O24 0.00100 -0.00213 0.00225
P1 -0.00042 -0.00073 0.00080
V1 -0.01368 0.00795 0.00735
Cu1 0.00085 0.00106 0.00085
Cu2 -0.00029 -0.00245 0.00178
Cu3 0.00082 -0.00030 0.00003
Cu4 -0.00014 0.00003 0.00004
Cu5 -0.00028 0.00025 0.00030
Cu6 0.00043 -0.00013 -0.00017
Cu7 0.01535 0.00062 -0.01273
Cu8 0.00121 -0.00199 -0.00386
Cu9 -0.13660 0.01243 -0.08996
Cu10 0.00007 -0.00050 0.00016
Cu11 0.01367 -0.00089 0.00554
Cu12 -0.00064 0.00058 0.00249
Cu13 0.00205 -0.00649 0.00221
Cu14 -0.00028 0.00094 0.00041
Cu15 0.00070 0.00069 -0.00019
Cu16 -0.00033 0.00014 -0.00039
Cu17 -0.00099 -0.00023 -0.00066
Cu18 -0.00014 0.00012 -0.00062
As1 0.00150 0.00129 0.00188
As2 0.02504 0.00660 0.00686
As3 0.00319 0.01997 -0.00731
Ta1 -0.00053 -0.00399 -0.00447

Cu9 moved by -0.01500 0.00002 -0.00003; energy -161178.637236
O1 -0.00028 -0.00129 -0.00092
O2 -0.03296 0.00767 -0.04684
O3 -0.00063 -0.00017 -0.00091
O4 0.00254 0.00123 -0.00101
O5 0.00117 0.00003 0.00002
O6 -0.00089 0.00139 -0.00198
O7 0.00002 -0.00052 0.00140
O8 0.00189 0.00010 -0.00004
O9 0.00039 0.00666 -0.00096
O10 -0.00026 -0.00082 0.00002
O11 0.00011 0.00067 0.00067
O12 0.00011 -0.00001 0.00017
O13 -0.00085 0.00006 0.00039
O14 0.00161 -0.00026 -0.00007
O15 0.00041 -0.00051 0.00005
O16 -0.00095 0.00079 -0.00046
O17 0.00160 0.00179 -0.00083
O18 0.00157 0.00237 -0.00076
O19 -0.00005 -0.00059 -0.00020
O20 -0.00070 0.00112 -0.00262
O21 -0.05619 0.01132 -0.03494
O22 -0.00078 0.00046 0.00080
O23 -0.00156 0.00109 -0.00092
O24 -0.00094 0.00196 -0.00170
P1 -0.00065 0.00107 0.00078
V1 0.01417 -0.00818 -0.00852
Cu1 -0.00067 -0.00119 -0.00064
Cu2 0.00021 0.00221 -0.00203
Cu3 -0.00057 0.00025 -0.00019
Cu4 -0.00015 0.00037 0.00030
Cu5 0.00007 -0.00035 -0.00060
Cu6 -0.00032 0.00007 0.00054
Cu7 -0.01658 -0.00035 0.01415
Cu8 -0.00171 0.00208 0.00364
Cu9 0.13589 -0.01263 0.08936
Cu10 -0.00041 0.00042 -0.00043
Cu11 -0.01332 0.00078 -0.00474
Cu12 0.00107 -0.00089 -0.00247
Cu13 -0.00246 0.00636 -0.00201
Cu14 -0.00033 -0.00051 0.00008
Cu15 -0.00054 -0.00059 0.00009
Cu16 0.00017 -0.00042 0.00054
Cu17 0.00079 0.00059 0.00041
Cu18 0.00022 -0.00036 0.00089
As1 -0.00140 -0.00163 -0.00074
As2 -0.02517 -0.00734 -0.00755
As3 -0.00372 -0.01935 0.00648
Ta1 0.00104 0.00500 0.00428

Cu9 moved by -0.00500 0.01414 -0.00005; energy -161178.637759
O1 -0.00059 -0.00265 -0.00024
O2 -0.01112 0.01083 -0.02025
O3 0.00085 0.00163 0.00117
O4 0.00199 0.00056 -0.00087
O5 -0.00011 0.00007 -0.00101
O6 0.00010 0.00014 -0.00125
O7 -0.00016 -0.00041 0.00044
O8 0.00090 0.00026 -0.00010
O9 -0.00179 0.00359 0.00138
O10 0.00232 0.00061 -0.00047
O11 0.00040 0.00009 -0.00001
O12 0.00003 -0.00004 0.00017
O13 -0.00144 0.00030 0.00079
O14 0.00420 -0.00066 -0.00451
O15 0.00062 -0.00061 -0.00004
O16 -0.00111 0.00056 -0.00248
O17 0.00080 0.00203 -0.00068
O18 -0.00057 0.00024 -0.00004
O19 0.00005 -0.00073 0.00137
O20 0.00122 0.00072 -0.00352
O21 -0.03003 0.01468 -0.02390
O22 -0.00001 0.00101 0.00148
O23 -0.00039 -0.00026 -0.00064
O24 -0.00032 0.00021 0.00036
P1 -0.00062 0.00165 0.00026
V1 0.00464 -0.00323 0.00129
Cu1 0.00106 0.00017 0.00083
Cu2 -0.00073 0.00118 -0.00155
Cu3 0.00019 0.00062 -0.00005
Cu4 -0.00025 0.00010 0.00021
Cu5 -0.00164 0.00186 0.00094
Cu6 -0.00006 0.00002 0.00025
Cu7 -0.00651 0.00063 0.00623
Cu8 -0.00076 -0.00018 0.00062
Cu9 0.05726 -0.05011 0.04347
Cu10 -0.00032 0.00030 -0.00027
Cu11 -0.00420 -0.00030 -0.00034
Cu12 0.00062 -0.00098 -0.00079
Cu13 -0.00748 0.00814 -0.00586
Cu14 0.00004 0.00027 0.00028
Cu15 -0.00009 0.00047 0.00017
Cu16 0.00024 -0.00055 -0.00013
Cu17 0.00563 0.00168 -0.00262
Cu18 0.00012 0.00002 0.00038
As1 -0.00002 -0.00114 -0.00046
As2 -0.00901 -0.00557 -0.00027
As3 0.00604 -0.00119 -0.00551
Ta1 -0.00999 0.01392 0.01580

Cu9 moved by 0.00500 -0.01414 0.00005; energy -161178.637760
O1 0.00028 0.00261 0.00083
O2 0.01062 -0.01054 0.01994
O3 -0.00055 -0.00125 -0.00228
O4 -0.00188 -0.00051 0.00054
O5 0.00047 0.00004 0.00041
O6 0.00019 0.00009 0.00109
O7 -0.00010 0.00031 -0.00045
O8 -0.00092 0.00010 -0.00013
O9 0.00135 -0.00333 -0.00199
O10 -0.00215 -0.00085 0.00047
O11 -0.00049 -0.00020 0.00007
O12 0.00025 0.00011 -0.00060
O13 0.00152 -0.00024 -0.00135
O14 -0.00364 -0.00035 0.00512
O15 -0.00025 0.00012 -0.00061
O16 0.00115 -0.00065 0.00254
O17 -0.00069 -0.00191 0.00106
O18 0.00101 -0.00049 -0.00006
O19 0.00039 0.00040 -0.00175
O20 -0.00051 -0.00046 0.00241
O21 0.02897 -0.01403 0.02614
O22 0.00005 -0.00124 -0.00138
O23 0.00069 -0.00063 0.00079
O24 0.00038 -0.00033 0.00017
P1 -0.00047 -0.00133 0.00134
V1 -0.00396 0.00303 -0.00236
Cu1 -0.00087 -0.00031 -0.00061
Cu2 0.00065 -0.00143 0.00130
Cu3 0.00005 -0.00069 -0.00012
Cu4 -0.00004 0.00030 0.00014
Cu5 0.00131 -0.00150 -0.00111
Cu6 0.00016 -0.00009 0.00013
Cu7 0.00628 -0.00049 -0.00576
Cu8 0.00023 0.00032 -0.00076
Cu9 -0.05746 0.05069 -0.04349
Cu10 -0.00002 -0.00038 -0.00001
Cu11 0.00424 0.00021 0.00100
Cu12 -0.00019 0.00069 0.00084
Cu13 0.00722 -0.00839 0.00620
Cu14 -0.00064 0.00014 0.00021
Cu15 0.00025 -0.00035 -0.00027
Cu16 -0.00041 0.00028 0.00029
Cu17 -0.00598 -0.00138 0.00245
Cu18 -0.00005 -0.00026 -0.00012
As1 0.00013 0.00084 0.00161
As2 0.00926 0.00508 -0.00024
As3 -0.00661 0.00127 0.00471
Ta1 0.01073 -0.01307 -0.01635

Cu9 moved by -0.00368 -0.00557 0.01343; energy -161178.637355
O1 -0.00012 0.00223 0.00114
O2 0.02383 -0.01254 0.06164
O3 0.00086 -0.00127 -0.00030
O4 0.00067 0.00136 -0.00198
O5 0.00006 0.00069 -0.00096
O6 -0.00002 0.00050 0.00459
O7 -0.00053 0.00059 -0.00153
O8 -0.00230 -0.00042 -0.00112
O9 0.00059 0.00603 -0.00002
O10 -0.00096 -0.00105 0.00088
O11 0.00003 0.00036 -0.00001
O12 0.00001 0.00001 -0.00077
O13 0.00004 0.00008 -0.00073
O14 -0.00209 0.00085 0.00282
O15 -0.00004 -0.00033 -0.00099
O16 0.00103 -0.00178 0.00076
O17 -0.00196 -0.00189 0.00110
O18 0.00163 0.00200 0.00030
O19 0.00031 -0.00010 -0.00138
O20 -0.00382 -0.00073 0.00453
O21 0.04074 -0.01223 0.04534
O22 -0.00102 0.00037 0.00041
O23 0.00132 -0.00228 0.00069
O24 0.00004 0.00234 -0.00128
P1 -0.00046 0.00003 0.00234
V1 -0.00377 0.01074 0.01122
Cu1 -0.00040 0.00008 -0.00049
Cu2 0.00100 -0.00304 0.00252
Cu3 -0.00019 -0.00040 -0.00093
Cu4 -0.00010 0.00038 0.00087
Cu5 0.00077 -0.00126 -0.00028
Cu6 0.00005 -0.00029 0.00105
Cu7 -0.01712 0.00026 0.00862
Cu8 -0.00143 0.00222 0.00337
Cu9 -0.05069 0.02732 -0.13732
Cu10 -0.00034 0.00022 0.00083
Cu11 -0.00050 0.00108 -0.00573
Cu12 -0.00020 0.00135 0.00334
Cu13 0.00384 -0.00602 0.00229
Cu14 -0.00038 0.00018 0.00081
Cu15 0.00038 -0.00021 -0.00097
Cu16 -0.00027 -0.00011 0.00124
Cu17 -0.00221 -0.00046 0.00024
Cu18 0.00032 -0.00073 0.00076
As1 0.00055 -0.00180 0.00242
As2 0.01713 0.00636 -0.00642
As3 -0.00684 -0.01917 0.00390
Ta1 0.00258 0.00046 -0.00679

Cu9 moved by 0.00368 0.00557 -0.01343; energy -161178.637340
O1 -0.00017 -0.00226 -0.00056
O2 -0.02697 0.01322 -0.06492
O3 -0.00058 0.00157 -0.00077
O4 -0.00055 -0.00129 0.00165
O5 0.00031 -0.00058 0.00036
O6 0.00030 -0.00024 -0.00468
O7 0.00029 -0.00069 0.00154
O8 0.00222 0.00080 0.00085
O9 -0.00057 -0.00590 -0.00078
O10 0.00113 0.00084 -0.00091
O11 -0.00009 -0.00046 0.00008
O12 0.00026 0.00006 0.00034
O13 0.00006 -0.00006 0.00018
O14 0.00264 -0.00087 -0.00232
O15 0.00042 -0.00017 0.00034
O16 -0.00098 0.00170 -0.00074
O17 0.00205 0.00198 -0.00074
O18 -0.00119 -0.00229 -0.00041
O19 0.00012 -0.00025 0.00104
O20 0.00446 0.00105 -0.00552
O21 -0.03975 0.01246 -0.04273
O22 0.00112 -0.00060 -0.00032
O23 -0.00098 0.00133 -0.00054
O24 0.00003 -0.00251 0.00180
P1 -0.00062 0.00030 -0.00078
V1 0.00434 -0.01066 -0.01200
Cu1 0.00057 -0.00022 0.00068
Cu2 -0.00110 0.00280 -0.00277
Cu3 0.00045 0.00033 0.00077
Cu4 -0.00019 0.00002 -0.00052
Cu5 -0.00098 0.00109 -0.00006
Cu6 0.00006 0.00023 -0.00067
Cu7 0.01599 0.00004 -0.00785
Cu8 0.00094 -0.00214 -0.00358
Cu9 0.05169 -0.02797 0.13946
Cu10 0.00000 -0.00029 -0.00111
Cu11 0.00060 -0.00119 0.00646
Cu12 0.00062 -0.00164 -0.00332
Cu13 -0.00420 0.00587 -0.00210
Cu14 -0.00023 0.00024 -0.00031
Cu15 -0.00022 0.00031 0.00087
Cu16 0.00011 -0.00018 -0.00108
Cu17 0.00197 0.00080 -0.00048
Cu18 -0.00024 0.00048 -0.00049
As1 -0.00046 0.00147 -0.00129
As2 -0.01695 -0.00690 0.00596
As3 0.00630 0.01974 -0.00463
Ta1 -0.00203 0.00058 0.00660

Cu10 moved by 0.01500 -0.00002 0.00003; energy -161178.637808
O1 -0.00071 -0.00036 -0.00169
O2 -0.00040 0.00180 -0.00057
O3 -0.00015 0.00116 -0.00130
O4 0.01471 -0.01006 -0.02368
O5 0.00144 0.00127 -0.00087
O6 -0.00049 -0.00007 0.00037
O7 0.00006 -0.00024 -0.00124
O8 0.00020 0.00071 -0.00017
O9 -0.00021 0.00024 0.00002
O10 0.00201 0.00136 0.00182
O11 -0.00025 0.00084 0.00030
O12 0.00285 -0.00199 0.00196
O13 -0.00014 -0.00016 0.00020
O14 -0.00040 0.00054 0.00076
O15 0.00046 0.00048 -0.00033
O16 0.02206 -0.02552 -0.02508
O17 0.00008 -0.00005 -0.00026
O18 0.00017 -0.00044 0.00097
O19 0.00050 -0.00095 -0.00012
O20 -0.00047 -0.00091 -0.00191
O21 -0.00060 -0.00003 -0.00092
O22 -0.00008 0.00005 0.00022
O23 -0.00561 0.00171 -0.00504
O24 0.00090 -0.00136 0.00156
P1 -0.00094 0.00518 -0.00314
V1 0.01525 -0.00496 0.01558
Cu1 -0.00036 -0.00059 0.00048
Cu2 0.00212 -0.00299 0.00391
Cu3 -0.00008 0.00018 -0.00025
Cu4 0.00031 -0.00007 0.00040
Cu5 0.00011 -0.00005 -0.00001
Cu6 -0.00099 0.00560 -0.00233
Cu7 0.00204 0.00017 -0.00203
Cu8 -0.00030 0.00076 0.00051
Cu9 0.00051 -0.00022 0.00015
Cu10 -0.06001 0.04299 0.04538
Cu11 -0.00062 -0.00002 -0.00053
Cu12 0.00096 -0.00336 -0.00037
Cu13 -0.00016 0.00021 0.00011
Cu14 0.00885 -0.00297 -0.00599
Cu15 -0.00009 0.00002 -0.00013
Cu16 0.00055 0.00023 0.00028
Cu17 0.00006 0.00019 -0.00013
Cu18 0.00081 -0.00112 0.00211
As1 -0.00166 -0.01018 0.00062
As2 -0.00069 -0.00094 -0.00094
As3 0.00032 0.00056 -0.00114
Ta1 -0.00194 0.00331 0.00244

Cu10 moved by -0.01500 0.00002 -0.00003; energy -161178.637809
O1 0.00041 0.00013 0.00211
O2 0.00030 -0.00109 0.00083
O3 0.00042 -0.00079 0.00027
O4 -0.01493 0.00952 0.02273
O5 -0.00114 -0.00119 0.00031
O6 0.00074 0.00030 -0.00071
O7 -0.00031 0.00015 0.00141
O8 -0.00010 -0.00035 -0.00003
O9 -0.00029 -0.00012 -0.00060
O10 -0.00179 -0.00155 -0.00193
O11 0.00021 -0.00107 -0.00028
O12 -0.00244 0.00213 -0.00239
O13 0.00027 0.00021 -0.00074
O14 0.00098 -0.00043 -0.00014
O15 -0.00005 -0.00100 -0.00024
O16 -0.02165 0.02632 0.02639
O17 0.00004 0.00024 0.00059
O18 0.00027 0.00015 -0.00114
O19 -0.00003 0.00065 -0.00019
O20 0.00136 0.00122 0.00104
O21 -0.00119 0.00008 0.00174
O22 0.00021 -0.00028 -0.00023
O23 0.00514 -0.00286 0.00517
O24 -0.00081 0.00117 -0.00103
P1 -0.00042 -0.00490 0.00457
V1 -0.01519 0.00496 -0.01659
Cu1 0.00057 0.00046 -0.00026
Cu2 -0.00220 0.00263 -0.00406
Cu3 0.00034 -0.00024 0.00011
Cu4 -0.00059 0.00048 -0.00009
Cu5 -0.00034 -0.00014 -0.00033
Cu6 0.00107 -0.00579 0.00274
Cu7 -0.00214 0.00005 0.00238
Cu8 -0.00023 -0.00066 -0.00067
Cu9 0.00002 -0.00007 0.00046
Cu10 0.06043 -0.04342 -0.04614
Cu11 0.00080 -0.00008 0.00127
Cu12 -0.00048 0.00293 0.00035
Cu13 -0.00022 -0.00036 0.00010
Cu14 -0.00954 0.00346 0.00661
Cu15 0.00027 0.00007 0.00007
Cu16 -0.00072 -0.00052 -0.00014
Cu17 -0.00030 0.00019 -0.00007
Cu18 -0.00027 0.00092 -0.00172
As1 0.00178 0.01036 0.00031
As2 0.00051 0.00030 0.00064
As3 -0.00096 -0.00021 0.00052
Ta1 0.00222 -0.00198 -0.00300

Cu10 moved by -0.00500 0.01414 -0.00005; energy -161178.637195
O1 -0.00073 0.00332 0.00207
O2 0.00002 -0.00246 0.00127
O3 0.00107 0.00162 -0.00032
O4 -0.02061 0.03469 0.05208
O5 -0.00105 -0.00195 0.00045
O6 0.00084 0.00028 -0.00191
O7 -0.00137 0.00015 0.00195
O8 -0.00060 -0.00047 -0.00075
O9 -0.00021 -0.00029 -0.00053
O10 -0.00051 0.00010 0.00096
O11 0.00055 -0.00175 -0.00038
O12 -0.00540 -0.00328 0.00046
O13 -0.00393 0.00061 0.00292
O14 -0.00091 0.00029 0.00033
O15 -0.00245 -0.00001 -0.00221
O16 -0.03269 0.06106 0.04380
O17 0.00062 -0.00088 -0.00023
O18 0.00064 0.00013 0.00019
O19 -0.00260 -0.00460 0.00049
O20 0.00089 0.00087 0.00092
O21 -0.00198 0.00038 0.00078
O22 0.00020 -0.00018 -0.00039
O23 0.00105 -0.00082 -0.00006
O24 -0.00002 0.00073 -0.00045
P1 0.01869 0.00978 -0.00417
V1 -0.00302 -0.00280 -0.00411
Cu1 -0.00301 0.00083 -0.00372
Cu2 -0.00281 0.00807 -0.00906
Cu3 0.00028 -0.00029 -0.00094
Cu4 0.00029 0.00097 0.00024
Cu5 0.00053 -0.00021 -0.00073
Cu6 0.00010 -0.00067 -0.00027
Cu7 -0.00259 -0.00141 0.00239
Cu8 0.00054 0.00115 0.00076
Cu9 -0.00025 0.00007 0.00058
Cu10 0.06085 -0.12972 -0.10910
Cu11 0.00117 -0.00073 0.00323
Cu12 -0.00517 0.01146 0.00510
Cu13 0.00061 0.00019 0.00028
Cu14 -0.00671 -0.00034 0.00255
Cu15 0.00003 -0.00014 -0.00009
Cu16 -0.00066 0.00063 0.00047
Cu17 -0.00056 0.00043 -0.00058
Cu18 0.00049 -0.00046 0.00004
As1 -0.00147 0.02615 0.00747
As2 0.00060 0.00196 0.00102
As3 -0.00104 0.00022 -0.00043
Ta1 0.01227 -0.01274 0.00761

Cu10 moved by 0.00500 -0.01414 0.00005; energy -161178.637202
O1 0.00044 -0.00361 -0.00170
O2 -0.00012 0.00319 -0.00104
O3 -0.00077 -0.00125 -0.00074
O4 0.02146 -0.03570 -0.05604
O5 0.00136 0.00200 -0.00107
O6 -0.00059 -0.00004 0.00159
O7 0.00124 -0.00038 -0.00180
O8 0.00070 0.00084 0.00056
O9 -0.00030 0.00041 -0.00006
O10 0.00075 -0.00028 -0.00105
O11 -0.00059 0.00153 0.00039
O12 0.00566 0.00367 -0.00125
O13 0.00398 -0.00056 -0.00342
O14 0.00146 -0.00017 0.00032
O15 0.00281 -0.00053 0.00155
O16 0.03125 -0.05814 -0.03900
O17 -0.00048 0.00109 0.00055
O18 -0.00021 -0.00043 -0.00031
O19 0.00301 0.00421 -0.00080
O20 0.00002 -0.00055 -0.00183
O21 0.00020 -0.00031 0.00002
O22 -0.00008 -0.00005 0.00038
O23 -0.00086 -0.00009 0.00014
O24 0.00008 -0.00092 0.00099
P1 -0.01955 -0.00932 0.00561
V1 0.00326 0.00264 0.00348
Cu1 0.00315 -0.00094 0.00386
Cu2 0.00304 -0.00907 0.00958
Cu3 -0.00003 0.00023 0.00079
Cu4 -0.00058 -0.00057 0.00009
Cu5 -0.00075 0.00002 0.00039
Cu6 -0.00002 0.00064 0.00060
Cu7 0.00251 0.00163 -0.00205
Cu8 -0.00106 -0.00105 -0.00092
Cu9 0.00078 -0.00036 0.00004
Cu10 -0.06068 0.12820 0.10797
Cu11 -0.00101 0.00062 -0.00253
Cu12 0.00552 -0.01162 -0.00499
Cu13 -0.00098 -0.00034 -0.00006
Cu14 0.00615 0.00073 -0.00207
Cu15 0.00014 0.00023 0.00001
Cu16 0.00050 -0.00090 -0.00032
Cu17 0.00032 -0.00005 0.00036
Cu18 -0.00032 0.00024 0.00025
As1 0.00149 -0.02640 -0.00667
As2 -0.00082 -0.00264 -0.00133
As3 0.00042 0.00014 -0.00020
Ta1 -0.01191 0.01397 -0.00823

Cu10 moved by -0.00368 -0.00557 0.01343; energy -161178.637423
O1 0.00118 -0.00457 0.00449
O2 0.00093 0.00185 -0.00238
O3 -0.00036 -0.00117 0.00021
O4 -0.02122 0.02290 0.06245
O5 -0.00040 -0.00199 0.00049
O6 0.00106 -0.00008 -0.00196
O7 0.00026 -0.00013 0.00452
O8 0.00044 0.00057 -0.00012
O9 -0.00017 -0.00029 -0.00059
O10 -0.00054 0.00019 0.00075
O11 0.00014 -0.00249 -0.00090
O12 0.00475 0.00413 -0.00092
O13 0.00392 0.00026 -0.00302
O14 -0.00268 0.00116 0.00122
O15 0.00302 -0.00054 0.00230
O16 -0.02469 0.03792 0.04233
O17 0.00075 0.00022 -0.00059
O18 -0.00006 -0.00004 -0.00116
O19 0.00287 0.00441 -0.00002
O20 0.00185 0.00095 0.00069
O21 -0.00253 0.00058 0.00180
O22 0.00011 -0.00038 -0.00050
O23 0.00352 -0.00228 0.00366
O24 -0.00006 -0.00036 0.00018
P1 -0.01939 -0.01173 0.00390
V1 -0.00202 0.00229 -0.00872
Cu1 0.00333 -0.00060 0.00369
Cu2 0.00341 -0.01024 0.00504
Cu3 0.00024 -0.00009 0.00142
Cu4 -0.00077 0.00028 -0.00066
Cu5 -0.00107 -0.00001 0.00028
Cu6 0.00011 -0.00245 0.00054
Cu7 -0.00381 0.00013 0.00313
Cu8 -0.00009 -0.00051 -0.00084
Cu9 0.00064 -0.00023 0.00129
Cu10 0.03946 -0.05432 -0.13603
Cu11 0.00184 0.00002 0.00414
Cu12 0.00212 -0.00129 -0.00598
Cu13 -0.00045 -0.00027 0.00060
Cu14 -0.00673 0.00173 0.00277
Cu15 0.00014 0.00014 0.00067
Cu16 -0.00019 -0.00080 -0.00095
Cu17 -0.00014 0.00009 0.00083
Cu18 -0.00118 0.00072 -0.00015
As1 0.00055 0.01636 -0.00612
As2 -0.00229 -0.00069 0.00175
As3 -0.00028 0.00025 0.00125
Ta1 0.01447 0.00038 0.01524

Cu10 moved by 0.00368 0.00557 -0.01343; energy -161178.637418
O1 -0.00140 0.00417 -0.00396
O2 -0.00102 -0.00112 0.00262
O3 0.00065 0.00153 -0.00128
O4 0.02230 -0.02580 -0.06597
O5 0.00067 0.00201 -0.00106
O6 -0.00081 0.00032 0.00162
O7 -0.00047 0.00003 -0.00425
O8 -0.00035 -0.00019 -0.00007
O9 -0.00034 0.00042 0.00001
O10 0.00072 -0.00040 -0.00082
O11 -0.00015 0.00222 0.00089
O12 -0.00454 -0.00367 0.00036
O13 -0.00389 -0.00022 0.00252
O14 0.00317 -0.00104 -0.00056
O15 -0.00268 0.00001 -0.00293
O16 0.02414 -0.03550 -0.04098
O17 -0.00062 -0.00001 0.00092
O18 0.00049 -0.00026 0.00103
O19 -0.00247 -0.00479 -0.00030
O20 -0.00089 -0.00062 -0.00160
O21 0.00073 -0.00052 -0.00100
O22 0.00002 0.00015 0.00049
O23 -0.00332 0.00134 -0.00361
O24 0.00010 0.00019 0.00035
P1 0.01854 0.01226 -0.00243
V1 0.00224 -0.00238 0.00806
Cu1 -0.00321 0.00050 -0.00354
Cu2 -0.00322 0.00931 -0.00501
Cu3 0.00002 0.00003 -0.00158
Cu4 0.00049 0.00012 0.00098
Cu5 0.00085 -0.00018 -0.00063
Cu6 -0.00003 0.00238 -0.00020
Cu7 0.00373 0.00007 -0.00277
Cu8 -0.00045 0.00060 0.00069
Cu9 -0.00011 -0.00006 -0.00067
Cu10 -0.04045 0.05462 0.13726
Cu11 -0.00168 -0.00013 -0.00344
Cu12 -0.00168 0.00093 0.00605
Cu13 0.00008 0.00012 -0.00039
Cu14 0.00615 -0.00130 -0.00230
Cu15 0.00003 -0.00005 -0.00074
Cu16 0.00002 0.00053 0.00109
Cu17 -0.00010 0.00029 -0.00105
Cu18 0.00131 -0.00096 0.00041
As1 -0.00048 -0.01621 0.00710
As2 0.00208 0.00001 -0.00205
As3 -0.00035 0.00010 -0.00188
Ta1 -0.01382 0.00110 -0.01539

Cu11 moved by 0.01500 -0.00002 0.00003; energy -161178.636951
O1 -0.00077 -0.00121 0.00064
O2 -0.00307 0.00091 0.00318
O3 0.00021 -0.00039 -0.00018
O4 -0.00015 0.00386 0.00190
O5 0.00111 0.00117 -0.00101
O6 0.06443 0.01066 -0.01486
O7 -0.00014 0.00065 -0.00030
O8 -0.00032 0.00099 0.00243
O9 -0.00076 0.00313 0.00379
O10 -0.00066 -0.00104 -0.00075
O11 0.00173 0.00074 0.00097
O12 -0.00030 -0.00074 -0.00043
O13 0.00004 -0.00140 -0.00085
O14 0.00086 -0.00146 -0.00050
O15 0.00005 -0.00001 -0.00056
O16 -0.00054 0.00049 0.00001
O17 -0.00049 0.00243 0.00207
O18 0.00163 0.00109 -0.00082
O19 -0.00018 -0.00113 -0.00036
O20 0.00065 0.00045 0.00067
O21 0.06926 0.01160 -0.02170
O22 0.00102 0.00096 0.00056
O23 0.00011 0.00021 -0.00027
O24 -0.00021 0.00116 -0.00089
P1 -0.00011 0.00197 0.00208
V1 0.00971 -0.00776 -0.01606
Cu1 0.00032 -0.00123 -0.00017
Cu2 0.00033 0.00032 -0.00040
Cu3 -0.00082 0.00451 -0.00005
Cu4 -0.00011 -0.00017 0.00010
Cu5 0.00083 0.00011 -0.00030
Cu6 -0.00022 0.00041 0.00003
Cu7 0.01032 0.00146 0.00309
Cu8 -0.00153 0.00123 0.00241
Cu9 0.01361 0.00017 0.00347
Cu10 -0.00089 0.00087 0.00202
Cu11 -0.17457 -0.00819 0.04154
Cu12 0.00039 -0.00037 -0.00018
Cu13 -0.00096 0.00639 -0.00021
Cu14 -0.00026 -0.00006 -0.00002
Cu15 -0.00075 -0.00091 -0.00011
Cu16 0.00008 0.00000 0.00026
Cu17 0.00071 0.00035 0.00051
Cu18 0.00005 -0.00038 0.00058
As1 -0.00125 -0.01153 0.00401
As2 0.01186 -0.01009 -0.02100
As3 -0.00179 -0.01293 0.00478
Ta1 0.00154 0.00269 0.00086

Cu11 moved by -0.01500 0.00002 -0.00003; energy -161178.636943
O1 0.00047 0.00116 -0.00006
O2 0.00311 -0.00023 -0.00296
O3 0.00008 0.00085 -0.00088
O4 0.00029 -0.00390 -0.00185
O5 -0.00077 -0.00103 0.00039
O6 -0.05827 -0.00965 0.01196
O7 -0.00010 -0.00078 0.00034
O8 0.00038 -0.00062 -0.00267
O9 0.00022 -0.00289 -0.00487
O10 0.00081 0.00083 0.00075
O11 -0.00181 -0.00085 -0.00089
O12 0.00057 0.00081 -0.00001
O13 0.00005 0.00143 0.00031
O14 -0.00030 0.00157 0.00106
O15 0.00032 -0.00048 -0.00008
O16 0.00058 -0.00054 0.00004
O17 0.00065 -0.00229 -0.00173
O18 -0.00119 -0.00138 0.00071
O19 0.00061 0.00080 0.00002
O20 0.00022 -0.00013 -0.00157
O21 -0.07844 -0.01239 0.02668
O22 -0.00089 -0.00118 -0.00056
O23 0.00024 -0.00108 0.00038
O24 0.00028 -0.00135 0.00144
P1 -0.00096 -0.00165 -0.00053
V1 -0.00959 0.00758 0.01534
Cu1 -0.00016 0.00112 0.00037
Cu2 -0.00041 -0.00053 0.00013
Cu3 0.00108 -0.00450 -0.00012
Cu4 -0.00017 0.00056 0.00023
Cu5 -0.00105 -0.00030 -0.00004
Cu6 0.00032 -0.00046 0.00034
Cu7 -0.01018 -0.00119 -0.00272
Cu8 0.00103 -0.00112 -0.00259
Cu9 -0.01339 -0.00045 -0.00292
Cu10 0.00054 -0.00096 -0.00230
Cu11 0.17599 0.00829 -0.04200
Cu12 0.00004 0.00007 0.00016
Cu13 0.00057 -0.00671 0.00046
Cu14 -0.00034 0.00049 0.00052
Cu15 0.00093 0.00099 -0.00002
Cu16 -0.00025 -0.00027 -0.00011
Cu17 -0.00094 0.00003 -0.00073
Cu18 0.00003 0.00014 -0.00033
As1 0.00136 0.01118 -0.00280
As2 -0.01182 0.00943 0.02042
As3 0.00120 0.01334 -0.00554
Ta1 -0.00091 -0.00177 -0.00115

Cu11 moved by -0.00500 0.01414 -0.00005; energy -161178.638007
O1 -0.00087 -0.00013 0.00061
O2 0.00120 0.00004 -0.00088
O3 -0.00016 0.00157 -0.00022
O4 -0.00137 -0.00239 -0.00241
O5 -0.00012 0.00068 -0.00228
O6 -0.00993 0.00221 0.00282
O7 0.00022 -0.00095 0.00059
O8 -0.00021 0.00007 -0.00115
O9 -0.00161 -0.00150 -0.00431
O10 -0.00025 0.00105 0.00141
O11 -0.00242 -0.00088 -0.00078
O12 -0.00032 0.00111 0.00105
O13 -0.00058 0.00028 0.00022
O14 0.00057 0.00058 0.00115
O15 -0.00007 -0.00051 -0.00075
O16 0.00011 0.00010 -0.00056
O17 -0.00024 -0.00058 0.00019
O18 -0.00021 -0.00028 -0.00103
O19 -0.00061 -0.00046 0.00025
O20 0.00049 0.00023 -0.00081
O21 -0.01688 0.00126 0.00522
O22 -0.00152 -0.00102 -0.00049
O23 -0.00015 -0.00061 0.00024
O24 0.00057 -0.00108 0.00138
P1 0.00139 0.00094 0.00093
V1 -0.00288 0.00116 0.00514
Cu1 -0.00036 0.00074 -0.00065
Cu2 -0.00028 -0.00037 -0.00004
Cu3 0.00035 -0.00209 0.00008
Cu4 -0.00021 0.00036 0.00016
Cu5 -0.00029 0.00052 -0.00011
Cu6 0.00027 -0.00019 -0.00031
Cu7 -0.00381 -0.00091 -0.00049
Cu8 0.00040 -0.00098 -0.00132
Cu9 -0.00502 -0.00079 0.00002
Cu10 0.00009 -0.00102 -0.00108
Cu11 0.05055 -0.01778 -0.00013
Cu12 0.00019 0.00009 0.00029
Cu13 -0.00034 -0.00085 -0.00007
Cu14 -0.00041 0.00051 0.00033
Cu15 0.00052 -0.00034 -0.00212
Cu16 -0.00013 -0.00033 0.00000
Cu17 -0.00023 0.00090 -0.00037
Cu18 0.00025 -0.00003 0.00000
As1 -0.00065 0.00841 -0.00241
As2 -0.00537 0.00339 0.00683
As3 -0.00191 0.00935 -0.00508
Ta1 0.00225 0.00044 0.00097

Cu11 moved by 0.00500 -0.01414 0.00005; energy -161178.638010
O1 0.00057 0.00009 -0.00002
O2 -0.00120 0.00061 0.00108
O3 0.00041 -0.00116 -0.00082
O4 0.00149 0.00244 0.00218
O5 0.00041 -0.00061 0.00172
O6 0.01043 -0.00191 -0.00335
O7 -0.00047 0.00083 -0.00057
O8 0.00031 0.00027 0.00092
O9 0.00109 0.00160 0.00362
O10 0.00043 -0.00129 -0.00146
O11 0.00246 0.00064 0.00083
O12 0.00056 -0.00103 -0.00147
O13 0.00065 -0.00022 -0.00077
O14 0.00000 -0.00050 -0.00059
O15 0.00043 0.00001 0.00011
O16 -0.00005 -0.00017 0.00062
O17 0.00042 0.00073 0.00011
O18 0.00069 0.00004 0.00088
O19 0.00105 0.00013 -0.00061
O20 0.00042 0.00010 -0.00011
O21 0.01479 -0.00136 -0.00410
O22 0.00155 0.00094 0.00052
O23 0.00048 -0.00025 -0.00013
O24 -0.00049 0.00092 -0.00084
P1 -0.00243 -0.00062 0.00062
V1 0.00311 -0.00142 -0.00606
Cu1 0.00041 -0.00042 0.00099
Cu2 0.00020 0.00014 -0.00022
Cu3 -0.00008 0.00196 -0.00026
Cu4 -0.00008 0.00004 0.00018
Cu5 0.00007 -0.00073 -0.00023
Cu6 -0.00016 0.00013 0.00069
Cu7 0.00371 0.00117 0.00077
Cu8 -0.00090 0.00108 0.00118
Cu9 0.00559 0.00049 0.00063
Cu10 -0.00045 0.00094 0.00076
Cu11 -0.05045 0.01767 0.00080
Cu12 0.00024 -0.00040 -0.00029
Cu13 -0.00007 0.00070 0.00034
Cu14 -0.00020 -0.00009 0.00017
Cu15 -0.00026 0.00011 0.00193
Cu16 -0.00003 0.00006 0.00015
Cu17 0.00000 -0.00051 0.00015
Cu18 -0.00018 -0.00021 0.00025
As1 0.00073 -0.00861 0.00356
As2 0.00513 -0.00384 -0.00694
As3 0.00130 -0.00911 0.00435
Ta1 -0.00164 0.00055 -0.00124

Cu11 moved by -0.00368 -0.00557 0.01343; energy -161178.637590
O1 0.00051 0.00037 -0.00055
O2 0.00048 0.00023 -0.00170
O3 0.00002 -0.00012 -0.00082
O4 0.00177 0.00596 -0.00081
O5 0.00093 0.00127 0.00128
O6 -0.03426 -0.00589 0.01498
O7 -0.00135 0.00317 -0.00214
O8 0.00165 -0.00047 -0.00241
O9 0.00270 0.00582 0.00305
O10 -0.00042 -0.00077 0.00090
O11 -0.00027 0.00136 0.00130
O12 -0.00035 -0.00064 -0.00006
O13 -0.00007 0.00051 -0.00003
O14 0.00027 0.00051 0.00062
O15 -0.00010 -0.00034 -0.00044
O16 0.00009 -0.00084 -0.00007
O17 0.00040 -0.00156 -0.00088
O18 0.00092 0.00196 0.00099
O19 0.00044 -0.00013 -0.00065
O20 -0.00143 -0.00029 -0.00096
O21 -0.04808 -0.00894 0.02254
O22 0.00003 0.00124 0.00158
O23 0.00186 -0.00138 0.00014
O24 -0.00109 0.00247 -0.00156
P1 0.00099 0.00079 0.00083
V1 -0.00926 0.00740 0.00910
Cu1 -0.00022 0.00046 0.00035
Cu2 0.00034 -0.00058 0.00080
Cu3 0.00015 -0.00290 -0.00116
Cu4 -0.00015 0.00020 0.00108
Cu5 0.00014 -0.00053 -0.00079
Cu6 -0.00034 -0.00043 0.00217
Cu7 0.00239 0.00108 -0.00475
Cu8 -0.00072 0.00247 0.00426
Cu9 0.00186 0.00097 -0.00517
Cu10 -0.00084 0.00249 0.00402
Cu11 0.08428 0.02269 -0.06769
Cu12 0.00034 -0.00025 0.00090
Cu13 -0.00031 -0.00513 -0.00055
Cu14 -0.00026 -0.00012 0.00110
Cu15 0.00033 0.00018 -0.00017
Cu16 0.00021 -0.00014 0.00075
Cu17 0.00009 -0.00015 -0.00091
Cu18 0.00033 -0.00038 0.00077
As1 0.00299 -0.01948 0.00460
As2 -0.01113 0.00550 0.01268
As3 0.00372 -0.01960 0.00365
Ta1 0.00047 0.00189 -0.00017

Cu11 moved by 0.00368 0.00557 -0.01343; energy -161178.637584
O1 -0.00080 -0.00044 0.00110
O2 -0.00047 0.00045 0.00185
O3 0.00028 0.00050 -0.00024
O4 -0.00137 -0.00589 0.00061
O5 -0.00058 -0.00117 -0.00181
O6 0.03725 0.00608 -0.01567
O7 0.00107 -0.00320 0.00214
O8 -0.00160 0.00086 0.00218
O9 -0.00374 -0.00568 -0.00408
O10 0.00059 0.00057 -0.00090
O11 0.00014 -0.00142 -0.00122
O12 0.00061 0.00069 -0.00038
O13 0.00015 -0.00044 -0.00047
O14 0.00033 -0.00043 -0.00010
O15 0.00047 -0.00015 -0.00018
O16 -0.00003 0.00078 0.00011
O17 -0.00026 0.00170 0.00119
O18 -0.00050 -0.00224 -0.00119
O19 -0.00001 -0.00019 0.00033
O20 0.00227 0.00057 0.00010
O21 0.04234 0.00910 -0.02063
O22 0.00012 -0.00149 -0.00158
O23 -0.00145 0.00046 0.00004
O24 0.00118 -0.00270 0.00211
P1 -0.00203 -0.00049 0.00067
V1 0.00936 -0.00750 -0.01019
Cu1 0.00038 -0.00059 -0.00014
Cu2 -0.00041 0.00035 -0.00104
Cu3 0.00012 0.00285 0.00101
Cu4 -0.00014 0.00018 -0.00074
Cu5 -0.00036 0.00032 0.00045
Cu6 0.00044 0.00038 -0.00180
Cu7 -0.00239 -0.00082 0.00499
Cu8 0.00020 -0.00241 -0.00447
Cu9 -0.00137 -0.00126 0.00586
Cu10 0.00046 -0.00251 -0.00426
Cu11 -0.08281 -0.02271 0.06814
Cu12 0.00010 -0.00007 -0.00091
Cu13 -0.00011 0.00487 0.00076
Cu14 -0.00035 0.00055 -0.00058
Cu15 -0.00013 -0.00010 0.00006
Cu16 -0.00037 -0.00012 -0.00061
Cu17 -0.00032 0.00054 0.00068
Cu18 -0.00025 0.00015 -0.00052
As1 -0.00280 0.01885 -0.00344
As2 0.01111 -0.00607 -0.01283
As3 -0.00442 0.02020 -0.00432
Ta1 0.00013 -0.00094 -0.00004

Cu12 moved by 0.01500 -0.00002 0.00003; energy -161178.637982
O1 -0.00022 0.00046 0.00028
O2 -0.00185 -0.00076 -0.00124
O3 0.00139 0.00037 0.00122
O4 -0.00069 0.00125 -0.00139
O5 -0.00048 -0.00063 -0.00026
O6 -0.00075 0.00019 0.00033
O7 0.00512 -0.01123 0.00401
O8 0.00110 -0.00247 -0.00107
O9 0.00082 0.00027 0.00094
O10 0.00013 0.00024 0.00002
O11 -0.00004 -0.00046 -0.00108
O12 -0.00189 -0.00172 -0.00299
O13 -0.00233 0.00022 0.00161
O14 -0.00007 -0.00020 0.00063
O15 -0.00158 -0.00156 -0.00253
O16 0.00774 -0.02132 0.00774
O17 0.00061 0.00017 -0.00130
O18 0.00037 -0.00069 0.00017
O19 -0.00007 -0.00138 -0.00099
O20 0.00026 -0.00067 -0.00038
O21 -0.00092 0.00000 -0.00010
O22 -0.00012 -0.00020 -0.00039
O23 0.00054 -0.00082 0.00070
O24 0.00062 0.00010 0.00065
P1 0.01239 0.00288 -0.00369
V1 0.00024 0.00303 0.00098
Cu1 -0.00168 -0.00004 -0.00157
Cu2 0.00024 -0.00352 -0.00120
Cu3 0.00005 -0.00018 -0.00036
Cu4 0.00477 0.00054 -0.00018
Cu5 0.00029 0.00000 -0.00012
Cu6 0.00086 0.00011 -0.00004
Cu7 -0.00010 -0.00026 0.00025
Cu8 -0.00134 -0.00029 -0.00093
Cu9 -0.00059 -0.00003 -0.00034
Cu10 0.00053 -0.00544 -0.00006
Cu11 0.00025 -0.00001 0.00054
Cu12 -0.03703 0.04814 -0.00839
Cu13 0.00027 0.00002 0.00013
Cu14 -0.00099 0.00005 0.00001
Cu15 0.00027 0.00006 -0.00001
Cu16 -0.00168 -0.00035 0.00042
Cu17 -0.00044 0.00040 -0.00069
Cu18 0.00066 -0.00009 0.00027
As1 0.00627 -0.00431 0.00848
As2 0.00573 0.00128 -0.00286
As3 -0.00043 0.00162 0.00034
Ta1 0.00378 -0.00280 0.00448

Cu12 moved by -0.01500 0.00002 -0.00003; energy -161178.637972
O1 -0.00006 -0.00058 0.00030
O2 0.00175 0.00140 0.00148
O3 -0.00110 0.00001 -0.00230
O4 0.00073 -0.00109 0.00098
O5 0.00079 0.00078 -0.00037
O6 0.00100 0.00003 -0.00065
O7 -0.00539 0.01139 -0.00420
O8 -0.00116 0.00287 0.00083
O9 -0.00130 -0.00015 -0.00151
O10 0.00012 -0.00044 -0.00006
O11 -0.00005 0.00035 0.00111
O12 0.00214 0.00179 0.00247
O13 0.00242 -0.00018 -0.00212
O14 0.00065 0.00031 -0.00004
O15 0.00213 0.00102 0.00189
O16 -0.00792 0.02078 -0.00741
O17 -0.00049 -0.00004 0.00165
O18 0.00006 0.00040 -0.00033
O19 0.00053 0.00108 0.00064
O20 0.00068 0.00100 -0.00053
O21 -0.00087 0.00008 0.00092
O22 0.00025 -0.00002 0.00038
O23 -0.00022 -0.00008 -0.00063
O24 -0.00053 -0.00026 -0.00014
P1 -0.01351 -0.00256 0.00511
V1 -0.00009 -0.00312 -0.00169
Cu1 0.00186 -0.00008 0.00177
Cu2 -0.00030 0.00327 0.00087
Cu3 0.00020 0.00012 0.00021
Cu4 -0.00591 -0.00022 0.00029
Cu5 -0.00051 -0.00020 -0.00024
Cu6 -0.00074 -0.00015 0.00041
Cu7 0.00004 0.00050 0.00009
Cu8 0.00105 0.00039 0.00085
Cu9 0.00112 -0.00027 0.00093
Cu10 -0.00090 0.00539 -0.00018
Cu11 -0.00011 -0.00009 0.00014
Cu12 0.03829 -0.04834 0.00871
Cu13 -0.00065 -0.00017 0.00009
Cu14 0.00042 0.00039 0.00054
Cu15 -0.00010 0.00004 -0.00006
Cu16 0.00145 0.00008 -0.00029
Cu17 0.00020 -0.00002 0.00048
Cu18 -0.00059 -0.00016 -0.00002
As1 -0.00594 0.00404 -0.00716
As2 -0.00582 -0.00193 0.00263
As3 -0.00021 -0.00124 -0.00096
Ta1 -0.00337 0.00384 -0.00489

Cu12 moved by -0.00500 0.01414 -0.00005; energy -161178.636728
O1 -0.00037 -0.00219 0.00066
O2 0.00357 -0.00012 0.00036
O3 -0.00055 -0.00168 -0.00110
O4 0.00168 -0.00246 0.00286
O5 0.00240 0.00009 0.00146
O6 0.00093 0.00020 -0.00063
O7 -0.01444 0.08095 -0.02172
O8 -0.00033 0.00205 0.00073
O9 -0.00086 -0.00071 -0.00126
O10 0.00118 0.00042 0.00010
O11 0.00084 -0.00013 0.00251
O12 0.00285 0.00081 0.00315
O13 0.00293 0.00018 -0.00227
O14 0.00069 0.00064 0.00122
O15 0.00173 0.00102 0.00149
O16 -0.01655 0.08280 -0.02994
O17 0.00057 0.00134 -0.00058
O18 -0.00055 -0.00074 -0.00041
O19 0.00125 0.00282 -0.00085
O20 -0.00041 -0.00063 -0.00026
O21 -0.00026 -0.00011 0.00032
O22 0.00015 -0.00018 -0.00009
O23 -0.00127 -0.00111 -0.00074
O24 -0.00138 -0.00014 -0.00034
P1 -0.01392 -0.00702 0.00437
V1 0.00150 0.00214 0.00096
Cu1 0.00185 -0.00066 0.00304
Cu2 -0.00221 0.00925 0.00314
Cu3 0.00015 0.00022 0.00032
Cu4 -0.00219 -0.00084 -0.00037
Cu5 -0.00056 -0.00017 0.00022
Cu6 -0.00006 0.00079 0.00068
Cu7 0.00021 0.00066 -0.00006
Cu8 -0.00078 -0.00026 -0.00045
Cu9 0.00123 -0.00078 0.00203
Cu10 -0.00332 0.01212 0.00220
Cu11 -0.00019 0.00011 0.00018
Cu12 0.05780 -0.19570 0.05965
Cu13 -0.00060 -0.00001 -0.00010
Cu14 0.00485 0.00132 -0.00013
Cu15 -0.00015 0.00009 -0.00027
Cu16 0.00482 0.00046 -0.00018
Cu17 0.00054 0.00015 -0.00026
Cu18 0.00007 0.00084 -0.00003
As1 -0.01424 0.00853 -0.02022
As2 -0.00851 -0.00456 0.00348
As3 0.00118 0.00117 0.00097
Ta1 -0.01125 0.00901 -0.01383

Cu12 moved by 0.00500 -0.01414 0.00005; energy -161178.636731
O1 0.00007 0.00203 -0.00006
O2 -0.00371 0.00074 0.00011
O3 0.00085 0.00201 0.00006
O4 -0.00162 0.00265 -0.00326
O5 -0.00210 0.00003 -0.00205
O6 -0.00068 0.00003 0.00032
O7 0.01270 -0.07393 0.01853
O8 0.00042 -0.00170 -0.00089
O9 0.00034 0.00083 0.00065
O10 -0.00090 -0.00060 -0.00015
O11 -0.00090 0.00001 -0.00250
O12 -0.00245 -0.00067 -0.00396
O13 -0.00286 -0.00014 0.00176
O14 -0.00014 -0.00051 -0.00062
O15 -0.00137 -0.00151 -0.00213
O16 0.01842 -0.09088 0.03454
O17 -0.00042 -0.00114 0.00090
O18 0.00099 0.00044 0.00027
O19 -0.00083 -0.00316 0.00054
O20 0.00134 0.00095 -0.00066
O21 -0.00151 0.00019 0.00049
O22 -0.00002 -0.00004 0.00009
O23 0.00160 0.00022 0.00083
O24 0.00143 -0.00002 0.00086
P1 0.01289 0.00738 -0.00294
V1 -0.00140 -0.00219 -0.00167
Cu1 -0.00168 0.00054 -0.00287
Cu2 0.00208 -0.00926 -0.00336
Cu3 0.00011 -0.00027 -0.00048
Cu4 0.00189 0.00122 0.00067
Cu5 0.00035 -0.00001 -0.00056
Cu6 0.00016 -0.00084 -0.00031
Cu7 -0.00026 -0.00042 0.00040
Cu8 0.00029 0.00033 0.00030
Cu9 -0.00070 0.00047 -0.00141
Cu10 0.00306 -0.01247 -0.00253
Cu11 0.00034 -0.00021 0.00048
Cu12 -0.05766 0.19610 -0.06053
Cu13 0.00023 -0.00015 0.00031
Cu14 -0.00555 -0.00094 0.00065
Cu15 0.00031 0.00000 0.00018
Cu16 -0.00491 -0.00069 0.00030
Cu17 -0.00078 0.00023 0.00005
Cu18 0.00001 -0.00108 0.00029
As1 0.01424 -0.00861 0.02107
As2 0.00826 0.00389 -0.00371
As3 -0.00180 -0.00080 -0.00160
Ta1 0.01183 -0.00810 0.01361

Cu12 moved by -0.00368 -0.00557 0.01343; energy -161178.637478
O1 0.00064 -0.00032 -0.00022
O2 0.00534 0.00288 -0.00200
O3 -0.00037 -0.00078 0.00021
O4 -0.00041 0.00061 -0.00178
O5 -0.00127 0.00007 -0.00121
O6 0.00326 -0.00003 -0.00228
O7 0.00809 -0.04606 0.01984
O8 0.00098 0.00059 0.00090
O9 -0.00063 -0.00051 0.00013
O10 -0.00062 -0.00058 0.00000
O11 -0.00110 0.00100 -0.00205
O12 0.00443 0.00405 0.00057
O13 0.00524 -0.00037 -0.00379
O14 -0.00040 0.00081 -0.00136
O15 0.00322 -0.00028 0.00237
O16 0.01006 -0.05789 0.02842
O17 0.00125 0.00101 0.00139
O18 0.00030 0.00014 -0.00070
O19 0.00232 0.00231 0.00064
O20 0.00085 0.00071 -0.00090
O21 -0.00138 -0.00011 0.00065
O22 -0.00012 -0.00037 -0.00002
O23 0.00067 0.00031 0.00039
O24 0.00032 -0.00038 0.00051
P1 -0.02245 -0.00432 0.00396
V1 0.00069 0.00071 -0.00108
Cu1 0.00298 0.00059 0.00459
Cu2 -0.00019 0.00220 -0.00529
Cu3 -0.00024 0.00027 0.00110
Cu4 -0.00073 0.00030 0.00008
Cu5 -0.00058 0.00004 0.00060
Cu6 -0.00050 0.00002 -0.00062
Cu7 -0.00060 0.00044 0.00092
Cu8 -0.00009 -0.00014 -0.00014
Cu9 0.00245 0.00008 0.00384
Cu10 0.00052 0.00181 -0.00522
Cu11 -0.00005 0.00010 0.00128
Cu12 -0.01604 0.11351 -0.07394
Cu13 -0.00062 -0.00033 0.00093
Cu14 -0.00421 -0.00136 -0.00021
Cu15 -0.00004 -0.00003 0.00101
Cu16 -0.00333 -0.00147 -0.00107
Cu17 -0.00035 -0.00051 0.00198
Cu18 -0.00059 0.00011 -0.00051
As1 0.00978 -0.00921 0.01359
As2 -0.01733 -0.00340 0.00423
As3 0.00017 0.00158 -0.00001
Ta1 0.01070 -0.00780 0.01030

Cu12 moved by 0.00368 0.00557 -0.01343; energy -161178.637481
O1 -0.00094 0.00015 0.00088
O2 -0.00545 -0.00202 0.00227
O3 0.00067 0.00114 -0.00125
O4 0.00046 -0.00045 0.00133
O5 0.00156 0.00003 0.00059
O6 -0.00294 0.00026 0.00193
O7 -0.00952 0.04920 -0.02030
O8 -0.00081 -0.00025 -0.00109
O9 0.00011 0.00060 -0.00073
O10 0.00085 0.00040 -0.00003
O11 0.00105 -0.00112 0.00207
O12 -0.00402 -0.00431 -0.00118
O13 -0.00525 0.00041 0.00330
O14 0.00091 -0.00065 0.00200
O15 -0.00289 -0.00020 -0.00302
O16 -0.00845 0.05354 -0.02723
O17 -0.00112 -0.00082 -0.00098
O18 0.00014 -0.00044 0.00058
O19 -0.00188 -0.00267 -0.00104
O20 0.00008 -0.00038 -0.00005
O21 -0.00040 0.00019 0.00015
O22 0.00025 0.00015 0.00002
O23 -0.00038 -0.00118 -0.00034
O24 -0.00023 0.00021 0.00005
P1 0.02166 0.00468 -0.00245
V1 -0.00053 -0.00078 0.00044
Cu1 -0.00285 -0.00073 -0.00445
Cu2 0.00010 -0.00235 0.00491
Cu3 0.00050 -0.00032 -0.00127
Cu4 0.00044 0.00012 0.00024
Cu5 0.00037 -0.00023 -0.00096
Cu6 0.00062 -0.00005 0.00097
Cu7 0.00053 -0.00020 -0.00057
Cu8 -0.00041 0.00022 -0.00001
Cu9 -0.00186 -0.00037 -0.00317
Cu10 -0.00084 -0.00192 0.00501
Cu11 0.00019 -0.00020 -0.00060
Cu12 0.01604 -0.11274 0.07352
Cu13 0.00026 0.00019 -0.00070
Cu14 0.00357 0.00174 0.00070
Cu15 0.00019 0.00012 -0.00109
Cu16 0.00318 0.00123 0.00122
Cu17 0.00012 0.00088 -0.00219
Cu18 0.00066 -0.00036 0.00076
As1 -0.00965 0.00909 -0.01230
As2 0.01681 0.00270 -0.00448
As3 -0.00081 -0.00119 -0.00068
Ta1 -0.01009 0.00868 -0.01079

Cu13 moved by 0.01500 -0.00002 0.00003; energy -161178.637206
O1 0.00009 -0.00144 0.00091
O2 -0.00115 0.00043 -0.00010
O3 0.00031 0.00090 0.00049
O4 -0.00105 -0.00143 0.00108
O5 0.03562 -0.01008 0.05131
O6 -0.00012 -0.00062 -0.00071
O7 -0.00169 0.00002 -0.00004
O8 -0.00012 0.00066 -0.00161
O9 -0.00014 0.00089 -0.00021
O10 0.00378 0.00017 0.00219
O11 0.00100 -0.00150 0.00104
O12 -0.00293 -0.00442 0.00029
O13 0.00204 -0.00191 -0.00251
O14 0.06266 -0.01163 0.03755
O15 0.00241 -0.00406 0.00308
O16 0.00067 -0.00118 -0.00016
O17 -0.00284 -0.00142 0.00127
O18 -0.00008 -0.00016 -0.00024
O19 -0.00033 -0.00699 0.00074
O20 0.00151 0.00103 -0.00048
O21 -0.00122 0.00076 0.00064
O22 0.00085 0.00001 -0.00058
O23 0.00093 -0.00128 0.00046
O24 -0.00015 0.00033 -0.00009
P1 0.00134 0.02322 -0.00474
V1 -0.00082 -0.00402 -0.00516
Cu1 0.00105 -0.00040 0.00051
Cu2 -0.00020 -0.00027 -0.00024
Cu3 0.00097 0.00106 0.00060
Cu4 -0.00052 -0.00205 0.00203
Cu5 -0.00073 -0.00003 -0.00013
Cu6 -0.00080 0.00067 0.00285
Cu7 0.00051 0.00081 0.00014
Cu8 -0.00059 0.00018 -0.00075
Cu9 0.00253 -0.00717 0.00252
Cu10 -0.00013 0.00082 -0.00007
Cu11 -0.00072 -0.00046 -0.00015
Cu12 0.00067 -0.00043 -0.00048
Cu13 -0.13976 0.01678 -0.09960
Cu14 0.00016 -0.00016 0.00043
Cu15 0.01183 0.00085 -0.01065
Cu16 0.00170 -0.00263 -0.00392
Cu17 0.01295 -0.00098 0.00501
Cu18 -0.00047 0.00065 -0.00036
As1 0.02494 0.00719 0.00797
As2 0.00157 0.00137 0.00102
As3 -0.00008 -0.00082 -0.00072
Ta1 -0.01545 0.00872 0.00959

Cu13 moved by -0.01500 0.00002 -0.00003; energy -161178.637202
O1 -0.00040 0.00129 -0.00031
O2 0.00104 0.00023 0.00039
O3 -0.00002 -0.00057 -0.00155
O4 0.00121 0.00156 -0.00136
O5 -0.03433 0.00971 -0.04862
O6 0.00035 0.00084 0.00042
O7 0.00157 -0.00013 0.00017
O8 0.00021 -0.00031 0.00147
O9 -0.00037 -0.00076 -0.00037
O10 -0.00340 -0.00030 -0.00207
O11 -0.00093 0.00132 -0.00111
O12 0.00324 0.00452 -0.00073
O13 -0.00190 0.00198 0.00200
O14 -0.06545 0.01227 -0.04171
O15 -0.00203 0.00358 -0.00373
O16 -0.00068 0.00116 0.00007
O17 0.00292 0.00159 -0.00090
O18 0.00051 -0.00014 0.00012
O19 0.00034 0.00652 -0.00064
O20 -0.00061 -0.00072 -0.00046
O21 -0.00051 -0.00054 0.00017
O22 -0.00073 -0.00021 0.00059
O23 -0.00063 0.00042 -0.00038
O24 0.00022 -0.00049 0.00063
P1 -0.00246 -0.02313 0.00638
V1 0.00108 0.00391 0.00439
Cu1 -0.00089 0.00026 -0.00031
Cu2 0.00012 0.00006 -0.00003
Cu3 -0.00071 -0.00112 -0.00077
Cu4 0.00024 0.00248 -0.00172
Cu5 0.00051 -0.00024 -0.00024
Cu6 0.00091 -0.00073 -0.00254
Cu7 -0.00057 -0.00058 0.00020
Cu8 0.00007 -0.00008 0.00058
Cu9 -0.00197 0.00686 -0.00190
Cu10 -0.00020 -0.00090 -0.00022
Cu11 0.00083 0.00038 0.00084
Cu12 -0.00025 0.00013 0.00047
Cu13 0.14135 -0.01695 0.10095
Cu14 -0.00075 0.00059 0.00005
Cu15 -0.01079 -0.00080 0.00976
Cu16 -0.00189 0.00237 0.00411
Cu17 -0.01335 0.00138 -0.00537
Cu18 0.00054 -0.00088 0.00061
As1 -0.02493 -0.00744 -0.00656
As2 -0.00175 -0.00199 -0.00139
As3 -0.00055 0.00117 0.00003
Ta1 0.01576 -0.00760 -0.00937

Cu13 moved by -0.00500 0.01414 -0.00005; energy -161178.637756
O1 0.00057 0.00183 0.00157
O2 -0.00030 0.00033 -0.00048
O3 -0.00007 -0.00099 -0.00175
O4 0.00094 0.00194 -0.00062
O5 -0.01350 0.01240 -0.02473
O6 0.00052 0.00031 -0.00029
O7 0.00096 0.00005 0.00027
O8 0.00007 -0.00036 0.00054
O9 -0.00053 -0.00008 0.00078
O10 -0.00031 -0.00070 -0.00186
O11 -0.00034 0.00000 -0.00125
O12 -0.00092 0.00020 0.00003
O13 0.00033 0.00133 0.00047
O14 -0.03308 0.01263 -0.02742
O15 -0.00013 -0.00040 0.00046
O16 0.00048 -0.00040 0.00030
O17 0.00193 0.00052 -0.00064
O18 0.00041 -0.00005 0.00027
O19 -0.00239 0.00235 0.00191
O20 0.00153 0.00039 -0.00107
O21 0.00220 -0.00282 -0.00532
O22 -0.00151 0.00025 0.00119
O23 -0.00031 0.00002 -0.00148
O24 0.00030 -0.00013 0.00047
P1 0.00567 0.00089 -0.00455
V1 -0.00934 0.01196 0.01737
Cu1 0.00018 0.00070 0.00018
Cu2 -0.00001 -0.00029 -0.00022
Cu3 0.00095 0.00022 0.00064
Cu4 -0.00081 0.00176 -0.00145
Cu5 -0.00130 0.00168 0.00125
Cu6 0.00039 -0.00077 -0.00099
Cu7 -0.00037 0.00050 0.00042
Cu8 0.00004 -0.00016 -0.00033
Cu9 -0.00658 0.00837 -0.00588
Cu10 0.00009 0.00005 -0.00015
Cu11 0.00659 0.00154 -0.00251
Cu12 0.00016 0.00005 -0.00006
Cu13 0.06307 -0.04904 0.04950
Cu14 -0.00043 0.00037 0.00017
Cu15 -0.00452 0.00101 0.00470
Cu16 -0.00051 -0.00071 0.00045
Cu17 -0.00358 -0.00014 -0.00047
Cu18 0.00015 -0.00008 0.00003
As1 -0.01015 -0.00584 0.00034
As2 -0.00027 -0.00108 -0.00099
As3 -0.00041 0.00121 -0.00088
Ta1 0.00413 -0.00088 0.00207

Cu13 moved by 0.00500 -0.01414 0.00005; energy -161178.637760
O1 -0.00089 -0.00196 -0.00098
O2 0.00020 0.00034 0.00076
O3 0.00038 0.00133 0.00067
O4 -0.00082 -0.00182 0.00026
O5 0.01437 -0.01187 0.02494
O6 -0.00029 -0.00008 0.00001
O7 -0.00109 -0.00015 -0.00017
O8 0.00003 0.00071 -0.00067
O9 0.00001 0.00020 -0.00133
O10 0.00064 0.00055 0.00197
O11 0.00024 -0.00011 0.00120
O12 0.00118 -0.00020 -0.00048
O13 -0.00016 -0.00131 -0.00112
O14 0.03282 -0.01315 0.02656
O15 0.00053 -0.00016 -0.00108
O16 -0.00046 0.00035 -0.00035
O17 -0.00183 -0.00033 0.00099
O18 0.00001 -0.00025 -0.00039
O19 0.00277 -0.00286 -0.00223
O20 -0.00065 -0.00006 0.00011
O21 -0.00402 0.00392 0.00611
O22 0.00165 -0.00049 -0.00117
O23 0.00063 -0.00086 0.00156
O24 -0.00023 -0.00003 0.00008
P1 -0.00682 -0.00022 0.00622
V1 0.00940 -0.01194 -0.01778
Cu1 0.00000 -0.00083 0.00002
Cu2 -0.00007 0.00007 -0.00006
Cu3 -0.00071 -0.00027 -0.00082
Cu4 0.00052 -0.00131 0.00175
Cu5 0.00120 -0.00246 -0.00172
Cu6 -0.00028 0.00070 0.00128
Cu7 0.00031 -0.00028 -0.00007
Cu8 -0.00056 0.00026 0.00015
Cu9 0.00700 -0.00856 0.00635
Cu10 -0.00042 -0.00011 -0.00013
Cu11 -0.00630 -0.00155 0.00312
Cu12 0.00028 -0.00034 0.00003
Cu13 -0.06274 0.04824 -0.04888
Cu14 -0.00016 0.00006 0.00032
Cu15 0.00485 -0.00088 -0.00492
Cu16 0.00035 0.00041 -0.00035
Cu17 0.00348 0.00051 0.00026
Cu18 -0.00007 -0.00016 0.00021
As1 0.00980 0.00537 0.00093
As2 0.00008 0.00042 0.00061
As3 -0.00021 -0.00085 0.00016
Ta1 -0.00394 0.00200 -0.00192

Cu13 moved by -0.00368 -0.00557 0.01343; energy -161178.637374
O1 0.00035 -0.00101 0.00083
O2 -0.00023 0.00109 -0.00064
O3 0.00018 0.00203 0.00022
O4 -0.00198 -0.00160 0.00055
O5 0.02944 -0.01530 0.06582
O6 0.00018 0.00051 -0.00010
O7 -0.00247 -0.00084 -0.00091
O8 -0.00046 0.00098 -0.00189
O9 0.00003 -0.00035 -0.00122
O10 -0.00291 0.00066 0.00417
O11 -0.00015 0.00024 0.00506
O12 0.00360 0.00436 0.00003
O13 -0.00208 0.00198 0.00208
O14 0.04352 -0.01280 0.04179
O15 -0.00086 0.00397 -0.00346
O16 0.00179 -0.00219 0.00068
O17 0.00103 0.00197 -0.00200
O18 -0.00013 -0.00024 -0.00040
O19 0.00106 0.00555 0.00011
O20 -0.00061 -0.00057 0.00042
O21 -0.00350 0.00194 0.00424
O22 0.00000 -0.00009 -0.00038
O23 0.00133 -0.00231 0.00116
O24 -0.00021 -0.00045 -0.00034
P1 -0.00611 -0.02343 0.00451
V1 0.00205 -0.00038 -0.00818
Cu1 -0.00052 -0.00040 -0.00091
Cu2 0.00000 0.00009 0.00065
Cu3 -0.00057 -0.00003 -0.00080
Cu4 0.00108 -0.00288 0.00283
Cu5 0.00116 -0.00115 -0.00030
Cu6 -0.00025 0.00164 0.00415
Cu7 0.00037 -0.00036 -0.00064
Cu8 -0.00030 0.00012 0.00123
Cu9 0.00397 -0.00590 0.00251
Cu10 -0.00028 -0.00023 0.00039
Cu11 -0.00246 -0.00078 0.00078
Cu12 0.00008 -0.00030 0.00093
Cu13 -0.06167 0.02765 -0.13794
Cu14 -0.00065 0.00057 0.00122
Cu15 -0.01212 -0.00070 0.00468
Cu16 -0.00174 0.00255 0.00394
Cu17 -0.00169 0.00163 -0.00611
Cu18 0.00075 -0.00124 0.00046
As1 0.01737 0.00651 -0.00610
As2 0.00048 -0.00257 0.00161
As3 -0.00003 0.00029 0.00135
Ta1 -0.00587 0.01176 0.01389

Cu13 moved by 0.00368 0.00557 -0.01343; energy -161178.637378
O1 -0.00064 0.00091 -0.00023
O2 0.00012 -0.00042 0.00092
O3 0.00011 -0.00173 -0.00128
O4 0.00213 0.00176 -0.00089
O5 -0.02590 0.01520 -0.06271
O6 0.00005 -0.00029 -0.00019
O7 0.00240 0.00072 0.00104
O8 0.00055 -0.00063 0.00175
O9 -0.00054 0.00049 0.00062
O10 0.00333 -0.00084 -0.00417
O11 0.00005 -0.00037 -0.00520
O12 -0.00330 -0.00426 -0.00047
O13 0.00217 -0.00190 -0.00264
O14 -0.04561 0.01270 -0.04266
O15 0.00123 -0.00444 0.00281
O16 -0.00181 0.00222 -0.00077
O17 -0.00094 -0.00181 0.00235
O18 0.00055 -0.00007 0.00027
O19 -0.00113 -0.00598 -0.00024
O20 0.00152 0.00089 -0.00135
O21 0.00177 -0.00176 -0.00340
O22 0.00012 -0.00010 0.00039
O23 -0.00104 0.00148 -0.00108
O24 0.00028 0.00029 0.00088
P1 0.00491 0.02349 -0.00293
V1 -0.00185 0.00028 0.00742
Cu1 0.00069 0.00027 0.00110
Cu2 -0.00008 -0.00030 -0.00092
Cu3 0.00082 -0.00001 0.00063
Cu4 -0.00133 0.00332 -0.00253
Cu5 -0.00136 0.00093 -0.00004
Cu6 0.00037 -0.00169 -0.00382
Cu7 -0.00043 0.00059 0.00098
Cu8 -0.00022 -0.00002 -0.00139
Cu9 -0.00344 0.00560 -0.00188
Cu10 -0.00006 0.00015 -0.00068
Cu11 0.00263 0.00073 -0.00009
Cu12 0.00035 0.00000 -0.00095
Cu13 0.06082 -0.02711 0.13614
Cu14 0.00007 -0.00015 -0.00073
Cu15 0.01315 0.00073 -0.00508
Cu16 0.00153 -0.00280 -0.00375
Cu17 0.00150 -0.00124 0.00582
Cu18 -0.00068 0.00100 -0.00020
As1 -0.01769 -0.00693 0.00731
As2 -0.00065 0.00194 -0.00198
As3 -0.00060 0.00007 -0.00204
Ta1 0.00608 -0.01093 -0.01416

Cu14 moved by 0.01500 -0.00002 0.00003; energy -161178.637768
O1 -0.00028 0.00219 -0.00046
O2 0.00129 0.00144 -0.00092
O3 0.00039 0.00195 -0.00323
O4 0.00013 -0.00011 -0.00053
O5 0.00002 0.00153 -0.00074
O6 -0.00005 0.00084 -0.00014
O7 -0.00004 0.00048 0.00006
O8 0.00025 -0.00009 -0.00152
O9 0.00011 -0.00071 -0.00046
O10 -0.00195 -0.00153 -0.00093
O11 -0.00048 -0.00019 0.00036
O12 -0.00024 -0.00034 0.00132
O13 -0.00043 0.00023 0.00005
O14 0.00094 -0.00065 -0.00217
O15 0.00081 -0.00121 0.00080
O16 -0.00289 0.00387 -0.00487
O17 0.01283 -0.00722 -0.01840
O18 0.00385 -0.00099 0.00177
O19 0.00018 -0.00034 0.00022
O20 0.00198 0.00159 0.00167
O21 -0.00063 -0.00028 -0.00018
O22 0.00010 -0.00016 0.00000
O23 0.02226 -0.02372 -0.02452
O24 0.00045 0.00055 0.00053
P1 0.00060 0.00068 -0.00008
V1 -0.00419 0.00216 0.00201
Cu1 -0.00034 0.00006 -0.00007
Cu2 0.00045 -0.00023 0.00009
Cu3 -0.00012 -0.00057 0.00062
Cu4 0.00197 -0.00383 0.00467
Cu5 0.00019 0.00005 0.00023
Cu6 0.00100 -0.00372 -0.00037
Cu7 -0.00008 0.00000 0.00021
Cu8 0.00031 0.00027 0.00012
Cu9 0.00029 0.00023 0.00038
Cu10 0.00908 -0.00365 -0.00636
Cu11 0.00012 -0.00014 0.00035
Cu12 -0.00047 0.00516 -0.00238
Cu13 0.00027 -0.00005 -0.00016
Cu14 -0.06547 0.03703 0.04092
Cu15 0.00188 0.00002 -0.00226
Cu16 -0.00017 0.00061 0.00059
Cu17 -0.00091 0.00022 -0.00075
Cu18 0.00456 -0.00113 0.00285
As1 -0.00086 -0.00080 -0.00051
As2 -0.00182 -0.00957 0.00046
As3 -0.00211 0.00479 -0.00381
Ta1 0.01723 -0.00476 0.01557

Cu14 moved by -0.01500 0.00002 -0.00003; energy -161178.637780
O1 0.00001 -0.00223 0.00101
O2 -0.00133 -0.00072 0.00115
O3 -0.00011 -0.00142 0.00234
O4 -0.00003 0.00017 0.00022
O5 0.00034 -0.00143 0.00016
O6 0.00025 -0.00050 -0.00010
O7 -0.00021 -0.00059 0.00000
O8 -0.00015 0.00041 0.00122
O9 -0.00065 0.00080 -0.00015
O10 0.00215 0.00132 0.00082
O11 0.00038 0.00009 -0.00023
O12 0.00051 0.00040 -0.00169
O13 0.00051 -0.00018 -0.00056
O14 -0.00031 0.00074 0.00267
O15 -0.00047 0.00072 -0.00142
O16 0.00374 -0.00356 0.00478
O17 -0.01239 0.00791 0.01917
O18 -0.00352 0.00060 -0.00189
O19 0.00024 0.00000 -0.00055
O20 -0.00111 -0.00126 -0.00249
O21 -0.00113 0.00035 0.00093
O22 -0.00001 -0.00006 0.00002
O23 -0.02232 0.02213 0.02329
O24 -0.00040 -0.00069 -0.00005
P1 -0.00166 -0.00034 0.00157
V1 0.00469 -0.00268 -0.00237
Cu1 0.00051 -0.00018 0.00025
Cu2 -0.00054 0.00001 -0.00034
Cu3 0.00034 0.00050 -0.00080
Cu4 -0.00222 0.00439 -0.00445
Cu5 -0.00040 -0.00024 -0.00057
Cu6 -0.00095 0.00377 0.00073
Cu7 0.00001 0.00024 0.00009
Cu8 -0.00083 -0.00015 -0.00028
Cu9 0.00025 -0.00050 0.00023
Cu10 -0.00931 0.00352 0.00595
Cu11 0.00004 0.00005 0.00030
Cu12 0.00091 -0.00536 0.00232
Cu13 -0.00065 -0.00009 0.00037
Cu14 0.06429 -0.03626 -0.03966
Cu15 -0.00166 0.00008 0.00218
Cu16 0.00001 -0.00089 -0.00046
Cu17 0.00065 0.00016 0.00045
Cu18 -0.00526 0.00081 -0.00288
As1 0.00096 0.00047 0.00156
As2 0.00162 0.00843 -0.00063
As3 0.00172 -0.00439 0.00325
Ta1 -0.01652 0.00561 -0.01547

Cu14 moved by -0.00500 0.01414 -0.00005; energy -161178.637237
O1 0.00089 0.00073 0.00042
O2 -0.00121 -0.00193 0.00071
O3 -0.00094 0.00071 0.00099
O4 0.00050 -0.00081 -0.00062
O5 0.00019 -0.00233 0.00061
O6 0.00082 -0.00168 -0.00042
O7 -0.00072 -0.00055 -0.00069
O8 -0.00122 0.00076 0.00247
O9 -0.00214 -0.00236 0.00053
O10 0.00054 0.00072 0.00185
O11 0.00065 0.00011 -0.00153
O12 0.00036 0.00036 -0.00003
O13 0.00029 -0.00013 -0.00072
O14 -0.00081 0.00054 0.00065
O15 0.00015 0.00051 -0.00101
O16 0.00135 -0.00105 0.00030
O17 -0.01724 0.03382 0.05067
O18 -0.00525 -0.00421 0.00073
O19 0.00022 -0.00022 -0.00060
O20 0.00085 0.00138 0.00037
O21 -0.00274 0.00107 0.00144
O22 -0.00236 0.00001 0.00207
O23 -0.02896 0.05270 0.03864
O24 -0.00137 -0.00006 -0.00062
P1 -0.00129 0.00014 0.00094
V1 0.01226 -0.01202 0.00653
Cu1 0.00038 -0.00018 -0.00049
Cu2 0.00028 0.00068 -0.00015
Cu3 -0.00258 0.00076 -0.00381
Cu4 -0.00446 0.01245 -0.01117
Cu5 0.00009 -0.00024 -0.00101
Cu6 -0.00529 0.01210 0.00516
Cu7 -0.00010 0.00005 0.00007
Cu8 -0.00074 0.00063 0.00008
Cu9 0.00094 0.00005 0.00057
Cu10 -0.00626 -0.00043 0.00202
Cu11 -0.00019 0.00019 -0.00002
Cu12 0.00030 -0.00085 -0.00044
Cu13 -0.00070 -0.00005 0.00048
Cu14 0.05561 -0.12549 -0.09911
Cu15 -0.00250 -0.00141 0.00224
Cu16 0.00075 0.00087 0.00091
Cu17 0.00095 -0.00049 0.00254
Cu18 -0.00069 -0.00068 -0.00010
As1 0.00073 0.00180 0.00182
As2 -0.00194 0.02578 0.00667
As3 0.01595 0.01011 -0.00608
Ta1 -0.00334 -0.00193 -0.00387

Cu14 moved by 0.00500 -0.01414 0.00005; energy -161178.637223
O1 -0.00120 -0.00082 0.00015
O2 0.00114 0.00265 -0.00042
O3 0.00122 -0.00014 -0.00179
O4 -0.00041 0.00085 0.00032
O5 0.00017 0.00240 -0.00117
O6 -0.00062 0.00202 0.00020
O7 0.00047 0.00043 0.00074
O8 0.00120 -0.00031 -0.00273
O9 0.00165 0.00251 -0.00114
O10 -0.00035 -0.00093 -0.00191
O11 -0.00074 -0.00022 0.00165
O12 -0.00008 -0.00029 -0.00039
O13 -0.00020 0.00018 0.00020
O14 0.00141 -0.00045 -0.00012
O15 0.00024 -0.00099 0.00038
O16 -0.00123 0.00104 -0.00028
O17 0.01680 -0.03252 -0.04696
O18 0.00575 0.00356 -0.00044
O19 0.00021 -0.00011 0.00027
O20 -0.00002 -0.00108 -0.00123
O21 0.00102 -0.00104 -0.00073
O22 0.00249 -0.00022 -0.00208
O23 0.03056 -0.05612 -0.04324
O24 0.00145 -0.00005 0.00116
P1 0.00021 0.00017 0.00056
V1 -0.01182 0.01167 -0.00681
Cu1 -0.00020 0.00004 0.00067
Cu2 -0.00037 -0.00090 -0.00011
Cu3 0.00287 -0.00084 0.00371
Cu4 0.00382 -0.01106 0.01054
Cu5 -0.00031 0.00004 0.00065
Cu6 0.00548 -0.01235 -0.00493
Cu7 0.00004 0.00019 0.00025
Cu8 0.00021 -0.00053 -0.00025
Cu9 -0.00041 -0.00032 0.00005
Cu10 0.00590 0.00039 -0.00229
Cu11 0.00035 -0.00029 0.00067
Cu12 0.00015 0.00051 0.00045
Cu13 0.00032 -0.00010 -0.00028
Cu14 -0.05666 0.12687 0.10058
Cu15 0.00268 0.00152 -0.00233
Cu16 -0.00091 -0.00114 -0.00079
Cu17 -0.00119 0.00087 -0.00279
Cu18 0.00066 0.00040 0.00030
As1 -0.00060 -0.00210 -0.00076
As2 0.00183 -0.02644 -0.00667
As3 -0.01679 -0.00994 0.00557
Ta1 0.00384 0.00296 0.00358

Cu14 moved by -0.00368 -0.00557 0.01343; energy -161178.637392
O1 -0.00095 -0.00164 0.00117
O2 -0.00084 -0.00167 0.00114
O3 0.00029 -0.00479 0.00477
O4 0.00056 0.00005 -0.00084
O5 0.00093 0.00099 -0.00239
O6 0.00031 -0.00190 -0.00102
O7 0.00023 0.00021 -0.00006
O8 0.00051 -0.00005 0.00367
O9 0.00134 0.00239 -0.00008
O10 0.00179 0.00085 0.00119
O11 0.00075 -0.00026 -0.00147
O12 0.00012 0.00015 -0.00155
O13 0.00010 -0.00011 -0.00076
O14 -0.00126 0.00050 0.00125
O15 0.00012 -0.00049 -0.00053
O16 0.00289 -0.00162 0.00287
O17 -0.01881 0.02425 0.06419
O18 0.00501 0.00353 -0.00022
O19 0.00026 -0.00032 -0.00068
O20 -0.00069 0.00029 -0.00005
O21 -0.00316 0.00061 0.00117
O22 0.00253 0.00044 -0.00164
O23 -0.02281 0.03199 0.04368
O24 0.00150 -0.00010 0.00151
P1 -0.00061 0.00000 0.00217
V1 0.01279 0.00068 0.01290
Cu1 0.00019 -0.00027 0.00135
Cu2 -0.00044 -0.00008 -0.00103
Cu3 0.00303 -0.00044 0.00337
Cu4 0.00446 -0.01174 0.00697
Cu5 -0.00068 -0.00005 0.00058
Cu6 0.00146 -0.00043 -0.00605
Cu7 0.00008 0.00023 0.00084
Cu8 -0.00047 -0.00037 -0.00095
Cu9 0.00013 -0.00026 0.00081
Cu10 -0.00688 0.00167 0.00241
Cu11 -0.00007 -0.00012 0.00122
Cu12 0.00022 -0.00232 0.00035
Cu13 0.00001 -0.00009 0.00107
Cu14 0.03851 -0.04650 -0.13841
Cu15 -0.00363 -0.00001 0.00306
Cu16 0.00022 -0.00035 -0.00055
Cu17 0.00153 0.00021 0.00313
Cu18 -0.00154 0.00075 -0.00047
As1 -0.00157 -0.00019 0.00247
As2 0.00063 0.01509 -0.00624
As3 -0.01605 -0.01187 0.00324
Ta1 -0.00203 0.00313 -0.00757

Cu14 moved by 0.00368 0.00557 -0.01343; energy -161178.637390
O1 0.00066 0.00157 -0.00059
O2 0.00082 0.00243 -0.00089
O3 -0.00010 0.00543 -0.00578
O4 -0.00046 -0.00001 0.00053
O5 -0.00058 -0.00092 0.00182
O6 -0.00014 0.00230 0.00082
O7 -0.00048 -0.00033 0.00011
O8 -0.00046 0.00040 -0.00405
O9 -0.00185 -0.00226 -0.00052
O10 -0.00165 -0.00106 -0.00125
O11 -0.00084 0.00015 0.00159
O12 0.00015 -0.00008 0.00114
O13 -0.00001 0.00016 0.00025
O14 0.00188 -0.00041 -0.00070
O15 0.00029 0.00000 -0.00009
O16 -0.00274 0.00163 -0.00281
O17 0.01820 -0.02120 -0.06084
O18 -0.00447 -0.00428 0.00028
O19 0.00016 -0.00002 0.00035
O20 0.00165 0.00006 -0.00084
O21 0.00149 -0.00055 -0.00043
O22 -0.00237 -0.00067 0.00163
O23 0.02377 -0.03543 -0.04536
O24 -0.00142 -0.00003 -0.00102
P1 -0.00046 0.00033 -0.00068
V1 -0.01267 -0.00127 -0.01361
Cu1 -0.00001 0.00014 -0.00117
Cu2 0.00035 -0.00014 0.00077
Cu3 -0.00273 0.00035 -0.00348
Cu4 -0.00507 0.01300 -0.00702
Cu5 0.00046 -0.00014 -0.00093
Cu6 -0.00136 0.00042 0.00634
Cu7 -0.00014 0.00001 -0.00052
Cu8 -0.00005 0.00047 0.00079
Cu9 0.00039 -0.00001 -0.00020
Cu10 0.00655 -0.00175 -0.00268
Cu11 0.00024 0.00002 -0.00057
Cu12 0.00024 0.00202 -0.00035
Cu13 -0.00038 -0.00005 -0.00087
Cu14 -0.03879 0.04667 0.13788
Cu15 0.00381 0.00014 -0.00317
Cu16 -0.00037 0.00008 0.00069
Cu17 -0.00178 0.00018 -0.00339
Cu18 0.00161 -0.00101 0.00072
As1 0.00169 -0.00010 -0.00140
As2 -0.00081 -0.01616 0.00603
As3 0.01525 0.01204 -0.00382
Ta1 0.00253 -0.00214 0.00730

Cu15 moved by 0.01500 -0.00002 0.00003; energy -161178.637443
O1 0.00026 -0.00099 0.00138
O2 -0.00125 -0.00219 0.00009
O3 0.00047 0.00094 -0.00056
O4 0.00114 -0.00134 -0.00189
O5 0.00495 0.00018 0.00146
O6 0.00161 -0.00096 -0.00111
O7 0.00086 -0.00102 -0.00240
O8 0.00091 -0.00224 0.00180
O9 0.00010 -0.00005 0.00023
O10 0.01989 -0.00662 0.04901
O11 0.03493 -0.00465 0.02705
O12 -0.00101 -0.00012 -0.00031
O13 -0.00054 -0.00078 -0.00089
O14 0.00332 -0.00022 -0.00062
O15 -0.00037 0.00099 -0.00192
O16 -0.00027 -0.00198 0.00230
O17 0.00929 -0.00555 -0.00499
O18 0.00058 0.00136 0.00038
O19 -0.00244 -0.00106 0.00050
O20 -0.00032 0.00037 0.00057
O21 -0.00041 0.00048 0.00038
O22 0.00032 0.00021 -0.00028
O23 0.00029 -0.00076 -0.00016
O24 0.00063 -0.00094 0.00076
P1 0.00141 0.00176 0.00172
V1 0.00078 -0.00115 -0.00138
Cu1 0.00110 -0.00418 0.00171
Cu2 -0.00009 0.00059 -0.00013
Cu3 0.00061 0.00030 0.00028
Cu4 -0.00045 0.00017 -0.00031
Cu5 -0.00080 -0.00047 0.00079
Cu6 -0.00012 0.00030 -0.00042
Cu7 0.00069 0.00111 0.00043
Cu8 -0.00027 -0.00175 0.00104
Cu9 0.00088 -0.00010 0.00081
Cu10 -0.00035 -0.00015 -0.00018
Cu11 -0.00076 0.00010 0.00042
Cu12 0.00040 -0.00033 -0.00016
Cu13 0.01072 -0.00104 -0.01083
Cu14 0.00148 -0.00192 -0.00432
Cu15 -0.10912 0.00353 -0.07331
Cu16 0.00042 -0.00046 0.00023
Cu17 0.00999 -0.00017 0.00590
Cu18 -0.00057 0.00038 0.00166
As1 -0.01235 0.00516 0.01340
As2 0.00291 0.02155 -0.00458
As3 -0.00151 -0.00443 -0.00274
Ta1 0.02210 0.00810 -0.00082

Cu15 moved by -0.01500 0.00002 -0.00003; energy -161178.637447
O1 -0.00058 0.00087 -0.00082
O2 0.00118 0.00286 0.00022
O3 -0.00018 -0.00064 -0.00050
O4 -0.00109 0.00147 0.00159
O5 -0.00484 -0.00006 -0.00224
O6 -0.00142 0.00120 0.00081
O7 -0.00113 0.00091 0.00260
O8 -0.00084 0.00262 -0.00198
O9 -0.00059 0.00014 -0.00081
O10 -0.01994 0.00646 -0.05152
O11 -0.03351 0.00447 -0.02422
O12 0.00131 0.00019 -0.00014
O13 0.00064 0.00083 0.00034
O14 -0.00278 0.00037 0.00138
O15 0.00075 -0.00147 0.00124
O16 0.00022 0.00205 -0.00239
O17 -0.00810 0.00605 0.00443
O18 -0.00012 -0.00165 -0.00051
O19 0.00292 0.00075 -0.00087
O20 0.00127 -0.00003 -0.00150
O21 -0.00132 -0.00046 0.00039
O22 -0.00024 -0.00049 0.00030
O23 0.00002 -0.00012 0.00022
O24 -0.00055 0.00076 -0.00026
P1 -0.00251 -0.00147 -0.00014
V1 -0.00070 0.00115 0.00074
Cu1 -0.00097 0.00411 -0.00154
Cu2 0.00002 -0.00080 -0.00013
Cu3 -0.00035 -0.00036 -0.00045
Cu4 0.00017 0.00021 0.00065
Cu5 0.00063 0.00028 -0.00117
Cu6 0.00022 -0.00036 0.00081
Cu7 -0.00074 -0.00088 -0.00008
Cu8 -0.00025 0.00181 -0.00119
Cu9 -0.00035 -0.00017 -0.00022
Cu10 0.00001 0.00009 -0.00010
Cu11 0.00091 -0.00014 0.00027
Cu12 0.00003 0.00002 0.00014
Cu13 -0.01190 0.00096 0.01200
Cu14 -0.00207 0.00234 0.00476
Cu15 0.10794 -0.00394 0.07352
Cu16 -0.00061 0.00019 -0.00007
Cu17 -0.01012 0.00053 -0.00596
Cu18 0.00062 -0.00059 -0.00135
As1 0.01283 -0.00557 -0.01257
As2 -0.00303 -0.02201 0.00412
As3 0.00076 0.00486 0.00215
Ta1 -0.02163 -0.00736 0.00008

Cu15 moved by -0.00500 0.01414 -0.00005; energy -161178.637893
O1 0.00034 0.00193 -0.00003
O2 -0.00094 0.00042 0.00022
O3 -0.00018 -0.00081 0.00058
O4 -0.00002 0.00118 0.00141
O5 -0.00145 -0.00046 -0.00007
O6 0.00024 0.00096 0.00117
O7 -0.00077 0.00015 0.00048
O8 0.00005 -0.00011 0.00033
O9 -0.00006 -0.00072 -0.00215
O10 -0.00874 0.00860 -0.02170
O11 -0.01535 0.00938 -0.01545
O12 -0.00023 -0.00013 -0.00066
O13 0.00091 0.00028 -0.00045
O14 -0.00363 -0.00042 0.00003
O15 0.00036 -0.00124 0.00015
O16 -0.00010 0.00017 0.00044
O17 -0.00281 0.00392 0.00268
O18 0.00191 -0.00139 -0.00159
O19 0.00118 -0.00011 -0.00052
O20 0.00094 0.00005 -0.00104
O21 -0.00252 0.00060 0.00152
O22 0.00036 -0.00278 -0.00247
O23 0.00035 -0.00013 -0.00027
O24 -0.00002 -0.00038 -0.00265
P1 -0.00077 -0.00021 0.00025
V1 -0.00001 0.00088 -0.00028
Cu1 -0.00436 0.00464 -0.00550
Cu2 0.00049 -0.00007 0.00007
Cu3 -0.00041 0.00049 -0.00036
Cu4 0.00008 0.00014 -0.00001
Cu5 0.00453 -0.00082 -0.00242
Cu6 -0.00020 0.00023 0.00060
Cu7 0.00063 0.00019 0.00082
Cu8 -0.00110 0.00157 -0.00099
Cu9 0.00065 0.00047 0.00028
Cu10 -0.00013 -0.00019 -0.00012
Cu11 -0.00056 -0.00047 0.00004
Cu12 0.00017 -0.00004 -0.00002
Cu13 -0.00322 0.00146 0.00397
Cu14 -0.00093 -0.00054 0.00107
Cu15 0.03966 -0.03771 0.03362
Cu16 -0.00028 0.00017 0.00051
Cu17 -0.00228 -0.00023 -0.00078
Cu18 0.00081 -0.00084 -0.00003
As1 0.00405 -0.00182 -0.00106
As2 0.00663 0.00185 -0.00563
As3 -0.00889 0.01394 0.01437
Ta1 -0.00437 -0.00210 0.00166

Cu15 moved by 0.00500 -0.01414 0.00005; energy -161178.637889
O1 -0.00062 -0.00207 0.00064
O2 0.00086 0.00030 0.00008
O3 0.00047 0.00113 -0.00166
O4 0.00009 -0.00104 -0.00170
O5 0.00167 0.00058 -0.00063
O6 -0.00008 -0.00069 -0.00138
O7 0.00051 -0.00024 -0.00026
O8 0.00003 0.00053 -0.00053
O9 -0.00047 0.00086 0.00160
O10 0.00859 -0.00924 0.02132
O11 0.01564 -0.00909 0.01631
O12 0.00051 0.00019 0.00023
O13 -0.00083 -0.00024 -0.00010
O14 0.00430 0.00053 0.00067
O15 0.00002 0.00076 -0.00082
O16 0.00012 -0.00023 -0.00038
O17 0.00295 -0.00359 -0.00235
O18 -0.00147 0.00109 0.00149
O19 -0.00071 -0.00022 0.00018
O20 0.00002 0.00030 0.00012
O21 0.00077 -0.00054 -0.00076
O22 -0.00019 0.00196 0.00260
O23 -0.00004 -0.00073 0.00034
O24 0.00007 0.00023 0.00323
P1 -0.00030 0.00054 0.00133
V1 0.00007 -0.00091 -0.00034
Cu1 0.00460 -0.00477 0.00581
Cu2 -0.00057 -0.00016 -0.00035
Cu3 0.00067 -0.00054 0.00020
Cu4 -0.00037 0.00025 0.00034
Cu5 -0.00485 0.00059 0.00214
Cu6 0.00031 -0.00029 -0.00024
Cu7 -0.00068 0.00003 -0.00045
Cu8 0.00059 -0.00152 0.00082
Cu9 -0.00014 -0.00075 0.00032
Cu10 -0.00020 0.00012 -0.00017
Cu11 0.00068 0.00068 0.00073
Cu12 0.00027 -0.00025 0.00000
Cu13 0.00270 -0.00164 -0.00356
Cu14 0.00030 0.00100 -0.00054
Cu15 -0.03997 0.03842 -0.03411
Cu16 0.00010 -0.00046 -0.00037
Cu17 0.00190 0.00061 0.00057
Cu18 -0.00076 0.00063 0.00034
As1 -0.00359 0.00129 0.00173
As2 -0.00678 -0.00282 0.00518
As3 0.00841 -0.01382 -0.01537
Ta1 0.00542 0.00321 -0.00223

Cu15 moved by -0.00368 -0.00557 0.01343; energy -161178.637295
O1 0.00002 -0.00218 0.00119
O2 0.00229 0.00334 0.00049
O3 0.00040 0.00079 -0.00137
O4 0.00085 -0.00218 -0.00126
O5 0.00094 -0.00074 0.00097
O6 0.00021 0.00238 0.00114
O7 0.00006 -0.00027 -0.00209
O8 -0.00039 0.00338 -0.00220
O9 -0.00059 0.00128 0.00089
O10 0.01859 -0.01190 0.07725
O11 0.02537 -0.00648 0.04193
O12 0.00016 0.00081 -0.00070
O13 -0.00020 0.00039 -0.00013
O14 0.00427 0.00092 0.00390
O15 -0.00006 0.00038 -0.00198
O16 0.00121 -0.00069 0.00014
O17 -0.00267 0.00636 0.00278
O18 -0.00025 -0.00066 0.00096
O19 0.00124 0.00162 -0.00233
O20 0.00015 0.00015 -0.00084
O21 -0.00090 -0.00018 0.00002
O22 -0.00099 0.00065 0.00282
O23 -0.00018 -0.00039 -0.00002
O24 0.00021 -0.00044 0.00089
P1 0.00006 -0.00222 0.00241
V1 -0.00026 0.00003 0.00150
Cu1 0.00308 -0.00499 0.00247
Cu2 -0.00011 -0.00022 0.00056
Cu3 0.00012 -0.00055 -0.00081
Cu4 -0.00021 -0.00002 0.00159
Cu5 -0.00165 0.00082 -0.00027
Cu6 0.00033 -0.00048 0.00101
Cu7 -0.00040 0.00038 -0.00075
Cu8 0.00135 -0.00348 0.00219
Cu9 -0.00025 -0.00023 -0.00077
Cu10 -0.00020 -0.00001 0.00051
Cu11 0.00060 -0.00180 -0.00049
Cu12 0.00019 -0.00033 0.00102
Cu13 -0.01282 0.00109 0.00607
Cu14 -0.00269 0.00278 0.00480
Cu15 -0.03995 0.02182 -0.14491
Cu16 0.00000 0.00014 0.00094
Cu17 0.00001 0.00080 -0.00606
Cu18 -0.00095 0.00170 0.00501
As1 -0.00193 0.00832 0.02019
As2 -0.00726 -0.02474 0.00264
As3 0.00276 -0.00108 -0.00749
Ta1 0.01047 0.00587 -0.01378

Cu15 moved by 0.00368 0.00557 -0.01343; energy -161178.637283
O1 -0.00031 0.00203 -0.00062
O2 -0.00238 -0.00267 -0.00021
O3 -0.00011 -0.00047 0.00032
O4 -0.00078 0.00227 0.00095
O5 -0.00071 0.00082 -0.00156
O6 0.00000 -0.00217 -0.00142
O7 -0.00031 0.00015 0.00225
O8 0.00049 -0.00303 0.00203
O9 0.00009 -0.00117 -0.00147
O10 -0.02195 0.01164 -0.08241
O11 -0.02324 0.00658 -0.03982
O12 0.00013 -0.00074 0.00028
O13 0.00029 -0.00035 -0.00041
O14 -0.00362 -0.00074 -0.00315
O15 0.00045 -0.00086 0.00132
O16 -0.00127 0.00069 -0.00016
O17 0.00377 -0.00596 -0.00289
O18 0.00069 0.00035 -0.00110
O19 -0.00078 -0.00194 0.00199
O20 0.00079 0.00018 -0.00009
O21 -0.00085 0.00021 0.00076
O22 0.00111 -0.00102 -0.00281
O23 0.00049 -0.00048 0.00009
O24 -0.00013 0.00025 -0.00039
P1 -0.00116 0.00252 -0.00086
V1 0.00037 -0.00007 -0.00217
Cu1 -0.00289 0.00484 -0.00229
Cu2 0.00004 0.00001 -0.00082
Cu3 0.00013 0.00049 0.00064
Cu4 -0.00008 0.00040 -0.00126
Cu5 0.00143 -0.00103 -0.00008
Cu6 -0.00023 0.00044 -0.00064
Cu7 0.00034 -0.00015 0.00109
Cu8 -0.00189 0.00357 -0.00238
Cu9 0.00078 -0.00005 0.00138
Cu10 -0.00013 -0.00006 -0.00079
Cu11 -0.00044 0.00172 0.00116
Cu12 0.00025 0.00002 -0.00104
Cu13 0.01164 -0.00114 -0.00543
Cu14 0.00215 -0.00239 -0.00435
Cu15 0.04044 -0.02237 0.14792
Cu16 -0.00018 -0.00041 -0.00078
Cu17 -0.00029 -0.00043 0.00586
Cu18 0.00100 -0.00194 -0.00478
As1 0.00239 -0.00854 -0.01912
As2 0.00722 0.02434 -0.00301
As3 -0.00345 0.00152 0.00686
Ta1 -0.00930 -0.00490 0.01341

Cu16 moved by 0.01500 -0.00002 0.00003; energy -161178.637836
O1 -0.00005 -0.00053 -0.00051
O2 -0.00007 0.00007 0.00093
O3 0.00003 -0.00018 -0.00071
O4 -0.00150 0.00102 -0.00143
O5 -0.00111 -0.00003 -0.00214
O6 0.00014 0.00023 -0.00014
O7 -0.00165 0.00073 -0.00223
O8 0.00090 -0.00103 0.00097
O9 -0.00013 -0.00143 -0.00029
O10 -0.00029 0.00157 -0.00045
O11 -0.00077 -0.00013 -0.00197
O12 0.00257 0.00247 -0.00063
O13 -0.00094 0.00106 0.00019
O14 -0.00020 -0.00011 0.00099
O15 -0.00019 0.00004 -0.00121
O16 0.00004 0.00098 -0.00023
O17 -0.00002 0.00012 0.00021
O18 0.00154 0.00034 0.00210
O19 0.01397 -0.01117 -0.02077
O20 0.00492 0.00151 -0.00062
O21 -0.00085 -0.00018 0.00045
O22 0.00056 -0.00063 0.00115
O23 0.00201 -0.00051 0.00188
O24 0.01982 -0.01732 -0.02496
P1 -0.00128 -0.01082 -0.00050
V1 -0.00416 0.00361 -0.00342
Cu1 -0.00023 0.00042 0.00000
Cu2 0.00711 -0.00288 -0.00591
Cu3 -0.00014 -0.00003 -0.00030
Cu4 0.00070 0.00042 0.00009
Cu5 0.00032 -0.00017 -0.00029
Cu6 0.00068 -0.00115 0.00072
Cu7 -0.00002 -0.00066 0.00132
Cu8 0.00349 -0.00637 0.00614
Cu9 0.00002 0.00012 0.00014
Cu10 0.00047 -0.00041 -0.00026
Cu11 0.00023 -0.00004 0.00070
Cu12 -0.00134 0.00439 -0.00214
Cu13 0.00157 0.00009 -0.00114
Cu14 -0.00041 0.00106 0.00092
Cu15 0.00059 0.00002 0.00018
Cu16 -0.05642 0.03955 0.04347
Cu17 -0.00117 0.00036 -0.00069
Cu18 0.00047 -0.00418 -0.00051
As1 0.01442 -0.00403 0.01466
As2 0.00072 -0.00002 -0.00053
As3 -0.00441 0.00422 -0.00251
Ta1 0.00005 -0.00043 -0.00072

Cu16 moved by -0.01500 0.00002 -0.00003; energy -161178.637834
O1 -0.00025 0.00048 0.00107
O2 -0.00004 0.00060 -0.00068
O3 0.00026 0.00052 -0.00033
O4 0.00160 -0.00097 0.00114
O5 0.00149 0.00014 0.00158
O6 0.00010 -0.00001 -0.00017
O7 0.00083 -0.00101 0.00231
O8 -0.00079 0.00141 -0.00116
O9 -0.00033 0.00141 -0.00040
O10 0.00042 -0.00174 0.00042
O11 0.00070 0.00003 0.00210
O12 -0.00238 -0.00248 0.00025
O13 0.00109 -0.00121 -0.00079
O14 0.00081 0.00021 -0.00051
O15 0.00058 -0.00053 0.00077
O16 0.00000 -0.00105 0.00025
O17 0.00015 0.00008 0.00012
O18 -0.00100 -0.00062 -0.00218
O19 -0.01392 0.01032 0.02008
O20 -0.00387 -0.00105 -0.00039
O21 -0.00089 0.00025 0.00035
O22 -0.00040 0.00041 -0.00096
O23 -0.00163 -0.00046 -0.00168
O24 -0.01945 0.01772 0.02657
P1 0.00017 0.01174 0.00180
V1 0.00399 -0.00373 0.00265
Cu1 0.00039 -0.00056 0.00017
Cu2 -0.00723 0.00272 0.00578
Cu3 0.00040 -0.00003 0.00015
Cu4 -0.00099 -0.00004 0.00023
Cu5 -0.00054 -0.00002 -0.00005
Cu6 -0.00021 0.00117 -0.00022
Cu7 0.00000 0.00092 -0.00095
Cu8 -0.00404 0.00636 -0.00619
Cu9 0.00052 -0.00040 0.00048
Cu10 -0.00080 0.00036 -0.00004
Cu11 -0.00009 -0.00006 -0.00005
Cu12 0.00177 -0.00481 0.00216
Cu13 -0.00201 -0.00026 0.00136
Cu14 -0.00022 -0.00064 -0.00040
Cu15 -0.00044 0.00006 -0.00028
Cu16 0.05710 -0.03990 -0.04394
Cu17 0.00099 -0.00001 0.00055
Cu18 -0.00033 0.00379 0.00076
As1 -0.01458 0.00377 -0.01391
As2 -0.00090 -0.00065 0.00026
As3 0.00342 -0.00363 0.00141
Ta1 0.00058 0.00138 0.00055

Cu16 moved by -0.00500 0.01414 -0.00005; energy -161178.637215
O1 0.00014 -0.00098 0.00025
O2 0.00042 0.00077 0.00021
O3 -0.00014 -0.00119 -0.00016
O4 0.00120 0.00055 0.00031
O5 0.00090 0.00050 0.00064
O6 -0.00010 0.00006 -0.00032
O7 0.00103 -0.00002 0.00011
O8 -0.00002 0.00106 -0.00049
O9 -0.00170 0.00252 -0.00068
O10 0.00021 -0.00303 0.00154
O11 -0.00048 0.00029 0.00021
O12 -0.00290 -0.00353 0.00080
O13 0.00181 -0.00423 -0.00255
O14 0.00140 0.00057 -0.00181
O15 -0.00071 -0.00043 0.00347
O16 -0.00073 -0.00075 -0.00027
O17 0.00014 -0.00014 0.00005
O18 -0.00106 0.00041 -0.00132
O19 -0.01793 0.03321 0.04931
O20 -0.01023 -0.00532 0.00255
O21 -0.00177 0.00113 0.00175
O22 -0.00116 -0.00006 -0.00218
O23 0.00089 0.00027 0.00032
O24 -0.02484 0.04286 0.05123
P1 -0.00237 0.03414 0.00786
V1 0.01662 0.00837 -0.00807
Cu1 0.00101 0.00002 0.00090
Cu2 -0.00484 -0.00041 0.00165
Cu3 0.00052 -0.00014 0.00049
Cu4 -0.00094 0.00058 -0.00018
Cu5 -0.00101 -0.00007 0.00026
Cu6 -0.00031 0.00004 -0.00010
Cu7 -0.00219 0.00125 -0.00389
Cu8 -0.00712 0.01610 -0.01450
Cu9 0.00061 -0.00055 0.00034
Cu10 -0.00002 0.00098 -0.00034
Cu11 0.00015 -0.00020 0.00017
Cu12 0.00053 -0.00117 -0.00057
Cu13 -0.00316 -0.00153 0.00211
Cu14 0.00044 0.00117 0.00052
Cu15 -0.00040 0.00025 0.00017
Cu16 0.05609 -0.12804 -0.10399
Cu17 0.00154 -0.00082 0.00306
Cu18 -0.00402 0.01214 0.00352
As1 -0.00392 -0.00234 -0.00268
As2 -0.00085 -0.00052 -0.00052
As3 0.00847 -0.00700 0.01006
Ta1 0.00082 0.00320 0.00078

Cu16 moved by 0.00500 -0.01414 0.00005; energy -161178.637213
O1 -0.00043 0.00094 0.00030
O2 -0.00053 -0.00011 0.00005
O3 0.00042 0.00154 -0.00086
O4 -0.00110 -0.00049 -0.00064
O5 -0.00056 -0.00037 -0.00122
O6 0.00033 0.00016 0.00001
O7 -0.00136 -0.00015 -0.00007
O8 0.00010 -0.00069 0.00030
O9 0.00124 -0.00259 -0.00008
O10 -0.00006 0.00289 -0.00158
O11 0.00040 -0.00038 -0.00014
O12 0.00313 0.00351 -0.00122
O13 -0.00167 0.00408 0.00196
O14 -0.00080 -0.00048 0.00232
O15 0.00122 -0.00017 -0.00396
O16 0.00076 0.00072 0.00030
O17 0.00000 0.00034 0.00028
O18 0.00159 -0.00072 0.00121
O19 0.01907 -0.03513 -0.05333
O20 0.01100 0.00624 -0.00390
O21 0.00003 -0.00107 -0.00094
O22 0.00132 -0.00016 0.00238
O23 -0.00049 -0.00121 -0.00016
O24 0.02410 -0.04190 -0.04704
P1 0.00119 -0.03369 -0.00687
V1 -0.01639 -0.00833 0.00716
Cu1 -0.00085 -0.00015 -0.00072
Cu2 0.00483 0.00019 -0.00193
Cu3 -0.00026 0.00008 -0.00064
Cu4 0.00067 -0.00019 0.00049
Cu5 0.00079 -0.00013 -0.00060
Cu6 0.00046 -0.00006 0.00050
Cu7 0.00212 -0.00098 0.00417
Cu8 0.00706 -0.01709 0.01544
Cu9 -0.00009 0.00028 0.00029
Cu10 -0.00032 -0.00105 0.00004
Cu11 0.00000 0.00010 0.00051
Cu12 -0.00011 0.00090 0.00051
Cu13 0.00274 0.00137 -0.00189
Cu14 -0.00105 -0.00077 -0.00002
Cu15 0.00056 -0.00017 -0.00025
Cu16 -0.05655 0.12877 0.10411
Cu17 -0.00176 0.00118 -0.00324
Cu18 0.00405 -0.01225 -0.00316
As1 0.00411 0.00194 0.00385
As2 0.00067 -0.00012 0.00023
As3 -0.00937 0.00764 -0.01097
Ta1 -0.00021 -0.00230 -0.00096

Cu16 moved by -0.00368 -0.00557 0.01343; energy -161178.637308
O1 0.00030 -0.00025 -0.00021
O2 0.00001 0.00067 -0.00075
O3 0.00033 0.00100 -0.00018
O4 -0.00029 -0.00052 0.00052
O5 0.00096 0.00025 0.00069
O6 0.00001 -0.00004 -0.00085
O7 -0.00002 -0.00099 0.00193
O8 0.00016 0.00025 -0.00023
O9 -0.00141 0.00129 0.00195
O10 0.00139 0.00131 -0.00251
O11 -0.00075 -0.00009 0.00050
O12 -0.00224 -0.00360 0.00086
O13 0.00125 -0.00388 -0.00255
O14 0.00096 -0.00025 -0.00159
O15 0.00158 -0.00180 0.00411
O16 0.00022 -0.00007 0.00042
O17 0.00017 -0.00004 -0.00032
O18 -0.00249 0.00015 -0.00110
O19 -0.01990 0.03307 0.06703
O20 0.00828 0.00503 -0.00234
O21 -0.00031 0.00005 0.00020
O22 -0.00062 0.00027 -0.00250
O23 -0.00056 -0.00163 -0.00044
O24 -0.02261 0.02869 0.05125
P1 -0.00103 0.01639 -0.00526
V1 -0.01235 -0.00804 0.00232
Cu1 0.00072 -0.00005 0.00078
Cu2 -0.00684 0.00107 0.00154
Cu3 0.00048 -0.00001 0.00112
Cu4 -0.00057 0.00015 -0.00016
Cu5 -0.00095 -0.00014 0.00066
Cu6 -0.00051 -0.00018 -0.00003
Cu7 0.00206 -0.00015 0.00347
Cu8 0.00720 -0.01798 0.00762
Cu9 -0.00020 -0.00042 0.00127
Cu10 -0.00027 0.00015 -0.00082
Cu11 0.00015 0.00000 0.00098
Cu12 0.00098 -0.00160 -0.00010
Cu13 -0.00331 -0.00046 0.00228
Cu14 -0.00010 0.00047 -0.00019
Cu15 0.00021 0.00044 0.00088
Cu16 0.03847 -0.04958 -0.15211
Cu17 0.00223 -0.00037 0.00374
Cu18 0.00056 0.00072 -0.00492
As1 -0.00101 0.00172 -0.00492
As2 -0.00019 -0.00058 0.00119
As3 0.01177 -0.00057 0.02472
Ta1 -0.00192 0.00011 0.00205

Cu16 moved by 0.00368 0.00557 -0.01343; energy -161178.637309
O1 -0.00059 0.00022 0.00078
O2 -0.00012 0.00000 0.00103
O3 -0.00004 -0.00063 -0.00087
O4 0.00038 0.00058 -0.00085
O5 -0.00060 -0.00013 -0.00126
O6 0.00023 0.00027 0.00054
O7 -0.00032 0.00083 -0.00189
O8 -0.00010 0.00011 0.00003
O9 0.00091 -0.00134 -0.00253
O10 -0.00123 -0.00145 0.00246
O11 0.00065 -0.00001 -0.00045
O12 0.00247 0.00360 -0.00125
O13 -0.00111 0.00376 0.00198
O14 -0.00037 0.00035 0.00210
O15 -0.00121 0.00140 -0.00448
O16 -0.00018 0.00004 -0.00039
O17 -0.00002 0.00024 0.00066
O18 0.00298 -0.00045 0.00099
O19 0.02111 -0.03681 -0.07013
O20 -0.00750 -0.00421 0.00134
O21 -0.00145 0.00002 0.00057
O22 0.00077 -0.00048 0.00268
O23 0.00093 0.00076 0.00059
O24 0.02162 -0.02622 -0.04786
P1 -0.00011 -0.01554 0.00655
V1 0.01249 0.00793 -0.00297
Cu1 -0.00056 -0.00007 -0.00061
Cu2 0.00675 -0.00126 -0.00182
Cu3 -0.00023 -0.00005 -0.00127
Cu4 0.00029 0.00024 0.00047
Cu5 0.00074 -0.00005 -0.00101
Cu6 0.00068 0.00015 0.00041
Cu7 -0.00214 0.00041 -0.00315
Cu8 -0.00719 0.01701 -0.00733
Cu9 0.00073 0.00014 -0.00065
Cu10 -0.00006 -0.00022 0.00053
Cu11 -0.00001 -0.00010 -0.00031
Cu12 -0.00058 0.00129 0.00006
Cu13 0.00291 0.00030 -0.00206
Cu14 -0.00052 -0.00006 0.00069
Cu15 -0.00005 -0.00036 -0.00096
Cu16 -0.03873 0.05009 0.15138
Cu17 -0.00245 0.00073 -0.00393
Cu18 -0.00047 -0.00104 0.00521
As1 0.00123 -0.00208 0.00605
As2 0.00000 -0.00007 -0.00149
As3 -0.01247 0.00133 -0.02533
Ta1 0.00253 0.00078 -0.00224

Cu17 moved by 0.01500 -0.00002 0.00003; energy -161178.636690
O1 0.00032 0.00114 0.00017
O2 0.00091 0.00132 -0.00074
O3 -0.00030 -0.00093 -0.00033
O4 -0.00043 0.00237 0.00160
O5 -0.00286 0.00075 0.00305
O6 0.00188 0.00073 0.00074
O7 -0.00035 0.00079 0.00277
O8 -0.00010 0.00098 -0.00053
O9 -0.00061 -0.00096 -0.00050
O10 -0.00165 -0.00077 0.00037
O11 0.07688 0.01373 -0.01670
O12 0.00249 0.00225 -0.00093
O13 0.00061 0.00188 0.00123
O14 0.09212 0.01517 -0.03277
O15 -0.00075 0.00243 -0.00248
O16 0.00052 0.00055 0.00080
O17 -0.00128 0.00350 0.00113
O18 -0.00033 -0.00103 -0.00069
O19 -0.00027 0.00243 0.00456
O20 -0.00068 -0.00091 -0.00125
O21 -0.00052 -0.00158 -0.00049
O22 0.00010 -0.00161 -0.00076
O23 -0.00020 0.00006 0.00010
O24 -0.00004 0.00002 0.00017
P1 -0.00201 -0.01526 0.00474
V1 0.00131 0.00201 0.00091
Cu1 -0.00109 0.00436 -0.00025
Cu2 0.00010 -0.00039 -0.00028
Cu3 0.00018 -0.00049 -0.00039
Cu4 0.00031 0.00056 -0.00006
Cu5 0.00087 0.00025 -0.00016
Cu6 0.00028 -0.00023 -0.00002
Cu7 -0.00050 -0.00121 -0.00012
Cu8 -0.00004 0.00013 0.00030
Cu9 -0.00061 0.00576 0.00013
Cu10 0.00001 -0.00045 -0.00028
Cu11 0.00090 0.00012 0.00086
Cu12 -0.00010 0.00043 -0.00011
Cu13 0.01312 0.00085 0.00231
Cu14 -0.00108 0.00109 0.00224
Cu15 0.01004 0.00138 0.00340
Cu16 -0.00118 0.00124 0.00298
Cu17 -0.20954 -0.01478 0.05566
Cu18 0.00009 -0.00056 0.00059
As1 0.01280 -0.01064 -0.02119
As2 -0.00123 -0.01085 0.00341
As3 0.00014 0.00196 0.00089
Ta1 0.01175 -0.00765 -0.01408

Cu17 moved by -0.01500 0.00002 -0.00003; energy -161178.636695
O1 -0.00061 -0.00132 0.00040
O2 -0.00100 -0.00066 0.00103
O3 0.00059 0.00126 -0.00073
O4 0.00050 -0.00225 -0.00191
O5 0.00307 -0.00064 -0.00355
O6 -0.00163 -0.00050 -0.00105
O7 0.00014 -0.00091 -0.00265
O8 0.00019 -0.00063 0.00037
O9 0.00010 0.00108 -0.00008
O10 0.00190 0.00058 -0.00045
O11 -0.08449 -0.01505 0.01986
O12 -0.00221 -0.00217 0.00049
O13 -0.00054 -0.00183 -0.00175
O14 -0.08342 -0.01389 0.02883
O15 0.00113 -0.00292 0.00183
O16 -0.00053 -0.00059 -0.00082
O17 0.00143 -0.00323 -0.00107
O18 0.00076 0.00074 0.00058
O19 0.00068 -0.00292 -0.00444
O20 0.00161 0.00123 0.00031
O21 -0.00121 0.00163 0.00128
O22 0.00002 0.00140 0.00077
O23 0.00051 -0.00092 -0.00002
O24 0.00011 -0.00019 0.00036
P1 0.00092 0.01552 -0.00312
V1 -0.00119 -0.00203 -0.00158
Cu1 0.00125 -0.00457 0.00046
Cu2 -0.00019 0.00018 0.00001
Cu3 0.00010 0.00041 0.00022
Cu4 -0.00059 -0.00016 0.00038
Cu5 -0.00110 -0.00043 -0.00019
Cu6 -0.00018 0.00017 0.00038
Cu7 0.00044 0.00148 0.00048
Cu8 -0.00048 -0.00004 -0.00047
Cu9 0.00115 -0.00591 0.00045
Cu10 -0.00034 0.00037 0.00000
Cu11 -0.00075 -0.00022 -0.00020
Cu12 0.00054 -0.00074 0.00009
Cu13 -0.01320 -0.00099 -0.00206
Cu14 0.00050 -0.00066 -0.00176
Cu15 -0.01009 -0.00132 -0.00353
Cu16 0.00100 -0.00153 -0.00282
Cu17 0.20892 0.01516 -0.05494
Cu18 -0.00001 0.00032 -0.00034
As1 -0.01296 0.01034 0.02256
As2 0.00104 0.01026 -0.00385
As3 -0.00077 -0.00161 -0.00157
Ta1 -0.01110 0.00867 0.01383

Cu17 moved by -0.00500 0.01414 -0.00005; energy -161178.638006
O1 -0.00030 0.00035 0.00056
O2 -0.00030 0.00080 -0.00157
O3 -0.00041 -0.00015 -0.00038
O4 -0.00077 -0.00069 0.00008
O5 0.00134 -0.00024 -0.00137
O6 -0.00266 -0.00011 -0.00125
O7 -0.00061 -0.00018 -0.00096
O8 0.00047 -0.00083 0.00057
O9 -0.00090 0.00012 0.00008
O10 0.00062 0.00001 0.00009
O11 -0.01178 0.00196 0.00363
O12 -0.00103 -0.00078 -0.00109
O13 -0.00070 -0.00201 -0.00202
O14 -0.01938 0.00074 0.00644
O15 0.00124 -0.00236 0.00157
O16 -0.00026 -0.00035 0.00043
O17 -0.00054 -0.00233 -0.00156
O18 0.00010 0.00103 0.00137
O19 -0.00065 -0.00282 -0.00306
O20 0.00044 0.00146 0.00104
O21 -0.00095 0.00048 0.00111
O22 -0.00029 0.00031 0.00060
O23 0.00015 -0.00038 -0.00044
O24 0.00004 -0.00025 0.00002
P1 -0.00277 0.01330 -0.00354
V1 0.00215 0.00041 0.00107
Cu1 0.00038 -0.00166 0.00046
Cu2 -0.00011 0.00008 -0.00018
Cu3 0.00025 -0.00170 -0.00110
Cu4 -0.00045 0.00002 0.00019
Cu5 -0.00045 0.00046 -0.00017
Cu6 0.00003 0.00016 0.00033
Cu7 -0.00015 0.00176 -0.00082
Cu8 -0.00038 -0.00009 -0.00039
Cu9 0.00019 -0.00070 0.00013
Cu10 -0.00023 0.00034 -0.00011
Cu11 -0.00006 0.00065 0.00015
Cu12 0.00052 -0.00032 -0.00065
Cu13 -0.00572 -0.00109 0.00027
Cu14 0.00000 -0.00075 -0.00067
Cu15 -0.00360 -0.00095 -0.00082
Cu16 0.00045 -0.00156 -0.00184
Cu17 0.05537 -0.01663 -0.00532
Cu18 0.00005 0.00018 0.00005
As1 -0.00543 0.00368 0.00813
As2 -0.00076 0.00742 -0.00310
As3 0.00116 0.00057 -0.00019
Ta1 -0.00331 0.00260 0.00423

Cu17 moved by 0.00500 -0.01414 0.00005; energy -161178.638002
O1 0.00004 -0.00050 0.00000
O2 0.00026 -0.00009 0.00184
O3 0.00071 0.00047 -0.00069
O4 0.00082 0.00079 -0.00036
O5 -0.00110 0.00038 0.00087
O6 0.00280 0.00046 0.00100
O7 0.00037 0.00008 0.00106
O8 -0.00037 0.00119 -0.00072
O9 0.00038 0.00001 -0.00064
O10 -0.00040 -0.00021 -0.00013
O11 0.01150 -0.00213 -0.00335
O12 0.00127 0.00080 0.00069
O13 0.00087 0.00192 0.00150
O14 0.02025 -0.00036 -0.00616
O15 -0.00086 0.00185 -0.00222
O16 0.00027 0.00029 -0.00044
O17 0.00070 0.00253 0.00190
O18 0.00035 -0.00135 -0.00151
O19 0.00106 0.00250 0.00283
O20 0.00046 -0.00112 -0.00194
O21 -0.00079 -0.00041 -0.00032
O22 0.00042 -0.00055 -0.00059
O23 0.00014 -0.00046 0.00049
O24 0.00003 0.00008 0.00052
P1 0.00169 -0.01292 0.00517
V1 -0.00200 -0.00048 -0.00174
Cu1 -0.00022 0.00160 -0.00025
Cu2 0.00004 -0.00030 -0.00010
Cu3 0.00009 0.00138 0.00086
Cu4 0.00016 0.00039 0.00012
Cu5 0.00024 -0.00063 -0.00017
Cu6 0.00007 -0.00021 0.00002
Cu7 -0.00005 -0.00096 0.00130
Cu8 -0.00014 0.00018 0.00022
Cu9 0.00036 0.00040 0.00041
Cu10 -0.00011 -0.00041 -0.00019
Cu11 0.00020 -0.00076 0.00052
Cu12 -0.00009 0.00002 0.00062
Cu13 0.00531 0.00096 -0.00011
Cu14 -0.00059 0.00117 0.00119
Cu15 0.00380 0.00103 0.00080
Cu16 -0.00063 0.00127 0.00197
Cu17 -0.05551 0.01656 0.00488
Cu18 0.00004 -0.00042 0.00020
As1 0.00558 -0.00423 -0.00726
As2 0.00059 -0.00815 0.00267
As3 -0.00181 -0.00021 -0.00049
Ta1 0.00378 -0.00147 -0.00427

Cu17 moved by -0.00368 -0.00557 0.01343; energy -161178.637519
O1 -0.00055 -0.00106 0.00037
O2 0.00051 0.00174 0.00146
O3 0.00056 0.00072 -0.00104
O4 0.00026 -0.00139 -0.00098
O5 0.00036 -0.00014 -0.00188
O6 -0.00001 0.00137 0.00099
O7 0.00136 -0.00087 -0.00201
O8 -0.00115 0.00305 -0.00221
O9 0.00004 0.00039 -0.00096
O10 -0.00055 0.00057 -0.00038
O11 -0.04831 -0.00836 0.01814
O12 0.00200 0.00307 0.00069
O13 -0.00120 0.00276 0.00250
O14 -0.05051 -0.01089 0.02544
O15 -0.00213 0.00466 -0.00397
O16 0.00088 -0.00044 -0.00164
O17 0.00087 0.00601 -0.00097
O18 -0.00013 -0.00078 0.00020
O19 0.00286 0.00568 0.00080
O20 -0.00020 -0.00031 0.00037
O21 -0.00059 0.00050 0.00064
O22 0.00006 0.00033 0.00013
O23 0.00009 -0.00107 0.00023
O24 -0.00013 -0.00034 0.00015
P1 0.00346 -0.02285 0.00389
V1 0.00030 0.00088 -0.00073
Cu1 -0.00015 -0.00311 -0.00083
Cu2 -0.00008 -0.00011 0.00087
Cu3 -0.00024 -0.00004 -0.00012
Cu4 0.00040 -0.00017 0.00098
Cu5 0.00041 -0.00059 -0.00080
Cu6 0.00028 -0.00005 0.00117
Cu7 0.00015 -0.00041 0.00016
Cu8 0.00016 -0.00017 0.00101
Cu9 0.00017 -0.00467 -0.00042
Cu10 -0.00024 -0.00049 0.00063
Cu11 0.00036 -0.00045 -0.00045
Cu12 -0.00031 -0.00064 0.00208
Cu13 0.00171 0.00128 -0.00500
Cu14 -0.00065 0.00259 0.00392
Cu15 0.00303 0.00114 -0.00496
Cu16 -0.00045 0.00273 0.00460
Cu17 0.10576 0.02481 -0.07079
Cu18 0.00040 -0.00064 0.00091
As1 -0.01185 0.00578 0.01335
As2 0.00297 -0.01839 0.00395
As3 0.00080 0.00073 0.00002
Ta1 -0.01080 0.00759 0.01049

Cu17 moved by 0.00368 0.00557 -0.01343; energy -161178.637519
O1 0.00025 0.00092 0.00020
O2 -0.00061 -0.00106 -0.00125
O3 -0.00027 -0.00038 0.00000
O4 -0.00017 0.00151 0.00069
O5 -0.00011 0.00026 0.00144
O6 0.00030 -0.00120 -0.00128
O7 -0.00157 0.00073 0.00212
O8 0.00127 -0.00278 0.00209
O9 -0.00054 -0.00028 0.00037
O10 0.00082 -0.00074 0.00026
O11 0.04506 0.00825 -0.01779
O12 -0.00169 -0.00299 -0.00105
O13 0.00123 -0.00268 -0.00300
O14 0.05545 0.01101 -0.02596
O15 0.00248 -0.00507 0.00329
O16 -0.00093 0.00044 0.00158
O17 -0.00096 -0.00585 0.00128
O18 0.00059 0.00050 -0.00032
O19 -0.00208 -0.00601 -0.00096
O20 0.00110 0.00062 -0.00131
O21 -0.00118 -0.00041 0.00019
O22 0.00008 -0.00057 -0.00015
O23 0.00021 0.00022 -0.00015
O24 0.00020 0.00016 0.00038
P1 -0.00445 0.02287 -0.00235
V1 -0.00014 -0.00094 -0.00002
Cu1 0.00030 0.00296 0.00101
Cu2 0.00001 -0.00010 -0.00114
Cu3 0.00051 -0.00004 -0.00006
Cu4 -0.00069 0.00058 -0.00067
Cu5 -0.00062 0.00042 0.00045
Cu6 -0.00018 0.00001 -0.00083
Cu7 -0.00024 0.00067 0.00020
Cu8 -0.00069 0.00026 -0.00116
Cu9 0.00040 0.00446 0.00103
Cu10 -0.00009 0.00040 -0.00093
Cu11 -0.00023 0.00033 0.00113
Cu12 0.00074 0.00033 -0.00210
Cu13 -0.00203 -0.00141 0.00511
Cu14 0.00007 -0.00222 -0.00348
Cu15 -0.00294 -0.00108 0.00500
Cu16 0.00028 -0.00296 -0.00440
Cu17 -0.10720 -0.02451 0.07114
Cu18 -0.00032 0.00038 -0.00065
As1 0.01179 -0.00618 -0.01246
As2 -0.00323 0.01808 -0.00436
As3 -0.00146 -0.00037 -0.00064
Ta1 0.01149 -0.00658 -0.01045

Cu18 moved by 0.01500 -0.00002 0.00003; energy -161178.638027
O1 0.00069 0.00028 -0.00063
O2 0.00016 -0.00027 0.00054
O3 0.00132 0.00057 -0.00214
O4 0.00124 -0.00097 0.00104
O5 0.00043 -0.00057 -0.00016
O6 -0.00026 -0.00022 -0.00066
O7 0.00015 -0.00019 0.00033
O8 0.00048 0.00023 0.00044
O9 -0.00055 0.00133 -0.00171
O10 0.00516 -0.00604 -0.00886
O11 -0.00054 -0.00025 -0.00062
O12 -0.00171 -0.00022 -0.00105
O13 0.00011 -0.00041 -0.00225
O14 0.00170 -0.00036 -0.00063
O15 -0.00271 -0.00086 -0.00016
O16 0.00021 -0.00248 0.00006
O17 0.00105 -0.00085 0.00112
O18 -0.00086 -0.00053 -0.00039
O19 -0.00093 0.00231 -0.00231
O20 0.00663 -0.00624 -0.00922
O21 0.00044 -0.00089 -0.00122
O22 -0.00003 -0.00011 -0.00073
O23 0.00093 -0.00328 -0.00020
O24 -0.00142 -0.00290 0.00254
P1 0.00498 -0.00307 0.00947
V1 0.00656 0.00289 -0.00378
Cu1 0.00034 -0.00024 0.00037
Cu2 -0.00221 -0.00139 0.00013
Cu3 0.00032 -0.00015 0.00028
Cu4 -0.00264 -0.00113 0.00016
Cu5 -0.00050 -0.00022 -0.00008
Cu6 0.00067 0.00003 -0.00008
Cu7 -0.00140 0.00108 -0.00066
Cu8 0.00024 -0.00411 -0.00179
Cu9 0.00008 -0.00011 0.00058
Cu10 0.00017 0.00057 -0.00120
Cu11 0.00008 0.00018 0.00075
Cu12 0.00085 0.00010 -0.00044
Cu13 -0.00070 -0.00013 0.00074
Cu14 0.00500 0.00126 0.00039
Cu15 -0.00053 0.00066 -0.00105
Cu16 0.00030 -0.00426 -0.00096
Cu17 -0.00006 0.00022 0.00033
Cu18 -0.03117 0.02703 0.02159
As1 0.00017 0.00234 0.00113
As2 -0.00005 0.00205 0.00011
As3 0.00233 -0.00252 0.00449
Ta1 0.00547 0.00181 -0.00360

Cu18 moved by -0.01500 0.00002 -0.00003; energy -161178.638028
O1 -0.00102 -0.00037 0.00121
O2 -0.00026 0.00094 -0.00028
O3 -0.00100 -0.00027 0.00109
O4 -0.00117 0.00108 -0.00134
O5 -0.00006 0.00069 -0.00040
O6 0.00049 0.00045 0.00035
O7 -0.00042 0.00007 -0.00028
O8 -0.00037 0.00013 -0.00063
O9 0.00005 -0.00119 0.00112
O10 -0.00508 0.00594 0.00931
O11 0.00045 0.00016 0.00071
O12 0.00192 0.00030 0.00060
O13 -0.00004 0.00045 0.00167
O14 -0.00116 0.00051 0.00123
O15 0.00307 0.00036 -0.00056
O16 -0.00034 0.00247 -0.00006
O17 -0.00090 0.00099 -0.00082
O18 0.00134 0.00022 0.00028
O19 0.00133 -0.00261 0.00195
O20 -0.00548 0.00641 0.00777
O21 -0.00215 0.00093 0.00201
O22 0.00017 -0.00013 0.00075
O23 -0.00048 0.00239 0.00031
O24 0.00147 0.00273 -0.00193
P1 -0.00593 0.00339 -0.00781
V1 -0.00666 -0.00295 0.00287
Cu1 -0.00017 0.00011 -0.00019
Cu2 0.00219 0.00119 -0.00039
Cu3 -0.00006 0.00009 -0.00043
Cu4 0.00231 0.00155 0.00014
Cu5 0.00028 0.00003 -0.00026
Cu6 -0.00058 -0.00010 0.00046
Cu7 0.00140 -0.00082 0.00104
Cu8 -0.00073 0.00414 0.00159
Cu9 0.00045 -0.00016 0.00004
Cu10 -0.00094 -0.00067 0.00078
Cu11 0.00006 -0.00028 -0.00010
Cu12 -0.00040 -0.00040 0.00041
Cu13 0.00032 -0.00002 -0.00053
Cu14 -0.00484 -0.00078 0.00037
Cu15 0.00065 -0.00057 0.00092
Cu16 -0.00050 0.00404 0.00113
Cu17 -0.00016 0.00017 -0.00053
Cu18 0.03084 -0.02733 -0.02123
As1 -0.00005 -0.00271 -0.00004
As2 -0.00015 -0.00264 -0.00043
As3 -0.00308 0.00291 -0.00526
Ta1 -0.00460 -0.00085 0.00340

Cu18 moved by -0.00500 0.01414 -0.00005; energy -161178.637604
O1 -0.00048 0.00217 0.00018
O2 -0.00097 -0.00041 0.00011
O3 0.00001 0.00248 -0.00103
O4 -0.00077 -0.00020 -0.00071
O5 -0.00078 -0.00069 0.00014
O6 0.00060 0.00018 -0.00003
O7 -0.00132 -0.00093 -0.00092
O8 -0.00129 -0.00052 -0.00110
O9 0.00110 -0.00204 0.00322
O10 -0.00022 0.01138 0.01479
O11 0.00056 -0.00017 0.00044
O12 0.00590 0.00087 0.00261
O13 0.00038 0.00100 0.00556
O14 -0.00112 -0.00008 0.00047
O15 -0.00126 0.01517 -0.00562
O16 -0.00096 0.00199 -0.00057
O17 -0.00068 0.00009 -0.00022
O18 0.00300 -0.00002 0.00152
O19 0.00313 -0.00624 0.00553
O20 0.00039 0.01450 0.01621
O21 -0.00240 0.00115 0.00197
O22 0.00100 -0.00041 0.00225
O23 -0.00176 0.00228 -0.00125
O24 0.00191 0.01363 -0.00288
P1 -0.01588 0.00663 -0.02222
V1 -0.00877 -0.00958 0.00389
Cu1 -0.00076 0.00007 -0.00105
Cu2 0.00481 0.00124 0.00014
Cu3 -0.00064 0.00003 -0.00128
Cu4 0.00571 0.00192 0.00091
Cu5 0.00113 0.00005 -0.00127
Cu6 -0.00013 0.00096 0.00081
Cu7 0.00168 -0.00124 0.00271
Cu8 -0.00393 0.01179 0.00496
Cu9 0.00054 0.00007 -0.00025
Cu10 -0.00133 -0.00093 0.00051
Cu11 -0.00017 -0.00013 -0.00015
Cu12 0.00004 0.00073 0.00079
Cu13 0.00072 0.00024 -0.00099
Cu14 -0.00286 -0.00099 0.00058
Cu15 0.00068 -0.00072 0.00207
Cu16 -0.00394 0.01201 0.00479
Cu17 -0.00055 0.00034 -0.00085
Cu18 0.03588 -0.08005 -0.02399
As1 0.00185 0.00082 0.00168
As2 0.00166 0.00039 0.00131
As3 -0.01292 0.00677 -0.01893
Ta1 -0.00684 -0.00563 0.00515

Cu18 moved by 0.00500 -0.01414 0.00005; energy -161178.637607
O1 0.00021 -0.00229 0.00036
O2 0.00086 0.00108 0.00013
O3 0.00025 -0.00216 0.00006
O4 0.00086 0.00023 0.00041
O5 0.00116 0.00081 -0.00067
O6 -0.00038 0.00006 -0.00029
O7 0.00111 0.00081 0.00100
O8 0.00136 0.00090 0.00089
O9 -0.00163 0.00218 -0.00387
O10 -0.00005 -0.01141 -0.01332
O11 -0.00062 0.00006 -0.00033
O12 -0.00556 -0.00077 -0.00299
O13 -0.00031 -0.00094 -0.00600
O14 0.00166 0.00018 0.00004
O15 0.00115 -0.01391 0.00392
O16 0.00099 -0.00201 0.00051
O17 0.00082 0.00010 0.00051
O18 -0.00260 -0.00030 -0.00168
O19 -0.00268 0.00583 -0.00579
O20 0.00121 -0.01446 -0.01894
O21 0.00068 -0.00110 -0.00111
O22 -0.00087 0.00018 -0.00228
O23 0.00209 -0.00318 0.00146
O24 -0.00158 -0.01553 0.00442
P1 0.01462 -0.00622 0.02338
V1 0.00867 0.00953 -0.00497
Cu1 0.00093 -0.00020 0.00122
Cu2 -0.00501 -0.00150 -0.00039
Cu3 0.00090 -0.00009 0.00114
Cu4 -0.00588 -0.00146 -0.00060
Cu5 -0.00135 -0.00023 0.00093
Cu6 0.00023 -0.00100 -0.00046
Cu7 -0.00166 0.00147 -0.00236
Cu8 0.00337 -0.01152 -0.00504
Cu9 -0.00003 -0.00034 0.00090
Cu10 0.00097 0.00086 -0.00081
Cu11 0.00032 0.00002 0.00082
Cu12 0.00040 -0.00105 -0.00081
Cu13 -0.00106 -0.00039 0.00116
Cu14 0.00227 0.00142 -0.00005
Cu15 -0.00061 0.00082 -0.00216
Cu16 0.00382 -0.01249 -0.00473
Cu17 0.00031 0.00005 0.00062
Cu18 -0.03584 0.07997 0.02451
As1 -0.00178 -0.00111 -0.00065
As2 -0.00183 -0.00106 -0.00159
As3 0.01247 -0.00650 0.01867
Ta1 0.00764 0.00662 -0.00519

Cu18 moved by -0.00368 -0.00557 0.01343; energy -161178.637701
O1 -0.00054 0.00036 0.00185
O2 0.00021 0.00072 -0.00036
O3 -0.00025 -0.00222 0.00209
O4 -0.00049 -0.00073 -0.00032
O5 0.00041 0.00049 -0.00068
O6 -0.00006 -0.00012 -0.00038
O7 0.00039 0.00005 0.00076
O8 0.00050 0.00023 0.00078
O9 -0.00116 0.00073 -0.00212
O10 0.00315 0.01272 0.02271
O11 -0.00014 -0.00036 0.00003
O12 -0.00390 -0.00047 -0.00191
O13 -0.00076 0.00037 -0.00494
O14 -0.00042 0.00007 0.00003
O15 0.00296 -0.00971 0.00054
O16 -0.00106 0.00041 0.00247
O17 -0.00069 -0.00066 0.00028
O18 -0.00167 -0.00018 -0.00107
O19 -0.00157 0.00363 -0.00366
O20 0.00142 0.01501 0.02367
O21 -0.00099 0.00062 0.00204
O22 -0.00124 0.00088 -0.00289
O23 -0.00076 0.00017 0.00161
O24 0.00118 -0.01176 0.00181
P1 0.01120 -0.00640 0.01577
V1 -0.01769 -0.00232 -0.00037
Cu1 0.00098 0.00005 0.00134
Cu2 -0.00323 -0.00013 -0.00124
Cu3 0.00076 0.00005 0.00124
Cu4 -0.00419 -0.00019 -0.00084
Cu5 -0.00125 -0.00020 0.00142
Cu6 0.00009 -0.00060 -0.00057
Cu7 0.00204 0.00084 0.00562
Cu8 0.00020 -0.00008 -0.00568
Cu9 -0.00045 -0.00023 0.00087
Cu10 0.00179 0.00060 0.00037
Cu11 0.00057 -0.00008 0.00113
Cu12 0.00019 -0.00071 -0.00081
Cu13 -0.00080 -0.00042 0.00040
Cu14 0.00141 0.00101 0.00053
Cu15 0.00139 0.00045 0.00489
Cu16 0.00074 -0.00044 -0.00538
Cu17 0.00045 0.00020 0.00095
Cu18 0.01681 0.00490 -0.07687
As1 0.00016 0.00118 0.00034
As2 -0.00002 0.00112 -0.00032
As3 0.01042 -0.00651 0.01191
Ta1 -0.01608 -0.00244 0.00300

Cu18 moved by 0.00368 0.00557 -0.01343; energy -161178.637697
O1 0.00022 -0.00051 -0.00121
O2 -0.00030 -0.00005 0.00064
O3 0.00058 0.00265 -0.00320
O4 0.00058 0.00078 0.00001
O5 -0.00006 -0.00037 0.00009
O6 0.00030 0.00035 0.00008
O7 -0.00064 -0.00017 -0.00072
O8 -0.00040 0.00013 -0.00096
O9 0.00063 -0.00060 0.00155
O10 -0.00373 -0.01150 -0.02072
O11 0.00006 0.00026 0.00005
O12 0.00419 0.00054 0.00149
O13 0.00086 -0.00034 0.00444
O14 0.00098 0.00007 0.00061
O15 -0.00301 0.01011 -0.00124
O16 0.00110 -0.00048 -0.00244
O17 0.00083 0.00084 0.00004
O18 0.00211 -0.00011 0.00094
O19 0.00200 -0.00400 0.00331
O20 0.00049 -0.01630 -0.02666
O21 -0.00079 -0.00058 -0.00128
O22 0.00133 -0.00108 0.00286
O23 0.00103 -0.00099 -0.00153
O24 -0.00068 0.01040 -0.00107
P1 -0.01235 0.00685 -0.01426
V1 0.01791 0.00208 -0.00034
Cu1 -0.00081 -0.00017 -0.00115
Cu2 0.00308 -0.00011 0.00098
Cu3 -0.00050 -0.00011 -0.00141
Cu4 0.00399 0.00065 0.00115
Cu5 0.00103 0.00001 -0.00176
Cu6 0.00001 0.00055 0.00094
Cu7 -0.00209 -0.00063 -0.00532
Cu8 -0.00072 0.00017 0.00549
Cu9 0.00099 -0.00005 -0.00026
Cu10 -0.00214 -0.00066 -0.00066
Cu11 -0.00043 -0.00002 -0.00047
Cu12 0.00026 0.00040 0.00079
Cu13 0.00040 0.00027 -0.00019
Cu14 -0.00204 -0.00061 -0.00004
Cu15 -0.00123 -0.00033 -0.00497
Cu16 -0.00090 0.00017 0.00556
Cu17 -0.00068 0.00018 -0.00116
Cu18 -0.01695 -0.00466 0.07711
As1 -0.00004 -0.00150 0.00078
As2 -0.00017 -0.00176 -0.00002
As3 -0.01096 0.00673 -0.01257
Ta1 0.01664 0.00349 -0.00330

As1 moved by 0.01500 -0.00002 0.00003; energy -161178.633573
O1 -0.00091 -0.00091 0.00035
O2 0.00067 0.00140 -0.00436
O3 0.00253 -0.00506 -0.00115
O4 0.03275 0.00600 -0.00138
O5 0.32669 0.11640 -0.02826
O6 0.00029 -0.00106 0.00178
O7 0.11569 -0.04681 0.12644
O8 0.00366 -0.00113 0.00551
O9 -0.00079 0.00012 -0.00144
O10 -0.00206 -0.00068 -0.00441
O11 0.09789 -0.04822 -0.09945
O12 -0.00492 0.00161 0.00088
O13 -0.00417 -0.00151 0.00098
O14 0.00114 0.00107 0.00244
O15 -0.00314 -0.00003 -0.00093
O16 -0.00087 -0.00055 -0.00075
O17 0.00073 0.00019 0.00420
O18 0.00068 -0.00013 -0.00012
O19 -0.00713 0.00052 0.00095
O20 -0.00557 -0.00360 0.00108
O21 -0.00265 0.00428 -0.00042
O22 0.00078 0.00297 0.00130
O23 -0.00112 0.00332 -0.00052
O24 -0.00252 -0.00098 -0.00122
P1 0.01073 -0.00121 0.00101
V1 0.01043 0.00078 0.00081
Cu1 -0.00059 -0.00920 -0.00100
Cu2 -0.00213 0.00909 0.01370
Cu3 0.00042 0.00003 -0.00003
Cu4 -0.00244 0.01694 -0.01330
Cu5 0.00116 0.00272 0.00270
Cu6 0.00633 -0.00738 -0.02149
Cu7 0.00323 0.00751 -0.00351
Cu8 0.00063 -0.00055 -0.00006
Cu9 0.00171 0.00030 0.00145
Cu10 -0.00181 -0.00233 -0.00110
Cu11 -0.00116 -0.00131 0.00285
Cu12 0.00627 -0.01303 0.00718
Cu13 0.02464 -0.00183 0.02573
Cu14 -0.00121 0.00060 -0.00165
Cu15 -0.01240 -0.00036 -0.00587
Cu16 0.01445 0.00075 0.00316
Cu17 0.01264 -0.00112 -0.01032
Cu18 0.00014 0.00185 0.00108
As1 -0.62022 -0.02812 -0.00281
As2 -0.00505 -0.00167 -0.00410
As3 0.00174 -0.00068 0.00039
Ta1 0.00483 0.00099 0.00369

As1 moved by -0.01500 0.00002 -0.00003; energy -161178.633424
O1 0.00060 0.00090 0.00027
O2 -0.00076 -0.00076 0.00471
O3 -0.00225 0.00536 0.00010
O4 -0.03313 -0.00802 0.00141
O5 -0.35731 -0.13057 0.03079
O6 -0.00002 0.00133 -0.00215
O7 -0.11367 0.04380 -0.11848
O8 -0.00363 0.00150 -0.00573
O9 0.00030 -0.00002 0.00085
O10 0.00219 0.00048 0.00432
O11 -0.09799 0.04580 0.09502
O12 0.00521 -0.00148 -0.00131
O13 0.00425 0.00156 -0.00152
O14 -0.00065 -0.00093 -0.00198
O15 0.00349 -0.00044 0.00030
O16 0.00090 0.00048 0.00081
O17 -0.00060 -0.00003 -0.00386
O18 -0.00022 -0.00018 -0.00004
O19 0.00752 -0.00078 -0.00131
O20 0.00651 0.00394 -0.00197
O21 0.00086 -0.00427 0.00120
O22 -0.00064 -0.00324 -0.00135
O23 0.00144 -0.00425 0.00061
O24 0.00262 0.00082 0.00173
P1 -0.01179 0.00137 0.00055
V1 -0.01035 -0.00069 -0.00151
Cu1 0.00070 0.00922 0.00121
Cu2 0.00205 -0.00942 -0.01413
Cu3 -0.00016 -0.00011 -0.00013
Cu4 0.00219 -0.01655 0.01361
Cu5 -0.00137 -0.00286 -0.00303
Cu6 -0.00618 0.00739 0.02199
Cu7 -0.00350 -0.00741 0.00395
Cu8 -0.00114 0.00062 -0.00010
Cu9 -0.00119 -0.00057 -0.00086
Cu10 0.00160 0.00206 0.00058
Cu11 0.00142 0.00109 -0.00198
Cu12 -0.00592 0.01294 -0.00717
Cu13 -0.02513 0.00154 -0.02560
Cu14 0.00061 -0.00016 0.00216
Cu15 0.01271 0.00046 0.00610
Cu16 -0.01460 -0.00103 -0.00300
Cu17 -0.01308 0.00149 0.01006
Cu18 -0.00008 -0.00209 -0.00083
As1 0.64987 0.04964 -0.00310
As2 0.00490 0.00107 0.00379
As3 -0.00242 0.00106 -0.00099
Ta1 -0.00419 -0.00008 -0.00397

As1 moved by -0.00500 0.01414 -0.00005; energy -161178.633530
O1 0.00049 -0.00205 -0.00385
O2 -0.00035 0.00140 0.00381
O3 -0.00160 -0.00835 0.00083
O4 0.00286 0.36517 -0.02415
O5 -0.00304 0.03455 -0.00173
O6 -0.00287 0.00245 0.00733
O7 -0.08051 0.07931 -0.09603
O8 -0.00106 0.00004 0.00281
O9 -0.00047 0.00028 -0.00023
O10 -0.00090 -0.00078 0.00026
O11 -0.07445 0.08808 0.11777
O12 0.00275 -0.00653 0.00085
O13 0.00146 -0.00257 -0.00144
O14 0.00015 -0.00090 -0.00080
O15 0.00035 -0.00314 0.00035
O16 0.00099 0.00043 0.00180
O17 0.00117 0.00184 -0.00478
O18 0.00093 -0.00060 -0.00118
O19 0.00331 -0.00435 0.00048
O20 -0.00720 0.00034 -0.00158
O21 0.00269 0.00037 -0.00012
O22 0.00016 -0.00298 -0.00123
O23 0.00470 -0.00031 -0.00124
O24 0.00309 0.00108 0.00254
P1 -0.00487 0.00943 0.00132
V1 -0.00108 0.01087 0.00117
Cu1 -0.00420 0.01390 0.00284
Cu2 0.00315 -0.01223 -0.00645
Cu3 -0.00065 0.00070 0.00016
Cu4 0.00567 0.00563 -0.00418
Cu5 0.00157 0.00077 0.00090
Cu6 -0.00042 -0.00168 0.00237
Cu7 0.01885 0.00600 -0.01388
Cu8 -0.00024 0.00035 -0.00015
Cu9 0.00115 -0.00080 -0.00164
Cu10 -0.00925 0.02369 0.02414
Cu11 -0.01018 0.00500 -0.02171
Cu12 -0.00576 0.01146 -0.01012
Cu13 -0.00150 -0.00270 -0.00068
Cu14 -0.00060 0.00183 0.00140
Cu15 0.00932 0.00045 0.01232
Cu16 -0.00872 -0.00388 -0.00139
Cu17 -0.01436 0.00109 0.00704
Cu18 0.00236 0.00102 0.00261
As1 0.16908 -0.61432 0.00436
As2 0.00028 -0.00638 -0.00535
As3 -0.00195 0.00209 0.00007
Ta1 -0.00027 0.00490 0.00440

As1 moved by 0.00500 -0.01414 0.00005; energy -161178.633681
O1 -0.00080 0.00204 0.00449
O2 0.00027 -0.00072 -0.00353
O3 0.00188 0.00869 -0.00192
O4 0.00030 -0.33199 0.02139
O5 0.00540 -0.03322 0.00079
O6 0.00307 -0.00217 -0.00757
O7 0.08288 -0.07881 0.10099
O8 0.00112 0.00030 -0.00294
O9 -0.00002 -0.00018 -0.00032
O10 0.00103 0.00057 -0.00032
O11 0.07723 -0.08883 -0.12484
O12 -0.00256 0.00661 -0.00124
O13 -0.00143 0.00262 0.00091
O14 0.00045 0.00100 0.00132
O15 0.00002 0.00263 -0.00096
O16 -0.00103 -0.00043 -0.00169
O17 -0.00101 -0.00165 0.00504
O18 -0.00046 0.00030 0.00105
O19 -0.00293 0.00398 -0.00081
O20 0.00815 0.00000 0.00064
O21 -0.00440 -0.00029 0.00091
O22 -0.00002 0.00272 0.00125
O23 -0.00434 -0.00052 0.00133
O24 -0.00298 -0.00124 -0.00196
P1 0.00395 -0.00905 0.00018
V1 0.00105 -0.01093 -0.00186
Cu1 0.00438 -0.01404 -0.00266
Cu2 -0.00318 0.01188 0.00584
Cu3 0.00093 -0.00076 -0.00032
Cu4 -0.00591 -0.00502 0.00442
Cu5 -0.00179 -0.00094 -0.00124
Cu6 0.00065 0.00156 -0.00221
Cu7 -0.01886 -0.00576 0.01421
Cu8 -0.00026 -0.00025 -0.00001
Cu9 -0.00063 0.00051 0.00225
Cu10 0.00902 -0.02357 -0.02438
Cu11 0.01028 -0.00515 0.02222
Cu12 0.00616 -0.01160 0.01017
Cu13 0.00138 0.00249 0.00112
Cu14 -0.00001 -0.00140 -0.00088
Cu15 -0.00906 -0.00033 -0.01225
Cu16 0.00840 0.00360 0.00152
Cu17 0.01390 -0.00071 -0.00727
Cu18 -0.00231 -0.00129 -0.00237
As1 -0.17965 0.57929 0.00192
As2 -0.00049 0.00568 0.00499
As3 0.00129 -0.00170 -0.00077
Ta1 0.00093 -0.00396 -0.00458

As1 moved by -0.00368 -0.00557 0.01343; energy -161178.633543
O1 -0.00122 0.00020 0.00119
O2 0.00070 0.00149 -0.00693
O3 -0.00072 0.00538 0.00139
O4 -0.01630 -0.15501 0.04351
O5 -0.15142 -0.07188 0.04423
O6 0.00334 0.00185 -0.00883
O7 0.11450 -0.08079 0.20089
O8 0.00011 0.00376 -0.00903
O9 0.00020 -0.00189 -0.00375
O10 0.00078 -0.00019 0.00097
O11 -0.10246 0.06908 0.19631
O12 0.00154 0.00310 0.00515
O13 0.00071 0.00284 0.00210
O14 -0.00190 -0.00121 -0.00312
O15 0.00267 0.00102 0.00222
O16 -0.00045 -0.00238 -0.00302
O17 0.00071 0.00145 -0.00739
O18 -0.00217 -0.00083 -0.00367
O19 0.00216 0.00210 0.00597
O20 0.00519 0.00034 0.00163
O21 -0.00287 -0.00128 0.00396
O22 -0.00102 -0.00546 -0.00651
O23 -0.00056 -0.00311 0.00331
O24 -0.00490 -0.00254 -0.00666
P1 -0.00300 -0.00321 -0.00391
V1 -0.00260 -0.00432 -0.00802
Cu1 -0.00094 0.01066 -0.00272
Cu2 0.00003 0.01244 0.02165
Cu3 0.00005 -0.00071 0.00102
Cu4 -0.00643 -0.01421 0.00708
Cu5 -0.00030 -0.00072 -0.00123
Cu6 -0.00460 0.00571 0.01212
Cu7 -0.01262 -0.01124 0.00653
Cu8 -0.00077 -0.00047 0.00090
Cu9 0.00054 -0.00061 0.00259
Cu10 0.00429 -0.00189 -0.01331
Cu11 0.00765 -0.00341 0.01224
Cu12 0.00729 -0.01684 0.00903
Cu13 -0.00232 0.00358 -0.01313
Cu14 -0.00077 0.00033 0.00256
Cu15 0.01277 0.00285 0.02141
Cu16 0.01054 0.00241 -0.00193
Cu17 -0.01905 0.00065 0.00862
Cu18 -0.00042 -0.00003 -0.00077
As1 0.16508 0.25372 -0.55241
As2 -0.00215 -0.00395 0.01766
As3 0.00028 0.00106 0.01133
Ta1 0.00082 0.00213 0.00878

As1 moved by 0.00368 0.00557 -0.01343; energy -161178.633525
O1 0.00089 -0.00024 -0.00054
O2 -0.00082 -0.00082 0.00722
O3 0.00100 -0.00510 -0.00244
O4 0.01616 0.16087 -0.04194
O5 0.14623 0.07038 -0.04673
O6 -0.00312 -0.00158 0.00854
O7 -0.10366 0.07637 -0.18825
O8 -0.00007 -0.00339 0.00884
O9 -0.00068 0.00199 0.00320
O10 -0.00064 -0.00001 -0.00107
O11 0.10997 -0.07802 -0.20933
O12 -0.00127 -0.00303 -0.00554
O13 -0.00063 -0.00284 -0.00266
O14 0.00247 0.00133 0.00358
O15 -0.00225 -0.00152 -0.00281
O16 0.00045 0.00233 0.00312
O17 -0.00058 -0.00124 0.00771
O18 0.00264 0.00052 0.00349
O19 -0.00173 -0.00244 -0.00634
O20 -0.00419 0.00002 -0.00256
O21 0.00103 0.00136 -0.00317
O22 0.00115 0.00521 0.00648
O23 0.00083 0.00231 -0.00320
O24 0.00497 0.00239 0.00723
P1 0.00189 0.00357 0.00543
V1 0.00273 0.00425 0.00732
Cu1 0.00109 -0.01064 0.00294
Cu2 0.00001 -0.01264 -0.02205
Cu3 0.00021 0.00066 -0.00116
Cu4 0.00613 0.01464 -0.00684
Cu5 0.00010 0.00057 0.00092
Cu6 0.00485 -0.00577 -0.01185
Cu7 0.01251 0.01148 -0.00610
Cu8 0.00024 0.00057 -0.00108
Cu9 0.00000 0.00033 -0.00196
Cu10 -0.00450 0.00156 0.01271
Cu11 -0.00745 0.00318 -0.01149
Cu12 -0.00674 0.01669 -0.00908
Cu13 0.00227 -0.00375 0.01366
Cu14 0.00018 0.00008 -0.00207
Cu15 -0.01260 -0.00285 -0.02140
Cu16 -0.01084 -0.00272 0.00202
Cu17 0.01870 -0.00043 -0.00882
Cu18 0.00046 -0.00023 0.00099
As1 -0.17822 -0.24485 0.55407
As2 0.00204 0.00325 -0.01799
As3 -0.00098 -0.00066 -0.01197
Ta1 -0.00022 -0.00115 -0.00900

As2 moved by 0.01500 -0.00002 0.00003; energy -161178.633469
O1 0.00289 -0.00676 -0.00092
O2 0.35904 0.12728 -0.02412
O3 -0.00025 -0.00033 -0.00020
O4 -0.00007 -0.00002 0.00441
O5 0.00096 0.00132 -0.00487
O6 0.09852 -0.04160 -0.09022
O7 0.00313 -0.00130 0.00513
O8 0.10556 -0.04000 0.10795
O9 -0.00844 0.00113 0.00117
O10 -0.00595 -0.00415 0.00149
O11 0.00004 -0.00117 0.00188
O12 -0.00068 0.00021 0.00088
O13 0.00086 0.00274 0.00079
O14 -0.00174 0.00505 -0.00166
O15 -0.00218 -0.00094 -0.00164
O16 -0.00095 0.00435 0.00036
O17 0.03411 0.00664 -0.00163
O18 -0.00421 0.00213 0.00071
O19 -0.00063 0.00028 -0.00124
O20 -0.00210 -0.00069 -0.00423
O21 0.00042 0.00083 0.00259
O22 -0.00339 -0.00199 0.00086
O23 -0.00060 -0.00127 -0.00051
O24 -0.00285 -0.00049 0.00021
P1 0.00217 -0.00045 0.00131
V1 0.00424 0.00050 0.00300
Cu1 0.00017 -0.00008 0.00007
Cu2 -0.00199 0.01744 -0.01454
Cu3 -0.00093 -0.00941 -0.00139
Cu4 -0.00249 0.00938 0.01310
Cu5 0.00059 0.00202 0.00222
Cu6 0.00550 -0.01215 0.00711
Cu7 -0.01222 0.00010 -0.00555
Cu8 0.01394 0.00090 0.00392
Cu9 0.02539 -0.00080 0.02591
Cu10 -0.00076 0.00049 -0.00252
Cu11 0.01198 -0.00144 -0.00936
Cu12 0.00600 -0.00708 -0.02038
Cu13 0.00148 0.00032 0.00137
Cu14 -0.00207 -0.00233 -0.00043
Cu15 0.00313 0.00825 -0.00395
Cu16 0.00072 -0.00065 -0.00002
Cu17 -0.00128 -0.00087 0.00252
Cu18 0.00010 0.00175 0.00099
As1 -0.00494 -0.00154 -0.00369
As2 -0.64398 -0.05401 0.00235
As3 0.01162 -0.00114 -0.00021
Ta1 0.01213 -0.00044 0.00102

As2 moved by -0.01500 0.00002 -0.00003; energy -161178.633623
O1 -0.00316 0.00673 0.00147
O2 -0.32767 -0.11251 0.02199
O3 0.00055 0.00062 -0.00089
O4 0.00018 0.00010 -0.00472
O5 -0.00061 -0.00117 0.00420
O6 -0.09837 0.04403 0.09437
O7 -0.00331 0.00118 -0.00504
O8 -0.10738 0.04293 -0.11534
O9 0.00798 -0.00109 -0.00173
O10 0.00607 0.00392 -0.00155
O11 -0.00014 0.00103 -0.00172
O12 0.00092 -0.00012 -0.00125
O13 -0.00079 -0.00264 -0.00126
O14 0.00235 -0.00490 0.00219
O15 0.00253 0.00044 0.00103
O16 0.00098 -0.00433 -0.00033
O17 -0.03354 -0.00431 0.00164
O18 0.00464 -0.00248 -0.00083
O19 0.00104 -0.00059 0.00091
O20 0.00307 0.00102 0.00335
O21 -0.00210 -0.00082 -0.00171
O22 0.00352 0.00177 -0.00085
O23 0.00092 0.00041 0.00058
O24 0.00293 0.00030 0.00031
P1 -0.00319 0.00075 0.00016
V1 -0.00413 -0.00051 -0.00364
Cu1 -0.00001 -0.00004 0.00012
Cu2 0.00188 -0.01763 0.01426
Cu3 0.00123 0.00919 0.00123
Cu4 0.00220 -0.00887 -0.01261
Cu5 -0.00082 -0.00224 -0.00257
Cu6 -0.00532 0.01190 -0.00676
Cu7 0.01201 0.00014 0.00557
Cu8 -0.01448 -0.00080 -0.00413
Cu9 -0.02472 0.00067 -0.02521
Cu10 0.00043 -0.00058 0.00223
Cu11 -0.01168 0.00136 0.01010
Cu12 -0.00561 0.00671 0.02024
Cu13 -0.00184 -0.00048 -0.00115
Cu14 0.00135 0.00293 0.00115
Cu15 -0.00277 -0.00801 0.00377
Cu16 -0.00090 0.00039 0.00017
Cu17 0.00095 0.00135 -0.00294
Cu18 0.00000 -0.00200 -0.00075
As1 0.00501 0.00120 0.00475
As2 0.61355 0.03209 0.00291
As3 -0.01228 0.00166 -0.00047
Ta1 -0.01147 0.00125 -0.00124

As2 moved by -0.00500 0.01414 -0.00005; energy -161178.633739
O1 -0.00237 -0.00902 0.00160
O2 -0.00614 0.03377 -0.00076
O3 0.00056 -0.00205 -0.00409
O4 0.00120 0.00190 -0.00492
O5 0.00005 0.00039 0.00389
O6 -0.07314 0.08365 0.11434
O7 -0.00114 -0.00022 0.00275
O8 -0.07675 0.07849 -0.09388
O9 0.00347 -0.00334 0.00006
O10 -0.00948 -0.00011 -0.00168
O11 -0.00291 0.00202 0.00710
O12 0.00098 -0.00060 -0.00124
O13 -0.00003 -0.00247 -0.00135
O14 0.00425 0.00090 0.00077
O15 0.00281 0.00089 0.00141
O16 0.00530 -0.00001 -0.00225
O17 -0.00487 0.33059 -0.01760
O18 0.00358 -0.00704 0.00108
O19 0.00056 -0.00097 0.00090
O20 0.00002 -0.00018 -0.00013
O21 -0.00139 -0.00089 -0.00033
O22 0.00122 -0.00247 -0.00079
O23 0.00069 0.00046 0.00195
O24 -0.00022 -0.00240 0.00058
P1 -0.00210 0.00255 0.00105
V1 -0.00075 0.00386 0.00332
Cu1 -0.00072 0.00059 0.00011
Cu2 0.00667 0.00510 -0.00469
Cu3 -0.00426 0.01404 0.00393
Cu4 0.00319 -0.01130 -0.00505
Cu5 0.00141 0.00068 0.00079
Cu6 -0.00541 0.01020 -0.00942
Cu7 0.00902 0.00010 0.01193
Cu8 -0.00830 -0.00394 -0.00178
Cu9 -0.00167 -0.00285 -0.00078
Cu10 -0.00055 0.00187 0.00097
Cu11 -0.01292 0.00078 0.00728
Cu12 -0.00025 -0.00154 0.00252
Cu13 0.00085 -0.00040 -0.00234
Cu14 -0.00829 0.02413 0.02420
Cu15 0.01965 0.00691 -0.01496
Cu16 -0.00006 -0.00006 -0.00012
Cu17 -0.00962 0.00480 -0.02111
Cu18 0.00224 0.00078 0.00259
As1 0.00044 -0.00617 -0.00490
As2 0.17319 -0.57281 -0.00270
As3 -0.00539 0.00947 0.00036
Ta1 -0.00263 0.01189 0.00142

As2 moved by 0.00500 -0.01414 0.00005; energy -161178.633598
O1 0.00208 0.00897 -0.00099
O2 0.00398 -0.03430 0.00136
O3 -0.00025 0.00233 0.00297
O4 -0.00113 -0.00185 0.00468
O5 0.00030 -0.00028 -0.00449
O6 0.07073 -0.08290 -0.10802
O7 0.00091 0.00013 -0.00276
O8 0.07451 -0.07869 0.08911
O9 -0.00394 0.00348 -0.00065
O10 0.00962 -0.00012 0.00168
O11 0.00287 -0.00216 -0.00708
O12 -0.00074 0.00067 0.00082
O13 0.00009 0.00256 0.00080
O14 -0.00374 -0.00084 -0.00023
O15 -0.00249 -0.00140 -0.00211
O16 -0.00529 -0.00008 0.00230
O17 0.00237 -0.36378 0.01998
O18 -0.00306 0.00673 -0.00123
O19 -0.00017 0.00066 -0.00128
O20 0.00094 0.00051 -0.00077
O21 -0.00038 0.00094 0.00114
O22 -0.00105 0.00225 0.00080
O23 -0.00030 -0.00138 -0.00194
O24 0.00029 0.00225 -0.00006
P1 0.00107 -0.00227 0.00053
V1 0.00083 -0.00389 -0.00408
Cu1 0.00086 -0.00072 0.00009
Cu2 -0.00678 -0.00553 0.00451
Cu3 0.00450 -0.01409 -0.00405
Cu4 -0.00352 0.01185 0.00569
Cu5 -0.00162 -0.00088 -0.00113
Cu6 0.00553 -0.01040 0.00970
Cu7 -0.00918 0.00012 -0.01175
Cu8 0.00794 0.00405 0.00163
Cu9 0.00198 0.00263 0.00117
Cu10 0.00022 -0.00196 -0.00128
Cu11 0.01328 -0.00089 -0.00661
Cu12 0.00057 0.00128 -0.00235
Cu13 -0.00120 0.00026 0.00256
Cu14 0.00758 -0.02393 -0.02376
Cu15 -0.01955 -0.00683 0.01490
Cu16 -0.00012 -0.00021 0.00027
Cu17 0.00944 -0.00438 0.02103
Cu18 -0.00213 -0.00100 -0.00233
As1 -0.00033 0.00590 0.00603
As2 -0.16353 0.60721 -0.00214
As3 0.00460 -0.00915 -0.00099
Ta1 0.00340 -0.01090 -0.00166

As2 moved by -0.00368 -0.00557 0.01343; energy -161178.633657
O1 -0.00173 0.00580 0.00358
O2 -0.14165 -0.06668 0.04496
O3 -0.00115 0.00063 0.00135
O4 0.00106 0.00138 -0.00785
O5 0.00087 0.00150 -0.00751
O6 -0.10557 0.06957 0.19973
O7 -0.00017 0.00368 -0.00850
O8 0.09347 -0.07253 0.18101
O9 0.00184 0.00239 0.00602
O10 0.00576 -0.00040 0.00307
O11 0.00358 0.00150 -0.00829
O12 -0.00159 -0.00081 -0.00477
O13 -0.00074 -0.00514 -0.00688
O14 -0.00192 -0.00240 0.00348
O15 -0.00472 -0.00251 -0.00742
O16 -0.00157 -0.00335 0.00308
O17 -0.01445 -0.15672 0.04161
O18 0.00160 0.00303 0.00543
O19 0.00022 -0.00179 -0.00470
O20 0.00174 -0.00010 0.00144
O21 -0.00311 -0.00158 -0.00296
O22 0.00064 0.00275 0.00216
O23 -0.00043 -0.00284 -0.00306
O24 0.00244 0.00115 0.00248
P1 -0.00011 0.00065 0.01280
V1 0.00041 0.00123 0.00717
Cu1 0.00019 -0.00079 0.00122
Cu2 -0.00725 -0.01516 0.00705
Cu3 -0.00064 0.01128 -0.00257
Cu4 -0.00019 0.01289 0.02161
Cu5 0.00015 -0.00053 -0.00074
Cu6 0.00635 -0.01620 0.00896
Cu7 0.01236 0.00303 0.02138
Cu8 0.01093 0.00300 -0.00138
Cu9 -0.00214 0.00349 -0.01258
Cu10 -0.00051 -0.00011 0.00238
Cu11 -0.01772 0.00022 0.00892
Cu12 -0.00434 0.00556 0.01146
Cu13 -0.00015 -0.00047 0.00252
Cu14 0.00391 -0.00165 -0.01205
Cu15 -0.01263 -0.01225 0.00631
Cu16 -0.00075 -0.00045 0.00123
Cu17 0.00728 -0.00272 0.01151
Cu18 -0.00059 0.00030 -0.00063
As1 -0.00184 -0.00336 0.01859
As2 0.17773 0.24193 -0.53646
As3 -0.00302 -0.00358 -0.00543
Ta1 -0.00183 -0.00281 -0.00870

As2 moved by 0.00368 0.00557 -0.01343; energy -161178.633658
O1 0.00145 -0.00580 -0.00302
O2 0.14653 0.06869 -0.04269
O3 0.00147 -0.00031 -0.00249
O4 -0.00095 -0.00135 0.00756
O5 -0.00049 -0.00138 0.00691
O6 0.09828 -0.06095 -0.18699
O7 -0.00002 -0.00381 0.00855
O8 -0.10400 0.07715 -0.19399
O9 -0.00236 -0.00227 -0.00657
O10 -0.00568 0.00016 -0.00309
O11 -0.00363 -0.00164 0.00837
O12 0.00183 0.00090 0.00441
O13 0.00082 0.00522 0.00640
O14 0.00258 0.00247 -0.00292
O15 0.00508 0.00199 0.00674
O16 0.00166 0.00323 -0.00308
O17 0.01490 0.15153 -0.04320
O18 -0.00116 -0.00332 -0.00559
O19 0.00017 0.00148 0.00432
O20 -0.00078 0.00042 -0.00229
O21 0.00136 0.00162 0.00382
O22 -0.00052 -0.00292 -0.00214
O23 0.00078 0.00198 0.00308
O24 -0.00241 -0.00131 -0.00199
P1 -0.00089 -0.00037 -0.01128
V1 -0.00026 -0.00131 -0.00787
Cu1 -0.00003 0.00065 -0.00105
Cu2 0.00721 0.01491 -0.00722
Cu3 0.00091 -0.01148 0.00237
Cu4 -0.00022 -0.01250 -0.02119
Cu5 -0.00038 0.00031 0.00037
Cu6 -0.00634 0.01600 -0.00857
Cu7 -0.01242 -0.00270 -0.02111
Cu8 -0.01131 -0.00287 0.00127
Cu9 0.00238 -0.00374 0.01287
Cu10 0.00017 0.00006 -0.00266
Cu11 0.01798 -0.00018 -0.00828
Cu12 0.00464 -0.00587 -0.01139
Cu13 -0.00023 0.00032 -0.00233
Cu14 -0.00463 0.00231 0.01286
Cu15 0.01284 0.01232 -0.00649
Cu16 0.00059 0.00018 -0.00108
Cu17 -0.00755 0.00322 -0.01181
Cu18 0.00069 -0.00052 0.00091
As1 0.00186 0.00310 -0.01750
As2 -0.16472 -0.25139 0.53580
As3 0.00242 0.00391 0.00478
Ta1 0.00241 0.00382 0.00848

As3 moved by 0.01500 -0.00002 0.00003; energy -161178.633487
O1 -0.00861 0.00039 0.00166
O2 -0.00540 -0.00236 0.00068
O3 -0.00042 -0.00023 0.00312
O4 -0.00052 0.00071 -0.00099
O5 0.00052 0.00000 -0.00052
O6 -0.00200 0.00324 -0.00226
O7 -0.00268 -0.00050 -0.00154
O8 -0.00241 0.00394 0.00130
O9 0.03313 -0.00361 0.00192
O10 -0.00480 0.00316 0.00221
O11 0.00103 0.00288 0.00146
O12 -0.00284 -0.00076 -0.00460
O13 -0.00029 0.00050 0.00135
O14 -0.00210 -0.00140 0.00082
O15 -0.00006 -0.00219 -0.00118
O16 -0.00184 0.00011 -0.00045
O17 0.00015 -0.00376 -0.00063
O18 0.33291 0.13145 -0.03103
O19 -0.00042 -0.00121 0.00001
O20 0.00485 0.00343 -0.00618
O21 -0.00219 -0.00016 0.00370
O22 0.09592 -0.04775 -0.09095
O23 0.00260 -0.00310 0.00888
O24 0.13252 -0.04538 0.13204
P1 0.00270 0.00207 0.00229
V1 -0.00657 -0.00180 -0.00846
Cu1 -0.01119 0.00056 -0.00565
Cu2 0.01617 -0.00010 0.00457
Cu3 0.02697 -0.00051 0.02336
Cu4 -0.00017 0.00070 -0.00192
Cu5 0.01082 -0.00219 -0.00929
Cu6 0.00969 -0.00886 -0.02261
Cu7 0.00180 0.00049 0.00130
Cu8 -0.00177 -0.00162 -0.00136
Cu9 0.00379 0.00783 -0.00285
Cu10 0.00047 -0.00057 -0.00016
Cu11 -0.00147 -0.00224 0.00348
Cu12 0.00012 0.00140 0.00115
Cu13 0.00005 -0.00009 0.00048
Cu14 -0.00219 0.01684 -0.01082
Cu15 -0.00105 -0.00960 -0.00088
Cu16 -0.00404 0.00808 0.01605
Cu17 0.00033 0.00192 0.00199
Cu18 0.00276 -0.01275 0.00766
As1 0.00215 -0.00116 0.00142
As2 0.01185 -0.00146 -0.00038
As3 -0.64064 -0.03394 -0.01733
Ta1 0.01239 -0.00043 -0.00088

As3 moved by -0.01500 0.00002 -0.00003; energy -161178.633627
O1 0.00834 -0.00057 -0.00104
O2 0.00532 0.00304 -0.00044
O3 0.00073 0.00059 -0.00416
O4 0.00059 -0.00063 0.00068
O5 -0.00018 0.00013 -0.00003
O6 0.00228 -0.00296 0.00197
O7 0.00240 0.00038 0.00161
O8 0.00253 -0.00353 -0.00149
O9 -0.03346 0.00575 -0.00291
O10 0.00492 -0.00341 -0.00224
O11 -0.00109 -0.00294 -0.00133
O12 0.00315 0.00083 0.00422
O13 0.00042 -0.00049 -0.00180
O14 0.00267 0.00149 -0.00028
O15 0.00046 0.00165 0.00055
O16 0.00190 -0.00018 0.00048
O17 0.00000 0.00396 0.00097
O18 -0.30372 -0.11736 0.02756
O19 0.00087 0.00082 -0.00040
O20 -0.00389 -0.00307 0.00517
O21 0.00040 0.00019 -0.00283
O22 -0.09583 0.04987 0.09516
O23 -0.00226 0.00223 -0.00875
O24 -0.13531 0.04813 -0.14060
P1 -0.00377 -0.00171 -0.00074
V1 0.00666 0.00174 0.00772
Cu1 0.01115 -0.00071 0.00550
Cu2 -0.01631 -0.00011 -0.00490
Cu3 -0.02654 0.00056 -0.02346
Cu4 -0.00011 -0.00031 0.00223
Cu5 -0.01088 0.00204 0.00901
Cu6 -0.00959 0.00872 0.02282
Cu7 -0.00185 -0.00025 -0.00096
Cu8 0.00112 0.00194 0.00145
Cu9 -0.00307 -0.00798 0.00332
Cu10 -0.00081 0.00053 -0.00014
Cu11 0.00150 0.00224 -0.00302
Cu12 0.00034 -0.00170 -0.00117
Cu13 -0.00043 -0.00004 -0.00027
Cu14 0.00157 -0.01643 0.01132
Cu15 0.00124 0.00953 0.00078
Cu16 0.00385 -0.00823 -0.01572
Cu17 -0.00057 -0.00157 -0.00222
Cu18 -0.00262 0.01234 -0.00737
As1 -0.00201 0.00081 -0.00037
As2 -0.01206 0.00070 0.00005
As3 0.61373 0.01236 0.02547
Ta1 -0.01177 0.00157 0.00063

As3 moved by -0.00500 0.01414 -0.00005; energy -161178.633666
O1 0.00257 -0.00349 0.00224
O2 -0.00284 0.00009 -0.00027
O3 0.00122 0.00500 -0.00649
O4 -0.00020 0.00022 -0.00038
O5 0.00091 -0.00034 -0.00142
O6 0.00415 -0.00036 0.00140
O7 0.00224 0.00166 0.00175
O8 0.00391 -0.00008 -0.00231
O9 -0.01212 0.32581 -0.03260
O10 0.00464 -0.00856 0.00146
O11 0.00009 -0.00269 -0.00152
O12 -0.00050 -0.00093 -0.00029
O13 -0.00107 -0.00087 -0.00122
O14 0.00093 -0.00261 0.00016
O15 0.00000 0.00030 0.00024
O16 -0.00065 -0.00384 0.00103
O17 -0.00048 -0.00419 0.00075
O18 0.00373 0.03907 -0.00231
O19 0.00021 -0.00221 -0.00413
O20 0.00043 -0.00046 0.00258
O21 -0.00460 0.00144 0.00866
O22 -0.07932 0.09299 0.12432
O23 0.00112 -0.00253 0.00347
O24 -0.08922 0.07181 -0.10263
P1 0.00033 0.00289 0.00398
V1 -0.00037 -0.00629 -0.00792
Cu1 0.00975 -0.00015 0.01446
Cu2 -0.00950 -0.00368 -0.00212
Cu3 -0.00053 -0.00194 0.00018
Cu4 -0.00053 0.00182 0.00145
Cu5 -0.01288 0.00103 0.00826
Cu6 -0.00117 -0.00294 0.00193
Cu7 0.00063 0.00033 -0.00191
Cu8 -0.00986 0.02352 0.02623
Cu9 0.01770 0.00256 -0.01185
Cu10 -0.00002 0.00032 0.00011
Cu11 -0.01173 0.00551 -0.02302
Cu12 0.00161 0.00080 0.00204
Cu13 -0.00121 0.00063 0.00013
Cu14 0.00468 0.00614 -0.00261
Cu15 -0.00389 0.01555 0.00280
Cu16 0.00490 -0.00882 -0.00761
Cu17 0.00141 0.00059 0.00063
Cu18 -0.00341 0.00979 -0.00771
As1 -0.00145 0.00176 0.00159
As2 -0.00534 0.00889 -0.00071
As3 0.19072 -0.57743 0.01057
Ta1 -0.00495 0.01386 -0.00136

As3 moved by 0.00500 -0.01414 0.00005; energy -161178.633510
O1 -0.00282 0.00347 -0.00168
O2 0.00275 0.00057 0.00055
O3 -0.00093 -0.00471 0.00552
O4 0.00028 -0.00015 0.00002
O5 -0.00059 0.00047 0.00084
O6 -0.00394 0.00055 -0.00168
O7 -0.00252 -0.00180 -0.00176
O8 -0.00386 0.00040 0.00212
O9 0.01016 -0.35882 0.03572
O10 -0.00437 0.00837 -0.00155
O11 -0.00017 0.00262 0.00158
O12 0.00082 0.00100 -0.00008
O13 0.00116 0.00091 0.00070
O14 -0.00033 0.00268 0.00038
O15 0.00043 -0.00085 -0.00095
O16 0.00068 0.00379 -0.00099
O17 0.00062 0.00437 -0.00040
O18 -0.00497 -0.04066 0.00256
O19 0.00024 0.00184 0.00376
O20 0.00048 0.00076 -0.00352
O21 0.00286 -0.00141 -0.00792
O22 0.07626 -0.09202 -0.11658
O23 -0.00080 0.00170 -0.00345
O24 0.08693 -0.07293 0.09870
P1 -0.00143 -0.00259 -0.00251
V1 0.00050 0.00628 0.00724
Cu1 -0.00971 -0.00002 -0.01446
Cu2 0.00958 0.00349 0.00187
Cu3 0.00056 0.00191 -0.00056
Cu4 0.00025 -0.00143 -0.00114
Cu5 0.01286 -0.00123 -0.00861
Cu6 0.00114 0.00296 -0.00136
Cu7 -0.00067 -0.00008 0.00226
Cu8 0.00932 -0.02361 -0.02649
Cu9 -0.01718 -0.00279 0.01247
Cu10 -0.00033 -0.00039 -0.00039
Cu11 0.01195 -0.00558 0.02382
Cu12 -0.00115 -0.00109 -0.00205
Cu13 0.00081 -0.00079 0.00009
Cu14 -0.00531 -0.00587 0.00321
Cu15 0.00406 -0.01542 -0.00286
Cu16 -0.00513 0.00870 0.00810
Cu17 -0.00164 -0.00022 -0.00085
Cu18 0.00348 -0.01010 0.00792
As1 0.00159 -0.00211 -0.00044
As2 0.00525 -0.00951 0.00039
As3 -0.18259 0.61224 -0.01868
Ta1 0.00539 -0.01294 0.00117

As3 moved by -0.00368 -0.00557 0.01343; energy -161178.633545
O1 0.00324 0.00202 0.00598
O2 0.00364 0.00057 0.00318
O3 0.00085 0.00402 -0.00608
O4 0.00068 -0.00137 -0.00313
O5 -0.00199 -0.00009 -0.00355
O6 -0.00099 -0.00148 0.00207
O7 -0.00470 -0.00231 -0.00681
O8 -0.00082 -0.00222 0.00224
O9 -0.00878 -0.16271 0.04418
O10 -0.00043 0.00388 0.00660
O11 -0.00099 -0.00511 -0.00650
O12 0.00105 -0.00043 0.00038
O13 -0.00311 -0.00093 -0.00353
O14 0.00048 0.00303 0.00181
O15 0.00121 -0.00418 -0.00275
O16 0.00216 0.00122 0.00082
O17 -0.00071 0.00310 0.00259
O18 -0.13961 -0.07350 0.04584
O19 0.00014 -0.00070 -0.00080
O20 0.00356 0.00245 -0.00638
O21 0.00344 -0.00093 -0.00967
O22 -0.10649 0.07967 0.19937
O23 -0.00248 0.00423 -0.00909
O24 0.11555 -0.07293 0.20006
P1 0.00000 0.00286 0.00589
V1 -0.00215 -0.00345 0.01832
Cu1 0.01222 0.00177 0.02258
Cu2 0.01266 0.00300 -0.00145
Cu3 -0.00446 0.00245 -0.01269
Cu4 -0.00022 0.00009 0.00179
Cu5 -0.01637 0.00072 0.00948
Cu6 -0.00746 0.00744 0.01191
Cu7 -0.00051 -0.00017 0.00197
Cu8 0.00216 -0.00087 -0.01243
Cu9 -0.01406 -0.01122 0.00586
Cu10 -0.00121 -0.00033 0.00097
Cu11 0.00989 -0.00417 0.01235
Cu12 0.00030 0.00033 -0.00015
Cu13 -0.00021 -0.00096 0.00130
Cu14 -0.00471 -0.01509 0.00551
Cu15 -0.00008 0.01081 -0.00310
Cu16 -0.00243 0.00968 0.02566
Cu17 0.00021 -0.00010 -0.00036
Cu18 0.00469 -0.01565 0.00707
As1 0.00048 0.00007 0.01188
As2 -0.00242 -0.00285 -0.00466
As3 0.15054 0.24447 -0.55908
Ta1 -0.00176 -0.00414 -0.00541

As3 moved by 0.00368 0.00557 -0.01343; energy -161178.633552
O1 -0.00355 -0.00207 -0.00538
O2 -0.00374 0.00009 -0.00291
O3 -0.00054 -0.00371 0.00506
O4 -0.00061 0.00145 0.00278
O5 0.00232 0.00023 0.00301
O6 0.00131 0.00170 -0.00231
O7 0.00446 0.00217 0.00682
O8 0.00095 0.00252 -0.00246
O9 0.00882 0.15647 -0.04642
O10 0.00058 -0.00406 -0.00668
O11 0.00094 0.00503 0.00663
O12 -0.00073 0.00050 -0.00073
O13 0.00321 0.00095 0.00306
O14 0.00007 -0.00289 -0.00124
O15 -0.00081 0.00364 0.00207
O16 -0.00217 -0.00128 -0.00082
O17 0.00085 -0.00291 -0.00226
O18 0.14596 0.07520 -0.04420
O19 0.00030 0.00033 0.00040
O20 -0.00261 -0.00214 0.00543
O21 -0.00519 0.00098 0.01043
O22 0.09953 -0.07106 -0.18731
O23 0.00281 -0.00510 0.00921
O24 -0.12723 0.07641 -0.21196
P1 -0.00103 -0.00257 -0.00438
V1 0.00220 0.00348 -0.01901
Cu1 -0.01208 -0.00181 -0.02252
Cu2 -0.01257 -0.00316 0.00124
Cu3 0.00443 -0.00251 0.01220
Cu4 -0.00007 0.00032 -0.00145
Cu5 0.01629 -0.00077 -0.00988
Cu6 0.00747 -0.00752 -0.01143
Cu7 0.00044 0.00041 -0.00164
Cu8 -0.00277 0.00127 0.01264
Cu9 0.01462 0.01093 -0.00536
Cu10 0.00088 0.00027 -0.00125
Cu11 -0.00977 0.00417 -0.01181
Cu12 0.00015 -0.00062 0.00017
Cu13 -0.00016 0.00080 -0.00110
Cu14 0.00414 0.01549 -0.00493
Cu15 0.00025 -0.01088 0.00298
Cu16 0.00216 -0.00997 -0.02542
Cu17 -0.00045 0.00046 0.00011
Cu18 -0.00466 0.01533 -0.00677
As1 -0.00032 -0.00044 -0.01080
As2 0.00216 0.00225 0.00432
As3 -0.13867 -0.25247 0.55869
Ta1 0.00243 0.00508 0.00521

Ta1 moved by 0.01500 -0.00002 0.00003; energy -161178.633720
O1 0.03440 0.01775 -0.00056
O2 -0.00488 0.00219 0.00046
O3 -0.00044 -0.00063 -0.00176
O4 -0.00106 -0.00043 0.00056
O5 -0.00207 0.00009 -0.00456
O6 -0.00347 -0.00275 -0.00010
O7 -0.00078 -0.00062 -0.00075
O8 -0.00238 0.00034 -0.00088
O9 -0.00004 -0.00256 -0.00120
O10 0.33978 0.08702 -0.06638
O11 0.00074 -0.00011 0.00255
O12 0.00341 0.00180 -0.00362
O13 -0.00005 -0.00007 0.00174
O14 0.08382 -0.04352 -0.08471
O15 0.00379 -0.00273 0.00585
O16 0.10994 -0.04783 0.11911
O17 -0.01134 -0.00148 0.00213
O18 -0.00401 -0.00213 0.00033
O19 0.00303 0.00069 0.00472
O20 0.00153 -0.00142 -0.00220
O21 0.00020 0.00364 0.00428
O22 -0.00140 0.00315 -0.00231
O23 -0.00154 -0.00157 -0.00235
O24 -0.00041 0.00292 0.00050
P1 -0.00726 -0.00302 -0.00527
V1 0.00209 0.00037 -0.00064
Cu1 0.00234 -0.00004 0.00122
Cu2 -0.00201 0.00051 0.00222
Cu3 0.00311 0.00556 -0.00308
Cu4 0.00099 -0.00045 0.00032
Cu5 -0.00213 -0.00008 -0.00101
Cu6 -0.00012 0.00154 0.00188
Cu7 0.00053 0.00002 -0.00001
Cu8 -0.00417 0.01610 -0.00915
Cu9 -0.00052 -0.01151 -0.00204
Cu10 -0.00224 0.01221 0.02024
Cu11 0.00130 0.00244 0.00188
Cu12 0.00381 -0.01123 0.00809
Cu13 -0.01590 -0.00135 -0.01154
Cu14 0.01665 0.00239 0.00323
Cu15 0.02217 0.00267 0.01842
Cu16 -0.00034 0.00032 -0.00231
Cu17 0.01147 0.00045 -0.00936
Cu18 0.00507 -0.00616 -0.01938
As1 0.00459 0.00085 0.00281
As2 0.01181 0.00083 0.00106
As3 0.01176 -0.00111 0.00014
Ta1 -0.60976 -0.02309 0.03143

Ta1 moved by -0.01500 0.00002 -0.00003; energy -161178.633829
O1 -0.03351 -0.01810 0.00062
O2 0.00472 -0.00170 -0.00014
O3 0.00070 0.00098 0.00070
O4 0.00115 0.00041 -0.00097
O5 0.00244 0.00004 0.00400
O6 0.00365 0.00297 -0.00016
O7 0.00054 0.00050 0.00079
O8 0.00243 -0.00007 0.00070
O9 -0.00045 0.00269 0.00060
O10 -0.31507 -0.07865 0.05993
O11 -0.00073 -0.00003 -0.00237
O12 -0.00311 -0.00166 0.00306
O13 0.00007 0.00011 -0.00209
O14 -0.08377 0.04675 0.09028
O15 -0.00334 0.00223 -0.00640
O16 -0.11267 0.05101 -0.12695
O17 0.01148 0.00155 -0.00176
O18 0.00442 0.00181 -0.00051
O19 -0.00259 -0.00094 -0.00505
O20 -0.00058 0.00171 0.00123
O21 -0.00196 -0.00350 -0.00335
O22 0.00164 -0.00330 0.00233
O23 0.00186 0.00069 0.00244
O24 0.00053 -0.00302 -0.00002
P1 0.00613 0.00318 0.00668
V1 -0.00191 -0.00044 -0.00021
Cu1 -0.00215 -0.00010 -0.00101
Cu2 0.00178 -0.00040 -0.00205
Cu3 -0.00243 -0.00541 0.00260
Cu4 -0.00127 0.00086 0.00000
Cu5 0.00177 -0.00001 0.00029
Cu6 0.00027 -0.00157 -0.00150
Cu7 -0.00058 0.00025 0.00035
Cu8 0.00347 -0.01588 0.00897
Cu9 0.00108 0.01102 0.00260
Cu10 0.00197 -0.01215 -0.02034
Cu11 -0.00115 -0.00256 -0.00123
Cu12 -0.00331 0.01077 -0.00803
Cu13 0.01524 0.00117 0.01134
Cu14 -0.01717 -0.00197 -0.00270
Cu15 -0.02147 -0.00252 -0.01769
Cu16 0.00017 -0.00057 0.00243
Cu17 -0.01138 -0.00006 0.00903
Cu18 -0.00505 0.00571 0.01928
As1 -0.00444 -0.00109 -0.00166
As2 -0.01179 -0.00111 -0.00143
As3 -0.01240 0.00136 -0.00077
Ta1 0.58676 0.00900 -0.02183

Ta1 moved by -0.00500 0.01414 -0.00005; energy -161178.633764
O1 0.00758 0.34810 -0.04758
O2 0.00355 -0.00940 0.00175
O3 -0.00017 0.00034 -0.00006
O4 0.00078 -0.00212 -0.00498
O5 0.00038 -0.00118 0.00091
O6 0.00161 -0.00197 -0.00067
O7 0.00056 0.00005 0.00134
O8 -0.00155 -0.00491 0.00009
O9 -0.00094 -0.00693 -0.00014
O10 -0.02982 0.02467 0.01013
O11 -0.00077 -0.00073 -0.00142
O12 -0.00016 0.00256 0.00510
O13 -0.00301 0.00281 0.00601
O14 -0.07570 0.08508 0.12492
O15 -0.00031 0.00006 0.00161
O16 -0.08115 0.07252 -0.09863
O17 0.00602 -0.00342 -0.00060
O18 -0.00301 -0.00165 -0.00033
O19 0.00006 0.00316 -0.00351
O20 0.00020 -0.00024 -0.00137
O21 -0.00129 -0.00198 -0.00294
O22 0.00260 -0.00087 0.00009
O23 0.00265 0.00204 0.00307
O24 0.00352 -0.00101 -0.00279
P1 -0.00035 -0.00633 -0.00611
V1 0.00015 0.00225 0.00040
Cu1 0.00020 -0.00029 -0.00213
Cu2 -0.00899 0.02272 0.01873
Cu3 0.01663 0.00322 -0.01171
Cu4 -0.00026 0.00067 0.00019
Cu5 -0.00892 0.00027 -0.01613
Cu6 0.00314 0.00265 0.00261
Cu7 -0.00130 0.00080 0.00034
Cu8 0.00447 0.00275 -0.00084
Cu9 -0.00367 0.01556 0.00484
Cu10 0.00300 -0.01648 -0.01162
Cu11 0.00176 -0.00021 0.00216
Cu12 -0.00405 0.01085 -0.00913
Cu13 0.01258 0.00161 0.01837
Cu14 -0.01079 -0.00468 -0.00102
Cu15 -0.00008 -0.00090 0.00141
Cu16 -0.00084 0.00216 0.00128
Cu17 -0.01152 -0.00057 0.00797
Cu18 -0.00046 -0.00376 0.00164
As1 -0.00098 0.00410 0.00352
As2 -0.00494 0.01031 0.00036
As3 -0.00522 0.01370 -0.00016
Ta1 0.18885 -0.56543 0.00505

Ta1 moved by 0.00500 -0.01414 0.00005; energy -161178.633639
O1 -0.01128 -0.37549 0.05297
O2 -0.00353 0.01013 -0.00151
O3 0.00045 0.00005 -0.00104
O4 -0.00069 0.00216 0.00463
O5 0.00003 0.00132 -0.00142
O6 -0.00131 0.00227 0.00038
O7 -0.00075 -0.00022 -0.00138
O8 0.00162 0.00533 -0.00031
O9 0.00045 0.00702 -0.00039
O10 0.03058 -0.02555 -0.01003
O11 0.00070 0.00062 0.00150
O12 0.00037 -0.00255 -0.00550
O13 0.00311 -0.00286 -0.00660
O14 0.07291 -0.08369 -0.11707
O15 0.00069 -0.00051 -0.00239
O16 0.07744 -0.07270 0.09306
O17 -0.00574 0.00377 0.00092
O18 0.00344 0.00133 0.00021
O19 0.00033 -0.00355 0.00331
O20 0.00069 0.00058 0.00046
O21 -0.00046 0.00205 0.00371
O22 -0.00251 0.00055 -0.00002
O23 -0.00239 -0.00293 -0.00311
O24 -0.00353 0.00072 0.00330
P1 -0.00061 0.00677 0.00773
V1 0.00001 -0.00237 -0.00095
Cu1 -0.00003 0.00016 0.00233
Cu2 0.00905 -0.02345 -0.01965
Cu3 -0.01657 -0.00320 0.01162
Cu4 -0.00004 -0.00029 0.00014
Cu5 0.00886 -0.00030 0.01598
Cu6 -0.00302 -0.00269 -0.00225
Cu7 0.00123 -0.00058 0.00002
Cu8 -0.00506 -0.00312 0.00098
Cu9 0.00423 -0.01589 -0.00422
Cu10 -0.00337 0.01666 0.01177
Cu11 -0.00162 0.00007 -0.00150
Cu12 0.00455 -0.01141 0.00917
Cu13 -0.01308 -0.00184 -0.01832
Cu14 0.01035 0.00513 0.00154
Cu15 -0.00006 0.00096 -0.00189
Cu16 0.00068 -0.00245 -0.00116
Cu17 0.01144 0.00093 -0.00826
Cu18 0.00039 0.00369 -0.00095
As1 0.00104 -0.00446 -0.00248
As2 0.00450 -0.01127 -0.00066
As3 0.00469 -0.01326 -0.00050
Ta1 -0.17816 0.59431 -0.01215

Ta1 moved by -0.00368 -0.00557 0.01343; energy -161178.633905
O1 -0.02275 -0.18228 0.04904
O2 0.00181 0.00116 0.00857
O3 -0.00001 0.00039 -0.00303
O4 -0.00082 -0.00024 -0.00001
O5 0.00020 -0.00100 -0.00009
O6 0.00000 0.00301 0.00299
O7 -0.00064 -0.00246 -0.00401
O8 0.00276 0.00159 0.00323
O9 -0.00074 0.00500 0.00292
O10 -0.14696 -0.05053 0.05452
O11 -0.00259 -0.00097 -0.00434
O12 0.00209 0.00338 -0.00978
O13 0.00472 -0.00031 -0.00795
O14 -0.10918 0.07984 0.18140
O15 -0.00055 0.00160 -0.00781
O16 0.10700 -0.07926 0.17179
O17 -0.00057 0.00201 0.00878
O18 0.00352 0.00098 0.00223
O19 0.00281 0.00197 -0.00949
O20 0.00068 0.00098 -0.00210
O21 0.00147 -0.00961 -0.00887
O22 -0.00060 -0.00114 0.00347
O23 -0.00925 -0.00193 -0.00776
O24 -0.00207 -0.00009 0.00325
P1 -0.00450 -0.00391 0.01907
V1 -0.00119 -0.00151 0.01642
Cu1 0.00036 -0.00049 0.00302
Cu2 0.00654 -0.00984 -0.01915
Cu3 -0.01368 -0.00851 0.00543
Cu4 0.00015 -0.00037 0.00119
Cu5 0.00795 0.00029 0.00989
Cu6 0.00011 -0.00050 -0.00102
Cu7 -0.00078 -0.00001 0.00142
Cu8 -0.00362 -0.01503 0.00344
Cu9 -0.00175 0.01169 -0.00264
Cu10 0.00174 0.01018 0.01614
Cu11 -0.00016 0.00042 -0.00024
Cu12 0.00474 -0.01198 0.00748
Cu13 0.00921 0.00475 0.01569
Cu14 0.01149 0.00270 -0.00340
Cu15 -0.00869 0.00107 -0.02070
Cu16 -0.00026 -0.00056 0.00274
Cu17 -0.01235 0.00004 0.00704
Cu18 -0.00490 0.00743 0.01087
As1 0.00215 0.00330 0.01062
As2 -0.00164 -0.00314 -0.00840
As3 -0.00361 -0.00609 -0.00667
Ta1 0.18238 0.24795 -0.49520

Ta1 moved by 0.00368 0.00557 -0.01343; energy -161178.633913
O1 0.02170 0.17356 -0.04893
O2 -0.00194 -0.00045 -0.00838
O3 0.00028 0.00001 0.00191
O4 0.00092 0.00027 -0.00044
O5 0.00019 0.00112 -0.00036
O6 0.00021 -0.00273 -0.00326
O7 0.00044 0.00231 0.00401
O8 -0.00272 -0.00122 -0.00345
O9 0.00025 -0.00485 -0.00351
O10 0.15467 0.05258 -0.05480
O11 0.00256 0.00084 0.00446
O12 -0.00180 -0.00327 0.00929
O13 -0.00465 0.00027 0.00749
O14 0.10342 -0.07306 -0.17182
O15 0.00100 -0.00208 0.00714
O16 -0.11577 0.08339 -0.18113
O17 0.00062 -0.00180 -0.00835
O18 -0.00312 -0.00130 -0.00238
O19 -0.00242 -0.00235 0.00925
O20 0.00020 -0.00069 0.00116
O21 -0.00324 0.00972 0.00973
O22 0.00083 0.00090 -0.00338
O23 0.00952 0.00108 0.00779
O24 0.00219 -0.00016 -0.00281
P1 0.00333 0.00432 -0.01754
V1 0.00139 0.00139 -0.01714
Cu1 -0.00022 0.00035 -0.00284
Cu2 -0.00673 0.01010 0.01935
Cu3 0.01418 0.00853 -0.00574
Cu4 -0.00042 0.00076 -0.00086
Cu5 -0.00825 -0.00031 -0.01036
Cu6 0.00002 0.00048 0.00142
Cu7 0.00074 0.00023 -0.00108
Cu8 0.00309 0.01490 -0.00346
Cu9 0.00232 -0.01215 0.00320
Cu10 -0.00215 -0.01058 -0.01671
Cu11 0.00029 -0.00056 0.00088
Cu12 -0.00430 0.01156 -0.00747
Cu13 -0.00932 -0.00474 -0.01524
Cu14 -0.01190 -0.00226 0.00394
Cu15 0.00848 -0.00106 0.02019
Cu16 0.00009 0.00032 -0.00258
Cu17 0.01223 0.00037 -0.00727
Cu18 0.00485 -0.00759 -0.01040
As1 -0.00206 -0.00361 -0.00953
As2 0.00147 0.00249 0.00806
As3 0.00291 0.00652 0.00600
Ta1 -0.17335 -0.25158 0.49596
```

The force constants are Φ(iα, jβ) = −ΔF(jβ)/Δu(iα), with the forces at rest taken off. In the first cell the force on O1 changes by -0.05535 eV/Å along its shift, so its spring that way is 0.05535/0.015 = 3.690 eV/Å² from this one sense. The two senses are averaged, and symmetry supplies the other atoms.

An exact Φ is symmetric, and each row sums to zero over the atoms, since moving the whole crystal costs nothing. The raw one is asymmetric by 0.0014 eV/Å² in root mean square and 0.04 at most, and its sums miss zero by up to 0.00055. Both faults were taken out. That repair, weighted by the masses and applied to a mode's eigenvector, measures the mode's noise, which is taken as no less than the root-mean-square asymmetry divided by the mode's mean mass, weighted by the squared displacements. For the lowest mode its size is 5.34e-05 eV/Å²/amu, which is worth 521.47 × √5.34e-05 = 3.8 cm⁻¹. A mode whose frequency is under its own noise can't be told from zero.

Each site's own block of Φ gives the springs that hold it when all other atoms stand still, and the frequencies at which it would rattle alone:

| Site | Atoms | Principal springs (eV/Å²) | Lone frequencies (cm⁻¹) |
| --- | --- | --- | --- |
| O1 | 1 | 2.35 11.16 29.44 | 200 435 707 |
| O2 | 1 | 3.96 9.24 30.75 | 259 396 723 |
| O3 | 1 | 2.81 11.23 25.30 | 218 437 656 |
| O4 | 1 | 3.79 10.31 30.03 | 254 419 714 |
| O5 | 1 | 3.54 9.56 30.85 | 245 403 724 |
| O6 | 1 | 4.54 9.42 27.77 | 278 400 687 |
| O7 | 1 | 4.76 10.94 29.25 | 284 431 705 |
| O8 | 1 | 4.54 9.99 27.07 | 278 412 678 |
| O9 | 1 | 3.59 10.38 28.32 | 247 420 694 |
| O10 | 1 | 3.31 10.61 27.29 | 237 425 681 |
| O11 | 1 | 4.61 10.41 29.79 | 280 421 712 |
| O12 | 1 | 5.76 12.06 41.04 | 313 453 835 |
| O13 | 1 | 6.48 12.27 39.53 | 332 457 820 |
| O14 | 1 | 4.63 11.19 27.89 | 281 436 689 |
| O15 | 1 | 6.39 11.51 40.60 | 330 442 831 |
| O16 | 1 | 4.26 11.35 28.29 | 269 439 693 |
| O17 | 1 | 4.29 9.90 29.83 | 270 410 712 |
| O18 | 1 | 3.42 9.84 29.71 | 241 409 711 |
| O19 | 1 | 5.95 12.79 40.21 | 318 466 827 |
| O20 | 1 | 3.93 11.11 24.09 | 258 435 640 |
| O21 | 1 | 4.77 10.83 24.42 | 285 429 644 |
| O22 | 1 | 4.37 10.28 29.12 | 272 418 704 |
| O23 | 1 | 4.41 11.29 24.81 | 274 438 649 |
| O24 | 1 | 4.30 9.55 29.71 | 270 403 711 |
| P1 | 1 | 53.19 55.96 58.32 | 683 701 716 |
| V1 | 1 | 32.25 34.59 38.00 | 415 430 450 |
| Cu1 | 1 | 2.44 4.46 17.02 | 102 138 270 |
| Cu2 | 1 | 2.94 3.76 17.75 | 112 127 276 |
| Cu3 | 1 | 2.23 4.78 16.19 | 98 143 263 |
| Cu4 | 1 | 2.85 4.02 16.98 | 110 131 270 |
| Cu5 | 1 | 0.96 1.87 11.21 | 64 90 219 |
| Cu6 | 1 | 1.20 3.05 12.39 | 72 114 230 |
| Cu7 | 1 | 2.59 4.68 14.68 | 105 142 251 |
| Cu8 | 1 | 2.37 4.10 17.81 | 101 132 276 |
| Cu9 | 1 | 3.15 4.23 16.50 | 116 135 266 |
| Cu10 | 1 | 2.48 3.48 18.25 | 103 122 279 |
| Cu11 | 1 | 1.11 3.28 12.65 | 69 118 233 |
| Cu12 | 1 | 1.33 2.76 15.09 | 76 109 254 |
| Cu13 | 1 | 2.85 3.74 17.38 | 110 127 273 |
| Cu14 | 1 | 3.07 3.88 17.54 | 115 129 274 |
| Cu15 | 1 | 2.56 4.19 15.05 | 105 134 254 |
| Cu16 | 1 | 2.54 4.02 18.52 | 104 131 282 |
| Cu17 | 1 | 1.19 2.89 15.28 | 71 111 256 |
| Cu18 | 1 | 1.07 4.23 7.64 | 68 135 181 |
| As1 | 1 | 40.06 41.17 45.42 | 381 387 406 |
| As2 | 1 | 39.35 39.97 45.29 | 378 381 405 |
| As3 | 1 | 39.72 42.50 44.01 | 380 393 400 |
| Ta1 | 1 | 35.11 39.53 42.56 | 230 244 253 |

### The modes

Dividing Φ by the square roots of the two masses gives the dynamical matrix, whose eigenvalues are the squared frequencies. Three are the crystal's rigid translations, which leaves 141 optical modes. The matrix was first split by the point group's representations, so that each mode has a label however close two frequencies lie. By symmetry the optical modes are 141A, allowed in both Raman and infrared spectra.

For the highest mode the eigenvalue is 3.7593 eV/Å²/amu, and 521.47 × √3.7593 = 1011.1 cm⁻¹. These are transverse frequencies, without the field of a long polar wave. The number of atoms that take part is the inverse of the sum of the squares of their shares of the kinetic energy.

| Mode | cm⁻¹ | THz | Symmetry | Allowed in | Atoms taking part | Kinetic energy and motion |
| --- | --- | --- | --- | --- | --- | --- |
| 1 | 46.0 | 1.38 | A | Raman and infrared | 25.7 | Cu 42%, O 30% |
| 2 | 51.9 | 1.56 | A | Raman and infrared | 4.9 | Cu 85% |
| 3 | 53.4 | 1.60 | A | Raman and infrared | 5.1 | Cu 89% |
| 4 | 57.2 | 1.72 | A | Raman and infrared | 5.7 | Cu 86% |
| 5 | 59.6 | 1.79 | A | Raman and infrared | 4.8 | Cu 95% |
| 6 | 60.7 | 1.82 | A | Raman and infrared | 7.1 | Cu 89% |
| 7 | 63.5 | 1.90 | A | Raman and infrared | 9.1 | Cu 84% |
| 8 | 67.6 | 2.03 | A | Raman and infrared | 9.7 | Cu 53%, Ta 27% |
| 9 | 70.5 | 2.11 | A | Raman and infrared | 16.1 | Cu 62%, Ta 15% |
| 10 | 73.7 | 2.21 | A | Raman and infrared | 8.6 | Cu 90% |
| 11 | 75.0 | 2.25 | A | Raman and infrared | 16.9 | Cu 63%, O 16% |
| 12 | 76.1 | 2.28 | A | Raman and infrared | 6.6 | Cu 89% |
| 13 | 78.5 | 2.35 | A | Raman and infrared | 20.5 | Cu 66%, O 17% |
| 14 | 81.1 | 2.43 | A | Raman and infrared | 10.8 | Cu 90% |
| 15 | 82.8 | 2.48 | A | Raman and infrared | 8.2 | Cu 73% |
| 16 | 83.8 | 2.51 | A | Raman and infrared | 11.4 | Cu 72% |
| 17 | 85.4 | 2.56 | A | Raman and infrared | 14.6 | Cu 82% |
| 18 | 86.1 | 2.58 | A | Raman and infrared | 13.2 | Cu 84% |
| 19 | 87.4 | 2.62 | A | Raman and infrared | 14.8 | Cu 83% |
| 20 | 89.2 | 2.67 | A | Raman and infrared | 9.8 | Cu 89% |
| 21 | 91.2 | 2.73 | A | Raman and infrared | 20.1 | Cu 75% |
| 22 | 92.3 | 2.77 | A | Raman and infrared | 15.2 | Cu 76% |
| 23 | 96.2 | 2.89 | A | Raman and infrared | 14.7 | Cu 83% |
| 24 | 98.5 | 2.95 | A | Raman and infrared | 15.8 | Cu 82% |
| 25 | 99.8 | 2.99 | A | Raman and infrared | 16.4 | Cu 74% |
| 26 | 101.9 | 3.05 | A | Raman and infrared | 13.1 | Cu 78% |
| 27 | 103.5 | 3.10 | A | Raman and infrared | 11.0 | Cu 81% |
| 28 | 105.2 | 3.15 | A | Raman and infrared | 9.7 | Cu 85% |
| 29 | 105.9 | 3.17 | A | Raman and infrared | 11.1 | Cu 80% |
| 30 | 108.1 | 3.24 | A | Raman and infrared | 16.8 | Cu 73% |
| 31 | 108.3 | 3.25 | A | Raman and infrared | 9.0 | Cu 76% |
| 32 | 111.3 | 3.34 | A | Raman and infrared | 15.0 | Cu 83% |
| 33 | 111.9 | 3.36 | A | Raman and infrared | 18.1 | Cu 81% |
| 34 | 114.9 | 3.45 | A | Raman and infrared | 20.1 | Cu 63%, O 17% |
| 35 | 115.2 | 3.45 | A | Raman and infrared | 8.1 | Cu 74% |
| 36 | 118.8 | 3.56 | A | Raman and infrared | 13.8 | Cu 74%, O 15% |
| 37 | 123.8 | 3.71 | A | Raman and infrared | 19.2 | Cu 68%, O 17% |
| 38 | 125.8 | 3.77 | A | Raman and infrared | 17.4 | Cu 80% |
| 39 | 128.1 | 3.84 | A | Raman and infrared | 23.7 | Cu 71%, O 18% |
| 40 | 132.0 | 3.96 | A | Raman and infrared | 20.6 | Cu 74% |
| 41 | 133.9 | 4.02 | A | Raman and infrared | 22.8 | Cu 71%, O 16% |
| 42 | 135.7 | 4.07 | A | Raman and infrared | 15.3 | Cu 72%, O 19% |
| 43 | 137.9 | 4.13 | A | Raman and infrared | 8.9 | Cu 78% |
| 44 | 141.4 | 4.24 | A | Raman and infrared | 20.0 | Cu 72%, O 25% |
| 45 | 142.6 | 4.28 | A | Raman and infrared | 17.4 | Cu 64%, O 20% |
| 46 | 144.7 | 4.34 | A | Raman and infrared | 12.5 | Cu 74%, O 18% |
| 47 | 146.0 | 4.38 | A | Raman and infrared | 20.4 | Cu 45%, O 42% |
| 48 | 148.6 | 4.46 | A | Raman and infrared | 11.5 | Cu 72%, O 19% |
| 49 | 151.7 | 4.55 | A | Raman and infrared | 16.4 | Cu 70%, O 23% |
| 50 | 152.9 | 4.58 | A | Raman and infrared | 23.1 | Cu 60%, O 28% |
| 51 | 154.2 | 4.62 | A | Raman and infrared | 19.2 | Cu 54%, O 37% |
| 52 | 156.6 | 4.69 | A | Raman and infrared | 8.7 | Cu 75%, O 16% |
| 53 | 158.7 | 4.76 | A | Raman and infrared | 20.1 | Cu 60%, O 34% |
| 54 | 161.1 | 4.83 | A | Raman and infrared | 16.8 | Cu 53%, O 34% |
| 55 | 167.3 | 5.02 | A | Raman and infrared | 16.5 | Cu 67%, O 28% |
| 56 | 168.8 | 5.06 | A | Raman and infrared | 25.1 | Cu 49%, O 38% |
| 57 | 170.1 | 5.10 | A | Raman and infrared | 26.9 | Cu 53%, O 37% |
| 58 | 173.1 | 5.19 | A | Raman and infrared | 23.6 | Cu 58%, O 36% |
| 59 | 175.3 | 5.26 | A | Raman and infrared | 14.6 | Cu 53%, O 32% |
| 60 | 180.1 | 5.40 | A | Raman and infrared | 29.1 | Cu 50%, O 36% |
| 61 | 183.9 | 5.51 | A | Raman and infrared | 15.3 | O 48%, Cu 30%, As 15% |
| 62 | 195.9 | 5.87 | A | Raman and infrared | 23.8 | O 48%, Cu 34% |
| 63 | 197.4 | 5.92 | A | Raman and infrared | 17.4 | O 37%, Cu 37%, As 23% |
| 64 | 200.0 | 6.00 | A | Raman and infrared | 26.0 | O 44%, Cu 31% |
| 65 | 203.8 | 6.11 | A | Raman and infrared | 24.6 | O 43%, Cu 36%, As 15% |
| 66 | 210.0 | 6.30 | A | Raman and infrared | 16.0 | O 52%, As 17%, Cu 16% |
| 67 | 212.1 | 6.36 | A | Raman and infrared | 24.5 | O 58%, Cu 21%, As 16% |
| 68 | 215.4 | 6.46 | A | Raman and infrared | 21.2 | O 49%, Cu 23%, As 18% |
| 69 | 218.6 | 6.55 | A | Raman and infrared | 16.5 | O 58%, As 21% |
| 70 | 228.5 | 6.85 | A | Raman and infrared | 16.1 | O 63%, As 18%, Cu 16% |
| 71 | 234.6 | 7.03 | A | Raman and infrared | 23.7 | O 65%, Cu 19% |
| 72 | 241.6 | 7.24 | A | Raman and infrared | 16.7 | O 65%, Cu 18% |
| 73 | 245.6 | 7.36 | A | Raman and infrared | 10.1 | O 84% |
| 74 | 247.9 | 7.43 | A | Raman and infrared | 16.9 | O 60%, Cu 20% |
| 75 | 253.5 | 7.60 | A | Raman and infrared | 16.0 | O 70% |
| 76 | 257.7 | 7.72 | A | Raman and infrared | 16.6 | O 83% |
| 77 | 259.9 | 7.79 | A | Raman and infrared | 11.8 | O 76%, Cu 17% |
| 78 | 264.6 | 7.93 | A | Raman and infrared | 13.1 | O 81% |
| 79 | 278.8 | 8.36 | A | Raman and infrared | 23.2 | O 63%, Cu 16% |
| 80 | 283.3 | 8.49 | A | Raman and infrared | 11.0 | O 72%, Cu 18% |
| 81 | 286.1 | 8.58 | A | Raman and infrared | 7.8 | O 73%, Cu 20% |
| 82 | 293.7 | 8.80 | A | Raman and infrared | 13.8 | O 74% |
| 83 | 295.7 | 8.86 | A | Raman and infrared | 17.4 | O 67%, Cu 16% |
| 84 | 297.4 | 8.92 | A | Raman and infrared | 9.4 | O 75% |
| 85 | 307.7 | 9.22 | A | Raman and infrared | 19.6 | O 72%, Cu 15% |
| 86 | 309.1 | 9.27 | A | Raman and infrared | 19.6 | O 74% |
| 87 | 314.3 | 9.42 | A | Raman and infrared | 14.0 | O 79% |
| 88 | 317.9 | 9.53 | A | Raman and infrared | 11.3 | O 61%, Cu 21% |
| 89 | 337.5 | 10.12 | A | Raman and infrared | 29.5 | O 63%, Cu 20% |
| 90 | 342.3 | 10.26 | A | Raman and infrared | 21.2 | O 62%, Cu 22% |
| 91 | 351.5 | 10.54 | A | Raman and infrared | 18.6 | O 72%, Cu 19% |
| 92 | 359.6 | 10.78 | A | Raman and infrared | 7.2 | O 69% |
| 93 | 405.6 | 12.16 | A | Raman and infrared | 8.4 | O 92% |
| 94 | 414.2 | 12.42 | A | Raman and infrared | 12.5 | O 82% |
| 95 | 418.3 | 12.54 | A | Raman and infrared | 8.0 | O 84% |
| 96 | 418.8 | 12.56 | A | Raman and infrared | 15.8 | O 91% |
| 97 | 423.1 | 12.68 | A | Raman and infrared | 9.6 | O 93% |
| 98 | 424.5 | 12.73 | A | Raman and infrared | 16.0 | O 89% |
| 99 | 435.4 | 13.05 | A | Raman and infrared | 9.2 | O 91% |
| 100 | 437.8 | 13.12 | A | Raman and infrared | 10.5 | O 94% |
| 101 | 440.5 | 13.20 | A | Raman and infrared | 7.2 | O 88% |
| 102 | 448.3 | 13.44 | A | Raman and infrared | 14.6 | O 88% |
| 103 | 455.9 | 13.67 | A | Raman and infrared | 12.9 | O 92% |
| 104 | 459.6 | 13.78 | A | Raman and infrared | 16.8 | O 73%, Cu 21% |
| 105 | 467.7 | 14.02 | A | Raman and infrared | 7.5 | O 88% |
| 106 | 472.0 | 14.15 | A | Raman and infrared | 7.4 | O 83% |
| 107 | 474.8 | 14.23 | A | Raman and infrared | 15.4 | O 79%, Cu 17% |
| 108 | 485.2 | 14.55 | A | Raman and infrared | 12.1 | O 78%, Cu 20% |
| 109 | 491.0 | 14.72 | A | Raman and infrared | 7.9 | O 77%, Cu 20% |
| 110 | 498.8 | 14.95 | A | Raman and infrared | 6.7 | O 82%, Cu 16% |
| 111 | 504.0 | 15.11 | A | Raman and infrared | 7.9 | O 78%, Cu 20% |
| 112 | 507.6 | 15.22 | A | Raman and infrared | 8.3 | O 79%, Cu 19% |
| 113 | 510.8 | 15.31 | A | Raman and infrared | 11.7 | O 82%, Cu 15% |
| 114 | 515.5 | 15.45 | A | Raman and infrared | 12.6 | O 81%, Cu 18% |
| 115 | 536.2 | 16.08 | A | Raman and infrared | 5.3 | O 75%, P 22% |
| 116 | 569.7 | 17.08 | A | Raman and infrared | 4.1 | O 81% |
| 117 | 582.3 | 17.46 | A | Raman and infrared | 4.8 | O 77%, P 18% |
| 118 | 686.4 | 20.58 | A | Raman and infrared | 3.9 | O 89% |
| 119 | 694.3 | 20.81 | A | Raman and infrared | 4.2 | O 88% |
| 120 | 700.0 | 20.99 | A | Raman and infrared | 7.0 | O 93% |
| 121 | 708.4 | 21.24 | A | Raman and infrared | 6.9 | O 93% |
| 122 | 715.4 | 21.45 | A | Raman and infrared | 3.0 | O 94% |
| 123 | 724.8 | 21.73 | A | Raman and infrared | 4.4 | O 76%, V 23% |
| 124 | 729.9 | 21.88 | A | Raman and infrared | 7.4 | O 89% |
| 125 | 735.3 | 22.04 | A | Raman and infrared | 9.5 | O 85% |
| 126 | 739.1 | 22.16 | A | Raman and infrared | 6.6 | O 88% |
| 127 | 741.0 | 22.21 | A | Raman and infrared | 5.8 | O 85% |
| 128 | 744.1 | 22.31 | A | Raman and infrared | 3.2 | O 83%, As 17% |
| 129 | 762.0 | 22.84 | A | Raman and infrared | 8.2 | O 81% |
| 130 | 764.2 | 22.91 | A | Raman and infrared | 7.8 | O 83%, As 16% |
| 131 | 766.0 | 22.96 | A | Raman and infrared | 10.7 | O 85% |
| 132 | 774.2 | 23.21 | A | Raman and infrared | 7.9 | O 91% |
| 133 | 775.7 | 23.25 | A | Raman and infrared | 10.0 | O 83%, As 17% |
| 134 | 778.5 | 23.34 | A | Raman and infrared | 6.4 | O 86% |
| 135 | 787.1 | 23.60 | A | Raman and infrared | 8.1 | O 81%, As 18% |
| 136 | 793.4 | 23.78 | A | Raman and infrared | 5.9 | O 80%, As 20% |
| 137 | 798.3 | 23.93 | A | Raman and infrared | 8.3 | O 80%, As 19% |
| 138 | 914.1 | 27.40 | A | Raman and infrared | 3.9 | O 99%; stretches P–O |
| 139 | 971.5 | 29.13 | A | Raman and infrared | 3.3 | O 60%, P 39%; stretches P–O |
| 140 | 991.6 | 29.73 | A | Raman and infrared | 2.8 | O 59%, P 41%; stretches P–O |
| 141 | 1011.1 | 30.31 | A | Raman and infrared | 3.0 | O 58%, P 42%; stretches P–O |

The eigenvectors of the lowest and highest modes follow, weighted by mass and of unit length, with one partner of any degenerate set:

| Atom | 46 cm⁻¹ (A) | 52 cm⁻¹ (A) | 53 cm⁻¹ (A) | 992 cm⁻¹ (A) | 1011 cm⁻¹ (A) |
| --- | --- | --- | --- | --- | --- |
| O1 | 0.158 -0.058 0.145 | 0.043 -0.013 0.061 | 0.005 0.003 0.012 | 0.002 0.005 -0.008 | -0.003 -0.008 0.003 |
| O2 | -0.020 -0.050 -0.050 | -0.015 -0.004 -0.004 | 0.051 0.010 -0.027 | -0.006 -0.001 -0.004 | 0.000 0.001 0.001 |
| O3 | -0.105 0.045 -0.120 | -0.022 0.008 -0.014 | -0.031 -0.023 0.005 | -0.005 0.005 0.008 | 0.012 0.014 -0.007 |
| O4 | 0.049 0.017 0.054 | 0.040 -0.006 0.032 | -0.033 0.026 -0.035 | 0.000 0.005 0.002 | 0.000 0.020 0.000 |
| O5 | 0.010 0.051 0.052 | -0.004 -0.006 -0.006 | 0.038 -0.030 -0.038 | 0.005 -0.002 0.005 | 0.019 0.006 -0.002 |
| O6 | -0.006 -0.026 -0.042 | -0.008 0.000 0.005 | 0.037 0.049 -0.023 | 0.002 -0.005 -0.012 | -0.003 0.004 0.008 |
| O7 | 0.019 -0.021 0.051 | -0.037 -0.030 0.026 | 0.025 0.051 -0.022 | -0.005 -0.001 0.006 | -0.002 -0.005 0.000 |
| O8 | -0.024 0.004 -0.044 | -0.031 -0.012 0.005 | 0.038 0.072 -0.023 | -0.019 -0.002 -0.027 | 0.008 0.000 0.011 |
| O9 | -0.047 0.099 -0.060 | -0.047 0.018 -0.034 | 0.074 -0.002 0.023 | 0.000 -0.002 0.006 | 0.000 0.007 0.004 |
| O10 | -0.063 0.075 0.089 | 0.053 0.007 0.004 | -0.009 -0.016 -0.005 | 0.015 0.010 -0.035 | -0.008 -0.007 0.008 |
| O11 | -0.005 0.017 0.045 | 0.011 0.011 0.009 | 0.026 0.030 -0.026 | -0.010 0.003 0.005 | -0.001 -0.006 0.000 |
| O12 | -0.065 -0.014 0.029 | -0.082 0.029 0.007 | -0.032 0.025 0.035 | 0.074 0.021 0.000 | -0.545 -0.213 0.009 |
| O13 | -0.038 -0.090 0.050 | -0.094 -0.024 -0.001 | -0.055 -0.051 0.014 | -0.050 0.041 0.093 | 0.023 -0.030 -0.071 |
| O14 | -0.039 -0.028 0.063 | 0.037 0.006 -0.011 | 0.011 0.003 0.015 | 0.015 -0.005 -0.026 | 0.010 -0.004 -0.021 |
| O15 | -0.069 -0.107 0.054 | -0.070 0.029 -0.012 | -0.003 -0.061 0.011 | 0.336 -0.164 0.519 | -0.093 0.037 -0.155 |
| O16 | -0.015 -0.066 0.071 | 0.037 -0.028 0.028 | -0.008 0.021 0.005 | -0.003 0.006 -0.006 | -0.009 0.010 -0.026 |
| O17 | -0.047 -0.029 -0.045 | 0.037 -0.001 0.012 | -0.015 0.056 -0.036 | 0.000 -0.002 -0.005 | 0.001 0.000 0.002 |
| O18 | 0.107 0.003 -0.053 | -0.040 0.012 -0.015 | -0.023 0.070 0.041 | -0.002 -0.001 -0.002 | 0.010 0.003 0.006 |
| O19 | 0.031 -0.074 0.046 | -0.055 0.010 -0.035 | 0.044 -0.030 0.023 | 0.008 -0.392 0.020 | 0.006 -0.439 0.010 |
| O20 | 0.039 -0.038 -0.089 | 0.032 0.010 0.017 | -0.007 -0.056 -0.014 | -0.012 0.011 0.011 | 0.011 0.009 -0.007 |
| O21 | 0.035 0.034 -0.075 | 0.022 0.011 -0.011 | 0.018 -0.004 0.018 | -0.007 0.008 0.011 | 0.004 0.004 -0.002 |
| O22 | 0.065 0.109 -0.066 | -0.063 -0.003 -0.021 | -0.051 -0.027 0.014 | -0.002 0.000 0.000 | -0.003 0.000 -0.001 |
| O23 | 0.009 0.066 -0.079 | 0.040 0.007 -0.009 | -0.008 0.016 0.020 | 0.001 0.004 0.000 | 0.003 0.005 -0.001 |
| O24 | 0.089 0.136 -0.071 | -0.035 0.029 -0.023 | 0.022 -0.037 0.008 | 0.005 -0.011 0.000 | 0.001 0.000 0.001 |
| P1 | -0.056 -0.104 0.048 | -0.107 0.016 -0.016 | -0.014 -0.039 0.035 | -0.269 0.358 -0.460 | 0.438 0.465 0.107 |
| V1 | 0.000 0.058 -0.160 | 0.053 0.010 -0.007 | -0.022 -0.037 0.009 | 0.007 -0.005 -0.007 | -0.009 -0.012 0.003 |
| Cu1 | 0.020 0.075 -0.065 | -0.149 0.027 -0.019 | -0.133 0.025 0.095 | 0.002 0.001 -0.001 | 0.003 0.001 0.010 |
| Cu2 | 0.116 -0.067 0.175 | -0.045 -0.076 0.088 | 0.074 0.135 -0.042 | 0.000 0.000 0.000 | 0.000 -0.001 0.001 |
| Cu3 | 0.055 -0.089 0.011 | -0.142 0.021 -0.012 | -0.114 0.057 0.084 | 0.000 0.001 0.003 | 0.002 0.000 -0.003 |
| Cu4 | -0.077 0.057 -0.152 | -0.088 -0.037 -0.002 | 0.016 0.120 -0.062 | 0.008 0.001 0.001 | -0.004 0.001 -0.001 |
| Cu5 | 0.029 0.046 -0.011 | -0.174 -0.501 -0.076 | -0.159 -0.587 -0.132 | 0.001 0.000 -0.001 | -0.001 0.000 0.001 |
| Cu6 | 0.032 0.099 -0.103 | 0.008 0.003 0.013 | 0.142 0.153 0.103 | 0.000 0.000 0.000 | -0.001 -0.002 -0.002 |
| Cu7 | 0.036 -0.068 -0.136 | 0.019 0.057 0.033 | 0.059 0.013 -0.055 | 0.000 0.001 -0.001 | 0.002 -0.002 0.000 |
| Cu8 | -0.115 -0.026 0.014 | -0.167 0.102 -0.092 | 0.116 -0.086 0.064 | 0.002 0.000 -0.003 | -0.001 0.002 -0.001 |
| Cu9 | 0.070 0.023 -0.164 | -0.011 -0.055 -0.004 | 0.069 -0.052 -0.016 | 0.001 -0.001 0.001 | 0.000 0.000 0.000 |
| Cu10 | -0.006 -0.129 0.169 | 0.077 -0.042 0.065 | -0.062 0.039 -0.029 | -0.002 -0.001 -0.001 | 0.000 -0.009 0.006 |
| Cu11 | 0.037 -0.018 -0.124 | 0.005 0.053 -0.029 | 0.062 0.110 0.059 | 0.000 0.000 0.000 | -0.001 -0.001 -0.002 |
| Cu12 | -0.027 -0.121 0.070 | -0.028 -0.067 0.050 | 0.052 0.105 0.045 | 0.001 0.000 -0.002 | -0.004 0.004 0.009 |
| Cu13 | -0.056 0.010 0.135 | 0.016 -0.053 -0.005 | 0.034 -0.092 -0.019 | -0.008 -0.003 0.003 | -0.007 -0.003 0.006 |
| Cu14 | -0.023 0.117 -0.175 | 0.139 0.043 -0.004 | -0.098 0.083 -0.046 | -0.001 0.000 0.001 | 0.000 0.000 0.000 |
| Cu15 | -0.059 0.080 0.131 | 0.071 0.067 0.012 | 0.059 0.064 -0.051 | 0.002 0.000 0.004 | -0.002 0.000 0.000 |
| Cu16 | 0.098 0.055 -0.044 | -0.118 0.111 -0.112 | 0.102 -0.102 0.067 | -0.001 0.003 0.004 | 0.001 0.001 0.006 |
| Cu17 | -0.052 -0.005 0.091 | 0.034 0.085 -0.025 | 0.045 0.075 0.039 | 0.004 -0.003 0.009 | 0.004 -0.001 0.007 |
| Cu18 | -0.148 -0.008 -0.060 | 0.499 0.284 0.065 | -0.360 -0.249 -0.080 | 0.004 -0.005 0.004 | -0.001 0.002 -0.001 |
| As1 | 0.061 0.050 0.129 | -0.004 -0.011 0.028 | 0.035 0.049 -0.051 | 0.003 -0.005 -0.005 | -0.008 -0.009 0.002 |
| As2 | -0.069 -0.074 -0.120 | -0.038 0.000 0.000 | 0.070 0.112 -0.049 | 0.005 -0.001 0.014 | -0.001 0.000 -0.007 |
| As3 | 0.139 0.215 -0.115 | -0.101 0.040 -0.047 | 0.015 -0.001 0.067 | 0.000 0.001 0.000 | -0.004 -0.005 -0.003 |
| Ta1 | -0.040 -0.145 0.288 | 0.215 -0.061 0.054 | -0.038 0.017 -0.010 | -0.007 -0.002 0.009 | 0.005 0.005 0.007 |

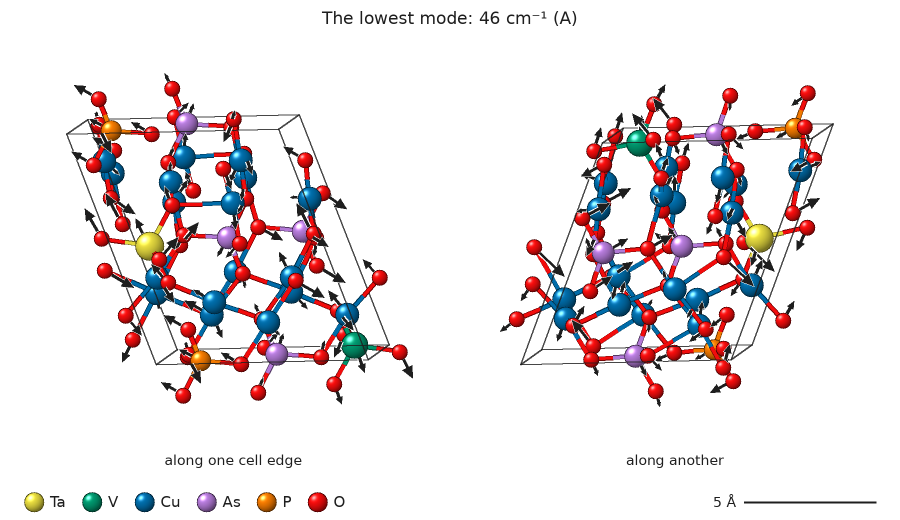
The lowest mode of polymorph S51 of TaVCu18As3PO24, at 46 cm⁻¹ (A). Its kinetic energy and motion: Cu 42%, O 30%. The arrows give the atoms' displacements, much enlarged and seen along two edges of the cell. Those under 15% of the largest are left out.

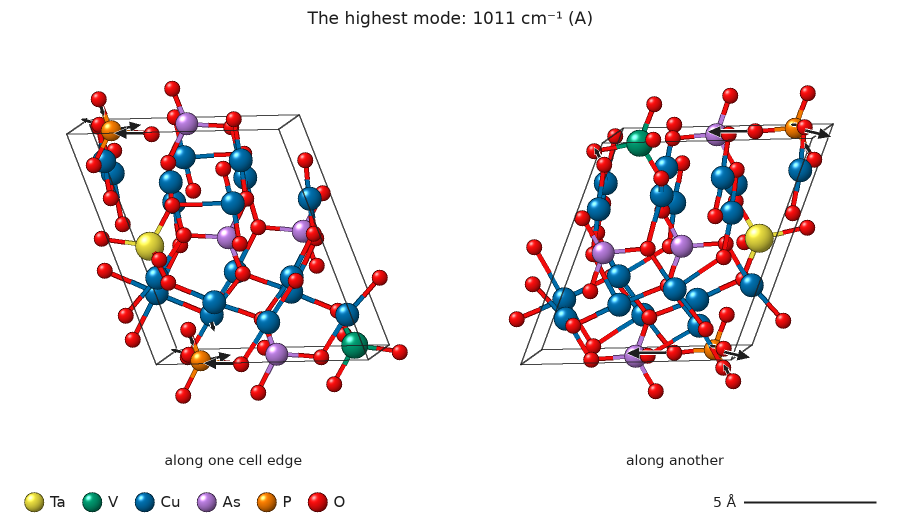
The highest mode of polymorph S51 of TaVCu18As3PO24, at 1011 cm⁻¹ (A). Its kinetic energy and motion: O 58%, P 42%; stretches P–O. The arrows give the atoms' displacements, much enlarged and seen along two edges of the cell. Those under 15% of the largest are left out.

### Convergence and error bars

To test the settings, a mode was frozen in, by 0.03 Å for the atom that moves most, in both senses. The table has its normal coordinate Q in Å √amu, and the returned forces projected on it, in eV/(Å √amu). The frequency is 521.47 times the root of (F₋ − F₊)/2Q.

| Mode | k-mesh | Cutoff (eV) | Q | F₊ | F₋ | cm⁻¹ |
| --- | --- | --- | --- | --- | --- | --- |
| 146 cm⁻¹ (A) | 5×5×4 | 500 | 0.40613 | -0.031974 | 0.031875 | 146.20 |
| 146 cm⁻¹ (A) | 7×7×6 | 500 | 0.40613 | -0.031974 | 0.031875 | 146.20 |
| 146 cm⁻¹ (A) | 5×5×4 | 650 | 0.40613 | -0.031906 | 0.031895 | 146.15 |
| 1011 cm⁻¹ (A) | 5×5×4 | 500 | 0.20514 | -0.737999 | 0.821719 | 1016.74 |
| 1011 cm⁻¹ (A) | 7×7×6 | 500 | 0.20514 | -0.737999 | 0.821719 | 1016.74 |
| 1011 cm⁻¹ (A) | 5×5×4 | 650 | 0.20514 | -0.738386 | 0.822029 | 1016.97 |

So the mode at 146 cm⁻¹ (A) moves by 0.00 for the finer mesh, 0.06 for the higher cutoff, 0.16 for freezing the mode in place of single atoms and 0.12 for the noise in the force constants, which add in quadrature to ±0.3 cm⁻¹.

So the mode at 1011 cm⁻¹ (A) moves by 0.00 for the finer mesh, 0.23 for the higher cutoff, 5.67 for freezing the mode in place of single atoms and 0.21 for the noise in the force constants, which add in quadrature to ±5.7 cm⁻¹.

A frozen mode moves its atoms further than the force constants' step does, so in a stiff bond the change from freezing it is largely that longer step's anharmonicity, and overstates the error.

The error bars are numerical, and rounded up. They leave out the functional's own error, which is usually the larger, and all effects of temperature.

### Against the learned potential

The search for structures calculated the same modes in its learned interatomic potential, which is neither PET-MAD nor PET-OMat, and returned the frequencies in the last column.

| Place | DFT (cm⁻¹) | Potential (cm⁻¹) |
| --- | --- | --- |
| 1 | 46 | 51 |
| 2 | 52 | 53 |
| 3 | 53 | 55 |
| 4 | 57 | 57 |
| 5 | 60 | 60 |
| 6 | 61 | 61 |
| 7 | 63 | 64 |
| 8 | 68 | 67 |
| 9 | 71 | 69 |
| 10 | 74 | 71 |
| 11 | 75 | 71 |
| 12 | 76 | 74 |
| 13 | 79 | 76 |
| 14 | 81 | 79 |
| 15 | 83 | 81 |
| 16 | 84 | 82 |
| 17 | 85 | 84 |
| 18 | 86 | 84 |
| 19 | 87 | 86 |
| 20 | 89 | 87 |
| 21 | 91 | 88 |
| 22 | 92 | 91 |
| 23 | 96 | 92 |
| 24 | 98 | 94 |
| 25 | 100 | 95 |
| 26 | 102 | 97 |
| 27 | 104 | 98 |
| 28 | 105 | 99 |
| 29 | 106 | 101 |
| 30 | 108 | 104 |
| 31 | 108 | 104 |
| 32 | 111 | 107 |
| 33 | 112 | 107 |
| 34 | 115 | 108 |
| 35 | 115 | 110 |
| 36 | 119 | 112 |
| 37 | 124 | 114 |
| 38 | 126 | 116 |
| 39 | 128 | 118 |
| 40 | 132 | 123 |
| 41 | 134 | 123 |
| 42 | 136 | 127 |
| 43 | 138 | 127 |
| 44 | 141 | 129 |
| 45 | 143 | 131 |
| 46 | 145 | 133 |
| 47 | 146 | 136 |
| 48 | 149 | 138 |
| 49 | 152 | 140 |
| 50 | 153 | 142 |
| 51 | 154 | 144 |
| 52 | 157 | 146 |
| 53 | 159 | 150 |
| 54 | 161 | 152 |
| 55 | 167 | 153 |
| 56 | 169 | 160 |
| 57 | 170 | 162 |
| 58 | 173 | 167 |
| 59 | 175 | 171 |
| 60 | 180 | 172 |
| 61 | 184 | 180 |
| 62 | 196 | 191 |
| 63 | 197 | 198 |
| 64 | 200 | 201 |
| 65 | 204 | 203 |
| 66 | 210 | 212 |
| 67 | 212 | 215 |
| 68 | 215 | 220 |
| 69 | 219 | 225 |
| 70 | 229 | 235 |
| 71 | 235 | 241 |
| 72 | 242 | 251 |
| 73 | 246 | 255 |
| 74 | 248 | 258 |
| 75 | 253 | 262 |
| 76 | 258 | 264 |
| 77 | 260 | 268 |
| 78 | 265 | 275 |
| 79 | 279 | 285 |
| 80 | 283 | 290 |
| 81 | 286 | 296 |
| 82 | 294 | 303 |
| 83 | 296 | 308 |
| 84 | 297 | 314 |
| 85 | 308 | 317 |
| 86 | 309 | 318 |
| 87 | 314 | 331 |
| 88 | 318 | 334 |
| 89 | 337 | 350 |
| 90 | 342 | 356 |
| 91 | 352 | 362 |
| 92 | 360 | 380 |
| 93 | 406 | 425 |
| 94 | 414 | 434 |
| 95 | 418 | 435 |
| 96 | 419 | 443 |
| 97 | 423 | 449 |
| 98 | 425 | 451 |
| 99 | 435 | 454 |
| 100 | 438 | 463 |
| 101 | 440 | 468 |
| 102 | 448 | 475 |
| 103 | 456 | 482 |
| 104 | 460 | 489 |
| 105 | 468 | 495 |
| 106 | 472 | 499 |
| 107 | 475 | 504 |
| 108 | 485 | 507 |
| 109 | 491 | 511 |
| 110 | 499 | 518 |
| 111 | 504 | 522 |
| 112 | 508 | 529 |
| 113 | 511 | 531 |
| 114 | 516 | 535 |
| 115 | 536 | 566 |
| 116 | 570 | 598 |
| 117 | 582 | 612 |
| 118 | 686 | 703 |
| 119 | 694 | 715 |
| 120 | 700 | 727 |
| 121 | 708 | 736 |
| 122 | 715 | 747 |
| 123 | 725 | 768 |
| 124 | 730 | 787 |
| 125 | 735 | 791 |
| 126 | 739 | 800 |
| 127 | 741 | 802 |
| 128 | 744 | 811 |
| 129 | 762 | 814 |
| 130 | 764 | 817 |
| 131 | 766 | 819 |
| 132 | 774 | 826 |
| 133 | 776 | 828 |
| 134 | 779 | 830 |
| 135 | 787 | 840 |
| 136 | 793 | 844 |
| 137 | 798 | 848 |
| 138 | 914 | 950 |
| 139 | 972 | 996 |
| 140 | 992 | 1025 |
| 141 | 1011 | 1042 |

Paired in order of frequency, the learned potential's 141 optical modes differ from DFT's by 23 cm⁻¹ in root mean square, and by 66 at most. Above 100 cm⁻¹ the potential is 3.2% higher at the median. Its lowest is 51 cm⁻¹ and its highest 1042. Each method is on its own relaxed cell.

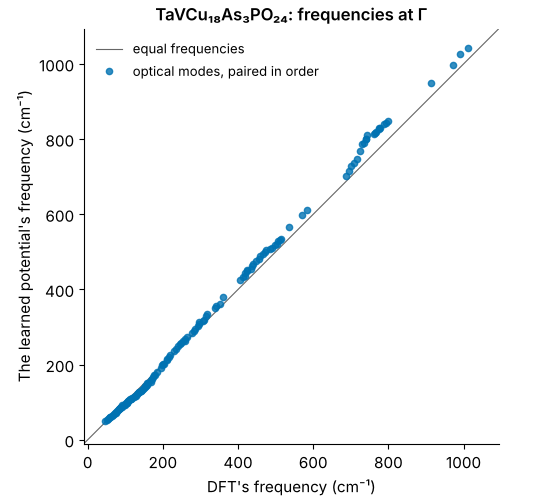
The optical frequencies at Γ of polymorph S51 of TaVCu18As3PO24, in the learned potential against DFT, paired in order of frequency and not by symmetry. An imaginary frequency is drawn as negative.

```
Our DFT code, r²SCAN+rVV10, a relaxation of the cell and the atoms: 48 atoms (P1 at rest), 5×5×4 k-points, 500 eV, 21 s on one NVIDIA H100 GPU
Our DFT code, r²SCAN+rVV10, the forces and stress at rest: 48 atoms (P1 at rest), 5×5×4 k-points, 500 eV, 7 s on one NVIDIA H100 GPU
Our DFT code, r²SCAN+rVV10, the forces of a displaced cell: 48 atoms (P1 at rest), 5×5×4 k-points, 500 eV, 7 s (median of 288 runs) on one NVIDIA H100 GPU
Our DFT code, r²SCAN+rVV10, the forces of a frozen mode: 48 atoms (P1 at rest), 5×5×4 k-points, 500 eV, 7 s (median of 4 runs) on one NVIDIA H100 GPU
Our DFT code, r²SCAN+rVV10, the forces of a frozen mode: 48 atoms (P1 at rest), 7×7×6 k-points, 500 eV, 14 s (median of 4 runs) on one NVIDIA H100 GPU
Our DFT code, r²SCAN+rVV10, the forces of a frozen mode: 48 atoms (P1 at rest), 5×5×4 k-points, 650 eV, 9 s (median of 4 runs) on one NVIDIA H100 GPU
```

### Limits

Only Γ was calculated, so these modes say nothing of distortions that enlarge the cell. They are harmonic, at 0 K.

## Permittivity and Born charges: polymorph S51 of TaVCu18As3PO24

### The electrons' response

A steady field polarises the electrons while the nuclei stay where they are. Density-functional perturbation theory gives that response, local fields included, here in r²SCAN in our DFT code, starting from a mesh of 4×4×3 k-points. The cell is the one that was relaxed for the vibrations, in r²SCAN+rVV10, and the axes are its Cartesian ones. The gap in this run is 0.62 eV.

It returned the following, as our script lays it out, with the sites numbered from 0 in the order O1, O2, O3, O4, O5, O6, O7, O8, O9, O10, O11, O12, O13, O14, O15, O16, O17, O18, O19, O20, O21, O22, O23, O24, P1, V1, Cu1, Cu2, Cu3, Cu4, Cu5, Cu6, Cu7, Cu8, Cu9, Cu10, Cu11, Cu12, Cu13, Cu14, Cu15, Cu16, Cu17, Cu18, As1, As2, As3, Ta1.

```
  ε∞ (high-frequency dielectric tensor):
        7.144297    -0.057176    -0.250257
       -0.057176     7.029006    -0.228416
       -0.250257    -0.228416     7.654444
  Born effective charges Z* (e; rows j = field, columns β = displacement):
    site 0:
         -1.090984    -0.256433    -0.061590
         -0.210000    -2.435555     0.450914
          0.084600    -0.107498    -1.782322
    site 1:
         -1.987394    -0.358264     0.012037
         -0.348933    -1.536964     0.140346
         -0.415387     0.065123    -1.970770
    site 2:
         -0.702029    -0.349002     0.025130
         -0.238714    -2.808170     0.339558
          0.083232     0.273545    -1.214682
    site 3:
         -1.494531    -0.188988    -0.008794
         -0.137722    -2.082635     0.241228
          0.157817    -0.413518    -1.838692
    site 4:
         -1.923238    -0.325075     0.170993
         -0.320040    -1.610218     0.093081
         -0.480854     0.010535    -1.879374
    site 5:
         -1.695446     0.168982     0.063535
          0.108520    -1.555874    -0.024996
          0.234375    -0.359381    -1.913170
    site 6:
         -1.537717     0.050600    -0.085068
          0.126790    -1.608193     0.025073
         -0.444246     0.091383    -1.812080
    site 7:
         -1.659488     0.092096    -0.096376
          0.165507    -1.577277     0.052556
         -0.410969     0.064004    -1.942453
    site 8:
         -1.195020     0.025893     0.135919
         -0.074249    -2.172055     0.197316
          0.249190     0.070017    -2.248762
    site 9:
         -2.241708    -0.488162     0.407803
         -0.435049    -1.385013     0.079109
         -0.109820     0.246090    -1.683735
    site 10:
         -1.644534     0.083575    -0.022516
          0.027743    -1.524655    -0.044156
          0.312092    -0.390317    -1.810905
    site 11:
         -2.135036    -0.387068     0.146258
         -0.481172    -1.518956     0.088552
         -0.163604     0.085454    -2.062929
    site 12:
         -1.764547     0.325399     0.118393
          0.033949    -1.710807    -0.189947
          0.490336    -0.400415    -1.958049
    site 13:
         -1.653586     0.417242     0.164301
          0.599695    -1.723088    -0.490375
          0.845202    -0.881723    -2.141538
    site 14:
         -1.879724     0.253429    -0.297280
          0.341142    -1.595960    -0.033127
         -0.608767     0.332748    -2.061258
    site 15:
         -1.998922     0.422443    -0.514505
          0.250995    -1.373615     0.122950
         -1.024218     0.472623    -1.933295
    site 16:
         -1.429255    -0.205272     0.066246
         -0.154049    -2.158746     0.081566
          0.195755    -0.344452    -1.952225
    site 17:
         -1.917781    -0.404409     0.148474
         -0.261633    -1.325311     0.190257
         -0.101418     0.234558    -2.230114
    site 18:
         -1.367217    -0.102053     0.011814
         -0.054168    -2.287206     0.193510
          0.148847    -0.045387    -2.050209
    site 19:
         -2.467520    -0.759954     0.188104
         -0.811342    -1.109280     0.201670
          0.145570     0.339023    -1.081033
    site 20:
         -1.240479     0.578800     0.514003
          0.620083    -1.598863    -0.591769
          1.130591    -1.019176    -2.475298
    site 21:
         -1.602222     0.297490     0.115522
          0.124350    -1.627952     0.022130
          0.442552    -0.340763    -1.930304
    site 22:
         -1.928230     0.394784    -0.628034
          0.317562    -0.963901     0.326569
         -1.183314     0.713566    -2.130698
    site 23:
         -1.658663     0.061679     0.036914
          0.235496    -1.387974    -0.062012
         -0.486694     0.231944    -1.913206
    site 24:
          3.396992     0.313787     0.076551
          0.365379     3.534281     0.092763
          0.200329     0.219548     3.711319
    site 25:
          3.613659    -0.118624    -0.079463
         -0.046835     3.655292     0.060170
         -0.177515     0.023745     4.885648
    site 26:
          1.143630    -0.021944     0.246632
          0.109220     0.973075    -0.200732
          0.214840    -0.063040     1.222870
    site 27:
          1.028035    -0.028917    -0.161830
         -0.120324     1.028434    -0.151084
         -0.024972     0.066057     1.104036
    site 28:
          1.210236    -0.109539     0.153695
          0.090573     0.916111    -0.180568
          0.221520     0.016765     1.342043
    site 29:
          1.117880    -0.048423    -0.111569
         -0.168409     1.112019    -0.263713
          0.055465     0.049920     0.954844
    site 30:
          1.384172     0.010038    -0.048862
         -0.056301     0.848132    -0.073913
         -0.209967     0.021139     1.205589
    site 31:
          1.037463    -0.174718    -0.339072
         -0.024733     1.125233     0.190595
         -0.032497     0.039192     1.328568
    site 32:
          1.255301    -0.070201    -0.150499
          0.045411     1.062779    -0.239416
          0.008033     0.016112     1.009916
    site 33:
          0.987451    -0.044530    -0.174997
         -0.246280     1.167060     0.185412
         -0.037234     0.169217     1.249315
    site 34:
          0.963718    -0.125874     0.132920
          0.128828     1.124118    -0.208692
         -0.208667     0.096149     0.985693
    site 35:
          1.024043     0.098024    -0.257353
         -0.117019     1.122241    -0.024102
          0.003639    -0.137147     0.927292
    site 36:
          1.230107     0.008408     0.293309
         -0.113893     0.911962    -0.293542
          0.048896    -0.057224     1.334877
    site 37:
          0.926467    -0.226028    -0.316871
         -0.088328     1.239121     0.143802
         -0.084159     0.008364     1.296168
    site 38:
          1.139879    -0.100599     0.066449
          0.095867     1.033529    -0.222568
         -0.168632    -0.008208     0.980207
    site 39:
          1.073653     0.177655    -0.272097
         -0.041647     1.005656     0.042586
          0.116783    -0.162565     0.962796
    site 40:
          1.136376    -0.004945    -0.098037
          0.090822     0.987108    -0.268191
         -0.002628    -0.060907     1.155665
    site 41:
          0.963741     0.056145    -0.237618
         -0.109869     1.134807     0.190709
         -0.112147     0.144750     1.177193
    site 42:
          1.313887     0.038646     0.288551
         -0.089820     0.811975    -0.277627
          0.017758    -0.129706     1.301457
    site 43:
          0.889812    -0.036561     0.227325
         -0.179166     1.420612    -0.085678
          0.201260    -0.476297     0.982718
    site 44:
          3.120020     0.380013     0.042217
          0.334113     3.482169    -0.017391
          0.485233     0.674133     3.862500
    site 45:
          3.231648     0.381532     0.004032
          0.351112     3.565172     0.006207
          0.421572     0.583567     4.040365
    site 46:
          3.013582     0.209041    -0.138329
          0.285806     3.229986     0.001720
         -0.045586    -0.053024     3.945846
    site 47:
          4.013516     0.089880     0.243636
          0.080733     4.187398     0.183250
          0.017808     0.091475     5.050177
  Z* charge neutrality: 0.02677751 e pre-enforcement
  ε∞ is read to err by 0.000335, Z* by 0.002156 e
```

This build chooses its own k-points for the field. Its relative estimates, times the values, put the error of ε∞ at 0.000335 and that of the charges at 0.00216 e.

The principal values of the electronic permittivity ε∞ are 6.873, 7.150 and 7.805, with a mean of 7.276. Their square roots, 2.622, 2.674 and 2.794, are the refractive indices well below the gap and above the vibrations.

### Born charges

A Born charge Z*(αβ) is the dipole along α that appears for each Å that the atom moves along β, which is also the force along β in a field along α. The charges have to sum to zero over the cell. Our DFT code's raw ones missed that by 0.027 e, which it took off itself. The printed tensors come to the following in e, for one atom of each site:

| Site | Atoms | Mean | Principal values of the symmetric part |
| --- | --- | --- | --- |
| O1 | 1 | -1.770 | -2.51 -1.74 -1.05 |
| O2 | 1 | -1.832 | -2.25 -1.96 -1.29 |
| O3 | 1 | -1.575 | -2.91 -1.16 -0.66 |
| O4 | 1 | -1.805 | -2.14 -1.85 -1.43 |
| O5 | 1 | -1.804 | -2.17 -1.87 -1.38 |
| O6 | 1 | -1.721 | -2.09 -1.63 -1.45 |
| O7 | 1 | -1.653 | -2.00 -1.59 -1.37 |
| O8 | 1 | -1.726 | -2.12 -1.61 -1.45 |
| O9 | 1 | -1.872 | -2.37 -2.08 -1.16 |
| O10 | 1 | -1.770 | -2.49 -1.65 -1.17 |
| O11 | 1 | -1.660 | -2.00 -1.58 -1.41 |
| O12 | 1 | -1.906 | -2.36 -2.07 -1.29 |
| O13 | 1 | -1.811 | -2.36 -1.56 -1.51 |
| O14 | 1 | -1.839 | -3.02 -1.35 -1.15 |
| O15 | 1 | -1.846 | -2.53 -1.63 -1.37 |
| O16 | 1 | -1.769 | -2.87 -1.24 -1.19 |
| O17 | 1 | -1.847 | -2.24 -1.96 -1.35 |
| O18 | 1 | -1.824 | -2.31 -2.02 -1.14 |
| O19 | 1 | -1.902 | -2.32 -2.03 -1.35 |
| O20 | 1 | -1.553 | -2.87 -1.12 -0.67 |
| O21 | 1 | -1.772 | -3.42 -1.14 -0.75 |
| O22 | 1 | -1.720 | -2.20 -1.59 -1.38 |
| O23 | 1 | -1.674 | -3.12 -1.14 -0.77 |
| O24 | 1 | -1.653 | -2.08 -1.56 -1.32 |
| P1 | 1 | 3.548 | 3.12 3.55 3.98 |
| V1 | 1 | 4.052 | 3.54 3.71 4.90 |
| Cu1 | 1 | 1.113 | 0.84 1.07 1.43 |
| Cu2 | 1 | 1.054 | 0.91 1.09 1.17 |
| Cu3 | 1 | 1.156 | 0.90 1.09 1.48 |
| Cu4 | 1 | 1.062 | 0.88 1.07 1.24 |
| Cu5 | 1 | 1.146 | 0.84 1.14 1.45 |
| Cu6 | 1 | 1.164 | 0.94 1.07 1.48 |
| Cu7 | 1 | 1.109 | 0.91 1.14 1.28 |
| Cu8 | 1 | 1.135 | 0.91 1.04 1.46 |
| Cu9 | 1 | 1.025 | 0.93 1.00 1.15 |
| Cu10 | 1 | 1.025 | 0.82 1.09 1.16 |
| Cu11 | 1 | 1.159 | 0.85 1.12 1.51 |
| Cu12 | 1 | 1.154 | 0.81 1.19 1.47 |
| Cu13 | 1 | 1.051 | 0.88 1.10 1.17 |
| Cu14 | 1 | 1.014 | 0.91 0.97 1.16 |
| Cu15 | 1 | 1.093 | 0.89 1.11 1.29 |
| Cu16 | 1 | 1.092 | 0.85 1.04 1.38 |
| Cu17 | 1 | 1.142 | 0.74 1.19 1.50 |
| Cu18 | 1 | 1.098 | 0.70 0.98 1.61 |
| As1 | 1 | 3.488 | 2.90 3.36 4.21 |
| As2 | 1 | 3.612 | 3.00 3.54 4.30 |
| As3 | 1 | 3.396 | 2.85 3.38 3.96 |
| Ta1 | 1 | 4.417 | 3.97 4.19 5.09 |

The mean Born charges are -1.76 on O (nominally -2), +3.55 on P (nominally +5), +4.05 on V (nominally +5), +1.10 on Cu (nominally +1), +3.50 on As (nominally +5) and +4.42 on Ta (nominally +5). A Born charge differs from the ion's own charge because electrons shift along the bonds as their lengths change. The nominal charges are only those assumed for the formula, and needn't be the ions' own.

### The lattice's part

In a slow field the ions move too, along the modes that were calculated for the vibrations at Γ. A mode with the mass-weighted eigenvector e has the dipole p(α) = Σ Z*(αβ) e(β)/√m, summed over the atoms, and adds 4π(e²/4πε₀) p(α) p(β)/(V ω²) to the permittivity, where e²/4πε₀ = 14.400 eV Å.

For the mode that adds most, at 146 cm⁻¹ (A), |p|² is 0.30203 e²/amu, ω² is 0.07843 eV/Å²/amu and V is 549.31 Å³. So it adds 4π × 14.400 × 0.30203/(549.31 × 0.07843) = 1.269 to the trace, or 0.423 to the mean. All the real modes that carry a dipole follow.

| cm⁻¹ | Symmetry | Dipole p (e/√amu) | Δε xx | yy | zz | yz | xz | xy | Mean |
| --- | --- | --- | --- | --- | --- | --- | --- | --- | --- |
| 46.0 | A | -0.0321 -0.0085 -0.0372 | 0.044 | 0.003 | 0.058 | 0.013 | 0.051 | 0.012 | 0.035 |
| 51.9 | A | 0.0413 -0.0023 -0.0166 | 0.057 | 0.000 | 0.009 | 0.001 | -0.023 | -0.003 | 0.022 |
| 53.4 | A | -0.0352 -0.0141 -0.0002 | 0.039 | 0.006 | 0.000 | 0.000 | 0.000 | 0.016 | 0.015 |
| 57.2 | A | -0.0417 -0.0216 -0.0363 | 0.048 | 0.013 | 0.036 | 0.021 | 0.041 | 0.025 | 0.032 |
| 59.6 | A | 0.0584 -0.0173 0.0299 | 0.086 | 0.008 | 0.023 | -0.013 | 0.044 | -0.025 | 0.039 |
| 60.7 | A | -0.0101 0.0089 0.0040 | 0.002 | 0.002 | 0.000 | 0.001 | -0.001 | -0.002 | 0.002 |
| 63.5 | A | 0.0563 0.1257 0.1015 | 0.070 | 0.352 | 0.229 | 0.284 | 0.127 | 0.157 | 0.217 |
| 67.6 | A | -0.0281 -0.0537 -0.0189 | 0.015 | 0.057 | 0.007 | 0.020 | 0.010 | 0.030 | 0.026 |
| 70.5 | A | -0.0451 -0.0032 -0.0018 | 0.037 | 0.000 | 0.000 | 0.000 | 0.001 | 0.003 | 0.012 |
| 73.7 | A | -0.0197 0.0042 -0.0319 | 0.006 | 0.000 | 0.017 | -0.002 | 0.010 | -0.001 | 0.008 |
| 75.0 | A | 0.0484 0.0737 -0.0038 | 0.037 | 0.086 | 0.000 | -0.004 | -0.003 | 0.057 | 0.041 |
| 76.1 | A | -0.0734 0.0093 -0.0396 | 0.083 | 0.001 | 0.024 | -0.006 | 0.045 | -0.011 | 0.036 |
| 78.5 | A | 0.0029 0.0372 -0.0696 | 0.000 | 0.020 | 0.070 | -0.038 | -0.003 | 0.002 | 0.030 |
| 81.1 | A | -0.0327 0.0276 -0.1226 | 0.015 | 0.010 | 0.205 | -0.046 | 0.055 | -0.012 | 0.077 |
| 82.8 | A | 0.0121 0.0155 0.0198 | 0.002 | 0.003 | 0.005 | 0.004 | 0.003 | 0.002 | 0.003 |
| 83.8 | A | -0.0216 -0.0119 0.0289 | 0.006 | 0.002 | 0.011 | -0.004 | -0.008 | 0.003 | 0.006 |
| 85.4 | A | 0.0055 -0.0102 0.0266 | 0.000 | 0.001 | 0.009 | -0.003 | 0.002 | -0.001 | 0.003 |
| 86.1 | A | 0.0087 -0.0310 0.0575 | 0.001 | 0.012 | 0.040 | -0.022 | 0.006 | -0.003 | 0.017 |
| 87.4 | A | -0.0210 0.0264 0.0366 | 0.005 | 0.008 | 0.016 | 0.011 | -0.009 | -0.006 | 0.010 |
| 89.2 | A | 0.0425 0.0194 0.1167 | 0.020 | 0.004 | 0.154 | 0.026 | 0.056 | 0.009 | 0.059 |
| 91.2 | A | -0.0117 -0.0118 0.0130 | 0.001 | 0.002 | 0.002 | -0.002 | -0.002 | 0.001 | 0.002 |
| 92.3 | A | 0.0286 -0.0551 0.0032 | 0.009 | 0.032 | 0.000 | -0.002 | 0.001 | -0.017 | 0.014 |
| 96.2 | A | 0.0008 -0.0197 -0.0653 | 0.000 | 0.004 | 0.041 | 0.012 | -0.001 | 0.000 | 0.015 |
| 98.5 | A | -0.1728 0.0016 -0.0911 | 0.276 | 0.000 | 0.077 | -0.001 | 0.145 | -0.003 | 0.117 |
| 99.8 | A | 0.0334 0.0856 0.0971 | 0.010 | 0.066 | 0.085 | 0.075 | 0.029 | 0.026 | 0.054 |
| 101.9 | A | -0.0320 -0.0021 -0.0287 | 0.009 | 0.000 | 0.007 | 0.001 | 0.008 | 0.001 | 0.005 |
| 103.5 | A | 0.1959 0.0207 0.1574 | 0.321 | 0.004 | 0.207 | 0.027 | 0.258 | 0.034 | 0.177 |
| 105.2 | A | -0.1342 0.2141 0.1009 | 0.146 | 0.371 | 0.082 | 0.175 | -0.110 | -0.232 | 0.200 |
| 105.9 | A | 0.0318 -0.0460 0.0149 | 0.008 | 0.017 | 0.002 | -0.005 | 0.004 | -0.012 | 0.009 |
| 108.1 | A | -0.0230 0.1153 0.0974 | 0.004 | 0.102 | 0.073 | 0.086 | -0.017 | -0.020 | 0.060 |
| 108.3 | A | 0.0862 0.0801 0.1275 | 0.057 | 0.049 | 0.124 | 0.078 | 0.084 | 0.053 | 0.077 |
| 111.3 | A | -0.0095 0.0422 -0.0309 | 0.001 | 0.013 | 0.007 | -0.009 | 0.002 | -0.003 | 0.007 |
| 111.9 | A | 0.0322 0.0397 -0.0117 | 0.007 | 0.011 | 0.001 | -0.003 | -0.003 | 0.009 | 0.007 |
| 114.9 | A | -0.0373 -0.0443 0.0312 | 0.009 | 0.013 | 0.007 | -0.009 | -0.008 | 0.011 | 0.010 |
| 115.2 | A | -0.0094 -0.0123 0.0383 | 0.001 | 0.001 | 0.010 | -0.003 | -0.002 | 0.001 | 0.004 |
| 118.8 | A | -0.0259 -0.0451 0.0578 | 0.004 | 0.013 | 0.021 | -0.017 | -0.010 | 0.007 | 0.013 |
| 123.8 | A | -0.0126 0.0041 0.0420 | 0.001 | 0.000 | 0.010 | 0.001 | -0.003 | 0.000 | 0.004 |
| 125.8 | A | -0.0745 0.0331 0.0710 | 0.031 | 0.006 | 0.029 | 0.013 | -0.030 | -0.014 | 0.022 |
| 128.1 | A | -0.0304 0.0297 -0.0282 | 0.005 | 0.005 | 0.004 | -0.005 | 0.005 | -0.005 | 0.005 |
| 132.0 | A | 0.0385 -0.0198 -0.0622 | 0.008 | 0.002 | 0.020 | 0.006 | -0.012 | -0.004 | 0.010 |
| 133.9 | A | -0.0505 0.1274 -0.0589 | 0.013 | 0.081 | 0.017 | -0.037 | 0.015 | -0.032 | 0.037 |
| 135.7 | A | -0.0360 -0.0439 0.0287 | 0.006 | 0.009 | 0.004 | -0.006 | -0.005 | 0.008 | 0.007 |
| 137.9 | A | -0.1005 -0.0887 0.0754 | 0.048 | 0.037 | 0.027 | -0.032 | -0.036 | 0.042 | 0.037 |
| 141.4 | A | -0.0604 -0.0338 0.0806 | 0.016 | 0.005 | 0.029 | -0.012 | -0.022 | 0.009 | 0.017 |
| 142.6 | A | -0.0806 0.1141 -0.0203 | 0.029 | 0.057 | 0.002 | -0.010 | 0.007 | -0.040 | 0.029 |
| 144.7 | A | -0.0654 -0.0841 0.1059 | 0.018 | 0.030 | 0.048 | -0.038 | -0.030 | 0.024 | 0.032 |
| 146.0 | A | -0.2822 -0.3726 0.2891 | 0.335 | 0.583 | 0.351 | -0.452 | -0.343 | 0.442 | 0.423 |
| 148.6 | A | -0.0539 -0.0338 0.0961 | 0.012 | 0.005 | 0.037 | -0.013 | -0.021 | 0.007 | 0.018 |
| 151.7 | A | 0.0979 -0.0792 0.0336 | 0.037 | 0.024 | 0.004 | -0.010 | 0.013 | -0.030 | 0.022 |
| 152.9 | A | -0.0520 -0.2991 0.1083 | 0.010 | 0.343 | 0.045 | -0.124 | -0.022 | 0.060 | 0.133 |
| 154.2 | A | 0.0211 -0.0065 -0.0231 | 0.002 | 0.000 | 0.002 | 0.001 | -0.002 | -0.001 | 0.001 |
| 156.6 | A | 0.0022 -0.0244 0.0374 | 0.000 | 0.002 | 0.005 | -0.003 | 0.000 | 0.000 | 0.002 |
| 158.7 | A | 0.0018 0.0410 -0.0332 | 0.000 | 0.006 | 0.004 | -0.005 | 0.000 | 0.000 | 0.003 |
| 161.1 | A | -0.0507 0.1295 -0.0257 | 0.009 | 0.058 | 0.002 | -0.011 | 0.004 | -0.023 | 0.023 |
| 167.3 | A | -0.2132 0.1954 -0.0269 | 0.145 | 0.122 | 0.002 | -0.017 | 0.018 | -0.133 | 0.090 |
| 168.8 | A | -0.2259 0.0702 -0.0528 | 0.160 | 0.015 | 0.009 | -0.012 | 0.037 | -0.050 | 0.062 |
| 170.1 | A | -0.0866 0.1720 -0.0771 | 0.023 | 0.092 | 0.018 | -0.041 | 0.021 | -0.046 | 0.044 |
| 173.1 | A | -0.0147 0.0103 -0.0295 | 0.001 | 0.000 | 0.003 | -0.001 | 0.001 | 0.000 | 0.001 |
| 175.3 | A | -0.1059 -0.1776 0.1176 | 0.033 | 0.092 | 0.040 | -0.061 | -0.036 | 0.055 | 0.055 |
| 180.1 | A | 0.2053 0.1180 -0.1063 | 0.116 | 0.038 | 0.031 | -0.035 | -0.060 | 0.067 | 0.062 |
| 183.9 | A | 0.0834 0.1658 -0.0574 | 0.018 | 0.073 | 0.009 | -0.025 | -0.013 | 0.037 | 0.033 |
| 195.9 | A | -0.1647 0.2228 -0.0697 | 0.063 | 0.116 | 0.011 | -0.036 | 0.027 | -0.086 | 0.063 |
| 197.4 | A | -0.0810 0.1472 -0.0688 | 0.015 | 0.050 | 0.011 | -0.023 | 0.013 | -0.027 | 0.025 |
| 200.0 | A | 0.1763 0.0953 -0.1136 | 0.070 | 0.020 | 0.029 | -0.024 | -0.045 | 0.038 | 0.040 |
| 203.8 | A | -0.1302 -0.1275 0.1708 | 0.037 | 0.035 | 0.063 | -0.047 | -0.048 | 0.036 | 0.045 |
| 210.0 | A | -0.0172 -0.2012 0.0058 | 0.001 | 0.082 | 0.000 | -0.002 | 0.000 | 0.007 | 0.028 |
| 212.1 | A | -0.0118 0.0203 -0.0560 | 0.000 | 0.001 | 0.006 | -0.002 | 0.001 | 0.000 | 0.002 |
| 215.4 | A | 0.0452 0.0452 -0.1551 | 0.004 | 0.004 | 0.046 | -0.014 | -0.014 | 0.004 | 0.018 |
| 218.6 | A | -0.2651 -0.1281 -0.1498 | 0.132 | 0.031 | 0.042 | 0.036 | 0.074 | 0.064 | 0.068 |
| 228.5 | A | -0.0517 -0.2422 0.2115 | 0.005 | 0.101 | 0.077 | -0.088 | -0.019 | 0.021 | 0.061 |
| 234.6 | A | 0.0800 -0.1079 -0.0087 | 0.010 | 0.019 | 0.000 | 0.002 | -0.001 | -0.014 | 0.010 |
| 241.6 | A | -0.2606 -0.0604 -0.0296 | 0.104 | 0.006 | 0.001 | 0.003 | 0.012 | 0.024 | 0.037 |
| 245.6 | A | 0.2473 -0.2580 -0.0145 | 0.091 | 0.099 | 0.000 | 0.006 | -0.005 | -0.095 | 0.063 |
| 247.9 | A | 0.2231 0.0564 -0.0643 | 0.073 | 0.005 | 0.006 | -0.005 | -0.021 | 0.018 | 0.028 |
| 253.5 | A | -0.1437 -0.1338 -0.0187 | 0.029 | 0.025 | 0.000 | 0.003 | 0.004 | 0.027 | 0.018 |
| 257.7 | A | -0.0685 -0.0397 0.0136 | 0.006 | 0.002 | 0.000 | -0.001 | -0.001 | 0.004 | 0.003 |
| 259.9 | A | 0.0860 -0.0130 -0.0167 | 0.010 | 0.000 | 0.000 | 0.000 | -0.002 | -0.001 | 0.003 |
| 264.6 | A | 0.0359 0.0635 -0.0174 | 0.002 | 0.005 | 0.000 | -0.001 | -0.001 | 0.003 | 0.002 |
| 278.8 | A | 0.0039 0.1960 0.2117 | 0.000 | 0.044 | 0.052 | 0.048 | 0.001 | 0.001 | 0.032 |
| 283.3 | A | 0.0371 0.0015 0.1147 | 0.002 | 0.000 | 0.015 | 0.000 | 0.005 | 0.000 | 0.005 |
| 286.1 | A | -0.0120 -0.0080 0.1417 | 0.000 | 0.000 | 0.022 | -0.001 | -0.002 | 0.000 | 0.007 |
| 293.7 | A | 0.1252 0.0985 -0.0637 | 0.016 | 0.010 | 0.004 | -0.007 | -0.008 | 0.013 | 0.010 |
| 295.7 | A | -0.0657 0.0792 -0.0134 | 0.004 | 0.006 | 0.000 | -0.001 | 0.001 | -0.005 | 0.004 |
| 297.4 | A | -0.0389 0.2554 0.1180 | 0.002 | 0.066 | 0.014 | 0.031 | -0.005 | -0.010 | 0.027 |
| 307.7 | A | 0.4105 0.1946 0.1322 | 0.159 | 0.036 | 0.017 | 0.024 | 0.051 | 0.076 | 0.071 |
| 309.1 | A | 0.2130 -0.3639 -0.1173 | 0.043 | 0.124 | 0.013 | 0.040 | -0.023 | -0.073 | 0.060 |
| 314.3 | A | -0.1812 0.0169 -0.0530 | 0.030 | 0.000 | 0.003 | -0.001 | 0.009 | -0.003 | 0.011 |
| 317.9 | A | 0.1871 0.2184 0.1352 | 0.031 | 0.042 | 0.016 | 0.026 | 0.022 | 0.036 | 0.030 |
| 337.5 | A | -0.3708 0.4338 -0.1339 | 0.108 | 0.148 | 0.014 | -0.046 | 0.039 | -0.127 | 0.090 |
| 342.3 | A | 0.3299 -0.1289 -0.1074 | 0.083 | 0.013 | 0.009 | 0.011 | -0.027 | -0.033 | 0.035 |
| 351.5 | A | 0.0256 -0.0164 0.0144 | 0.000 | 0.000 | 0.000 | 0.000 | 0.000 | 0.000 | 0.000 |
| 359.6 | A | 0.0101 -0.0231 -0.1270 | 0.000 | 0.000 | 0.011 | 0.002 | -0.001 | 0.000 | 0.004 |
| 405.6 | A | 0.2531 0.0457 -0.1721 | 0.035 | 0.001 | 0.016 | -0.004 | -0.024 | 0.006 | 0.017 |
| 414.2 | A | -0.1566 -0.0859 -0.1576 | 0.013 | 0.004 | 0.013 | 0.007 | 0.013 | 0.007 | 0.010 |
| 418.3 | A | -0.1758 -0.3427 -0.2341 | 0.016 | 0.060 | 0.028 | 0.041 | 0.021 | 0.031 | 0.035 |
| 418.8 | A | 0.1893 0.1982 -0.2055 | 0.018 | 0.020 | 0.022 | -0.021 | -0.020 | 0.019 | 0.020 |
| 423.1 | A | 0.1140 0.2240 -0.0752 | 0.007 | 0.025 | 0.003 | -0.008 | -0.004 | 0.013 | 0.011 |
| 424.5 | A | -0.0520 -0.3190 0.3645 | 0.001 | 0.051 | 0.066 | -0.058 | -0.009 | 0.008 | 0.039 |
| 435.4 | A | 0.0571 0.0674 0.0692 | 0.002 | 0.002 | 0.002 | 0.002 | 0.002 | 0.002 | 0.002 |
| 437.8 | A | -0.1234 -0.2144 -0.0471 | 0.007 | 0.021 | 0.001 | 0.005 | 0.003 | 0.012 | 0.010 |
| 440.5 | A | -0.3771 -0.3862 -0.1730 | 0.066 | 0.069 | 0.014 | 0.031 | 0.030 | 0.067 | 0.049 |
| 448.3 | A | 0.2467 -0.2145 -0.0452 | 0.027 | 0.021 | 0.001 | 0.004 | -0.005 | -0.024 | 0.016 |
| 455.9 | A | -0.0084 -0.1838 0.1046 | 0.000 | 0.015 | 0.005 | -0.008 | 0.000 | 0.001 | 0.006 |
| 459.6 | A | -0.0284 -0.0174 0.1643 | 0.000 | 0.000 | 0.011 | -0.001 | -0.002 | 0.000 | 0.004 |
| 467.7 | A | -0.1839 0.2135 -0.3442 | 0.014 | 0.019 | 0.049 | -0.030 | 0.026 | -0.016 | 0.027 |
| 472.0 | A | 0.1995 -0.0130 -0.5770 | 0.016 | 0.000 | 0.134 | 0.003 | -0.046 | -0.001 | 0.050 |
| 474.8 | A | -0.0263 -0.0755 0.8680 | 0.000 | 0.002 | 0.299 | -0.026 | -0.009 | 0.001 | 0.101 |
| 485.2 | A | 0.0869 -0.0302 -0.4316 | 0.003 | 0.000 | 0.071 | 0.005 | -0.014 | -0.001 | 0.025 |
| 491.0 | A | -0.1128 0.0852 -0.4322 | 0.005 | 0.003 | 0.069 | -0.014 | 0.018 | -0.004 | 0.026 |
| 498.8 | A | -0.3428 0.2186 -0.3126 | 0.042 | 0.017 | 0.035 | -0.025 | 0.039 | -0.027 | 0.032 |
| 504.0 | A | -0.1285 0.0594 -0.4221 | 0.006 | 0.001 | 0.063 | -0.009 | 0.019 | -0.003 | 0.023 |
| 507.6 | A | -0.3079 0.2032 0.5107 | 0.033 | 0.014 | 0.091 | 0.036 | -0.055 | -0.022 | 0.046 |
| 510.8 | A | 0.1685 -0.1597 0.0548 | 0.010 | 0.009 | 0.001 | -0.003 | 0.003 | -0.009 | 0.007 |
| 515.5 | A | -0.2925 0.2032 0.1687 | 0.029 | 0.014 | 0.010 | 0.012 | -0.017 | -0.020 | 0.017 |
| 536.2 | A | 0.1547 0.3710 0.2338 | 0.007 | 0.043 | 0.017 | 0.027 | 0.011 | 0.018 | 0.022 |
| 569.7 | A | -0.5188 0.2359 0.0694 | 0.074 | 0.015 | 0.001 | 0.005 | -0.010 | -0.034 | 0.030 |
| 582.3 | A | 0.0250 0.0760 -0.7260 | 0.000 | 0.002 | 0.139 | -0.015 | -0.005 | 0.001 | 0.047 |
| 686.4 | A | 0.6213 -0.1205 -0.7575 | 0.073 | 0.003 | 0.109 | 0.017 | -0.089 | -0.014 | 0.062 |
| 694.3 | A | -0.5407 -0.1790 -0.9202 | 0.054 | 0.006 | 0.157 | 0.031 | 0.092 | 0.018 | 0.073 |
| 700.0 | A | -0.0422 -0.7525 0.1560 | 0.000 | 0.104 | 0.004 | -0.021 | -0.001 | 0.006 | 0.036 |
| 708.4 | A | -0.1718 0.4838 0.0910 | 0.005 | 0.042 | 0.001 | 0.008 | -0.003 | -0.015 | 0.016 |
| 715.4 | A | -0.0117 0.1229 -0.1908 | 0.000 | 0.003 | 0.006 | -0.004 | 0.000 | 0.000 | 0.003 |
| 724.8 | A | -0.8232 -0.1037 0.0661 | 0.116 | 0.002 | 0.001 | -0.001 | -0.009 | 0.015 | 0.039 |
| 729.9 | A | -0.4262 -0.4639 0.3988 | 0.031 | 0.036 | 0.027 | -0.031 | -0.029 | 0.033 | 0.031 |
| 735.3 | A | 0.1132 -0.1856 0.6229 | 0.002 | 0.006 | 0.064 | -0.019 | 0.012 | -0.003 | 0.024 |
| 739.1 | A | -0.0119 0.6057 -0.1534 | 0.000 | 0.060 | 0.004 | -0.015 | 0.000 | -0.001 | 0.021 |
| 741.0 | A | 0.2522 0.4486 -0.1824 | 0.010 | 0.033 | 0.005 | -0.013 | -0.008 | 0.018 | 0.016 |
| 744.1 | A | -0.0501 -0.1166 0.8897 | 0.000 | 0.002 | 0.128 | -0.017 | -0.007 | 0.001 | 0.044 |
| 762.0 | A | 0.2445 -0.5960 -0.5860 | 0.009 | 0.055 | 0.053 | 0.054 | -0.022 | -0.022 | 0.039 |
| 764.2 | A | -0.5581 0.6896 -0.1252 | 0.048 | 0.073 | 0.002 | -0.013 | 0.011 | -0.059 | 0.041 |
| 766.0 | A | -0.0842 0.0230 -0.2934 | 0.001 | 0.000 | 0.013 | -0.001 | 0.004 | 0.000 | 0.005 |
| 774.2 | A | -0.3844 -0.4138 -0.3079 | 0.022 | 0.026 | 0.014 | 0.019 | 0.018 | 0.024 | 0.021 |
| 775.7 | A | -0.4366 0.2194 0.1884 | 0.028 | 0.007 | 0.005 | 0.006 | -0.012 | -0.014 | 0.014 |
| 778.5 | A | 0.3059 0.3120 0.2789 | 0.014 | 0.014 | 0.011 | 0.013 | 0.013 | 0.014 | 0.013 |
| 787.1 | A | -0.5631 -0.4233 -0.3570 | 0.046 | 0.026 | 0.018 | 0.022 | 0.029 | 0.034 | 0.030 |
| 793.4 | A | 0.1146 0.0879 0.0338 | 0.002 | 0.001 | 0.000 | 0.000 | 0.001 | 0.001 | 0.001 |
| 798.3 | A | -0.3492 -0.3460 -0.2459 | 0.017 | 0.017 | 0.008 | 0.012 | 0.012 | 0.017 | 0.014 |
| 914.1 | A | 0.0685 0.0054 -0.0784 | 0.001 | 0.000 | 0.001 | 0.000 | -0.001 | 0.000 | 0.000 |
| 971.5 | A | 0.5087 -0.3395 -0.5989 | 0.025 | 0.011 | 0.034 | 0.019 | -0.029 | -0.016 | 0.023 |
| 991.6 | A | -0.3515 0.4633 -0.6535 | 0.011 | 0.020 | 0.039 | -0.028 | 0.021 | -0.015 | 0.023 |
| 1011.1 | A | 0.6302 0.6809 0.2749 | 0.035 | 0.041 | 0.007 | 0.016 | 0.015 | 0.038 | 0.027 |

With ε∞, the static permittivity is:

```
11.768   0.400   0.041
 0.400  12.106  -0.573
 0.041  -0.573  12.426
```

Its principal values are 11.36, 12.04 and 12.90, with a mean of 12.10, of which the lattice gives 40%. It is the value at fixed cell shape, harmonic and at 0 K.

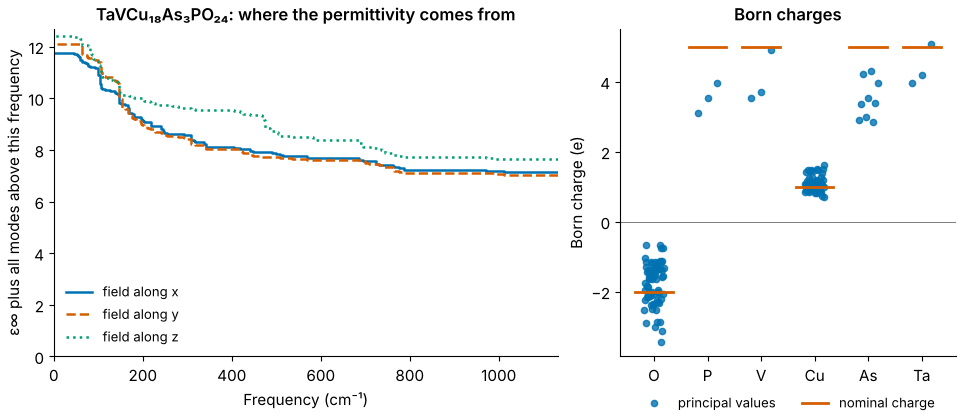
Left: the diagonal entries of the permittivity of polymorph S51 of TaVCu18As3PO24, as ε∞ plus what each real polar mode adds, summed from the highest mode down, so that they reach the static values at zero frequency. Right: the three principal values of the Born charge of each site, by element.

### Longitudinal modes

A long longitudinal wave of polarisation carries its own field, which stiffens it. For a wave along the unit vector q, the dynamical matrix gains 4π(e²/4πε₀) (q·p)(q·p)′/(V q·ε∞·q) between any two polar modes. The table has the polar modes' frequencies in cm⁻¹, in order, without that field and for waves along each axis. A row needn't be one mode throughout, since the field mixes them.

| No field | q along x | q along y | q along z |
| --- | --- | --- | --- |
| 46.0 | 46.1 | 46.0 | 46.1 |
| 51.9 | 52.0 | 51.9 | 51.9 |
| 53.4 | 53.5 | 53.5 | 53.4 |
| 57.2 | 57.3 | 57.3 | 57.3 |
| 59.6 | 59.8 | 59.6 | 59.7 |
| 60.7 | 60.7 | 60.7 | 60.7 |
| 63.5 | 63.6 | 64.3 | 64.0 |
| 67.6 | 67.6 | 67.8 | 67.6 |
| 70.5 | 70.6 | 70.5 | 70.5 |
| 73.7 | 73.7 | 73.7 | 73.7 |
| 75.0 | 75.1 | 75.3 | 75.0 |
| 76.1 | 76.4 | 76.1 | 76.1 |
| 78.5 | 78.5 | 78.6 | 78.7 |
| 81.1 | 81.2 | 81.1 | 81.7 |
| 82.8 | 82.8 | 82.8 | 82.8 |
| 83.8 | 83.8 | 83.8 | 83.8 |
| 85.4 | 85.4 | 85.4 | 85.5 |
| 86.1 | 86.1 | 86.1 | 86.2 |
| 87.4 | 87.4 | 87.4 | 87.5 |
| 89.2 | 89.2 | 89.2 | 89.7 |
| 91.2 | 91.2 | 91.2 | 91.2 |
| 92.3 | 92.4 | 92.4 | 92.3 |
| 96.2 | 96.2 | 96.3 | 96.4 |
| 98.5 | 99.2 | 98.5 | 98.7 |
| 99.8 | 99.9 | 100.0 | 100.1 |
| 101.9 | 101.9 | 101.9 | 101.9 |
| 103.5 | 104.4 | 103.5 | 104.2 |
| 105.2 | 105.8 | 105.8 | 105.7 |
| 105.9 | 106.6 | 106.5 | 105.9 |
| 108.1 | 108.1 | 108.2 | 108.2 |
| 108.3 | 108.9 | 109.2 | 109.6 |
| 111.3 | 111.3 | 111.4 | 111.3 |
| 111.9 | 112.0 | 112.0 | 112.0 |
| 114.9 | 115.0 | 115.0 | 115.0 |
| 115.2 | 115.2 | 115.2 | 115.3 |
| 118.8 | 118.8 | 118.9 | 118.9 |
| 123.8 | 123.8 | 123.8 | 123.9 |
| 125.8 | 126.0 | 125.8 | 126.0 |
| 128.1 | 128.1 | 128.1 | 128.1 |
| 132.0 | 132.0 | 132.0 | 132.1 |
| 133.9 | 134.0 | 134.3 | 134.0 |
| 135.7 | 135.7 | 135.7 | 135.7 |
| 137.9 | 138.1 | 138.0 | 138.0 |
| 141.4 | 141.5 | 141.4 | 141.5 |
| 142.6 | 142.8 | 142.8 | 142.6 |
| 144.7 | 144.7 | 144.7 | 144.8 |
| 146.0 | 148.0 | 148.4 | 148.0 |
| 148.6 | 148.9 | 148.8 | 149.6 |
| 151.7 | 152.1 | 151.8 | 151.8 |
| 152.9 | 153.1 | 154.2 | 153.5 |
| 154.2 | 154.2 | 156.2 | 154.2 |
| 156.6 | 156.6 | 156.7 | 156.6 |
| 158.7 | 158.7 | 158.8 | 158.8 |
| 161.1 | 161.1 | 161.7 | 161.1 |
| 167.3 | 167.8 | 168.1 | 167.3 |
| 168.8 | 169.9 | 169.0 | 168.9 |
| 170.1 | 171.2 | 171.4 | 170.3 |
| 173.1 | 173.1 | 173.1 | 173.1 |
| 175.3 | 175.7 | 176.5 | 175.7 |
| 180.1 | 181.4 | 180.6 | 180.4 |
| 183.9 | 184.2 | 184.9 | 184.0 |
| 195.9 | 196.5 | 196.7 | 196.0 |
| 197.4 | 197.6 | 198.4 | 197.5 |
| 200.0 | 200.8 | 200.4 | 200.3 |
| 203.8 | 204.3 | 204.3 | 204.5 |
| 210.0 | 210.0 | 211.2 | 210.0 |
| 212.1 | 212.1 | 212.1 | 212.1 |
| 215.4 | 215.4 | 215.4 | 215.8 |
| 218.6 | 220.3 | 219.1 | 219.2 |
| 228.5 | 228.6 | 230.0 | 229.6 |
| 234.6 | 234.7 | 234.9 | 234.6 |
| 241.6 | 242.6 | 241.7 | 241.7 |
| 245.6 | 246.5 | 247.1 | 245.6 |
| 247.9 | 249.7 | 248.1 | 247.9 |
| 253.5 | 254.2 | 254.0 | 253.5 |
| 257.7 | 257.8 | 257.7 | 257.7 |
| 259.9 | 260.1 | 259.9 | 259.9 |
| 264.6 | 264.6 | 264.7 | 264.6 |
| 278.8 | 278.8 | 279.5 | 279.4 |
| 283.3 | 283.3 | 283.3 | 283.5 |
| 286.1 | 286.1 | 286.1 | 286.5 |
| 293.7 | 293.9 | 293.8 | 293.7 |
| 295.7 | 295.8 | 295.8 | 295.7 |
| 297.4 | 297.4 | 298.4 | 297.6 |
| 307.7 | 308.7 | 307.9 | 307.9 |
| 309.1 | 311.1 | 311.8 | 309.3 |
| 314.3 | 315.1 | 314.3 | 314.3 |
| 317.9 | 318.9 | 319.1 | 318.2 |
| 337.5 | 339.1 | 340.7 | 337.7 |
| 342.3 | 345.4 | 343.2 | 342.4 |
| 351.5 | 351.6 | 351.5 | 351.5 |
| 359.6 | 359.6 | 359.6 | 359.8 |
| 405.6 | 406.4 | 405.6 | 405.9 |
| 414.2 | 414.5 | 414.3 | 414.4 |
| 418.3 | 418.5 | 418.6 | 418.5 |
| 418.8 | 419.5 | 419.8 | 419.3 |
| 423.1 | 423.3 | 423.4 | 423.1 |
| 424.5 | 424.6 | 426.5 | 425.8 |
| 435.4 | 435.5 | 435.5 | 435.5 |
| 437.8 | 437.9 | 438.1 | 437.8 |
| 440.5 | 442.3 | 442.9 | 440.7 |
| 448.3 | 449.3 | 449.2 | 448.3 |
| 455.9 | 455.9 | 456.5 | 455.9 |
| 459.6 | 459.6 | 459.6 | 459.7 |
| 467.7 | 468.1 | 468.4 | 468.1 |
| 472.0 | 472.5 | 472.0 | 472.7 |
| 474.8 | 474.8 | 474.8 | 480.8 |
| 485.2 | 485.3 | 485.2 | 487.3 |
| 491.0 | 491.1 | 491.1 | 493.7 |
| 498.8 | 500.0 | 499.4 | 499.8 |
| 504.0 | 504.1 | 504.0 | 505.3 |
| 507.6 | 508.7 | 508.1 | 510.8 |
| 510.8 | 511.3 | 511.2 | 513.4 |
| 515.5 | 516.9 | 516.1 | 517.1 |
| 536.2 | 536.5 | 537.9 | 537.0 |
| 569.7 | 572.6 | 570.3 | 569.7 |
| 582.3 | 582.3 | 582.3 | 587.7 |
| 686.4 | 688.5 | 686.5 | 688.5 |
| 694.3 | 696.9 | 694.4 | 699.6 |
| 700.0 | 700.0 | 703.0 | 702.2 |
| 708.4 | 708.6 | 710.6 | 708.5 |
| 715.4 | 715.4 | 715.5 | 715.7 |
| 724.8 | 727.9 | 724.8 | 724.8 |
| 729.9 | 733.2 | 731.0 | 730.5 |
| 735.3 | 735.6 | 735.4 | 737.1 |
| 739.1 | 739.1 | 740.2 | 739.3 |
| 741.0 | 741.8 | 743.7 | 741.1 |
| 744.1 | 744.1 | 744.9 | 751.7 |
| 762.0 | 762.2 | 762.8 | 764.0 |
| 764.2 | 765.9 | 766.0 | 764.9 |
| 766.0 | 766.7 | 769.3 | 768.7 |
| 774.2 | 774.7 | 775.2 | 775.0 |
| 775.7 | 777.2 | 776.9 | 776.5 |
| 778.5 | 780.2 | 781.0 | 780.4 |
| 787.1 | 791.2 | 790.3 | 789.5 |
| 793.4 | 793.7 | 793.5 | 793.4 |
| 798.3 | 800.8 | 800.8 | 799.4 |
| 914.1 | 914.2 | 914.1 | 914.2 |
| 971.5 | 973.3 | 972.3 | 973.7 |
| 991.6 | 992.4 | 993.0 | 994.8 |
| 1011.1 | 1014.1 | 1014.7 | 1011.7 |

The Lyddane–Sachs–Teller relation checks the bookkeeping: the product of the squared frequencies with the field, over that without it, has to equal ε(0)/ε∞ along q. Along x the product is 1.647, and 11.768/7.144 = 1.647. Along y the product is 1.722, and 12.106/7.029 = 1.722. Along z the product is 1.623, and 12.426/7.654 = 1.623.

Over all directions the highest polar vibration reaches 1018 cm⁻¹, against 1011 without the field.

### Error bars

The mean of ε∞ is 7.28 ± 0.01. None of the tests changes it in these digits.

The mean static permittivity is 12.10 ± 0.02. Worked out again, it changes by 0.019 with every frequency raised by 0.12%, as the tests moved the first frozen mode, with its noise added in quadrature; by 0.004 with the Born charges raised by the program's estimate of their error. In quadrature those give 0.020.

The error bars are numerical, and rounded up. They leave out the functional's own error, which is usually the larger, and all effects of temperature.

```
Our DFT code, r²SCAN, ε∞ and the Born charges: 48 atoms (P1 at rest), 4×4×3 k-points, 500 eV, 23 s on one NVIDIA H100 GPU
```

### Limits

The static value is harmonic, at 0 K and fixed cell shape, and leaves out any conduction by ions or electrons. The gap in r²SCAN is 0.62 eV. Such functionals usually make gaps too narrow, which makes ε∞ too high.

## Raman spectrum: polymorph S51 of TaVCu18As3PO24

### The Raman tensors

A vibration scatters light if it changes the polarisability. The modes are from r²SCAN+rVV10. Each allowed mode was frozen in, by 0.03 Å for the atom that moves most and in both senses, and ε∞ was calculated for both in r²SCAN, in our DFT code, on a mesh of 4×4×3 k-points. That was only the starting mesh: at a gap of 0.61 eV our DFT code was left to choose the final one, which needn't settle ε∞ itself, and a finer start needn't end on a finer mesh. The slope of the polarisability is V/4π times that of ε∞, and was averaged over the symmetry. This took the place of third-order perturbation theory, which wasn't run for this cell.

Our DFT code returned these values of ε∞, as xx, yy, zz, yz, xz and xy, with the normal coordinate Q in Å √amu:

| cm⁻¹ | Symmetry | Q | At +Q | At −Q |
| --- | --- | --- | --- | --- |
| 46.0 | A | 0.5418 | 7.157374 7.051718 7.699599 -0.237948 -0.244841 -0.071679 | 7.148793 7.022902 7.632175 -0.221283 -0.256901 -0.044477 |
| 51.9 | A | 0.4141 | 7.143318 7.030725 7.662097 -0.232281 -0.246849 -0.057319 | 7.161556 7.044195 7.669345 -0.226332 -0.255218 -0.058801 |
| 53.4 | A | 0.3845 | 7.154657 7.035038 7.664492 -0.232366 -0.247580 -0.055071 | 7.150936 7.039862 7.667531 -0.226198 -0.255026 -0.061100 |
| 57.2 | A | 0.3972 | 7.145411 7.043966 7.668692 -0.224492 -0.257467 -0.057379 | 7.159237 7.030572 7.661863 -0.234533 -0.245369 -0.058531 |
| 59.6 | A | 0.4220 | 7.147514 7.033349 7.661592 -0.233030 -0.257084 -0.058084 | 7.157588 7.041522 7.669477 -0.226039 -0.245883 -0.058061 |
| 60.7 | A | 0.4503 | 7.151159 7.036877 7.669694 -0.235122 -0.259232 -0.057826 | 7.153738 7.037956 7.661865 -0.224115 -0.243753 -0.058294 |
| 63.5 | A | 0.4874 | 7.157182 7.034016 7.665385 -0.224315 -0.253827 -0.056976 | 7.147033 7.039837 7.664936 -0.234630 -0.248604 -0.059255 |
| 67.6 | A | 0.6710 | 7.141679 7.033014 7.656129 -0.234363 -0.245041 -0.055593 | 7.164147 7.042350 7.675429 -0.224509 -0.257834 -0.060816 |
| 70.5 | A | 0.7693 | 7.188383 7.059245 7.707387 -0.241959 -0.243291 -0.074383 | 7.116494 7.016928 7.624431 -0.217728 -0.257194 -0.042684 |
| 73.7 | A | 0.4774 | 7.151088 7.037531 7.670003 -0.230324 -0.247678 -0.060689 | 7.153915 7.036948 7.661444 -0.227923 -0.254616 -0.055249 |
| 75.0 | A | 0.6235 | 7.155389 7.040112 7.673658 -0.235024 -0.245448 -0.062244 | 7.150439 7.035084 7.657593 -0.223767 -0.257124 -0.053864 |
| 76.1 | A | 0.4079 | 7.154490 7.038892 7.661252 -0.225989 -0.254037 -0.049910 | 7.150316 7.035265 7.669769 -0.232361 -0.248616 -0.066083 |
| 78.5 | A | 0.7829 | 7.151261 7.039649 7.668389 -0.245759 -0.239820 -0.061461 | 7.156724 7.036892 7.669121 -0.212890 -0.262194 -0.055710 |
| 81.1 | A | 0.5617 | 7.157027 7.047603 7.671730 -0.229683 -0.255329 -0.058554 | 7.147483 7.028458 7.660250 -0.229171 -0.246311 -0.057995 |
| 82.8 | A | 0.4390 | 7.170505 7.038665 7.688691 -0.235452 -0.244857 -0.065584 | 7.135302 7.036029 7.642623 -0.223170 -0.257335 -0.050907 |
| 83.8 | A | 0.4965 | 7.170340 7.046497 7.695598 -0.224642 -0.245772 -0.073357 | 7.136220 7.029503 7.637214 -0.233518 -0.256818 -0.043505 |
| 85.4 | A | 0.5747 | 7.159479 7.035223 7.674453 -0.227278 -0.243756 -0.061775 | 7.146797 7.040291 7.658134 -0.231390 -0.258383 -0.055025 |
| 86.1 | A | 0.6078 | 7.151758 7.042482 7.663313 -0.232784 -0.255815 -0.052424 | 7.154537 7.033284 7.670090 -0.225541 -0.246509 -0.064444 |
| 87.4 | A | 0.6155 | 7.144529 7.030467 7.643134 -0.227548 -0.256895 -0.051116 | 7.161938 7.044809 7.689618 -0.231171 -0.245310 -0.065632 |
| 89.2 | A | 0.4873 | 7.149566 7.031375 7.659075 -0.231421 -0.255090 -0.052536 | 7.156519 7.043647 7.673987 -0.227370 -0.247849 -0.063790 |
| 91.2 | A | 0.7121 | 7.141625 7.046322 7.655460 -0.227920 -0.263641 -0.054182 | 7.165933 7.029714 7.678510 -0.230632 -0.239075 -0.062259 |
| 92.3 | A | 0.6080 | 7.162679 7.043300 7.683060 -0.236021 -0.250232 -0.072500 | 7.144083 7.032088 7.650403 -0.221647 -0.252597 -0.044360 |
| 96.2 | A | 0.6322 | 7.146621 7.036252 7.660350 -0.227536 -0.253013 -0.055911 | 7.159497 7.040255 7.672554 -0.230425 -0.249415 -0.060962 |
| 98.5 | A | 0.6310 | 7.150903 7.039396 7.655031 -0.224557 -0.246291 -0.055378 | 7.156189 7.036559 7.678260 -0.233730 -0.256379 -0.062026 |
| 99.8 | A | 0.6883 | 7.149238 7.036003 7.665336 -0.222867 -0.254000 -0.056182 | 7.158167 7.042050 7.670690 -0.235672 -0.248721 -0.061071 |
| 101.9 | A | 0.5676 | 7.159362 7.031990 7.684246 -0.234213 -0.249361 -0.059594 | 7.146910 7.044039 7.648699 -0.224563 -0.252357 -0.056826 |
| 103.5 | A | 0.5339 | 7.155551 7.036686 7.657771 -0.227050 -0.253780 -0.063208 | 7.150368 7.039266 7.674813 -0.231614 -0.248771 -0.053358 |
| 105.2 | A | 0.5094 | 7.138831 7.026644 7.664315 -0.230068 -0.252583 -0.061724 | 7.166180 7.049031 7.667206 -0.228791 -0.249427 -0.054562 |
| 105.9 | A | 0.5453 | 7.145939 7.022951 7.676238 -0.225284 -0.251988 -0.064357 | 7.160793 7.052800 7.656665 -0.233018 -0.250255 -0.052319 |
| 108.1 | A | 0.7184 | 7.176325 7.048783 7.674005 -0.226296 -0.256416 -0.044409 | 7.130681 7.027284 7.661160 -0.232395 -0.245677 -0.072016 |
| 108.3 | A | 0.4480 | 7.154157 7.048972 7.673810 -0.227090 -0.260467 -0.057432 | 7.152027 7.025788 7.658375 -0.231417 -0.242567 -0.058787 |
| 111.3 | A | 0.6572 | 7.145526 7.033417 7.647611 -0.222293 -0.244140 -0.062976 | 7.162279 7.044724 7.687942 -0.236494 -0.258389 -0.054425 |
| 111.9 | A | 0.6939 | 7.138775 7.018288 7.657084 -0.238591 -0.247107 -0.052140 | 7.168663 7.058962 7.676778 -0.219056 -0.255297 -0.064952 |
| 114.9 | A | 0.7503 | 7.157422 7.057800 7.679523 -0.229871 -0.241001 -0.059910 | 7.149108 7.019694 7.653202 -0.228920 -0.260234 -0.056650 |
| 115.2 | A | 0.4271 | 7.181042 7.035948 7.678743 -0.223760 -0.247599 -0.058163 | 7.125906 7.039833 7.654136 -0.235139 -0.254355 -0.058164 |
| 118.8 | A | 0.5942 | 7.143235 7.003400 7.634803 -0.236910 -0.251849 -0.045516 | 7.164978 7.074860 7.702648 -0.220728 -0.251894 -0.071828 |
| 123.8 | A | 0.7030 | 7.136721 7.062620 7.671735 -0.232367 -0.243048 -0.066593 | 7.171501 7.014836 7.666236 -0.225911 -0.259348 -0.050506 |
| 125.8 | A | 0.7320 | 7.135228 7.031306 7.648242 -0.231578 -0.252813 -0.056444 | 7.172223 7.046224 7.685350 -0.227302 -0.246332 -0.061448 |
| 128.1 | A | 0.7991 | 7.143956 7.038002 7.671345 -0.234771 -0.238808 -0.065727 | 7.166103 7.039873 7.669166 -0.223566 -0.262294 -0.052466 |
| 132.0 | A | 0.7478 | 7.161514 7.013028 7.669313 -0.232554 -0.245359 -0.055897 | 7.147430 7.064682 7.671241 -0.226825 -0.256016 -0.061152 |
| 133.9 | A | 0.7461 | 7.182818 7.042025 7.674100 -0.212427 -0.267273 -0.053637 | 7.126860 7.037294 7.663536 -0.245985 -0.235518 -0.063412 |
| 135.7 | A | 0.5463 | 7.144645 7.047305 7.656222 -0.234494 -0.240494 -0.057474 | 7.162644 7.030001 7.678860 -0.224364 -0.261766 -0.059102 |
| 137.9 | A | 0.4407 | 7.154874 7.027460 7.665101 -0.219767 -0.251202 -0.060058 | 7.153650 7.050128 7.670292 -0.238880 -0.251765 -0.056531 |
| 141.4 | A | 0.7120 | 7.167860 7.063115 7.711826 -0.243253 -0.237980 -0.075139 | 7.144528 7.016054 7.628841 -0.215962 -0.263243 -0.042662 |
| 142.6 | A | 0.5944 | 7.161433 7.061610 7.691076 -0.259302 -0.252564 -0.051097 | 7.148127 7.017582 7.648438 -0.201219 -0.249536 -0.065475 |
| 144.7 | A | 0.4965 | 7.139746 7.035840 7.643539 -0.238216 -0.251404 -0.052675 | 7.170002 7.044208 7.694497 -0.220956 -0.251678 -0.064288 |
| 146.0 | A | 0.4061 | 7.156797 7.043046 7.673127 -0.231677 -0.255600 -0.055778 | 7.151177 7.033630 7.663574 -0.228178 -0.247467 -0.060661 |
| 148.6 | A | 0.5417 | 7.153040 7.035665 7.663138 -0.225078 -0.248208 -0.059080 | 7.155996 7.043875 7.675161 -0.234885 -0.254548 -0.057144 |
| 151.7 | A | 0.6549 | 7.190208 7.052660 7.689405 -0.237587 -0.263195 -0.049893 | 7.120686 7.025544 7.645156 -0.221139 -0.239638 -0.066742 |
| 152.9 | A | 0.6236 | 7.159129 7.020671 7.663815 -0.226900 -0.258204 -0.053894 | 7.149453 7.060495 7.676816 -0.233757 -0.243564 -0.064308 |
| 154.2 | A | 0.4610 | 7.177468 7.072978 7.710303 -0.251099 -0.235171 -0.064351 | 7.130348 7.005945 7.629394 -0.209426 -0.265879 -0.053529 |
| 156.6 | A | 0.4736 | 7.142044 7.026588 7.675006 -0.226666 -0.242619 -0.068304 | 7.165451 7.051020 7.660733 -0.232406 -0.259885 -0.047819 |
| 158.7 | A | 0.4525 | 7.129270 7.018477 7.638611 -0.231824 -0.250635 -0.057642 | 7.179845 7.058795 7.698156 -0.227866 -0.252663 -0.058743 |
| 161.1 | A | 0.4067 | 7.166829 7.032640 7.672447 -0.221463 -0.259785 -0.055246 | 7.139444 7.044453 7.662611 -0.237927 -0.242296 -0.061294 |
| 167.3 | A | 0.5741 | 7.164062 7.049156 7.705178 -0.236189 -0.247546 -0.070059 | 7.145632 7.029923 7.632648 -0.222492 -0.255234 -0.047181 |
| 168.8 | A | 0.4903 | 7.175837 7.037746 7.676789 -0.223218 -0.262508 -0.050348 | 7.133167 7.040159 7.659462 -0.235590 -0.240391 -0.065980 |
| 170.1 | A | 0.5462 | 7.141466 7.024662 7.647052 -0.220090 -0.246221 -0.049632 | 7.167402 7.052328 7.690302 -0.237508 -0.255167 -0.067220 |
| 173.1 | A | 0.5715 | 7.148333 7.040467 7.661839 -0.228555 -0.238766 -0.060240 | 7.162967 7.037694 7.678632 -0.230256 -0.262963 -0.056597 |
| 175.3 | A | 0.3906 | 7.161904 7.021238 7.665990 -0.219236 -0.267386 -0.052675 | 7.145775 7.056862 7.669409 -0.240961 -0.235558 -0.063622 |
| 180.1 | A | 0.5926 | 7.131202 7.010857 7.642969 -0.228214 -0.234891 -0.061404 | 7.182075 7.070261 7.699243 -0.229957 -0.268262 -0.055783 |
| 183.9 | A | 0.3087 | 7.161995 7.032285 7.657846 -0.224978 -0.252667 -0.050447 | 7.144846 7.044262 7.676005 -0.234171 -0.250333 -0.065769 |
| 195.9 | A | 0.4655 | 7.164455 7.038080 7.668337 -0.219793 -0.236572 -0.062421 | 7.147678 7.041382 7.675420 -0.239132 -0.266800 -0.054506 |
| 197.4 | A | 0.4957 | 7.160328 7.037176 7.681753 -0.230037 -0.270699 -0.052305 | 7.149651 7.040860 7.658007 -0.228917 -0.232829 -0.064787 |
| 200.0 | A | 0.4438 | 7.163587 7.030352 7.683875 -0.235779 -0.275024 -0.053280 | 7.147847 7.048406 7.656829 -0.223061 -0.228017 -0.064172 |
| 203.8 | A | 0.4755 | 7.140461 7.041663 7.647149 -0.239549 -0.235423 -0.053706 | 7.168041 7.037013 7.691204 -0.219272 -0.267087 -0.063265 |
| 210.0 | A | 0.3461 | 7.151467 7.047571 7.670069 -0.237066 -0.241835 -0.067818 | 7.158108 7.031258 7.667803 -0.222187 -0.260223 -0.049049 |
| 212.1 | A | 0.4216 | 7.132009 7.051494 7.665005 -0.244279 -0.230024 -0.071638 | 7.180932 7.032595 7.680977 -0.216156 -0.271178 -0.047103 |
| 215.4 | A | 0.4380 | 7.155108 7.053711 7.656085 -0.212884 -0.246653 -0.057712 | 7.159464 7.027635 7.685008 -0.245523 -0.254877 -0.059682 |
| 218.6 | A | 0.4438 | 7.138247 7.055504 7.662910 -0.247575 -0.218022 -0.066460 | 7.174017 7.025705 7.682720 -0.212093 -0.285165 -0.051370 |
| 228.5 | A | 0.3203 | 7.162353 7.057987 7.676502 -0.225527 -0.259726 -0.062752 | 7.148494 7.022952 7.660978 -0.233781 -0.242381 -0.054433 |
| 234.6 | A | 0.4357 | 7.177746 7.022489 7.660091 -0.257653 -0.193922 -0.063578 | 7.140227 7.061617 7.693622 -0.199356 -0.309451 -0.055664 |
| 241.6 | A | 0.3884 | 7.132891 7.023415 7.659281 -0.213501 -0.265283 -0.060586 | 7.183787 7.059733 7.686084 -0.245015 -0.238258 -0.056418 |
| 245.6 | A | 0.2310 | 7.163528 7.057781 7.684131 -0.242426 -0.249479 -0.052017 | 7.145919 7.022413 7.654480 -0.217705 -0.253288 -0.065011 |
| 247.9 | A | 0.3353 | 7.146499 7.041306 7.663138 -0.203943 -0.288773 -0.060223 | 7.164282 7.039366 7.678104 -0.254607 -0.212822 -0.057338 |
| 253.5 | A | 0.3088 | 7.163576 7.042645 7.676193 -0.220885 -0.253695 -0.053853 | 7.147082 7.038475 7.661428 -0.238552 -0.248868 -0.062826 |
| 257.7 | A | 0.3252 | 7.083397 6.992880 7.588672 -0.262492 -0.269141 -0.031663 | 7.231155 7.089462 7.753578 -0.194114 -0.232478 -0.085261 |
| 259.9 | A | 0.2566 | 7.153954 7.040591 7.677451 -0.214664 -0.261321 -0.062732 | 7.155471 7.038490 7.658579 -0.244288 -0.241314 -0.054102 |
| 264.6 | A | 0.2819 | 7.148285 7.018542 7.667294 -0.221839 -0.246498 -0.075402 | 7.163149 7.063177 7.674445 -0.238084 -0.256350 -0.041852 |
| 278.8 | A | 0.3654 | 7.159622 7.039145 7.668151 -0.226418 -0.258051 -0.048215 | 7.149968 7.041049 7.667757 -0.233254 -0.244564 -0.068900 |
| 283.3 | A | 0.2835 | 7.152483 7.027705 7.682013 -0.221858 -0.252542 -0.068893 | 7.158264 7.052057 7.656370 -0.238136 -0.251040 -0.047778 |
| 286.1 | A | 0.2130 | 7.163019 7.039921 7.668151 -0.224647 -0.251060 -0.068668 | 7.143327 7.037587 7.664278 -0.234788 -0.250762 -0.047389 |
| 293.7 | A | 0.2785 | 7.152493 7.044555 7.692781 -0.231265 -0.253241 -0.058083 | 7.158157 7.035018 7.643664 -0.228239 -0.249078 -0.058199 |
| 295.7 | A | 0.3588 | 7.171817 7.020900 7.656498 -0.224113 -0.261626 -0.047620 | 7.141881 7.061601 7.683851 -0.234814 -0.241586 -0.069588 |
| 297.4 | A | 0.2804 | 7.141727 7.058085 7.655997 -0.230863 -0.246727 -0.062358 | 7.169456 7.024030 7.681901 -0.228077 -0.256896 -0.054447 |
| 307.7 | A | 0.3928 | 7.213852 7.013649 7.659151 -0.227831 -0.261648 -0.027249 | 7.102505 7.072363 7.686794 -0.234129 -0.240916 -0.090200 |
| 309.1 | A | 0.3514 | 7.152423 7.086115 7.660167 -0.235474 -0.258505 -0.052599 | 7.162113 6.999029 7.683272 -0.225946 -0.244328 -0.064872 |
| 314.3 | A | 0.3255 | 7.179283 7.079084 7.695010 -0.231728 -0.249447 -0.051432 | 7.135117 7.006341 7.648007 -0.230519 -0.252736 -0.065684 |
| 317.9 | A | 0.2820 | 7.141291 7.063934 7.678675 -0.228525 -0.259803 -0.063808 | 7.169473 7.015079 7.657700 -0.229908 -0.242945 -0.052767 |
| 337.5 | A | 0.4537 | 7.195529 7.050365 7.698748 -0.211971 -0.259994 -0.052249 | 7.127095 7.039721 7.652015 -0.248577 -0.243431 -0.066090 |
| 342.3 | A | 0.3472 | 7.151305 7.015736 7.662585 -0.221888 -0.257081 -0.064029 | 7.163504 7.069046 7.679936 -0.237508 -0.246623 -0.053894 |
| 351.5 | A | 0.3789 | 7.151878 7.035334 7.693781 -0.206844 -0.231151 -0.072859 | 7.171048 7.055560 7.653796 -0.251711 -0.269620 -0.044411 |
| 359.6 | A | 0.2360 | 7.170580 7.024666 7.674608 -0.223690 -0.260337 -0.053579 | 7.138330 7.053956 7.662835 -0.236201 -0.242581 -0.062996 |
| 405.6 | A | 0.2310 | 7.163888 7.047888 7.675711 -0.233608 -0.259512 -0.052778 | 7.146286 7.032283 7.661485 -0.226300 -0.243261 -0.063692 |
| 414.2 | A | 0.2885 | 7.173222 7.053969 7.699462 -0.228649 -0.265667 -0.061649 | 7.139731 7.028185 7.642446 -0.230705 -0.238518 -0.056144 |
| 418.3 | A | 0.2314 | 7.163075 7.044880 7.679871 -0.238169 -0.247085 -0.057490 | 7.150185 7.036426 7.660176 -0.222160 -0.256810 -0.059512 |
| 418.8 | A | 0.3152 | 7.135025 7.024181 7.658389 -0.217507 -0.244266 -0.069545 | 7.177955 7.058633 7.683754 -0.243201 -0.259361 -0.046647 |
| 423.1 | A | 0.2528 | 7.170673 7.072168 7.704480 -0.227525 -0.265010 -0.071412 | 7.142649 7.010698 7.637086 -0.231922 -0.238502 -0.045973 |
| 424.5 | A | 0.3239 | 7.155083 7.054906 7.688269 -0.223088 -0.259225 -0.069175 | 7.162930 7.031415 7.662494 -0.237522 -0.243167 -0.048975 |
| 435.4 | A | 0.2727 | 7.142025 7.064402 7.682677 -0.214350 -0.270893 -0.063566 | 7.172559 7.019513 7.662565 -0.244018 -0.232465 -0.053748 |
| 437.8 | A | 0.2455 | 7.218323 7.096832 7.774954 -0.259076 -0.281350 -0.072981 | 7.098464 6.989557 7.575916 -0.200283 -0.222661 -0.046172 |
| 440.5 | A | 0.2287 | 7.146237 7.031216 7.654427 -0.207498 -0.253223 -0.058312 | 7.172937 7.053552 7.695959 -0.252716 -0.250836 -0.060027 |
| 448.3 | A | 0.3139 | 7.169155 7.048395 7.681168 -0.243462 -0.260028 -0.061125 | 7.147823 7.037785 7.666747 -0.216916 -0.241825 -0.056497 |
| 455.9 | A | 0.3007 | 7.101321 6.992932 7.586609 -0.223587 -0.237141 -0.051543 | 7.221335 7.100292 7.769916 -0.236544 -0.266981 -0.067294 |
| 459.6 | A | 0.3381 | 7.161447 7.057230 7.694284 -0.237168 -0.257109 -0.056956 | 7.152960 7.025214 7.646423 -0.222507 -0.245789 -0.059443 |
| 467.7 | A | 0.2259 | 7.141855 7.040074 7.649822 -0.232339 -0.251840 -0.048866 | 7.172048 7.041515 7.693220 -0.227133 -0.253376 -0.067653 |
| 472.0 | A | 0.2132 | 7.147199 7.040615 7.675826 -0.241154 -0.255520 -0.063127 | 7.164550 7.040861 7.666025 -0.219769 -0.247513 -0.053155 |
| 474.8 | A | 0.3223 | 7.137480 7.071810 7.699922 -0.250004 -0.295955 -0.057104 | 7.184417 7.016778 7.659788 -0.211368 -0.205598 -0.061395 |
| 485.2 | A | 0.2951 | 7.167677 7.035570 7.692938 -0.261791 -0.263032 -0.039996 | 7.144292 7.046974 7.651674 -0.196730 -0.241314 -0.076193 |
| 491.0 | A | 0.2226 | 7.179065 7.029116 7.680308 -0.254747 -0.259453 -0.042681 | 7.133485 7.050960 7.660741 -0.204550 -0.245648 -0.073663 |
| 498.8 | A | 0.2361 | 7.156039 7.047845 7.675383 -0.232780 -0.256832 -0.068427 | 7.154344 7.030724 7.661736 -0.226078 -0.244777 -0.047758 |
| 504.0 | A | 0.2260 | 7.127078 7.046199 7.644123 -0.221077 -0.256826 -0.058240 | 7.185311 7.034327 7.695964 -0.237585 -0.246187 -0.058659 |
| 507.6 | A | 0.2391 | 7.165074 7.042896 7.677440 -0.240028 -0.254502 -0.058982 | 7.144300 7.037037 7.659952 -0.218454 -0.248746 -0.057511 |
| 510.8 | A | 0.2828 | 7.146193 7.031856 7.640869 -0.219865 -0.240735 -0.050891 | 7.164214 7.047370 7.697507 -0.238868 -0.262279 -0.066452 |
| 515.5 | A | 0.2751 | 7.139073 7.021353 7.634385 -0.225989 -0.241714 -0.046764 | 7.172707 7.060447 7.706558 -0.233939 -0.260852 -0.070799 |
| 536.2 | A | 0.2426 | 7.162705 7.043467 7.682750 -0.225270 -0.260228 -0.059798 | 7.147958 7.036867 7.656996 -0.234241 -0.243151 -0.057483 |
| 569.7 | A | 0.2045 | 7.147047 7.034450 7.661735 -0.227402 -0.246999 -0.058959 | 7.161504 7.043250 7.674411 -0.231625 -0.255679 -0.057256 |
| 582.3 | A | 0.2195 | 7.145174 7.046592 7.666318 -0.226270 -0.252331 -0.062622 | 7.166138 7.033374 7.673402 -0.233212 -0.250958 -0.054293 |
| 686.4 | A | 0.1960 | 7.129083 7.019141 7.619910 -0.227773 -0.232697 -0.061832 | 7.183986 7.060354 7.716410 -0.231139 -0.271273 -0.056201 |
| 694.3 | A | 0.1964 | 7.155385 7.041069 7.677473 -0.230435 -0.260406 -0.055134 | 7.152520 7.037205 7.654536 -0.228292 -0.241970 -0.062101 |
| 700.0 | A | 0.2642 | 7.062135 6.970415 7.552907 -0.216662 -0.241919 -0.053635 | 7.259459 7.120432 7.793304 -0.246592 -0.259134 -0.065769 |
| 708.4 | A | 0.2317 | 7.045129 6.956269 7.556354 -0.236070 -0.244708 -0.035990 | 7.272023 7.126147 7.783688 -0.220650 -0.258184 -0.082169 |
| 715.4 | A | 0.1713 | 7.123354 7.007966 7.639295 -0.226107 -0.257880 -0.040995 | 7.194082 7.077000 7.705612 -0.234996 -0.244842 -0.077928 |
| 724.8 | A | 0.1906 | 7.129328 7.037594 7.665222 -0.224689 -0.235752 -0.073616 | 7.178115 7.039017 7.669158 -0.234802 -0.266176 -0.042903 |
| 729.9 | A | 0.2258 | 7.115546 7.013961 7.618526 -0.217858 -0.242727 -0.049740 | 7.204740 7.077940 7.731067 -0.242571 -0.263612 -0.070924 |
| 735.3 | A | 0.2718 | 7.185443 7.045900 7.699239 -0.234164 -0.268655 -0.055918 | 7.139988 7.046250 7.653157 -0.227251 -0.236602 -0.063916 |
| 739.1 | A | 0.2186 | 7.226848 7.078232 7.721110 -0.231802 -0.255881 -0.067846 | 7.095732 7.009218 7.627108 -0.230261 -0.245975 -0.051580 |
| 741.0 | A | 0.2151 | 7.056543 6.925199 7.538561 -0.203250 -0.243582 -0.045545 | 7.259217 7.164866 7.805231 -0.258202 -0.260354 -0.073037 |
| 744.1 | A | 0.1754 | 7.140567 7.036886 7.659651 -0.231199 -0.246930 -0.058595 | 7.169540 7.042164 7.677450 -0.227463 -0.256488 -0.058528 |
| 762.0 | A | 0.2389 | 7.167916 7.079386 7.688551 -0.238082 -0.247912 -0.064777 | 7.145074 7.002467 7.651351 -0.220848 -0.255463 -0.052661 |
| 764.2 | A | 0.2370 | 7.132978 7.045584 7.665469 -0.228405 -0.236100 -0.056680 | 7.179208 7.037180 7.673628 -0.230098 -0.267358 -0.060482 |
| 766.0 | A | 0.2815 | 7.118936 7.030495 7.635138 -0.235104 -0.245141 -0.063292 | 7.199737 7.058277 7.708532 -0.223772 -0.259831 -0.053565 |
| 774.2 | A | 0.2697 | 7.086326 6.980337 7.584212 -0.232102 -0.248304 -0.039466 | 7.229841 7.103009 7.758088 -0.226381 -0.254787 -0.078758 |
| 775.7 | A | 0.2530 | 7.202116 7.076346 7.711994 -0.234015 -0.265111 -0.064450 | 7.113905 7.005645 7.627625 -0.223888 -0.238364 -0.052522 |
| 778.5 | A | 0.2098 | 7.094849 7.001188 7.587590 -0.232193 -0.242953 -0.049381 | 7.217898 7.078884 7.751689 -0.225762 -0.261232 -0.067507 |
| 787.1 | A | 0.2397 | 7.175816 7.033925 7.672765 -0.220888 -0.262158 -0.050631 | 7.142054 7.050534 7.675098 -0.238544 -0.240895 -0.067271 |
| 793.4 | A | 0.2302 | 7.157540 7.059170 7.679541 -0.233824 -0.242188 -0.062519 | 7.154949 7.020758 7.655964 -0.225188 -0.259862 -0.053588 |
| 798.3 | A | 0.2390 | 7.167581 7.035004 7.673300 -0.236929 -0.239895 -0.060409 | 7.147968 7.048082 7.668743 -0.222063 -0.263022 -0.057086 |
| 914.1 | A | 0.2072 | 7.135199 7.022799 7.646013 -0.227093 -0.249422 -0.053311 | 7.174001 7.055453 7.689385 -0.231797 -0.253465 -0.063609 |
| 971.5 | A | 0.2037 | 7.158199 7.046102 7.697227 -0.225825 -0.254736 -0.061623 | 7.152606 7.034577 7.641520 -0.233662 -0.247440 -0.055660 |
| 991.6 | A | 0.1878 | 7.154149 7.045136 7.670694 -0.223179 -0.262298 -0.066540 | 7.157198 7.034372 7.668237 -0.235073 -0.241794 -0.050812 |
| 1011.1 | A | 0.2051 | 7.162379 7.037034 7.676124 -0.222479 -0.266815 -0.051247 | 7.149597 7.044207 7.664666 -0.237283 -0.237051 -0.066089 |

The mean of a mode's two senses misses the relaxed cell's ε∞ by up to 0.025, mostly because these runs sample the k-points differently. What the two senses share cancels in their difference.

So the Raman tensors, in Å²/√amu, are as follows, with one for each partner of a degenerate mode.

| cm⁻¹ | Symmetry | xx | yy | zz | yz | xz | xy |
| --- | --- | --- | --- | --- | --- | --- | --- |
| 46.0 | A | 0.346 | 1.163 | 2.720 | -0.672 | 0.487 | -1.097 |
| 51.9 | A | -0.963 | -0.711 | -0.383 | -0.314 | 0.442 | 0.078 |
| 53.4 | A | 0.211 | -0.274 | -0.173 | -0.351 | 0.423 | 0.343 |
| 57.2 | A | -0.761 | 0.737 | 0.376 | 0.553 | -0.666 | 0.063 |
| 59.6 | A | -0.522 | -0.423 | -0.408 | -0.362 | -0.580 | -0.001 |
| 60.7 | A | -0.125 | -0.052 | 0.380 | -0.534 | -0.751 | 0.023 |
| 63.5 | A | 0.455 | -0.261 | 0.020 | 0.463 | -0.234 | 0.102 |
| 67.6 | A | -0.732 | -0.304 | -0.629 | -0.321 | 0.417 | 0.170 |
| 70.5 | A | 2.042 | 1.202 | 2.357 | -0.688 | 0.395 | -0.901 |
| 73.7 | A | -0.129 | 0.027 | 0.392 | -0.110 | 0.318 | -0.249 |
| 75.0 | A | 0.174 | 0.176 | 0.563 | -0.395 | 0.409 | -0.294 |
| 76.1 | A | 0.224 | 0.194 | -0.456 | 0.341 | -0.290 | 0.867 |
| 78.5 | A | -0.153 | 0.077 | -0.020 | -0.918 | 0.625 | -0.161 |
| 81.1 | A | 0.371 | 0.745 | 0.447 | -0.020 | -0.351 | -0.022 |
| 82.8 | A | 1.752 | 0.131 | 2.293 | -0.611 | 0.621 | -0.731 |
| 83.8 | A | 1.502 | 0.748 | 2.570 | 0.391 | 0.486 | -1.314 |
| 85.4 | A | 0.482 | -0.193 | 0.621 | 0.156 | 0.556 | -0.257 |
| 86.1 | A | -0.100 | 0.331 | -0.244 | -0.260 | -0.335 | 0.432 |
| 87.4 | A | -0.618 | -0.509 | -1.651 | 0.129 | -0.411 | 0.515 |
| 89.2 | A | -0.312 | -0.550 | -0.669 | -0.182 | -0.325 | 0.505 |
| 91.2 | A | -0.746 | 0.510 | -0.707 | 0.083 | -0.754 | 0.248 |
| 92.3 | A | 0.669 | 0.403 | 1.174 | -0.517 | 0.085 | -1.012 |
| 96.2 | A | -0.445 | -0.138 | -0.422 | 0.100 | -0.124 | 0.175 |
| 98.5 | A | -0.183 | 0.098 | -0.805 | 0.318 | 0.349 | 0.230 |
| 99.8 | A | -0.284 | -0.192 | -0.170 | 0.407 | -0.168 | 0.155 |
| 101.9 | A | 0.479 | -0.464 | 1.369 | -0.372 | 0.115 | -0.107 |
| 103.5 | A | 0.212 | -0.106 | -0.698 | 0.187 | -0.205 | -0.403 |
| 105.2 | A | -1.173 | -0.961 | -0.124 | -0.055 | -0.135 | -0.307 |
| 105.9 | A | -0.595 | -1.196 | 0.785 | 0.310 | -0.069 | -0.483 |
| 108.1 | A | 1.389 | 0.654 | 0.391 | 0.186 | -0.327 | 0.840 |
| 108.3 | A | 0.104 | 1.131 | 0.753 | 0.211 | -0.873 | 0.066 |
| 111.3 | A | -0.557 | -0.376 | -1.341 | 0.472 | 0.474 | -0.284 |
| 111.9 | A | -0.941 | -1.281 | -0.620 | -0.615 | 0.258 | 0.404 |
| 114.9 | A | 0.242 | 1.110 | 0.767 | -0.028 | 0.560 | -0.095 |
| 115.2 | A | 2.822 | -0.199 | 1.259 | 0.582 | 0.346 | 0.000 |
| 118.8 | A | -0.800 | -2.628 | -2.496 | -0.595 | 0.002 | 0.968 |
| 123.8 | A | -1.081 | 1.486 | 0.171 | -0.201 | 0.507 | -0.500 |
| 125.8 | A | -1.105 | -0.445 | -1.108 | -0.128 | -0.194 | 0.149 |
| 128.1 | A | -0.606 | -0.051 | 0.060 | -0.306 | 0.642 | -0.363 |
| 132.0 | A | 0.412 | -1.510 | -0.056 | -0.167 | 0.311 | 0.154 |
| 133.9 | A | 1.639 | 0.139 | 0.309 | 0.983 | -0.930 | 0.286 |
| 135.7 | A | -0.720 | 0.692 | -0.906 | -0.405 | 0.851 | 0.065 |
| 137.9 | A | 0.061 | -1.124 | -0.257 | 0.948 | 0.028 | -0.175 |
| 141.4 | A | 0.716 | 1.445 | 2.547 | -0.838 | 0.775 | -0.997 |
| 142.6 | A | 0.489 | 1.619 | 1.568 | -2.136 | -0.111 | 0.529 |
| 144.7 | A | -1.332 | -0.368 | -2.243 | -0.760 | 0.012 | 0.511 |
| 146.0 | A | 0.302 | 0.507 | 0.514 | -0.188 | -0.438 | 0.263 |
| 148.6 | A | -0.119 | -0.331 | -0.485 | 0.396 | 0.256 | -0.078 |
| 151.7 | A | 2.320 | 0.905 | 1.477 | -0.549 | -0.786 | 0.562 |
| 152.9 | A | 0.339 | -1.396 | -0.456 | 0.240 | -0.513 | 0.365 |
| 154.2 | A | 2.234 | 3.178 | 3.836 | -1.976 | 1.456 | -0.513 |
| 156.6 | A | -1.080 | -1.128 | 0.659 | 0.265 | 0.797 | -0.945 |
| 158.7 | A | -2.443 | -1.947 | -2.876 | -0.191 | 0.098 | 0.053 |
| 161.1 | A | 1.472 | -0.635 | 0.529 | 0.885 | -0.940 | 0.325 |
| 167.3 | A | 0.702 | 0.732 | 2.761 | -0.521 | 0.293 | -0.871 |
| 168.8 | A | 1.902 | -0.108 | 0.772 | 0.552 | -0.986 | 0.697 |
| 170.1 | A | -1.038 | -1.107 | -1.731 | 0.697 | 0.358 | 0.704 |
| 173.1 | A | -0.560 | 0.106 | -0.642 | 0.065 | 0.925 | -0.139 |
| 175.3 | A | 0.902 | -1.993 | -0.191 | 1.216 | -1.781 | 0.613 |
| 180.1 | A | -1.876 | -2.191 | -2.075 | 0.064 | 1.231 | -0.207 |
| 183.9 | A | 1.214 | -0.848 | -1.285 | 0.651 | -0.165 | 1.085 |
| 195.9 | A | 0.788 | -0.155 | -0.333 | 0.908 | 1.419 | -0.372 |
| 197.4 | A | 0.471 | -0.162 | 1.047 | -0.049 | -1.670 | 0.550 |
| 200.0 | A | 0.775 | -0.889 | 1.332 | -0.626 | -2.315 | 0.536 |
| 203.8 | A | -1.268 | 0.214 | -2.025 | -0.932 | 1.456 | 0.439 |
| 210.0 | A | -0.419 | 1.030 | 0.143 | -0.940 | 1.161 | -1.185 |
| 212.1 | A | -2.536 | 0.980 | -0.828 | -1.458 | 2.133 | -1.272 |
| 215.4 | A | -0.217 | 1.301 | -1.443 | 1.629 | 0.410 | 0.098 |
| 218.6 | A | -1.762 | 1.467 | -0.976 | -1.747 | 3.307 | -0.743 |
| 228.5 | A | 0.946 | 2.391 | 1.059 | 0.563 | -1.184 | -0.568 |
| 234.6 | A | 1.882 | -1.963 | -1.682 | -2.925 | 5.796 | -0.397 |
| 241.6 | A | -2.864 | -2.044 | -1.508 | 1.773 | -1.521 | -0.235 |
| 245.6 | A | 1.666 | 3.347 | 2.806 | -2.339 | 0.360 | 1.230 |
| 247.9 | A | -1.159 | 0.126 | -0.976 | 3.303 | -4.951 | -0.188 |
| 253.5 | A | 1.167 | 0.295 | 1.045 | 1.250 | -0.342 | 0.635 |
| 257.7 | A | -9.930 | -6.491 | -11.083 | -4.595 | -2.464 | 3.602 |
| 259.9 | A | -0.129 | 0.179 | 1.607 | 2.523 | -1.704 | -0.735 |
| 264.6 | A | -1.153 | -3.461 | -0.554 | 1.260 | 0.764 | -2.601 |
| 278.8 | A | 0.577 | -0.114 | 0.024 | 0.409 | -0.807 | 1.237 |
| 283.3 | A | -0.446 | -1.877 | 1.977 | 1.255 | -0.116 | -1.628 |
| 286.1 | A | 2.021 | 0.239 | 0.397 | 1.041 | -0.031 | -2.183 |
| 293.7 | A | -0.445 | 0.749 | 3.855 | -0.237 | -0.327 | 0.009 |
| 295.7 | A | 1.824 | -2.480 | -1.666 | 0.652 | -1.221 | 1.338 |
| 297.4 | A | -2.161 | 2.654 | -2.019 | -0.217 | 0.793 | -0.617 |
| 307.7 | A | 6.195 | -3.267 | -1.538 | 0.350 | -1.153 | 3.502 |
| 309.1 | A | -0.603 | 5.417 | -1.437 | -0.593 | -0.882 | 0.763 |
| 314.3 | A | 2.966 | 4.885 | 3.157 | -0.081 | 0.221 | 0.957 |
| 317.9 | A | -2.184 | 3.787 | 1.626 | 0.107 | -1.307 | -0.856 |
| 337.5 | A | 3.297 | 0.513 | 2.251 | 1.764 | -0.798 | 0.667 |
| 342.3 | A | -0.768 | -3.356 | -1.092 | 0.983 | -0.658 | -0.638 |
| 351.5 | A | -1.106 | -1.167 | 2.306 | 2.588 | 2.219 | -1.641 |
| 359.6 | A | 2.987 | -2.713 | 1.090 | 1.159 | -1.644 | 0.872 |
| 405.6 | A | 1.665 | 1.476 | 1.346 | -0.691 | -1.538 | 1.033 |
| 414.2 | A | 2.537 | 1.953 | 4.319 | 0.156 | -2.057 | -0.417 |
| 418.3 | A | 1.218 | 0.799 | 1.860 | -1.512 | 0.919 | 0.191 |
| 418.8 | A | -2.976 | -2.389 | -1.759 | 1.781 | 1.047 | -1.588 |
| 423.1 | A | 2.423 | 5.314 | 5.826 | 0.380 | -2.292 | -2.199 |
| 424.5 | A | -0.530 | 1.585 | 1.740 | 0.974 | -1.084 | -1.363 |
| 435.4 | A | -2.447 | 3.597 | 1.612 | 2.377 | -3.079 | -0.787 |
| 437.8 | A | 10.672 | 9.552 | 17.722 | -5.235 | -5.226 | -2.387 |
| 440.5 | A | -2.552 | -2.135 | -3.970 | 4.322 | -0.228 | 0.164 |
| 448.3 | A | 1.485 | 0.739 | 1.004 | -1.848 | -1.267 | -0.322 |
| 455.9 | A | -8.723 | -7.803 | -13.323 | 0.942 | 2.169 | 1.145 |
| 459.6 | A | 0.549 | 2.070 | 3.094 | -0.948 | -0.732 | 0.161 |
| 467.7 | A | -2.922 | -0.139 | -4.200 | -0.504 | 0.149 | 1.818 |
| 472.0 | A | -1.778 | -0.025 | 1.005 | -2.192 | -0.821 | -1.022 |
| 474.8 | A | -3.183 | 3.732 | 2.722 | -2.620 | -6.128 | 0.291 |
| 485.2 | A | 1.732 | -0.845 | 3.056 | -4.819 | -1.609 | 2.681 |
| 491.0 | A | 4.475 | -2.145 | 1.921 | -4.928 | -1.355 | 3.042 |
| 498.8 | A | 0.157 | 1.585 | 1.264 | -0.621 | -1.116 | -1.914 |
| 504.0 | A | -5.631 | 1.148 | -5.013 | 1.596 | -1.029 | 0.041 |
| 507.6 | A | 1.899 | 0.536 | 1.599 | -1.972 | -0.526 | -0.134 |
| 510.8 | A | -1.393 | -1.199 | -4.378 | 1.469 | 1.665 | 1.203 |
| 515.5 | A | -2.673 | -3.106 | -5.735 | 0.632 | 1.521 | 1.910 |
| 536.2 | A | 1.329 | 0.595 | 2.320 | 0.808 | -1.539 | -0.209 |
| 569.7 | A | -1.545 | -0.941 | -1.355 | 0.451 | 0.928 | -0.182 |
| 582.3 | A | -2.088 | 1.316 | -0.705 | 0.691 | -0.137 | -0.829 |
| 686.4 | A | -6.122 | -4.595 | -10.760 | 0.375 | 4.301 | -0.628 |
| 694.3 | A | 0.319 | 0.430 | 2.552 | -0.238 | -2.051 | 0.775 |
| 700.0 | A | -16.324 | -12.411 | -19.888 | 2.476 | 1.424 | 1.004 |
| 708.4 | A | -21.404 | -16.025 | -21.445 | -1.455 | 1.271 | 4.356 |
| 715.4 | A | -9.026 | -8.810 | -8.463 | 1.134 | -1.664 | 4.713 |
| 724.8 | A | -5.593 | -0.163 | -0.451 | 1.159 | 3.488 | -3.521 |
| 729.9 | A | -8.634 | -6.193 | -10.894 | 2.392 | 2.022 | 2.051 |
| 735.3 | A | 3.655 | -0.028 | 3.705 | -0.556 | -2.577 | 0.643 |
| 739.1 | A | 13.107 | 6.899 | 9.397 | -0.154 | -0.990 | -1.626 |
| 741.0 | A | -20.595 | -24.354 | -27.098 | 5.584 | 1.704 | 2.794 |
| 744.1 | A | -3.610 | -0.658 | -2.218 | -0.466 | 1.191 | -0.008 |
| 762.0 | A | 2.089 | 7.036 | 3.403 | -1.576 | 0.691 | -1.108 |
| 764.2 | A | -4.263 | 0.775 | -0.752 | 0.156 | 2.882 | 0.351 |
| 766.0 | A | -6.273 | -2.157 | -5.698 | -0.880 | 1.140 | -0.755 |
| 774.2 | A | -11.630 | -9.941 | -14.091 | -0.464 | 0.525 | 3.184 |
| 775.7 | A | 7.622 | 6.109 | 7.290 | -0.875 | -2.311 | -1.031 |
| 778.5 | A | -12.819 | -8.094 | -17.095 | -0.670 | 1.904 | 1.888 |
| 787.1 | A | 3.078 | -1.514 | -0.213 | 1.610 | -1.939 | 1.517 |
| 793.4 | A | 0.246 | 3.648 | 2.239 | -0.820 | 1.678 | -0.848 |
| 798.3 | A | 1.793 | -1.196 | 0.417 | -1.359 | 2.115 | -0.304 |
| 914.1 | A | -4.094 | -3.445 | -4.576 | 0.496 | 0.427 | 1.086 |
| 971.5 | A | 0.600 | 1.237 | 5.977 | 0.841 | -0.783 | -0.640 |
| 991.6 | A | -0.355 | 1.253 | 0.286 | 1.385 | -2.387 | -1.831 |
| 1011.1 | A | 1.362 | -0.764 | 1.221 | 1.577 | -3.171 | 1.581 |

### The lines of a powder

A powder sees only a tensor's mean a and its anisotropy γ, summed in squares over any partners. The activity, here for each primitive cell, is 45a² + 7γ², and the depolarisation ratio is 3γ²/(45a² + 4γ²), which is 0.75 unless the mode keeps the whole symmetry. For the strongest line, at 258 cm⁻¹ (A), a² = 84.0532 and γ² = 137.6170 Å⁴/amu, so 45a² + 7γ² = 4745.71. A line's area is the activity times (ν₀ − ν)⁴ (n + 1)/ν, where ν₀ is the laser's 18,797 cm⁻¹ and n is the mode's occupation, here 0.410 at 300 K. These modes include polar ones. Light that is sent straight back makes a wave along its own path, whose field mixes those modes and moves some of their scattering to other frequencies. So the waves were found for 300 directions, and each one's scattering was shared among the modes that it is made of, with a weight of 1/(1 + (Δ/15 cm⁻¹)⁴) for its distance Δ from each. That usually lowers a polar line's activity, and mixing can raise it. The depolarisation ratios are those of the plain tensors. For this line the activity that is seen becomes 4639.18. As the share of the light that is sent straight back, this line's is 3187 × 10⁻⁹ per cm and steradian.

| cm⁻¹ | Symmetry | a² | γ² | Activity (Å⁴/amu) | Activity seen | Depolarisation | Area (strongest = 100) | Kinetic energy and motion |
| --- | --- | --- | --- | --- | --- | --- | --- | --- |
| 46.0 | A | 1.99 | 10.0 | 160 | 158 | 0.23 | 71.6 | Cu 42%, O 30% |
| 51.9 | A | 0.470 | 1.15 | 29.2 | 29.5 | 0.13 | 10.6 | Cu 85% |
| 53.4 | A | 0.0062 | 1.46 | 10.5 | 10.1 | 0.72 | 3.4 | Cu 89% |
| 57.2 | A | 0.0138 | 4.09 | 29.3 | 29.2 | 0.72 | 8.8 | Cu 86% |
| 59.6 | A | 0.204 | 1.41 | 19.1 | 19.7 | 0.29 | 5.5 | Cu 95% |
| 60.7 | A | 0.0046 | 2.77 | 19.6 | 19.3 | 0.74 | 5.2 | Cu 89% |
| 63.5 | A | 0.0051 | 1.23 | 8.83 | 7.35 | 0.72 | 1.8 | Cu 84% |
| 67.6 | A | 0.308 | 1.07 | 21.3 | 22.5 | 0.18 | 4.9 | Cu 53%, Ta 27% |
| 70.5 | A | 3.49 | 5.39 | 195 | 196 | 0.09 | 39.6 | Cu 62%, Ta 15% |
| 73.7 | A | 0.0093 | 0.740 | 5.60 | 6.08 | 0.66 | 1.1 | Cu 90% |
| 75.0 | A | 0.0926 | 1.38 | 13.8 | 11.4 | 0.43 | 2.1 | Cu 63%, O 16% |
| 76.1 | A | 0.0002 | 3.30 | 23.1 | 23.6 | 0.75 | 4.2 | Cu 89% |
| 78.5 | A | 0.0010 | 3.81 | 26.7 | 27.3 | 0.75 | 4.5 | Cu 66%, O 17% |
| 81.1 | A | 0.271 | 0.489 | 15.6 | 18.6 | 0.10 | 2.9 | Cu 90% |
| 82.8 | A | 1.94 | 7.68 | 141 | 140 | 0.20 | 21.2 | Cu 73% |
| 83.8 | A | 2.58 | 8.86 | 178 | 178 | 0.18 | 26.3 | Cu 72% |
| 85.4 | A | 0.0920 | 1.77 | 16.5 | 18.0 | 0.47 | 2.6 | Cu 82% |
| 86.1 | A | 0 | 1.37 | 9.58 | 8.16 | 0.75 | 1.1 | Cu 84% |
| 87.4 | A | 0.858 | 2.55 | 56.4 | 52.7 | 0.16 | 7.2 | Cu 83% |
| 89.2 | A | 0.260 | 1.28 | 20.7 | 21.5 | 0.23 | 2.8 | Cu 89% |
| 91.2 | A | 0.0990 | 3.44 | 28.5 | 28.8 | 0.57 | 3.6 | Cu 75% |
| 92.3 | A | 0.560 | 4.35 | 55.7 | 55.1 | 0.31 | 6.8 | Cu 76% |
| 96.2 | A | 0.112 | 0.255 | 6.84 | 6.64 | 0.13 | 0.8 | Cu 83% |
| 98.5 | A | 0.0879 | 1.47 | 14.2 | 15.4 | 0.45 | 1.7 | Cu 82% |
| 99.8 | A | 0.0463 | 0.663 | 6.73 | 6.68 | 0.42 | 0.7 | Cu 74% |
| 101.9 | A | 0.213 | 3.01 | 30.6 | 29.3 | 0.42 | 3.0 | Cu 78% |
| 103.5 | A | 0.0388 | 1.36 | 11.3 | 18.1 | 0.57 | 1.8 | Cu 81% |
| 105.2 | A | 0.566 | 1.27 | 34.4 | 39.7 | 0.12 | 3.9 | Cu 85% |
| 105.9 | A | 0.113 | 4.10 | 33.7 | 42.0 | 0.57 | 4.1 | Cu 80% |
| 108.1 | A | 0.658 | 3.34 | 53.0 | 36.9 | 0.23 | 3.4 | Cu 73% |
| 108.3 | A | 0.439 | 3.24 | 42.5 | 39.5 | 0.30 | 3.7 | Cu 76% |
| 111.3 | A | 0.575 | 2.38 | 42.5 | 40.5 | 0.20 | 3.6 | Cu 83% |
| 111.9 | A | 0.898 | 2.15 | 55.5 | 53.6 | 0.13 | 4.7 | Cu 81% |
| 114.9 | A | 0.499 | 1.54 | 33.3 | 32.4 | 0.16 | 2.7 | Cu 63%, O 17% |
| 115.2 | A | 1.67 | 8.22 | 133 | 141 | 0.23 | 11.7 | Cu 74% |
| 118.8 | A | 3.90 | 6.99 | 224 | 218 | 0.10 | 17.1 | Cu 74%, O 15% |
| 123.8 | A | 0.0368 | 6.59 | 47.8 | 46.5 | 0.71 | 3.4 | Cu 68%, O 17% |
| 125.8 | A | 0.785 | 0.665 | 40.0 | 41.2 | 0.05 | 2.9 | Cu 80% |
| 128.1 | A | 0.0396 | 2.30 | 17.9 | 18.6 | 0.63 | 1.3 | Cu 71%, O 18% |
| 132.0 | A | 0.148 | 3.46 | 30.9 | 30.8 | 0.51 | 2.0 | Cu 74% |
| 133.9 | A | 0.484 | 7.77 | 76.1 | 72.2 | 0.44 | 4.6 | Cu 71%, O 16% |
| 135.7 | A | 0.0968 | 4.97 | 39.1 | 42.3 | 0.62 | 2.6 | Cu 72%, O 19% |
| 137.9 | A | 0.194 | 3.92 | 36.1 | 39.9 | 0.48 | 2.4 | Cu 78% |
| 141.4 | A | 2.46 | 9.44 | 177 | 167 | 0.19 | 9.7 | Cu 72%, O 25% |
| 142.6 | A | 1.50 | 15.8 | 178 | 186 | 0.36 | 10.6 | Cu 64%, O 20% |
| 144.7 | A | 1.73 | 5.15 | 114 | 113 | 0.16 | 6.3 | Cu 74%, O 18% |
| 146.0 | A | 0.195 | 0.932 | 15.3 | 33.4 | 0.22 | 1.8 | Cu 45%, O 42% |
| 148.6 | A | 0.0973 | 0.785 | 9.87 | 12.9 | 0.31 | 0.7 | Cu 72%, O 19% |
| 151.7 | A | 2.46 | 5.23 | 147 | 130 | 0.12 | 6.7 | Cu 70%, O 23% |
| 152.9 | A | 0.254 | 3.63 | 36.8 | 81.7 | 0.42 | 4.1 | Cu 60%, O 28% |
| 154.2 | A | 9.50 | 20.8 | 573 | 535 | 0.12 | 26.8 | Cu 54%, O 37% |
| 156.6 | A | 0.267 | 7.91 | 67.3 | 70.8 | 0.54 | 3.4 | Cu 75%, O 16% |
| 158.7 | A | 5.87 | 0.795 | 270 | 259 | 0.01 | 12.3 | Cu 60%, O 34% |
| 161.1 | A | 0.207 | 8.66 | 69.9 | 61.4 | 0.59 | 2.9 | Cu 53%, O 34% |
| 167.3 | A | 1.96 | 7.53 | 141 | 125 | 0.19 | 5.5 | Cu 67%, O 28% |
| 168.8 | A | 0.732 | 8.33 | 91.3 | 117 | 0.38 | 5.0 | Cu 49%, O 38% |
| 170.1 | A | 1.67 | 3.76 | 101 | 94.6 | 0.13 | 4.0 | Cu 53%, O 37% |
| 173.1 | A | 0.133 | 3.14 | 28.0 | 23.3 | 0.51 | 1.0 | Cu 58%, O 36% |
| 175.3 | A | 0.183 | 21.5 | 159 | 168 | 0.68 | 6.7 | Cu 53%, O 32% |
| 180.1 | A | 4.19 | 4.76 | 222 | 222 | 0.07 | 8.5 | Cu 50%, O 36% |
| 183.9 | A | 0.0939 | 10.2 | 75.8 | 91.3 | 0.68 | 3.4 | O 48%, Cu 30%, As 15% |
| 195.9 | A | 0.0100 | 10.0 | 70.6 | 95.0 | 0.74 | 3.2 | O 48%, Cu 34% |
| 197.4 | A | 0.204 | 10.4 | 81.8 | 72.1 | 0.61 | 2.4 | O 37%, Cu 37%, As 23% |
| 200.0 | A | 0.165 | 22.1 | 162 | 129 | 0.69 | 4.2 | O 44%, Cu 31% |
| 203.8 | A | 1.05 | 13.4 | 141 | 132 | 0.40 | 4.1 | O 43%, Cu 36%, As 15% |
| 210.0 | A | 0.0631 | 12.5 | 90.4 | 90.6 | 0.71 | 2.7 | O 52%, As 17%, Cu 16% |
| 212.1 | A | 0.632 | 34.2 | 268 | 248 | 0.62 | 7.3 | O 58%, Cu 21%, As 16% |
| 215.4 | A | 0.0144 | 14.2 | 99.8 | 97.0 | 0.74 | 2.8 | O 49%, Cu 23%, As 18% |
| 218.6 | A | 0.179 | 52.1 | 373 | 374 | 0.72 | 10.5 | O 58%, As 21% |
| 228.5 | A | 2.15 | 8.06 | 153 | 183 | 0.19 | 4.8 | O 63%, As 18%, Cu 16% |
| 234.6 | A | 0.345 | 141 | 1000 | 969 | 0.73 | 24.2 | O 65%, Cu 19% |
| 241.6 | A | 4.57 | 17.9 | 331 | 322 | 0.19 | 7.7 | O 65%, Cu 18% |
| 245.6 | A | 6.79 | 23.6 | 471 | 540 | 0.18 | 12.5 | O 84% |
| 247.9 | A | 0.448 | 108 | 775 | 687 | 0.72 | 15.7 | O 60%, Cu 20% |
| 253.5 | A | 0.699 | 6.92 | 79.9 | 146 | 0.35 | 3.2 | O 70% |
| 257.7 | A | 84.1 | 138 | 4746 | 4639 | 0.10 | 100.0 | O 83% |
| 259.9 | A | 0.305 | 32.0 | 238 | 280 | 0.68 | 5.9 | O 76%, Cu 17% |
| 264.6 | A | 2.97 | 33.9 | 371 | 372 | 0.38 | 7.7 | O 81% |
| 278.8 | A | 0.0264 | 7.45 | 53.3 | 59.7 | 0.72 | 1.1 | O 63%, Cu 16% |
| 283.3 | A | 0.0133 | 24.1 | 169 | 159 | 0.75 | 3.0 | O 72%, Cu 18% |
| 286.1 | A | 0.785 | 20.5 | 179 | 183 | 0.52 | 3.3 | O 73%, Cu 20% |
| 293.7 | A | 1.92 | 15.3 | 193 | 205 | 0.31 | 3.6 | O 74% |
| 295.7 | A | 0.599 | 26.8 | 215 | 223 | 0.60 | 3.9 | O 67%, Cu 16% |
| 297.4 | A | 0.259 | 25.7 | 191 | 208 | 0.67 | 3.6 | O 75% |
| 307.7 | A | 0.215 | 117 | 831 | 759 | 0.73 | 12.5 | O 72%, Cu 15% |
| 309.1 | A | 1.27 | 47.1 | 387 | 508 | 0.58 | 8.3 | O 74% |
| 314.3 | A | 13.5 | 6.27 | 650 | 624 | 0.03 | 9.9 | O 79% |
| 317.9 | A | 1.16 | 34.8 | 295 | 244 | 0.55 | 3.8 | O 61%, Cu 21% |
| 337.5 | A | 4.08 | 18.5 | 313 | 274 | 0.22 | 3.9 | O 63%, Cu 20% |
| 342.3 | A | 3.02 | 11.4 | 216 | 239 | 0.19 | 3.4 | O 62%, Cu 22% |
| 351.5 | A | 0.0001 | 54.8 | 384 | 382 | 0.75 | 5.2 | O 72%, Cu 19% |
| 359.6 | A | 0.207 | 39.7 | 287 | 284 | 0.71 | 3.7 | O 69% |
| 405.6 | A | 2.24 | 11.8 | 183 | 191 | 0.24 | 2.1 | O 92% |
| 414.2 | A | 8.62 | 17.8 | 513 | 491 | 0.12 | 5.2 | O 82% |
| 418.3 | A | 1.67 | 10.4 | 148 | 268 | 0.27 | 2.8 | O 84% |
| 418.8 | A | 5.64 | 21.5 | 404 | 383 | 0.19 | 4.0 | O 91% |
| 423.1 | A | 20.4 | 40.8 | 1205 | 1136 | 0.11 | 11.7 | O 93% |
| 424.5 | A | 0.868 | 16.8 | 156 | 155 | 0.47 | 1.6 | O 89% |
| 435.4 | A | 0.848 | 75.7 | 568 | 630 | 0.67 | 6.3 | O 91% |
| 437.8 | A | 160 | 240 | 8880 | 8920 | 0.09 | 88.0 | O 94% |
| 440.5 | A | 8.33 | 59.1 | 788 | 693 | 0.29 | 6.8 | O 88% |
| 448.3 | A | 1.16 | 15.8 | 163 | 243 | 0.41 | 2.3 | O 88% |
| 455.9 | A | 99.0 | 46.9 | 4783 | 4702 | 0.03 | 43.9 | O 92% |
| 459.6 | A | 3.63 | 9.30 | 228 | 205 | 0.14 | 1.9 | O 73%, Cu 21% |
| 467.7 | A | 5.86 | 23.7 | 429 | 374 | 0.20 | 3.4 | O 88% |
| 472.0 | A | 0.0709 | 25.5 | 182 | 445 | 0.73 | 4.0 | O 83% |
| 474.8 | A | 1.19 | 175 | 1281 | 1067 | 0.70 | 9.4 | O 79%, Cu 17% |
| 485.2 | A | 1.73 | 111 | 853 | 691 | 0.64 | 5.9 | O 78%, Cu 20% |
| 491.0 | A | 2.01 | 140 | 1067 | 1181 | 0.65 | 10.0 | O 77%, Cu 20% |
| 498.8 | A | 1.00 | 17.6 | 168 | 265 | 0.46 | 2.2 | O 82%, Cu 16% |
| 504.0 | A | 10.0 | 53.0 | 822 | 632 | 0.24 | 5.1 | O 78%, Cu 20% |
| 507.6 | A | 1.81 | 14.1 | 180 | 256 | 0.31 | 2.1 | O 79%, Cu 19% |
| 510.8 | A | 5.40 | 28.7 | 444 | 536 | 0.24 | 4.3 | O 82%, Cu 15% |
| 515.5 | A | 14.7 | 27.3 | 854 | 672 | 0.11 | 5.3 | O 81%, Cu 18% |
| 536.2 | A | 2.00 | 11.4 | 170 | 166 | 0.25 | 1.2 | O 75%, P 22% |
| 569.7 | A | 1.64 | 3.58 | 98.8 | 105 | 0.12 | 0.7 | O 81% |
| 582.3 | A | 0.242 | 12.3 | 97.3 | 90.9 | 0.61 | 0.6 | O 77%, P 18% |
| 686.4 | A | 51.3 | 88.0 | 2923 | 2995 | 0.10 | 16.3 | O 89% |
| 694.3 | A | 1.21 | 19.3 | 190 | 2506 | 0.44 | 13.4 | O 88% |
| 700.0 | A | 263 | 69.5 | 12307 | 13172 | 0.02 | 69.7 | O 93% |
| 708.4 | A | 385 | 97.3 | 18012 | 13847 | 0.02 | 72.2 | O 93% |
| 715.4 | A | 76.9 | 79.1 | 4012 | 4085 | 0.06 | 21.0 | O 94% |
| 724.8 | A | 4.28 | 106 | 933 | 1253 | 0.52 | 6.3 | O 76%, V 23% |
| 729.9 | A | 73.5 | 58.6 | 3718 | 3769 | 0.05 | 18.9 | O 89% |
| 735.3 | A | 5.97 | 35.8 | 520 | 1327 | 0.26 | 6.6 | O 85% |
| 739.1 | A | 96.1 | 40.2 | 4604 | 10021 | 0.03 | 49.5 | O 88% |
| 741.0 | A | 577 | 158 | 27058 | 18039 | 0.02 | 88.8 | O 85% |
| 744.1 | A | 4.67 | 11.5 | 290 | 2266 | 0.13 | 11.1 | O 83%, As 17% |
| 762.0 | A | 17.4 | 32.3 | 1011 | 1019 | 0.11 | 4.8 | O 81% |
| 764.2 | A | 2.00 | 45.4 | 408 | 1010 | 0.50 | 4.8 | O 83%, As 16% |
| 766.0 | A | 22.2 | 22.8 | 1158 | 1093 | 0.06 | 5.2 | O 85% |
| 774.2 | A | 141 | 45.0 | 6674 | 6239 | 0.02 | 29.1 | O 91% |
| 775.7 | A | 49.1 | 23.4 | 2373 | 4293 | 0.03 | 20.0 | O 83%, As 17% |
| 778.5 | A | 161 | 83.7 | 7809 | 5024 | 0.03 | 23.2 | O 86% |
| 787.1 | A | 0.203 | 42.8 | 308 | 527 | 0.71 | 2.4 | O 81%, As 18% |
| 793.4 | A | 4.18 | 21.4 | 338 | 359 | 0.23 | 1.6 | O 80%, As 20% |
| 798.3 | A | 0.114 | 25.9 | 187 | 181 | 0.71 | 0.8 | O 80%, As 19% |
| 914.1 | A | 16.3 | 5.79 | 774 | 778 | 0.02 | 2.9 | O 99%; stretches P–O |
| 971.5 | A | 6.78 | 31.1 | 523 | 508 | 0.22 | 1.8 | O 60%, P 39%; stretches P–O |
| 991.6 | A | 0.156 | 34.9 | 251 | 241 | 0.71 | 0.8 | O 59%, P 41%; stretches P–O |
| 1011.1 | A | 0.367 | 49.4 | 362 | 362 | 0.69 | 1.2 | O 58%, P 42%; stretches P–O |

The Raman tensors are static ones, which hold for a laser well below the crystal's electronic transitions. On its k-mesh, r²SCAN+rVV10 gives 0.61 eV for both the gap and the smallest direct gap. The r²SCAN run for the field gives a gap of 0.62 eV on its own mesh. The laser's 2.33 eV is above every gap calculated here, so the crystal is likely to absorb the light and scatter it resonantly.

These gaps are only a guide to where absorption starts, since semilocal functionals tend to make gaps too small, a k-mesh can miss the band edges, and excitons are left out. The modes' frequencies and symmetries don't depend on the laser, but the strengths are those of scattering far from resonance, and a spectrum measured with this laser may have different ones.

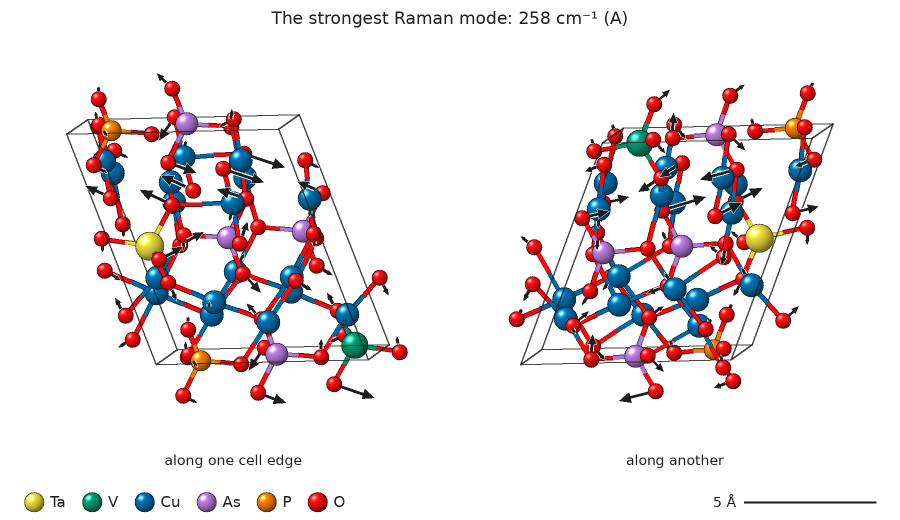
The strongest Raman mode of polymorph S51 of TaVCu18As3PO24, at 258 cm⁻¹ (A). Its kinetic energy and motion: O 83%. The arrows give the atoms' displacements, much enlarged and seen along two edges of the cell. Those under 15% of the largest are left out.

With each line a Lorentzian of 6 cm⁻¹, an assumed width, the spectrum's peaks are as follows, in % of the tallest.

| cm⁻¹ | Height |
| --- | --- |
| 46 | 55.8 |
| 58 | 19.8 |
| 70 | 37.6 |
| 84 | 44.5 |
| 108 | 16.8 |
| 116 | 22.0 |
| 118 | 21.9 |
| 142 | 22.6 |
| 154 | 32.7 |
| 168 | 14.1 |
| 175 | 11.2 |
| 180 | 11.1 |
| 200 | 8.2 |
| 212 | 11.1 |
| 218 | 12.2 |
| 235 | 22.5 |
| 247 | 27.1 |
| 258 | 79.6 |
| 285 | 6.4 |
| 296 | 9.0 |
| 308 | 17.2 |
| 314 | 12.4 |
| 338 | 4.6 |
| 342 | 4.4 |
| 352 | 5.0 |
| 360 | 3.8 |
| 406 | 3.5 |
| 423 | 14.9 |
| 438 | 71.3 |
| 456 | 35.3 |
| 474 | 11.1 |
| 486 | 7.7 |
| 491 | 9.7 |
| 504 | 6.5 |
| 511 | 6.3 |
| 515 | 5.9 |
| 536 | 1.4 |
| 570 | 0.8 |
| 582 | 0.8 |
| 687 | 17.2 |
| 700 | 60.7 |
| 708 | 62.7 |
| 730 | 27.1 |
| 740 | 100.0 |
| 765 | 14.5 |
| 775 | 42.8 |
| 914 | 2.2 |
| 972 | 1.4 |
| 992 | 0.7 |
| 1011 | 0.9 |

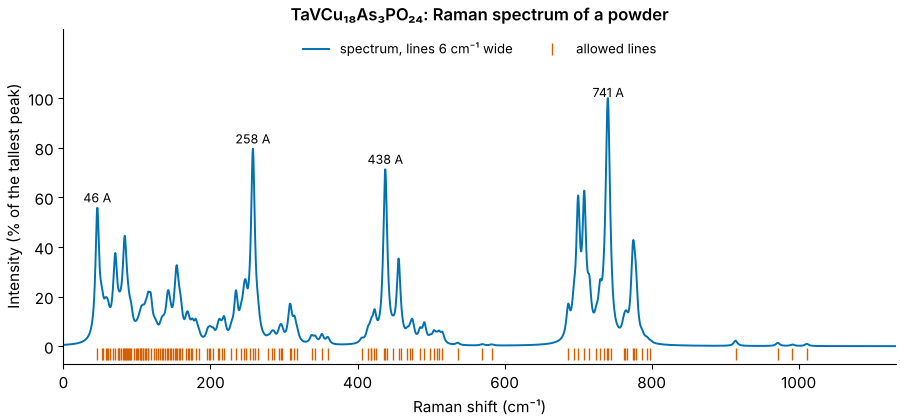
The Stokes Raman spectrum of a powder of polymorph S51 of TaVCu18As3PO24, for a laser at 532 nm and 300 K, with resonance left out, with an assumed width of 6 cm⁻¹. The ticks mark every real line that symmetry allows.

### Error bars

Strong modes were repeated from a mesh of 5×5×4, which returned:

| cm⁻¹ | Symmetry | Q | At +Q | At −Q |
| --- | --- | --- | --- | --- |
| 741.0 | A | 0.2151 | 7.054919 6.922853 7.535128 -0.203128 -0.243203 -0.045856 | 7.257933 7.162976 7.802861 -0.258243 -0.260260 -0.073614 |
| 234.6 | A | 0.4357 | 7.176295 7.020146 7.656798 -0.257512 -0.193660 -0.064089 | 7.138719 7.059823 7.690705 -0.199413 -0.309426 -0.056179 |

Of its k-points, the first of these modes' main run printed:

```
solved inside a basis spanned on kpoints, on 4×4×4 k-points, taken by the longest dipole's decay: ε∞ is read to err by 7.3e-2, Z* by 1.2e-1 e
```

Of its k-points, its repeat printed:

```
solved inside a basis spanned on kpoints, on 6×6×4 k-points, taken by the longest dipole's decay: ε∞ is read to err by 6.5e-2, Z* by 1.2e-1 e
```

For the mode at 741 cm⁻¹ (A), the tensor above, which is averaged over the symmetry, has a summed square of 1835 Å⁴/amu. Times (8πQ/V)², with V = 549.31 Å³, that is 0.1777 for the change in ε∞. The repeat gives 0.1788, which differs by 1%, rounded up. For the mode at 235 cm⁻¹ (A), the tensor above, which is averaged over the symmetry, has a summed square of 94.83 Å⁴/amu. Times (8πQ/V)², with V = 549.31 Å³, that is 0.03768 for the change in ε∞. The repeat gives 0.03782, which differs by 1%, rounded up. The areas are uncertain by about as much.

The error bars are numerical, and rounded up. They leave out the functional's own error, which is usually the larger, and all effects of temperature.

```
Our DFT code, r²SCAN, ε∞ of a frozen mode: 48 atoms (P1 at rest), 4×4×3 k-points, 500 eV, 7.9 min (median of 282 runs) on one NVIDIA H100 GPU; the unmoved cell's ε∞ took 23 s, but in a newer build
Our DFT code, r²SCAN, ε∞ of a frozen mode, from a finer mesh: 48 atoms (P1 at rest), 5×5×4 k-points, 500 eV, 17.1 min (median of 4 runs) on one NVIDIA H100 GPU
```

### Limits

The polarisability is the static one. Widths are assumed, and overtones and longitudinal lines are left out.

## The vibrations under pressure: polymorph S51 of TaVCu18As3PO24

The modes are from r²SCAN+rVV10, in our DFT code.

Pressure shortens bonds and usually raises their frequencies, and a mode that falls instead may point to a coming distortion. The elastic constants and the atoms' shifts under strain, from strained cells, gave the cell and the atoms for a small pressure of each sign. Each of those cells then had its force constants calculated as the relaxed one had, by displacements of 0.015 Å in r²SCAN+rVV10, in our DFT code.

### The squeezed cell

Its vectors, as rows in Å, are:

```
 8.1850  -0.0428   0.0146
-2.7802   7.7405  -0.0042
-2.3347  -3.4957   8.5778
```

It returned this stress in GPa, positive in tension:

```
-0.9839   0.0017   0.0072
 0.0017  -0.9978   0.0046
 0.0072   0.0046  -0.9816
```

So its pressure is +0.9876 GPa from the relaxed cell's 0.0002, at a volume -1.20% from it. The largest force left on an atom is 9.0 meV/Å. Its displaced cells returned these forces in eV/Å, with the shifts in Å:

```
at rest
O1 0.00068 0.00761 -0.00263
O2 -0.00090 -0.00146 0.00122
O3 -0.00124 -0.00321 0.00156
O4 -0.00043 -0.00303 0.00018
O5 0.00054 0.00207 -0.00216
O6 0.00009 -0.00210 -0.00066
O7 -0.00159 -0.00066 -0.00164
O8 0.00186 0.00030 0.00093
O9 -0.00045 0.00264 -0.00072
O10 -0.00348 -0.00126 0.00817
O11 -0.00028 0.00196 0.00091
O12 0.00002 0.00384 -0.00187
O13 -0.00381 0.00268 0.00304
O14 0.00130 -0.00227 -0.00147
O15 -0.00082 0.00283 -0.00274
O16 0.00319 0.00022 0.00194
O17 0.00030 0.00233 -0.00033
O18 0.00146 -0.00356 0.00163
O19 -0.00002 -0.00261 0.00053
O20 0.00341 0.00176 -0.00762
O21 -0.00173 0.00212 0.00197
O22 0.00467 -0.00324 -0.00139
O23 -0.00215 0.00010 -0.00190
O24 0.00057 -0.00267 0.00205
P1 -0.00268 -0.00038 -0.00245
V1 0.00046 0.00121 -0.00070
Cu1 0.00148 -0.00061 0.00107
Cu2 -0.00153 0.00125 0.00208
Cu3 -0.00134 0.00071 -0.00199
Cu4 0.00093 -0.00130 -0.00066
Cu5 -0.00001 -0.00079 0.00006
Cu6 -0.00037 0.00051 0.00125
Cu7 0.00038 -0.00143 0.00107
Cu8 -0.00065 0.00301 -0.00124
Cu9 -0.00014 0.00023 0.00075
Cu10 -0.00005 -0.00189 -0.00048
Cu11 0.00026 0.00002 0.00024
Cu12 0.00069 -0.00035 -0.00100
Cu13 0.00019 -0.00035 0.00000
Cu14 -0.00120 0.00229 0.00029
Cu15 0.00009 0.00201 -0.00102
Cu16 0.00002 -0.00357 0.00122
Cu17 -0.00063 0.00003 0.00006
Cu18 -0.00039 -0.00136 0.00122
As1 0.00148 0.00121 0.00021
As2 -0.00088 -0.00151 0.00022
As3 0.00210 0.00097 0.00226
Ta1 0.00063 -0.00425 -0.00146

O1 moved by 0.01500 -0.00008 0.00003
O1 -0.05502 0.00956 0.04357
O2 -0.00273 -0.00748 0.00182
O3 -0.00254 -0.00217 0.00021
O4 -0.00047 -0.00320 -0.00023
O5 0.00069 0.00204 -0.00226
O6 0.00003 0.00122 -0.00074
O7 -0.00518 0.00136 0.00008
O8 0.00131 0.00031 0.00080
O9 0.00033 0.00339 -0.00068
O10 -0.01323 0.00661 0.00913
O11 -0.00002 0.00188 0.00121
O12 -0.00120 0.00377 -0.00486
O13 -0.00684 0.00290 -0.00183
O14 -0.00179 -0.00661 0.00249
O15 -0.00116 0.00247 -0.00414
O16 -0.00239 -0.00180 -0.00391
O17 -0.00017 0.00219 -0.00019
O18 0.01864 -0.00089 0.00530
O19 -0.00031 -0.00321 0.00035
O20 0.00346 0.00192 -0.00776
O21 -0.00158 0.00244 0.00194
O22 0.01673 -0.00401 -0.00165
O23 -0.00264 -0.00018 -0.00191
O24 0.00936 -0.00285 0.00151
P1 -0.00226 0.00089 -0.00091
V1 0.00003 0.00050 -0.00133
Cu1 -0.00096 -0.00008 0.00209
Cu2 0.01298 -0.01547 -0.03090
Cu3 0.00592 0.00183 -0.00684
Cu4 0.00090 -0.00126 -0.00067
Cu5 -0.00082 -0.00298 0.00027
Cu6 0.00092 0.00013 0.00057
Cu7 0.00091 -0.00177 0.00155
Cu8 -0.00087 0.00291 -0.00125
Cu9 0.00006 -0.00025 0.00063
Cu10 -0.00057 -0.00287 0.00061
Cu11 -0.00040 -0.00104 0.00039
Cu12 0.00063 -0.00060 -0.00017
Cu13 0.00045 0.00055 0.00103
Cu14 -0.00133 0.00332 -0.00023
Cu15 0.00070 0.00267 -0.00036
Cu16 0.00012 -0.00321 0.00191
Cu17 -0.00021 0.00007 -0.00022
Cu18 0.00053 -0.00147 0.00104
As1 0.00079 0.00162 -0.00088
As2 0.00235 -0.00281 -0.00147
As3 -0.00651 0.00103 0.00381
Ta1 0.03338 0.00865 -0.00690

O1 moved by -0.01500 0.00008 -0.00003
O1 0.05829 0.00861 -0.04982
O2 0.00087 0.00455 0.00062
O3 0.00003 -0.00421 0.00288
O4 -0.00039 -0.00287 0.00055
O5 0.00037 0.00210 -0.00207
O6 0.00013 -0.00547 -0.00054
O7 0.00197 -0.00282 -0.00355
O8 0.00241 0.00026 0.00106
O9 -0.00123 0.00188 -0.00074
O10 0.00616 -0.00887 0.00717
O11 -0.00054 0.00203 0.00058
O12 0.00122 0.00389 0.00107
O13 -0.00073 0.00243 0.00787
O14 0.00447 0.00209 -0.00544
O15 -0.00050 0.00319 -0.00137
O16 0.00892 0.00237 0.00783
O17 0.00078 0.00246 -0.00046
O18 -0.01618 -0.00627 -0.00211
O19 0.00026 -0.00203 0.00068
O20 0.00337 0.00160 -0.00750
O21 -0.00189 0.00180 0.00200
O22 -0.00717 -0.00248 -0.00096
O23 -0.00168 0.00040 -0.00193
O24 -0.00813 -0.00254 0.00245
P1 -0.00308 -0.00160 -0.00389
V1 0.00090 0.00186 -0.00004
Cu1 0.00390 -0.00115 0.00004
Cu2 -0.01647 0.01820 0.03521
Cu3 -0.00950 -0.00052 0.00354
Cu4 0.00096 -0.00133 -0.00064
Cu5 0.00087 0.00142 -0.00016
Cu6 -0.00165 0.00092 0.00198
Cu7 -0.00016 -0.00110 0.00059
Cu8 -0.00045 0.00308 -0.00119
Cu9 -0.00034 0.00069 0.00086
Cu10 0.00047 -0.00097 -0.00148
Cu11 0.00093 0.00108 0.00009
Cu12 0.00074 -0.00010 -0.00182
Cu13 -0.00008 -0.00125 -0.00101
Cu14 -0.00105 0.00124 0.00082
Cu15 -0.00051 0.00133 -0.00170
Cu16 -0.00009 -0.00392 0.00056
Cu17 -0.00105 0.00001 0.00035
Cu18 -0.00132 -0.00129 0.00146
As1 0.00220 0.00079 0.00137
As2 -0.00411 -0.00017 0.00189
As3 0.01062 0.00097 0.00064
Ta1 -0.03253 -0.02029 0.00427

O1 moved by -0.00507 0.01412 -0.00001
O1 0.01610 -0.41841 -0.00754
O2 -0.00309 0.02352 0.00106
O3 0.00002 -0.00441 0.00316
O4 -0.00076 -0.00137 0.00288
O5 0.00092 0.00241 -0.00188
O6 0.00251 0.00147 -0.00232
O7 -0.00058 -0.00575 -0.00060
O8 0.00301 0.00482 0.00104
O9 -0.00051 0.00370 -0.00081
O10 0.03669 -0.00188 -0.00110
O11 0.00026 0.00226 0.00043
O12 0.00127 0.00318 -0.00393
O13 0.00036 0.00086 -0.00285
O14 -0.01040 0.01117 0.02179
O15 -0.00091 0.00337 -0.00457
O16 -0.01623 0.00008 -0.02860
O17 0.00209 0.00642 -0.00114
O18 -0.00085 -0.00463 0.00134
O19 0.00001 -0.00401 0.00204
O20 0.00338 0.00212 -0.00675
O21 -0.00167 0.00351 0.00351
O22 -0.00290 -0.00340 -0.00190
O23 -0.00270 -0.00176 -0.00217
O24 -0.00737 -0.00291 0.00485
P1 -0.00303 0.00251 0.00110
V1 0.00050 0.00169 -0.00067
Cu1 0.00157 -0.00089 0.00229
Cu2 -0.01141 0.02363 0.03893
Cu3 -0.01514 0.00048 0.00763
Cu4 0.00115 -0.00180 -0.00141
Cu5 0.00651 -0.00028 0.01203
Cu6 -0.00096 -0.00089 -0.00009
Cu7 0.00077 -0.00163 0.00150
Cu8 0.00000 0.00126 -0.00087
Cu9 0.00092 -0.00181 0.00255
Cu10 -0.00015 0.00188 -0.00370
Cu11 -0.00070 -0.00012 0.00012
Cu12 0.00121 -0.00218 -0.00228
Cu13 -0.00110 0.00086 -0.00100
Cu14 0.00100 0.00345 0.00005
Cu15 -0.00090 0.00369 -0.00290
Cu16 -0.00047 -0.00481 0.00020
Cu17 0.00037 0.00080 -0.00020
Cu18 -0.00046 0.00100 0.00288
As1 0.00090 -0.00138 -0.00021
As2 -0.00862 -0.01261 0.00020
As3 0.00553 -0.00234 0.00243
Ta1 0.00387 0.36916 -0.03452

O1 moved by 0.00507 -0.01412 0.00001
O1 -0.01863 0.40874 0.00936
O2 0.00140 -0.02713 0.00123
O3 -0.00249 -0.00201 0.00000
O4 -0.00011 -0.00465 -0.00245
O5 0.00016 0.00175 -0.00244
O6 -0.00241 -0.00571 0.00107
O7 -0.00257 0.00437 -0.00300
O8 0.00068 -0.00422 0.00079
O9 -0.00037 0.00163 -0.00062
O10 -0.04231 -0.00081 0.01721
O11 -0.00083 0.00166 0.00137
O12 -0.00120 0.00443 0.00012
O13 -0.00782 0.00450 0.00864
O14 0.01258 -0.01519 -0.02396
O15 -0.00076 0.00229 -0.00099
O16 0.02196 0.00038 0.03156
O17 -0.00150 -0.00176 0.00049
O18 0.00389 -0.00245 0.00195
O19 -0.00005 -0.00126 -0.00096
O20 0.00342 0.00141 -0.00847
O21 -0.00179 0.00076 0.00047
O22 0.01220 -0.00305 -0.00081
O23 -0.00163 0.00195 -0.00166
O24 0.00851 -0.00244 -0.00077
P1 -0.00232 -0.00314 -0.00585
V1 0.00043 0.00070 -0.00075
Cu1 0.00135 -0.00032 -0.00013
Cu2 0.00893 -0.02168 -0.03697
Cu3 0.01232 0.00078 -0.01152
Cu4 0.00071 -0.00080 0.00009
Cu5 -0.00638 -0.00145 -0.01176
Cu6 0.00026 0.00188 0.00260
Cu7 -0.00001 -0.00126 0.00064
Cu8 -0.00129 0.00470 -0.00157
Cu9 -0.00120 0.00216 -0.00109
Cu10 -0.00001 -0.00557 0.00279
Cu11 0.00122 0.00014 0.00035
Cu12 0.00018 0.00143 0.00036
Cu13 0.00141 -0.00155 0.00092
Cu14 -0.00333 0.00119 0.00053
Cu15 0.00106 0.00033 0.00075
Cu16 0.00050 -0.00235 0.00224
Cu17 -0.00154 -0.00073 0.00028
Cu18 -0.00034 -0.00368 -0.00031
As1 0.00209 0.00370 0.00062
As2 0.00697 0.00958 0.00024
As3 -0.00138 0.00417 0.00208
Ta1 0.00005 -0.35141 0.02732

O1 moved by -0.00367 -0.00549 0.01347
O1 0.05723 0.17427 -0.14853
O2 -0.00041 -0.00430 -0.00396
O3 -0.00268 -0.00248 -0.00088
O4 -0.00062 -0.00146 0.00242
O5 0.00067 0.00226 -0.00177
O6 -0.00101 -0.00735 -0.00077
O7 -0.00040 -0.00244 -0.00845
O8 0.00156 0.00003 -0.00009
O9 -0.00075 0.00092 -0.00191
O10 -0.02078 -0.00635 0.01169
O11 -0.00102 0.00270 0.00115
O12 -0.00315 0.00213 0.00545
O13 -0.01534 0.00433 0.03007
O14 0.01075 -0.00162 -0.02151
O15 -0.00039 0.00300 0.00226
O16 0.01230 -0.00572 0.01065
O17 0.00049 0.00109 -0.00090
O18 -0.00585 -0.00441 -0.00340
O19 -0.00068 -0.00006 0.00124
O20 0.00297 0.00121 -0.00716
O21 -0.00209 0.00215 0.00245
O22 0.01090 -0.00353 -0.00451
O23 0.00010 0.00041 -0.00055
O24 -0.00617 -0.00224 -0.00041
P1 0.00164 -0.00737 -0.01362
V1 -0.00052 0.00223 -0.00476
Cu1 0.00371 -0.00090 -0.00202
Cu2 -0.02830 0.04432 0.09833
Cu3 -0.00188 0.00027 -0.00094
Cu4 0.00058 -0.00101 -0.00080
Cu5 -0.00298 -0.00228 -0.00723
Cu6 0.00087 0.00107 0.00332
Cu7 0.00001 -0.00012 0.00028
Cu8 -0.00105 0.00388 -0.00113
Cu9 0.00057 0.00096 0.00127
Cu10 -0.00155 -0.00162 0.00454
Cu11 0.00127 0.00088 -0.00032
Cu12 0.00051 0.00080 -0.00115
Cu13 0.00116 0.00037 0.00139
Cu14 -0.00266 0.00136 0.00124
Cu15 0.00134 0.00119 0.00064
Cu16 -0.00057 -0.00349 0.00053
Cu17 -0.00124 -0.00007 0.00040
Cu18 -0.00155 -0.00271 0.00181
As1 0.00220 -0.00193 0.00024
As2 -0.00027 0.00428 0.00434
As3 0.00521 0.00459 0.00882
Ta1 -0.01211 -0.19724 0.04227

O1 moved by 0.00367 0.00549 -0.01347
O1 -0.05629 -0.16241 0.14548
O2 -0.00138 0.00136 0.00640
O3 0.00015 -0.00384 0.00387
O4 -0.00026 -0.00462 -0.00209
O5 0.00041 0.00187 -0.00256
O6 0.00113 0.00304 -0.00051
O7 -0.00277 0.00095 0.00509
O8 0.00215 0.00056 0.00193
O9 -0.00014 0.00438 0.00047
O10 0.01390 0.00402 0.00465
O11 0.00046 0.00120 0.00067
O12 0.00310 0.00555 -0.00919
O13 0.00740 0.00096 -0.02317
O14 -0.00846 -0.00289 0.01906
O15 -0.00126 0.00267 -0.00768
O16 -0.00597 0.00642 -0.00675
O17 0.00010 0.00356 0.00025
O18 0.00889 -0.00266 0.00664
O19 0.00064 -0.00515 -0.00016
O20 0.00384 0.00231 -0.00808
O21 -0.00138 0.00210 0.00150
O22 -0.00148 -0.00294 0.00174
O23 -0.00440 -0.00022 -0.00323
O24 0.00732 -0.00311 0.00450
P1 -0.00693 0.00655 0.00866
V1 0.00143 0.00012 0.00335
Cu1 -0.00075 -0.00033 0.00417
Cu2 0.02676 -0.04496 -0.09891
Cu3 -0.00145 0.00111 -0.00251
Cu4 0.00126 -0.00159 -0.00051
Cu5 0.00299 0.00069 0.00751
Cu6 -0.00161 -0.00007 -0.00082
Cu7 0.00073 -0.00272 0.00187
Cu8 -0.00027 0.00210 -0.00133
Cu9 -0.00085 -0.00057 0.00023
Cu10 0.00148 -0.00222 -0.00561
Cu11 -0.00073 -0.00084 0.00081
Cu12 0.00088 -0.00153 -0.00083
Cu13 -0.00083 -0.00107 -0.00141
Cu14 0.00029 0.00324 -0.00067
Cu15 -0.00118 0.00283 -0.00273
Cu16 0.00060 -0.00366 0.00190
Cu17 0.00005 0.00014 -0.00028
Cu18 0.00080 0.00000 0.00062
As1 0.00078 0.00436 0.00021
As2 -0.00148 -0.00726 -0.00386
As3 -0.00103 -0.00272 -0.00432
Ta1 0.01337 0.19529 -0.04436

O2 moved by 0.01500 -0.00008 0.00003
O1 -0.00106 0.00439 -0.00388
O2 -0.40642 -0.11344 -0.01748
O3 -0.00136 -0.00308 0.00163
O4 -0.00152 -0.00194 -0.00262
O5 0.00050 0.00198 -0.00130
O6 0.01472 0.00087 -0.01441
O7 -0.00345 0.00094 -0.00433
O8 0.01526 0.00408 0.00669
O9 0.01489 0.00525 -0.00280
O10 -0.00089 -0.00029 0.00813
O11 -0.00054 0.00201 0.00002
O12 -0.00052 0.00416 -0.00085
O13 -0.00499 0.00272 0.00384
O14 0.00553 -0.01182 -0.00044
O15 0.00008 0.00346 -0.00102
O16 0.00515 -0.00542 0.00159
O17 0.00345 0.01061 -0.00235
O18 0.00354 -0.00245 0.00107
O19 -0.00009 -0.00279 0.00121
O20 0.00497 0.00250 -0.00566
O21 -0.00820 0.00145 0.00387
O22 0.00764 -0.00102 -0.00167
O23 -0.00190 0.00018 -0.00225
O24 0.00318 -0.00060 0.00069
P1 -0.00255 0.00036 -0.00436
V1 -0.00186 0.00043 -0.00146
Cu1 0.00116 -0.00063 0.00048
Cu2 0.00281 -0.00498 0.00760
Cu3 -0.00134 0.00247 -0.00168
Cu4 0.00160 -0.00243 -0.00300
Cu5 -0.00029 -0.00180 -0.00088
Cu6 -0.00103 0.00250 0.00025
Cu7 0.00494 -0.00139 0.00309
Cu8 -0.00162 0.00336 -0.00066
Cu9 0.03239 0.00032 0.03904
Cu10 -0.00043 -0.00197 0.00050
Cu11 -0.00258 0.00029 -0.00003
Cu12 -0.00112 0.00289 0.00574
Cu13 -0.00088 -0.00100 -0.00075
Cu14 0.00012 0.00158 -0.00057
Cu15 -0.00109 0.00070 0.00066
Cu16 0.00003 -0.00305 0.00147
Cu17 0.00028 0.00007 0.00096
Cu18 -0.00018 -0.00228 0.00120
As1 0.00219 0.00116 0.00114
As2 0.32901 0.10794 -0.01933
As3 -0.00329 -0.00407 0.00283
Ta1 -0.00421 -0.00219 0.00010

O2 moved by -0.01500 0.00008 -0.00003
O1 0.00250 0.01071 -0.00142
O2 0.43666 0.12481 0.01538
O3 -0.00112 -0.00336 0.00150
O4 0.00067 -0.00411 0.00302
O5 0.00060 0.00218 -0.00306
O6 -0.01579 -0.00508 0.01432
O7 0.00030 -0.00234 0.00121
O8 -0.01322 -0.00357 -0.00605
O9 -0.01541 0.00008 0.00143
O10 -0.00612 -0.00226 0.00823
O11 -0.00003 0.00192 0.00185
O12 0.00054 0.00352 -0.00287
O13 -0.00264 0.00265 0.00226
O14 -0.00291 0.00724 -0.00247
O15 -0.00178 0.00217 -0.00450
O16 0.00119 0.00589 0.00223
O17 -0.00311 -0.00675 0.00179
O18 -0.00063 -0.00465 0.00220
O19 0.00004 -0.00242 -0.00016
O20 0.00180 0.00101 -0.00966
O21 0.00478 0.00273 0.00035
O22 0.00170 -0.00545 -0.00109
O23 -0.00242 0.00003 -0.00158
O24 -0.00198 -0.00467 0.00335
P1 -0.00276 -0.00112 -0.00052
V1 0.00290 0.00200 0.00014
Cu1 0.00179 -0.00058 0.00164
Cu2 -0.00581 0.00749 -0.00345
Cu3 -0.00134 -0.00114 -0.00231
Cu4 0.00016 -0.00006 0.00182
Cu5 0.00029 0.00019 0.00097
Cu6 0.00029 -0.00169 0.00232
Cu7 -0.00433 -0.00147 -0.00102
Cu8 0.00053 0.00271 -0.00180
Cu9 -0.03175 0.00012 -0.03574
Cu10 0.00032 -0.00180 -0.00149
Cu11 0.00334 -0.00019 0.00044
Cu12 0.00263 -0.00358 -0.00779
Cu13 0.00126 0.00031 0.00076
Cu14 -0.00256 0.00304 0.00125
Cu15 0.00137 0.00334 -0.00277
Cu16 0.00002 -0.00409 0.00097
Cu17 -0.00157 0.00000 -0.00090
Cu18 -0.00059 -0.00044 0.00127
As1 0.00069 0.00121 -0.00077
As2 -0.36141 -0.12422 0.02203
As3 0.00747 0.00597 0.00167
Ta1 0.00548 -0.00626 -0.00296

O2 moved by -0.00507 0.01412 -0.00001
O1 -0.00433 0.03234 0.00287
O2 0.02801 -0.06879 0.02808
O3 -0.00129 -0.00287 0.00173
O4 -0.00048 -0.00460 -0.00088
O5 0.00042 0.00175 -0.00269
O6 -0.01095 -0.00772 0.00583
O7 -0.00071 -0.00228 -0.00606
O8 -0.00544 -0.00516 -0.00133
O9 -0.00331 0.00148 -0.00002
O10 -0.00108 -0.00102 0.00908
O11 0.00007 0.00157 -0.00072
O12 0.00026 0.00422 -0.00215
O13 -0.00366 0.00271 0.00295
O14 -0.00371 0.00675 -0.00094
O15 -0.00108 0.00279 -0.00322
O16 -0.00255 0.01046 0.00236
O17 0.01790 0.01181 -0.00207
O18 0.00141 -0.00303 0.00177
O19 -0.00006 -0.00239 -0.00001
O20 0.00318 0.00148 -0.00785
O21 0.00064 -0.00082 0.00230
O22 0.00466 -0.00336 -0.00131
O23 -0.00250 0.00015 -0.00210
O24 0.00243 -0.00189 0.00202
P1 -0.00264 -0.00121 -0.00205
V1 0.00115 0.00036 -0.00151
Cu1 0.00154 -0.00072 0.00115
Cu2 -0.00344 0.00565 0.00277
Cu3 0.00026 -0.00064 -0.00292
Cu4 0.00088 -0.00026 0.00063
Cu5 -0.00084 0.00003 -0.00048
Cu6 -0.00044 -0.00027 0.00146
Cu7 -0.00100 -0.00179 -0.00054
Cu8 -0.00028 0.00320 -0.00118
Cu9 -0.01772 0.00832 -0.02383
Cu10 0.00155 -0.00428 0.00021
Cu11 0.00181 -0.00014 0.00033
Cu12 0.00016 -0.00228 -0.00097
Cu13 0.00064 -0.00008 0.00107
Cu14 -0.00063 0.00072 -0.00214
Cu15 -0.00190 0.00177 0.00061
Cu16 -0.00023 -0.00339 0.00156
Cu17 0.00001 0.00084 0.00180
Cu18 -0.00111 -0.00206 0.00110
As1 0.00228 0.00268 0.00189
As2 -0.00350 0.03269 -0.00314
As3 0.00135 0.00144 0.00105
Ta1 0.00430 -0.01414 -0.00451

O2 moved by 0.00507 -0.01412 0.00001
O1 0.00554 -0.01638 -0.00801
O2 -0.03212 0.06378 -0.02498
O3 -0.00119 -0.00354 0.00139
O4 -0.00038 -0.00145 0.00123
O5 0.00066 0.00239 -0.00163
O6 0.01097 0.00349 -0.00695
O7 -0.00244 0.00093 0.00276
O8 0.00895 0.00570 0.00297
O9 0.00245 0.00380 -0.00140
O10 -0.00585 -0.00150 0.00726
O11 -0.00064 0.00236 0.00256
O12 -0.00025 0.00346 -0.00156
O13 -0.00397 0.00264 0.00314
O14 0.00644 -0.01141 -0.00187
O15 -0.00057 0.00287 -0.00225
O16 0.00897 -0.01018 0.00138
O17 -0.01779 -0.00765 0.00142
O18 0.00151 -0.00409 0.00148
O19 0.00002 -0.00284 0.00107
O20 0.00362 0.00204 -0.00740
O21 -0.00404 0.00510 0.00181
O22 0.00467 -0.00312 -0.00147
O23 -0.00180 0.00004 -0.00170
O24 -0.00126 -0.00343 0.00206
P1 -0.00268 0.00047 -0.00286
V1 -0.00017 0.00204 0.00009
Cu1 0.00141 -0.00051 0.00098
Cu2 0.00028 -0.00267 0.00105
Cu3 -0.00291 0.00205 -0.00107
Cu4 0.00095 -0.00233 -0.00193
Cu5 0.00082 -0.00161 0.00057
Cu6 -0.00034 0.00126 0.00104
Cu7 0.00176 -0.00109 0.00264
Cu8 -0.00100 0.00282 -0.00130
Cu9 0.01723 -0.00752 0.02515
Cu10 -0.00164 0.00050 -0.00116
Cu11 -0.00127 0.00018 0.00015
Cu12 0.00122 0.00157 -0.00100
Cu13 -0.00029 -0.00062 -0.00109
Cu14 -0.00177 0.00388 0.00277
Cu15 0.00212 0.00225 -0.00268
Cu16 0.00027 -0.00375 0.00088
Cu17 -0.00126 -0.00075 -0.00173
Cu18 0.00033 -0.00067 0.00136
As1 0.00066 -0.00028 -0.00152
As2 0.00508 -0.03440 0.00324
As3 0.00282 0.00048 0.00347
Ta1 -0.00311 0.00569 0.00165

O2 moved by -0.00367 -0.00549 0.01347
O1 0.00383 -0.00066 -0.00925
O2 0.13265 0.08955 -0.12057
O3 -0.00116 -0.00283 0.00190
O4 -0.00061 -0.00551 0.00736
O5 0.00148 0.00205 -0.00009
O6 -0.02258 -0.00495 0.00439
O7 0.00172 -0.00739 0.01679
O8 0.01578 0.00468 0.00231
O9 -0.00275 0.00209 -0.00401
O10 -0.00637 -0.00183 0.00679
O11 -0.00043 0.00201 0.00457
O12 0.00042 0.00379 -0.00054
O13 -0.00405 0.00382 0.00459
O14 0.00610 -0.00945 -0.00420
O15 -0.00046 0.00311 -0.00113
O16 0.00168 0.00588 -0.00081
O17 -0.00913 -0.00734 -0.00264
O18 0.00057 -0.00424 0.00040
O19 -0.00021 -0.00228 0.00187
O20 0.00510 0.00231 -0.00581
O21 -0.00243 0.00364 -0.00538
O22 0.00476 -0.00360 -0.00243
O23 -0.00086 0.00008 -0.00069
O24 -0.00300 -0.00449 0.00153
P1 -0.00215 -0.00091 -0.00599
V1 -0.00375 0.00173 -0.00102
Cu1 0.00144 -0.00049 0.00054
Cu2 -0.00068 0.00067 0.00010
Cu3 -0.00150 -0.00068 -0.00133
Cu4 0.00170 -0.00219 -0.00112
Cu5 -0.00011 0.00035 0.00098
Cu6 -0.00024 0.00172 0.00118
Cu7 0.00085 -0.00073 0.00284
Cu8 -0.00196 0.00301 -0.00092
Cu9 0.03674 -0.00725 0.07090
Cu10 -0.00120 -0.00002 -0.00345
Cu11 0.00360 0.00000 -0.00074
Cu12 0.00007 -0.00078 -0.00558
Cu13 0.00021 -0.00090 -0.00126
Cu14 -0.00287 0.00355 0.00252
Cu15 0.00130 0.00266 -0.00200
Cu16 0.00087 -0.00351 0.00043
Cu17 -0.00209 -0.00229 -0.00061
Cu18 0.00020 -0.00058 0.00091
As1 -0.00326 0.00266 -0.00825
As2 -0.15333 -0.06732 0.04275
As3 0.00494 0.00244 0.00561
Ta1 0.00119 0.00044 0.00854

O2 moved by 0.00367 0.00549 -0.01347
O1 -0.00246 0.01577 0.00405
O2 -0.13199 -0.09192 0.12203
O3 -0.00132 -0.00356 0.00123
O4 -0.00029 -0.00049 -0.00705
O5 -0.00043 0.00208 -0.00424
O6 0.02160 0.00094 -0.00522
O7 -0.00491 0.00626 -0.02064
O8 -0.01223 -0.00403 -0.00057
O9 0.00189 0.00317 0.00261
O10 -0.00059 -0.00069 0.00956
O11 -0.00015 0.00189 -0.00279
O12 -0.00044 0.00390 -0.00311
O13 -0.00358 0.00155 0.00152
O14 -0.00344 0.00488 0.00127
O15 -0.00120 0.00256 -0.00434
O16 0.00470 -0.00547 0.00470
O17 0.00950 0.01152 0.00170
O18 0.00235 -0.00288 0.00284
O19 0.00017 -0.00295 -0.00081
O20 0.00172 0.00121 -0.00941
O21 -0.00088 0.00063 0.00941
O22 0.00457 -0.00289 -0.00035
O23 -0.00343 0.00012 -0.00311
O24 0.00422 -0.00080 0.00254
P1 -0.00315 0.00018 0.00107
V1 0.00471 0.00064 -0.00043
Cu1 0.00151 -0.00072 0.00159
Cu2 -0.00245 0.00226 0.00380
Cu3 -0.00118 0.00205 -0.00264
Cu4 0.00013 -0.00042 -0.00022
Cu5 0.00010 -0.00193 -0.00088
Cu6 -0.00053 -0.00071 0.00131
Cu7 -0.00008 -0.00212 -0.00074
Cu8 0.00068 0.00301 -0.00155
Cu9 -0.03461 0.00767 -0.06627
Cu10 0.00112 -0.00380 0.00250
Cu11 -0.00294 0.00009 0.00122
Cu12 0.00135 0.00006 0.00354
Cu13 0.00016 0.00022 0.00126
Cu14 0.00043 0.00104 -0.00188
Cu15 -0.00108 0.00137 -0.00005
Cu16 -0.00085 -0.00361 0.00201
Cu17 0.00080 0.00231 0.00072
Cu18 -0.00098 -0.00216 0.00154
As1 0.00630 -0.00023 0.00872
As2 0.14789 0.06348 -0.04381
As3 -0.00078 -0.00051 -0.00110
Ta1 0.00010 -0.00895 -0.01150

O3 moved by 0.01500 -0.00008 0.00003
O1 -0.00060 0.00848 -0.00418
O2 -0.00102 -0.00156 0.00124
O3 -0.06232 0.00066 0.04409
O4 -0.00075 -0.00300 0.00003
O5 -0.00075 -0.00231 -0.00107
O6 0.00032 -0.00210 -0.00022
O7 -0.00204 -0.00029 -0.00198
O8 -0.00166 0.00205 0.00270
O9 -0.00064 0.00239 -0.00079
O10 -0.00318 -0.00110 0.00788
O11 -0.00028 0.00434 0.00075
O12 0.01280 0.00590 0.00062
O13 0.00770 0.00195 0.00202
O14 0.00126 -0.00187 -0.00148
O15 0.00572 0.00324 -0.00279
O16 0.00269 -0.00050 0.00207
O17 0.00013 0.00228 -0.00034
O18 0.00064 -0.00318 -0.00048
O19 0.00077 -0.00227 0.00054
O20 -0.00428 0.01156 -0.00856
O21 -0.00558 -0.00432 0.00307
O22 0.00236 -0.00285 -0.00620
O23 -0.00922 -0.00306 -0.00468
O24 0.00067 -0.00303 0.00134
P1 -0.00938 0.00033 -0.00099
V1 0.04092 0.01401 -0.00339
Cu1 0.00590 -0.00054 -0.00127
Cu2 -0.00157 0.00128 0.00206
Cu3 -0.00335 0.00110 -0.00119
Cu4 0.01833 -0.01970 -0.03409
Cu5 0.00036 -0.00268 0.00160
Cu6 -0.00038 0.00063 0.00147
Cu7 0.00060 -0.00062 0.00144
Cu8 -0.00067 0.00308 -0.00073
Cu9 0.00066 0.00129 0.00221
Cu10 -0.00032 -0.00102 -0.00080
Cu11 0.00031 -0.00023 0.00002
Cu12 0.00195 -0.00066 -0.00133
Cu13 0.00040 -0.00062 -0.00001
Cu14 -0.00088 0.00118 0.00013
Cu15 0.00041 0.00174 -0.00069
Cu16 -0.00009 -0.00385 0.00122
Cu17 -0.00111 -0.00078 0.00010
Cu18 0.00079 -0.00111 0.00122
As1 0.00402 0.00016 -0.00067
As2 -0.00127 -0.00122 -0.00121
As3 0.00155 0.00184 0.00317
Ta1 0.00008 -0.00498 -0.00183

O3 moved by -0.01500 0.00008 -0.00003
O1 0.00197 0.00673 -0.00103
O2 -0.00077 -0.00136 0.00122
O3 0.05845 -0.00967 -0.04001
O4 -0.00011 -0.00306 0.00032
O5 0.00186 0.00649 -0.00326
O6 -0.00015 -0.00209 -0.00108
O7 -0.00115 -0.00100 -0.00130
O8 0.00540 -0.00135 -0.00069
O9 -0.00025 0.00291 -0.00064
O10 -0.00378 -0.00143 0.00848
O11 -0.00026 -0.00039 0.00103
O12 -0.01246 0.00181 -0.00433
O13 -0.01554 0.00340 0.00392
O14 0.00135 -0.00267 -0.00146
O15 -0.00750 0.00245 -0.00259
O16 0.00371 0.00091 0.00185
O17 0.00047 0.00237 -0.00028
O18 0.00231 -0.00392 0.00378
O19 -0.00079 -0.00293 0.00049
O20 0.01113 -0.00839 -0.00661
O21 0.00211 0.00851 0.00078
O22 0.00692 -0.00362 0.00345
O23 0.00479 0.00307 0.00090
O24 0.00047 -0.00231 0.00279
P1 0.00409 -0.00114 -0.00383
V1 -0.03971 -0.00881 0.00184
Cu1 -0.00215 -0.00054 0.00290
Cu2 -0.00149 0.00121 0.00209
Cu3 0.00070 0.00034 -0.00277
Cu4 -0.01600 0.01700 0.03274
Cu5 -0.00052 0.00113 -0.00173
Cu6 -0.00038 0.00039 0.00101
Cu7 0.00015 -0.00223 0.00074
Cu8 -0.00063 0.00294 -0.00178
Cu9 -0.00094 -0.00084 -0.00071
Cu10 0.00020 -0.00274 -0.00018
Cu11 0.00020 0.00024 0.00046
Cu12 -0.00059 -0.00007 -0.00074
Cu13 -0.00004 -0.00005 0.00004
Cu14 -0.00148 0.00345 0.00032
Cu15 -0.00023 0.00229 -0.00135
Cu16 0.00014 -0.00326 0.00118
Cu17 -0.00015 0.00084 0.00003
Cu18 -0.00155 -0.00157 0.00115
As1 -0.00107 0.00222 0.00112
As2 -0.00051 -0.00179 0.00158
As3 0.00264 0.00004 0.00127
Ta1 0.00117 -0.00346 -0.00113

O3 moved by -0.00507 0.01412 -0.00001
O1 0.00207 0.00646 -0.00147
O2 -0.00072 -0.00105 0.00179
O3 0.02394 -0.35113 -0.02193
O4 0.00090 0.00091 -0.00097
O5 -0.00168 0.02351 -0.00313
O6 0.00068 -0.00208 -0.00160
O7 -0.00091 0.00399 -0.00162
O8 0.00300 -0.00567 0.00105
O9 -0.00046 0.00148 0.00043
O10 -0.00344 -0.00107 0.00843
O11 0.00126 0.00546 -0.00035
O12 -0.00059 0.00373 -0.00119
O13 -0.01311 0.00276 0.00373
O14 0.00173 -0.00144 -0.00037
O15 -0.00853 0.00199 0.00028
O16 0.00302 -0.00205 0.00246
O17 -0.00007 0.00398 0.00227
O18 0.00338 -0.00440 -0.00236
O19 0.00015 -0.00023 0.00107
O20 0.03071 0.00103 -0.01186
O21 -0.00992 0.01628 0.01593
O22 0.00945 -0.00573 -0.01127
O23 -0.01415 0.00156 -0.02126
O24 0.00035 -0.00256 -0.00050
P1 -0.00088 -0.00564 -0.00402
V1 -0.00280 0.28784 -0.02179
Cu1 -0.01066 -0.00018 0.00927
Cu2 -0.00132 0.00073 0.00134
Cu3 -0.00186 0.00064 -0.00012
Cu4 -0.01169 0.02909 0.04344
Cu5 0.00728 0.00032 0.01328
Cu6 -0.00051 0.00051 -0.00068
Cu7 -0.00051 0.00059 0.00183
Cu8 -0.00110 0.00190 -0.00214
Cu9 0.00007 0.00148 -0.00030
Cu10 0.00095 -0.00048 -0.00078
Cu11 -0.00037 0.00121 0.00036
Cu12 0.00044 -0.00198 -0.00253
Cu13 0.00074 -0.00101 0.00186
Cu14 0.00027 0.00372 -0.00400
Cu15 0.00081 0.00144 -0.00057
Cu16 -0.00024 -0.00480 0.00128
Cu17 -0.00158 -0.00037 0.00009
Cu18 -0.00038 0.00096 -0.00010
As1 -0.00461 -0.00900 0.00013
As2 -0.00122 -0.00403 0.00028
As3 0.00204 0.00538 0.00770
Ta1 0.00005 -0.00401 -0.00143

O3 moved by 0.00507 -0.01412 0.00001
O1 -0.00070 0.00877 -0.00377
O2 -0.00107 -0.00189 0.00065
O3 -0.02278 0.36551 0.01847
O4 -0.00174 -0.00699 0.00134
O5 0.00266 -0.01888 -0.00109
O6 -0.00050 -0.00213 0.00031
O7 -0.00223 -0.00531 -0.00163
O8 0.00067 0.00635 0.00115
O9 -0.00044 0.00382 -0.00191
O10 -0.00350 -0.00146 0.00790
O11 -0.00176 -0.00151 0.00211
O12 0.00051 0.00390 -0.00260
O13 0.00549 0.00256 0.00231
O14 0.00087 -0.00311 -0.00261
O15 0.00683 0.00370 -0.00575
O16 0.00339 0.00251 0.00144
O17 0.00068 0.00064 -0.00297
O18 -0.00048 -0.00264 0.00565
O19 -0.00021 -0.00505 -0.00003
O20 -0.02498 0.00266 -0.00323
O21 0.00688 -0.01270 -0.01269
O22 -0.00030 -0.00077 0.00887
O23 0.01038 -0.00143 0.01827
O24 0.00080 -0.00278 0.00468
P1 -0.00441 0.00498 -0.00085
V1 0.00151 -0.30795 0.02365
Cu1 0.01387 -0.00082 -0.00730
Cu2 -0.00173 0.00178 0.00281
Cu3 -0.00078 0.00077 -0.00389
Cu4 0.01267 -0.03056 -0.04166
Cu5 -0.00758 -0.00165 -0.01362
Cu6 -0.00024 0.00050 0.00310
Cu7 0.00128 -0.00344 0.00038
Cu8 -0.00020 0.00415 -0.00035
Cu9 -0.00031 -0.00103 0.00190
Cu10 -0.00109 -0.00336 -0.00019
Cu11 0.00085 -0.00117 0.00014
Cu12 0.00086 0.00130 0.00051
Cu13 -0.00037 0.00040 -0.00182
Cu14 -0.00261 0.00083 0.00451
Cu15 -0.00064 0.00261 -0.00147
Cu16 0.00027 -0.00230 0.00111
Cu17 0.00033 0.00044 0.00005
Cu18 -0.00038 -0.00368 0.00247
As1 0.00746 0.01140 0.00030
As2 -0.00059 0.00110 0.00015
As3 0.00218 -0.00360 -0.00331
Ta1 0.00120 -0.00447 -0.00149

O3 moved by -0.00367 -0.00549 0.01347
O1 -0.00055 0.00879 -0.00467
O2 -0.00087 -0.00141 0.00142
O3 0.05066 0.13011 -0.14595
O4 -0.00018 -0.00448 -0.00002
O5 0.00114 -0.00103 -0.00571
O6 -0.00043 -0.00155 -0.00081
O7 -0.00184 -0.00163 -0.00223
O8 0.00272 0.00015 -0.00488
O9 -0.00088 0.00391 -0.00012
O10 -0.00342 -0.00147 0.00886
O11 -0.00092 -0.00201 0.00085
O12 -0.00675 0.00281 -0.00609
O13 0.00378 0.00178 0.00063
O14 0.00088 -0.00194 -0.00099
O15 -0.00510 0.00360 -0.00561
O16 0.00434 0.00116 0.00179
O17 0.00043 0.00361 0.00110
O18 -0.00182 -0.00509 0.00821
O19 -0.00041 -0.00470 -0.00067
O20 -0.00822 -0.00481 -0.00750
O21 0.00462 0.00805 -0.01126
O22 -0.00641 -0.00254 0.02820
O23 0.00626 -0.00955 0.00088
O24 0.00066 -0.00224 0.00597
P1 -0.00002 0.00341 0.00429
V1 -0.01441 -0.16094 0.04579
Cu1 0.00472 -0.00012 -0.00048
Cu2 -0.00171 0.00166 0.00211
Cu3 0.00095 0.00043 -0.00468
Cu4 -0.02774 0.04320 0.09084
Cu5 -0.00203 -0.00121 -0.00765
Cu6 -0.00078 0.00132 0.00158
Cu7 0.00174 -0.00209 0.00166
Cu8 -0.00119 0.00322 -0.00153
Cu9 -0.00011 0.00116 0.00179
Cu10 -0.00109 -0.00283 0.00029
Cu11 0.00076 0.00001 0.00023
Cu12 0.00193 0.00038 0.00093
Cu13 0.00090 -0.00086 0.00000
Cu14 -0.00447 0.00279 0.00681
Cu15 -0.00041 0.00341 -0.00168
Cu16 -0.00002 -0.00268 0.00161
Cu17 0.00015 0.00072 -0.00035
Cu18 -0.00233 -0.00340 0.00351
As1 0.00219 0.00676 0.00288
As2 -0.00022 -0.00391 0.00148
As3 0.00552 -0.00576 -0.00688
Ta1 -0.00001 -0.00422 -0.00392

O3 moved by 0.00367 0.00549 -0.01347
O1 0.00195 0.00639 -0.00043
O2 -0.00094 -0.00152 0.00102
O3 -0.05252 -0.13444 0.14810
O4 -0.00066 -0.00160 0.00038
O5 -0.00008 0.00521 0.00139
O6 0.00060 -0.00264 -0.00051
O7 -0.00134 0.00029 -0.00105
O8 0.00098 0.00059 0.00679
O9 -0.00002 0.00134 -0.00137
O10 -0.00355 -0.00105 0.00750
O11 0.00040 0.00602 0.00095
O12 0.00677 0.00484 0.00237
O13 -0.01149 0.00357 0.00544
O14 0.00173 -0.00262 -0.00196
O15 0.00346 0.00206 0.00012
O16 0.00204 -0.00070 0.00208
O17 0.00019 0.00104 -0.00177
O18 0.00486 -0.00204 -0.00496
O19 0.00038 -0.00056 0.00172
O20 0.01477 0.00808 -0.00771
O21 -0.00786 -0.00378 0.01485
O22 0.01604 -0.00382 -0.03190
O23 -0.01041 0.00943 -0.00451
O24 0.00048 -0.00312 -0.00193
P1 -0.00532 -0.00410 -0.00917
V1 0.01544 0.15799 -0.04835
Cu1 -0.00115 -0.00099 0.00214
Cu2 -0.00133 0.00084 0.00204
Cu3 -0.00363 0.00099 0.00070
Cu4 0.02822 -0.04267 -0.08829
Cu5 0.00169 -0.00033 0.00724
Cu6 0.00002 -0.00027 0.00091
Cu7 -0.00093 -0.00079 0.00055
Cu8 -0.00012 0.00282 -0.00094
Cu9 -0.00015 -0.00069 -0.00025
Cu10 0.00096 -0.00098 -0.00124
Cu11 -0.00027 0.00002 0.00026
Cu12 -0.00055 -0.00106 -0.00293
Cu13 -0.00054 0.00022 0.00001
Cu14 0.00204 0.00182 -0.00604
Cu15 0.00060 0.00059 -0.00036
Cu16 0.00006 -0.00441 0.00082
Cu17 -0.00142 -0.00067 0.00047
Cu18 0.00148 0.00064 -0.00102
As1 0.00075 -0.00436 -0.00249
As2 -0.00155 0.00089 -0.00104
As3 -0.00135 0.00775 0.01143
Ta1 0.00128 -0.00420 0.00095

O4 moved by 0.01500 -0.00008 0.00003
O1 0.00064 0.00724 -0.00299
O2 -0.00199 -0.00190 0.00060
O3 -0.00155 -0.00193 0.00227
O4 -0.07325 0.00268 0.03407
O5 0.00263 0.02004 -0.00362
O6 -0.00289 -0.00148 -0.00668
O7 -0.00266 -0.01388 0.00510
O8 0.00143 0.00039 -0.00075
O9 -0.00111 0.00351 -0.00204
O10 -0.00331 -0.00124 0.00834
O11 -0.00260 -0.00692 -0.00143
O12 -0.00002 0.00177 -0.00122
O13 -0.00381 0.00430 0.00337
O14 0.00145 -0.00256 -0.00150
O15 -0.00084 0.00277 -0.00264
O16 -0.00057 0.00183 0.00259
O17 0.00012 0.00211 -0.00079
O18 0.00139 -0.00356 0.00131
O19 0.00045 -0.00244 0.00066
O20 0.02556 0.00583 -0.00231
O21 0.01045 -0.00066 0.00036
O22 0.00464 -0.00359 -0.00192
O23 0.00764 -0.00151 -0.00046
O24 0.00058 -0.00245 0.00193
P1 -0.00242 -0.00104 -0.00360
V1 -0.01138 0.00239 -0.00280
Cu1 0.00164 -0.00021 0.00114
Cu2 -0.00161 -0.00020 0.00039
Cu3 -0.00115 0.00044 -0.00177
Cu4 0.00137 -0.00287 0.00092
Cu5 -0.00049 -0.00186 -0.00009
Cu6 0.00039 0.00147 0.00290
Cu7 0.00847 -0.00086 -0.00071
Cu8 -0.00074 0.00310 -0.00103
Cu9 -0.00262 0.00143 0.00126
Cu10 0.01485 -0.01885 -0.02809
Cu11 0.00005 -0.00174 0.00159
Cu12 -0.00002 0.00114 -0.00105
Cu13 -0.00085 0.00018 -0.00237
Cu14 -0.00108 0.00280 0.00109
Cu15 0.00120 0.00238 0.00035
Cu16 -0.00161 -0.00285 0.00065
Cu17 -0.00111 -0.00098 -0.00023
Cu18 0.00086 -0.00183 0.00080
As1 0.03384 0.01327 -0.00340
As2 -0.00090 -0.00033 0.00175
As3 0.00152 0.00053 0.00267
Ta1 -0.00056 -0.00380 -0.00261

O4 moved by -0.01500 0.00008 -0.00003
O1 0.00073 0.00797 -0.00226
O2 0.00022 -0.00102 0.00187
O3 -0.00093 -0.00447 0.00085
O4 0.07104 -0.01163 -0.03294
O5 -0.00187 -0.01657 -0.00069
O6 0.00301 -0.00269 0.00538
O7 -0.00046 0.01233 -0.00814
O8 0.00230 0.00019 0.00264
O9 0.00024 0.00175 0.00066
O10 -0.00364 -0.00127 0.00801
O11 0.00205 0.01063 0.00302
O12 0.00005 0.00593 -0.00251
O13 -0.00381 0.00107 0.00269
O14 0.00114 -0.00196 -0.00142
O15 -0.00082 0.00290 -0.00283
O16 0.00696 -0.00128 0.00147
O17 0.00049 0.00256 0.00015
O18 0.00153 -0.00356 0.00195
O19 -0.00049 -0.00278 0.00039
O20 -0.01816 -0.00219 -0.01283
O21 -0.01411 0.00487 0.00346
O22 0.00469 -0.00290 -0.00087
O23 -0.01209 0.00176 -0.00328
O24 0.00056 -0.00291 0.00219
P1 -0.00294 0.00026 -0.00128
V1 0.01231 0.00001 0.00148
Cu1 0.00131 -0.00099 0.00101
Cu2 -0.00147 0.00271 0.00370
Cu3 -0.00152 0.00099 -0.00220
Cu4 0.00047 0.00032 -0.00227
Cu5 0.00047 0.00029 0.00021
Cu6 -0.00111 -0.00044 -0.00045
Cu7 -0.00696 -0.00182 0.00235
Cu8 -0.00056 0.00292 -0.00147
Cu9 0.00235 -0.00096 0.00024
Cu10 -0.01448 0.01499 0.02698
Cu11 0.00046 0.00178 -0.00114
Cu12 0.00140 -0.00182 -0.00097
Cu13 0.00124 -0.00088 0.00244
Cu14 -0.00130 0.00178 -0.00054
Cu15 -0.00101 0.00163 -0.00238
Cu16 0.00162 -0.00427 0.00177
Cu17 -0.00015 0.00099 0.00034
Cu18 -0.00167 -0.00091 0.00163
As1 -0.03068 -0.00730 0.00350
As2 -0.00088 -0.00273 -0.00137
As3 0.00269 0.00145 0.00183
Ta1 0.00179 -0.00467 -0.00035

O4 moved by -0.00507 0.01412 -0.00001
O1 0.00055 0.00930 -0.00029
O2 0.00049 -0.00251 -0.00140
O3 -0.00109 0.00030 0.00145
O4 0.02999 -0.41546 -0.02594
O5 0.00625 0.00629 -0.00410
O6 0.00346 -0.00386 -0.00544
O7 -0.00294 0.01402 -0.01507
O8 0.00192 -0.00014 -0.00045
O9 0.00052 0.00183 0.00117
O10 -0.00291 -0.00097 0.00885
O11 -0.00118 0.01717 0.00661
O12 -0.00074 0.01812 -0.00406
O13 -0.00274 0.00460 0.00233
O14 0.00123 -0.00208 -0.00161
O15 0.00024 0.00516 -0.00267
O16 0.00462 -0.00665 0.00390
O17 0.00013 0.00195 0.00055
O18 0.00129 -0.00366 0.00217
O19 0.00068 0.00046 0.00008
O20 0.00270 -0.00071 -0.00871
O21 -0.00824 0.00227 0.00282
O22 0.00502 -0.00176 0.00026
O23 -0.01153 0.00061 -0.00148
O24 0.00038 -0.00327 0.00193
P1 -0.00716 -0.00563 -0.00222
V1 0.00250 -0.00332 0.00020
Cu1 0.00217 -0.00178 0.00176
Cu2 -0.00297 0.00549 0.00343
Cu3 -0.00111 0.00075 -0.00191
Cu4 0.00034 -0.00247 0.00089
Cu5 -0.00091 -0.00095 -0.00003
Cu6 -0.00038 0.00138 0.00239
Cu7 -0.00776 0.00032 0.00691
Cu8 -0.00057 0.00257 -0.00170
Cu9 -0.00038 -0.00006 0.00170
Cu10 -0.01404 0.03440 0.04468
Cu11 0.00394 -0.00045 0.00654
Cu12 0.00202 -0.00277 -0.00111
Cu13 -0.00079 0.00082 -0.00072
Cu14 -0.00139 0.00126 -0.00033
Cu15 -0.00150 0.00244 -0.00374
Cu16 0.00148 -0.00299 0.00144
Cu17 0.00153 0.00028 -0.00072
Cu18 -0.00186 -0.00186 0.00009
As1 -0.00403 0.33690 -0.01882
As2 -0.00089 -0.00020 0.00169
As3 0.00294 0.00156 0.00093
Ta1 0.00074 -0.00668 -0.00222

O4 moved by 0.00507 -0.01412 0.00001
O1 0.00082 0.00588 -0.00505
O2 -0.00229 -0.00039 0.00386
O3 -0.00140 -0.00676 0.00169
O4 -0.02767 0.44320 0.02130
O5 -0.00582 -0.00269 -0.00012
O6 -0.00338 -0.00037 0.00433
O7 0.00022 -0.01664 0.01305
O8 0.00180 0.00072 0.00235
O9 -0.00140 0.00342 -0.00259
O10 -0.00405 -0.00154 0.00750
O11 0.00111 -0.01489 -0.00605
O12 0.00075 -0.01010 0.00037
O13 -0.00485 0.00080 0.00372
O14 0.00139 -0.00246 -0.00134
O15 -0.00188 0.00050 -0.00277
O16 0.00168 0.00709 0.00029
O17 0.00049 0.00273 -0.00126
O18 0.00164 -0.00346 0.00107
O19 -0.00070 -0.00568 0.00099
O20 0.00399 0.00423 -0.00659
O21 0.00479 0.00194 0.00107
O22 0.00429 -0.00479 -0.00309
O23 0.00716 -0.00041 -0.00232
O24 0.00079 -0.00208 0.00219
P1 0.00177 0.00488 -0.00269
V1 -0.00152 0.00575 -0.00155
Cu1 0.00076 0.00075 0.00038
Cu2 -0.00005 -0.00311 0.00065
Cu3 -0.00156 0.00069 -0.00204
Cu4 0.00150 -0.00003 -0.00227
Cu5 0.00089 -0.00061 0.00016
Cu6 -0.00035 -0.00039 0.00004
Cu7 0.00843 -0.00310 -0.00474
Cu8 -0.00073 0.00345 -0.00079
Cu9 0.00012 0.00050 -0.00021
Cu10 0.01349 -0.03713 -0.04354
Cu11 -0.00343 0.00065 -0.00609
Cu12 -0.00065 0.00232 -0.00096
Cu13 0.00121 -0.00156 0.00084
Cu14 -0.00099 0.00334 0.00091
Cu15 0.00181 0.00153 0.00185
Cu16 -0.00153 -0.00418 0.00097
Cu17 -0.00299 -0.00030 0.00089
Cu18 0.00103 -0.00086 0.00234
As1 0.00444 -0.36661 0.02153
As2 -0.00089 -0.00294 -0.00130
As3 0.00125 0.00042 0.00361
Ta1 0.00052 -0.00171 -0.00061

O4 moved by -0.00367 -0.00549 0.01347
O1 0.00041 0.00950 -0.00026
O2 -0.00355 -0.00281 0.00821
O3 -0.00132 -0.00621 0.00064
O4 0.04555 0.15159 -0.13098
O5 -0.00471 -0.00932 -0.00345
O6 -0.00926 -0.00244 0.02441
O7 0.00190 -0.02190 0.00305
O8 0.00173 0.00028 0.00503
O9 -0.00130 0.00402 -0.00152
O10 -0.00329 -0.00128 0.00873
O11 -0.00086 0.01640 0.00213
O12 0.00037 0.00124 -0.00429
O13 -0.00397 -0.00013 0.00217
O14 0.00127 -0.00163 -0.00073
O15 -0.00130 0.00223 -0.00355
O16 0.00495 -0.00029 -0.00504
O17 0.00001 0.00310 0.00161
O18 0.00218 -0.00352 0.00249
O19 -0.00026 -0.00408 -0.00068
O20 -0.00405 0.00218 -0.01310
O21 0.00422 0.00219 -0.00147
O22 0.00471 -0.00281 -0.00005
O23 -0.01001 0.00226 -0.00518
O24 0.00163 -0.00204 0.00321
P1 -0.00206 0.00240 0.00003
V1 0.00543 0.00321 0.00966
Cu1 0.00198 -0.00188 0.00143
Cu2 -0.00087 0.00161 0.00401
Cu3 -0.00158 0.00173 -0.00261
Cu4 0.00119 -0.00014 -0.00188
Cu5 0.00073 0.00001 -0.00014
Cu6 -0.00226 -0.00152 0.00066
Cu7 -0.00282 -0.00161 0.00087
Cu8 -0.00068 0.00323 -0.00149
Cu9 0.00169 -0.00052 -0.00164
Cu10 -0.02167 0.03512 0.07098
Cu11 0.00091 -0.00093 -0.00332
Cu12 -0.00065 0.00273 -0.00182
Cu13 0.00216 -0.00103 0.00230
Cu14 -0.00157 0.00194 -0.00080
Cu15 -0.00121 0.00260 -0.00152
Cu16 -0.00117 -0.00404 0.00174
Cu17 0.00020 0.00101 0.00039
Cu18 0.00081 -0.00120 0.00195
As1 -0.00995 -0.16626 0.04144
As2 0.00318 -0.00567 -0.00882
As3 0.00124 0.00046 -0.00080
Ta1 0.00191 -0.00777 -0.00201

O4 moved by 0.00367 0.00549 -0.01347
O1 0.00096 0.00572 -0.00496
O2 0.00182 -0.00013 -0.00579
O3 -0.00116 -0.00019 0.00250
O4 -0.04672 -0.15475 0.13088
O5 0.00537 0.01299 -0.00113
O6 0.00967 -0.00165 -0.02650
O7 -0.00449 0.01949 -0.00583
O8 0.00198 0.00028 -0.00322
O9 0.00044 0.00121 0.00021
O10 -0.00365 -0.00123 0.00761
O11 0.00041 -0.01261 -0.00044
O12 -0.00035 0.00647 0.00059
O13 -0.00364 0.00554 0.00389
O14 0.00134 -0.00288 -0.00219
O15 -0.00035 0.00342 -0.00192
O16 0.00141 0.00092 0.00901
O17 0.00060 0.00152 -0.00227
O18 0.00075 -0.00359 0.00077
O19 0.00022 -0.00114 0.00172
O20 0.01075 0.00129 -0.00209
O21 -0.00772 0.00204 0.00540
O22 0.00463 -0.00367 -0.00272
O23 0.00566 -0.00204 0.00139
O24 -0.00047 -0.00330 0.00091
P1 -0.00330 -0.00318 -0.00493
V1 -0.00451 -0.00076 -0.01111
Cu1 0.00097 0.00068 0.00072
Cu2 -0.00217 0.00091 0.00010
Cu3 -0.00108 -0.00032 -0.00137
Cu4 0.00066 -0.00241 0.00054
Cu5 -0.00077 -0.00158 0.00026
Cu6 0.00149 0.00250 0.00182
Cu7 0.00416 -0.00111 0.00097
Cu8 -0.00061 0.00278 -0.00100
Cu9 -0.00199 0.00098 0.00314
Cu10 0.02072 -0.03660 -0.06910
Cu11 -0.00047 0.00100 0.00366
Cu12 0.00204 -0.00328 -0.00020
Cu13 -0.00176 0.00029 -0.00222
Cu14 -0.00080 0.00264 0.00138
Cu15 0.00139 0.00141 -0.00054
Cu16 0.00115 -0.00312 0.00069
Cu17 -0.00146 -0.00099 -0.00028
Cu18 -0.00160 -0.00151 0.00049
As1 0.01321 0.16445 -0.04242
As2 -0.00497 0.00274 0.00930
As3 0.00297 0.00154 0.00528
Ta1 -0.00070 -0.00074 -0.00098

O5 moved by 0.01500 -0.00008 0.00003
O1 0.00084 0.00807 -0.00225
O2 -0.00096 -0.00162 0.00224
O3 -0.00256 -0.00606 0.00075
O4 0.00190 0.00453 -0.00190
O5 -0.43879 -0.12508 -0.01362
O6 -0.00033 -0.00206 -0.00180
O7 0.01414 0.00386 0.00497
O8 -0.00046 0.00228 -0.00237
O9 -0.00051 0.00274 -0.00007
O10 -0.00215 -0.00073 0.01049
O11 0.01534 0.00562 -0.01378
O12 0.00304 0.00551 -0.00254
O13 -0.00053 0.00476 0.00259
O14 -0.00564 -0.00325 0.00030
O15 0.00162 0.00468 -0.00384
O16 0.00336 0.00034 0.00177
O17 -0.00105 0.00325 -0.00296
O18 0.00025 -0.00306 0.00352
O19 0.01436 0.00111 -0.00155
O20 0.00622 0.00281 -0.00792
O21 0.00243 -0.00657 0.00175
O22 0.00364 -0.00332 -0.00090
O23 0.00029 -0.00577 -0.00121
O24 0.00184 -0.00191 0.00403
P1 -0.00685 -0.00565 -0.00192
V1 -0.00406 0.00260 0.00075
Cu1 0.00144 0.00119 0.00130
Cu2 -0.00067 -0.00011 -0.00058
Cu3 -0.00182 0.00059 -0.00264
Cu4 0.00508 -0.00719 0.00449
Cu5 -0.00078 -0.00224 -0.00106
Cu6 -0.00203 0.00398 0.00809
Cu7 -0.00074 -0.00276 0.00265
Cu8 -0.00069 0.00347 -0.00104
Cu9 -0.00111 -0.00045 0.00007
Cu10 0.00127 -0.00268 -0.00114
Cu11 0.00117 0.00006 0.00142
Cu12 0.00006 0.00187 -0.00188
Cu13 0.03405 -0.00247 0.03851
Cu14 -0.00138 0.00222 0.00108
Cu15 0.00518 0.00211 0.00131
Cu16 -0.00138 -0.00327 0.00185
Cu17 -0.00359 0.00030 -0.00034
Cu18 -0.00015 -0.00232 0.00117
As1 0.36012 0.12481 -0.02710
As2 -0.00003 -0.00129 0.00121
As3 0.00242 0.00193 0.00037
Ta1 -0.00178 -0.00483 -0.00226

O5 moved by -0.01500 0.00008 -0.00003
O1 0.00052 0.00715 -0.00301
O2 -0.00086 -0.00133 0.00025
O3 0.00003 -0.00028 0.00242
O4 -0.00248 -0.00981 0.00216
O5 0.40843 0.11472 0.01464
O6 0.00052 -0.00214 0.00045
O7 -0.01557 -0.00511 -0.00704
O8 0.00415 -0.00160 0.00406
O9 -0.00038 0.00253 -0.00137
O10 -0.00476 -0.00179 0.00594
O11 -0.01463 -0.00168 0.01436
O12 -0.00299 0.00214 -0.00122
O13 -0.00709 0.00057 0.00345
O14 0.00820 -0.00121 -0.00355
O15 -0.00332 0.00090 -0.00158
O16 0.00303 0.00010 0.00213
O17 0.00163 0.00139 0.00229
O18 0.00269 -0.00406 -0.00028
O19 -0.01478 -0.00643 0.00254
O20 0.00064 0.00073 -0.00733
O21 -0.00591 0.01086 0.00217
O22 0.00570 -0.00318 -0.00190
O23 -0.00456 0.00595 -0.00255
O24 -0.00065 -0.00340 0.00012
P1 0.00147 0.00492 -0.00295
V1 0.00498 -0.00022 -0.00222
Cu1 0.00152 -0.00232 0.00086
Cu2 -0.00229 0.00250 0.00459
Cu3 -0.00085 0.00084 -0.00132
Cu4 -0.00329 0.00459 -0.00581
Cu5 0.00075 0.00071 0.00119
Cu6 0.00114 -0.00299 -0.00555
Cu7 0.00138 -0.00011 -0.00044
Cu8 -0.00063 0.00254 -0.00146
Cu9 0.00082 0.00089 0.00142
Cu10 -0.00131 -0.00114 0.00007
Cu11 -0.00062 -0.00004 -0.00087
Cu12 0.00131 -0.00236 -0.00019
Cu13 -0.03463 0.00191 -0.04041
Cu14 -0.00099 0.00236 -0.00049
Cu15 -0.00486 0.00192 -0.00328
Cu16 0.00122 -0.00391 0.00057
Cu17 0.00211 -0.00032 0.00051
Cu18 -0.00065 -0.00041 0.00126
As1 -0.32716 -0.10899 0.02469
As2 -0.00165 -0.00168 -0.00073
As3 0.00175 0.00002 0.00414
Ta1 0.00293 -0.00369 -0.00073

O5 moved by -0.00507 0.01412 -0.00001
O1 0.00060 0.00777 -0.00243
O2 -0.00098 -0.00177 0.00070
O3 -0.00479 0.01718 0.00548
O4 0.01634 0.00548 -0.00176
O5 0.03182 -0.05897 0.02930
O6 0.00043 -0.00245 -0.00240
O7 -0.00958 -0.00586 -0.00400
O8 0.00288 -0.00165 -0.00431
O9 -0.00039 0.00257 -0.00107
O10 -0.00362 -0.00139 0.00759
O11 -0.01181 -0.00353 0.00773
O12 0.00010 0.00431 -0.00171
O13 -0.00373 0.00251 0.00317
O14 0.00420 -0.00513 -0.00079
O15 0.00098 0.00370 -0.00255
O16 0.00287 0.00033 0.00196
O17 0.00026 0.00103 -0.00093
O18 0.00232 -0.00383 0.00049
O19 -0.00233 -0.00363 0.00124
O20 0.00524 0.00204 -0.00672
O21 -0.00646 0.01086 0.00368
O22 0.00487 -0.00311 -0.00150
O23 -0.00804 0.01009 -0.00272
O24 0.00028 -0.00295 0.00152
P1 -0.00364 0.00016 -0.00363
V1 0.00371 -0.00919 -0.00336
Cu1 0.00271 -0.00195 0.00048
Cu2 -0.00142 0.00244 0.00363
Cu3 -0.00125 0.00065 -0.00182
Cu4 -0.00045 0.00159 0.00058
Cu5 -0.00096 0.00039 -0.00036
Cu6 -0.00173 -0.00062 0.00207
Cu7 -0.00144 -0.00166 0.00269
Cu8 -0.00097 0.00309 -0.00097
Cu9 0.00023 0.00051 0.00167
Cu10 0.00069 -0.00306 -0.00282
Cu11 0.00101 0.00106 0.00187
Cu12 0.00022 -0.00124 -0.00101
Cu13 -0.02060 0.00866 -0.02825
Cu14 0.00036 0.00040 0.00068
Cu15 -0.00151 0.00149 -0.00273
Cu16 0.00035 -0.00329 0.00133
Cu17 0.00098 -0.00015 0.00015
Cu18 -0.00114 -0.00205 0.00113
As1 0.00001 0.03510 -0.00318
As2 0.00008 -0.00079 0.00201
As3 0.00188 0.00023 0.00263
Ta1 0.00147 -0.00531 -0.00275

O5 moved by 0.00507 -0.01412 0.00001
O1 0.00076 0.00744 -0.00283
O2 -0.00083 -0.00116 0.00174
O3 0.00241 -0.02418 -0.00242
O4 -0.01669 -0.01103 0.00211
O5 -0.02830 0.06501 -0.03408
O6 -0.00024 -0.00175 0.00106
O7 0.00662 0.00461 0.00094
O8 0.00080 0.00227 0.00618
O9 -0.00050 0.00271 -0.00039
O10 -0.00332 -0.00113 0.00875
O11 0.01145 0.00748 -0.00613
O12 -0.00006 0.00337 -0.00202
O13 -0.00390 0.00284 0.00291
O14 -0.00170 0.00055 -0.00232
O15 -0.00265 0.00195 -0.00290
O16 0.00350 0.00012 0.00191
O17 0.00035 0.00360 0.00026
O18 0.00062 -0.00329 0.00271
O19 0.00227 -0.00158 -0.00020
O20 0.00155 0.00147 -0.00852
O21 0.00289 -0.00650 0.00019
O22 0.00449 -0.00337 -0.00131
O23 0.00370 -0.00973 -0.00098
O24 0.00087 -0.00240 0.00258
P1 -0.00169 -0.00092 -0.00128
V1 -0.00275 0.01163 0.00188
Cu1 0.00022 0.00075 0.00167
Cu2 -0.00162 0.00005 0.00051
Cu3 -0.00142 0.00078 -0.00214
Cu4 0.00240 -0.00463 -0.00160
Cu5 0.00096 -0.00192 0.00050
Cu6 0.00099 0.00165 0.00045
Cu7 0.00215 -0.00120 -0.00051
Cu8 -0.00034 0.00293 -0.00152
Cu9 -0.00050 -0.00006 -0.00014
Cu10 -0.00078 -0.00074 0.00180
Cu11 -0.00049 -0.00105 -0.00133
Cu12 0.00120 0.00056 -0.00100
Cu13 0.02111 -0.00973 0.02821
Cu14 -0.00277 0.00419 -0.00011
Cu15 0.00167 0.00255 0.00074
Cu16 -0.00034 -0.00386 0.00109
Cu17 -0.00226 0.00020 -0.00002
Cu18 0.00036 -0.00066 0.00131
As1 -0.00042 -0.03411 0.00397
As2 -0.00182 -0.00220 -0.00151
As3 0.00229 0.00170 0.00192
Ta1 -0.00025 -0.00317 -0.00013

O5 moved by -0.00367 -0.00549 0.01347
O1 0.00056 0.00760 -0.00238
O2 -0.00005 -0.00151 0.00326
O3 0.00164 -0.01078 -0.00323
O4 -0.00889 -0.01107 -0.00066
O5 0.13429 0.09657 -0.12753
O6 0.00012 -0.00212 0.00321
O7 0.01253 0.00360 -0.00040
O8 0.00549 -0.00743 0.02276
O9 -0.00073 0.00335 0.00013
O10 -0.00190 -0.00114 0.01021
O11 -0.02068 -0.00189 0.00492
O12 -0.00127 0.00300 -0.00316
O13 -0.00361 0.00214 0.00176
O14 -0.00131 -0.00069 -0.00875
O15 -0.00422 0.00098 -0.00346
O16 0.00376 0.00035 0.00251
O17 -0.00015 -0.00075 0.00656
O18 0.00306 -0.00381 0.00095
O19 -0.00259 -0.00308 -0.00246
O20 0.00052 0.00078 -0.00892
O21 0.00281 -0.00474 -0.00184
O22 0.00461 -0.00202 -0.00007
O23 -0.00447 0.00615 -0.00524
O24 0.00105 -0.00229 0.00347
P1 0.00013 0.00119 0.00082
V1 0.00166 0.00631 0.00965
Cu1 0.00139 -0.00191 0.00179
Cu2 -0.00050 0.00037 0.00174
Cu3 -0.00115 0.00080 -0.00229
Cu4 0.00138 -0.00132 -0.00290
Cu5 -0.00023 0.00077 0.00108
Cu6 -0.00158 0.00020 -0.00332
Cu7 0.00141 -0.00076 0.00001
Cu8 0.00019 0.00308 -0.00180
Cu9 -0.00020 -0.00046 -0.00042
Cu10 -0.00130 -0.00044 0.00152
Cu11 -0.00105 -0.00262 -0.00027
Cu12 0.00121 0.00086 -0.00084
Cu13 0.03898 -0.01038 0.06809
Cu14 -0.00220 0.00381 -0.00210
Cu15 0.00060 0.00302 0.00098
Cu16 -0.00135 -0.00349 0.00156
Cu17 0.00270 -0.00013 -0.00071
Cu18 -0.00007 -0.00022 0.00109
As1 -0.15381 -0.06654 0.04538
As2 -0.00578 0.00067 -0.00824
As3 0.00181 -0.00024 -0.00093
Ta1 -0.00279 -0.00373 -0.00150

O5 moved by 0.00367 0.00549 -0.01347
O1 0.00080 0.00760 -0.00288
O2 -0.00172 -0.00141 -0.00080
O3 -0.00411 0.00445 0.00630
O4 0.00832 0.00554 0.00128
O5 -0.13612 -0.09349 0.12431
O6 0.00008 -0.00206 -0.00449
O7 -0.01556 -0.00500 -0.00278
O8 -0.00176 0.00781 -0.02024
O9 -0.00016 0.00193 -0.00158
O10 -0.00504 -0.00138 0.00610
O11 0.02134 0.00562 -0.00360
O12 0.00131 0.00467 -0.00057
O13 -0.00401 0.00322 0.00431
O14 0.00374 -0.00389 0.00575
O15 0.00250 0.00464 -0.00199
O16 0.00261 0.00009 0.00136
O17 0.00079 0.00535 -0.00718
O18 -0.00008 -0.00333 0.00218
O19 0.00251 -0.00211 0.00347
O20 0.00628 0.00272 -0.00633
O21 -0.00632 0.00901 0.00575
O22 0.00473 -0.00447 -0.00275
O23 0.00017 -0.00592 0.00143
O24 0.00009 -0.00306 0.00062
P1 -0.00545 -0.00195 -0.00570
V1 -0.00076 -0.00389 -0.01101
Cu1 0.00156 0.00074 0.00036
Cu2 -0.00255 0.00213 0.00244
Cu3 -0.00151 0.00062 -0.00167
Cu4 0.00052 -0.00164 0.00179
Cu5 0.00020 -0.00233 -0.00096
Cu6 0.00079 0.00085 0.00592
Cu7 -0.00071 -0.00212 0.00216
Cu8 -0.00148 0.00293 -0.00068
Cu9 -0.00008 0.00090 0.00192
Cu10 0.00125 -0.00335 -0.00256
Cu11 0.00160 0.00268 0.00078
Cu12 0.00020 -0.00155 -0.00116
Cu13 -0.04112 0.00991 -0.07131
Cu14 -0.00021 0.00080 0.00268
Cu15 -0.00044 0.00099 -0.00296
Cu16 0.00136 -0.00365 0.00086
Cu17 -0.00410 0.00012 0.00084
Cu18 -0.00071 -0.00248 0.00135
As1 0.16094 0.07004 -0.04354
As2 0.00393 -0.00370 0.00865
As3 0.00234 0.00215 0.00549
Ta1 0.00404 -0.00472 -0.00135

O6 moved by 0.01500 -0.00008 0.00003
O1 0.00062 0.01020 -0.00275
O2 0.01499 -0.00760 -0.02235
O3 -0.00099 -0.00250 0.00133
O4 -0.00336 -0.00041 -0.01011
O5 0.00011 0.00227 -0.00217
O6 -0.20115 0.04255 0.10610
O7 -0.00273 0.00158 -0.00455
O8 -0.00358 0.00312 0.01175
O9 0.01137 -0.00126 0.00782
O10 -0.00084 -0.00045 0.00901
O11 -0.00207 0.00218 -0.00089
O12 -0.00079 0.00348 -0.00273
O13 -0.00517 0.00514 0.00405
O14 0.00157 -0.00384 -0.00118
O15 -0.00099 0.00278 -0.00268
O16 0.00444 -0.00147 0.00248
O17 -0.00250 -0.00070 -0.00298
O18 0.00443 -0.00633 0.00412
O19 0.00011 -0.00225 0.00088
O20 -0.00270 0.00175 -0.01034
O21 -0.00967 0.00271 0.00593
O22 0.00500 -0.00160 -0.00148
O23 -0.00212 0.00009 -0.00063
O24 0.00176 -0.00389 0.00379
P1 -0.00181 0.00012 -0.00303
V1 0.00222 0.00039 -0.00549
Cu1 0.00246 -0.00201 0.00064
Cu2 -0.00160 -0.00139 0.00454
Cu3 -0.00170 0.00128 -0.00282
Cu4 0.00141 -0.00239 -0.00119
Cu5 0.00005 -0.00086 -0.00027
Cu6 -0.00040 0.00137 0.00040
Cu7 0.03732 -0.00593 0.03381
Cu8 -0.00116 0.00228 -0.00268
Cu9 0.00093 0.00050 0.00107
Cu10 -0.00067 -0.00137 0.00062
Cu11 0.06096 0.01045 -0.01836
Cu12 -0.00020 0.00022 0.00253
Cu13 -0.00003 0.00004 0.00017
Cu14 -0.00134 0.00302 0.00081
Cu15 0.00176 0.00285 -0.00023
Cu16 0.00003 -0.00382 0.00102
Cu17 0.00113 -0.00229 -0.00055
Cu18 -0.00079 -0.00095 0.00108
As1 0.00166 -0.00187 0.00256
As2 0.09699 -0.04553 -0.10630
As3 -0.00007 0.00434 0.00181
Ta1 -0.00290 -0.00400 -0.00253

O6 moved by -0.01500 0.00008 -0.00003
O1 0.00073 0.00506 -0.00250
O2 -0.01545 0.00470 0.02351
O3 -0.00148 -0.00392 0.00178
O4 0.00250 -0.00556 0.01035
O5 0.00097 0.00188 -0.00215
O6 0.20472 -0.04376 -0.10708
O7 -0.00046 -0.00287 0.00121
O8 0.00719 -0.00239 -0.01017
O9 -0.01240 0.00658 -0.00935
O10 -0.00617 -0.00210 0.00730
O11 0.00152 0.00171 0.00275
O12 0.00081 0.00419 -0.00100
O13 -0.00248 0.00019 0.00200
O14 0.00104 -0.00070 -0.00174
O15 -0.00067 0.00288 -0.00282
O16 0.00194 0.00190 0.00139
O17 0.00304 0.00492 0.00219
O18 -0.00147 -0.00073 -0.00087
O19 -0.00015 -0.00298 0.00016
O20 0.00956 0.00179 -0.00469
O21 0.00598 0.00154 -0.00178
O22 0.00435 -0.00488 -0.00129
O23 -0.00218 0.00011 -0.00321
O24 -0.00061 -0.00143 0.00031
P1 -0.00353 -0.00086 -0.00183
V1 -0.00137 0.00196 0.00408
Cu1 0.00048 0.00081 0.00151
Cu2 -0.00143 0.00380 -0.00031
Cu3 -0.00096 -0.00004 -0.00116
Cu4 0.00043 -0.00020 -0.00011
Cu5 -0.00006 -0.00070 0.00037
Cu6 -0.00035 -0.00038 0.00211
Cu7 -0.03522 0.00288 -0.02981
Cu8 -0.00012 0.00375 0.00024
Cu9 -0.00127 -0.00003 0.00035
Cu10 0.00056 -0.00242 -0.00156
Cu11 -0.06600 -0.01124 0.02121
Cu12 0.00157 -0.00086 -0.00441
Cu13 0.00039 -0.00075 -0.00016
Cu14 -0.00108 0.00158 -0.00018
Cu15 -0.00154 0.00127 -0.00185
Cu16 0.00000 -0.00332 0.00142
Cu17 -0.00242 0.00237 0.00065
Cu18 0.00002 -0.00178 0.00137
As1 0.00131 0.00420 -0.00214
As2 -0.09864 0.04082 0.10361
As3 0.00423 -0.00247 0.00267
Ta1 0.00418 -0.00448 -0.00040

O6 moved by -0.00507 0.01412 -0.00001
O1 0.00390 0.01150 -0.00525
O2 -0.00311 -0.00389 0.00467
O3 -0.00133 -0.00343 0.00221
O4 0.00114 -0.00543 0.00272
O5 0.00071 0.00167 -0.00231
O6 0.10726 -0.11753 -0.12519
O7 -0.00121 -0.00178 -0.00094
O8 0.00511 -0.00416 -0.00590
O9 -0.00514 0.00376 -0.00399
O10 -0.00221 -0.00134 0.00797
O11 0.00087 0.00381 -0.00191
O12 -0.00016 0.00394 -0.00034
O13 -0.00060 0.01030 0.01238
O14 0.00266 -0.00047 -0.00162
O15 -0.00049 0.00283 -0.00071
O16 0.00172 0.00067 0.00203
O17 -0.00640 0.01543 0.01826
O18 -0.00569 0.00241 -0.00462
O19 -0.00047 -0.00090 0.00117
O20 0.00535 -0.00105 -0.00669
O21 0.00135 -0.00004 0.00078
O22 0.00334 -0.00238 -0.00130
O23 -0.00184 -0.00037 -0.00325
O24 -0.00048 -0.00194 0.00084
P1 -0.00020 -0.00259 -0.00799
V1 0.00002 0.00099 -0.00039
Cu1 0.00103 0.00058 0.00177
Cu2 -0.00167 0.00211 0.00203
Cu3 -0.00023 0.00027 -0.00204
Cu4 0.00023 -0.00055 -0.00028
Cu5 -0.00141 -0.00084 0.00010
Cu6 -0.00056 -0.00001 0.00264
Cu7 -0.01595 0.00806 -0.01381
Cu8 -0.00066 0.00354 -0.00079
Cu9 -0.00176 -0.00026 0.00056
Cu10 -0.00002 -0.00200 -0.00107
Cu11 -0.01152 0.00126 0.00550
Cu12 0.00106 -0.00042 -0.00225
Cu13 -0.00044 -0.00052 0.00016
Cu14 -0.00052 0.00051 -0.00246
Cu15 -0.00127 0.00245 0.00098
Cu16 0.00013 -0.00350 0.00114
Cu17 -0.00069 0.00078 0.00168
Cu18 -0.00057 -0.00155 0.00092
As1 0.00030 0.00430 0.00162
As2 -0.07430 0.08304 0.12133
As3 0.00568 0.00032 0.00170
Ta1 -0.00095 -0.00757 -0.00005

O6 moved by 0.00507 -0.01412 0.00001
O1 -0.00248 0.00379 -0.00003
O2 0.00162 0.00116 -0.00242
O3 -0.00116 -0.00300 0.00090
O4 -0.00197 -0.00062 -0.00244
O5 0.00035 0.00247 -0.00200
O6 -0.11029 0.11383 0.13096
O7 -0.00197 0.00046 -0.00234
O8 -0.00150 0.00488 0.00753
O9 0.00424 0.00150 0.00259
O10 -0.00478 -0.00120 0.00836
O11 -0.00144 0.00001 0.00383
O12 0.00019 0.00373 -0.00342
O13 -0.00691 -0.00477 -0.00616
O14 -0.00005 -0.00405 -0.00130
O15 -0.00116 0.00283 -0.00477
O16 0.00468 -0.00022 0.00184
O17 0.00738 -0.01207 -0.02001
O18 0.00852 -0.00940 0.00775
O19 0.00043 -0.00431 -0.00013
O20 0.00155 0.00459 -0.00842
O21 -0.00492 0.00422 0.00317
O22 0.00603 -0.00411 -0.00147
O23 -0.00246 0.00056 -0.00059
O24 0.00162 -0.00341 0.00327
P1 -0.00513 0.00184 0.00311
V1 0.00086 0.00142 -0.00097
Cu1 0.00188 -0.00176 0.00042
Cu2 -0.00138 0.00036 0.00215
Cu3 -0.00249 0.00159 -0.00189
Cu4 0.00162 -0.00205 -0.00102
Cu5 0.00139 -0.00074 0.00002
Cu6 -0.00018 0.00099 -0.00012
Cu7 0.01659 -0.01058 0.01590
Cu8 -0.00064 0.00248 -0.00169
Cu9 0.00147 0.00073 0.00088
Cu10 -0.00008 -0.00179 0.00011
Cu11 0.01244 -0.00112 -0.00502
Cu12 0.00031 -0.00027 0.00027
Cu13 0.00083 -0.00018 -0.00015
Cu14 -0.00193 0.00411 0.00323
Cu15 0.00152 0.00165 -0.00307
Cu16 -0.00009 -0.00364 0.00129
Cu17 -0.00060 -0.00075 -0.00163
Cu18 -0.00020 -0.00117 0.00153
As1 0.00267 -0.00195 -0.00123
As2 0.07490 -0.08677 -0.12671
As3 -0.00149 0.00164 0.00278
Ta1 0.00223 -0.00091 -0.00288

O6 moved by -0.00367 -0.00549 0.01347
O1 -0.00062 0.00355 -0.00240
O2 -0.01791 0.00321 0.01010
O3 -0.00091 -0.00418 0.00103
O4 -0.00552 -0.00973 0.02460
O5 -0.00040 0.00014 0.00061
O6 0.12635 -0.05716 -0.27541
O7 -0.00048 -0.00390 0.00235
O8 -0.00353 0.00918 0.01532
O9 -0.00202 0.00284 -0.00511
O10 -0.00465 -0.00153 0.00698
O11 -0.00206 -0.00208 0.00539
O12 0.00071 0.00426 -0.00042
O13 -0.00356 0.00884 0.00644
O14 0.00151 -0.00249 -0.00327
O15 0.00081 0.00333 -0.00055
O16 0.00186 0.00231 0.00092
O17 0.00234 0.00376 -0.00331
O18 0.00428 -0.00485 0.00182
O19 -0.00043 -0.00148 0.00211
O20 0.00467 0.00351 -0.01250
O21 0.00138 0.00370 -0.00021
O22 0.00519 -0.00451 -0.00255
O23 -0.00275 0.00060 -0.00157
O24 0.00043 -0.00234 0.00136
P1 -0.00240 -0.00112 -0.00743
V1 0.00211 0.00148 -0.00258
Cu1 0.00080 0.00038 0.00108
Cu2 -0.00108 0.00352 -0.00008
Cu3 -0.00153 -0.00200 -0.00019
Cu4 0.00067 -0.00322 -0.00300
Cu5 -0.00016 -0.00049 0.00060
Cu6 -0.00122 0.00215 -0.00074
Cu7 0.01638 -0.00973 0.03559
Cu8 -0.00231 0.00262 -0.00159
Cu9 0.00164 -0.00021 0.00557
Cu10 0.00066 -0.00353 -0.00296
Cu11 -0.03296 -0.00582 0.01751
Cu12 0.00132 -0.00080 -0.00389
Cu13 -0.00002 -0.00079 -0.00036
Cu14 -0.00146 0.00250 0.00024
Cu15 -0.00080 0.00260 -0.00078
Cu16 -0.00001 -0.00369 0.00055
Cu17 -0.00048 -0.00019 0.00065
Cu18 -0.00062 -0.00148 0.00102
As1 0.00373 0.00862 -0.00635
As2 -0.08913 0.05707 0.18943
As3 -0.00034 0.00071 0.00465
Ta1 0.00256 -0.00355 0.00136

O6 moved by 0.00367 0.00549 -0.01347
O1 0.00203 0.01181 -0.00287
O2 0.01749 -0.00634 -0.00820
O3 -0.00157 -0.00227 0.00209
O4 0.00447 0.00357 -0.02364
O5 0.00147 0.00402 -0.00501
O6 -0.13315 0.06107 0.28545
O7 -0.00267 0.00257 -0.00567
O8 0.00714 -0.00887 -0.01525
O9 0.00119 0.00238 0.00382
O10 -0.00232 -0.00100 0.00937
O11 0.00150 0.00586 -0.00349
O12 -0.00069 0.00342 -0.00331
O13 -0.00407 -0.00347 -0.00042
O14 0.00111 -0.00207 0.00036
O15 -0.00249 0.00231 -0.00498
O16 0.00452 -0.00187 0.00295
O17 -0.00169 0.00047 0.00276
O18 -0.00137 -0.00224 0.00145
O19 0.00039 -0.00374 -0.00107
O20 0.00235 0.00005 -0.00263
O21 -0.00514 0.00056 0.00416
O22 0.00413 -0.00197 -0.00023
O23 -0.00157 -0.00042 -0.00227
O24 0.00073 -0.00301 0.00275
P1 -0.00294 0.00034 0.00259
V1 -0.00117 0.00094 0.00128
Cu1 0.00217 -0.00161 0.00106
Cu2 -0.00199 -0.00112 0.00431
Cu3 -0.00116 0.00346 -0.00379
Cu4 0.00109 0.00078 0.00181
Cu5 0.00013 -0.00110 -0.00050
Cu6 0.00052 -0.00131 0.00329
Cu7 -0.01451 0.00690 -0.03192
Cu8 0.00113 0.00341 -0.00089
Cu9 -0.00205 0.00066 -0.00426
Cu10 -0.00076 -0.00028 0.00199
Cu11 0.03191 0.00594 -0.01652
Cu12 0.00005 0.00016 0.00200
Cu13 0.00041 0.00008 0.00038
Cu14 -0.00095 0.00211 0.00038
Cu15 0.00105 0.00149 -0.00129
Cu16 0.00004 -0.00345 0.00189
Cu17 -0.00084 0.00033 -0.00057
Cu18 -0.00016 -0.00123 0.00144
As1 -0.00077 -0.00620 0.00678
As2 0.09375 -0.06741 -0.20112
As3 0.00457 0.00128 -0.00015
Ta1 -0.00130 -0.00499 -0.00430

O7 moved by 0.01500 -0.00008 0.00003
O1 -0.00291 0.00745 -0.00230
O2 -0.00279 -0.00121 0.00455
O3 -0.00168 -0.00272 0.00138
O4 -0.00145 -0.00497 0.00258
O5 0.01460 -0.00123 0.01559
O6 -0.00107 -0.00210 0.00027
O7 -0.16140 0.07144 -0.13733
O8 0.00301 0.00163 -0.00148
O9 -0.00047 0.00277 0.00075
O10 -0.00348 -0.00140 0.00907
O11 -0.00528 0.00337 -0.00642
O12 0.00321 0.00027 -0.00487
O13 -0.00202 0.00157 0.00129
O14 0.00086 -0.00227 -0.00262
O15 0.00056 0.00148 -0.00233
O16 0.00017 0.00178 0.00142
O17 -0.00018 0.00215 -0.00045
O18 0.00256 -0.00341 0.00236
O19 0.00763 -0.00785 -0.00529
O20 0.00601 0.00516 -0.00921
O21 -0.00074 0.00115 0.00177
O22 0.00464 -0.00307 0.00039
O23 -0.00149 0.00248 -0.00247
O24 0.00833 0.00360 0.01397
P1 -0.00497 0.00321 -0.00315
V1 -0.00178 -0.00086 0.00054
Cu1 0.00193 -0.00022 0.00165
Cu2 0.01383 -0.01332 -0.01728
Cu3 -0.00137 0.00090 -0.00194
Cu4 0.00247 -0.00148 0.00093
Cu5 -0.00042 -0.00092 -0.00028
Cu6 0.00011 0.00052 0.00252
Cu7 0.00100 -0.00109 0.00098
Cu8 0.00019 0.00336 -0.00091
Cu9 -0.00029 0.00014 0.00023
Cu10 0.00018 -0.00339 -0.00063
Cu11 0.00025 0.00037 -0.00099
Cu12 0.00586 -0.01418 0.00560
Cu13 -0.00138 0.00012 -0.00282
Cu14 -0.00113 0.00166 0.00046
Cu15 0.00109 0.00167 -0.00068
Cu16 -0.00040 -0.00259 0.00144
Cu17 -0.00090 -0.00057 0.00136
Cu18 -0.00009 -0.00262 0.00138
As1 0.11724 -0.04400 0.13484
As2 0.00238 -0.00145 0.00100
As3 -0.00045 0.00267 -0.00290
Ta1 0.00001 -0.00396 -0.00195

O7 moved by -0.01500 0.00008 -0.00003
O1 0.00425 0.00784 -0.00282
O2 0.00099 -0.00169 -0.00215
O3 -0.00080 -0.00375 0.00174
O4 0.00063 -0.00065 -0.00245
O5 -0.01498 0.00530 -0.02104
O6 0.00124 -0.00209 -0.00159
O7 0.16073 -0.07623 0.14234
O8 0.00063 -0.00107 0.00344
O9 -0.00043 0.00250 -0.00222
O10 -0.00348 -0.00112 0.00724
O11 0.00488 0.00050 0.00798
O12 -0.00318 0.00739 0.00116
O13 -0.00561 0.00378 0.00481
O14 0.00175 -0.00225 -0.00034
O15 -0.00223 0.00420 -0.00312
O16 0.00617 -0.00145 0.00247
O17 0.00080 0.00249 -0.00021
O18 0.00037 -0.00370 0.00088
O19 -0.00753 0.00257 0.00624
O20 0.00084 -0.00158 -0.00604
O21 -0.00273 0.00310 0.00216
O22 0.00469 -0.00342 -0.00318
O23 -0.00281 -0.00228 -0.00132
O24 -0.00707 -0.00876 -0.00971
P1 -0.00035 -0.00398 -0.00180
V1 0.00271 0.00331 -0.00196
Cu1 0.00101 -0.00099 0.00048
Cu2 -0.01644 0.01583 0.02135
Cu3 -0.00130 0.00053 -0.00203
Cu4 -0.00058 -0.00103 -0.00231
Cu5 0.00041 -0.00064 0.00039
Cu6 -0.00087 0.00044 -0.00009
Cu7 -0.00030 -0.00177 0.00118
Cu8 -0.00143 0.00262 -0.00153
Cu9 0.00001 0.00030 0.00128
Cu10 -0.00025 -0.00040 -0.00041
Cu11 0.00030 -0.00032 0.00151
Cu12 -0.00455 0.01401 -0.00764
Cu13 0.00180 -0.00088 0.00303
Cu14 -0.00127 0.00294 0.00013
Cu15 -0.00091 0.00235 -0.00134
Cu16 0.00077 -0.00448 0.00103
Cu17 -0.00040 0.00061 -0.00123
Cu18 -0.00070 -0.00010 0.00107
As1 -0.11652 0.04888 -0.14140
As2 -0.00421 -0.00159 -0.00057
As3 0.00467 -0.00070 0.00748
Ta1 0.00125 -0.00459 -0.00092

O7 moved by -0.00507 0.01412 -0.00001
O1 0.00384 0.00335 -0.00560
O2 0.00132 -0.00259 -0.00711
O3 -0.00074 0.00136 0.00265
O4 -0.01255 0.00931 -0.02188
O5 -0.00049 -0.00066 -0.00431
O6 0.00259 -0.00246 -0.00397
O7 0.12223 -0.19698 0.10722
O8 0.00292 -0.00161 -0.00178
O9 -0.00029 0.00183 -0.00130
O10 -0.00293 -0.00069 0.00784
O11 0.00396 -0.00207 0.01249
O12 -0.00742 0.01182 0.00493
O13 -0.00605 0.00347 0.00521
O14 0.00115 -0.00217 -0.00057
O15 0.00048 0.00352 -0.00293
O16 0.00473 -0.00555 0.00366
O17 0.00058 0.00216 -0.00037
O18 0.00173 -0.00354 0.00178
O19 -0.00349 -0.00058 0.00309
O20 0.00555 0.00247 -0.00768
O21 -0.00393 0.00284 0.00323
O22 0.00471 -0.00332 -0.00160
O23 -0.00376 -0.00082 -0.00202
O24 0.00401 -0.00325 0.00333
P1 0.00140 -0.00096 -0.00296
V1 0.00171 -0.00331 -0.00145
Cu1 0.00116 -0.00154 -0.00028
Cu2 -0.02215 0.03800 0.04453
Cu3 -0.00166 0.00057 -0.00231
Cu4 0.00109 0.00079 -0.00003
Cu5 0.00045 -0.00100 -0.00018
Cu6 -0.00286 0.00157 0.00099
Cu7 -0.00203 -0.00249 0.00335
Cu8 -0.00214 0.00329 -0.00137
Cu9 0.00037 0.00005 0.00166
Cu10 -0.00036 -0.00114 -0.00037
Cu11 0.00097 -0.00068 0.00404
Cu12 -0.01176 0.07766 -0.02546
Cu13 0.00082 -0.00038 0.00029
Cu14 -0.00069 0.00225 0.00052
Cu15 -0.00116 0.00200 -0.00165
Cu16 0.00094 -0.00368 0.00050
Cu17 0.00024 0.00037 -0.00092
Cu18 -0.00057 -0.00175 0.00083
As1 -0.08141 0.07898 -0.11552
As2 -0.00326 -0.00215 0.00326
As3 0.00260 0.00195 0.00228
Ta1 0.00018 -0.00418 -0.00403

O7 moved by 0.00507 -0.01412 0.00001
O1 -0.00247 0.01192 0.00060
O2 -0.00305 -0.00033 0.00944
O3 -0.00176 -0.00784 0.00045
O4 0.01118 -0.01396 0.02088
O5 0.00112 0.00457 -0.00018
O6 -0.00238 -0.00173 0.00258
O7 -0.12333 0.20102 -0.11065
O8 0.00075 0.00220 0.00367
O9 -0.00060 0.00342 -0.00014
O10 -0.00401 -0.00182 0.00848
O11 -0.00436 0.00592 -0.01093
O12 0.00757 -0.00420 -0.00873
O13 -0.00156 0.00191 0.00089
O14 0.00144 -0.00235 -0.00238
O15 -0.00212 0.00216 -0.00251
O16 0.00175 0.00577 0.00045
O17 0.00003 0.00250 -0.00029
O18 0.00119 -0.00358 0.00146
O19 0.00350 -0.00459 -0.00203
O20 0.00131 0.00105 -0.00755
O21 0.00046 0.00139 0.00070
O22 0.00462 -0.00317 -0.00121
O23 -0.00056 0.00101 -0.00177
O24 -0.00291 -0.00214 0.00071
P1 -0.00680 0.00014 -0.00198
V1 -0.00079 0.00575 0.00003
Cu1 0.00179 0.00035 0.00245
Cu2 0.01842 -0.03423 -0.03825
Cu3 -0.00100 0.00086 -0.00166
Cu4 0.00084 -0.00329 -0.00133
Cu5 -0.00048 -0.00057 0.00029
Cu6 0.00215 -0.00058 0.00148
Cu7 0.00267 -0.00039 -0.00113
Cu8 0.00086 0.00272 -0.00110
Cu9 -0.00066 0.00039 -0.00014
Cu10 0.00031 -0.00270 -0.00069
Cu11 -0.00035 0.00074 -0.00340
Cu12 0.01444 -0.08520 0.02641
Cu13 -0.00042 -0.00035 -0.00022
Cu14 -0.00170 0.00231 0.00006
Cu15 0.00135 0.00202 -0.00038
Cu16 -0.00110 -0.00352 0.00192
Cu17 -0.00152 -0.00032 0.00105
Cu18 -0.00021 -0.00095 0.00160
As1 0.08233 -0.07696 0.11246
As2 0.00141 -0.00089 -0.00279
As3 0.00162 0.00001 0.00228
Ta1 0.00104 -0.00444 0.00110

O7 moved by -0.00367 -0.00549 0.01347
O1 0.00242 0.01119 -0.00707
O2 -0.00359 -0.00630 0.01934
O3 -0.00158 -0.00530 0.00050
O4 0.01014 -0.01742 0.00874
O5 0.00046 0.00384 -0.00571
O6 -0.00305 -0.00221 0.00345
O7 -0.10853 0.10652 -0.28910
O8 -0.00170 -0.00273 0.00627
O9 -0.00058 0.00337 0.00025
O10 -0.00426 -0.00127 0.00816
O11 0.01050 -0.00024 0.01710
O12 0.00133 0.00261 -0.00544
O13 -0.00342 0.00296 0.00225
O14 0.00180 -0.00268 -0.00083
O15 -0.00262 0.00325 -0.00413
O16 0.00419 0.00300 0.00012
O17 -0.00110 0.00079 0.00260
O18 0.00279 -0.00344 0.00317
O19 -0.00198 -0.00024 0.00043
O20 0.00090 -0.00007 -0.00784
O21 0.00084 0.00108 -0.00010
O22 0.00473 -0.00151 0.00049
O23 -0.00214 0.00010 -0.00301
O24 0.00733 0.00044 0.00636
P1 -0.00231 -0.00333 -0.00013
V1 0.00037 0.00395 0.00219
Cu1 0.00155 -0.00245 0.00136
Cu2 -0.01932 0.01876 0.04508
Cu3 -0.00151 0.00060 -0.00263
Cu4 0.00191 -0.00232 -0.00066
Cu5 0.00009 -0.00097 0.00008
Cu6 -0.00016 0.00069 0.00211
Cu7 0.00245 -0.00030 -0.00085
Cu8 0.00059 0.00269 -0.00104
Cu9 -0.00155 0.00028 -0.00133
Cu10 -0.00119 -0.00048 0.00430
Cu11 -0.00025 0.00059 -0.00274
Cu12 0.00828 -0.04712 0.02075
Cu13 0.00048 -0.00037 0.00013
Cu14 -0.00142 0.00184 -0.00022
Cu15 -0.00195 0.00158 -0.00381
Cu16 -0.00224 -0.00454 0.00247
Cu17 0.00146 -0.00004 -0.00150
Cu18 -0.00015 -0.00151 0.00181
As1 0.09674 -0.06425 0.19200
As2 0.00348 0.00286 -0.00674
As3 0.00147 0.00118 -0.00255
Ta1 0.00033 -0.00306 -0.00404

O7 moved by 0.00367 0.00549 -0.01347
O1 -0.00111 0.00423 0.00194
O2 0.00178 0.00322 -0.01651
O3 -0.00091 -0.00111 0.00265
O4 -0.01169 0.01265 -0.00896
O5 0.00021 0.00018 0.00150
O6 0.00322 -0.00197 -0.00481
O7 0.11588 -0.11146 0.29678
O8 0.00528 0.00327 -0.00434
O9 -0.00030 0.00188 -0.00168
O10 -0.00271 -0.00125 0.00818
O11 -0.01136 0.00396 -0.01715
O12 -0.00137 0.00510 0.00184
O13 -0.00423 0.00240 0.00385
O14 0.00079 -0.00185 -0.00213
O15 0.00098 0.00240 -0.00133
O16 0.00230 -0.00283 0.00377
O17 0.00172 0.00387 -0.00333
O18 0.00014 -0.00368 0.00007
O19 0.00197 -0.00499 0.00066
O20 0.00602 0.00365 -0.00740
O21 -0.00431 0.00316 0.00403
O22 0.00460 -0.00502 -0.00332
O23 -0.00219 0.00009 -0.00078
O24 -0.00620 -0.00577 -0.00235
P1 -0.00298 0.00262 -0.00479
V1 0.00050 -0.00155 -0.00361
Cu1 0.00137 0.00133 0.00077
Cu2 0.01587 -0.01494 -0.03921
Cu3 -0.00115 0.00083 -0.00135
Cu4 -0.00001 -0.00018 -0.00069
Cu5 -0.00010 -0.00060 0.00004
Cu6 -0.00049 0.00029 0.00036
Cu7 -0.00179 -0.00260 0.00307
Cu8 -0.00189 0.00334 -0.00143
Cu9 0.00125 0.00017 0.00283
Cu10 0.00114 -0.00341 -0.00545
Cu11 0.00086 -0.00054 0.00335
Cu12 -0.00611 0.04440 -0.02215
Cu13 -0.00007 -0.00034 -0.00010
Cu14 -0.00098 0.00275 0.00081
Cu15 0.00232 0.00240 0.00191
Cu16 0.00228 -0.00262 -0.00005
Cu17 -0.00289 0.00007 0.00167
Cu18 -0.00064 -0.00123 0.00063
As1 -0.10339 0.07024 -0.20329
As2 -0.00525 -0.00589 0.00721
As3 0.00272 0.00078 0.00713
Ta1 0.00094 -0.00542 0.00122

O8 moved by 0.01500 -0.00008 0.00003
O1 0.00014 0.00865 -0.00268
O2 0.01397 -0.00395 0.02020
O3 -0.00477 -0.00326 0.00150
O4 -0.00087 -0.00312 -0.00011
O5 -0.00179 0.00232 0.00147
O6 -0.00535 -0.00048 -0.00730
O7 -0.00036 0.00094 -0.00458
O8 -0.14882 0.06960 -0.12902
O9 0.00828 -0.00234 -0.00761
O10 -0.00122 0.00274 0.00612
O11 -0.00159 0.00190 0.00174
O12 0.00181 0.00400 -0.00125
O13 -0.00400 0.00303 0.00508
O14 0.00229 -0.00347 -0.00141
O15 0.00491 0.00740 0.00672
O16 0.00440 0.00232 0.00170
O17 -0.00127 -0.00108 0.00304
O18 0.00442 -0.00749 -0.00185
O19 0.00024 -0.00276 0.00225
O20 0.00326 0.00165 -0.00698
O21 -0.00225 0.00222 0.00069
O22 0.00609 -0.00388 -0.00286
O23 -0.00522 0.00262 -0.00284
O24 0.00199 -0.00370 0.00211
P1 -0.00562 0.00107 -0.00798
V1 0.00019 0.00121 -0.00090
Cu1 0.00145 -0.00048 0.00102
Cu2 -0.00060 0.00095 0.00381
Cu3 -0.00078 0.00095 -0.00145
Cu4 0.01537 -0.01529 -0.01693
Cu5 -0.00022 -0.00093 -0.00014
Cu6 0.00447 -0.01087 0.00676
Cu7 0.00134 -0.00186 0.00140
Cu8 -0.00119 0.00400 -0.00157
Cu9 -0.00202 0.00052 -0.00224
Cu10 0.00009 -0.00256 -0.00028
Cu11 -0.00009 -0.00035 0.00176
Cu12 0.00183 -0.00029 0.00040
Cu13 0.00002 -0.00038 -0.00062
Cu14 -0.00100 0.00090 0.00038
Cu15 0.00105 0.00230 -0.00114
Cu16 0.00089 -0.00334 0.00172
Cu17 -0.00080 0.00041 -0.00122
Cu18 0.00003 -0.00270 0.00127
As1 0.00522 0.00136 0.00134
As2 0.10832 -0.04570 0.12859
As3 -0.00030 0.00415 0.00191
Ta1 -0.00192 -0.00690 0.00000

O8 moved by -0.01500 0.00008 -0.00003
O1 0.00123 0.00662 -0.00256
O2 -0.01440 0.00108 -0.01663
O3 0.00231 -0.00326 0.00151
O4 0.00000 -0.00293 0.00047
O5 0.00287 0.00179 -0.00573
O6 0.00537 -0.00367 0.00625
O7 -0.00274 -0.00223 0.00120
O8 0.15060 -0.06606 0.12334
O9 -0.00933 0.00765 0.00629
O10 -0.00578 -0.00533 0.01024
O11 0.00103 0.00202 0.00008
O12 -0.00177 0.00367 -0.00248
O13 -0.00362 0.00234 0.00101
O14 0.00031 -0.00107 -0.00151
O15 -0.00668 -0.00188 -0.01233
O16 0.00197 -0.00187 0.00216
O17 0.00180 0.00532 -0.00349
O18 -0.00149 0.00039 0.00507
O19 -0.00028 -0.00245 -0.00118
O20 0.00355 0.00187 -0.00823
O21 -0.00121 0.00200 0.00327
O22 0.00326 -0.00260 0.00006
O23 0.00094 -0.00232 -0.00098
O24 -0.00083 -0.00167 0.00198
P1 0.00026 -0.00187 0.00305
V1 0.00074 0.00125 -0.00056
Cu1 0.00150 -0.00075 0.00111
Cu2 -0.00251 0.00145 0.00041
Cu3 -0.00189 0.00046 -0.00252
Cu4 -0.01396 0.01271 0.01569
Cu5 0.00021 -0.00065 0.00025
Cu6 -0.00520 0.01154 -0.00426
Cu7 -0.00059 -0.00099 0.00072
Cu8 -0.00052 0.00193 -0.00099
Cu9 0.00169 -0.00001 0.00355
Cu10 -0.00018 -0.00123 -0.00069
Cu11 0.00065 0.00041 -0.00129
Cu12 -0.00043 -0.00037 -0.00233
Cu13 0.00036 -0.00032 0.00062
Cu14 -0.00141 0.00369 0.00026
Cu15 -0.00083 0.00173 -0.00092
Cu16 -0.00091 -0.00377 0.00067
Cu17 -0.00048 -0.00036 0.00131
Cu18 -0.00080 -0.00001 0.00117
As1 -0.00221 0.00106 -0.00089
As2 -0.10821 0.04052 -0.12190
As3 0.00447 -0.00219 0.00267
Ta1 0.00317 -0.00164 -0.00290

O8 moved by -0.00507 0.01412 -0.00001
O1 0.00092 0.01183 -0.00101
O2 -0.00192 -0.00465 -0.00108
O3 0.00153 -0.00868 -0.00057
O4 -0.00019 -0.00340 0.00014
O5 0.00312 0.00066 -0.01132
O6 0.00438 -0.00620 0.01045
O7 -0.00071 -0.00265 -0.00407
O8 0.11432 -0.18067 0.09994
O9 -0.00443 0.00430 0.00204
O10 -0.00052 -0.00025 0.00805
O11 0.00222 0.00171 -0.00216
O12 0.00020 0.00406 -0.00149
O13 -0.00377 0.00257 0.00307
O14 -0.00073 -0.00165 -0.00080
O15 0.00141 0.00226 -0.00222
O16 0.00140 -0.00011 0.00203
O17 -0.01030 0.01374 -0.02161
O18 -0.00600 0.00559 0.00994
O19 -0.00011 -0.00329 -0.00042
O20 0.00392 0.00234 -0.00771
O21 -0.00176 0.00206 0.00320
O22 0.00286 -0.00272 0.00062
O23 0.00080 -0.00680 0.00097
O24 0.00212 -0.00233 0.00214
P1 -0.00227 0.00039 -0.00260
V1 -0.00041 0.00244 -0.00459
Cu1 0.00128 -0.00071 0.00078
Cu2 -0.00123 0.00349 0.00269
Cu3 -0.00175 -0.00013 -0.00359
Cu4 -0.01813 0.03515 0.03510
Cu5 0.00038 -0.00104 -0.00037
Cu6 -0.01248 0.06454 -0.01982
Cu7 -0.00088 -0.00128 0.00047
Cu8 0.00053 0.00279 -0.00190
Cu9 0.00056 0.00029 0.00116
Cu10 0.00043 -0.00207 -0.00022
Cu11 0.00115 0.00031 -0.00071
Cu12 -0.00225 0.00062 -0.00131
Cu13 0.00072 -0.00072 0.00103
Cu14 -0.00153 0.00332 0.00039
Cu15 -0.00249 0.00085 0.00130
Cu16 -0.00147 -0.00319 0.00097
Cu17 0.00013 -0.00080 0.00342
Cu18 -0.00049 -0.00155 0.00094
As1 -0.00101 0.00058 0.00294
As2 -0.07551 0.07664 -0.10296
As3 0.00629 0.00071 0.00134
Ta1 0.00166 -0.00831 -0.00256

O8 moved by 0.00507 -0.01412 0.00001
O1 0.00047 0.00346 -0.00420
O2 0.00052 0.00193 0.00368
O3 -0.00401 0.00219 0.00346
O4 -0.00067 -0.00267 0.00022
O5 -0.00212 0.00345 0.00710
O6 -0.00435 0.00206 -0.01148
O7 -0.00243 0.00133 0.00075
O8 -0.11249 0.17754 -0.09823
O9 0.00349 0.00093 -0.00348
O10 -0.00649 -0.00228 0.00829
O11 -0.00281 0.00221 0.00404
O12 -0.00014 0.00363 -0.00225
O13 -0.00386 0.00280 0.00304
O14 0.00334 -0.00287 -0.00212
O15 -0.00303 0.00343 -0.00321
O16 0.00499 0.00056 0.00183
O17 0.01137 -0.01043 0.02224
O18 0.00883 -0.01259 -0.00661
O19 0.00006 -0.00191 0.00147
O20 0.00289 0.00117 -0.00751
O21 -0.00171 0.00218 0.00076
O22 0.00646 -0.00378 -0.00341
O23 -0.00520 0.00720 -0.00498
O24 -0.00099 -0.00302 0.00193
P1 -0.00310 -0.00117 -0.00233
V1 0.00138 0.00007 0.00317
Cu1 0.00167 -0.00052 0.00136
Cu2 -0.00190 -0.00108 0.00150
Cu3 -0.00092 0.00152 -0.00043
Cu4 0.02064 -0.03909 -0.03852
Cu5 -0.00040 -0.00054 0.00047
Cu6 0.01056 -0.05819 0.01993
Cu7 0.00162 -0.00158 0.00166
Cu8 -0.00164 0.00328 -0.00056
Cu9 -0.00087 0.00019 0.00029
Cu10 -0.00053 -0.00170 -0.00074
Cu11 -0.00060 -0.00026 0.00119
Cu12 0.00359 -0.00130 -0.00067
Cu13 -0.00035 0.00003 -0.00105
Cu14 -0.00090 0.00130 0.00029
Cu15 0.00277 0.00319 -0.00342
Cu16 0.00148 -0.00394 0.00145
Cu17 -0.00146 0.00084 -0.00344
Cu18 -0.00030 -0.00118 0.00152
As1 0.00405 0.00185 -0.00252
As2 0.07555 -0.07929 0.10665
As3 -0.00203 0.00127 0.00323
Ta1 -0.00041 -0.00022 -0.00034

O8 moved by -0.00367 -0.00549 0.01347
O1 0.00069 0.00567 -0.00425
O2 0.00016 0.00082 -0.00183
O3 0.00057 -0.00069 -0.00292
O4 -0.00191 -0.00475 0.00329
O5 -0.00256 -0.00346 0.01809
O6 0.01034 -0.00387 0.01529
O7 -0.00454 -0.00386 0.00366
O8 -0.10378 0.10073 -0.28096
O9 -0.00303 0.00493 -0.00057
O10 -0.00669 -0.00355 0.00780
O11 -0.00362 0.00184 0.00510
O12 0.00136 0.00393 -0.00019
O13 -0.00393 0.00444 0.00526
O14 0.00385 -0.00296 -0.00273
O15 0.00522 0.00525 0.00171
O16 0.00309 0.00058 0.00032
O17 0.01083 -0.01353 0.00917
O18 0.00237 -0.00515 -0.00273
O19 0.00008 -0.00198 0.00210
O20 0.00223 0.00170 -0.00803
O21 -0.00114 0.00181 0.00239
O22 0.00524 -0.00316 -0.00223
O23 -0.00197 0.00388 -0.00431
O24 -0.00105 -0.00258 0.00081
P1 -0.00360 -0.00012 -0.00778
V1 0.00062 0.00228 -0.00241
Cu1 0.00129 -0.00065 0.00037
Cu2 -0.00074 -0.00004 0.00230
Cu3 -0.00120 -0.00128 -0.00210
Cu4 -0.01401 0.01284 0.03552
Cu5 -0.00012 -0.00097 -0.00014
Cu6 0.00552 -0.03167 0.01870
Cu7 -0.00152 -0.00198 -0.00167
Cu8 -0.00316 0.00181 0.00012
Cu9 0.00021 0.00008 0.00068
Cu10 -0.00037 -0.00225 -0.00098
Cu11 0.00243 -0.00015 -0.00177
Cu12 0.00039 -0.00023 -0.00040
Cu13 -0.00133 -0.00011 -0.00237
Cu14 -0.00239 0.00438 0.00495
Cu15 0.00253 0.00337 -0.00321
Cu16 0.00122 -0.00384 0.00123
Cu17 -0.00133 0.00063 -0.00296
Cu18 -0.00003 -0.00152 0.00198
As1 0.00623 0.00585 -0.00693
As2 0.09447 -0.06888 0.19627
As3 0.00256 -0.00177 0.00481
Ta1 0.00053 -0.00182 0.00156

O8 moved by 0.00367 0.00549 -0.01347
O1 0.00068 0.00956 -0.00102
O2 -0.00153 -0.00364 0.00418
O3 -0.00300 -0.00595 0.00593
O4 0.00103 -0.00133 -0.00284
O5 0.00364 0.00777 -0.02288
O6 -0.00989 -0.00015 -0.01481
O7 0.00150 0.00259 -0.00703
O8 0.09745 -0.09624 0.27163
O9 0.00208 0.00037 -0.00090
O10 -0.00037 0.00095 0.00855
O11 0.00306 0.00206 -0.00324
O12 -0.00132 0.00374 -0.00353
O13 -0.00369 0.00096 0.00087
O14 -0.00124 -0.00156 -0.00020
O15 -0.00690 0.00040 -0.00713
O16 0.00332 -0.00014 0.00353
O17 -0.00956 0.01691 -0.00927
O18 0.00063 -0.00201 0.00585
O19 -0.00014 -0.00322 -0.00106
O20 0.00461 0.00183 -0.00720
O21 -0.00231 0.00244 0.00158
O22 0.00411 -0.00333 -0.00057
O23 -0.00244 -0.00343 0.00049
O24 0.00218 -0.00276 0.00328
P1 -0.00173 -0.00066 0.00284
V1 0.00031 0.00013 0.00090
Cu1 0.00166 -0.00057 0.00176
Cu2 -0.00236 0.00244 0.00190
Cu3 -0.00144 0.00259 -0.00188
Cu4 0.01615 -0.01656 -0.03831
Cu5 0.00009 -0.00061 0.00024
Cu6 -0.00693 0.03424 -0.01680
Cu7 0.00207 -0.00084 0.00368
Cu8 0.00186 0.00423 -0.00259
Cu9 -0.00053 0.00038 0.00077
Cu10 0.00028 -0.00154 0.00000
Cu11 -0.00172 0.00021 0.00220
Cu12 0.00089 -0.00044 -0.00158
Cu13 0.00173 -0.00058 0.00238
Cu14 -0.00004 0.00031 -0.00418
Cu15 -0.00226 0.00070 0.00109
Cu16 -0.00119 -0.00330 0.00121
Cu17 0.00000 -0.00059 0.00295
Cu18 -0.00074 -0.00119 0.00048
As1 -0.00328 -0.00343 0.00734
As2 -0.08708 0.06231 -0.18393
As3 0.00161 0.00365 -0.00026
Ta1 0.00076 -0.00666 -0.00446

O9 moved by 0.01500 -0.00008 0.00003
O1 0.00146 0.00781 -0.00266
O2 0.01402 0.00089 0.00370
O3 -0.00143 -0.00329 0.00100
O4 -0.00112 -0.00225 -0.00069
O5 0.00047 0.00210 -0.00249
O6 0.01209 -0.00283 0.00057
O7 -0.00161 -0.00049 -0.00174
O8 0.01073 -0.00079 -0.00002
O9 -0.06032 0.01994 0.02076
O10 -0.00335 -0.00462 0.00814
O11 -0.00037 0.00172 0.00036
O12 0.00027 0.00386 -0.00153
O13 -0.00364 0.00257 0.00318
O14 0.00129 -0.00030 -0.00108
O15 -0.00443 0.00396 -0.00173
O16 0.00301 0.00004 0.00168
O17 0.00083 0.00295 -0.00022
O18 0.00323 0.01518 -0.00058
O19 0.00008 -0.00307 -0.00015
O20 0.00152 0.00176 -0.00834
O21 -0.00465 0.00286 -0.00356
O22 0.00272 -0.01176 -0.00326
O23 -0.00338 0.00076 -0.00413
O24 -0.00120 -0.01463 0.00965
P1 -0.00349 -0.00007 -0.00327
V1 0.00354 0.00195 0.00419
Cu1 0.00251 -0.00003 0.00281
Cu2 -0.00336 0.00199 0.00130
Cu3 -0.00272 0.00088 -0.00404
Cu4 0.00090 -0.00081 0.00026
Cu5 -0.00087 -0.00088 0.00038
Cu6 -0.00032 0.00114 0.00335
Cu7 -0.00207 -0.00145 0.00141
Cu8 0.01228 -0.00978 -0.02630
Cu9 -0.00002 -0.00148 0.00002
Cu10 -0.00002 -0.00183 -0.00033
Cu11 -0.00015 -0.00168 0.00342
Cu12 0.00179 -0.00063 -0.00123
Cu13 0.00029 -0.00060 0.00027
Cu14 -0.00073 0.00039 0.00142
Cu15 0.00042 0.00235 -0.00115
Cu16 0.00011 -0.00514 -0.00064
Cu17 -0.00100 -0.00081 -0.00005
Cu18 -0.00068 -0.00007 0.00069
As1 0.00090 0.00074 0.00042
As2 -0.00908 -0.00050 0.00080
As3 0.03474 -0.00112 0.00172
Ta1 0.00083 -0.00493 -0.00229

O9 moved by -0.01500 0.00008 -0.00003
O1 -0.00009 0.00741 -0.00259
O2 -0.01625 -0.00387 -0.00131
O3 -0.00105 -0.00315 0.00213
O4 0.00023 -0.00381 0.00101
O5 0.00060 0.00204 -0.00184
O6 -0.01174 -0.00139 -0.00173
O7 -0.00157 -0.00082 -0.00156
O8 -0.00690 0.00131 0.00175
O9 0.06002 -0.01218 -0.02303
O10 -0.00359 0.00206 0.00818
O11 -0.00020 0.00221 0.00146
O12 -0.00024 0.00381 -0.00221
O13 -0.00397 0.00278 0.00288
O14 0.00131 -0.00427 -0.00183
O15 0.00276 0.00161 -0.00392
O16 0.00338 0.00039 0.00219
O17 -0.00024 0.00168 -0.00043
O18 -0.00006 -0.02171 0.00379
O19 -0.00012 -0.00214 0.00121
O20 0.00526 0.00175 -0.00688
O21 0.00125 0.00136 0.00747
O22 0.00660 0.00551 0.00070
O23 -0.00093 -0.00056 0.00030
O24 0.00229 0.00956 -0.00584
P1 -0.00182 -0.00073 -0.00158
V1 -0.00261 0.00049 -0.00555
Cu1 0.00043 -0.00118 -0.00070
Cu2 0.00033 0.00049 0.00288
Cu3 0.00003 0.00054 0.00002
Cu4 0.00095 -0.00177 -0.00156
Cu5 0.00087 -0.00066 -0.00027
Cu6 -0.00045 -0.00014 -0.00079
Cu7 0.00281 -0.00142 0.00071
Cu8 -0.01399 0.01596 0.02419
Cu9 -0.00056 0.00193 0.00169
Cu10 -0.00009 -0.00195 -0.00063
Cu11 0.00072 0.00171 -0.00281
Cu12 -0.00041 -0.00006 -0.00074
Cu13 0.00008 -0.00010 -0.00027
Cu14 -0.00164 0.00417 -0.00081
Cu15 -0.00023 0.00165 -0.00090
Cu16 -0.00006 -0.00200 0.00313
Cu17 -0.00025 0.00087 0.00015
Cu18 -0.00010 -0.00268 0.00177
As1 0.00206 0.00164 0.00003
As2 0.00725 -0.00245 -0.00041
As3 -0.03050 -0.00040 0.00320
Ta1 0.00043 -0.00351 -0.00065

O9 moved by -0.00507 0.01412 -0.00001
O1 0.00113 0.00884 -0.00371
O2 -0.00356 -0.00255 0.00037
O3 -0.00144 -0.00448 0.00255
O4 0.00061 -0.00378 0.00195
O5 0.00065 0.00203 -0.00129
O6 -0.00763 -0.00203 -0.00186
O7 -0.00147 -0.00147 -0.00111
O8 -0.00580 0.00065 0.00232
O9 0.03207 -0.42271 -0.00622
O10 -0.00590 0.01322 0.00766
O11 0.00012 0.00321 0.00281
O12 0.00038 0.00420 -0.00136
O13 -0.00332 0.00313 0.00291
O14 0.00206 0.00002 -0.00345
O15 0.00080 -0.00265 -0.00284
O16 0.00355 0.00369 0.00165
O17 0.00038 0.00433 -0.00057
O18 0.00771 0.00186 -0.00081
O19 -0.00021 -0.00076 0.00274
O20 0.00560 0.00153 -0.01098
O21 0.00330 0.00009 -0.00369
O22 0.00339 0.01219 0.00391
O23 -0.00205 0.00028 -0.00317
O24 -0.00147 0.00906 -0.01321
P1 -0.00336 -0.00281 -0.00297
V1 -0.00087 0.00317 0.00146
Cu1 -0.00010 0.00013 -0.00153
Cu2 0.00034 0.00199 0.00274
Cu3 -0.00281 0.00194 -0.00262
Cu4 0.00052 -0.00241 -0.00138
Cu5 0.00227 -0.00091 -0.00137
Cu6 -0.00079 0.00195 0.00242
Cu7 0.00071 -0.00178 0.00212
Cu8 -0.01096 0.02959 0.03943
Cu9 -0.00638 0.00204 0.00612
Cu10 0.00012 -0.00220 -0.00098
Cu11 0.00326 -0.00017 0.00573
Cu12 0.00056 -0.00099 -0.00171
Cu13 0.00097 -0.00013 -0.00028
Cu14 -0.00201 0.00024 0.00109
Cu15 -0.00009 0.00098 -0.00010
Cu16 -0.00141 -0.00083 0.00367
Cu17 -0.00150 0.00002 0.00004
Cu18 0.00082 -0.00347 0.00183
As1 0.00180 0.00163 -0.00184
As2 0.00284 -0.00492 0.00147
As3 -0.01079 0.36093 -0.02786
Ta1 -0.00203 -0.01185 -0.00006

O9 moved by 0.00507 -0.01412 0.00001
O1 0.00022 0.00640 -0.00156
O2 0.00182 -0.00037 0.00211
O3 -0.00106 -0.00201 0.00065
O4 -0.00149 -0.00226 -0.00160
O5 0.00041 0.00211 -0.00302
O6 0.00779 -0.00212 0.00060
O7 -0.00173 0.00014 -0.00219
O8 0.00955 -0.00006 -0.00049
O9 -0.03448 0.39384 0.01015
O10 -0.00097 -0.01606 0.00852
O11 -0.00067 0.00078 -0.00093
O12 -0.00032 0.00348 -0.00238
O13 -0.00430 0.00223 0.00317
O14 0.00048 -0.00463 0.00060
O15 -0.00239 0.00828 -0.00286
O16 0.00283 -0.00325 0.00218
O17 0.00023 0.00034 -0.00010
O18 -0.00413 -0.00844 0.00394
O19 0.00017 -0.00442 -0.00158
O20 0.00118 0.00198 -0.00428
O21 -0.00667 0.00420 0.00740
O22 0.00543 -0.01702 -0.00551
O23 -0.00229 -0.00005 -0.00070
O24 0.00214 -0.01316 0.01598
P1 -0.00199 0.00195 -0.00199
V1 0.00185 -0.00065 -0.00280
Cu1 0.00292 -0.00128 0.00352
Cu2 -0.00329 0.00054 0.00144
Cu3 0.00008 -0.00048 -0.00146
Cu4 0.00134 -0.00019 0.00006
Cu5 -0.00208 -0.00060 0.00138
Cu6 0.00003 -0.00090 0.00015
Cu7 0.00003 -0.00108 0.00004
Cu8 0.00995 -0.02420 -0.04337
Cu9 0.00610 -0.00163 -0.00463
Cu10 -0.00024 -0.00159 0.00002
Cu11 -0.00270 0.00006 -0.00521
Cu12 0.00085 0.00028 -0.00028
Cu13 -0.00061 -0.00058 0.00028
Cu14 -0.00035 0.00427 -0.00044
Cu15 0.00029 0.00284 -0.00196
Cu16 0.00137 -0.00618 -0.00117
Cu17 0.00024 0.00003 0.00005
Cu18 -0.00158 0.00048 0.00075
As1 0.00119 0.00074 0.00224
As2 -0.00463 0.00185 -0.00104
As3 0.01617 -0.32711 0.02914
Ta1 0.00333 0.00350 -0.00281

O9 moved by -0.00367 -0.00549 0.01347
O1 0.00025 0.00698 -0.00340
O2 -0.00742 -0.00195 -0.00323
O3 -0.00115 -0.00158 0.00245
O4 -0.00183 -0.00165 -0.00091
O5 0.00109 0.00196 -0.00142
O6 0.00636 -0.00221 -0.00312
O7 -0.00031 -0.00048 -0.00054
O8 -0.00469 0.00093 -0.00066
O9 0.02908 0.15351 -0.14016
O10 -0.00261 -0.00240 0.00475
O11 -0.00031 0.00229 0.00217
O12 -0.00008 0.00415 -0.00191
O13 -0.00396 0.00357 0.00327
O14 0.00130 -0.00564 -0.00166
O15 0.00019 0.00343 -0.00932
O16 0.00266 0.00086 0.00103
O17 0.00016 0.00099 -0.00154
O18 -0.00320 -0.01507 0.00171
O19 -0.00058 -0.00004 0.00337
O20 -0.00018 -0.00164 -0.00165
O21 -0.01457 0.00142 0.03074
O22 0.00397 0.01037 -0.00062
O23 -0.00049 -0.00154 0.00159
O24 0.00455 -0.01971 0.00498
P1 -0.00127 -0.00415 -0.00249
V1 0.00544 -0.00265 -0.01374
Cu1 0.00046 0.00062 0.00095
Cu2 -0.00307 0.00077 0.00248
Cu3 0.00083 0.00052 -0.00016
Cu4 0.00055 -0.00134 -0.00126
Cu5 0.00106 -0.00045 -0.00022
Cu6 -0.00109 -0.00137 0.00062
Cu7 0.00210 -0.00132 -0.00149
Cu8 -0.01822 0.03472 0.07580
Cu9 0.00203 0.00183 0.00055
Cu10 0.00016 -0.00191 -0.00061
Cu11 0.00365 -0.00188 0.00110
Cu12 0.00154 -0.00052 -0.00006
Cu13 -0.00011 0.00070 -0.00045
Cu14 -0.00118 0.00455 0.00010
Cu15 0.00054 0.00052 -0.00074
Cu16 0.00058 -0.00417 0.00323
Cu17 -0.00030 0.00062 -0.00052
Cu18 -0.00207 0.00179 0.00020
As1 0.00060 0.00081 -0.00296
As2 0.00198 0.00029 0.00644
As3 -0.00326 -0.16352 0.04607
Ta1 0.00082 -0.00098 0.00124

O9 moved by 0.00367 0.00549 -0.01347
O1 0.00112 0.00824 -0.00184
O2 0.00566 -0.00096 0.00566
O3 -0.00132 -0.00479 0.00066
O4 0.00090 -0.00437 0.00112
O5 -0.00003 0.00218 -0.00292
O6 -0.00613 -0.00198 0.00181
O7 -0.00289 -0.00083 -0.00278
O8 0.00843 -0.00037 0.00252
O9 -0.02999 -0.15163 0.14037
O10 -0.00430 -0.00013 0.01153
O11 -0.00027 0.00164 -0.00036
O12 0.00011 0.00352 -0.00183
O13 -0.00367 0.00177 0.00280
O14 0.00128 0.00102 -0.00124
O15 -0.00182 0.00203 0.00371
O16 0.00373 -0.00042 0.00284
O17 0.00044 0.00365 0.00089
O18 0.00655 0.00846 0.00178
O19 0.00053 -0.00518 -0.00234
O20 0.00693 0.00513 -0.01354
O21 0.01080 0.00273 -0.02601
O22 0.00524 -0.01675 -0.00205
O23 -0.00379 0.00173 -0.00536
O24 -0.00408 0.01548 -0.00148
P1 -0.00403 0.00336 -0.00235
V1 -0.00447 0.00500 0.01223
Cu1 0.00249 -0.00183 0.00120
Cu2 0.00007 0.00175 0.00168
Cu3 -0.00353 0.00095 -0.00389
Cu4 0.00130 -0.00125 -0.00006
Cu5 -0.00108 -0.00109 0.00034
Cu6 0.00036 0.00243 0.00191
Cu7 -0.00130 -0.00154 0.00361
Cu8 0.01782 -0.03113 -0.08188
Cu9 -0.00251 -0.00141 0.00111
Cu10 -0.00028 -0.00187 -0.00033
Cu11 -0.00284 0.00185 -0.00022
Cu12 -0.00015 -0.00019 -0.00194
Cu13 0.00046 -0.00140 0.00047
Cu14 -0.00121 0.00001 0.00051
Cu15 -0.00035 0.00348 -0.00131
Cu16 -0.00056 -0.00297 -0.00076
Cu17 -0.00094 -0.00056 0.00063
Cu18 0.00127 -0.00466 0.00231
As1 0.00236 0.00153 0.00343
As2 -0.00373 -0.00333 -0.00602
As3 0.00700 0.17014 -0.04042
Ta1 0.00042 -0.00743 -0.00416

O10 moved by 0.01500 -0.00008 0.00003
O1 -0.00862 0.04549 -0.00875
O2 0.00172 0.00202 0.00014
O3 -0.00095 -0.00307 0.00177
O4 -0.00027 -0.00237 0.00070
O5 0.00181 0.00238 0.00004
O6 0.00274 0.00023 -0.00026
O7 -0.00159 -0.00009 -0.00226
O8 0.00413 0.00432 -0.00036
O9 -0.00032 -0.00007 -0.00086
O10 -0.37959 -0.08674 0.02055
O11 -0.00519 0.00204 0.00216
O12 -0.00130 0.00323 -0.00059
O13 -0.00369 0.00281 0.00145
O14 0.00431 -0.02024 -0.03166
O15 -0.00374 0.00586 -0.00746
O16 0.01873 -0.00658 0.02242
O17 0.02591 0.01184 0.00222
O18 0.00281 -0.00341 0.00166
O19 -0.00103 -0.00167 -0.00118
O20 -0.00017 0.00300 -0.00498
O21 -0.00304 0.00065 0.00122
O22 0.00706 -0.01002 0.00138
O23 -0.00065 0.00061 -0.00122
O24 0.00304 -0.01209 0.00161
P1 0.00000 0.00039 0.00048
V1 0.00142 0.00205 -0.00010
Cu1 0.00041 -0.00128 0.00018
Cu2 0.00142 0.00132 0.00114
Cu3 -0.00343 0.00046 -0.00098
Cu4 0.00097 -0.00110 -0.00037
Cu5 0.00219 -0.00058 0.00175
Cu6 -0.00032 -0.00038 0.00113
Cu7 -0.00009 -0.00139 0.00046
Cu8 0.00381 -0.00829 0.00613
Cu9 0.00020 0.00266 0.00073
Cu10 0.00175 -0.00187 -0.00067
Cu11 -0.00049 -0.00067 -0.00078
Cu12 0.00075 0.00066 -0.00130
Cu13 0.00386 0.00049 -0.00216
Cu14 -0.00320 0.00213 0.00167
Cu15 0.01979 -0.00002 0.02724
Cu16 -0.00037 -0.00353 0.00252
Cu17 -0.00236 -0.00006 -0.00136
Cu18 0.00379 0.00127 0.00831
As1 -0.00070 -0.00054 -0.00023
As2 -0.00726 -0.01389 -0.00019
As3 -0.00265 0.00406 0.00171
Ta1 0.31838 0.08001 -0.04303

O10 moved by -0.01500 0.00008 -0.00003
O1 0.01044 -0.03157 0.00359
O2 -0.00354 -0.00494 0.00231
O3 -0.00154 -0.00335 0.00135
O4 -0.00061 -0.00370 -0.00033
O5 -0.00079 0.00176 -0.00443
O6 -0.00261 -0.00443 -0.00103
O7 -0.00159 -0.00123 -0.00100
O8 -0.00041 -0.00366 0.00217
O9 -0.00057 0.00524 -0.00065
O10 0.39512 0.09319 -0.01198
O11 0.00471 0.00188 -0.00004
O12 0.00139 0.00448 -0.00317
O13 -0.00394 0.00257 0.00473
O14 -0.00186 0.01640 0.02975
O15 0.00217 -0.00039 0.00230
O16 -0.01297 0.00730 -0.01931
O17 -0.02463 -0.00699 -0.00263
O18 0.00008 -0.00373 0.00158
O19 0.00107 -0.00356 0.00232
O20 0.00702 0.00044 -0.01044
O21 -0.00042 0.00362 0.00275
O22 0.00226 0.00354 -0.00416
O23 -0.00368 -0.00043 -0.00263
O24 -0.00196 0.00682 0.00239
P1 -0.00550 -0.00122 -0.00554
V1 -0.00050 0.00035 -0.00130
Cu1 0.00257 0.00007 0.00196
Cu2 -0.00451 0.00119 0.00314
Cu3 0.00082 0.00098 -0.00305
Cu4 0.00091 -0.00150 -0.00094
Cu5 -0.00224 -0.00099 -0.00174
Cu6 -0.00041 0.00141 0.00140
Cu7 0.00085 -0.00148 0.00169
Cu8 -0.00508 0.01456 -0.00870
Cu9 -0.00050 -0.00230 0.00076
Cu10 -0.00189 -0.00187 -0.00023
Cu11 0.00105 0.00068 0.00127
Cu12 0.00064 -0.00145 -0.00067
Cu13 -0.00361 -0.00117 0.00212
Cu14 0.00087 0.00248 -0.00106
Cu15 -0.01913 0.00381 -0.02750
Cu16 0.00038 -0.00357 -0.00013
Cu17 0.00116 0.00013 0.00139
Cu18 -0.00432 -0.00412 -0.00610
As1 0.00377 0.00296 0.00065
As2 0.00558 0.01077 0.00064
As3 0.00695 -0.00202 0.00285
Ta1 -0.34099 -0.09697 0.04568

O10 moved by -0.00507 0.01412 -0.00001
O1 0.01108 -0.00335 -0.00311
O2 -0.00086 -0.00207 0.00147
O3 -0.00118 -0.00301 0.00142
O4 -0.00048 -0.00296 0.00011
O5 0.00060 0.00201 -0.00262
O6 -0.00003 -0.00268 -0.00077
O7 -0.00172 -0.00033 -0.00126
O8 0.00492 0.00135 0.00099
O9 -0.00360 0.01722 0.00283
O10 0.04142 -0.04402 0.02611
O11 0.00182 -0.00066 0.00141
O12 -0.00068 0.00325 -0.00235
O13 -0.00395 0.00215 0.00132
O14 0.00158 -0.00605 -0.00643
O15 -0.00002 0.00109 -0.00886
O16 -0.00047 -0.00356 0.00407
O17 -0.00395 -0.00237 -0.00032
O18 0.00167 -0.00262 0.00179
O19 0.00017 -0.00382 -0.00268
O20 0.00670 -0.00045 -0.01097
O21 -0.00130 0.00157 0.00164
O22 0.00199 0.00380 -0.00194
O23 -0.00172 0.00014 -0.00156
O24 -0.00540 0.01227 0.00257
P1 -0.00097 0.00055 0.00000
V1 -0.00145 0.00011 -0.00105
Cu1 0.00189 -0.00048 0.00185
Cu2 -0.00146 0.00223 0.00307
Cu3 -0.00094 0.00056 -0.00214
Cu4 0.00013 -0.00100 -0.00024
Cu5 -0.00046 0.00028 -0.00015
Cu6 -0.00131 -0.00052 0.00130
Cu7 0.00061 -0.00143 0.00125
Cu8 -0.00094 0.00600 -0.00344
Cu9 0.00049 0.00040 0.00032
Cu10 0.00072 -0.00122 0.00056
Cu11 -0.00039 0.00109 -0.00006
Cu12 0.00094 -0.00008 -0.00108
Cu13 -0.00086 -0.00112 0.00132
Cu14 -0.00191 0.00267 0.00055
Cu15 -0.01356 0.00936 -0.02331
Cu16 0.00168 -0.00593 0.00177
Cu17 -0.00072 -0.00004 0.00100
Cu18 -0.00686 0.00571 0.01226
As1 0.00177 0.00093 -0.00031
As2 -0.00284 0.00137 -0.00171
As3 0.00660 -0.00739 0.00438
Ta1 -0.02673 0.02109 0.00099

O10 moved by 0.00507 -0.01412 0.00001
O1 -0.00993 0.01852 -0.00210
O2 -0.00094 -0.00086 0.00096
O3 -0.00130 -0.00342 0.00172
O4 -0.00039 -0.00309 0.00026
O5 0.00048 0.00213 -0.00167
O6 0.00022 -0.00152 -0.00055
O7 -0.00146 -0.00099 -0.00201
O8 -0.00115 -0.00071 0.00084
O9 0.00262 -0.01159 -0.00420
O10 -0.05066 0.04012 -0.00801
O11 -0.00226 0.00463 0.00058
O12 0.00074 0.00443 -0.00137
O13 -0.00368 0.00322 0.00479
O14 0.00099 0.00131 0.00338
O15 -0.00158 0.00451 0.00340
O16 0.00683 0.00392 -0.00013
O17 0.00451 0.00708 -0.00032
O18 0.00126 -0.00448 0.00145
O19 -0.00019 -0.00139 0.00375
O20 0.00013 0.00396 -0.00434
O21 -0.00219 0.00266 0.00232
O22 0.00741 -0.01034 -0.00073
O23 -0.00259 0.00006 -0.00226
O24 0.00663 -0.01788 0.00131
P1 -0.00443 -0.00134 -0.00499
V1 0.00241 0.00231 -0.00038
Cu1 0.00104 -0.00074 0.00026
Cu2 -0.00157 0.00028 0.00113
Cu3 -0.00171 0.00088 -0.00187
Cu4 0.00172 -0.00159 -0.00108
Cu5 0.00047 -0.00182 0.00021
Cu6 0.00055 0.00153 0.00121
Cu7 0.00014 -0.00143 0.00089
Cu8 -0.00053 0.00058 0.00062
Cu9 -0.00075 0.00005 0.00117
Cu10 -0.00080 -0.00256 -0.00152
Cu11 0.00091 -0.00107 0.00051
Cu12 0.00041 -0.00063 -0.00093
Cu13 0.00127 0.00043 -0.00137
Cu14 -0.00050 0.00190 0.00003
Cu15 0.01328 -0.00504 0.02085
Cu16 -0.00165 -0.00120 0.00071
Cu17 -0.00055 0.00010 -0.00089
Cu18 0.00620 -0.00866 -0.01029
As1 0.00121 0.00146 0.00067
As2 0.00104 -0.00440 0.00216
As3 -0.00249 0.00941 0.00019
Ta1 0.03081 -0.02871 -0.00436

O10 moved by -0.00367 -0.00549 0.01347
O1 0.00093 -0.01115 0.00023
O2 -0.00194 -0.00168 0.00048
O3 -0.00165 -0.00320 0.00222
O4 -0.00033 -0.00261 0.00090
O5 0.00207 0.00216 -0.00011
O6 -0.00010 -0.00266 -0.00170
O7 -0.00071 -0.00102 -0.00134
O8 -0.00200 -0.00234 0.00017
O9 0.00071 -0.00246 -0.00564
O10 0.14060 0.07136 -0.14681
O11 -0.00300 0.00291 -0.00614
O12 0.00250 0.00424 -0.00087
O13 -0.00415 0.00315 0.00810
O14 -0.00570 0.00445 0.00723
O15 0.00519 -0.01007 0.02331
O16 0.00018 0.00829 -0.01856
O17 -0.00099 0.00137 -0.00646
O18 -0.00003 -0.00437 0.00020
O19 -0.00041 -0.00643 0.00796
O20 0.00747 -0.00066 -0.01482
O21 -0.00182 0.00455 0.00373
O22 0.00701 -0.00925 -0.00366
O23 -0.00165 -0.00035 -0.00076
O24 -0.00159 0.00449 -0.00278
P1 -0.01076 0.00050 -0.01428
V1 -0.00011 -0.00038 -0.00524
Cu1 0.00155 -0.00113 0.00019
Cu2 -0.00303 0.00207 0.00348
Cu3 -0.00024 0.00079 -0.00216
Cu4 0.00206 -0.00132 -0.00107
Cu5 -0.00143 -0.00263 0.00046
Cu6 0.00006 0.00162 0.00093
Cu7 0.00110 -0.00166 0.00091
Cu8 -0.00235 0.00761 -0.00345
Cu9 -0.00053 -0.00128 0.00163
Cu10 0.00063 -0.00060 0.00113
Cu11 0.00013 0.00108 0.00200
Cu12 0.00063 -0.00080 -0.00077
Cu13 0.00122 -0.00147 0.00455
Cu14 -0.00099 0.00370 0.00131
Cu15 0.04499 -0.00519 0.09157
Cu16 -0.00094 -0.00122 -0.00160
Cu17 0.00047 0.00031 0.00007
Cu18 -0.00652 0.00344 0.01301
As1 -0.00174 0.00102 0.00020
As2 0.00372 0.00088 0.00427
As3 0.00421 0.00531 0.00984
Ta1 -0.17271 -0.05937 0.04816

O10 moved by 0.00367 0.00549 -0.01347
O1 0.00029 0.02618 -0.00543
O2 0.00014 -0.00124 0.00196
O3 -0.00083 -0.00324 0.00092
O4 -0.00054 -0.00346 -0.00055
O5 -0.00099 0.00199 -0.00416
O6 0.00028 -0.00154 0.00040
O7 -0.00246 -0.00031 -0.00194
O8 0.00578 0.00302 0.00167
O9 -0.00160 0.00764 0.00417
O10 -0.14473 -0.07230 0.16137
O11 0.00259 0.00105 0.00803
O12 -0.00247 0.00343 -0.00290
O13 -0.00348 0.00219 -0.00206
O14 0.00801 -0.00901 -0.01020
O15 -0.00687 0.01603 -0.02948
O16 0.00605 -0.00754 0.02196
O17 0.00159 0.00329 0.00581
O18 0.00294 -0.00275 0.00304
O19 0.00034 0.00126 -0.00691
O20 -0.00070 0.00409 -0.00039
O21 -0.00167 -0.00029 0.00021
O22 0.00234 0.00272 0.00090
O23 -0.00267 0.00055 -0.00309
O24 0.00269 -0.00979 0.00686
P1 0.00546 -0.00127 0.00943
V1 0.00112 0.00282 0.00381
Cu1 0.00142 -0.00009 0.00195
Cu2 -0.00004 0.00048 0.00073
Cu3 -0.00240 0.00065 -0.00184
Cu4 -0.00022 -0.00127 -0.00026
Cu5 0.00140 0.00103 -0.00035
Cu6 -0.00080 -0.00061 0.00157
Cu7 -0.00036 -0.00120 0.00124
Cu8 0.00098 -0.00141 0.00077
Cu9 0.00025 0.00170 -0.00012
Cu10 -0.00071 -0.00314 -0.00204
Cu11 0.00041 -0.00105 -0.00151
Cu12 0.00077 0.00003 -0.00123
Cu13 -0.00075 0.00075 -0.00447
Cu14 -0.00137 0.00089 -0.00073
Cu15 -0.04185 0.00909 -0.08876
Cu16 0.00098 -0.00592 0.00402
Cu17 -0.00171 -0.00026 0.00003
Cu18 0.00609 -0.00685 -0.01208
As1 0.00469 0.00137 0.00019
As2 -0.00550 -0.00393 -0.00385
As3 0.00006 -0.00333 -0.00526
Ta1 0.16805 0.04953 -0.05141

O11 moved by 0.01500 -0.00008 0.00003
O1 0.00094 0.00828 -0.00310
O2 -0.00116 -0.00118 0.00113
O3 -0.00125 -0.00165 0.00149
O4 -0.00268 -0.00491 -0.00201
O5 0.01478 -0.00490 -0.02361
O6 -0.00171 -0.00151 -0.00288
O7 -0.00663 0.00191 0.01040
O8 0.00057 0.00248 -0.00221
O9 -0.00053 0.00303 -0.00060
O10 -0.00842 -0.00087 0.00375
O11 -0.22492 0.04294 0.11568
O12 0.00314 0.00161 0.00037
O13 -0.00314 0.00416 0.00265
O14 -0.00489 -0.00269 0.00059
O15 0.00075 0.00105 -0.00075
O16 0.00335 0.00023 0.00277
O17 -0.00204 0.00457 -0.00981
O18 0.00047 -0.00377 0.00104
O19 0.01072 -0.00701 0.00747
O20 0.00658 0.00303 -0.00701
O21 -0.00210 0.00054 0.00197
O22 0.00321 0.00042 0.00044
O23 -0.00078 -0.00169 -0.00077
O24 0.00042 -0.00251 0.00190
P1 -0.00480 0.00306 -0.00257
V1 -0.00346 0.00144 -0.00146
Cu1 0.00127 0.00025 0.00031
Cu2 -0.00115 0.00006 0.00142
Cu3 -0.00043 -0.00078 -0.00223
Cu4 0.00085 -0.00354 0.00159
Cu5 -0.00003 -0.00079 -0.00055
Cu6 -0.00106 0.00088 0.00499
Cu7 0.00188 -0.00087 0.00184
Cu8 -0.00062 0.00268 -0.00144
Cu9 -0.00025 0.00070 0.00096
Cu10 -0.00023 -0.00135 -0.00021
Cu11 0.00207 -0.00200 -0.00025
Cu12 0.00068 0.00058 -0.00186
Cu13 0.00134 -0.00038 0.00035
Cu14 -0.00161 0.00286 0.00127
Cu15 0.03349 -0.00274 0.03361
Cu16 -0.00080 -0.00427 -0.00009
Cu17 0.08634 0.01683 -0.02614
Cu18 -0.00091 -0.00086 0.00119
As1 0.09890 -0.04567 -0.11014
As2 -0.00078 -0.00443 0.00299
As3 0.00302 0.00154 0.00184
Ta1 0.00162 -0.00474 -0.00431

O11 moved by -0.01500 0.00008 -0.00003
O1 0.00041 0.00693 -0.00213
O2 -0.00065 -0.00176 0.00133
O3 -0.00122 -0.00481 0.00163
O4 0.00189 -0.00068 0.00252
O5 -0.01510 0.00902 0.02066
O6 0.00188 -0.00265 0.00153
O7 0.00358 -0.00337 -0.01340
O8 0.00316 -0.00192 0.00413
O9 -0.00036 0.00226 -0.00083
O10 0.00146 -0.00168 0.01238
O11 0.21924 -0.04255 -0.11381
O12 -0.00313 0.00601 -0.00412
O13 -0.00450 0.00118 0.00341
O14 0.00772 -0.00184 -0.00376
O15 -0.00242 0.00460 -0.00473
O16 0.00302 0.00022 0.00113
O17 0.00265 0.00001 0.00929
O18 0.00249 -0.00335 0.00221
O19 -0.01068 0.00172 -0.00636
O20 0.00028 0.00051 -0.00820
O21 -0.00137 0.00371 0.00195
O22 0.00618 -0.00686 -0.00318
O23 -0.00352 0.00190 -0.00303
O24 0.00073 -0.00284 0.00222
P1 -0.00051 -0.00376 -0.00228
V1 0.00437 0.00098 0.00005
Cu1 0.00167 -0.00130 0.00184
Cu2 -0.00189 0.00243 0.00272
Cu3 -0.00223 0.00219 -0.00175
Cu4 0.00098 0.00104 -0.00299
Cu5 0.00000 -0.00080 0.00068
Cu6 0.00032 0.00006 -0.00262
Cu7 -0.00119 -0.00209 0.00035
Cu8 -0.00068 0.00334 -0.00104
Cu9 -0.00002 -0.00024 0.00054
Cu10 0.00016 -0.00245 -0.00081
Cu11 -0.00151 0.00201 0.00077
Cu12 0.00069 -0.00126 -0.00016
Cu13 -0.00090 -0.00034 -0.00028
Cu14 -0.00078 0.00173 -0.00072
Cu15 -0.03457 0.00696 -0.03749
Cu16 0.00081 -0.00288 0.00249
Cu17 -0.08049 -0.01554 0.02342
Cu18 0.00012 -0.00185 0.00125
As1 -0.09599 0.04986 0.11371
As2 -0.00100 0.00150 -0.00256
As3 0.00117 0.00037 0.00265
Ta1 -0.00026 -0.00369 0.00141

O11 moved by -0.00507 0.01412 -0.00001
O1 0.00052 0.00766 -0.00157
O2 -0.00076 -0.00195 0.00118
O3 0.00098 0.00051 -0.00024
O4 -0.00805 0.01141 0.01976
O5 -0.00127 0.00005 0.00069
O6 0.00094 -0.00026 -0.00324
O7 0.00153 -0.00513 -0.00883
O8 0.00224 -0.00072 0.00176
O9 -0.00065 0.00363 -0.00002
O10 -0.00177 -0.00403 0.00948
O11 0.11638 -0.12028 -0.14466
O12 -0.00694 0.00853 -0.00696
O13 -0.00549 0.00345 0.00343
O14 0.00387 -0.00460 -0.00225
O15 -0.00237 0.00377 -0.00422
O16 0.00334 -0.00022 0.00091
O17 0.00158 0.00023 0.00227
O18 0.00164 -0.00355 0.00301
O19 -0.00445 -0.00107 -0.00234
O20 0.00427 0.00166 -0.00778
O21 0.00015 0.00349 0.00136
O22 0.00870 0.00658 0.00979
O23 -0.00344 0.00062 -0.00202
O24 0.00068 -0.00260 0.00377
P1 0.00122 -0.00096 -0.00323
V1 -0.00084 -0.00171 0.00054
Cu1 0.00272 -0.00221 0.00140
Cu2 -0.00217 0.00205 0.00246
Cu3 -0.00161 0.00179 -0.00165
Cu4 0.00094 -0.00064 -0.00076
Cu5 -0.00131 -0.00079 0.00033
Cu6 -0.00006 0.00055 -0.00004
Cu7 -0.00095 -0.00051 0.00298
Cu8 -0.00051 0.00308 -0.00125
Cu9 -0.00079 -0.00001 0.00088
Cu10 0.00094 -0.00337 -0.00342
Cu11 0.00040 0.00029 0.00188
Cu12 0.00031 -0.00084 0.00019
Cu13 -0.00160 -0.00079 -0.00024
Cu14 -0.00119 0.00220 -0.00024
Cu15 -0.01577 0.01080 -0.01789
Cu16 0.00020 -0.00303 0.00171
Cu17 -0.01569 0.00068 0.00624
Cu18 -0.00042 -0.00172 0.00077
As1 -0.07843 0.09223 0.13944
As2 -0.00197 0.00140 0.00132
As3 0.00457 -0.00091 -0.00292
Ta1 0.00040 -0.00475 -0.00176

O11 moved by 0.00507 -0.01412 0.00001
O1 0.00084 0.00756 -0.00365
O2 -0.00102 -0.00099 0.00127
O3 -0.00352 -0.00699 0.00339
O4 0.00682 -0.01614 -0.01830
O5 0.00201 0.00389 -0.00479
O6 -0.00074 -0.00384 0.00183
O7 -0.00459 0.00367 0.00576
O8 0.00148 0.00131 0.00010
O9 -0.00025 0.00163 -0.00142
O10 -0.00524 0.00148 0.00672
O11 -0.11333 0.12344 0.13877
O12 0.00709 -0.00095 0.00332
O13 -0.00216 0.00191 0.00263
O14 -0.00116 0.00014 -0.00069
O15 0.00072 0.00190 -0.00126
O16 0.00303 0.00066 0.00300
O17 -0.00101 0.00441 -0.00285
O18 0.00130 -0.00356 0.00026
O19 0.00443 -0.00413 0.00336
O20 0.00259 0.00187 -0.00745
O21 -0.00362 0.00073 0.00256
O22 0.00047 -0.01326 -0.01274
O23 -0.00088 -0.00043 -0.00179
O24 0.00047 -0.00274 0.00032
P1 -0.00657 0.00016 -0.00162
V1 0.00176 0.00412 -0.00195
Cu1 0.00028 0.00068 0.00073
Cu2 -0.00088 0.00046 0.00168
Cu3 -0.00102 -0.00041 -0.00237
Cu4 0.00089 -0.00192 -0.00058
Cu5 0.00129 -0.00078 -0.00022
Cu6 -0.00068 0.00043 0.00251
Cu7 0.00162 -0.00241 -0.00079
Cu8 -0.00079 0.00294 -0.00123
Cu9 0.00050 0.00047 0.00061
Cu10 -0.00097 -0.00045 0.00227
Cu11 0.00017 -0.00023 -0.00132
Cu12 0.00107 0.00017 -0.00221
Cu13 0.00198 0.00006 0.00031
Cu14 -0.00120 0.00239 0.00081
Cu15 0.01604 -0.00713 0.01593
Cu16 -0.00018 -0.00410 0.00073
Cu17 0.01387 -0.00076 -0.00608
Cu18 -0.00038 -0.00100 0.00167
As1 0.07880 -0.08898 -0.13260
As2 0.00019 -0.00436 -0.00085
As3 -0.00040 0.00284 0.00742
Ta1 0.00090 -0.00374 -0.00120

O11 moved by -0.00367 -0.00549 0.01347
O1 0.00092 0.00700 -0.00267
O2 -0.00169 -0.00325 0.00402
O3 -0.00226 -0.00656 0.00173
O4 0.00135 -0.00209 -0.00354
O5 -0.01778 0.00763 0.00708
O6 -0.00122 -0.00628 0.00376
O7 -0.00725 0.00909 0.01665
O8 0.00291 -0.00284 0.00509
O9 -0.00083 0.00371 0.00076
O10 -0.00138 0.00040 0.00268
O11 0.14502 -0.06931 -0.30184
O12 0.00290 0.00302 -0.00200
O13 -0.00286 0.00132 0.00170
O14 0.00363 -0.00037 -0.00293
O15 -0.00071 0.00308 -0.00342
O16 0.00254 0.00071 0.00256
O17 -0.00411 -0.00363 0.02126
O18 0.00229 -0.00329 0.00257
O19 -0.00153 -0.00183 -0.00322
O20 0.00222 0.00114 -0.00858
O21 -0.00194 0.00192 0.00066
O22 0.00527 0.00350 0.00159
O23 -0.00381 0.00219 -0.00362
O24 0.00219 -0.00200 0.00402
P1 -0.00547 -0.00098 -0.00012
V1 0.00253 0.00211 0.00202
Cu1 0.00144 -0.00285 0.00272
Cu2 -0.00141 -0.00100 -0.00055
Cu3 -0.00205 0.00171 -0.00185
Cu4 0.00130 0.00084 -0.00272
Cu5 -0.00006 -0.00048 0.00064
Cu6 0.00022 0.00008 -0.00192
Cu7 -0.00055 -0.00072 0.00114
Cu8 -0.00073 0.00289 -0.00185
Cu9 -0.00046 -0.00012 0.00029
Cu10 -0.00011 -0.00178 -0.00038
Cu11 0.00044 0.00014 0.00111
Cu12 -0.00018 0.00163 -0.00270
Cu13 0.00145 -0.00105 0.00527
Cu14 -0.00077 0.00074 -0.00194
Cu15 0.01628 -0.00719 0.03641
Cu16 -0.00172 -0.00402 0.00129
Cu17 -0.04327 -0.00894 0.01943
Cu18 -0.00079 -0.00124 0.00132
As1 -0.09605 0.07529 0.21104
As2 0.00120 0.00555 -0.00623
As3 0.00217 0.00049 -0.00238
Ta1 0.00272 -0.00434 -0.00435

O11 moved by 0.00367 0.00549 -0.01347
O1 0.00044 0.00824 -0.00257
O2 -0.00011 0.00031 -0.00149
O3 -0.00025 0.00000 0.00141
O4 -0.00224 -0.00356 0.00378
O5 0.01745 -0.00327 -0.01079
O6 0.00141 0.00222 -0.00514
O7 0.00421 -0.01011 -0.01807
O8 0.00078 0.00343 -0.00319
O9 -0.00007 0.00157 -0.00219
O10 -0.00576 -0.00295 0.01354
O11 -0.13875 0.06459 0.29219
O12 -0.00283 0.00464 -0.00177
O13 -0.00476 0.00403 0.00438
O14 -0.00072 -0.00417 -0.00002
O15 -0.00096 0.00260 -0.00208
O16 0.00384 -0.00025 0.00135
O17 0.00488 0.00836 -0.02242
O18 0.00066 -0.00383 0.00067
O19 0.00142 -0.00331 0.00412
O20 0.00460 0.00238 -0.00667
O21 -0.00154 0.00233 0.00325
O22 0.00407 -0.00997 -0.00427
O23 -0.00050 -0.00199 -0.00018
O24 -0.00102 -0.00332 0.00013
P1 0.00009 0.00014 -0.00475
V1 -0.00161 0.00037 -0.00342
Cu1 0.00153 0.00159 -0.00055
Cu2 -0.00155 0.00334 0.00457
Cu3 -0.00063 -0.00029 -0.00212
Cu4 0.00057 -0.00335 0.00133
Cu5 0.00006 -0.00107 -0.00051
Cu6 -0.00095 0.00086 0.00431
Cu7 0.00123 -0.00221 0.00104
Cu8 -0.00057 0.00312 -0.00063
Cu9 0.00016 0.00059 0.00120
Cu10 0.00002 -0.00203 -0.00062
Cu11 0.00015 -0.00018 -0.00059
Cu12 0.00151 -0.00216 0.00065
Cu13 -0.00093 0.00034 -0.00509
Cu14 -0.00162 0.00387 0.00252
Cu15 -0.01739 0.01119 -0.04019
Cu16 0.00164 -0.00313 0.00115
Cu17 0.04394 0.00893 -0.01977
Cu18 0.00000 -0.00149 0.00112
As1 0.09251 -0.06511 -0.19844
As2 -0.00297 -0.00857 0.00666
As3 0.00202 0.00146 0.00686
Ta1 -0.00148 -0.00417 0.00133

O12 moved by 0.01500 -0.00008 0.00003
O1 -0.00054 0.00848 -0.00607
O2 -0.00142 -0.00140 0.00156
O3 0.01130 0.00073 -0.00094
O4 -0.00046 -0.00385 0.00025
O5 0.00355 0.00324 -0.00230
O6 -0.00071 -0.00258 -0.00030
O7 0.00159 -0.00749 -0.00204
O8 0.00367 0.00113 0.00326
O9 -0.00019 0.00310 -0.00057
O10 -0.00485 -0.00251 0.01009
O11 0.00282 -0.00437 0.00235
O12 -0.57821 -0.17048 -0.01180
O13 0.04211 0.00615 -0.03938
O14 0.00172 -0.00234 -0.00415
O15 0.05488 0.01279 0.02549
O16 0.00061 0.00579 -0.00731
O17 0.00057 0.00213 0.00007
O18 0.00402 -0.00333 0.00577
O19 0.01133 0.02179 -0.00404
O20 0.00614 0.00243 -0.00858
O21 0.00066 0.00309 0.00076
O22 -0.00171 -0.00274 -0.00365
O23 -0.00110 0.00071 -0.00191
O24 0.00074 -0.00178 0.00150
P1 0.41541 0.14361 -0.02574
V1 -0.00270 -0.00276 -0.00016
Cu1 0.04311 -0.00269 0.05670
Cu2 -0.00182 0.00107 0.00354
Cu3 0.00453 0.00065 0.00055
Cu4 -0.00441 -0.00143 -0.00126
Cu5 -0.00686 -0.00026 0.00216
Cu6 -0.00047 -0.00034 0.00064
Cu7 0.00036 0.00239 0.00188
Cu8 0.00134 0.00037 -0.00678
Cu9 -0.00012 0.00012 0.00056
Cu10 0.00274 -0.00698 0.00358
Cu11 -0.00021 -0.00057 -0.00063
Cu12 -0.00147 0.00174 0.00406
Cu13 -0.00295 -0.00255 0.00218
Cu14 -0.00159 0.00242 0.00021
Cu15 -0.00106 0.00119 -0.00164
Cu16 0.00248 -0.00587 -0.00164
Cu17 0.00162 -0.00035 0.00258
Cu18 -0.00223 0.00418 -0.00153
As1 -0.00356 0.00227 0.00086
As2 -0.00170 -0.00089 -0.00166
As3 -0.00093 -0.00068 0.00178
Ta1 0.00396 -0.00331 0.00174

O12 moved by -0.01500 0.00008 -0.00003
O1 0.00186 0.00673 0.00078
O2 -0.00036 -0.00155 0.00082
O3 -0.01400 -0.00718 0.00402
O4 -0.00040 -0.00209 0.00016
O5 -0.00247 0.00091 -0.00201
O6 0.00090 -0.00164 -0.00104
O7 -0.00475 0.00622 -0.00119
O8 0.00009 -0.00052 -0.00137
O9 -0.00071 0.00217 -0.00088
O10 -0.00215 -0.00004 0.00630
O11 -0.00341 0.00837 -0.00055
O12 0.53698 0.15836 0.01578
O13 -0.04822 -0.00071 0.04402
O14 0.00090 -0.00220 0.00117
O15 -0.05426 -0.00677 -0.02960
O16 0.00584 -0.00525 0.01097
O17 0.00005 0.00252 -0.00073
O18 -0.00108 -0.00379 -0.00250
O19 -0.01143 -0.02659 0.00501
O20 0.00069 0.00107 -0.00667
O21 -0.00415 0.00113 0.00317
O22 0.01101 -0.00372 0.00059
O23 -0.00322 -0.00055 -0.00186
O24 0.00039 -0.00355 0.00258
P1 -0.38047 -0.12567 0.01686
V1 0.00363 0.00519 -0.00122
Cu1 -0.04226 0.00148 -0.05792
Cu2 -0.00123 0.00142 0.00064
Cu3 -0.00712 0.00079 -0.00435
Cu4 0.00609 -0.00120 -0.00008
Cu5 0.00674 -0.00132 -0.00200
Cu6 -0.00029 0.00135 0.00185
Cu7 0.00041 -0.00520 0.00026
Cu8 -0.00259 0.00558 0.00416
Cu9 -0.00015 0.00033 0.00096
Cu10 -0.00298 0.00313 -0.00455
Cu11 0.00072 0.00067 0.00114
Cu12 0.00273 -0.00242 -0.00594
Cu13 0.00330 0.00184 -0.00216
Cu14 -0.00082 0.00215 0.00037
Cu15 0.00123 0.00283 -0.00040
Cu16 -0.00244 -0.00131 0.00404
Cu17 -0.00288 0.00038 -0.00243
Cu18 0.00142 -0.00678 0.00392
As1 0.00650 0.00011 -0.00046
As2 -0.00012 -0.00213 0.00213
As3 0.00507 0.00263 0.00276
Ta1 -0.00259 -0.00517 -0.00455

O12 moved by -0.00507 0.01412 -0.00001
O1 0.00102 0.00666 -0.00350
O2 -0.00041 -0.00101 0.00130
O3 -0.00361 -0.00394 0.00210
O4 -0.00228 0.01048 0.00235
O5 0.00110 0.00270 -0.00212
O6 0.00003 -0.00195 -0.00045
O7 -0.00601 0.00853 -0.00088
O8 0.00141 0.00028 0.00040
O9 -0.00051 0.00284 -0.00029
O10 -0.00361 -0.00164 0.00746
O11 -0.00342 0.00813 0.00059
O12 0.03480 -0.08378 0.02196
O13 -0.02837 -0.00940 0.02172
O14 0.00229 -0.00288 -0.00378
O15 -0.01878 -0.01073 -0.01275
O16 0.00524 -0.00356 -0.00318
O17 0.00025 0.00225 -0.00054
O18 0.00117 -0.00358 0.00093
O19 0.03634 0.02538 -0.00398
O20 0.00332 0.00258 -0.00766
O21 -0.00183 0.00218 0.00172
O22 0.00683 -0.00633 -0.00056
O23 -0.00108 0.00047 -0.00138
O24 0.00044 -0.00274 0.00220
P1 -0.00859 0.07001 -0.00699
V1 0.00022 0.00105 -0.00136
Cu1 -0.01899 0.00611 -0.02456
Cu2 -0.00075 -0.00101 0.00249
Cu3 -0.00293 -0.00019 -0.00418
Cu4 0.00222 -0.00092 -0.00033
Cu5 0.00283 -0.00128 -0.00056
Cu6 -0.00119 -0.00016 0.00102
Cu7 0.00180 -0.00321 0.00024
Cu8 -0.00093 0.00455 0.00092
Cu9 -0.00012 0.00020 0.00079
Cu10 -0.00286 -0.00352 -0.00059
Cu11 -0.00036 0.00104 -0.00002
Cu12 -0.00032 -0.00098 0.00144
Cu13 -0.00306 -0.00087 0.00217
Cu14 -0.00142 0.00247 0.00044
Cu15 0.00033 0.00209 -0.00011
Cu16 0.00151 -0.00542 -0.00201
Cu17 0.00071 0.00023 0.00285
Cu18 -0.00002 -0.00251 0.00186
As1 0.00456 -0.00530 0.00104
As2 -0.00047 -0.00234 -0.00013
As3 0.00244 0.00033 0.00132
Ta1 0.00106 -0.00129 0.00263

O12 moved by 0.00507 -0.01412 0.00001
O1 0.00033 0.00854 -0.00170
O2 -0.00138 -0.00193 0.00111
O3 0.00109 -0.00247 0.00100
O4 0.00147 -0.01693 -0.00205
O5 -0.00005 0.00141 -0.00219
O6 0.00016 -0.00224 -0.00089
O7 0.00276 -0.00972 -0.00231
O8 0.00230 0.00030 0.00146
O9 -0.00038 0.00242 -0.00115
O10 -0.00334 -0.00088 0.00887
O11 0.00279 -0.00417 0.00114
O12 -0.03192 0.09336 -0.02656
O13 0.02069 0.01495 -0.01575
O14 0.00031 -0.00165 0.00085
O15 0.01708 0.01653 0.00736
O16 0.00111 0.00406 0.00711
O17 0.00036 0.00241 -0.00012
O18 0.00177 -0.00353 0.00232
O19 -0.03562 -0.03001 0.00496
O20 0.00348 0.00095 -0.00757
O21 -0.00165 0.00206 0.00221
O22 0.00243 -0.00018 -0.00238
O23 -0.00325 -0.00028 -0.00242
O24 0.00071 -0.00261 0.00189
P1 -0.00037 -0.07265 0.00256
V1 0.00075 0.00137 -0.00005
Cu1 0.02220 -0.00781 0.02695
Cu2 -0.00232 0.00352 0.00164
Cu3 0.00023 0.00162 0.00025
Cu4 -0.00035 -0.00167 -0.00099
Cu5 -0.00279 -0.00029 0.00065
Cu6 0.00045 0.00119 0.00148
Cu7 -0.00108 0.00034 0.00193
Cu8 -0.00038 0.00148 -0.00339
Cu9 -0.00016 0.00026 0.00072
Cu10 0.00281 -0.00051 -0.00017
Cu11 0.00089 -0.00098 0.00055
Cu12 0.00169 0.00024 -0.00333
Cu13 0.00342 0.00017 -0.00215
Cu14 -0.00098 0.00212 0.00013
Cu15 -0.00014 0.00193 -0.00191
Cu16 -0.00147 -0.00171 0.00443
Cu17 -0.00198 -0.00019 -0.00270
Cu18 -0.00073 -0.00024 0.00060
As1 -0.00152 0.00773 -0.00064
As2 -0.00131 -0.00070 0.00059
As3 0.00172 0.00164 0.00324
Ta1 0.00020 -0.00722 -0.00555

O12 moved by -0.00367 -0.00549 0.01347
O1 -0.00169 0.00473 0.00445
O2 0.00003 -0.00164 0.00255
O3 -0.00289 -0.00294 -0.00075
O4 0.00089 -0.00997 -0.00378
O5 -0.00142 0.00131 -0.00361
O6 -0.00036 -0.00079 0.00083
O7 -0.00376 0.00393 -0.00387
O8 0.00191 0.00054 0.00230
O9 -0.00021 0.00297 -0.00066
O10 -0.00174 -0.00069 0.00902
O11 0.00175 -0.00223 -0.00081
O12 0.18210 0.11838 -0.16570
O13 -0.05453 0.00280 0.02165
O14 -0.00065 -0.00167 0.00256
O15 0.02457 0.01016 -0.00226
O16 0.00361 -0.01086 0.02883
O17 -0.00024 0.00281 0.00094
O18 0.00318 -0.00341 0.00420
O19 -0.02211 -0.02827 -0.00612
O20 0.00306 0.00145 -0.00828
O21 -0.00104 0.00119 0.00084
O22 0.00589 -0.00169 -0.00683
O23 -0.00440 -0.00028 -0.00318
O24 0.00120 -0.00228 0.00233
P1 -0.17558 -0.08997 0.07390
V1 0.00183 0.00235 0.00203
Cu1 0.03875 -0.00567 0.06107
Cu2 -0.00206 0.00249 -0.00059
Cu3 -0.00193 0.00134 -0.00015
Cu4 -0.00039 -0.00157 -0.00039
Cu5 0.00657 -0.00102 -0.00223
Cu6 0.00029 0.00096 0.00106
Cu7 0.00032 -0.00412 0.00156
Cu8 0.00054 0.00244 -0.00130
Cu9 -0.00051 0.00054 0.00026
Cu10 0.00202 0.00136 -0.00084
Cu11 0.00042 0.00103 0.00131
Cu12 -0.00085 0.00204 -0.00233
Cu13 0.00313 0.00109 -0.00113
Cu14 0.00045 0.00280 -0.00044
Cu15 0.00038 0.00177 -0.00183
Cu16 -0.00185 -0.00105 0.00489
Cu17 -0.00271 -0.00109 -0.00167
Cu18 -0.00054 -0.00058 0.00115
As1 0.00315 0.00468 0.00591
As2 0.00021 -0.00205 -0.00352
As3 -0.00093 0.00054 0.00174
Ta1 -0.00382 -0.00184 -0.01310

O12 moved by 0.00367 0.00549 -0.01347
O1 0.00305 0.01045 -0.00966
O2 -0.00180 -0.00131 -0.00019
O3 0.00033 -0.00348 0.00386
O4 -0.00174 0.00390 0.00410
O5 0.00248 0.00282 -0.00071
O6 0.00054 -0.00341 -0.00216
O7 0.00056 -0.00521 0.00058
O8 0.00181 0.00004 -0.00046
O9 -0.00068 0.00230 -0.00078
O10 -0.00518 -0.00181 0.00729
O11 -0.00232 0.00615 0.00262
O12 -0.18720 -0.11189 0.16069
O13 0.04844 0.00223 -0.01603
O14 0.00324 -0.00284 -0.00545
O15 -0.02632 -0.00455 -0.00340
O16 0.00268 0.01102 -0.02417
O17 0.00084 0.00184 -0.00160
O18 -0.00024 -0.00370 -0.00095
O19 0.02235 0.02358 0.00761
O20 0.00375 0.00207 -0.00694
O21 -0.00243 0.00305 0.00310
O22 0.00332 -0.00481 0.00393
O23 0.00005 0.00045 -0.00062
O24 -0.00006 -0.00308 0.00177
P1 0.17643 0.09093 -0.07672
V1 -0.00086 0.00009 -0.00345
Cu1 -0.03809 0.00413 -0.06058
Cu2 -0.00102 0.00005 0.00472
Cu3 -0.00073 0.00006 -0.00385
Cu4 0.00226 -0.00103 -0.00093
Cu5 -0.00664 -0.00058 0.00236
Cu6 -0.00103 0.00008 0.00144
Cu7 0.00044 0.00129 0.00058
Cu8 -0.00185 0.00360 -0.00114
Cu9 0.00023 -0.00009 0.00125
Cu10 -0.00208 -0.00546 0.00008
Cu11 0.00010 -0.00099 -0.00081
Cu12 0.00210 -0.00250 0.00061
Cu13 -0.00275 -0.00179 0.00114
Cu14 -0.00282 0.00178 0.00102
Cu15 -0.00020 0.00224 -0.00022
Cu16 0.00192 -0.00609 -0.00247
Cu17 0.00147 0.00118 0.00178
Cu18 -0.00021 -0.00218 0.00132
As1 -0.00020 -0.00225 -0.00548
As2 -0.00200 -0.00100 0.00399
As3 0.00509 0.00143 0.00281
Ta1 0.00500 -0.00668 0.01013

O13 moved by 0.01500 -0.00008 0.00003
O1 -0.00237 0.01083 -0.01475
O2 -0.00208 -0.00173 0.00052
O3 0.01043 -0.00897 0.01096
O4 -0.00043 -0.00192 0.00046
O5 0.00385 0.00336 -0.00050
O6 -0.00125 0.00076 0.00040
O7 0.00021 -0.00240 -0.00141
O8 0.00167 0.00027 0.00073
O9 -0.00028 0.00322 -0.00060
O10 -0.00335 -0.00135 0.00778
O11 0.00039 0.00043 0.00153
O12 0.04429 -0.00593 -0.04996
O13 -0.26892 0.07606 0.15146
O14 -0.00014 -0.00255 -0.00299
O15 -0.01229 0.00677 0.01489
O16 0.00237 0.00298 -0.00221
O17 0.00053 0.00285 -0.00014
O18 -0.00511 -0.00299 0.00050
O19 -0.00545 -0.01692 -0.01009
O20 0.00583 0.00057 -0.00533
O21 -0.00147 0.00428 0.00277
O22 -0.00279 -0.00278 0.00422
O23 -0.00064 -0.00107 -0.00074
O24 0.00010 -0.00253 0.00333
P1 0.14114 -0.05750 -0.12860
V1 0.00044 0.00364 -0.00177
Cu1 0.00145 -0.00005 -0.00088
Cu2 -0.00250 0.00184 0.00301
Cu3 0.03878 -0.00359 0.03524
Cu4 0.00067 -0.00179 -0.00163
Cu5 0.05983 0.00694 -0.02242
Cu6 -0.00057 0.00061 0.00117
Cu7 0.00041 -0.00116 0.00049
Cu8 -0.00052 0.00183 -0.00187
Cu9 0.00074 -0.00106 0.00041
Cu10 -0.00020 -0.00630 0.00221
Cu11 0.00035 -0.00055 -0.00019
Cu12 -0.00160 0.00186 0.00503
Cu13 0.00221 0.00061 -0.00140
Cu14 -0.00168 0.00239 0.00026
Cu15 -0.00049 0.00282 -0.00117
Cu16 -0.00097 -0.00204 0.00284
Cu17 -0.00002 -0.00062 -0.00138
Cu18 -0.00031 -0.00096 0.00044
As1 -0.00258 0.00120 -0.00016
As2 -0.00021 -0.00127 -0.00029
As3 0.00206 -0.00048 -0.00225
Ta1 0.00053 -0.00755 0.00209

O13 moved by -0.01500 0.00008 -0.00003
O1 0.00368 0.00433 0.00948
O2 0.00027 -0.00121 0.00190
O3 -0.01271 0.00246 -0.00768
O4 -0.00043 -0.00414 -0.00011
O5 -0.00270 0.00082 -0.00376
O6 0.00144 -0.00494 -0.00170
O7 -0.00337 0.00109 -0.00187
O8 0.00203 0.00031 0.00112
O9 -0.00062 0.00206 -0.00083
O10 -0.00360 -0.00116 0.00853
O11 -0.00093 0.00350 0.00029
O12 -0.04594 0.01364 0.04807
O13 0.25852 -0.07392 -0.14696
O14 0.00270 -0.00196 0.00001
O15 0.01061 -0.00131 -0.02079
O16 0.00403 -0.00255 0.00614
O17 0.00008 0.00181 -0.00052
O18 0.00797 -0.00413 0.00259
O19 0.00570 0.01169 0.01107
O20 0.00096 0.00291 -0.00986
O21 -0.00199 -0.00004 0.00116
O22 0.01217 -0.00371 -0.00710
O23 -0.00367 0.00126 -0.00307
O24 0.00104 -0.00281 0.00080
P1 -0.14656 0.05956 0.12872
V1 0.00054 -0.00116 0.00038
Cu1 0.00150 -0.00119 0.00306
Cu2 -0.00056 0.00068 0.00114
Cu3 -0.04269 0.00512 -0.04144
Cu4 0.00121 -0.00081 0.00030
Cu5 -0.05454 -0.00806 0.02003
Cu6 -0.00018 0.00041 0.00133
Cu7 0.00034 -0.00158 0.00162
Cu8 -0.00080 0.00423 -0.00057
Cu9 -0.00102 0.00150 0.00108
Cu10 0.00009 0.00257 -0.00320
Cu11 0.00016 0.00057 0.00069
Cu12 0.00301 -0.00262 -0.00714
Cu13 -0.00183 -0.00139 0.00141
Cu14 -0.00071 0.00220 0.00032
Cu15 0.00067 0.00121 -0.00087
Cu16 0.00102 -0.00508 -0.00038
Cu17 -0.00124 0.00067 0.00148
Cu18 -0.00045 -0.00179 0.00201
As1 0.00549 0.00120 0.00060
As2 -0.00155 -0.00177 0.00073
As3 0.00218 0.00245 0.00678
Ta1 0.00070 -0.00090 -0.00498

O13 moved by -0.00507 0.01412 -0.00001
O1 0.00191 0.00477 0.00263
O2 -0.00047 -0.00133 0.00266
O3 -0.00583 -0.00138 -0.00278
O4 0.00108 -0.00099 -0.00145
O5 0.00140 0.00218 -0.00252
O6 0.00283 0.00523 0.00937
O7 -0.00324 0.00032 -0.00154
O8 0.00224 0.00030 0.00289
O9 -0.00061 0.00286 0.00034
O10 -0.00341 -0.00172 0.00862
O11 0.00089 0.00374 0.00018
O12 -0.01206 -0.00406 0.01137
O13 0.15743 -0.17679 -0.19267
O14 0.00191 -0.00111 -0.00399
O15 0.00300 -0.00740 -0.00802
O16 0.00304 -0.00093 0.00329
O17 0.00007 0.00330 0.00035
O18 0.00316 -0.00642 0.00155
O19 -0.01896 0.04699 0.04436
O20 -0.00376 0.00569 -0.01274
O21 -0.00351 0.00353 0.00218
O22 0.00776 -0.00446 -0.00316
O23 -0.00361 0.00166 -0.00374
O24 0.00094 -0.00293 0.00080
P1 -0.10667 0.13219 0.15460
V1 0.00411 0.00098 -0.00035
Cu1 0.00085 -0.00131 0.00204
Cu2 -0.00134 0.00085 0.00153
Cu3 -0.01758 0.00921 -0.01864
Cu4 0.00032 -0.00075 -0.00051
Cu5 -0.01471 -0.00250 0.00711
Cu6 -0.00068 0.00029 0.00076
Cu7 0.00096 -0.00276 -0.00018
Cu8 -0.00133 0.00316 -0.00146
Cu9 -0.00043 0.00088 0.00103
Cu10 -0.00022 0.00017 -0.00092
Cu11 -0.00109 0.00001 0.00040
Cu12 0.00167 -0.00090 -0.00334
Cu13 -0.00235 -0.00001 0.00238
Cu14 -0.00082 0.00218 0.00017
Cu15 -0.00049 0.00174 -0.00080
Cu16 0.00154 -0.00792 -0.00461
Cu17 0.00090 -0.00109 0.00331
Cu18 -0.00085 -0.00063 0.00212
As1 0.00135 -0.00205 0.00168
As2 0.00148 -0.00324 -0.00508
As3 0.00264 0.00077 0.00270
Ta1 0.00053 -0.00026 -0.00190

O13 moved by 0.00507 -0.01412 0.00001
O1 -0.00056 0.01045 -0.00779
O2 -0.00133 -0.00160 -0.00023
O3 0.00336 -0.00495 0.00588
O4 -0.00199 -0.00514 0.00184
O5 -0.00033 0.00195 -0.00180
O6 -0.00278 -0.00960 -0.01090
O7 0.00005 -0.00167 -0.00174
O8 0.00147 0.00029 -0.00106
O9 -0.00030 0.00242 -0.00175
O10 -0.00355 -0.00080 0.00771
O11 -0.00147 0.00016 0.00164
O12 0.01211 0.01136 -0.01510
O13 -0.16066 0.18009 0.18781
O14 0.00070 -0.00339 0.00100
O15 -0.00459 0.01286 0.00222
O16 0.00334 0.00140 0.00058
O17 0.00054 0.00134 -0.00102
O18 -0.00032 -0.00070 0.00158
O19 0.01836 -0.05026 -0.04171
O20 0.01073 -0.00225 -0.00235
O21 0.00005 0.00070 0.00176
O22 0.00168 -0.00199 0.00035
O23 -0.00067 -0.00145 -0.00007
O24 0.00017 -0.00241 0.00332
P1 0.09722 -0.13117 -0.14973
V1 -0.00326 0.00133 -0.00103
Cu1 0.00211 0.00008 0.00011
Cu2 -0.00170 0.00165 0.00263
Cu3 0.01519 -0.00820 0.01481
Cu4 0.00155 -0.00184 -0.00081
Cu5 0.01457 0.00094 -0.00711
Cu6 -0.00008 0.00073 0.00175
Cu7 -0.00014 -0.00056 0.00233
Cu8 0.00001 0.00292 -0.00100
Cu9 0.00017 -0.00045 0.00045
Cu10 0.00011 -0.00397 -0.00005
Cu11 0.00163 0.00003 0.00008
Cu12 -0.00030 0.00021 0.00135
Cu13 0.00270 -0.00074 -0.00233
Cu14 -0.00157 0.00240 0.00041
Cu15 0.00067 0.00228 -0.00124
Cu16 -0.00146 0.00076 0.00694
Cu17 -0.00214 0.00120 -0.00312
Cu18 0.00008 -0.00212 0.00033
As1 0.00161 0.00450 -0.00126
As2 -0.00328 0.00023 0.00556
As3 0.00158 0.00119 0.00178
Ta1 0.00071 -0.00820 -0.00101

O13 moved by -0.00367 -0.00549 0.01347
O1 -0.00303 0.00047 0.02214
O2 0.00008 -0.00126 0.00271
O3 -0.00468 -0.00133 -0.00280
O4 -0.00073 -0.00483 -0.00028
O5 -0.00142 0.00153 -0.00401
O6 0.00044 0.00312 0.00245
O7 -0.00319 0.00110 -0.00238
O8 0.00362 0.00098 0.00321
O9 -0.00032 0.00226 -0.00093
O10 -0.00504 -0.00324 0.01194
O11 -0.00133 0.00211 -0.00036
O12 -0.05048 0.01517 0.02214
O13 0.17234 -0.09525 -0.39312
O14 0.00043 -0.00304 0.00199
O15 -0.00295 0.02049 0.05936
O16 0.00436 -0.00268 0.00652
O17 -0.00017 0.00310 0.00132
O18 0.00231 -0.00137 -0.00456
O19 0.00060 0.00526 -0.00538
O20 0.00793 0.00134 -0.00802
O21 -0.00052 -0.00026 0.00024
O22 0.01003 -0.00317 -0.00355
O23 -0.00264 0.00069 -0.00261
O24 -0.00082 -0.00158 0.00218
P1 -0.12082 0.07351 0.25111
V1 -0.00344 -0.00050 0.00218
Cu1 0.00550 -0.00050 0.00699
Cu2 -0.00063 -0.00022 -0.00007
Cu3 0.02312 -0.00806 0.03766
Cu4 -0.00303 -0.00182 -0.00120
Cu5 -0.03227 -0.00443 0.01426
Cu6 -0.00068 0.00021 0.00115
Cu7 -0.00029 -0.00278 0.00305
Cu8 0.00051 -0.00097 -0.00720
Cu9 -0.00097 0.00128 0.00051
Cu10 0.00053 0.00231 -0.00280
Cu11 0.00029 0.00055 0.00055
Cu12 0.00283 -0.00236 -0.00605
Cu13 -0.00168 -0.00091 0.00147
Cu14 -0.00087 0.00192 -0.00022
Cu15 -0.00004 0.00141 -0.00122
Cu16 0.00026 -0.00445 -0.00002
Cu17 -0.00002 -0.00058 0.00192
Cu18 -0.00208 0.00324 -0.00203
As1 0.00405 0.00184 0.00223
As2 -0.00099 -0.00160 -0.00430
As3 0.00354 0.00138 0.00089
Ta1 0.00236 0.00192 -0.00704

O13 moved by 0.00367 0.00549 -0.01347
O1 0.00453 0.01483 -0.02801
O2 -0.00188 -0.00168 -0.00027
O3 0.00214 -0.00499 0.00580
O4 -0.00014 -0.00126 0.00065
O5 0.00250 0.00261 -0.00029
O6 -0.00028 -0.00733 -0.00371
O7 0.00002 -0.00243 -0.00090
O8 0.00012 -0.00038 -0.00132
O9 -0.00058 0.00302 -0.00051
O10 -0.00191 0.00071 0.00445
O11 0.00076 0.00183 0.00218
O12 0.04896 -0.00711 -0.02535
O13 -0.17020 0.08927 0.38425
O14 0.00216 -0.00138 -0.00500
O15 0.00149 -0.01419 -0.06261
O16 0.00202 0.00312 -0.00265
O17 0.00077 0.00155 -0.00198
O18 0.00042 -0.00578 0.00772
O19 -0.00046 -0.01079 0.00591
O20 -0.00110 0.00215 -0.00721
O21 -0.00295 0.00450 0.00371
O22 -0.00053 -0.00334 0.00075
O23 -0.00168 -0.00049 -0.00121
O24 0.00193 -0.00374 0.00192
P1 0.10648 -0.06346 -0.24012
V1 0.00436 0.00285 -0.00358
Cu1 -0.00241 -0.00072 -0.00477
Cu2 -0.00243 0.00273 0.00425
Cu3 -0.02736 0.00941 -0.04343
Cu4 0.00481 -0.00078 -0.00013
Cu5 0.03402 0.00269 -0.01465
Cu6 -0.00007 0.00080 0.00136
Cu7 0.00107 -0.00012 -0.00094
Cu8 -0.00176 0.00692 0.00464
Cu9 0.00068 -0.00083 0.00099
Cu10 -0.00062 -0.00605 0.00181
Cu11 0.00023 -0.00050 -0.00006
Cu12 -0.00143 0.00162 0.00400
Cu13 0.00205 0.00015 -0.00145
Cu14 -0.00152 0.00266 0.00081
Cu15 0.00022 0.00261 -0.00084
Cu16 -0.00023 -0.00268 0.00251
Cu17 -0.00121 0.00058 -0.00182
Cu18 0.00127 -0.00588 0.00444
As1 -0.00110 0.00059 -0.00180
As2 -0.00076 -0.00141 0.00472
As3 0.00070 0.00057 0.00361
Ta1 -0.00111 -0.01043 0.00412

O14 moved by 0.01500 -0.00008 0.00003
O1 -0.00252 -0.00588 0.00175
O2 0.00336 -0.00535 0.00614
O3 -0.00128 -0.00277 0.00125
O4 -0.00027 -0.00306 0.00017
O5 -0.00635 0.00274 -0.00649
O6 0.00037 -0.00056 0.00026
O7 -0.00204 -0.00097 -0.00133
O8 0.00285 -0.00151 0.00330
O9 -0.00047 0.00346 -0.00035
O10 -0.00034 0.00014 0.00178
O11 -0.00665 0.00237 0.00189
O12 0.00044 0.00504 -0.00344
O13 -0.00522 0.00279 0.00177
O14 -0.22760 0.05770 0.09416
O15 -0.00223 0.00622 -0.00554
O16 -0.00500 0.00368 0.00035
O17 0.01282 0.00060 0.00846
O18 0.00416 -0.00258 0.00345
O19 -0.00466 0.00288 -0.01116
O20 0.00158 0.00129 -0.00739
O21 -0.00133 0.00962 0.00530
O22 0.00523 -0.00515 -0.00089
O23 -0.00432 0.00042 -0.00340
O24 0.00167 -0.00367 0.00282
P1 -0.00418 -0.00574 -0.00050
V1 0.00229 0.00058 0.00073
Cu1 0.00113 0.00021 0.00127
Cu2 -0.00164 -0.00020 0.00047
Cu3 -0.00044 0.00061 -0.00300
Cu4 0.00108 -0.00173 -0.00082
Cu5 0.00168 -0.00258 0.00039
Cu6 -0.00031 0.00137 0.00094
Cu7 0.00082 -0.00245 -0.00003
Cu8 -0.00070 0.00219 -0.00071
Cu9 -0.00162 0.00371 -0.00082
Cu10 -0.00067 -0.00346 -0.00449
Cu11 0.00093 0.00056 0.00055
Cu12 0.00034 -0.00001 -0.00176
Cu13 0.06523 -0.01299 0.06453
Cu14 -0.00057 0.00135 -0.00179
Cu15 0.00314 -0.00113 0.00300
Cu16 -0.00049 -0.00258 0.00223
Cu17 0.08591 0.00939 -0.03080
Cu18 0.00107 -0.00240 0.00044
As1 0.00252 0.00134 -0.00197
As2 -0.00297 0.00198 -0.00133
As3 -0.00035 0.00070 0.00166
Ta1 0.08563 -0.05611 -0.12105

O14 moved by -0.01500 0.00008 -0.00003
O1 0.00384 0.02087 -0.00692
O2 -0.00512 0.00248 -0.00367
O3 -0.00120 -0.00365 0.00186
O4 -0.00058 -0.00300 0.00019
O5 0.00746 0.00141 0.00240
O6 -0.00019 -0.00362 -0.00158
O7 -0.00113 -0.00035 -0.00196
O8 0.00088 0.00211 -0.00143
O9 -0.00044 0.00182 -0.00108
O10 -0.00662 -0.00277 0.01420
O11 0.00594 0.00153 0.00016
O12 -0.00038 0.00265 -0.00032
O13 -0.00238 0.00254 0.00434
O14 0.23564 -0.05865 -0.10145
O15 0.00057 -0.00052 0.00002
O16 0.01119 -0.00308 0.00333
O17 -0.01235 0.00407 -0.00920
O18 -0.00125 -0.00455 -0.00023
O19 0.00463 -0.00803 0.01215
O20 0.00523 0.00224 -0.00782
O21 -0.00222 -0.00535 -0.00141
O22 0.00409 -0.00135 -0.00188
O23 0.00000 -0.00021 -0.00044
O24 -0.00053 -0.00168 0.00129
P1 -0.00116 0.00486 -0.00436
V1 -0.00135 0.00187 -0.00206
Cu1 0.00181 -0.00145 0.00087
Cu2 -0.00142 0.00271 0.00371
Cu3 -0.00217 0.00091 -0.00100
Cu4 0.00078 -0.00087 -0.00051
Cu5 -0.00173 0.00104 -0.00027
Cu6 -0.00043 -0.00036 0.00155
Cu7 -0.00007 -0.00040 0.00220
Cu8 -0.00060 0.00381 -0.00174
Cu9 0.00132 -0.00337 0.00230
Cu10 0.00055 -0.00031 0.00349
Cu11 -0.00039 -0.00050 -0.00007
Cu12 0.00103 -0.00073 -0.00021
Cu13 -0.06177 0.01167 -0.06077
Cu14 -0.00179 0.00325 0.00239
Cu15 -0.00290 0.00512 -0.00493
Cu16 0.00052 -0.00456 0.00022
Cu17 -0.09522 -0.01042 0.03482
Cu18 -0.00188 -0.00031 0.00205
As1 0.00034 0.00102 0.00238
As2 0.00118 -0.00503 0.00174
As3 0.00456 0.00125 0.00284
Ta1 -0.08423 0.04592 0.11484

O14 moved by -0.00507 0.01412 -0.00001
O1 -0.00219 0.02367 0.00007
O2 -0.01130 0.00581 -0.00805
O3 -0.00085 -0.00239 0.00252
O4 -0.00076 -0.00293 0.00079
O5 0.00193 -0.00131 -0.00045
O6 -0.00146 -0.00135 -0.00106
O7 -0.00144 -0.00047 -0.00215
O8 0.00040 0.00111 -0.00082
O9 0.00146 0.00538 -0.00260
O10 -0.02165 -0.01160 0.00863
O11 0.00136 -0.00073 0.00148
O12 -0.00019 0.00280 -0.00101
O13 -0.00360 0.00364 0.00299
O14 0.13211 -0.12796 -0.12379
O15 -0.00082 0.00167 -0.00175
O16 0.01134 -0.00572 0.00745
O17 -0.00621 0.00183 -0.00357
O18 0.00144 -0.00357 0.00076
O19 0.00224 -0.00471 0.00075
O20 0.00284 0.00078 -0.00694
O21 0.00435 0.01572 0.02086
O22 0.00655 -0.00051 -0.00224
O23 0.00056 -0.00149 0.00129
O24 -0.00017 -0.00182 0.00188
P1 -0.00214 0.00173 -0.00255
V1 0.00362 0.00062 -0.01185
Cu1 0.00078 -0.00092 0.00086
Cu2 -0.00120 0.00105 0.00331
Cu3 -0.00004 0.00358 -0.00174
Cu4 0.00109 -0.00111 -0.00062
Cu5 -0.00070 -0.00056 -0.00075
Cu6 -0.00030 -0.00008 0.00110
Cu7 0.00046 -0.00029 0.00218
Cu8 -0.00094 0.00490 -0.00134
Cu9 0.00022 0.00082 0.00229
Cu10 0.00057 -0.00091 0.00231
Cu11 -0.00140 -0.00017 0.00024
Cu12 0.00056 -0.00002 0.00022
Cu13 -0.03229 0.01255 -0.03368
Cu14 -0.00206 0.00291 0.00138
Cu15 -0.00123 0.00247 -0.00176
Cu16 0.00004 -0.00344 0.00070
Cu17 -0.01718 0.00153 0.00547
Cu18 -0.00129 -0.00130 0.00124
As1 0.00207 0.00052 -0.00037
As2 0.00451 -0.00022 0.00038
As3 0.00149 -0.00216 0.00385
Ta1 -0.07057 0.08268 0.13407

O14 moved by 0.00507 -0.01412 0.00001
O1 0.00373 -0.00880 -0.00567
O2 0.00938 -0.00855 0.01034
O3 -0.00163 -0.00403 0.00060
O4 -0.00009 -0.00313 -0.00045
O5 -0.00078 0.00550 -0.00368
O6 0.00166 -0.00284 -0.00023
O7 -0.00172 -0.00085 -0.00113
O8 0.00331 -0.00053 0.00269
O9 -0.00232 -0.00005 0.00115
O10 0.01499 0.00912 0.00778
O11 -0.00207 0.00459 0.00037
O12 0.00022 0.00488 -0.00274
O13 -0.00401 0.00165 0.00315
O14 -0.13298 0.12320 0.12693
O15 -0.00083 0.00401 -0.00373
O16 -0.00526 0.00632 -0.00370
O17 0.00680 0.00281 0.00294
O18 0.00146 -0.00355 0.00248
O19 -0.00229 -0.00045 0.00021
O20 0.00394 0.00271 -0.00832
O21 -0.00763 -0.01134 -0.01672
O22 0.00278 -0.00596 -0.00053
O23 -0.00487 0.00166 -0.00509
O24 0.00132 -0.00352 0.00222
P1 -0.00319 -0.00256 -0.00235
V1 -0.00262 0.00188 0.01047
Cu1 0.00217 -0.00030 0.00128
Cu2 -0.00187 0.00148 0.00090
Cu3 -0.00263 -0.00213 -0.00226
Cu4 0.00076 -0.00148 -0.00071
Cu5 0.00068 -0.00106 0.00084
Cu6 -0.00044 0.00110 0.00139
Cu7 0.00024 -0.00252 0.00001
Cu8 -0.00036 0.00111 -0.00113
Cu9 -0.00066 0.00062 -0.00076
Cu10 -0.00068 -0.00286 -0.00326
Cu11 0.00192 0.00020 0.00024
Cu12 0.00081 -0.00072 -0.00220
Cu13 0.03299 -0.01281 0.03407
Cu14 -0.00030 0.00169 -0.00080
Cu15 0.00141 0.00159 -0.00027
Cu16 0.00000 -0.00370 0.00174
Cu17 0.01636 -0.00159 -0.00545
Cu18 0.00050 -0.00141 0.00124
As1 0.00084 0.00186 0.00081
As2 -0.00626 -0.00280 0.00001
As3 0.00273 0.00410 0.00062
Ta1 0.07451 -0.09251 -0.14332

O14 moved by -0.00367 -0.00549 0.01347
O1 0.00660 0.02912 -0.01499
O2 0.00246 -0.00202 0.00081
O3 -0.00139 -0.00263 0.00222
O4 -0.00040 -0.00319 0.00060
O5 0.00448 0.00452 -0.00725
O6 0.00085 -0.00303 -0.00261
O7 -0.00248 -0.00013 -0.00099
O8 0.00212 0.00128 -0.00024
O9 -0.00085 -0.00050 -0.00098
O10 -0.02489 -0.01228 0.00553
O11 0.00323 0.00280 -0.00059
O12 -0.00248 0.00071 0.00046
O13 -0.00472 -0.00069 0.00555
O14 0.12313 -0.06000 -0.27362
O15 0.00103 -0.00119 0.00148
O16 0.00849 0.00077 0.02195
O17 -0.00175 0.00292 -0.00487
O18 0.00041 -0.00429 0.00001
O19 -0.00343 -0.01434 0.02694
O20 0.00433 0.00212 -0.00789
O21 -0.00240 0.01209 0.00689
O22 0.00379 -0.00340 -0.00235
O23 0.00044 0.00018 0.00005
O24 -0.00034 -0.00220 0.00162
P1 0.00006 0.01131 -0.00675
V1 0.00184 -0.00001 -0.00524
Cu1 0.00157 -0.00114 0.00108
Cu2 -0.00085 0.00397 0.00334
Cu3 -0.00275 0.00134 -0.00038
Cu4 0.00034 -0.00153 -0.00091
Cu5 0.00014 -0.00069 0.00198
Cu6 -0.00106 0.00016 0.00106
Cu7 0.00008 -0.00077 0.00163
Cu8 -0.00076 0.00457 -0.00232
Cu9 0.00046 -0.00553 0.00141
Cu10 0.00027 -0.00146 0.00091
Cu11 0.00001 0.00052 0.00054
Cu12 0.00119 0.00031 -0.00237
Cu13 0.02545 -0.01387 0.03716
Cu14 -0.00329 0.00202 0.00078
Cu15 -0.00155 0.00232 0.00090
Cu16 0.00089 -0.00576 -0.00134
Cu17 -0.05917 -0.00815 0.02800
Cu18 -0.00137 -0.00110 0.00093
As1 0.00298 0.00120 -0.00165
As2 -0.00397 -0.00349 0.00336
As3 0.00374 0.00240 0.00348
Ta1 -0.08046 0.06678 0.17668

O14 moved by 0.00367 0.00549 -0.01347
O1 -0.00551 -0.01459 0.01022
O2 -0.00427 -0.00091 0.00166
O3 -0.00110 -0.00380 0.00090
O4 -0.00046 -0.00286 -0.00025
O5 -0.00316 -0.00036 0.00311
O6 -0.00067 -0.00118 0.00131
O7 -0.00067 -0.00121 -0.00230
O8 0.00162 -0.00073 0.00214
O9 -0.00004 0.00586 -0.00045
O10 0.01846 0.00995 0.01072
O11 -0.00409 0.00112 0.00237
O12 0.00250 0.00695 -0.00424
O13 -0.00289 0.00593 0.00061
O14 -0.12350 0.06221 0.27491
O15 -0.00265 0.00682 -0.00695
O16 -0.00225 -0.00034 -0.01872
O17 0.00243 0.00165 0.00443
O18 0.00252 -0.00282 0.00323
O19 0.00321 0.00896 -0.02527
O20 0.00248 0.00141 -0.00735
O21 -0.00108 -0.00796 -0.00311
O22 0.00556 -0.00309 -0.00042
O23 -0.00479 0.00003 -0.00390
O24 0.00148 -0.00314 0.00248
P1 -0.00542 -0.01201 0.00188
V1 -0.00090 0.00242 0.00394
Cu1 0.00139 -0.00009 0.00107
Cu2 -0.00223 -0.00148 0.00085
Cu3 0.00018 0.00017 -0.00364
Cu4 0.00151 -0.00105 -0.00042
Cu5 -0.00024 -0.00079 -0.00192
Cu6 0.00031 0.00086 0.00145
Cu7 0.00067 -0.00209 0.00051
Cu8 -0.00055 0.00141 -0.00014
Cu9 -0.00078 0.00605 0.00012
Cu10 -0.00037 -0.00229 -0.00186
Cu11 0.00050 -0.00049 -0.00006
Cu12 0.00020 -0.00106 0.00038
Cu13 -0.02329 0.01306 -0.03580
Cu14 0.00096 0.00255 -0.00023
Cu15 0.00165 0.00173 -0.00299
Cu16 -0.00085 -0.00142 0.00376
Cu17 0.05441 0.00802 -0.02670
Cu18 0.00057 -0.00159 0.00156
As1 -0.00006 0.00120 0.00213
As2 0.00221 0.00063 -0.00297
As3 0.00044 -0.00049 0.00100
Ta1 0.08657 -0.08114 -0.18706

O15 moved by 0.01500 -0.00008 0.00003
O1 0.00035 0.00740 -0.00231
O2 0.00004 -0.00140 0.00192
O3 0.00543 -0.00907 -0.00387
O4 -0.00043 -0.00192 0.00010
O5 0.00305 0.00493 -0.00410
O6 -0.00007 -0.00179 0.00128
O7 -0.00016 0.00124 -0.00250
O8 0.00771 0.00483 0.01118
O9 -0.00406 0.00312 -0.00036
O10 -0.00648 -0.00150 0.01406
O11 0.00132 0.00089 0.00103
O12 0.05349 0.00432 0.04070
O13 -0.01514 0.00265 -0.00239
O14 -0.00013 -0.00276 0.00003
O15 -0.23941 0.08625 -0.19686
O16 0.00409 0.00096 -0.00057
O17 0.00027 0.00227 0.00079
O18 0.00201 -0.00348 0.00281
O19 -0.00250 -0.01722 0.01470
O20 0.00691 -0.00287 -0.01233
O21 0.00017 0.00102 -0.00015
O22 0.00419 -0.00298 -0.00285
O23 -0.00045 -0.00119 -0.00106
O24 -0.00032 0.00010 0.00010
P1 0.17197 -0.05384 0.16256
V1 -0.00029 0.00469 -0.00094
Cu1 -0.00403 -0.00059 -0.00446
Cu2 -0.00170 0.00064 0.00233
Cu3 -0.00084 0.00020 -0.00238
Cu4 0.00203 -0.00068 -0.00260
Cu5 0.00108 -0.00101 0.00107
Cu6 0.00012 -0.00074 0.00130
Cu7 0.00120 -0.00180 0.00131
Cu8 0.01405 -0.01014 -0.02260
Cu9 -0.00037 0.00062 0.00060
Cu10 0.00037 -0.00455 0.00174
Cu11 0.00012 -0.00029 -0.00024
Cu12 -0.00110 0.00061 0.00222
Cu13 0.00251 0.00010 -0.00041
Cu14 -0.00053 0.00244 0.00051
Cu15 -0.00049 0.00201 -0.00145
Cu16 -0.00036 -0.00477 0.00211
Cu17 -0.00160 0.00079 -0.00248
Cu18 -0.00299 -0.00538 0.00373
As1 -0.00193 0.00008 0.00166
As2 -0.00329 0.00045 -0.00512
As3 0.00194 0.00075 0.00334
Ta1 0.00429 -0.00338 -0.00115

O15 moved by -0.01500 0.00008 -0.00003
O1 0.00102 0.00782 -0.00293
O2 -0.00181 -0.00152 0.00054
O3 -0.00774 0.00250 0.00683
O4 -0.00042 -0.00415 0.00026
O5 -0.00191 -0.00070 -0.00027
O6 0.00025 -0.00240 -0.00256
O7 -0.00299 -0.00253 -0.00078
O8 -0.00388 -0.00407 -0.00910
O9 0.00313 0.00225 -0.00096
O10 -0.00049 -0.00101 0.00220
O11 -0.00186 0.00304 0.00078
O12 -0.05550 0.00312 -0.04606
O13 0.00772 0.00271 0.00876
O14 0.00272 -0.00177 -0.00295
O15 0.24133 -0.08426 0.20394
O16 0.00229 -0.00052 0.00450
O17 0.00034 0.00238 -0.00143
O18 0.00091 -0.00362 0.00041
O19 0.00283 0.01212 -0.01367
O20 -0.00019 0.00633 -0.00289
O21 -0.00365 0.00320 0.00409
O22 0.00512 -0.00349 0.00004
O23 -0.00384 0.00138 -0.00275
O24 0.00145 -0.00548 0.00398
P1 -0.18107 0.05661 -0.17871
V1 0.00131 -0.00215 -0.00051
Cu1 0.00704 -0.00068 0.00671
Cu2 -0.00136 0.00185 0.00183
Cu3 -0.00189 0.00121 -0.00160
Cu4 0.00057 -0.00181 0.00135
Cu5 -0.00107 -0.00057 -0.00096
Cu6 -0.00086 0.00174 0.00120
Cu7 -0.00045 -0.00107 0.00084
Cu8 -0.01474 0.01599 0.01994
Cu9 0.00009 -0.00016 0.00090
Cu10 -0.00045 0.00080 -0.00274
Cu11 0.00040 0.00034 0.00074
Cu12 0.00244 -0.00135 -0.00429
Cu13 -0.00212 -0.00079 0.00042
Cu14 -0.00184 0.00213 0.00009
Cu15 0.00067 0.00200 -0.00058
Cu16 0.00040 -0.00237 0.00031
Cu17 0.00033 -0.00073 0.00258
Cu18 0.00223 0.00278 -0.00122
As1 0.00485 0.00233 -0.00124
As2 0.00151 -0.00344 0.00552
As3 0.00228 0.00117 0.00124
Ta1 -0.00307 -0.00513 -0.00177

O15 moved by -0.00507 0.01412 -0.00001
O1 0.00046 0.00809 -0.00247
O2 -0.00061 -0.00131 0.00151
O3 -0.00308 -0.00196 0.00394
O4 -0.00048 -0.00113 0.00049
O5 0.00149 0.00262 -0.00232
O6 0.00010 -0.00221 -0.00080
O7 -0.00333 -0.00108 -0.00115
O8 0.00425 -0.00023 0.00162
O9 0.00183 -0.00254 -0.00179
O10 0.00050 -0.00182 -0.00688
O11 -0.00248 0.00265 0.00081
O12 -0.00918 -0.00681 -0.01050
O13 0.00385 -0.00602 0.02068
O14 0.00496 -0.00213 -0.00534
O15 0.16101 -0.18486 0.13405
O16 0.00283 -0.00068 0.00197
O17 0.00039 0.00171 -0.00045
O18 0.00183 -0.00338 0.00173
O19 -0.02605 0.03511 -0.04805
O20 -0.00779 0.01291 0.00313
O21 -0.00373 0.00349 0.00391
O22 0.00487 -0.00360 -0.00015
O23 -0.00107 0.00158 -0.00254
O24 0.00256 -0.00793 0.00810
P1 -0.11520 0.11245 -0.13994
V1 0.00389 0.00231 -0.00149
Cu1 0.00340 -0.00094 0.00229
Cu2 -0.00072 0.00106 0.00188
Cu3 -0.00258 0.00039 -0.00255
Cu4 0.00070 -0.00175 -0.00085
Cu5 0.00042 -0.00064 -0.00080
Cu6 -0.00066 0.00083 0.00070
Cu7 -0.00034 -0.00186 0.00034
Cu8 -0.01904 0.03925 0.04422
Cu9 0.00018 -0.00020 0.00067
Cu10 0.00059 -0.00029 -0.00120
Cu11 0.00053 -0.00007 0.00030
Cu12 0.00004 0.00014 -0.00218
Cu13 -0.00433 -0.00190 0.00311
Cu14 -0.00241 0.00264 -0.00013
Cu15 0.00143 0.00133 -0.00016
Cu16 0.00038 -0.00316 -0.00055
Cu17 0.00224 -0.00140 0.00624
Cu18 -0.00095 0.01809 -0.00582
As1 0.00274 -0.00138 -0.00005
As2 -0.00071 -0.00126 -0.00017
As3 0.00023 0.00104 -0.00290
Ta1 -0.00292 -0.00519 -0.00041

O15 moved by 0.00507 -0.01412 0.00001
O1 0.00090 0.00711 -0.00276
O2 -0.00119 -0.00162 0.00093
O3 0.00064 -0.00442 -0.00089
O4 -0.00039 -0.00499 -0.00016
O5 -0.00041 0.00150 -0.00199
O6 0.00008 -0.00197 -0.00052
O7 0.00017 -0.00025 -0.00211
O8 -0.00054 0.00082 0.00023
O9 -0.00276 0.00790 0.00049
O10 -0.00743 -0.00067 0.02335
O11 0.00192 0.00125 0.00102
O12 0.00940 0.01424 0.00688
O13 -0.01132 0.01148 -0.01425
O14 -0.00235 -0.00241 0.00234
O15 -0.15970 0.19198 -0.13640
O16 0.00354 0.00116 0.00194
O17 0.00023 0.00295 -0.00019
O18 0.00108 -0.00374 0.00150
O19 0.02531 -0.03879 0.04728
O20 0.01483 -0.00965 -0.01860
O21 0.00028 0.00075 0.00003
O22 0.00445 -0.00289 -0.00269
O23 -0.00325 -0.00139 -0.00124
O24 -0.00148 0.00274 -0.00406
P1 0.10708 -0.11439 0.12989
V1 -0.00301 0.00002 0.00004
Cu1 -0.00047 -0.00031 -0.00017
Cu2 -0.00235 0.00142 0.00229
Cu3 -0.00013 0.00104 -0.00145
Cu4 0.00105 -0.00088 -0.00043
Cu5 -0.00040 -0.00093 0.00092
Cu6 -0.00007 0.00020 0.00180
Cu7 0.00110 -0.00102 0.00182
Cu8 0.01735 -0.03252 -0.04454
Cu9 -0.00047 0.00065 0.00084
Cu10 -0.00064 -0.00349 0.00023
Cu11 -0.00002 0.00011 0.00020
Cu12 0.00134 -0.00085 0.00019
Cu13 0.00466 0.00120 -0.00308
Cu14 0.00005 0.00194 0.00073
Cu15 -0.00129 0.00269 -0.00186
Cu16 -0.00033 -0.00398 0.00292
Cu17 -0.00342 0.00144 -0.00602
Cu18 0.00066 -0.02309 0.00947
As1 0.00021 0.00384 0.00045
As2 -0.00105 -0.00177 0.00062
As3 0.00401 0.00087 0.00749
Ta1 0.00412 -0.00327 -0.00246

O15 moved by -0.00367 -0.00549 0.01347
O1 -0.00037 0.00533 0.00093
O2 0.00021 -0.00145 0.00293
O3 -0.00305 0.00135 0.00091
O4 -0.00032 -0.00414 -0.00068
O5 -0.00177 0.00060 -0.00247
O6 0.00021 -0.00022 0.00170
O7 -0.00109 -0.00128 -0.00283
O8 0.00732 0.00239 0.00503
O9 0.00099 0.00500 -0.00643
O10 -0.00836 -0.00850 0.03433
O11 0.00177 0.00131 0.00041
O12 0.00805 0.00698 -0.00755
O13 0.01317 0.00677 0.06291
O14 -0.00209 -0.00208 0.00303
O15 -0.14411 0.10574 -0.39748
O16 0.00285 -0.00188 0.00418
O17 0.00019 0.00284 0.00073
O18 0.00101 -0.00335 0.00129
O19 0.02859 -0.04365 0.02262
O20 0.00797 -0.00120 -0.01392
O21 -0.00055 0.00145 0.00050
O22 0.00593 -0.00393 -0.00115
O23 -0.00398 0.00017 -0.00266
O24 -0.00166 0.00321 0.00065
P1 0.10537 -0.08318 0.24821
V1 -0.00112 -0.00361 0.00235
Cu1 0.00041 -0.00079 -0.00019
Cu2 -0.00189 0.00079 0.00198
Cu3 -0.00585 0.00012 -0.00756
Cu4 -0.00033 -0.00224 0.00095
Cu5 0.00529 -0.00088 -0.00267
Cu6 -0.00016 0.00058 0.00170
Cu7 0.00117 -0.00534 0.00075
Cu8 -0.02161 0.03074 0.05291
Cu9 -0.00057 0.00039 0.00017
Cu10 -0.00037 -0.00341 0.00084
Cu11 0.00002 -0.00032 0.00005
Cu12 -0.00035 0.00014 0.00078
Cu13 0.00420 0.00188 -0.00266
Cu14 0.00007 0.00179 0.00030
Cu15 -0.00166 0.00228 -0.00328
Cu16 -0.00090 -0.00017 0.00694
Cu17 -0.00327 0.00136 -0.00506
Cu18 0.00183 -0.01483 0.00346
As1 0.00168 0.00306 0.00231
As2 -0.00119 -0.00114 -0.00452
As3 0.00224 0.00175 0.00153
Ta1 0.00609 -0.00045 -0.00624

O15 moved by 0.00367 0.00549 -0.01347
O1 0.00173 0.00988 -0.00623
O2 -0.00199 -0.00148 -0.00047
O3 0.00059 -0.00775 0.00222
O4 -0.00054 -0.00195 0.00103
O5 0.00287 0.00356 -0.00185
O6 -0.00004 -0.00401 -0.00303
O7 -0.00210 -0.00005 -0.00045
O8 -0.00357 -0.00178 -0.00319
O9 -0.00192 0.00051 0.00509
O10 0.00140 0.00576 -0.01735
O11 -0.00232 0.00260 0.00141
O12 -0.00763 0.00063 0.00431
O13 -0.02134 -0.00183 -0.05903
O14 0.00470 -0.00244 -0.00596
O15 0.15837 -0.10661 0.40699
O16 0.00343 0.00229 -0.00023
O17 0.00043 0.00181 -0.00138
O18 0.00190 -0.00376 0.00195
O19 -0.02954 0.03966 -0.02206
O20 -0.00126 0.00475 -0.00121
O21 -0.00292 0.00281 0.00345
O22 0.00337 -0.00255 -0.00164
O23 -0.00034 0.00003 -0.00116
O24 0.00281 -0.00855 0.00342
P1 -0.12516 0.08712 -0.26960
V1 0.00213 0.00602 -0.00378
Cu1 0.00252 -0.00043 0.00227
Cu2 -0.00118 0.00170 0.00219
Cu3 0.00327 0.00128 0.00365
Cu4 0.00217 -0.00041 -0.00221
Cu5 -0.00540 -0.00070 0.00280
Cu6 -0.00060 0.00043 0.00080
Cu7 -0.00044 0.00254 0.00139
Cu8 0.01963 -0.02274 -0.05290
Cu9 0.00029 0.00006 0.00133
Cu10 0.00032 -0.00036 -0.00181
Cu11 0.00051 0.00036 0.00044
Cu12 0.00179 -0.00084 -0.00278
Cu13 -0.00386 -0.00261 0.00269
Cu14 -0.00244 0.00280 0.00029
Cu15 0.00181 0.00175 0.00122
Cu16 0.00098 -0.00711 -0.00459
Cu17 0.00205 -0.00132 0.00523
Cu18 -0.00228 0.01132 -0.00072
As1 0.00125 -0.00063 -0.00190
As2 -0.00058 -0.00189 0.00498
As3 0.00199 0.00017 0.00307
Ta1 -0.00482 -0.00804 0.00333

O16 moved by 0.01500 -0.00008 0.00003
O1 -0.00510 -0.01497 -0.00317
O2 0.00110 -0.00692 -0.00219
O3 -0.00174 -0.00356 0.00256
O4 -0.00422 -0.00283 0.00112
O5 0.00070 0.00179 -0.00158
O6 0.00135 -0.00322 -0.00227
O7 -0.00459 -0.00005 -0.00123
O8 0.00305 -0.00119 0.00051
O9 -0.00063 0.00295 -0.00124
O10 0.01265 0.00055 0.01007
O11 -0.00011 0.00218 0.00032
O12 -0.00266 0.00508 -0.00141
O13 -0.00468 0.00222 0.00396
O14 -0.00691 0.00382 0.00484
O15 0.00009 0.00279 -0.00285
O16 -0.16104 0.09592 -0.12702
O17 0.01059 -0.00452 -0.00918
O18 0.00246 -0.00161 0.00024
O19 -0.00084 -0.00325 0.00142
O20 0.00424 0.00268 -0.00624
O21 -0.00414 0.00420 0.00533
O22 0.00547 -0.00369 -0.00136
O23 0.00845 0.00945 0.01449
O24 0.00197 -0.00064 0.00125
P1 -0.00105 0.00107 -0.00284
V1 -0.00079 0.00353 -0.01088
Cu1 0.00161 -0.00052 0.00044
Cu2 -0.00129 -0.00001 0.00163
Cu3 0.00058 0.00123 -0.00260
Cu4 0.00212 -0.00095 0.00054
Cu5 -0.00030 -0.00134 -0.00060
Cu6 0.00005 -0.00090 0.00146
Cu7 0.00038 -0.00125 0.00112
Cu8 0.00167 0.00540 -0.00103
Cu9 0.00083 -0.00063 0.00181
Cu10 0.02171 -0.02847 -0.03346
Cu11 -0.00031 -0.00010 0.00010
Cu12 0.00849 -0.01742 0.00558
Cu13 0.00093 0.00041 0.00257
Cu14 -0.00335 0.00269 0.00248
Cu15 -0.00006 0.00189 0.00028
Cu16 0.00001 -0.00438 0.00108
Cu17 -0.00015 -0.00005 0.00123
Cu18 -0.00014 -0.00229 -0.00020
As1 0.00063 0.00193 -0.00022
As2 -0.00181 0.00379 0.00030
As3 0.00004 -0.00052 0.00372
Ta1 0.11476 -0.05029 0.14114

O16 moved by -0.01500 0.00008 -0.00003
O1 0.00644 0.02986 -0.00220
O2 -0.00288 0.00401 0.00462
O3 -0.00072 -0.00283 0.00058
O4 0.00333 -0.00332 -0.00095
O5 0.00038 0.00234 -0.00272
O6 -0.00116 -0.00097 0.00095
O7 0.00142 -0.00112 -0.00209
O8 0.00066 0.00176 0.00133
O9 -0.00027 0.00235 -0.00019
O10 -0.01920 -0.00318 0.00659
O11 -0.00045 0.00172 0.00149
O12 0.00264 0.00257 -0.00225
O13 -0.00296 0.00313 0.00214
O14 0.00928 -0.00811 -0.00765
O15 -0.00169 0.00288 -0.00268
O16 0.16604 -0.09196 0.12451
O17 -0.01020 0.00924 0.00868
O18 0.00043 -0.00554 0.00301
O19 0.00080 -0.00197 -0.00036
O20 0.00257 0.00084 -0.00898
O21 0.00069 0.00004 -0.00140
O22 0.00387 -0.00280 -0.00143
O23 -0.01282 -0.00947 -0.01849
O24 -0.00084 -0.00472 0.00284
P1 -0.00423 -0.00182 -0.00206
V1 0.00167 -0.00120 0.00944
Cu1 0.00135 -0.00070 0.00169
Cu2 -0.00180 0.00249 0.00254
Cu3 -0.00324 0.00020 -0.00138
Cu4 -0.00032 -0.00162 -0.00191
Cu5 0.00028 -0.00023 0.00069
Cu6 -0.00079 0.00192 0.00105
Cu7 0.00037 -0.00161 0.00104
Cu8 -0.00300 0.00060 -0.00143
Cu9 -0.00112 0.00104 -0.00032
Cu10 -0.02219 0.02435 0.03224
Cu11 0.00084 0.00013 0.00040
Cu12 -0.00684 0.01646 -0.00752
Cu13 -0.00057 -0.00110 -0.00257
Cu14 0.00017 0.00173 -0.00189
Cu15 0.00021 0.00213 -0.00238
Cu16 0.00002 -0.00277 0.00135
Cu17 -0.00108 0.00012 -0.00114
Cu18 -0.00060 -0.00040 0.00269
As1 0.00234 0.00055 0.00062
As2 0.00004 -0.00684 0.00018
As3 0.00416 0.00246 0.00084
Ta1 -0.11099 0.03940 -0.13748

O16 moved by -0.00507 0.01412 -0.00001
O1 0.00074 0.01429 -0.00951
O2 -0.00688 0.00886 0.01035
O3 -0.00175 -0.00560 0.00097
O4 0.00227 -0.00949 -0.00312
O5 0.00060 0.00230 -0.00213
O6 -0.00192 -0.00185 0.00158
O7 0.00089 -0.00587 -0.00052
O8 0.00341 0.00117 0.00213
O9 -0.00053 0.00596 0.00149
O10 -0.01530 -0.00792 0.01157
O11 -0.00034 0.00144 0.00143
O12 0.00608 0.00145 -0.01280
O13 -0.00094 0.00260 0.00034
O14 0.00708 -0.00908 -0.00402
O15 -0.00042 0.00218 -0.00498
O16 0.14474 -0.21444 0.10846
O17 -0.00510 0.00417 0.00431
O18 0.00221 -0.00325 0.00186
O19 0.00079 -0.00164 -0.00123
O20 0.00378 0.00163 -0.00832
O21 -0.00068 0.00016 0.00058
O22 0.00381 -0.00230 -0.00078
O23 0.00446 0.00359 0.00149
O24 -0.00099 -0.00229 0.00274
P1 -0.00611 -0.00396 0.00038
V1 -0.00117 0.00324 -0.00041
Cu1 0.00249 -0.00073 0.00207
Cu2 -0.00453 0.00365 0.00551
Cu3 -0.00229 0.00022 -0.00096
Cu4 -0.00060 -0.00117 -0.00189
Cu5 -0.00067 -0.00022 -0.00001
Cu6 -0.00067 0.00069 0.00144
Cu7 0.00006 -0.00133 0.00095
Cu8 -0.00128 0.00369 -0.00239
Cu9 -0.00124 0.00076 -0.00155
Cu10 -0.03123 0.05509 0.06140
Cu11 0.00098 0.00035 -0.00025
Cu12 -0.02311 0.09188 -0.03773
Cu13 -0.00120 -0.00134 -0.00374
Cu14 0.00330 0.00223 -0.00122
Cu15 -0.00187 0.00157 -0.00297
Cu16 0.00102 -0.00364 0.00129
Cu17 -0.00019 -0.00006 -0.00076
Cu18 -0.00278 0.00014 0.00198
As1 0.00123 0.00157 -0.00219
As2 0.00347 -0.00191 -0.00140
As3 0.00278 -0.00222 0.00156
Ta1 -0.08238 0.06546 -0.12097

O16 moved by 0.00507 -0.01412 0.00001
O1 0.00074 0.00085 0.00462
O2 0.00502 -0.01166 -0.00780
O3 -0.00074 -0.00081 0.00212
O4 -0.00314 0.00337 0.00324
O5 0.00048 0.00183 -0.00219
O6 0.00210 -0.00236 -0.00292
O7 -0.00411 0.00472 -0.00297
O8 0.00029 -0.00057 -0.00027
O9 -0.00035 -0.00066 -0.00290
O10 0.00857 0.00551 0.00472
O11 -0.00022 0.00248 0.00040
O12 -0.00610 0.00619 0.00913
O13 -0.00672 0.00275 0.00579
O14 -0.00470 0.00471 0.00130
O15 -0.00121 0.00348 -0.00051
O16 -0.14024 0.20892 -0.10084
O17 0.00568 0.00044 -0.00498
O18 0.00071 -0.00386 0.00138
O19 -0.00084 -0.00360 0.00231
O20 0.00304 0.00189 -0.00690
O21 -0.00280 0.00409 0.00339
O22 0.00554 -0.00418 -0.00201
O23 -0.00881 -0.00335 -0.00526
O24 0.00213 -0.00304 0.00135
P1 0.00088 0.00323 -0.00532
V1 0.00209 -0.00083 -0.00107
Cu1 0.00045 -0.00049 0.00006
Cu2 0.00153 -0.00122 -0.00141
Cu3 -0.00036 0.00121 -0.00304
Cu4 0.00244 -0.00143 0.00055
Cu5 0.00064 -0.00134 0.00007
Cu6 -0.00009 0.00031 0.00107
Cu7 0.00069 -0.00153 0.00120
Cu8 -0.00009 0.00224 -0.00007
Cu9 0.00095 -0.00035 0.00303
Cu10 0.03264 -0.06153 -0.06617
Cu11 -0.00045 -0.00031 0.00075
Cu12 0.02266 -0.08463 0.03171
Cu13 0.00155 0.00065 0.00379
Cu14 -0.00561 0.00242 0.00184
Cu15 0.00205 0.00245 0.00092
Cu16 -0.00098 -0.00349 0.00114
Cu17 -0.00102 0.00014 0.00084
Cu18 0.00197 -0.00285 0.00046
As1 0.00175 0.00095 0.00261
As2 -0.00522 -0.00109 0.00188
As3 0.00142 0.00416 0.00299
Ta1 0.08583 -0.07378 0.12203

O16 moved by -0.00367 -0.00549 0.01347
O1 -0.00256 -0.01755 -0.00490
O2 0.00044 -0.00307 -0.00383
O3 -0.00076 -0.00162 0.00151
O4 0.00048 0.00117 -0.00516
O5 0.00029 0.00204 -0.00187
O6 0.00091 -0.00152 -0.00172
O7 -0.00195 0.00271 -0.00366
O8 0.00060 0.00054 -0.00105
O9 -0.00058 0.00089 -0.00249
O10 0.01428 0.00961 -0.00567
O11 0.00042 0.00133 0.00143
O12 -0.00960 -0.00349 0.02301
O13 -0.00836 0.00281 0.00731
O14 0.00068 0.00311 0.01950
O15 -0.00355 0.00232 -0.00061
O16 -0.10684 0.10741 -0.27341
O17 -0.00130 0.00582 -0.00037
O18 -0.00052 -0.00458 0.00144
O19 -0.00209 -0.00578 0.00286
O20 0.00330 0.00187 -0.00664
O21 -0.00252 0.00458 0.00394
O22 0.00527 -0.00414 -0.00179
O23 0.00616 0.00224 0.00143
O24 0.00120 -0.00423 0.00130
P1 0.00763 0.00654 -0.00660
V1 -0.00054 0.00180 -0.00403
Cu1 -0.00088 -0.00044 -0.00146
Cu2 -0.00169 0.00097 0.00439
Cu3 0.00041 0.00130 -0.00345
Cu4 0.00173 -0.00149 -0.00002
Cu5 0.00015 -0.00127 -0.00086
Cu6 0.00034 0.00069 0.00165
Cu7 0.00030 -0.00208 0.00086
Cu8 0.00067 0.00160 -0.00003
Cu9 0.00038 -0.00197 0.00118
Cu10 -0.01923 0.01564 0.03499
Cu11 0.00021 -0.00065 0.00018
Cu12 0.01325 -0.05634 0.02782
Cu13 0.00037 0.00001 0.00130
Cu14 -0.00664 0.00088 0.00100
Cu15 0.00315 0.00344 0.00055
Cu16 -0.00061 -0.00362 0.00139
Cu17 -0.00022 0.00077 -0.00124
Cu18 0.00039 -0.00199 0.00369
As1 0.00119 0.00254 -0.00150
As2 -0.00204 -0.00541 0.00323
As3 0.00230 0.00355 0.00316
Ta1 0.10602 -0.06690 0.18326

O16 moved by 0.00367 0.00549 -0.01347
O1 0.00394 0.03215 -0.00026
O2 -0.00215 0.00010 0.00607
O3 -0.00174 -0.00481 0.00162
O4 -0.00129 -0.00748 0.00535
O5 0.00078 0.00209 -0.00244
O6 -0.00069 -0.00269 0.00037
O7 -0.00133 -0.00376 0.00041
O8 0.00312 0.00006 0.00289
O9 -0.00032 0.00437 0.00105
O10 -0.02068 -0.01175 0.02149
O11 -0.00096 0.00257 0.00039
O12 0.00974 0.01136 -0.02734
O13 0.00077 0.00252 -0.00122
O14 0.00189 -0.00749 -0.02179
O15 0.00200 0.00339 -0.00493
O16 0.10584 -0.10622 0.27287
O17 0.00189 -0.00115 -0.00030
O18 0.00339 -0.00256 0.00180
O19 0.00206 0.00058 -0.00177
O20 0.00351 0.00166 -0.00858
O21 -0.00098 -0.00030 0.00005
O22 0.00406 -0.00235 -0.00100
O23 -0.01037 -0.00199 -0.00509
O24 -0.00005 -0.00113 0.00278
P1 -0.01304 -0.00733 0.00167
V1 0.00147 0.00062 0.00250
Cu1 0.00388 -0.00078 0.00361
Cu2 -0.00142 0.00162 -0.00016
Cu3 -0.00304 0.00015 -0.00055
Cu4 0.00014 -0.00111 -0.00130
Cu5 -0.00020 -0.00030 0.00092
Cu6 -0.00108 0.00033 0.00086
Cu7 0.00044 -0.00077 0.00130
Cu8 -0.00202 0.00431 -0.00241
Cu9 -0.00063 0.00236 0.00035
Cu10 0.01973 -0.02094 -0.03719
Cu11 0.00032 0.00069 0.00031
Cu12 -0.01300 0.05921 -0.03110
Cu13 -0.00003 -0.00072 -0.00129
Cu14 0.00415 0.00371 -0.00044
Cu15 -0.00295 0.00060 -0.00261
Cu16 0.00064 -0.00353 0.00103
Cu17 -0.00099 -0.00071 0.00134
Cu18 -0.00128 -0.00068 -0.00118
As1 0.00177 -0.00008 0.00187
As2 0.00013 0.00233 -0.00273
As3 0.00193 -0.00157 0.00140
Ta1 -0.09732 0.05540 -0.17859

O17 moved by 0.01500 -0.00008 0.00003
O1 0.00021 0.00931 -0.00183
O2 0.00259 0.01896 0.00000
O3 -0.00142 -0.00367 0.00146
O4 -0.00062 -0.00330 -0.00031
O5 -0.00082 0.00154 -0.00323
O6 -0.00272 -0.01037 -0.00250
O7 -0.00208 -0.00054 -0.00329
O8 0.00025 -0.01180 0.00689
O9 0.00009 0.00290 -0.00062
O10 0.02138 0.00326 0.01539
O11 -0.00263 0.00249 -0.00444
O12 0.00029 0.00387 -0.00239
O13 -0.00359 0.00250 0.00251
O14 0.01399 -0.00465 -0.00128
O15 -0.00085 0.00292 -0.00286
O16 0.01367 -0.00180 0.00209
O17 -0.07583 0.00861 0.02668
O18 0.00130 -0.00628 0.00228
O19 0.00021 -0.00214 0.00011
O20 0.00372 0.00180 -0.00746
O21 -0.00162 0.00178 0.00169
O22 0.00442 -0.00157 -0.00113
O23 -0.00580 0.00102 -0.00194
O24 0.00055 -0.00258 0.00208
P1 -0.00354 -0.00068 -0.00192
V1 -0.00040 0.00150 -0.00138
Cu1 0.00174 -0.00081 0.00134
Cu2 -0.00102 -0.00056 0.00371
Cu3 -0.00128 0.00109 -0.00197
Cu4 0.00105 -0.00261 -0.00210
Cu5 -0.00039 -0.00189 -0.00004
Cu6 -0.00101 0.00186 0.00124
Cu7 0.00137 -0.00120 0.00225
Cu8 -0.00233 0.00400 -0.00199
Cu9 -0.00164 0.00044 -0.00187
Cu10 -0.00001 -0.00130 0.00056
Cu11 -0.00032 -0.00048 0.00024
Cu12 0.00122 0.00040 0.00082
Cu13 -0.00275 0.00064 0.00075
Cu14 0.01111 -0.01129 -0.02279
Cu15 0.00892 0.00214 -0.00223
Cu16 -0.00008 -0.00352 0.00134
Cu17 -0.00200 -0.00124 0.00049
Cu18 0.00060 -0.00184 0.00048
As1 0.00228 0.00261 0.00170
As2 0.03224 0.00231 -0.00312
As3 0.00229 0.00043 0.00109
Ta1 -0.01074 -0.00223 -0.00449

O17 moved by -0.01500 0.00008 -0.00003
O1 0.00115 0.00589 -0.00342
O2 -0.00408 -0.02125 0.00245
O3 -0.00107 -0.00274 0.00167
O4 -0.00025 -0.00278 0.00066
O5 0.00188 0.00260 -0.00109
O6 0.00288 0.00638 0.00140
O7 -0.00111 -0.00077 -0.00001
O8 0.00343 0.01258 -0.00524
O9 -0.00098 0.00238 -0.00082
O10 -0.02909 -0.00594 0.00079
O11 0.00210 0.00141 0.00626
O12 -0.00024 0.00381 -0.00136
O13 -0.00404 0.00286 0.00358
O14 -0.01120 0.00014 -0.00150
O15 -0.00080 0.00276 -0.00263
O16 -0.00713 0.00218 0.00166
O17 0.07801 -0.00109 -0.02828
O18 0.00164 -0.00086 0.00096
O19 -0.00026 -0.00306 0.00089
O20 0.00309 0.00172 -0.00777
O21 -0.00184 0.00246 0.00224
O22 0.00490 -0.00493 -0.00164
O23 0.00148 -0.00089 -0.00203
O24 0.00059 -0.00277 0.00202
P1 -0.00182 -0.00012 -0.00297
V1 0.00136 0.00088 -0.00001
Cu1 0.00122 -0.00042 0.00080
Cu2 -0.00203 0.00302 0.00048
Cu3 -0.00139 0.00031 -0.00201
Cu4 0.00083 0.00001 0.00083
Cu5 0.00038 0.00032 0.00014
Cu6 0.00027 -0.00087 0.00127
Cu7 -0.00064 -0.00164 -0.00013
Cu8 0.00105 0.00201 -0.00048
Cu9 0.00134 0.00001 0.00332
Cu10 -0.00010 -0.00247 -0.00150
Cu11 0.00085 0.00056 0.00025
Cu12 0.00013 -0.00112 -0.00278
Cu13 0.00312 -0.00135 -0.00076
Cu14 -0.01395 0.01603 0.02370
Cu15 -0.00958 0.00168 0.00076
Cu16 0.00012 -0.00361 0.00110
Cu17 0.00075 0.00130 -0.00039
Cu18 -0.00138 -0.00087 0.00198
As1 0.00069 -0.00017 -0.00123
As2 -0.03412 -0.00883 0.00389
As3 0.00192 0.00153 0.00343
Ta1 0.01192 -0.00624 0.00150

O17 moved by -0.00507 0.01412 -0.00001
O1 0.00074 0.01110 -0.00258
O2 0.00653 0.00467 -0.00087
O3 -0.00123 -0.00138 0.00364
O4 -0.00059 -0.00343 0.00094
O5 0.00187 0.00127 -0.00516
O6 -0.00180 0.01434 0.00687
O7 -0.00158 -0.00092 -0.00286
O8 -0.00076 0.01604 -0.01398
O9 -0.00003 0.00476 -0.00108
O10 -0.00309 -0.00436 0.00651
O11 0.00271 0.00047 -0.00360
O12 -0.00026 0.00368 -0.00130
O13 -0.00338 0.00393 0.00466
O14 -0.00460 -0.00252 -0.00170
O15 -0.00088 0.00217 -0.00245
O16 -0.00677 0.00043 0.00356
O17 0.02720 -0.44074 -0.02137
O18 -0.00053 0.01072 -0.00061
O19 0.00050 -0.00278 0.00140
O20 0.00363 0.00172 -0.00708
O21 -0.00185 0.00236 0.00173
O22 0.00568 -0.00140 -0.00212
O23 -0.00038 -0.00633 -0.00070
O24 0.00176 -0.00056 0.00214
P1 -0.00191 -0.00020 -0.00395
V1 0.00062 -0.00120 -0.00138
Cu1 0.00180 -0.00051 0.00114
Cu2 -0.00204 -0.00012 0.00371
Cu3 -0.00069 -0.00048 -0.00139
Cu4 -0.00045 0.00287 0.00085
Cu5 -0.00084 -0.00098 -0.00008
Cu6 0.00092 -0.00219 0.00140
Cu7 -0.00122 -0.00093 -0.00163
Cu8 0.00091 0.00374 -0.00089
Cu9 -0.00123 0.00154 -0.00033
Cu10 -0.00022 -0.00311 -0.00117
Cu11 0.00271 0.00031 -0.00081
Cu12 0.00057 0.00063 -0.00002
Cu13 -0.00022 -0.00077 0.00130
Cu14 -0.01206 0.03551 0.04054
Cu15 -0.00842 0.00377 0.00520
Cu16 0.00007 -0.00382 0.00090
Cu17 0.00299 -0.00094 0.00652
Cu18 -0.00158 -0.00157 0.00031
As1 0.00137 0.00251 0.00176
As2 -0.00554 0.36642 -0.01786
As3 -0.00160 -0.00473 0.00250
Ta1 0.00318 -0.00896 -0.00063

O17 moved by 0.00507 -0.01412 0.00001
O1 0.00063 0.00417 -0.00269
O2 -0.00766 -0.00707 0.00323
O3 -0.00127 -0.00501 -0.00044
O4 -0.00028 -0.00267 -0.00054
O5 -0.00080 0.00285 0.00081
O6 0.00149 -0.01692 -0.00693
O7 -0.00160 -0.00039 -0.00048
O8 0.00403 -0.01421 0.01459
O9 -0.00089 0.00052 -0.00037
O10 -0.00369 0.00184 0.00991
O11 -0.00318 0.00348 0.00523
O12 0.00029 0.00400 -0.00244
O13 -0.00422 0.00149 0.00147
O14 0.00718 -0.00199 -0.00119
O15 -0.00079 0.00350 -0.00305
O16 0.01320 0.00001 0.00031
O17 -0.02940 0.41128 0.02516
O18 0.00351 -0.01817 0.00380
O19 -0.00055 -0.00241 -0.00038
O20 0.00320 0.00180 -0.00815
O21 -0.00163 0.00189 0.00222
O22 0.00362 -0.00513 -0.00062
O23 -0.00386 0.00652 -0.00340
O24 -0.00063 -0.00478 0.00194
P1 -0.00343 -0.00062 -0.00095
V1 0.00032 0.00351 -0.00014
Cu1 0.00116 -0.00072 0.00099
Cu2 -0.00100 0.00253 0.00051
Cu3 -0.00196 0.00169 -0.00259
Cu4 0.00227 -0.00534 -0.00208
Cu5 0.00082 -0.00061 0.00017
Cu6 -0.00164 0.00295 0.00118
Cu7 0.00183 -0.00187 0.00363
Cu8 -0.00213 0.00231 -0.00157
Cu9 0.00090 -0.00105 0.00172
Cu10 0.00012 -0.00068 0.00020
Cu11 -0.00199 -0.00020 0.00123
Cu12 0.00079 -0.00132 -0.00193
Cu13 0.00057 0.00008 -0.00127
Cu14 0.00999 -0.03200 -0.04194
Cu15 0.00869 0.00016 -0.00726
Cu16 -0.00004 -0.00332 0.00155
Cu17 -0.00422 0.00086 -0.00637
Cu18 0.00084 -0.00115 0.00216
As1 0.00160 0.00001 -0.00128
As2 0.00599 -0.33695 0.01636
As3 0.00583 0.00668 0.00204
Ta1 -0.00199 0.00045 -0.00235

O17 moved by -0.00367 -0.00549 0.01347
O1 0.00095 0.00488 -0.00379
O2 -0.00661 -0.01347 -0.00100
O3 -0.00121 -0.00125 0.00324
O4 -0.00072 -0.00206 0.00220
O5 -0.00188 0.00116 0.00509
O6 -0.00051 0.01248 0.00093
O7 -0.00152 -0.00067 0.00237
O8 0.00593 -0.02041 0.00585
O9 -0.00072 0.00152 -0.00188
O10 -0.01084 -0.00098 0.00085
O11 -0.00928 0.00166 0.02425
O12 0.00039 0.00381 -0.00057
O13 -0.00389 0.00299 0.00461
O14 0.00681 -0.00151 -0.00401
O15 0.00019 0.00330 -0.00141
O16 -0.00481 0.00243 -0.00037
O17 0.04334 0.15217 -0.12659
O18 0.00176 -0.00610 -0.00120
O19 -0.00035 -0.00201 0.00152
O20 0.00364 0.00200 -0.00690
O21 -0.00212 0.00336 0.00331
O22 0.00468 -0.00631 -0.00224
O23 -0.00081 0.00080 -0.00914
O24 0.00013 -0.00322 0.00133
P1 -0.00326 -0.00024 -0.00581
V1 0.00229 -0.00268 -0.00125
Cu1 0.00122 0.00043 0.00031
Cu2 -0.00136 0.00245 0.00102
Cu3 -0.00092 -0.00059 -0.00162
Cu4 0.00141 -0.00120 0.00115
Cu5 0.00044 0.00009 -0.00037
Cu6 -0.00160 0.00337 0.00025
Cu7 -0.00084 -0.00092 0.00060
Cu8 -0.00183 0.00250 -0.00089
Cu9 0.00177 -0.00084 0.00308
Cu10 -0.00045 -0.00213 -0.00169
Cu11 0.00124 0.00075 0.00035
Cu12 -0.00087 -0.00228 -0.00170
Cu13 0.00249 -0.00101 -0.00293
Cu14 -0.01837 0.03326 0.06675
Cu15 -0.00489 0.00200 -0.00061
Cu16 0.00007 -0.00358 0.00076
Cu17 -0.00020 -0.00067 -0.00362
Cu18 0.00061 -0.00121 0.00218
As1 0.00481 -0.00333 -0.00893
As2 -0.01263 -0.15926 0.04290
As3 0.00277 0.00376 0.00511
Ta1 0.00554 -0.00323 0.00851

O17 moved by 0.00367 0.00549 -0.01347
O1 0.00040 0.01034 -0.00146
O2 0.00518 0.01093 0.00374
O3 -0.00128 -0.00517 -0.00013
O4 -0.00014 -0.00398 -0.00183
O5 0.00289 0.00299 -0.00935
O6 0.00058 -0.01654 -0.00210
O7 -0.00165 -0.00063 -0.00561
O8 -0.00279 0.02206 -0.00450
O9 -0.00018 0.00376 0.00045
O10 0.00402 -0.00151 0.01547
O11 0.00849 0.00217 -0.02173
O12 -0.00034 0.00386 -0.00319
O13 -0.00374 0.00237 0.00147
O14 -0.00418 -0.00300 0.00107
O15 -0.00186 0.00237 -0.00409
O16 0.01124 -0.00202 0.00423
O17 -0.04207 -0.15009 0.12628
O18 0.00119 -0.00106 0.00441
O19 0.00027 -0.00315 -0.00057
O20 0.00315 0.00151 -0.00834
O21 -0.00135 0.00087 0.00062
O22 0.00464 -0.00023 -0.00053
O23 -0.00346 -0.00077 0.00523
O24 0.00101 -0.00212 0.00276
P1 -0.00210 -0.00059 0.00094
V1 -0.00130 0.00509 -0.00011
Cu1 0.00172 -0.00165 0.00183
Cu2 -0.00169 0.00001 0.00315
Cu3 -0.00175 0.00198 -0.00236
Cu4 0.00043 -0.00141 -0.00243
Cu5 -0.00044 -0.00165 0.00047
Cu6 0.00085 -0.00250 0.00228
Cu7 0.00159 -0.00192 0.00156
Cu8 0.00057 0.00354 -0.00159
Cu9 -0.00207 0.00133 -0.00165
Cu10 0.00034 -0.00165 0.00073
Cu11 -0.00071 -0.00068 0.00015
Cu12 0.00227 0.00162 -0.00030
Cu13 -0.00208 0.00030 0.00292
Cu14 0.01663 -0.03090 -0.06888
Cu15 0.00437 0.00187 -0.00107
Cu16 -0.00004 -0.00356 0.00169
Cu17 -0.00099 0.00068 0.00382
Cu18 -0.00138 -0.00152 0.00027
As1 -0.00184 0.00566 0.00931
As2 0.01046 0.16010 -0.04100
As3 0.00143 -0.00179 -0.00059
Ta1 -0.00427 -0.00531 -0.01140

O18 moved by 0.01500 -0.00008 0.00003
O1 0.01833 0.01137 -0.00450
O2 0.00117 -0.00078 0.00109
O3 -0.00207 -0.00145 -0.00165
O4 -0.00051 -0.00324 0.00088
O5 -0.00070 0.00254 -0.00054
O6 0.00303 -0.00866 0.00065
O7 -0.00053 0.00000 0.00038
O8 0.00477 -0.00657 -0.00013
O9 0.00104 0.00910 -0.00282
O10 -0.00212 -0.00055 0.00719
O11 -0.00130 0.00179 0.00148
O12 0.00255 0.00443 0.00093
O13 -0.01035 0.00218 0.00221
O14 0.00401 -0.00131 -0.00149
O15 -0.00027 0.00342 -0.00284
O16 0.00422 0.00141 0.00048
O17 0.00014 0.00001 -0.00100
O18 -0.38496 -0.11957 -0.01362
O19 0.00030 -0.00212 0.00095
O20 0.00204 0.00092 -0.00673
O21 -0.00168 0.00212 0.00039
O22 0.01804 -0.00048 -0.01706
O23 -0.00556 0.00392 -0.00720
O24 0.01671 0.00283 0.00822
P1 -0.00554 -0.00206 -0.00232
V1 0.00254 0.00108 0.00138
Cu1 0.00471 -0.00097 0.00229
Cu2 -0.00285 0.00117 0.00257
Cu3 0.03259 -0.00008 0.04452
Cu4 0.00056 -0.00119 0.00043
Cu5 -0.00228 -0.00048 0.00109
Cu6 -0.00143 0.00319 0.00655
Cu7 -0.00045 -0.00225 0.00041
Cu8 0.00091 0.00224 -0.00177
Cu9 -0.00147 -0.00107 0.00139
Cu10 -0.00009 -0.00137 -0.00064
Cu11 0.00158 0.00006 0.00139
Cu12 0.00089 -0.00113 -0.00116
Cu13 -0.00013 -0.00022 -0.00043
Cu14 0.00261 -0.00245 0.00502
Cu15 0.00036 0.00391 -0.00058
Cu16 0.00120 -0.00451 -0.00173
Cu17 -0.00120 -0.00031 -0.00061
Cu18 -0.00152 0.00102 -0.00008
As1 0.00194 0.00205 -0.00198
As2 -0.00526 0.00054 0.00138
As3 0.31000 0.11086 -0.02144
Ta1 -0.00398 -0.00931 -0.00095

O18 moved by -0.01500 0.00008 -0.00003
O1 -0.01652 0.00388 -0.00061
O2 -0.00299 -0.00216 0.00137
O3 -0.00042 -0.00494 0.00478
O4 -0.00036 -0.00281 -0.00051
O5 0.00175 0.00161 -0.00375
O6 -0.00283 0.00442 -0.00193
O7 -0.00271 -0.00136 -0.00372
O8 -0.00110 0.00716 0.00194
O9 -0.00213 -0.00455 0.00148
O10 -0.00486 -0.00195 0.00918
O11 0.00073 0.00215 0.00036
O12 -0.00256 0.00324 -0.00477
O13 0.00274 0.00315 0.00413
O14 -0.00140 -0.00323 -0.00140
O15 -0.00138 0.00223 -0.00263
O16 0.00220 -0.00091 0.00333
O17 0.00047 0.00458 0.00031
O18 0.41737 0.12693 0.01128
O19 -0.00034 -0.00311 0.00010
O20 0.00483 0.00264 -0.00857
O21 -0.00182 0.00213 0.00360
O22 -0.01006 -0.00600 0.01560
O23 0.00124 -0.00385 0.00364
O24 -0.01737 -0.00838 -0.00532
P1 0.00029 0.00132 -0.00255
V1 -0.00172 0.00128 -0.00287
Cu1 -0.00188 -0.00024 -0.00025
Cu2 0.00005 0.00137 0.00161
Cu3 -0.03410 0.00144 -0.04646
Cu4 0.00129 -0.00139 -0.00176
Cu5 0.00252 -0.00106 -0.00107
Cu6 0.00084 -0.00217 -0.00411
Cu7 0.00120 -0.00061 0.00174
Cu8 -0.00226 0.00381 -0.00061
Cu9 0.00126 0.00154 0.00005
Cu10 0.00000 -0.00240 -0.00031
Cu11 -0.00110 -0.00001 -0.00097
Cu12 0.00050 0.00044 -0.00083
Cu13 0.00050 -0.00046 0.00043
Cu14 -0.00494 0.00705 -0.00443
Cu15 -0.00019 0.00002 -0.00147
Cu16 -0.00128 -0.00254 0.00432
Cu17 -0.00005 0.00033 0.00071
Cu18 0.00074 -0.00392 0.00261
As1 0.00107 0.00035 0.00241
As2 0.00352 -0.00354 -0.00093
As3 -0.33392 -0.12223 0.02889
Ta1 0.00518 0.00078 -0.00201

O18 moved by -0.00507 0.01412 -0.00001
O1 -0.00266 0.00616 -0.00226
O2 -0.00056 -0.00078 0.00121
O3 -0.00061 -0.00454 0.00083
O4 -0.00041 -0.00306 -0.00005
O5 0.00142 0.00182 -0.00285
O6 -0.00346 0.00504 -0.00109
O7 -0.00183 -0.00082 -0.00215
O8 -0.00275 0.01029 0.00173
O9 0.01615 0.01146 -0.00291
O10 -0.00378 -0.00052 0.00810
O11 -0.00015 0.00196 0.00093
O12 -0.00064 0.00369 -0.00260
O13 -0.00104 0.00020 0.00481
O14 0.00132 -0.00227 -0.00183
O15 -0.00094 0.00283 -0.00238
O16 0.00471 0.00080 0.00225
O17 -0.00215 0.01682 0.00212
O18 0.01977 -0.06145 0.02778
O19 -0.00008 -0.00244 0.00091
O20 0.00338 0.00146 -0.00810
O21 -0.00072 0.00121 -0.00022
O22 -0.00725 -0.00885 0.00679
O23 -0.00073 -0.00222 -0.00807
O24 -0.00772 -0.00832 -0.00102
P1 -0.00178 -0.00098 -0.00381
V1 0.00064 0.00395 0.00429
Cu1 0.00005 -0.00128 -0.00078
Cu2 -0.00099 0.00160 0.00221
Cu3 -0.02017 0.00806 -0.02877
Cu4 0.00158 -0.00340 -0.00040
Cu5 0.00145 -0.00083 -0.00049
Cu6 -0.00175 -0.00037 0.00413
Cu7 0.00074 -0.00137 0.00188
Cu8 0.00008 0.00202 -0.00329
Cu9 -0.00208 0.00021 0.00190
Cu10 -0.00032 -0.00186 -0.00029
Cu11 0.00099 0.00038 0.00236
Cu12 0.00008 -0.00092 -0.00107
Cu13 0.00025 -0.00029 0.00011
Cu14 -0.00328 0.00094 -0.00001
Cu15 0.00149 0.00058 -0.00167
Cu16 0.00008 -0.00250 0.00303
Cu17 -0.00132 0.00102 -0.00028
Cu18 -0.00037 -0.00223 0.00156
As1 0.00136 0.00046 0.00015
As2 0.00264 -0.00839 0.00121
As3 0.01136 0.04145 -0.00197
Ta1 0.00003 -0.00471 -0.00194

O18 moved by 0.00507 -0.01412 0.00001
O1 0.00406 0.00905 -0.00297
O2 -0.00122 -0.00212 0.00123
O3 -0.00187 -0.00185 0.00228
O4 -0.00046 -0.00301 0.00042
O5 -0.00035 0.00233 -0.00143
O6 0.00373 -0.00930 -0.00012
O7 -0.00136 -0.00049 -0.00113
O8 0.00656 -0.00986 -0.00001
O9 -0.01756 -0.00670 0.00151
O10 -0.00317 -0.00201 0.00824
O11 -0.00044 0.00196 0.00091
O12 0.00066 0.00398 -0.00115
O13 -0.00651 0.00521 0.00144
O14 0.00130 -0.00226 -0.00109
O15 -0.00070 0.00283 -0.00308
O16 0.00169 -0.00035 0.00161
O17 0.00269 -0.01178 -0.00273
O18 -0.01895 0.05259 -0.02382
O19 0.00004 -0.00277 0.00015
O20 0.00344 0.00206 -0.00714
O21 -0.00276 0.00303 0.00418
O22 0.01638 0.00233 -0.00934
O23 -0.00354 0.00235 0.00428
O24 0.00868 0.00291 0.00493
P1 -0.00351 0.00019 -0.00114
V1 0.00026 -0.00154 -0.00577
Cu1 0.00292 0.00005 0.00286
Cu2 -0.00204 0.00089 0.00197
Cu3 0.01728 -0.00628 0.02457
Cu4 0.00028 0.00081 -0.00090
Cu5 -0.00146 -0.00074 0.00060
Cu6 0.00101 0.00135 -0.00173
Cu7 0.00000 -0.00148 0.00024
Cu8 -0.00138 0.00402 0.00087
Cu9 0.00183 0.00024 -0.00043
Cu10 0.00022 -0.00192 -0.00067
Cu11 -0.00047 -0.00032 -0.00193
Cu12 0.00130 0.00021 -0.00092
Cu13 0.00012 -0.00040 -0.00011
Cu14 0.00081 0.00393 0.00038
Cu15 -0.00128 0.00343 -0.00039
Cu16 -0.00005 -0.00463 -0.00058
Cu17 0.00005 -0.00098 0.00036
Cu18 -0.00044 -0.00050 0.00088
As1 0.00163 0.00196 0.00024
As2 -0.00449 0.00540 -0.00072
As3 -0.00407 -0.03799 0.00613
Ta1 0.00118 -0.00379 -0.00096

O18 moved by -0.00367 -0.00549 0.01347
O1 -0.00121 0.00765 -0.00575
O2 -0.00232 -0.00203 -0.00009
O3 -0.00312 -0.00782 0.00725
O4 -0.00070 -0.00252 0.00097
O5 0.00233 0.00156 -0.00275
O6 0.00262 -0.00756 -0.00224
O7 -0.00125 -0.00046 -0.00031
O8 -0.00049 0.00571 -0.00139
O9 -0.00976 -0.00675 -0.00096
O10 -0.00383 -0.00165 0.00723
O11 -0.00048 0.00317 0.00198
O12 0.00302 0.00435 0.00122
O13 -0.00326 0.00351 -0.00373
O14 0.00194 -0.00286 -0.00256
O15 0.00010 0.00311 -0.00266
O16 0.00100 -0.00064 0.00173
O17 0.00189 -0.00431 -0.00444
O18 0.13549 0.08638 -0.13177
O19 0.00027 -0.00247 0.00052
O20 0.00467 0.00225 -0.00670
O21 -0.00370 0.00330 0.00581
O22 -0.01713 -0.00579 0.00426
O23 0.00115 -0.01152 0.02541
O24 0.01391 0.00237 0.00241
P1 -0.00695 -0.00065 -0.00181
V1 -0.00440 0.00468 -0.01314
Cu1 0.00080 0.00009 0.00319
Cu2 -0.00321 0.00106 0.00228
Cu3 0.03741 -0.00517 0.07000
Cu4 0.00049 0.00007 -0.00303
Cu5 0.00349 -0.00108 -0.00174
Cu6 -0.00276 0.00220 0.00129
Cu7 0.00045 -0.00179 0.00049
Cu8 -0.00153 0.00486 0.00076
Cu9 0.00182 0.00095 0.00066
Cu10 0.00105 -0.00154 -0.00108
Cu11 -0.00130 -0.00142 -0.00054
Cu12 0.00110 -0.00004 -0.00158
Cu13 0.00009 -0.00014 -0.00017
Cu14 -0.00008 0.00530 -0.00032
Cu15 -0.00012 0.00044 -0.00039
Cu16 0.00144 -0.00414 0.00096
Cu17 -0.00080 0.00098 0.00106
Cu18 -0.00030 -0.00055 0.00107
As1 0.00138 0.00014 -0.00302
As2 0.00007 0.00174 0.00579
As3 -0.15224 -0.07064 0.04486
Ta1 0.00299 -0.00235 0.00099

O18 moved by 0.00367 0.00549 -0.01347
O1 0.00261 0.00753 0.00056
O2 0.00052 -0.00089 0.00254
O3 0.00065 0.00148 -0.00417
O4 -0.00017 -0.00355 -0.00059
O5 -0.00131 0.00261 -0.00142
O6 -0.00241 0.00334 0.00094
O7 -0.00194 -0.00086 -0.00295
O8 0.00423 -0.00516 0.00324
O9 0.00856 0.01144 -0.00072
O10 -0.00312 -0.00088 0.00910
O11 -0.00009 0.00077 -0.00013
O12 -0.00299 0.00333 -0.00493
O13 -0.00420 0.00189 0.00994
O14 0.00067 -0.00168 -0.00037
O15 -0.00175 0.00257 -0.00279
O16 0.00544 0.00112 0.00212
O17 -0.00130 0.00894 0.00380
O18 -0.12941 -0.09214 0.13413
O19 -0.00030 -0.00274 0.00054
O20 0.00211 0.00125 -0.00851
O21 0.00025 0.00092 -0.00192
O22 0.02518 -0.00046 -0.00644
O23 -0.00547 0.01203 -0.02999
O24 -0.01290 -0.00765 0.00160
P1 0.00164 -0.00017 -0.00315
V1 0.00539 -0.00229 0.01182
Cu1 0.00215 -0.00129 -0.00108
Cu2 0.00019 0.00144 0.00188
Cu3 -0.03758 0.00659 -0.07109
Cu4 0.00137 -0.00270 0.00173
Cu5 -0.00336 -0.00045 0.00181
Cu6 0.00216 -0.00141 0.00087
Cu7 0.00030 -0.00106 0.00165
Cu8 0.00018 0.00117 -0.00316
Cu9 -0.00206 -0.00049 0.00081
Cu10 -0.00115 -0.00223 0.00011
Cu11 0.00180 0.00142 0.00100
Cu12 0.00028 -0.00069 -0.00042
Cu13 0.00027 -0.00055 0.00016
Cu14 -0.00234 -0.00048 0.00073
Cu15 0.00029 0.00352 -0.00165
Cu16 -0.00142 -0.00300 0.00146
Cu17 -0.00045 -0.00092 -0.00095
Cu18 -0.00051 -0.00217 0.00136
As1 0.00165 0.00230 0.00339
As2 -0.00183 -0.00477 -0.00532
As3 0.15201 0.07119 -0.04160
Ta1 -0.00180 -0.00616 -0.00390

O19 moved by 0.01500 -0.00008 0.00003
O1 0.00040 0.00755 -0.00347
O2 -0.00096 -0.00154 0.00097
O3 -0.00046 -0.00275 0.00153
O4 0.00005 -0.00213 0.00041
O5 0.01530 0.00490 0.00013
O6 0.00022 -0.00254 -0.00126
O7 0.00597 -0.00163 -0.00214
O8 0.00212 0.00030 0.00113
O9 -0.00035 0.00247 -0.00139
O10 -0.00453 -0.00145 0.00740
O11 0.01038 0.00109 0.00178
O12 0.01140 0.04563 -0.00614
O13 -0.00950 -0.01940 -0.00700
O14 -0.00341 -0.00153 -0.00604
O15 -0.00367 -0.02578 0.01764
O16 0.00238 0.00079 -0.00034
O17 0.00055 0.00297 -0.00032
O18 0.00178 -0.00350 0.00205
O19 -0.09614 0.01802 0.02252
O20 0.00390 -0.00061 -0.00733
O21 -0.00185 0.00343 0.00246
O22 0.00474 -0.00339 -0.00138
O23 -0.00219 -0.00011 -0.00206
O24 -0.00343 -0.00196 0.00237
P1 0.06474 0.00254 -0.00479
V1 0.00047 0.00067 -0.00137
Cu1 -0.00097 0.00000 -0.00191
Cu2 -0.00152 0.00159 0.00306
Cu3 0.00040 0.00116 0.00013
Cu4 -0.00132 -0.00060 -0.00162
Cu5 -0.00136 -0.00095 0.00062
Cu6 0.00066 0.00023 0.00098
Cu7 0.00049 -0.00020 0.00121
Cu8 -0.00066 0.00108 -0.00365
Cu9 0.00012 0.00014 0.00092
Cu10 0.00031 -0.00487 0.00145
Cu11 -0.00016 -0.00105 -0.00002
Cu12 0.00046 0.00077 0.00159
Cu13 0.00070 -0.00299 -0.00077
Cu14 -0.00123 0.00229 0.00034
Cu15 -0.00264 0.00209 -0.00053
Cu16 0.01403 -0.01879 -0.02475
Cu17 -0.00101 -0.00112 0.00238
Cu18 -0.00157 0.00132 0.00006
As1 -0.00581 0.00179 0.00076
As2 -0.00176 -0.00142 0.00007
As3 0.00140 0.00084 0.00182
Ta1 0.00354 -0.00335 0.00254

O19 moved by -0.01500 0.00008 -0.00003
O1 0.00096 0.00767 -0.00177
O2 -0.00084 -0.00140 0.00148
O3 -0.00203 -0.00367 0.00159
O4 -0.00089 -0.00390 -0.00005
O5 -0.01381 -0.00069 -0.00437
O6 -0.00003 -0.00166 -0.00005
O7 -0.00923 0.00036 -0.00103
O8 0.00159 0.00028 0.00074
O9 -0.00055 0.00280 -0.00005
O10 -0.00241 -0.00106 0.00889
O11 -0.01108 0.00285 -0.00005
O12 -0.01156 -0.03875 0.00246
O13 0.00173 0.02467 0.01296
O14 0.00595 -0.00300 0.00306
O15 0.00183 0.03133 -0.02290
O16 0.00400 -0.00034 0.00422
O17 0.00008 0.00168 -0.00029
O18 0.00115 -0.00360 0.00121
O19 0.09557 -0.02656 -0.02049
O20 0.00289 0.00416 -0.00789
O21 -0.00162 0.00084 0.00146
O22 0.00459 -0.00310 -0.00139
O23 -0.00212 0.00032 -0.00175
O24 0.00457 -0.00331 0.00190
P1 -0.07003 0.00081 -0.00063
V1 0.00046 0.00170 -0.00004
Cu1 0.00391 -0.00122 0.00405
Cu2 -0.00153 0.00090 0.00108
Cu3 -0.00308 0.00026 -0.00410
Cu4 0.00318 -0.00197 0.00028
Cu5 0.00137 -0.00064 -0.00052
Cu6 -0.00142 0.00077 0.00148
Cu7 0.00026 -0.00267 0.00095
Cu8 -0.00066 0.00497 0.00113
Cu9 -0.00041 0.00031 0.00059
Cu10 -0.00042 0.00109 -0.00243
Cu11 0.00067 0.00108 0.00052
Cu12 0.00093 -0.00145 -0.00363
Cu13 -0.00003 0.00235 0.00053
Cu14 -0.00116 0.00230 0.00023
Cu15 0.00280 0.00194 -0.00147
Cu16 -0.01345 0.01152 0.02684
Cu17 -0.00022 0.00120 -0.00240
Cu18 0.00080 -0.00409 0.00241
As1 0.00880 0.00055 -0.00031
As2 0.00000 -0.00159 0.00036
As3 0.00276 0.00113 0.00267
Ta1 -0.00226 -0.00515 -0.00546

O19 moved by -0.00507 0.01412 -0.00001
O1 0.00021 0.00608 -0.00050
O2 -0.00105 -0.00128 0.00169
O3 -0.00117 -0.00085 0.00053
O4 -0.00042 -0.00021 -0.00011
O5 -0.00090 0.00136 -0.00239
O6 0.00039 -0.00015 0.00155
O7 -0.00908 -0.00008 -0.00020
O8 0.00163 -0.00046 0.00118
O9 -0.00091 0.00437 0.00275
O10 -0.00223 -0.00208 0.00430
O11 -0.00802 0.00229 0.00026
O12 0.01882 0.02534 -0.00662
O13 -0.01489 0.05282 0.02839
O14 0.00799 -0.00284 -0.01071
O15 -0.01319 0.04376 -0.04309
O16 0.00289 0.00079 -0.00044
O17 0.00067 0.00207 0.00042
O18 0.00183 -0.00325 0.00189
O19 0.05144 -0.55688 -0.01262
O20 0.00197 0.01354 -0.00886
O21 -0.00152 0.00405 0.00195
O22 0.00528 -0.00310 -0.00195
O23 -0.00211 0.00326 -0.00332
O24 0.00323 -0.00801 0.00105
P1 -0.02577 0.40138 -0.02691
V1 -0.00120 -0.00341 -0.00011
Cu1 -0.00170 0.00095 -0.00176
Cu2 -0.00190 0.00003 0.00135
Cu3 -0.00459 0.00151 -0.00684
Cu4 0.00469 -0.00026 0.00047
Cu5 0.00573 -0.00035 -0.00227
Cu6 -0.00095 -0.00013 0.00026
Cu7 0.00140 -0.00565 0.00109
Cu8 -0.00295 0.00843 0.00249
Cu9 0.00019 -0.00015 0.00070
Cu10 -0.00092 -0.00565 0.00169
Cu11 -0.00054 -0.00024 -0.00017
Cu12 -0.00030 0.00180 0.00142
Cu13 -0.00614 0.00104 0.00457
Cu14 -0.00133 0.00219 0.00001
Cu15 0.00013 0.00171 0.00035
Cu16 -0.01522 0.03252 0.05811
Cu17 0.00196 -0.00135 0.00520
Cu18 0.00235 -0.00739 0.00402
As1 0.00449 -0.00296 0.00098
As2 -0.00016 -0.00214 -0.00166
As3 0.00148 -0.00148 0.00089
Ta1 0.00046 -0.00092 0.00098

O19 moved by 0.00507 -0.01412 0.00001
O1 0.00116 0.00919 -0.00480
O2 -0.00074 -0.00166 0.00077
O3 -0.00129 -0.00558 0.00261
O4 -0.00045 -0.00587 0.00047
O5 0.00185 0.00275 -0.00198
O6 -0.00022 -0.00410 -0.00290
O7 0.00585 -0.00124 -0.00307
O8 0.00211 0.00104 0.00071
O9 0.00002 0.00090 -0.00421
O10 -0.00472 -0.00041 0.01209
O11 0.00743 0.00159 0.00151
O12 -0.01927 -0.01788 0.00299
O13 0.00781 -0.04965 -0.02364
O14 -0.00547 -0.00179 0.00801
O15 0.01205 -0.03952 0.03907
O16 0.00352 -0.00036 0.00437
O17 -0.00003 0.00257 -0.00100
O18 0.00110 -0.00387 0.00137
O19 -0.04913 0.59912 0.00603
O20 0.00482 -0.00985 -0.00633
O21 -0.00191 0.00024 0.00194
O22 0.00405 -0.00338 -0.00082
O23 -0.00218 -0.00304 -0.00047
O24 -0.00214 0.00269 0.00334
P1 0.01845 -0.44771 0.02634
V1 0.00211 0.00579 -0.00133
Cu1 0.00470 -0.00217 0.00394
Cu2 -0.00115 0.00247 0.00281
Cu3 0.00200 -0.00010 0.00300
Cu4 -0.00290 -0.00237 -0.00180
Cu5 -0.00588 -0.00125 0.00244
Cu6 0.00014 0.00114 0.00222
Cu7 -0.00067 0.00295 0.00107
Cu8 0.00168 -0.00248 -0.00514
Cu9 -0.00047 0.00063 0.00081
Cu10 0.00082 0.00189 -0.00268
Cu11 0.00107 0.00030 0.00067
Cu12 0.00171 -0.00250 -0.00347
Cu13 0.00655 -0.00160 -0.00457
Cu14 -0.00105 0.00239 0.00056
Cu15 0.00006 0.00230 -0.00241
Cu16 0.01473 -0.03822 -0.05280
Cu17 -0.00329 0.00153 -0.00523
Cu18 -0.00316 0.00477 -0.00164
As1 -0.00151 0.00542 -0.00053
As2 -0.00162 -0.00083 0.00209
As3 0.00269 0.00347 0.00363
Ta1 0.00081 -0.00769 -0.00400

O19 moved by -0.00367 -0.00549 0.01347
O1 0.00082 0.00959 -0.00191
O2 -0.00020 -0.00181 0.00253
O3 -0.00154 -0.00377 0.00100
O4 -0.00049 -0.00486 -0.00112
O5 -0.00623 0.00131 -0.00636
O6 0.00025 -0.00196 0.00069
O7 -0.00671 0.00008 -0.00327
O8 0.00339 0.00023 0.00263
O9 -0.00091 0.00387 0.00162
O10 -0.00515 -0.00450 0.01547
O11 0.00489 0.00166 -0.00136
O12 -0.01602 -0.02646 -0.00891
O13 -0.00657 0.02874 0.00391
O14 -0.00997 -0.00575 0.02533
O15 0.01812 -0.04435 0.01497
O16 0.00440 -0.00161 0.00567
O17 -0.00025 0.00289 0.00070
O18 0.00159 -0.00319 0.00167
O19 0.03557 0.21528 -0.17193
O20 0.00467 0.00061 -0.01019
O21 -0.00115 -0.00072 0.00028
O22 0.00470 -0.00256 -0.00098
O23 -0.00298 0.00066 -0.00278
O24 0.00183 -0.00029 -0.00293
P1 -0.01787 -0.20317 0.07407
V1 0.00030 0.00285 0.00240
Cu1 0.00471 -0.00157 0.00465
Cu2 -0.00183 0.00128 0.00121
Cu3 -0.00233 0.00169 -0.00186
Cu4 -0.00198 -0.00204 -0.00058
Cu5 0.00093 -0.00044 0.00011
Cu6 0.00034 0.00069 0.00216
Cu7 0.00055 -0.00269 0.00156
Cu8 0.00000 0.00223 0.00025
Cu9 -0.00035 0.00193 0.00012
Cu10 0.00021 0.00137 -0.00166
Cu11 0.00058 0.00088 0.00012
Cu12 0.00034 -0.00266 -0.00264
Cu13 0.00285 0.00227 -0.00010
Cu14 -0.00075 0.00205 -0.00018
Cu15 0.00173 0.00195 -0.00376
Cu16 -0.01833 0.03218 0.07118
Cu17 0.00265 -0.00047 -0.00145
Cu18 -0.00302 0.00487 -0.00151
As1 0.00402 0.00364 0.00650
As2 -0.00175 -0.00059 -0.00353
As3 0.00290 -0.00177 0.00111
Ta1 0.00405 -0.00757 -0.01285

O19 moved by 0.00367 0.00549 -0.01347
O1 0.00053 0.00558 -0.00331
O2 -0.00159 -0.00112 -0.00007
O3 -0.00095 -0.00265 0.00211
O4 -0.00036 -0.00119 0.00148
O5 0.00730 0.00281 0.00208
O6 -0.00006 -0.00223 -0.00199
O7 0.00353 -0.00139 0.00000
O8 0.00033 0.00036 -0.00075
O9 0.00002 0.00140 -0.00306
O10 -0.00177 0.00198 0.00082
O11 -0.00550 0.00226 0.00319
O12 0.01567 0.03369 0.00472
O13 -0.00103 -0.02327 0.00235
O14 0.01283 0.00141 -0.02907
O15 -0.01887 0.04870 -0.01998
O16 0.00196 0.00208 -0.00184
O17 0.00090 0.00174 -0.00125
O18 0.00134 -0.00392 0.00158
O19 -0.03642 -0.21524 0.17366
O20 0.00212 0.00297 -0.00503
O21 -0.00230 0.00501 0.00365
O22 0.00464 -0.00393 -0.00180
O23 -0.00133 -0.00046 -0.00102
O24 -0.00073 -0.00490 0.00715
P1 0.01323 0.19571 -0.08095
V1 0.00063 -0.00048 -0.00381
Cu1 -0.00174 0.00032 -0.00249
Cu2 -0.00122 0.00121 0.00295
Cu3 -0.00037 -0.00027 -0.00215
Cu4 0.00381 -0.00058 -0.00075
Cu5 -0.00091 -0.00115 -0.00002
Cu6 -0.00108 0.00033 0.00034
Cu7 0.00020 -0.00018 0.00060
Cu8 -0.00128 0.00379 -0.00271
Cu9 0.00008 -0.00150 0.00138
Cu10 -0.00031 -0.00516 0.00069
Cu11 -0.00008 -0.00085 0.00038
Cu12 0.00101 0.00193 0.00064
Cu13 -0.00214 -0.00289 -0.00011
Cu14 -0.00163 0.00253 0.00075
Cu15 -0.00161 0.00207 0.00175
Cu16 0.01779 -0.03684 -0.06649
Cu17 -0.00422 0.00058 0.00125
Cu18 0.00224 -0.00752 0.00393
As1 -0.00108 -0.00122 -0.00610
As2 -0.00001 -0.00240 0.00394
As3 0.00126 0.00374 0.00338
Ta1 -0.00278 -0.00084 0.00998

O20 moved by 0.01500 -0.00008 0.00003
O1 0.00073 0.00760 -0.00309
O2 0.00070 -0.00113 0.00371
O3 -0.00908 0.02415 -0.00238
O4 0.02121 0.00408 0.00072
O5 0.00335 0.00503 -0.00340
O6 -0.00610 -0.00227 -0.00129
O7 0.00099 0.00248 -0.00246
O8 0.00172 0.00079 -0.00025
O9 -0.00235 0.00432 -0.00450
O10 -0.00708 0.00098 0.01274
O11 0.00289 0.00398 0.00126
O12 0.00277 0.00474 -0.00114
O13 -0.00142 -0.00417 0.00593
O14 -0.00054 -0.00351 -0.00146
O15 0.00271 -0.00799 -0.00100
O16 0.00402 0.00093 0.00236
O17 0.00063 0.00267 0.00017
O18 0.00006 -0.00410 0.00248
O19 0.00049 -0.00395 0.00155
O20 -0.34890 -0.08049 -0.00811
O21 0.00081 -0.00840 -0.01750
O22 0.00407 -0.00346 -0.00387
O23 0.01375 -0.00417 0.01236
O24 -0.00322 0.00191 -0.00697
P1 -0.00900 0.00013 -0.00483
V1 0.28887 0.08304 -0.03114
Cu1 0.00041 -0.00131 0.00127
Cu2 -0.00209 0.00157 0.00243
Cu3 -0.00238 0.00003 -0.00272
Cu4 0.00378 -0.00076 0.00082
Cu5 0.00217 -0.00020 0.00011
Cu6 0.00053 0.00032 0.00136
Cu7 0.02731 -0.00369 0.03422
Cu8 -0.00050 0.00239 0.00070
Cu9 0.00109 0.00153 -0.00293
Cu10 -0.00086 -0.00176 0.00095
Cu11 0.00049 0.00010 -0.00174
Cu12 0.00055 -0.00141 -0.00102
Cu13 0.00127 0.00118 -0.00022
Cu14 0.00027 0.00330 -0.00023
Cu15 -0.00071 0.00222 -0.00160
Cu16 0.00457 -0.01416 0.00781
Cu17 -0.00184 -0.00040 -0.00116
Cu18 0.00410 0.00135 0.00573
As1 -0.00500 -0.00903 -0.00054
As2 -0.00359 -0.00290 0.00045
As3 0.00653 0.00263 0.00757
Ta1 0.00183 -0.00417 -0.00111

O20 moved by -0.01500 0.00008 -0.00003
O1 0.00064 0.00761 -0.00215
O2 -0.00246 -0.00179 -0.00119
O3 0.00616 -0.02954 0.00542
O4 -0.02257 -0.01029 -0.00054
O5 -0.00225 -0.00090 -0.00094
O6 0.00618 -0.00193 -0.00035
O7 -0.00417 -0.00387 -0.00078
O8 0.00200 -0.00020 0.00208
O9 0.00136 0.00097 0.00300
O10 0.00010 -0.00344 0.00380
O11 -0.00342 -0.00007 0.00054
O12 -0.00268 0.00297 -0.00259
O13 -0.00623 0.00957 0.00016
O14 0.00312 -0.00105 -0.00150
O15 -0.00431 0.01361 -0.00440
O16 0.00235 -0.00046 0.00157
O17 0.00000 0.00198 -0.00083
O18 0.00284 -0.00303 0.00082
O19 -0.00053 -0.00115 -0.00044
O20 0.33676 0.07534 -0.00070
O21 -0.00415 0.01215 0.02059
O22 0.00525 -0.00304 0.00101
O23 -0.01731 0.00415 -0.01548
O24 0.00431 -0.00704 0.01068
P1 0.00357 -0.00100 -0.00011
V1 -0.26711 -0.07268 0.02595
Cu1 0.00250 0.00007 0.00092
Cu2 -0.00100 0.00094 0.00171
Cu3 -0.00031 0.00138 -0.00126
Cu4 -0.00193 -0.00185 -0.00220
Cu5 -0.00218 -0.00139 0.00007
Cu6 -0.00128 0.00073 0.00113
Cu7 -0.02771 0.00116 -0.03478
Cu8 -0.00077 0.00358 -0.00314
Cu9 -0.00130 -0.00112 0.00448
Cu10 0.00072 -0.00206 -0.00194
Cu11 0.00004 -0.00006 0.00231
Cu12 0.00081 0.00069 -0.00101
Cu13 -0.00086 -0.00182 0.00024
Cu14 -0.00264 0.00125 0.00072
Cu15 0.00088 0.00181 -0.00045
Cu16 -0.00460 0.00667 -0.00522
Cu17 0.00054 0.00051 0.00129
Cu18 -0.00531 -0.00380 -0.00270
As1 0.00790 0.01154 0.00097
As2 0.00171 -0.00012 0.00001
As3 -0.00216 -0.00063 -0.00290
Ta1 -0.00054 -0.00433 -0.00185

O20 moved by -0.00507 0.01412 -0.00001
O1 0.00082 0.00802 -0.00284
O2 -0.00074 -0.00160 0.00114
O3 0.01086 -0.00968 -0.00027
O4 -0.00407 -0.00660 0.00100
O5 0.00057 0.00171 -0.00222
O6 0.00208 -0.00489 0.00007
O7 0.00070 0.00010 -0.00167
O8 0.00180 0.00068 0.00144
O9 0.00019 0.00184 -0.00310
O10 -0.00107 -0.00377 0.00381
O11 -0.00018 0.00159 0.00059
O12 -0.00027 0.00458 -0.00183
O13 -0.00573 0.00862 0.00276
O14 0.00148 -0.00298 -0.00170
O15 -0.00632 0.01634 -0.00354
O16 0.00378 0.00018 0.00223
O17 0.00023 0.00218 -0.00025
O18 0.00112 -0.00397 0.00140
O19 -0.00236 0.00863 0.00277
O20 0.04680 -0.04970 0.00885
O21 -0.00167 -0.00399 -0.00043
O22 0.00440 -0.00328 -0.00232
O23 -0.00677 -0.00600 -0.00119
O24 0.00137 -0.00398 -0.00356
P1 0.00156 -0.00670 -0.00044
V1 -0.02229 0.03594 -0.00009
Cu1 0.00148 -0.00071 0.00113
Cu2 -0.00213 0.00137 0.00242
Cu3 -0.00113 0.00066 -0.00128
Cu4 0.00136 -0.00055 -0.00027
Cu5 -0.00028 0.00015 0.00044
Cu6 -0.00027 0.00047 0.00119
Cu7 -0.01700 0.00800 -0.02486
Cu8 0.00057 0.00100 -0.00081
Cu9 -0.00150 0.00010 0.00094
Cu10 -0.00079 -0.00160 -0.00031
Cu11 0.00042 0.00015 0.00063
Cu12 -0.00005 -0.00113 -0.00106
Cu13 0.00069 -0.00031 -0.00025
Cu14 -0.00038 0.00364 0.00164
Cu15 0.00052 0.00187 -0.00083
Cu16 -0.00050 -0.00396 0.00123
Cu17 -0.00126 0.00112 0.00009
Cu18 -0.00754 0.00883 0.01852
As1 -0.00015 0.00364 -0.00093
As2 -0.00073 -0.00166 -0.00064
As3 0.00361 0.00093 0.00385
Ta1 -0.00121 -0.00524 -0.00143

O20 moved by 0.00507 -0.01412 0.00001
O1 0.00055 0.00720 -0.00242
O2 -0.00107 -0.00132 0.00128
O3 -0.01306 0.00335 0.00338
O4 0.00320 0.00048 -0.00065
O5 0.00050 0.00243 -0.00208
O6 -0.00200 0.00065 -0.00154
O7 -0.00391 -0.00146 -0.00159
O8 0.00191 -0.00008 0.00040
O9 -0.00109 0.00342 0.00162
O10 -0.00590 0.00126 0.01259
O11 -0.00041 0.00232 0.00123
O12 0.00029 0.00309 -0.00190
O13 -0.00195 -0.00317 0.00323
O14 0.00116 -0.00155 -0.00126
O15 0.00459 -0.01042 -0.00177
O16 0.00261 0.00028 0.00166
O17 0.00037 0.00247 -0.00042
O18 0.00179 -0.00315 0.00183
O19 0.00237 -0.01408 -0.00177
O20 -0.03780 0.05449 -0.02578
O21 -0.00169 0.00841 0.00438
O22 0.00493 -0.00321 -0.00048
O23 0.00256 0.00623 -0.00256
O24 -0.00026 -0.00130 0.00765
P1 -0.00684 0.00587 -0.00450
V1 0.02065 -0.03442 -0.00113
Cu1 0.00145 -0.00053 0.00104
Cu2 -0.00093 0.00112 0.00173
Cu3 -0.00153 0.00076 -0.00266
Cu4 0.00046 -0.00205 -0.00110
Cu5 0.00023 -0.00176 -0.00027
Cu6 -0.00046 0.00057 0.00132
Cu7 0.01809 -0.01125 0.02722
Cu8 -0.00187 0.00500 -0.00170
Cu9 0.00120 0.00031 0.00066
Cu10 0.00068 -0.00218 -0.00066
Cu11 0.00010 -0.00010 -0.00012
Cu12 0.00143 0.00043 -0.00096
Cu13 -0.00034 -0.00038 0.00027
Cu14 -0.00203 0.00094 -0.00108
Cu15 -0.00034 0.00215 -0.00121
Cu16 0.00066 -0.00371 0.00146
Cu17 0.00001 -0.00105 0.00007
Cu18 0.00651 -0.01125 -0.01519
As1 0.00315 -0.00119 0.00134
As2 -0.00105 -0.00135 0.00116
As3 0.00063 0.00104 0.00076
Ta1 0.00245 -0.00326 -0.00148

O20 moved by -0.00367 -0.00549 0.01347
O1 0.00049 0.00824 -0.00163
O2 0.00023 -0.00111 0.00280
O3 -0.00385 -0.01504 0.00178
O4 -0.00253 -0.00368 -0.00433
O5 -0.00079 0.00185 -0.00273
O6 -0.00101 -0.00106 -0.00649
O7 -0.00492 -0.00278 -0.00215
O8 0.00249 0.00007 0.00094
O9 -0.00066 -0.00115 0.00598
O10 -0.00063 -0.00336 0.00071
O11 -0.00097 0.00138 0.00009
O12 -0.00174 0.00287 -0.00321
O13 -0.00196 -0.00127 0.00047
O14 0.00213 -0.00080 -0.00130
O15 -0.00419 0.01053 -0.00691
O16 0.00388 -0.00025 0.00290
O17 0.00035 0.00282 0.00045
O18 0.00295 -0.00335 0.00248
O19 0.00097 -0.00762 -0.00370
O20 0.11233 0.06593 -0.16062
O21 -0.01242 0.00669 0.00342
O22 0.00507 -0.00297 0.00237
O23 0.00080 0.00703 -0.01590
O24 0.00495 -0.01567 0.03022
P1 -0.00034 0.00326 0.00501
V1 -0.13186 -0.05168 0.04964
Cu1 0.00216 -0.00037 0.00147
Cu2 -0.00012 0.00121 0.00161
Cu3 -0.00124 0.00026 -0.00250
Cu4 -0.00009 -0.00067 -0.00039
Cu5 -0.00123 -0.00318 0.00114
Cu6 -0.00070 0.00112 0.00109
Cu7 0.04235 -0.01092 0.08207
Cu8 -0.00175 0.00550 -0.00377
Cu9 0.00181 -0.00240 0.00662
Cu10 -0.00089 -0.00121 0.00002
Cu11 0.00111 -0.00006 0.00062
Cu12 0.00111 0.00062 -0.00133
Cu13 -0.00040 -0.00150 0.00083
Cu14 -0.00026 0.00277 0.00139
Cu15 0.00111 0.00174 -0.00106
Cu16 -0.00144 0.00245 -0.00123
Cu17 -0.00066 0.00105 0.00171
Cu18 -0.00624 0.00676 0.01830
As1 0.00600 0.00360 0.00329
As2 -0.00337 -0.00170 0.00116
As3 -0.00541 0.00144 -0.00728
Ta1 -0.00065 -0.00534 -0.00407

O20 moved by 0.00367 0.00549 -0.01347
O1 0.00086 0.00700 -0.00364
O2 -0.00203 -0.00183 -0.00034
O3 0.00156 0.00895 0.00130
O4 0.00164 -0.00241 0.00467
O5 0.00187 0.00227 -0.00160
O6 0.00103 -0.00318 0.00511
O7 0.00168 0.00138 -0.00112
O8 0.00122 0.00052 0.00092
O9 -0.00019 0.00637 -0.00741
O10 -0.00635 0.00091 0.01561
O11 0.00042 0.00255 0.00171
O12 0.00182 0.00482 -0.00054
O13 -0.00566 0.00664 0.00562
O14 0.00048 -0.00374 -0.00162
O15 0.00256 -0.00488 0.00146
O16 0.00251 0.00070 0.00101
O17 0.00026 0.00185 -0.00109
O18 -0.00001 -0.00375 0.00081
O19 -0.00100 0.00243 0.00476
O20 -0.10655 -0.06409 0.14564
O21 0.00929 -0.00249 0.00037
O22 0.00427 -0.00350 -0.00509
O23 -0.00504 -0.00706 0.01241
O24 -0.00383 0.01000 -0.02535
P1 -0.00509 -0.00406 -0.00995
V1 0.13728 0.05520 -0.05013
Cu1 0.00075 -0.00087 0.00068
Cu2 -0.00292 0.00129 0.00255
Cu3 -0.00146 0.00116 -0.00148
Cu4 0.00197 -0.00199 -0.00099
Cu5 0.00122 0.00165 -0.00104
Cu6 -0.00006 -0.00007 0.00142
Cu7 -0.04469 0.00817 -0.08388
Cu8 0.00045 0.00053 0.00130
Cu9 -0.00215 0.00288 -0.00528
Cu10 0.00076 -0.00258 -0.00098
Cu11 -0.00063 0.00010 -0.00011
Cu12 0.00026 -0.00131 -0.00069
Cu13 0.00077 0.00084 -0.00083
Cu14 -0.00217 0.00178 -0.00087
Cu15 -0.00091 0.00227 -0.00099
Cu16 0.00151 -0.00984 0.00392
Cu17 -0.00062 -0.00099 -0.00160
Cu18 0.00492 -0.00844 -0.01402
As1 -0.00304 -0.00116 -0.00282
As2 0.00160 -0.00131 -0.00071
As3 0.00956 0.00050 0.01177
Ta1 0.00187 -0.00317 0.00115

O21 moved by 0.01500 -0.00008 0.00003
O1 0.00083 0.00773 -0.00293
O2 -0.00739 -0.00130 -0.00145
O3 -0.00504 -0.01344 0.00314
O4 0.01192 -0.00555 0.00918
O5 0.00472 -0.00146 0.00267
O6 -0.00767 -0.00156 0.00097
O7 -0.00061 -0.00264 0.00068
O8 0.00134 0.00008 0.00137
O9 -0.00337 0.00685 -0.01380
O10 -0.00478 -0.00126 0.00771
O11 -0.00063 0.00383 0.00135
O12 0.00244 0.00462 -0.00011
O13 -0.00357 0.00086 0.00372
O14 0.00177 0.00421 0.00053
O15 0.00108 0.00138 -0.00149
O16 0.00078 0.00049 0.00054
O17 0.00042 0.00225 -0.00076
O18 0.00153 -0.00245 -0.00009
O19 -0.00013 -0.00246 0.00120
O20 0.00578 0.00272 -0.01848
O21 -0.20930 0.05019 0.07754
O22 0.00406 -0.00305 -0.00286
O23 -0.00927 0.00320 0.00132
O24 -0.00052 0.00020 -0.00050
P1 -0.00563 -0.00014 -0.00387
V1 0.07925 -0.03913 -0.09077
Cu1 0.00170 -0.00084 0.00016
Cu2 -0.00137 0.00094 0.00213
Cu3 -0.00146 0.00192 -0.00157
Cu4 0.00092 -0.00184 -0.00259
Cu5 0.00144 -0.00239 0.00027
Cu6 -0.00060 0.00115 -0.00005
Cu7 0.00419 -0.00453 0.00526
Cu8 -0.00157 0.00416 -0.00036
Cu9 0.05514 -0.01079 0.05545
Cu10 0.00025 -0.00294 -0.00281
Cu11 0.07984 0.00957 -0.02939
Cu12 0.00067 0.00032 -0.00128
Cu13 -0.00024 0.00266 -0.00181
Cu14 -0.00088 0.00029 -0.00298
Cu15 0.00060 0.00032 -0.00165
Cu16 0.00003 -0.00456 0.00148
Cu17 -0.00025 0.00007 0.00051
Cu18 0.00096 -0.00263 0.00104
As1 -0.00027 0.00434 -0.00106
As2 0.00055 -0.00164 -0.00203
As3 0.00071 -0.00339 0.00496
Ta1 0.00164 -0.00436 0.00150

O21 moved by -0.01500 0.00008 -0.00003
O1 0.00053 0.00750 -0.00232
O2 0.00556 -0.00164 0.00370
O3 0.00268 0.00729 -0.00008
O4 -0.01261 -0.00053 -0.00873
O5 -0.00367 0.00555 -0.00700
O6 0.00798 -0.00263 -0.00245
O7 -0.00258 0.00132 -0.00398
O8 0.00238 0.00051 0.00051
O9 0.00247 -0.00164 0.01245
O10 -0.00217 -0.00127 0.00860
O11 0.00007 0.00009 0.00046
O12 -0.00237 0.00308 -0.00361
O13 -0.00405 0.00449 0.00234
O14 0.00089 -0.00876 -0.00342
O15 -0.00272 0.00429 -0.00399
O16 0.00562 -0.00005 0.00338
O17 0.00019 0.00241 0.00011
O18 0.00138 -0.00467 0.00336
O19 0.00011 -0.00276 -0.00017
O20 0.00073 0.00085 0.00360
O21 0.20060 -0.04873 -0.06921
O22 0.00523 -0.00342 0.00007
O23 0.00511 -0.00316 -0.00502
O24 0.00166 -0.00556 0.00464
P1 0.00027 -0.00064 -0.00099
V1 -0.07813 0.04284 0.09205
Cu1 0.00118 -0.00048 0.00201
Cu2 -0.00168 0.00156 0.00202
Cu3 -0.00120 -0.00048 -0.00240
Cu4 0.00095 -0.00077 0.00124
Cu5 -0.00145 0.00082 -0.00017
Cu6 -0.00014 -0.00011 0.00252
Cu7 -0.00356 0.00169 -0.00315
Cu8 0.00026 0.00186 -0.00215
Cu9 -0.05801 0.01180 -0.05742
Cu10 -0.00037 -0.00086 0.00182
Cu11 -0.07198 -0.00867 0.02622
Cu12 0.00071 -0.00102 -0.00073
Cu13 0.00067 -0.00333 0.00182
Cu14 -0.00151 0.00429 0.00356
Cu15 -0.00043 0.00368 -0.00040
Cu16 0.00001 -0.00256 0.00093
Cu17 -0.00103 -0.00004 -0.00038
Cu18 -0.00172 -0.00012 0.00135
As1 0.00324 -0.00190 0.00153
As2 -0.00225 -0.00136 0.00245
As3 0.00349 0.00543 -0.00049
Ta1 -0.00037 -0.00417 -0.00449

O21 moved by -0.00507 0.01412 -0.00001
O1 0.00093 0.00905 -0.00180
O2 0.00064 -0.00472 0.00211
O3 -0.00603 0.01294 0.01083
O4 -0.00717 -0.00295 -0.00380
O5 -0.00896 0.00890 -0.01079
O6 0.00334 -0.00418 -0.00025
O7 -0.00284 0.00041 -0.00361
O8 0.00213 0.00034 0.00047
O9 0.00124 -0.00062 0.00254
O10 -0.00443 -0.00231 0.01004
O11 -0.00166 0.00216 0.00048
O12 0.00014 0.00397 -0.00302
O13 -0.00186 0.00543 0.00173
O14 0.00812 0.01153 0.01671
O15 -0.00248 0.00432 -0.00373
O16 0.00595 -0.00113 0.00499
O17 -0.00006 0.00247 0.00109
O18 0.00144 -0.00484 0.00308
O19 0.00124 -0.00035 -0.00141
O20 -0.00728 -0.00827 -0.00570
O21 0.11497 -0.11673 -0.10457
O22 0.00465 -0.00176 -0.00127
O23 0.00351 -0.00582 -0.00207
O24 0.00094 -0.00444 0.00357
P1 -0.00259 -0.00364 0.00028
V1 -0.06378 0.08344 0.11197
Cu1 0.00239 0.00184 0.00125
Cu2 -0.00130 0.00150 0.00183
Cu3 -0.00199 0.00017 -0.00230
Cu4 0.00111 -0.00191 0.00079
Cu5 -0.00039 -0.00116 -0.00024
Cu6 -0.00049 0.00023 0.00303
Cu7 -0.00200 -0.00036 -0.00124
Cu8 -0.00036 0.00277 -0.00178
Cu9 -0.03025 0.01401 -0.03016
Cu10 -0.00025 -0.00121 0.00099
Cu11 -0.01421 0.00173 0.00544
Cu12 0.00066 -0.00074 -0.00115
Cu13 0.00075 -0.00365 0.00148
Cu14 -0.00162 0.00399 0.00232
Cu15 0.00038 0.00330 -0.00054
Cu16 -0.00020 -0.00216 0.00151
Cu17 -0.00228 -0.00011 -0.00008
Cu18 -0.00168 -0.00010 0.00191
As1 0.00605 0.00185 0.00101
As2 -0.00052 -0.00208 -0.00073
As3 0.00245 0.00391 0.00083
Ta1 0.00368 -0.00503 -0.01201

O21 moved by 0.00507 -0.01412 0.00001
O1 0.00042 0.00616 -0.00345
O2 -0.00250 0.00176 0.00016
O3 0.00331 -0.01870 -0.00724
O4 0.00632 -0.00310 0.00415
O5 0.01017 -0.00494 0.00662
O6 -0.00302 0.00005 -0.00110
O7 -0.00034 -0.00172 0.00032
O8 0.00157 0.00024 0.00137
O9 -0.00213 0.00586 -0.00387
O10 -0.00251 -0.00021 0.00630
O11 0.00108 0.00174 0.00133
O12 -0.00008 0.00371 -0.00071
O13 -0.00577 -0.00009 0.00433
O14 -0.00574 -0.01621 -0.01987
O15 0.00084 0.00132 -0.00174
O16 0.00043 0.00158 -0.00110
O17 0.00066 0.00218 -0.00173
O18 0.00151 -0.00226 0.00018
O19 -0.00130 -0.00493 0.00247
O20 0.01382 0.01171 -0.00961
O21 -0.11570 0.12130 0.10348
O22 0.00466 -0.00467 -0.00155
O23 -0.00759 0.00588 -0.00174
O24 0.00020 -0.00089 0.00052
P1 -0.00277 0.00289 -0.00513
V1 0.06264 -0.07999 -0.10795
Cu1 0.00056 -0.00306 0.00093
Cu2 -0.00176 0.00099 0.00233
Cu3 -0.00069 0.00125 -0.00168
Cu4 0.00076 -0.00072 -0.00215
Cu5 0.00036 -0.00034 0.00038
Cu6 -0.00025 0.00079 -0.00055
Cu7 0.00274 -0.00256 0.00337
Cu8 -0.00095 0.00325 -0.00071
Cu9 0.02966 -0.01403 0.03126
Cu10 0.00013 -0.00259 -0.00197
Cu11 0.01455 -0.00169 -0.00495
Cu12 0.00071 0.00003 -0.00085
Cu13 -0.00018 0.00198 -0.00153
Cu14 -0.00076 0.00058 -0.00177
Cu15 -0.00017 0.00068 -0.00153
Cu16 0.00025 -0.00498 0.00091
Cu17 0.00103 0.00018 0.00021
Cu18 0.00089 -0.00262 0.00052
As1 -0.00312 0.00056 -0.00054
As2 -0.00121 -0.00091 0.00117
As3 0.00174 -0.00193 0.00368
Ta1 -0.00245 -0.00352 0.00905

O21 moved by -0.00367 -0.00549 0.01347
O1 0.00050 0.00845 -0.00177
O2 0.00240 0.00052 -0.00491
O3 0.00328 0.00875 -0.00983
O4 -0.00384 -0.00174 -0.00541
O5 0.00252 0.00230 -0.00378
O6 0.00540 -0.00137 -0.00265
O7 -0.00165 0.00083 -0.00342
O8 0.00078 0.00112 0.00135
O9 -0.00495 -0.00475 0.02680
O10 -0.00330 -0.00143 0.00895
O11 0.00039 0.00060 -0.00062
O12 -0.00201 0.00287 -0.00375
O13 -0.00394 0.00275 0.00193
O14 0.00152 0.00898 0.00434
O15 -0.00279 0.00397 -0.00434
O16 0.00607 0.00039 0.00397
O17 0.00015 0.00196 0.00043
O18 0.00000 -0.00609 0.00413
O19 -0.00001 -0.00341 -0.00048
O20 -0.01084 -0.00320 -0.01079
O21 0.09774 -0.04864 -0.25084
O22 0.00320 -0.00738 0.00190
O23 -0.00110 0.00346 0.01600
O24 0.00186 -0.00573 0.00545
P1 -0.00022 0.00008 0.00025
V1 -0.07176 0.05821 0.16412
Cu1 0.00198 0.00035 0.00176
Cu2 -0.00191 0.00109 0.00184
Cu3 -0.00151 -0.00007 -0.00227
Cu4 0.00094 0.00034 0.00218
Cu5 -0.00082 -0.00077 0.00122
Cu6 -0.00005 0.00015 0.00106
Cu7 -0.00067 -0.00136 0.00151
Cu8 0.00047 0.00059 -0.00392
Cu9 0.02327 -0.01285 0.03969
Cu10 -0.00136 -0.00180 0.00084
Cu11 -0.04408 -0.00718 0.02267
Cu12 0.00025 -0.00066 -0.00079
Cu13 0.00036 -0.00579 0.00160
Cu14 -0.00173 0.00329 0.00169
Cu15 -0.00026 0.00324 -0.00084
Cu16 0.00016 -0.00239 0.00140
Cu17 -0.00089 0.00050 0.00011
Cu18 -0.00173 -0.00044 0.00250
As1 -0.00044 -0.00115 0.00345
As2 0.00058 -0.00112 -0.00146
As3 0.00547 0.01030 -0.00373
Ta1 0.00259 -0.00577 -0.00751

O21 moved by 0.00367 0.00549 -0.01347
O1 0.00086 0.00678 -0.00348
O2 -0.00444 -0.00349 0.00719
O3 -0.00551 -0.01479 0.01251
O4 0.00289 -0.00424 0.00558
O5 -0.00146 0.00186 -0.00057
O6 -0.00494 -0.00283 0.00137
O7 -0.00155 -0.00212 0.00010
O8 0.00291 -0.00051 0.00051
O9 0.00425 0.01010 -0.02884
O10 -0.00365 -0.00111 0.00740
O11 -0.00095 0.00332 0.00244
O12 0.00206 0.00481 0.00002
O13 -0.00369 0.00262 0.00413
O14 0.00109 -0.01340 -0.00710
O15 0.00114 0.00170 -0.00115
O16 0.00037 0.00005 -0.00005
O17 0.00045 0.00266 -0.00109
O18 0.00295 -0.00102 -0.00083
O19 -0.00002 -0.00184 0.00151
O20 0.01709 0.00662 -0.00441
O21 -0.09842 0.04713 0.25148
O22 0.00612 0.00105 -0.00479
O23 -0.00306 -0.00321 -0.01902
O24 -0.00074 0.00041 -0.00136
P1 -0.00512 -0.00084 -0.00510
V1 0.06852 -0.05066 -0.15871
Cu1 0.00091 -0.00166 0.00041
Cu2 -0.00113 0.00140 0.00234
Cu3 -0.00118 0.00149 -0.00171
Cu4 0.00093 -0.00294 -0.00348
Cu5 0.00088 -0.00091 -0.00110
Cu6 -0.00069 0.00089 0.00146
Cu7 0.00151 -0.00155 0.00069
Cu8 -0.00179 0.00547 0.00146
Cu9 -0.02563 0.01351 -0.04000
Cu10 0.00122 -0.00197 -0.00177
Cu11 0.04792 0.00737 -0.02350
Cu12 0.00113 -0.00004 -0.00121
Cu13 0.00010 0.00487 -0.00164
Cu14 -0.00068 0.00130 -0.00110
Cu15 0.00043 0.00078 -0.00120
Cu16 -0.00011 -0.00472 0.00103
Cu17 -0.00038 -0.00045 0.00001
Cu18 0.00095 -0.00231 -0.00005
As1 0.00341 0.00342 -0.00299
As2 -0.00230 -0.00188 0.00185
As3 -0.00128 -0.00840 0.00826
Ta1 -0.00133 -0.00272 0.00448

O22 moved by 0.01500 -0.00008 0.00003
O1 0.01252 0.00390 0.00594
O2 0.00204 -0.00042 0.00255
O3 -0.00346 0.00123 -0.00978
O4 -0.00046 -0.00266 0.00037
O5 -0.00050 0.00190 -0.00257
O6 0.00040 -0.00343 -0.00051
O7 -0.00161 -0.00062 -0.00157
O8 0.00327 -0.00111 0.00136
O9 -0.00238 0.00056 -0.00285
O10 -0.00104 -0.00329 0.01062
O11 -0.00178 0.00575 0.00268
O12 -0.00630 0.00393 -0.00204
O13 -0.01133 0.00323 0.00717
O14 0.00190 -0.00007 -0.00138
O15 -0.00128 0.00289 -0.00141
O16 0.00400 -0.00042 0.00258
O17 0.00005 0.00333 0.00006
O18 0.01620 -0.01103 -0.02183
O19 0.00007 -0.00192 0.00085
O20 0.00283 0.00127 -0.00754
O21 -0.00232 0.00188 0.00015
O22 -0.19613 0.05222 0.09675
O23 -0.00356 0.00253 -0.00528
O24 -0.00493 0.00133 0.01510
P1 -0.00220 -0.00207 -0.00763
V1 0.00039 -0.00172 0.00239
Cu1 0.05098 -0.00613 0.04456
Cu2 -0.00211 0.00071 0.00090
Cu3 -0.00048 0.00137 -0.00136
Cu4 0.00034 -0.00078 -0.00011
Cu5 0.05281 0.00398 -0.01808
Cu6 -0.00155 0.00164 0.00484
Cu7 -0.00006 -0.00048 0.00094
Cu8 -0.00106 0.00349 -0.00124
Cu9 0.00070 0.00058 -0.00010
Cu10 -0.00021 -0.00177 -0.00044
Cu11 0.00124 -0.00123 -0.00004
Cu12 0.00048 -0.00032 -0.00124
Cu13 0.00096 -0.00176 -0.00045
Cu14 -0.00107 -0.00032 0.00207
Cu15 0.00029 0.00205 -0.00195
Cu16 0.00050 -0.00472 0.00008
Cu17 -0.00046 -0.00022 -0.00012
Cu18 -0.00051 -0.00036 0.00007
As1 0.00204 0.00155 -0.00059
As2 -0.00414 -0.00160 -0.00011
As3 0.09797 -0.05069 -0.11025
Ta1 -0.00100 -0.00214 -0.00155

O22 moved by -0.01500 0.00008 -0.00003
O1 -0.01132 0.01137 -0.01128
O2 -0.00389 -0.00254 -0.00014
O3 0.00103 -0.00749 0.01278
O4 -0.00041 -0.00341 -0.00001
O5 0.00155 0.00224 -0.00174
O6 -0.00022 -0.00078 -0.00079
O7 -0.00158 -0.00070 -0.00173
O8 0.00045 0.00169 0.00048
O9 0.00143 0.00422 0.00124
O10 -0.00589 0.00081 0.00571
O11 0.00119 -0.00186 -0.00089
O12 0.00643 0.00378 -0.00146
O13 0.00363 0.00213 -0.00095
O14 0.00072 -0.00446 -0.00152
O15 -0.00033 0.00277 -0.00407
O16 0.00240 0.00085 0.00131
O17 0.00054 0.00134 -0.00070
O18 -0.01180 0.00394 0.02371
O19 -0.00009 -0.00329 0.00018
O20 0.00401 0.00225 -0.00771
O21 -0.00115 0.00233 0.00384
O22 0.20734 -0.05581 -0.09997
O23 -0.00077 -0.00230 0.00138
O24 0.00594 -0.00655 -0.01124
P1 -0.00326 0.00123 0.00273
V1 0.00055 0.00399 -0.00375
Cu1 -0.04630 0.00456 -0.03993
Cu2 -0.00090 0.00180 0.00330
Cu3 -0.00224 0.00008 -0.00270
Cu4 0.00151 -0.00182 -0.00119
Cu5 -0.05747 -0.00593 0.02060
Cu6 0.00077 -0.00054 -0.00217
Cu7 0.00080 -0.00240 0.00120
Cu8 -0.00028 0.00254 -0.00117
Cu9 -0.00093 -0.00002 0.00156
Cu10 0.00011 -0.00200 -0.00053
Cu11 -0.00074 0.00129 0.00050
Cu12 0.00090 -0.00038 -0.00077
Cu13 -0.00060 0.00109 0.00047
Cu14 -0.00130 0.00481 -0.00144
Cu15 -0.00009 0.00180 -0.00008
Cu16 -0.00047 -0.00241 0.00237
Cu17 -0.00079 0.00029 0.00023
Cu18 -0.00027 -0.00239 0.00239
As1 0.00094 0.00088 0.00104
As2 0.00240 -0.00140 0.00054
As3 -0.09376 0.05083 0.11180
Ta1 0.00223 -0.00641 -0.00142

O22 moved by -0.00507 0.01412 -0.00001
O1 -0.00408 0.00842 -0.00619
O2 0.00017 -0.00119 0.00122
O3 -0.00011 -0.00703 0.00513
O4 -0.00075 -0.00175 0.00105
O5 0.00082 0.00223 -0.00071
O6 0.00154 -0.00023 -0.00103
O7 -0.00142 -0.00069 0.00021
O8 0.00078 0.00109 0.00083
O9 -0.00768 0.01426 0.01618
O10 -0.01068 0.00426 0.00122
O11 0.00376 0.01193 0.01294
O12 0.00268 0.00092 -0.00113
O13 -0.00089 0.00139 0.00143
O14 -0.00067 -0.00093 -0.00129
O15 -0.00041 0.00254 -0.00396
O16 0.00251 0.00122 0.00101
O17 0.00199 0.00446 -0.00222
O18 -0.00054 -0.00557 0.00524
O19 -0.00017 -0.00275 0.00112
O20 0.00341 0.00182 -0.00746
O21 -0.00136 0.00367 -0.00110
O22 0.12136 -0.12858 -0.13547
O23 -0.00209 -0.00079 -0.00102
O24 0.00290 -0.00668 -0.00545
P1 -0.00267 -0.00042 -0.00096
V1 0.00026 0.00469 0.00007
Cu1 -0.02075 0.01012 -0.01995
Cu2 -0.00156 0.00171 0.00243
Cu3 -0.00270 -0.00018 -0.00276
Cu4 0.00091 -0.00150 -0.00101
Cu5 -0.01158 -0.00096 0.00529
Cu6 0.00010 0.00048 0.00009
Cu7 -0.00020 -0.00186 0.00128
Cu8 0.00024 0.00158 -0.00330
Cu9 -0.00089 0.00115 0.00174
Cu10 0.00018 -0.00194 -0.00075
Cu11 0.00088 -0.00024 0.00169
Cu12 0.00069 -0.00045 -0.00125
Cu13 0.00004 0.00054 0.00039
Cu14 -0.00131 0.00325 0.00039
Cu15 0.00000 0.00154 -0.00084
Cu16 -0.00064 -0.00329 0.00183
Cu17 -0.00210 0.00007 0.00014
Cu18 -0.00033 -0.00203 0.00257
As1 0.00430 -0.00074 -0.00511
As2 -0.00157 -0.00464 0.00161
As3 -0.07652 0.09553 0.13752
Ta1 0.00417 -0.00443 -0.00166

O22 moved by 0.00507 -0.01412 0.00001
O1 0.00542 0.00676 0.00099
O2 -0.00199 -0.00174 0.00122
O3 -0.00234 0.00062 -0.00212
O4 -0.00012 -0.00429 -0.00069
O5 0.00026 0.00191 -0.00360
O6 -0.00135 -0.00396 -0.00027
O7 -0.00176 -0.00063 -0.00348
O8 0.00294 -0.00048 0.00102
O9 0.00719 -0.01036 -0.01870
O10 0.00363 -0.00668 0.01496
O11 -0.00416 -0.00780 -0.01092
O12 -0.00252 0.00679 -0.00247
O13 -0.00681 0.00392 0.00465
O14 0.00329 -0.00361 -0.00165
O15 -0.00121 0.00312 -0.00153
O16 0.00387 -0.00080 0.00290
O17 -0.00136 0.00026 0.00154
O18 0.00378 -0.00131 -0.00218
O19 0.00015 -0.00247 -0.00009
O20 0.00340 0.00170 -0.00777
O21 -0.00213 0.00049 0.00514
O22 -0.11576 0.12304 0.14064
O23 -0.00221 0.00098 -0.00279
O24 -0.00189 0.00150 0.00937
P1 -0.00274 -0.00038 -0.00390
V1 0.00069 -0.00234 -0.00152
Cu1 0.02361 -0.01099 0.02212
Cu2 -0.00149 0.00079 0.00172
Cu3 0.00002 0.00163 -0.00126
Cu4 0.00094 -0.00110 -0.00031
Cu5 0.01184 -0.00052 -0.00516
Cu6 -0.00085 0.00055 0.00245
Cu7 0.00096 -0.00100 0.00086
Cu8 -0.00160 0.00445 0.00102
Cu9 0.00068 -0.00061 -0.00030
Cu10 -0.00027 -0.00184 -0.00022
Cu11 -0.00040 0.00025 -0.00129
Cu12 0.00070 -0.00025 -0.00075
Cu13 0.00028 -0.00120 -0.00034
Cu14 -0.00107 0.00131 0.00021
Cu15 0.00011 0.00303 -0.00117
Cu16 0.00067 -0.00385 0.00062
Cu17 0.00083 -0.00002 -0.00001
Cu18 -0.00046 -0.00072 -0.00011
As1 -0.00131 0.00315 0.00554
As2 -0.00018 0.00161 -0.00118
As3 0.08362 -0.09493 -0.13985
Ta1 -0.00291 -0.00399 -0.00134

O22 moved by -0.00367 -0.00549 0.01347
O1 -0.00222 0.00803 -0.00785
O2 -0.00270 -0.00199 -0.00040
O3 -0.00535 -0.01461 0.02903
O4 -0.00077 -0.00224 0.00156
O5 0.00125 0.00214 -0.00107
O6 -0.00067 -0.00229 -0.00172
O7 -0.00007 -0.00028 0.00008
O8 0.00044 0.00197 0.00020
O9 0.00142 0.00218 -0.00490
O10 0.00087 -0.00228 0.00847
O11 0.00040 0.00802 0.00355
O12 -0.00039 0.00516 -0.00782
O13 0.00286 0.00312 0.00142
O14 0.00230 -0.00427 -0.00268
O15 -0.00208 0.00365 -0.00257
O16 0.00320 0.00066 0.00193
O17 -0.00003 0.00052 -0.00079
O18 -0.01690 0.00243 0.01080
O19 0.00003 -0.00336 0.00035
O20 0.00143 0.00026 -0.00530
O21 -0.00298 0.00120 0.00677
O22 0.11924 -0.07046 -0.28871
O23 -0.00053 -0.00248 0.00191
O24 -0.00573 0.00761 0.02135
P1 -0.00130 0.00045 -0.00293
V1 0.00194 0.00764 -0.00499
Cu1 0.02962 -0.00930 0.04067
Cu2 -0.00387 0.00094 0.00171
Cu3 0.00039 0.00077 0.00155
Cu4 0.00172 -0.00288 -0.00229
Cu5 -0.03436 -0.00207 0.01473
Cu6 0.00090 -0.00056 -0.00154
Cu7 0.00020 -0.00226 0.00101
Cu8 -0.00073 0.00331 -0.00122
Cu9 -0.00085 0.00088 0.00122
Cu10 0.00013 -0.00225 -0.00096
Cu11 0.00019 0.00026 0.00131
Cu12 0.00044 -0.00049 -0.00099
Cu13 -0.00061 0.00082 -0.00007
Cu14 -0.00121 0.00485 -0.00123
Cu15 -0.00027 -0.00042 0.00085
Cu16 0.00092 -0.00503 -0.00166
Cu17 -0.00076 0.00046 0.00017
Cu18 -0.00105 0.00035 -0.00119
As1 0.00156 0.00111 -0.00400
As2 0.00126 -0.00068 0.00200
As3 -0.08504 0.06713 0.19306
Ta1 -0.00223 -0.00571 0.00121

O22 moved by 0.00367 0.00549 -0.01347
O1 0.00365 0.00712 0.00276
O2 0.00090 -0.00094 0.00285
O3 0.00270 0.00807 -0.02523
O4 -0.00010 -0.00383 -0.00120
O5 -0.00020 0.00200 -0.00324
O6 0.00086 -0.00193 0.00042
O7 -0.00315 -0.00105 -0.00342
O8 0.00327 -0.00138 0.00165
O9 -0.00230 0.00271 0.00358
O10 -0.00788 -0.00018 0.00790
O11 -0.00096 -0.00411 -0.00182
O12 0.00063 0.00255 0.00413
O13 -0.01064 0.00225 0.00463
O14 0.00031 -0.00026 -0.00026
O15 0.00047 0.00198 -0.00291
O16 0.00320 -0.00023 0.00195
O17 0.00064 0.00419 0.00013
O18 0.02128 -0.00974 -0.00816
O19 -0.00004 -0.00188 0.00068
O20 0.00540 0.00328 -0.01001
O21 -0.00048 0.00295 -0.00275
O22 -0.11686 0.07240 0.29621
O23 -0.00379 0.00270 -0.00574
O24 0.00669 -0.01332 -0.01907
P1 -0.00409 -0.00121 -0.00191
V1 -0.00103 -0.00527 0.00364
Cu1 -0.02524 0.00808 -0.03692
Cu2 0.00094 0.00157 0.00246
Cu3 -0.00319 0.00065 -0.00569
Cu4 0.00013 0.00026 0.00096
Cu5 0.03273 0.00064 -0.01392
Cu6 -0.00167 0.00165 0.00418
Cu7 0.00055 -0.00061 0.00115
Cu8 -0.00059 0.00274 -0.00123
Cu9 0.00061 -0.00036 0.00022
Cu10 -0.00024 -0.00153 -0.00001
Cu11 0.00029 -0.00015 -0.00086
Cu12 0.00095 -0.00020 -0.00101
Cu13 0.00099 -0.00151 0.00007
Cu14 -0.00119 -0.00035 0.00186
Cu15 0.00044 0.00451 -0.00291
Cu16 -0.00100 -0.00198 0.00423
Cu17 -0.00051 -0.00041 -0.00006
Cu18 0.00031 -0.00322 0.00370
As1 0.00141 0.00130 0.00446
As2 -0.00303 -0.00237 -0.00157
As3 0.09534 -0.07287 -0.19975
Ta1 0.00353 -0.00272 -0.00416

O23 moved by 0.01500 -0.00008 0.00003
O1 0.00020 0.00688 -0.00055
O2 -0.00064 -0.00174 0.00261
O3 -0.00831 -0.01867 0.00266
O4 0.00953 -0.00946 -0.00856
O5 0.00297 -0.00336 -0.00632
O6 0.00013 -0.00175 -0.00116
O7 -0.00094 -0.00211 -0.00203
O8 -0.00123 0.00235 0.00121
O9 -0.00169 0.00231 0.00066
O10 -0.00196 -0.00025 0.00956
O11 0.00109 0.00109 -0.00092
O12 0.00111 0.00538 -0.00343
O13 -0.00229 0.00166 0.00250
O14 -0.00086 -0.00014 0.00173
O15 0.00089 0.00461 -0.00357
O16 0.01387 0.01122 0.01857
O17 -0.00333 0.00294 0.00046
O18 -0.00195 -0.00329 0.00456
O19 -0.00005 -0.00261 -0.00041
O20 0.01863 0.00249 -0.00013
O21 -0.00883 0.00538 0.00249
O22 0.00324 -0.00368 -0.00012
O23 -0.15317 0.07891 -0.10373
O24 0.00151 -0.00252 0.00226
P1 -0.00535 -0.00119 -0.00034
V1 0.10304 -0.03536 0.10949
Cu1 0.00285 -0.00017 0.00109
Cu2 -0.00016 0.00171 0.00272
Cu3 -0.00164 0.00088 -0.00263
Cu4 0.00249 -0.00336 -0.00244
Cu5 0.00059 -0.00104 -0.00023
Cu6 0.00644 -0.01375 0.00729
Cu7 -0.00046 -0.00174 0.00249
Cu8 -0.00091 0.00229 -0.00149
Cu9 0.00171 0.00027 0.00262
Cu10 -0.00361 -0.00244 0.00142
Cu11 0.00017 -0.00032 0.00201
Cu12 0.00105 -0.00182 -0.00097
Cu13 0.00097 -0.00055 0.00151
Cu14 0.02142 -0.02140 -0.02991
Cu15 0.00025 0.00227 -0.00127
Cu16 0.00196 -0.00188 0.00137
Cu17 -0.00099 -0.00009 -0.00015
Cu18 0.00003 -0.00308 -0.00018
As1 0.00024 0.00557 0.00084
As2 -0.00161 -0.00128 -0.00056
As3 0.00463 0.00286 0.00071
Ta1 -0.00101 -0.00198 -0.01171

O23 moved by -0.01500 0.00008 -0.00003
O1 0.00117 0.00834 -0.00471
O2 -0.00116 -0.00118 -0.00017
O3 0.00585 0.01256 0.00056
O4 -0.01019 0.00333 0.00877
O5 -0.00191 0.00748 0.00201
O6 0.00006 -0.00243 -0.00014
O7 -0.00222 0.00081 -0.00124
O8 0.00494 -0.00191 0.00069
O9 0.00079 0.00294 -0.00211
O10 -0.00499 -0.00226 0.00678
O11 -0.00166 0.00283 0.00275
O12 -0.00102 0.00232 -0.00030
O13 -0.00532 0.00371 0.00359
O14 0.00346 -0.00439 -0.00467
O15 -0.00254 0.00108 -0.00188
O16 -0.00741 -0.01052 -0.01448
O17 0.00396 0.00179 -0.00094
O18 0.00492 -0.00382 -0.00141
O19 0.00002 -0.00262 0.00145
O20 -0.01251 0.00114 -0.01552
O21 0.00554 -0.00132 0.00146
O22 0.00608 -0.00280 -0.00267
O23 0.14982 -0.08164 0.10526
O24 -0.00041 -0.00283 0.00188
P1 -0.00001 0.00043 -0.00458
V1 -0.10407 0.03972 -0.11663
Cu1 0.00011 -0.00106 0.00107
Cu2 -0.00284 0.00077 0.00147
Cu3 -0.00104 0.00055 -0.00134
Cu4 -0.00059 0.00080 0.00113
Cu5 -0.00061 -0.00053 0.00035
Cu6 -0.00726 0.01485 -0.00474
Cu7 0.00124 -0.00112 -0.00030
Cu8 -0.00039 0.00374 -0.00099
Cu9 -0.00198 0.00017 -0.00109
Cu10 0.00432 -0.00121 -0.00238
Cu11 0.00035 0.00035 -0.00149
Cu12 0.00032 0.00110 -0.00105
Cu13 -0.00058 -0.00013 -0.00149
Cu14 -0.02342 0.02633 0.03078
Cu15 -0.00006 0.00175 -0.00078
Cu16 -0.00192 -0.00525 0.00103
Cu17 -0.00027 0.00015 0.00026
Cu18 -0.00090 0.00033 0.00261
As1 0.00272 -0.00314 -0.00046
As2 -0.00018 -0.00180 0.00101
As3 -0.00048 -0.00093 0.00383
Ta1 0.00230 -0.00647 0.00884

O23 moved by -0.00507 0.01412 -0.00001
O1 0.00057 0.00590 -0.00386
O2 -0.00092 -0.00129 0.00079
O3 -0.00179 0.00268 -0.00950
O4 -0.00528 -0.00089 0.00493
O5 -0.00573 0.01176 0.00725
O6 0.00006 -0.00268 -0.00015
O7 0.00043 -0.00028 -0.00094
O8 0.00520 -0.00666 0.00285
O9 0.00060 0.00313 -0.00258
O10 -0.00350 -0.00139 0.00745
O11 -0.00244 0.00217 0.00323
O12 0.00026 0.00390 -0.00131
O13 -0.00542 0.00418 0.00402
O14 0.00233 -0.00446 -0.00301
O15 -0.00261 0.00329 -0.00228
O16 0.00852 0.00320 0.00368
O17 0.00241 -0.00394 -0.00188
O18 0.00632 -0.00461 -0.01114
O19 -0.00020 0.00046 0.00261
O20 -0.00594 -0.00610 -0.00697
O21 0.00375 -0.00385 0.00409
O22 0.00743 -0.00316 -0.00397
O23 0.12417 -0.18838 0.07612
O24 0.00120 -0.00300 -0.00009
P1 -0.00114 -0.00369 -0.00364
V1 -0.07269 0.06943 -0.09985
Cu1 0.00036 -0.00120 0.00167
Cu2 -0.00368 0.00134 0.00140
Cu3 0.00008 0.00032 -0.00111
Cu4 -0.00282 0.00183 0.00270
Cu5 -0.00091 -0.00036 0.00064
Cu6 -0.01837 0.07146 -0.02593
Cu7 -0.00010 -0.00157 -0.00081
Cu8 0.00061 0.00314 -0.00099
Cu9 -0.00224 -0.00010 -0.00230
Cu10 0.00368 -0.00139 -0.00238
Cu11 0.00089 0.00014 -0.00111
Cu12 0.00028 -0.00047 -0.00065
Cu13 -0.00085 -0.00013 -0.00265
Cu14 -0.03109 0.05678 0.06083
Cu15 -0.00028 0.00211 -0.00087
Cu16 -0.00061 -0.00330 0.00013
Cu17 -0.00003 0.00026 -0.00031
Cu18 -0.00315 0.00090 0.00222
As1 0.00535 0.00100 -0.00128
As2 -0.00149 -0.00080 -0.00202
As3 -0.00136 -0.00261 0.00570
Ta1 0.00014 -0.00304 0.00125

O23 moved by 0.00507 -0.01412 0.00001
O1 0.00080 0.00932 -0.00137
O2 -0.00089 -0.00164 0.00166
O3 -0.00087 -0.00880 0.01225
O4 0.00446 -0.00513 -0.00456
O5 0.00688 -0.00777 -0.01167
O6 0.00012 -0.00152 -0.00118
O7 -0.00360 -0.00104 -0.00234
O8 -0.00144 0.00711 -0.00083
O9 -0.00149 0.00215 0.00112
O10 -0.00345 -0.00114 0.00889
O11 0.00187 0.00176 -0.00139
O12 -0.00021 0.00376 -0.00241
O13 -0.00221 0.00117 0.00207
O14 0.00029 -0.00009 0.00003
O15 0.00096 0.00238 -0.00318
O16 -0.00211 -0.00279 0.00014
O17 -0.00180 0.00865 0.00144
O18 -0.00333 -0.00248 0.01429
O19 0.00015 -0.00571 -0.00159
O20 0.01249 0.00941 -0.00822
O21 -0.00702 0.00797 -0.00026
O22 0.00193 -0.00332 0.00113
O23 -0.12722 0.19405 -0.08368
O24 -0.00008 -0.00232 0.00422
P1 -0.00419 0.00294 -0.00128
V1 0.07191 -0.06724 0.09494
Cu1 0.00257 -0.00004 0.00050
Cu2 0.00064 0.00117 0.00277
Cu3 -0.00275 0.00111 -0.00284
Cu4 0.00462 -0.00431 -0.00400
Cu5 0.00092 -0.00122 -0.00048
Cu6 0.01944 -0.07774 0.03216
Cu7 0.00087 -0.00130 0.00298
Cu8 -0.00193 0.00286 -0.00149
Cu9 0.00196 0.00055 0.00379
Cu10 -0.00377 -0.00245 0.00139
Cu11 -0.00039 -0.00012 0.00163
Cu12 0.00111 -0.00020 -0.00136
Cu13 0.00123 -0.00055 0.00268
Cu14 0.02736 -0.04991 -0.05664
Cu15 0.00045 0.00191 -0.00116
Cu16 0.00072 -0.00374 0.00227
Cu17 -0.00123 -0.00021 0.00043
Cu18 0.00234 -0.00362 0.00024
As1 -0.00241 0.00140 0.00166
As2 -0.00028 -0.00230 0.00249
As3 0.00545 0.00451 -0.00113
Ta1 0.00115 -0.00547 -0.00409

O23 moved by -0.00367 -0.00549 0.01347
O1 0.00092 0.00832 -0.00169
O2 -0.00128 -0.00172 0.00188
O3 -0.00105 -0.01907 -0.00071
O4 -0.00097 -0.00059 -0.00099
O5 0.00264 -0.00029 -0.00762
O6 0.00122 -0.00284 -0.00035
O7 -0.00314 -0.00057 -0.00315
O8 0.00095 0.00461 -0.00148
O9 -0.00239 0.00066 0.00162
O10 -0.00341 -0.00103 0.00949
O11 0.00104 0.00246 -0.00062
O12 -0.00047 0.00372 -0.00257
O13 -0.00272 0.00110 0.00189
O14 0.00041 0.00034 0.00056
O15 -0.00002 0.00165 -0.00328
O16 0.01189 0.00349 0.00573
O17 0.00090 0.00600 -0.00650
O18 -0.00409 -0.01100 0.02902
O19 -0.00008 -0.00523 -0.00145
O20 0.01353 0.00953 -0.01918
O21 0.00168 0.00395 0.01916
O22 0.00111 -0.00333 0.00204
O23 -0.08426 0.08674 -0.25184
O24 -0.00265 -0.00370 0.00487
P1 -0.00357 0.00239 -0.00069
V1 0.07634 -0.05342 0.15760
Cu1 0.00265 -0.00002 0.00112
Cu2 -0.00022 0.00116 0.00232
Cu3 -0.00410 0.00099 -0.00455
Cu4 0.00089 -0.00174 -0.00022
Cu5 0.00063 -0.00099 -0.00014
Cu6 0.01053 -0.04827 0.02626
Cu7 0.00175 -0.00081 0.00375
Cu8 -0.00142 0.00272 -0.00131
Cu9 0.00095 -0.00003 0.00196
Cu10 -0.00454 -0.00359 0.00110
Cu11 -0.00026 0.00016 0.00012
Cu12 0.00133 -0.00025 -0.00090
Cu13 0.00069 -0.00164 0.00118
Cu14 -0.02079 0.02254 0.04170
Cu15 0.00000 0.00151 -0.00122
Cu16 0.00120 -0.00330 0.00178
Cu17 -0.00067 -0.00045 0.00033
Cu18 0.00032 -0.00292 0.00234
As1 -0.00007 -0.00173 0.00314
As2 -0.00086 0.00000 -0.00120
As3 0.01023 0.00769 -0.00308
Ta1 -0.00079 -0.00317 -0.00620

O23 moved by 0.00367 0.00549 -0.01347
O1 0.00046 0.00692 -0.00358
O2 -0.00050 -0.00120 0.00057
O3 -0.00154 0.01326 0.00374
O4 0.00010 -0.00546 0.00138
O5 -0.00166 0.00449 0.00349
O6 -0.00108 -0.00134 -0.00096
O7 -0.00004 -0.00075 -0.00014
O8 0.00287 -0.00427 0.00332
O9 0.00150 0.00460 -0.00310
O10 -0.00356 -0.00150 0.00684
O11 -0.00164 0.00147 0.00248
O12 0.00054 0.00395 -0.00115
O13 -0.00491 0.00426 0.00421
O14 0.00223 -0.00492 -0.00355
O15 -0.00165 0.00403 -0.00218
O16 -0.00562 -0.00311 -0.00202
O17 -0.00032 -0.00110 0.00600
O18 0.00700 0.00369 -0.02517
O19 0.00004 0.00001 0.00249
O20 -0.00704 -0.00634 0.00440
O21 -0.00516 0.00013 -0.01602
O22 0.00820 -0.00314 -0.00482
O23 0.08640 -0.08757 0.25150
O24 0.00366 -0.00170 -0.00068
P1 -0.00179 -0.00319 -0.00424
V1 -0.08194 0.05855 -0.16591
Cu1 0.00028 -0.00123 0.00103
Cu2 -0.00285 0.00134 0.00184
Cu3 0.00138 0.00043 0.00056
Cu4 0.00104 -0.00095 -0.00115
Cu5 -0.00061 -0.00058 0.00027
Cu6 -0.01020 0.04595 -0.02240
Cu7 -0.00100 -0.00206 -0.00161
Cu8 0.00012 0.00331 -0.00116
Cu9 -0.00123 0.00051 -0.00048
Cu10 0.00468 -0.00018 -0.00204
Cu11 0.00076 -0.00013 0.00035
Cu12 0.00005 -0.00044 -0.00111
Cu13 -0.00035 0.00099 -0.00121
Cu14 0.01759 -0.01615 -0.03940
Cu15 0.00019 0.00250 -0.00084
Cu16 -0.00110 -0.00375 0.00063
Cu17 -0.00059 0.00050 -0.00021
Cu18 -0.00096 0.00015 0.00009
As1 0.00317 0.00417 -0.00276
As2 -0.00092 -0.00307 0.00169
As3 -0.00600 -0.00573 0.00761
Ta1 0.00204 -0.00534 0.00341

O24 moved by 0.01500 -0.00008 0.00003
O1 0.00932 0.00234 -0.00984
O2 0.00165 0.00139 -0.00089
O3 -0.00114 -0.00342 0.00161
O4 -0.00043 -0.00324 0.00127
O5 0.00177 0.00220 -0.00123
O6 0.00128 -0.00279 -0.00078
O7 0.00604 0.00570 0.01051
O8 0.00328 0.00246 0.00039
O9 -0.00218 -0.00015 0.00276
O10 -0.00093 -0.00680 0.00414
O11 -0.00044 0.00202 0.00267
O12 0.00019 0.00374 -0.00115
O13 -0.00427 0.00290 0.00148
O14 0.00242 -0.00267 -0.00236
O15 -0.00171 0.00472 -0.00473
O16 0.00459 -0.00095 0.00255
O17 0.00029 0.00359 -0.00031
O18 0.01920 -0.00606 0.02066
O19 -0.00402 -0.00123 0.00136
O20 -0.00041 0.00123 -0.00380
O21 -0.00284 0.00212 0.00314
O22 -0.00085 -0.00260 -0.00945
O23 -0.00116 0.00114 -0.00476
O24 -0.17920 0.06459 -0.14613
P1 -0.00250 -0.00062 -0.00049
V1 0.00406 0.00164 -0.00004
Cu1 0.00211 -0.00107 0.00175
Cu2 0.00060 0.00149 0.00189
Cu3 -0.00388 0.00113 -0.00423
Cu4 0.00060 -0.00193 -0.00050
Cu5 -0.00051 -0.00089 0.00134
Cu6 -0.00122 0.00100 0.00280
Cu7 0.00016 -0.00156 0.00085
Cu8 -0.00106 0.00115 -0.00210
Cu9 0.00087 0.00019 0.00099
Cu10 0.00079 -0.00162 -0.00021
Cu11 0.00003 0.00049 -0.00092
Cu12 0.00125 -0.00167 -0.00108
Cu13 0.00000 -0.00014 -0.00024
Cu14 -0.00068 0.00104 0.00150
Cu15 0.00068 0.00216 -0.00060
Cu16 0.01893 -0.02244 -0.02541
Cu17 -0.00072 0.00000 -0.00016
Cu18 -0.00158 -0.00164 0.00306
As1 -0.00115 0.00349 -0.00508
As2 -0.00384 -0.00295 0.00163
As3 0.13659 -0.04668 0.16056
Ta1 0.00003 -0.00081 -0.00240

O24 moved by -0.01500 0.00008 -0.00003
O1 -0.00813 0.01293 0.00476
O2 -0.00352 -0.00438 0.00338
O3 -0.00135 -0.00301 0.00152
O4 -0.00044 -0.00282 -0.00090
O5 -0.00072 0.00193 -0.00309
O6 -0.00111 -0.00141 -0.00052
O7 -0.00936 -0.00722 -0.01399
O8 0.00043 -0.00186 0.00145
O9 0.00119 0.00507 -0.00401
O10 -0.00599 0.00433 0.01217
O11 -0.00012 0.00191 -0.00086
O12 -0.00014 0.00391 -0.00257
O13 -0.00334 0.00242 0.00462
O14 0.00021 -0.00186 -0.00061
O15 0.00007 0.00098 -0.00072
O16 0.00181 0.00137 0.00133
O17 0.00031 0.00109 -0.00034
O18 -0.01474 -0.00090 -0.01628
O19 0.00398 -0.00412 -0.00045
O20 0.00723 0.00225 -0.01134
O21 -0.00061 0.00211 0.00080
O22 0.00998 -0.00381 0.00688
O23 -0.00310 -0.00091 0.00087
O24 0.17823 -0.06653 0.14123
P1 -0.00286 -0.00008 -0.00445
V1 -0.00307 0.00078 -0.00134
Cu1 0.00084 -0.00015 0.00036
Cu2 -0.00461 0.00083 0.00215
Cu3 0.00116 0.00037 0.00005
Cu4 0.00125 -0.00067 -0.00082
Cu5 0.00053 -0.00067 -0.00124
Cu6 0.00048 0.00006 -0.00021
Cu7 0.00060 -0.00130 0.00129
Cu8 -0.00027 0.00486 -0.00033
Cu9 -0.00113 0.00026 0.00049
Cu10 -0.00094 -0.00213 -0.00079
Cu11 0.00048 -0.00045 0.00137
Cu12 0.00013 0.00098 -0.00093
Cu13 0.00037 -0.00057 0.00025
Cu14 -0.00176 0.00346 -0.00087
Cu15 -0.00050 0.00185 -0.00144
Cu16 -0.01934 0.01528 0.02777
Cu17 -0.00054 0.00004 0.00028
Cu18 0.00075 -0.00137 -0.00056
As1 0.00411 -0.00111 0.00549
As2 0.00209 -0.00010 -0.00116
As3 -0.12968 0.04608 -0.14819
Ta1 0.00118 -0.00770 -0.00043

O24 moved by -0.00507 0.01412 -0.00001
O1 -0.00245 0.00910 0.00016
O2 0.00013 -0.00098 0.00113
O3 -0.00162 -0.00317 0.00192
O4 -0.00023 -0.00347 0.00031
O5 0.00081 0.00200 -0.00189
O6 -0.00146 -0.00155 -0.00044
O7 0.00162 -0.00130 -0.00032
O8 0.00042 -0.00043 0.00093
O9 -0.01088 0.00986 -0.01982
O10 -0.01326 0.01265 0.01951
O11 -0.00008 0.00207 0.00111
O12 0.00080 0.00409 -0.00136
O13 -0.00352 0.00237 0.00467
O14 0.00001 -0.00162 -0.00073
O15 0.00212 -0.00227 0.00303
O16 0.00465 0.00167 0.00106
O17 0.00041 0.00407 0.00000
O18 0.00115 -0.00629 0.00060
O19 0.00195 -0.00828 0.00061
O20 0.00887 0.00207 -0.02108
O21 0.00133 0.00133 -0.00117
O22 0.01010 -0.00616 0.01234
O23 -0.00234 -0.00054 -0.00210
O24 0.12038 -0.14112 0.08547
P1 -0.00512 -0.00043 -0.00839
V1 -0.00334 0.00031 0.00079
Cu1 0.00004 -0.00062 -0.00014
Cu2 -0.00148 0.00115 0.00133
Cu3 -0.00060 0.00067 -0.00236
Cu4 0.00197 -0.00127 -0.00076
Cu5 0.00117 -0.00064 -0.00126
Cu6 -0.00144 0.00106 0.00125
Cu7 0.00131 -0.00178 0.00151
Cu8 -0.00039 0.00407 -0.00034
Cu9 -0.00240 -0.00016 0.00252
Cu10 -0.00162 -0.00159 -0.00104
Cu11 0.00144 -0.00070 0.00332
Cu12 0.00067 0.00013 -0.00124
Cu13 0.00062 -0.00035 -0.00014
Cu14 -0.00083 0.00295 0.00007
Cu15 -0.00085 0.00133 -0.00204
Cu16 -0.02234 0.03845 0.04785
Cu17 -0.00049 -0.00012 -0.00016
Cu18 -0.00417 0.01783 -0.00837
As1 0.00154 0.00128 -0.00050
As2 -0.00033 -0.00365 -0.00007
As3 -0.08572 0.07318 -0.11550
Ta1 0.00348 -0.00521 -0.00027

O24 moved by 0.00507 -0.01412 0.00001
O1 0.00375 0.00609 -0.00537
O2 -0.00196 -0.00194 0.00131
O3 -0.00087 -0.00328 0.00123
O4 -0.00064 -0.00258 0.00003
O5 0.00026 0.00214 -0.00243
O6 0.00166 -0.00265 -0.00086
O7 -0.00477 0.00000 -0.00294
O8 0.00329 0.00102 0.00090
O9 0.01056 -0.00594 0.01970
O10 0.00614 -0.01487 -0.00301
O11 -0.00049 0.00186 0.00073
O12 -0.00074 0.00357 -0.00235
O13 -0.00409 0.00296 0.00145
O14 0.00262 -0.00292 -0.00221
O15 -0.00367 0.00778 -0.00846
O16 0.00174 -0.00124 0.00280
O17 0.00020 0.00062 -0.00064
O18 0.00214 -0.00060 0.00278
O19 -0.00196 0.00294 0.00024
O20 -0.00216 0.00139 0.00587
O21 -0.00484 0.00293 0.00522
O22 -0.00090 -0.00023 -0.01483
O23 -0.00197 0.00073 -0.00176
O24 -0.12224 0.13505 -0.08272
P1 -0.00026 -0.00023 0.00339
V1 0.00444 0.00211 -0.00232
Cu1 0.00291 -0.00060 0.00226
Cu2 -0.00140 0.00138 0.00281
Cu3 -0.00209 0.00078 -0.00167
Cu4 -0.00009 -0.00130 -0.00056
Cu5 -0.00116 -0.00093 0.00134
Cu6 0.00068 -0.00003 0.00128
Cu7 -0.00055 -0.00108 0.00061
Cu8 -0.00095 0.00200 -0.00203
Cu9 0.00222 0.00062 -0.00108
Cu10 0.00147 -0.00219 0.00006
Cu11 -0.00100 0.00074 -0.00300
Cu12 0.00070 -0.00084 -0.00076
Cu13 -0.00026 -0.00035 0.00015
Cu14 -0.00161 0.00157 0.00055
Cu15 0.00102 0.00266 -0.00004
Cu16 0.02319 -0.04665 -0.04785
Cu17 -0.00076 0.00017 0.00027
Cu18 0.00294 -0.01863 0.00981
As1 0.00143 0.00112 0.00090
As2 -0.00144 0.00061 0.00053
As3 0.09174 -0.07050 0.12326
Ta1 -0.00218 -0.00324 -0.00261

O24 moved by -0.00367 -0.00549 0.01347
O1 -0.00182 0.01157 -0.00251
O2 -0.00352 -0.00321 0.00105
O3 -0.00181 -0.00589 0.00411
O4 -0.00064 -0.00293 0.00076
O5 0.00170 0.00217 -0.00067
O6 0.00181 -0.00265 -0.00120
O7 0.00490 0.00223 0.00259
O8 0.00195 -0.00011 -0.00006
O9 0.01163 -0.01154 0.00647
O10 -0.00093 -0.00409 0.00048
O11 -0.00044 0.00352 0.00275
O12 -0.00081 0.00374 -0.00219
O13 -0.00260 0.00190 0.00313
O14 0.00210 -0.00229 -0.00164
O15 -0.00333 0.00927 -0.00392
O16 0.00140 0.00049 0.00129
O17 0.00029 0.00128 -0.00113
O18 0.00152 -0.00206 -0.00318
O19 0.00096 -0.00209 -0.00531
O20 -0.00530 -0.00628 0.01818
O21 -0.00485 0.00306 0.00584
O22 0.01648 -0.00497 0.01958
O23 -0.00226 -0.00202 0.00119
O24 -0.11391 0.06320 -0.30247
P1 -0.00224 0.00093 -0.00250
V1 0.00663 0.00446 -0.00455
Cu1 -0.00073 -0.00045 -0.00184
Cu2 -0.00496 0.00003 0.00368
Cu3 -0.00122 0.00070 -0.00198
Cu4 0.00027 -0.00189 -0.00071
Cu5 0.00225 -0.00107 -0.00235
Cu6 -0.00054 0.00076 0.00234
Cu7 -0.00129 -0.00132 -0.00056
Cu8 -0.00081 0.00408 0.00199
Cu9 0.00223 0.00111 -0.00087
Cu10 0.00141 -0.00238 -0.00028
Cu11 -0.00117 0.00080 -0.00246
Cu12 0.00087 -0.00043 -0.00076
Cu13 -0.00029 -0.00037 -0.00048
Cu14 -0.00117 0.00173 0.00090
Cu15 0.00078 -0.00059 -0.00122
Cu16 -0.02079 0.02429 0.04945
Cu17 -0.00071 -0.00020 0.00001
Cu18 0.00396 -0.01282 0.00554
As1 0.00119 0.00195 -0.00421
As2 -0.00003 0.00012 0.00217
As3 0.11403 -0.06372 0.21505
Ta1 -0.00015 -0.00799 0.00051

O24 moved by 0.00367 0.00549 -0.01347
O1 0.00314 0.00368 -0.00278
O2 0.00164 0.00024 0.00140
O3 -0.00068 -0.00057 -0.00091
O4 -0.00024 -0.00311 -0.00041
O5 -0.00064 0.00197 -0.00366
O6 -0.00163 -0.00154 -0.00010
O7 -0.00810 -0.00357 -0.00581
O8 0.00178 0.00070 0.00189
O9 -0.01181 0.01558 -0.00730
O10 -0.00593 0.00152 0.01570
O11 -0.00012 0.00045 -0.00088
O12 0.00089 0.00393 -0.00153
O13 -0.00499 0.00345 0.00298
O14 0.00053 -0.00226 -0.00130
O15 0.00170 -0.00363 -0.00147
O16 0.00500 -0.00006 0.00260
O17 0.00031 0.00337 0.00047
O18 0.00177 -0.00490 0.00631
O19 -0.00096 -0.00336 0.00632
O20 0.01215 0.01004 -0.03407
O21 0.00134 0.00119 -0.00185
O22 -0.00686 -0.00117 -0.02049
O23 -0.00198 0.00226 -0.00508
O24 0.10316 -0.06347 0.29610
P1 -0.00316 -0.00168 -0.00251
V1 -0.00564 -0.00201 0.00306
Cu1 0.00351 -0.00072 0.00385
Cu2 0.00188 0.00249 0.00047
Cu3 -0.00148 0.00074 -0.00203
Cu4 0.00161 -0.00069 -0.00062
Cu5 -0.00209 -0.00049 0.00239
Cu6 -0.00028 0.00027 0.00021
Cu7 0.00206 -0.00154 0.00271
Cu8 -0.00053 0.00206 -0.00429
Cu9 -0.00244 -0.00061 0.00230
Cu10 -0.00153 -0.00141 -0.00069
Cu11 0.00162 -0.00076 0.00281
Cu12 0.00051 -0.00026 -0.00123
Cu13 0.00066 -0.00033 0.00050
Cu14 -0.00126 0.00280 -0.00027
Cu15 -0.00056 0.00449 -0.00083
Cu16 0.02152 -0.03315 -0.04918
Cu17 -0.00055 0.00025 0.00010
Cu18 -0.00501 0.01071 -0.00347
As1 0.00179 0.00045 0.00461
As2 -0.00170 -0.00313 -0.00171
As3 -0.09972 0.06240 -0.19890
Ta1 0.00133 -0.00056 -0.00339

P1 moved by 0.01500 -0.00008 0.00003
O1 0.00106 0.00735 0.00218
O2 -0.00079 -0.00141 0.00180
O3 -0.00799 -0.00365 0.00243
O4 -0.00019 -0.00766 -0.00096
O5 -0.00362 -0.00047 -0.00119
O6 0.00097 0.00081 0.00103
O7 -0.00391 0.00286 -0.00042
O8 -0.00108 -0.00033 -0.00120
O9 -0.00131 0.00165 0.00023
O10 -0.00071 0.00155 0.00108
O11 -0.00244 0.00532 -0.00139
O12 0.37708 0.13231 -0.03069
O13 0.14007 -0.05599 -0.11024
O14 -0.00016 -0.00224 0.00106
O15 0.17771 -0.05460 0.15783
O16 0.00472 -0.00290 0.01253
O17 -0.00054 0.00281 -0.00101
O18 -0.00147 -0.00368 -0.00404
O19 0.06723 -0.00644 0.00237
O20 -0.00286 0.00402 -0.00578
O21 -0.00470 0.00117 0.00351
O22 0.00515 -0.00299 0.00031
O23 -0.00482 0.00079 -0.00335
O24 0.00073 -0.00519 0.00157
P1 -0.82630 -0.00744 -0.02793
V1 0.01085 0.00096 -0.00100
Cu1 0.03475 0.00005 0.02527
Cu2 -0.00168 0.00199 -0.00050
Cu3 -0.01548 0.00051 -0.00805
Cu4 0.01738 -0.00115 0.00463
Cu5 0.01237 -0.00345 -0.01058
Cu6 -0.00026 0.00226 0.00245
Cu7 -0.00042 -0.01219 -0.00030
Cu8 -0.00355 0.01277 0.01627
Cu9 0.00002 0.00020 0.00084
Cu10 -0.00069 0.01910 -0.01405
Cu11 0.00070 0.00226 0.00297
Cu12 0.01347 -0.01022 -0.02596
Cu13 0.00209 0.00713 -0.00274
Cu14 -0.00002 0.00184 0.00035
Cu15 0.00204 0.00242 0.00037
Cu16 -0.00071 -0.00592 -0.00052
Cu17 -0.00190 -0.00299 0.00306
Cu18 0.00533 -0.01579 0.01019
As1 0.01279 0.00061 0.00018
As2 0.00180 -0.00222 0.00113
As3 0.00536 0.00284 0.00454
Ta1 -0.00606 -0.00666 -0.00828

P1 moved by -0.01500 0.00008 -0.00003
O1 0.00028 0.00783 -0.00741
O2 -0.00098 -0.00153 0.00059
O3 0.00550 -0.00262 0.00063
O4 -0.00067 0.00159 0.00133
O5 0.00468 0.00460 -0.00308
O6 -0.00077 -0.00506 -0.00242
O7 0.00070 -0.00421 -0.00284
O8 0.00483 0.00091 0.00302
O9 0.00038 0.00368 -0.00160
O10 -0.00626 -0.00410 0.01538
O11 0.00183 -0.00143 0.00320
O12 -0.41893 -0.14430 0.03134
O13 -0.14759 0.05830 0.11079
O14 0.00281 -0.00226 -0.00409
O15 -0.17538 0.05642 -0.15156
O16 0.00162 0.00336 -0.00869
O17 0.00116 0.00182 0.00035
O18 0.00433 -0.00343 0.00719
O19 -0.06749 -0.00285 -0.00079
O20 0.00971 -0.00047 -0.00946
O21 0.00122 0.00306 0.00043
O22 0.00409 -0.00345 -0.00325
O23 0.00049 -0.00058 -0.00046
O24 0.00038 -0.00012 0.00253
P1 0.85919 0.03762 0.01182
V1 -0.00990 0.00126 -0.00038
Cu1 -0.03195 -0.00146 -0.02327
Cu2 -0.00138 0.00052 0.00467
Cu3 0.01292 0.00091 0.00438
Cu4 -0.01539 -0.00144 -0.00586
Cu5 -0.01239 0.00187 0.01055
Cu6 -0.00051 -0.00124 0.00006
Cu7 0.00113 0.00944 0.00245
Cu8 0.00224 -0.00683 -0.01885
Cu9 -0.00030 0.00024 0.00066
Cu10 0.00061 -0.02290 0.01307
Cu11 -0.00018 -0.00216 -0.00245
Cu12 -0.01209 0.00960 0.02414
Cu13 -0.00182 -0.00789 0.00279
Cu14 -0.00237 0.00272 0.00024
Cu15 -0.00188 0.00160 -0.00242
Cu16 0.00085 -0.00145 0.00281
Cu17 0.00073 0.00291 -0.00280
Cu18 -0.00619 0.01315 -0.00774
As1 -0.00982 0.00190 0.00022
As2 -0.00361 -0.00079 -0.00061
As3 -0.00115 -0.00091 0.00000
Ta1 0.00735 -0.00180 0.00541

P1 moved by -0.00507 0.01412 -0.00001
O1 0.00175 0.01095 -0.00993
O2 -0.00023 -0.00208 0.00040
O3 0.00169 -0.00812 0.00331
O4 -0.00115 -0.00694 0.00106
O5 -0.00304 0.00168 -0.00270
O6 0.00026 -0.00515 -0.00270
O7 0.00259 -0.00116 -0.00396
O8 0.00427 0.00178 0.00286
O9 0.00013 0.00075 -0.00575
O10 -0.00365 -0.00099 0.01220
O11 0.00366 0.00144 0.00221
O12 -0.00576 0.07493 -0.00421
O13 -0.10484 0.13298 0.13766
O14 -0.00322 -0.00190 0.00866
O15 -0.11027 0.11694 -0.11655
O16 0.00399 -0.00185 0.00475
O17 0.00034 0.00227 0.00009
O18 0.00082 -0.00467 0.00234
O19 -0.01850 0.44662 -0.03744
O20 0.00596 -0.00511 -0.00673
O21 -0.00053 -0.00073 0.00069
O22 0.00293 -0.00389 -0.00179
O23 -0.00204 -0.00371 -0.00018
O24 0.00021 -0.00196 0.00352
P1 0.25023 -0.82093 0.01387
V1 -0.00334 0.01166 -0.00099
Cu1 0.00042 -0.00189 0.00072
Cu2 -0.00189 0.00302 0.00357
Cu3 0.00960 0.00165 0.01421
Cu4 -0.00937 -0.00477 -0.00300
Cu5 -0.01565 0.00120 0.00862
Cu6 0.00158 0.00154 0.00388
Cu7 -0.00406 0.01434 0.00504
Cu8 0.00431 -0.00879 -0.00995
Cu9 -0.00105 0.00141 0.00082
Cu10 0.00531 0.00283 -0.00313
Cu11 0.00189 0.00070 0.00116
Cu12 -0.00118 -0.00321 0.00093
Cu13 0.02193 0.00548 -0.01472
Cu14 -0.00111 0.00259 0.00030
Cu15 0.00098 0.00204 -0.00349
Cu16 -0.01044 0.02731 0.02806
Cu17 -0.01477 0.00874 -0.02565
Cu18 -0.00554 0.00891 -0.00766
As1 -0.00342 0.01054 -0.00005
As2 -0.00239 0.00092 0.00116
As3 0.00263 0.00383 0.00580
Ta1 -0.00003 -0.01122 -0.00729

P1 moved by 0.00507 -0.01412 0.00001
O1 -0.00038 0.00429 0.00457
O2 -0.00155 -0.00086 0.00206
O3 -0.00420 0.00165 -0.00018
O4 0.00029 0.00088 -0.00073
O5 0.00410 0.00246 -0.00162
O6 -0.00006 0.00094 0.00142
O7 -0.00574 -0.00010 0.00069
O8 -0.00049 -0.00119 -0.00092
O9 -0.00106 0.00460 0.00441
O10 -0.00329 -0.00151 0.00412
O11 -0.00420 0.00252 -0.00041
O12 0.00935 -0.06525 -0.00003
O13 0.10163 -0.12944 -0.14171
O14 0.00578 -0.00260 -0.01156
O15 0.11155 -0.11009 0.11667
O16 0.00238 0.00224 -0.00078
O17 0.00029 0.00237 -0.00069
O18 0.00204 -0.00244 0.00085
O19 0.02068 -0.40432 0.03367
O20 0.00072 0.00859 -0.00844
O21 -0.00296 0.00499 0.00325
O22 0.00640 -0.00258 -0.00100
O23 -0.00227 0.00393 -0.00365
O24 0.00084 -0.00329 0.00076
P1 -0.26886 0.77092 -0.00884
V1 0.00446 -0.00921 -0.00044
Cu1 0.00276 0.00065 0.00154
Cu2 -0.00116 -0.00051 0.00061
Cu3 -0.01221 -0.00018 -0.01808
Cu4 0.01112 0.00218 0.00167
Cu5 0.01551 -0.00271 -0.00857
Cu6 -0.00238 -0.00056 -0.00141
Cu7 0.00482 -0.01731 -0.00296
Cu8 -0.00556 0.01473 0.00716
Cu9 0.00079 -0.00095 0.00067
Cu10 -0.00540 -0.00652 0.00213
Cu11 -0.00137 -0.00064 -0.00068
Cu12 0.00271 0.00246 -0.00309
Cu13 -0.02152 -0.00620 0.01473
Cu14 -0.00127 0.00199 0.00028
Cu15 -0.00081 0.00198 0.00144
Cu16 0.01058 -0.03425 -0.02547
Cu17 0.01342 -0.00870 0.02558
Cu18 0.00478 -0.01168 0.01022
As1 0.00630 -0.00814 0.00049
As2 0.00060 -0.00391 -0.00079
As3 0.00159 -0.00190 -0.00128
Ta1 0.00127 0.00268 0.00435

P1 moved by -0.00367 -0.00549 0.01347
O1 0.00147 0.01021 -0.01082
O2 -0.00290 -0.00148 -0.00279
O3 0.00140 -0.00216 0.00717
O4 -0.00129 0.00008 0.00239
O5 0.00395 0.00222 0.00069
O6 -0.00087 -0.00753 -0.00794
O7 -0.00298 -0.00244 0.00072
O8 -0.00291 -0.00196 -0.00643
O9 -0.00114 0.00305 0.00040
O10 -0.00172 0.00094 -0.00047
O11 -0.00118 0.00010 0.00319
O12 -0.16938 -0.08803 0.07495
O13 -0.12819 0.07106 0.23836
O14 0.00535 -0.00187 -0.01001
O15 0.13646 -0.09730 0.26368
O16 0.00196 0.00481 -0.00631
O17 0.00110 0.00088 -0.00397
O18 0.00286 -0.00430 0.00359
O19 -0.02010 -0.19030 0.08121
O20 0.00262 0.00476 -0.00124
O21 -0.00238 0.00569 0.00507
O22 0.00048 -0.00333 -0.00385
O23 0.00073 0.00090 0.00009
O24 0.00236 -0.00694 0.00019
P1 0.18715 0.32917 -0.74076
V1 -0.00028 -0.00114 -0.00712
Cu1 -0.00601 0.00142 -0.01178
Cu2 -0.00188 0.00126 0.00408
Cu3 0.01271 0.00444 0.02320
Cu4 0.01572 0.00168 -0.00079
Cu5 -0.01978 0.00103 0.01022
Cu6 -0.00069 0.00084 0.00059
Cu7 -0.00066 0.01246 -0.00081
Cu8 -0.00149 0.01553 0.02640
Cu9 0.00019 -0.00077 0.00202
Cu10 -0.00577 -0.01810 0.00549
Cu11 0.00062 -0.00044 -0.00044
Cu12 -0.00724 0.00673 0.01075
Cu13 -0.01425 -0.01252 0.00645
Cu14 -0.00242 0.00227 0.00147
Cu15 -0.00016 0.00163 0.00118
Cu16 0.00353 -0.00837 -0.01230
Cu17 0.00895 -0.00516 0.01202
Cu18 0.00751 -0.01907 0.01075
As1 -0.00054 -0.00153 -0.00412
As2 -0.00094 -0.00177 0.01193
As3 0.00196 0.00234 0.00696
Ta1 -0.00194 -0.00897 0.01677

P1 moved by 0.00367 0.00549 -0.01347
O1 -0.00015 0.00503 0.00557
O2 0.00113 -0.00146 0.00520
O3 -0.00389 -0.00425 -0.00408
O4 0.00042 -0.00616 -0.00203
O5 -0.00286 0.00193 -0.00500
O6 0.00103 0.00331 0.00657
O7 -0.00024 0.00117 -0.00396
O8 0.00664 0.00256 0.00834
O9 0.00021 0.00227 -0.00173
O10 -0.00526 -0.00344 0.01681
O11 0.00056 0.00384 -0.00141
O12 0.16254 0.09353 -0.08088
O13 0.13065 -0.07740 -0.24898
O14 -0.00278 -0.00265 0.00708
O15 -0.12242 0.09758 -0.25184
O16 0.00441 -0.00435 0.01018
O17 -0.00047 0.00374 0.00334
O18 0.00001 -0.00280 -0.00044
O19 0.01947 0.19259 -0.07802
O20 0.00419 -0.00126 -0.01395
O21 -0.00108 -0.00150 -0.00116
O22 0.00883 -0.00313 0.00096
O23 -0.00498 -0.00069 -0.00387
O24 -0.00127 0.00166 0.00401
P1 -0.21092 -0.31805 0.73529
V1 0.00122 0.00354 0.00569
Cu1 0.00919 -0.00269 0.01415
Cu2 -0.00117 0.00123 0.00007
Cu3 -0.01547 -0.00313 -0.02706
Cu4 -0.01400 -0.00431 -0.00057
Cu5 0.01976 -0.00276 -0.01010
Cu6 -0.00009 0.00015 0.00187
Cu7 0.00140 -0.01518 0.00299
Cu8 0.00027 -0.00936 -0.02896
Cu9 -0.00048 0.00125 -0.00052
Cu10 0.00564 0.01424 -0.00650
Cu11 -0.00009 0.00052 0.00097
Cu12 0.00869 -0.00738 -0.01281
Cu13 0.01469 0.01187 -0.00639
Cu14 0.00002 0.00231 -0.00089
Cu15 0.00034 0.00240 -0.00320
Cu16 -0.00337 0.00100 0.01448
Cu17 -0.01023 0.00512 -0.01186
Cu18 -0.00821 0.01636 -0.00832
As1 0.00353 0.00392 0.00454
As2 -0.00087 -0.00122 -0.01148
As3 0.00221 -0.00037 -0.00243
Ta1 0.00326 0.00042 -0.01968

V1 moved by 0.01500 -0.00008 0.00003
O1 0.00025 0.00747 -0.00389
O2 -0.00329 -0.00160 -0.00422
O3 0.03857 0.00726 0.00133
O4 -0.01229 -0.00508 0.00159
O5 -0.00393 0.00399 -0.00132
O6 0.00185 -0.00188 0.00167
O7 -0.00380 -0.00006 -0.00210
O8 0.00159 -0.00078 0.00057
O9 0.00260 0.00223 0.00554
O10 -0.00254 -0.00295 0.00707
O11 -0.00419 -0.00082 0.00100
O12 -0.00309 0.00245 -0.00178
O13 -0.00394 0.00656 0.00028
O14 0.00314 0.00167 0.00210
O15 -0.00166 0.00617 -0.00332
O16 0.00192 -0.00197 -0.00043
O17 -0.00058 0.00220 0.00142
O18 0.00363 -0.00261 -0.00281
O19 -0.00002 -0.00436 -0.00036
O20 0.27030 0.07419 -0.04797
O21 0.07698 -0.03835 -0.07281
O22 0.00462 -0.00351 0.00000
O23 0.10256 -0.04152 0.10215
O24 0.00408 -0.00552 0.00860
P1 0.00769 -0.00083 -0.00068
V1 -0.52215 -0.00760 0.00828
Cu1 0.00462 0.00524 -0.00043
Cu2 -0.00057 0.00024 0.00211
Cu3 0.00055 0.00053 -0.00113
Cu4 -0.00133 -0.00147 0.00076
Cu5 -0.00413 -0.00225 0.00069
Cu6 0.00235 -0.00994 0.00895
Cu7 0.01898 -0.00146 0.01731
Cu8 -0.00079 0.00359 -0.00341
Cu9 -0.01437 -0.00028 -0.00762
Cu10 0.01543 0.00009 0.00252
Cu11 0.00982 0.00017 -0.00748
Cu12 0.00077 0.00128 0.00044
Cu13 -0.00072 -0.01081 -0.00243
Cu14 -0.00583 0.01365 0.01774
Cu15 0.00082 0.00227 -0.00099
Cu16 -0.00422 0.01282 -0.00755
Cu17 0.00067 0.00281 0.00177
Cu18 0.00610 -0.00840 -0.01945
As1 0.01208 0.00346 0.00115
As2 0.00343 -0.00096 0.00193
As3 -0.00449 -0.00181 -0.00295
Ta1 0.00256 -0.00350 -0.00180

V1 moved by -0.01500 0.00008 -0.00003
O1 0.00111 0.00772 -0.00136
O2 0.00145 -0.00130 0.00662
O3 -0.04201 -0.01355 0.00209
O4 0.01144 -0.00087 -0.00133
O5 0.00510 0.00027 -0.00305
O6 -0.00173 -0.00229 -0.00311
O7 0.00066 -0.00116 -0.00117
O8 0.00214 0.00135 0.00127
O9 -0.00353 0.00292 -0.00688
O10 -0.00445 0.00046 0.00931
O11 0.00368 0.00473 0.00079
O12 0.00321 0.00527 -0.00191
O13 -0.00386 -0.00124 0.00578
O14 -0.00055 -0.00626 -0.00518
O15 -0.00006 -0.00057 -0.00208
O16 0.00445 0.00242 0.00431
O17 0.00120 0.00251 -0.00201
O18 -0.00067 -0.00454 0.00622
O19 -0.00002 -0.00089 0.00143
O20 -0.28572 -0.07955 0.03727
O21 -0.08035 0.04003 0.07246
O22 0.00475 -0.00297 -0.00297
O23 -0.10455 0.03879 -0.09901
O24 -0.00300 0.00019 -0.00461
P1 -0.01305 0.00013 -0.00427
V1 0.54481 0.02473 -0.01754
Cu1 -0.00207 -0.00664 0.00289
Cu2 -0.00249 0.00225 0.00205
Cu3 -0.00324 0.00091 -0.00286
Cu4 0.00330 -0.00144 -0.00246
Cu5 0.00425 0.00054 -0.00015
Cu6 -0.00314 0.01101 -0.00651
Cu7 -0.01861 -0.00144 -0.01581
Cu8 -0.00051 0.00241 0.00095
Cu9 0.01439 0.00063 0.00960
Cu10 -0.01554 -0.00384 -0.00348
Cu11 -0.00958 -0.00014 0.00807
Cu12 0.00060 -0.00200 -0.00246
Cu13 0.00109 0.01026 0.00249
Cu14 0.00335 -0.00918 -0.01747
Cu15 -0.00066 0.00172 -0.00103
Cu16 0.00441 -0.02014 0.01000
Cu17 -0.00193 -0.00273 -0.00163
Cu18 -0.00695 0.00602 0.02239
As1 -0.00932 -0.00136 -0.00071
As2 -0.00523 -0.00211 -0.00150
As3 0.00872 0.00395 0.00756
Ta1 -0.00131 -0.00498 -0.00098

V1 moved by -0.00507 0.01412 -0.00001
O1 0.00019 0.00791 -0.00114
O2 -0.00087 -0.00254 0.00294
O3 -0.00109 0.30713 -0.04099
O4 0.00463 -0.00653 0.00039
O5 0.00329 -0.00853 -0.00078
O6 -0.00124 -0.00265 -0.00157
O7 -0.00281 -0.00610 -0.00127
O8 0.00192 0.00186 0.00272
O9 -0.00076 0.00491 -0.00582
O10 -0.00298 -0.00150 0.00675
O11 0.00122 0.00002 0.00068
O12 -0.00264 0.00282 -0.00235
O13 -0.00151 0.00204 0.00306
O14 0.00007 -0.00446 -0.00448
O15 0.00267 0.00408 -0.00574
O16 0.00588 0.00381 0.00519
O17 0.00088 0.00014 -0.00578
O18 0.00069 -0.00113 0.00783
O19 -0.00054 -0.00684 0.00045
O20 -0.01734 0.03759 -0.00416
O21 -0.06510 0.08266 0.09742
O22 0.00198 -0.00056 0.00522
O23 -0.07048 0.06945 -0.07874
O24 -0.00023 -0.00249 0.00310
P1 -0.00631 0.01015 -0.00127
V1 0.15849 -0.52716 0.01574
Cu1 0.01874 0.00187 -0.00974
Cu2 -0.00136 0.00198 0.00229
Cu3 -0.00098 0.00074 -0.00413
Cu4 -0.00826 0.01797 0.01767
Cu5 -0.01071 0.00239 -0.02044
Cu6 -0.00385 0.01052 -0.00665
Cu7 0.00043 -0.00308 0.00282
Cu8 -0.00148 0.00485 -0.00022
Cu9 0.01233 -0.00013 0.01709
Cu10 -0.01008 -0.00688 -0.00226
Cu11 -0.01029 -0.00127 0.00821
Cu12 0.00345 0.00226 0.00128
Cu13 -0.00340 0.01403 0.00393
Cu14 0.00275 -0.01274 -0.00895
Cu15 -0.00130 0.00244 -0.00106
Cu16 0.00513 0.00099 0.00024
Cu17 0.00093 0.00030 0.00151
Cu18 0.00019 -0.00758 0.00286
As1 -0.00103 0.01199 0.00047
As2 -0.00186 0.00254 0.00248
As3 0.00231 -0.00524 -0.00291
Ta1 0.00037 -0.00204 -0.00187

V1 moved by 0.00507 -0.01412 0.00001
O1 0.00117 0.00730 -0.00407
O2 -0.00098 -0.00042 -0.00055
O3 0.00129 -0.28934 0.03998
O4 -0.00557 0.00032 0.00000
O5 -0.00231 0.01260 -0.00345
O6 0.00144 -0.00156 0.00027
O7 -0.00034 0.00474 -0.00198
O8 0.00176 -0.00122 -0.00072
O9 -0.00010 0.00036 0.00423
O10 -0.00393 -0.00103 0.00957
O11 -0.00184 0.00383 0.00113
O12 0.00271 0.00488 -0.00141
O13 -0.00606 0.00341 0.00295
O14 0.00253 -0.00008 0.00155
O15 -0.00433 0.00175 0.00028
O16 0.00056 -0.00334 -0.00117
O17 -0.00030 0.00453 0.00518
O18 0.00233 -0.00590 -0.00467
O19 0.00048 0.00154 0.00054
O20 0.02374 -0.03341 -0.01117
O21 0.06469 -0.07954 -0.10004
O22 0.00730 -0.00585 -0.00790
O23 0.06929 -0.06897 0.07994
O24 0.00138 -0.00290 0.00119
P1 0.00087 -0.01094 -0.00357
V1 -0.16626 0.50452 -0.01108
Cu1 -0.01553 -0.00316 0.01184
Cu2 -0.00167 0.00054 0.00185
Cu3 -0.00169 0.00069 0.00015
Cu4 0.01000 -0.02015 -0.01834
Cu5 0.01039 -0.00404 0.02020
Cu6 0.00304 -0.00929 0.00908
Cu7 0.00066 0.00023 -0.00032
Cu8 0.00016 0.00118 -0.00225
Cu9 -0.01252 0.00067 -0.01527
Cu10 0.00987 0.00306 0.00126
Cu11 0.01074 0.00134 -0.00764
Cu12 -0.00209 -0.00296 -0.00330
Cu13 0.00374 -0.01472 -0.00397
Cu14 -0.00500 0.01709 0.00901
Cu15 0.00149 0.00159 -0.00099
Cu16 -0.00506 -0.00772 0.00189
Cu17 -0.00218 -0.00023 -0.00138
Cu18 -0.00079 0.00476 -0.00089
As1 0.00420 -0.00929 -0.00004
As2 0.00013 -0.00551 -0.00204
As3 0.00172 0.00707 0.00735
Ta1 0.00086 -0.00641 -0.00119

V1 moved by -0.00367 -0.00549 0.01347
O1 0.00046 0.00736 -0.00698
O2 -0.00077 -0.00202 0.00163
O3 -0.01826 -0.14275 0.05511
O4 0.00017 -0.00075 0.00942
O5 0.00246 0.00342 0.00690
O6 -0.00439 -0.00321 -0.00485
O7 0.00086 0.00093 0.00148
O8 0.00174 -0.00364 -0.00280
O9 0.00294 0.00548 -0.01142
O10 -0.00347 -0.00064 0.00471
O11 -0.00006 0.00468 0.00388
O12 0.00275 0.00432 0.00098
O13 -0.00569 0.00145 0.00664
O14 0.00231 -0.01315 -0.01012
O15 -0.00211 0.00035 0.00136
O16 -0.00647 -0.00330 -0.00534
O17 -0.00021 0.00245 0.00015
O18 0.00293 0.00064 -0.00881
O19 -0.00042 0.00003 0.00396
O20 -0.12192 -0.05075 0.04616
O21 -0.08525 0.05768 0.15646
O22 0.00849 -0.00237 -0.00740
O23 0.09124 -0.07037 0.16180
O24 0.00010 0.00000 -0.00374
P1 -0.00543 -0.00470 -0.01019
V1 0.14600 0.22854 -0.45244
Cu1 -0.01461 -0.00960 0.00492
Cu2 -0.00175 0.00048 0.00326
Cu3 -0.00036 0.00039 0.00096
Cu4 0.00799 -0.00875 -0.01875
Cu5 0.00983 -0.00328 0.00978
Cu6 0.00500 -0.01187 0.00701
Cu7 -0.00643 0.00120 -0.01658
Cu8 -0.00114 0.00346 0.00138
Cu9 0.00711 0.00494 0.01302
Cu10 0.01289 0.00069 -0.00464
Cu11 -0.01315 0.00088 0.00590
Cu12 0.00083 -0.00032 -0.00212
Cu13 -0.00247 0.01347 -0.00332
Cu14 0.00119 0.01086 0.01384
Cu15 -0.00059 0.00144 0.00037
Cu16 -0.00314 -0.02011 0.00324
Cu17 -0.00062 0.00065 -0.00046
Cu18 -0.00610 0.00693 0.00899
As1 -0.00030 -0.00194 -0.00706
As2 0.00079 0.00110 0.00913
As3 -0.00275 -0.00530 0.01896
Ta1 -0.00021 -0.00499 0.01564

V1 moved by 0.00367 0.00549 -0.01347
O1 0.00090 0.00784 0.00178
O2 -0.00107 -0.00091 0.00074
O3 0.01619 0.14322 -0.05123
O4 -0.00089 -0.00530 -0.00917
O5 -0.00136 0.00062 -0.01113
O6 0.00450 -0.00095 0.00347
O7 -0.00401 -0.00228 -0.00476
O8 0.00192 0.00428 0.00474
O9 -0.00384 -0.00022 0.00995
O10 -0.00347 -0.00186 0.01163
O11 -0.00047 -0.00078 -0.00207
O12 -0.00265 0.00337 -0.00470
O13 -0.00201 0.00390 -0.00059
O14 0.00030 0.00857 0.00713
O15 0.00044 0.00540 -0.00683
O16 0.01292 0.00377 0.00928
O17 0.00081 0.00225 -0.00072
O18 0.00000 -0.00776 0.01210
O19 0.00038 -0.00529 -0.00293
O20 0.12272 0.05226 -0.06188
O21 0.08744 -0.05968 -0.16103
O22 0.00082 -0.00402 0.00455
O23 -0.08747 0.06682 -0.15702
O24 0.00095 -0.00537 0.00789
P1 0.00010 0.00391 0.00532
V1 -0.15355 -0.22073 0.45055
Cu1 0.01739 0.00829 -0.00270
Cu2 -0.00131 0.00204 0.00090
Cu3 -0.00230 0.00105 -0.00492
Cu4 -0.00598 0.00573 0.01699
Cu5 -0.00974 0.00160 -0.00964
Cu6 -0.00571 0.01288 -0.00442
Cu7 0.00758 -0.00408 0.01921
Cu8 -0.00017 0.00253 -0.00388
Cu9 -0.00764 -0.00456 -0.01167
Cu10 -0.01309 -0.00449 0.00365
Cu11 0.01368 -0.00087 -0.00548
Cu12 0.00054 -0.00039 0.00008
Cu13 0.00283 -0.01408 0.00335
Cu14 -0.00359 -0.00598 -0.01299
Cu15 0.00074 0.00258 -0.00241
Cu16 0.00320 0.01318 -0.00090
Cu17 -0.00064 -0.00059 0.00060
Cu18 0.00539 -0.00980 -0.00656
As1 0.00331 0.00432 0.00749
As2 -0.00255 -0.00414 -0.00869
As3 0.00700 0.00722 -0.01446
Ta1 0.00146 -0.00349 -0.01858

Cu1 moved by 0.01500 -0.00008 0.00003
O1 -0.00178 0.00686 -0.00111
O2 -0.00122 -0.00151 0.00108
O3 0.00221 -0.01491 0.00160
O4 -0.00028 -0.00221 0.00113
O5 0.00049 0.00338 -0.00173
O6 0.00108 -0.00220 -0.00119
O7 -0.00114 -0.00083 -0.00147
O8 0.00183 0.00009 0.00064
O9 0.00060 0.00136 -0.00209
O10 -0.00456 -0.00120 0.00799
O11 -0.00047 0.00325 0.00132
O12 0.04386 -0.00287 0.05200
O13 -0.00379 0.00197 0.00713
O14 0.00094 -0.00313 -0.00181
O15 -0.00628 0.00291 -0.00536
O16 0.00333 0.00135 -0.00021
O17 0.00057 0.00277 -0.00035
O18 0.00484 -0.00389 0.00174
O19 -0.00246 -0.00689 0.00170
O20 0.00235 0.00140 -0.00728
O21 -0.00142 0.00315 0.00301
O22 0.05238 -0.00930 0.03818
O23 -0.00078 -0.00059 -0.00049
O24 0.00122 -0.00398 -0.00075
P1 0.03076 0.01042 0.00280
V1 0.00386 0.02057 -0.00951
Cu1 -0.15085 0.00621 -0.09184
Cu2 -0.00109 0.00085 0.00241
Cu3 0.01784 0.00004 -0.01941
Cu4 0.00309 -0.00302 -0.00482
Cu5 0.01297 -0.00131 0.00436
Cu6 -0.00055 0.00051 0.00106
Cu7 0.00101 -0.00203 0.00082
Cu8 -0.00088 0.00328 -0.00052
Cu9 0.00064 0.00156 0.00095
Cu10 -0.00048 -0.00537 0.00169
Cu11 0.00050 -0.00052 -0.00023
Cu12 -0.00099 0.00090 0.00220
Cu13 0.00116 0.00010 -0.00021
Cu14 -0.00166 0.00247 0.00036
Cu15 0.00131 -0.00263 0.00091
Cu16 -0.00027 -0.00271 0.00218
Cu17 -0.00185 -0.00002 -0.00050
Cu18 -0.00013 -0.00215 0.00193
As1 0.00106 -0.00394 -0.00336
As2 -0.00078 -0.00234 0.00002
As3 -0.00913 0.00741 0.01526
Ta1 0.00295 -0.00322 -0.00020

Cu1 moved by -0.01500 0.00008 -0.00003
O1 0.00310 0.00836 -0.00413
O2 -0.00059 -0.00143 0.00138
O3 -0.00572 0.00827 0.00238
O4 -0.00060 -0.00384 -0.00076
O5 0.00058 0.00075 -0.00260
O6 -0.00091 -0.00199 -0.00011
O7 -0.00205 -0.00049 -0.00180
O8 0.00188 0.00053 0.00124
O9 -0.00146 0.00386 0.00063
O10 -0.00241 -0.00133 0.00838
O11 -0.00007 0.00078 0.00050
O12 -0.04148 0.01037 -0.05174
O13 -0.00370 0.00332 -0.00113
O14 0.00164 -0.00140 -0.00112
O15 0.00481 0.00277 -0.00006
O16 0.00306 -0.00092 0.00411
O17 0.00004 0.00190 -0.00029
O18 -0.00175 -0.00321 0.00173
O19 0.00249 0.00172 -0.00065
O20 0.00443 0.00211 -0.00799
O21 -0.00194 0.00103 0.00082
O22 -0.04490 0.00307 -0.04464
O23 -0.00350 0.00076 -0.00332
O24 -0.00006 -0.00138 0.00469
P1 -0.03612 -0.01114 -0.00719
V1 -0.00300 -0.01822 0.00833
Cu1 0.15298 -0.00724 0.09343
Cu2 -0.00195 0.00165 0.00175
Cu3 -0.01930 0.00134 0.01421
Cu4 -0.00127 0.00040 0.00355
Cu5 -0.01315 -0.00025 -0.00440
Cu6 -0.00019 0.00050 0.00142
Cu7 -0.00024 -0.00084 0.00134
Cu8 -0.00043 0.00274 -0.00197
Cu9 -0.00091 -0.00110 0.00054
Cu10 0.00038 0.00162 -0.00266
Cu11 0.00001 0.00050 0.00069
Cu12 0.00238 -0.00162 -0.00424
Cu13 -0.00079 -0.00079 0.00023
Cu14 -0.00075 0.00214 0.00020
Cu15 -0.00110 0.00662 -0.00295
Cu16 0.00031 -0.00442 0.00026
Cu17 0.00056 0.00009 0.00066
Cu18 -0.00065 -0.00056 0.00051
As1 0.00199 0.00632 0.00372
As2 -0.00097 -0.00071 0.00038
As3 0.01301 -0.00539 -0.01057
Ta1 -0.00165 -0.00525 -0.00276

Cu1 moved by -0.00507 0.01412 -0.00001
O1 0.00200 0.00777 -0.00335
O2 -0.00083 -0.00157 0.00134
O3 -0.00261 0.00093 0.00231
O4 -0.00011 -0.00445 -0.00185
O5 0.00221 0.00086 -0.00358
O6 -0.00158 -0.00138 0.00049
O7 -0.00139 -0.00142 -0.00394
O8 0.00200 0.00032 0.00101
O9 -0.00024 0.00392 0.00151
O10 -0.00375 -0.00138 0.00748
O11 0.00048 0.00066 -0.00188
O12 -0.01609 0.01258 -0.02228
O13 -0.00326 0.00240 0.00162
O14 0.00221 -0.00200 -0.00170
O15 0.00119 0.00252 -0.00210
O16 0.00323 -0.00026 0.00286
O17 0.00003 0.00222 0.00075
O18 0.00007 -0.00423 0.00200
O19 0.00142 0.00066 0.00000
O20 0.00311 0.00156 -0.00779
O21 -0.00193 0.00415 0.00353
O22 -0.01696 0.00736 -0.02273
O23 -0.00220 -0.00012 -0.00181
O24 -0.00007 -0.00241 0.00284
P1 -0.01355 -0.00515 -0.00209
V1 0.00492 -0.00066 -0.00365
Cu1 0.05904 -0.03935 0.03862
Cu2 -0.00168 0.00180 0.00229
Cu3 -0.00822 0.00239 0.00445
Cu4 0.00006 -0.00166 0.00049
Cu5 -0.00387 -0.00148 -0.00087
Cu6 -0.00040 0.00068 0.00165
Cu7 0.00042 -0.00058 0.00099
Cu8 -0.00057 0.00280 -0.00159
Cu9 0.00071 0.00044 0.00141
Cu10 -0.00045 0.00009 -0.00174
Cu11 -0.00102 0.00063 0.00087
Cu12 0.00133 -0.00141 -0.00171
Cu13 -0.00047 0.00017 -0.00007
Cu14 -0.00092 0.00216 0.00005
Cu15 -0.00449 0.00707 -0.00677
Cu16 0.00061 -0.00361 0.00114
Cu17 0.00431 0.00005 -0.00202
Cu18 -0.00065 -0.00099 0.00109
As1 -0.00735 0.01433 0.01526
As2 -0.00090 -0.00058 -0.00028
As3 0.00631 -0.00103 0.00017
Ta1 -0.00012 -0.00479 -0.00243

Cu1 moved by 0.00507 -0.01412 0.00001
O1 -0.00066 0.00747 -0.00191
O2 -0.00099 -0.00137 0.00111
O3 0.00007 -0.00755 0.00088
O4 -0.00073 -0.00164 0.00219
O5 -0.00112 0.00326 -0.00078
O6 0.00175 -0.00284 -0.00179
O7 -0.00180 0.00009 0.00060
O8 0.00172 0.00027 0.00087
O9 -0.00063 0.00128 -0.00300
O10 -0.00321 -0.00115 0.00886
O11 -0.00110 0.00386 0.00362
O12 0.01657 -0.00440 0.01894
O13 -0.00436 0.00295 0.00430
O14 0.00041 -0.00253 -0.00123
O15 -0.00264 0.00316 -0.00330
O16 0.00316 0.00068 0.00107
O17 0.00057 0.00244 -0.00138
O18 0.00299 -0.00289 0.00138
O19 -0.00142 -0.00578 0.00101
O20 0.00371 0.00196 -0.00746
O21 -0.00143 0.00008 0.00030
O22 0.02582 -0.01430 0.01900
O23 -0.00210 0.00029 -0.00199
O24 0.00123 -0.00296 0.00108
P1 0.00765 0.00417 -0.00258
V1 -0.00400 0.00341 0.00229
Cu1 -0.05585 0.03755 -0.03595
Cu2 -0.00136 0.00070 0.00188
Cu3 0.00562 -0.00090 -0.00856
Cu4 0.00179 -0.00098 -0.00184
Cu5 0.00400 -0.00011 0.00095
Cu6 -0.00035 0.00034 0.00087
Cu7 0.00035 -0.00227 0.00116
Cu8 -0.00073 0.00321 -0.00091
Cu9 -0.00100 0.00003 0.00006
Cu10 0.00034 -0.00381 0.00076
Cu11 0.00162 -0.00107 -0.00054
Cu12 0.00008 0.00066 -0.00038
Cu13 0.00084 -0.00089 0.00009
Cu14 -0.00147 0.00242 0.00053
Cu15 0.00460 -0.00303 0.00461
Cu16 -0.00057 -0.00353 0.00131
Cu17 -0.00546 0.00005 0.00210
Cu18 -0.00014 -0.00173 0.00136
As1 0.01015 -0.01167 -0.01448
As2 -0.00084 -0.00245 0.00066
As3 -0.00244 0.00320 0.00478
Ta1 0.00138 -0.00371 -0.00054

Cu1 moved by -0.00367 -0.00549 0.01347
O1 0.00199 0.00932 -0.00514
O2 -0.00134 -0.00152 0.00052
O3 -0.00455 0.00668 0.00276
O4 -0.00055 -0.00211 0.00126
O5 0.00010 0.00155 -0.00121
O6 -0.00003 -0.00183 -0.00078
O7 -0.00133 -0.00141 -0.00082
O8 0.00178 0.00008 0.00020
O9 0.00066 0.00072 -0.00155
O10 -0.00377 -0.00077 0.00761
O11 -0.00120 0.00225 0.00331
O12 0.04333 -0.00290 0.06009
O13 -0.00584 0.00332 0.00741
O14 0.00125 -0.00219 -0.00125
O15 -0.00441 0.00230 -0.00480
O16 0.00257 0.00074 0.00004
O17 0.00056 0.00237 -0.00136
O18 0.00203 -0.00446 0.00343
O19 -0.00232 -0.00591 0.00160
O20 0.00405 0.00207 -0.00721
O21 -0.00256 0.00074 0.00127
O22 0.03135 -0.01165 0.03655
O23 -0.00264 0.00099 -0.00217
O24 0.00121 -0.00322 -0.00041
P1 0.01047 0.00476 -0.00829
V1 -0.00410 -0.01615 0.00274
Cu1 -0.04699 0.01764 -0.13593
Cu2 -0.00120 0.00149 0.00298
Cu3 -0.02097 0.00085 0.00776
Cu4 -0.00049 0.00095 0.00318
Cu5 0.00022 -0.00020 -0.00602
Cu6 -0.00035 0.00062 0.00192
Cu7 0.00052 -0.00193 0.00075
Cu8 -0.00064 0.00324 -0.00010
Cu9 -0.00006 0.00061 0.00040
Cu10 0.00066 -0.00495 0.00160
Cu11 0.00041 -0.00088 -0.00005
Cu12 -0.00040 0.00190 0.00311
Cu13 0.00046 -0.00050 -0.00073
Cu14 -0.00128 0.00170 0.00134
Cu15 0.00300 -0.00334 0.00118
Cu16 -0.00017 -0.00312 0.00188
Cu17 -0.00240 0.00023 0.00015
Cu18 -0.00014 -0.00221 0.00193
As1 0.00401 0.00049 -0.00630
As2 -0.00091 -0.00162 0.00160
As3 -0.00099 0.01143 0.02467
Ta1 0.00105 -0.00617 0.00090

Cu1 moved by 0.00367 0.00549 -0.01347
O1 -0.00068 0.00588 -0.00009
O2 -0.00047 -0.00141 0.00193
O3 0.00105 -0.01324 0.00075
O4 -0.00031 -0.00396 -0.00090
O5 0.00098 0.00259 -0.00310
O6 0.00020 -0.00235 -0.00052
O7 -0.00186 0.00011 -0.00244
O8 0.00195 0.00051 0.00168
O9 -0.00154 0.00451 0.00008
O10 -0.00321 -0.00176 0.00873
O11 0.00065 0.00178 -0.00148
O12 -0.03997 0.01099 -0.06164
O13 -0.00189 0.00202 -0.00157
O14 0.00133 -0.00236 -0.00169
O15 0.00295 0.00337 -0.00063
O16 0.00381 -0.00030 0.00386
O17 0.00005 0.00229 0.00070
O18 0.00112 -0.00258 -0.00012
O19 0.00233 0.00075 -0.00058
O20 0.00272 0.00144 -0.00802
O21 -0.00089 0.00343 0.00259
O22 -0.02442 0.00511 -0.04152
O23 -0.00167 -0.00080 -0.00158
O24 -0.00006 -0.00214 0.00433
P1 -0.01634 -0.00567 0.00363
V1 0.00506 0.01859 -0.00424
Cu1 0.04934 -0.01882 0.13850
Cu2 -0.00184 0.00101 0.00118
Cu3 0.01951 0.00045 -0.01229
Cu4 0.00230 -0.00353 -0.00448
Cu5 -0.00015 -0.00137 0.00608
Cu6 -0.00040 0.00039 0.00057
Cu7 0.00025 -0.00093 0.00141
Cu8 -0.00066 0.00278 -0.00239
Cu9 -0.00022 -0.00014 0.00110
Cu10 -0.00076 0.00120 -0.00259
Cu11 0.00012 0.00087 0.00053
Cu12 0.00180 -0.00260 -0.00515
Cu13 -0.00008 -0.00020 0.00075
Cu14 -0.00111 0.00289 -0.00077
Cu15 -0.00284 0.00735 -0.00322
Cu16 0.00020 -0.00402 0.00057
Cu17 0.00114 -0.00014 -0.00001
Cu18 -0.00065 -0.00051 0.00051
As1 -0.00098 0.00185 0.00669
As2 -0.00083 -0.00141 -0.00119
As3 0.00473 -0.00958 -0.02010
Ta1 0.00026 -0.00230 -0.00384

Cu2 moved by 0.01500 -0.00008 0.00003
O1 0.01556 0.00236 -0.03123
O2 0.00340 -0.00195 0.00324
O3 -0.00128 -0.00303 0.00142
O4 -0.00052 -0.00457 0.00030
O5 0.00130 0.00246 -0.00065
O6 -0.00001 -0.00229 -0.00026
O7 0.01332 -0.01717 -0.02416
O8 0.00280 0.00103 0.00234
O9 -0.00229 0.00390 -0.00247
O10 -0.00046 -0.00014 0.00775
O11 0.00007 0.00141 0.00078
O12 -0.00025 0.00456 -0.00223
O13 -0.00479 0.00252 0.00374
O14 0.00119 -0.00193 -0.00061
O15 -0.00098 0.00365 -0.00283
O16 0.00343 -0.00295 0.00051
O17 0.00080 0.00196 -0.00018
O18 0.00001 -0.00351 -0.00066
O19 -0.00001 -0.00300 0.00003
O20 0.00286 0.00092 -0.00654
O21 -0.00158 0.00242 0.00171
O22 0.00405 -0.00350 -0.00436
O23 -0.00083 -0.00173 -0.00081
O24 0.00380 -0.00166 -0.00071
P1 -0.00284 -0.00084 -0.00309
V1 0.00141 0.00174 -0.00051
Cu1 0.00192 -0.00062 0.00154
Cu2 -0.06545 0.03414 0.04849
Cu3 0.00091 0.00051 -0.00341
Cu4 0.00094 -0.00042 0.00008
Cu5 -0.00115 -0.00060 -0.00037
Cu6 0.00310 -0.00008 0.00230
Cu7 0.00013 -0.00124 0.00093
Cu8 0.00016 0.00263 -0.00146
Cu9 -0.00039 -0.00062 0.00159
Cu10 0.00237 -0.00481 0.00340
Cu11 0.00062 -0.00010 0.00072
Cu12 0.00096 -0.00262 -0.00215
Cu13 0.00003 -0.00038 0.00003
Cu14 -0.00069 0.00286 0.00018
Cu15 0.00002 0.00257 -0.00088
Cu16 0.00729 -0.00630 -0.00559
Cu17 -0.00050 0.00000 0.00006
Cu18 -0.00259 0.00347 -0.00128
As1 -0.00055 0.00380 0.00078
As2 -0.00288 0.00519 -0.00575
As3 0.01888 -0.00346 0.01923
Ta1 -0.00126 -0.01458 0.00105

Cu2 moved by -0.01500 0.00008 -0.00003
O1 -0.01398 0.01349 0.02667
O2 -0.00529 -0.00108 -0.00075
O3 -0.00120 -0.00343 0.00171
O4 -0.00038 -0.00137 0.00020
O5 -0.00032 0.00168 -0.00371
O6 0.00013 -0.00192 -0.00105
O7 -0.01694 0.01533 0.02005
O8 0.00087 -0.00035 -0.00057
O9 0.00138 0.00137 0.00099
O10 -0.00641 -0.00238 0.00855
O11 -0.00067 0.00253 0.00087
O12 0.00032 0.00308 -0.00150
O13 -0.00284 0.00284 0.00239
O14 0.00141 -0.00257 -0.00233
O15 -0.00067 0.00203 -0.00262
O16 0.00294 0.00332 0.00322
O17 -0.00023 0.00268 -0.00052
O18 0.00290 -0.00358 0.00389
O19 -0.00002 -0.00222 0.00103
O20 0.00396 0.00260 -0.00867
O21 -0.00189 0.00183 0.00224
O22 0.00525 -0.00299 0.00153
O23 -0.00348 0.00191 -0.00298
O24 -0.00144 -0.00345 0.00475
P1 -0.00253 0.00006 -0.00185
V1 -0.00052 0.00073 -0.00097
Cu1 0.00105 -0.00059 0.00061
Cu2 0.06150 -0.03153 -0.04420
Cu3 -0.00354 0.00093 -0.00056
Cu4 0.00093 -0.00218 -0.00144
Cu5 0.00110 -0.00097 0.00042
Cu6 -0.00446 0.00099 0.00002
Cu7 0.00061 -0.00162 0.00122
Cu8 -0.00147 0.00339 -0.00102
Cu9 0.00007 0.00107 -0.00012
Cu10 -0.00248 0.00116 -0.00458
Cu11 -0.00009 0.00014 -0.00023
Cu12 0.00035 0.00205 0.00012
Cu13 0.00035 -0.00032 -0.00002
Cu14 -0.00170 0.00174 0.00041
Cu15 0.00017 0.00145 -0.00115
Cu16 -0.00721 -0.00089 0.00790
Cu17 -0.00078 0.00006 0.00006
Cu18 0.00181 -0.00609 0.00368
As1 0.00386 -0.00166 0.00006
As2 0.00144 -0.00816 0.00632
As3 -0.01439 0.00535 -0.01439
Ta1 0.00251 0.00558 -0.00368

Cu2 moved by -0.00507 0.01412 -0.00001
O1 -0.02035 0.02662 0.05790
O2 -0.00817 0.00038 -0.00069
O3 -0.00120 -0.00381 0.00184
O4 -0.00179 0.00144 0.00182
O5 -0.00100 0.00270 -0.00363
O6 -0.00234 -0.00204 0.00098
O7 -0.01998 0.03526 0.03091
O8 0.00128 0.00229 -0.00002
O9 0.00088 0.00318 -0.00006
O10 -0.00439 -0.00062 0.00957
O11 -0.00153 0.00256 -0.00156
O12 -0.00006 0.00124 -0.00144
O13 -0.00295 0.00252 0.00136
O14 -0.00010 -0.00306 0.00050
O15 -0.00134 0.00217 -0.00348
O16 0.00190 0.00332 0.00247
O17 -0.00156 0.00051 -0.00037
O18 0.00188 -0.00325 0.00229
O19 0.00030 -0.00359 0.00038
O20 0.00389 0.00228 -0.00784
O21 -0.00207 0.00217 0.00189
O22 0.00437 -0.00288 -0.00074
O23 -0.00214 0.00095 -0.00213
O24 0.00005 -0.00293 0.00178
P1 -0.00192 0.00180 -0.00124
V1 -0.00083 0.00143 -0.00173
Cu1 0.00095 -0.00018 0.00122
Cu2 0.05053 -0.10789 -0.09026
Cu3 -0.00314 0.00000 -0.00027
Cu4 0.00176 -0.00023 -0.00046
Cu5 0.00074 -0.00103 0.00156
Cu6 -0.00150 -0.00043 0.00080
Cu7 0.00052 -0.00164 0.00079
Cu8 -0.00064 0.00360 -0.00093
Cu9 -0.00228 0.00104 -0.00313
Cu10 -0.00435 0.00845 -0.01152
Cu11 0.00057 -0.00006 -0.00038
Cu12 -0.00274 0.00881 0.00448
Cu13 0.00007 -0.00057 0.00005
Cu14 -0.00148 0.00285 0.00069
Cu15 0.00078 0.00210 -0.00091
Cu16 -0.00518 -0.00388 0.00351
Cu17 -0.00092 0.00015 0.00000
Cu18 -0.00069 -0.00186 0.00209
As1 0.01107 -0.00890 0.01230
As2 0.01701 0.00781 -0.00470
As3 -0.00361 -0.00110 -0.00171
Ta1 0.00170 0.02235 -0.00194

Cu2 moved by 0.00507 -0.01412 0.00001
O1 0.02127 -0.01106 -0.06024
O2 0.00646 -0.00402 0.00384
O3 -0.00129 -0.00264 0.00129
O4 0.00086 -0.00726 -0.00125
O5 0.00199 0.00146 -0.00071
O6 0.00249 -0.00216 -0.00228
O7 0.01742 -0.03810 -0.03735
O8 0.00238 -0.00165 0.00188
O9 -0.00178 0.00208 -0.00138
O10 -0.00251 -0.00186 0.00678
O11 0.00094 0.00140 0.00324
O12 0.00010 0.00638 -0.00226
O13 -0.00470 0.00283 0.00478
O14 0.00258 -0.00143 -0.00330
O15 -0.00031 0.00348 -0.00198
O16 0.00440 -0.00282 0.00124
O17 0.00217 0.00413 -0.00032
O18 0.00109 -0.00386 0.00095
O19 -0.00033 -0.00165 0.00069
O20 0.00293 0.00125 -0.00738
O21 -0.00139 0.00208 0.00207
O22 0.00498 -0.00362 -0.00202
O23 -0.00213 -0.00077 -0.00165
O24 0.00118 -0.00232 0.00234
P1 -0.00341 -0.00253 -0.00370
V1 0.00171 0.00101 0.00026
Cu1 0.00200 -0.00102 0.00090
Cu2 -0.05334 0.11123 0.09420
Cu3 0.00051 0.00144 -0.00372
Cu4 0.00010 -0.00235 -0.00087
Cu5 -0.00079 -0.00054 -0.00150
Cu6 0.00068 0.00140 0.00167
Cu7 0.00025 -0.00122 0.00135
Cu8 -0.00067 0.00242 -0.00154
Cu9 0.00200 -0.00061 0.00467
Cu10 0.00390 -0.01143 0.00959
Cu11 -0.00004 0.00010 0.00085
Cu12 0.00416 -0.00960 -0.00664
Cu13 0.00029 -0.00013 -0.00004
Cu14 -0.00092 0.00173 -0.00009
Cu15 -0.00059 0.00192 -0.00112
Cu16 0.00515 -0.00325 -0.00106
Cu17 -0.00033 -0.00009 0.00012
Cu18 -0.00006 -0.00089 0.00039
As1 -0.00789 0.01099 -0.01159
As2 -0.01891 -0.01095 0.00527
As3 0.00772 0.00313 0.00615
Ta1 -0.00032 -0.03063 -0.00049

Cu2 moved by -0.00367 -0.00549 0.01347
O1 -0.02737 0.02983 0.08884
O2 0.00539 0.00010 0.00213
O3 -0.00126 -0.00378 0.00125
O4 -0.00138 -0.00325 0.00144
O5 -0.00152 0.00233 -0.00289
O6 0.00326 -0.00132 -0.00276
O7 -0.01695 0.02328 0.04335
O8 0.00325 0.00040 0.00180
O9 -0.00098 0.00231 0.00004
O10 -0.00507 -0.00132 0.00915
O11 -0.00052 0.00211 -0.00085
O12 0.00147 0.00542 -0.00382
O13 -0.00295 0.00257 0.00145
O14 0.00038 -0.00140 -0.00139
O15 -0.00034 0.00267 -0.00249
O16 0.00315 0.00332 0.00557
O17 0.00231 0.00522 -0.00022
O18 0.00229 -0.00342 0.00264
O19 0.00074 -0.00247 0.00000
O20 0.00376 0.00233 -0.00813
O21 -0.00161 0.00178 0.00179
O22 0.00395 -0.00334 -0.00121
O23 -0.00208 -0.00001 -0.00200
O24 -0.00025 -0.00363 0.00447
P1 -0.00522 -0.00046 -0.00109
V1 0.00062 0.00116 0.00086
Cu1 0.00181 -0.00046 0.00193
Cu2 0.04432 -0.04179 -0.16063
Cu3 -0.00533 0.00100 0.00074
Cu4 0.00131 -0.00166 -0.00168
Cu5 0.00200 -0.00052 0.00403
Cu6 -0.00233 0.00048 0.00037
Cu7 0.00007 -0.00166 0.00244
Cu8 -0.00115 0.00280 -0.00194
Cu9 0.00251 -0.00063 0.00489
Cu10 0.00454 -0.01282 0.00515
Cu11 -0.00025 0.00011 0.00116
Cu12 0.00099 -0.00030 -0.00705
Cu13 0.00018 -0.00037 0.00068
Cu14 -0.00106 0.00192 -0.00068
Cu15 -0.00015 0.00197 -0.00031
Cu16 -0.00605 -0.00253 0.00312
Cu17 -0.00069 -0.00008 0.00104
Cu18 0.00080 -0.00269 0.00095
As1 0.01097 0.00249 0.02000
As2 -0.02052 -0.01715 0.00439
As3 0.00228 0.00311 -0.00304
Ta1 0.00272 0.00838 -0.01348

Cu2 moved by 0.00367 0.00549 -0.01347
O1 0.02701 -0.01089 -0.08880
O2 -0.00701 -0.00373 0.00073
O3 -0.00122 -0.00266 0.00188
O4 0.00051 -0.00263 -0.00108
O5 0.00255 0.00181 -0.00145
O6 -0.00306 -0.00287 0.00143
O7 0.01437 -0.02696 -0.04872
O8 0.00048 0.00023 0.00001
O9 0.00010 0.00295 -0.00147
O10 -0.00177 -0.00119 0.00718
O11 -0.00006 0.00182 0.00254
O12 -0.00144 0.00221 0.00010
O13 -0.00469 0.00278 0.00467
O14 0.00216 -0.00305 -0.00146
O15 -0.00131 0.00299 -0.00298
O16 0.00316 -0.00296 -0.00188
O17 -0.00169 -0.00056 -0.00045
O18 0.00065 -0.00370 0.00060
O19 -0.00078 -0.00277 0.00106
O20 0.00306 0.00120 -0.00711
O21 -0.00186 0.00248 0.00217
O22 0.00541 -0.00315 -0.00154
O23 -0.00220 0.00020 -0.00179
O24 0.00152 -0.00170 -0.00034
P1 -0.00011 -0.00027 -0.00382
V1 0.00030 0.00127 -0.00230
Cu1 0.00114 -0.00075 0.00020
Cu2 -0.04605 0.04375 0.16163
Cu3 0.00266 0.00046 -0.00470
Cu4 0.00056 -0.00093 0.00034
Cu5 -0.00202 -0.00104 -0.00392
Cu6 0.00156 0.00051 0.00212
Cu7 0.00070 -0.00120 -0.00029
Cu8 -0.00016 0.00321 -0.00053
Cu9 -0.00275 0.00104 -0.00334
Cu10 -0.00498 0.00975 -0.00654
Cu11 0.00077 -0.00007 -0.00068
Cu12 0.00038 -0.00035 0.00500
Cu13 0.00019 -0.00033 -0.00067
Cu14 -0.00133 0.00267 0.00127
Cu15 0.00034 0.00205 -0.00173
Cu16 0.00609 -0.00462 -0.00067
Cu17 -0.00057 0.00014 -0.00091
Cu18 -0.00156 0.00000 0.00152
As1 -0.00799 -0.00046 -0.01952
As2 0.01854 0.01387 -0.00389
As3 0.00180 -0.00112 0.00748
Ta1 -0.00138 -0.01742 0.01067

Cu3 moved by 0.01500 -0.00008 0.00003
O1 0.00889 -0.00416 -0.00612
O2 -0.00090 0.00023 0.00175
O3 -0.00325 -0.00450 0.00303
O4 -0.00024 -0.00273 0.00006
O5 0.00006 0.00199 -0.00213
O6 -0.00030 -0.00107 -0.00051
O7 -0.00162 -0.00104 -0.00201
O8 0.00242 0.00005 0.00112
O9 -0.00187 0.00057 0.00049
O10 -0.00559 -0.00161 0.00867
O11 0.00063 0.00196 0.00036
O12 0.00573 0.00423 -0.00092
O13 0.03769 -0.00014 0.04294
O14 0.00212 -0.00056 -0.00214
O15 -0.00033 0.00173 -0.00806
O16 0.00509 -0.00009 0.00424
O17 0.00036 0.00302 0.00044
O18 0.03415 -0.01139 0.04769
O19 0.00169 -0.00548 -0.00127
O20 0.00239 0.00160 -0.00785
O21 -0.00186 0.00138 0.00145
O22 0.00549 -0.00434 0.00046
O23 -0.00245 0.00151 -0.00449
O24 -0.00202 -0.00280 0.00142
P1 -0.01666 0.00608 0.01188
V1 0.00235 0.00224 0.00135
Cu1 0.01944 -0.00128 -0.01604
Cu2 0.00071 0.00013 -0.00224
Cu3 -0.13558 0.00495 -0.08349
Cu4 0.00144 -0.00173 -0.00027
Cu5 0.01197 -0.00073 0.00449
Cu6 -0.00173 0.00173 0.00421
Cu7 0.00160 -0.00614 0.00271
Cu8 -0.00081 0.00375 -0.00049
Cu9 0.00056 0.00052 0.00072
Cu10 -0.00027 -0.00180 -0.00035
Cu11 -0.00071 -0.00003 0.00000
Cu12 0.00061 -0.00037 -0.00144
Cu13 0.00104 0.00086 -0.00007
Cu14 -0.00138 -0.00068 0.00223
Cu15 0.00056 0.00159 -0.00107
Cu16 -0.00025 -0.00326 0.00165
Cu17 -0.00057 0.00002 -0.00033
Cu18 -0.00020 -0.00210 0.00167
As1 0.00177 0.00046 -0.00010
As2 -0.00181 -0.00687 -0.00329
As3 0.02852 0.00971 0.00852
Ta1 0.00315 0.01462 -0.00884

Cu3 moved by -0.01500 0.00008 -0.00003
O1 -0.00638 0.01949 -0.00016
O2 -0.00089 -0.00315 0.00071
O3 0.00081 -0.00190 0.00009
O4 -0.00062 -0.00335 0.00027
O5 0.00103 0.00216 -0.00220
O6 0.00044 -0.00322 -0.00081
O7 -0.00156 -0.00031 -0.00130
O8 0.00131 0.00053 0.00072
O9 0.00092 0.00465 -0.00195
O10 -0.00134 -0.00090 0.00770
O11 -0.00118 0.00195 0.00146
O12 -0.00593 0.00340 -0.00310
O13 -0.04380 0.00553 -0.03342
O14 0.00038 -0.00391 -0.00073
O15 -0.00138 0.00395 0.00272
O16 0.00129 0.00058 -0.00036
O17 0.00026 0.00162 -0.00109
O18 -0.03245 0.00462 -0.04776
O19 -0.00177 0.00030 0.00234
O20 0.00445 0.00193 -0.00741
O21 -0.00158 0.00286 0.00249
O22 0.00375 -0.00208 -0.00309
O23 -0.00187 -0.00130 0.00064
O24 0.00304 -0.00256 0.00260
P1 0.01175 -0.00696 -0.01714
V1 -0.00144 0.00013 -0.00272
Cu1 -0.01771 0.00011 0.01946
Cu2 -0.00375 0.00240 0.00635
Cu3 0.13287 -0.00405 0.07987
Cu4 0.00040 -0.00087 -0.00104
Cu5 -0.01186 -0.00084 -0.00424
Cu6 0.00097 -0.00070 -0.00166
Cu7 -0.00088 0.00334 -0.00058
Cu8 -0.00049 0.00227 -0.00199
Cu9 -0.00084 -0.00008 0.00076
Cu10 0.00018 -0.00202 -0.00059
Cu11 0.00126 0.00004 0.00046
Cu12 0.00077 -0.00033 -0.00054
Cu13 -0.00067 -0.00158 0.00008
Cu14 -0.00101 0.00523 -0.00164
Cu15 -0.00040 0.00244 -0.00099
Cu16 0.00028 -0.00387 0.00080
Cu17 -0.00067 0.00011 0.00048
Cu18 -0.00059 -0.00063 0.00078
As1 0.00118 0.00199 0.00058
As2 -0.00006 0.00389 0.00379
As3 -0.02430 -0.00787 -0.00441
Ta1 -0.00188 -0.02303 0.00575

Cu3 moved by -0.00507 0.01412 -0.00001
O1 -0.00078 0.01195 -0.00169
O2 0.00079 -0.00277 -0.00020
O3 -0.00019 -0.00271 0.00090
O4 -0.00075 -0.00320 0.00118
O5 0.00059 0.00200 -0.00215
O6 0.00086 -0.00326 -0.00355
O7 -0.00141 -0.00062 -0.00164
O8 0.00190 -0.00036 -0.00138
O9 0.00018 0.00457 -0.00077
O10 -0.00299 -0.00139 0.00792
O11 -0.00198 0.00257 0.00201
O12 -0.00211 0.00277 -0.00204
O13 -0.02148 0.01115 -0.01675
O14 0.00082 -0.00002 0.00055
O15 -0.00150 0.00273 -0.00175
O16 0.00303 0.00002 0.00175
O17 0.00064 0.00115 -0.00221
O18 -0.01066 0.00589 -0.01825
O19 -0.00019 -0.00062 0.00269
O20 0.00313 0.00154 -0.00830
O21 -0.00056 0.00223 0.00157
O22 0.00500 -0.00355 -0.00198
O23 -0.00190 -0.00070 -0.00088
O24 0.00172 -0.00256 0.00233
P1 0.00214 -0.00188 -0.00335
V1 -0.00035 0.00081 -0.00177
Cu1 -0.00544 0.00101 0.00776
Cu2 -0.00249 0.00086 0.00345
Cu3 0.04799 -0.03375 0.03288
Cu4 0.00083 -0.00084 -0.00042
Cu5 -0.00345 -0.00144 -0.00112
Cu6 0.00031 -0.00061 0.00056
Cu7 -0.00430 0.00378 -0.00447
Cu8 -0.00018 0.00307 -0.00120
Cu9 -0.00065 0.00071 0.00053
Cu10 0.00023 -0.00213 -0.00060
Cu11 0.00508 -0.00037 -0.00188
Cu12 0.00057 -0.00015 -0.00049
Cu13 0.00099 -0.00013 0.00060
Cu14 -0.00166 0.00392 -0.00073
Cu15 0.00022 0.00281 -0.00123
Cu16 0.00011 -0.00378 0.00106
Cu17 -0.00120 -0.00106 -0.00039
Cu18 -0.00057 -0.00108 0.00115
As1 0.00144 0.00223 -0.00004
As2 -0.00947 0.01145 0.01565
As3 -0.00760 -0.00434 0.00139
Ta1 0.00529 -0.00588 -0.00471

Cu3 moved by 0.00507 -0.01412 0.00001
O1 0.00217 0.00346 -0.00362
O2 -0.00260 -0.00015 0.00269
O3 -0.00228 -0.00373 0.00223
O4 -0.00010 -0.00287 -0.00085
O5 0.00050 0.00215 -0.00217
O6 -0.00063 -0.00167 0.00229
O7 -0.00178 -0.00070 -0.00166
O8 0.00182 0.00097 0.00329
O9 -0.00110 0.00065 -0.00063
O10 -0.00393 -0.00114 0.00843
O11 0.00142 0.00137 -0.00019
O12 0.00197 0.00490 -0.00185
O13 0.01413 -0.00523 0.02362
O14 0.00167 -0.00450 -0.00337
O15 -0.00019 0.00296 -0.00352
O16 0.00335 0.00044 0.00211
O17 -0.00005 0.00353 0.00158
O18 0.01318 -0.01333 0.02102
O19 0.00013 -0.00449 -0.00160
O20 0.00369 0.00198 -0.00694
O21 -0.00291 0.00200 0.00236
O22 0.00438 -0.00294 -0.00066
O23 -0.00241 0.00093 -0.00300
O24 -0.00070 -0.00280 0.00172
P1 -0.00708 0.00083 -0.00205
V1 0.00129 0.00160 0.00042
Cu1 0.00832 -0.00231 -0.00548
Cu2 -0.00058 0.00167 0.00074
Cu3 -0.05080 0.03579 -0.03700
Cu4 0.00102 -0.00176 -0.00091
Cu5 0.00328 -0.00011 0.00124
Cu6 -0.00109 0.00165 0.00201
Cu7 0.00510 -0.00663 0.00673
Cu8 -0.00113 0.00294 -0.00130
Cu9 0.00037 -0.00025 0.00095
Cu10 -0.00034 -0.00166 -0.00035
Cu11 -0.00465 0.00038 0.00240
Cu12 0.00081 -0.00056 -0.00152
Cu13 -0.00060 -0.00059 -0.00057
Cu14 -0.00072 0.00060 0.00132
Cu15 -0.00006 0.00121 -0.00083
Cu16 -0.00007 -0.00335 0.00139
Cu17 -0.00011 0.00142 0.00061
Cu18 -0.00021 -0.00164 0.00130
As1 0.00149 0.00019 0.00053
As2 0.00784 -0.01471 -0.01555
As3 0.01224 0.00643 0.00295
Ta1 -0.00403 -0.00292 0.00173

Cu3 moved by -0.00367 -0.00549 0.01347
O1 -0.00565 0.01791 0.00046
O2 -0.00128 -0.00237 0.00200
O3 -0.00015 -0.00085 -0.00038
O4 -0.00018 -0.00296 -0.00068
O5 0.00012 0.00208 -0.00267
O6 -0.00082 -0.00258 0.00188
O7 -0.00162 -0.00084 -0.00228
O8 0.00211 -0.00070 0.00122
O9 -0.00203 0.00138 -0.00026
O10 -0.00190 -0.00087 0.00827
O11 -0.00016 0.00198 0.00087
O12 0.00069 0.00273 -0.00034
O13 0.02330 -0.00293 0.04614
O14 0.00023 -0.00382 -0.00057
O15 -0.00114 0.00266 -0.00693
O16 0.00200 0.00123 -0.00015
O17 0.00017 0.00311 0.00074
O18 0.03263 -0.01516 0.06694
O19 0.00126 -0.00628 -0.00060
O20 0.00327 0.00234 -0.00779
O21 -0.00176 0.00220 0.00207
O22 0.00485 -0.00319 0.00189
O23 -0.00271 0.00052 -0.00384
O24 -0.00098 -0.00369 0.00119
P1 -0.00440 0.01117 0.02140
V1 0.00081 -0.00082 0.00141
Cu1 -0.01849 -0.00014 0.01166
Cu2 -0.00325 0.00302 0.00602
Cu3 -0.04284 0.01939 -0.15100
Cu4 0.00135 -0.00106 0.00018
Cu5 0.00097 -0.00059 -0.00528
Cu6 -0.00111 0.00265 0.00553
Cu7 0.00329 -0.00669 0.00268
Cu8 -0.00073 0.00329 -0.00040
Cu9 -0.00009 0.00002 0.00002
Cu10 -0.00025 -0.00272 0.00064
Cu11 -0.00122 0.00030 0.00009
Cu12 0.00052 -0.00014 0.00019
Cu13 0.00020 0.00003 -0.00036
Cu14 -0.00026 -0.00072 0.00230
Cu15 0.00021 0.00172 -0.00165
Cu16 -0.00013 -0.00314 0.00245
Cu17 -0.00073 -0.00040 -0.00012
Cu18 -0.00008 -0.00223 0.00210
As1 0.00142 0.00129 0.00167
As2 0.00147 -0.00096 -0.00571
As3 0.01777 0.00755 -0.00340
Ta1 -0.00467 -0.02270 0.00241

Cu3 moved by 0.00367 0.00549 -0.01347
O1 0.00819 -0.00264 -0.00617
O2 -0.00052 -0.00056 0.00044
O3 -0.00231 -0.00555 0.00352
O4 -0.00068 -0.00311 0.00105
O5 0.00097 0.00207 -0.00165
O6 0.00098 -0.00172 -0.00321
O7 -0.00157 -0.00048 -0.00103
O8 0.00161 0.00128 0.00061
O9 0.00108 0.00380 -0.00114
O10 -0.00499 -0.00164 0.00808
O11 -0.00039 0.00192 0.00095
O12 -0.00089 0.00486 -0.00341
O13 -0.02862 0.00856 -0.03777
O14 0.00235 -0.00066 -0.00228
O15 -0.00056 0.00303 0.00163
O16 0.00439 -0.00078 0.00398
O17 0.00044 0.00155 -0.00138
O18 -0.03301 0.00796 -0.06696
O19 -0.00133 0.00110 0.00168
O20 0.00357 0.00119 -0.00746
O21 -0.00168 0.00205 0.00186
O22 0.00456 -0.00328 -0.00445
O23 -0.00159 -0.00031 -0.00002
O24 0.00192 -0.00165 0.00282
P1 -0.00037 -0.01185 -0.02639
V1 0.00007 0.00320 -0.00278
Cu1 0.02032 -0.00095 -0.00901
Cu2 0.00024 -0.00054 -0.00188
Cu3 0.04083 -0.01846 0.14774
Cu4 0.00049 -0.00154 -0.00150
Cu5 -0.00107 -0.00099 0.00544
Cu6 0.00034 -0.00164 -0.00300
Cu7 -0.00253 0.00384 -0.00054
Cu8 -0.00057 0.00273 -0.00208
Cu9 -0.00018 0.00043 0.00147
Cu10 0.00014 -0.00108 -0.00159
Cu11 0.00174 -0.00029 0.00037
Cu12 0.00086 -0.00056 -0.00218
Cu13 0.00017 -0.00075 0.00037
Cu14 -0.00215 0.00528 -0.00170
Cu15 -0.00003 0.00230 -0.00041
Cu16 0.00016 -0.00400 0.00000
Cu17 -0.00053 0.00050 0.00025
Cu18 -0.00070 -0.00050 0.00036
As1 0.00153 0.00113 -0.00122
As2 -0.00330 -0.00199 0.00620
As3 -0.01328 -0.00552 0.00774
Ta1 0.00590 0.01428 -0.00532

Cu4 moved by 0.01500 -0.00008 0.00003
O1 0.00065 0.00785 -0.00292
O2 -0.00013 -0.00124 0.00241
O3 0.01585 -0.01044 -0.02809
O4 0.00004 -0.00347 0.00043
O5 0.00481 0.00210 -0.00057
O6 0.00060 -0.00267 -0.00090
O7 -0.00003 -0.00003 0.00017
O8 0.01674 -0.01492 -0.01778
O9 -0.00048 0.00220 -0.00133
O10 -0.00347 -0.00210 0.00909
O11 -0.00031 0.00197 0.00129
O12 -0.00517 0.00332 -0.00495
O13 -0.00407 0.00193 -0.00165
O14 0.00146 -0.00204 -0.00199
O15 -0.00053 0.00284 -0.00393
O16 0.00440 -0.00094 0.00266
O17 0.00042 0.00084 -0.00039
O18 0.00109 -0.00297 0.00127
O19 -0.00224 0.00059 -0.00196
O20 0.00623 0.00327 -0.00735
O21 -0.00174 0.00229 0.00205
O22 0.00407 -0.00347 -0.00077
O23 -0.00062 -0.00329 -0.00288
O24 0.00026 -0.00170 0.00162
P1 0.01353 -0.00534 0.01631
V1 -0.00189 -0.00917 0.00193
Cu1 0.00364 -0.00075 0.00004
Cu2 -0.00153 0.00213 0.00287
Cu3 -0.00082 0.00079 -0.00134
Cu4 -0.06055 0.03317 0.04204
Cu5 -0.00167 -0.00033 -0.00036
Cu6 -0.00010 -0.00181 0.00008
Cu7 0.00019 -0.00064 0.00135
Cu8 0.00654 0.00026 -0.00762
Cu9 -0.00014 0.00011 0.00078
Cu10 0.00042 -0.00123 -0.00084
Cu11 0.00031 -0.00004 0.00025
Cu12 0.00634 -0.00055 -0.00020
Cu13 -0.00016 -0.00123 0.00101
Cu14 0.00119 -0.00210 0.00544
Cu15 -0.00023 0.00216 -0.00113
Cu16 0.00088 -0.00412 0.00072
Cu17 -0.00019 -0.00014 0.00072
Cu18 -0.00274 0.00426 -0.00191
As1 -0.00124 0.00672 -0.00540
As2 -0.00351 0.00141 0.00038
As3 0.00209 0.00055 0.00205
Ta1 0.00178 -0.00399 -0.00069

Cu4 moved by -0.01500 0.00008 -0.00003
O1 0.00071 0.00741 -0.00233
O2 -0.00157 -0.00169 0.00008
O3 -0.01857 0.00326 0.03056
O4 -0.00087 -0.00259 -0.00003
O5 -0.00364 0.00213 -0.00380
O6 -0.00039 -0.00154 -0.00025
O7 -0.00309 -0.00138 -0.00337
O8 -0.01258 0.01602 0.02044
O9 -0.00043 0.00308 -0.00012
O10 -0.00351 -0.00042 0.00723
O11 -0.00021 0.00196 0.00053
O12 0.00533 0.00436 0.00128
O13 -0.00354 0.00344 0.00784
O14 0.00115 -0.00250 -0.00096
O15 -0.00198 0.00269 -0.00161
O16 0.00198 0.00143 0.00119
O17 0.00021 0.00369 -0.00038
O18 0.00181 -0.00413 0.00199
O19 0.00223 -0.00586 0.00307
O20 0.00051 0.00026 -0.00784
O21 -0.00172 0.00192 0.00191
O22 0.00526 -0.00301 -0.00205
O23 -0.00368 0.00353 -0.00078
O24 0.00089 -0.00367 0.00248
P1 -0.01914 0.00465 -0.02157
V1 0.00285 0.01206 -0.00370
Cu1 -0.00073 -0.00049 0.00208
Cu2 -0.00154 0.00037 0.00133
Cu3 -0.00186 0.00062 -0.00265
Cu4 0.06264 -0.03580 -0.04344
Cu5 0.00170 -0.00125 0.00052
Cu6 -0.00058 0.00270 0.00244
Cu7 0.00055 -0.00222 0.00078
Cu8 -0.00787 0.00582 0.00527
Cu9 -0.00015 0.00035 0.00072
Cu10 -0.00053 -0.00258 -0.00013
Cu11 0.00023 0.00008 0.00024
Cu12 -0.00419 0.00000 -0.00160
Cu13 0.00058 0.00053 -0.00098
Cu14 -0.00361 0.00657 -0.00467
Cu15 0.00041 0.00186 -0.00092
Cu16 -0.00084 -0.00301 0.00171
Cu17 -0.00108 0.00019 -0.00061
Cu18 0.00195 -0.00714 0.00443
As1 0.00388 -0.00437 0.00571
As2 0.00141 -0.00418 -0.00035
As3 0.00214 0.00141 0.00250
Ta1 -0.00049 -0.00455 -0.00215

Cu4 moved by -0.00507 0.01412 -0.00001
O1 0.00072 0.00706 -0.00242
O2 -0.00221 -0.00092 -0.00013
O3 -0.02394 0.02226 0.05961
O4 -0.00209 -0.00463 0.00018
O5 -0.00647 0.00354 -0.00393
O6 -0.00109 -0.00154 -0.00269
O7 -0.00229 0.00106 -0.00262
O8 -0.01642 0.03870 0.03400
O9 0.00000 0.00185 -0.00084
O10 -0.00330 -0.00063 0.00803
O11 -0.00241 0.00182 0.00233
O12 0.00167 0.00435 -0.00100
O13 -0.00418 0.00332 0.00412
O14 0.00084 -0.00231 -0.00165
O15 -0.00059 0.00252 -0.00327
O16 0.00308 0.00088 0.00167
O17 -0.00092 0.00637 0.00085
O18 0.00166 -0.00580 0.00237
O19 0.00139 -0.00240 0.00130
O20 0.00296 0.00217 -0.00650
O21 -0.00220 0.00126 0.00318
O22 0.00536 -0.00319 -0.00314
O23 -0.00457 0.00358 -0.00146
O24 0.00009 -0.00320 0.00132
P1 -0.00803 -0.00216 -0.00702
V1 0.00130 0.02385 -0.00167
Cu1 -0.00089 -0.00149 0.00295
Cu2 -0.00070 0.00231 0.00222
Cu3 -0.00191 0.00099 -0.00193
Cu4 0.05347 -0.11856 -0.08855
Cu5 0.00142 -0.00153 0.00240
Cu6 -0.00383 0.00978 0.00651
Cu7 0.00110 -0.00142 0.00123
Cu8 -0.00586 0.00266 0.00089
Cu9 -0.00030 0.00011 0.00081
Cu10 -0.00046 -0.00145 -0.00004
Cu11 -0.00010 0.00008 0.00016
Cu12 -0.00065 -0.00115 -0.00137
Cu13 -0.00185 0.00080 -0.00405
Cu14 -0.00639 0.01498 -0.01194
Cu15 0.00017 0.00188 -0.00123
Cu16 -0.00004 -0.00291 0.00160
Cu17 -0.00043 0.00000 -0.00051
Cu18 -0.00060 -0.00179 0.00197
As1 0.01890 0.01086 -0.00473
As2 0.00839 -0.01080 0.01222
As3 0.00266 0.00295 0.00308
Ta1 -0.00042 -0.00408 -0.00232

Cu4 moved by 0.00507 -0.01412 0.00001
O1 0.00064 0.00819 -0.00284
O2 0.00049 -0.00203 0.00260
O3 0.02213 -0.02960 -0.05991
O4 0.00123 -0.00142 0.00022
O5 0.00744 0.00129 -0.00106
O6 0.00128 -0.00269 0.00153
O7 -0.00085 -0.00242 -0.00067
O8 0.01956 -0.03653 -0.02903
O9 -0.00091 0.00344 -0.00062
O10 -0.00366 -0.00191 0.00831
O11 0.00187 0.00208 -0.00051
O12 -0.00168 0.00332 -0.00276
O13 -0.00344 0.00204 0.00194
O14 0.00175 -0.00223 -0.00131
O15 -0.00117 0.00305 -0.00224
O16 0.00327 -0.00041 0.00219
O17 0.00157 -0.00192 -0.00169
O18 0.00126 -0.00127 0.00087
O19 -0.00142 -0.00279 -0.00027
O20 0.00385 0.00132 -0.00875
O21 -0.00118 0.00294 0.00070
O22 0.00398 -0.00329 0.00033
O23 0.00034 -0.00345 -0.00222
O24 0.00105 -0.00214 0.00277
P1 0.00278 0.00130 0.00224
V1 -0.00047 -0.02145 -0.00019
Cu1 0.00382 0.00025 -0.00081
Cu2 -0.00236 0.00018 0.00195
Cu3 -0.00076 0.00042 -0.00204
Cu4 -0.05214 0.11558 0.08775
Cu5 -0.00142 -0.00006 -0.00226
Cu6 0.00305 -0.00868 -0.00385
Cu7 -0.00035 -0.00143 0.00091
Cu8 0.00462 0.00335 -0.00339
Cu9 0.00001 0.00034 0.00070
Cu10 0.00038 -0.00234 -0.00094
Cu11 0.00063 -0.00005 0.00033
Cu12 0.00208 0.00049 -0.00061
Cu13 0.00223 -0.00147 0.00401
Cu14 0.00442 -0.01134 0.01359
Cu15 -0.00001 0.00214 -0.00080
Cu16 0.00008 -0.00424 0.00082
Cu17 -0.00083 0.00005 0.00065
Cu18 -0.00024 -0.00091 0.00046
As1 -0.01579 -0.00832 0.00504
As2 -0.01036 0.00808 -0.01203
As3 0.00154 -0.00104 0.00146
Ta1 0.00171 -0.00443 -0.00056

Cu4 moved by -0.00367 -0.00549 0.01347
O1 0.00066 0.00704 -0.00304
O2 -0.00279 -0.00132 0.00047
O3 -0.02797 0.01718 0.08064
O4 0.00149 -0.00022 0.00012
O5 0.00623 0.00467 -0.00235
O6 -0.00011 -0.00194 -0.00211
O7 -0.00044 -0.00047 -0.00103
O8 -0.01146 0.02238 0.04189
O9 0.00019 0.00273 -0.00099
O10 -0.00330 -0.00071 0.00775
O11 0.00262 0.00266 -0.00098
O12 0.00080 0.00396 -0.00087
O13 -0.00444 0.00255 0.00354
O14 0.00129 -0.00235 -0.00151
O15 -0.00304 0.00207 -0.00138
O16 0.00385 -0.00035 0.00238
O17 -0.00057 0.00208 0.00097
O18 0.00251 -0.00227 -0.00041
O19 -0.00058 -0.00312 0.00132
O20 0.00380 0.00191 -0.00710
O21 -0.00323 0.00314 0.00412
O22 0.00511 -0.00333 -0.00253
O23 -0.00334 0.00268 -0.00045
O24 0.00102 -0.00288 0.00247
P1 -0.00195 0.00161 -0.00677
V1 0.00256 0.01439 -0.01183
Cu1 -0.00218 -0.00047 0.00342
Cu2 -0.00117 0.00094 0.00110
Cu3 -0.00096 0.00093 -0.00117
Cu4 0.04113 -0.03844 -0.15003
Cu5 0.00264 -0.00065 0.00480
Cu6 0.00014 0.00003 -0.00458
Cu7 0.00021 -0.00139 0.00159
Cu8 -0.00644 0.00384 -0.00016
Cu9 -0.00022 0.00031 0.00137
Cu10 0.00018 -0.00217 -0.00125
Cu11 0.00035 -0.00001 0.00117
Cu12 -0.00094 -0.00048 -0.00153
Cu13 0.00280 -0.00145 0.00405
Cu14 0.00488 -0.01159 0.00867
Cu15 -0.00024 0.00170 0.00030
Cu16 -0.00035 -0.00396 0.00077
Cu17 -0.00109 0.00007 0.00080
Cu18 0.00047 -0.00277 0.00142
As1 -0.01672 -0.01328 0.00440
As2 0.00783 0.00026 0.01942
As3 0.00004 0.00087 0.00337
Ta1 0.00075 -0.00436 -0.00026

Cu4 moved by 0.00367 0.00549 -0.01347
O1 0.00070 0.00820 -0.00221
O2 0.00103 -0.00161 0.00200
O3 0.02710 -0.02751 -0.08196
O4 -0.00236 -0.00586 0.00026
O5 -0.00531 0.00013 -0.00230
O6 0.00030 -0.00227 0.00092
O7 -0.00276 -0.00089 -0.00222
O8 0.01469 -0.01970 -0.03819
O9 -0.00110 0.00257 -0.00046
O10 -0.00366 -0.00183 0.00861
O11 -0.00322 0.00125 0.00282
O12 -0.00079 0.00371 -0.00289
O13 -0.00320 0.00281 0.00250
O14 0.00132 -0.00220 -0.00145
O15 0.00128 0.00359 -0.00416
O16 0.00250 0.00080 0.00148
O17 0.00117 0.00240 -0.00166
O18 0.00042 -0.00480 0.00365
O19 0.00054 -0.00209 -0.00029
O20 0.00288 0.00160 -0.00810
O21 -0.00019 0.00104 -0.00022
O22 0.00423 -0.00314 -0.00027
O23 -0.00092 -0.00239 -0.00315
O24 0.00012 -0.00247 0.00163
P1 -0.00329 -0.00243 0.00198
V1 -0.00165 -0.01137 0.01017
Cu1 0.00516 -0.00078 -0.00130
Cu2 -0.00189 0.00155 0.00307
Cu3 -0.00171 0.00049 -0.00280
Cu4 -0.04065 0.03698 0.15117
Cu5 -0.00268 -0.00095 -0.00472
Cu6 -0.00088 0.00094 0.00713
Cu7 0.00055 -0.00147 0.00055
Cu8 0.00515 0.00219 -0.00235
Cu9 -0.00007 0.00015 0.00013
Cu10 -0.00027 -0.00162 0.00028
Cu11 0.00019 0.00005 -0.00069
Cu12 0.00234 -0.00020 -0.00047
Cu13 -0.00246 0.00078 -0.00409
Cu14 -0.00684 0.01528 -0.00754
Cu15 0.00041 0.00232 -0.00234
Cu16 0.00039 -0.00317 0.00165
Cu17 -0.00016 -0.00002 -0.00067
Cu18 -0.00131 -0.00001 0.00102
As1 0.01989 0.01595 -0.00403
As2 -0.00963 -0.00289 -0.01901
As3 0.00416 0.00103 0.00115
Ta1 0.00051 -0.00415 -0.00263

Cu5 moved by 0.01500 -0.00008 0.00003
O1 -0.00016 0.01423 -0.00373
O2 -0.00120 -0.00246 0.00063
O3 -0.00065 0.00480 0.00326
O4 -0.00091 -0.00416 0.00041
O5 -0.00022 0.00077 -0.00315
O6 0.00012 -0.00357 -0.00141
O7 -0.00200 -0.00032 -0.00152
O8 0.00164 0.00064 0.00090
O9 -0.00130 0.00463 0.00105
O10 -0.00126 -0.00096 0.00734
O11 -0.00029 0.00057 0.00027
O12 -0.00679 0.00439 0.00387
O13 0.05063 0.00752 -0.01486
O14 0.00303 -0.00239 -0.00083
O15 0.00024 0.00364 0.00382
O16 0.00290 -0.00059 0.00174
O17 -0.00008 0.00131 -0.00035
O18 -0.00091 -0.00287 0.00505
O19 -0.00136 0.00306 0.00349
O20 0.00561 0.00227 -0.00819
O21 -0.00029 0.00226 0.00145
O22 0.06234 0.00428 -0.02218
O23 -0.00156 -0.00066 -0.00139
O24 0.00004 -0.00162 0.00474
P1 0.00959 -0.01250 -0.02595
V1 -0.00382 -0.01162 0.00400
Cu1 0.01466 -0.00009 0.00505
Cu2 -0.00266 0.00167 0.00418
Cu3 0.01048 0.00141 0.00264
Cu4 -0.00076 -0.00040 0.00222
Cu5 -0.14827 -0.00032 0.03877
Cu6 -0.00024 0.00031 0.00097
Cu7 -0.00043 0.00405 0.00150
Cu8 -0.00035 0.00235 -0.00239
Cu9 -0.00033 -0.00161 0.00101
Cu10 0.00015 -0.00108 -0.00127
Cu11 0.00120 0.00019 0.00085
Cu12 0.00106 -0.00070 -0.00157
Cu13 -0.00042 -0.00211 0.00062
Cu14 -0.00092 0.00263 -0.00019
Cu15 -0.00058 0.00722 -0.00101
Cu16 0.00045 -0.00435 0.00008
Cu17 0.00035 0.00004 0.00091
Cu18 -0.00078 -0.00017 0.00033
As1 0.00264 0.00353 0.00129
As2 -0.00024 0.00043 0.00150
As3 0.01303 -0.00898 -0.01706
Ta1 -0.00138 -0.01467 0.00314

Cu5 moved by -0.01500 0.00008 -0.00003
O1 0.00144 0.00107 -0.00200
O2 -0.00062 -0.00047 0.00184
O3 -0.00164 -0.01140 0.00056
O4 0.00005 -0.00191 -0.00007
O5 0.00131 0.00337 -0.00119
O6 0.00003 -0.00063 0.00009
O7 -0.00118 -0.00101 -0.00178
O8 0.00207 -0.00004 0.00097
O9 0.00042 0.00063 -0.00250
O10 -0.00570 -0.00156 0.00901
O11 -0.00024 0.00335 0.00155
O12 0.00681 0.00329 -0.00758
O13 -0.06372 -0.00241 0.02378
O14 -0.00040 -0.00215 -0.00209
O15 -0.00190 0.00201 -0.00932
O16 0.00349 0.00102 0.00217
O17 0.00069 0.00335 -0.00028
O18 0.00390 -0.00424 -0.00183
O19 0.00132 -0.00830 -0.00245
O20 0.00126 0.00126 -0.00709
O21 -0.00319 0.00201 0.00245
O22 -0.04797 -0.01042 0.01654
O23 -0.00275 0.00086 -0.00248
O24 0.00107 -0.00371 -0.00067
P1 -0.01512 0.01175 0.02122
V1 0.00469 0.01397 -0.00513
Cu1 -0.01147 -0.00112 -0.00287
Cu2 -0.00040 0.00085 -0.00002
Cu3 -0.01335 -0.00001 -0.00667
Cu4 0.00262 -0.00222 -0.00354
Cu5 0.14851 -0.00123 -0.03871
Cu6 -0.00051 0.00070 0.00153
Cu7 0.00117 -0.00698 0.00067
Cu8 -0.00096 0.00367 -0.00009
Cu9 0.00006 0.00206 0.00047
Cu10 -0.00025 -0.00272 0.00031
Cu11 -0.00068 -0.00014 -0.00036
Cu12 0.00031 -0.00001 -0.00044
Cu13 0.00079 0.00143 -0.00059
Cu14 -0.00148 0.00196 0.00075
Cu15 0.00076 -0.00310 -0.00106
Cu16 -0.00041 -0.00279 0.00236
Cu17 -0.00160 0.00001 -0.00080
Cu18 0.00000 -0.00256 0.00211
As1 0.00030 -0.00109 -0.00082
As2 -0.00151 -0.00347 -0.00108
As3 -0.00865 0.01088 0.02134
Ta1 0.00264 0.00622 -0.00621

Cu5 moved by -0.00507 0.01412 -0.00001
O1 -0.00110 0.00526 -0.00455
O2 -0.00172 -0.00065 0.00257
O3 -0.00318 -0.00565 0.00037
O4 -0.00128 -0.00319 0.00043
O5 -0.00061 0.00317 -0.00033
O6 0.00000 -0.00169 -0.00014
O7 -0.00159 -0.00104 -0.00203
O8 0.00180 -0.00012 0.00060
O9 -0.00025 0.00175 -0.00111
O10 -0.00402 -0.00023 0.00705
O11 -0.00027 0.00244 0.00143
O12 0.00275 0.00334 -0.00399
O13 -0.01625 0.00175 0.00822
O14 -0.00101 -0.00252 -0.00222
O15 -0.00139 0.00262 -0.00504
O16 0.00275 0.00087 0.00150
O17 -0.00062 0.00211 0.00009
O18 0.00258 -0.00374 0.00020
O19 0.00027 -0.00409 0.00004
O20 0.00325 0.00273 -0.00933
O21 -0.00370 0.00107 0.00140
O22 -0.00913 -0.00420 0.00539
O23 -0.00258 0.00069 -0.00222
O24 0.00065 -0.00292 0.00082
P1 -0.00933 0.00467 0.00713
V1 0.00058 0.00834 -0.00398
Cu1 -0.00346 -0.00164 -0.00017
Cu2 -0.00096 0.00094 0.00163
Cu3 -0.00530 -0.00018 -0.00357
Cu4 0.00192 -0.00220 -0.00162
Cu5 0.05048 -0.01544 -0.00986
Cu6 -0.00022 0.00061 0.00163
Cu7 0.00038 -0.00364 0.00122
Cu8 -0.00081 0.00320 -0.00088
Cu9 0.00012 0.00293 0.00028
Cu10 -0.00007 -0.00227 -0.00015
Cu11 0.00016 0.00072 -0.00006
Cu12 0.00066 -0.00029 -0.00067
Cu13 0.00022 0.00335 -0.00013
Cu14 -0.00113 0.00207 0.00051
Cu15 0.00011 -0.00037 -0.00058
Cu16 -0.00020 -0.00331 0.00153
Cu17 -0.00062 0.00070 -0.00038
Cu18 -0.00038 -0.00166 0.00141
As1 0.00378 0.00225 0.00066
As2 0.00095 -0.00060 0.00052
As3 -0.00346 0.00466 0.00926
Ta1 0.00120 -0.00058 -0.00288

Cu5 moved by 0.00507 -0.01412 0.00001
O1 0.00248 0.01002 -0.00078
O2 -0.00005 -0.00229 -0.00012
O3 0.00073 -0.00086 0.00290
O4 0.00043 -0.00289 -0.00008
O5 0.00164 0.00098 -0.00401
O6 0.00018 -0.00253 -0.00118
O7 -0.00160 -0.00027 -0.00126
O8 0.00192 0.00071 0.00127
O9 -0.00061 0.00349 -0.00037
O10 -0.00292 -0.00227 0.00930
O11 -0.00030 0.00150 0.00038
O12 -0.00284 0.00434 0.00034
O13 0.00826 0.00348 -0.00186
O14 0.00355 -0.00188 -0.00069
O15 -0.00025 0.00304 -0.00035
O16 0.00359 -0.00043 0.00235
O17 0.00120 0.00254 -0.00073
O18 0.00041 -0.00338 0.00300
O19 -0.00035 -0.00105 0.00106
O20 0.00357 0.00075 -0.00591
O21 0.00030 0.00305 0.00251
O22 0.01881 -0.00213 -0.00854
O23 -0.00170 -0.00051 -0.00158
O24 0.00050 -0.00243 0.00323
P1 0.00402 -0.00564 -0.01227
V1 0.00029 -0.00580 0.00267
Cu1 0.00638 0.00044 0.00227
Cu2 -0.00208 0.00157 0.00256
Cu3 0.00267 0.00160 -0.00035
Cu4 -0.00008 -0.00042 0.00026
Cu5 -0.05046 0.01375 0.00989
Cu6 -0.00053 0.00041 0.00089
Cu7 0.00032 0.00083 0.00096
Cu8 -0.00050 0.00282 -0.00161
Cu9 -0.00025 -0.00303 0.00104
Cu10 -0.00003 -0.00150 -0.00082
Cu11 0.00037 -0.00066 0.00054
Cu12 0.00071 -0.00042 -0.00136
Cu13 -0.00002 -0.00340 0.00032
Cu14 -0.00126 0.00250 0.00007
Cu15 0.00011 0.00435 -0.00149
Cu16 0.00024 -0.00384 0.00090
Cu17 -0.00063 -0.00066 0.00051
Cu18 -0.00041 -0.00105 0.00104
As1 -0.00077 0.00017 -0.00022
As2 -0.00275 -0.00242 -0.00009
As3 0.00763 -0.00254 -0.00454
Ta1 0.00009 -0.00802 -0.00008

Cu5 moved by -0.00367 -0.00549 0.01347
O1 0.00176 0.01749 -0.00431
O2 -0.00130 -0.00221 0.00131
O3 0.00118 0.00806 0.00018
O4 -0.00005 -0.00269 -0.00030
O5 0.00025 0.00135 -0.00209
O6 -0.00018 -0.00178 -0.00015
O7 -0.00175 -0.00097 -0.00174
O8 0.00179 -0.00014 0.00065
O9 0.00009 0.00099 -0.00196
O10 -0.00254 -0.00135 0.00988
O11 -0.00082 0.00238 0.00142
O12 0.00332 0.00392 -0.00488
O13 -0.04084 0.00123 0.01776
O14 0.00187 -0.00276 0.00036
O15 -0.00008 0.00210 -0.00696
O16 0.00287 0.00002 0.00102
O17 0.00072 0.00264 -0.00098
O18 0.00296 -0.00391 -0.00075
O19 0.00087 -0.00620 -0.00102
O20 0.00266 0.00150 -0.00548
O21 -0.00132 0.00224 0.00350
O22 -0.02663 -0.00695 0.01189
O23 -0.00246 0.00061 -0.00206
O24 0.00187 -0.00379 -0.00091
P1 -0.01428 0.00693 0.01209
V1 0.00231 -0.01612 0.00079
Cu1 0.00242 0.00015 -0.00474
Cu2 -0.00167 0.00254 0.00588
Cu3 -0.00034 0.00107 -0.00724
Cu4 0.00078 0.00081 0.00414
Cu5 0.07073 0.00777 -0.05037
Cu6 -0.00053 0.00097 0.00220
Cu7 0.00119 -0.00484 0.00033
Cu8 -0.00072 0.00347 0.00012
Cu9 0.00024 0.00115 0.00126
Cu10 0.00001 -0.00255 -0.00002
Cu11 -0.00016 -0.00028 -0.00054
Cu12 0.00060 0.00015 0.00005
Cu13 0.00039 0.00067 0.00033
Cu14 -0.00096 0.00156 0.00099
Cu15 0.00123 -0.00105 -0.00188
Cu16 -0.00016 -0.00298 0.00249
Cu17 -0.00098 -0.00024 -0.00074
Cu18 -0.00018 -0.00269 0.00275
As1 0.00270 0.00192 0.00010
As2 0.00032 -0.00085 0.00037
As3 -0.00794 0.00855 0.01613
Ta1 0.00076 -0.01788 0.00116

Cu5 moved by 0.00367 0.00549 -0.01347
O1 -0.00077 -0.00231 -0.00114
O2 -0.00050 -0.00071 0.00115
O3 -0.00311 -0.01452 0.00333
O4 -0.00081 -0.00337 0.00068
O5 0.00082 0.00278 -0.00225
O6 0.00036 -0.00243 -0.00119
O7 -0.00145 -0.00034 -0.00154
O8 0.00194 0.00073 0.00121
O9 -0.00099 0.00424 0.00048
O10 -0.00443 -0.00112 0.00639
O11 0.00027 0.00157 0.00044
O12 -0.00336 0.00375 0.00124
O13 0.03071 0.00438 -0.01131
O14 0.00080 -0.00179 -0.00329
O15 -0.00155 0.00354 0.00153
O16 0.00348 0.00041 0.00282
O17 -0.00012 0.00200 0.00032
O18 0.00005 -0.00320 0.00391
O19 -0.00090 0.00102 0.00210
O20 0.00415 0.00197 -0.00970
O21 -0.00219 0.00201 0.00045
O22 0.03871 0.00026 -0.01541
O23 -0.00184 -0.00038 -0.00172
O24 -0.00077 -0.00153 0.00498
P1 0.00877 -0.00777 -0.01718
V1 -0.00134 0.01837 -0.00222
Cu1 0.00052 -0.00137 0.00681
Cu2 -0.00137 -0.00007 -0.00175
Cu3 -0.00235 0.00035 0.00335
Cu4 0.00107 -0.00338 -0.00544
Cu5 -0.07116 -0.00939 0.05074
Cu6 -0.00023 0.00005 0.00032
Cu7 -0.00045 0.00194 0.00184
Cu8 -0.00058 0.00255 -0.00259
Cu9 -0.00050 -0.00068 0.00024
Cu10 -0.00012 -0.00121 -0.00096
Cu11 0.00068 0.00033 0.00102
Cu12 0.00079 -0.00086 -0.00207
Cu13 -0.00006 -0.00136 -0.00032
Cu14 -0.00143 0.00301 -0.00039
Cu15 -0.00104 0.00512 -0.00018
Cu16 0.00020 -0.00417 -0.00006
Cu17 -0.00028 0.00028 0.00087
Cu18 -0.00061 -0.00003 -0.00030
As1 0.00028 0.00048 0.00029
As2 -0.00210 -0.00218 0.00010
As3 0.01230 -0.00654 -0.01145
Ta1 0.00051 0.00958 -0.00411

Cu6 moved by 0.01500 -0.00008 0.00003
O1 0.00198 0.00742 -0.00096
O2 -0.00155 -0.00177 0.00110
O3 -0.00125 -0.00335 0.00105
O4 0.00034 -0.00275 -0.00160
O5 -0.00106 0.00005 -0.00478
O6 0.00007 -0.00231 -0.00171
O7 -0.00102 -0.00319 -0.00233
O8 0.00671 -0.01075 0.00512
O9 -0.00040 0.00219 -0.00166
O10 -0.00345 -0.00222 0.00826
O11 -0.00097 0.00204 0.00141
O12 -0.00006 0.00293 -0.00151
O13 -0.00401 0.00230 0.00249
O14 0.00137 -0.00218 -0.00219
O15 -0.00034 0.00269 -0.00241
O16 0.00363 0.00008 0.00278
O17 -0.00031 0.00342 -0.00138
O18 0.00032 -0.00541 -0.00213
O19 0.00101 -0.00281 0.00152
O20 0.00427 0.00219 -0.00756
O21 -0.00197 0.00191 0.00217
O22 0.00350 -0.00316 -0.00025
O23 0.00470 -0.01773 0.00425
O24 -0.00037 -0.00409 0.00107
P1 -0.00254 0.00175 -0.00188
V1 0.00338 -0.00155 0.00509
Cu1 0.00130 -0.00071 0.00101
Cu2 0.00257 0.00147 0.00111
Cu3 -0.00269 0.00097 -0.00307
Cu4 0.00115 -0.00489 -0.00148
Cu5 0.00013 -0.00057 0.00002
Cu6 -0.03745 0.04622 -0.00282
Cu7 0.00057 -0.00142 0.00108
Cu8 -0.00251 0.00271 -0.00098
Cu9 0.00022 0.00023 0.00085
Cu10 -0.00099 -0.00205 -0.00091
Cu11 0.00000 0.00014 -0.00020
Cu12 0.00151 -0.00018 -0.00133
Cu13 -0.00065 -0.00028 -0.00056
Cu14 -0.00012 -0.00324 -0.00015
Cu15 -0.00009 0.00168 -0.00088
Cu16 0.00078 -0.00381 0.00060
Cu17 -0.00040 0.00010 0.00039
Cu18 0.00027 -0.00128 0.00143
As1 0.00790 0.00288 -0.00279
As2 0.00461 -0.00553 0.00729
As3 0.01163 0.00301 -0.00244
Ta1 0.00031 -0.00119 -0.00011

Cu6 moved by -0.01500 0.00008 -0.00003
O1 -0.00059 0.00778 -0.00427
O2 -0.00020 -0.00118 0.00139
O3 -0.00125 -0.00305 0.00207
O4 -0.00117 -0.00325 0.00194
O5 0.00214 0.00407 0.00039
O6 0.00013 -0.00189 0.00045
O7 -0.00198 0.00181 -0.00092
O8 -0.00296 0.01098 -0.00297
O9 -0.00053 0.00303 0.00024
O10 -0.00353 -0.00029 0.00807
O11 0.00040 0.00188 0.00043
O12 0.00012 0.00473 -0.00220
O13 -0.00362 0.00307 0.00360
O14 0.00126 -0.00237 -0.00077
O15 -0.00133 0.00297 -0.00305
O16 0.00277 0.00039 0.00109
O17 0.00096 0.00114 0.00080
O18 0.00261 -0.00168 0.00550
O19 -0.00107 -0.00239 -0.00046
O20 0.00245 0.00133 -0.00769
O21 -0.00150 0.00233 0.00174
O22 0.00583 -0.00334 -0.00256
O23 -0.00894 0.01842 -0.00843
O24 0.00134 -0.00121 0.00300
P1 -0.00280 -0.00255 -0.00304
V1 -0.00219 0.00391 -0.00630
Cu1 0.00166 -0.00052 0.00112
Cu2 -0.00500 0.00106 0.00323
Cu3 0.00001 0.00044 -0.00093
Cu4 0.00068 0.00233 0.00022
Cu5 -0.00015 -0.00100 0.00010
Cu6 0.03632 -0.04521 0.00518
Cu7 0.00017 -0.00144 0.00105
Cu8 0.00127 0.00330 -0.00147
Cu9 -0.00051 0.00022 0.00064
Cu10 0.00087 -0.00173 -0.00011
Cu11 0.00053 -0.00010 0.00069
Cu12 -0.00014 -0.00053 -0.00068
Cu13 0.00103 -0.00040 0.00060
Cu14 -0.00224 0.00780 0.00069
Cu15 0.00029 0.00234 -0.00117
Cu16 -0.00117 -0.00336 0.00169
Cu17 -0.00086 -0.00004 -0.00029
Cu18 -0.00104 -0.00143 0.00101
As1 -0.00508 -0.00047 0.00317
As2 -0.00657 0.00247 -0.00706
As3 -0.00731 -0.00106 0.00704
Ta1 0.00091 -0.00729 -0.00278

Cu6 moved by -0.00507 0.01412 -0.00001
O1 -0.00013 0.00616 -0.00332
O2 0.00132 -0.00142 0.00306
O3 -0.00113 -0.00308 0.00261
O4 0.00021 -0.00190 -0.00056
O5 0.00439 0.00279 -0.00089
O6 0.00091 -0.00223 0.00169
O7 -0.00171 0.00128 -0.00075
O8 -0.00930 0.05868 -0.01292
O9 0.00014 0.00442 -0.00156
O10 -0.00434 -0.00226 0.00853
O11 0.00034 0.00213 0.00052
O12 -0.00074 0.00318 -0.00213
O13 -0.00365 0.00263 0.00288
O14 0.00210 -0.00261 -0.00150
O15 -0.00215 0.00277 -0.00313
O16 0.00171 0.00000 0.00135
O17 0.00180 -0.00023 0.00263
O18 0.00430 -0.00288 0.00574
O19 -0.00062 -0.00326 0.00003
O20 0.00284 0.00148 -0.00711
O21 -0.00106 0.00211 0.00163
O22 0.00609 -0.00294 -0.00253
O23 -0.01847 0.07971 -0.03069
O24 0.00131 -0.00149 0.00304
P1 -0.00108 0.00053 -0.00118
V1 -0.01019 0.00851 -0.01562
Cu1 0.00154 -0.00041 0.00128
Cu2 -0.00330 0.00008 0.00185
Cu3 0.00025 -0.00011 0.00064
Cu4 -0.00121 0.00829 0.00202
Cu5 -0.00024 -0.00083 0.00052
Cu6 0.05438 -0.16960 0.04820
Cu7 0.00003 -0.00148 0.00096
Cu8 0.00427 0.00374 -0.00104
Cu9 -0.00037 0.00024 0.00043
Cu10 0.00614 -0.00034 -0.00098
Cu11 0.00077 -0.00004 0.00007
Cu12 0.00055 0.00046 -0.00044
Cu13 0.00112 -0.00085 0.00198
Cu14 -0.00529 0.01550 0.00357
Cu15 0.00047 0.00250 -0.00133
Cu16 -0.00134 -0.00384 0.00081
Cu17 -0.00089 0.00012 -0.00009
Cu18 -0.00052 -0.00037 0.00100
As1 -0.00784 -0.00346 0.00373
As2 -0.01407 0.00600 -0.01948
As3 -0.00958 -0.00551 0.00721
Ta1 0.00225 -0.00216 -0.00070

Cu6 moved by 0.00507 -0.01412 0.00001
O1 0.00149 0.00908 -0.00195
O2 -0.00307 -0.00151 -0.00061
O3 -0.00135 -0.00327 0.00049
O4 -0.00109 -0.00416 0.00096
O5 -0.00324 0.00136 -0.00377
O6 -0.00075 -0.00195 -0.00294
O7 -0.00147 -0.00259 -0.00255
O8 0.01441 -0.06384 0.01750
O9 -0.00104 0.00085 0.00010
O10 -0.00261 -0.00026 0.00780
O11 -0.00090 0.00179 0.00130
O12 0.00079 0.00449 -0.00160
O13 -0.00397 0.00274 0.00321
O14 0.00051 -0.00194 -0.00145
O15 0.00051 0.00288 -0.00235
O16 0.00465 0.00047 0.00251
O17 -0.00116 0.00476 -0.00323
O18 -0.00150 -0.00424 -0.00202
O19 0.00059 -0.00195 0.00105
O20 0.00385 0.00201 -0.00811
O21 -0.00240 0.00211 0.00228
O22 0.00325 -0.00354 -0.00028
O23 0.01224 -0.07204 0.02254
O24 -0.00015 -0.00387 0.00106
P1 -0.00428 -0.00130 -0.00374
V1 0.01126 -0.00606 0.01425
Cu1 0.00141 -0.00081 0.00086
Cu2 0.00026 0.00242 0.00234
Cu3 -0.00293 0.00151 -0.00461
Cu4 0.00311 -0.01108 -0.00337
Cu5 0.00022 -0.00075 -0.00041
Cu6 -0.05476 0.16902 -0.04457
Cu7 0.00072 -0.00138 0.00118
Cu8 -0.00566 0.00224 -0.00142
Cu9 0.00007 0.00022 0.00107
Cu10 -0.00609 -0.00338 -0.00002
Cu11 -0.00025 0.00008 0.00041
Cu12 0.00083 -0.00116 -0.00157
Cu13 -0.00073 0.00018 -0.00197
Cu14 0.00279 -0.01061 -0.00292
Cu15 -0.00029 0.00153 -0.00071
Cu16 0.00135 -0.00330 0.00160
Cu17 -0.00037 -0.00006 0.00021
Cu18 -0.00026 -0.00235 0.00144
As1 0.01082 0.00589 -0.00342
As2 0.01241 -0.00923 0.02016
As3 0.01375 0.00739 -0.00258
Ta1 -0.00097 -0.00634 -0.00217

Cu6 moved by -0.00367 -0.00549 0.01347
O1 -0.00013 0.00672 -0.00172
O2 -0.00240 -0.00150 0.00021
O3 -0.00108 -0.00487 0.00100
O4 0.00055 -0.00190 0.00162
O5 0.00583 0.00538 -0.00354
O6 -0.00101 -0.00091 -0.00293
O7 -0.00058 -0.00028 -0.00046
O8 0.01005 -0.03810 0.01766
O9 0.00116 0.00385 0.00058
O10 -0.00327 -0.00051 0.00766
O11 0.00311 0.00188 -0.00128
O12 -0.00020 0.00401 -0.00241
O13 -0.00388 0.00235 0.00298
O14 0.00071 -0.00242 -0.00156
O15 -0.00046 0.00239 -0.00247
O16 0.00380 0.00062 0.00240
O17 -0.00003 0.00293 -0.00198
O18 0.00546 0.00165 0.00511
O19 -0.00040 -0.00329 0.00079
O20 0.00334 0.00166 -0.00798
O21 -0.00302 0.00346 0.00198
O22 0.00773 -0.00338 -0.00340
O23 0.00574 -0.04657 0.02078
O24 0.00198 -0.00212 0.00366
P1 -0.00226 0.00135 -0.00231
V1 0.01055 -0.00562 0.00873
Cu1 0.00136 -0.00035 0.00178
Cu2 -0.00123 0.00157 0.00196
Cu3 0.00119 0.00119 0.00250
Cu4 0.00065 0.00082 -0.00562
Cu5 -0.00023 -0.00060 0.00087
Cu6 -0.01087 0.09179 -0.06863
Cu7 0.00032 -0.00145 0.00204
Cu8 -0.00395 0.00198 -0.00261
Cu9 -0.00053 0.00018 0.00159
Cu10 -0.00449 -0.00370 -0.00095
Cu11 0.00002 -0.00051 0.00224
Cu12 0.00023 -0.00033 -0.00181
Cu13 0.00249 -0.00036 0.00413
Cu14 -0.00062 0.00410 -0.00532
Cu15 -0.00054 0.00216 -0.00019
Cu16 0.00079 -0.00349 0.00141
Cu17 -0.00078 0.00006 0.00100
Cu18 -0.00083 -0.00124 0.00059
As1 -0.01704 -0.00232 0.00480
As2 0.00854 -0.01002 0.01289
As3 -0.01748 -0.00279 0.00605
Ta1 0.00171 -0.00345 -0.00183

Cu6 moved by 0.00367 0.00549 -0.01347
O1 0.00149 0.00848 -0.00357
O2 0.00066 -0.00141 0.00227
O3 -0.00139 -0.00144 0.00206
O4 -0.00139 -0.00416 -0.00132
O5 -0.00469 -0.00154 -0.00090
O6 0.00114 -0.00326 0.00167
O7 -0.00266 -0.00102 -0.00283
O8 -0.00526 0.03598 -0.01528
O9 -0.00207 0.00143 -0.00195
O10 -0.00368 -0.00202 0.00872
O11 -0.00377 0.00205 0.00314
O12 0.00023 0.00365 -0.00134
O13 -0.00375 0.00302 0.00310
O14 0.00192 -0.00214 -0.00138
O15 -0.00121 0.00326 -0.00304
O16 0.00260 -0.00018 0.00150
O17 0.00067 0.00163 0.00144
O18 -0.00274 -0.00828 -0.00145
O19 0.00037 -0.00191 0.00028
O20 0.00342 0.00183 -0.00726
O21 -0.00038 0.00071 0.00185
O22 0.00165 -0.00309 0.00059
O23 -0.01162 0.05067 -0.02574
O24 -0.00081 -0.00322 0.00044
P1 -0.00307 -0.00214 -0.00255
V1 -0.00956 0.00807 -0.00976
Cu1 0.00159 -0.00089 0.00037
Cu2 -0.00183 0.00090 0.00221
Cu3 -0.00384 0.00024 -0.00643
Cu4 0.00120 -0.00347 0.00439
Cu5 0.00020 -0.00098 -0.00075
Cu6 0.01057 -0.09205 0.07132
Cu7 0.00044 -0.00140 0.00010
Cu8 0.00261 0.00401 0.00013
Cu9 0.00022 0.00028 -0.00011
Cu10 0.00447 -0.00001 -0.00002
Cu11 0.00051 0.00055 -0.00175
Cu12 0.00113 -0.00038 -0.00019
Cu13 -0.00218 -0.00031 -0.00417
Cu14 -0.00178 0.00054 0.00583
Cu15 0.00075 0.00186 -0.00188
Cu16 -0.00075 -0.00364 0.00100
Cu17 -0.00047 0.00000 -0.00089
Cu18 0.00006 -0.00147 0.00185
As1 0.02032 0.00477 -0.00444
As2 -0.01031 0.00680 -0.01263
As3 0.02146 0.00470 -0.00151
Ta1 -0.00047 -0.00501 -0.00112

Cu7 moved by 0.01500 -0.00008 0.00003
O1 0.00122 0.00823 -0.00263
O2 0.00384 -0.00125 0.00318
O3 -0.00101 -0.00409 0.00277
O4 0.00674 -0.00901 -0.00356
O5 -0.00053 -0.00023 -0.00222
O6 0.03559 -0.00640 0.02337
O7 -0.00094 -0.00293 -0.00004
O8 0.00284 -0.00069 -0.00129
O9 -0.00292 0.00213 0.00030
O10 -0.00396 -0.00118 0.00890
O11 0.00127 0.00114 -0.00001
O12 -0.00003 0.00536 -0.00131
O13 -0.00375 0.00333 0.00256
O14 0.00174 -0.00197 -0.00155
O15 -0.00001 0.00236 -0.00177
O16 0.00320 -0.00010 0.00174
O17 0.00133 0.00103 -0.00193
O18 0.00064 -0.00345 0.00154
O19 0.00009 -0.00143 0.00124
O20 0.03125 -0.00718 0.04642
O21 0.00219 0.00097 0.00126
O22 0.00422 -0.00401 -0.00201
O23 -0.00298 -0.00077 -0.00092
O24 0.00036 -0.00176 0.00051
P1 -0.00335 -0.00549 -0.00600
V1 0.01930 0.00793 -0.00048
Cu1 0.00211 -0.00035 0.00151
Cu2 -0.00177 0.00132 0.00168
Cu3 -0.00008 -0.00390 -0.00024
Cu4 0.00074 -0.00059 -0.00061
Cu5 -0.00086 -0.00103 0.00067
Cu6 -0.00017 0.00021 0.00112
Cu7 -0.12120 0.00498 -0.06999
Cu8 -0.00023 0.00258 -0.00121
Cu9 0.01747 -0.00120 -0.01540
Cu10 0.00202 -0.00378 -0.00497
Cu11 0.01068 -0.00031 0.00563
Cu12 0.00062 -0.00013 -0.00160
Cu13 0.00071 -0.00056 0.00055
Cu14 -0.00124 0.00218 0.00034
Cu15 0.00083 0.00301 -0.00086
Cu16 0.00003 -0.00589 0.00269
Cu17 -0.00109 -0.00044 -0.00002
Cu18 -0.00173 -0.00015 0.00361
As1 0.00489 0.02255 -0.00435
As2 -0.01320 0.00406 0.01317
As3 0.00396 0.00234 0.00279
Ta1 0.00121 -0.00543 -0.00259

Cu7 moved by -0.01500 0.00008 -0.00003
O1 0.00014 0.00701 -0.00262
O2 -0.00543 -0.00165 -0.00054
O3 -0.00145 -0.00233 0.00038
O4 -0.00863 0.00267 0.00480
O5 0.00159 0.00435 -0.00213
O6 -0.03697 0.00226 -0.02750
O7 -0.00221 0.00159 -0.00324
O8 0.00091 0.00128 0.00299
O9 0.00197 0.00314 -0.00173
O10 -0.00301 -0.00135 0.00746
O11 -0.00179 0.00277 0.00183
O12 0.00004 0.00231 -0.00242
O13 -0.00382 0.00212 0.00354
O14 0.00084 -0.00253 -0.00137
O15 -0.00165 0.00330 -0.00367
O16 0.00319 0.00056 0.00216
O17 -0.00068 0.00356 0.00126
O18 0.00227 -0.00365 0.00173
O19 -0.00014 -0.00376 -0.00018
O20 -0.02363 0.01055 -0.05862
O21 -0.00560 0.00323 0.00249
O22 0.00509 -0.00247 -0.00076
O23 -0.00127 0.00088 -0.00285
O24 0.00078 -0.00359 0.00361
P1 -0.00188 0.00465 0.00100
V1 -0.01842 -0.00540 -0.00047
Cu1 0.00085 -0.00087 0.00064
Cu2 -0.00129 0.00120 0.00246
Cu3 -0.00256 0.00527 -0.00372
Cu4 0.00110 -0.00200 -0.00071
Cu5 0.00080 -0.00052 -0.00054
Cu6 -0.00057 0.00080 0.00138
Cu7 0.12268 -0.00720 0.07171
Cu8 -0.00106 0.00344 -0.00128
Cu9 -0.01664 0.00154 0.01568
Cu10 -0.00215 -0.00002 0.00405
Cu11 -0.01025 0.00036 -0.00530
Cu12 0.00077 -0.00057 -0.00043
Cu13 -0.00033 -0.00016 -0.00052
Cu14 -0.00115 0.00240 0.00023
Cu15 -0.00064 0.00102 -0.00119
Cu16 0.00000 -0.00123 -0.00025
Cu17 -0.00018 0.00044 0.00010
Cu18 0.00098 -0.00260 -0.00119
As1 -0.00202 -0.02032 0.00490
As2 0.01108 -0.00700 -0.01248
As3 0.00028 -0.00039 0.00170
Ta1 0.00007 -0.00310 -0.00037

Cu7 moved by -0.00507 0.01412 -0.00001
O1 0.00018 0.00712 -0.00146
O2 -0.00237 -0.00186 0.00126
O3 -0.00056 -0.00059 0.00160
O4 -0.00257 0.00075 0.00223
O5 -0.00035 0.00214 -0.00207
O6 -0.01644 0.00697 -0.01627
O7 -0.00149 -0.00086 -0.00127
O8 0.00113 0.00062 0.00087
O9 0.00035 0.00247 -0.00110
O10 -0.00329 -0.00128 0.00771
O11 -0.00018 0.00338 0.00258
O12 0.00363 0.00283 -0.00415
O13 -0.00366 0.00174 0.00143
O14 0.00017 -0.00160 -0.00067
O15 -0.00145 0.00244 -0.00755
O16 0.00337 0.00049 0.00144
O17 0.00019 0.00325 0.00100
O18 0.00097 -0.00380 0.00098
O19 0.00111 -0.00695 -0.00233
O20 -0.00783 0.01381 -0.03211
O21 -0.00601 0.00254 0.00142
O22 0.00572 -0.00309 -0.00183
O23 -0.00215 0.00013 -0.00177
O24 0.00051 -0.00337 0.00252
P1 -0.01264 0.01362 0.01560
V1 -0.00613 -0.00279 0.00157
Cu1 0.00071 -0.00006 0.00052
Cu2 -0.00126 0.00108 0.00196
Cu3 -0.00622 0.00586 -0.00788
Cu4 0.00173 -0.00126 -0.00031
Cu5 0.00552 -0.00104 -0.00247
Cu6 -0.00042 0.00056 0.00126
Cu7 0.04719 -0.04300 0.03564
Cu8 -0.00077 0.00348 -0.00057
Cu9 -0.00559 0.00137 0.00657
Cu10 -0.00073 -0.00273 0.00052
Cu11 -0.00196 -0.00047 -0.00062
Cu12 0.00036 0.00000 -0.00038
Cu13 0.00071 0.00038 -0.00027
Cu14 -0.00131 0.00222 0.00032
Cu15 0.00081 0.00214 -0.00038
Cu16 -0.00079 -0.00181 0.00050
Cu17 -0.00186 0.00142 -0.00032
Cu18 0.00097 -0.00290 0.00093
As1 0.00765 0.00224 -0.00501
As2 0.00290 -0.00321 -0.00064
As3 0.00180 0.00083 0.00202
Ta1 0.00039 -0.00319 -0.00100

Cu7 moved by 0.00507 -0.01412 0.00001
O1 0.00118 0.00812 -0.00377
O2 0.00069 -0.00106 0.00131
O3 -0.00195 -0.00577 0.00149
O4 0.00170 -0.00695 -0.00185
O5 0.00143 0.00195 -0.00229
O6 0.01624 -0.01161 0.01414
O7 -0.00169 -0.00052 -0.00200
O8 0.00260 -0.00005 0.00083
O9 -0.00128 0.00282 -0.00035
O10 -0.00370 -0.00126 0.00864
O11 -0.00030 0.00051 -0.00085
O12 -0.00353 0.00485 0.00035
O13 -0.00402 0.00421 0.00463
O14 0.00240 -0.00295 -0.00222
O15 -0.00021 0.00321 0.00197
O16 0.00302 -0.00005 0.00245
O17 0.00044 0.00131 -0.00169
O18 0.00195 -0.00330 0.00228
O19 -0.00110 0.00161 0.00331
O20 0.01514 -0.00979 0.01736
O21 0.00246 0.00168 0.00236
O22 0.00362 -0.00339 -0.00094
O23 -0.00214 0.00006 -0.00207
O24 0.00062 -0.00198 0.00162
P1 0.00711 -0.01416 -0.02010
V1 0.00666 0.00503 -0.00260
Cu1 0.00224 -0.00117 0.00163
Cu2 -0.00179 0.00141 0.00220
Cu3 0.00347 -0.00444 0.00379
Cu4 0.00013 -0.00132 -0.00099
Cu5 -0.00541 -0.00047 0.00252
Cu6 -0.00032 0.00044 0.00125
Cu7 -0.04622 0.03978 -0.03321
Cu8 -0.00053 0.00255 -0.00189
Cu9 0.00543 -0.00086 -0.00528
Cu10 0.00066 -0.00110 -0.00152
Cu11 0.00264 0.00050 0.00110
Cu12 0.00102 -0.00069 -0.00162
Cu13 -0.00031 -0.00106 0.00029
Cu14 -0.00109 0.00237 0.00025
Cu15 -0.00064 0.00190 -0.00170
Cu16 0.00082 -0.00528 0.00195
Cu17 0.00067 -0.00190 0.00027
Cu18 -0.00172 0.00013 0.00146
As1 -0.00472 0.00051 0.00555
As2 -0.00500 0.00040 0.00150
As3 0.00241 0.00109 0.00246
Ta1 0.00092 -0.00532 -0.00200

Cu7 moved by -0.00367 -0.00549 0.01347
O1 0.00111 0.00815 -0.00353
O2 -0.00015 -0.00221 0.00249
O3 -0.00128 -0.00303 0.00205
O4 -0.00431 0.00266 0.00280
O5 0.00269 0.00492 -0.00206
O6 0.02029 -0.00813 0.03470
O7 -0.00195 0.00238 -0.00352
O8 0.00209 0.00007 -0.00111
O9 0.00046 0.00400 -0.00296
O10 -0.00394 -0.00132 0.00776
O11 -0.00019 0.00377 0.00164
O12 -0.00065 0.00311 -0.00073
O13 -0.00441 0.00162 0.00516
O14 0.00056 -0.00195 -0.00116
O15 -0.00069 0.00254 -0.00174
O16 0.00316 0.00013 0.00197
O17 0.00104 0.00028 -0.00132
O18 0.00136 -0.00293 0.00141
O19 -0.00038 -0.00131 0.00189
O20 0.03030 -0.01331 0.07032
O21 0.00217 0.00149 0.00335
O22 0.00430 -0.00285 -0.00102
O23 -0.00056 -0.00099 0.00015
O24 0.00047 -0.00239 0.00093
P1 0.00027 -0.00056 -0.00899
V1 0.01052 0.00703 -0.01244
Cu1 0.00130 -0.00110 0.00067
Cu2 -0.00167 0.00098 0.00347
Cu3 0.00154 -0.00439 -0.00031
Cu4 0.00093 -0.00133 -0.00012
Cu5 -0.00145 -0.00029 0.00025
Cu6 -0.00041 0.00049 0.00223
Cu7 -0.03588 0.02286 -0.14407
Cu8 -0.00053 0.00334 -0.00042
Cu9 -0.01672 0.00180 0.01000
Cu10 -0.00254 0.00052 0.00389
Cu11 -0.00017 0.00059 -0.00559
Cu12 0.00093 -0.00078 -0.00033
Cu13 -0.00021 -0.00030 -0.00083
Cu14 -0.00108 0.00227 0.00091
Cu15 -0.00024 0.00231 -0.00194
Cu16 0.00143 -0.00698 0.00325
Cu17 -0.00028 -0.00144 -0.00035
Cu18 -0.00117 0.00103 0.00660
As1 -0.00596 -0.02224 0.00353
As2 -0.00304 0.00674 0.01962
As3 0.00253 -0.00109 0.00353
Ta1 0.00040 -0.00414 -0.00004

Cu7 moved by 0.00367 0.00549 -0.01347
O1 0.00026 0.00708 -0.00174
O2 -0.00153 -0.00066 -0.00001
O3 -0.00121 -0.00328 0.00106
O4 0.00251 -0.00889 -0.00205
O5 -0.00161 -0.00078 -0.00228
O6 -0.02214 0.00374 -0.03788
O7 -0.00124 -0.00367 0.00023
O8 0.00163 0.00052 0.00285
O9 -0.00139 0.00126 0.00153
O10 -0.00303 -0.00121 0.00859
O11 -0.00034 0.00018 0.00015
O12 0.00068 0.00457 -0.00300
O13 -0.00321 0.00387 0.00096
O14 0.00203 -0.00256 -0.00176
O15 -0.00097 0.00315 -0.00371
O16 0.00323 0.00031 0.00193
O17 -0.00042 0.00434 0.00065
O18 0.00155 -0.00418 0.00185
O19 0.00034 -0.00389 -0.00084
O20 -0.01961 0.01678 -0.08105
O21 -0.00575 0.00267 0.00035
O22 0.00502 -0.00363 -0.00177
O23 -0.00369 0.00114 -0.00394
O24 0.00066 -0.00297 0.00319
P1 -0.00557 -0.00029 0.00404
V1 -0.01014 -0.00471 0.01129
Cu1 0.00165 -0.00014 0.00148
Cu2 -0.00138 0.00153 0.00068
Cu3 -0.00423 0.00582 -0.00365
Cu4 0.00092 -0.00127 -0.00119
Cu5 0.00145 -0.00122 -0.00013
Cu6 -0.00033 0.00052 0.00028
Cu7 0.03549 -0.02498 0.14372
Cu8 -0.00076 0.00268 -0.00206
Cu9 0.01754 -0.00150 -0.00910
Cu10 0.00239 -0.00427 -0.00482
Cu11 0.00075 -0.00054 0.00604
Cu12 0.00045 0.00007 -0.00169
Cu13 0.00059 -0.00039 0.00084
Cu14 -0.00131 0.00232 -0.00034
Cu15 0.00043 0.00173 -0.00012
Cu16 -0.00137 -0.00017 -0.00079
Cu17 -0.00099 0.00147 0.00046
Cu18 0.00043 -0.00373 -0.00411
As1 0.00876 0.02440 -0.00307
As2 0.00091 -0.00987 -0.01917
As3 0.00170 0.00304 0.00099
Ta1 0.00087 -0.00436 -0.00291

Cu8 moved by 0.01500 -0.00008 0.00003
O1 0.00048 0.00821 -0.00287
O2 -0.00198 -0.00146 -0.00056
O3 -0.00126 -0.00369 0.00077
O4 -0.00052 -0.00298 0.00014
O5 0.00051 0.00172 -0.00137
O6 -0.00044 -0.00230 -0.00282
O7 -0.00080 -0.00197 -0.00057
O8 0.00189 0.00144 -0.00153
O9 0.01281 -0.00361 -0.01964
O10 0.00099 0.00007 0.00813
O11 -0.00025 0.00212 0.00090
O12 0.00193 0.00424 0.00014
O13 -0.00370 0.00203 0.00398
O14 0.00125 -0.00260 -0.00174
O15 0.01331 -0.01166 -0.02808
O16 0.00549 0.00047 0.00410
O17 -0.00139 0.00333 -0.00173
O18 0.00308 -0.00219 0.00162
O19 -0.00006 -0.00501 0.00029
O20 0.00357 0.00311 -0.00827
O21 -0.00268 0.00210 0.00301
O22 0.00426 -0.00235 -0.00121
O23 -0.00240 0.00136 -0.00231
O24 0.00019 -0.00255 0.00177
P1 -0.00535 0.00373 -0.00222
V1 0.00032 0.00027 -0.00170
Cu1 0.00125 -0.00061 0.00102
Cu2 -0.00071 0.00157 0.00189
Cu3 -0.00149 0.00116 -0.00193
Cu4 0.00814 -0.00430 -0.00643
Cu5 0.00029 -0.00084 0.00004
Cu6 -0.00223 0.00517 -0.00105
Cu7 0.00080 -0.00140 0.00133
Cu8 -0.05191 0.03590 0.03873
Cu9 0.00140 0.00023 -0.00023
Cu10 -0.00007 -0.00102 0.00009
Cu11 -0.00104 0.00026 -0.00053
Cu12 -0.00030 -0.00132 -0.00147
Cu13 -0.00016 -0.00014 -0.00006
Cu14 -0.00060 0.00199 0.00009
Cu15 0.00007 0.00105 0.00050
Cu16 0.00405 -0.01018 0.00810
Cu17 -0.00040 -0.00002 0.00060
Cu18 0.00008 -0.00517 0.00016
As1 0.00238 0.00154 -0.00002
As2 0.01391 -0.00516 0.01551
As3 0.00054 -0.01026 0.00020
Ta1 -0.00327 -0.00025 -0.00475

Cu8 moved by -0.01500 0.00008 -0.00003
O1 0.00089 0.00697 -0.00240
O2 0.00016 -0.00146 0.00297
O3 -0.00122 -0.00273 0.00237
O4 -0.00035 -0.00310 0.00022
O5 0.00058 0.00242 -0.00292
O6 0.00060 -0.00190 0.00145
O7 -0.00240 0.00064 -0.00271
O8 0.00255 -0.00064 0.00338
O9 -0.01350 0.00932 0.01865
O10 -0.00806 -0.00272 0.00830
O11 -0.00032 0.00181 0.00094
O12 -0.00201 0.00341 -0.00393
O13 -0.00397 0.00335 0.00189
O14 0.00134 -0.00194 -0.00119
O15 -0.01547 0.01692 0.02174
O16 0.00085 0.00008 -0.00034
O17 0.00199 0.00132 0.00104
O18 -0.00011 -0.00488 0.00159
O19 -0.00004 -0.00003 0.00089
O20 0.00327 0.00038 -0.00697
O21 -0.00083 0.00213 0.00100
O22 0.00504 -0.00403 -0.00153
O23 -0.00191 -0.00116 -0.00149
O24 0.00097 -0.00285 0.00217
P1 0.00044 -0.00478 -0.00213
V1 0.00063 0.00214 0.00022
Cu1 0.00170 -0.00062 0.00111
Cu2 -0.00235 0.00095 0.00229
Cu3 -0.00117 0.00027 -0.00202
Cu4 -0.00627 0.00165 0.00500
Cu5 -0.00032 -0.00073 0.00007
Cu6 0.00148 -0.00404 0.00351
Cu7 -0.00004 -0.00144 0.00083
Cu8 0.04987 -0.02992 -0.04102
Cu9 -0.00163 0.00024 0.00172
Cu10 -0.00001 -0.00277 -0.00108
Cu11 0.00152 -0.00021 0.00096
Cu12 0.00140 0.00056 -0.00064
Cu13 0.00053 -0.00055 0.00006
Cu14 -0.00181 0.00259 0.00050
Cu15 0.00007 0.00297 -0.00257
Cu16 -0.00397 0.00316 -0.00581
Cu17 -0.00085 0.00008 -0.00047
Cu18 -0.00093 0.00260 0.00228
As1 0.00056 0.00090 0.00038
As2 -0.01541 0.00209 -0.01474
As3 0.00372 0.01172 0.00451
Ta1 0.00480 -0.00816 0.00191

Cu8 moved by -0.00507 0.01412 -0.00001
O1 0.00066 0.00564 -0.00236
O2 -0.00022 -0.00117 0.00202
O3 -0.00117 -0.00416 0.00162
O4 -0.00032 -0.00347 0.00029
O5 0.00100 0.00243 -0.00212
O6 -0.00042 -0.00176 -0.00042
O7 -0.00150 0.00019 -0.00208
O8 0.00298 0.00008 0.00081
O9 -0.01720 0.02763 0.04757
O10 -0.01560 -0.00328 0.00982
O11 -0.00059 0.00187 0.00071
O12 -0.00312 0.00436 -0.00358
O13 -0.00500 0.00263 -0.00195
O14 0.00055 -0.00054 0.00073
O15 -0.01767 0.03861 0.04145
O16 0.00462 0.00173 0.00099
O17 0.00181 0.00303 0.00028
O18 0.00020 -0.00523 0.00284
O19 -0.00184 0.00315 0.00139
O20 0.00278 -0.00094 -0.00585
O21 -0.00035 0.00227 -0.00054
O22 0.00522 -0.00474 -0.00152
O23 -0.00275 -0.00044 -0.00230
O24 -0.00110 -0.00228 0.00276
P1 0.00761 -0.01047 0.00986
V1 0.00110 0.00358 0.00106
Cu1 0.00180 -0.00073 0.00134
Cu2 -0.00217 0.00161 0.00203
Cu3 -0.00059 0.00088 -0.00139
Cu4 -0.00417 -0.00157 0.00090
Cu5 -0.00073 -0.00080 0.00036
Cu6 0.00000 -0.00041 0.00118
Cu7 -0.00017 -0.00111 0.00135
Cu8 0.04723 -0.11237 -0.09231
Cu9 -0.00256 -0.00069 0.00246
Cu10 0.00070 -0.00078 -0.00054
Cu11 0.00175 -0.00066 0.00303
Cu12 0.00063 -0.00046 -0.00132
Cu13 0.00044 -0.00058 0.00006
Cu14 -0.00119 0.00305 0.00026
Cu15 -0.00156 0.00338 -0.00539
Cu16 -0.00788 0.01442 -0.01648
Cu17 -0.00063 -0.00006 -0.00039
Cu18 -0.00454 0.01048 0.00487
As1 0.00061 0.00121 -0.00037
As2 -0.00526 -0.00396 -0.00322
As3 0.00114 0.02736 0.01096
Ta1 0.01749 0.00307 -0.00886

Cu8 moved by 0.00507 -0.01412 0.00001
O1 0.00070 0.00956 -0.00292
O2 -0.00156 -0.00177 0.00042
O3 -0.00131 -0.00228 0.00152
O4 -0.00055 -0.00261 0.00008
O5 0.00010 0.00172 -0.00218
O6 0.00061 -0.00246 -0.00088
O7 -0.00166 -0.00151 -0.00120
O8 0.00081 0.00057 0.00107
O9 0.01580 -0.02181 -0.04606
O10 0.00894 -0.00003 0.00714
O11 0.00005 0.00206 0.00114
O12 0.00309 0.00333 -0.00019
O13 -0.00266 0.00276 0.00787
O14 0.00204 -0.00401 -0.00368
O15 0.01643 -0.03398 -0.05038
O16 0.00167 -0.00121 0.00284
O17 -0.00121 0.00161 -0.00094
O18 0.00277 -0.00179 0.00043
O19 0.00176 -0.00813 -0.00011
O20 0.00403 0.00439 -0.00938
O21 -0.00315 0.00196 0.00454
O22 0.00407 -0.00162 -0.00119
O23 -0.00155 0.00062 -0.00150
O24 0.00212 -0.00299 0.00113
P1 -0.01262 0.00931 -0.01431
V1 -0.00013 -0.00112 -0.00253
Cu1 0.00115 -0.00049 0.00079
Cu2 -0.00090 0.00090 0.00214
Cu3 -0.00208 0.00055 -0.00258
Cu4 0.00593 -0.00101 -0.00221
Cu5 0.00072 -0.00077 -0.00025
Cu6 -0.00072 0.00140 0.00137
Cu7 0.00092 -0.00174 0.00079
Cu8 -0.04821 0.11849 0.09021
Cu9 0.00232 0.00115 -0.00098
Cu10 -0.00079 -0.00299 -0.00044
Cu11 -0.00125 0.00071 -0.00259
Cu12 0.00070 -0.00028 -0.00072
Cu13 -0.00004 -0.00012 -0.00008
Cu14 -0.00120 0.00153 0.00033
Cu15 0.00173 0.00062 0.00341
Cu16 0.00742 -0.02045 0.01774
Cu17 -0.00063 0.00012 0.00049
Cu18 0.00379 -0.01331 -0.00255
As1 0.00232 0.00120 0.00074
As2 0.00341 0.00102 0.00359
As3 0.00321 -0.02550 -0.00604
Ta1 -0.01638 -0.01161 0.00612

Cu8 moved by -0.00367 -0.00549 0.01347
O1 0.00075 0.00843 -0.00242
O2 -0.00025 -0.00134 0.00212
O3 -0.00080 -0.00336 0.00140
O4 -0.00025 -0.00326 -0.00018
O5 0.00057 0.00240 -0.00284
O6 -0.00082 -0.00221 -0.00066
O7 -0.00163 -0.00053 -0.00161
O8 0.00133 -0.00071 0.00290
O9 -0.02219 0.02847 0.07571
O10 0.00641 -0.00102 0.00761
O11 -0.00035 0.00187 0.00032
O12 -0.00445 0.00377 -0.00328
O13 -0.00400 0.00254 -0.00177
O14 0.00207 -0.00276 -0.00314
O15 -0.01826 0.02828 0.04943
O16 0.00189 -0.00147 0.00224
O17 -0.00032 0.00175 0.00016
O18 0.00086 -0.00552 0.00206
O19 -0.00145 -0.00090 0.00240
O20 0.00532 0.00331 -0.00970
O21 -0.00113 0.00184 0.00004
O22 0.00451 -0.00494 -0.00220
O23 -0.00205 -0.00003 -0.00167
O24 0.00056 -0.00239 0.00482
P1 0.01023 -0.00088 0.02380
V1 -0.00167 0.00093 0.00114
Cu1 0.00208 -0.00066 0.00226
Cu2 -0.00179 0.00122 0.00152
Cu3 -0.00090 0.00077 -0.00109
Cu4 -0.00560 -0.00012 0.00039
Cu5 -0.00088 -0.00078 0.00101
Cu6 0.00043 -0.00060 0.00096
Cu7 0.00046 -0.00091 0.00196
Cu8 0.03597 -0.03898 -0.16469
Cu9 -0.00321 0.00011 0.00284
Cu10 0.00026 -0.00162 -0.00089
Cu11 0.00241 -0.00013 0.00430
Cu12 0.00025 -0.00059 -0.00127
Cu13 -0.00039 -0.00077 0.00099
Cu14 -0.00126 0.00232 -0.00037
Cu15 0.00179 0.00124 0.00260
Cu16 0.00708 -0.02038 0.00949
Cu17 -0.00039 -0.00007 0.00113
Cu18 -0.00052 -0.00027 -0.00415
As1 0.00147 0.00106 0.00151
As2 -0.00099 0.00052 -0.00466
As3 0.00196 0.01926 -0.00293
Ta1 -0.01315 -0.01284 0.00244

Cu8 moved by 0.00367 0.00549 -0.01347
O1 0.00063 0.00671 -0.00284
O2 -0.00156 -0.00160 0.00031
O3 -0.00169 -0.00308 0.00173
O4 -0.00062 -0.00282 0.00055
O5 0.00052 0.00175 -0.00149
O6 0.00101 -0.00200 -0.00063
O7 -0.00152 -0.00080 -0.00167
O8 0.00245 0.00134 -0.00102
O9 0.02018 -0.01997 -0.07314
O10 -0.01311 -0.00216 0.00882
O11 -0.00022 0.00207 0.00152
O12 0.00443 0.00390 -0.00048
O13 -0.00366 0.00284 0.00768
O14 0.00053 -0.00179 0.00025
O15 0.01734 -0.02525 -0.05792
O16 0.00445 0.00192 0.00156
O17 0.00094 0.00290 -0.00081
O18 0.00213 -0.00150 0.00115
O19 0.00141 -0.00412 -0.00138
O20 0.00148 0.00016 -0.00554
O21 -0.00235 0.00239 0.00394
O22 0.00474 -0.00138 -0.00050
O23 -0.00225 0.00020 -0.00213
O24 0.00060 -0.00304 -0.00097
P1 -0.01547 -0.00039 -0.02869
V1 0.00262 0.00153 -0.00259
Cu1 0.00087 -0.00056 -0.00013
Cu2 -0.00128 0.00128 0.00266
Cu3 -0.00178 0.00065 -0.00288
Cu4 0.00745 -0.00250 -0.00170
Cu5 0.00086 -0.00079 -0.00090
Cu6 -0.00114 0.00163 0.00157
Cu7 0.00029 -0.00193 0.00019
Cu8 -0.03661 0.04437 0.16192
Cu9 0.00294 0.00037 -0.00135
Cu10 -0.00034 -0.00215 -0.00008
Cu11 -0.00190 0.00019 -0.00383
Cu12 0.00108 -0.00014 -0.00075
Cu13 0.00077 0.00008 -0.00100
Cu14 -0.00113 0.00226 0.00096
Cu15 -0.00158 0.00276 -0.00463
Cu16 -0.00756 0.01423 -0.00751
Cu17 -0.00087 0.00013 -0.00103
Cu18 -0.00029 -0.00238 0.00656
As1 0.00148 0.00137 -0.00112
As2 -0.00087 -0.00350 0.00507
As3 0.00228 -0.01761 0.00763
Ta1 0.01431 0.00440 -0.00535

Cu9 moved by 0.01500 -0.00008 0.00003
O1 0.00089 0.00882 -0.00128
O2 0.03068 -0.00844 0.04542
O3 -0.00044 -0.00268 0.00197
O4 -0.00291 -0.00419 0.00107
O5 -0.00042 0.00212 -0.00248
O6 0.00113 -0.00338 0.00124
O7 -0.00174 -0.00016 -0.00306
O8 -0.00006 0.00039 0.00084
O9 0.00004 -0.00387 -0.00107
O10 -0.00313 -0.00047 0.00816
O11 -0.00040 0.00123 0.00023
O12 0.00004 0.00386 -0.00227
O13 -0.00291 0.00267 0.00235
O14 -0.00022 -0.00238 -0.00116
O15 -0.00106 0.00308 -0.00318
O16 0.00418 -0.00060 0.00245
O17 -0.00123 0.00062 0.00072
O18 0.00008 -0.00613 0.00238
O19 0.00025 -0.00217 0.00053
O20 0.00445 0.00071 -0.00561
O21 0.05629 -0.00974 0.04231
O22 0.00543 -0.00380 -0.00221
O23 -0.00030 -0.00150 -0.00079
O24 0.00155 -0.00476 0.00407
P1 -0.00252 -0.00130 -0.00237
V1 -0.01371 0.00919 0.00664
Cu1 0.00226 0.00058 0.00186
Cu2 -0.00177 -0.00113 0.00400
Cu3 -0.00064 0.00043 -0.00187
Cu4 0.00093 -0.00146 -0.00080
Cu5 -0.00019 -0.00063 0.00048
Cu6 -0.00001 0.00040 0.00090
Cu7 0.01683 -0.00115 -0.01268
Cu8 0.00087 0.00096 -0.00511
Cu9 -0.13869 0.01335 -0.08865
Cu10 0.00018 -0.00236 -0.00017
Cu11 0.01411 -0.00084 0.00557
Cu12 -0.00018 0.00038 0.00149
Cu13 0.00255 -0.00698 0.00223
Cu14 -0.00118 0.00302 0.00044
Cu15 0.00070 0.00267 -0.00114
Cu16 -0.00024 -0.00329 0.00075
Cu17 -0.00149 -0.00026 -0.00049
Cu18 -0.00061 -0.00111 0.00044
As1 0.00295 0.00268 0.00154
As2 0.02398 0.00538 0.00728
As3 0.00583 0.02123 -0.00498
Ta1 -0.00014 -0.00898 -0.00595

Cu9 moved by -0.01500 0.00008 -0.00003
O1 0.00048 0.00639 -0.00395
O2 -0.03335 0.00583 -0.04599
O3 -0.00203 -0.00364 0.00111
O4 0.00209 -0.00187 -0.00072
O5 0.00150 0.00203 -0.00187
O6 -0.00105 -0.00074 -0.00241
O7 -0.00145 -0.00115 -0.00026
O8 0.00366 0.00020 0.00095
O9 -0.00045 0.00922 -0.00088
O10 -0.00381 -0.00203 0.00819
O11 -0.00016 0.00270 0.00158
O12 0.00001 0.00381 -0.00148
O13 -0.00469 0.00267 0.00372
O14 0.00276 -0.00225 -0.00175
O15 -0.00059 0.00257 -0.00231
O16 0.00222 0.00103 0.00143
O17 0.00178 0.00398 -0.00140
O18 0.00283 -0.00099 0.00091
O19 -0.00028 -0.00307 0.00051
O20 0.00211 0.00274 -0.00988
O21 -0.05693 0.01351 -0.03385
O22 0.00381 -0.00270 -0.00058
O23 -0.00397 0.00166 -0.00294
O24 -0.00042 -0.00058 0.00005
P1 -0.00283 0.00056 -0.00247
V1 0.01501 -0.00697 -0.00853
Cu1 0.00070 -0.00180 0.00030
Cu2 -0.00129 0.00360 0.00017
Cu3 -0.00204 0.00101 -0.00211
Cu4 0.00092 -0.00113 -0.00051
Cu5 0.00018 -0.00086 -0.00032
Cu6 -0.00074 0.00061 0.00161
Cu7 -0.01730 -0.00167 0.01596
Cu8 -0.00215 0.00505 0.00258
Cu9 0.13709 -0.01284 0.08889
Cu10 -0.00028 -0.00143 -0.00078
Cu11 -0.01337 0.00087 -0.00493
Cu12 0.00156 -0.00107 -0.00345
Cu13 -0.00221 0.00630 -0.00223
Cu14 -0.00122 0.00157 0.00014
Cu15 -0.00052 0.00136 -0.00091
Cu16 0.00028 -0.00386 0.00169
Cu17 0.00026 0.00029 0.00058
Cu18 -0.00018 -0.00161 0.00203
As1 0.00000 -0.00028 -0.00108
As2 -0.02568 -0.00850 -0.00719
As3 -0.00152 -0.01903 0.00933
Ta1 0.00128 0.00055 0.00306

Cu9 moved by -0.00507 0.01412 -0.00001
O1 0.00015 0.00506 -0.00327
O2 -0.01177 0.00871 -0.01902
O3 -0.00050 -0.00174 0.00329
O4 0.00155 -0.00252 -0.00055
O5 0.00024 0.00211 -0.00293
O6 0.00000 -0.00205 -0.00176
O7 -0.00162 -0.00102 -0.00124
O8 0.00268 0.00040 0.00090
O9 -0.00209 0.00618 0.00106
O10 -0.00125 -0.00052 0.00768
O11 0.00020 0.00212 0.00084
O12 -0.00008 0.00376 -0.00146
O13 -0.00531 0.00292 0.00413
O14 0.00515 -0.00158 -0.00617
O15 -0.00039 0.00245 -0.00245
O16 0.00209 0.00075 -0.00058
O17 0.00101 0.00423 -0.00118
O18 0.00069 -0.00312 0.00163
O19 -0.00019 -0.00318 0.00210
O20 0.00415 0.00241 -0.01071
O21 -0.03103 0.01655 -0.02266
O22 0.00463 -0.00208 0.00005
O23 -0.00274 0.00031 -0.00263
O24 0.00020 -0.00234 0.00210
P1 -0.00275 0.00110 -0.00301
V1 0.00517 -0.00216 0.00117
Cu1 0.00248 -0.00037 0.00182
Cu2 -0.00224 0.00257 0.00057
Cu3 -0.00130 0.00139 -0.00194
Cu4 0.00081 -0.00139 -0.00061
Cu5 -0.00173 0.00183 0.00146
Cu6 -0.00049 0.00055 0.00133
Cu7 -0.00677 -0.00092 0.00762
Cu8 -0.00118 0.00280 -0.00044
Cu9 0.05810 -0.05196 0.04352
Cu10 -0.00020 -0.00154 -0.00064
Cu11 -0.00417 -0.00022 -0.00054
Cu12 0.00109 -0.00118 -0.00176
Cu13 -0.00733 0.00811 -0.00615
Cu14 -0.00085 0.00237 0.00034
Cu15 -0.00009 0.00246 -0.00080
Cu16 0.00035 -0.00400 0.00103
Cu17 0.00535 0.00173 -0.00256
Cu18 -0.00028 -0.00123 0.00151
As1 0.00137 0.00017 -0.00078
As2 -0.00976 -0.00690 0.00000
As3 0.00861 -0.00064 -0.00297
Ta1 -0.00995 0.00964 0.01466

Cu9 moved by 0.00507 -0.01412 0.00001
O1 0.00120 0.01017 -0.00196
O2 0.00958 -0.01201 0.02089
O3 -0.00197 -0.00464 -0.00022
O4 -0.00239 -0.00355 0.00091
O5 0.00084 0.00202 -0.00141
O6 0.00024 -0.00214 0.00058
O7 -0.00157 -0.00029 -0.00210
O8 0.00093 0.00019 0.00091
O9 0.00127 -0.00075 -0.00253
O10 -0.00569 -0.00202 0.00869
O11 -0.00077 0.00180 0.00096
O12 0.00014 0.00391 -0.00229
O13 -0.00231 0.00245 0.00193
O14 -0.00255 -0.00421 0.00330
O15 -0.00127 0.00321 -0.00305
O16 0.00430 -0.00034 0.00449
O17 -0.00043 0.00036 0.00057
O18 0.00223 -0.00395 0.00166
O19 0.00016 -0.00204 -0.00110
O20 0.00244 0.00104 -0.00471
O21 0.02828 -0.01171 0.02804
O22 0.00461 -0.00442 -0.00275
O23 -0.00159 -0.00013 -0.00112
O24 0.00093 -0.00295 0.00200
P1 -0.00263 -0.00187 -0.00181
V1 -0.00366 0.00442 -0.00295
Cu1 0.00050 -0.00087 0.00035
Cu2 -0.00082 -0.00012 0.00360
Cu3 -0.00139 0.00003 -0.00204
Cu4 0.00104 -0.00120 -0.00069
Cu5 0.00158 -0.00281 -0.00116
Cu6 -0.00026 0.00045 0.00119
Cu7 0.00733 -0.00204 -0.00533
Cu8 -0.00014 0.00326 -0.00201
Cu9 -0.05913 0.05340 -0.04269
Cu10 0.00010 -0.00225 -0.00032
Cu11 0.00458 0.00028 0.00103
Cu12 0.00028 0.00050 -0.00018
Cu13 0.00782 -0.00891 0.00629
Cu14 -0.00155 0.00221 0.00023
Cu15 0.00028 0.00159 -0.00126
Cu16 -0.00032 -0.00314 0.00142
Cu17 -0.00673 -0.00175 0.00273
Cu18 -0.00051 -0.00149 0.00095
As1 0.00159 0.00226 0.00126
As2 0.00845 0.00402 0.00027
As3 -0.00435 0.00229 0.00735
Ta1 0.01132 -0.01823 -0.01789

Cu9 moved by -0.00367 -0.00549 0.01347
O1 0.00071 0.00987 -0.00168
O2 0.02311 -0.01416 0.06309
O3 -0.00053 -0.00456 0.00185
O4 0.00022 -0.00171 -0.00170
O5 0.00042 0.00268 -0.00282
O6 0.00005 -0.00165 0.00420
O7 -0.00199 0.00000 -0.00323
O8 -0.00047 -0.00029 -0.00005
O9 -0.00031 0.00863 -0.00001
O10 -0.00448 -0.00225 0.00908
O11 -0.00023 0.00237 0.00086
O12 -0.00011 0.00383 -0.00244
O13 -0.00385 0.00274 0.00260
O14 -0.00105 -0.00185 0.00090
O15 -0.00104 0.00275 -0.00337
O16 0.00421 -0.00155 0.00266
O17 -0.00178 0.00033 0.00061
O18 0.00289 -0.00142 0.00199
O19 0.00010 -0.00256 -0.00069
O20 -0.00086 0.00081 -0.00267
O21 0.04048 -0.01008 0.04754
O22 0.00360 -0.00279 -0.00100
O23 -0.00096 -0.00175 -0.00125
O24 0.00058 -0.00019 0.00049
P1 -0.00264 -0.00051 -0.00088
V1 -0.00333 0.01221 0.01103
Cu1 0.00099 -0.00045 0.00048
Cu2 -0.00043 -0.00186 0.00487
Cu3 -0.00164 0.00035 -0.00287
Cu4 0.00100 -0.00113 0.00004
Cu5 0.00095 -0.00201 -0.00015
Cu6 -0.00037 0.00025 0.00213
Cu7 -0.01782 -0.00106 0.01018
Cu8 -0.00188 0.00519 0.00228
Cu9 -0.05033 0.02824 -0.13963
Cu10 -0.00023 -0.00165 0.00052
Cu11 -0.00039 0.00113 -0.00585
Cu12 0.00025 0.00120 0.00249
Cu13 0.00434 -0.00646 0.00225
Cu14 -0.00126 0.00224 0.00087
Cu15 0.00042 0.00172 -0.00198
Cu16 -0.00018 -0.00353 0.00241
Cu17 -0.00286 -0.00085 0.00040
Cu18 -0.00010 -0.00200 0.00190
As1 0.00196 -0.00044 0.00212
As2 0.01675 0.00515 -0.00611
As3 -0.00477 -0.01881 0.00670
Ta1 0.00287 -0.00411 -0.00814

Cu9 moved by 0.00367 0.00549 -0.01347
O1 0.00065 0.00538 -0.00356
O2 -0.02798 0.01125 -0.06428
O3 -0.00196 -0.00190 0.00126
O4 -0.00105 -0.00434 0.00205
O5 0.00067 0.00145 -0.00151
O6 0.00016 -0.00252 -0.00531
O7 -0.00119 -0.00130 -0.00010
O8 0.00402 0.00090 0.00182
O9 0.00001 -0.00333 -0.00168
O10 -0.00246 -0.00026 0.00726
O11 -0.00033 0.00156 0.00095
O12 0.00017 0.00385 -0.00130
O13 -0.00375 0.00259 0.00346
O14 0.00363 -0.00280 -0.00389
O15 -0.00061 0.00291 -0.00212
O16 0.00218 0.00196 0.00121
O17 0.00233 0.00422 -0.00125
O18 0.00004 -0.00569 0.00127
O19 -0.00013 -0.00267 0.00174
O20 0.00739 0.00270 -0.01262
O21 -0.04117 0.01449 -0.04178
O22 0.00570 -0.00370 -0.00170
O23 -0.00333 0.00186 -0.00249
O24 0.00056 -0.00515 0.00361
P1 -0.00272 -0.00025 -0.00398
V1 0.00471 -0.00966 -0.01250
Cu1 0.00197 -0.00078 0.00167
Cu2 -0.00265 0.00432 -0.00069
Cu3 -0.00104 0.00107 -0.00111
Cu4 0.00086 -0.00146 -0.00135
Cu5 -0.00096 0.00045 0.00026
Cu6 -0.00037 0.00075 0.00039
Cu7 0.01745 -0.00172 -0.00757
Cu8 0.00061 0.00081 -0.00480
Cu9 0.05048 -0.02818 0.14274
Cu10 0.00012 -0.00214 -0.00148
Cu11 0.00087 -0.00109 0.00641
Cu12 0.00112 -0.00190 -0.00446
Cu13 -0.00396 0.00576 -0.00226
Cu14 -0.00113 0.00235 -0.00029
Cu15 -0.00023 0.00231 -0.00008
Cu16 0.00022 -0.00362 0.00004
Cu17 0.00159 0.00085 -0.00031
Cu18 -0.00068 -0.00073 0.00056
As1 0.00098 0.00285 -0.00166
As2 -0.01814 -0.00807 0.00643
As3 0.00908 0.02094 -0.00224
Ta1 -0.00169 -0.00430 0.00526

Cu10 moved by 0.01500 -0.00008 0.00003
O1 0.00017 0.00724 -0.00464
O2 -0.00127 0.00014 0.00045
O3 -0.00151 -0.00221 0.00077
O4 0.01412 -0.01280 -0.02367
O5 0.00181 0.00329 -0.00271
O6 -0.00052 -0.00229 -0.00013
O7 -0.00137 -0.00093 -0.00293
O8 0.00200 0.00086 0.00083
O9 -0.00041 0.00285 -0.00038
O10 -0.00162 0.00022 0.00998
O11 -0.00046 0.00285 0.00115
O12 0.00297 0.00191 0.00037
O13 -0.00390 0.00245 0.00352
O14 0.00070 -0.00181 -0.00105
O15 -0.00037 0.00362 -0.00263
O16 0.02531 -0.02559 -0.02385
O17 0.00034 0.00217 -0.00083
O18 0.00141 -0.00386 0.00269
O19 0.00039 -0.00336 0.00060
O20 0.00260 0.00069 -0.00917
O21 -0.00144 0.00202 0.00059
O22 0.00451 -0.00306 -0.00117
O23 -0.00658 0.00247 -0.00705
O24 0.00144 -0.00402 0.00338
P1 -0.00358 0.00498 -0.00676
V1 0.01586 -0.00380 0.01574
Cu1 0.00108 -0.00120 0.00155
Cu2 0.00090 -0.00242 0.00672
Cu3 -0.00156 0.00093 -0.00216
Cu4 0.00140 -0.00157 -0.00040
Cu5 0.00018 -0.00073 0.00021
Cu6 -0.00128 0.00660 -0.00144
Cu7 0.00244 -0.00142 -0.00109
Cu8 -0.00069 0.00378 -0.00059
Cu9 0.00009 0.00014 0.00059
Cu10 -0.06328 0.04126 0.04590
Cu11 -0.00045 0.00006 -0.00063
Cu12 0.00151 -0.00376 -0.00148
Cu13 0.00021 -0.00006 0.00002
Cu14 0.00845 -0.00102 -0.00615
Cu15 -0.00008 0.00198 -0.00110
Cu16 0.00070 -0.00319 0.00141
Cu17 -0.00046 0.00002 0.00005
Cu18 0.00128 -0.00226 0.00332
As1 -0.00041 -0.00910 0.00009
As2 -0.00152 -0.00215 -0.00055
As3 0.00279 0.00135 0.00145
Ta1 -0.00188 -0.00124 0.00120

Cu10 moved by -0.01500 0.00008 -0.00003
O1 0.00119 0.00780 -0.00077
O2 -0.00054 -0.00302 0.00198
O3 -0.00099 -0.00417 0.00238
O4 -0.01527 0.00614 0.02337
O5 -0.00079 0.00080 -0.00158
O6 0.00071 -0.00191 -0.00123
O7 -0.00182 -0.00037 -0.00022
O8 0.00172 -0.00026 0.00101
O9 -0.00048 0.00244 -0.00105
O10 -0.00527 -0.00271 0.00630
O11 -0.00008 0.00095 0.00062
O12 -0.00278 0.00584 -0.00412
O13 -0.00366 0.00291 0.00255
O14 0.00191 -0.00271 -0.00180
O15 -0.00124 0.00201 -0.00278
O16 -0.01856 0.02692 0.02906
O17 0.00026 0.00249 0.00016
O18 0.00151 -0.00325 0.00052
O19 -0.00037 -0.00183 0.00047
O20 0.00418 0.00281 -0.00603
O21 -0.00206 0.00221 0.00336
O22 0.00482 -0.00343 -0.00164
O23 0.00130 -0.00260 0.00328
O24 -0.00027 -0.00134 0.00073
P1 -0.00209 -0.00580 0.00176
V1 -0.01498 0.00625 -0.01744
Cu1 0.00191 -0.00003 0.00063
Cu2 -0.00395 0.00475 -0.00242
Cu3 -0.00111 0.00049 -0.00180
Cu4 0.00046 -0.00101 -0.00093
Cu5 -0.00021 -0.00084 -0.00009
Cu6 0.00051 -0.00573 0.00399
Cu7 -0.00174 -0.00145 0.00326
Cu8 -0.00063 0.00224 -0.00187
Cu9 -0.00038 0.00030 0.00091
Cu10 0.06408 -0.04538 -0.04737
Cu11 0.00100 -0.00003 0.00120
Cu12 -0.00008 0.00293 -0.00053
Cu13 0.00015 -0.00064 -0.00001
Cu14 -0.01094 0.00568 0.00686
Cu15 0.00028 0.00204 -0.00092
Cu16 -0.00066 -0.00396 0.00101
Cu17 -0.00081 0.00003 0.00008
Cu18 -0.00155 -0.00041 -0.00072
As1 0.00337 0.01202 0.00016
As2 -0.00023 -0.00088 0.00104
As3 0.00141 0.00057 0.00311
Ta1 0.00279 -0.00687 -0.00446

Cu10 moved by -0.00507 0.01412 -0.00001
O1 -0.00003 0.01099 -0.00061
O2 -0.00088 -0.00439 0.00242
O3 -0.00033 -0.00179 0.00179
O4 -0.02086 0.02974 0.05182
O5 -0.00065 0.00019 -0.00124
O6 0.00080 -0.00196 -0.00239
O7 -0.00301 -0.00034 0.00014
O8 0.00119 -0.00030 0.00025
O9 -0.00041 0.00229 -0.00096
O10 -0.00406 -0.00108 0.00912
O11 0.00031 0.00031 0.00054
O12 -0.00571 0.00149 -0.00190
O13 -0.00795 0.00332 0.00636
O14 0.00001 -0.00196 -0.00132
O15 -0.00349 0.00323 -0.00477
O16 -0.02959 0.05995 0.04584
O17 0.00084 0.00137 -0.00068
O18 0.00196 -0.00325 0.00183
O19 -0.00298 -0.00715 0.00122
O20 0.00381 0.00246 -0.00618
O21 -0.00282 0.00250 0.00240
O22 0.00482 -0.00331 -0.00183
O23 -0.00146 -0.00047 -0.00197
O24 0.00052 -0.00184 0.00132
P1 0.01748 0.00964 -0.00778
V1 -0.00286 -0.00146 -0.00483
Cu1 -0.00167 0.00036 -0.00290
Cu2 -0.00492 0.01096 -0.00795
Cu3 -0.00116 0.00044 -0.00284
Cu4 0.00141 -0.00053 -0.00059
Cu5 0.00070 -0.00091 -0.00053
Cu6 -0.00023 -0.00010 0.00078
Cu7 -0.00212 -0.00290 0.00325
Cu8 0.00019 0.00415 -0.00038
Cu9 -0.00066 0.00044 0.00102
Cu10 0.06202 -0.13184 -0.10681
Cu11 0.00132 -0.00063 0.00308
Cu12 -0.00484 0.01162 0.00433
Cu13 0.00100 -0.00006 0.00014
Cu14 -0.00800 0.00182 0.00271
Cu15 0.00003 0.00182 -0.00110
Cu16 -0.00058 -0.00280 0.00163
Cu17 -0.00108 0.00028 -0.00043
Cu18 -0.00007 -0.00177 0.00118
As1 0.00004 0.02723 0.00720
As2 -0.00009 0.00079 0.00141
As3 0.00131 0.00100 0.00216
Ta1 0.01280 -0.01753 0.00607

Cu10 moved by 0.00507 -0.01412 0.00001
O1 0.00139 0.00399 -0.00484
O2 -0.00093 0.00152 -0.00001
O3 -0.00214 -0.00459 0.00133
O4 0.02073 -0.03673 -0.05498
O5 0.00169 0.00387 -0.00311
O6 -0.00061 -0.00224 0.00104
O7 -0.00005 -0.00108 -0.00330
O8 0.00254 0.00090 0.00161
O9 -0.00049 0.00300 -0.00048
O10 -0.00282 -0.00142 0.00717
O11 -0.00084 0.00350 0.00121
O12 0.00576 0.00659 -0.00229
O13 0.00031 0.00203 -0.00025
O14 0.00256 -0.00254 -0.00150
O15 0.00182 0.00238 -0.00073
O16 0.03449 -0.05657 -0.03722
O17 -0.00023 0.00330 0.00001
O18 0.00096 -0.00387 0.00142
O19 0.00293 0.00188 -0.00014
O20 0.00299 0.00106 -0.00904
O21 -0.00066 0.00176 0.00154
O22 0.00450 -0.00318 -0.00097
O23 -0.00298 0.00060 -0.00184
O24 0.00061 -0.00351 0.00279
P1 -0.02263 -0.01027 0.00279
V1 0.00392 0.00375 0.00348
Cu1 0.00460 -0.00156 0.00500
Cu2 0.00221 -0.00933 0.01297
Cu3 -0.00152 0.00098 -0.00113
Cu4 0.00045 -0.00206 -0.00073
Cu5 -0.00071 -0.00066 0.00064
Cu6 -0.00055 0.00114 0.00169
Cu7 0.00284 0.00002 -0.00109
Cu8 -0.00149 0.00187 -0.00209
Cu9 0.00038 0.00000 0.00048
Cu10 -0.06159 0.12648 0.10492
Cu11 -0.00078 0.00067 -0.00254
Cu12 0.00614 -0.01217 -0.00620
Cu13 -0.00062 -0.00063 -0.00012
Cu14 0.00566 0.00274 -0.00215
Cu15 0.00016 0.00220 -0.00093
Cu16 0.00062 -0.00434 0.00080
Cu17 -0.00019 -0.00022 0.00054
Cu18 -0.00061 -0.00092 0.00131
As1 0.00282 -0.02473 -0.00709
As2 -0.00170 -0.00385 -0.00094
As3 0.00290 0.00093 0.00238
Ta1 -0.01182 0.00932 -0.00940

Cu10 moved by -0.00367 -0.00549 0.01347
O1 0.00211 0.00342 0.00146
O2 0.00013 0.00011 -0.00130
O3 -0.00178 -0.00450 0.00231
O4 -0.02201 0.01935 0.06337
O5 -0.00009 -0.00013 -0.00140
O6 0.00104 -0.00228 -0.00251
O7 -0.00118 -0.00058 0.00320
O8 0.00225 0.00064 0.00091
O9 -0.00035 0.00228 -0.00103
O10 -0.00411 -0.00095 0.00899
O11 -0.00014 -0.00048 0.00002
O12 0.00481 0.00694 -0.00190
O13 0.00027 0.00297 0.00012
O14 -0.00160 -0.00116 -0.00061
O15 0.00204 0.00239 -0.00008
O16 -0.02221 0.03896 0.04500
O17 0.00100 0.00245 -0.00110
O18 0.00113 -0.00343 0.00056
O19 0.00274 0.00214 0.00066
O20 0.00486 0.00252 -0.00647
O21 -0.00353 0.00268 0.00334
O22 0.00470 -0.00353 -0.00188
O23 0.00068 -0.00187 0.00160
O24 0.00051 -0.00292 0.00194
P1 -0.02235 -0.01310 0.00105
V1 -0.00127 0.00338 -0.00901
Cu1 0.00478 -0.00125 0.00484
Cu2 0.00264 -0.01055 0.00783
Cu3 -0.00122 0.00065 -0.00047
Cu4 0.00026 -0.00118 -0.00152
Cu5 -0.00107 -0.00070 0.00052
Cu6 -0.00048 -0.00217 0.00163
Cu7 -0.00351 -0.00137 0.00411
Cu8 -0.00045 0.00242 -0.00201
Cu9 0.00024 0.00011 0.00176
Cu10 0.04117 -0.05372 -0.13969
Cu11 0.00208 0.00013 0.00424
Cu12 0.00261 -0.00154 -0.00704
Cu13 -0.00010 -0.00054 0.00055
Cu14 -0.00789 0.00386 0.00283
Cu15 0.00015 0.00213 -0.00031
Cu16 -0.00009 -0.00423 0.00016
Cu17 -0.00065 -0.00007 0.00102
Cu18 -0.00167 -0.00044 0.00090
As1 0.00180 0.01863 -0.00649
As2 -0.00312 -0.00189 0.00217
As3 0.00213 0.00105 0.00386
Ta1 0.01474 -0.00459 0.01388

Cu10 moved by 0.00367 0.00549 -0.01347
O1 -0.00067 0.01147 -0.00675
O2 -0.00193 -0.00297 0.00373
O3 -0.00071 -0.00190 0.00081
O4 0.02222 -0.02839 -0.06642
O5 0.00109 0.00417 -0.00290
O6 -0.00084 -0.00190 0.00115
O7 -0.00196 -0.00073 -0.00626
O8 0.00146 -0.00003 0.00094
O9 -0.00055 0.00302 -0.00041
O10 -0.00282 -0.00156 0.00732
O11 -0.00036 0.00423 0.00171
O12 -0.00483 0.00124 -0.00204
O13 -0.00793 0.00238 0.00599
O14 0.00411 -0.00335 -0.00221
O15 -0.00373 0.00325 -0.00539
O16 0.02796 -0.03598 -0.03975
O17 -0.00040 0.00222 0.00044
O18 0.00178 -0.00368 0.00270
O19 -0.00279 -0.00741 0.00041
O20 0.00199 0.00100 -0.00875
O21 0.00002 0.00157 0.00060
O22 0.00463 -0.00297 -0.00092
O23 -0.00511 0.00199 -0.00545
O24 0.00060 -0.00242 0.00216
P1 0.01721 0.01255 -0.00600
V1 0.00230 -0.00102 0.00764
Cu1 -0.00187 0.00006 -0.00275
Cu2 -0.00539 0.01227 -0.00335
Cu3 -0.00146 0.00077 -0.00350
Cu4 0.00161 -0.00141 0.00019
Cu5 0.00105 -0.00087 -0.00042
Cu6 -0.00030 0.00316 0.00084
Cu7 0.00424 -0.00154 -0.00194
Cu8 -0.00087 0.00360 -0.00046
Cu9 -0.00053 0.00033 -0.00025
Cu10 -0.04197 0.05022 0.14044
Cu11 -0.00155 -0.00010 -0.00371
Cu12 -0.00123 0.00079 0.00511
Cu13 0.00048 -0.00015 -0.00054
Cu14 0.00552 0.00074 -0.00227
Cu15 0.00004 0.00189 -0.00172
Cu16 0.00012 -0.00291 0.00227
Cu17 -0.00062 0.00013 -0.00090
Cu18 0.00094 -0.00227 0.00155
As1 0.00112 -0.01576 0.00680
As2 0.00135 -0.00118 -0.00170
As3 0.00207 0.00088 0.00069
Ta1 -0.01345 -0.00340 -0.01671

Cu11 moved by 0.01500 -0.00008 0.00003
O1 0.00001 0.00635 -0.00220
O2 -0.00380 -0.00089 0.00426
O3 -0.00120 -0.00379 0.00189
O4 -0.00059 0.00078 0.00268
O5 0.00143 0.00319 -0.00294
O6 0.06659 0.00832 -0.01675
O7 -0.00161 0.00004 -0.00199
O8 0.00148 0.00110 0.00343
O9 -0.00088 0.00573 0.00377
O10 -0.00425 -0.00224 0.00742
O11 0.00152 0.00273 0.00188
O12 -0.00045 0.00300 -0.00218
O13 -0.00371 0.00126 0.00252
O14 0.00194 -0.00379 -0.00218
O15 -0.00097 0.00307 -0.00295
O16 0.00263 0.00078 0.00196
O17 -0.00026 0.00459 0.00153
O18 0.00281 -0.00229 0.00080
O19 -0.00043 -0.00361 0.00036
O20 0.00360 0.00200 -0.00648
O21 0.07042 0.01365 -0.02156
O22 0.00567 -0.00220 -0.00075
O23 -0.00223 0.00074 -0.00222
O24 0.00035 -0.00145 0.00094
P1 -0.00224 0.00151 -0.00115
V1 0.01014 -0.00654 -0.01615
Cu1 0.00172 -0.00192 0.00078
Cu2 -0.00117 0.00170 0.00179
Cu3 -0.00229 0.00558 -0.00194
Cu4 0.00096 -0.00167 -0.00071
Cu5 0.00093 -0.00057 -0.00006
Cu6 -0.00064 0.00095 0.00110
Cu7 0.01095 -0.00010 0.00395
Cu8 -0.00192 0.00416 0.00129
Cu9 0.01345 0.00051 0.00385
Cu10 -0.00079 -0.00104 0.00170
Cu11 -0.17948 -0.00773 0.04300
Cu12 0.00086 -0.00057 -0.00117
Cu13 -0.00052 0.00646 -0.00038
Cu14 -0.00115 0.00203 0.00002
Cu15 -0.00072 0.00088 -0.00112
Cu16 0.00018 -0.00344 0.00139
Cu17 0.00019 0.00019 0.00068
Cu18 -0.00038 -0.00162 0.00167
As1 0.00023 -0.01023 0.00384
As2 0.01107 -0.01139 -0.02048
As3 0.00067 -0.01227 0.00744
Ta1 0.00188 -0.00195 -0.00055

Cu11 moved by -0.01500 0.00008 -0.00003
O1 0.00135 0.00888 -0.00303
O2 0.00213 -0.00203 -0.00187
O3 -0.00130 -0.00251 0.00123
O4 -0.00023 -0.00694 -0.00192
O5 -0.00037 0.00096 -0.00142
O6 -0.06036 -0.01177 0.01273
O7 -0.00156 -0.00137 -0.00130
O8 0.00221 -0.00050 -0.00163
O9 -0.00005 -0.00033 -0.00572
O10 -0.00271 -0.00029 0.00895
O11 -0.00209 0.00119 -0.00005
O12 0.00049 0.00467 -0.00159
O13 -0.00389 0.00409 0.00356
O14 0.00064 -0.00072 -0.00073
O15 -0.00069 0.00259 -0.00253
O16 0.00377 -0.00033 0.00193
O17 0.00088 0.00002 -0.00219
O18 0.00011 -0.00482 0.00247
O19 0.00040 -0.00161 0.00068
O20 0.00315 0.00151 -0.00874
O21 -0.08142 -0.01025 0.02977
O22 0.00367 -0.00429 -0.00204
O23 -0.00206 -0.00055 -0.00156
O24 0.00079 -0.00390 0.00319
P1 -0.00312 -0.00227 -0.00372
V1 -0.00920 0.00882 0.01471
Cu1 0.00123 0.00072 0.00138
Cu2 -0.00189 0.00080 0.00237
Cu3 -0.00038 -0.00407 -0.00205
Cu4 0.00089 -0.00093 -0.00060
Cu5 -0.00095 -0.00101 0.00018
Cu6 -0.00011 0.00006 0.00141
Cu7 -0.01000 -0.00274 -0.00177
Cu8 0.00064 0.00187 -0.00377
Cu9 -0.01406 -0.00006 -0.00242
Cu10 0.00067 -0.00277 -0.00266
Cu11 0.18127 0.00798 -0.04362
Cu12 0.00051 -0.00013 -0.00084
Cu13 0.00088 -0.00734 0.00043
Cu14 -0.00124 0.00256 0.00056
Cu15 0.00091 0.00313 -0.00096
Cu16 -0.00015 -0.00370 0.00105
Cu17 -0.00146 -0.00014 -0.00057
Cu18 -0.00040 -0.00110 0.00077
As1 0.00273 0.01262 -0.00330
As2 -0.01260 0.00835 0.02068
As3 0.00357 0.01426 -0.00304
Ta1 -0.00062 -0.00658 -0.00242

Cu11 moved by -0.00507 0.01412 -0.00001
O1 -0.00010 0.00756 -0.00232
O2 0.00038 -0.00174 0.00014
O3 -0.00149 -0.00185 0.00185
O4 -0.00202 -0.00548 -0.00247
O5 0.00026 0.00274 -0.00421
O6 -0.01099 -0.00060 0.00279
O7 -0.00126 -0.00149 -0.00110
O8 0.00163 0.00018 -0.00017
O9 -0.00191 0.00091 -0.00504
O10 -0.00384 -0.00010 0.00971
O11 -0.00272 0.00121 0.00005
O12 -0.00041 0.00493 -0.00055
O13 -0.00437 0.00297 0.00354
O14 0.00158 -0.00176 -0.00056
O15 -0.00108 0.00256 -0.00319
O16 0.00330 0.00032 0.00134
O17 0.00002 0.00161 -0.00033
O18 0.00107 -0.00359 0.00057
O19 -0.00088 -0.00290 0.00094
O20 0.00340 0.00183 -0.00800
O21 -0.01896 0.00278 0.00746
O22 0.00309 -0.00419 -0.00198
O23 -0.00243 -0.00010 -0.00170
O24 0.00109 -0.00364 0.00314
P1 -0.00072 0.00040 -0.00222
V1 -0.00260 0.00244 0.00484
Cu1 0.00086 0.00075 0.00048
Cu2 -0.00176 0.00097 0.00220
Cu3 -0.00104 -0.00134 -0.00188
Cu4 0.00086 -0.00112 -0.00066
Cu5 -0.00017 -0.00013 0.00013
Cu6 -0.00017 0.00034 0.00077
Cu7 -0.00351 -0.00247 0.00034
Cu8 0.00001 0.00202 -0.00244
Cu9 -0.00558 -0.00042 0.00043
Cu10 0.00022 -0.00283 -0.00137
Cu11 0.05366 -0.01806 -0.00083
Cu12 0.00068 -0.00011 -0.00070
Cu13 0.00021 -0.00096 -0.00028
Cu14 -0.00131 0.00259 0.00038
Cu15 0.00033 0.00225 -0.00297
Cu16 -0.00003 -0.00377 0.00116
Cu17 -0.00074 0.00080 -0.00020
Cu18 -0.00016 -0.00128 0.00110
As1 0.00077 0.00959 -0.00281
As2 -0.00632 0.00237 0.00746
As3 0.00051 0.01007 -0.00245
Ta1 0.00269 -0.00424 -0.00036

Cu11 moved by 0.00507 -0.01412 0.00001
O1 0.00145 0.00768 -0.00291
O2 -0.00208 -0.00120 0.00224
O3 -0.00103 -0.00450 0.00129
O4 0.00118 -0.00058 0.00293
O5 0.00075 0.00135 -0.00009
O6 0.01145 -0.00351 -0.00436
O7 -0.00193 0.00017 -0.00221
O8 0.00209 0.00040 0.00198
O9 0.00100 0.00434 0.00349
O10 -0.00310 -0.00246 0.00661
O11 0.00227 0.00257 0.00174
O12 0.00043 0.00276 -0.00319
O13 -0.00325 0.00241 0.00253
O14 0.00102 -0.00279 -0.00236
O15 -0.00059 0.00311 -0.00230
O16 0.00311 0.00011 0.00257
O17 0.00062 0.00301 -0.00036
O18 0.00190 -0.00346 0.00266
O19 0.00086 -0.00232 0.00008
O20 0.00340 0.00169 -0.00723
O21 0.01513 0.00129 -0.00319
O22 0.00614 -0.00215 -0.00078
O23 -0.00187 0.00030 -0.00208
O24 0.00006 -0.00169 0.00097
P1 -0.00460 -0.00117 -0.00264
V1 0.00366 -0.00025 -0.00647
Cu1 0.00198 -0.00149 0.00182
Cu2 -0.00129 0.00152 0.00197
Cu3 -0.00161 0.00270 -0.00213
Cu4 0.00099 -0.00146 -0.00065
Cu5 0.00015 -0.00146 -0.00002
Cu6 -0.00058 0.00067 0.00174
Cu7 0.00422 -0.00037 0.00175
Cu8 -0.00130 0.00401 -0.00001
Cu9 0.00533 0.00085 0.00111
Cu10 -0.00034 -0.00097 0.00037
Cu11 -0.05319 0.01813 0.00133
Cu12 0.00070 -0.00059 -0.00129
Cu13 0.00012 0.00025 0.00035
Cu14 -0.00108 0.00200 0.00021
Cu15 -0.00004 0.00141 0.00081
Cu16 0.00006 -0.00337 0.00128
Cu17 -0.00051 -0.00073 0.00032
Cu18 -0.00063 -0.00144 0.00134
As1 0.00216 -0.00705 0.00329
As2 0.00451 -0.00520 -0.00680
As3 0.00372 -0.00826 0.00690
Ta1 -0.00145 -0.00422 -0.00260

Cu11 moved by -0.00367 -0.00549 0.01347
O1 0.00137 0.00804 -0.00347
O2 -0.00042 -0.00156 -0.00062
O3 -0.00136 -0.00343 0.00128
O4 0.00169 0.00296 -0.00007
O5 0.00133 0.00327 -0.00050
O6 -0.03578 -0.00784 0.01491
O7 -0.00283 0.00260 -0.00381
O8 0.00344 -0.00036 -0.00141
O9 0.00283 0.00841 0.00291
O10 -0.00396 -0.00195 0.00913
O11 -0.00046 0.00332 0.00217
O12 -0.00044 0.00316 -0.00167
O13 -0.00402 0.00312 0.00326
O14 0.00124 -0.00180 -0.00114
O15 -0.00112 0.00274 -0.00285
O16 0.00325 -0.00056 0.00186
O17 0.00063 0.00073 -0.00135
O18 0.00218 -0.00156 0.00283
O19 0.00023 -0.00260 0.00003
O20 0.00145 0.00132 -0.00811
O21 -0.05065 -0.00660 0.02475
O22 0.00465 -0.00192 0.00016
O23 -0.00040 -0.00084 -0.00180
O24 -0.00055 -0.00012 0.00023
P1 -0.00114 0.00035 -0.00236
V1 -0.00893 0.00861 0.00856
Cu1 0.00119 -0.00003 0.00127
Cu2 -0.00115 0.00074 0.00302
Cu3 -0.00130 -0.00242 -0.00312
Cu4 0.00094 -0.00131 0.00027
Cu5 0.00024 -0.00123 -0.00059
Cu6 -0.00076 0.00010 0.00326
Cu7 0.00288 -0.00056 -0.00387
Cu8 -0.00108 0.00540 0.00314
Cu9 0.00152 0.00131 -0.00472
Cu10 -0.00073 0.00056 0.00379
Cu11 0.08691 0.02302 -0.06991
Cu12 0.00080 -0.00045 -0.00006
Cu13 -0.00006 -0.00576 -0.00063
Cu14 -0.00114 0.00195 0.00115
Cu15 0.00034 0.00219 -0.00118
Cu16 0.00032 -0.00358 0.00188
Cu17 -0.00042 -0.00033 -0.00077
Cu18 -0.00010 -0.00160 0.00191
As1 0.00448 -0.01832 0.00444
As2 -0.01193 0.00443 0.01304
As3 0.00605 -0.01879 0.00628
Ta1 0.00076 -0.00279 -0.00150

Cu11 moved by 0.00367 0.00549 -0.01347
O1 -0.00001 0.00717 -0.00181
O2 -0.00128 -0.00136 0.00294
O3 -0.00111 -0.00294 0.00185
O4 -0.00222 -0.00900 0.00057
O5 -0.00026 0.00085 -0.00376
O6 0.03876 0.00357 -0.01662
O7 -0.00038 -0.00384 0.00048
O8 0.00024 0.00098 0.00322
O9 -0.00428 -0.00312 -0.00479
O10 -0.00298 -0.00056 0.00724
O11 -0.00015 0.00065 -0.00034
O12 0.00047 0.00450 -0.00208
O13 -0.00360 0.00226 0.00286
O14 0.00139 -0.00275 -0.00182
O15 -0.00054 0.00293 -0.00262
O16 0.00316 0.00099 0.00202
O17 -0.00002 0.00387 0.00066
O18 0.00073 -0.00554 0.00035
O19 -0.00027 -0.00261 0.00103
O20 0.00526 0.00215 -0.00706
O21 0.04314 0.01097 -0.01969
O22 0.00469 -0.00460 -0.00295
O23 -0.00382 0.00098 -0.00191
O24 0.00170 -0.00528 0.00389
P1 -0.00418 -0.00113 -0.00257
V1 0.00985 -0.00626 -0.01037
Cu1 0.00175 -0.00120 0.00089
Cu2 -0.00191 0.00173 0.00117
Cu3 -0.00136 0.00387 -0.00085
Cu4 0.00091 -0.00130 -0.00158
Cu5 -0.00027 -0.00036 0.00070
Cu6 0.00001 0.00092 -0.00075
Cu7 -0.00209 -0.00228 0.00592
Cu8 -0.00021 0.00059 -0.00566
Cu9 -0.00185 -0.00087 0.00630
Cu10 0.00059 -0.00430 -0.00471
Cu11 -0.08507 -0.02289 0.07018
Cu12 0.00058 -0.00026 -0.00193
Cu13 0.00038 0.00494 0.00064
Cu14 -0.00126 0.00265 -0.00055
Cu15 -0.00013 0.00182 -0.00089
Cu16 -0.00028 -0.00355 0.00054
Cu17 -0.00084 0.00040 0.00088
Cu18 -0.00068 -0.00111 0.00054
As1 -0.00145 0.02043 -0.00396
As2 0.01033 -0.00738 -0.01240
As3 -0.00191 0.02096 -0.00178
Ta1 0.00046 -0.00570 -0.00139

Cu12 moved by 0.01500 -0.00008 0.00003
O1 0.00063 0.00811 -0.00263
O2 -0.00278 -0.00271 -0.00052
O3 0.00002 -0.00295 0.00338
O4 -0.00117 -0.00181 -0.00109
O5 -0.00013 0.00133 -0.00211
O6 -0.00079 -0.00203 -0.00018
O7 0.00362 -0.01304 0.00286
O8 0.00290 -0.00239 -0.00017
O9 0.00066 0.00288 0.00063
O10 -0.00338 -0.00096 0.00823
O11 -0.00030 0.00156 -0.00024
O12 -0.00210 0.00202 -0.00489
O13 -0.00612 0.00290 0.00488
O14 0.00095 -0.00252 -0.00110
O15 -0.00251 0.00147 -0.00496
O16 0.01070 -0.02212 0.01016
O17 0.00084 0.00238 -0.00188
O18 0.00165 -0.00413 0.00188
O19 -0.00024 -0.00375 -0.00038
O20 0.00328 0.00092 -0.00752
O21 -0.00178 0.00210 0.00147
O22 0.00445 -0.00333 -0.00177
O23 -0.00179 -0.00022 -0.00122
O24 0.00115 -0.00248 0.00247
P1 0.01010 0.00216 -0.00687
V1 0.00058 0.00416 0.00069
Cu1 -0.00020 -0.00054 -0.00059
Cu2 -0.00122 -0.00237 0.00099
Cu3 -0.00142 0.00056 -0.00226
Cu4 0.00578 -0.00089 -0.00098
Cu5 0.00037 -0.00068 0.00009
Cu6 0.00046 0.00066 0.00103
Cu7 0.00029 -0.00181 0.00117
Cu8 -0.00136 0.00267 -0.00202
Cu9 -0.00101 0.00034 0.00007
Cu10 0.00071 -0.00749 -0.00040
Cu11 0.00044 0.00007 0.00045
Cu12 -0.03731 0.05077 -0.00980
Cu13 0.00064 -0.00026 0.00003
Cu14 -0.00180 0.00222 0.00000
Cu15 0.00029 0.00203 -0.00100
Cu16 -0.00157 -0.00369 0.00149
Cu17 -0.00095 0.00023 -0.00052
Cu18 0.00025 -0.00132 0.00136
As1 0.00786 -0.00302 0.00832
As2 0.00524 0.00011 -0.00259
As3 0.00198 0.00244 0.00291
Ta1 0.00409 -0.00756 0.00313

Cu12 moved by -0.01500 0.00008 -0.00003
O1 0.00073 0.00704 -0.00261
O2 0.00098 -0.00025 0.00294
O3 -0.00251 -0.00343 -0.00027
O4 0.00026 -0.00416 0.00137
O5 0.00115 0.00283 -0.00226
O6 0.00098 -0.00218 -0.00117
O7 -0.00680 0.01201 -0.00639
O8 0.00066 0.00303 0.00198
O9 -0.00153 0.00240 -0.00205
O10 -0.00349 -0.00156 0.00811
O11 -0.00028 0.00236 0.00201
O12 0.00212 0.00566 0.00106
O13 -0.00150 0.00247 0.00123
O14 0.00165 -0.00200 -0.00179
O15 0.00103 0.00414 -0.00052
O16 -0.00456 0.02207 -0.00598
O17 -0.00025 0.00222 0.00123
O18 0.00126 -0.00298 0.00134
O19 0.00024 -0.00143 0.00141
O20 0.00355 0.00259 -0.00770
O21 -0.00173 0.00217 0.00249
O22 0.00488 -0.00316 -0.00102
O23 -0.00253 0.00038 -0.00260
O24 0.00001 -0.00285 0.00161
P1 -0.01551 -0.00294 0.00187
V1 0.00039 -0.00178 -0.00210
Cu1 0.00317 -0.00067 0.00274
Cu2 -0.00181 0.00483 0.00311
Cu3 -0.00126 0.00087 -0.00171
Cu4 -0.00477 -0.00178 -0.00056
Cu5 -0.00039 -0.00090 0.00001
Cu6 -0.00120 0.00037 0.00147
Cu7 0.00045 -0.00105 0.00099
Cu8 0.00032 0.00335 -0.00036
Cu9 0.00072 0.00009 0.00141
Cu10 -0.00085 0.00373 -0.00052
Cu11 0.00009 -0.00002 0.00006
Cu12 0.03948 -0.05138 0.00812
Cu13 -0.00027 -0.00044 -0.00001
Cu14 -0.00056 0.00237 0.00064
Cu15 -0.00010 0.00200 -0.00103
Cu16 0.00155 -0.00344 0.00092
Cu17 -0.00031 -0.00017 0.00064
Cu18 -0.00105 -0.00142 0.00109
As1 -0.00467 0.00548 -0.00768
As2 -0.00690 -0.00313 0.00313
As3 0.00222 -0.00049 0.00165
Ta1 -0.00306 -0.00084 -0.00623

Cu12 moved by -0.00507 0.01412 -0.00001
O1 0.00046 0.00549 -0.00221
O2 0.00275 -0.00190 0.00197
O3 -0.00195 -0.00504 0.00092
O4 0.00117 -0.00541 0.00324
O5 0.00270 0.00213 -0.00047
O6 0.00090 -0.00202 -0.00116
O7 -0.01695 0.08392 -0.02507
O8 0.00152 0.00218 0.00182
O9 -0.00110 0.00183 -0.00173
O10 -0.00244 -0.00072 0.00824
O11 0.00059 0.00189 0.00339
O12 0.00275 0.00457 0.00187
O13 -0.00093 0.00280 0.00101
O14 0.00175 -0.00169 -0.00055
O15 0.00069 0.00411 -0.00090
O16 -0.01391 0.08611 -0.02954
O17 0.00084 0.00354 -0.00116
O18 0.00065 -0.00419 0.00133
O19 0.00112 0.00030 -0.00024
O20 0.00246 0.00091 -0.00737
O21 -0.00110 0.00198 0.00192
O22 0.00476 -0.00331 -0.00145
O23 -0.00365 -0.00044 -0.00266
O24 -0.00087 -0.00269 0.00150
P1 -0.01633 -0.00740 0.00130
V1 0.00198 0.00337 0.00056
Cu1 0.00323 -0.00123 0.00405
Cu2 -0.00381 0.01098 0.00533
Cu3 -0.00133 0.00097 -0.00160
Cu4 -0.00112 -0.00237 -0.00119
Cu5 -0.00046 -0.00087 0.00046
Cu6 -0.00048 0.00133 0.00175
Cu7 0.00061 -0.00088 0.00082
Cu8 -0.00124 0.00271 -0.00159
Cu9 0.00083 -0.00043 0.00254
Cu10 -0.00336 0.01063 0.00180
Cu11 0.00000 0.00017 0.00010
Cu12 0.06049 -0.20358 0.06056
Cu13 -0.00023 -0.00029 -0.00018
Cu14 0.00428 0.00351 -0.00009
Cu15 -0.00013 0.00205 -0.00121
Cu16 0.00513 -0.00291 0.00092
Cu17 0.00003 -0.00002 -0.00008
Cu18 -0.00036 -0.00039 0.00110
As1 -0.01292 0.00986 -0.02055
As2 -0.00962 -0.00582 0.00403
As3 0.00368 0.00200 0.00353
Ta1 -0.01106 0.00426 -0.01505

Cu12 moved by 0.00507 -0.01412 0.00001
O1 0.00090 0.00962 -0.00300
O2 -0.00460 -0.00107 0.00070
O3 -0.00052 -0.00139 0.00222
O4 -0.00207 -0.00052 -0.00296
O5 -0.00169 0.00200 -0.00386
O6 -0.00071 -0.00218 -0.00017
O7 0.01222 -0.07790 0.01843
O8 0.00219 -0.00160 0.00006
O9 0.00019 0.00345 0.00027
O10 -0.00439 -0.00178 0.00809
O11 -0.00114 0.00201 -0.00164
O12 -0.00257 0.00317 -0.00602
O13 -0.00670 0.00255 0.00510
O14 0.00083 -0.00281 -0.00232
O15 -0.00235 0.00156 -0.00459
O16 0.02215 -0.09388 0.03809
O17 -0.00023 0.00112 0.00048
O18 0.00227 -0.00292 0.00191
O19 -0.00116 -0.00554 0.00131
O20 0.00435 0.00261 -0.00786
O21 -0.00238 0.00228 0.00202
O22 0.00457 -0.00318 -0.00134
O23 -0.00065 0.00061 -0.00114
O24 0.00200 -0.00264 0.00260
P1 0.01102 0.00669 -0.00629
V1 -0.00106 -0.00096 -0.00199
Cu1 -0.00026 0.00002 -0.00193
Cu2 0.00070 -0.00828 -0.00112
Cu3 -0.00134 0.00046 -0.00237
Cu4 0.00296 -0.00024 -0.00016
Cu5 0.00044 -0.00070 -0.00036
Cu6 -0.00027 -0.00032 0.00075
Cu7 0.00014 -0.00198 0.00133
Cu8 -0.00004 0.00329 -0.00086
Cu9 -0.00111 0.00085 -0.00104
Cu10 0.00334 -0.01470 -0.00281
Cu11 0.00053 -0.00013 0.00040
Cu12 -0.05936 0.20356 -0.06342
Cu13 0.00061 -0.00041 0.00019
Cu14 -0.00678 0.00103 0.00069
Cu15 0.00031 0.00197 -0.00083
Cu16 -0.00501 -0.00419 0.00149
Cu17 -0.00129 0.00008 0.00020
Cu18 -0.00042 -0.00233 0.00136
As1 0.01578 -0.00720 0.02073
As2 0.00781 0.00277 -0.00348
As3 0.00054 -0.00005 0.00102
Ta1 0.01226 -0.01280 0.01214

Cu12 moved by -0.00367 -0.00549 0.01347
O1 0.00152 0.00716 -0.00310
O2 0.00445 0.00147 -0.00036
O3 -0.00171 -0.00412 0.00236
O4 -0.00084 -0.00256 -0.00149
O5 -0.00087 0.00204 -0.00303
O6 0.00327 -0.00224 -0.00281
O7 0.00735 -0.04853 0.01867
O8 0.00283 0.00070 0.00196
O9 -0.00084 0.00209 -0.00028
O10 -0.00413 -0.00174 0.00820
O11 -0.00135 0.00300 -0.00121
O12 0.00435 0.00799 -0.00103
O13 0.00136 0.00227 -0.00048
O14 0.00053 -0.00145 -0.00309
O15 0.00214 0.00276 -0.00009
O16 0.01387 -0.05984 0.03104
O17 0.00150 0.00332 0.00097
O18 0.00156 -0.00321 0.00097
O19 0.00200 -0.00015 0.00144
O20 0.00382 0.00236 -0.00810
O21 -0.00223 0.00196 0.00222
O22 0.00449 -0.00350 -0.00141
O23 -0.00169 0.00077 -0.00163
O24 0.00085 -0.00299 0.00223
P1 -0.02456 -0.00475 0.00083
V1 0.00117 0.00189 -0.00136
Cu1 0.00430 0.00001 0.00559
Cu2 -0.00175 0.00382 -0.00312
Cu3 -0.00171 0.00103 -0.00083
Cu4 0.00037 -0.00118 -0.00080
Cu5 -0.00048 -0.00065 0.00086
Cu6 -0.00093 0.00057 0.00042
Cu7 -0.00022 -0.00110 0.00185
Cu8 -0.00047 0.00282 -0.00131
Cu9 0.00205 0.00046 0.00443
Cu10 0.00058 0.00013 -0.00556
Cu11 0.00015 0.00017 0.00123
Cu12 -0.01614 0.11678 -0.07717
Cu13 -0.00025 -0.00059 0.00084
Cu14 -0.00538 0.00057 -0.00021
Cu15 -0.00004 0.00195 0.00004
Cu16 -0.00341 -0.00499 0.00012
Cu17 -0.00086 -0.00065 0.00218
Cu18 -0.00104 -0.00111 0.00055
As1 0.01134 -0.00784 0.01326
As2 -0.01867 -0.00463 0.00481
As3 0.00262 0.00237 0.00262
Ta1 0.01113 -0.01261 0.00879

Cu12 moved by 0.00367 0.00549 -0.01347
O1 -0.00016 0.00794 -0.00207
O2 -0.00628 -0.00418 0.00285
O3 -0.00076 -0.00227 0.00078
O4 -0.00005 -0.00341 0.00171
O5 0.00189 0.00208 -0.00132
O6 -0.00301 -0.00196 0.00144
O7 -0.01175 0.05050 -0.02245
O8 0.00096 -0.00013 -0.00011
O9 -0.00007 0.00317 -0.00118
O10 -0.00275 -0.00076 0.00814
O11 0.00082 0.00091 0.00296
O12 -0.00417 -0.00064 -0.00289
O13 -0.00907 0.00308 0.00661
O14 0.00200 -0.00302 0.00025
O15 -0.00384 0.00292 -0.00540
O16 -0.00588 0.05592 -0.02602
O17 -0.00091 0.00134 -0.00155
O18 0.00137 -0.00390 0.00229
O19 -0.00202 -0.00510 -0.00045
O20 0.00299 0.00116 -0.00715
O21 -0.00125 0.00229 0.00171
O22 0.00484 -0.00299 -0.00138
O23 -0.00266 -0.00058 -0.00222
O24 0.00030 -0.00236 0.00190
P1 0.01949 0.00402 -0.00575
V1 -0.00020 0.00049 0.00000
Cu1 -0.00138 -0.00125 -0.00349
Cu2 -0.00132 -0.00126 0.00716
Cu3 -0.00096 0.00041 -0.00316
Cu4 0.00148 -0.00139 -0.00054
Cu5 0.00047 -0.00092 -0.00076
Cu6 0.00019 0.00046 0.00207
Cu7 0.00095 -0.00177 0.00032
Cu8 -0.00082 0.00318 -0.00114
Cu9 -0.00227 -0.00003 -0.00288
Cu10 -0.00067 -0.00396 0.00468
Cu11 0.00037 -0.00013 -0.00072
Cu12 0.01712 -0.11642 0.07472
Cu13 0.00064 -0.00010 -0.00081
Cu14 0.00295 0.00397 0.00078
Cu15 0.00022 0.00207 -0.00207
Cu16 0.00347 -0.00211 0.00232
Cu17 -0.00040 0.00071 -0.00206
Cu18 0.00024 -0.00162 0.00189
As1 -0.00836 0.01045 -0.01264
As2 0.01658 0.00156 -0.00428
As3 0.00158 -0.00040 0.00188
Ta1 -0.00989 0.00404 -0.01197

Cu13 moved by 0.01500 -0.00008 0.00003
O1 0.00093 0.00631 -0.00195
O2 -0.00198 -0.00136 0.00101
O3 -0.00102 -0.00254 0.00270
O4 -0.00146 -0.00445 0.00151
O5 0.03525 -0.00810 0.04953
O6 -0.00013 -0.00285 -0.00125
O7 -0.00313 -0.00057 -0.00170
O8 0.00169 0.00080 -0.00060
O9 -0.00034 0.00352 -0.00066
O10 0.00036 -0.00101 0.01046
O11 0.00090 0.00042 0.00186
O12 -0.00310 -0.00071 -0.00133
O13 -0.00177 0.00073 0.00073
O14 0.06316 -0.01399 0.03592
O15 0.00146 -0.00111 0.00074
O16 0.00391 -0.00096 0.00182
O17 -0.00267 0.00084 0.00083
O18 0.00114 -0.00360 0.00142
O19 0.00009 -0.00931 0.00092
O20 0.00445 0.00267 -0.00760
O21 -0.00219 0.00255 0.00217
O22 0.00545 -0.00308 -0.00202
O23 -0.00139 -0.00073 -0.00145
O24 0.00038 -0.00226 0.00164
P1 -0.00065 0.02326 -0.00819
V1 -0.00033 -0.00300 -0.00572
Cu1 0.00245 -0.00097 0.00150
Cu2 -0.00169 0.00107 0.00196
Cu3 -0.00048 0.00187 -0.00128
Cu4 0.00055 -0.00360 0.00123
Cu5 -0.00061 -0.00093 0.00008
Cu6 -0.00122 0.00119 0.00388
Cu7 0.00090 -0.00071 0.00107
Cu8 -0.00100 0.00315 -0.00192
Cu9 0.00225 -0.00705 0.00310
Cu10 -0.00001 -0.00102 -0.00044
Cu11 -0.00049 -0.00018 -0.00024
Cu12 0.00114 -0.00063 -0.00149
Cu13 -0.14041 0.01692 -0.09828
Cu14 -0.00073 0.00192 0.00049
Cu15 0.01297 0.00259 -0.01256
Cu16 0.00186 -0.00611 -0.00288
Cu17 0.01271 -0.00115 0.00528
Cu18 -0.00094 -0.00053 0.00073
As1 0.02606 0.00855 0.00760
As2 0.00083 0.00021 0.00140
As3 0.00237 -0.00004 0.00192
Ta1 -0.01553 0.00399 0.00806

Cu13 moved by -0.01500 0.00008 -0.00003
O1 0.00042 0.00882 -0.00327
O2 0.00016 -0.00158 0.00145
O3 -0.00146 -0.00389 0.00042
O4 0.00066 -0.00154 -0.00111
O5 -0.03330 0.01176 -0.05061
O6 0.00030 -0.00135 -0.00005
O7 0.00007 -0.00074 -0.00151
O8 0.00203 -0.00022 0.00250
O9 -0.00056 0.00177 -0.00078
O10 -0.00709 -0.00144 0.00604
O11 -0.00132 0.00342 -0.00020
O12 0.00318 0.00841 -0.00244
O13 -0.00579 0.00465 0.00538
O14 -0.06392 0.00999 -0.04354
O15 -0.00311 0.00677 -0.00623
O16 0.00243 0.00144 0.00194
O17 0.00323 0.00379 -0.00146
O18 0.00177 -0.00352 0.00183
O19 -0.00059 0.00393 0.00061
O20 0.00234 0.00082 -0.00765
O21 -0.00124 0.00186 0.00178
O22 0.00388 -0.00339 -0.00077
O23 -0.00294 0.00094 -0.00236
O24 0.00076 -0.00306 0.00248
P1 -0.00475 -0.02425 0.00340
V1 0.00141 0.00535 0.00424
Cu1 0.00051 -0.00027 0.00065
Cu2 -0.00137 0.00142 0.00220
Cu3 -0.00219 -0.00044 -0.00271
Cu4 0.00131 0.00103 -0.00257
Cu5 0.00059 -0.00073 0.00000
Cu6 0.00047 -0.00018 -0.00144
Cu7 -0.00015 -0.00216 0.00108
Cu8 -0.00031 0.00288 -0.00056
Cu9 -0.00250 0.00747 -0.00159
Cu10 -0.00009 -0.00277 -0.00053
Cu11 0.00098 0.00025 0.00076
Cu12 0.00023 -0.00006 -0.00052
Cu13 0.14281 -0.01760 0.09945
Cu14 -0.00165 0.00268 0.00008
Cu15 -0.01186 0.00138 0.00966
Cu16 -0.00185 -0.00102 0.00536
Cu17 -0.01413 0.00123 -0.00531
Cu18 0.00015 -0.00218 0.00172
As1 -0.02321 -0.00606 -0.00687
As2 -0.00257 -0.00321 -0.00099
As3 0.00184 0.00196 0.00257
Ta1 0.01647 -0.01232 -0.01052

Cu13 moved by -0.00507 0.01412 -0.00001
O1 0.00143 0.00950 -0.00124
O2 -0.00116 -0.00145 0.00057
O3 -0.00157 -0.00423 0.00020
O4 0.00045 -0.00114 -0.00028
O5 -0.01279 0.01407 -0.02639
O6 0.00053 -0.00188 -0.00081
O7 -0.00052 -0.00053 -0.00141
O8 0.00189 -0.00027 0.00156
O9 -0.00073 0.00249 0.00037
O10 -0.00387 -0.00180 0.00634
O11 -0.00069 0.00204 -0.00042
O12 -0.00099 0.00408 -0.00165
O13 -0.00350 0.00403 0.00376
O14 -0.03210 0.00998 -0.02933
O15 -0.00118 0.00273 -0.00202
O16 0.00364 -0.00011 0.00219
O17 0.00221 0.00273 -0.00118
O18 0.00167 -0.00345 0.00198
O19 -0.00266 -0.00004 0.00267
O20 0.00443 0.00199 -0.00826
O21 0.00120 0.00081 -0.00364
O22 0.00306 -0.00291 -0.00016
O23 -0.00260 0.00053 -0.00344
O24 0.00084 -0.00273 0.00227
P1 0.00370 0.00015 -0.00782
V1 -0.00913 0.01346 0.01724
Cu1 0.00158 0.00019 0.00117
Cu2 -0.00150 0.00107 0.00199
Cu3 -0.00048 0.00097 -0.00126
Cu4 0.00024 0.00034 -0.00236
Cu5 -0.00140 0.00170 0.00171
Cu6 -0.00003 -0.00023 0.00010
Cu7 0.00001 -0.00103 0.00135
Cu8 -0.00034 0.00281 -0.00148
Cu9 -0.00720 0.00898 -0.00564
Cu10 0.00021 -0.00180 -0.00047
Cu11 0.00708 0.00187 -0.00274
Cu12 0.00062 -0.00016 -0.00104
Cu13 0.06434 -0.05179 0.04887
Cu14 -0.00133 0.00245 0.00020
Cu15 -0.00507 0.00298 0.00416
Cu16 -0.00044 -0.00413 0.00168
Cu17 -0.00423 -0.00030 -0.00041
Cu18 -0.00026 -0.00133 0.00115
As1 -0.00877 -0.00461 -0.00007
As2 -0.00109 -0.00231 -0.00060
As3 0.00204 0.00199 0.00166
Ta1 0.00450 -0.00570 0.00093

Cu13 moved by 0.00507 -0.01412 0.00001
O1 -0.00009 0.00564 -0.00399
O2 -0.00065 -0.00147 0.00189
O3 -0.00089 -0.00218 0.00290
O4 -0.00128 -0.00486 0.00061
O5 0.01437 -0.00953 0.02286
O6 -0.00036 -0.00232 -0.00049
O7 -0.00254 -0.00078 -0.00183
O8 0.00184 0.00084 0.00035
O9 -0.00018 0.00280 -0.00178
O10 -0.00291 -0.00066 0.01015
O11 0.00009 0.00189 0.00210
O12 0.00103 0.00353 -0.00213
O13 -0.00403 0.00130 0.00221
O14 0.03386 -0.01513 0.02498
O15 -0.00046 0.00286 -0.00344
O16 0.00273 0.00056 0.00161
O17 -0.00165 0.00191 0.00054
O18 0.00124 -0.00367 0.00127
O19 0.00258 -0.00536 -0.00160
O20 0.00233 0.00153 -0.00701
O21 -0.00475 0.00464 0.00759
O22 0.00627 -0.00359 -0.00261
O23 -0.00170 -0.00031 -0.00038
O24 0.00031 -0.00261 0.00186
P1 -0.00914 -0.00055 0.00308
V1 0.01002 -0.01099 -0.01838
Cu1 0.00139 -0.00140 0.00098
Cu2 -0.00156 0.00142 0.00215
Cu3 -0.00221 0.00046 -0.00274
Cu4 0.00162 -0.00289 0.00102
Cu5 0.00151 -0.00392 -0.00174
Cu6 -0.00071 0.00123 0.00232
Cu7 0.00073 -0.00185 0.00082
Cu8 -0.00096 0.00322 -0.00102
Cu9 0.00680 -0.00845 0.00700
Cu10 -0.00031 -0.00198 -0.00049
Cu11 -0.00640 -0.00173 0.00317
Cu12 0.00076 -0.00053 -0.00098
Cu13 -0.06326 0.05033 -0.04841
Cu14 -0.00105 0.00215 0.00038
Cu15 0.00544 0.00109 -0.00635
Cu16 0.00050 -0.00304 0.00071
Cu17 0.00310 0.00034 0.00053
Cu18 -0.00052 -0.00138 0.00129
As1 0.01127 0.00688 0.00067
As2 -0.00067 -0.00072 0.00099
As3 0.00219 -0.00005 0.00280
Ta1 -0.00369 -0.00263 -0.00348

Cu13 moved by -0.00367 -0.00549 0.01347
O1 0.00120 0.00672 -0.00198
O2 -0.00108 -0.00072 0.00045
O3 -0.00120 -0.00133 0.00236
O4 -0.00251 -0.00468 0.00090
O5 0.02981 -0.01319 0.06402
O6 0.00014 -0.00170 -0.00061
O7 -0.00393 -0.00145 -0.00253
O8 0.00136 0.00111 -0.00090
O9 -0.00014 0.00221 -0.00163
O10 -0.00649 -0.00051 0.01233
O11 -0.00029 0.00232 0.00609
O12 0.00358 0.00822 -0.00165
O13 -0.00592 0.00470 0.00545
O14 0.04505 -0.01492 0.04031
O15 -0.00190 0.00718 -0.00596
O16 0.00500 -0.00193 0.00258
O17 0.00132 0.00418 -0.00255
O18 0.00110 -0.00362 0.00128
O19 0.00003 0.00294 0.00130
O20 0.00238 0.00099 -0.00674
O21 -0.00434 0.00366 0.00564
O22 0.00458 -0.00322 -0.00173
O23 -0.00095 -0.00180 -0.00077
O24 0.00032 -0.00301 0.00150
P1 -0.00859 -0.02458 0.00151
V1 0.00239 0.00096 -0.00854
Cu1 0.00088 -0.00093 0.00003
Cu2 -0.00146 0.00143 0.00285
Cu3 -0.00206 0.00072 -0.00272
Cu4 0.00222 -0.00457 0.00215
Cu5 0.00133 -0.00188 -0.00017
Cu6 -0.00070 0.00223 0.00537
Cu7 0.00080 -0.00196 0.00024
Cu8 -0.00070 0.00309 0.00011
Cu9 0.00368 -0.00569 0.00301
Cu10 -0.00015 -0.00213 0.00010
Cu11 -0.00245 -0.00101 0.00069
Cu12 0.00056 -0.00048 -0.00005
Cu13 -0.06012 0.02806 -0.14027
Cu14 -0.00155 0.00265 0.00129
Cu15 -0.01331 0.00150 0.00429
Cu16 -0.00170 -0.00083 0.00518
Cu17 -0.00231 0.00145 -0.00597
Cu18 0.00033 -0.00256 0.00157
As1 0.01924 0.00788 -0.00650
As2 -0.00032 -0.00378 0.00204
As3 0.00236 0.00106 0.00393
Ta1 -0.00547 0.00724 0.01273

Cu13 moved by 0.00367 0.00549 -0.01347
O1 0.00016 0.00846 -0.00324
O2 -0.00074 -0.00221 0.00201
O3 -0.00128 -0.00513 0.00076
O4 0.00171 -0.00128 -0.00056
O5 -0.02553 0.01708 -0.06457
O6 0.00003 -0.00250 -0.00069
O7 0.00092 0.00012 -0.00067
O8 0.00235 -0.00053 0.00281
O9 -0.00076 0.00310 0.00019
O10 -0.00020 -0.00198 0.00405
O11 -0.00030 0.00158 -0.00450
O12 -0.00350 -0.00053 -0.00210
O13 -0.00169 0.00070 0.00061
O14 -0.04513 0.01020 -0.04464
O15 0.00025 -0.00149 0.00047
O16 0.00133 0.00246 0.00118
O17 -0.00076 0.00044 0.00191
O18 0.00181 -0.00350 0.00197
O19 -0.00063 -0.00829 -0.00001
O20 0.00442 0.00252 -0.00849
O21 0.00089 0.00070 -0.00166
O22 0.00474 -0.00324 -0.00105
O23 -0.00338 0.00203 -0.00305
O24 0.00083 -0.00232 0.00262
P1 0.00310 0.02355 -0.00636
V1 -0.00137 0.00140 0.00707
Cu1 0.00207 -0.00028 0.00212
Cu2 -0.00160 0.00106 0.00130
Cu3 -0.00061 0.00072 -0.00127
Cu4 -0.00034 0.00201 -0.00349
Cu5 -0.00133 0.00028 0.00028
Cu6 -0.00003 -0.00123 -0.00290
Cu7 -0.00005 -0.00091 0.00192
Cu8 -0.00060 0.00293 -0.00258
Cu9 -0.00396 0.00612 -0.00148
Cu10 0.00005 -0.00166 -0.00107
Cu11 0.00300 0.00110 -0.00017
Cu12 0.00081 -0.00021 -0.00196
Cu13 0.06005 -0.02802 0.13818
Cu14 -0.00082 0.00194 -0.00071
Cu15 0.01441 0.00245 -0.00666
Cu16 0.00170 -0.00628 -0.00271
Cu17 0.00110 -0.00138 0.00601
Cu18 -0.00112 -0.00015 0.00089
As1 -0.01671 -0.00557 0.00703
As2 -0.00141 0.00076 -0.00163
As3 0.00185 0.00088 0.00056
Ta1 0.00630 -0.01587 -0.01570

Cu14 moved by 0.01500 -0.00008 0.00003
O1 0.00056 0.00986 -0.00340
O2 0.00048 -0.00034 0.00018
O3 -0.00093 -0.00148 -0.00121
O4 -0.00032 -0.00320 -0.00028
O5 0.00036 0.00367 -0.00268
O6 -0.00006 -0.00133 -0.00066
O7 -0.00151 -0.00009 -0.00162
O8 0.00207 0.00001 -0.00050
O9 0.00000 0.00192 -0.00089
O10 -0.00549 -0.00274 0.00719
O11 -0.00071 0.00182 0.00125
O12 -0.00037 0.00345 -0.00029
O13 -0.00430 0.00291 0.00337
O14 0.00194 -0.00299 -0.00398
O15 -0.00020 0.00176 -0.00159
O16 0.00195 0.00453 -0.00292
O17 0.01300 -0.00475 -0.01919
O18 0.00521 -0.00441 0.00358
O19 -0.00005 -0.00277 0.00094
O20 0.00483 0.00315 -0.00554
O21 -0.00141 0.00179 0.00130
O22 0.00477 -0.00333 -0.00142
O23 0.02007 -0.02348 -0.02733
O24 0.00112 -0.00204 0.00248
P1 -0.00150 0.00013 -0.00330
V1 -0.00395 0.00349 0.00188
Cu1 0.00102 -0.00048 0.00091
Cu2 -0.00103 0.00113 0.00232
Cu3 -0.00153 0.00014 -0.00121
Cu4 0.00334 -0.00618 0.00452
Cu5 0.00027 -0.00062 0.00046
Cu6 0.00067 -0.00341 0.00055
Cu7 0.00032 -0.00156 0.00112
Cu8 -0.00005 0.00324 -0.00105
Cu9 -0.00012 0.00060 0.00084
Cu10 0.00970 -0.00570 -0.00692
Cu11 0.00032 -0.00008 0.00028
Cu12 0.00011 0.00536 -0.00351
Cu13 0.00065 -0.00033 -0.00027
Cu14 -0.06924 0.03966 0.04190
Cu15 0.00187 0.00194 -0.00319
Cu16 -0.00006 -0.00274 0.00179
Cu17 -0.00146 0.00008 -0.00059
Cu18 0.00422 -0.00232 0.00390
As1 0.00051 0.00056 -0.00086
As2 -0.00282 -0.01113 0.00064
As3 -0.00019 0.00590 -0.00161
Ta1 0.01794 -0.00960 0.01460

Cu14 moved by -0.01500 0.00008 -0.00003
O1 0.00083 0.00537 -0.00188
O2 -0.00222 -0.00254 0.00223
O3 -0.00156 -0.00474 0.00451
O4 -0.00053 -0.00287 0.00066
O5 0.00073 0.00045 -0.00164
O6 0.00020 -0.00275 -0.00060
O7 -0.00167 -0.00122 -0.00165
O8 0.00165 0.00054 0.00223
O9 -0.00093 0.00333 -0.00057
O10 -0.00143 0.00022 0.00909
O11 0.00013 0.00211 0.00063
O12 0.00041 0.00420 -0.00341
O13 -0.00332 0.00246 0.00273
O14 0.00071 -0.00155 0.00101
O15 -0.00149 0.00391 -0.00388
O16 0.00542 -0.00368 0.00669
O17 -0.01211 0.00990 0.01901
O18 -0.00240 -0.00281 -0.00032
O19 0.00002 -0.00246 0.00011
O20 0.00193 0.00037 -0.00959
O21 -0.00206 0.00248 0.00258
O22 0.00451 -0.00316 -0.00136
O23 -0.02475 0.02291 0.02216
O24 0.00001 -0.00327 0.00157
P1 -0.00386 -0.00088 -0.00164
V1 0.00526 -0.00157 -0.00295
Cu1 0.00193 -0.00074 0.00122
Cu2 -0.00204 0.00136 0.00185
Cu3 -0.00119 0.00128 -0.00279
Cu4 -0.00145 0.00377 -0.00597
Cu5 -0.00028 -0.00095 -0.00036
Cu6 -0.00147 0.00453 0.00195
Cu7 0.00042 -0.00130 0.00100
Cu8 -0.00126 0.00280 -0.00142
Cu9 -0.00016 -0.00015 0.00066
Cu10 -0.00968 0.00185 0.00582
Cu11 0.00022 0.00013 0.00019
Cu12 0.00129 -0.00595 0.00145
Cu13 -0.00028 -0.00037 0.00028
Cu14 0.06606 -0.03475 -0.04053
Cu15 -0.00164 0.00210 0.00114
Cu16 0.00011 -0.00441 0.00062
Cu17 0.00018 -0.00002 0.00064
Cu18 -0.00577 -0.00049 -0.00173
As1 0.00244 0.00184 0.00123
As2 0.00106 0.00761 -0.00003
As3 0.00465 -0.00392 0.00623
Ta1 -0.01660 0.00102 -0.01720

Cu14 moved by -0.00507 0.01412 -0.00001
O1 0.00171 0.00832 -0.00248
O2 -0.00204 -0.00363 0.00196
O3 -0.00241 -0.00258 0.00331
O4 0.00000 -0.00385 -0.00024
O5 0.00053 -0.00042 -0.00120
O6 0.00078 -0.00385 -0.00086
O7 -0.00222 -0.00110 -0.00238
O8 0.00042 0.00097 0.00333
O9 -0.00239 0.00024 0.00012
O10 -0.00294 -0.00044 0.01004
O11 0.00039 0.00211 -0.00063
O12 0.00029 0.00418 -0.00174
O13 -0.00355 0.00252 0.00255
O14 0.00021 -0.00174 -0.00103
O15 -0.00089 0.00360 -0.00345
O16 0.00427 -0.00107 0.00222
O17 -0.01699 0.03442 0.04973
O18 -0.00427 -0.00661 0.00175
O19 -0.00001 -0.00266 0.00009
O20 0.00383 0.00297 -0.00680
O21 -0.00370 0.00325 0.00309
O22 0.00221 -0.00310 0.00071
O23 -0.03134 0.05196 0.03679
O24 -0.00075 -0.00256 0.00115
P1 -0.00350 -0.00041 -0.00225
V1 0.01284 -0.01085 0.00590
Cu1 0.00179 -0.00073 0.00050
Cu2 -0.00117 0.00203 0.00206
Cu3 -0.00403 0.00156 -0.00585
Cu4 -0.00408 0.01261 -0.01333
Cu5 0.00021 -0.00095 -0.00081
Cu6 -0.00583 0.01294 0.00644
Cu7 0.00028 -0.00150 0.00095
Cu8 -0.00114 0.00360 -0.00108
Cu9 0.00053 0.00042 0.00098
Cu10 -0.00650 -0.00220 0.00180
Cu11 0.00001 0.00027 -0.00011
Cu12 0.00084 -0.00107 -0.00145
Cu13 -0.00033 -0.00033 0.00037
Cu14 0.05597 -0.12416 -0.09641
Cu15 -0.00243 0.00064 0.00120
Cu16 0.00090 -0.00252 0.00208
Cu17 0.00042 -0.00063 0.00265
Cu18 -0.00111 -0.00191 0.00108
As1 0.00223 0.00318 0.00150
As2 -0.00264 0.02434 0.00721
As3 0.01900 0.01134 -0.00398
Ta1 -0.00337 -0.00660 -0.00549

Cu14 moved by 0.00507 -0.01412 0.00001
O1 -0.00036 0.00687 -0.00277
O2 0.00027 0.00076 0.00051
O3 -0.00008 -0.00360 0.00007
O4 -0.00087 -0.00223 0.00063
O5 0.00056 0.00450 -0.00309
O6 -0.00065 -0.00025 -0.00038
O7 -0.00096 -0.00022 -0.00089
O8 0.00319 -0.00029 -0.00158
O9 0.00151 0.00507 -0.00159
O10 -0.00399 -0.00209 0.00628
O11 -0.00097 0.00181 0.00249
O12 -0.00023 0.00349 -0.00200
O13 -0.00406 0.00284 0.00356
O14 0.00241 -0.00280 -0.00191
O15 -0.00075 0.00207 -0.00203
O16 0.00219 0.00157 0.00164
O17 0.01703 -0.02879 -0.04711
O18 0.00726 -0.00095 0.00200
O19 -0.00002 -0.00256 0.00096
O20 0.00288 0.00052 -0.00837
O21 0.00027 0.00096 0.00076
O22 0.00713 -0.00337 -0.00351
O23 0.02832 -0.05429 -0.04526
O24 0.00189 -0.00272 0.00296
P1 -0.00187 -0.00036 -0.00267
V1 -0.01158 0.01297 -0.00687
Cu1 0.00118 -0.00049 0.00163
Cu2 -0.00189 0.00046 0.00211
Cu3 0.00138 -0.00015 0.00193
Cu4 0.00553 -0.01415 0.01098
Cu5 -0.00023 -0.00063 0.00090
Cu6 0.00517 -0.01212 -0.00408
Cu7 0.00046 -0.00136 0.00118
Cu8 -0.00017 0.00243 -0.00140
Cu9 -0.00082 0.00003 0.00052
Cu10 0.00637 -0.00156 -0.00275
Cu11 0.00053 -0.00023 0.00060
Cu12 0.00057 0.00033 -0.00053
Cu13 0.00070 -0.00036 -0.00037
Cu14 -0.05881 0.12983 0.09802
Cu15 0.00263 0.00340 -0.00324
Cu16 -0.00086 -0.00462 0.00033
Cu17 -0.00168 0.00069 -0.00257
Cu18 0.00022 -0.00085 0.00131
As1 0.00075 -0.00074 -0.00111
As2 0.00097 -0.02740 -0.00643
As3 -0.01500 -0.00960 0.00866
Ta1 0.00451 -0.00181 0.00252

Cu14 moved by -0.00367 -0.00549 0.01347
O1 -0.00015 0.00607 -0.00173
O2 -0.00175 -0.00362 0.00221
O3 -0.00107 -0.00798 0.00675
O4 0.00009 -0.00299 -0.00049
O5 0.00133 0.00304 -0.00427
O6 0.00026 -0.00414 -0.00149
O7 -0.00123 -0.00043 -0.00172
O8 0.00235 0.00020 0.00499
O9 0.00114 0.00494 -0.00049
O10 -0.00170 -0.00034 0.00942
O11 0.00050 0.00177 -0.00064
O12 0.00000 0.00396 -0.00320
O13 -0.00375 0.00253 0.00256
O14 -0.00035 -0.00183 -0.00055
O15 -0.00085 0.00259 -0.00297
O16 0.00546 -0.00153 0.00460
O17 -0.01905 0.02611 0.06473
O18 0.00661 -0.00109 0.00224
O19 0.00004 -0.00278 -0.00001
O20 0.00227 0.00191 -0.00719
O21 -0.00397 0.00270 0.00268
O22 0.00717 -0.00261 -0.00306
O23 -0.02571 0.03309 0.04255
O24 0.00195 -0.00276 0.00315
P1 -0.00276 -0.00053 -0.00103
V1 0.01320 0.00174 0.01242
Cu1 0.00160 -0.00082 0.00233
Cu2 -0.00196 0.00132 0.00114
Cu3 0.00153 0.00022 0.00158
Cu4 0.00620 -0.01476 0.00693
Cu5 -0.00063 -0.00074 0.00083
Cu6 0.00101 0.00010 -0.00504
Cu7 0.00047 -0.00130 0.00175
Cu8 -0.00087 0.00261 -0.00212
Cu9 -0.00028 0.00011 0.00128
Cu10 -0.00702 -0.00013 0.00209
Cu11 0.00011 -0.00004 0.00114
Cu12 0.00059 -0.00268 -0.00064
Cu13 0.00040 -0.00038 0.00100
Cu14 0.03893 -0.04180 -0.14221
Cu15 -0.00369 0.00200 0.00214
Cu16 0.00035 -0.00382 0.00059
Cu17 0.00106 0.00006 0.00346
Cu18 -0.00199 -0.00048 0.00063
As1 -0.00017 0.00116 0.00216
As2 -0.00031 0.01484 -0.00589
As3 -0.01410 -0.01186 0.00621
Ta1 -0.00127 -0.00165 -0.00880

Cu14 moved by 0.00367 0.00549 -0.01347
O1 0.00151 0.00913 -0.00351
O2 0.00003 0.00078 0.00022
O3 -0.00151 0.00186 -0.00358
O4 -0.00094 -0.00309 0.00087
O5 -0.00025 0.00106 -0.00004
O6 -0.00015 0.00011 0.00028
O7 -0.00196 -0.00090 -0.00156
O8 0.00134 0.00037 -0.00333
O9 -0.00205 0.00034 -0.00097
O10 -0.00528 -0.00219 0.00690
O11 -0.00108 0.00214 0.00250
O12 0.00005 0.00371 -0.00053
O13 -0.00387 0.00283 0.00355
O14 0.00300 -0.00270 -0.00238
O15 -0.00078 0.00307 -0.00249
O16 0.00104 0.00204 -0.00068
O17 0.01883 -0.01857 -0.06216
O18 -0.00354 -0.00659 0.00126
O19 -0.00008 -0.00245 0.00106
O20 0.00457 0.00163 -0.00802
O21 0.00058 0.00154 0.00119
O22 0.00218 -0.00388 0.00027
O23 0.02209 -0.03554 -0.04817
O24 -0.00080 -0.00254 0.00091
P1 -0.00260 -0.00022 -0.00390
V1 -0.01227 0.00014 -0.01383
Cu1 0.00137 -0.00040 -0.00020
Cu2 -0.00111 0.00117 0.00303
Cu3 -0.00417 0.00117 -0.00552
Cu4 -0.00471 0.01308 -0.00866
Cu5 0.00061 -0.00084 -0.00073
Cu6 -0.00177 0.00096 0.00747
Cu7 0.00027 -0.00156 0.00039
Cu8 -0.00043 0.00342 -0.00035
Cu9 0.00000 0.00034 0.00021
Cu10 0.00693 -0.00367 -0.00304
Cu11 0.00043 0.00009 -0.00067
Cu12 0.00082 0.00199 -0.00134
Cu13 -0.00002 -0.00031 -0.00100
Cu14 -0.04097 0.04620 0.14158
Cu15 0.00389 0.00206 -0.00421
Cu16 -0.00030 -0.00332 0.00184
Cu17 -0.00233 0.00000 -0.00338
Cu18 0.00120 -0.00226 0.00181
As1 0.00314 0.00128 -0.00177
As2 -0.00143 -0.01828 0.00647
As3 0.01814 0.01361 -0.00162
Ta1 0.00240 -0.00680 0.00583

Cu15 moved by 0.01500 -0.00008 0.00003
O1 0.00126 0.00674 -0.00140
O2 -0.00212 -0.00403 0.00118
O3 -0.00091 -0.00234 0.00144
O4 0.00065 -0.00437 -0.00152
O5 0.00544 0.00218 -0.00027
O6 0.00171 -0.00298 -0.00160
O7 -0.00060 -0.00164 -0.00408
O8 0.00277 -0.00215 0.00283
O9 -0.00012 0.00254 -0.00015
O10 0.01584 -0.00858 0.05777
O11 0.03452 -0.00282 0.02851
O12 -0.00111 0.00368 -0.00194
O13 -0.00439 0.00186 0.00239
O14 0.00432 -0.00254 -0.00243
O15 -0.00140 0.00409 -0.00435
O16 0.00300 -0.00185 0.00436
O17 0.01008 -0.00330 -0.00580
O18 0.00175 -0.00198 0.00212
O19 -0.00272 -0.00354 0.00124
O20 0.00262 0.00194 -0.00664
O21 -0.00120 0.00257 0.00190
O22 0.00482 -0.00326 -0.00170
O23 -0.00201 -0.00025 -0.00212
O24 0.00116 -0.00346 0.00264
P1 -0.00072 0.00125 -0.00148
V1 0.00118 0.00001 -0.00171
Cu1 0.00267 -0.00502 0.00287
Cu2 -0.00160 0.00195 0.00207
Cu3 -0.00085 0.00103 -0.00160
Cu4 0.00061 -0.00133 -0.00111
Cu5 -0.00068 -0.00102 0.00104
Cu6 -0.00056 0.00084 0.00063
Cu7 0.00111 -0.00040 0.00133
Cu8 -0.00065 0.00122 -0.00007
Cu9 0.00046 0.00025 0.00127
Cu10 -0.00023 -0.00202 -0.00052
Cu11 -0.00054 -0.00005 0.00026
Cu12 0.00088 -0.00052 -0.00117
Cu13 0.01217 -0.00144 -0.01200
Cu14 0.00056 0.00025 -0.00431
Cu15 -0.11188 0.00666 -0.07459
Cu16 0.00055 -0.00391 0.00136
Cu17 0.00970 -0.00033 0.00622
Cu18 -0.00090 -0.00094 0.00267
As1 -0.01101 0.00666 0.01315
As2 0.00218 0.02067 -0.00449
As3 0.00121 -0.00416 -0.00053
Ta1 0.02303 0.00383 -0.00166

Cu15 moved by -0.01500 0.00008 -0.00003
O1 0.00007 0.00841 -0.00386
O2 0.00034 0.00112 0.00131
O3 -0.00157 -0.00412 0.00168
O4 -0.00155 -0.00162 0.00190
O5 -0.00461 0.00195 -0.00425
O6 -0.00158 -0.00120 0.00029
O7 -0.00261 0.00032 0.00094
O8 0.00093 0.00276 -0.00098
O9 -0.00077 0.00271 -0.00128
O10 -0.02294 0.00613 -0.04387
O11 -0.03357 0.00667 -0.02393
O12 0.00118 0.00400 -0.00183
O13 -0.00321 0.00351 0.00367
O14 -0.00177 -0.00193 -0.00028
O15 -0.00025 0.00160 -0.00118
O16 0.00330 0.00242 -0.00061
O17 -0.00837 0.00826 0.00421
O18 0.00120 -0.00513 0.00112
O19 0.00274 -0.00166 -0.00023
O20 0.00421 0.00159 -0.00860
O21 -0.00224 0.00163 0.00201
O22 0.00444 -0.00329 -0.00107
O23 -0.00231 0.00043 -0.00172
O24 0.00000 -0.00189 0.00144
P1 -0.00466 -0.00205 -0.00336
V1 -0.00028 0.00245 0.00036
Cu1 0.00025 0.00385 -0.00075
Cu2 -0.00145 0.00054 0.00208
Cu3 -0.00182 0.00039 -0.00239
Cu4 0.00125 -0.00129 -0.00020
Cu5 0.00071 -0.00056 -0.00097
Cu6 -0.00019 0.00017 0.00190
Cu7 -0.00037 -0.00247 0.00083
Cu8 -0.00065 0.00476 -0.00240
Cu9 -0.00075 0.00021 0.00021
Cu10 0.00013 -0.00176 -0.00044
Cu11 0.00108 0.00015 0.00026
Cu12 0.00049 -0.00018 -0.00084
Cu13 -0.01265 0.00082 0.01302
Cu14 -0.00294 0.00434 0.00484
Cu15 0.11068 -0.00315 0.07281
Cu16 -0.00053 -0.00324 0.00110
Cu17 -0.01085 0.00038 -0.00594
Cu18 0.00010 -0.00174 -0.00016
As1 0.01433 -0.00435 -0.01300
As2 -0.00387 -0.02352 0.00480
As3 0.00288 0.00617 0.00512
Ta1 -0.02195 -0.01255 -0.00179

Cu15 moved by -0.00507 0.01412 -0.00001
O1 0.00113 0.00976 -0.00293
O2 -0.00172 -0.00126 0.00132
O3 -0.00161 -0.00420 0.00271
O4 -0.00046 -0.00195 0.00174
O5 -0.00114 0.00153 -0.00201
O6 0.00024 -0.00111 0.00076
O7 -0.00226 -0.00044 -0.00127
O8 0.00180 0.00008 0.00130
O9 -0.00024 0.00186 -0.00268
O10 -0.01195 0.00756 -0.01447
O11 -0.01610 0.01110 -0.01539
O12 -0.00035 0.00369 -0.00239
O13 -0.00285 0.00295 0.00282
O14 -0.00262 -0.00276 -0.00176
O15 -0.00063 0.00174 -0.00223
O16 0.00312 0.00046 0.00237
O17 -0.00258 0.00623 0.00225
O18 0.00320 -0.00485 0.00005
O19 0.00100 -0.00256 0.00012
O20 0.00389 0.00164 -0.00820
O21 -0.00348 0.00270 0.00313
O22 0.00476 -0.00434 -0.00406
O23 -0.00196 0.00040 -0.00222
O24 0.00051 -0.00301 -0.00100
P1 -0.00295 -0.00076 -0.00297
V1 0.00045 0.00215 -0.00062
Cu1 -0.00321 0.00437 -0.00483
Cu2 -0.00097 0.00128 0.00229
Cu3 -0.00189 0.00127 -0.00227
Cu4 0.00118 -0.00137 -0.00082
Cu5 0.00502 -0.00134 -0.00241
Cu6 -0.00062 0.00076 0.00169
Cu7 0.00106 -0.00134 0.00175
Cu8 -0.00154 0.00464 -0.00224
Cu9 0.00026 0.00087 0.00069
Cu10 -0.00001 -0.00204 -0.00043
Cu11 -0.00054 0.00027 0.00023
Cu12 0.00064 -0.00024 -0.00099
Cu13 -0.00351 0.00117 0.00447
Cu14 -0.00188 0.00160 0.00123
Cu15 0.04183 -0.03837 0.03409
Cu16 -0.00018 -0.00325 0.00168
Cu17 -0.00294 -0.00040 -0.00082
Cu18 0.00032 -0.00212 0.00109
As1 0.00544 -0.00044 -0.00121
As2 0.00614 0.00012 -0.00545
As3 -0.00694 0.01525 0.01763
Ta1 -0.00481 -0.00730 0.00026

Cu15 moved by 0.00507 -0.01412 0.00001
O1 0.00025 0.00538 -0.00228
O2 -0.00006 -0.00162 0.00116
O3 -0.00086 -0.00224 0.00038
O4 -0.00043 -0.00403 -0.00134
O5 0.00208 0.00260 -0.00243
O6 -0.00014 -0.00305 -0.00200
O7 -0.00094 -0.00086 -0.00184
O8 0.00190 0.00057 0.00054
O9 -0.00068 0.00343 0.00127
O10 0.00466 -0.01050 0.03041
O11 0.01591 -0.00675 0.01800
O12 0.00041 0.00397 -0.00136
O13 -0.00477 0.00240 0.00324
O14 0.00531 -0.00175 -0.00101
O15 -0.00102 0.00394 -0.00330
O16 0.00325 -0.00003 0.00153
O17 0.00320 -0.00144 -0.00291
O18 -0.00027 -0.00225 0.00324
O19 -0.00099 -0.00267 0.00091
O20 0.00296 0.00189 -0.00703
O21 0.00002 0.00154 0.00077
O22 0.00465 -0.00293 0.00140
O23 -0.00236 -0.00020 -0.00160
O24 0.00061 -0.00231 0.00514
P1 -0.00240 0.00001 -0.00188
V1 0.00042 0.00029 -0.00070
Cu1 0.00624 -0.00560 0.00709
Cu2 -0.00208 0.00120 0.00185
Cu3 -0.00078 0.00016 -0.00171
Cu4 0.00067 -0.00123 -0.00049
Cu5 -0.00515 -0.00027 0.00259
Cu6 -0.00013 0.00024 0.00081
Cu7 -0.00031 -0.00154 0.00043
Cu8 0.00024 0.00134 -0.00024
Cu9 -0.00057 -0.00043 0.00079
Cu10 -0.00008 -0.00174 -0.00053
Cu11 0.00103 0.00013 0.00039
Cu12 0.00074 -0.00045 -0.00102
Cu13 0.00373 -0.00190 -0.00424
Cu14 -0.00054 0.00303 -0.00062
Cu15 -0.04215 0.04316 -0.03654
Cu16 0.00020 -0.00391 0.00075
Cu17 0.00153 0.00047 0.00094
Cu18 -0.00113 -0.00057 0.00142
As1 -0.00212 0.00264 0.00120
As2 -0.00785 -0.00348 0.00577
As3 0.01130 -0.01356 -0.01344
Ta1 0.00650 -0.00104 -0.00352

Cu15 moved by -0.00367 -0.00549 0.01347
O1 0.00088 0.00550 -0.00174
O2 0.00144 0.00156 0.00154
O3 -0.00092 -0.00264 0.00080
O4 0.00037 -0.00514 -0.00083
O5 0.00126 0.00129 -0.00084
O6 0.00012 0.00004 0.00053
O7 -0.00142 -0.00088 -0.00374
O8 0.00145 0.00353 -0.00120
O9 -0.00076 0.00382 0.00044
O10 0.01508 -0.01428 0.08698
O11 0.02611 -0.00433 0.04366
O12 0.00006 0.00461 -0.00234
O13 -0.00409 0.00304 0.00320
O14 0.00530 -0.00133 0.00233
O15 -0.00107 0.00348 -0.00445
O16 0.00441 -0.00047 0.00213
O17 -0.00286 0.00857 0.00242
O18 0.00109 -0.00411 0.00261
O19 0.00107 -0.00080 -0.00165
O20 0.00301 0.00174 -0.00794
O21 -0.00180 0.00197 0.00166
O22 0.00372 -0.00319 0.00138
O23 -0.00251 0.00016 -0.00195
O24 0.00075 -0.00307 0.00259
P1 -0.00208 -0.00277 -0.00082
V1 0.00020 0.00129 0.00107
Cu1 0.00459 -0.00572 0.00342
Cu2 -0.00159 0.00111 0.00280
Cu3 -0.00134 0.00018 -0.00274
Cu4 0.00085 -0.00151 0.00077
Cu5 -0.00172 -0.00007 -0.00001
Cu6 -0.00008 0.00003 0.00210
Cu7 -0.00002 -0.00118 0.00014
Cu8 0.00104 -0.00069 0.00118
Cu9 -0.00064 0.00014 -0.00034
Cu10 -0.00008 -0.00190 0.00015
Cu11 0.00080 -0.00179 -0.00063
Cu12 0.00065 -0.00051 0.00004
Cu13 -0.01347 0.00097 0.00658
Cu14 -0.00350 0.00475 0.00485
Cu15 -0.04014 0.02569 -0.14931
Cu16 0.00009 -0.00329 0.00210
Cu17 -0.00058 0.00058 -0.00596
Cu18 -0.00133 0.00061 0.00616
As1 -0.00044 0.00979 0.01969
As2 -0.00845 -0.02624 0.00333
As3 0.00500 0.00013 -0.00470
Ta1 0.01158 0.00133 -0.01544

Cu15 moved by 0.00367 0.00549 -0.01347
O1 0.00049 0.00963 -0.00351
O2 -0.00324 -0.00449 0.00093
O3 -0.00156 -0.00380 0.00234
O4 -0.00125 -0.00089 0.00122
O5 -0.00031 0.00280 -0.00349
O6 0.00003 -0.00426 -0.00181
O7 -0.00177 -0.00044 0.00057
O8 0.00227 -0.00296 0.00307
O9 -0.00013 0.00145 -0.00188
O10 -0.02561 0.01181 -0.07598
O11 -0.02444 0.00845 -0.03980
O12 0.00001 0.00307 -0.00141
O13 -0.00352 0.00231 0.00287
O14 -0.00263 -0.00310 -0.00506
O15 -0.00058 0.00221 -0.00106
O16 0.00188 0.00097 0.00169
O17 0.00445 -0.00373 -0.00354
O18 0.00185 -0.00301 0.00063
O19 -0.00107 -0.00440 0.00268
O20 0.00381 0.00178 -0.00730
O21 -0.00166 0.00224 0.00226
O22 0.00561 -0.00345 -0.00417
O23 -0.00181 0.00003 -0.00188
O24 0.00040 -0.00229 0.00149
P1 -0.00330 0.00198 -0.00405
V1 0.00072 0.00114 -0.00245
Cu1 -0.00161 0.00448 -0.00128
Cu2 -0.00146 0.00139 0.00136
Cu3 -0.00134 0.00125 -0.00124
Cu4 0.00100 -0.00110 -0.00209
Cu5 0.00168 -0.00155 0.00011
Cu6 -0.00066 0.00099 0.00041
Cu7 0.00077 -0.00170 0.00201
Cu8 -0.00237 0.00670 -0.00367
Cu9 0.00035 0.00030 0.00183
Cu10 -0.00002 -0.00189 -0.00111
Cu11 -0.00026 0.00186 0.00113
Cu12 0.00073 -0.00020 -0.00205
Cu13 0.01300 -0.00155 -0.00613
Cu14 0.00118 -0.00019 -0.00432
Cu15 0.04069 -0.02241 0.15055
Cu16 -0.00007 -0.00385 0.00034
Cu17 -0.00072 -0.00053 0.00610
Cu18 0.00052 -0.00332 -0.00373
As1 0.00374 -0.00728 -0.01930
As2 0.00684 0.02347 -0.00292
As3 -0.00086 0.00190 0.00925
Ta1 -0.00977 -0.00981 0.01240

Cu16 moved by 0.01500 -0.00008 0.00003
O1 0.00078 0.00713 -0.00345
O2 -0.00091 -0.00173 0.00206
O3 -0.00136 -0.00352 0.00137
O4 -0.00204 -0.00202 -0.00112
O5 -0.00075 0.00196 -0.00406
O6 0.00011 -0.00198 -0.00064
O7 -0.00249 0.00012 -0.00394
O8 0.00275 -0.00095 0.00200
O9 -0.00034 0.00111 -0.00071
O10 -0.00386 0.00041 0.00766
O11 -0.00108 0.00188 -0.00119
O12 0.00246 0.00627 -0.00227
O13 -0.00477 0.00383 0.00353
O14 0.00081 -0.00243 -0.00072
O15 -0.00119 0.00308 -0.00370
O16 0.00320 0.00128 0.00167
O17 0.00021 0.00236 -0.00028
O18 0.00275 -0.00303 0.00379
O19 0.01355 -0.01395 -0.02060
O20 0.00812 0.00289 -0.00765
O21 -0.00171 0.00188 0.00201
O22 0.00517 -0.00376 -0.00030
O23 -0.00020 0.00002 -0.00004
O24 0.01986 -0.01985 -0.02294
P1 -0.00353 -0.01166 -0.00367
V1 -0.00408 0.00497 -0.00382
Cu1 0.00118 -0.00009 0.00099
Cu2 0.00570 -0.00160 -0.00382
Cu3 -0.00160 0.00072 -0.00221
Cu4 0.00179 -0.00106 -0.00074
Cu5 0.00042 -0.00087 -0.00006
Cu6 0.00080 -0.00054 0.00201
Cu7 0.00042 -0.00228 0.00233
Cu8 0.00334 -0.00386 0.00541
Cu9 -0.00040 0.00049 0.00057
Cu10 0.00063 -0.00229 -0.00059
Cu11 0.00042 0.00003 0.00063
Cu12 -0.00084 0.00442 -0.00325
Cu13 0.00202 -0.00018 -0.00131
Cu14 -0.00130 0.00319 0.00100
Cu15 0.00062 0.00199 -0.00079
Cu16 -0.05770 0.03722 0.04457
Cu17 -0.00170 0.00021 -0.00051
Cu18 0.00011 -0.00567 0.00045
As1 0.01630 -0.00271 0.01458
As2 -0.00004 -0.00121 -0.00016
As3 -0.00199 0.00494 0.00001
Ta1 0.00035 -0.00517 -0.00209

Cu16 moved by -0.01500 0.00008 -0.00003
O1 0.00057 0.00809 -0.00181
O2 -0.00091 -0.00119 0.00036
O3 -0.00113 -0.00291 0.00177
O4 0.00119 -0.00405 0.00152
O5 0.00185 0.00216 -0.00024
O6 0.00007 -0.00223 -0.00069
O7 -0.00134 -0.00162 0.00069
O8 0.00098 0.00156 -0.00016
O9 -0.00050 0.00403 -0.00085
O10 -0.00313 -0.00289 0.00869
O11 0.00052 0.00205 0.00306
O12 -0.00250 0.00132 -0.00143
O13 -0.00278 0.00133 0.00249
O14 0.00183 -0.00210 -0.00227
O15 -0.00045 0.00260 -0.00158
O16 0.00319 -0.00085 0.00220
O17 0.00040 0.00231 -0.00038
O18 0.00027 -0.00406 -0.00049
O19 -0.01395 0.00819 0.02126
O20 -0.00119 0.00077 -0.00767
O21 -0.00174 0.00237 0.00192
O22 0.00420 -0.00272 -0.00230
O23 -0.00406 0.00006 -0.00364
O24 -0.01842 0.01508 0.02812
P1 -0.00186 0.01151 -0.00146
V1 0.00471 -0.00264 0.00233
Cu1 0.00177 -0.00113 0.00113
Cu2 -0.00879 0.00416 0.00811
Cu3 -0.00107 0.00071 -0.00175
Cu4 0.00006 -0.00155 -0.00059
Cu5 -0.00044 -0.00071 0.00017
Cu6 -0.00113 0.00162 0.00065
Cu7 0.00037 -0.00057 -0.00015
Cu8 -0.00468 0.00976 -0.00776
Cu9 0.00012 -0.00004 0.00094
Cu10 -0.00072 -0.00148 -0.00040
Cu11 0.00009 0.00001 -0.00014
Cu12 0.00221 -0.00525 0.00128
Cu13 -0.00171 -0.00053 0.00134
Cu14 -0.00112 0.00139 -0.00040
Cu15 -0.00045 0.00201 -0.00126
Cu16 0.05861 -0.04441 -0.04276
Cu17 0.00049 -0.00018 0.00070
Cu18 -0.00083 0.00280 0.00200
As1 -0.01362 0.00519 -0.01450
As2 -0.00171 -0.00184 0.00066
As3 0.00583 -0.00277 0.00407
Ta1 0.00091 -0.00333 -0.00077

Cu16 moved by -0.00507 0.01412 -0.00001
O1 0.00097 0.00667 -0.00264
O2 -0.00042 -0.00102 0.00126
O3 -0.00149 -0.00444 0.00193
O4 0.00079 -0.00254 0.00067
O5 0.00127 0.00250 -0.00119
O6 -0.00016 -0.00216 -0.00088
O7 -0.00055 -0.00074 -0.00153
O8 0.00176 0.00117 0.00051
O9 -0.00192 0.00518 -0.00099
O10 -0.00336 -0.00415 0.00984
O11 -0.00067 0.00230 0.00111
O12 -0.00299 0.00033 -0.00075
O13 -0.00203 -0.00166 0.00074
O14 0.00242 -0.00174 -0.00357
O15 -0.00177 0.00271 0.00102
O16 0.00243 -0.00047 0.00163
O17 0.00038 0.00209 -0.00044
O18 0.00016 -0.00300 0.00036
O19 -0.01847 0.03057 0.05032
O20 -0.00806 -0.00186 -0.00562
O21 -0.00267 0.00327 0.00335
O22 0.00343 -0.00318 -0.00358
O23 -0.00118 0.00086 -0.00148
O24 -0.02391 0.04000 0.05253
P1 -0.00440 0.03362 0.00446
V1 0.01754 0.00988 -0.00891
Cu1 0.00238 -0.00054 0.00188
Cu2 -0.00649 0.00099 0.00399
Cu3 -0.00096 0.00060 -0.00142
Cu4 0.00013 -0.00091 -0.00100
Cu5 -0.00089 -0.00076 0.00051
Cu6 -0.00089 0.00054 0.00091
Cu7 -0.00181 -0.00018 -0.00314
Cu8 -0.00794 0.01993 -0.01649
Cu9 0.00021 -0.00019 0.00081
Cu10 0.00009 -0.00086 -0.00068
Cu11 0.00033 -0.00014 0.00008
Cu12 0.00108 -0.00137 -0.00155
Cu13 -0.00286 -0.00182 0.00208
Cu14 -0.00038 0.00331 0.00055
Cu15 -0.00041 0.00222 -0.00080
Cu16 0.05743 -0.13482 -0.10104
Cu17 0.00104 -0.00097 0.00321
Cu18 -0.00474 0.01131 0.00492
As1 -0.00286 -0.00093 -0.00320
As2 -0.00165 -0.00171 -0.00010
As3 0.01096 -0.00633 0.01288
Ta1 0.00114 -0.00152 -0.00055

Cu16 moved by 0.00507 -0.01412 0.00001
O1 0.00039 0.00857 -0.00264
O2 -0.00140 -0.00192 0.00117
O3 -0.00100 -0.00195 0.00123
O4 -0.00164 -0.00352 -0.00030
O5 -0.00021 0.00165 -0.00313
O6 0.00032 -0.00204 -0.00046
O7 -0.00273 -0.00064 -0.00177
O8 0.00194 -0.00057 0.00133
O9 0.00107 -0.00009 -0.00064
O10 -0.00361 0.00169 0.00650
O11 0.00009 0.00164 0.00070
O12 0.00300 0.00725 -0.00299
O13 -0.00553 0.00683 0.00529
O14 0.00020 -0.00279 0.00060
O15 0.00025 0.00286 -0.00635
O16 0.00395 0.00094 0.00225
O17 0.00023 0.00258 -0.00022
O18 0.00285 -0.00412 0.00291
O19 0.01916 -0.03740 -0.05299
O20 0.01470 0.00614 -0.01016
O21 -0.00078 0.00097 0.00059
O22 0.00592 -0.00331 0.00098
O23 -0.00304 -0.00073 -0.00224
O24 0.02424 -0.04416 -0.04475
P1 -0.00106 -0.03427 -0.00989
V1 -0.01652 -0.00739 0.00729
Cu1 0.00057 -0.00068 0.00025
Cu2 0.00350 0.00150 0.00016
Cu3 -0.00171 0.00082 -0.00254
Cu4 0.00174 -0.00170 -0.00033
Cu5 0.00087 -0.00082 -0.00040
Cu6 0.00019 0.00051 0.00162
Cu7 0.00255 -0.00265 0.00523
Cu8 0.00712 -0.01503 0.01517
Cu9 -0.00050 0.00065 0.00071
Cu10 -0.00019 -0.00293 -0.00029
Cu11 0.00020 0.00018 0.00043
Cu12 0.00027 0.00070 -0.00050
Cu13 0.00320 0.00111 -0.00206
Cu14 -0.00202 0.00126 0.00003
Cu15 0.00059 0.00179 -0.00124
Cu16 -0.05769 0.12851 0.10353
Cu17 -0.00228 0.00101 -0.00304
Cu18 0.00390 -0.01389 -0.00236
As1 0.00590 0.00327 0.00369
As2 -0.00009 -0.00131 0.00059
As3 -0.00702 0.00855 -0.00860
Ta1 0.00010 -0.00703 -0.00232

Cu16 moved by -0.00367 -0.00549 0.01347
O1 0.00113 0.00741 -0.00315
O2 -0.00087 -0.00113 0.00033
O3 -0.00109 -0.00250 0.00194
O4 -0.00081 -0.00356 0.00089
O5 0.00131 0.00227 -0.00117
O6 0.00000 -0.00226 -0.00137
O7 -0.00166 -0.00160 0.00024
O8 0.00202 0.00037 0.00079
O9 -0.00158 0.00377 0.00155
O10 -0.00219 0.00023 0.00560
O11 -0.00101 0.00192 0.00139
O12 -0.00234 0.00022 -0.00078
O13 -0.00266 -0.00122 0.00080
O14 0.00198 -0.00257 -0.00333
O15 0.00049 0.00145 0.00178
O16 0.00337 0.00014 0.00231
O17 0.00042 0.00214 -0.00086
O18 -0.00116 -0.00322 0.00064
O19 -0.02052 0.03126 0.06762
O20 0.01188 0.00523 -0.00875
O21 -0.00112 0.00215 0.00180
O22 0.00396 -0.00286 -0.00393
O23 -0.00307 -0.00118 -0.00247
O24 -0.02155 0.02594 0.05206
P1 -0.00310 0.01604 -0.00851
V1 -0.01243 -0.00726 0.00209
Cu1 0.00210 -0.00060 0.00176
Cu2 -0.00836 0.00245 0.00382
Cu3 -0.00101 0.00074 -0.00079
Cu4 0.00048 -0.00134 -0.00098
Cu5 -0.00085 -0.00084 0.00089
Cu6 -0.00099 0.00037 0.00098
Cu7 0.00252 -0.00180 0.00452
Cu8 0.00723 -0.01592 0.00714
Cu9 -0.00061 -0.00005 0.00174
Cu10 -0.00018 -0.00169 -0.00120
Cu11 0.00032 0.00008 0.00088
Cu12 0.00134 -0.00195 -0.00106
Cu13 -0.00305 -0.00072 0.00229
Cu14 -0.00096 0.00258 -0.00014
Cu15 0.00020 0.00241 -0.00008
Cu16 0.03847 -0.05080 -0.15135
Cu17 0.00178 -0.00049 0.00400
Cu18 0.00015 -0.00059 -0.00402
As1 0.00048 0.00310 -0.00532
As2 -0.00100 -0.00174 0.00161
As3 0.01413 0.00027 0.02705
Ta1 -0.00157 -0.00464 0.00077

Cu16 moved by 0.00367 0.00549 -0.01347
O1 0.00023 0.00783 -0.00211
O2 -0.00094 -0.00180 0.00213
O3 -0.00140 -0.00388 0.00119
O4 -0.00006 -0.00250 -0.00053
O5 -0.00024 0.00188 -0.00313
O6 0.00019 -0.00194 0.00004
O7 -0.00161 0.00024 -0.00354
O8 0.00167 0.00023 0.00106
O9 0.00069 0.00133 -0.00300
O10 -0.00476 -0.00268 0.01073
O11 0.00042 0.00201 0.00040
O12 0.00234 0.00738 -0.00292
O13 -0.00490 0.00641 0.00524
O14 0.00064 -0.00195 0.00037
O15 -0.00216 0.00432 -0.00699
O16 0.00302 0.00033 0.00156
O17 0.00019 0.00252 0.00020
O18 0.00414 -0.00389 0.00263
O19 0.02132 -0.03992 -0.06937
O20 -0.00524 -0.00109 -0.00662
O21 -0.00234 0.00211 0.00210
O22 0.00539 -0.00361 0.00133
O23 -0.00118 0.00137 -0.00126
O24 0.02166 -0.02865 -0.04514
P1 -0.00232 -0.01628 0.00338
V1 0.01338 0.00961 -0.00345
Cu1 0.00085 -0.00062 0.00037
Cu2 0.00531 0.00007 0.00033
Cu3 -0.00167 0.00069 -0.00317
Cu4 0.00138 -0.00127 -0.00035
Cu5 0.00084 -0.00074 -0.00078
Cu6 0.00030 0.00067 0.00153
Cu7 -0.00180 -0.00104 -0.00239
Cu8 -0.00798 0.02084 -0.00914
Cu9 0.00032 0.00049 -0.00023
Cu10 0.00007 -0.00210 0.00022
Cu11 0.00020 -0.00003 -0.00039
Cu12 -0.00001 0.00124 -0.00097
Cu13 0.00340 0.00000 -0.00226
Cu14 -0.00145 0.00200 0.00072
Cu15 -0.00002 0.00160 -0.00196
Cu16 -0.03857 0.04440 0.15302
Cu17 -0.00303 0.00052 -0.00385
Cu18 -0.00091 -0.00221 0.00650
As1 0.00259 -0.00073 0.00578
As2 -0.00075 -0.00130 -0.00113
As3 -0.00999 0.00207 -0.02249
Ta1 0.00282 -0.00392 -0.00365

Cu17 moved by 0.01500 -0.00008 0.00003
O1 0.00112 0.00871 -0.00275
O2 0.00003 -0.00046 0.00030
O3 -0.00172 -0.00440 0.00181
O4 -0.00091 -0.00077 0.00189
O5 -0.00239 0.00276 0.00118
O6 0.00188 -0.00151 0.00027
O7 -0.00183 0.00018 0.00109
O8 0.00170 0.00109 0.00047
O9 -0.00083 0.00158 -0.00090
O10 -0.00519 -0.00197 0.00859
O11 0.07929 0.01560 -0.01752
O12 0.00230 0.00609 -0.00267
O13 -0.00320 0.00454 0.00464
O14 0.09603 0.01301 -0.03633
O15 -0.00178 0.00552 -0.00490
O16 0.00365 0.00084 0.00271
O17 -0.00104 0.00573 0.00097
O18 0.00089 -0.00449 0.00089
O19 -0.00040 -0.00002 0.00557
O20 0.00221 0.00065 -0.00843
O21 -0.00133 0.00050 0.00112
O22 0.00482 -0.00474 -0.00210
O23 -0.00252 0.00061 -0.00184
O24 0.00049 -0.00256 0.00199
P1 -0.00407 -0.01599 0.00162
V1 0.00176 0.00333 0.00053
Cu1 0.00029 0.00411 0.00073
Cu2 -0.00139 0.00099 0.00195
Cu3 -0.00128 0.00015 -0.00232
Cu4 0.00138 -0.00093 -0.00091
Cu5 0.00097 -0.00043 0.00007
Cu6 -0.00014 0.00031 0.00106
Cu7 -0.00008 -0.00294 0.00074
Cu8 -0.00042 0.00309 -0.00087
Cu9 -0.00098 0.00640 0.00052
Cu10 0.00012 -0.00231 -0.00062
Cu11 0.00109 0.00019 0.00077
Cu12 0.00037 0.00024 -0.00110
Cu13 0.01377 0.00059 0.00214
Cu14 -0.00200 0.00313 0.00230
Cu15 0.01027 0.00333 0.00236
Cu16 -0.00108 -0.00220 0.00418
Cu17 -0.21643 -0.01463 0.05829
Cu18 -0.00034 -0.00181 0.00169
As1 0.01419 -0.00940 -0.02133
As2 -0.00197 -0.01211 0.00394
As3 0.00257 0.00283 0.00346
Ta1 0.01218 -0.01241 -0.01525

Cu17 moved by -0.01500 0.00008 -0.00003
O1 0.00026 0.00638 -0.00250
O2 -0.00183 -0.00247 0.00217
O3 -0.00076 -0.00203 0.00131
O4 0.00002 -0.00523 -0.00152
O5 0.00331 0.00137 -0.00542
O6 -0.00169 -0.00270 -0.00160
O7 -0.00133 -0.00151 -0.00430
O8 0.00202 -0.00051 0.00141
O9 -0.00007 0.00370 -0.00053
O10 -0.00167 -0.00053 0.00772
O11 -0.08753 -0.01286 0.02255
O12 -0.00224 0.00159 -0.00109
O13 -0.00443 0.00083 0.00146
O14 -0.08514 -0.01635 0.02880
O15 0.00013 0.00015 -0.00060
O16 0.00270 -0.00038 0.00112
O17 0.00166 -0.00099 -0.00191
O18 0.00204 -0.00262 0.00238
O19 0.00036 -0.00537 -0.00406
O20 0.00461 0.00287 -0.00683
O21 -0.00211 0.00374 0.00280
O22 0.00450 -0.00174 -0.00068
O23 -0.00181 -0.00041 -0.00198
O24 0.00066 -0.00278 0.00212
P1 -0.00131 0.01516 -0.00641
V1 -0.00083 -0.00090 -0.00191
Cu1 0.00266 -0.00542 0.00144
Cu2 -0.00167 0.00151 0.00221
Cu3 -0.00137 0.00126 -0.00168
Cu4 0.00048 -0.00166 -0.00042
Cu5 -0.00099 -0.00114 0.00003
Cu6 -0.00060 0.00070 0.00144
Cu7 0.00083 0.00010 0.00143
Cu8 -0.00088 0.00293 -0.00161
Cu9 0.00070 -0.00581 0.00094
Cu10 -0.00022 -0.00148 -0.00035
Cu11 -0.00056 -0.00015 -0.00028
Cu12 0.00101 -0.00094 -0.00091
Cu13 -0.01310 -0.00128 -0.00209
Cu14 -0.00036 0.00147 -0.00173
Cu15 -0.01030 0.00067 -0.00445
Cu16 0.00111 -0.00496 -0.00173
Cu17 0.21477 0.01465 -0.05725
Cu18 -0.00045 -0.00091 0.00076
As1 -0.01149 0.01183 0.02202
As2 0.00022 0.00915 -0.00361
As3 0.00163 -0.00090 0.00103
Ta1 -0.01091 0.00399 0.01232

Cu17 moved by -0.00507 0.01412 -0.00001
O1 0.00059 0.00794 -0.00237
O2 -0.00115 -0.00097 -0.00052
O3 -0.00184 -0.00349 0.00171
O4 -0.00122 -0.00381 0.00040
O5 0.00174 0.00177 -0.00331
O6 -0.00274 -0.00226 -0.00182
O7 -0.00206 -0.00079 -0.00267
O8 0.00227 -0.00067 0.00156
O9 -0.00112 0.00272 -0.00036
O10 -0.00294 -0.00111 0.00825
O11 -0.01333 0.00329 0.00509
O12 -0.00110 0.00314 -0.00283
O13 -0.00458 0.00062 0.00118
O14 -0.01981 -0.00216 0.00546
O15 0.00020 0.00076 -0.00090
O16 0.00294 -0.00011 0.00235
O17 -0.00043 -0.00014 -0.00238
O18 0.00136 -0.00236 0.00315
O19 -0.00099 -0.00534 -0.00264
O20 0.00337 0.00307 -0.00600
O21 -0.00181 0.00255 0.00271
O22 0.00437 -0.00279 -0.00078
O23 -0.00216 0.00013 -0.00239
O24 0.00059 -0.00286 0.00178
P1 -0.00494 0.01264 -0.00673
V1 0.00265 0.00169 0.00074
Cu1 0.00182 -0.00221 0.00138
Cu2 -0.00160 0.00144 0.00204
Cu3 -0.00136 -0.00050 -0.00292
Cu4 0.00062 -0.00150 -0.00061
Cu5 -0.00032 -0.00021 0.00006
Cu6 -0.00039 0.00069 0.00141
Cu7 0.00005 0.00089 0.00026
Cu8 -0.00078 0.00288 -0.00153
Cu9 -0.00009 -0.00020 0.00050
Cu10 -0.00012 -0.00150 -0.00045
Cu11 0.00014 0.00078 0.00006
Cu12 0.00099 -0.00053 -0.00162
Cu13 -0.00549 -0.00138 0.00015
Cu14 -0.00086 0.00137 -0.00060
Cu15 -0.00370 0.00100 -0.00188
Cu16 0.00057 -0.00496 -0.00064
Cu17 0.05839 -0.01709 -0.00612
Cu18 -0.00038 -0.00106 0.00116
As1 -0.00420 0.00527 0.00807
As2 -0.00156 0.00612 -0.00278
As3 0.00361 0.00135 0.00247
Ta1 -0.00319 -0.00209 0.00297

Cu17 moved by 0.00507 -0.01412 0.00001
O1 0.00081 0.00718 -0.00289
O2 -0.00060 -0.00191 0.00297
O3 -0.00064 -0.00294 0.00140
O4 0.00031 -0.00222 0.00001
O5 -0.00078 0.00238 -0.00092
O6 0.00283 -0.00182 0.00056
O7 -0.00113 -0.00051 -0.00056
O8 0.00146 0.00126 0.00034
O9 0.00021 0.00257 -0.00105
O10 -0.00395 -0.00139 0.00809
O11 0.01254 0.00054 -0.00306
O12 0.00111 0.00448 -0.00088
O13 -0.00294 0.00460 0.00491
O14 0.02272 -0.00204 -0.00866
O15 -0.00186 0.00489 -0.00459
O16 0.00342 0.00055 0.00149
O17 0.00106 0.00480 0.00174
O18 0.00158 -0.00478 0.00009
O19 0.00094 0.00013 0.00379
O20 0.00341 0.00046 -0.00921
O21 -0.00164 0.00170 0.00122
O22 0.00496 -0.00372 -0.00200
O23 -0.00218 0.00009 -0.00145
O24 0.00056 -0.00248 0.00233
P1 -0.00042 -0.01334 0.00193
V1 -0.00169 0.00071 -0.00213
Cu1 0.00112 0.00105 0.00079
Cu2 -0.00145 0.00104 0.00211
Cu3 -0.00123 0.00163 -0.00115
Cu4 0.00123 -0.00109 -0.00073
Cu5 0.00031 -0.00134 0.00005
Cu6 -0.00037 0.00032 0.00108
Cu7 0.00055 -0.00316 0.00205
Cu8 -0.00053 0.00315 -0.00095
Cu9 -0.00017 0.00063 0.00093
Cu10 0.00001 -0.00228 -0.00053
Cu11 0.00038 -0.00075 0.00043
Cu12 0.00039 -0.00017 -0.00039
Cu13 0.00583 0.00071 -0.00019
Cu14 -0.00150 0.00322 0.00120
Cu15 0.00392 0.00300 -0.00010
Cu16 -0.00054 -0.00219 0.00306
Cu17 -0.05953 0.01667 0.00599
Cu18 -0.00040 -0.00166 0.00130
As1 0.00720 -0.00308 -0.00787
As2 -0.00018 -0.00923 0.00313
As3 0.00058 0.00060 0.00203
Ta1 0.00429 -0.00622 -0.00569

Cu17 moved by -0.00367 -0.00549 0.01347
O1 0.00030 0.00666 -0.00254
O2 -0.00030 -0.00003 0.00260
O3 -0.00079 -0.00262 0.00103
O4 -0.00022 -0.00439 -0.00061
O5 0.00069 0.00187 -0.00376
O6 0.00000 -0.00088 0.00049
O7 -0.00014 -0.00146 -0.00370
O8 0.00066 0.00320 -0.00119
O9 -0.00013 0.00297 -0.00140
O10 -0.00419 -0.00056 0.00781
O11 -0.05050 -0.00602 0.01968
O12 0.00189 0.00672 -0.00085
O13 -0.00502 0.00539 0.00577
O14 -0.05175 -0.01313 0.02462
O15 -0.00312 0.00772 -0.00637
O16 0.00412 -0.00023 0.00027
O17 0.00141 0.00831 -0.00113
O18 0.00113 -0.00419 0.00195
O19 0.00285 0.00321 0.00164
O20 0.00275 0.00127 -0.00675
O21 -0.00145 0.00258 0.00217
O22 0.00457 -0.00286 -0.00131
O23 -0.00222 -0.00052 -0.00170
O24 0.00040 -0.00292 0.00197
P1 0.00127 -0.02330 0.00077
V1 0.00068 0.00214 -0.00107
Cu1 0.00125 -0.00393 0.00014
Cu2 -0.00155 0.00122 0.00310
Cu3 -0.00168 0.00072 -0.00207
Cu4 0.00147 -0.00169 0.00016
Cu5 0.00052 -0.00128 -0.00061
Cu6 -0.00015 0.00048 0.00226
Cu7 0.00057 -0.00194 0.00102
Cu8 -0.00022 0.00278 -0.00015
Cu9 -0.00031 -0.00457 0.00003
Cu10 -0.00011 -0.00237 0.00031
Cu11 0.00056 -0.00040 -0.00056
Cu12 0.00017 -0.00082 0.00112
Cu13 0.00214 0.00097 -0.00509
Cu14 -0.00154 0.00461 0.00407
Cu15 0.00315 0.00302 -0.00598
Cu16 -0.00033 -0.00073 0.00577
Cu17 0.10885 0.02493 -0.07310
Cu18 -0.00003 -0.00187 0.00203
As1 -0.01044 0.00727 0.01301
As2 0.00225 -0.01983 0.00451
As3 0.00322 0.00163 0.00264
Ta1 -0.01064 0.00290 0.00903

Cu17 moved by 0.00367 0.00549 -0.01347
O1 0.00106 0.00848 -0.00271
O2 -0.00150 -0.00288 -0.00021
O3 -0.00169 -0.00380 0.00212
O4 -0.00065 -0.00161 0.00100
O5 0.00028 0.00227 -0.00041
O6 0.00024 -0.00338 -0.00180
O7 -0.00301 0.00012 0.00048
O8 0.00309 -0.00270 0.00311
O9 -0.00076 0.00230 -0.00005
O10 -0.00266 -0.00192 0.00844
O11 0.04668 0.00997 -0.01756
O12 -0.00181 0.00095 -0.00283
O13 -0.00264 0.00001 0.00034
O14 0.05880 0.00861 -0.02862
O15 0.00144 -0.00197 0.00085
O16 0.00217 0.00073 0.00351
O17 -0.00105 -0.00369 0.00042
O18 0.00181 -0.00290 0.00132
O19 -0.00254 -0.00843 -0.00043
O20 0.00404 0.00223 -0.00850
O21 -0.00203 0.00169 0.00180
O22 0.00477 -0.00365 -0.00151
O23 -0.00211 0.00073 -0.00211
O24 0.00075 -0.00243 0.00213
P1 -0.00655 0.02224 -0.00565
V1 0.00029 0.00025 -0.00038
Cu1 0.00169 0.00269 0.00200
Cu2 -0.00150 0.00128 0.00106
Cu3 -0.00097 0.00069 -0.00193
Cu4 0.00038 -0.00089 -0.00150
Cu5 -0.00053 -0.00027 0.00072
Cu6 -0.00059 0.00054 0.00022
Cu7 0.00014 -0.00090 0.00115
Cu8 -0.00109 0.00323 -0.00232
Cu9 0.00008 0.00510 0.00147
Cu10 0.00001 -0.00143 -0.00130
Cu11 -0.00004 0.00042 0.00107
Cu12 0.00121 0.00012 -0.00313
Cu13 -0.00171 -0.00166 0.00500
Cu14 -0.00081 -0.00008 -0.00354
Cu15 -0.00304 0.00098 0.00406
Cu16 0.00036 -0.00636 -0.00328
Cu17 -0.11130 -0.02497 0.07379
Cu18 -0.00076 -0.00086 0.00042
As1 0.01323 -0.00494 -0.01279
As2 -0.00408 0.01714 -0.00415
As3 0.00095 0.00032 0.00191
Ta1 0.01197 -0.01134 -0.01167

Cu18 moved by 0.01500 -0.00008 0.00003
O1 0.00159 0.00785 -0.00356
O2 -0.00070 -0.00215 0.00165
O3 -0.00005 -0.00282 -0.00005
O4 0.00082 -0.00409 0.00144
O5 0.00079 0.00137 -0.00202
O6 -0.00032 -0.00245 -0.00117
O7 -0.00129 -0.00074 -0.00131
O8 0.00229 0.00035 0.00146
O9 -0.00073 0.00384 -0.00220
O10 0.00052 -0.00673 0.00022
O11 -0.00080 0.00176 0.00025
O12 -0.00187 0.00356 -0.00270
O13 -0.00375 0.00221 0.00094
O14 0.00277 -0.00267 -0.00229
O15 -0.00343 0.00095 -0.00192
O16 0.00334 -0.00221 0.00192
O17 0.00130 0.00137 0.00065
O18 0.00033 -0.00394 0.00128
O19 -0.00121 -0.00005 -0.00175
O20 0.00820 -0.00411 -0.01516
O21 -0.00037 0.00122 0.00047
O22 0.00454 -0.00322 -0.00218
O23 -0.00163 -0.00267 -0.00216
O24 -0.00064 -0.00700 0.00511
P1 0.00321 -0.00385 0.00668
V1 0.00691 0.00411 -0.00427
Cu1 0.00175 -0.00079 0.00136
Cu2 -0.00374 0.00012 0.00234
Cu3 -0.00113 0.00060 -0.00163
Cu4 -0.00148 -0.00233 -0.00075
Cu5 -0.00041 -0.00091 0.00014
Cu6 0.00028 0.00059 0.00098
Cu7 -0.00095 -0.00047 0.00022
Cu8 -0.00013 -0.00132 -0.00302
Cu9 -0.00036 0.00026 0.00104
Cu10 0.00113 -0.00112 -0.00130
Cu11 0.00027 0.00027 0.00068
Cu12 0.00135 -0.00009 -0.00144
Cu13 -0.00037 -0.00041 0.00064
Cu14 0.00419 0.00341 0.00044
Cu15 -0.00042 0.00260 -0.00197
Cu16 0.00047 -0.00803 0.00010
Cu17 -0.00057 0.00006 0.00051
Cu18 -0.03098 0.02793 0.01857
As1 0.00163 0.00381 0.00080
As2 -0.00078 0.00088 0.00049
As3 0.00511 -0.00201 0.00747
Ta1 0.00533 -0.00295 -0.00501

Cu18 moved by -0.01500 0.00008 -0.00003
O1 -0.00026 0.00734 -0.00168
O2 -0.00111 -0.00078 0.00079
O3 -0.00240 -0.00363 0.00318
O4 -0.00170 -0.00193 -0.00106
O5 0.00030 0.00277 -0.00228
O6 0.00050 -0.00176 -0.00015
O7 -0.00191 -0.00058 -0.00197
O8 0.00145 0.00024 0.00039
O9 -0.00016 0.00146 0.00076
O10 -0.00755 0.00429 0.01655
O11 0.00023 0.00217 0.00158
O12 0.00185 0.00413 -0.00108
O13 -0.00388 0.00315 0.00509
O14 -0.00019 -0.00182 -0.00059
O15 0.00176 0.00476 -0.00368
O16 0.00289 0.00269 0.00192
O17 -0.00067 0.00323 -0.00134
O18 0.00262 -0.00320 0.00199
O19 0.00115 -0.00513 0.00276
O20 -0.00116 0.00750 -0.00054
O21 -0.00306 0.00300 0.00346
O22 0.00480 -0.00328 -0.00058
O23 -0.00255 0.00285 -0.00162
O24 0.00174 0.00162 -0.00087
P1 -0.00843 0.00308 -0.01142
V1 -0.00619 -0.00171 0.00266
Cu1 0.00121 -0.00044 0.00078
Cu2 0.00073 0.00238 0.00183
Cu3 -0.00153 0.00083 -0.00234
Cu4 0.00329 -0.00024 -0.00060
Cu5 0.00039 -0.00066 -0.00004
Cu6 -0.00104 0.00041 0.00153
Cu7 0.00175 -0.00237 0.00197
Cu8 -0.00114 0.00728 0.00050
Cu9 0.00007 0.00018 0.00047
Cu10 -0.00173 -0.00271 0.00019
Cu11 0.00024 -0.00024 -0.00020
Cu12 0.00005 -0.00061 -0.00057
Cu13 0.00073 -0.00029 -0.00063
Cu14 -0.00583 0.00123 0.00040
Cu15 0.00057 0.00141 -0.00012
Cu16 -0.00047 0.00094 0.00236
Cu17 -0.00068 0.00000 -0.00037
Cu18 0.02987 -0.03070 -0.01600
As1 0.00134 -0.00144 -0.00038
As2 -0.00099 -0.00386 -0.00004
As3 -0.00103 0.00397 -0.00309
Ta1 -0.00384 -0.00553 0.00211

Cu18 moved by -0.00507 0.01412 -0.00001
O1 0.00031 0.00981 -0.00282
O2 -0.00184 -0.00223 0.00124
O3 -0.00142 -0.00097 0.00107
O4 -0.00129 -0.00334 -0.00045
O5 -0.00044 0.00128 -0.00166
O6 0.00061 -0.00203 -0.00054
O7 -0.00287 -0.00146 -0.00254
O8 0.00044 -0.00036 -0.00004
O9 0.00085 0.00072 0.00283
O10 -0.00248 0.00879 0.02101
O11 0.00037 0.00183 0.00132
O12 0.00583 0.00466 0.00095
O13 -0.00345 0.00373 0.00903
O14 -0.00019 -0.00242 -0.00133
O15 -0.00399 0.02379 -0.01059
O16 0.00224 0.00224 0.00146
O17 -0.00049 0.00227 -0.00080
O18 0.00415 -0.00347 0.00319
O19 0.00290 -0.00867 0.00637
O20 0.00459 0.01449 0.00707
O21 -0.00335 0.00325 0.00351
O22 0.00566 -0.00356 0.00086
O23 -0.00390 0.00270 -0.00310
O24 0.00113 0.01591 -0.00326
P1 -0.01826 0.00624 -0.02569
V1 -0.00866 -0.00837 0.00366
Cu1 0.00065 -0.00045 -0.00008
Cu2 0.00366 0.00274 0.00228
Cu3 -0.00210 0.00078 -0.00319
Cu4 0.00715 0.00058 -0.00002
Cu5 0.00125 -0.00065 -0.00102
Cu6 -0.00052 0.00149 0.00189
Cu7 0.00200 -0.00285 0.00372
Cu8 -0.00445 0.01514 0.00383
Cu9 0.00015 0.00043 0.00016
Cu10 -0.00142 -0.00290 0.00018
Cu11 0.00001 -0.00008 -0.00022
Cu12 0.00052 0.00054 -0.00017
Cu13 0.00117 -0.00003 -0.00115
Cu14 -0.00374 0.00109 0.00065
Cu15 0.00059 0.00117 0.00118
Cu16 -0.00404 0.00901 0.00589
Cu17 -0.00107 0.00017 -0.00068
Cu18 0.03704 -0.08980 -0.01475
As1 0.00335 0.00226 0.00132
As2 0.00093 -0.00074 0.00169
As3 -0.01065 0.00766 -0.01642
Ta1 -0.00693 -0.01037 0.00414

Cu18 moved by 0.00507 -0.01412 0.00001
O1 0.00108 0.00537 -0.00246
O2 0.00003 -0.00069 0.00117
O3 -0.00109 -0.00548 0.00213
O4 0.00043 -0.00275 0.00084
O5 0.00154 0.00285 -0.00262
O6 -0.00045 -0.00216 -0.00080
O7 -0.00028 0.00014 -0.00071
O8 0.00326 0.00096 0.00188
O9 -0.00176 0.00458 -0.00433
O10 -0.00486 -0.01112 -0.00326
O11 -0.00091 0.00208 0.00052
O12 -0.00572 0.00304 -0.00465
O13 -0.00417 0.00164 -0.00285
O14 0.00277 -0.00211 -0.00163
O15 0.00172 -0.01593 0.00378
O16 0.00414 -0.00177 0.00235
O17 0.00110 0.00239 0.00010
O18 -0.00125 -0.00367 0.00003
O19 -0.00291 0.00339 -0.00526
O20 0.00285 -0.01126 -0.02400
O21 -0.00009 0.00098 0.00050
O22 0.00367 -0.00293 -0.00368
O23 -0.00040 -0.00253 -0.00058
O24 0.00038 -0.02338 0.00862
P1 0.01273 -0.00691 0.02045
V1 0.00942 0.01081 -0.00546
Cu1 0.00231 -0.00077 0.00221
Cu2 -0.00684 -0.00030 0.00190
Cu3 -0.00058 0.00064 -0.00078
Cu4 -0.00518 -0.00311 -0.00132
Cu5 -0.00127 -0.00092 0.00113
Cu6 -0.00023 -0.00047 0.00060
Cu7 -0.00119 -0.00001 -0.00157
Cu8 0.00310 -0.00893 -0.00622
Cu9 -0.00047 0.00002 0.00137
Cu10 0.00129 -0.00089 -0.00117
Cu11 0.00051 0.00011 0.00072
Cu12 0.00086 -0.00126 -0.00183
Cu13 -0.00076 -0.00067 0.00113
Cu14 0.00137 0.00351 -0.00004
Cu15 -0.00048 0.00285 -0.00323
Cu16 0.00413 -0.01636 -0.00353
Cu17 -0.00019 -0.00011 0.00079
Cu18 -0.03785 0.08719 0.01747
As1 -0.00043 0.00019 -0.00096
As2 -0.00267 -0.00230 -0.00120
As3 0.01502 -0.00582 0.02132
Ta1 0.00833 0.00189 -0.00687

Cu18 moved by -0.00367 -0.00549 0.01347
O1 0.00028 0.00806 -0.00103
O2 -0.00064 -0.00104 0.00068
O3 -0.00158 -0.00543 0.00413
O4 -0.00095 -0.00372 0.00011
O5 0.00079 0.00253 -0.00259
O6 -0.00010 -0.00234 -0.00090
O7 -0.00107 -0.00064 -0.00092
O8 0.00230 0.00027 0.00176
O9 -0.00134 0.00329 -0.00260
O10 0.00071 0.01069 0.02705
O11 -0.00037 0.00165 0.00091
O12 -0.00398 0.00335 -0.00353
O13 -0.00466 0.00304 -0.00167
O14 0.00060 -0.00228 -0.00178
O15 0.00319 -0.01014 -0.00029
O16 0.00219 0.00061 0.00430
O17 -0.00044 0.00157 -0.00023
O18 -0.00037 -0.00356 0.00062
O19 -0.00175 0.00111 -0.00297
O20 0.00557 0.01566 0.01249
O21 -0.00175 0.00263 0.00341
O22 0.00327 -0.00221 -0.00435
O23 -0.00292 0.00063 -0.00033
O24 0.00272 -0.01752 0.00501
P1 0.00917 -0.00723 0.01259
V1 -0.01723 -0.00119 -0.00055
Cu1 0.00234 -0.00051 0.00234
Cu2 -0.00500 0.00107 0.00102
Cu3 -0.00072 0.00080 -0.00065
Cu4 -0.00339 -0.00189 -0.00159
Cu5 -0.00116 -0.00091 0.00170
Cu6 -0.00038 -0.00005 0.00047
Cu7 0.00241 -0.00073 0.00652
Cu8 -0.00030 0.00313 -0.00687
Cu9 -0.00089 0.00014 0.00136
Cu10 0.00176 -0.00120 -0.00005
Cu11 0.00075 -0.00001 0.00107
Cu12 0.00064 -0.00088 -0.00183
Cu13 -0.00044 -0.00068 0.00034
Cu14 0.00044 0.00315 0.00057
Cu15 0.00133 0.00243 0.00388
Cu16 0.00077 -0.00360 -0.00431
Cu17 -0.00005 0.00005 0.00114
Cu18 0.01194 0.01255 -0.07108
As1 0.00161 0.00256 0.00002
As2 -0.00077 -0.00004 0.00014
As3 0.01301 -0.00587 0.01461
Ta1 -0.01554 -0.00729 0.00189

Cu18 moved by 0.00367 0.00549 -0.01347
O1 0.00105 0.00708 -0.00415
O2 -0.00116 -0.00189 0.00178
O3 -0.00086 -0.00092 -0.00105
O4 0.00009 -0.00234 0.00027
O5 0.00028 0.00160 -0.00175
O6 0.00027 -0.00186 -0.00041
O7 -0.00212 -0.00069 -0.00238
O8 0.00143 0.00031 0.00010
O9 0.00043 0.00199 0.00119
O10 -0.00832 -0.01191 -0.00894
O11 -0.00020 0.00227 0.00090
O12 0.00403 0.00432 -0.00022
O13 -0.00293 0.00230 0.00777
O14 0.00200 -0.00220 -0.00106
O15 -0.00537 0.01692 -0.00530
O16 0.00421 -0.00019 -0.00042
O17 0.00105 0.00308 -0.00045
O18 0.00330 -0.00354 0.00263
O19 0.00172 -0.00635 0.00399
O20 0.00213 -0.01362 -0.02953
O21 -0.00174 0.00161 0.00049
O22 0.00602 -0.00425 0.00155
O23 -0.00144 -0.00039 -0.00349
O24 -0.00106 0.01078 -0.00063
P1 -0.01459 0.00661 -0.01747
V1 0.01828 0.00344 -0.00087
Cu1 0.00062 -0.00071 -0.00019
Cu2 0.00188 0.00139 0.00314
Cu3 -0.00195 0.00062 -0.00334
Cu4 0.00533 -0.00063 0.00025
Cu5 0.00114 -0.00067 -0.00159
Cu6 -0.00038 0.00106 0.00204
Cu7 -0.00166 -0.00216 -0.00439
Cu8 -0.00101 0.00289 0.00435
Cu9 0.00062 0.00031 0.00013
Cu10 -0.00187 -0.00257 -0.00092
Cu11 -0.00023 0.00005 -0.00059
Cu12 0.00075 0.00018 -0.00017
Cu13 0.00079 -0.00001 -0.00032
Cu14 -0.00285 0.00142 0.00001
Cu15 -0.00115 0.00162 -0.00591
Cu16 -0.00073 -0.00353 0.00678
Cu17 -0.00120 0.00001 -0.00101
Cu18 -0.01293 -0.01482 0.07347
As1 0.00135 -0.00013 0.00042
As2 -0.00099 -0.00298 0.00029
As3 -0.00873 0.00766 -0.01012
Ta1 0.01672 -0.00112 -0.00488

As1 moved by 0.01500 -0.00008 0.00003
O1 -0.00004 0.00675 -0.00235
O2 -0.00013 -0.00034 -0.00341
O3 0.00127 -0.00867 0.00081
O4 0.03157 0.00090 -0.00068
O5 0.32873 0.11847 -0.03164
O6 0.00029 -0.00329 0.00132
O7 0.11650 -0.04771 0.12780
O8 0.00553 -0.00105 0.00662
O9 -0.00102 0.00273 -0.00182
O10 -0.00571 -0.00176 0.00376
O11 0.09711 -0.04805 -0.09966
O12 -0.00500 0.00533 -0.00079
O13 -0.00786 0.00111 0.00416
O14 0.00234 -0.00119 0.00090
O15 -0.00422 0.00299 -0.00337
O16 0.00233 -0.00038 0.00114
O17 0.00108 0.00247 0.00366
O18 0.00190 -0.00355 0.00158
O19 -0.00734 -0.00199 0.00160
O20 -0.00301 -0.00231 -0.00598
O21 -0.00350 0.00633 0.00109
O22 0.00523 -0.00008 0.00011
O23 -0.00340 0.00375 -0.00252
O24 -0.00207 -0.00356 0.00061
P1 0.00863 -0.00161 -0.00208
V1 0.01114 0.00228 0.00061
Cu1 0.00096 -0.01005 -0.00016
Cu2 -0.00372 0.01056 0.01581
Cu3 -0.00104 0.00078 -0.00193
Cu4 -0.00154 0.01617 -0.01451
Cu5 0.00117 0.00207 0.00288
Cu6 0.00613 -0.00703 -0.02077
Cu7 0.00364 0.00626 -0.00284
Cu8 0.00026 0.00242 -0.00123
Cu9 0.00133 0.00064 0.00187
Cu10 -0.00183 -0.00427 -0.00176
Cu11 -0.00087 -0.00126 0.00295
Cu12 0.00687 -0.01333 0.00641
Cu13 0.02468 -0.00220 0.02588
Cu14 -0.00215 0.00273 -0.00163
Cu15 -0.01250 0.00148 -0.00686
Cu16 0.01503 -0.00283 0.00441
Cu17 0.01214 -0.00143 -0.01024
Cu18 -0.00026 0.00069 0.00223
As1 -0.62221 -0.02227 -0.00334
As2 -0.00598 -0.00296 -0.00373
As3 0.00421 0.00008 0.00288
Ta1 0.00534 -0.00378 0.00223

As1 moved by -0.01500 0.00008 -0.00003
O1 0.00139 0.00851 -0.00286
O2 -0.00166 -0.00261 0.00594
O3 -0.00377 0.00222 0.00233
O4 -0.03287 -0.00911 0.00141
O5 -0.35865 -0.12861 0.03061
O6 -0.00008 -0.00088 -0.00270
O7 -0.11730 0.04349 -0.12295
O8 -0.00187 0.00164 -0.00480
O9 0.00013 0.00252 0.00037
O10 -0.00127 -0.00076 0.01253
O11 -0.09772 0.04961 0.09696
O12 0.00506 0.00241 -0.00296
O13 0.00024 0.00425 0.00191
O14 0.00017 -0.00329 -0.00392
O15 0.00254 0.00270 -0.00211
O16 0.00405 0.00081 0.00276
O17 -0.00048 0.00215 -0.00432
O18 0.00105 -0.00357 0.00164
O19 0.00727 -0.00317 -0.00058
O20 0.00984 0.00584 -0.00922
O21 0.00000 -0.00215 0.00283
O22 0.00410 -0.00645 -0.00295
O23 -0.00091 -0.00361 -0.00128
O24 0.00324 -0.00177 0.00348
P1 -0.01397 0.00070 -0.00278
V1 -0.01024 0.00028 -0.00201
Cu1 0.00195 0.00898 0.00232
Cu2 0.00067 -0.00818 -0.01181
Cu3 -0.00163 0.00063 -0.00204
Cu4 0.00343 -0.01877 0.01318
Cu5 -0.00117 -0.00360 -0.00276
Cu6 -0.00683 0.00810 0.02342
Cu7 -0.00312 -0.00927 0.00510
Cu8 -0.00155 0.00358 -0.00125
Cu9 -0.00162 -0.00019 -0.00039
Cu10 0.00186 0.00028 0.00056
Cu11 0.00152 0.00118 -0.00224
Cu12 -0.00557 0.01285 -0.00839
Cu13 -0.02442 0.00137 -0.02596
Cu14 -0.00024 0.00186 0.00221
Cu15 0.01283 0.00255 0.00514
Cu16 -0.01497 -0.00432 -0.00196
Cu17 -0.01360 0.00148 0.01032
Cu18 -0.00054 -0.00342 0.00021
As1 0.65461 0.04666 -0.00367
As2 0.00426 -0.00002 0.00420
As3 -0.00005 0.00188 0.00170
Ta1 -0.00406 -0.00476 -0.00521

As1 moved by -0.00507 0.01412 -0.00001
O1 0.00130 0.00553 -0.00684
O2 -0.00117 -0.00036 0.00491
O3 -0.00312 -0.01192 0.00304
O4 0.00184 0.36718 -0.02609
O5 -0.00448 0.03502 -0.00317
O6 -0.00285 0.00043 0.00652
O7 -0.08299 0.07737 -0.09825
O8 0.00073 0.00015 0.00368
O9 -0.00067 0.00289 -0.00070
O10 -0.00439 -0.00195 0.00866
O11 -0.07638 0.09251 0.12196
O12 0.00266 -0.00280 -0.00083
O13 -0.00248 -0.00007 0.00198
O14 0.00109 -0.00323 -0.00250
O15 -0.00077 -0.00021 -0.00210
O16 0.00410 0.00100 0.00402
O17 0.00137 0.00399 -0.00536
O18 0.00213 -0.00402 0.00053
O19 0.00299 -0.00681 0.00123
O20 -0.00408 0.00208 -0.00875
O21 0.00183 0.00240 0.00137
O22 0.00479 -0.00617 -0.00266
O23 0.00239 0.00014 -0.00314
O24 0.00365 -0.00150 0.00429
P1 -0.00698 0.00915 -0.00187
V1 -0.00090 0.01231 0.00088
Cu1 -0.00311 0.01386 0.00406
Cu2 0.00176 -0.01101 -0.00420
Cu3 -0.00214 0.00145 -0.00181
Cu4 0.00707 0.00438 -0.00520
Cu5 0.00177 0.00009 0.00119
Cu6 -0.00094 -0.00107 0.00366
Cu7 0.01946 0.00405 -0.01317
Cu8 -0.00064 0.00332 -0.00127
Cu9 0.00074 -0.00046 -0.00120
Cu10 -0.00923 0.02137 0.02438
Cu11 -0.01003 0.00487 -0.02206
Cu12 -0.00537 0.01126 -0.01122
Cu13 -0.00116 -0.00305 -0.00108
Cu14 -0.00147 0.00389 0.00143
Cu15 0.00958 0.00252 0.01154
Cu16 -0.00886 -0.00726 -0.00028
Cu17 -0.01507 0.00111 0.00744
Cu18 0.00201 -0.00015 0.00374
As1 0.17629 -0.61788 0.00247
As2 -0.00057 -0.00757 -0.00470
As3 0.00046 0.00286 0.00266
Ta1 -0.00016 0.00032 0.00283

As1 moved by 0.00507 -0.01412 0.00001
O1 0.00004 0.00973 0.00166
O2 -0.00061 -0.00255 -0.00246
O3 0.00064 0.00550 0.00005
O4 0.00035 -0.33990 0.02377
O5 0.00759 -0.02970 -0.00153
O6 0.00299 -0.00458 -0.00778
O7 0.08239 -0.07801 0.09981
O8 0.00297 0.00041 -0.00176
O9 -0.00021 0.00238 -0.00070
O10 -0.00259 -0.00058 0.00765
O11 0.07881 -0.08941 -0.12766
O12 -0.00270 0.01049 -0.00288
O13 -0.00519 0.00543 0.00411
O14 0.00153 -0.00129 -0.00045
O15 -0.00090 0.00586 -0.00337
O16 0.00222 -0.00049 -0.00007
O17 -0.00074 0.00067 0.00462
O18 0.00082 -0.00309 0.00272
O19 -0.00307 0.00155 -0.00018
O20 0.01091 0.00146 -0.00650
O21 -0.00524 0.00187 0.00256
O22 0.00455 -0.00035 -0.00011
O23 -0.00666 0.00009 -0.00066
O24 -0.00247 -0.00383 -0.00013
P1 0.00177 -0.00987 -0.00306
V1 0.00169 -0.00992 -0.00229
Cu1 0.00609 -0.01510 -0.00193
Cu2 -0.00477 0.01336 0.00802
Cu3 -0.00051 -0.00003 -0.00217
Cu4 -0.00517 -0.00674 0.00378
Cu5 -0.00179 -0.00164 -0.00108
Cu6 0.00033 0.00202 -0.00136
Cu7 -0.01867 -0.00692 0.01532
Cu8 -0.00064 0.00270 -0.00121
Cu9 -0.00104 0.00091 0.00269
Cu10 0.00922 -0.02498 -0.02529
Cu11 0.01050 -0.00488 0.02240
Cu12 0.00671 -0.01178 0.00927
Cu13 0.00178 0.00230 0.00132
Cu14 -0.00093 0.00070 -0.00083
Cu15 -0.00929 0.00153 -0.01343
Cu16 0.00874 0.00011 0.00270
Cu17 0.01358 -0.00105 -0.00734
Cu18 -0.00283 -0.00260 -0.00130
As1 -0.18415 0.58549 0.00385
As2 -0.00121 0.00449 0.00511
As3 0.00371 -0.00089 0.00181
Ta1 0.00145 -0.00884 -0.00570

As1 moved by -0.00367 -0.00549 0.01347
O1 -0.00032 0.00801 -0.00160
O2 -0.00021 -0.00037 -0.00591
O3 -0.00227 0.00184 0.00358
O4 -0.01622 -0.16044 0.04402
O5 -0.15252 -0.06961 0.04223
O6 0.00328 -0.00048 -0.00933
O7 0.11580 -0.08040 0.20124
O8 0.00191 0.00382 -0.00794
O9 0.00004 0.00060 -0.00421
O10 -0.00270 -0.00141 0.00924
O11 -0.10337 0.07422 0.19838
O12 0.00146 0.00690 0.00361
O13 -0.00315 0.00560 0.00547
O14 -0.00098 -0.00353 -0.00495
O15 0.00174 0.00419 -0.00017
O16 0.00275 -0.00228 -0.00130
O17 0.00093 0.00355 -0.00786
O18 -0.00091 -0.00414 -0.00201
O19 0.00203 -0.00030 0.00662
O20 0.00810 0.00185 -0.00546
O21 -0.00366 0.00075 0.00556
O22 0.00365 -0.00868 -0.00811
O23 -0.00290 -0.00246 0.00145
O24 -0.00438 -0.00516 -0.00493
P1 -0.00525 -0.00391 -0.00725
V1 -0.00219 -0.00298 -0.00865
Cu1 0.00035 0.01046 -0.00163
Cu2 -0.00158 0.01402 0.02377
Cu3 -0.00144 0.00002 -0.00086
Cu4 -0.00557 -0.01650 0.00647
Cu5 -0.00019 -0.00141 -0.00096
Cu6 -0.00516 0.00641 0.01343
Cu7 -0.01257 -0.01305 0.00768
Cu8 -0.00118 0.00251 -0.00021
Cu9 0.00013 -0.00022 0.00307
Cu10 0.00433 -0.00341 -0.01378
Cu11 0.00794 -0.00326 0.01236
Cu12 0.00785 -0.01699 0.00809
Cu13 -0.00180 0.00334 -0.01331
Cu14 -0.00166 0.00241 0.00265
Cu15 0.01290 0.00504 0.02035
Cu16 0.01081 -0.00102 -0.00085
Cu17 -0.01941 0.00069 0.00891
Cu18 -0.00087 -0.00135 0.00031
As1 0.16569 0.25318 -0.55703
As2 -0.00290 -0.00497 0.01809
As3 0.00266 0.00182 0.01403
Ta1 0.00105 -0.00291 0.00774

As1 moved by 0.00367 0.00549 -0.01347
O1 0.00166 0.00722 -0.00358
O2 -0.00161 -0.00255 0.00837
O3 -0.00022 -0.00832 -0.00045
O4 0.01510 0.16017 -0.04175
O5 0.14800 0.07212 -0.04847
O6 -0.00312 -0.00368 0.00802
O7 -0.10776 0.07487 -0.19195
O8 0.00176 -0.00323 0.00979
O9 -0.00091 0.00465 0.00281
O10 -0.00427 -0.00110 0.00703
O11 0.11038 -0.07933 -0.20961
O12 -0.00141 0.00078 -0.00732
O13 -0.00446 -0.00030 0.00059
O14 0.00357 -0.00097 0.00194
O15 -0.00335 0.00146 -0.00526
O16 0.00360 0.00272 0.00525
O17 -0.00034 0.00112 0.00719
O18 0.00386 -0.00299 0.00522
O19 -0.00206 -0.00493 -0.00561
O20 -0.00122 0.00169 -0.00978
O21 0.00011 0.00351 -0.00163
O22 0.00567 0.00217 0.00528
O23 -0.00145 0.00272 -0.00524
O24 0.00552 -0.00016 0.00907
P1 -0.00014 0.00318 0.00236
V1 0.00315 0.00537 0.00723
Cu1 0.00259 -0.01154 0.00381
Cu2 -0.00136 -0.01152 -0.01974
Cu3 -0.00123 0.00141 -0.00310
Cu4 0.00740 0.01395 -0.00789
Cu5 0.00019 -0.00012 0.00111
Cu6 0.00456 -0.00541 -0.01103
Cu7 0.01326 0.01019 -0.00543
Cu8 -0.00013 0.00351 -0.00228
Cu9 -0.00040 0.00067 -0.00156
Cu10 -0.00430 -0.00065 0.01249
Cu11 -0.00736 0.00316 -0.01177
Cu12 -0.00636 0.01646 -0.01013
Cu13 0.00251 -0.00406 0.01365
Cu14 -0.00072 0.00217 -0.00208
Cu15 -0.01271 -0.00111 -0.02230
Cu16 -0.01092 -0.00615 0.00324
Cu17 0.01804 -0.00079 -0.00876
Cu18 0.00005 -0.00140 0.00211
As1 -0.17602 -0.24145 0.55796
As2 0.00122 0.00189 -0.01764
As3 0.00148 0.00016 -0.00950
Ta1 0.00018 -0.00555 -0.01065

As2 moved by 0.01500 -0.00008 0.00003
O1 0.00390 0.00055 -0.00400
O2 0.36011 0.12488 -0.02501
O3 -0.00162 -0.00369 0.00201
O4 -0.00044 -0.00303 0.00473
O5 0.00136 0.00338 -0.00689
O6 0.09785 -0.04540 -0.09164
O7 0.00172 -0.00195 0.00357
O8 0.10915 -0.04035 0.11138
O9 -0.00860 0.00366 0.00068
O10 -0.00988 -0.00564 0.00977
O11 -0.00017 0.00082 0.00279
O12 -0.00079 0.00401 -0.00077
O13 -0.00313 0.00548 0.00425
O14 -0.00075 0.00273 -0.00343
O15 -0.00327 0.00213 -0.00402
O16 0.00226 0.00454 0.00225
O17 0.03367 0.00715 -0.00181
O18 -0.00293 -0.00133 0.00240
O19 -0.00090 -0.00214 -0.00051
O20 0.00079 0.00098 -0.01139
O21 -0.00030 0.00296 0.00434
O22 0.00138 -0.00514 -0.00067
O23 -0.00288 -0.00080 -0.00245
O24 -0.00237 -0.00314 0.00198
P1 0.00006 -0.00102 -0.00200
V1 0.00479 0.00171 0.00256
Cu1 0.00157 -0.00061 0.00105
Cu2 -0.00363 0.01953 -0.01270
Cu3 -0.00221 -0.00893 -0.00349
Cu4 -0.00152 0.00792 0.01224
Cu5 0.00062 0.00138 0.00246
Cu6 0.00521 -0.01175 0.00837
Cu7 -0.01185 -0.00159 -0.00466
Cu8 0.01404 0.00370 0.00293
Cu9 0.02468 -0.00044 0.02661
Cu10 -0.00068 -0.00129 -0.00289
Cu11 0.01220 -0.00148 -0.00951
Cu12 0.00673 -0.00744 -0.02190
Cu13 0.00189 0.00004 0.00126
Cu14 -0.00316 -0.00035 -0.00071
Cu15 0.00315 0.01055 -0.00518
Cu16 0.00084 -0.00409 0.00109
Cu17 -0.00172 -0.00107 0.00285
Cu18 -0.00028 0.00059 0.00216
As1 -0.00366 -0.00028 -0.00404
As2 -0.64802 -0.05047 0.00367
As3 0.01410 -0.00024 0.00248
Ta1 0.01273 -0.00500 -0.00021

As2 moved by -0.01500 0.00008 -0.00003
O1 -0.00251 0.01469 -0.00128
O2 -0.33036 -0.11376 0.02482
O3 -0.00085 -0.00277 0.00108
O4 -0.00040 -0.00302 -0.00435
O5 -0.00029 0.00078 0.00248
O6 -0.09773 0.04344 0.09478
O7 -0.00484 0.00062 -0.00681
O8 -0.10742 0.04354 -0.11690
O9 0.00774 0.00155 -0.00210
O10 0.00289 0.00310 0.00654
O11 -0.00041 0.00306 -0.00090
O12 0.00081 0.00368 -0.00292
O13 -0.00450 -0.00006 0.00190
O14 0.00338 -0.00721 0.00049
O15 0.00158 0.00352 -0.00144
O16 0.00413 -0.00402 0.00163
O17 -0.03266 -0.00030 0.00081
O18 0.00585 -0.00583 0.00085
O19 0.00085 -0.00306 0.00156
O20 0.00606 0.00254 -0.00380
O21 -0.00309 0.00123 -0.00032
O22 0.00795 -0.00134 -0.00211
O23 -0.00143 0.00101 -0.00137
O24 0.00354 -0.00222 0.00212
P1 -0.00536 0.00023 -0.00294
V1 -0.00387 0.00074 -0.00391
Cu1 0.00138 -0.00060 0.00109
Cu2 0.00054 -0.01700 0.01684
Cu3 -0.00042 0.01019 -0.00050
Cu4 0.00337 -0.01041 -0.01340
Cu5 -0.00065 -0.00299 -0.00236
Cu6 -0.00588 0.01256 -0.00588
Cu7 0.01243 -0.00127 0.00650
Cu8 -0.01537 0.00233 -0.00545
Cu9 -0.02483 0.00104 -0.02502
Cu10 0.00059 -0.00252 0.00192
Cu11 -0.01151 0.00154 0.01007
Cu12 -0.00539 0.00668 0.01976
Cu13 -0.00150 -0.00074 -0.00123
Cu14 0.00065 0.00512 0.00152
Cu15 -0.00275 -0.00638 0.00304
Cu16 -0.00081 -0.00303 0.00134
Cu17 0.00037 0.00123 -0.00293
Cu18 -0.00049 -0.00331 0.00028
As1 0.00658 0.00267 0.00443
As2 0.61602 0.02608 0.00280
As3 -0.00993 0.00234 0.00201
Ta1 -0.01144 -0.00364 -0.00270

As2 moved by -0.00507 0.01412 -0.00001
O1 -0.00170 -0.00154 -0.00117
O2 -0.00929 0.03040 0.00075
O3 -0.00084 -0.00555 -0.00207
O4 0.00071 -0.00126 -0.00468
O5 0.00044 0.00239 0.00207
O6 -0.07471 0.08355 0.11704
O7 -0.00263 -0.00082 0.00092
O8 -0.07596 0.07756 -0.09356
O9 0.00323 -0.00076 -0.00030
O10 -0.01291 -0.00108 0.00648
O11 -0.00309 0.00420 0.00765
O12 0.00086 0.00318 -0.00288
O13 -0.00382 0.00011 0.00193
O14 0.00527 -0.00148 -0.00105
O15 0.00180 0.00398 -0.00107
O16 0.00850 0.00014 -0.00028
O17 -0.00503 0.33782 -0.01999
O18 0.00487 -0.01053 0.00274
O19 0.00034 -0.00339 0.00156
O20 0.00301 0.00140 -0.00714
O21 -0.00234 0.00120 0.00129
O22 0.00569 -0.00576 -0.00207
O23 -0.00163 0.00122 0.00026
O24 0.00022 -0.00512 0.00233
P1 -0.00423 0.00199 -0.00216
V1 -0.00046 0.00527 0.00278
Cu1 0.00067 0.00005 0.00103
Cu2 0.00551 0.00660 -0.00263
Cu3 -0.00605 0.01522 0.00230
Cu4 0.00431 -0.01281 -0.00595
Cu5 0.00162 0.00004 0.00108
Cu6 -0.00595 0.01080 -0.00846
Cu7 0.00960 -0.00132 0.01301
Cu8 -0.00896 -0.00093 -0.00299
Cu9 -0.00213 -0.00261 -0.00068
Cu10 -0.00042 0.00000 0.00065
Cu11 -0.01291 0.00097 0.00739
Cu12 0.00009 -0.00168 0.00178
Cu13 0.00124 -0.00070 -0.00244
Cu14 -0.00933 0.02582 0.02484
Cu15 0.01990 0.00842 -0.01617
Cu16 0.00003 -0.00348 0.00107
Cu17 -0.01018 0.00452 -0.02122
Cu18 0.00182 -0.00043 0.00369
As1 0.00180 -0.00479 -0.00496
As2 0.17864 -0.57879 -0.00379
As3 -0.00294 0.01061 0.00295
Ta1 -0.00261 0.00741 0.00010

As2 moved by 0.00507 -0.01412 0.00001
O1 0.00306 0.01677 -0.00404
O2 0.00539 -0.03449 0.00206
O3 -0.00163 -0.00092 0.00513
O4 -0.00159 -0.00482 0.00512
O5 0.00063 0.00173 -0.00640
O6 0.07212 -0.08709 -0.11143
O7 -0.00053 -0.00048 -0.00427
O8 0.07735 -0.07757 0.09085
O9 -0.00408 0.00606 -0.00115
O10 0.00594 -0.00147 0.00989
O11 0.00256 -0.00032 -0.00589
O12 -0.00084 0.00450 -0.00087
O13 -0.00382 0.00529 0.00414
O14 -0.00273 -0.00308 -0.00189
O15 -0.00350 0.00167 -0.00447
O16 -0.00215 0.00026 0.00417
O17 0.00300 -0.36679 0.02160
O18 -0.00186 0.00340 0.00049
O19 -0.00041 -0.00182 -0.00056
O20 0.00384 0.00212 -0.00807
O21 -0.00113 0.00304 0.00266
O22 0.00368 -0.00073 -0.00071
O23 -0.00261 -0.00108 -0.00415
O24 0.00093 -0.00020 0.00176
P1 -0.00108 -0.00279 -0.00268
V1 0.00135 -0.00284 -0.00425
Cu1 0.00226 -0.00127 0.00112
Cu2 -0.00860 -0.00433 0.00688
Cu3 0.00335 -0.01377 -0.00623
Cu4 -0.00251 0.01037 0.00494
Cu5 -0.00163 -0.00163 -0.00096
Cu6 0.00522 -0.00994 0.01087
Cu7 -0.00896 -0.00156 -0.01101
Cu8 0.00783 0.00697 0.00053
Cu9 0.00162 0.00312 0.00194
Cu10 0.00032 -0.00380 -0.00163
Cu11 0.01366 -0.00094 -0.00689
Cu12 0.00117 0.00104 -0.00359
Cu13 -0.00084 0.00000 0.00245
Cu14 0.00684 -0.02144 -0.02431
Cu15 -0.01977 -0.00440 0.01415
Cu16 -0.00001 -0.00365 0.00137
Cu17 0.00897 -0.00442 0.02148
Cu18 -0.00257 -0.00227 -0.00124
As1 0.00115 0.00726 0.00543
As2 -0.17040 0.61092 -0.00089
As3 0.00698 -0.00872 0.00160
Ta1 0.00401 -0.01587 -0.00304

As2 moved by -0.00367 -0.00549 0.01347
O1 -0.00111 0.01332 0.00078
O2 -0.14402 -0.06804 0.04610
O3 -0.00249 -0.00253 0.00351
O4 0.00056 -0.00180 -0.00749
O5 0.00118 0.00345 -0.00945
O6 -0.10610 0.07029 0.20053
O7 -0.00166 0.00303 -0.01010
O8 0.09762 -0.07194 0.18388
O9 0.00173 0.00498 0.00556
O10 0.00218 -0.00169 0.01138
O11 0.00330 0.00342 -0.00741
O12 -0.00173 0.00309 -0.00646
O13 -0.00454 -0.00259 -0.00372
O14 -0.00083 -0.00478 0.00177
O15 -0.00574 0.00053 -0.00985
O16 0.00153 -0.00295 0.00504
O17 -0.01371 -0.15679 0.04126
O18 0.00283 -0.00038 0.00724
O19 0.00002 -0.00431 -0.00405
O20 0.00477 0.00140 -0.00566
O21 -0.00403 0.00051 -0.00148
O22 0.00521 -0.00029 0.00082
O23 -0.00278 -0.00242 -0.00522
O24 0.00306 -0.00137 0.00430
P1 -0.00227 0.00011 0.00968
V1 0.00075 0.00214 0.00714
Cu1 0.00158 -0.00138 0.00223
Cu2 -0.00894 -0.01450 0.00947
Cu3 -0.00226 0.01234 -0.00431
Cu4 0.00080 0.01149 0.02078
Cu5 0.00027 -0.00125 -0.00053
Cu6 0.00602 -0.01569 0.01007
Cu7 0.01281 0.00176 0.02225
Cu8 0.01076 0.00595 -0.00260
Cu9 -0.00236 0.00384 -0.01222
Cu10 -0.00038 -0.00199 0.00208
Cu11 -0.01745 0.00046 0.00888
Cu12 -0.00401 0.00551 0.01077
Cu13 0.00021 -0.00073 0.00246
Cu14 0.00297 0.00084 -0.01213
Cu15 -0.01296 -0.01056 0.00559
Cu16 -0.00067 -0.00386 0.00241
Cu17 0.00686 -0.00283 0.01186
Cu18 -0.00103 -0.00098 0.00051
As1 -0.00039 -0.00183 0.01829
As2 0.17663 0.23944 -0.54071
As3 -0.00070 -0.00294 -0.00296
Ta1 -0.00149 -0.00744 -0.01031

As2 moved by 0.00367 0.00549 -0.01347
O1 0.00248 0.00196 -0.00604
O2 0.14726 0.06646 -0.04166
O3 0.00004 -0.00390 -0.00047
O4 -0.00141 -0.00429 0.00788
O5 -0.00007 0.00068 0.00511
O6 0.09874 -0.06591 -0.18881
O7 -0.00148 -0.00437 0.00682
O8 -0.10467 0.07674 -0.19483
O9 -0.00264 0.00031 -0.00696
O10 -0.00921 -0.00086 0.00496
O11 -0.00384 0.00047 0.00923
O12 0.00174 0.00461 0.00278
O13 -0.00308 0.00798 0.00986
O14 0.00352 0.00022 -0.00469
O15 0.00407 0.00511 0.00432
O16 0.00491 0.00333 -0.00119
O17 0.01465 0.15606 -0.04386
O18 0.00009 -0.00673 -0.00403
O19 -0.00009 -0.00089 0.00505
O20 0.00207 0.00210 -0.00950
O21 0.00057 0.00370 0.00548
O22 0.00410 -0.00615 -0.00358
O23 -0.00150 0.00261 0.00135
O24 -0.00196 -0.00396 -0.00023
P1 -0.00301 -0.00092 -0.01458
V1 0.00022 0.00024 -0.00855
Cu1 0.00137 0.00015 -0.00010
Cu2 0.00593 0.01696 -0.00521
Cu3 -0.00040 -0.01107 0.00028
Cu4 0.00093 -0.01410 -0.02201
Cu5 -0.00030 -0.00036 0.00060
Cu6 -0.00687 0.01654 -0.00755
Cu7 -0.01207 -0.00452 -0.02018
Cu8 -0.01192 0.00011 0.00018
Cu9 0.00178 -0.00337 0.01339
Cu10 0.00028 -0.00178 -0.00303
Cu11 0.01809 -0.00027 -0.00842
Cu12 0.00526 -0.00621 -0.01269
Cu13 0.00016 0.00003 -0.00247
Cu14 -0.00547 0.00399 0.01302
Cu15 0.01319 0.01456 -0.00773
Cu16 0.00071 -0.00327 0.00004
Cu17 -0.00816 0.00301 -0.01183
Cu18 0.00027 -0.00173 0.00197
As1 0.00325 0.00430 -0.01787
As2 -0.16516 -0.25143 0.54087
As3 0.00494 0.00484 0.00749
Ta1 0.00270 -0.00100 0.00740

As3 moved by 0.01500 -0.00008 0.00003
O1 -0.00787 0.00816 -0.00121
O2 -0.00626 -0.00417 0.00183
O3 -0.00179 -0.00348 0.00515
O4 -0.00101 -0.00233 -0.00066
O5 0.00085 0.00198 -0.00239
O6 -0.00204 0.00096 -0.00273
O7 -0.00419 -0.00108 -0.00321
O8 -0.00051 0.00389 0.00228
O9 0.03223 -0.00098 0.00139
O10 -0.00830 0.00188 0.01045
O11 0.00066 0.00497 0.00249
O12 -0.00295 0.00314 -0.00630
O13 -0.00384 0.00321 0.00486
O14 -0.00116 -0.00379 -0.00092
O15 -0.00099 0.00072 -0.00350
O16 0.00116 0.00021 0.00158
O17 0.00047 -0.00152 -0.00112
O18 0.33800 0.12729 -0.03121
O19 -0.00069 -0.00352 0.00088
O20 0.00779 0.00492 -0.01354
O21 -0.00312 0.00198 0.00527
O22 0.10049 -0.05300 -0.09431
O23 0.00037 -0.00259 0.00669
O24 0.13230 -0.04822 0.13430
P1 0.00058 0.00135 -0.00099
V1 -0.00614 -0.00084 -0.00871
Cu1 -0.00968 0.00006 -0.00504
Cu2 0.01512 0.00123 0.00681
Cu3 0.02507 -0.00028 0.02202
Cu4 0.00091 -0.00072 -0.00272
Cu5 0.01093 -0.00277 -0.00906
Cu6 0.00906 -0.00850 -0.02156
Cu7 0.00221 -0.00109 0.00219
Cu8 -0.00226 0.00134 -0.00255
Cu9 0.00356 0.00847 -0.00260
Cu10 0.00063 -0.00248 -0.00051
Cu11 -0.00118 -0.00219 0.00340
Cu12 0.00058 0.00127 0.00020
Cu13 0.00045 -0.00033 0.00037
Cu14 -0.00355 0.01943 -0.01123
Cu15 -0.00076 -0.00812 -0.00211
Cu16 -0.00392 0.00470 0.01707
Cu17 -0.00016 0.00179 0.00217
Cu18 0.00265 -0.01407 0.00908
As1 0.00363 0.00022 0.00105
As2 0.01113 -0.00258 -0.00005
As3 -0.64166 -0.02948 -0.01104
Ta1 0.01322 -0.00502 -0.00226

As3 moved by -0.01500 0.00008 -0.00003
O1 0.00926 0.00694 -0.00399
O2 0.00447 0.00125 0.00059
O3 -0.00068 -0.00291 -0.00201
O4 0.00013 -0.00370 0.00102
O5 0.00021 0.00217 -0.00189
O6 0.00226 -0.00512 0.00142
O7 0.00097 -0.00025 -0.00006
O8 0.00425 -0.00325 -0.00043
O9 -0.03294 0.00831 -0.00324
O10 0.00131 -0.00444 0.00590
O11 -0.00122 -0.00100 -0.00061
O12 0.00303 0.00453 0.00259
O13 -0.00372 0.00212 0.00130
O14 0.00376 -0.00075 -0.00201
O15 -0.00064 0.00490 -0.00197
O16 0.00526 0.00021 0.00230
O17 0.00014 0.00618 0.00046
O18 -0.30603 -0.12012 0.03097
O19 0.00068 -0.00176 0.00011
O20 -0.00095 -0.00138 -0.00178
O21 -0.00038 0.00224 -0.00126
O22 -0.09119 0.04892 0.09582
O23 -0.00466 0.00279 -0.01045
O24 -0.13403 0.04582 -0.13932
P1 -0.00593 -0.00208 -0.00388
V1 0.00705 0.00323 0.00726
Cu1 0.01244 -0.00130 0.00684
Cu2 -0.01823 0.00127 -0.00273
Cu3 -0.02758 0.00181 -0.02594
Cu4 0.00094 -0.00188 0.00139
Cu5 -0.01080 0.00124 0.00923
Cu6 -0.00982 0.00943 0.02391
Cu7 -0.00146 -0.00177 -0.00003
Cu8 0.00082 0.00491 0.00033
Cu9 -0.00365 -0.00788 0.00395
Cu10 -0.00074 -0.00128 -0.00047
Cu11 0.00159 0.00233 -0.00312
Cu12 0.00082 -0.00197 -0.00221
Cu13 -0.00008 -0.00035 -0.00036
Cu14 0.00113 -0.01486 0.01181
Cu15 0.00097 0.01198 0.00005
Cu16 0.00393 -0.01172 -0.01445
Cu17 -0.00110 -0.00176 -0.00206
Cu18 -0.00337 0.01118 -0.00660
As1 -0.00063 0.00217 -0.00068
As2 -0.01291 -0.00056 0.00049
As3 0.61929 0.00947 0.02445
Ta1 -0.01198 -0.00328 -0.00068

As3 moved by -0.00507 0.01412 -0.00001
O1 0.00360 0.00418 -0.00060
O2 -0.00380 -0.00177 0.00078
O3 -0.00018 0.00166 -0.00448
O4 -0.00068 -0.00285 -0.00007
O5 0.00131 0.00169 -0.00325
O6 0.00400 -0.00265 0.00083
O7 0.00085 0.00101 0.00013
O8 0.00563 -0.00014 -0.00123
O9 -0.01073 0.33152 -0.03379
O10 0.00102 -0.00969 0.00965
O11 -0.00006 -0.00071 -0.00066
O12 -0.00050 0.00286 -0.00173
O13 -0.00516 0.00179 0.00221
O14 0.00187 -0.00499 -0.00152
O15 -0.00094 0.00352 -0.00174
O16 0.00246 -0.00347 0.00285
O17 -0.00030 -0.00226 0.00030
O18 0.00155 0.03311 0.00020
O19 0.00008 -0.00485 -0.00357
O20 0.00345 0.00117 -0.00453
O21 -0.00541 0.00358 0.01007
O22 -0.07686 0.09271 0.12687
O23 -0.00125 -0.00190 0.00147
O24 -0.08878 0.06892 -0.10121
P1 -0.00201 0.00253 0.00037
V1 -0.00002 -0.00522 -0.00819
Cu1 0.01115 -0.00081 0.01563
Cu2 -0.01124 -0.00234 0.00009
Cu3 -0.00213 -0.00133 -0.00212
Cu4 0.00054 0.00035 0.00059
Cu5 -0.01292 0.00013 0.00859
Cu6 -0.00175 -0.00219 0.00329
Cu7 0.00105 -0.00121 -0.00097
Cu8 -0.01039 0.02623 0.02495
Cu9 0.01760 0.00283 -0.01159
Cu10 0.00008 -0.00152 -0.00022
Cu11 -0.01163 0.00549 -0.02304
Cu12 0.00212 0.00063 0.00104
Cu13 -0.00085 0.00033 0.00001
Cu14 0.00427 0.00854 -0.00286
Cu15 -0.00440 0.01809 0.00230
Cu16 0.00491 -0.01240 -0.00640
Cu17 0.00097 0.00043 0.00092
Cu18 -0.00419 0.00860 -0.00695
As1 -0.00006 0.00310 0.00122
As2 -0.00605 0.00807 -0.00031
As3 0.19841 -0.58004 0.00932
Ta1 -0.00461 0.00928 -0.00261

As3 moved by 0.00507 -0.01412 0.00001
O1 -0.00220 0.01108 -0.00466
O2 0.00200 -0.00116 0.00167
O3 -0.00231 -0.00812 0.00769
O4 -0.00020 -0.00321 0.00040
O5 -0.00026 0.00245 -0.00107
O6 -0.00385 -0.00158 -0.00213
O7 -0.00407 -0.00235 -0.00347
O8 -0.00195 0.00068 0.00308
O9 0.00815 -0.35941 0.03616
O10 -0.00786 0.00719 0.00663
O11 -0.00051 0.00466 0.00247
O12 0.00059 0.00482 -0.00196
O13 -0.00244 0.00357 0.00388
O14 0.00076 0.00043 -0.00141
O15 -0.00066 0.00208 -0.00382
O16 0.00392 0.00392 0.00103
O17 0.00091 0.00691 -0.00094
O18 -0.00039 -0.04147 0.00345
O19 -0.00010 -0.00040 0.00459
O20 0.00334 0.00232 -0.01073
O21 0.00196 0.00063 -0.00619
O22 0.08286 -0.09787 -0.12158
O23 -0.00306 0.00213 -0.00535
O24 0.08754 -0.07519 0.10081
P1 -0.00337 -0.00331 -0.00531
V1 0.00097 0.00766 0.00680
Cu1 -0.00831 -0.00045 -0.01367
Cu2 0.00835 0.00485 0.00409
Cu3 -0.00078 0.00280 -0.00209
Cu4 0.00132 -0.00295 -0.00193
Cu5 0.01310 -0.00171 -0.00849
Cu6 0.00086 0.00327 -0.00058
Cu7 -0.00029 -0.00164 0.00313
Cu8 0.00907 -0.02040 -0.02752
Cu9 -0.01789 -0.00233 0.01310
Cu10 -0.00019 -0.00226 -0.00075
Cu11 0.01223 -0.00541 0.02368
Cu12 -0.00072 -0.00132 -0.00304
Cu13 0.00120 -0.00103 0.00001
Cu14 -0.00669 -0.00413 0.00355
Cu15 0.00459 -0.01403 -0.00429
Cu16 -0.00494 0.00542 0.00918
Cu17 -0.00223 -0.00039 -0.00080
Cu18 0.00339 -0.01140 0.00935
As1 0.00306 -0.00071 -0.00076
As2 0.00440 -0.01107 0.00076
As3 -0.18495 0.61625 -0.01269
Ta1 0.00567 -0.01780 -0.00027

As3 moved by -0.00367 -0.00549 0.01347
O1 0.00418 0.00941 0.00331
O2 0.00276 -0.00130 0.00427
O3 -0.00054 0.00055 -0.00404
O4 0.00024 -0.00450 -0.00283
O5 -0.00159 0.00199 -0.00540
O6 -0.00099 -0.00370 0.00159
O7 -0.00624 -0.00285 -0.00857
O8 0.00094 -0.00195 0.00326
O9 -0.00960 -0.16111 0.04306
O10 -0.00393 0.00268 0.01486
O11 -0.00109 -0.00318 -0.00583
O12 0.00094 0.00341 -0.00130
O13 -0.00730 0.00179 -0.00015
O14 0.00147 0.00074 0.00002
O15 0.00024 -0.00132 -0.00529
O16 0.00552 0.00144 0.00284
O17 -0.00058 0.00542 0.00223
O18 -0.13978 -0.07566 0.04703
O19 -0.00017 -0.00288 0.00011
O20 0.00648 0.00396 -0.01358
O21 0.00268 0.00110 -0.00798
O22 -0.10348 0.08000 0.20072
O23 -0.00483 0.00466 -0.01105
O24 0.11703 -0.07561 0.20222
P1 -0.00210 0.00193 0.00282
V1 -0.00166 -0.00208 0.01797
Cu1 0.01339 0.00121 0.02386
Cu2 0.01122 0.00436 0.00063
Cu3 -0.00531 0.00326 -0.01462
Cu4 0.00089 -0.00145 0.00097
Cu5 -0.01621 0.00007 0.00939
Cu6 -0.00772 0.00809 0.01303
Cu7 -0.00010 -0.00168 0.00285
Cu8 0.00179 0.00216 -0.01353
Cu9 -0.01488 -0.01112 0.00651
Cu10 -0.00111 -0.00218 0.00066
Cu11 0.01012 -0.00398 0.01226
Cu12 0.00076 0.00007 -0.00114
Cu13 0.00019 -0.00128 0.00120
Cu14 -0.00600 -0.01396 0.00590
Cu15 -0.00029 0.01338 -0.00389
Cu16 -0.00231 0.00643 0.02658
Cu17 -0.00034 -0.00021 -0.00018
Cu18 0.00457 -0.01691 0.00846
As1 0.00183 0.00140 0.01165
As2 -0.00317 -0.00413 -0.00434
As3 0.15583 0.24234 -0.55959
Ta1 -0.00172 -0.00882 -0.00690

As3 moved by 0.00367 0.00549 -0.01347
O1 -0.00283 0.00582 -0.00853
O2 -0.00457 -0.00164 -0.00182
O3 -0.00192 -0.00699 0.00720
O4 -0.00113 -0.00154 0.00316
O5 0.00265 0.00216 0.00112
O6 0.00125 -0.00052 -0.00286
O7 0.00306 0.00151 0.00524
O8 0.00282 0.00247 -0.00145
O9 0.00923 0.16007 -0.04619
O10 -0.00304 -0.00518 0.00144
O11 0.00055 0.00712 0.00770
O12 -0.00085 0.00427 -0.00237
O13 -0.00030 0.00354 0.00629
O14 0.00111 -0.00523 -0.00292
O15 -0.00186 0.00694 -0.00024
O16 0.00082 -0.00100 0.00100
O17 0.00119 -0.00076 -0.00288
O18 0.14861 0.07049 -0.04200
O19 0.00015 -0.00239 0.00087
O20 0.00035 -0.00046 -0.00169
O21 -0.00615 0.00313 0.01188
O22 0.10563 -0.07744 -0.19137
O23 0.00053 -0.00447 0.00727
O24 -0.12771 0.07400 -0.21059
P1 -0.00322 -0.00273 -0.00773
V1 0.00253 0.00456 -0.01937
Cu1 -0.01046 -0.00234 -0.02185
Cu2 -0.01410 -0.00182 0.00359
Cu3 0.00234 -0.00183 0.01030
Cu4 0.00097 -0.00113 -0.00229
Cu5 0.01633 -0.00150 -0.00934
Cu6 0.00687 -0.00709 -0.01040
Cu7 0.00083 -0.00119 -0.00071
Cu8 -0.00319 0.00417 0.01144
Cu9 0.01464 0.01155 -0.00513
Cu10 0.00101 -0.00160 -0.00161
Cu11 -0.00962 0.00412 -0.01190
Cu12 0.00064 -0.00076 -0.00084
Cu13 0.00019 0.00057 -0.00120
Cu14 0.00364 0.01853 -0.00522
Cu15 0.00047 -0.00953 0.00181
Cu16 0.00224 -0.01358 -0.02405
Cu17 -0.00093 0.00024 0.00027
Cu18 -0.00541 0.01409 -0.00596
As1 0.00118 0.00097 -0.01123
As2 0.00134 0.00114 0.00478
As3 -0.13889 -0.24903 0.56437
Ta1 0.00302 0.00031 0.00401

Ta1 moved by 0.01500 -0.00008 0.00003
O1 0.03415 0.01920 -0.00209
O2 -0.00578 0.00069 0.00144
O3 -0.00180 -0.00401 0.00036
O4 -0.00162 -0.00337 0.00116
O5 -0.00180 0.00214 -0.00657
O6 -0.00350 -0.00505 -0.00066
O7 -0.00221 -0.00135 -0.00245
O8 -0.00069 0.00047 0.00020
O9 -0.00025 -0.00008 -0.00158
O10 0.33849 0.09091 -0.05908
O11 0.00070 0.00202 0.00358
O12 0.00332 0.00550 -0.00533
O13 -0.00391 0.00253 0.00495
O14 0.08590 -0.04751 -0.08793
O15 0.00287 0.00041 0.00335
O16 0.11462 -0.04755 0.12245
O17 -0.01105 0.00097 0.00154
O18 -0.00311 -0.00581 0.00210
O19 0.00289 -0.00173 0.00545
O20 0.00459 0.00022 -0.00934
O21 -0.00071 0.00577 0.00597
O22 0.00312 -0.00002 -0.00372
O23 -0.00384 -0.00105 -0.00442
O24 0.00002 0.00017 0.00221
P1 -0.00942 -0.00354 -0.00842
V1 0.00243 0.00161 -0.00097
Cu1 0.00378 -0.00059 0.00217
Cu2 -0.00343 0.00168 0.00409
Cu3 0.00132 0.00664 -0.00489
Cu4 0.00206 -0.00202 -0.00052
Cu5 -0.00203 -0.00086 -0.00050
Cu6 -0.00066 0.00211 0.00303
Cu7 0.00095 -0.00150 0.00094
Cu8 -0.00470 0.01959 -0.01083
Cu9 -0.00088 -0.01150 -0.00169
Cu10 -0.00234 0.01051 0.01973
Cu11 0.00151 0.00265 0.00181
Cu12 0.00425 -0.01161 0.00721
Cu13 -0.01596 -0.00175 -0.01172
Cu14 0.01617 0.00434 0.00378
Cu15 0.02279 0.00411 0.01819
Cu16 -0.00025 -0.00312 -0.00113
Cu17 0.01111 0.00021 -0.00938
Cu18 0.00414 -0.00790 -0.01826
As1 0.00620 0.00206 0.00234
As2 0.01132 -0.00056 0.00148
As3 0.01469 -0.00011 0.00266
Ta1 -0.61347 -0.02393 0.02927

Ta1 moved by -0.01500 0.00008 -0.00003
O1 -0.03168 -0.00422 -0.00365
O2 0.00391 -0.00380 0.00105
O3 -0.00071 -0.00239 0.00276
O4 0.00075 -0.00277 -0.00089
O5 0.00289 0.00200 0.00227
O6 0.00362 0.00084 -0.00062
O7 -0.00097 0.00002 -0.00084
O8 0.00436 0.00003 0.00166
O9 -0.00063 0.00538 0.00012
O10 -0.32094 -0.08451 0.06896
O11 -0.00117 0.00187 -0.00165
O12 -0.00325 0.00224 0.00145
O13 -0.00377 0.00282 0.00132
O14 -0.08389 0.04619 0.09011
O15 -0.00444 0.00525 -0.00875
O16 -0.11112 0.05123 -0.12657
O17 0.01166 0.00357 -0.00217
O18 0.00602 -0.00132 0.00109
O19 -0.00290 -0.00341 -0.00441
O20 0.00223 0.00326 -0.00594
O21 -0.00276 -0.00145 -0.00190
O22 0.00633 -0.00639 0.00095
O23 -0.00047 0.00124 0.00062
O24 0.00118 -0.00544 0.00183
P1 0.00401 0.00262 0.00341
V1 -0.00144 0.00077 -0.00058
Cu1 -0.00080 -0.00064 -0.00001
Cu2 0.00023 0.00114 0.00050
Cu3 -0.00355 -0.00500 0.00059
Cu4 -0.00020 -0.00056 -0.00081
Cu5 0.00186 -0.00060 0.00022
Cu6 -0.00004 -0.00107 -0.00051
Cu7 -0.00020 -0.00134 0.00121
Cu8 0.00321 -0.01344 0.00833
Cu9 0.00062 0.01173 0.00314
Cu10 0.00229 -0.01418 -0.02053
Cu11 -0.00098 -0.00264 -0.00133
Cu12 -0.00280 0.01077 -0.00914
Cu13 0.01607 0.00103 0.01132
Cu14 -0.01849 0.00025 -0.00318
Cu15 -0.02205 -0.00004 -0.01937
Cu16 0.00028 -0.00400 0.00354
Cu17 -0.01205 -0.00014 0.00939
Cu18 -0.00500 0.00496 0.02036
As1 -0.00320 0.00043 -0.00187
As2 -0.01287 -0.00210 -0.00107
As3 -0.01050 0.00193 0.00189
Ta1 0.59139 -0.00008 -0.02230

Ta1 moved by -0.00507 0.01412 -0.00001
O1 0.00373 0.35519 -0.05276
O2 0.00266 -0.01143 0.00280
O3 -0.00177 -0.00294 0.00173
O4 0.00037 -0.00528 -0.00470
O5 0.00082 0.00079 -0.00077
O6 0.00153 -0.00432 -0.00116
O7 -0.00106 -0.00023 -0.00001
O8 0.00021 -0.00468 0.00100
O9 -0.00121 -0.00438 -0.00044
O10 -0.03125 0.02355 0.01792
O11 -0.00109 0.00125 -0.00048
O12 -0.00024 0.00654 0.00339
O13 -0.00690 0.00553 0.00917
O14 -0.07690 0.08462 0.12545
O15 -0.00125 0.00300 -0.00094
O16 -0.07856 0.07128 -0.09602
O17 0.00607 -0.00118 -0.00101
O18 -0.00175 -0.00498 0.00128
O19 -0.00015 0.00077 -0.00286
O20 0.00306 0.00132 -0.00854
O21 -0.00217 0.00012 -0.00132
O22 0.00719 -0.00387 -0.00139
O23 0.00049 0.00245 0.00139
O24 0.00398 -0.00350 -0.00095
P1 -0.00266 -0.00706 -0.00910
V1 0.00054 0.00346 -0.00016
Cu1 0.00165 -0.00082 -0.00114
Cu2 -0.01022 0.02397 0.02146
Cu3 0.01547 0.00367 -0.01356
Cu4 0.00080 -0.00079 -0.00064
Cu5 -0.00905 -0.00047 -0.01667
Cu6 0.00262 0.00309 0.00352
Cu7 -0.00092 -0.00074 0.00122
Cu8 0.00442 0.00587 -0.00230
Cu9 -0.00430 0.01645 0.00550
Cu10 0.00330 -0.01841 -0.01208
Cu11 0.00201 -0.00012 0.00214
Cu12 -0.00357 0.01070 -0.01027
Cu13 0.01319 0.00130 0.01849
Cu14 -0.01198 -0.00257 -0.00125
Cu15 0.00003 0.00094 0.00021
Cu16 -0.00074 -0.00128 0.00238
Cu17 -0.01219 -0.00075 0.00826
Cu18 -0.00082 -0.00480 0.00275
As1 0.00034 0.00565 0.00292
As2 -0.00568 0.00948 0.00093
As3 -0.00285 0.01460 0.00254
Ta1 0.19479 -0.57100 0.00408

Ta1 moved by 0.00507 -0.01412 0.00001
O1 -0.00533 -0.36724 0.05259
O2 -0.00434 0.00855 -0.00038
O3 -0.00072 -0.00343 0.00136
O4 -0.00123 -0.00080 0.00503
O5 0.00032 0.00337 -0.00347
O6 -0.00130 0.00019 -0.00015
O7 -0.00207 -0.00116 -0.00338
O8 0.00349 0.00533 0.00082
O9 0.00033 0.00961 -0.00094
O10 0.02488 -0.02675 -0.00140
O11 0.00053 0.00267 0.00229
O12 0.00022 0.00108 -0.00711
O13 -0.00070 -0.00026 -0.00315
O14 0.07601 -0.08774 -0.12084
O15 -0.00041 0.00271 -0.00469
O16 0.08122 -0.07102 0.09434
O17 -0.00532 0.00600 0.00034
O18 0.00466 -0.00216 0.00199
O19 0.00007 -0.00605 0.00404
O20 0.00372 0.00222 -0.00667
O21 -0.00129 0.00413 0.00523
O22 0.00209 -0.00272 -0.00133
O23 -0.00487 -0.00227 -0.00533
O24 -0.00291 -0.00197 0.00503
P1 -0.00258 0.00640 0.00431
V1 0.00043 -0.00112 -0.00110
Cu1 0.00130 -0.00041 0.00329
Cu2 0.00731 -0.02200 -0.01802
Cu3 -0.01834 -0.00216 0.00964
Cu4 0.00103 -0.00182 -0.00068
Cu5 0.00920 -0.00093 0.01699
Cu6 -0.00335 -0.00207 -0.00102
Cu7 0.00165 -0.00214 0.00094
Cu8 -0.00579 -0.00033 0.00013
Cu9 0.00403 -0.01606 -0.00398
Cu10 -0.00344 0.01488 0.01153
Cu11 -0.00149 0.00012 -0.00166
Cu12 0.00502 -0.01166 0.00833
Cu13 -0.01292 -0.00208 -0.01863
Cu14 0.00976 0.00719 0.00186
Cu15 -0.00016 0.00307 -0.00264
Cu16 0.00079 -0.00587 0.00003
Cu17 0.01108 0.00078 -0.00821
Cu18 -0.00011 0.00225 0.00014
As1 0.00256 -0.00329 -0.00255
As2 0.00366 -0.01282 -0.00045
As3 0.00716 -0.01258 0.00196
Ta1 -0.18384 0.59035 -0.01443

Ta1 moved by -0.00367 -0.00549 0.01347
O1 -0.01901 -0.17357 0.04660
O2 0.00089 -0.00084 0.00988
O3 -0.00115 -0.00306 -0.00064
O4 -0.00131 -0.00320 0.00038
O5 0.00065 0.00105 -0.00183
O6 -0.00010 0.00092 0.00255
O7 -0.00200 -0.00322 -0.00585
O8 0.00472 0.00158 0.00427
O9 -0.00094 0.00747 0.00244
O10 -0.15269 -0.05466 0.06251
O11 -0.00286 0.00101 -0.00354
O12 0.00175 0.00711 -0.01152
O13 0.00061 0.00227 -0.00444
O14 -0.10987 0.07960 0.18012
O15 -0.00171 0.00477 -0.01005
O16 0.11201 -0.07817 0.17354
O17 -0.00040 0.00408 0.00844
O18 0.00488 -0.00247 0.00402
O19 0.00255 -0.00060 -0.00887
O20 0.00340 0.00263 -0.00908
O21 0.00070 -0.00753 -0.00719
O22 0.00426 -0.00440 0.00214
O23 -0.01182 -0.00115 -0.00993
O24 -0.00142 -0.00267 0.00514
P1 -0.00641 -0.00433 0.01577
V1 -0.00065 -0.00034 0.01600
Cu1 0.00167 -0.00103 0.00400
Cu2 0.00468 -0.00753 -0.01754
Cu3 -0.01532 -0.00803 0.00336
Cu4 0.00121 -0.00183 0.00040
Cu5 0.00843 -0.00058 0.01055
Cu6 -0.00021 0.00005 0.00015
Cu7 -0.00033 -0.00156 0.00228
Cu8 -0.00420 -0.01276 0.00263
Cu9 -0.00218 0.01226 -0.00226
Cu10 0.00201 0.00811 0.01579
Cu11 -0.00006 0.00043 -0.00037
Cu12 0.00518 -0.01206 0.00639
Cu13 0.00960 0.00471 0.01579
Cu14 0.01092 0.00475 -0.00328
Cu15 -0.00849 0.00344 -0.02202
Cu16 -0.00018 -0.00398 0.00395
Cu17 -0.01278 -0.00004 0.00722
Cu18 -0.00523 0.00659 0.01228
As1 0.00348 0.00444 0.01061
As2 -0.00246 -0.00426 -0.00830
As3 -0.00142 -0.00530 -0.00421
Ta1 0.18159 0.24192 -0.49831

Ta1 moved by 0.00367 0.00549 -0.01347
O1 0.01976 0.18021 -0.05223
O2 -0.00272 -0.00205 -0.00751
O3 -0.00135 -0.00330 0.00371
O4 0.00046 -0.00290 -0.00014
O5 0.00046 0.00309 -0.00236
O6 0.00025 -0.00507 -0.00383
O7 -0.00114 0.00187 0.00252
O8 -0.00105 -0.00098 -0.00245
O9 0.00007 -0.00215 -0.00387
O10 0.15340 0.05453 -0.04640
O11 0.00234 0.00289 0.00540
O12 -0.00169 0.00061 0.00770
O13 -0.00823 0.00300 0.01060
O14 0.10605 -0.07736 -0.17402
O15 0.00013 0.00091 0.00452
O16 -0.11446 0.08273 -0.17891
O17 0.00092 0.00059 -0.00901
O18 -0.00200 -0.00467 -0.00079
O19 -0.00262 -0.00467 0.01001
O20 0.00336 0.00085 -0.00617
O21 -0.00419 0.01182 0.01119
O22 0.00518 -0.00211 -0.00484
O23 0.00745 0.00136 0.00606
O24 0.00261 -0.00276 -0.00112
P1 0.00094 0.00365 -0.02066
V1 0.00166 0.00269 -0.01743
Cu1 0.00126 -0.00019 -0.00187
Cu2 -0.00784 0.01049 0.02217
Cu3 0.01289 0.00952 -0.00749
Cu4 0.00066 -0.00077 -0.00171
Cu5 -0.00855 -0.00084 -0.01057
Cu6 -0.00051 0.00100 0.00239
Cu7 0.00109 -0.00132 -0.00014
Cu8 0.00289 0.01856 -0.00496
Cu9 0.00194 -0.01200 0.00370
Cu10 -0.00220 -0.01222 -0.01706
Cu11 0.00056 -0.00043 0.00083
Cu12 -0.00379 0.01124 -0.00838
Cu13 -0.00894 -0.00524 -0.01553
Cu14 -0.01312 -0.00014 0.00391
Cu15 0.00828 0.00051 0.01955
Cu16 0.00021 -0.00313 -0.00151
Cu17 0.01164 0.00013 -0.00711
Cu18 0.00430 -0.00923 -0.00963
As1 -0.00055 -0.00201 -0.01019
As2 0.00071 0.00123 0.00874
As3 0.00556 0.00731 0.00872
Ta1 -0.17209 -0.25523 0.49616
```

### The stretched cell

Its vectors, as rows in Å, are:

```
 8.2360   0.0221   0.0212
-2.7355   7.8521  -0.0479
-2.3708  -3.6210   8.6008
```

It returned this stress in GPa, positive in tension:

```
0.9287  0.0020  0.0073
0.0020  0.9165  0.0038
0.0073  0.0038  0.9301
```

So its pressure is -0.9253 GPa from the relaxed cell's 0.0002, at a volume +1.20% from it. The largest force left on an atom is 9.0 meV/Å. Its displaced cells returned these forces in eV/Å, with the shifts in Å:

```
at rest
O1 0.00113 0.00630 -0.00187
O2 -0.00068 -0.00149 0.00091
O3 -0.00132 -0.00220 0.00126
O4 -0.00043 -0.00164 -0.00003
O5 0.00044 0.00201 -0.00178
O6 0.00029 -0.00190 -0.00085
O7 -0.00155 -0.00032 -0.00166
O8 0.00178 0.00008 0.00095
O9 -0.00037 0.00186 -0.00038
O10 -0.00380 -0.00073 0.00817
O11 -0.00046 0.00173 0.00121
O12 0.00028 0.00358 -0.00146
O13 -0.00369 0.00234 0.00309
O14 0.00120 -0.00213 -0.00163
O15 -0.00048 0.00180 -0.00218
O16 0.00305 -0.00001 0.00198
O17 0.00035 0.00104 -0.00005
O18 0.00161 -0.00328 0.00126
O19 -0.00004 -0.00245 0.00017
O20 0.00363 0.00109 -0.00749
O21 -0.00158 0.00193 0.00197
O22 0.00460 -0.00293 -0.00161
O23 -0.00197 0.00023 -0.00178
O24 0.00040 -0.00194 0.00165
P1 -0.00302 -0.00053 -0.00215
V1 0.00033 0.00051 -0.00073
Cu1 0.00149 -0.00047 0.00106
Cu2 -0.00159 0.00140 0.00209
Cu3 -0.00141 0.00059 -0.00194
Cu4 0.00098 -0.00128 -0.00067
Cu5 -0.00026 -0.00068 -0.00035
Cu6 -0.00031 0.00052 0.00118
Cu7 0.00037 -0.00118 0.00101
Cu8 -0.00053 0.00273 -0.00110
Cu9 -0.00019 0.00014 0.00070
Cu10 -0.00016 -0.00183 -0.00061
Cu11 0.00026 0.00007 0.00023
Cu12 0.00064 -0.00038 -0.00092
Cu13 0.00027 -0.00024 0.00001
Cu14 -0.00105 0.00224 0.00035
Cu15 0.00003 0.00172 -0.00098
Cu16 -0.00008 -0.00317 0.00094
Cu17 -0.00059 -0.00006 0.00002
Cu18 -0.00069 -0.00105 0.00092
As1 0.00156 0.00018 0.00014
As2 -0.00106 -0.00051 0.00030
As3 0.00187 0.00168 0.00220
Ta1 0.00071 -0.00341 -0.00150

O1 moved by 0.01500 0.00004 0.00004
O1 -0.05449 -0.00374 0.04684
O2 -0.00225 -0.00633 0.00173
O3 -0.00200 -0.00173 0.00078
O4 -0.00046 -0.00186 -0.00035
O5 0.00066 0.00202 -0.00180
O6 0.00008 0.00059 -0.00080
O7 -0.00530 0.00176 0.00037
O8 0.00123 0.00025 0.00077
O9 0.00042 0.00261 -0.00041
O10 -0.01177 0.00762 0.00911
O11 -0.00015 0.00161 0.00150
O12 -0.00078 0.00350 -0.00430
O13 -0.00668 0.00256 -0.00184
O14 -0.00247 -0.00616 0.00326
O15 -0.00082 0.00149 -0.00357
O16 -0.00299 -0.00254 -0.00454
O17 -0.00004 0.00100 0.00003
O18 0.01815 -0.00030 0.00465
O19 -0.00031 -0.00304 0.00009
O20 0.00371 0.00125 -0.00758
O21 -0.00140 0.00222 0.00202
O22 0.01484 -0.00368 -0.00196
O23 -0.00238 -0.00023 -0.00159
O24 0.00913 -0.00223 0.00121
P1 -0.00269 0.00074 -0.00061
V1 -0.00008 0.00028 -0.00160
Cu1 -0.00092 -0.00003 0.00216
Cu2 0.01470 -0.01802 -0.03298
Cu3 0.00410 0.00150 -0.00548
Cu4 0.00097 -0.00130 -0.00079
Cu5 -0.00172 -0.00244 -0.00138
Cu6 0.00096 0.00008 0.00034
Cu7 0.00085 -0.00140 0.00139
Cu8 -0.00067 0.00252 -0.00109
Cu9 -0.00010 -0.00022 0.00060
Cu10 -0.00078 -0.00254 0.00030
Cu11 -0.00032 -0.00084 0.00037
Cu12 0.00053 -0.00065 -0.00024
Cu13 0.00050 0.00058 0.00094
Cu14 -0.00121 0.00329 -0.00011
Cu15 0.00029 0.00236 -0.00050
Cu16 0.00001 -0.00283 0.00161
Cu17 -0.00007 -0.00010 -0.00033
Cu18 0.00009 -0.00109 0.00072
As1 0.00078 0.00057 -0.00112
As2 0.00179 -0.00174 -0.00100
As3 -0.00656 0.00145 0.00343
Ta1 0.03561 0.02319 -0.00826

O1 moved by -0.01500 -0.00004 -0.00004
O1 0.05885 0.01915 -0.05132
O2 0.00085 0.00335 0.00009
O3 -0.00064 -0.00262 0.00171
O4 -0.00039 -0.00142 0.00024
O5 0.00021 0.00200 -0.00176
O6 0.00049 -0.00442 -0.00086
O7 0.00217 -0.00253 -0.00385
O8 0.00233 -0.00012 0.00112
O9 -0.00117 0.00111 -0.00033
O10 0.00405 -0.00881 0.00719
O11 -0.00077 0.00184 0.00091
O12 0.00132 0.00364 0.00133
O13 -0.00067 0.00210 0.00798
O14 0.00495 0.00190 -0.00654
O15 -0.00015 0.00210 -0.00082
O16 0.00923 0.00264 0.00851
O17 0.00076 0.00107 -0.00011
O18 -0.01537 -0.00631 -0.00218
O19 0.00022 -0.00187 0.00022
O20 0.00355 0.00094 -0.00742
O21 -0.00176 0.00165 0.00192
O22 -0.00545 -0.00218 -0.00111
O23 -0.00158 0.00071 -0.00201
O24 -0.00824 -0.00169 0.00195
P1 -0.00333 -0.00175 -0.00361
V1 0.00075 0.00070 0.00018
Cu1 0.00387 -0.00091 -0.00005
Cu2 -0.01832 0.02100 0.03725
Cu3 -0.00769 -0.00045 0.00221
Cu4 0.00098 -0.00125 -0.00055
Cu5 0.00122 0.00110 0.00061
Cu6 -0.00155 0.00099 0.00209
Cu7 -0.00012 -0.00097 0.00063
Cu8 -0.00040 0.00292 -0.00108
Cu9 -0.00027 0.00050 0.00079
Cu10 0.00045 -0.00117 -0.00142
Cu11 0.00084 0.00097 0.00008
Cu12 0.00075 -0.00011 -0.00159
Cu13 0.00005 -0.00107 -0.00091
Cu14 -0.00089 0.00116 0.00083
Cu15 -0.00022 0.00107 -0.00148
Cu16 -0.00017 -0.00349 0.00030
Cu17 -0.00110 0.00002 0.00038
Cu18 -0.00148 -0.00105 0.00117
As1 0.00236 -0.00022 0.00145
As2 -0.00392 0.00075 0.00157
As3 0.01022 0.00198 0.00090
Ta1 -0.03482 -0.03297 0.00545

O1 moved by -0.00493 0.01416 -0.00009
O1 0.00735 -0.41993 -0.01515
O2 -0.00241 0.02031 -0.00046
O3 -0.00053 -0.00298 0.00212
O4 -0.00079 0.00016 0.00289
O5 0.00077 0.00230 -0.00148
O6 0.00214 0.00081 -0.00217
O7 -0.00079 -0.00528 -0.00051
O8 0.00276 0.00480 0.00090
O9 -0.00037 0.00307 -0.00046
O10 0.03665 -0.00223 -0.00120
O11 0.00010 0.00204 0.00090
O12 0.00149 0.00301 -0.00382
O13 0.00039 0.00055 -0.00321
O14 -0.01045 0.01183 0.02240
O15 -0.00053 0.00232 -0.00415
O16 -0.01634 0.00096 -0.02864
O17 0.00187 0.00534 -0.00079
O18 0.00015 -0.00418 0.00104
O19 0.00000 -0.00386 0.00175
O20 0.00357 0.00143 -0.00657
O21 -0.00155 0.00337 0.00360
O22 -0.00188 -0.00300 -0.00217
O23 -0.00229 -0.00178 -0.00178
O24 -0.00769 -0.00216 0.00430
P1 -0.00354 0.00238 0.00168
V1 0.00023 0.00076 -0.00082
Cu1 0.00155 -0.00069 0.00234
Cu2 -0.01311 0.02752 0.04384
Cu3 -0.01411 0.00040 0.00732
Cu4 0.00120 -0.00177 -0.00138
Cu5 0.00616 -0.00089 0.01135
Cu6 -0.00098 -0.00104 -0.00033
Cu7 0.00068 -0.00151 0.00147
Cu8 0.00002 0.00091 -0.00077
Cu9 0.00101 -0.00207 0.00246
Cu10 -0.00018 0.00178 -0.00451
Cu11 -0.00060 -0.00016 0.00007
Cu12 0.00116 -0.00231 -0.00188
Cu13 -0.00123 0.00086 -0.00125
Cu14 0.00107 0.00345 -0.00005
Cu15 -0.00103 0.00298 -0.00310
Cu16 -0.00060 -0.00444 -0.00017
Cu17 0.00051 0.00087 -0.00030
Cu18 -0.00061 0.00134 0.00255
As1 0.00096 -0.00227 -0.00062
As2 -0.00799 -0.01106 0.00066
As3 0.00494 -0.00167 0.00285
Ta1 0.01283 0.36974 -0.02872

O1 moved by 0.00493 -0.01416 0.00009
O1 -0.00989 0.40775 0.01835
O2 0.00114 -0.02384 0.00219
O3 -0.00210 -0.00139 0.00040
O4 -0.00008 -0.00339 -0.00289
O5 0.00011 0.00174 -0.00207
O6 -0.00161 -0.00464 0.00053
O7 -0.00227 0.00460 -0.00313
O8 0.00076 -0.00464 0.00096
O9 -0.00035 0.00071 -0.00030
O10 -0.04292 0.00057 0.01730
O11 -0.00103 0.00142 0.00151
O12 -0.00091 0.00408 0.00084
O13 -0.00765 0.00413 0.00912
O14 0.01243 -0.01558 -0.02489
O15 -0.00043 0.00127 -0.00029
O16 0.02181 -0.00094 0.03170
O17 -0.00118 -0.00325 0.00070
O18 0.00319 -0.00233 0.00153
O19 -0.00009 -0.00108 -0.00138
O20 0.00367 0.00076 -0.00840
O21 -0.00161 0.00054 0.00038
O22 0.01107 -0.00283 -0.00098
O23 -0.00167 0.00222 -0.00181
O24 0.00849 -0.00171 -0.00103
P1 -0.00250 -0.00331 -0.00585
V1 0.00044 0.00023 -0.00066
Cu1 0.00139 -0.00022 -0.00020
Cu2 0.01064 -0.02553 -0.04222
Cu3 0.01118 0.00061 -0.01111
Cu4 0.00076 -0.00079 0.00004
Cu5 -0.00657 -0.00061 -0.01195
Cu6 0.00042 0.00206 0.00270
Cu7 0.00005 -0.00087 0.00055
Cu8 -0.00106 0.00449 -0.00139
Cu9 -0.00138 0.00224 -0.00109
Cu10 -0.00020 -0.00535 0.00335
Cu11 0.00112 0.00028 0.00037
Cu12 0.00012 0.00149 0.00012
Cu13 0.00171 -0.00134 0.00118
Cu14 -0.00312 0.00107 0.00076
Cu15 0.00107 0.00046 0.00103
Cu16 0.00044 -0.00192 0.00204
Cu17 -0.00159 -0.00096 0.00030
Cu18 -0.00079 -0.00339 -0.00059
As1 0.00219 0.00254 0.00086
As2 0.00596 0.01003 -0.00006
As3 -0.00126 0.00493 0.00156
Ta1 -0.00793 -0.35032 0.02194

O1 moved by -0.00369 -0.00564 0.01340
O1 0.06290 0.17185 -0.14184
O2 -0.00022 -0.00472 -0.00353
O3 -0.00190 -0.00228 0.00036
O4 -0.00047 -0.00010 0.00209
O5 0.00062 0.00230 -0.00136
O6 -0.00038 -0.00605 -0.00114
O7 -0.00059 -0.00117 -0.00784
O8 0.00161 -0.00022 -0.00001
O9 -0.00070 0.00010 -0.00145
O10 -0.02108 -0.00562 0.01158
O11 -0.00117 0.00251 0.00144
O12 -0.00270 0.00205 0.00556
O13 -0.01342 0.00404 0.02847
O14 0.01098 -0.00111 -0.02186
O15 -0.00009 0.00199 0.00277
O16 0.01193 -0.00667 0.01120
O17 0.00050 -0.00036 -0.00057
O18 -0.00644 -0.00447 -0.00346
O19 -0.00073 0.00014 0.00079
O20 0.00311 0.00058 -0.00701
O21 -0.00183 0.00188 0.00244
O22 0.00980 -0.00330 -0.00407
O23 0.00006 0.00058 -0.00070
O24 -0.00589 -0.00143 -0.00089
P1 0.00149 -0.00721 -0.01309
V1 -0.00044 0.00196 -0.00462
Cu1 0.00358 -0.00073 -0.00205
Cu2 -0.02916 0.04654 0.09566
Cu3 -0.00087 0.00030 -0.00165
Cu4 0.00066 -0.00105 -0.00087
Cu5 -0.00440 -0.00146 -0.00925
Cu6 0.00081 0.00122 0.00326
Cu7 0.00019 0.00011 0.00012
Cu8 -0.00088 0.00364 -0.00103
Cu9 0.00029 0.00105 0.00104
Cu10 -0.00159 -0.00202 0.00488
Cu11 0.00109 0.00089 -0.00034
Cu12 0.00046 0.00077 -0.00122
Cu13 0.00124 0.00030 0.00125
Cu14 -0.00245 0.00127 0.00134
Cu15 0.00120 0.00096 0.00078
Cu16 -0.00058 -0.00308 0.00035
Cu17 -0.00125 -0.00013 0.00044
Cu18 -0.00182 -0.00227 0.00155
As1 0.00198 -0.00292 -0.00002
As2 -0.00030 0.00495 0.00391
As3 0.00494 0.00529 0.00816
Ta1 -0.01813 -0.19891 0.04047

O1 moved by 0.00369 0.00564 -0.01340
O1 -0.06116 -0.16271 0.13970
O2 -0.00112 0.00172 0.00535
O3 -0.00077 -0.00203 0.00206
O4 -0.00040 -0.00318 -0.00218
O5 0.00027 0.00172 -0.00220
O6 0.00091 0.00216 -0.00053
O7 -0.00249 0.00036 0.00445
O8 0.00193 0.00036 0.00189
O9 -0.00003 0.00365 0.00068
O10 0.01354 0.00434 0.00476
O11 0.00025 0.00094 0.00098
O12 0.00316 0.00511 -0.00847
O13 0.00574 0.00058 -0.02154
O14 -0.00889 -0.00314 0.01908
O15 -0.00087 0.00161 -0.00708
O16 -0.00589 0.00688 -0.00724
O17 0.00019 0.00243 0.00047
O18 0.00974 -0.00204 0.00596
O19 0.00063 -0.00502 -0.00042
O20 0.00414 0.00160 -0.00797
O21 -0.00132 0.00200 0.00150
O22 -0.00049 -0.00254 0.00087
O23 -0.00399 -0.00014 -0.00284
O24 0.00669 -0.00246 0.00417
P1 -0.00746 0.00610 0.00872
V1 0.00109 -0.00099 0.00315
Cu1 -0.00061 -0.00020 0.00418
Cu2 0.02741 -0.04691 -0.09552
Cu3 -0.00260 0.00081 -0.00168
Cu4 0.00128 -0.00150 -0.00046
Cu5 0.00382 0.00009 0.00854
Cu6 -0.00142 -0.00020 -0.00090
Cu7 0.00054 -0.00246 0.00191
Cu8 -0.00018 0.00179 -0.00117
Cu9 -0.00066 -0.00082 0.00036
Cu10 0.00129 -0.00168 -0.00623
Cu11 -0.00055 -0.00077 0.00080
Cu12 0.00082 -0.00156 -0.00061
Cu13 -0.00074 -0.00079 -0.00126
Cu14 0.00036 0.00322 -0.00064
Cu15 -0.00116 0.00248 -0.00278
Cu16 0.00042 -0.00326 0.00151
Cu17 0.00015 0.00003 -0.00040
Cu18 0.00047 0.00019 0.00028
As1 0.00116 0.00328 0.00031
As2 -0.00182 -0.00594 -0.00329
As3 -0.00122 -0.00199 -0.00376
Ta1 0.01979 0.19881 -0.04251

O2 moved by 0.01500 0.00004 0.00004
O1 -0.00039 0.00389 -0.00284
O2 -0.40220 -0.11512 -0.02210
O3 -0.00140 -0.00211 0.00131
O4 -0.00141 -0.00051 -0.00282
O5 0.00045 0.00196 -0.00093
O6 0.01548 0.00134 -0.01461
O7 -0.00321 0.00119 -0.00430
O8 0.01524 0.00417 0.00703
O9 0.01353 0.00438 -0.00247
O10 -0.00122 0.00024 0.00817
O11 -0.00072 0.00178 0.00026
O12 -0.00030 0.00384 -0.00046
O13 -0.00504 0.00243 0.00401
O14 0.00531 -0.01148 -0.00086
O15 0.00039 0.00237 -0.00051
O16 0.00481 -0.00529 0.00163
O17 0.00314 0.00912 -0.00188
O18 0.00376 -0.00222 0.00065
O19 -0.00012 -0.00259 0.00085
O20 0.00523 0.00189 -0.00549
O21 -0.00774 0.00131 0.00419
O22 0.00775 -0.00085 -0.00201
O23 -0.00171 0.00029 -0.00209
O24 0.00281 -0.00016 0.00040
P1 -0.00283 0.00013 -0.00415
V1 -0.00192 -0.00033 -0.00165
Cu1 0.00117 -0.00049 0.00046
Cu2 0.00257 -0.00405 0.00719
Cu3 -0.00135 0.00232 -0.00173
Cu4 0.00168 -0.00241 -0.00302
Cu5 -0.00069 -0.00155 -0.00126
Cu6 -0.00097 0.00257 0.00016
Cu7 0.00483 -0.00118 0.00302
Cu8 -0.00149 0.00308 -0.00053
Cu9 0.03320 0.00006 0.03906
Cu10 -0.00050 -0.00182 0.00032
Cu11 -0.00282 0.00022 -0.00006
Cu12 -0.00106 0.00285 0.00598
Cu13 -0.00083 -0.00089 -0.00077
Cu14 0.00019 0.00143 -0.00045
Cu15 -0.00112 0.00031 0.00066
Cu16 -0.00010 -0.00269 0.00124
Cu17 0.00038 -0.00001 0.00088
Cu18 -0.00047 -0.00192 0.00091
As1 0.00217 0.00004 0.00114
As2 0.32502 0.10878 -0.01569
As3 -0.00348 -0.00306 0.00290
Ta1 -0.00404 -0.00127 0.00031

O2 moved by -0.01500 -0.00004 -0.00004
O1 0.00271 0.00862 -0.00095
O2 0.43272 0.12656 0.01976
O3 -0.00123 -0.00229 0.00122
O4 0.00057 -0.00275 0.00279
O5 0.00044 0.00209 -0.00266
O6 -0.01615 -0.00517 0.01413
O7 0.00014 -0.00190 0.00112
O8 -0.01334 -0.00410 -0.00638
O9 -0.01394 -0.00060 0.00176
O10 -0.00643 -0.00171 0.00819
O11 -0.00022 0.00167 0.00221
O12 0.00082 0.00332 -0.00243
O13 -0.00236 0.00227 0.00219
O14 -0.00289 0.00719 -0.00239
O15 -0.00139 0.00119 -0.00389
O16 0.00124 0.00529 0.00227
O17 -0.00269 -0.00784 0.00186
O18 -0.00055 -0.00431 0.00188
O19 0.00003 -0.00230 -0.00051
O20 0.00199 0.00028 -0.00958
O21 0.00463 0.00249 0.00003
O22 0.00146 -0.00498 -0.00118
O23 -0.00225 0.00017 -0.00150
O24 -0.00195 -0.00366 0.00284
P1 -0.00316 -0.00120 -0.00013
V1 0.00269 0.00137 0.00029
Cu1 0.00180 -0.00044 0.00165
Cu2 -0.00569 0.00689 -0.00304
Cu3 -0.00147 -0.00123 -0.00216
Cu4 0.00018 -0.00003 0.00182
Cu5 0.00018 0.00015 0.00054
Cu6 0.00036 -0.00174 0.00227
Cu7 -0.00425 -0.00119 -0.00107
Cu8 0.00063 0.00243 -0.00166
Cu9 -0.03256 0.00021 -0.03579
Cu10 0.00016 -0.00182 -0.00157
Cu11 0.00358 -0.00002 0.00045
Cu12 0.00245 -0.00361 -0.00786
Cu13 0.00139 0.00041 0.00079
Cu14 -0.00235 0.00308 0.00127
Cu15 0.00128 0.00316 -0.00269
Cu16 -0.00006 -0.00364 0.00065
Cu17 -0.00158 -0.00009 -0.00089
Cu18 -0.00090 -0.00018 0.00095
As1 0.00088 0.00028 -0.00091
As2 -0.35765 -0.12320 0.01814
As3 0.00721 0.00638 0.00148
Ta1 0.00549 -0.00550 -0.00327

O2 moved by -0.00493 0.01416 -0.00009
O1 -0.00306 0.02791 0.00245
O2 0.02171 -0.06521 0.02857
O3 -0.00134 -0.00189 0.00148
O4 -0.00050 -0.00314 -0.00100
O5 0.00033 0.00172 -0.00234
O6 -0.01055 -0.00770 0.00546
O7 -0.00081 -0.00184 -0.00589
O8 -0.00577 -0.00563 -0.00167
O9 -0.00272 0.00084 0.00028
O10 -0.00137 -0.00045 0.00905
O11 -0.00011 0.00137 -0.00045
O12 0.00044 0.00394 -0.00161
O13 -0.00359 0.00239 0.00309
O14 -0.00342 0.00628 -0.00109
O15 -0.00076 0.00172 -0.00262
O16 -0.00210 0.00922 0.00225
O17 0.01752 0.01005 -0.00151
O18 0.00159 -0.00275 0.00136
O19 -0.00009 -0.00222 -0.00036
O20 0.00340 0.00083 -0.00766
O21 0.00063 -0.00109 0.00227
O22 0.00462 -0.00306 -0.00151
O23 -0.00231 0.00031 -0.00194
O24 0.00200 -0.00125 0.00160
P1 -0.00292 -0.00133 -0.00190
V1 0.00095 -0.00029 -0.00161
Cu1 0.00155 -0.00056 0.00107
Cu2 -0.00304 0.00312 0.00428
Cu3 0.00008 -0.00071 -0.00284
Cu4 0.00088 -0.00022 0.00064
Cu5 -0.00103 0.00015 -0.00084
Cu6 -0.00032 -0.00028 0.00147
Cu7 -0.00093 -0.00154 -0.00067
Cu8 -0.00015 0.00296 -0.00102
Cu9 -0.01811 0.00895 -0.02414
Cu10 0.00120 -0.00408 0.00000
Cu11 0.00185 -0.00008 0.00030
Cu12 0.00032 -0.00218 -0.00148
Cu13 0.00071 -0.00002 0.00109
Cu14 -0.00046 0.00049 -0.00193
Cu15 -0.00190 0.00133 0.00060
Cu16 -0.00032 -0.00298 0.00128
Cu17 0.00002 0.00070 0.00173
Cu18 -0.00125 -0.00166 0.00079
As1 0.00232 0.00157 0.00196
As2 0.00187 0.03722 -0.00369
As3 0.00108 0.00216 0.00112
Ta1 0.00385 -0.01309 -0.00440

O2 moved by 0.00493 -0.01416 0.00009
O1 0.00520 -0.01467 -0.00612
O2 -0.02534 0.06031 -0.02622
O3 -0.00129 -0.00249 0.00104
O4 -0.00036 -0.00012 0.00092
O5 0.00055 0.00231 -0.00122
O6 0.01102 0.00387 -0.00697
O7 -0.00227 0.00118 0.00254
O8 0.00912 0.00573 0.00335
O9 0.00202 0.00287 -0.00103
O10 -0.00620 -0.00100 0.00728
O11 -0.00083 0.00209 0.00289
O12 0.00010 0.00323 -0.00126
O13 -0.00382 0.00228 0.00310
O14 0.00594 -0.01065 -0.00207
O15 -0.00020 0.00188 -0.00174
O16 0.00823 -0.00940 0.00157
O17 -0.01730 -0.00846 0.00140
O18 0.00163 -0.00381 0.00116
O19 0.00000 -0.00268 0.00071
O20 0.00384 0.00135 -0.00734
O21 -0.00372 0.00500 0.00183
O22 0.00459 -0.00280 -0.00170
O23 -0.00163 0.00013 -0.00162
O24 -0.00117 -0.00262 0.00168
P1 -0.00308 0.00028 -0.00242
V1 -0.00023 0.00130 0.00014
Cu1 0.00142 -0.00038 0.00103
Cu2 -0.00020 -0.00001 -0.00031
Cu3 -0.00287 0.00188 -0.00106
Cu4 0.00105 -0.00232 -0.00197
Cu5 0.00050 -0.00153 0.00010
Cu6 -0.00032 0.00130 0.00090
Cu7 0.00167 -0.00084 0.00265
Cu8 -0.00088 0.00251 -0.00118
Cu9 0.01755 -0.00829 0.02540
Cu10 -0.00152 0.00043 -0.00121
Cu11 -0.00131 0.00022 0.00016
Cu12 0.00095 0.00141 -0.00031
Cu13 -0.00018 -0.00047 -0.00110
Cu14 -0.00165 0.00400 0.00269
Cu15 0.00200 0.00212 -0.00259
Cu16 0.00017 -0.00336 0.00060
Cu17 -0.00118 -0.00079 -0.00173
Cu18 -0.00013 -0.00044 0.00106
As1 0.00078 -0.00123 -0.00173
As2 -0.00080 -0.03686 0.00398
As3 0.00263 0.00119 0.00329
Ta1 -0.00249 0.00630 0.00145

O2 moved by -0.00369 -0.00564 0.01340
O1 0.00410 -0.00231 -0.00784
O2 0.12986 0.08793 -0.11611
O3 -0.00120 -0.00171 0.00155
O4 -0.00056 -0.00410 0.00686
O5 0.00134 0.00194 0.00031
O6 -0.02293 -0.00472 0.00426
O7 0.00157 -0.00635 0.01513
O8 0.01603 0.00456 0.00260
O9 -0.00257 0.00129 -0.00354
O10 -0.00674 -0.00130 0.00680
O11 -0.00066 0.00173 0.00477
O12 0.00058 0.00361 -0.00010
O13 -0.00398 0.00340 0.00458
O14 0.00562 -0.00887 -0.00446
O15 -0.00007 0.00211 -0.00057
O16 0.00152 0.00544 -0.00063
O17 -0.00846 -0.00817 -0.00282
O18 0.00073 -0.00397 0.00010
O19 -0.00022 -0.00214 0.00151
O20 0.00529 0.00166 -0.00574
O21 -0.00192 0.00352 -0.00495
O22 0.00474 -0.00324 -0.00266
O23 -0.00074 0.00024 -0.00065
O24 -0.00277 -0.00354 0.00109
P1 -0.00247 -0.00106 -0.00563
V1 -0.00362 0.00079 -0.00110
Cu1 0.00143 -0.00035 0.00055
Cu2 -0.00111 0.00289 -0.00101
Cu3 -0.00163 -0.00075 -0.00117
Cu4 0.00173 -0.00213 -0.00117
Cu5 -0.00026 0.00048 0.00056
Cu6 -0.00025 0.00176 0.00106
Cu7 0.00066 -0.00043 0.00269
Cu8 -0.00175 0.00270 -0.00082
Cu9 0.03585 -0.00798 0.06976
Cu10 -0.00113 -0.00014 -0.00348
Cu11 0.00366 0.00020 -0.00068
Cu12 0.00052 -0.00152 -0.00639
Cu13 0.00028 -0.00072 -0.00123
Cu14 -0.00272 0.00333 0.00243
Cu15 0.00122 0.00246 -0.00186
Cu16 0.00070 -0.00308 0.00015
Cu17 -0.00195 -0.00221 -0.00067
Cu18 -0.00020 -0.00042 0.00066
As1 -0.00286 0.00172 -0.00817
As2 -0.15084 -0.06699 0.04260
As3 0.00461 0.00308 0.00543
Ta1 0.00159 0.00136 0.00802

O2 moved by 0.00369 0.00564 -0.01340
O1 -0.00185 0.01486 0.00417
O2 -0.12888 -0.09033 0.11699
O3 -0.00142 -0.00265 0.00098
O4 -0.00032 0.00087 -0.00697
O5 -0.00048 0.00207 -0.00388
O6 0.02239 0.00109 -0.00549
O7 -0.00468 0.00588 -0.01896
O8 -0.01265 -0.00434 -0.00083
O9 0.00187 0.00242 0.00281
O10 -0.00085 -0.00014 0.00955
O11 -0.00028 0.00172 -0.00238
O12 -0.00008 0.00357 -0.00273
O13 -0.00342 0.00129 0.00162
O14 -0.00317 0.00459 0.00120
O15 -0.00089 0.00149 -0.00378
O16 0.00457 -0.00551 0.00459
O17 0.00895 0.00979 0.00245
O18 0.00249 -0.00258 0.00241
O19 0.00013 -0.00276 -0.00116
O20 0.00196 0.00053 -0.00923
O21 -0.00108 0.00038 0.00898
O22 0.00446 -0.00262 -0.00055
O23 -0.00319 0.00022 -0.00291
O24 0.00365 -0.00030 0.00218
P1 -0.00351 0.00002 0.00130
V1 0.00432 0.00018 -0.00039
Cu1 0.00153 -0.00057 0.00155
Cu2 -0.00211 0.00020 0.00500
Cu3 -0.00118 0.00188 -0.00271
Cu4 0.00021 -0.00043 -0.00019
Cu5 -0.00025 -0.00185 -0.00128
Cu6 -0.00040 -0.00073 0.00129
Cu7 0.00008 -0.00191 -0.00071
Cu8 0.00072 0.00277 -0.00138
Cu9 -0.03383 0.00824 -0.06539
Cu10 0.00082 -0.00355 0.00227
Cu11 -0.00300 -0.00002 0.00112
Cu12 0.00077 0.00078 0.00457
Cu13 0.00026 0.00025 0.00126
Cu14 0.00057 0.00115 -0.00166
Cu15 -0.00112 0.00100 -0.00012
Cu16 -0.00087 -0.00325 0.00172
Cu17 0.00075 0.00206 0.00070
Cu18 -0.00118 -0.00170 0.00118
As1 0.00606 -0.00135 0.00849
As2 0.14514 0.06518 -0.04356
As3 -0.00091 0.00028 -0.00104
Ta1 -0.00014 -0.00819 -0.01106

O3 moved by 0.01500 0.00004 0.00004
O1 0.00046 0.00689 -0.00242
O2 -0.00076 -0.00154 0.00100
O3 -0.05944 -0.00506 0.04447
O4 -0.00070 -0.00151 -0.00023
O5 -0.00076 -0.00143 -0.00072
O6 0.00054 -0.00195 -0.00044
O7 -0.00201 0.00018 -0.00206
O8 -0.00182 0.00180 0.00283
O9 -0.00054 0.00163 -0.00042
O10 -0.00347 -0.00063 0.00789
O11 -0.00057 0.00340 0.00117
O12 0.01236 0.00582 0.00090
O13 0.00642 0.00157 0.00228
O14 0.00124 -0.00180 -0.00157
O15 0.00588 0.00209 -0.00221
O16 0.00265 -0.00093 0.00234
O17 0.00018 0.00096 0.00000
O18 0.00094 -0.00293 -0.00075
O19 0.00075 -0.00208 0.00015
O20 -0.00285 0.01144 -0.00824
O21 -0.00557 -0.00423 0.00344
O22 0.00234 -0.00257 -0.00657
O23 -0.00904 -0.00322 -0.00499
O24 0.00047 -0.00228 0.00091
P1 -0.00962 -0.00008 -0.00103
V1 0.04193 0.02113 -0.00409
Cu1 0.00313 -0.00102 0.00076
Cu2 -0.00158 0.00136 0.00196
Cu3 -0.00340 0.00090 -0.00114
Cu4 0.01933 -0.02136 -0.03449
Cu5 -0.00104 -0.00219 -0.00100
Cu6 -0.00035 0.00066 0.00130
Cu7 0.00031 -0.00041 0.00126
Cu8 -0.00057 0.00280 -0.00063
Cu9 0.00057 0.00111 0.00211
Cu10 -0.00049 -0.00092 -0.00086
Cu11 0.00034 -0.00027 -0.00003
Cu12 0.00185 -0.00071 -0.00138
Cu13 0.00038 -0.00033 0.00006
Cu14 -0.00086 0.00127 0.00010
Cu15 0.00035 0.00154 -0.00076
Cu16 -0.00019 -0.00353 0.00097
Cu17 -0.00099 -0.00074 0.00006
Cu18 0.00046 -0.00069 0.00080
As1 0.00381 -0.00078 -0.00040
As2 -0.00149 -0.00024 -0.00124
As3 0.00127 0.00260 0.00319
Ta1 0.00011 -0.00372 -0.00226

O3 moved by -0.01500 -0.00004 -0.00004
O1 0.00182 0.00571 -0.00127
O2 -0.00059 -0.00144 0.00084
O3 0.05542 -0.00175 -0.04127
O4 -0.00017 -0.00176 0.00014
O5 0.00167 0.00549 -0.00284
O6 0.00003 -0.00185 -0.00124
O7 -0.00110 -0.00079 -0.00126
O8 0.00540 -0.00155 -0.00080
O9 -0.00019 0.00211 -0.00034
O10 -0.00412 -0.00084 0.00846
O11 -0.00034 0.00008 0.00123
O12 -0.01152 0.00138 -0.00378
O13 -0.01399 0.00311 0.00377
O14 0.00118 -0.00247 -0.00170
O15 -0.00696 0.00153 -0.00206
O16 0.00346 0.00086 0.00165
O17 0.00052 0.00112 -0.00007
O18 0.00231 -0.00362 0.00332
O19 -0.00083 -0.00280 0.00017
O20 0.01014 -0.00961 -0.00668
O21 0.00240 0.00808 0.00042
O22 0.00681 -0.00327 0.00338
O23 0.00497 0.00350 0.00146
O24 0.00034 -0.00159 0.00241
P1 0.00364 -0.00103 -0.00321
V1 -0.04084 -0.01747 0.00252
Cu1 0.00045 0.00021 0.00096
Cu2 -0.00159 0.00143 0.00221
Cu3 0.00060 0.00028 -0.00274
Cu4 -0.01690 0.01874 0.03312
Cu5 0.00044 0.00083 0.00017
Cu6 -0.00027 0.00038 0.00105
Cu7 0.00042 -0.00193 0.00080
Cu8 -0.00048 0.00265 -0.00161
Cu9 -0.00094 -0.00083 -0.00071
Cu10 0.00014 -0.00270 -0.00038
Cu11 0.00018 0.00038 0.00049
Cu12 -0.00060 -0.00009 -0.00053
Cu13 0.00015 -0.00013 -0.00002
Cu14 -0.00122 0.00324 0.00048
Cu15 -0.00028 0.00191 -0.00121
Cu16 0.00004 -0.00278 0.00088
Cu17 -0.00018 0.00063 0.00000
Cu18 -0.00182 -0.00137 0.00097
As1 -0.00070 0.00111 0.00070
As2 -0.00066 -0.00077 0.00178
As3 0.00244 0.00071 0.00114
Ta1 0.00130 -0.00306 -0.00079

O3 moved by -0.00493 0.01416 -0.00009
O1 0.00179 0.00546 -0.00195
O2 -0.00056 -0.00115 0.00154
O3 0.01879 -0.34881 -0.02754
O4 0.00063 0.00247 -0.00114
O5 -0.00124 0.02086 -0.00340
O6 0.00088 -0.00189 -0.00161
O7 -0.00102 0.00453 -0.00181
O8 0.00268 -0.00567 0.00140
O9 -0.00034 0.00076 0.00098
O10 -0.00377 -0.00053 0.00856
O11 0.00065 0.00443 0.00026
O12 0.00029 0.00360 -0.00084
O13 -0.01198 0.00255 0.00332
O14 0.00148 -0.00124 -0.00049
O15 -0.00823 0.00084 0.00071
O16 0.00309 -0.00256 0.00274
O17 -0.00003 0.00273 0.00265
O18 0.00343 -0.00397 -0.00289
O19 0.00017 0.00002 0.00069
O20 0.03081 -0.00017 -0.01167
O21 -0.00955 0.01675 0.01638
O22 0.00916 -0.00538 -0.01200
O23 -0.01419 0.00259 -0.02115
O24 0.00026 -0.00169 -0.00100
P1 -0.00133 -0.00578 -0.00317
V1 0.00130 0.28504 -0.01863
Cu1 -0.00970 -0.00003 0.00897
Cu2 -0.00142 0.00094 0.00143
Cu3 -0.00189 0.00056 -0.00001
Cu4 -0.01255 0.03234 0.04615
Cu5 0.00766 -0.00010 0.01417
Cu6 -0.00049 0.00040 -0.00048
Cu7 -0.00048 0.00047 0.00146
Cu8 -0.00100 0.00161 -0.00211
Cu9 -0.00013 0.00133 -0.00060
Cu10 0.00084 -0.00036 -0.00101
Cu11 -0.00036 0.00136 0.00028
Cu12 0.00030 -0.00210 -0.00257
Cu13 0.00097 -0.00118 0.00175
Cu14 0.00056 0.00344 -0.00441
Cu15 0.00059 0.00107 -0.00046
Cu16 -0.00041 -0.00461 0.00110
Cu17 -0.00140 -0.00049 0.00003
Cu18 -0.00063 0.00134 -0.00067
As1 -0.00389 -0.00949 0.00050
As2 -0.00141 -0.00276 -0.00001
As3 0.00150 0.00599 0.00782
Ta1 0.00016 -0.00350 -0.00127

O3 moved by 0.00493 -0.01416 0.00009
O1 0.00050 0.00715 -0.00175
O2 -0.00079 -0.00185 0.00028
O3 -0.01728 0.36503 0.02347
O4 -0.00147 -0.00576 0.00108
O5 0.00205 -0.01644 -0.00010
O6 -0.00030 -0.00192 -0.00006
O7 -0.00204 -0.00517 -0.00148
O8 0.00083 0.00590 0.00083
O9 -0.00039 0.00298 -0.00180
O10 -0.00381 -0.00094 0.00776
O11 -0.00152 -0.00095 0.00212
O12 0.00015 0.00351 -0.00212
O13 0.00458 0.00210 0.00282
O14 0.00092 -0.00304 -0.00282
O15 0.00723 0.00278 -0.00507
O16 0.00302 0.00256 0.00123
O17 0.00075 -0.00069 -0.00279
O18 -0.00023 -0.00251 0.00546
O19 -0.00027 -0.00497 -0.00037
O20 -0.02464 0.00255 -0.00316
O21 0.00681 -0.01355 -0.01316
O22 -0.00012 -0.00049 0.00915
O23 0.01078 -0.00222 0.01841
O24 0.00056 -0.00218 0.00436
P1 -0.00465 0.00482 -0.00112
V1 -0.00330 -0.30651 0.02015
Cu1 0.01293 -0.00066 -0.00704
Cu2 -0.00175 0.00187 0.00274
Cu3 -0.00088 0.00060 -0.00390
Cu4 0.01351 -0.03348 -0.04410
Cu5 -0.00842 -0.00103 -0.01526
Cu6 -0.00013 0.00065 0.00277
Cu7 0.00123 -0.00282 0.00063
Cu8 -0.00005 0.00387 -0.00010
Cu9 -0.00019 -0.00104 0.00211
Cu10 -0.00119 -0.00335 -0.00022
Cu11 0.00084 -0.00124 0.00020
Cu12 0.00090 0.00136 0.00072
Cu13 -0.00043 0.00079 -0.00169
Cu14 -0.00262 0.00099 0.00505
Cu15 -0.00053 0.00240 -0.00150
Cu16 0.00025 -0.00168 0.00074
Cu17 0.00023 0.00039 0.00004
Cu18 -0.00073 -0.00344 0.00243
As1 0.00691 0.00984 -0.00022
As2 -0.00077 0.00183 0.00061
As3 0.00226 -0.00277 -0.00356
Ta1 0.00127 -0.00329 -0.00174

O3 moved by -0.00369 -0.00564 0.01340
O1 0.00073 0.00706 -0.00223
O2 -0.00066 -0.00138 0.00102
O3 0.05206 0.12980 -0.13841
O4 -0.00018 -0.00323 -0.00016
O5 0.00095 -0.00131 -0.00476
O6 -0.00023 -0.00130 -0.00100
O7 -0.00171 -0.00138 -0.00216
O8 0.00250 0.00050 -0.00448
O9 -0.00083 0.00309 0.00005
O10 -0.00390 -0.00093 0.00886
O11 -0.00085 -0.00130 0.00095
O12 -0.00677 0.00232 -0.00543
O13 0.00311 0.00137 0.00133
O14 0.00100 -0.00192 -0.00117
O15 -0.00432 0.00268 -0.00506
O16 0.00412 0.00105 0.00174
O17 0.00059 0.00233 0.00122
O18 -0.00148 -0.00473 0.00761
O19 -0.00045 -0.00458 -0.00096
O20 -0.00824 -0.00536 -0.00739
O21 0.00504 0.00796 -0.01122
O22 -0.00519 -0.00216 0.02702
O23 0.00623 -0.00978 0.00172
O24 0.00044 -0.00160 0.00555
P1 -0.00045 0.00329 0.00414
V1 -0.01791 -0.16306 0.04432
Cu1 0.00674 0.00065 -0.00208
Cu2 -0.00170 0.00173 0.00205
Cu3 0.00071 0.00034 -0.00463
Cu4 -0.02760 0.04440 0.08712
Cu5 -0.00407 -0.00072 -0.01098
Cu6 -0.00067 0.00133 0.00145
Cu7 0.00168 -0.00184 0.00169
Cu8 -0.00100 0.00297 -0.00129
Cu9 -0.00022 0.00099 0.00168
Cu10 -0.00114 -0.00282 0.00018
Cu11 0.00079 0.00008 0.00029
Cu12 0.00182 0.00049 0.00101
Cu13 0.00075 -0.00051 -0.00007
Cu14 -0.00419 0.00240 0.00724
Cu15 -0.00026 0.00307 -0.00175
Cu16 -0.00006 -0.00215 0.00124
Cu17 0.00002 0.00057 -0.00036
Cu18 -0.00264 -0.00319 0.00346
As1 0.00240 0.00542 0.00232
As2 -0.00057 -0.00289 0.00155
As3 0.00554 -0.00486 -0.00692
Ta1 0.00007 -0.00290 -0.00425

O3 moved by 0.00369 0.00564 -0.01340
O1 0.00156 0.00550 -0.00137
O2 -0.00071 -0.00160 0.00080
O3 -0.05407 -0.13180 0.14024
O4 -0.00065 -0.00006 0.00008
O5 -0.00009 0.00539 0.00121
O6 0.00080 -0.00249 -0.00069
O7 -0.00139 0.00073 -0.00115
O8 0.00104 -0.00020 0.00643
O9 0.00010 0.00060 -0.00086
O10 -0.00370 -0.00053 0.00748
O11 -0.00003 0.00482 0.00145
O12 0.00733 0.00482 0.00254
O13 -0.01059 0.00331 0.00481
O14 0.00141 -0.00236 -0.00211
O15 0.00339 0.00093 0.00069
O16 0.00197 -0.00105 0.00220
O17 0.00013 -0.00026 -0.00133
O18 0.00482 -0.00184 -0.00508
O19 0.00036 -0.00035 0.00129
O20 0.01525 0.00732 -0.00757
O21 -0.00797 -0.00406 0.01480
O22 0.01466 -0.00358 -0.03111
O23 -0.01003 0.00993 -0.00511
O24 0.00037 -0.00231 -0.00232
P1 -0.00558 -0.00429 -0.00843
V1 0.01855 0.15849 -0.04694
Cu1 -0.00326 -0.00146 0.00376
Cu2 -0.00146 0.00107 0.00212
Cu3 -0.00353 0.00084 0.00074
Cu4 0.02831 -0.04387 -0.08518
Cu5 0.00337 -0.00062 0.00998
Cu6 0.00004 -0.00025 0.00090
Cu7 -0.00090 -0.00053 0.00039
Cu8 -0.00007 0.00251 -0.00090
Cu9 -0.00013 -0.00069 -0.00024
Cu10 0.00080 -0.00086 -0.00139
Cu11 -0.00030 0.00004 0.00017
Cu12 -0.00053 -0.00123 -0.00284
Cu13 -0.00022 0.00008 0.00009
Cu14 0.00206 0.00209 -0.00633
Cu15 0.00032 0.00036 -0.00022
Cu16 -0.00009 -0.00414 0.00063
Cu17 -0.00120 -0.00068 0.00041
Cu18 0.00118 0.00105 -0.00158
As1 0.00070 -0.00508 -0.00207
As2 -0.00156 0.00188 -0.00095
As3 -0.00185 0.00828 0.01135
Ta1 0.00138 -0.00385 0.00121

O4 moved by 0.01500 0.00004 0.00004
O1 0.00110 0.00592 -0.00206
O2 -0.00166 -0.00192 0.00035
O3 -0.00158 -0.00116 0.00188
O4 -0.06982 0.00032 0.03422
O5 0.00227 0.01960 -0.00288
O6 -0.00282 -0.00125 -0.00700
O7 -0.00281 -0.01328 0.00456
O8 0.00138 0.00015 -0.00072
O9 -0.00098 0.00272 -0.00162
O10 -0.00367 -0.00068 0.00843
O11 -0.00302 -0.00730 -0.00141
O12 0.00038 0.00218 -0.00094
O13 -0.00373 0.00355 0.00342
O14 0.00141 -0.00243 -0.00167
O15 -0.00045 0.00172 -0.00207
O16 -0.00086 0.00128 0.00237
O17 0.00023 0.00081 -0.00052
O18 0.00154 -0.00327 0.00095
O19 0.00046 -0.00224 0.00025
O20 0.02415 0.00528 -0.00233
O21 0.01019 -0.00090 0.00007
O22 0.00458 -0.00329 -0.00205
O23 0.00718 -0.00132 -0.00056
O24 0.00040 -0.00173 0.00156
P1 -0.00307 -0.00115 -0.00311
V1 -0.01150 0.00218 -0.00235
Cu1 0.00168 -0.00008 0.00112
Cu2 -0.00174 0.00016 0.00037
Cu3 -0.00124 0.00034 -0.00177
Cu4 0.00132 -0.00275 0.00084
Cu5 -0.00072 -0.00165 -0.00053
Cu6 0.00042 0.00136 0.00285
Cu7 0.00708 -0.00108 0.00000
Cu8 -0.00060 0.00283 -0.00092
Cu9 -0.00263 0.00130 0.00115
Cu10 0.01504 -0.01904 -0.02744
Cu11 0.00002 -0.00136 0.00089
Cu12 -0.00007 0.00116 -0.00101
Cu13 -0.00090 0.00027 -0.00231
Cu14 -0.00101 0.00275 0.00113
Cu15 0.00115 0.00201 0.00036
Cu16 -0.00158 -0.00254 0.00045
Cu17 -0.00103 -0.00111 -0.00031
Cu18 0.00046 -0.00147 0.00043
As1 0.03534 0.01627 -0.00379
As2 -0.00129 0.00065 0.00184
As3 0.00133 0.00126 0.00252
Ta1 -0.00032 -0.00307 -0.00262

O4 moved by -0.01500 -0.00004 -0.00004
O1 0.00117 0.00668 -0.00167
O2 0.00032 -0.00105 0.00150
O3 -0.00105 -0.00322 0.00064
O4 0.06760 -0.00633 -0.03352
O5 -0.00170 -0.01622 -0.00068
O6 0.00335 -0.00252 0.00530
O7 -0.00023 0.01243 -0.00765
O8 0.00218 0.00000 0.00263
O9 0.00027 0.00099 0.00091
O10 -0.00392 -0.00077 0.00791
O11 0.00210 0.01055 0.00360
O12 0.00016 0.00500 -0.00196
O13 -0.00366 0.00114 0.00273
O14 0.00099 -0.00182 -0.00159
O15 -0.00051 0.00188 -0.00228
O16 0.00695 -0.00120 0.00175
O17 0.00049 0.00128 0.00043
O18 0.00169 -0.00329 0.00158
O19 -0.00055 -0.00265 0.00008
O20 -0.01637 -0.00296 -0.01257
O21 -0.01352 0.00474 0.00375
O22 0.00463 -0.00258 -0.00117
O23 -0.01126 0.00182 -0.00294
O24 0.00041 -0.00217 0.00176
P1 -0.00297 0.00007 -0.00118
V1 0.01217 -0.00117 0.00099
Cu1 0.00128 -0.00084 0.00101
Cu2 -0.00145 0.00265 0.00375
Cu3 -0.00157 0.00084 -0.00211
Cu4 0.00062 0.00024 -0.00221
Cu5 0.00020 0.00029 -0.00017
Cu6 -0.00100 -0.00031 -0.00053
Cu7 -0.00567 -0.00109 0.00157
Cu8 -0.00045 0.00262 -0.00130
Cu9 0.00226 -0.00100 0.00025
Cu10 -0.01485 0.01528 0.02599
Cu11 0.00050 0.00149 -0.00045
Cu12 0.00134 -0.00190 -0.00084
Cu13 0.00147 -0.00077 0.00239
Cu14 -0.00109 0.00171 -0.00045
Cu15 -0.00107 0.00142 -0.00231
Cu16 0.00140 -0.00378 0.00142
Cu17 -0.00015 0.00095 0.00035
Cu18 -0.00186 -0.00064 0.00139
As1 -0.03194 -0.01254 0.00378
As2 -0.00086 -0.00171 -0.00130
As3 0.00241 0.00215 0.00186
Ta1 0.00173 -0.00372 -0.00042

O4 moved by -0.00493 0.01416 -0.00009
O1 0.00093 0.00811 0.00043
O2 0.00073 -0.00248 -0.00175
O3 -0.00112 0.00161 0.00117
O4 0.02789 -0.40581 -0.03305
O5 0.00615 0.00614 -0.00377
O6 0.00390 -0.00354 -0.00660
O7 -0.00268 0.01439 -0.01463
O8 0.00180 -0.00037 -0.00066
O9 0.00052 0.00112 0.00136
O10 -0.00324 -0.00042 0.00908
O11 -0.00149 0.01767 0.00754
O12 -0.00006 0.01544 -0.00355
O13 -0.00279 0.00366 0.00265
O14 0.00111 -0.00196 -0.00167
O15 0.00045 0.00366 -0.00205
O16 0.00451 -0.00656 0.00447
O17 0.00016 0.00058 0.00081
O18 0.00135 -0.00340 0.00177
O19 0.00056 0.00039 -0.00026
O20 0.00436 -0.00116 -0.00841
O21 -0.00786 0.00188 0.00280
O22 0.00498 -0.00148 -0.00019
O23 -0.01093 0.00042 -0.00129
O24 0.00012 -0.00247 0.00144
P1 -0.00728 -0.00544 -0.00192
V1 0.00188 -0.00430 0.00013
Cu1 0.00210 -0.00165 0.00177
Cu2 -0.00286 0.00506 0.00301
Cu3 -0.00128 0.00055 -0.00189
Cu4 0.00047 -0.00238 0.00087
Cu5 -0.00107 -0.00090 -0.00044
Cu6 -0.00026 0.00150 0.00230
Cu7 -0.00746 0.00067 0.00665
Cu8 -0.00045 0.00232 -0.00147
Cu9 -0.00054 -0.00008 0.00172
Cu10 -0.01493 0.03820 0.04664
Cu11 0.00400 -0.00044 0.00678
Cu12 0.00197 -0.00305 -0.00091
Cu13 -0.00077 0.00095 -0.00074
Cu14 -0.00117 0.00119 -0.00028
Cu15 -0.00161 0.00228 -0.00388
Cu16 0.00130 -0.00252 0.00112
Cu17 0.00171 0.00033 -0.00079
Cu18 -0.00198 -0.00138 -0.00024
As1 -0.00317 0.32605 -0.01471
As2 -0.00115 0.00101 0.00216
As3 0.00266 0.00225 0.00103
Ta1 0.00056 -0.00565 -0.00254

O4 moved by 0.00493 -0.01416 0.00009
O1 0.00134 0.00446 -0.00425
O2 -0.00209 -0.00047 0.00358
O3 -0.00151 -0.00604 0.00137
O4 -0.02548 0.43590 0.02823
O5 -0.00595 -0.00267 0.00029
O6 -0.00341 -0.00030 0.00510
O7 0.00004 -0.01637 0.01258
O8 0.00175 0.00051 0.00259
O9 -0.00124 0.00257 -0.00210
O10 -0.00436 -0.00103 0.00726
O11 0.00106 -0.01584 -0.00642
O12 0.00060 -0.00803 0.00069
O13 -0.00457 0.00105 0.00349
O14 0.00131 -0.00229 -0.00162
O15 -0.00139 -0.00007 -0.00228
O16 0.00151 0.00653 -0.00021
O17 0.00057 0.00152 -0.00096
O18 0.00189 -0.00316 0.00075
O19 -0.00063 -0.00529 0.00061
O20 0.00276 0.00332 -0.00663
O21 0.00472 0.00196 0.00109
O22 0.00421 -0.00444 -0.00307
O23 0.00694 0.00004 -0.00227
O24 0.00071 -0.00142 0.00187
P1 0.00121 0.00439 -0.00240
V1 -0.00116 0.00534 -0.00153
Cu1 0.00084 0.00090 0.00036
Cu2 -0.00027 -0.00238 0.00107
Cu3 -0.00153 0.00063 -0.00197
Cu4 0.00148 -0.00007 -0.00228
Cu5 0.00055 -0.00045 -0.00025
Cu6 -0.00034 -0.00049 0.00000
Cu7 0.00810 -0.00292 -0.00460
Cu8 -0.00059 0.00314 -0.00075
Cu9 0.00017 0.00035 -0.00032
Cu10 0.01411 -0.04058 -0.04559
Cu11 -0.00348 0.00074 -0.00635
Cu12 -0.00071 0.00255 -0.00100
Cu13 0.00138 -0.00148 0.00087
Cu14 -0.00093 0.00329 0.00100
Cu15 0.00181 0.00111 0.00207
Cu16 -0.00155 -0.00385 0.00073
Cu17 -0.00308 -0.00052 0.00088
Cu18 0.00056 -0.00071 0.00206
As1 0.00367 -0.35743 0.01689
As2 -0.00098 -0.00214 -0.00162
As3 0.00106 0.00117 0.00338
Ta1 0.00088 -0.00106 -0.00035

O4 moved by -0.00369 -0.00564 0.01340
O1 0.00095 0.00837 0.00047
O2 -0.00334 -0.00268 0.00765
O3 -0.00145 -0.00520 0.00044
O4 0.04523 0.14645 -0.12742
O5 -0.00465 -0.00893 -0.00356
O6 -0.00882 -0.00275 0.02411
O7 0.00186 -0.02129 0.00307
O8 0.00159 0.00001 0.00508
O9 -0.00111 0.00317 -0.00107
O10 -0.00356 -0.00070 0.00877
O11 -0.00110 0.01643 0.00275
O12 0.00055 0.00116 -0.00352
O13 -0.00367 0.00023 0.00218
O14 0.00117 -0.00145 -0.00086
O15 -0.00090 0.00114 -0.00287
O16 0.00453 0.00034 -0.00455
O17 0.00005 0.00180 0.00186
O18 0.00231 -0.00322 0.00214
O19 -0.00028 -0.00384 -0.00094
O20 -0.00388 0.00126 -0.01292
O21 0.00403 0.00211 -0.00124
O22 0.00466 -0.00253 -0.00032
O23 -0.00920 0.00230 -0.00485
O24 0.00142 -0.00129 0.00270
P1 -0.00238 0.00195 -0.00006
V1 0.00548 0.00231 0.00905
Cu1 0.00191 -0.00162 0.00142
Cu2 -0.00086 0.00124 0.00410
Cu3 -0.00156 0.00161 -0.00258
Cu4 0.00127 -0.00021 -0.00187
Cu5 0.00031 0.00003 -0.00053
Cu6 -0.00198 -0.00126 0.00052
Cu7 -0.00173 -0.00108 0.00039
Cu8 -0.00055 0.00293 -0.00133
Cu9 0.00157 -0.00060 -0.00161
Cu10 -0.02107 0.03493 0.06872
Cu11 0.00016 -0.00049 -0.00398
Cu12 -0.00064 0.00272 -0.00166
Cu13 0.00217 -0.00100 0.00223
Cu14 -0.00128 0.00189 -0.00068
Cu15 -0.00128 0.00230 -0.00154
Cu16 -0.00123 -0.00363 0.00142
Cu17 0.00025 0.00094 0.00039
Cu18 0.00042 -0.00086 0.00155
As1 -0.01114 -0.16274 0.04083
As2 0.00315 -0.00458 -0.00888
As3 0.00102 0.00122 -0.00077
Ta1 0.00160 -0.00695 -0.00221

O4 moved by 0.00369 0.00564 -0.01340
O1 0.00132 0.00423 -0.00417
O2 0.00206 -0.00031 -0.00585
O3 -0.00118 0.00082 0.00209
O4 -0.04648 -0.14679 0.12723
O5 0.00513 0.01252 -0.00026
O6 0.00963 -0.00093 -0.02657
O7 -0.00439 0.01956 -0.00589
O8 0.00195 0.00011 -0.00324
O9 0.00041 0.00051 0.00042
O10 -0.00402 -0.00075 0.00756
O11 0.00029 -0.01311 -0.00045
O12 -0.00001 0.00604 0.00063
O13 -0.00371 0.00448 0.00399
O14 0.00124 -0.00279 -0.00239
O15 -0.00006 0.00245 -0.00149
O16 0.00153 -0.00018 0.00859
O17 0.00066 0.00025 -0.00197
O18 0.00091 -0.00334 0.00039
O19 0.00019 -0.00106 0.00126
O20 0.01104 0.00087 -0.00202
O21 -0.00723 0.00175 0.00516
O22 0.00456 -0.00333 -0.00288
O23 0.00522 -0.00182 0.00131
O24 -0.00060 -0.00259 0.00062
P1 -0.00366 -0.00303 -0.00425
V1 -0.00481 -0.00125 -0.01054
Cu1 0.00105 0.00072 0.00071
Cu2 -0.00230 0.00157 0.00004
Cu3 -0.00124 -0.00045 -0.00130
Cu4 0.00068 -0.00230 0.00051
Cu5 -0.00085 -0.00140 -0.00017
Cu6 0.00135 0.00226 0.00183
Cu7 0.00300 -0.00111 0.00136
Cu8 -0.00049 0.00253 -0.00089
Cu9 -0.00196 0.00090 0.00300
Cu10 0.02004 -0.03633 -0.06753
Cu11 0.00032 0.00065 0.00432
Cu12 0.00192 -0.00333 -0.00021
Cu13 -0.00160 0.00047 -0.00213
Cu14 -0.00082 0.00258 0.00139
Cu15 0.00135 0.00114 -0.00044
Cu16 0.00102 -0.00273 0.00045
Cu17 -0.00142 -0.00109 -0.00035
Cu18 -0.00180 -0.00123 0.00029
As1 0.01452 0.15887 -0.04195
As2 -0.00531 0.00365 0.00952
As3 0.00272 0.00220 0.00514
Ta1 -0.00023 0.00011 -0.00088

O5 moved by 0.01500 0.00004 0.00004
O1 0.00135 0.00673 -0.00143
O2 -0.00068 -0.00161 0.00191
O3 -0.00255 -0.00427 0.00062
O4 0.00173 0.00586 -0.00205
O5 -0.43536 -0.12549 -0.01806
O6 -0.00012 -0.00185 -0.00208
O7 0.01442 0.00441 0.00533
O8 -0.00034 0.00193 -0.00233
O9 -0.00044 0.00198 0.00028
O10 -0.00249 -0.00015 0.01047
O11 0.01529 0.00559 -0.01315
O12 0.00331 0.00514 -0.00219
O13 -0.00025 0.00428 0.00255
O14 -0.00543 -0.00303 0.00056
O15 0.00171 0.00335 -0.00321
O16 0.00319 0.00011 0.00185
O17 -0.00088 0.00197 -0.00269
O18 0.00041 -0.00285 0.00308
O19 0.01285 0.00101 -0.00187
O20 0.00645 0.00211 -0.00776
O21 0.00246 -0.00660 0.00154
O22 0.00345 -0.00294 -0.00093
O23 0.00024 -0.00536 -0.00115
O24 0.00163 -0.00123 0.00355
P1 -0.00723 -0.00545 -0.00145
V1 -0.00416 0.00193 0.00095
Cu1 0.00152 0.00127 0.00120
Cu2 -0.00070 0.00009 -0.00056
Cu3 -0.00188 0.00045 -0.00261
Cu4 0.00498 -0.00644 0.00407
Cu5 -0.00118 -0.00196 -0.00151
Cu6 -0.00184 0.00407 0.00843
Cu7 -0.00075 -0.00261 0.00258
Cu8 -0.00059 0.00316 -0.00085
Cu9 -0.00121 -0.00052 -0.00001
Cu10 0.00114 -0.00272 -0.00122
Cu11 0.00126 0.00010 0.00136
Cu12 0.00000 0.00194 -0.00182
Cu13 0.03542 -0.00267 0.03888
Cu14 -0.00118 0.00222 0.00112
Cu15 0.00488 0.00180 0.00136
Cu16 -0.00148 -0.00288 0.00158
Cu17 -0.00376 0.00008 -0.00044
Cu18 -0.00045 -0.00197 0.00084
As1 0.35681 0.12290 -0.02382
As2 -0.00029 -0.00037 0.00138
As3 0.00223 0.00256 0.00021
Ta1 -0.00152 -0.00408 -0.00251

O5 moved by -0.01500 -0.00004 -0.00004
O1 0.00091 0.00588 -0.00230
O2 -0.00069 -0.00139 -0.00005
O3 -0.00012 -0.00004 0.00194
O4 -0.00230 -0.00834 0.00188
O5 0.40481 0.11497 0.01955
O6 0.00072 -0.00195 0.00035
O7 -0.01579 -0.00499 -0.00741
O8 0.00386 -0.00170 0.00407
O9 -0.00029 0.00174 -0.00104
O10 -0.00506 -0.00130 0.00594
O11 -0.01495 -0.00209 0.01434
O12 -0.00274 0.00200 -0.00074
O13 -0.00714 0.00037 0.00359
O14 0.00779 -0.00115 -0.00413
O15 -0.00271 0.00018 -0.00110
O16 0.00291 -0.00014 0.00211
O17 0.00157 0.00009 0.00257
O18 0.00283 -0.00370 -0.00057
O19 -0.01326 -0.00599 0.00216
O20 0.00084 0.00008 -0.00723
O21 -0.00563 0.01051 0.00239
O22 0.00576 -0.00293 -0.00230
O23 -0.00415 0.00580 -0.00237
O24 -0.00078 -0.00261 -0.00021
P1 0.00118 0.00443 -0.00282
V1 0.00481 -0.00094 -0.00245
Cu1 0.00145 -0.00212 0.00093
Cu2 -0.00238 0.00260 0.00460
Cu3 -0.00093 0.00072 -0.00126
Cu4 -0.00308 0.00386 -0.00539
Cu5 0.00065 0.00064 0.00082
Cu6 0.00108 -0.00306 -0.00603
Cu7 0.00137 0.00023 -0.00049
Cu8 -0.00047 0.00229 -0.00138
Cu9 0.00083 0.00079 0.00141
Cu10 -0.00141 -0.00098 -0.00012
Cu11 -0.00070 0.00002 -0.00084
Cu12 0.00127 -0.00249 -0.00009
Cu13 -0.03593 0.00233 -0.04084
Cu14 -0.00091 0.00225 -0.00041
Cu15 -0.00467 0.00166 -0.00325
Cu16 0.00114 -0.00350 0.00028
Cu17 0.00237 -0.00027 0.00054
Cu18 -0.00095 -0.00013 0.00099
As1 -0.32369 -0.10909 0.02156
As2 -0.00177 -0.00061 -0.00074
As3 0.00148 0.00082 0.00418
Ta1 0.00285 -0.00277 -0.00057

O5 moved by -0.00493 0.01416 -0.00009
O1 0.00107 0.00645 -0.00158
O2 -0.00074 -0.00177 0.00036
O3 -0.00421 0.01579 0.00439
O4 0.01607 0.00657 -0.00173
O5 0.02657 -0.05625 0.03047
O6 0.00063 -0.00221 -0.00262
O7 -0.00994 -0.00579 -0.00441
O8 0.00262 -0.00172 -0.00403
O9 -0.00030 0.00181 -0.00075
O10 -0.00391 -0.00084 0.00767
O11 -0.01158 -0.00395 0.00766
O12 0.00040 0.00406 -0.00135
O13 -0.00358 0.00217 0.00322
O14 0.00387 -0.00518 -0.00111
O15 0.00103 0.00254 -0.00201
O16 0.00271 0.00017 0.00202
O17 0.00028 -0.00021 -0.00059
O18 0.00236 -0.00350 0.00028
O19 -0.00191 -0.00329 0.00084
O20 0.00549 0.00141 -0.00659
O21 -0.00593 0.01012 0.00359
O22 0.00475 -0.00279 -0.00164
O23 -0.00730 0.00942 -0.00257
O24 0.00009 -0.00223 0.00115
P1 -0.00397 -0.00003 -0.00316
V1 0.00313 -0.00947 -0.00322
Cu1 0.00260 -0.00172 0.00055
Cu2 -0.00152 0.00259 0.00368
Cu3 -0.00132 0.00053 -0.00183
Cu4 -0.00003 -0.00103 0.00218
Cu5 -0.00119 0.00042 -0.00084
Cu6 -0.00137 -0.00059 0.00114
Cu7 -0.00141 -0.00154 0.00259
Cu8 -0.00082 0.00281 -0.00084
Cu9 0.00017 0.00036 0.00165
Cu10 0.00057 -0.00325 -0.00282
Cu11 0.00095 0.00100 0.00187
Cu12 0.00024 -0.00133 -0.00084
Cu13 -0.02096 0.00957 -0.02850
Cu14 0.00027 0.00042 0.00067
Cu15 -0.00143 0.00124 -0.00274
Cu16 0.00028 -0.00286 0.00106
Cu17 0.00105 -0.00021 0.00012
Cu18 -0.00130 -0.00165 0.00083
As1 0.00452 0.03723 -0.00401
As2 -0.00016 0.00018 0.00221
As3 0.00170 0.00096 0.00245
Ta1 0.00142 -0.00440 -0.00284

O5 moved by 0.00493 -0.01416 0.00009
O1 0.00119 0.00615 -0.00216
O2 -0.00062 -0.00121 0.00146
O3 0.00166 -0.02067 -0.00191
O4 -0.01643 -0.00935 0.00166
O5 -0.02328 0.06201 -0.03434
O6 -0.00004 -0.00159 0.00090
O7 0.00705 0.00522 0.00131
O8 0.00090 0.00190 0.00594
O9 -0.00043 0.00191 -0.00003
O10 -0.00367 -0.00061 0.00867
O11 0.01083 0.00744 -0.00545
O12 0.00015 0.00310 -0.00156
O13 -0.00382 0.00251 0.00295
O14 -0.00157 0.00088 -0.00233
O15 -0.00201 0.00104 -0.00233
O16 0.00337 -0.00018 0.00192
O17 0.00043 0.00226 0.00049
O18 0.00088 -0.00306 0.00220
O19 0.00180 -0.00159 -0.00051
O20 0.00174 0.00076 -0.00839
O21 0.00268 -0.00614 0.00029
O22 0.00447 -0.00307 -0.00160
O23 0.00332 -0.00882 -0.00089
O24 0.00071 -0.00165 0.00214
P1 -0.00203 -0.00104 -0.00115
V1 -0.00242 0.01052 0.00171
Cu1 0.00035 0.00080 0.00158
Cu2 -0.00164 0.00020 0.00048
Cu3 -0.00149 0.00065 -0.00203
Cu4 0.00205 -0.00178 -0.00336
Cu5 0.00068 -0.00175 0.00017
Cu6 0.00077 0.00164 0.00122
Cu7 0.00209 -0.00082 -0.00053
Cu8 -0.00023 0.00265 -0.00137
Cu9 -0.00054 -0.00008 -0.00023
Cu10 -0.00089 -0.00042 0.00154
Cu11 -0.00043 -0.00090 -0.00136
Cu12 0.00106 0.00059 -0.00101
Cu13 0.02162 -0.01046 0.02846
Cu14 -0.00239 0.00406 0.00004
Cu15 0.00148 0.00222 0.00082
Cu16 -0.00045 -0.00348 0.00080
Cu17 -0.00224 0.00008 -0.00007
Cu18 -0.00008 -0.00043 0.00100
As1 -0.00463 -0.03834 0.00461
As2 -0.00195 -0.00118 -0.00157
As3 0.00201 0.00240 0.00197
Ta1 -0.00003 -0.00240 -0.00014

O5 moved by -0.00369 -0.00564 0.01340
O1 0.00105 0.00635 -0.00161
O2 0.00012 -0.00158 0.00297
O3 0.00127 -0.00986 -0.00301
O4 -0.00847 -0.00949 -0.00137
O5 0.13072 0.09430 -0.12246
O6 0.00027 -0.00197 0.00292
O7 0.01304 0.00401 -0.00012
O8 0.00525 -0.00692 0.02085
O9 -0.00063 0.00250 0.00049
O10 -0.00231 -0.00055 0.01018
O11 -0.02115 -0.00198 0.00511
O12 -0.00095 0.00273 -0.00268
O13 -0.00345 0.00185 0.00181
O14 -0.00088 -0.00040 -0.00850
O15 -0.00346 0.00024 -0.00296
O16 0.00364 0.00008 0.00253
O17 0.00000 -0.00201 0.00655
O18 0.00316 -0.00342 0.00070
O19 -0.00249 -0.00294 -0.00272
O20 0.00072 0.00016 -0.00882
O21 0.00263 -0.00454 -0.00184
O22 0.00452 -0.00177 -0.00033
O23 -0.00426 0.00616 -0.00488
O24 0.00091 -0.00151 0.00306
P1 -0.00037 0.00098 0.00103
V1 0.00169 0.00553 0.00907
Cu1 0.00138 -0.00171 0.00183
Cu2 -0.00054 0.00059 0.00173
Cu3 -0.00125 0.00069 -0.00222
Cu4 0.00106 0.00114 -0.00430
Cu5 -0.00035 0.00090 0.00066
Cu6 -0.00096 -0.00072 -0.00454
Cu7 0.00139 -0.00042 0.00003
Cu8 0.00024 0.00286 -0.00167
Cu9 -0.00025 -0.00045 -0.00046
Cu10 -0.00146 -0.00056 0.00123
Cu11 -0.00093 -0.00234 -0.00037
Cu12 0.00108 0.00089 -0.00083
Cu13 0.03834 -0.01097 0.06781
Cu14 -0.00187 0.00363 -0.00195
Cu15 0.00032 0.00275 0.00085
Cu16 -0.00136 -0.00313 0.00127
Cu17 0.00279 -0.00006 -0.00063
Cu18 -0.00043 -0.00011 0.00080
As1 -0.15124 -0.06798 0.04552
As2 -0.00564 0.00169 -0.00801
As3 0.00156 0.00044 -0.00097
Ta1 -0.00245 -0.00311 -0.00173

O5 moved by 0.00369 0.00564 -0.01340
O1 0.00121 0.00623 -0.00213
O2 -0.00145 -0.00139 -0.00113
O3 -0.00388 0.00551 0.00548
O4 0.00789 0.00672 0.00155
O5 -0.13265 -0.09136 0.12001
O6 0.00034 -0.00182 -0.00457
O7 -0.01598 -0.00472 -0.00310
O8 -0.00169 0.00688 -0.01837
O9 -0.00010 0.00122 -0.00127
O10 -0.00527 -0.00091 0.00613
O11 0.02141 0.00527 -0.00317
O12 0.00150 0.00442 -0.00023
O13 -0.00393 0.00284 0.00435
O14 0.00310 -0.00389 0.00515
O15 0.00244 0.00332 -0.00138
O16 0.00244 -0.00011 0.00141
O17 0.00074 0.00403 -0.00662
O18 0.00012 -0.00315 0.00171
O19 0.00236 -0.00194 0.00302
O20 0.00651 0.00201 -0.00617
O21 -0.00582 0.00843 0.00575
O22 0.00469 -0.00409 -0.00291
O23 0.00031 -0.00567 0.00132
O24 -0.00011 -0.00238 0.00021
P1 -0.00563 -0.00204 -0.00531
V1 -0.00104 -0.00450 -0.01048
Cu1 0.00159 0.00083 0.00028
Cu2 -0.00262 0.00222 0.00247
Cu3 -0.00155 0.00048 -0.00164
Cu4 0.00091 -0.00389 0.00310
Cu5 -0.00018 -0.00226 -0.00135
Cu6 0.00033 0.00175 0.00695
Cu7 -0.00071 -0.00195 0.00202
Cu8 -0.00127 0.00259 -0.00054
Cu9 -0.00012 0.00072 0.00186
Cu10 0.00118 -0.00310 -0.00254
Cu11 0.00148 0.00249 0.00085
Cu12 0.00023 -0.00165 -0.00101
Cu13 -0.04029 0.01068 -0.07087
Cu14 -0.00025 0.00086 0.00267
Cu15 -0.00028 0.00068 -0.00276
Cu16 0.00118 -0.00321 0.00059
Cu17 -0.00410 -0.00012 0.00068
Cu18 -0.00095 -0.00197 0.00104
As1 0.15846 0.06940 -0.04380
As2 0.00343 -0.00273 0.00857
As3 0.00213 0.00291 0.00541
Ta1 0.00387 -0.00366 -0.00120

O6 moved by 0.01500 0.00004 0.00004
O1 0.00092 0.00824 -0.00185
O2 0.01585 -0.00750 -0.02324
O3 -0.00106 -0.00149 0.00104
O4 -0.00351 0.00112 -0.01005
O5 0.00002 0.00222 -0.00184
O6 -0.19766 0.03911 0.10340
O7 -0.00262 0.00185 -0.00453
O8 -0.00377 0.00275 0.01148
O9 0.01134 -0.00207 0.00825
O10 -0.00143 0.00001 0.00893
O11 -0.00222 0.00196 -0.00044
O12 -0.00066 0.00319 -0.00223
O13 -0.00490 0.00477 0.00425
O14 0.00166 -0.00357 -0.00142
O15 -0.00068 0.00177 -0.00202
O16 0.00426 -0.00164 0.00246
O17 -0.00271 -0.00196 -0.00271
O18 0.00428 -0.00583 0.00343
O19 0.00003 -0.00204 0.00063
O20 -0.00236 0.00075 -0.00991
O21 -0.00906 0.00246 0.00580
O22 0.00513 -0.00151 -0.00178
O23 -0.00190 0.00021 -0.00058
O24 0.00159 -0.00320 0.00338
P1 -0.00187 -0.00013 -0.00311
V1 0.00176 -0.00031 -0.00540
Cu1 0.00250 -0.00182 0.00061
Cu2 -0.00172 -0.00108 0.00449
Cu3 -0.00150 0.00159 -0.00272
Cu4 0.00141 -0.00236 -0.00120
Cu5 -0.00032 -0.00082 -0.00063
Cu6 -0.00030 0.00137 0.00039
Cu7 0.03709 -0.00463 0.03196
Cu8 -0.00089 0.00192 -0.00254
Cu9 0.00061 0.00046 0.00074
Cu10 -0.00078 -0.00127 0.00049
Cu11 0.05681 0.01041 -0.01616
Cu12 -0.00024 0.00021 0.00255
Cu13 0.00000 0.00005 0.00014
Cu14 -0.00124 0.00294 0.00088
Cu15 0.00143 0.00239 -0.00018
Cu16 -0.00005 -0.00336 0.00072
Cu17 0.00114 -0.00227 -0.00066
Cu18 -0.00103 -0.00070 0.00078
As1 0.00169 -0.00298 0.00249
As2 0.09807 -0.04147 -0.10351
As3 -0.00030 0.00531 0.00181
Ta1 -0.00284 -0.00308 -0.00237

O6 moved by -0.01500 -0.00004 -0.00004
O1 0.00133 0.00440 -0.00188
O2 -0.01587 0.00457 0.02381
O3 -0.00156 -0.00290 0.00146
O4 0.00266 -0.00430 0.00987
O5 0.00087 0.00181 -0.00172
O6 0.20137 -0.03999 -0.10458
O7 -0.00048 -0.00247 0.00116
O8 0.00721 -0.00246 -0.00986
O9 -0.01221 0.00584 -0.00911
O10 -0.00621 -0.00150 0.00737
O11 0.00131 0.00146 0.00291
O12 0.00120 0.00397 -0.00068
O13 -0.00252 -0.00011 0.00189
O14 0.00075 -0.00069 -0.00183
O15 -0.00028 0.00183 -0.00236
O16 0.00183 0.00160 0.00148
O17 0.00336 0.00362 0.00249
O18 -0.00102 -0.00066 -0.00090
O19 -0.00013 -0.00287 -0.00030
O20 0.00966 0.00147 -0.00487
O21 0.00569 0.00142 -0.00166
O22 0.00408 -0.00434 -0.00142
O23 -0.00204 0.00024 -0.00301
O24 -0.00077 -0.00066 -0.00009
P1 -0.00416 -0.00091 -0.00116
V1 -0.00116 0.00127 0.00395
Cu1 0.00046 0.00090 0.00152
Cu2 -0.00143 0.00380 -0.00024
Cu3 -0.00131 -0.00057 -0.00117
Cu4 0.00053 -0.00018 -0.00013
Cu5 -0.00019 -0.00053 -0.00009
Cu6 -0.00031 -0.00036 0.00199
Cu7 -0.03503 0.00207 -0.02812
Cu8 -0.00014 0.00356 0.00036
Cu9 -0.00104 -0.00015 0.00058
Cu10 0.00044 -0.00239 -0.00170
Cu11 -0.06161 -0.01115 0.01881
Cu12 0.00151 -0.00091 -0.00427
Cu13 0.00054 -0.00054 -0.00013
Cu14 -0.00089 0.00155 -0.00012
Cu15 -0.00133 0.00114 -0.00182
Cu16 -0.00010 -0.00297 0.00117
Cu17 -0.00235 0.00218 0.00068
Cu18 -0.00034 -0.00141 0.00106
As1 0.00144 0.00325 -0.00222
As2 -0.10006 0.03882 0.10097
As3 0.00400 -0.00201 0.00256
Ta1 0.00429 -0.00372 -0.00064

O6 moved by -0.00493 0.01416 -0.00009
O1 0.00358 0.00924 -0.00409
O2 -0.00259 -0.00415 0.00435
O3 -0.00145 -0.00242 0.00194
O4 0.00123 -0.00390 0.00170
O5 0.00063 0.00166 -0.00196
O6 0.10181 -0.11014 -0.11840
O7 -0.00123 -0.00131 -0.00105
O8 0.00522 -0.00443 -0.00579
O9 -0.00490 0.00275 -0.00355
O10 -0.00256 -0.00081 0.00799
O11 0.00068 0.00363 -0.00157
O12 0.00018 0.00370 0.00001
O13 -0.00059 0.00932 0.01151
O14 0.00237 -0.00055 -0.00182
O15 -0.00017 0.00181 -0.00026
O16 0.00165 0.00031 0.00215
O17 -0.00659 0.01478 0.01916
O18 -0.00530 0.00212 -0.00459
O19 -0.00049 -0.00077 0.00074
O20 0.00577 -0.00157 -0.00636
O21 0.00104 -0.00021 0.00092
O22 0.00330 -0.00215 -0.00152
O23 -0.00161 -0.00023 -0.00299
O24 -0.00065 -0.00132 0.00047
P1 -0.00071 -0.00275 -0.00750
V1 -0.00015 0.00026 -0.00043
Cu1 0.00094 0.00076 0.00174
Cu2 -0.00166 0.00215 0.00203
Cu3 0.00004 -0.00229 -0.00185
Cu4 0.00032 -0.00053 -0.00026
Cu5 -0.00154 -0.00066 -0.00026
Cu6 -0.00051 0.00000 0.00256
Cu7 -0.01550 0.00862 -0.01315
Cu8 -0.00058 0.00329 -0.00067
Cu9 -0.00157 -0.00032 0.00048
Cu10 -0.00014 -0.00188 -0.00118
Cu11 -0.00928 0.00262 0.00447
Cu12 0.00099 -0.00045 -0.00210
Cu13 -0.00030 -0.00039 0.00019
Cu14 -0.00042 0.00032 -0.00246
Cu15 -0.00156 0.00183 0.00103
Cu16 0.00002 -0.00311 0.00089
Cu17 -0.00058 0.00054 0.00171
Cu18 -0.00087 -0.00122 0.00062
As1 0.00039 0.00287 0.00173
As2 -0.07151 0.08023 0.11404
As3 0.00557 0.00114 0.00172
Ta1 -0.00071 -0.00640 -0.00027

O6 moved by 0.00493 -0.01416 0.00009
O1 -0.00128 0.00342 0.00033
O2 0.00150 0.00137 -0.00268
O3 -0.00118 -0.00197 0.00057
O4 -0.00206 0.00064 -0.00184
O5 0.00024 0.00237 -0.00159
O6 -0.10416 0.10671 0.12316
O7 -0.00186 0.00067 -0.00226
O8 -0.00176 0.00471 0.00747
O9 0.00416 0.00094 0.00282
O10 -0.00507 -0.00066 0.00834
O11 -0.00162 -0.00026 0.00409
O12 0.00037 0.00346 -0.00294
O13 -0.00669 -0.00447 -0.00521
O14 0.00004 -0.00369 -0.00144
O15 -0.00079 0.00178 -0.00409
O16 0.00445 -0.00033 0.00180
O17 0.00766 -0.01394 -0.02030
O18 0.00843 -0.00856 0.00700
O19 0.00040 -0.00412 -0.00040
O20 0.00157 0.00378 -0.00851
O21 -0.00430 0.00403 0.00303
O22 0.00593 -0.00371 -0.00169
O23 -0.00232 0.00068 -0.00060
O24 0.00146 -0.00257 0.00283
P1 -0.00529 0.00169 0.00321
V1 0.00078 0.00076 -0.00098
Cu1 0.00198 -0.00166 0.00042
Cu2 -0.00151 0.00062 0.00217
Cu3 -0.00285 0.00370 -0.00201
Cu4 0.00162 -0.00203 -0.00106
Cu5 0.00102 -0.00070 -0.00043
Cu6 -0.00010 0.00100 -0.00018
Cu7 0.01613 -0.01066 0.01513
Cu8 -0.00046 0.00217 -0.00153
Cu9 0.00119 0.00062 0.00086
Cu10 -0.00019 -0.00177 -0.00004
Cu11 0.01022 -0.00235 -0.00403
Cu12 0.00028 -0.00030 0.00028
Cu13 0.00086 -0.00009 -0.00016
Cu14 -0.00174 0.00420 0.00334
Cu15 0.00169 0.00168 -0.00303
Cu16 -0.00017 -0.00323 0.00099
Cu17 -0.00063 -0.00068 -0.00174
Cu18 -0.00049 -0.00088 0.00122
As1 0.00275 -0.00257 -0.00148
As2 0.07150 -0.08167 -0.11868
As3 -0.00184 0.00225 0.00265
Ta1 0.00215 -0.00041 -0.00274

O6 moved by -0.00369 -0.00564 0.01340
O1 0.00029 0.00321 -0.00184
O2 -0.01798 0.00320 0.01006
O3 -0.00100 -0.00299 0.00075
O4 -0.00553 -0.00913 0.02401
O5 -0.00057 0.00006 0.00087
O6 0.12483 -0.05308 -0.26904
O7 -0.00046 -0.00359 0.00236
O8 -0.00361 0.00881 0.01459
O9 -0.00183 0.00210 -0.00473
O10 -0.00480 -0.00098 0.00701
O11 -0.00210 -0.00222 0.00530
O12 0.00106 0.00410 -0.00013
O13 -0.00355 0.00762 0.00548
O14 0.00130 -0.00238 -0.00337
O15 0.00110 0.00225 -0.00012
O16 0.00170 0.00206 0.00099
O17 0.00238 0.00259 -0.00299
O18 0.00458 -0.00457 0.00157
O19 -0.00037 -0.00149 0.00163
O20 0.00481 0.00253 -0.01223
O21 0.00124 0.00358 -0.00011
O22 0.00510 -0.00407 -0.00274
O23 -0.00256 0.00070 -0.00150
O24 0.00030 -0.00163 0.00101
P1 -0.00308 -0.00125 -0.00673
V1 0.00191 0.00048 -0.00267
Cu1 0.00082 0.00043 0.00109
Cu2 -0.00114 0.00350 0.00002
Cu3 -0.00175 -0.00121 0.00000
Cu4 0.00074 -0.00320 -0.00282
Cu5 -0.00038 -0.00039 0.00009
Cu6 -0.00110 0.00213 -0.00077
Cu7 0.01461 -0.00877 0.03368
Cu8 -0.00206 0.00237 -0.00141
Cu9 0.00174 -0.00025 0.00546
Cu10 0.00054 -0.00355 -0.00306
Cu11 -0.02970 -0.00615 0.01677
Cu12 0.00126 -0.00082 -0.00377
Cu13 0.00014 -0.00060 -0.00031
Cu14 -0.00128 0.00238 0.00023
Cu15 -0.00069 0.00230 -0.00063
Cu16 -0.00012 -0.00324 0.00031
Cu17 -0.00052 -0.00015 0.00060
Cu18 -0.00093 -0.00115 0.00074
As1 0.00369 0.00816 -0.00626
As2 -0.08903 0.05371 0.18694
As3 -0.00071 0.00140 0.00450
Ta1 0.00269 -0.00283 0.00120

O6 moved by 0.00369 0.00564 -0.01340
O1 0.00200 0.00951 -0.00191
O2 0.01800 -0.00637 -0.00874
O3 -0.00163 -0.00142 0.00176
O4 0.00449 0.00575 -0.02350
O5 0.00144 0.00398 -0.00450
O6 -0.13124 0.05711 0.27879
O7 -0.00261 0.00295 -0.00572
O8 0.00707 -0.00892 -0.01445
O9 0.00117 0.00156 0.00411
O10 -0.00281 -0.00049 0.00933
O11 0.00118 0.00555 -0.00281
O12 -0.00052 0.00307 -0.00277
O13 -0.00385 -0.00295 0.00063
O14 0.00112 -0.00190 0.00014
O15 -0.00208 0.00133 -0.00429
O16 0.00438 -0.00209 0.00294
O17 -0.00164 -0.00093 0.00301
O18 -0.00138 -0.00195 0.00097
O19 0.00028 -0.00340 -0.00131
O20 0.00265 -0.00030 -0.00265
O21 -0.00468 0.00030 0.00406
O22 0.00410 -0.00178 -0.00048
O23 -0.00139 -0.00026 -0.00210
O24 0.00053 -0.00227 0.00229
P1 -0.00295 0.00017 0.00248
V1 -0.00123 0.00055 0.00132
Cu1 0.00216 -0.00137 0.00102
Cu2 -0.00206 -0.00078 0.00422
Cu3 -0.00107 0.00243 -0.00390
Cu4 0.00113 0.00082 0.00161
Cu5 -0.00015 -0.00099 -0.00081
Cu6 0.00054 -0.00127 0.00319
Cu7 -0.01285 0.00643 -0.03020
Cu8 0.00112 0.00310 -0.00079
Cu9 -0.00225 0.00054 -0.00425
Cu10 -0.00087 -0.00012 0.00183
Cu11 0.02874 0.00633 -0.01582
Cu12 0.00000 0.00012 0.00202
Cu13 0.00042 0.00010 0.00034
Cu14 -0.00085 0.00211 0.00052
Cu15 0.00081 0.00121 -0.00136
Cu16 -0.00004 -0.00310 0.00157
Cu17 -0.00071 0.00011 -0.00059
Cu18 -0.00044 -0.00094 0.00110
As1 -0.00057 -0.00780 0.00655
As2 0.09329 -0.06174 -0.19851
As3 0.00448 0.00202 -0.00011
Ta1 -0.00126 -0.00403 -0.00422

O7 moved by 0.01500 0.00004 0.00004
O1 -0.00260 0.00582 -0.00200
O2 -0.00237 -0.00129 0.00403
O3 -0.00177 -0.00182 0.00112
O4 -0.00171 -0.00329 0.00216
O5 0.01482 -0.00166 0.01656
O6 -0.00079 -0.00193 0.00004
O7 -0.15488 0.07017 -0.12911
O8 0.00292 0.00142 -0.00148
O9 -0.00037 0.00199 0.00114
O10 -0.00384 -0.00091 0.00906
O11 -0.00551 0.00329 -0.00610
O12 0.00346 0.00010 -0.00453
O13 -0.00181 0.00121 0.00121
O14 0.00081 -0.00213 -0.00271
O15 0.00088 0.00046 -0.00180
O16 0.00025 0.00123 0.00161
O17 -0.00009 0.00084 -0.00022
O18 0.00272 -0.00312 0.00197
O19 0.00757 -0.00773 -0.00568
O20 0.00554 0.00357 -0.00868
O21 -0.00066 0.00099 0.00181
O22 0.00456 -0.00275 0.00012
O23 -0.00136 0.00240 -0.00235
O24 0.00746 0.00364 0.01286
P1 -0.00550 0.00321 -0.00269
V1 -0.00158 -0.00127 0.00040
Cu1 0.00199 -0.00007 0.00168
Cu2 0.01448 -0.01370 -0.01705
Cu3 -0.00147 0.00075 -0.00185
Cu4 0.00231 -0.00147 0.00082
Cu5 -0.00068 -0.00080 -0.00064
Cu6 0.00010 0.00048 0.00239
Cu7 0.00089 -0.00081 0.00088
Cu8 0.00023 0.00312 -0.00084
Cu9 -0.00033 0.00006 0.00017
Cu10 0.00000 -0.00297 -0.00071
Cu11 0.00026 0.00044 -0.00093
Cu12 0.00593 -0.01138 0.00473
Cu13 -0.00136 0.00023 -0.00289
Cu14 -0.00097 0.00167 0.00053
Cu15 0.00101 0.00140 -0.00063
Cu16 -0.00180 -0.00244 0.00109
Cu17 -0.00084 -0.00068 0.00136
Cu18 -0.00042 -0.00217 0.00108
As1 0.11300 -0.04411 0.12801
As2 0.00207 -0.00046 0.00111
As3 -0.00062 0.00324 -0.00288
Ta1 0.00002 -0.00283 -0.00215

O7 moved by -0.01500 -0.00004 -0.00004
O1 0.00484 0.00686 -0.00160
O2 0.00101 -0.00167 -0.00225
O3 -0.00086 -0.00261 0.00141
O4 0.00091 0.00045 -0.00244
O5 -0.01536 0.00563 -0.02123
O6 0.00136 -0.00187 -0.00174
O7 0.15408 -0.07415 0.13366
O8 0.00057 -0.00130 0.00345
O9 -0.00037 0.00173 -0.00194
O10 -0.00376 -0.00055 0.00724
O11 0.00475 0.00012 0.00827
O12 -0.00291 0.00704 0.00164
O13 -0.00559 0.00347 0.00498
O14 0.00160 -0.00211 -0.00058
O15 -0.00185 0.00316 -0.00254
O16 0.00580 -0.00137 0.00235
O17 0.00081 0.00122 0.00012
O18 0.00051 -0.00343 0.00053
O19 -0.00752 0.00278 0.00591
O20 0.00174 -0.00136 -0.00631
O21 -0.00251 0.00289 0.00213
O22 0.00464 -0.00311 -0.00334
O23 -0.00258 -0.00194 -0.00119
O24 -0.00653 -0.00735 -0.00941
P1 -0.00051 -0.00428 -0.00166
V1 0.00225 0.00231 -0.00186
Cu1 0.00097 -0.00085 0.00044
Cu2 -0.01716 0.01649 0.02113
Cu3 -0.00134 0.00042 -0.00203
Cu4 -0.00032 -0.00100 -0.00221
Cu5 0.00016 -0.00055 -0.00006
Cu6 -0.00073 0.00051 -0.00009
Cu7 -0.00020 -0.00156 0.00116
Cu8 -0.00122 0.00230 -0.00133
Cu9 -0.00005 0.00023 0.00125
Cu10 -0.00030 -0.00069 -0.00060
Cu11 0.00029 -0.00030 0.00143
Cu12 -0.00469 0.01115 -0.00662
Cu13 0.00196 -0.00078 0.00309
Cu14 -0.00115 0.00281 0.00018
Cu15 -0.00095 0.00204 -0.00131
Cu16 0.00184 -0.00384 0.00082
Cu17 -0.00037 0.00056 -0.00131
Cu18 -0.00096 0.00007 0.00076
As1 -0.11188 0.04688 -0.13428
As2 -0.00426 -0.00057 -0.00052
As3 0.00437 0.00016 0.00733
Ta1 0.00141 -0.00403 -0.00080

O7 moved by -0.00493 0.01416 -0.00009
O1 0.00439 0.00225 -0.00367
O2 0.00140 -0.00256 -0.00675
O3 -0.00073 0.00267 0.00242
O4 -0.01240 0.01080 -0.02177
O5 -0.00033 -0.00084 -0.00390
O6 0.00273 -0.00218 -0.00421
O7 0.11958 -0.19434 0.10132
O8 0.00288 -0.00200 -0.00193
O9 -0.00020 0.00104 -0.00093
O10 -0.00325 -0.00011 0.00793
O11 0.00356 -0.00243 0.01234
O12 -0.00732 0.01113 0.00551
O13 -0.00607 0.00303 0.00539
O14 0.00100 -0.00202 -0.00072
O15 0.00066 0.00238 -0.00240
O16 0.00445 -0.00542 0.00348
O17 0.00060 0.00087 -0.00015
O18 0.00188 -0.00329 0.00151
O19 -0.00348 -0.00079 0.00258
O20 0.00557 0.00158 -0.00744
O21 -0.00374 0.00267 0.00322
O22 0.00465 -0.00302 -0.00174
O23 -0.00363 -0.00047 -0.00205
O24 0.00365 -0.00252 0.00296
P1 0.00151 -0.00070 -0.00276
V1 0.00152 -0.00434 -0.00131
Cu1 0.00106 -0.00128 -0.00030
Cu2 -0.02328 0.04132 0.04497
Cu3 -0.00165 0.00046 -0.00237
Cu4 0.00113 0.00079 -0.00002
Cu5 0.00013 -0.00089 -0.00069
Cu6 -0.00269 0.00162 0.00097
Cu7 -0.00199 -0.00236 0.00322
Cu8 -0.00193 0.00303 -0.00118
Cu9 0.00028 -0.00004 0.00160
Cu10 -0.00030 -0.00136 -0.00088
Cu11 0.00099 -0.00076 0.00394
Cu12 -0.01029 0.07079 -0.02294
Cu13 0.00090 -0.00033 0.00026
Cu14 -0.00061 0.00205 0.00059
Cu15 -0.00118 0.00169 -0.00160
Cu16 0.00128 -0.00297 0.00035
Cu17 0.00028 0.00031 -0.00096
Cu18 -0.00093 -0.00165 0.00059
As1 -0.07955 0.08054 -0.11419
As2 -0.00331 -0.00111 0.00353
As3 0.00227 0.00279 0.00206
Ta1 0.00050 -0.00403 -0.00385

O7 moved by 0.00493 -0.01416 0.00009
O1 -0.00213 0.01042 0.00020
O2 -0.00269 -0.00041 0.00847
O3 -0.00192 -0.00711 0.00008
O4 0.01105 -0.01263 0.02037
O5 0.00077 0.00463 0.00018
O6 -0.00212 -0.00162 0.00244
O7 -0.12040 0.19838 -0.10457
O8 0.00063 0.00215 0.00384
O9 -0.00052 0.00265 0.00016
O10 -0.00433 -0.00133 0.00838
O11 -0.00432 0.00582 -0.01018
O12 0.00798 -0.00404 -0.00848
O13 -0.00132 0.00167 0.00080
O14 0.00140 -0.00222 -0.00256
O15 -0.00160 0.00124 -0.00193
O16 0.00173 0.00517 0.00068
O17 0.00011 0.00121 0.00004
O18 0.00133 -0.00327 0.00100
O19 0.00344 -0.00406 -0.00223
O20 0.00173 0.00061 -0.00754
O21 0.00058 0.00119 0.00071
O22 0.00457 -0.00285 -0.00150
O23 -0.00032 0.00093 -0.00149
O24 -0.00289 -0.00140 0.00027
P1 -0.00760 -0.00041 -0.00159
V1 -0.00087 0.00538 -0.00015
Cu1 0.00191 0.00038 0.00245
Cu2 0.01941 -0.03719 -0.03858
Cu3 -0.00115 0.00072 -0.00151
Cu4 0.00090 -0.00325 -0.00136
Cu5 -0.00065 -0.00047 -0.00002
Cu6 0.00213 -0.00061 0.00137
Cu7 0.00261 -0.00002 -0.00111
Cu8 0.00090 0.00242 -0.00101
Cu9 -0.00066 0.00032 -0.00017
Cu10 0.00001 -0.00235 -0.00046
Cu11 -0.00037 0.00089 -0.00333
Cu12 0.01275 -0.07798 0.02385
Cu13 -0.00032 -0.00018 -0.00019
Cu14 -0.00150 0.00240 0.00012
Cu15 0.00125 0.00176 -0.00035
Cu16 -0.00161 -0.00343 0.00151
Cu17 -0.00148 -0.00043 0.00102
Cu18 -0.00045 -0.00044 0.00124
As1 0.08054 -0.08043 0.11082
As2 0.00109 0.00008 -0.00290
As3 0.00148 0.00060 0.00239
Ta1 0.00088 -0.00292 0.00084

O7 moved by -0.00369 -0.00564 0.01340
O1 0.00310 0.01009 -0.00580
O2 -0.00329 -0.00595 0.01727
O3 -0.00173 -0.00456 0.00014
O4 0.00985 -0.01585 0.00857
O5 0.00043 0.00371 -0.00528
O6 -0.00282 -0.00207 0.00331
O7 -0.10249 0.10338 -0.28086
O8 -0.00178 -0.00293 0.00644
O9 -0.00047 0.00258 0.00057
O10 -0.00452 -0.00075 0.00819
O11 0.01003 -0.00054 0.01636
O12 0.00167 0.00241 -0.00499
O13 -0.00325 0.00271 0.00233
O14 0.00163 -0.00252 -0.00101
O15 -0.00227 0.00226 -0.00359
O16 0.00404 0.00251 0.00001
O17 -0.00103 -0.00065 0.00287
O18 0.00288 -0.00309 0.00275
O19 -0.00219 0.00005 0.00014
O20 0.00173 -0.00007 -0.00799
O21 0.00102 0.00082 -0.00016
O22 0.00467 -0.00131 0.00012
O23 -0.00190 0.00026 -0.00277
O24 0.00669 0.00091 0.00551
P1 -0.00272 -0.00374 0.00013
V1 -0.00002 0.00349 0.00213
Cu1 0.00151 -0.00215 0.00149
Cu2 -0.01965 0.01897 0.04418
Cu3 -0.00157 0.00047 -0.00257
Cu4 0.00190 -0.00236 -0.00063
Cu5 -0.00023 -0.00083 -0.00034
Cu6 0.00010 0.00065 0.00205
Cu7 0.00241 0.00002 -0.00082
Cu8 0.00070 0.00241 -0.00088
Cu9 -0.00156 0.00023 -0.00130
Cu10 -0.00130 -0.00012 0.00375
Cu11 -0.00022 0.00073 -0.00270
Cu12 0.00682 -0.04290 0.02012
Cu13 0.00057 -0.00023 0.00009
Cu14 -0.00124 0.00189 -0.00015
Cu15 -0.00196 0.00148 -0.00375
Cu16 -0.00195 -0.00415 0.00222
Cu17 0.00150 -0.00005 -0.00146
Cu18 -0.00043 -0.00123 0.00143
As1 0.09259 -0.06708 0.18811
As2 0.00306 0.00396 -0.00683
As3 0.00124 0.00177 -0.00243
Ta1 0.00040 -0.00266 -0.00395

O7 moved by 0.00369 0.00564 -0.01340
O1 -0.00089 0.00272 0.00217
O2 0.00193 0.00284 -0.01512
O3 -0.00090 0.00018 0.00240
O4 -0.01139 0.01391 -0.00920
O5 0.00004 0.00020 0.00183
O6 0.00339 -0.00171 -0.00506
O7 0.10970 -0.10785 0.28867
O8 0.00519 0.00303 -0.00448
O9 -0.00024 0.00111 -0.00133
O10 -0.00310 -0.00071 0.00813
O11 -0.01124 0.00382 -0.01578
O12 -0.00120 0.00478 0.00220
O13 -0.00416 0.00198 0.00388
O14 0.00075 -0.00173 -0.00228
O15 0.00132 0.00133 -0.00075
O16 0.00215 -0.00280 0.00394
O17 0.00175 0.00273 -0.00305
O18 0.00035 -0.00347 -0.00024
O19 0.00213 -0.00496 0.00024
O20 0.00561 0.00230 -0.00700
O21 -0.00418 0.00305 0.00409
O22 0.00453 -0.00459 -0.00338
O23 -0.00207 0.00019 -0.00078
O24 -0.00590 -0.00478 -0.00231
P1 -0.00326 0.00274 -0.00446
V1 0.00063 -0.00250 -0.00359
Cu1 0.00143 0.00132 0.00061
Cu2 0.01613 -0.01493 -0.03841
Cu3 -0.00123 0.00070 -0.00131
Cu4 0.00010 -0.00010 -0.00074
Cu5 -0.00028 -0.00053 -0.00036
Cu6 -0.00062 0.00036 0.00029
Cu7 -0.00177 -0.00242 0.00291
Cu8 -0.00174 0.00306 -0.00132
Cu9 0.00117 0.00005 0.00270
Cu10 0.00102 -0.00364 -0.00516
Cu11 0.00083 -0.00059 0.00329
Cu12 -0.00481 0.04018 -0.02133
Cu13 0.00002 -0.00027 -0.00004
Cu14 -0.00088 0.00259 0.00087
Cu15 0.00222 0.00194 0.00192
Cu16 0.00180 -0.00220 -0.00036
Cu17 -0.00285 -0.00009 0.00155
Cu18 -0.00096 -0.00088 0.00040
As1 -0.09885 0.07116 -0.19960
As2 -0.00520 -0.00499 0.00745
As3 0.00248 0.00162 0.00689
Ta1 0.00104 -0.00415 0.00104

O8 moved by 0.01500 0.00004 0.00004
O1 0.00058 0.00721 -0.00183
O2 0.01426 -0.00429 0.02028
O3 -0.00490 -0.00253 0.00090
O4 -0.00084 -0.00175 -0.00039
O5 -0.00167 0.00218 0.00165
O6 -0.00523 -0.00015 -0.00741
O7 -0.00033 0.00126 -0.00461
O8 -0.14242 0.06715 -0.12215
O9 0.00827 -0.00317 -0.00727
O10 -0.00219 0.00225 0.00658
O11 -0.00171 0.00164 0.00201
O12 0.00207 0.00376 -0.00090
O13 -0.00390 0.00269 0.00508
O14 0.00212 -0.00326 -0.00153
O15 0.00478 0.00586 0.00683
O16 0.00416 0.00194 0.00172
O17 -0.00144 -0.00215 0.00314
O18 0.00453 -0.00711 -0.00221
O19 0.00022 -0.00257 0.00194
O20 0.00350 0.00097 -0.00682
O21 -0.00208 0.00205 0.00079
O22 0.00611 -0.00358 -0.00316
O23 -0.00480 0.00250 -0.00253
O24 0.00179 -0.00298 0.00169
P1 -0.00592 0.00079 -0.00761
V1 -0.00006 0.00071 -0.00116
Cu1 0.00144 -0.00035 0.00104
Cu2 -0.00086 0.00113 0.00371
Cu3 -0.00078 0.00083 -0.00140
Cu4 0.01571 -0.01542 -0.01644
Cu5 -0.00049 -0.00081 -0.00051
Cu6 0.00459 -0.00821 0.00573
Cu7 0.00131 -0.00159 0.00136
Cu8 -0.00256 0.00339 -0.00154
Cu9 -0.00216 0.00046 -0.00235
Cu10 0.00000 -0.00243 -0.00039
Cu11 -0.00005 -0.00034 0.00179
Cu12 0.00177 -0.00038 0.00038
Cu13 0.00012 -0.00028 -0.00063
Cu14 -0.00087 0.00121 0.00052
Cu15 0.00087 0.00208 -0.00114
Cu16 0.00069 -0.00290 0.00135
Cu17 -0.00073 0.00034 -0.00121
Cu18 -0.00026 -0.00222 0.00105
As1 0.00519 0.00033 0.00130
As2 0.10444 -0.04339 0.12255
As3 -0.00070 0.00501 0.00199
Ta1 -0.00158 -0.00584 -0.00021

O8 moved by -0.01500 -0.00004 -0.00004
O1 0.00168 0.00545 -0.00189
O2 -0.01429 0.00136 -0.01736
O3 0.00229 -0.00196 0.00151
O4 -0.00003 -0.00151 0.00032
O5 0.00255 0.00182 -0.00517
O6 0.00566 -0.00361 0.00597
O7 -0.00269 -0.00187 0.00120
O8 0.14417 -0.06420 0.11685
O9 -0.00917 0.00693 0.00663
O10 -0.00544 -0.00374 0.00976
O11 0.00079 0.00182 0.00041
O12 -0.00152 0.00340 -0.00201
O13 -0.00349 0.00200 0.00110
O14 0.00028 -0.00100 -0.00173
O15 -0.00585 -0.00240 -0.01131
O16 0.00192 -0.00197 0.00222
O17 0.00207 0.00383 -0.00305
O18 -0.00129 0.00058 0.00470
O19 -0.00031 -0.00231 -0.00159
O20 0.00376 0.00122 -0.00814
O21 -0.00108 0.00181 0.00318
O22 0.00311 -0.00227 -0.00007
O23 0.00089 -0.00195 -0.00104
O24 -0.00096 -0.00093 0.00159
P1 -0.00012 -0.00188 0.00327
V1 0.00073 0.00035 -0.00035
Cu1 0.00153 -0.00058 0.00107
Cu2 -0.00237 0.00159 0.00052
Cu3 -0.00203 0.00033 -0.00248
Cu4 -0.01423 0.01292 0.01519
Cu5 -0.00003 -0.00057 -0.00020
Cu6 -0.00522 0.00890 -0.00337
Cu7 -0.00058 -0.00076 0.00064
Cu8 0.00127 0.00201 -0.00073
Cu9 0.00173 -0.00012 0.00357
Cu10 -0.00032 -0.00123 -0.00084
Cu11 0.00061 0.00048 -0.00134
Cu12 -0.00048 -0.00034 -0.00216
Cu13 0.00044 -0.00020 0.00064
Cu14 -0.00126 0.00327 0.00026
Cu15 -0.00077 0.00138 -0.00084
Cu16 -0.00090 -0.00341 0.00049
Cu17 -0.00046 -0.00046 0.00122
Cu18 -0.00111 0.00013 0.00079
As1 -0.00202 0.00004 -0.00101
As2 -0.10487 0.04028 -0.11606
As3 0.00440 -0.00163 0.00246
Ta1 0.00300 -0.00101 -0.00278

O8 moved by -0.00493 0.01416 -0.00009
O1 0.00148 0.01084 -0.00010
O2 -0.00130 -0.00476 -0.00125
O3 0.00147 -0.00739 -0.00012
O4 -0.00022 -0.00201 -0.00014
O5 0.00285 0.00073 -0.01029
O6 0.00440 -0.00610 0.00991
O7 -0.00060 -0.00247 -0.00423
O8 0.11085 -0.17713 0.09403
O9 -0.00423 0.00320 0.00217
O10 -0.00117 -0.00005 0.00821
O11 0.00199 0.00155 -0.00193
O12 0.00049 0.00377 -0.00094
O13 -0.00362 0.00223 0.00320
O14 -0.00078 -0.00152 -0.00095
O15 0.00163 0.00125 -0.00159
O16 0.00119 -0.00016 0.00188
O17 -0.01023 0.01264 -0.02119
O18 -0.00584 0.00544 0.00952
O19 -0.00012 -0.00316 -0.00074
O20 0.00408 0.00168 -0.00754
O21 -0.00162 0.00189 0.00313
O22 0.00265 -0.00250 0.00054
O23 0.00074 -0.00634 0.00073
O24 0.00179 -0.00169 0.00171
P1 -0.00268 0.00034 -0.00249
V1 -0.00024 0.00125 -0.00411
Cu1 0.00135 -0.00054 0.00069
Cu2 -0.00127 0.00356 0.00267
Cu3 -0.00192 -0.00018 -0.00356
Cu4 -0.01870 0.03753 0.03516
Cu5 0.00007 -0.00090 -0.00087
Cu6 -0.01068 0.05751 -0.01704
Cu7 -0.00087 -0.00106 0.00040
Cu8 0.00112 0.00283 -0.00163
Cu9 0.00051 0.00014 0.00105
Cu10 0.00026 -0.00216 -0.00034
Cu11 0.00113 0.00038 -0.00070
Cu12 -0.00224 0.00063 -0.00116
Cu13 0.00077 -0.00059 0.00103
Cu14 -0.00135 0.00294 0.00007
Cu15 -0.00247 0.00044 0.00127
Cu16 -0.00148 -0.00276 0.00076
Cu17 0.00018 -0.00097 0.00329
Cu18 -0.00079 -0.00139 0.00070
As1 -0.00084 -0.00043 0.00305
As2 -0.07383 0.07943 -0.10096
As3 0.00641 0.00182 0.00113
Ta1 0.00166 -0.00779 -0.00243

O8 moved by 0.00493 -0.01416 0.00009
O1 0.00080 0.00184 -0.00360
O2 0.00033 0.00198 0.00322
O3 -0.00409 0.00291 0.00241
O4 -0.00064 -0.00128 0.00008
O5 -0.00205 0.00328 0.00682
O6 -0.00397 0.00235 -0.01134
O7 -0.00245 0.00182 0.00088
O8 -0.10932 0.17420 -0.09249
O9 0.00346 0.00047 -0.00294
O10 -0.00648 -0.00141 0.00812
O11 -0.00294 0.00190 0.00441
O12 0.00008 0.00340 -0.00196
O13 -0.00378 0.00246 0.00300
O14 0.00320 -0.00272 -0.00230
O15 -0.00256 0.00237 -0.00274
O16 0.00491 0.00013 0.00205
O17 0.01140 -0.01194 0.02235
O18 0.00897 -0.01188 -0.00692
O19 0.00002 -0.00171 0.00108
O20 0.00316 0.00049 -0.00743
O21 -0.00153 0.00198 0.00083
O22 0.00654 -0.00338 -0.00376
O23 -0.00478 0.00700 -0.00448
O24 -0.00100 -0.00220 0.00156
P1 -0.00337 -0.00143 -0.00185
V1 0.00095 -0.00013 0.00264
Cu1 0.00161 -0.00040 0.00143
Cu2 -0.00198 -0.00083 0.00154
Cu3 -0.00089 0.00133 -0.00036
Cu4 0.02132 -0.04149 -0.03867
Cu5 -0.00058 -0.00048 0.00015
Cu6 0.00901 -0.05157 0.01722
Cu7 0.00159 -0.00130 0.00161
Cu8 -0.00200 0.00269 -0.00057
Cu9 -0.00092 0.00017 0.00030
Cu10 -0.00058 -0.00148 -0.00088
Cu11 -0.00059 -0.00024 0.00115
Cu12 0.00347 -0.00137 -0.00066
Cu13 -0.00022 0.00011 -0.00103
Cu14 -0.00078 0.00157 0.00075
Cu15 0.00264 0.00303 -0.00331
Cu16 0.00130 -0.00357 0.00110
Cu17 -0.00142 0.00085 -0.00339
Cu18 -0.00059 -0.00072 0.00116
As1 0.00403 0.00080 -0.00278
As2 0.07353 -0.08016 0.10488
As3 -0.00262 0.00159 0.00331
Ta1 -0.00023 0.00094 -0.00056

O8 moved by -0.00369 -0.00564 0.01340
O1 0.00106 0.00409 -0.00361
O2 0.00045 0.00070 -0.00210
O3 0.00059 0.00066 -0.00282
O4 -0.00186 -0.00349 0.00306
O5 -0.00262 -0.00308 0.01655
O6 0.01029 -0.00365 0.01425
O7 -0.00448 -0.00351 0.00380
O8 -0.09895 0.09661 -0.27291
O9 -0.00312 0.00427 -0.00018
O10 -0.00632 -0.00223 0.00748
O11 -0.00378 0.00154 0.00548
O12 0.00156 0.00377 0.00017
O13 -0.00381 0.00399 0.00516
O14 0.00379 -0.00292 -0.00298
O15 0.00521 0.00402 0.00190
O16 0.00300 0.00039 0.00047
O17 0.01076 -0.01483 0.00962
O18 0.00256 -0.00481 -0.00300
O19 0.00007 -0.00184 0.00173
O20 0.00254 0.00101 -0.00785
O21 -0.00106 0.00166 0.00236
O22 0.00522 -0.00276 -0.00245
O23 -0.00176 0.00380 -0.00424
O24 -0.00124 -0.00179 0.00038
P1 -0.00391 -0.00037 -0.00734
V1 0.00044 0.00115 -0.00225
Cu1 0.00132 -0.00050 0.00038
Cu2 -0.00088 0.00009 0.00237
Cu3 -0.00134 -0.00128 -0.00186
Cu4 -0.01380 0.01247 0.03448
Cu5 -0.00040 -0.00084 -0.00053
Cu6 0.00422 -0.02749 0.01762
Cu7 -0.00152 -0.00151 -0.00172
Cu8 -0.00256 0.00157 0.00030
Cu9 0.00014 0.00004 0.00058
Cu10 -0.00043 -0.00208 -0.00113
Cu11 0.00243 -0.00004 -0.00171
Cu12 0.00055 -0.00031 -0.00035
Cu13 -0.00121 -0.00001 -0.00228
Cu14 -0.00226 0.00457 0.00467
Cu15 0.00245 0.00316 -0.00307
Cu16 0.00111 -0.00346 0.00096
Cu17 -0.00127 0.00065 -0.00295
Cu18 -0.00033 -0.00126 0.00166
As1 0.00610 0.00490 -0.00717
As2 0.09029 -0.06904 0.19283
As3 0.00230 -0.00132 0.00473
Ta1 0.00046 -0.00072 0.00151

O8 moved by 0.00369 0.00564 -0.01340
O1 0.00121 0.00851 -0.00014
O2 -0.00138 -0.00357 0.00383
O3 -0.00317 -0.00527 0.00525
O4 0.00099 0.00021 -0.00305
O5 0.00350 0.00726 -0.02052
O6 -0.00945 0.00001 -0.01418
O7 0.00153 0.00291 -0.00720
O8 0.09267 -0.09240 0.26342
O9 0.00233 -0.00053 -0.00063
O10 -0.00136 0.00071 0.00886
O11 0.00286 0.00189 -0.00301
O12 -0.00100 0.00339 -0.00307
O13 -0.00358 0.00073 0.00106
O14 -0.00139 -0.00133 -0.00028
O15 -0.00619 -0.00043 -0.00621
O16 0.00312 -0.00042 0.00345
O17 -0.00939 0.01559 -0.00919
O18 0.00073 -0.00178 0.00540
O19 -0.00018 -0.00303 -0.00140
O20 0.00474 0.00117 -0.00712
O21 -0.00209 0.00222 0.00161
O22 0.00401 -0.00311 -0.00078
O23 -0.00228 -0.00310 0.00067
O24 0.00203 -0.00209 0.00290
P1 -0.00210 -0.00071 0.00299
V1 0.00022 -0.00013 0.00069
Cu1 0.00165 -0.00043 0.00173
Cu2 -0.00235 0.00261 0.00185
Cu3 -0.00144 0.00234 -0.00202
Cu4 0.01599 -0.01605 -0.03716
Cu5 -0.00013 -0.00054 -0.00019
Cu6 -0.00544 0.02998 -0.01587
Cu7 0.00206 -0.00081 0.00360
Cu8 0.00151 0.00390 -0.00250
Cu9 -0.00055 0.00026 0.00078
Cu10 0.00012 -0.00158 -0.00012
Cu11 -0.00172 0.00019 0.00212
Cu12 0.00062 -0.00042 -0.00146
Cu13 0.00178 -0.00048 0.00230
Cu14 0.00012 0.00001 -0.00377
Cu15 -0.00230 0.00034 0.00103
Cu16 -0.00127 -0.00289 0.00091
Cu17 0.00003 -0.00077 0.00287
Cu18 -0.00104 -0.00083 0.00019
As1 -0.00298 -0.00454 0.00744
As2 -0.08349 0.06440 -0.18033
As3 0.00140 0.00463 -0.00030
Ta1 0.00100 -0.00608 -0.00449

O9 moved by 0.01500 0.00004 0.00004
O1 0.00193 0.00657 -0.00191
O2 0.01286 0.00077 0.00314
O3 -0.00149 -0.00223 0.00069
O4 -0.00107 -0.00092 -0.00077
O5 0.00037 0.00205 -0.00208
O6 0.01216 -0.00260 0.00049
O7 -0.00155 -0.00015 -0.00172
O8 0.01053 -0.00100 -0.00021
O9 -0.05827 0.01927 0.01940
O10 -0.00361 -0.00346 0.00811
O11 -0.00057 0.00149 0.00075
O12 0.00051 0.00364 -0.00113
O13 -0.00345 0.00226 0.00318
O14 0.00112 -0.00051 -0.00120
O15 -0.00421 0.00241 -0.00150
O16 0.00282 -0.00025 0.00174
O17 0.00090 0.00161 0.00004
O18 0.00300 0.01533 -0.00088
O19 0.00005 -0.00281 -0.00039
O20 0.00184 0.00101 -0.00834
O21 -0.00435 0.00270 -0.00351
O22 0.00253 -0.01136 -0.00348
O23 -0.00313 0.00085 -0.00400
O24 -0.00153 -0.01387 0.00915
P1 -0.00376 -0.00045 -0.00284
V1 0.00325 0.00111 0.00410
Cu1 0.00254 0.00008 0.00274
Cu2 -0.00338 0.00203 0.00133
Cu3 -0.00306 0.00061 -0.00395
Cu4 0.00093 -0.00073 0.00028
Cu5 -0.00114 -0.00079 -0.00004
Cu6 -0.00038 0.00098 0.00339
Cu7 -0.00204 -0.00122 0.00128
Cu8 0.01298 -0.00917 -0.02463
Cu9 -0.00132 -0.00177 0.00109
Cu10 -0.00013 -0.00176 -0.00049
Cu11 -0.00026 -0.00145 0.00275
Cu12 0.00167 -0.00062 -0.00112
Cu13 0.00039 -0.00048 0.00023
Cu14 -0.00074 0.00040 0.00146
Cu15 0.00040 0.00204 -0.00115
Cu16 0.00004 -0.00467 -0.00095
Cu17 -0.00092 -0.00083 -0.00010
Cu18 -0.00101 0.00032 0.00042
As1 0.00104 -0.00025 0.00027
As2 -0.00935 0.00062 0.00074
As3 0.03589 -0.00086 0.00187
Ta1 0.00093 -0.00398 -0.00222

O9 moved by -0.01500 -0.00004 -0.00004
O1 0.00034 0.00604 -0.00182
O2 -0.01459 -0.00380 -0.00136
O3 -0.00114 -0.00217 0.00184
O4 0.00019 -0.00234 0.00067
O5 0.00051 0.00198 -0.00148
O6 -0.01141 -0.00122 -0.00204
O7 -0.00155 -0.00048 -0.00162
O8 -0.00686 0.00108 0.00196
O9 0.05800 -0.01318 -0.02101
O10 -0.00397 0.00197 0.00821
O11 -0.00036 0.00197 0.00168
O12 0.00004 0.00352 -0.00178
O13 -0.00393 0.00242 0.00298
O14 0.00128 -0.00377 -0.00204
O15 0.00324 0.00110 -0.00303
O16 0.00327 0.00020 0.00220
O17 -0.00020 0.00044 -0.00013
O18 0.00045 -0.02133 0.00337
O19 -0.00014 -0.00207 0.00074
O20 0.00539 0.00116 -0.00663
O21 0.00126 0.00115 0.00744
O22 0.00666 0.00573 0.00049
O23 -0.00082 -0.00039 0.00041
O24 0.00231 0.01025 -0.00615
P1 -0.00224 -0.00066 -0.00143
V1 -0.00259 -0.00007 -0.00552
Cu1 0.00042 -0.00100 -0.00065
Cu2 0.00023 0.00076 0.00287
Cu3 0.00023 0.00056 0.00002
Cu4 0.00102 -0.00180 -0.00161
Cu5 0.00063 -0.00055 -0.00067
Cu6 -0.00025 0.00004 -0.00097
Cu7 0.00276 -0.00115 0.00072
Cu8 -0.01445 0.01481 0.02288
Cu9 0.00073 0.00206 0.00045
Cu10 -0.00020 -0.00189 -0.00073
Cu11 0.00083 0.00157 -0.00219
Cu12 -0.00039 -0.00013 -0.00070
Cu13 0.00015 -0.00002 -0.00021
Cu14 -0.00136 0.00405 -0.00072
Cu15 -0.00033 0.00140 -0.00083
Cu16 -0.00019 -0.00167 0.00288
Cu17 -0.00024 0.00072 0.00013
Cu18 -0.00038 -0.00244 0.00144
As1 0.00208 0.00059 0.00002
As2 0.00715 -0.00157 -0.00019
As3 -0.03209 0.00089 0.00293
Ta1 0.00050 -0.00278 -0.00079

O9 moved by -0.00493 0.01416 -0.00009
O1 0.00157 0.00765 -0.00294
O2 -0.00280 -0.00243 0.00018
O3 -0.00149 -0.00341 0.00224
O4 0.00059 -0.00230 0.00165
O5 0.00056 0.00200 -0.00097
O6 -0.00738 -0.00205 -0.00214
O7 -0.00144 -0.00114 -0.00117
O8 -0.00582 0.00012 0.00240
O9 0.03451 -0.41682 -0.00677
O10 -0.00572 0.01186 0.00762
O11 -0.00007 0.00296 0.00289
O12 0.00071 0.00390 -0.00083
O13 -0.00324 0.00269 0.00315
O14 0.00178 -0.00022 -0.00334
O15 0.00105 -0.00295 -0.00172
O16 0.00337 0.00340 0.00158
O17 0.00047 0.00297 -0.00029
O18 0.00809 0.00268 -0.00122
O19 -0.00019 -0.00073 0.00223
O20 0.00569 0.00101 -0.01054
O21 0.00340 -0.00005 -0.00414
O22 0.00319 0.01215 0.00388
O23 -0.00187 0.00056 -0.00319
O24 -0.00186 0.00988 -0.01368
P1 -0.00391 -0.00262 -0.00310
V1 -0.00111 0.00250 0.00185
Cu1 -0.00017 0.00031 -0.00150
Cu2 0.00034 0.00221 0.00273
Cu3 -0.00306 0.00172 -0.00264
Cu4 0.00063 -0.00240 -0.00143
Cu5 0.00205 -0.00062 -0.00186
Cu6 -0.00080 0.00212 0.00239
Cu7 0.00067 -0.00150 0.00213
Cu8 -0.01072 0.02981 0.03839
Cu9 -0.00610 0.00203 0.00570
Cu10 -0.00004 -0.00214 -0.00109
Cu11 0.00325 0.00012 0.00610
Cu12 0.00048 -0.00098 -0.00169
Cu13 0.00096 -0.00005 -0.00022
Cu14 -0.00190 0.00009 0.00114
Cu15 -0.00018 0.00072 0.00001
Cu16 -0.00148 -0.00057 0.00357
Cu17 -0.00140 -0.00009 0.00003
Cu18 0.00068 -0.00347 0.00145
As1 0.00180 0.00051 -0.00175
As2 0.00274 -0.00390 0.00159
As3 -0.01417 0.35540 -0.02677
Ta1 -0.00170 -0.01094 0.00012

O9 moved by 0.00493 -0.01416 0.00009
O1 0.00068 0.00498 -0.00082
O2 0.00150 -0.00054 0.00168
O3 -0.00116 -0.00105 0.00036
O4 -0.00147 -0.00096 -0.00173
O5 0.00030 0.00203 -0.00258
O6 0.00793 -0.00170 0.00050
O7 -0.00167 0.00049 -0.00217
O8 0.00939 0.00003 -0.00054
O9 -0.03627 0.38640 0.01113
O10 -0.00182 -0.01357 0.00859
O11 -0.00084 0.00056 -0.00041
O12 -0.00013 0.00327 -0.00207
O13 -0.00414 0.00199 0.00303
O14 0.00057 -0.00411 0.00015
O15 -0.00194 0.00653 -0.00286
O16 0.00270 -0.00343 0.00233
O17 0.00024 -0.00088 0.00018
O18 -0.00421 -0.00868 0.00363
O19 0.00010 -0.00414 -0.00179
O20 0.00155 0.00116 -0.00448
O21 -0.00646 0.00398 0.00786
O22 0.00549 -0.01643 -0.00591
O23 -0.00211 -0.00008 -0.00044
O24 0.00220 -0.01258 0.01565
P1 -0.00213 0.00146 -0.00128
V1 0.00182 -0.00138 -0.00323
Cu1 0.00300 -0.00118 0.00347
Cu2 -0.00342 0.00063 0.00146
Cu3 0.00020 -0.00051 -0.00135
Cu4 0.00133 -0.00015 0.00008
Cu5 -0.00235 -0.00067 0.00106
Cu6 0.00017 -0.00104 0.00004
Cu7 0.00005 -0.00086 -0.00009
Cu8 0.00994 -0.02497 -0.04198
Cu9 0.00572 -0.00179 -0.00431
Cu10 -0.00031 -0.00151 -0.00013
Cu11 -0.00268 -0.00015 -0.00559
Cu12 0.00082 0.00021 -0.00014
Cu13 -0.00042 -0.00045 0.00023
Cu14 -0.00019 0.00431 -0.00037
Cu15 0.00025 0.00256 -0.00199
Cu16 0.00124 -0.00563 -0.00164
Cu17 0.00022 -0.00003 -0.00002
Cu18 -0.00205 0.00112 0.00052
As1 0.00135 -0.00019 0.00200
As2 -0.00490 0.00283 -0.00099
As3 0.01870 -0.32018 0.02806
Ta1 0.00318 0.00424 -0.00307

O9 moved by -0.00369 -0.00564 0.01340
O1 0.00063 0.00558 -0.00254
O2 -0.00686 -0.00202 -0.00336
O3 -0.00122 -0.00039 0.00209
O4 -0.00177 -0.00038 -0.00104
O5 0.00100 0.00188 -0.00101
O6 0.00666 -0.00189 -0.00321
O7 -0.00023 -0.00008 -0.00055
O8 -0.00467 0.00068 -0.00061
O9 0.02588 0.15040 -0.13902
O10 -0.00298 -0.00189 0.00512
O11 -0.00042 0.00200 0.00241
O12 0.00027 0.00392 -0.00146
O13 -0.00392 0.00323 0.00348
O14 0.00131 -0.00504 -0.00203
O15 0.00070 0.00284 -0.00782
O16 0.00270 0.00061 0.00121
O17 0.00014 -0.00024 -0.00119
O18 -0.00306 -0.01486 0.00088
O19 -0.00050 -0.00011 0.00290
O20 0.00010 -0.00217 -0.00195
O21 -0.01403 0.00120 0.02980
O22 0.00367 0.01072 -0.00077
O23 -0.00041 -0.00142 0.00171
O24 0.00483 -0.01907 0.00478
P1 -0.00196 -0.00406 -0.00279
V1 0.00532 -0.00348 -0.01373
Cu1 0.00045 0.00076 0.00094
Cu2 -0.00321 0.00091 0.00246
Cu3 0.00071 0.00029 -0.00020
Cu4 0.00075 -0.00135 -0.00131
Cu5 0.00090 -0.00031 -0.00062
Cu6 -0.00076 -0.00116 0.00034
Cu7 0.00204 -0.00101 -0.00156
Cu8 -0.01772 0.03313 0.07604
Cu9 0.00329 0.00187 -0.00041
Cu10 0.00001 -0.00185 -0.00074
Cu11 0.00293 -0.00167 0.00047
Cu12 0.00132 -0.00057 -0.00007
Cu13 0.00004 0.00077 -0.00046
Cu14 -0.00097 0.00446 0.00013
Cu15 0.00041 0.00044 -0.00066
Cu16 0.00044 -0.00399 0.00269
Cu17 -0.00033 0.00052 -0.00055
Cu18 -0.00232 0.00214 0.00007
As1 0.00062 -0.00014 -0.00298
As2 0.00185 0.00119 0.00660
As3 -0.00240 -0.16002 0.04750
Ta1 0.00075 -0.00038 0.00106

O9 moved by 0.00369 0.00564 -0.01340
O1 0.00164 0.00703 -0.00119
O2 0.00552 -0.00094 0.00517
O3 -0.00140 -0.00396 0.00042
O4 0.00084 -0.00285 0.00083
O5 -0.00013 0.00215 -0.00257
O6 -0.00603 -0.00190 0.00152
O7 -0.00288 -0.00055 -0.00281
O8 0.00824 -0.00056 0.00250
O9 -0.02655 -0.15014 0.13991
O10 -0.00458 0.00043 0.01116
O11 -0.00052 0.00147 0.00001
O12 0.00027 0.00323 -0.00145
O13 -0.00348 0.00145 0.00268
O14 0.00107 0.00071 -0.00120
O15 -0.00163 0.00055 0.00332
O16 0.00340 -0.00064 0.00273
O17 0.00056 0.00231 0.00110
O18 0.00668 0.00879 0.00189
O19 0.00041 -0.00479 -0.00258
O20 0.00709 0.00432 -0.01299
O21 0.01058 0.00258 -0.02512
O22 0.00542 -0.01648 -0.00233
O23 -0.00351 0.00186 -0.00523
O24 -0.00468 0.01626 -0.00207
P1 -0.00401 0.00297 -0.00146
V1 -0.00461 0.00444 0.01217
Cu1 0.00252 -0.00168 0.00119
Cu2 0.00010 0.00191 0.00172
Cu3 -0.00355 0.00093 -0.00375
Cu4 0.00119 -0.00120 -0.00004
Cu5 -0.00142 -0.00103 -0.00007
Cu6 0.00017 0.00223 0.00205
Cu7 -0.00126 -0.00134 0.00356
Cu8 0.01750 -0.03009 -0.08174
Cu9 -0.00378 -0.00161 0.00192
Cu10 -0.00036 -0.00179 -0.00048
Cu11 -0.00213 0.00172 0.00038
Cu12 -0.00004 -0.00020 -0.00177
Cu13 0.00049 -0.00126 0.00049
Cu14 -0.00113 -0.00002 0.00061
Cu15 -0.00034 0.00298 -0.00131
Cu16 -0.00062 -0.00235 -0.00079
Cu17 -0.00082 -0.00063 0.00058
Cu18 0.00093 -0.00437 0.00183
As1 0.00251 0.00043 0.00331
As2 -0.00397 -0.00223 -0.00603
As3 0.00560 0.16819 -0.04200
Ta1 0.00067 -0.00636 -0.00405

O10 moved by 0.01500 0.00004 0.00004
O1 -0.00664 0.04493 -0.00688
O2 0.00192 0.00197 -0.00021
O3 -0.00100 -0.00206 0.00130
O4 -0.00031 -0.00099 0.00053
O5 0.00170 0.00234 0.00034
O6 0.00265 0.00026 -0.00039
O7 -0.00159 0.00024 -0.00222
O8 0.00340 0.00347 0.00001
O9 -0.00019 -0.00015 -0.00031
O10 -0.37520 -0.07794 0.02276
O11 -0.00536 0.00206 0.00253
O12 -0.00106 0.00290 -0.00023
O13 -0.00367 0.00247 0.00137
O14 0.00378 -0.01982 -0.03197
O15 -0.00316 0.00474 -0.00688
O16 0.01864 -0.00703 0.02269
O17 0.02352 0.01134 0.00215
O18 0.00315 -0.00312 0.00141
O19 -0.00099 -0.00154 -0.00170
O20 -0.00017 0.00219 -0.00532
O21 -0.00279 0.00037 0.00116
O22 0.00674 -0.00923 0.00106
O23 -0.00036 0.00069 -0.00143
O24 0.00256 -0.01123 0.00133
P1 -0.00026 0.00022 0.00092
V1 0.00113 0.00135 0.00018
Cu1 0.00036 -0.00107 0.00020
Cu2 0.00146 0.00147 0.00124
Cu3 -0.00368 0.00009 -0.00068
Cu4 0.00102 -0.00119 -0.00037
Cu5 0.00191 -0.00054 0.00122
Cu6 -0.00046 -0.00030 0.00100
Cu7 -0.00003 -0.00114 0.00050
Cu8 0.00348 -0.00696 0.00512
Cu9 0.00015 0.00260 0.00065
Cu10 0.00180 -0.00180 -0.00071
Cu11 -0.00042 -0.00051 -0.00078
Cu12 0.00060 0.00073 -0.00131
Cu13 0.00367 0.00045 -0.00221
Cu14 -0.00311 0.00193 0.00152
Cu15 0.02077 -0.00061 0.02728
Cu16 -0.00044 -0.00311 0.00232
Cu17 -0.00234 -0.00013 -0.00123
Cu18 0.00562 -0.00039 0.00531
As1 -0.00043 -0.00161 -0.00048
As2 -0.00665 -0.01272 0.00006
As3 -0.00296 0.00484 0.00157
Ta1 0.31323 0.07151 -0.04236

O10 moved by -0.01500 -0.00004 -0.00004
O1 0.00931 -0.03367 0.00320
O2 -0.00329 -0.00495 0.00204
O3 -0.00164 -0.00233 0.00122
O4 -0.00056 -0.00229 -0.00060
O5 -0.00088 0.00168 -0.00397
O6 -0.00212 -0.00406 -0.00129
O7 -0.00151 -0.00088 -0.00108
O8 0.00015 -0.00327 0.00184
O9 -0.00054 0.00378 -0.00052
O10 0.39028 0.08470 -0.01414
O11 0.00451 0.00139 0.00018
O12 0.00168 0.00428 -0.00270
O13 -0.00372 0.00223 0.00490
O14 -0.00151 0.01626 0.02976
O15 0.00228 -0.00132 0.00282
O16 -0.01317 0.00730 -0.01953
O17 -0.02224 -0.00906 -0.00202
O18 0.00003 -0.00346 0.00110
O19 0.00098 -0.00337 0.00213
O20 0.00744 -0.00009 -0.00987
O21 -0.00035 0.00354 0.00282
O22 0.00246 0.00338 -0.00427
O23 -0.00360 -0.00025 -0.00217
O24 -0.00183 0.00742 0.00186
P1 -0.00592 -0.00135 -0.00540
V1 -0.00047 -0.00034 -0.00163
Cu1 0.00263 0.00014 0.00192
Cu2 -0.00469 0.00135 0.00306
Cu3 0.00095 0.00111 -0.00326
Cu4 0.00096 -0.00136 -0.00096
Cu5 -0.00247 -0.00082 -0.00201
Cu6 -0.00014 0.00136 0.00140
Cu7 0.00078 -0.00123 0.00152
Cu8 -0.00451 0.01266 -0.00742
Cu9 -0.00055 -0.00241 0.00075
Cu10 -0.00217 -0.00180 -0.00045
Cu11 0.00098 0.00062 0.00124
Cu12 0.00068 -0.00158 -0.00049
Cu13 -0.00324 -0.00092 0.00219
Cu14 0.00104 0.00257 -0.00078
Cu15 -0.02012 0.00388 -0.02735
Cu16 0.00026 -0.00319 -0.00049
Cu17 0.00123 0.00004 0.00119
Cu18 -0.00675 -0.00184 -0.00373
As1 0.00366 0.00198 0.00076
As2 0.00461 0.01162 0.00055
As3 0.00680 -0.00138 0.00287
Ta1 -0.33573 -0.08611 0.04484

O10 moved by -0.00493 0.01416 -0.00009
O1 0.01143 -0.00531 -0.00278
O2 -0.00061 -0.00204 0.00117
O3 -0.00132 -0.00201 0.00117
O4 -0.00043 -0.00153 -0.00005
O5 0.00055 0.00198 -0.00212
O6 0.00022 -0.00244 -0.00098
O7 -0.00171 0.00005 -0.00130
O8 0.00409 0.00065 0.00117
O9 -0.00307 0.01450 0.00267
O10 0.04421 -0.04081 0.01565
O11 0.00128 -0.00103 0.00130
O12 -0.00052 0.00297 -0.00200
O13 -0.00380 0.00179 0.00135
O14 0.00120 -0.00523 -0.00641
O15 0.00007 0.00057 -0.00843
O16 -0.00070 -0.00373 0.00385
O17 -0.00266 -0.00343 -0.00001
O18 0.00171 -0.00236 0.00136
O19 0.00002 -0.00350 -0.00289
O20 0.00667 -0.00123 -0.01038
O21 -0.00117 0.00147 0.00173
O22 0.00227 0.00328 -0.00221
O23 -0.00155 0.00024 -0.00123
O24 -0.00542 0.01290 0.00240
P1 -0.00107 0.00040 0.00063
V1 -0.00152 -0.00050 -0.00129
Cu1 0.00194 -0.00038 0.00183
Cu2 -0.00159 0.00224 0.00304
Cu3 -0.00095 0.00051 -0.00210
Cu4 0.00021 -0.00099 -0.00040
Cu5 -0.00073 0.00031 -0.00047
Cu6 -0.00115 -0.00041 0.00119
Cu7 0.00059 -0.00116 0.00115
Cu8 -0.00008 0.00227 -0.00123
Cu9 0.00034 0.00025 0.00032
Cu10 0.00055 -0.00115 0.00040
Cu11 -0.00036 0.00109 -0.00001
Cu12 0.00099 -0.00015 -0.00095
Cu13 -0.00062 -0.00105 0.00130
Cu14 -0.00167 0.00271 0.00081
Cu15 -0.01258 0.00952 -0.02044
Cu16 0.00160 -0.00561 0.00129
Cu17 -0.00060 -0.00015 0.00087
Cu18 -0.00884 0.00936 0.01564
As1 0.00166 -0.00011 -0.00025
As2 -0.00274 0.00209 -0.00136
As3 0.00664 -0.00665 0.00444
Ta1 -0.03081 0.02180 0.00261

O10 moved by 0.00493 -0.01416 0.00009
O1 -0.00935 0.01786 -0.00093
O2 -0.00074 -0.00094 0.00064
O3 -0.00131 -0.00239 0.00137
O4 -0.00043 -0.00174 -0.00001
O5 0.00033 0.00205 -0.00141
O6 0.00037 -0.00136 -0.00072
O7 -0.00139 -0.00069 -0.00201
O8 -0.00050 -0.00047 0.00071
O9 0.00227 -0.01047 -0.00337
O10 -0.05404 0.03843 0.00251
O11 -0.00210 0.00452 0.00129
O12 0.00109 0.00419 -0.00090
O13 -0.00359 0.00290 0.00485
O14 0.00118 0.00077 0.00302
O15 -0.00097 0.00298 0.00405
O16 0.00675 0.00360 0.00017
O17 0.00331 0.00553 -0.00007
O18 0.00152 -0.00419 0.00115
O19 -0.00010 -0.00139 0.00324
O20 0.00061 0.00339 -0.00471
O21 -0.00200 0.00239 0.00222
O22 0.00699 -0.00918 -0.00090
O23 -0.00239 0.00022 -0.00235
O24 0.00631 -0.01705 0.00068
P1 -0.00500 -0.00148 -0.00500
V1 0.00219 0.00151 -0.00019
Cu1 0.00101 -0.00055 0.00026
Cu2 -0.00155 0.00058 0.00119
Cu3 -0.00184 0.00068 -0.00181
Cu4 0.00175 -0.00156 -0.00093
Cu5 0.00023 -0.00165 -0.00028
Cu6 0.00054 0.00144 0.00119
Cu7 0.00015 -0.00121 0.00087
Cu8 -0.00107 0.00348 -0.00113
Cu9 -0.00070 0.00004 0.00107
Cu10 -0.00086 -0.00250 -0.00161
Cu11 0.00087 -0.00097 0.00044
Cu12 0.00026 -0.00061 -0.00090
Cu13 0.00119 0.00058 -0.00133
Cu14 -0.00046 0.00175 -0.00010
Cu15 0.01217 -0.00577 0.01798
Cu16 -0.00175 -0.00072 0.00064
Cu17 -0.00059 0.00004 -0.00083
Cu18 0.00761 -0.01165 -0.01441
As1 0.00149 0.00045 0.00047
As2 0.00058 -0.00312 0.00195
As3 -0.00299 0.01009 0.00000
Ta1 0.03493 -0.02785 -0.00606

O10 moved by -0.00369 -0.00564 0.01340
O1 0.00082 -0.01242 0.00053
O2 -0.00169 -0.00174 0.00020
O3 -0.00169 -0.00204 0.00203
O4 -0.00025 -0.00098 0.00081
O5 0.00193 0.00216 0.00025
O6 0.00012 -0.00243 -0.00189
O7 -0.00065 -0.00061 -0.00130
O8 -0.00114 -0.00184 -0.00008
O9 0.00059 -0.00289 -0.00487
O10 0.13883 0.05759 -0.14649
O11 -0.00249 0.00298 -0.00524
O12 0.00268 0.00401 -0.00044
O13 -0.00407 0.00279 0.00794
O14 -0.00568 0.00417 0.00702
O15 0.00498 -0.01006 0.02117
O16 0.00035 0.00783 -0.01870
O17 -0.00086 -0.00030 -0.00606
O18 0.00014 -0.00408 -0.00011
O19 -0.00040 -0.00612 0.00727
O20 0.00717 -0.00098 -0.01442
O21 -0.00157 0.00434 0.00371
O22 0.00659 -0.00828 -0.00367
O23 -0.00149 -0.00013 -0.00031
O24 -0.00126 0.00458 -0.00319
P1 -0.01077 0.00034 -0.01382
V1 -0.00024 -0.00101 -0.00546
Cu1 0.00146 -0.00090 0.00018
Cu2 -0.00317 0.00216 0.00345
Cu3 -0.00021 0.00079 -0.00228
Cu4 0.00202 -0.00120 -0.00104
Cu5 -0.00157 -0.00238 -0.00006
Cu6 0.00015 0.00142 0.00095
Cu7 0.00108 -0.00138 0.00074
Cu8 -0.00257 0.00941 -0.00439
Cu9 -0.00056 -0.00127 0.00156
Cu10 0.00052 -0.00050 0.00094
Cu11 0.00011 0.00090 0.00181
Cu12 0.00054 -0.00077 -0.00069
Cu13 0.00119 -0.00134 0.00457
Cu14 -0.00073 0.00371 0.00136
Cu15 0.04268 -0.00397 0.08707
Cu16 -0.00094 -0.00098 -0.00168
Cu17 0.00044 0.00025 0.00001
Cu18 -0.00873 0.00632 0.02081
As1 -0.00156 -0.00031 -0.00016
As2 0.00299 0.00193 0.00386
As3 0.00373 0.00598 0.00954
Ta1 -0.16683 -0.05276 0.04857

O10 moved by 0.00369 0.00564 -0.01340
O1 0.00130 0.02485 -0.00421
O2 0.00034 -0.00122 0.00162
O3 -0.00094 -0.00237 0.00050
O4 -0.00061 -0.00230 -0.00090
O5 -0.00105 0.00189 -0.00377
O6 0.00046 -0.00137 0.00021
O7 -0.00244 -0.00004 -0.00201
O8 0.00474 0.00206 0.00196
O9 -0.00133 0.00654 0.00407
O10 -0.14390 -0.05737 0.16176
O11 0.00173 0.00053 0.00774
O12 -0.00214 0.00314 -0.00250
O13 -0.00333 0.00188 -0.00180
O14 0.00781 -0.00846 -0.01032
O15 -0.00594 0.01392 -0.02611
O16 0.00559 -0.00756 0.02217
O17 0.00158 0.00239 0.00598
O18 0.00306 -0.00248 0.00263
O19 0.00028 0.00126 -0.00693
O20 0.00009 0.00305 -0.00061
O21 -0.00160 -0.00045 0.00023
O22 0.00263 0.00237 0.00047
O23 -0.00246 0.00058 -0.00329
O24 0.00202 -0.00839 0.00645
P1 0.00478 -0.00141 0.00955
V1 0.00097 0.00203 0.00398
Cu1 0.00152 -0.00003 0.00194
Cu2 -0.00002 0.00070 0.00078
Cu3 -0.00257 0.00040 -0.00162
Cu4 -0.00008 -0.00134 -0.00031
Cu5 0.00103 0.00099 -0.00065
Cu6 -0.00076 -0.00039 0.00142
Cu7 -0.00035 -0.00098 0.00129
Cu8 0.00151 -0.00393 0.00207
Cu9 0.00018 0.00153 -0.00015
Cu10 -0.00082 -0.00311 -0.00211
Cu11 0.00042 -0.00078 -0.00135
Cu12 0.00075 -0.00006 -0.00115
Cu13 -0.00056 0.00084 -0.00448
Cu14 -0.00137 0.00077 -0.00065
Cu15 -0.03980 0.00748 -0.08462
Cu16 0.00078 -0.00536 0.00354
Cu17 -0.00159 -0.00037 0.00002
Cu18 0.00786 -0.00937 -0.02095
As1 0.00468 0.00065 0.00039
As2 -0.00513 -0.00297 -0.00329
As3 0.00008 -0.00257 -0.00507
Ta1 0.16256 0.04480 -0.05188

O11 moved by 0.01500 0.00004 0.00004
O1 0.00143 0.00701 -0.00227
O2 -0.00093 -0.00121 0.00076
O3 -0.00142 -0.00109 0.00123
O4 -0.00297 -0.00360 -0.00233
O5 0.01491 -0.00472 -0.02358
O6 -0.00147 -0.00129 -0.00294
O7 -0.00666 0.00206 0.01003
O8 0.00054 0.00221 -0.00216
O9 -0.00047 0.00225 -0.00019
O10 -0.00873 -0.00070 0.00434
O11 -0.22011 0.03866 0.11162
O12 0.00306 0.00151 0.00048
O13 -0.00286 0.00360 0.00261
O14 -0.00461 -0.00251 0.00047
O15 0.00105 -0.00003 -0.00016
O16 0.00325 -0.00003 0.00277
O17 -0.00212 0.00342 -0.00937
O18 0.00053 -0.00352 0.00075
O19 0.01061 -0.00700 0.00730
O20 0.00656 0.00223 -0.00699
O21 -0.00174 0.00047 0.00187
O22 0.00339 0.00066 0.00028
O23 -0.00065 -0.00152 -0.00075
O24 0.00021 -0.00175 0.00158
P1 -0.00507 0.00328 -0.00221
V1 -0.00354 0.00086 -0.00127
Cu1 0.00155 0.00077 0.00040
Cu2 -0.00126 0.00023 0.00143
Cu3 -0.00049 -0.00087 -0.00218
Cu4 0.00085 -0.00338 0.00148
Cu5 -0.00046 -0.00079 -0.00092
Cu6 -0.00100 0.00092 0.00489
Cu7 0.00167 -0.00077 0.00179
Cu8 -0.00049 0.00248 -0.00134
Cu9 -0.00036 0.00052 0.00089
Cu10 -0.00041 -0.00133 -0.00032
Cu11 0.00203 -0.00186 -0.00036
Cu12 0.00065 0.00056 -0.00173
Cu13 0.00113 -0.00018 0.00010
Cu14 -0.00150 0.00283 0.00135
Cu15 0.03378 -0.00190 0.03222
Cu16 -0.00077 -0.00395 -0.00035
Cu17 0.08074 0.01657 -0.02321
Cu18 -0.00117 -0.00064 0.00082
As1 0.09996 -0.04316 -0.10694
As2 -0.00100 -0.00351 0.00308
As3 0.00305 0.00212 0.00144
Ta1 0.00132 -0.00392 -0.00444

O11 moved by -0.01500 -0.00004 -0.00004
O1 0.00082 0.00559 -0.00145
O2 -0.00043 -0.00178 0.00107
O3 -0.00120 -0.00332 0.00129
O4 0.00219 0.00078 0.00240
O5 -0.01541 0.00872 0.02136
O6 0.00205 -0.00247 0.00121
O7 0.00370 -0.00285 -0.01307
O8 0.00302 -0.00209 0.00412
O9 -0.00026 0.00148 -0.00057
O10 0.00112 -0.00079 0.01177
O11 0.21438 -0.03863 -0.10935
O12 -0.00253 0.00560 -0.00340
O13 -0.00454 0.00107 0.00355
O14 0.00723 -0.00174 -0.00397
O15 -0.00202 0.00362 -0.00421
O16 0.00282 0.00001 0.00120
O17 0.00284 -0.00143 0.00939
O18 0.00273 -0.00303 0.00176
O19 -0.01062 0.00204 -0.00690
O20 0.00074 -0.00003 -0.00797
O21 -0.00142 0.00341 0.00205
O22 0.00586 -0.00648 -0.00346
O23 -0.00329 0.00199 -0.00281
O24 0.00060 -0.00214 0.00173
P1 -0.00092 -0.00429 -0.00205
V1 0.00420 0.00016 -0.00018
Cu1 0.00141 -0.00157 0.00173
Cu2 -0.00191 0.00257 0.00273
Cu3 -0.00231 0.00202 -0.00171
Cu4 0.00109 0.00091 -0.00290
Cu5 -0.00006 -0.00058 0.00023
Cu6 0.00040 0.00004 -0.00266
Cu7 -0.00099 -0.00169 0.00026
Cu8 -0.00056 0.00298 -0.00087
Cu9 -0.00001 -0.00023 0.00051
Cu10 0.00012 -0.00234 -0.00097
Cu11 -0.00147 0.00196 0.00085
Cu12 0.00062 -0.00130 -0.00013
Cu13 -0.00051 -0.00034 -0.00001
Cu14 -0.00061 0.00164 -0.00067
Cu15 -0.03496 0.00554 -0.03601
Cu16 0.00059 -0.00240 0.00220
Cu17 -0.07510 -0.01539 0.02066
Cu18 -0.00022 -0.00145 0.00101
As1 -0.09693 0.04522 0.11036
As2 -0.00114 0.00258 -0.00249
As3 0.00067 0.00123 0.00294
Ta1 0.00021 -0.00284 0.00145

O11 moved by -0.00493 0.01416 -0.00009
O1 0.00091 0.00635 -0.00080
O2 -0.00053 -0.00192 0.00082
O3 0.00027 0.00065 -0.00016
O4 -0.00827 0.01360 0.02039
O5 -0.00097 -0.00033 0.00099
O6 0.00113 -0.00002 -0.00342
O7 0.00176 -0.00486 -0.00888
O8 0.00209 -0.00082 0.00166
O9 -0.00056 0.00285 0.00024
O10 -0.00189 -0.00342 0.00962
O11 0.10914 -0.11278 -0.13488
O12 -0.00645 0.00773 -0.00622
O13 -0.00533 0.00305 0.00348
O14 0.00331 -0.00446 -0.00234
O15 -0.00199 0.00263 -0.00364
O16 0.00320 -0.00041 0.00109
O17 0.00172 -0.00096 0.00184
O18 0.00182 -0.00325 0.00260
O19 -0.00435 -0.00107 -0.00266
O20 0.00452 0.00099 -0.00763
O21 0.00005 0.00313 0.00137
O22 0.00846 0.00600 0.00826
O23 -0.00321 0.00063 -0.00182
O24 0.00049 -0.00187 0.00323
P1 0.00098 -0.00105 -0.00286
V1 -0.00082 -0.00203 0.00035
Cu1 0.00298 -0.00392 0.00156
Cu2 -0.00219 0.00216 0.00251
Cu3 -0.00177 0.00170 -0.00164
Cu4 0.00104 -0.00071 -0.00078
Cu5 -0.00145 -0.00064 -0.00001
Cu6 0.00001 0.00056 -0.00003
Cu7 -0.00116 -0.00061 0.00294
Cu8 -0.00041 0.00279 -0.00109
Cu9 -0.00079 -0.00008 0.00085
Cu10 0.00087 -0.00340 -0.00362
Cu11 0.00048 0.00015 0.00195
Cu12 0.00025 -0.00090 0.00029
Cu13 -0.00125 -0.00068 -0.00027
Cu14 -0.00103 0.00219 -0.00017
Cu15 -0.01550 0.01087 -0.01721
Cu16 0.00008 -0.00260 0.00143
Cu17 -0.01273 0.00207 0.00500
Cu18 -0.00073 -0.00137 0.00050
As1 -0.07466 0.08612 0.13016
As2 -0.00214 0.00205 0.00156
As3 0.00415 -0.00018 -0.00278
Ta1 0.00040 -0.00393 -0.00178

O11 moved by 0.00493 -0.01416 0.00009
O1 0.00134 0.00626 -0.00291
O2 -0.00081 -0.00107 0.00100
O3 -0.00293 -0.00509 0.00271
O4 0.00706 -0.01561 -0.01941
O5 0.00156 0.00418 -0.00437
O6 -0.00053 -0.00369 0.00164
O7 -0.00475 0.00409 0.00576
O8 0.00145 0.00097 0.00022
O9 -0.00017 0.00086 -0.00100
O10 -0.00576 0.00194 0.00658
O11 -0.10680 0.11575 0.13034
O12 0.00712 -0.00067 0.00341
O13 -0.00208 0.00164 0.00269
O14 -0.00081 0.00028 -0.00093
O15 0.00104 0.00098 -0.00072
O16 0.00287 0.00039 0.00289
O17 -0.00103 0.00302 -0.00186
O18 0.00141 -0.00331 -0.00006
O19 0.00427 -0.00379 0.00297
O20 0.00277 0.00120 -0.00734
O21 -0.00322 0.00072 0.00257
O22 0.00060 -0.01206 -0.01164
O23 -0.00075 -0.00018 -0.00174
O24 0.00031 -0.00200 0.00005
P1 -0.00703 -0.00005 -0.00141
V1 0.00148 0.00305 -0.00181
Cu1 0.00000 0.00285 0.00055
Cu2 -0.00098 0.00065 0.00164
Cu3 -0.00099 -0.00056 -0.00228
Cu4 0.00090 -0.00181 -0.00058
Cu5 0.00093 -0.00073 -0.00071
Cu6 -0.00062 0.00046 0.00237
Cu7 0.00182 -0.00179 -0.00087
Cu8 -0.00065 0.00267 -0.00112
Cu9 0.00041 0.00037 0.00054
Cu10 -0.00113 -0.00029 0.00222
Cu11 0.00009 0.00000 -0.00142
Cu12 0.00102 0.00017 -0.00214
Cu13 0.00180 0.00017 0.00034
Cu14 -0.00108 0.00228 0.00088
Cu15 0.01567 -0.00776 0.01533
Cu16 -0.00024 -0.00373 0.00045
Cu17 0.01098 -0.00236 -0.00490
Cu18 -0.00067 -0.00073 0.00134
As1 0.07548 -0.08529 -0.12418
As2 0.00000 -0.00301 -0.00094
As3 -0.00044 0.00354 0.00716
Ta1 0.00106 -0.00289 -0.00127

O11 moved by -0.00369 -0.00564 0.01340
O1 0.00136 0.00583 -0.00190
O2 -0.00151 -0.00331 0.00358
O3 -0.00195 -0.00470 0.00122
O4 0.00132 -0.00058 -0.00368
O5 -0.01775 0.00747 0.00748
O6 -0.00086 -0.00597 0.00321
O7 -0.00730 0.00915 0.01564
O8 0.00282 -0.00311 0.00515
O9 -0.00067 0.00274 0.00098
O10 -0.00174 0.00064 0.00286
O11 0.14160 -0.06412 -0.29512
O12 0.00334 0.00272 -0.00148
O13 -0.00279 0.00110 0.00178
O14 0.00324 -0.00026 -0.00308
O15 -0.00032 0.00208 -0.00278
O16 0.00241 0.00043 0.00258
O17 -0.00416 -0.00568 0.02138
O18 0.00251 -0.00290 0.00212
O19 -0.00145 -0.00162 -0.00355
O20 0.00259 0.00052 -0.00843
O21 -0.00185 0.00169 0.00069
O22 0.00504 0.00276 0.00017
O23 -0.00358 0.00231 -0.00338
O24 0.00196 -0.00132 0.00349
P1 -0.00597 -0.00122 0.00009
V1 0.00234 0.00121 0.00188
Cu1 0.00129 -0.00190 0.00281
Cu2 -0.00149 -0.00080 -0.00035
Cu3 -0.00209 0.00152 -0.00180
Cu4 0.00137 0.00067 -0.00262
Cu5 -0.00028 -0.00034 0.00020
Cu6 0.00028 0.00011 -0.00196
Cu7 -0.00043 -0.00048 0.00117
Cu8 -0.00062 0.00267 -0.00169
Cu9 -0.00043 -0.00012 0.00028
Cu10 -0.00018 -0.00173 -0.00059
Cu11 0.00035 0.00028 0.00109
Cu12 -0.00020 0.00158 -0.00257
Cu13 0.00163 -0.00086 0.00513
Cu14 -0.00064 0.00059 -0.00186
Cu15 0.01492 -0.00678 0.03523
Cu16 -0.00168 -0.00356 0.00101
Cu17 -0.03908 -0.00924 0.01838
Cu18 -0.00110 -0.00094 0.00099
As1 -0.09550 0.06895 0.20872
As2 0.00089 0.00714 -0.00600
As3 0.00163 0.00115 -0.00206
Ta1 0.00269 -0.00377 -0.00442

O11 moved by 0.00369 0.00564 -0.01340
O1 0.00089 0.00679 -0.00181
O2 0.00016 0.00031 -0.00169
O3 -0.00071 0.00020 0.00132
O4 -0.00219 -0.00228 0.00349
O5 0.01722 -0.00324 -0.01045
O6 0.00145 0.00229 -0.00496
O7 0.00433 -0.00952 -0.01713
O8 0.00071 0.00326 -0.00321
O9 -0.00006 0.00098 -0.00174
O10 -0.00604 -0.00213 0.01336
O11 -0.13558 0.05924 0.28591
O12 -0.00275 0.00442 -0.00146
O13 -0.00460 0.00357 0.00439
O14 -0.00054 -0.00400 -0.00020
O15 -0.00065 0.00155 -0.00160
O16 0.00367 -0.00044 0.00140
O17 0.00503 0.00785 -0.02198
O18 0.00073 -0.00366 0.00038
O19 0.00129 -0.00320 0.00374
O20 0.00467 0.00166 -0.00657
O21 -0.00132 0.00220 0.00322
O22 0.00418 -0.00859 -0.00328
O23 -0.00036 -0.00185 -0.00018
O24 -0.00112 -0.00254 -0.00015
P1 -0.00009 0.00008 -0.00437
V1 -0.00168 -0.00013 -0.00333
Cu1 0.00169 0.00093 -0.00065
Cu2 -0.00159 0.00345 0.00439
Cu3 -0.00073 -0.00034 -0.00208
Cu4 0.00060 -0.00314 0.00121
Cu5 -0.00022 -0.00100 -0.00090
Cu6 -0.00088 0.00086 0.00422
Cu7 0.00109 -0.00194 0.00088
Cu8 -0.00043 0.00279 -0.00052
Cu9 0.00004 0.00041 0.00111
Cu10 -0.00014 -0.00195 -0.00067
Cu11 0.00024 -0.00023 -0.00060
Cu12 0.00142 -0.00217 0.00068
Cu13 -0.00094 0.00036 -0.00493
Cu14 -0.00147 0.00390 0.00257
Cu15 -0.01607 0.01022 -0.03889
Cu16 0.00142 -0.00278 0.00087
Cu17 0.03971 0.00910 -0.01876
Cu18 -0.00030 -0.00117 0.00085
As1 0.09209 -0.06115 -0.19615
As2 -0.00302 -0.00815 0.00657
As3 0.00210 0.00223 0.00641
Ta1 -0.00128 -0.00307 0.00131

O12 moved by 0.01500 0.00004 0.00004
O1 0.00006 0.00717 -0.00506
O2 -0.00123 -0.00151 0.00109
O3 0.01053 0.00200 -0.00159
O4 -0.00032 -0.00187 0.00019
O5 0.00347 0.00321 -0.00182
O6 -0.00063 -0.00233 -0.00041
O7 0.00165 -0.00725 -0.00209
O8 0.00359 0.00094 0.00325
O9 -0.00013 0.00239 -0.00010
O10 -0.00519 -0.00206 0.00996
O11 0.00233 -0.00443 0.00278
O12 -0.57226 -0.17506 -0.01733
O13 0.04290 0.00622 -0.03909
O14 0.00171 -0.00216 -0.00454
O15 0.05565 0.01281 0.02699
O16 0.00061 0.00534 -0.00746
O17 0.00062 0.00082 0.00032
O18 0.00440 -0.00291 0.00542
O19 0.01085 0.02229 -0.00417
O20 0.00657 0.00170 -0.00836
O21 0.00057 0.00280 0.00085
O22 -0.00126 -0.00237 -0.00355
O23 -0.00127 0.00062 -0.00169
O24 0.00066 -0.00111 0.00138
P1 0.40691 0.14507 -0.02076
V1 -0.00281 -0.00347 -0.00016
Cu1 0.04559 -0.00175 0.05732
Cu2 -0.00183 0.00126 0.00361
Cu3 0.00411 0.00054 0.00040
Cu4 -0.00450 -0.00138 -0.00144
Cu5 -0.00740 -0.00009 0.00148
Cu6 -0.00046 -0.00031 0.00055
Cu7 0.00060 0.00239 0.00164
Cu8 0.00159 0.00015 -0.00696
Cu9 -0.00015 0.00004 0.00054
Cu10 0.00217 -0.00666 0.00308
Cu11 -0.00013 -0.00052 -0.00069
Cu12 -0.00140 0.00179 0.00421
Cu13 -0.00278 -0.00244 0.00203
Cu14 -0.00142 0.00231 0.00028
Cu15 -0.00114 0.00093 -0.00163
Cu16 0.00241 -0.00556 -0.00206
Cu17 0.00184 -0.00049 0.00261
Cu18 -0.00247 0.00437 -0.00189
As1 -0.00354 0.00117 0.00069
As2 -0.00188 0.00012 -0.00155
As3 -0.00118 -0.00018 0.00157
Ta1 0.00397 -0.00256 0.00219

O12 moved by -0.01500 -0.00004 -0.00004
O1 0.00217 0.00542 0.00130
O2 -0.00011 -0.00149 0.00067
O3 -0.01336 -0.00643 0.00408
O4 -0.00053 -0.00131 -0.00022
O5 -0.00258 0.00083 -0.00173
O6 0.00124 -0.00149 -0.00132
O7 -0.00473 0.00665 -0.00118
O8 0.00001 -0.00077 -0.00133
O9 -0.00060 0.00133 -0.00068
O10 -0.00245 0.00058 0.00642
O11 -0.00328 0.00796 -0.00036
O12 0.53244 0.16222 0.02190
O13 -0.04877 -0.00143 0.04383
O14 0.00071 -0.00211 0.00123
O15 -0.05438 -0.00882 -0.02996
O16 0.00554 -0.00527 0.01121
O17 0.00011 0.00125 -0.00042
O18 -0.00116 -0.00365 -0.00288
O19 -0.01102 -0.02678 0.00444
O20 0.00070 0.00046 -0.00664
O21 -0.00375 0.00106 0.00308
O22 0.01044 -0.00347 0.00006
O23 -0.00268 -0.00019 -0.00184
O24 0.00014 -0.00277 0.00190
P1 -0.37324 -0.12712 0.01288
V1 0.00347 0.00450 -0.00128
Cu1 -0.04499 0.00074 -0.05877
Cu2 -0.00134 0.00154 0.00059
Cu3 -0.00685 0.00065 -0.00411
Cu4 0.00628 -0.00121 0.00007
Cu5 0.00678 -0.00128 -0.00215
Cu6 -0.00016 0.00134 0.00180
Cu7 0.00015 -0.00471 0.00038
Cu8 -0.00259 0.00524 0.00461
Cu9 -0.00021 0.00025 0.00087
Cu10 -0.00264 0.00293 -0.00430
Cu11 0.00065 0.00072 0.00118
Cu12 0.00254 -0.00252 -0.00592
Cu13 0.00331 0.00194 -0.00200
Cu14 -0.00071 0.00215 0.00043
Cu15 0.00119 0.00251 -0.00033
Cu16 -0.00256 -0.00082 0.00389
Cu17 -0.00301 0.00035 -0.00254
Cu18 0.00107 -0.00636 0.00367
As1 0.00664 -0.00085 -0.00045
As2 -0.00031 -0.00115 0.00217
As3 0.00485 0.00356 0.00285
Ta1 -0.00244 -0.00424 -0.00508

O12 moved by -0.00493 0.01416 -0.00009
O1 0.00143 0.00546 -0.00270
O2 -0.00025 -0.00105 0.00109
O3 -0.00318 -0.00282 0.00178
O4 -0.00182 0.00959 0.00167
O5 0.00092 0.00260 -0.00182
O6 0.00024 -0.00177 -0.00058
O7 -0.00592 0.00844 -0.00090
O8 0.00135 0.00003 0.00053
O9 -0.00039 0.00201 0.00004
O10 -0.00400 -0.00113 0.00750
O11 -0.00337 0.00733 0.00071
O12 0.02444 -0.08366 0.02104
O13 -0.02709 -0.00994 0.02045
O14 0.00216 -0.00271 -0.00398
O15 -0.01752 -0.01211 -0.01214
O16 0.00496 -0.00343 -0.00345
O17 0.00030 0.00094 -0.00024
O18 0.00138 -0.00332 0.00078
O19 0.03626 0.02628 -0.00381
O20 0.00350 0.00191 -0.00753
O21 -0.00166 0.00200 0.00172
O22 0.00641 -0.00604 -0.00097
O23 -0.00115 0.00057 -0.00130
O24 0.00027 -0.00196 0.00185
P1 -0.00153 0.07411 -0.00729
V1 0.00023 0.00028 -0.00125
Cu1 -0.01851 0.00621 -0.02252
Cu2 -0.00097 -0.00063 0.00233
Cu3 -0.00274 -0.00035 -0.00415
Cu4 0.00224 -0.00090 -0.00029
Cu5 0.00251 -0.00131 -0.00078
Cu6 -0.00103 -0.00005 0.00091
Cu7 0.00163 -0.00282 0.00030
Cu8 -0.00086 0.00415 0.00098
Cu9 -0.00014 0.00012 0.00071
Cu10 -0.00299 -0.00519 0.00059
Cu11 -0.00028 0.00109 0.00003
Cu12 -0.00031 -0.00087 0.00139
Cu13 -0.00287 -0.00083 0.00215
Cu14 -0.00129 0.00239 0.00048
Cu15 0.00028 0.00176 -0.00006
Cu16 0.00146 -0.00518 -0.00245
Cu17 0.00066 -0.00009 0.00302
Cu18 -0.00032 -0.00210 0.00155
As1 0.00480 -0.00610 0.00107
As2 -0.00065 -0.00129 -0.00025
As3 0.00202 0.00107 0.00115
Ta1 0.00137 -0.00071 0.00269

O12 moved by 0.00493 -0.01416 0.00009
O1 0.00082 0.00713 -0.00099
O2 -0.00110 -0.00194 0.00070
O3 0.00051 -0.00156 0.00073
O4 0.00099 -0.01317 -0.00179
O5 -0.00006 0.00140 -0.00173
O6 0.00036 -0.00202 -0.00113
O7 0.00275 -0.00896 -0.00233
O8 0.00220 0.00011 0.00136
O9 -0.00034 0.00170 -0.00081
O10 -0.00359 -0.00032 0.00882
O11 0.00239 -0.00384 0.00163
O12 -0.02132 0.09262 -0.02478
O13 0.01957 0.01481 -0.01436
O14 0.00024 -0.00154 0.00072
O15 0.01649 0.01583 0.00784
O16 0.00110 0.00345 0.00747
O17 0.00041 0.00113 0.00013
O18 0.00186 -0.00323 0.00175
O19 -0.03559 -0.03055 0.00408
O20 0.00375 0.00027 -0.00744
O21 -0.00151 0.00186 0.00222
O22 0.00273 0.00016 -0.00240
O23 -0.00282 -0.00012 -0.00226
O24 0.00054 -0.00193 0.00144
P1 -0.00780 -0.07714 0.00340
V1 0.00047 0.00075 -0.00021
Cu1 0.02179 -0.00763 0.02497
Cu2 -0.00221 0.00345 0.00182
Cu3 -0.00010 0.00153 0.00031
Cu4 -0.00027 -0.00164 -0.00105
Cu5 -0.00297 -0.00005 0.00005
Cu6 0.00042 0.00110 0.00145
Cu7 -0.00092 0.00045 0.00174
Cu8 -0.00019 0.00133 -0.00318
Cu9 -0.00024 0.00016 0.00070
Cu10 0.00270 0.00143 -0.00172
Cu11 0.00081 -0.00094 0.00048
Cu12 0.00158 0.00007 -0.00314
Cu13 0.00341 0.00034 -0.00211
Cu14 -0.00082 0.00208 0.00023
Cu15 -0.00021 0.00169 -0.00188
Cu16 -0.00162 -0.00115 0.00431
Cu17 -0.00185 -0.00003 -0.00296
Cu18 -0.00103 -0.00002 0.00030
As1 -0.00161 0.00647 -0.00081
As2 -0.00149 0.00025 0.00087
As3 0.00167 0.00232 0.00329
Ta1 0.00006 -0.00613 -0.00569

O12 moved by -0.00369 -0.00564 0.01340
O1 -0.00111 0.00324 0.00472
O2 0.00025 -0.00152 0.00233
O3 -0.00303 -0.00222 -0.00073
O4 0.00056 -0.00792 -0.00354
O5 -0.00154 0.00119 -0.00320
O6 -0.00003 -0.00063 0.00047
O7 -0.00380 0.00450 -0.00375
O8 0.00175 0.00043 0.00227
O9 -0.00016 0.00229 -0.00030
O10 -0.00209 -0.00019 0.00902
O11 0.00137 -0.00211 -0.00039
O12 0.17932 0.11606 -0.15830
O13 -0.05478 0.00218 0.02192
O14 -0.00066 -0.00153 0.00243
O15 0.02436 0.00951 -0.00187
O16 0.00347 -0.01075 0.02776
O17 -0.00017 0.00149 0.00119
O18 0.00335 -0.00302 0.00380
O19 -0.02167 -0.02828 -0.00708
O20 0.00328 0.00075 -0.00815
O21 -0.00103 0.00104 0.00089
O22 0.00606 -0.00131 -0.00652
O23 -0.00375 -0.00004 -0.00295
O24 0.00107 -0.00159 0.00190
P1 -0.17135 -0.09157 0.07306
V1 0.00149 0.00177 0.00175
Cu1 0.03770 -0.00464 0.05742
Cu2 -0.00198 0.00234 -0.00043
Cu3 -0.00229 0.00131 -0.00010
Cu4 -0.00024 -0.00157 -0.00046
Cu5 0.00629 -0.00090 -0.00242
Cu6 0.00030 0.00081 0.00098
Cu7 0.00015 -0.00363 0.00162
Cu8 0.00064 0.00220 -0.00119
Cu9 -0.00055 0.00041 0.00023
Cu10 0.00197 0.00316 -0.00226
Cu11 0.00051 0.00099 0.00122
Cu12 -0.00054 0.00134 -0.00244
Cu13 0.00309 0.00122 -0.00104
Cu14 0.00047 0.00280 -0.00037
Cu15 0.00028 0.00160 -0.00181
Cu16 -0.00203 -0.00076 0.00462
Cu17 -0.00255 -0.00082 -0.00193
Cu18 -0.00089 -0.00031 0.00079
As1 0.00317 0.00368 0.00562
As2 0.00001 -0.00115 -0.00334
As3 -0.00098 0.00098 0.00168
Ta1 -0.00370 -0.00083 -0.01312

O12 moved by 0.00369 0.00564 -0.01340
O1 0.00336 0.00933 -0.00842
O2 -0.00158 -0.00148 -0.00059
O3 0.00032 -0.00217 0.00325
O4 -0.00141 0.00462 0.00344
O5 0.00241 0.00283 -0.00036
O6 0.00061 -0.00317 -0.00219
O7 0.00069 -0.00510 0.00043
O8 0.00179 -0.00029 -0.00040
O9 -0.00057 0.00143 -0.00047
O10 -0.00547 -0.00124 0.00728
O11 -0.00229 0.00555 0.00280
O12 -0.18408 -0.11022 0.15381
O13 0.04891 0.00219 -0.01620
O14 0.00304 -0.00271 -0.00565
O15 -0.02540 -0.00596 -0.00267
O16 0.00254 0.01046 -0.02308
O17 0.00088 0.00058 -0.00129
O18 -0.00011 -0.00353 -0.00129
O19 0.02184 0.02390 0.00785
O20 0.00397 0.00143 -0.00682
O21 -0.00214 0.00283 0.00305
O22 0.00303 -0.00456 0.00320
O23 -0.00022 0.00048 -0.00061
O24 -0.00026 -0.00231 0.00139
P1 0.17153 0.09230 -0.07526
V1 -0.00079 -0.00072 -0.00322
Cu1 -0.03684 0.00330 -0.05655
Cu2 -0.00121 0.00050 0.00458
Cu3 -0.00051 -0.00016 -0.00380
Cu4 0.00220 -0.00098 -0.00089
Cu5 -0.00686 -0.00049 0.00173
Cu6 -0.00091 0.00025 0.00139
Cu7 0.00059 0.00129 0.00040
Cu8 -0.00170 0.00328 -0.00099
Cu9 0.00017 -0.00013 0.00118
Cu10 -0.00227 -0.00698 0.00114
Cu11 0.00002 -0.00086 -0.00075
Cu12 0.00167 -0.00187 0.00090
Cu13 -0.00253 -0.00171 0.00106
Cu14 -0.00257 0.00167 0.00109
Cu15 -0.00021 0.00184 -0.00016
Cu16 0.00190 -0.00558 -0.00276
Cu17 0.00139 0.00074 0.00196
Cu18 -0.00046 -0.00182 0.00107
As1 -0.00006 -0.00329 -0.00534
As2 -0.00217 0.00011 0.00396
As3 0.00468 0.00241 0.00276
Ta1 0.00506 -0.00601 0.01007

O13 moved by 0.01500 0.00004 0.00004
O1 -0.00190 0.00941 -0.01203
O2 -0.00202 -0.00184 0.00008
O3 0.00896 -0.00741 0.00964
O4 -0.00046 -0.00070 0.00036
O5 0.00392 0.00337 0.00003
O6 -0.00090 0.00097 0.00023
O7 0.00035 -0.00217 -0.00141
O8 0.00156 0.00008 0.00078
O9 -0.00013 0.00242 -0.00032
O10 -0.00378 -0.00084 0.00771
O11 0.00040 0.00031 0.00185
O12 0.04532 -0.00543 -0.04967
O13 -0.27724 0.06995 0.15098
O14 -0.00027 -0.00235 -0.00342
O15 -0.01201 0.00548 0.01522
O16 0.00227 0.00259 -0.00230
O17 0.00055 0.00160 0.00015
O18 -0.00461 -0.00293 0.00074
O19 -0.00556 -0.01691 -0.01068
O20 0.00581 0.00007 -0.00549
O21 -0.00147 0.00404 0.00301
O22 -0.00192 -0.00267 0.00302
O23 -0.00063 -0.00090 -0.00063
O24 -0.00005 -0.00182 0.00268
P1 0.14097 -0.05349 -0.12397
V1 0.00038 0.00293 -0.00215
Cu1 0.00108 0.00009 -0.00136
Cu2 -0.00243 0.00191 0.00305
Cu3 0.03952 -0.00272 0.03337
Cu4 0.00069 -0.00171 -0.00166
Cu5 0.06777 0.00662 -0.02443
Cu6 -0.00044 0.00058 0.00103
Cu7 0.00065 -0.00053 0.00038
Cu8 -0.00044 0.00157 -0.00173
Cu9 0.00072 -0.00108 0.00046
Cu10 -0.00044 -0.00587 0.00173
Cu11 0.00016 -0.00068 -0.00012
Cu12 -0.00180 0.00183 0.00519
Cu13 0.00220 0.00063 -0.00144
Cu14 -0.00150 0.00234 0.00033
Cu15 -0.00056 0.00235 -0.00112
Cu16 -0.00111 -0.00169 0.00266
Cu17 -0.00003 -0.00068 -0.00147
Cu18 -0.00060 -0.00068 0.00026
As1 -0.00283 0.00026 -0.00024
As2 -0.00008 -0.00031 -0.00032
As3 0.00126 0.00054 -0.00160
Ta1 0.00066 -0.00656 0.00263

O13 moved by -0.01500 -0.00004 -0.00004
O1 0.00410 0.00315 0.00828
O2 0.00065 -0.00115 0.00172
O3 -0.01143 0.00293 -0.00696
O4 -0.00039 -0.00257 -0.00043
O5 -0.00297 0.00070 -0.00352
O6 0.00148 -0.00476 -0.00191
O7 -0.00342 0.00153 -0.00191
O8 0.00197 0.00006 0.00111
O9 -0.00061 0.00130 -0.00045
O10 -0.00382 -0.00061 0.00859
O11 -0.00130 0.00315 0.00057
O12 -0.04646 0.01259 0.04859
O13 0.26646 -0.06828 -0.14603
O14 0.00263 -0.00189 0.00011
O15 0.01103 -0.00208 -0.02001
O16 0.00384 -0.00262 0.00631
O17 0.00016 0.00048 -0.00025
O18 0.00778 -0.00364 0.00161
O19 0.00574 0.01199 0.01094
O20 0.00141 0.00207 -0.00945
O21 -0.00169 -0.00017 0.00092
O22 0.01122 -0.00321 -0.00636
O23 -0.00332 0.00135 -0.00294
O24 0.00085 -0.00206 0.00063
P1 -0.14713 0.05516 0.12461
V1 0.00034 -0.00185 0.00070
Cu1 0.00188 -0.00104 0.00351
Cu2 -0.00075 0.00090 0.00112
Cu3 -0.04365 0.00397 -0.03951
Cu4 0.00129 -0.00084 0.00030
Cu5 -0.06224 -0.00754 0.02102
Cu6 -0.00017 0.00046 0.00134
Cu7 0.00010 -0.00173 0.00161
Cu8 -0.00063 0.00393 -0.00043
Cu9 -0.00109 0.00136 0.00094
Cu10 0.00010 0.00227 -0.00299
Cu11 0.00036 0.00080 0.00059
Cu12 0.00311 -0.00265 -0.00713
Cu13 -0.00165 -0.00119 0.00146
Cu14 -0.00061 0.00213 0.00038
Cu15 0.00063 0.00111 -0.00085
Cu16 0.00097 -0.00463 -0.00076
Cu17 -0.00113 0.00056 0.00150
Cu18 -0.00076 -0.00145 0.00159
As1 0.00589 0.00009 0.00053
As2 -0.00203 -0.00072 0.00091
As3 0.00251 0.00288 0.00602
Ta1 0.00074 -0.00022 -0.00560

O13 moved by -0.00493 0.01416 -0.00009
O1 0.00235 0.00361 0.00257
O2 -0.00017 -0.00129 0.00234
O3 -0.00539 -0.00049 -0.00271
O4 0.00071 -0.00028 -0.00137
O5 0.00116 0.00205 -0.00217
O6 0.00288 0.00478 0.00815
O7 -0.00323 0.00058 -0.00152
O8 0.00215 0.00007 0.00279
O9 -0.00053 0.00201 0.00066
O10 -0.00368 -0.00119 0.00858
O11 0.00045 0.00330 0.00050
O12 -0.01094 -0.00480 0.01095
O13 0.15310 -0.16646 -0.18275
O14 0.00182 -0.00099 -0.00414
O15 0.00330 -0.00825 -0.00779
O16 0.00284 -0.00103 0.00321
O17 0.00011 0.00197 0.00061
O18 0.00329 -0.00611 0.00116
O19 -0.01921 0.04638 0.04403
O20 -0.00307 0.00453 -0.01216
O21 -0.00323 0.00327 0.00213
O22 0.00717 -0.00442 -0.00299
O23 -0.00333 0.00179 -0.00359
O24 0.00078 -0.00212 0.00076
P1 -0.10199 0.12548 0.14421
V1 0.00397 0.00001 -0.00014
Cu1 0.00113 -0.00108 0.00213
Cu2 -0.00143 0.00103 0.00150
Cu3 -0.01718 0.00938 -0.01715
Cu4 0.00043 -0.00076 -0.00052
Cu5 -0.01706 -0.00098 0.00713
Cu6 -0.00065 0.00030 0.00069
Cu7 0.00125 -0.00458 0.00012
Cu8 -0.00118 0.00281 -0.00127
Cu9 -0.00056 0.00081 0.00095
Cu10 -0.00022 -0.00003 -0.00101
Cu11 -0.00103 0.00006 0.00041
Cu12 0.00161 -0.00085 -0.00315
Cu13 -0.00219 0.00010 0.00226
Cu14 -0.00073 0.00212 0.00025
Cu15 -0.00051 0.00151 -0.00074
Cu16 0.00127 -0.00741 -0.00502
Cu17 0.00099 -0.00114 0.00336
Cu18 -0.00107 -0.00045 0.00174
As1 0.00160 -0.00277 0.00151
As2 0.00108 -0.00218 -0.00480
As3 0.00249 0.00132 0.00220
Ta1 0.00066 0.00039 -0.00190

O13 moved by 0.00493 -0.01416 0.00009
O1 -0.00010 0.00900 -0.00622
O2 -0.00118 -0.00169 -0.00053
O3 0.00277 -0.00382 0.00522
O4 -0.00159 -0.00305 0.00132
O5 -0.00028 0.00197 -0.00139
O6 -0.00242 -0.00874 -0.01004
O7 0.00013 -0.00124 -0.00180
O8 0.00140 0.00008 -0.00093
O9 -0.00021 0.00172 -0.00141
O10 -0.00391 -0.00026 0.00774
O11 -0.00139 0.00013 0.00192
O12 0.01153 0.01159 -0.01387
O13 -0.15641 0.16914 0.17887
O14 0.00059 -0.00323 0.00082
O15 -0.00419 0.01166 0.00310
O16 0.00325 0.00102 0.00072
O17 0.00060 0.00008 -0.00072
O18 -0.00015 -0.00045 0.00124
O19 0.01855 -0.04939 -0.04213
O20 0.01048 -0.00242 -0.00269
O21 0.00008 0.00059 0.00180
O22 0.00216 -0.00140 -0.00025
O23 -0.00059 -0.00132 0.00003
O24 0.00000 -0.00175 0.00255
P1 0.09217 -0.12511 -0.13959
V1 -0.00338 0.00091 -0.00129
Cu1 0.00184 0.00014 -0.00001
Cu2 -0.00174 0.00177 0.00268
Cu3 0.01466 -0.00859 0.01342
Cu4 0.00154 -0.00179 -0.00081
Cu5 0.01644 -0.00034 -0.00796
Cu6 0.00002 0.00074 0.00168
Cu7 -0.00050 0.00203 0.00192
Cu8 0.00012 0.00270 -0.00091
Cu9 0.00021 -0.00055 0.00043
Cu10 -0.00011 -0.00364 -0.00021
Cu11 0.00157 0.00007 0.00004
Cu12 -0.00034 0.00010 0.00133
Cu13 0.00271 -0.00063 -0.00220
Cu14 -0.00138 0.00235 0.00046
Cu15 0.00057 0.00194 -0.00123
Cu16 -0.00139 0.00105 0.00679
Cu17 -0.00214 0.00107 -0.00325
Cu18 -0.00029 -0.00168 0.00010
As1 0.00153 0.00316 -0.00124
As2 -0.00324 0.00117 0.00544
As3 0.00126 0.00207 0.00217
Ta1 0.00076 -0.00717 -0.00109

O13 moved by -0.00369 -0.00564 0.01340
O1 -0.00259 -0.00100 0.02064
O2 0.00043 -0.00116 0.00247
O3 -0.00422 -0.00086 -0.00227
O4 -0.00056 -0.00285 -0.00059
O5 -0.00160 0.00145 -0.00370
O6 0.00070 0.00262 0.00136
O7 -0.00327 0.00160 -0.00239
O8 0.00348 0.00080 0.00312
O9 -0.00031 0.00168 -0.00035
O10 -0.00542 -0.00269 0.01170
O11 -0.00156 0.00186 -0.00008
O12 -0.05036 0.01402 0.02275
O13 0.17587 -0.08910 -0.38346
O14 0.00059 -0.00286 0.00186
O15 -0.00307 0.01915 0.05829
O16 0.00419 -0.00293 0.00670
O17 -0.00004 0.00166 0.00150
O18 0.00227 -0.00121 -0.00442
O19 0.00064 0.00549 -0.00575
O20 0.00801 0.00059 -0.00784
O21 -0.00040 -0.00046 0.00010
O22 0.00847 -0.00254 -0.00355
O23 -0.00230 0.00072 -0.00233
O24 -0.00090 -0.00097 0.00192
P1 -0.11913 0.06724 0.24556
V1 -0.00350 -0.00074 0.00210
Cu1 0.00567 -0.00017 0.00699
Cu2 -0.00070 -0.00015 0.00005
Cu3 0.02104 -0.00746 0.03477
Cu4 -0.00279 -0.00184 -0.00119
Cu5 -0.03499 -0.00452 0.01637
Cu6 -0.00066 0.00019 0.00108
Cu7 -0.00043 -0.00168 0.00315
Cu8 0.00075 -0.00109 -0.00712
Cu9 -0.00096 0.00111 0.00037
Cu10 0.00037 0.00201 -0.00259
Cu11 0.00026 0.00061 0.00049
Cu12 0.00289 -0.00236 -0.00600
Cu13 -0.00143 -0.00066 0.00147
Cu14 -0.00076 0.00194 -0.00016
Cu15 -0.00006 0.00125 -0.00120
Cu16 0.00021 -0.00402 -0.00036
Cu17 -0.00017 -0.00053 0.00191
Cu18 -0.00223 0.00329 -0.00228
As1 0.00441 0.00058 0.00207
As2 -0.00149 -0.00067 -0.00401
As3 0.00311 0.00166 0.00034
Ta1 0.00253 0.00295 -0.00747

O13 moved by 0.00369 0.00564 -0.01340
O1 0.00496 0.01369 -0.02493
O2 -0.00179 -0.00183 -0.00066
O3 0.00154 -0.00343 0.00468
O4 -0.00030 -0.00045 0.00052
O5 0.00248 0.00258 0.00015
O6 -0.00012 -0.00643 -0.00300
O7 0.00018 -0.00224 -0.00094
O8 0.00009 -0.00064 -0.00121
O9 -0.00044 0.00204 -0.00041
O10 -0.00216 0.00122 0.00468
O11 0.00063 0.00161 0.00250
O12 0.04933 -0.00650 -0.02513
O13 -0.17384 0.08309 0.37464
O14 0.00180 -0.00129 -0.00519
O15 0.00229 -0.01494 -0.06048
O16 0.00189 0.00290 -0.00276
O17 0.00075 0.00041 -0.00160
O18 0.00077 -0.00538 0.00685
O19 -0.00055 -0.01070 0.00557
O20 -0.00074 0.00156 -0.00714
O21 -0.00275 0.00433 0.00386
O22 0.00093 -0.00334 0.00032
O23 -0.00166 -0.00026 -0.00125
O24 0.00167 -0.00289 0.00138
P1 0.10423 -0.05797 -0.23418
V1 0.00416 0.00170 -0.00355
Cu1 -0.00257 -0.00075 -0.00479
Cu2 -0.00248 0.00297 0.00415
Cu3 -0.02524 0.00853 -0.04027
Cu4 0.00467 -0.00071 -0.00015
Cu5 0.03633 0.00293 -0.01756
Cu6 0.00004 0.00085 0.00129
Cu7 0.00118 -0.00073 -0.00115
Cu8 -0.00174 0.00649 0.00484
Cu9 0.00057 -0.00083 0.00103
Cu10 -0.00069 -0.00563 0.00135
Cu11 0.00027 -0.00048 -0.00002
Cu12 -0.00160 0.00156 0.00410
Cu13 0.00197 0.00011 -0.00144
Cu14 -0.00135 0.00253 0.00087
Cu15 0.00012 0.00219 -0.00078
Cu16 -0.00037 -0.00230 0.00230
Cu17 -0.00098 0.00036 -0.00188
Cu18 0.00083 -0.00532 0.00409
As1 -0.00129 -0.00020 -0.00179
As2 -0.00063 -0.00033 0.00458
As3 0.00066 0.00172 0.00405
Ta1 -0.00111 -0.00978 0.00446

O14 moved by 0.01500 0.00004 0.00004
O1 -0.00257 -0.00707 0.00264
O2 0.00342 -0.00494 0.00547
O3 -0.00129 -0.00188 0.00117
O4 -0.00022 -0.00167 -0.00003
O5 -0.00614 0.00257 -0.00548
O6 0.00074 -0.00049 -0.00004
O7 -0.00194 -0.00067 -0.00142
O8 0.00269 -0.00169 0.00335
O9 -0.00045 0.00248 -0.00002
O10 -0.00127 0.00005 0.00153
O11 -0.00645 0.00183 0.00185
O12 0.00078 0.00476 -0.00290
O13 -0.00514 0.00246 0.00208
O14 -0.21944 0.05395 0.08666
O15 -0.00182 0.00510 -0.00489
O16 -0.00515 0.00365 0.00012
O17 0.01231 -0.00062 0.00833
O18 0.00397 -0.00244 0.00279
O19 -0.00447 0.00303 -0.01129
O20 0.00181 0.00067 -0.00712
O21 -0.00143 0.00912 0.00525
O22 0.00507 -0.00477 -0.00122
O23 -0.00402 0.00055 -0.00319
O24 0.00142 -0.00296 0.00233
P1 -0.00438 -0.00594 -0.00048
V1 0.00234 0.00000 0.00041
Cu1 0.00111 0.00020 0.00127
Cu2 -0.00188 0.00038 0.00077
Cu3 -0.00047 0.00071 -0.00287
Cu4 0.00113 -0.00166 -0.00090
Cu5 0.00124 -0.00246 -0.00005
Cu6 -0.00023 0.00134 0.00085
Cu7 0.00070 -0.00205 0.00001
Cu8 -0.00056 0.00198 -0.00068
Cu9 -0.00142 0.00384 -0.00071
Cu10 -0.00092 -0.00326 -0.00479
Cu11 0.00077 0.00056 0.00059
Cu12 0.00026 -0.00014 -0.00155
Cu13 0.06634 -0.01261 0.06400
Cu14 -0.00041 0.00127 -0.00150
Cu15 0.00310 -0.00139 0.00301
Cu16 -0.00059 -0.00218 0.00195
Cu17 0.08055 0.00931 -0.02736
Cu18 0.00065 -0.00194 0.00017
As1 0.00223 0.00029 -0.00198
As2 -0.00310 0.00299 -0.00140
As3 -0.00043 0.00161 0.00180
Ta1 0.08353 -0.05188 -0.11652

O14 moved by -0.01500 -0.00004 -0.00004
O1 0.00480 0.01946 -0.00629
O2 -0.00473 0.00202 -0.00363
O3 -0.00135 -0.00251 0.00134
O4 -0.00063 -0.00160 -0.00005
O5 0.00706 0.00147 0.00217
O6 -0.00016 -0.00329 -0.00166
O7 -0.00115 0.00003 -0.00190
O8 0.00087 0.00185 -0.00145
O9 -0.00029 0.00125 -0.00074
O10 -0.00633 -0.00161 0.01445
O11 0.00538 0.00160 0.00078
O12 -0.00021 0.00241 -0.00004
O13 -0.00223 0.00219 0.00412
O14 0.22702 -0.05483 -0.09442
O15 0.00086 -0.00147 0.00049
O16 0.01105 -0.00351 0.00364
O17 -0.01173 0.00271 -0.00850
O18 -0.00076 -0.00413 -0.00030
O19 0.00438 -0.00786 0.01157
O20 0.00544 0.00151 -0.00784
O21 -0.00182 -0.00521 -0.00135
O22 0.00413 -0.00109 -0.00198
O23 0.00006 -0.00009 -0.00040
O24 -0.00061 -0.00093 0.00096
P1 -0.00164 0.00476 -0.00380
V1 -0.00167 0.00105 -0.00179
Cu1 0.00185 -0.00114 0.00085
Cu2 -0.00130 0.00244 0.00343
Cu3 -0.00228 0.00056 -0.00103
Cu4 0.00083 -0.00089 -0.00045
Cu5 -0.00179 0.00112 -0.00065
Cu6 -0.00038 -0.00031 0.00151
Cu7 0.00003 -0.00030 0.00203
Cu8 -0.00049 0.00346 -0.00151
Cu9 0.00102 -0.00366 0.00209
Cu10 0.00058 -0.00037 0.00353
Cu11 -0.00023 -0.00041 -0.00013
Cu12 0.00100 -0.00067 -0.00026
Cu13 -0.06268 0.01148 -0.06020
Cu14 -0.00166 0.00322 0.00223
Cu15 -0.00298 0.00481 -0.00488
Cu16 0.00043 -0.00415 -0.00006
Cu17 -0.08945 -0.01051 0.03108
Cu18 -0.00206 -0.00015 0.00172
As1 0.00079 0.00001 0.00224
As2 0.00095 -0.00404 0.00196
As3 0.00418 0.00177 0.00258
Ta1 -0.08209 0.04355 0.11053

O14 moved by -0.00493 0.01416 -0.00009
O1 -0.00145 0.02276 0.00177
O2 -0.01091 0.00510 -0.00794
O3 -0.00101 -0.00129 0.00203
O4 -0.00078 -0.00156 0.00061
O5 0.00175 -0.00149 -0.00020
O6 -0.00121 -0.00126 -0.00126
O7 -0.00141 -0.00011 -0.00212
O8 0.00040 0.00088 -0.00087
O9 0.00121 0.00416 -0.00208
O10 -0.02137 -0.00985 0.00858
O11 0.00105 -0.00083 0.00188
O12 0.00010 0.00262 -0.00064
O13 -0.00342 0.00332 0.00298
O14 0.12447 -0.12203 -0.11737
O15 -0.00049 0.00069 -0.00127
O16 0.01140 -0.00620 0.00769
O17 -0.00587 0.00031 -0.00309
O18 0.00151 -0.00330 0.00045
O19 0.00214 -0.00433 0.00020
O20 0.00295 0.00012 -0.00680
O21 0.00418 0.01472 0.02006
O22 0.00645 -0.00032 -0.00246
O23 0.00059 -0.00130 0.00128
O24 -0.00036 -0.00110 0.00144
P1 -0.00260 0.00136 -0.00210
V1 0.00341 -0.00024 -0.01180
Cu1 0.00083 -0.00075 0.00086
Cu2 -0.00111 0.00096 0.00308
Cu3 -0.00063 0.00310 -0.00158
Cu4 0.00113 -0.00108 -0.00059
Cu5 -0.00083 -0.00040 -0.00103
Cu6 -0.00025 -0.00007 0.00107
Cu7 0.00049 -0.00008 0.00194
Cu8 -0.00073 0.00448 -0.00115
Cu9 0.00066 -0.00199 0.00204
Cu10 0.00056 -0.00100 0.00221
Cu11 -0.00132 -0.00004 0.00024
Cu12 0.00052 0.00003 0.00017
Cu13 -0.03222 0.01325 -0.03338
Cu14 -0.00186 0.00282 0.00140
Cu15 -0.00123 0.00223 -0.00176
Cu16 -0.00007 -0.00302 0.00047
Cu17 -0.01458 0.00250 0.00399
Cu18 -0.00155 -0.00100 0.00102
As1 0.00219 -0.00051 -0.00049
As2 0.00432 0.00091 0.00068
As3 0.00135 -0.00132 0.00377
Ta1 -0.06641 0.08010 0.12810

O14 moved by 0.00493 -0.01416 0.00009
O1 0.00388 -0.01051 -0.00587
O2 0.00942 -0.00790 0.00962
O3 -0.00162 -0.00310 0.00049
O4 -0.00007 -0.00172 -0.00070
O5 -0.00080 0.00556 -0.00318
O6 0.00181 -0.00253 -0.00042
O7 -0.00167 -0.00053 -0.00120
O8 0.00314 -0.00073 0.00277
O9 -0.00192 -0.00039 0.00130
O10 0.01403 0.00842 0.00783
O11 -0.00210 0.00423 0.00057
O12 0.00045 0.00454 -0.00229
O13 -0.00395 0.00130 0.00325
O14 -0.12529 0.11756 0.11980
O15 -0.00047 0.00292 -0.00310
O16 -0.00560 0.00633 -0.00388
O17 0.00656 0.00174 0.00301
O18 0.00169 -0.00326 0.00206
O19 -0.00224 -0.00050 0.00006
O20 0.00427 0.00203 -0.00820
O21 -0.00715 -0.01072 -0.01591
O22 0.00276 -0.00553 -0.00073
O23 -0.00454 0.00173 -0.00483
O24 0.00117 -0.00278 0.00185
P1 -0.00341 -0.00249 -0.00220
V1 -0.00268 0.00133 0.01037
Cu1 0.00214 -0.00018 0.00126
Cu2 -0.00208 0.00187 0.00116
Cu3 -0.00217 -0.00191 -0.00232
Cu4 0.00082 -0.00147 -0.00075
Cu5 0.00030 -0.00101 0.00030
Cu6 -0.00035 0.00111 0.00129
Cu7 0.00020 -0.00224 0.00012
Cu8 -0.00032 0.00098 -0.00106
Cu9 -0.00116 0.00299 -0.00062
Cu10 -0.00090 -0.00264 -0.00341
Cu11 0.00184 0.00015 0.00022
Cu12 0.00075 -0.00082 -0.00198
Cu13 0.03307 -0.01329 0.03378
Cu14 -0.00021 0.00167 -0.00068
Cu15 0.00130 0.00125 -0.00020
Cu16 -0.00009 -0.00332 0.00141
Cu17 0.01387 -0.00268 -0.00407
Cu18 0.00016 -0.00109 0.00085
As1 0.00089 0.00085 0.00079
As2 -0.00642 -0.00192 -0.00014
As3 0.00241 0.00468 0.00059
Ta1 0.07028 -0.08803 -0.13697

O14 moved by -0.00369 -0.00564 0.01340
O1 0.00776 0.02814 -0.01406
O2 0.00250 -0.00207 0.00036
O3 -0.00140 -0.00155 0.00194
O4 -0.00040 -0.00168 0.00043
O5 0.00464 0.00449 -0.00654
O6 0.00091 -0.00281 -0.00273
O7 -0.00239 0.00026 -0.00097
O8 0.00207 0.00107 -0.00026
O9 -0.00057 -0.00076 -0.00079
O10 -0.02494 -0.01137 0.00558
O11 0.00298 0.00271 -0.00016
O12 -0.00242 0.00041 0.00075
O13 -0.00482 -0.00104 0.00544
O14 0.11597 -0.05706 -0.26879
O15 0.00135 -0.00219 0.00206
O16 0.00852 0.00004 0.02141
O17 -0.00184 0.00155 -0.00442
O18 0.00073 -0.00394 -0.00018
O19 -0.00340 -0.01419 0.02533
O20 0.00454 0.00147 -0.00775
O21 -0.00233 0.01126 0.00640
O22 0.00394 -0.00305 -0.00256
O23 0.00053 0.00032 0.00014
O24 -0.00050 -0.00139 0.00128
P1 -0.00033 0.01131 -0.00649
V1 0.00149 -0.00078 -0.00539
Cu1 0.00160 -0.00086 0.00108
Cu2 -0.00078 0.00364 0.00304
Cu3 -0.00263 0.00109 -0.00025
Cu4 0.00041 -0.00144 -0.00095
Cu5 -0.00002 -0.00076 0.00142
Cu6 -0.00100 0.00012 0.00094
Cu7 0.00017 -0.00063 0.00152
Cu8 -0.00064 0.00418 -0.00208
Cu9 0.00026 -0.00473 0.00163
Cu10 0.00030 -0.00150 0.00100
Cu11 -0.00005 0.00045 0.00049
Cu12 0.00112 0.00033 -0.00228
Cu13 0.02496 -0.01383 0.03682
Cu14 -0.00302 0.00196 0.00091
Cu15 -0.00148 0.00219 0.00073
Cu16 0.00078 -0.00534 -0.00163
Cu17 -0.05454 -0.00856 0.02607
Cu18 -0.00177 -0.00078 0.00070
As1 0.00282 -0.00003 -0.00171
As2 -0.00412 -0.00234 0.00343
As3 0.00342 0.00292 0.00342
Ta1 -0.07841 0.06475 0.17570

O14 moved by 0.00369 0.00564 -0.01340
O1 -0.00580 -0.01622 0.01080
O2 -0.00387 -0.00091 0.00149
O3 -0.00124 -0.00285 0.00058
O4 -0.00045 -0.00158 -0.00052
O5 -0.00353 -0.00044 0.00316
O6 -0.00033 -0.00100 0.00105
O7 -0.00068 -0.00091 -0.00235
O8 0.00150 -0.00096 0.00219
O9 -0.00015 0.00455 0.00004
O10 0.01786 0.01011 0.01067
O11 -0.00419 0.00075 0.00253
O12 0.00296 0.00674 -0.00370
O13 -0.00256 0.00561 0.00082
O14 -0.11652 0.05940 0.26989
O15 -0.00227 0.00576 -0.00641
O16 -0.00257 -0.00007 -0.01807
O17 0.00262 0.00043 0.00453
O18 0.00250 -0.00260 0.00270
O19 0.00313 0.00914 -0.02442
O20 0.00271 0.00073 -0.00724
O21 -0.00084 -0.00750 -0.00261
O22 0.00528 -0.00281 -0.00063
O23 -0.00452 0.00015 -0.00375
O24 0.00130 -0.00249 0.00202
P1 -0.00571 -0.01231 0.00221
V1 -0.00082 0.00180 0.00404
Cu1 0.00138 -0.00007 0.00105
Cu2 -0.00242 -0.00084 0.00117
Cu3 -0.00008 0.00017 -0.00369
Cu4 0.00154 -0.00110 -0.00041
Cu5 -0.00057 -0.00052 -0.00218
Cu6 0.00039 0.00092 0.00143
Cu7 0.00056 -0.00174 0.00050
Cu8 -0.00042 0.00124 -0.00011
Cu9 -0.00067 0.00509 -0.00021
Cu10 -0.00063 -0.00213 -0.00222
Cu11 0.00057 -0.00033 -0.00003
Cu12 0.00016 -0.00114 0.00046
Cu13 -0.02267 0.01324 -0.03548
Cu14 0.00097 0.00250 -0.00023
Cu15 0.00147 0.00129 -0.00275
Cu16 -0.00093 -0.00104 0.00350
Cu17 0.05003 0.00825 -0.02488
Cu18 0.00037 -0.00129 0.00119
As1 0.00027 0.00038 0.00204
As2 0.00200 0.00147 -0.00288
As3 0.00030 0.00041 0.00094
Ta1 0.08453 -0.07729 -0.18620

O15 moved by 0.01500 0.00004 0.00004
O1 0.00079 0.00613 -0.00158
O2 0.00023 -0.00147 0.00163
O3 0.00521 -0.00824 -0.00387
O4 -0.00040 -0.00065 -0.00009
O5 0.00268 0.00442 -0.00350
O6 0.00009 -0.00162 0.00101
O7 -0.00017 0.00136 -0.00259
O8 0.00715 0.00428 0.01065
O9 -0.00410 0.00218 0.00006
O10 -0.00655 -0.00111 0.01336
O11 0.00109 0.00066 0.00137
O12 0.05428 0.00479 0.04136
O13 -0.01506 0.00224 -0.00276
O14 -0.00015 -0.00260 -0.00016
O15 -0.23617 0.08236 -0.19326
O16 0.00392 0.00064 -0.00048
O17 0.00033 0.00086 0.00100
O18 0.00222 -0.00317 0.00252
O19 -0.00297 -0.01690 0.01414
O20 0.00673 -0.00332 -0.01169
O21 0.00019 0.00080 -0.00023
O22 0.00418 -0.00261 -0.00282
O23 -0.00050 -0.00099 -0.00078
O24 0.00003 0.00008 0.00021
P1 0.17210 -0.05294 0.16217
V1 -0.00023 0.00423 -0.00093
Cu1 -0.00439 -0.00072 -0.00440
Cu2 -0.00173 0.00089 0.00235
Cu3 -0.00091 0.00011 -0.00236
Cu4 0.00025 -0.00086 -0.00296
Cu5 0.00082 -0.00094 0.00065
Cu6 0.00021 -0.00067 0.00125
Cu7 0.00116 -0.00147 0.00128
Cu8 0.01487 -0.01024 -0.02317
Cu9 -0.00040 0.00053 0.00054
Cu10 -0.00004 -0.00451 0.00141
Cu11 0.00014 -0.00023 -0.00024
Cu12 -0.00133 0.00062 0.00243
Cu13 0.00243 0.00019 -0.00034
Cu14 -0.00041 0.00243 0.00047
Cu15 -0.00051 0.00168 -0.00146
Cu16 -0.00048 -0.00428 0.00200
Cu17 -0.00152 0.00073 -0.00250
Cu18 -0.00372 -0.00192 0.00183
As1 -0.00171 -0.00067 0.00155
As2 -0.00337 0.00149 -0.00502
As3 0.00151 0.00126 0.00301
Ta1 0.00418 -0.00281 -0.00104

O15 moved by -0.01500 -0.00004 -0.00004
O1 0.00147 0.00648 -0.00215
O2 -0.00156 -0.00150 0.00020
O3 -0.00768 0.00370 0.00624
O4 -0.00046 -0.00263 0.00002
O5 -0.00174 -0.00032 -0.00010
O6 0.00050 -0.00217 -0.00268
O7 -0.00290 -0.00198 -0.00072
O8 -0.00348 -0.00398 -0.00855
O9 0.00334 0.00163 -0.00071
O10 -0.00107 -0.00033 0.00291
O11 -0.00199 0.00281 0.00105
O12 -0.05573 0.00209 -0.04586
O13 0.00785 0.00245 0.00920
O14 0.00253 -0.00166 -0.00308
O15 0.23869 -0.08227 0.20139
O16 0.00217 -0.00067 0.00447
O17 0.00038 0.00121 -0.00108
O18 0.00099 -0.00338 -0.00003
O19 0.00325 0.01211 -0.01380
O20 0.00043 0.00544 -0.00330
O21 -0.00335 0.00305 0.00417
O22 0.00500 -0.00323 -0.00043
O23 -0.00343 0.00145 -0.00277
O24 0.00077 -0.00397 0.00305
P1 -0.18174 0.05537 -0.17764
V1 0.00099 -0.00310 -0.00057
Cu1 0.00742 -0.00025 0.00662
Cu2 -0.00145 0.00191 0.00183
Cu3 -0.00196 0.00106 -0.00152
Cu4 0.00233 -0.00159 0.00167
Cu5 -0.00131 -0.00043 -0.00136
Cu6 -0.00082 0.00169 0.00112
Cu7 -0.00043 -0.00090 0.00074
Cu8 -0.01526 0.01551 0.02077
Cu9 0.00002 -0.00023 0.00086
Cu10 -0.00027 0.00088 -0.00267
Cu11 0.00038 0.00038 0.00071
Cu12 0.00256 -0.00141 -0.00433
Cu13 -0.00186 -0.00067 0.00036
Cu14 -0.00167 0.00204 0.00026
Cu15 0.00057 0.00177 -0.00050
Cu16 0.00033 -0.00206 -0.00014
Cu17 0.00033 -0.00085 0.00252
Cu18 0.00237 -0.00006 0.00006
As1 0.00480 0.00103 -0.00128
As2 0.00121 -0.00247 0.00557
As3 0.00225 0.00209 0.00145
Ta1 -0.00278 -0.00402 -0.00196

O15 moved by -0.00493 0.01416 -0.00009
O1 0.00096 0.00678 -0.00167
O2 -0.00042 -0.00138 0.00120
O3 -0.00315 -0.00109 0.00353
O4 -0.00052 -0.00015 0.00004
O5 0.00122 0.00250 -0.00189
O6 0.00033 -0.00198 -0.00099
O7 -0.00326 -0.00074 -0.00114
O8 0.00387 -0.00048 0.00151
O9 0.00147 -0.00273 -0.00094
O10 0.00003 -0.00082 -0.00557
O11 -0.00270 0.00230 0.00106
O12 -0.00762 -0.00735 -0.00913
O13 0.00361 -0.00621 0.02024
O14 0.00477 -0.00203 -0.00554
O15 0.15819 -0.17871 0.12918
O16 0.00263 -0.00072 0.00220
O17 0.00041 0.00049 -0.00015
O18 0.00189 -0.00310 0.00129
O19 -0.02621 0.03504 -0.04803
O20 -0.00710 0.01187 0.00234
O21 -0.00352 0.00334 0.00419
O22 0.00478 -0.00329 -0.00063
O23 -0.00128 0.00176 -0.00267
O24 0.00157 -0.00523 0.00658
P1 -0.11499 0.11239 -0.13960
V1 0.00419 0.00140 -0.00177
Cu1 0.00343 -0.00078 0.00212
Cu2 -0.00099 0.00109 0.00188
Cu3 -0.00259 0.00022 -0.00246
Cu4 0.00142 -0.00139 -0.00076
Cu5 0.00014 -0.00053 -0.00119
Cu6 -0.00061 0.00077 0.00064
Cu7 -0.00039 -0.00165 0.00029
Cu8 -0.01886 0.03944 0.04530
Cu9 0.00012 -0.00025 0.00063
Cu10 0.00046 -0.00059 -0.00114
Cu11 0.00051 0.00000 0.00027
Cu12 0.00010 0.00012 -0.00202
Cu13 -0.00396 -0.00176 0.00290
Cu14 -0.00205 0.00262 0.00003
Cu15 0.00132 0.00125 -0.00005
Cu16 0.00038 -0.00289 -0.00130
Cu17 0.00227 -0.00157 0.00625
Cu18 0.00068 0.00888 -0.00191
As1 0.00288 -0.00217 -0.00016
As2 -0.00095 -0.00027 -0.00004
As3 0.00038 0.00162 -0.00241
Ta1 -0.00287 -0.00401 -0.00051

O15 moved by 0.00493 -0.01416 0.00009
O1 0.00130 0.00580 -0.00205
O2 -0.00093 -0.00160 0.00062
O3 0.00056 -0.00324 -0.00107
O4 -0.00034 -0.00317 -0.00013
O5 -0.00033 0.00152 -0.00165
O6 0.00025 -0.00181 -0.00072
O7 0.00018 0.00009 -0.00216
O8 -0.00033 0.00064 0.00037
O9 -0.00224 0.00652 0.00030
O10 -0.00761 -0.00062 0.02207
O11 0.00178 0.00114 0.00137
O12 0.00839 0.01429 0.00636
O13 -0.01086 0.01099 -0.01375
O14 -0.00237 -0.00223 0.00220
O15 -0.15605 0.18320 -0.13002
O16 0.00345 0.00073 0.00176
O17 0.00030 0.00158 0.00006
O18 0.00132 -0.00346 0.00121
O19 0.02541 -0.03840 0.04658
O20 0.01460 -0.00996 -0.01757
O21 0.00038 0.00053 -0.00026
O22 0.00442 -0.00257 -0.00264
O23 -0.00267 -0.00131 -0.00085
O24 -0.00083 0.00152 -0.00338
P1 0.10619 -0.11468 0.13012
V1 -0.00358 -0.00047 0.00029
Cu1 -0.00048 -0.00018 -0.00003
Cu2 -0.00220 0.00170 0.00230
Cu3 -0.00026 0.00095 -0.00145
Cu4 0.00045 -0.00118 -0.00054
Cu5 -0.00063 -0.00084 0.00049
Cu6 0.00001 0.00029 0.00172
Cu7 0.00114 -0.00073 0.00175
Cu8 0.01746 -0.03339 -0.04538
Cu9 -0.00050 0.00053 0.00078
Cu10 -0.00076 -0.00306 -0.00010
Cu11 0.00001 0.00013 0.00019
Cu12 0.00117 -0.00088 0.00019
Cu13 0.00447 0.00128 -0.00286
Cu14 -0.00003 0.00185 0.00069
Cu15 -0.00130 0.00220 -0.00189
Cu16 -0.00052 -0.00345 0.00311
Cu17 -0.00338 0.00144 -0.00611
Cu18 -0.00178 -0.01247 0.00454
As1 0.00023 0.00256 0.00041
As2 -0.00118 -0.00075 0.00065
As3 0.00340 0.00171 0.00690
Ta1 0.00426 -0.00277 -0.00242

O15 moved by -0.00369 -0.00564 0.01340
O1 0.00010 0.00394 0.00157
O2 0.00039 -0.00142 0.00259
O3 -0.00307 0.00233 0.00050
O4 -0.00031 -0.00248 -0.00065
O5 -0.00162 0.00075 -0.00221
O6 0.00049 -0.00011 0.00141
O7 -0.00104 -0.00090 -0.00288
O8 0.00701 0.00215 0.00479
O9 0.00097 0.00446 -0.00529
O10 -0.00864 -0.00794 0.03131
O11 0.00166 0.00115 0.00081
O12 0.00830 0.00679 -0.00740
O13 0.01303 0.00627 0.06138
O14 -0.00212 -0.00194 0.00294
O15 -0.14056 0.09810 -0.39467
O16 0.00266 -0.00238 0.00388
O17 0.00030 0.00148 0.00092
O18 0.00132 -0.00298 0.00110
O19 0.02883 -0.04320 0.02204
O20 0.00817 -0.00168 -0.01367
O21 -0.00042 0.00119 0.00036
O22 0.00561 -0.00337 -0.00114
O23 -0.00342 0.00013 -0.00234
O24 -0.00138 0.00283 0.00096
P1 0.10385 -0.08378 0.24986
V1 -0.00152 -0.00414 0.00238
Cu1 0.00039 -0.00066 -0.00020
Cu2 -0.00176 0.00104 0.00201
Cu3 -0.00596 0.00001 -0.00746
Cu4 -0.00002 -0.00222 0.00110
Cu5 0.00516 -0.00084 -0.00281
Cu6 -0.00016 0.00048 0.00167
Cu7 0.00102 -0.00478 0.00087
Cu8 -0.02226 0.03127 0.05574
Cu9 -0.00052 0.00030 0.00007
Cu10 -0.00056 -0.00298 0.00064
Cu11 -0.00003 -0.00026 -0.00002
Cu12 -0.00036 0.00005 0.00085
Cu13 0.00409 0.00198 -0.00247
Cu14 0.00008 0.00171 0.00037
Cu15 -0.00169 0.00184 -0.00321
Cu16 -0.00094 0.00035 0.00672
Cu17 -0.00326 0.00138 -0.00515
Cu18 -0.00017 -0.00794 0.00033
As1 0.00171 0.00192 0.00225
As2 -0.00147 -0.00010 -0.00442
As3 0.00176 0.00168 0.00117
Ta1 0.00632 0.00049 -0.00655

O15 moved by 0.00369 0.00564 -0.01340
O1 0.00217 0.00866 -0.00535
O2 -0.00174 -0.00156 -0.00077
O3 0.00045 -0.00669 0.00203
O4 -0.00055 -0.00081 0.00058
O5 0.00253 0.00329 -0.00134
O6 0.00009 -0.00372 -0.00312
O7 -0.00206 0.00025 -0.00043
O8 -0.00344 -0.00198 -0.00292
O9 -0.00174 -0.00050 0.00462
O10 0.00104 0.00628 -0.01441
O11 -0.00258 0.00230 0.00162
O12 -0.00734 0.00031 0.00499
O13 -0.02095 -0.00198 -0.05735
O14 0.00452 -0.00231 -0.00621
O15 0.15565 -0.10135 0.40536
O16 0.00334 0.00231 0.00012
O17 0.00042 0.00058 -0.00101
O18 0.00188 -0.00357 0.00141
O19 -0.02982 0.03951 -0.02217
O20 -0.00100 0.00388 -0.00123
O21 -0.00274 0.00270 0.00359
O22 0.00357 -0.00247 -0.00209
O23 -0.00054 0.00033 -0.00123
O24 0.00218 -0.00667 0.00229
P1 -0.12434 0.08735 -0.27078
V1 0.00226 0.00514 -0.00386
Cu1 0.00255 -0.00028 0.00226
Cu2 -0.00142 0.00176 0.00219
Cu3 0.00325 0.00114 0.00365
Cu4 0.00197 -0.00037 -0.00238
Cu5 -0.00578 -0.00053 0.00213
Cu6 -0.00046 0.00055 0.00070
Cu7 -0.00031 0.00248 0.00114
Cu8 0.02050 -0.02375 -0.05531
Cu9 0.00014 -0.00002 0.00133
Cu10 0.00027 -0.00066 -0.00188
Cu11 0.00056 0.00040 0.00048
Cu12 0.00169 -0.00081 -0.00268
Cu13 -0.00357 -0.00249 0.00251
Cu14 -0.00216 0.00277 0.00035
Cu15 0.00173 0.00161 0.00122
Cu16 0.00082 -0.00683 -0.00492
Cu17 0.00212 -0.00150 0.00524
Cu18 -0.00102 0.00534 0.00170
As1 0.00138 -0.00155 -0.00198
As2 -0.00067 -0.00092 0.00504
As3 0.00201 0.00167 0.00331
Ta1 -0.00489 -0.00730 0.00357

O16 moved by 0.01500 0.00004 0.00004
O1 -0.00496 -0.01625 -0.00306
O2 0.00112 -0.00631 -0.00234
O3 -0.00172 -0.00229 0.00232
O4 -0.00434 -0.00146 0.00055
O5 0.00058 0.00172 -0.00118
O6 0.00151 -0.00297 -0.00246
O7 -0.00432 0.00022 -0.00119
O8 0.00291 -0.00151 0.00052
O9 -0.00059 0.00215 -0.00071
O10 0.01233 0.00082 0.01043
O11 -0.00024 0.00196 0.00067
O12 -0.00223 0.00473 -0.00105
O13 -0.00449 0.00186 0.00397
O14 -0.00704 0.00420 0.00507
O15 0.00042 0.00167 -0.00241
O16 -0.15232 0.09498 -0.12172
O17 0.00999 -0.00568 -0.00834
O18 0.00206 -0.00198 0.00020
O19 -0.00080 -0.00306 0.00102
O20 0.00461 0.00202 -0.00614
O21 -0.00387 0.00394 0.00524
O22 0.00530 -0.00340 -0.00149
O23 0.00783 0.00873 0.01275
O24 0.00152 -0.00038 0.00092
P1 -0.00154 0.00085 -0.00248
V1 -0.00088 0.00246 -0.01032
Cu1 0.00165 -0.00037 0.00040
Cu2 -0.00167 0.00020 0.00187
Cu3 0.00038 0.00121 -0.00271
Cu4 0.00219 -0.00100 0.00048
Cu5 -0.00072 -0.00104 -0.00119
Cu6 0.00017 -0.00069 0.00150
Cu7 0.00035 -0.00102 0.00109
Cu8 0.00160 0.00466 -0.00084
Cu9 0.00077 -0.00075 0.00171
Cu10 0.02139 -0.02802 -0.03202
Cu11 -0.00028 -0.00006 0.00011
Cu12 0.00876 -0.01542 0.00460
Cu13 0.00086 0.00050 0.00245
Cu14 -0.00590 0.00211 0.00283
Cu15 -0.00032 0.00144 0.00014
Cu16 -0.00004 -0.00392 0.00088
Cu17 0.00001 -0.00015 0.00105
Cu18 -0.00030 -0.00197 -0.00062
As1 0.00065 0.00102 -0.00033
As2 -0.00208 0.00469 0.00051
As3 0.00016 0.00046 0.00344
Ta1 0.11152 -0.04894 0.13593

O16 moved by -0.01500 -0.00004 -0.00004
O1 0.00719 0.02855 -0.00081
O2 -0.00246 0.00336 0.00415
O3 -0.00090 -0.00207 0.00022
O4 0.00346 -0.00190 -0.00080
O5 0.00030 0.00230 -0.00236
O6 -0.00093 -0.00083 0.00076
O7 0.00123 -0.00071 -0.00217
O8 0.00064 0.00164 0.00136
O9 -0.00014 0.00159 -0.00004
O10 -0.01953 -0.00240 0.00622
O11 -0.00068 0.00148 0.00175
O12 0.00272 0.00241 -0.00179
O13 -0.00291 0.00282 0.00222
O14 0.00922 -0.00822 -0.00821
O15 -0.00132 0.00194 -0.00200
O16 0.15699 -0.09172 0.11955
O17 -0.00949 0.00782 0.00840
O18 0.00114 -0.00459 0.00232
O19 0.00071 -0.00183 -0.00067
O20 0.00263 0.00016 -0.00883
O21 0.00073 -0.00007 -0.00131
O22 0.00391 -0.00247 -0.00172
O23 -0.01184 -0.00849 -0.01650
O24 -0.00072 -0.00353 0.00236
P1 -0.00442 -0.00191 -0.00182
V1 0.00151 -0.00151 0.00884
Cu1 0.00132 -0.00057 0.00171
Cu2 -0.00154 0.00259 0.00232
Cu3 -0.00318 -0.00003 -0.00118
Cu4 -0.00030 -0.00152 -0.00186
Cu5 0.00020 -0.00033 0.00047
Cu6 -0.00078 0.00174 0.00087
Cu7 0.00038 -0.00134 0.00094
Cu8 -0.00268 0.00077 -0.00134
Cu9 -0.00116 0.00100 -0.00031
Cu10 -0.02214 0.02411 0.03062
Cu11 0.00081 0.00018 0.00036
Cu12 -0.00725 0.01442 -0.00638
Cu13 -0.00034 -0.00098 -0.00244
Cu14 0.00333 0.00226 -0.00210
Cu15 0.00036 0.00199 -0.00215
Cu16 -0.00012 -0.00242 0.00100
Cu17 -0.00115 0.00005 -0.00104
Cu18 -0.00103 -0.00009 0.00251
As1 0.00248 -0.00061 0.00058
As2 -0.00006 -0.00574 0.00012
As3 0.00358 0.00291 0.00099
Ta1 -0.10780 0.03976 -0.13273

O16 moved by -0.00493 0.01416 -0.00009
O1 0.00080 0.01384 -0.00910
O2 -0.00634 0.00777 0.00964
O3 -0.00202 -0.00502 0.00058
O4 0.00204 -0.00791 -0.00234
O5 0.00051 0.00232 -0.00174
O6 -0.00164 -0.00176 0.00137
O7 0.00058 -0.00526 -0.00080
O8 0.00324 0.00110 0.00224
O9 -0.00051 0.00513 0.00176
O10 -0.01578 -0.00725 0.01126
O11 -0.00056 0.00125 0.00167
O12 0.00615 0.00147 -0.01222
O13 -0.00096 0.00232 0.00033
O14 0.00716 -0.00921 -0.00497
O15 -0.00011 0.00132 -0.00466
O16 0.14212 -0.21390 0.10678
O17 -0.00473 0.00243 0.00413
O18 0.00219 -0.00299 0.00145
O19 0.00067 -0.00132 -0.00160
O20 0.00383 0.00096 -0.00809
O21 -0.00055 0.00002 0.00068
O22 0.00382 -0.00193 -0.00108
O23 0.00423 0.00357 0.00152
O24 -0.00095 -0.00136 0.00228
P1 -0.00620 -0.00420 0.00093
V1 -0.00131 0.00313 -0.00117
Cu1 0.00248 -0.00055 0.00209
Cu2 -0.00415 0.00410 0.00494
Cu3 -0.00242 0.00003 -0.00079
Cu4 -0.00054 -0.00118 -0.00189
Cu5 -0.00063 -0.00031 -0.00014
Cu6 -0.00081 0.00023 0.00137
Cu7 0.00014 -0.00103 0.00083
Cu8 -0.00105 0.00350 -0.00220
Cu9 -0.00129 0.00079 -0.00152
Cu10 -0.03087 0.05796 0.06096
Cu11 0.00090 0.00042 -0.00036
Cu12 -0.02202 0.08548 -0.03433
Cu13 -0.00100 -0.00129 -0.00376
Cu14 0.00370 0.00261 -0.00099
Cu15 -0.00165 0.00135 -0.00275
Cu16 0.00083 -0.00336 0.00100
Cu17 -0.00025 -0.00015 -0.00067
Cu18 -0.00320 0.00043 0.00179
As1 0.00146 -0.00008 -0.00216
As2 0.00344 -0.00064 -0.00159
As3 0.00269 -0.00176 0.00162
Ta1 -0.08144 0.06889 -0.12026

O16 moved by 0.00493 -0.01416 0.00009
O1 0.00160 -0.00135 0.00573
O2 0.00492 -0.01063 -0.00773
O3 -0.00062 0.00063 0.00192
O4 -0.00290 0.00456 0.00202
O5 0.00037 0.00170 -0.00181
O6 0.00222 -0.00206 -0.00308
O7 -0.00373 0.00479 -0.00271
O8 0.00029 -0.00095 -0.00035
O9 -0.00021 -0.00139 -0.00250
O10 0.00842 0.00590 0.00501
O11 -0.00037 0.00220 0.00076
O12 -0.00566 0.00565 0.00937
O13 -0.00647 0.00236 0.00590
O14 -0.00500 0.00513 0.00193
O15 -0.00082 0.00228 0.00028
O16 -0.13799 0.20855 -0.09934
O17 0.00541 -0.00041 -0.00424
O18 0.00103 -0.00356 0.00106
O19 -0.00077 -0.00360 0.00197
O20 0.00343 0.00123 -0.00688
O21 -0.00262 0.00386 0.00329
O22 0.00541 -0.00393 -0.00214
O23 -0.00821 -0.00308 -0.00505
O24 0.00175 -0.00252 0.00100
P1 0.00029 0.00318 -0.00528
V1 0.00197 -0.00211 -0.00036
Cu1 0.00048 -0.00039 0.00001
Cu2 0.00103 -0.00138 -0.00079
Cu3 -0.00036 0.00116 -0.00313
Cu4 0.00249 -0.00138 0.00054
Cu5 0.00009 -0.00104 -0.00062
Cu6 0.00019 0.00079 0.00100
Cu7 0.00059 -0.00133 0.00120
Cu8 -0.00007 0.00187 0.00001
Cu9 0.00091 -0.00055 0.00290
Cu10 0.03203 -0.06436 -0.06607
Cu11 -0.00037 -0.00029 0.00083
Cu12 0.02148 -0.07863 0.02866
Cu13 0.00153 0.00081 0.00381
Cu14 -0.00576 0.00192 0.00174
Cu15 0.00171 0.00209 0.00077
Cu16 -0.00098 -0.00297 0.00087
Cu17 -0.00088 0.00006 0.00067
Cu18 0.00179 -0.00252 0.00005
As1 0.00167 0.00054 0.00242
As2 -0.00555 -0.00036 0.00223
As3 0.00104 0.00512 0.00281
Ta1 0.08514 -0.07564 0.12133

O16 moved by -0.00369 -0.00564 0.01340
O1 -0.00214 -0.01911 -0.00367
O2 0.00065 -0.00313 -0.00401
O3 -0.00058 -0.00021 0.00134
O4 0.00036 0.00291 -0.00502
O5 0.00024 0.00201 -0.00148
O6 0.00106 -0.00125 -0.00186
O7 -0.00173 0.00283 -0.00376
O8 0.00055 0.00010 -0.00103
O9 -0.00042 0.00002 -0.00210
O10 0.01412 0.00968 -0.00589
O11 0.00020 0.00122 0.00176
O12 -0.00945 -0.00389 0.02215
O13 -0.00833 0.00238 0.00747
O14 0.00019 0.00348 0.01892
O15 -0.00311 0.00151 -0.00012
O16 -0.10505 0.10752 -0.26930
O17 -0.00119 0.00464 -0.00009
O18 0.00023 -0.00393 0.00102
O19 -0.00208 -0.00578 0.00245
O20 0.00328 0.00126 -0.00641
O21 -0.00234 0.00436 0.00393
O22 0.00526 -0.00390 -0.00194
O23 0.00503 0.00186 0.00031
O24 0.00116 -0.00353 0.00097
P1 0.00754 0.00666 -0.00638
V1 -0.00037 0.00055 -0.00357
Cu1 -0.00088 -0.00033 -0.00151
Cu2 -0.00211 0.00171 0.00428
Cu3 0.00040 0.00122 -0.00352
Cu4 0.00171 -0.00141 0.00000
Cu5 -0.00020 -0.00104 -0.00145
Cu6 0.00042 0.00077 0.00160
Cu7 0.00035 -0.00181 0.00076
Cu8 0.00077 0.00143 -0.00002
Cu9 0.00031 -0.00202 0.00117
Cu10 -0.01811 0.01438 0.03329
Cu11 0.00018 -0.00059 0.00018
Cu12 0.01207 -0.05220 0.02648
Cu13 0.00038 0.00018 0.00142
Cu14 -0.00552 0.00090 0.00126
Cu15 0.00280 0.00305 0.00034
Cu16 -0.00065 -0.00313 0.00117
Cu17 -0.00016 0.00070 -0.00123
Cu18 0.00018 -0.00178 0.00352
As1 0.00128 0.00114 -0.00138
As2 -0.00220 -0.00451 0.00328
As3 0.00171 0.00442 0.00293
Ta1 0.10418 -0.06935 0.18377

O16 moved by 0.00369 0.00564 -0.01340
O1 0.00442 0.03108 0.00003
O2 -0.00192 0.00011 0.00564
O3 -0.00207 -0.00418 0.00120
O4 -0.00118 -0.00643 0.00480
O5 0.00063 0.00201 -0.00207
O6 -0.00044 -0.00256 0.00013
O7 -0.00145 -0.00321 0.00047
O8 0.00301 0.00006 0.00291
O9 -0.00031 0.00368 0.00133
O10 -0.02116 -0.01079 0.02168
O11 -0.00111 0.00222 0.00066
O12 0.01009 0.01123 -0.02560
O13 0.00096 0.00228 -0.00129
O14 0.00217 -0.00758 -0.02157
O15 0.00225 0.00214 -0.00430
O16 0.10383 -0.10662 0.26834
O17 0.00188 -0.00255 -0.00002
O18 0.00295 -0.00264 0.00149
O19 0.00200 0.00091 -0.00207
O20 0.00398 0.00093 -0.00856
O21 -0.00085 -0.00045 0.00006
O22 0.00395 -0.00197 -0.00128
O23 -0.00887 -0.00135 -0.00374
O24 -0.00035 -0.00037 0.00231
P1 -0.01362 -0.00774 0.00204
V1 0.00105 0.00048 0.00199
Cu1 0.00389 -0.00060 0.00363
Cu2 -0.00113 0.00120 -0.00002
Cu3 -0.00317 -0.00002 -0.00039
Cu4 0.00026 -0.00114 -0.00133
Cu5 -0.00035 -0.00033 0.00070
Cu6 -0.00103 0.00027 0.00078
Cu7 0.00037 -0.00055 0.00127
Cu8 -0.00187 0.00392 -0.00216
Cu9 -0.00065 0.00225 0.00026
Cu10 0.01829 -0.01940 -0.03560
Cu11 0.00034 0.00071 0.00028
Cu12 -0.01191 0.05492 -0.02960
Cu13 0.00013 -0.00068 -0.00140
Cu14 0.00330 0.00356 -0.00055
Cu15 -0.00272 0.00042 -0.00232
Cu16 0.00049 -0.00322 0.00069
Cu17 -0.00096 -0.00080 0.00125
Cu18 -0.00167 -0.00026 -0.00160
As1 0.00185 -0.00075 0.00160
As2 -0.00006 0.00344 -0.00263
As3 0.00205 -0.00100 0.00150
Ta1 -0.09530 0.05935 -0.17892

O17 moved by 0.01500 0.00004 0.00004
O1 0.00072 0.00778 -0.00118
O2 0.00236 0.01828 0.00013
O3 -0.00149 -0.00265 0.00129
O4 -0.00056 -0.00191 -0.00052
O5 -0.00079 0.00150 -0.00274
O6 -0.00273 -0.01031 -0.00291
O7 -0.00200 -0.00022 -0.00330
O8 0.00003 -0.01189 0.00655
O9 0.00019 0.00218 -0.00034
O10 0.01876 0.00402 0.01505
O11 -0.00293 0.00227 -0.00433
O12 0.00054 0.00361 -0.00196
O13 -0.00350 0.00216 0.00263
O14 0.01334 -0.00451 -0.00176
O15 -0.00050 0.00185 -0.00224
O16 0.01283 -0.00202 0.00206
O17 -0.07144 0.00349 0.02698
O18 0.00150 -0.00527 0.00181
O19 0.00017 -0.00201 -0.00017
O20 0.00388 0.00114 -0.00726
O21 -0.00145 0.00161 0.00172
O22 0.00431 -0.00163 -0.00133
O23 -0.00570 0.00087 -0.00205
O24 0.00039 -0.00182 0.00168
P1 -0.00385 -0.00080 -0.00174
V1 -0.00038 0.00067 -0.00140
Cu1 0.00173 -0.00064 0.00130
Cu2 -0.00118 -0.00029 0.00365
Cu3 -0.00130 0.00096 -0.00192
Cu4 0.00104 -0.00248 -0.00213
Cu5 -0.00061 -0.00166 -0.00045
Cu6 -0.00094 0.00191 0.00111
Cu7 0.00139 -0.00103 0.00218
Cu8 -0.00209 0.00362 -0.00176
Cu9 -0.00179 0.00039 -0.00185
Cu10 -0.00017 -0.00121 0.00040
Cu11 -0.00029 -0.00050 0.00021
Cu12 0.00116 0.00028 0.00084
Cu13 -0.00255 0.00070 0.00066
Cu14 0.01138 -0.01114 -0.02154
Cu15 0.00777 0.00138 -0.00165
Cu16 -0.00015 -0.00312 0.00103
Cu17 -0.00192 -0.00106 -0.00009
Cu18 0.00028 -0.00147 0.00015
As1 0.00211 0.00157 0.00162
As2 0.03332 0.00722 -0.00337
As3 0.00185 0.00113 0.00121
Ta1 -0.01078 -0.00102 -0.00424

O17 moved by -0.01500 -0.00004 -0.00004
O1 0.00154 0.00480 -0.00255
O2 -0.00341 -0.02064 0.00172
O3 -0.00115 -0.00173 0.00124
O4 -0.00030 -0.00138 0.00045
O5 0.00166 0.00253 -0.00082
O6 0.00330 0.00671 0.00143
O7 -0.00110 -0.00041 -0.00004
O8 0.00349 0.01221 -0.00486
O9 -0.00092 0.00154 -0.00042
O10 -0.02701 -0.00566 0.00114
O11 0.00204 0.00116 0.00676
O12 0.00002 0.00355 -0.00097
O13 -0.00390 0.00253 0.00355
O14 -0.01075 0.00028 -0.00136
O15 -0.00046 0.00176 -0.00214
O16 -0.00659 0.00192 0.00178
O17 0.07370 0.00131 -0.02805
O18 0.00174 -0.00131 0.00071
O19 -0.00028 -0.00286 0.00046
O20 0.00336 0.00103 -0.00772
O21 -0.00170 0.00225 0.00222
O22 0.00489 -0.00424 -0.00188
O23 0.00174 -0.00048 -0.00168
O24 0.00042 -0.00207 0.00161
P1 -0.00219 -0.00031 -0.00256
V1 0.00107 0.00031 -0.00003
Cu1 0.00123 -0.00029 0.00082
Cu2 -0.00199 0.00307 0.00056
Cu3 -0.00151 0.00019 -0.00197
Cu4 0.00093 -0.00008 0.00084
Cu5 0.00009 0.00030 -0.00027
Cu6 0.00033 -0.00089 0.00127
Cu7 -0.00068 -0.00131 -0.00017
Cu8 0.00106 0.00183 -0.00043
Cu9 0.00140 -0.00010 0.00320
Cu10 -0.00016 -0.00242 -0.00161
Cu11 0.00083 0.00066 0.00026
Cu12 0.00009 -0.00106 -0.00263
Cu13 0.00308 -0.00120 -0.00066
Cu14 -0.01397 0.01579 0.02265
Cu15 -0.00848 0.00185 0.00021
Cu16 0.00000 -0.00322 0.00086
Cu17 0.00075 0.00095 0.00010
Cu18 -0.00166 -0.00062 0.00171
As1 0.00102 -0.00118 -0.00129
As2 -0.03563 -0.01157 0.00426
As3 0.00189 0.00225 0.00319
Ta1 0.01212 -0.00578 0.00115

O17 moved by -0.00493 0.01416 -0.00009
O1 0.00122 0.01013 -0.00178
O2 0.00672 0.00443 -0.00107
O3 -0.00135 -0.00035 0.00333
O4 -0.00061 -0.00211 0.00067
O5 0.00175 0.00124 -0.00485
O6 -0.00164 0.01507 0.00730
O7 -0.00157 -0.00059 -0.00310
O8 -0.00073 0.01604 -0.01372
O9 -0.00001 0.00388 -0.00071
O10 -0.00161 -0.00343 0.00671
O11 0.00276 0.00034 -0.00420
O12 -0.00001 0.00341 -0.00094
O13 -0.00323 0.00357 0.00454
O14 -0.00438 -0.00259 -0.00190
O15 -0.00065 0.00118 -0.00201
O16 -0.00647 -0.00017 0.00364
O17 0.02481 -0.43266 -0.02710
O18 0.00026 0.00890 -0.00092
O19 0.00043 -0.00256 0.00093
O20 0.00381 0.00106 -0.00675
O21 -0.00175 0.00215 0.00186
O22 0.00540 -0.00171 -0.00199
O23 -0.00009 -0.00592 -0.00022
O24 0.00142 -0.00028 0.00177
P1 -0.00229 -0.00040 -0.00351
V1 0.00039 -0.00166 -0.00162
Cu1 0.00171 -0.00043 0.00110
Cu2 -0.00205 0.00010 0.00365
Cu3 -0.00085 -0.00062 -0.00132
Cu4 -0.00030 0.00256 0.00053
Cu5 -0.00100 -0.00091 -0.00051
Cu6 0.00101 -0.00238 0.00151
Cu7 -0.00132 -0.00052 -0.00186
Cu8 0.00096 0.00355 -0.00079
Cu9 -0.00135 0.00150 -0.00042
Cu10 -0.00028 -0.00308 -0.00129
Cu11 0.00284 0.00047 -0.00087
Cu12 0.00058 0.00074 0.00000
Cu13 -0.00026 -0.00060 0.00141
Cu14 -0.01251 0.03810 0.04197
Cu15 -0.00810 0.00348 0.00504
Cu16 -0.00005 -0.00341 0.00073
Cu17 0.00303 -0.00106 0.00661
Cu18 -0.00184 -0.00117 0.00008
As1 0.00141 0.00165 0.00209
As2 -0.00533 0.35676 -0.01366
As3 -0.00171 -0.00339 0.00238
Ta1 0.00282 -0.00834 -0.00069

O17 moved by 0.00493 -0.01416 0.00009
O1 0.00105 0.00253 -0.00197
O2 -0.00738 -0.00686 0.00283
O3 -0.00129 -0.00401 -0.00074
O4 -0.00026 -0.00119 -0.00069
O5 -0.00088 0.00277 0.00127
O6 0.00173 -0.01728 -0.00769
O7 -0.00152 -0.00004 -0.00027
O8 0.00383 -0.01460 0.01435
O9 -0.00074 -0.00015 -0.00007
O10 -0.00582 0.00201 0.00970
O11 -0.00359 0.00315 0.00643
O12 0.00056 0.00375 -0.00197
O13 -0.00414 0.00118 0.00168
O14 0.00676 -0.00164 -0.00132
O15 -0.00033 0.00242 -0.00238
O16 0.01261 0.00014 0.00030
O17 -0.02692 0.40110 0.03119
O18 0.00299 -0.01571 0.00340
O19 -0.00054 -0.00230 -0.00063
O20 0.00345 0.00112 -0.00823
O21 -0.00142 0.00173 0.00211
O22 0.00378 -0.00417 -0.00118
O23 -0.00378 0.00637 -0.00364
O24 -0.00062 -0.00360 0.00151
P1 -0.00372 -0.00073 -0.00080
V1 0.00028 0.00258 0.00004
Cu1 0.00126 -0.00051 0.00101
Cu2 -0.00112 0.00261 0.00060
Cu3 -0.00194 0.00159 -0.00256
Cu4 0.00221 -0.00499 -0.00177
Cu5 0.00047 -0.00047 -0.00021
Cu6 -0.00159 0.00316 0.00093
Cu7 0.00192 -0.00178 0.00374
Cu8 -0.00193 0.00195 -0.00140
Cu9 0.00092 -0.00117 0.00171
Cu10 -0.00005 -0.00058 0.00006
Cu11 -0.00211 -0.00027 0.00127
Cu12 0.00068 -0.00147 -0.00180
Cu13 0.00079 0.00013 -0.00137
Cu14 0.01075 -0.03491 -0.04339
Cu15 0.00826 -0.00015 -0.00702
Cu16 -0.00012 -0.00293 0.00116
Cu17 -0.00418 0.00080 -0.00654
Cu18 0.00049 -0.00093 0.00178
As1 0.00172 -0.00119 -0.00175
As2 0.00546 -0.32572 0.01270
As3 0.00548 0.00676 0.00203
Ta1 -0.00146 0.00151 -0.00237

O17 moved by -0.00369 -0.00564 0.01340
O1 0.00131 0.00355 -0.00295
O2 -0.00604 -0.01286 -0.00179
O3 -0.00122 -0.00016 0.00281
O4 -0.00074 -0.00064 0.00197
O5 -0.00201 0.00122 0.00520
O6 -0.00033 0.01278 0.00092
O7 -0.00153 -0.00036 0.00239
O8 0.00586 -0.02052 0.00605
O9 -0.00064 0.00074 -0.00148
O10 -0.01133 -0.00080 0.00090
O11 -0.00931 0.00096 0.02464
O12 0.00062 0.00358 -0.00017
O13 -0.00378 0.00264 0.00458
O14 0.00640 -0.00130 -0.00395
O15 0.00051 0.00226 -0.00093
O16 -0.00427 0.00212 -0.00028
O17 0.04270 0.14506 -0.12292
O18 0.00182 -0.00573 -0.00116
O19 -0.00031 -0.00190 0.00116
O20 0.00391 0.00137 -0.00674
O21 -0.00192 0.00318 0.00330
O22 0.00480 -0.00526 -0.00255
O23 -0.00080 0.00165 -0.00850
O24 -0.00004 -0.00253 0.00099
P1 -0.00358 -0.00036 -0.00539
V1 0.00180 -0.00327 -0.00135
Cu1 0.00131 0.00056 0.00031
Cu2 -0.00140 0.00253 0.00109
Cu3 -0.00106 -0.00061 -0.00158
Cu4 0.00153 -0.00160 0.00124
Cu5 0.00007 0.00008 -0.00076
Cu6 -0.00148 0.00341 0.00021
Cu7 -0.00086 -0.00068 0.00051
Cu8 -0.00165 0.00220 -0.00079
Cu9 0.00167 -0.00098 0.00295
Cu10 -0.00044 -0.00208 -0.00178
Cu11 0.00122 0.00081 0.00037
Cu12 -0.00078 -0.00211 -0.00161
Cu13 0.00248 -0.00089 -0.00284
Cu14 -0.01769 0.03272 0.06452
Cu15 -0.00404 0.00197 -0.00086
Cu16 -0.00003 -0.00320 0.00051
Cu17 -0.00080 -0.00042 -0.00425
Cu18 0.00026 -0.00081 0.00194
As1 0.00507 -0.00428 -0.00915
As2 -0.01382 -0.15375 0.04251
As3 0.00259 0.00419 0.00472
Ta1 0.00597 -0.00248 0.00802

O17 moved by 0.00369 0.00564 -0.01340
O1 0.00095 0.00906 -0.00079
O2 0.00504 0.01025 0.00391
O3 -0.00141 -0.00423 -0.00030
O4 -0.00011 -0.00261 -0.00203
O5 0.00283 0.00282 -0.00871
O6 0.00080 -0.01644 -0.00247
O7 -0.00156 -0.00025 -0.00567
O8 -0.00287 0.02171 -0.00465
O9 -0.00010 0.00298 0.00072
O10 0.00385 -0.00062 0.01540
O11 0.00817 0.00239 -0.02152
O12 -0.00006 0.00358 -0.00275
O13 -0.00361 0.00205 0.00159
O14 -0.00397 -0.00294 0.00069
O15 -0.00148 0.00135 -0.00345
O16 0.01040 -0.00218 0.00421
O17 -0.04120 -0.14561 0.12278
O18 0.00142 -0.00087 0.00365
O19 0.00018 -0.00294 -0.00092
O20 0.00332 0.00079 -0.00825
O21 -0.00124 0.00068 0.00063
O22 0.00441 -0.00063 -0.00066
O23 -0.00311 -0.00136 0.00482
O24 0.00085 -0.00135 0.00231
P1 -0.00246 -0.00077 0.00111
V1 -0.00107 0.00429 -0.00005
Cu1 0.00165 -0.00148 0.00181
Cu2 -0.00177 0.00023 0.00310
Cu3 -0.00174 0.00176 -0.00231
Cu4 0.00041 -0.00096 -0.00255
Cu5 -0.00058 -0.00143 0.00005
Cu6 0.00086 -0.00251 0.00218
Cu7 0.00158 -0.00166 0.00153
Cu8 0.00065 0.00328 -0.00142
Cu9 -0.00206 0.00131 -0.00161
Cu10 0.00010 -0.00157 0.00055
Cu11 -0.00069 -0.00066 0.00010
Cu12 0.00208 0.00138 -0.00023
Cu13 -0.00190 0.00039 0.00285
Cu14 0.01610 -0.03041 -0.06607
Cu15 0.00345 0.00130 -0.00076
Cu16 -0.00013 -0.00313 0.00138
Cu17 -0.00033 0.00027 0.00434
Cu18 -0.00164 -0.00129 -0.00010
As1 -0.00193 0.00455 0.00938
As2 0.01132 0.15661 -0.04046
As3 0.00116 -0.00080 -0.00031
Ta1 -0.00453 -0.00437 -0.01100

O18 moved by 0.01500 0.00004 0.00004
O1 0.01811 0.01053 -0.00449
O2 0.00147 -0.00077 0.00083
O3 -0.00200 -0.00051 -0.00173
O4 -0.00051 -0.00194 0.00060
O5 -0.00078 0.00239 -0.00024
O6 0.00296 -0.00826 0.00056
O7 -0.00048 0.00035 0.00032
O8 0.00467 -0.00671 -0.00012
O9 0.00085 0.00845 -0.00253
O10 -0.00226 -0.00008 0.00724
O11 -0.00157 0.00158 0.00185
O12 0.00304 0.00430 0.00152
O13 -0.00989 0.00198 0.00219
O14 0.00357 -0.00140 -0.00165
O15 0.00013 0.00231 -0.00211
O16 0.00352 0.00077 0.00088
O17 0.00024 -0.00045 -0.00050
O18 -0.38104 -0.12282 -0.01741
O19 0.00027 -0.00189 0.00068
O20 0.00225 0.00018 -0.00671
O21 -0.00140 0.00191 0.00009
O22 0.01866 0.00002 -0.01741
O23 -0.00522 0.00399 -0.00752
O24 0.01729 0.00394 0.00857
P1 -0.00599 -0.00237 -0.00213
V1 0.00236 0.00038 0.00176
Cu1 0.00463 -0.00087 0.00181
Cu2 -0.00315 0.00142 0.00244
Cu3 0.03497 0.00037 0.04588
Cu4 0.00069 -0.00120 0.00049
Cu5 -0.00272 -0.00045 0.00083
Cu6 -0.00119 0.00322 0.00669
Cu7 -0.00047 -0.00197 0.00032
Cu8 0.00104 0.00189 -0.00171
Cu9 -0.00151 -0.00117 0.00131
Cu10 -0.00021 -0.00146 -0.00074
Cu11 0.00171 0.00008 0.00140
Cu12 0.00077 -0.00112 -0.00112
Cu13 -0.00001 -0.00014 -0.00040
Cu14 0.00252 -0.00209 0.00452
Cu15 0.00045 0.00356 -0.00069
Cu16 0.00119 -0.00407 -0.00216
Cu17 -0.00109 -0.00040 -0.00069
Cu18 -0.00173 0.00155 -0.00038
As1 0.00206 0.00109 -0.00206
As2 -0.00551 0.00142 0.00146
As3 0.30252 0.11259 -0.01870
Ta1 -0.00321 -0.00818 -0.00101

O18 moved by -0.01500 -0.00004 -0.00004
O1 -0.01544 0.00211 0.00086
O2 -0.00284 -0.00223 0.00101
O3 -0.00063 -0.00385 0.00427
O4 -0.00036 -0.00132 -0.00067
O5 0.00164 0.00165 -0.00328
O6 -0.00236 0.00442 -0.00223
O7 -0.00268 -0.00102 -0.00370
O8 -0.00116 0.00686 0.00197
O9 -0.00176 -0.00547 0.00186
O10 -0.00538 -0.00136 0.00912
O11 0.00064 0.00190 0.00059
O12 -0.00253 0.00284 -0.00452
O13 0.00249 0.00267 0.00424
O14 -0.00116 -0.00286 -0.00158
O15 -0.00109 0.00128 -0.00225
O16 0.00260 -0.00077 0.00302
O17 0.00047 0.00247 0.00038
O18 0.41298 0.13095 0.01442
O19 -0.00035 -0.00302 -0.00035
O20 0.00507 0.00204 -0.00833
O21 -0.00179 0.00196 0.00391
O22 -0.01080 -0.00588 0.01552
O23 0.00126 -0.00365 0.00420
O24 -0.01828 -0.00807 -0.00649
P1 0.00006 0.00133 -0.00215
V1 -0.00180 0.00060 -0.00332
Cu1 -0.00179 -0.00005 0.00020
Cu2 0.00023 0.00142 0.00176
Cu3 -0.03635 0.00078 -0.04750
Cu4 0.00126 -0.00135 -0.00184
Cu5 0.00245 -0.00088 -0.00162
Cu6 0.00074 -0.00219 -0.00439
Cu7 0.00120 -0.00039 0.00171
Cu8 -0.00214 0.00360 -0.00039
Cu9 0.00121 0.00147 0.00003
Cu10 -0.00011 -0.00219 -0.00049
Cu11 -0.00123 0.00006 -0.00099
Cu12 0.00052 0.00037 -0.00070
Cu13 0.00055 -0.00034 0.00041
Cu14 -0.00455 0.00659 -0.00381
Cu15 -0.00040 -0.00019 -0.00128
Cu16 -0.00146 -0.00218 0.00421
Cu17 -0.00007 0.00026 0.00072
Cu18 0.00036 -0.00381 0.00229
As1 0.00112 -0.00074 0.00234
As2 0.00341 -0.00241 -0.00085
As3 -0.32637 -0.12279 0.02579
Ta1 0.00463 0.00135 -0.00204

O18 moved by -0.00493 0.01416 -0.00009
O1 -0.00155 0.00497 -0.00144
O2 -0.00039 -0.00085 0.00085
O3 -0.00075 -0.00333 0.00052
O4 -0.00040 -0.00166 -0.00023
O5 0.00123 0.00182 -0.00232
O6 -0.00301 0.00467 -0.00143
O7 -0.00177 -0.00051 -0.00208
O8 -0.00278 0.00959 0.00174
O9 0.01627 0.01103 -0.00245
O10 -0.00415 0.00002 0.00808
O11 -0.00034 0.00173 0.00133
O12 -0.00032 0.00341 -0.00208
O13 -0.00128 -0.00023 0.00470
O14 0.00122 -0.00211 -0.00199
O15 -0.00059 0.00184 -0.00176
O16 0.00414 0.00045 0.00228
O17 -0.00154 0.01334 0.00194
O18 0.01171 -0.06096 0.02681
O19 -0.00007 -0.00235 0.00055
O20 0.00359 0.00080 -0.00795
O21 -0.00062 0.00108 -0.00024
O22 -0.00709 -0.00870 0.00612
O23 -0.00069 -0.00183 -0.00832
O24 -0.00785 -0.00808 -0.00157
P1 -0.00229 -0.00106 -0.00352
V1 0.00070 0.00291 0.00436
Cu1 0.00018 -0.00116 -0.00078
Cu2 -0.00098 0.00176 0.00229
Cu3 -0.02010 0.00813 -0.02738
Cu4 0.00151 -0.00326 -0.00054
Cu5 0.00125 -0.00081 -0.00085
Cu6 -0.00151 -0.00015 0.00365
Cu7 0.00073 -0.00119 0.00184
Cu8 0.00024 0.00156 -0.00322
Cu9 -0.00208 0.00008 0.00188
Cu10 -0.00042 -0.00179 -0.00048
Cu11 0.00092 0.00023 0.00252
Cu12 0.00011 -0.00086 -0.00102
Cu13 0.00038 -0.00018 0.00007
Cu14 -0.00304 -0.00128 0.00177
Cu15 0.00126 0.00039 -0.00151
Cu16 -0.00010 -0.00214 0.00270
Cu17 -0.00121 0.00092 -0.00028
Cu18 -0.00071 -0.00188 0.00122
As1 0.00145 -0.00054 -0.00012
As2 0.00259 -0.00715 0.00134
As3 0.01779 0.04726 -0.00322
Ta1 0.00036 -0.00397 -0.00177

O18 moved by 0.00493 -0.01416 0.00009
O1 0.00384 0.00763 -0.00228
O2 -0.00095 -0.00211 0.00097
O3 -0.00188 -0.00103 0.00199
O4 -0.00047 -0.00162 0.00017
O5 -0.00036 0.00222 -0.00120
O6 0.00368 -0.00853 -0.00017
O7 -0.00133 -0.00013 -0.00124
O8 0.00641 -0.00959 0.00002
O9 -0.01750 -0.00782 0.00172
O10 -0.00344 -0.00149 0.00824
O11 -0.00060 0.00173 0.00112
O12 0.00085 0.00375 -0.00084
O13 -0.00604 0.00496 0.00164
O14 0.00120 -0.00214 -0.00127
O15 -0.00037 0.00175 -0.00258
O16 0.00196 -0.00048 0.00165
O17 0.00220 -0.01096 -0.00200
O18 -0.01041 0.05277 -0.02360
O19 -0.00002 -0.00253 -0.00020
O20 0.00367 0.00138 -0.00703
O21 -0.00255 0.00279 0.00420
O22 0.01615 0.00280 -0.00913
O23 -0.00322 0.00224 0.00475
O24 0.00850 0.00413 0.00469
P1 -0.00369 -0.00003 -0.00083
V1 -0.00005 -0.00189 -0.00587
Cu1 0.00279 0.00022 0.00284
Cu2 -0.00217 0.00104 0.00190
Cu3 0.01704 -0.00658 0.02322
Cu4 0.00045 0.00072 -0.00078
Cu5 -0.00176 -0.00055 0.00014
Cu6 0.00091 0.00115 -0.00137
Cu7 -0.00001 -0.00117 0.00016
Cu8 -0.00129 0.00391 0.00106
Cu9 0.00174 0.00021 -0.00051
Cu10 0.00010 -0.00186 -0.00075
Cu11 -0.00039 -0.00008 -0.00211
Cu12 0.00116 0.00009 -0.00081
Cu13 0.00017 -0.00031 -0.00006
Cu14 0.00088 0.00591 -0.00116
Cu15 -0.00117 0.00304 -0.00048
Cu16 -0.00007 -0.00420 -0.00080
Cu17 0.00003 -0.00104 0.00029
Cu18 -0.00070 -0.00022 0.00061
As1 0.00169 0.00091 0.00036
As2 -0.00481 0.00615 -0.00071
As3 -0.01124 -0.04228 0.00728
Ta1 0.00103 -0.00286 -0.00122

O18 moved by -0.00369 -0.00564 0.01340
O1 -0.00104 0.00604 -0.00452
O2 -0.00214 -0.00212 -0.00038
O3 -0.00309 -0.00689 0.00658
O4 -0.00070 -0.00113 0.00078
O5 0.00219 0.00163 -0.00226
O6 0.00257 -0.00694 -0.00231
O7 -0.00125 -0.00003 -0.00038
O8 -0.00058 0.00548 -0.00124
O9 -0.00959 -0.00775 -0.00112
O10 -0.00410 -0.00113 0.00727
O11 -0.00056 0.00290 0.00216
O12 0.00314 0.00422 0.00158
O13 -0.00261 0.00332 -0.00288
O14 0.00169 -0.00269 -0.00265
O15 0.00047 0.00203 -0.00202
O16 0.00152 -0.00063 0.00168
O17 0.00164 -0.00512 -0.00371
O18 0.13441 0.08594 -0.12693
O19 0.00020 -0.00215 0.00021
O20 0.00489 0.00155 -0.00662
O21 -0.00342 0.00308 0.00589
O22 -0.01808 -0.00551 0.00485
O23 0.00106 -0.01104 0.02455
O24 0.01384 0.00349 0.00186
P1 -0.00700 -0.00117 -0.00182
V1 -0.00442 0.00412 -0.01294
Cu1 0.00059 0.00029 0.00314
Cu2 -0.00321 0.00115 0.00228
Cu3 0.03594 -0.00473 0.06556
Cu4 0.00063 -0.00007 -0.00293
Cu5 0.00317 -0.00081 -0.00229
Cu6 -0.00219 0.00148 0.00074
Cu7 0.00038 -0.00140 0.00038
Cu8 -0.00150 0.00444 0.00088
Cu9 0.00171 0.00092 0.00059
Cu10 0.00087 -0.00139 -0.00123
Cu11 -0.00119 -0.00105 -0.00081
Cu12 0.00101 -0.00021 -0.00149
Cu13 0.00019 -0.00006 -0.00015
Cu14 -0.00006 0.00700 -0.00160
Cu15 -0.00026 0.00024 -0.00026
Cu16 0.00134 -0.00375 0.00064
Cu17 -0.00063 0.00078 0.00094
Cu18 -0.00059 -0.00030 0.00082
As1 0.00142 -0.00098 -0.00298
As2 -0.00019 0.00280 0.00562
As3 -0.14910 -0.07244 0.04586
Ta1 0.00260 -0.00146 0.00069

O18 moved by 0.00369 0.00564 -0.01340
O1 0.00335 0.00654 0.00084
O2 0.00079 -0.00085 0.00220
O3 0.00047 0.00257 -0.00410
O4 -0.00016 -0.00215 -0.00083
O5 -0.00136 0.00242 -0.00116
O6 -0.00197 0.00313 0.00062
O7 -0.00186 -0.00060 -0.00293
O8 0.00415 -0.00536 0.00312
O9 0.00857 0.01091 0.00010
O10 -0.00349 -0.00033 0.00904
O11 -0.00037 0.00057 0.00030
O12 -0.00260 0.00294 -0.00447
O13 -0.00463 0.00141 0.00919
O14 0.00072 -0.00157 -0.00061
O15 -0.00142 0.00158 -0.00232
O16 0.00461 0.00062 0.00224
O17 -0.00094 0.00720 0.00363
O18 -0.12787 -0.09107 0.12897
O19 -0.00029 -0.00272 0.00013
O20 0.00233 0.00061 -0.00834
O21 0.00027 0.00077 -0.00200
O22 0.02603 -0.00014 -0.00747
O23 -0.00501 0.01180 -0.02884
O24 -0.01316 -0.00732 0.00135
P1 0.00102 0.00005 -0.00256
V1 0.00515 -0.00312 0.01157
Cu1 0.00236 -0.00120 -0.00104
Cu2 0.00007 0.00165 0.00191
Cu3 -0.03639 0.00602 -0.06706
Cu4 0.00133 -0.00252 0.00161
Cu5 -0.00355 -0.00051 0.00154
Cu6 0.00172 -0.00064 0.00128
Cu7 0.00035 -0.00095 0.00164
Cu8 0.00040 0.00103 -0.00301
Cu9 -0.00205 -0.00062 0.00078
Cu10 -0.00121 -0.00225 0.00000
Cu11 0.00168 0.00114 0.00125
Cu12 0.00026 -0.00057 -0.00035
Cu13 0.00035 -0.00041 0.00015
Cu14 -0.00205 -0.00242 0.00222
Cu15 0.00032 0.00316 -0.00170
Cu16 -0.00150 -0.00259 0.00122
Cu17 -0.00053 -0.00089 -0.00090
Cu18 -0.00082 -0.00180 0.00101
As1 0.00176 0.00136 0.00321
As2 -0.00193 -0.00382 -0.00499
As3 0.14830 0.07434 -0.04275
Ta1 -0.00122 -0.00538 -0.00369

O19 moved by 0.01500 0.00004 0.00004
O1 0.00087 0.00626 -0.00270
O2 -0.00075 -0.00156 0.00067
O3 -0.00053 -0.00168 0.00123
O4 0.00008 -0.00081 0.00017
O5 0.01367 0.00464 0.00022
O6 0.00038 -0.00234 -0.00136
O7 0.00593 -0.00133 -0.00238
O8 0.00204 0.00009 0.00118
O9 -0.00027 0.00174 -0.00091
O10 -0.00478 -0.00102 0.00738
O11 0.01009 0.00087 0.00219
O12 0.01107 0.04508 -0.00526
O13 -0.00940 -0.01946 -0.00701
O14 -0.00326 -0.00138 -0.00619
O15 -0.00366 -0.02656 0.01792
O16 0.00230 0.00048 -0.00031
O17 0.00059 0.00163 0.00001
O18 0.00193 -0.00319 0.00166
O19 -0.09332 0.01871 0.02004
O20 0.00420 -0.00087 -0.00729
O21 -0.00174 0.00301 0.00245
O22 0.00476 -0.00306 -0.00162
O23 -0.00205 -0.00001 -0.00190
O24 -0.00371 -0.00161 0.00160
P1 0.06536 0.00170 -0.00386
V1 0.00028 -0.00002 -0.00128
Cu1 -0.00125 -0.00001 -0.00192
Cu2 -0.00161 0.00180 0.00310
Cu3 0.00033 0.00101 0.00010
Cu4 -0.00119 -0.00069 -0.00159
Cu5 -0.00165 -0.00082 0.00018
Cu6 0.00066 0.00030 0.00095
Cu7 0.00057 -0.00007 0.00109
Cu8 -0.00051 0.00089 -0.00357
Cu9 0.00008 0.00006 0.00083
Cu10 0.00000 -0.00458 0.00115
Cu11 -0.00012 -0.00091 -0.00005
Cu12 0.00026 0.00053 0.00180
Cu13 -0.00055 -0.00324 0.00039
Cu14 -0.00108 0.00223 0.00039
Cu15 -0.00260 0.00177 -0.00060
Cu16 0.01436 -0.01748 -0.02354
Cu17 -0.00112 -0.00103 0.00192
Cu18 -0.00176 0.00161 -0.00028
As1 -0.00576 0.00096 0.00057
As2 -0.00186 -0.00041 0.00008
As3 0.00124 0.00135 0.00185
Ta1 0.00345 -0.00260 0.00252

O19 moved by -0.01500 -0.00004 -0.00004
O1 0.00139 0.00635 -0.00102
O2 -0.00061 -0.00142 0.00116
O3 -0.00211 -0.00271 0.00129
O4 -0.00092 -0.00244 -0.00025
O5 -0.01243 -0.00055 -0.00371
O6 0.00021 -0.00146 -0.00033
O7 -0.00911 0.00075 -0.00083
O8 0.00150 0.00005 0.00072
O9 -0.00046 0.00197 0.00013
O10 -0.00281 -0.00042 0.00891
O11 -0.01115 0.00260 0.00015
O12 -0.01070 -0.03868 0.00239
O13 0.00187 0.02406 0.01307
O14 0.00560 -0.00287 0.00287
O15 0.00251 0.03005 -0.02208
O16 0.00379 -0.00050 0.00426
O17 0.00014 0.00044 -0.00007
O18 0.00131 -0.00336 0.00086
O19 0.09287 -0.02675 -0.01875
O20 0.00303 0.00308 -0.00768
O21 -0.00142 0.00089 0.00148
O22 0.00445 -0.00280 -0.00158
O23 -0.00190 0.00048 -0.00166
O24 0.00450 -0.00220 0.00186
P1 -0.07137 0.00120 -0.00096
V1 0.00039 0.00100 -0.00018
Cu1 0.00420 -0.00092 0.00404
Cu2 -0.00156 0.00099 0.00106
Cu3 -0.00315 0.00016 -0.00398
Cu4 0.00315 -0.00184 0.00023
Cu5 0.00117 -0.00056 -0.00090
Cu6 -0.00128 0.00073 0.00138
Cu7 0.00016 -0.00230 0.00094
Cu8 -0.00056 0.00459 0.00133
Cu9 -0.00046 0.00023 0.00057
Cu10 -0.00033 0.00093 -0.00239
Cu11 0.00063 0.00103 0.00053
Cu12 0.00102 -0.00126 -0.00366
Cu13 0.00130 0.00278 -0.00053
Cu14 -0.00102 0.00224 0.00032
Cu15 0.00265 0.00169 -0.00133
Cu16 -0.01396 0.01098 0.02499
Cu17 -0.00002 0.00094 -0.00201
Cu18 0.00039 -0.00374 0.00214
As1 0.00891 -0.00068 -0.00027
As2 -0.00026 -0.00060 0.00050
As3 0.00245 0.00205 0.00251
Ta1 -0.00200 -0.00422 -0.00551

O19 moved by -0.00493 0.01416 -0.00009
O1 0.00067 0.00476 0.00029
O2 -0.00079 -0.00129 0.00135
O3 -0.00123 0.00023 0.00024
O4 -0.00041 0.00100 -0.00029
O5 -0.00059 0.00144 -0.00192
O6 0.00064 0.00003 0.00118
O7 -0.00898 -0.00007 -0.00015
O8 0.00156 -0.00070 0.00114
O9 -0.00075 0.00348 0.00281
O10 -0.00259 -0.00138 0.00442
O11 -0.00827 0.00187 0.00047
O12 0.01957 0.02615 -0.00597
O13 -0.01534 0.05148 0.02865
O14 0.00784 -0.00258 -0.01114
O15 -0.01298 0.04240 -0.04225
O16 0.00272 0.00074 -0.00057
O17 0.00070 0.00084 0.00063
O18 0.00204 -0.00303 0.00170
O19 0.05428 -0.55019 -0.01438
O20 0.00236 0.01151 -0.00857
O21 -0.00148 0.00363 0.00211
O22 0.00512 -0.00287 -0.00194
O23 -0.00205 0.00339 -0.00326
O24 0.00293 -0.00663 0.00150
P1 -0.02904 0.39520 -0.02596
V1 -0.00097 -0.00429 -0.00002
Cu1 -0.00195 0.00098 -0.00190
Cu2 -0.00191 0.00021 0.00130
Cu3 -0.00470 0.00142 -0.00684
Cu4 0.00472 -0.00017 0.00047
Cu5 0.00564 -0.00014 -0.00259
Cu6 -0.00096 -0.00007 0.00007
Cu7 0.00116 -0.00502 0.00120
Cu8 -0.00283 0.00792 0.00303
Cu9 0.00009 -0.00027 0.00068
Cu10 -0.00100 -0.00546 0.00135
Cu11 -0.00049 -0.00022 -0.00010
Cu12 -0.00047 0.00197 0.00158
Cu13 -0.00590 0.00111 0.00440
Cu14 -0.00120 0.00212 0.00010
Cu15 0.00006 0.00149 0.00045
Cu16 -0.01495 0.03316 0.05648
Cu17 0.00206 -0.00133 0.00550
Cu18 0.00189 -0.00711 0.00381
As1 0.00466 -0.00398 0.00087
As2 -0.00042 -0.00124 -0.00147
As3 0.00099 -0.00037 0.00028
Ta1 0.00052 -0.00014 0.00131

O19 moved by 0.00493 -0.01416 0.00009
O1 0.00160 0.00789 -0.00407
O2 -0.00056 -0.00170 0.00048
O3 -0.00139 -0.00464 0.00230
O4 -0.00045 -0.00429 0.00022
O5 0.00136 0.00255 -0.00168
O6 -0.00006 -0.00388 -0.00290
O7 0.00584 -0.00057 -0.00316
O8 0.00200 0.00084 0.00077
O9 0.00002 0.00023 -0.00360
O10 -0.00501 -0.00005 0.01196
O11 0.00732 0.00155 0.00190
O12 -0.01954 -0.01926 0.00317
O13 0.00852 -0.04891 -0.02380
O14 -0.00553 -0.00177 0.00809
O15 0.01256 -0.04020 0.03934
O16 0.00339 -0.00079 0.00456
O17 0.00004 0.00121 -0.00065
O18 0.00119 -0.00352 0.00083
O19 -0.05267 0.59289 0.00739
O20 0.00489 -0.00920 -0.00638
O21 -0.00164 0.00028 0.00178
O22 0.00408 -0.00298 -0.00126
O23 -0.00189 -0.00292 -0.00029
O24 -0.00217 0.00276 0.00207
P1 0.02159 -0.44188 0.02578
V1 0.00160 0.00528 -0.00146
Cu1 0.00496 -0.00191 0.00406
Cu2 -0.00126 0.00260 0.00288
Cu3 0.00198 -0.00026 0.00309
Cu4 -0.00283 -0.00241 -0.00182
Cu5 -0.00631 -0.00126 0.00193
Cu6 0.00029 0.00110 0.00227
Cu7 -0.00044 0.00281 0.00084
Cu8 0.00181 -0.00253 -0.00539
Cu9 -0.00046 0.00058 0.00073
Cu10 0.00067 0.00183 -0.00260
Cu11 0.00102 0.00037 0.00058
Cu12 0.00177 -0.00273 -0.00346
Cu13 0.00649 -0.00146 -0.00440
Cu14 -0.00090 0.00234 0.00060
Cu15 0.00001 0.00195 -0.00243
Cu16 0.01430 -0.03810 -0.05182
Cu17 -0.00331 0.00135 -0.00561
Cu18 -0.00331 0.00512 -0.00204
As1 -0.00151 0.00438 -0.00057
As2 -0.00173 0.00028 0.00204
As3 0.00272 0.00379 0.00412
Ta1 0.00092 -0.00679 -0.00441

O19 moved by -0.00369 -0.00564 0.01340
O1 0.00134 0.00838 -0.00120
O2 0.00000 -0.00183 0.00221
O3 -0.00165 -0.00287 0.00076
O4 -0.00054 -0.00338 -0.00125
O5 -0.00587 0.00124 -0.00581
O6 0.00053 -0.00182 0.00041
O7 -0.00660 0.00044 -0.00324
O8 0.00333 0.00008 0.00266
O9 -0.00076 0.00299 0.00187
O10 -0.00560 -0.00381 0.01509
O11 0.00495 0.00153 -0.00097
O12 -0.01558 -0.02655 -0.00907
O13 -0.00659 0.02798 0.00391
O14 -0.00990 -0.00553 0.02411
O15 0.01876 -0.04484 0.01530
O16 0.00420 -0.00190 0.00570
O17 -0.00012 0.00152 0.00096
O18 0.00178 -0.00289 0.00132
O19 0.03108 0.21323 -0.17010
O20 0.00487 -0.00012 -0.00986
O21 -0.00094 -0.00061 0.00018
O22 0.00456 -0.00223 -0.00115
O23 -0.00260 0.00074 -0.00252
O24 0.00174 0.00073 -0.00265
P1 -0.01633 -0.20097 0.07505
V1 -0.00002 0.00211 0.00226
Cu1 0.00476 -0.00147 0.00459
Cu2 -0.00176 0.00136 0.00120
Cu3 -0.00239 0.00157 -0.00177
Cu4 -0.00198 -0.00203 -0.00066
Cu5 0.00073 -0.00033 -0.00027
Cu6 0.00025 0.00066 0.00201
Cu7 0.00048 -0.00223 0.00154
Cu8 0.00019 0.00154 0.00008
Cu9 -0.00036 0.00178 0.00008
Cu10 0.00012 0.00124 -0.00166
Cu11 0.00050 0.00088 0.00008
Cu12 0.00055 -0.00247 -0.00273
Cu13 0.00421 0.00268 -0.00098
Cu14 -0.00066 0.00198 -0.00010
Cu15 0.00156 0.00170 -0.00371
Cu16 -0.01796 0.03161 0.07107
Cu17 0.00214 -0.00034 -0.00185
Cu18 -0.00311 0.00494 -0.00184
As1 0.00410 0.00248 0.00654
As2 -0.00201 0.00045 -0.00339
As3 0.00247 -0.00094 0.00077
Ta1 0.00411 -0.00671 -0.01293

O19 moved by 0.00369 0.00564 -0.01340
O1 0.00091 0.00418 -0.00251
O2 -0.00136 -0.00114 -0.00038
O3 -0.00098 -0.00153 0.00176
O4 -0.00031 0.00011 0.00119
O5 0.00676 0.00277 0.00229
O6 0.00006 -0.00197 -0.00210
O7 0.00351 -0.00107 -0.00007
O8 0.00022 0.00007 -0.00075
O9 0.00003 0.00072 -0.00264
O10 -0.00196 0.00236 0.00120
O11 -0.00592 0.00193 0.00340
O12 0.01576 0.03328 0.00572
O13 -0.00078 -0.02319 0.00244
O14 0.01255 0.00146 -0.02813
O15 -0.01880 0.04714 -0.01919
O16 0.00186 0.00190 -0.00180
O17 0.00087 0.00053 -0.00096
O18 0.00145 -0.00366 0.00120
O19 -0.03203 -0.21269 0.17104
O20 0.00237 0.00235 -0.00511
O21 -0.00221 0.00453 0.00375
O22 0.00466 -0.00363 -0.00206
O23 -0.00135 -0.00028 -0.00103
O24 -0.00097 -0.00446 0.00607
P1 0.01108 0.19306 -0.08130
V1 0.00068 -0.00114 -0.00372
Cu1 -0.00178 0.00051 -0.00245
Cu2 -0.00141 0.00144 0.00298
Cu3 -0.00045 -0.00039 -0.00214
Cu4 0.00390 -0.00054 -0.00068
Cu5 -0.00120 -0.00105 -0.00046
Cu6 -0.00086 0.00038 0.00035
Cu7 0.00025 -0.00013 0.00050
Cu8 -0.00122 0.00392 -0.00226
Cu9 -0.00001 -0.00151 0.00132
Cu10 -0.00045 -0.00490 0.00043
Cu11 0.00001 -0.00076 0.00038
Cu12 0.00069 0.00169 0.00090
Cu13 -0.00344 -0.00311 0.00084
Cu14 -0.00144 0.00249 0.00080
Cu15 -0.00156 0.00175 0.00177
Cu16 0.01729 -0.03548 -0.06701
Cu17 -0.00362 0.00028 0.00156
Cu18 0.00172 -0.00698 0.00365
As1 -0.00100 -0.00211 -0.00629
As2 -0.00011 -0.00143 0.00396
As3 0.00123 0.00434 0.00361
Ta1 -0.00267 -0.00002 0.00999

O20 moved by 0.01500 0.00004 0.00004
O1 0.00122 0.00628 -0.00242
O2 0.00096 -0.00114 0.00341
O3 -0.00806 0.02538 -0.00236
O4 0.01962 0.00619 0.00043
O5 0.00326 0.00497 -0.00301
O6 -0.00577 -0.00178 -0.00141
O7 0.00035 0.00235 -0.00216
O8 0.00165 0.00051 -0.00015
O9 -0.00218 0.00341 -0.00416
O10 -0.00762 0.00120 0.01197
O11 0.00247 0.00366 0.00165
O12 0.00323 0.00449 -0.00066
O13 -0.00150 -0.00403 0.00590
O14 -0.00062 -0.00347 -0.00168
O15 0.00270 -0.00855 -0.00052
O16 0.00404 0.00056 0.00212
O17 0.00062 0.00132 0.00048
O18 0.00018 -0.00382 0.00210
O19 0.00053 -0.00350 0.00128
O20 -0.34522 -0.07446 -0.00559
O21 0.00059 -0.00836 -0.01717
O22 0.00388 -0.00309 -0.00414
O23 0.01397 -0.00431 0.01285
O24 -0.00298 0.00248 -0.00699
P1 -0.00946 0.00018 -0.00450
V1 0.28443 0.07511 -0.02997
Cu1 0.00027 -0.00130 0.00137
Cu2 -0.00210 0.00156 0.00249
Cu3 -0.00250 -0.00003 -0.00268
Cu4 0.00384 -0.00045 0.00086
Cu5 0.00200 -0.00016 -0.00010
Cu6 0.00048 0.00038 0.00124
Cu7 0.02752 -0.00385 0.03281
Cu8 -0.00038 0.00220 0.00088
Cu9 0.00076 0.00134 -0.00315
Cu10 -0.00122 -0.00171 0.00061
Cu11 0.00048 0.00020 -0.00163
Cu12 0.00036 -0.00134 -0.00100
Cu13 0.00134 0.00135 -0.00026
Cu14 0.00062 0.00322 -0.00014
Cu15 -0.00075 0.00193 -0.00139
Cu16 0.00402 -0.01239 0.00654
Cu17 -0.00170 -0.00042 -0.00117
Cu18 0.00654 -0.00006 0.00276
As1 -0.00413 -0.01003 -0.00045
As2 -0.00365 -0.00191 0.00031
As3 0.00629 0.00316 0.00754
Ta1 0.00160 -0.00330 -0.00071

O20 moved by -0.01500 -0.00004 -0.00004
O1 0.00105 0.00632 -0.00130
O2 -0.00227 -0.00183 -0.00151
O3 0.00502 -0.02872 0.00481
O4 -0.02090 -0.00961 -0.00066
O5 -0.00235 -0.00096 -0.00056
O6 0.00627 -0.00202 -0.00059
O7 -0.00344 -0.00304 -0.00112
O8 0.00190 -0.00037 0.00201
O9 0.00137 0.00032 0.00333
O10 0.00000 -0.00258 0.00461
O11 -0.00335 -0.00022 0.00075
O12 -0.00262 0.00270 -0.00225
O13 -0.00592 0.00875 0.00028
O14 0.00300 -0.00082 -0.00161
O15 -0.00360 0.01210 -0.00377
O16 0.00205 -0.00056 0.00187
O17 0.00010 0.00075 -0.00058
O18 0.00301 -0.00275 0.00046
O19 -0.00062 -0.00129 -0.00088
O20 0.33340 0.06857 -0.00308
O21 -0.00365 0.01173 0.02024
O22 0.00531 -0.00279 0.00085
O23 -0.01718 0.00453 -0.01570
O24 0.00375 -0.00616 0.00992
P1 0.00334 -0.00136 0.00014
V1 -0.26279 -0.06664 0.02485
Cu1 0.00265 0.00034 0.00080
Cu2 -0.00110 0.00125 0.00167
Cu3 -0.00033 0.00119 -0.00120
Cu4 -0.00188 -0.00211 -0.00226
Cu5 -0.00251 -0.00122 -0.00054
Cu6 -0.00110 0.00070 0.00111
Cu7 -0.02805 0.00175 -0.03357
Cu8 -0.00064 0.00321 -0.00305
Cu9 -0.00106 -0.00111 0.00459
Cu10 0.00087 -0.00198 -0.00187
Cu11 0.00005 -0.00007 0.00217
Cu12 0.00090 0.00056 -0.00086
Cu13 -0.00076 -0.00178 0.00029
Cu14 -0.00271 0.00121 0.00076
Cu15 0.00079 0.00153 -0.00058
Cu16 -0.00423 0.00571 -0.00452
Cu17 0.00049 0.00035 0.00122
Cu18 -0.00833 -0.00175 -0.00034
As1 0.00718 0.01047 0.00073
As2 0.00141 0.00089 0.00029
As3 -0.00239 0.00027 -0.00298
Ta1 -0.00013 -0.00352 -0.00233

O20 moved by -0.00493 0.01416 -0.00009
O1 0.00125 0.00669 -0.00203
O2 -0.00046 -0.00159 0.00089
O3 0.01092 -0.00893 -0.00064
O4 -0.00322 -0.00514 0.00070
O5 0.00047 0.00168 -0.00180
O6 0.00191 -0.00474 -0.00052
O7 0.00015 0.00008 -0.00154
O8 0.00169 0.00049 0.00141
O9 0.00016 0.00125 -0.00268
O10 -0.00148 -0.00328 0.00439
O11 -0.00037 0.00136 0.00087
O12 -0.00011 0.00430 -0.00148
O13 -0.00542 0.00765 0.00268
O14 0.00142 -0.00278 -0.00181
O15 -0.00569 0.01475 -0.00272
O16 0.00359 -0.00002 0.00242
O17 0.00032 0.00092 0.00008
O18 0.00119 -0.00370 0.00098
O19 -0.00212 0.00754 0.00206
O20 0.04893 -0.04829 -0.00133
O21 -0.00176 -0.00345 -0.00037
O22 0.00436 -0.00301 -0.00258
O23 -0.00657 -0.00590 -0.00114
O24 0.00095 -0.00273 -0.00408
P1 0.00142 -0.00692 -0.00006
V1 -0.02510 0.03493 0.00037
Cu1 0.00154 -0.00052 0.00115
Cu2 -0.00219 0.00151 0.00231
Cu3 -0.00114 0.00049 -0.00123
Cu4 0.00135 -0.00062 -0.00038
Cu5 -0.00055 0.00017 0.00010
Cu6 -0.00012 0.00046 0.00117
Cu7 -0.01564 0.00839 -0.02170
Cu8 0.00070 0.00065 -0.00088
Cu9 -0.00142 -0.00011 0.00093
Cu10 -0.00081 -0.00150 -0.00031
Cu11 0.00049 0.00018 0.00055
Cu12 -0.00005 -0.00108 -0.00101
Cu13 0.00070 -0.00027 -0.00022
Cu14 -0.00024 0.00361 0.00169
Cu15 0.00048 0.00161 -0.00083
Cu16 -0.00011 -0.00694 0.00273
Cu17 -0.00118 0.00100 0.00007
Cu18 -0.00987 0.01268 0.02259
As1 0.00014 0.00246 -0.00081
As2 -0.00109 -0.00067 -0.00037
As3 0.00361 0.00168 0.00411
Ta1 -0.00107 -0.00434 -0.00173

O20 moved by 0.00493 -0.01416 0.00009
O1 0.00102 0.00591 -0.00171
O2 -0.00089 -0.00138 0.00092
O3 -0.01329 0.00463 0.00316
O4 0.00237 0.00183 -0.00079
O5 0.00040 0.00234 -0.00174
O6 -0.00141 0.00092 -0.00132
O7 -0.00327 -0.00075 -0.00176
O8 0.00185 -0.00033 0.00047
O9 -0.00090 0.00246 0.00189
O10 -0.00614 0.00184 0.01204
O11 -0.00058 0.00209 0.00156
O12 0.00064 0.00284 -0.00143
O13 -0.00203 -0.00290 0.00341
O14 0.00102 -0.00147 -0.00148
O15 0.00466 -0.01090 -0.00149
O16 0.00250 0.00000 0.00154
O17 0.00039 0.00114 -0.00019
O18 0.00202 -0.00286 0.00153
O19 0.00206 -0.01263 -0.00178
O20 -0.03954 0.05134 -0.01545
O21 -0.00131 0.00751 0.00433
O22 0.00485 -0.00286 -0.00065
O23 0.00273 0.00642 -0.00238
O24 -0.00017 -0.00110 0.00740
P1 -0.00738 0.00581 -0.00428
V1 0.02328 -0.03475 -0.00163
Cu1 0.00141 -0.00043 0.00099
Cu2 -0.00099 0.00130 0.00186
Cu3 -0.00166 0.00068 -0.00263
Cu4 0.00057 -0.00194 -0.00102
Cu5 0.00001 -0.00156 -0.00075
Cu6 -0.00048 0.00060 0.00120
Cu7 0.01673 -0.01115 0.02403
Cu8 -0.00175 0.00480 -0.00137
Cu9 0.00104 0.00035 0.00057
Cu10 0.00049 -0.00215 -0.00093
Cu11 0.00003 -0.00005 -0.00007
Cu12 0.00133 0.00032 -0.00085
Cu13 -0.00017 -0.00021 0.00025
Cu14 -0.00188 0.00085 -0.00099
Cu15 -0.00042 0.00184 -0.00113
Cu16 0.00002 0.00037 -0.00078
Cu17 0.00002 -0.00110 0.00001
Cu18 0.00821 -0.01452 -0.01974
As1 0.00302 -0.00207 0.00107
As2 -0.00106 -0.00033 0.00103
As3 0.00015 0.00172 0.00035
Ta1 0.00248 -0.00248 -0.00126

O20 moved by -0.00369 -0.00564 0.01340
O1 0.00097 0.00701 -0.00078
O2 0.00044 -0.00109 0.00244
O3 -0.00424 -0.01380 0.00145
O4 -0.00240 -0.00251 -0.00442
O5 -0.00086 0.00178 -0.00238
O6 -0.00041 -0.00064 -0.00620
O7 -0.00401 -0.00185 -0.00243
O8 0.00244 -0.00010 0.00103
O9 -0.00065 -0.00160 0.00593
O10 -0.00125 -0.00238 0.00115
O11 -0.00115 0.00116 0.00037
O12 -0.00142 0.00264 -0.00275
O13 -0.00207 -0.00120 0.00069
O14 0.00212 -0.00060 -0.00139
O15 -0.00335 0.00865 -0.00638
O16 0.00365 -0.00036 0.00311
O17 0.00048 0.00176 0.00084
O18 0.00304 -0.00308 0.00206
O19 0.00076 -0.00702 -0.00374
O20 0.11264 0.05232 -0.15908
O21 -0.01207 0.00626 0.00343
O22 0.00492 -0.00271 0.00190
O23 0.00110 0.00697 -0.01604
O24 0.00423 -0.01398 0.02662
P1 -0.00090 0.00303 0.00507
V1 -0.12728 -0.04858 0.04897
Cu1 0.00225 -0.00015 0.00138
Cu2 -0.00030 0.00144 0.00160
Cu3 -0.00141 0.00022 -0.00245
Cu4 -0.00007 -0.00081 -0.00044
Cu5 -0.00145 -0.00293 0.00050
Cu6 -0.00070 0.00122 0.00100
Cu7 0.04011 -0.00909 0.07716
Cu8 -0.00154 0.00506 -0.00344
Cu9 0.00164 -0.00236 0.00665
Cu10 -0.00075 -0.00119 -0.00006
Cu11 0.00107 0.00001 0.00059
Cu12 0.00106 0.00042 -0.00116
Cu13 -0.00032 -0.00134 0.00086
Cu14 -0.00013 0.00273 0.00147
Cu15 0.00109 0.00150 -0.00115
Cu16 -0.00177 0.00526 -0.00267
Cu17 -0.00062 0.00075 0.00152
Cu18 -0.00927 0.00974 0.02701
As1 0.00554 0.00258 0.00288
As2 -0.00348 -0.00093 0.00104
As3 -0.00531 0.00226 -0.00722
Ta1 -0.00040 -0.00445 -0.00451

O20 moved by 0.00369 0.00564 -0.01340
O1 0.00129 0.00562 -0.00296
O2 -0.00180 -0.00190 -0.00061
O3 0.00181 0.00972 0.00104
O4 0.00151 -0.00079 0.00433
O5 0.00175 0.00223 -0.00119
O6 0.00084 -0.00320 0.00444
O7 0.00088 0.00115 -0.00089
O8 0.00110 0.00025 0.00086
O9 -0.00004 0.00528 -0.00670
O10 -0.00638 0.00102 0.01522
O11 0.00024 0.00231 0.00204
O12 0.00201 0.00453 -0.00016
O13 -0.00531 0.00589 0.00549
O14 0.00028 -0.00367 -0.00186
O15 0.00242 -0.00509 0.00205
O16 0.00244 0.00034 0.00087
O17 0.00024 0.00033 -0.00092
O18 0.00020 -0.00346 0.00050
O19 -0.00083 0.00213 0.00408
O20 -0.10621 -0.05202 0.14371
O21 0.00923 -0.00243 0.00037
O22 0.00429 -0.00314 -0.00506
O23 -0.00497 -0.00673 0.01280
O24 -0.00344 0.00981 -0.02268
P1 -0.00521 -0.00412 -0.00942
V1 0.13224 0.05057 -0.04956
Cu1 0.00068 -0.00080 0.00075
Cu2 -0.00286 0.00137 0.00258
Cu3 -0.00142 0.00096 -0.00144
Cu4 0.00204 -0.00179 -0.00095
Cu5 0.00094 0.00160 -0.00121
Cu6 0.00008 -0.00014 0.00137
Cu7 -0.04227 0.00666 -0.07868
Cu8 0.00048 0.00041 0.00125
Cu9 -0.00207 0.00266 -0.00540
Cu10 0.00041 -0.00248 -0.00117
Cu11 -0.00058 0.00012 -0.00012
Cu12 0.00021 -0.00117 -0.00069
Cu13 0.00087 0.00088 -0.00084
Cu14 -0.00202 0.00170 -0.00082
Cu15 -0.00102 0.00194 -0.00082
Cu16 0.00160 -0.01164 0.00469
Cu17 -0.00056 -0.00086 -0.00148
Cu18 0.00719 -0.01053 -0.02289
As1 -0.00242 -0.00219 -0.00257
As2 0.00135 -0.00008 -0.00044
As3 0.00900 0.00111 0.01159
Ta1 0.00180 -0.00238 0.00150

O21 moved by 0.01500 0.00004 0.00004
O1 0.00131 0.00642 -0.00205
O2 -0.00687 -0.00136 -0.00132
O3 -0.00523 -0.01201 0.00320
O4 0.01148 -0.00414 0.00851
O5 0.00445 -0.00112 0.00272
O6 -0.00701 -0.00163 0.00047
O7 -0.00063 -0.00227 0.00067
O8 0.00127 -0.00015 0.00130
O9 -0.00316 0.00597 -0.01306
O10 -0.00502 -0.00072 0.00785
O11 -0.00063 0.00340 0.00157
O12 0.00245 0.00427 0.00005
O13 -0.00357 0.00064 0.00370
O14 0.00143 0.00403 0.00025
O15 0.00129 0.00037 -0.00101
O16 0.00077 0.00026 0.00066
O17 0.00048 0.00091 -0.00044
O18 0.00180 -0.00221 -0.00028
O19 -0.00020 -0.00241 0.00084
O20 0.00555 0.00152 -0.01849
O21 -0.20204 0.04630 0.07228
O22 0.00397 -0.00271 -0.00280
O23 -0.00895 0.00325 0.00131
O24 -0.00067 0.00091 -0.00088
P1 -0.00579 -0.00023 -0.00340
V1 0.07683 -0.03718 -0.08735
Cu1 0.00167 -0.00046 0.00021
Cu2 -0.00143 0.00113 0.00208
Cu3 -0.00152 0.00162 -0.00155
Cu4 0.00090 -0.00167 -0.00244
Cu5 0.00093 -0.00228 -0.00027
Cu6 -0.00055 0.00113 -0.00003
Cu7 0.00422 -0.00419 0.00507
Cu8 -0.00143 0.00386 -0.00020
Cu9 0.05529 -0.01055 0.05446
Cu10 0.00010 -0.00291 -0.00267
Cu11 0.07562 0.00981 -0.02657
Cu12 0.00062 0.00026 -0.00121
Cu13 0.00004 0.00305 -0.00162
Cu14 -0.00086 0.00040 -0.00301
Cu15 0.00043 0.00021 -0.00150
Cu16 -0.00006 -0.00405 0.00115
Cu17 -0.00030 -0.00004 0.00045
Cu18 0.00057 -0.00214 0.00056
As1 -0.00019 0.00335 -0.00123
As2 0.00011 -0.00056 -0.00186
As3 0.00064 -0.00265 0.00468
Ta1 0.00186 -0.00344 0.00125

O21 moved by -0.01500 -0.00004 -0.00004
O1 0.00095 0.00620 -0.00167
O2 0.00548 -0.00162 0.00295
O3 0.00272 0.00789 -0.00075
O4 -0.01218 0.00084 -0.00850
O5 -0.00359 0.00509 -0.00628
O6 0.00772 -0.00216 -0.00232
O7 -0.00247 0.00162 -0.00401
O8 0.00228 0.00030 0.00062
O9 0.00243 -0.00231 0.01238
O10 -0.00257 -0.00074 0.00846
O11 -0.00029 0.00005 0.00085
O12 -0.00187 0.00290 -0.00294
O13 -0.00381 0.00404 0.00246
O14 0.00103 -0.00830 -0.00347
O15 -0.00223 0.00324 -0.00336
O16 0.00534 -0.00029 0.00332
O17 0.00023 0.00117 0.00035
O18 0.00141 -0.00435 0.00282
O19 0.00012 -0.00249 -0.00052
O20 0.00140 0.00072 0.00384
O21 0.19380 -0.04508 -0.06384
O22 0.00519 -0.00314 -0.00042
O23 0.00516 -0.00295 -0.00476
O24 0.00148 -0.00481 0.00421
P1 -0.00026 -0.00085 -0.00087
V1 -0.07587 0.03937 0.08835
Cu1 0.00124 -0.00057 0.00194
Cu2 -0.00174 0.00168 0.00210
Cu3 -0.00129 -0.00043 -0.00232
Cu4 0.00108 -0.00090 0.00107
Cu5 -0.00144 0.00091 -0.00045
Cu6 -0.00005 -0.00006 0.00237
Cu7 -0.00360 0.00183 -0.00308
Cu8 0.00037 0.00160 -0.00203
Cu9 -0.05826 0.01140 -0.05654
Cu10 -0.00045 -0.00076 0.00141
Cu11 -0.06798 -0.00881 0.02355
Cu12 0.00066 -0.00101 -0.00064
Cu13 0.00056 -0.00351 0.00165
Cu14 -0.00125 0.00407 0.00372
Cu15 -0.00036 0.00322 -0.00048
Cu16 -0.00010 -0.00226 0.00070
Cu17 -0.00089 -0.00010 -0.00040
Cu18 -0.00192 0.00002 0.00122
As1 0.00331 -0.00296 0.00155
As2 -0.00217 -0.00044 0.00244
As3 0.00309 0.00612 -0.00033
Ta1 -0.00042 -0.00341 -0.00432

O21 moved by -0.00493 0.01416 -0.00009
O1 0.00134 0.00777 -0.00116
O2 0.00077 -0.00479 0.00172
O3 -0.00600 0.01451 0.01118
O4 -0.00696 -0.00178 -0.00377
O5 -0.00890 0.00822 -0.01004
O6 0.00326 -0.00390 -0.00026
O7 -0.00274 0.00074 -0.00368
O8 0.00205 0.00013 0.00056
O9 0.00132 -0.00126 0.00246
O10 -0.00488 -0.00170 0.00997
O11 -0.00180 0.00189 0.00074
O12 0.00041 0.00371 -0.00251
O13 -0.00175 0.00492 0.00175
O14 0.00770 0.01084 0.01573
O15 -0.00211 0.00328 -0.00322
O16 0.00567 -0.00135 0.00494
O17 0.00001 0.00119 0.00136
O18 0.00155 -0.00446 0.00262
O19 0.00100 -0.00047 -0.00164
O20 -0.00654 -0.00781 -0.00553
O21 0.10810 -0.11161 -0.09815
O22 0.00460 -0.00145 -0.00161
O23 0.00371 -0.00572 -0.00187
O24 0.00080 -0.00374 0.00315
P1 -0.00293 -0.00363 0.00054
V1 -0.05973 0.07953 0.10596
Cu1 0.00190 0.00165 0.00139
Cu2 -0.00135 0.00163 0.00186
Cu3 -0.00205 0.00009 -0.00221
Cu4 0.00124 -0.00194 0.00062
Cu5 -0.00044 -0.00093 -0.00038
Cu6 -0.00040 0.00024 0.00285
Cu7 -0.00202 -0.00016 -0.00124
Cu8 -0.00025 0.00254 -0.00162
Cu9 -0.02996 0.01433 -0.02957
Cu10 -0.00028 -0.00116 0.00075
Cu11 -0.01197 0.00281 0.00418
Cu12 0.00059 -0.00076 -0.00106
Cu13 0.00128 -0.00597 0.00124
Cu14 -0.00139 0.00371 0.00234
Cu15 0.00036 0.00292 -0.00067
Cu16 -0.00027 -0.00190 0.00123
Cu17 -0.00217 -0.00012 -0.00006
Cu18 -0.00196 0.00010 0.00184
As1 0.00619 0.00095 0.00115
As2 -0.00069 -0.00114 -0.00075
As3 0.00205 0.00441 0.00095
Ta1 0.00366 -0.00434 -0.01205

O21 moved by 0.00493 -0.01416 0.00009
O1 0.00092 0.00483 -0.00257
O2 -0.00218 0.00178 -0.00005
O3 0.00316 -0.01824 -0.00818
O4 0.00612 -0.00147 0.00369
O5 0.00991 -0.00436 0.00662
O6 -0.00254 0.00016 -0.00146
O7 -0.00034 -0.00137 0.00035
O8 0.00149 0.00001 0.00132
O9 -0.00205 0.00493 -0.00313
O10 -0.00270 0.00025 0.00636
O11 0.00087 0.00155 0.00167
O12 0.00017 0.00345 -0.00039
O13 -0.00564 -0.00026 0.00440
O14 -0.00551 -0.01525 -0.01922
O15 0.00116 0.00029 -0.00114
O16 0.00041 0.00133 -0.00099
O17 0.00070 0.00088 -0.00144
O18 0.00170 -0.00208 -0.00009
O19 -0.00110 -0.00448 0.00197
O20 0.01356 0.00994 -0.00953
O21 -0.10871 0.11572 0.09739
O22 0.00457 -0.00436 -0.00164
O23 -0.00743 0.00605 -0.00168
O24 0.00000 -0.00013 0.00013
P1 -0.00312 0.00259 -0.00481
V1 0.05852 -0.07765 -0.10240
Cu1 0.00106 -0.00258 0.00077
Cu2 -0.00182 0.00117 0.00232
Cu3 -0.00076 0.00108 -0.00168
Cu4 0.00073 -0.00065 -0.00201
Cu5 -0.00010 -0.00037 -0.00030
Cu6 -0.00020 0.00080 -0.00051
Cu7 0.00273 -0.00225 0.00325
Cu8 -0.00081 0.00292 -0.00059
Cu9 0.02930 -0.01453 0.03059
Cu10 -0.00006 -0.00251 -0.00199
Cu11 0.01226 -0.00272 -0.00369
Cu12 0.00068 0.00000 -0.00078
Cu13 -0.00059 0.00481 -0.00126
Cu14 -0.00071 0.00075 -0.00167
Cu15 -0.00026 0.00050 -0.00133
Cu16 0.00012 -0.00444 0.00063
Cu17 0.00101 0.00002 0.00011
Cu18 0.00058 -0.00220 -0.00002
As1 -0.00310 -0.00059 -0.00083
As2 -0.00141 0.00015 0.00134
As3 0.00167 -0.00100 0.00345
Ta1 -0.00226 -0.00253 0.00901

O21 moved by -0.00369 -0.00564 0.01340
O1 0.00102 0.00723 -0.00094
O2 0.00282 0.00057 -0.00480
O3 0.00346 0.00961 -0.01013
O4 -0.00396 -0.00038 -0.00541
O5 0.00228 0.00210 -0.00348
O6 0.00538 -0.00104 -0.00269
O7 -0.00157 0.00114 -0.00345
O8 0.00077 0.00086 0.00135
O9 -0.00481 -0.00568 0.02604
O10 -0.00365 -0.00084 0.00890
O11 0.00006 0.00043 -0.00028
O12 -0.00157 0.00268 -0.00319
O13 -0.00358 0.00243 0.00195
O14 0.00137 0.00849 0.00370
O15 -0.00246 0.00315 -0.00379
O16 0.00581 0.00021 0.00398
O17 0.00022 0.00082 0.00073
O18 -0.00012 -0.00588 0.00368
O19 0.00004 -0.00297 -0.00092
O20 -0.01008 -0.00364 -0.01052
O21 0.09285 -0.04549 -0.24520
O22 0.00289 -0.00712 0.00157
O23 -0.00076 0.00327 0.01532
O24 0.00172 -0.00507 0.00515
P1 -0.00068 -0.00016 0.00059
V1 -0.06956 0.05460 0.16251
Cu1 0.00218 0.00040 0.00179
Cu2 -0.00196 0.00129 0.00181
Cu3 -0.00157 -0.00006 -0.00219
Cu4 0.00099 0.00030 0.00193
Cu5 -0.00094 -0.00077 0.00077
Cu6 0.00003 0.00020 0.00097
Cu7 -0.00061 -0.00100 0.00128
Cu8 0.00057 0.00027 -0.00380
Cu9 0.02216 -0.01288 0.03844
Cu10 -0.00138 -0.00176 0.00070
Cu11 -0.04063 -0.00761 0.02146
Cu12 0.00020 -0.00074 -0.00075
Cu13 0.00029 -0.00482 0.00187
Cu14 -0.00143 0.00315 0.00191
Cu15 -0.00021 0.00286 -0.00090
Cu16 0.00004 -0.00207 0.00106
Cu17 -0.00090 0.00033 0.00009
Cu18 -0.00220 -0.00016 0.00250
As1 -0.00028 -0.00201 0.00336
As2 0.00014 -0.00037 -0.00137
As3 0.00516 0.01120 -0.00381
Ta1 0.00244 -0.00512 -0.00777

O21 moved by 0.00369 0.00564 -0.01340
O1 0.00124 0.00539 -0.00279
O2 -0.00441 -0.00359 0.00648
O3 -0.00583 -0.01363 0.01220
O4 0.00302 -0.00281 0.00516
O5 -0.00142 0.00194 -0.00011
O6 -0.00453 -0.00276 0.00103
O7 -0.00154 -0.00174 0.00009
O8 0.00275 -0.00069 0.00054
O9 0.00427 0.00947 -0.02736
O10 -0.00395 -0.00064 0.00744
O11 -0.00098 0.00303 0.00270
O12 0.00213 0.00448 0.00029
O13 -0.00381 0.00225 0.00420
O14 0.00105 -0.01263 -0.00680
O15 0.00150 0.00045 -0.00059
O16 0.00034 -0.00024 0.00002
O17 0.00049 0.00123 -0.00083
O18 0.00336 -0.00067 -0.00111
O19 -0.00012 -0.00195 0.00123
O20 0.01678 0.00572 -0.00444
O21 -0.09334 0.04374 0.24572
O22 0.00630 0.00141 -0.00488
O23 -0.00305 -0.00278 -0.01814
O24 -0.00093 0.00121 -0.00187
P1 -0.00534 -0.00089 -0.00484
V1 0.06621 -0.04858 -0.15710
Cu1 0.00072 -0.00143 0.00036
Cu2 -0.00121 0.00151 0.00238
Cu3 -0.00126 0.00124 -0.00170
Cu4 0.00098 -0.00285 -0.00325
Cu5 0.00049 -0.00069 -0.00146
Cu6 -0.00064 0.00086 0.00140
Cu7 0.00143 -0.00141 0.00080
Cu8 -0.00163 0.00523 0.00161
Cu9 -0.02454 0.01336 -0.03879
Cu10 0.00101 -0.00188 -0.00189
Cu11 0.04437 0.00792 -0.02229
Cu12 0.00107 -0.00002 -0.00109
Cu13 0.00034 0.00412 -0.00188
Cu14 -0.00070 0.00132 -0.00119
Cu15 0.00027 0.00059 -0.00107
Cu16 -0.00019 -0.00424 0.00081
Cu17 -0.00028 -0.00044 -0.00004
Cu18 0.00081 -0.00197 -0.00065
As1 0.00342 0.00223 -0.00305
As2 -0.00224 -0.00063 0.00191
As3 -0.00143 -0.00787 0.00822
Ta1 -0.00100 -0.00169 0.00466

O22 moved by 0.01500 0.00004 0.00004
O1 0.01120 0.00304 0.00526
O2 0.00244 -0.00038 0.00238
O3 -0.00352 0.00192 -0.00873
O4 -0.00046 -0.00124 0.00019
O5 -0.00073 0.00176 -0.00228
O6 0.00082 -0.00311 -0.00065
O7 -0.00159 -0.00029 -0.00158
O8 0.00327 -0.00146 0.00138
O9 -0.00247 -0.00028 -0.00277
O10 -0.00165 -0.00244 0.01022
O11 -0.00171 0.00551 0.00296
O12 -0.00553 0.00351 -0.00130
O13 -0.01032 0.00272 0.00574
O14 0.00167 -0.00001 -0.00135
O15 -0.00087 0.00185 -0.00113
O16 0.00374 -0.00061 0.00266
O17 0.00006 0.00181 0.00041
O18 0.01710 -0.01055 -0.02310
O19 0.00012 -0.00184 0.00041
O20 0.00292 0.00058 -0.00754
O21 -0.00218 0.00172 -0.00017
O22 -0.20418 0.04685 0.09547
O23 -0.00333 0.00263 -0.00532
O24 -0.00533 0.00200 0.01454
P1 -0.00311 -0.00187 -0.00644
V1 0.00034 -0.00224 0.00287
Cu1 0.05274 -0.00489 0.04350
Cu2 -0.00222 0.00097 0.00094
Cu3 -0.00069 0.00124 -0.00178
Cu4 0.00046 -0.00081 -0.00006
Cu5 0.05959 0.00430 -0.01877
Cu6 -0.00161 0.00175 0.00492
Cu7 -0.00013 -0.00046 0.00088
Cu8 -0.00100 0.00313 -0.00096
Cu9 0.00062 0.00041 -0.00022
Cu10 -0.00030 -0.00174 -0.00056
Cu11 0.00117 -0.00123 -0.00014
Cu12 0.00047 -0.00037 -0.00119
Cu13 0.00106 -0.00159 -0.00038
Cu14 -0.00106 -0.00032 0.00200
Cu15 0.00040 0.00218 -0.00189
Cu16 0.00040 -0.00432 -0.00017
Cu17 -0.00065 -0.00051 -0.00010
Cu18 -0.00076 -0.00015 -0.00005
As1 0.00243 0.00054 -0.00080
As2 -0.00467 -0.00046 0.00002
As3 0.09778 -0.04602 -0.10522
Ta1 -0.00074 -0.00124 -0.00205

O22 moved by -0.01500 -0.00004 -0.00004
O1 -0.00906 0.00962 -0.00907
O2 -0.00385 -0.00263 -0.00059
O3 0.00095 -0.00616 0.01114
O4 -0.00040 -0.00205 -0.00026
O5 0.00158 0.00227 -0.00126
O6 -0.00024 -0.00071 -0.00103
O7 -0.00152 -0.00035 -0.00176
O8 0.00028 0.00159 0.00049
O9 0.00169 0.00352 0.00185
O10 -0.00591 0.00101 0.00611
O11 0.00076 -0.00208 -0.00056
O12 0.00618 0.00370 -0.00137
O13 0.00280 0.00198 0.00061
O14 0.00075 -0.00425 -0.00189
O15 -0.00004 0.00175 -0.00323
O16 0.00236 0.00057 0.00131
O17 0.00063 0.00027 -0.00050
O18 -0.01245 0.00405 0.02426
O19 -0.00019 -0.00304 -0.00008
O20 0.00436 0.00160 -0.00745
O21 -0.00097 0.00212 0.00416
O22 0.21573 -0.04999 -0.09968
O23 -0.00064 -0.00214 0.00168
O24 0.00601 -0.00574 -0.01147
P1 -0.00303 0.00071 0.00212
V1 0.00034 0.00313 -0.00428
Cu1 -0.04789 0.00363 -0.03880
Cu2 -0.00091 0.00184 0.00328
Cu3 -0.00217 -0.00005 -0.00219
Cu4 0.00149 -0.00175 -0.00127
Cu5 -0.06534 -0.00605 0.02072
Cu6 0.00096 -0.00063 -0.00240
Cu7 0.00085 -0.00191 0.00114
Cu8 -0.00009 0.00234 -0.00118
Cu9 -0.00095 -0.00001 0.00158
Cu10 -0.00003 -0.00190 -0.00067
Cu11 -0.00067 0.00139 0.00058
Cu12 0.00081 -0.00039 -0.00065
Cu13 -0.00053 0.00113 0.00042
Cu14 -0.00103 0.00470 -0.00124
Cu15 -0.00033 0.00113 -0.00007
Cu16 -0.00056 -0.00201 0.00206
Cu17 -0.00051 0.00041 0.00014
Cu18 -0.00062 -0.00197 0.00189
As1 0.00071 -0.00016 0.00110
As2 0.00256 -0.00054 0.00057
As3 -0.09402 0.04768 0.10678
Ta1 0.00214 -0.00563 -0.00099

O22 moved by -0.00493 0.01416 -0.00009
O1 -0.00292 0.00704 -0.00493
O2 0.00023 -0.00131 0.00087
O3 -0.00021 -0.00579 0.00422
O4 -0.00076 -0.00040 0.00079
O5 0.00081 0.00225 -0.00033
O6 0.00146 -0.00025 -0.00122
O7 -0.00138 -0.00035 0.00008
O8 0.00068 0.00080 0.00091
O9 -0.00762 0.01339 0.01687
O10 -0.01052 0.00401 0.00188
O11 0.00333 0.01078 0.01193
O12 0.00280 0.00072 -0.00073
O13 -0.00135 0.00077 0.00215
O14 -0.00069 -0.00082 -0.00148
O15 -0.00002 0.00151 -0.00304
O16 0.00238 0.00101 0.00098
O17 0.00168 0.00246 -0.00161
O18 -0.00021 -0.00558 0.00486
O19 -0.00021 -0.00263 0.00079
O20 0.00373 0.00115 -0.00735
O21 -0.00118 0.00347 -0.00111
O22 0.11774 -0.11799 -0.12869
O23 -0.00198 -0.00059 -0.00097
O24 0.00293 -0.00595 -0.00567
P1 -0.00286 -0.00082 -0.00121
V1 0.00011 0.00379 0.00016
Cu1 -0.02052 0.01033 -0.01862
Cu2 -0.00161 0.00183 0.00242
Cu3 -0.00251 -0.00023 -0.00253
Cu4 0.00095 -0.00144 -0.00109
Cu5 -0.01351 0.00029 0.00473
Cu6 0.00018 0.00050 0.00004
Cu7 -0.00018 -0.00151 0.00126
Cu8 0.00029 0.00143 -0.00341
Cu9 -0.00099 0.00101 0.00172
Cu10 0.00002 -0.00186 -0.00087
Cu11 0.00096 -0.00008 0.00181
Cu12 0.00061 -0.00049 -0.00118
Cu13 0.00006 0.00065 0.00036
Cu14 -0.00106 0.00314 0.00038
Cu15 0.00043 -0.00178 -0.00045
Cu16 -0.00074 -0.00291 0.00153
Cu17 -0.00199 -0.00001 0.00016
Cu18 -0.00068 -0.00164 0.00214
As1 0.00416 -0.00175 -0.00503
As2 -0.00162 -0.00335 0.00159
As3 -0.07253 0.09108 0.12834
Ta1 0.00428 -0.00387 -0.00138

O22 moved by 0.00493 -0.01416 0.00009
O1 0.00516 0.00554 0.00123
O2 -0.00160 -0.00167 0.00095
O3 -0.00239 0.00141 -0.00180
O4 -0.00011 -0.00286 -0.00086
O5 0.00007 0.00178 -0.00322
O6 -0.00086 -0.00353 -0.00047
O7 -0.00172 -0.00029 -0.00338
O8 0.00288 -0.00064 0.00098
O9 0.00729 -0.01095 -0.01867
O10 0.00283 -0.00537 0.01431
O11 -0.00410 -0.00713 -0.00932
O12 -0.00213 0.00649 -0.00205
O13 -0.00613 0.00386 0.00403
O14 0.00311 -0.00344 -0.00178
O15 -0.00090 0.00208 -0.00133
O16 0.00371 -0.00106 0.00299
O17 -0.00097 -0.00034 0.00150
O18 0.00372 -0.00075 -0.00251
O19 0.00014 -0.00227 -0.00048
O20 0.00352 0.00104 -0.00763
O21 -0.00200 0.00033 0.00515
O22 -0.11200 0.11314 0.13276
O23 -0.00196 0.00103 -0.00259
O24 -0.00224 0.00221 0.00880
P1 -0.00322 -0.00027 -0.00305
V1 0.00058 -0.00283 -0.00166
Cu1 0.02338 -0.01091 0.02074
Cu2 -0.00156 0.00097 0.00176
Cu3 -0.00031 0.00143 -0.00140
Cu4 0.00100 -0.00111 -0.00025
Cu5 0.01329 -0.00157 -0.00540
Cu6 -0.00079 0.00055 0.00236
Cu7 0.00091 -0.00085 0.00077
Cu8 -0.00140 0.00404 0.00139
Cu9 0.00069 -0.00064 -0.00036
Cu10 -0.00035 -0.00179 -0.00037
Cu11 -0.00048 0.00018 -0.00144
Cu12 0.00067 -0.00027 -0.00067
Cu13 0.00045 -0.00110 -0.00030
Cu14 -0.00104 0.00131 0.00035
Cu15 -0.00038 0.00546 -0.00149
Cu16 0.00057 -0.00343 0.00036
Cu17 0.00081 -0.00010 -0.00011
Cu18 -0.00071 -0.00048 -0.00028
As1 -0.00100 0.00211 0.00530
As2 -0.00051 0.00233 -0.00099
As3 0.07891 -0.08878 -0.13016
Ta1 -0.00283 -0.00289 -0.00169

O22 moved by -0.00369 -0.00564 0.01340
O1 -0.00142 0.00651 -0.00614
O2 -0.00259 -0.00203 -0.00080
O3 -0.00545 -0.01376 0.02711
O4 -0.00069 -0.00105 0.00124
O5 0.00133 0.00223 -0.00061
O6 -0.00052 -0.00209 -0.00193
O7 -0.00009 0.00011 -0.00005
O8 0.00027 0.00191 0.00022
O9 0.00160 0.00157 -0.00453
O10 0.00040 -0.00171 0.00854
O11 0.00015 0.00673 0.00267
O12 0.00001 0.00487 -0.00696
O13 0.00193 0.00298 0.00177
O14 0.00212 -0.00415 -0.00296
O15 -0.00155 0.00246 -0.00182
O16 0.00316 0.00033 0.00205
O17 0.00019 -0.00009 -0.00060
O18 -0.01714 0.00245 0.01141
O19 -0.00004 -0.00294 0.00012
O20 0.00164 -0.00040 -0.00541
O21 -0.00257 0.00101 0.00685
O22 0.12297 -0.06598 -0.28163
O23 -0.00039 -0.00243 0.00222
O24 -0.00604 0.00811 0.01995
P1 -0.00193 -0.00016 -0.00300
V1 0.00198 0.00727 -0.00554
Cu1 0.02735 -0.00846 0.03804
Cu2 -0.00374 0.00103 0.00174
Cu3 0.00078 0.00078 0.00152
Cu4 0.00178 -0.00287 -0.00230
Cu5 -0.03807 -0.00255 0.01631
Cu6 0.00108 -0.00061 -0.00173
Cu7 0.00028 -0.00182 0.00093
Cu8 -0.00058 0.00302 -0.00116
Cu9 -0.00083 0.00090 0.00126
Cu10 0.00001 -0.00209 -0.00109
Cu11 0.00003 0.00041 0.00132
Cu12 0.00037 -0.00058 -0.00094
Cu13 -0.00043 0.00083 -0.00014
Cu14 -0.00104 0.00470 -0.00103
Cu15 -0.00050 0.00074 0.00092
Cu16 0.00096 -0.00460 -0.00184
Cu17 -0.00072 0.00039 0.00011
Cu18 -0.00127 0.00067 -0.00131
As1 0.00122 -0.00002 -0.00377
As2 0.00138 0.00006 0.00200
As3 -0.08320 0.06292 0.18786
Ta1 -0.00220 -0.00458 0.00117

O22 moved by 0.00369 0.00564 -0.01340
O1 0.00374 0.00604 0.00255
O2 0.00124 -0.00095 0.00264
O3 0.00267 0.00924 -0.02397
O4 -0.00017 -0.00223 -0.00131
O5 -0.00047 0.00181 -0.00293
O6 0.00112 -0.00173 0.00025
O7 -0.00305 -0.00076 -0.00332
O8 0.00328 -0.00176 0.00166
O9 -0.00232 0.00179 0.00390
O10 -0.00805 0.00031 0.00781
O11 -0.00108 -0.00330 -0.00033
O12 0.00075 0.00233 0.00410
O13 -0.00950 0.00172 0.00438
O14 0.00028 -0.00010 -0.00031
O15 0.00063 0.00111 -0.00255
O16 0.00294 -0.00037 0.00190
O17 0.00053 0.00221 0.00051
O18 0.02183 -0.00918 -0.00948
O19 -0.00003 -0.00197 0.00019
O20 0.00563 0.00260 -0.00965
O21 -0.00057 0.00278 -0.00284
O22 -0.12023 0.06812 0.28871
O23 -0.00357 0.00291 -0.00581
O24 0.00670 -0.01235 -0.01842
P1 -0.00414 -0.00090 -0.00127
V1 -0.00133 -0.00627 0.00414
Cu1 -0.02312 0.00756 -0.03450
Cu2 0.00069 0.00178 0.00245
Cu3 -0.00371 0.00039 -0.00557
Cu4 0.00018 0.00030 0.00095
Cu5 0.03574 0.00136 -0.01627
Cu6 -0.00172 0.00172 0.00422
Cu7 0.00045 -0.00054 0.00110
Cu8 -0.00049 0.00247 -0.00101
Cu9 0.00049 -0.00055 0.00008
Cu10 -0.00034 -0.00156 -0.00014
Cu11 0.00045 -0.00021 -0.00089
Cu12 0.00091 -0.00017 -0.00090
Cu13 0.00099 -0.00131 0.00016
Cu14 -0.00108 -0.00031 0.00179
Cu15 0.00056 0.00277 -0.00292
Cu16 -0.00123 -0.00161 0.00385
Cu17 -0.00045 -0.00051 -0.00007
Cu18 -0.00009 -0.00291 0.00320
As1 0.00191 0.00036 0.00409
As2 -0.00352 -0.00111 -0.00141
As3 0.09286 -0.06687 -0.19455
Ta1 0.00368 -0.00219 -0.00420

O23 moved by 0.01500 0.00004 0.00004
O1 0.00072 0.00584 0.00010
O2 -0.00041 -0.00175 0.00225
O3 -0.00829 -0.01775 0.00186
O4 0.00893 -0.00795 -0.00828
O5 0.00264 -0.00286 -0.00577
O6 0.00036 -0.00150 -0.00131
O7 -0.00092 -0.00185 -0.00204
O8 -0.00108 0.00192 0.00128
O9 -0.00153 0.00158 0.00092
O10 -0.00217 0.00029 0.00958
O11 0.00086 0.00087 -0.00058
O12 0.00100 0.00471 -0.00276
O13 -0.00234 0.00136 0.00269
O14 -0.00085 -0.00010 0.00148
O15 0.00099 0.00305 -0.00286
O16 0.01292 0.01023 0.01684
O17 -0.00336 0.00172 0.00056
O18 -0.00162 -0.00307 0.00384
O19 -0.00011 -0.00256 -0.00060
O20 0.01887 0.00169 0.00020
O21 -0.00854 0.00528 0.00281
O22 0.00325 -0.00340 -0.00039
O23 -0.14469 0.07858 -0.09828
O24 0.00120 -0.00190 0.00179
P1 -0.00538 -0.00110 -0.00033
V1 0.09971 -0.03526 0.10526
Cu1 0.00270 0.00003 0.00094
Cu2 -0.00022 0.00170 0.00271
Cu3 -0.00164 0.00075 -0.00264
Cu4 0.00227 -0.00343 -0.00209
Cu5 0.00008 -0.00076 -0.00081
Cu6 0.00673 -0.01140 0.00608
Cu7 -0.00062 -0.00161 0.00226
Cu8 -0.00072 0.00207 -0.00129
Cu9 0.00145 0.00019 0.00243
Cu10 -0.00649 -0.00294 0.00145
Cu11 0.00022 -0.00031 0.00186
Cu12 0.00102 -0.00171 -0.00075
Cu13 0.00106 -0.00047 0.00142
Cu14 0.02131 -0.02123 -0.02852
Cu15 0.00016 0.00196 -0.00120
Cu16 0.00164 -0.00204 0.00122
Cu17 -0.00094 -0.00017 -0.00019
Cu18 0.00024 -0.00294 -0.00078
As1 0.00023 0.00452 0.00084
As2 -0.00187 -0.00029 -0.00046
As3 0.00421 0.00356 0.00070
Ta1 -0.00101 -0.00154 -0.01139

O23 moved by -0.01500 -0.00004 -0.00004
O1 0.00154 0.00677 -0.00383
O2 -0.00095 -0.00123 -0.00043
O3 0.00568 0.01364 0.00077
O4 -0.00959 0.00461 0.00807
O5 -0.00177 0.00686 0.00221
O6 0.00022 -0.00229 -0.00037
O7 -0.00216 0.00123 -0.00127
O8 0.00461 -0.00192 0.00065
O9 0.00079 0.00212 -0.00169
O10 -0.00540 -0.00174 0.00674
O11 -0.00179 0.00258 0.00301
O12 -0.00042 0.00246 -0.00014
O13 -0.00504 0.00333 0.00349
O14 0.00325 -0.00415 -0.00475
O15 -0.00194 0.00057 -0.00148
O16 -0.00675 -0.01001 -0.01268
O17 0.00408 0.00043 -0.00049
O18 0.00489 -0.00347 -0.00142
O19 0.00003 -0.00234 0.00093
O20 -0.01229 0.00062 -0.01560
O21 0.00556 -0.00159 0.00114
O22 0.00595 -0.00245 -0.00282
O23 0.14179 -0.08088 0.09985
O24 -0.00044 -0.00199 0.00154
P1 -0.00066 0.00003 -0.00399
V1 -0.10081 0.03822 -0.11211
Cu1 0.00028 -0.00096 0.00119
Cu2 -0.00291 0.00108 0.00150
Cu3 -0.00118 0.00043 -0.00124
Cu4 -0.00027 0.00091 0.00076
Cu5 -0.00060 -0.00061 0.00012
Cu6 -0.00739 0.01253 -0.00368
Cu7 0.00138 -0.00075 -0.00019
Cu8 -0.00033 0.00339 -0.00092
Cu9 -0.00182 0.00009 -0.00100
Cu10 0.00664 -0.00064 -0.00269
Cu11 0.00030 0.00044 -0.00137
Cu12 0.00024 0.00093 -0.00110
Cu13 -0.00050 0.00000 -0.00138
Cu14 -0.02300 0.02597 0.02945
Cu15 -0.00009 0.00149 -0.00077
Cu16 -0.00180 -0.00428 0.00062
Cu17 -0.00023 0.00006 0.00023
Cu18 -0.00172 0.00081 0.00260
As1 0.00288 -0.00413 -0.00060
As2 -0.00028 -0.00077 0.00106
As3 -0.00052 -0.00020 0.00371
Ta1 0.00246 -0.00523 0.00842

O23 moved by -0.00493 0.01416 -0.00009
O1 0.00083 0.00430 -0.00316
O2 -0.00071 -0.00129 0.00053
O3 -0.00224 0.00448 -0.00984
O4 -0.00495 0.00013 0.00431
O5 -0.00557 0.01087 0.00739
O6 0.00025 -0.00248 -0.00039
O7 0.00031 0.00021 -0.00091
O8 0.00485 -0.00657 0.00267
O9 0.00061 0.00248 -0.00219
O10 -0.00389 -0.00091 0.00749
O11 -0.00257 0.00185 0.00349
O12 0.00043 0.00368 -0.00098
O13 -0.00522 0.00386 0.00395
O14 0.00220 -0.00423 -0.00311
O15 -0.00212 0.00254 -0.00189
O16 0.00785 0.00279 0.00358
O17 0.00224 -0.00508 -0.00080
O18 0.00638 -0.00412 -0.01120
O19 -0.00027 0.00067 0.00218
O20 -0.00587 -0.00681 -0.00711
O21 0.00377 -0.00412 0.00350
O22 0.00734 -0.00281 -0.00427
O23 0.12207 -0.18858 0.07468
O24 0.00112 -0.00225 -0.00060
P1 -0.00137 -0.00404 -0.00311
V1 -0.07209 0.07132 -0.09985
Cu1 0.00039 -0.00111 0.00175
Cu2 -0.00375 0.00155 0.00141
Cu3 0.00000 0.00025 -0.00103
Cu4 -0.00241 0.00211 0.00203
Cu5 -0.00091 -0.00046 0.00037
Cu6 -0.01710 0.06582 -0.02307
Cu7 0.00009 -0.00128 -0.00072
Cu8 0.00061 0.00277 -0.00091
Cu9 -0.00215 -0.00023 -0.00232
Cu10 0.00400 -0.00101 -0.00238
Cu11 0.00087 0.00023 -0.00108
Cu12 0.00011 -0.00086 -0.00062
Cu13 -0.00080 0.00002 -0.00257
Cu14 -0.03053 0.05948 0.06089
Cu15 -0.00029 0.00185 -0.00088
Cu16 -0.00065 -0.00284 -0.00009
Cu17 -0.00003 0.00019 -0.00040
Cu18 -0.00378 0.00144 0.00221
As1 0.00567 0.00022 -0.00149
As2 -0.00153 -0.00020 -0.00187
As3 -0.00151 -0.00205 0.00581
Ta1 0.00027 -0.00179 0.00064

O23 moved by 0.00493 -0.01416 0.00009
O1 0.00144 0.00831 -0.00056
O2 -0.00065 -0.00169 0.00129
O3 -0.00057 -0.00855 0.01200
O4 0.00413 -0.00336 -0.00437
O5 0.00652 -0.00698 -0.01103
O6 0.00033 -0.00132 -0.00133
O7 -0.00339 -0.00085 -0.00240
O8 -0.00126 0.00658 -0.00063
O9 -0.00134 0.00125 0.00141
O10 -0.00370 -0.00056 0.00882
O11 0.00164 0.00161 -0.00106
O12 0.00013 0.00347 -0.00192
O13 -0.00218 0.00082 0.00223
O14 0.00022 -0.00004 -0.00019
O15 0.00116 0.00108 -0.00246
O16 -0.00175 -0.00285 0.00032
O17 -0.00153 0.00721 0.00092
O18 -0.00310 -0.00240 0.01363
O19 0.00017 -0.00559 -0.00187
O20 0.01284 0.00879 -0.00782
O21 -0.00672 0.00785 0.00031
O22 0.00190 -0.00305 0.00100
O23 -0.12459 0.19394 -0.08169
O24 -0.00033 -0.00162 0.00392
P1 -0.00465 0.00298 -0.00121
V1 0.07094 -0.07037 0.09472
Cu1 0.00256 0.00016 0.00040
Cu2 0.00059 0.00127 0.00278
Cu3 -0.00280 0.00093 -0.00283
Cu4 0.00432 -0.00454 -0.00337
Cu5 0.00041 -0.00092 -0.00103
Cu6 0.01825 -0.07179 0.02897
Cu7 0.00066 -0.00109 0.00276
Cu8 -0.00167 0.00268 -0.00130
Cu9 0.00178 0.00051 0.00372
Cu10 -0.00429 -0.00270 0.00113
Cu11 -0.00038 -0.00012 0.00158
Cu12 0.00117 0.00013 -0.00124
Cu13 0.00135 -0.00048 0.00262
Cu14 0.02709 -0.05264 -0.05649
Cu15 0.00035 0.00160 -0.00107
Cu16 0.00056 -0.00342 0.00194
Cu17 -0.00115 -0.00031 0.00044
Cu18 0.00238 -0.00354 -0.00035
As1 -0.00257 0.00013 0.00172
As2 -0.00060 -0.00089 0.00250
As3 0.00512 0.00538 -0.00135
Ta1 0.00119 -0.00504 -0.00356

O23 moved by -0.00369 -0.00564 0.01340
O1 0.00160 0.00737 -0.00095
O2 -0.00102 -0.00170 0.00151
O3 -0.00121 -0.01825 -0.00031
O4 -0.00106 0.00086 -0.00110
O5 0.00252 -0.00029 -0.00704
O6 0.00135 -0.00256 -0.00057
O7 -0.00303 -0.00040 -0.00314
O8 0.00101 0.00407 -0.00154
O9 -0.00228 -0.00027 0.00190
O10 -0.00406 -0.00039 0.00973
O11 0.00077 0.00228 -0.00022
O12 0.00003 0.00359 -0.00209
O13 -0.00257 0.00076 0.00208
O14 0.00034 0.00038 0.00038
O15 0.00051 0.00050 -0.00257
O16 0.01038 0.00270 0.00453
O17 0.00084 0.00488 -0.00589
O18 -0.00431 -0.01098 0.02736
O19 -0.00003 -0.00509 -0.00173
O20 0.01404 0.00880 -0.01917
O21 0.00165 0.00389 0.01848
O22 0.00089 -0.00310 0.00199
O23 -0.08164 0.08722 -0.24580
O24 -0.00257 -0.00251 0.00422
P1 -0.00413 0.00235 -0.00067
V1 0.07395 -0.05666 0.15670
Cu1 0.00268 0.00013 0.00098
Cu2 -0.00031 0.00132 0.00234
Cu3 -0.00420 0.00081 -0.00448
Cu4 0.00077 -0.00141 -0.00041
Cu5 0.00021 -0.00072 -0.00087
Cu6 0.00938 -0.04427 0.02493
Cu7 0.00161 -0.00057 0.00339
Cu8 -0.00122 0.00254 -0.00110
Cu9 0.00082 -0.00006 0.00194
Cu10 -0.00367 -0.00339 0.00106
Cu11 -0.00026 0.00020 0.00014
Cu12 0.00127 -0.00023 -0.00077
Cu13 0.00073 -0.00154 0.00115
Cu14 -0.01908 0.02129 0.03991
Cu15 -0.00004 0.00124 -0.00121
Cu16 0.00109 -0.00300 0.00148
Cu17 -0.00063 -0.00053 0.00028
Cu18 0.00003 -0.00277 0.00192
As1 0.00004 -0.00284 0.00293
As2 -0.00107 0.00066 -0.00091
As3 0.01035 0.00855 -0.00298
Ta1 -0.00048 -0.00286 -0.00583

O23 moved by 0.00369 0.00564 -0.01340
O1 0.00068 0.00525 -0.00281
O2 -0.00031 -0.00126 0.00032
O3 -0.00152 0.01448 0.00274
O4 0.00019 -0.00412 0.00107
O5 -0.00174 0.00438 0.00366
O6 -0.00080 -0.00122 -0.00112
O7 -0.00007 -0.00024 -0.00018
O8 0.00263 -0.00414 0.00341
O9 0.00155 0.00397 -0.00272
O10 -0.00355 -0.00107 0.00658
O11 -0.00174 0.00119 0.00269
O12 0.00055 0.00357 -0.00081
O13 -0.00483 0.00393 0.00411
O14 0.00209 -0.00469 -0.00370
O15 -0.00148 0.00312 -0.00178
O16 -0.00440 -0.00279 -0.00074
O17 -0.00015 -0.00256 0.00593
O18 0.00753 0.00424 -0.02429
O19 -0.00006 0.00021 0.00206
O20 -0.00713 -0.00693 0.00466
O21 -0.00482 -0.00017 -0.01530
O22 0.00829 -0.00275 -0.00521
O23 0.08408 -0.08797 0.24611
O24 0.00326 -0.00142 -0.00086
P1 -0.00191 -0.00345 -0.00366
V1 -0.07979 0.06059 -0.16526
Cu1 0.00026 -0.00109 0.00115
Cu2 -0.00287 0.00149 0.00184
Cu3 0.00135 0.00036 0.00058
Cu4 0.00126 -0.00124 -0.00097
Cu5 -0.00069 -0.00064 0.00019
Cu6 -0.00895 0.04205 -0.02120
Cu7 -0.00087 -0.00180 -0.00138
Cu8 0.00017 0.00294 -0.00110
Cu9 -0.00120 0.00037 -0.00056
Cu10 0.00359 -0.00024 -0.00229
Cu11 0.00076 -0.00008 0.00030
Cu12 0.00000 -0.00051 -0.00108
Cu13 -0.00022 0.00109 -0.00116
Cu14 0.01625 -0.01516 -0.03766
Cu15 0.00012 0.00220 -0.00077
Cu16 -0.00120 -0.00325 0.00037
Cu17 -0.00054 0.00041 -0.00024
Cu18 -0.00127 0.00062 -0.00010
As1 0.00322 0.00322 -0.00270
As2 -0.00107 -0.00172 0.00155
As3 -0.00658 -0.00516 0.00739
Ta1 0.00190 -0.00398 0.00296

O24 moved by 0.01500 0.00004 0.00004
O1 0.00976 0.00076 -0.00878
O2 0.00167 0.00098 -0.00096
O3 -0.00125 -0.00234 0.00127
O4 -0.00044 -0.00195 0.00097
O5 0.00164 0.00211 -0.00083
O6 0.00147 -0.00261 -0.00095
O7 0.00538 0.00556 0.00976
O8 0.00314 0.00203 0.00030
O9 -0.00236 -0.00112 0.00326
O10 -0.00159 -0.00612 0.00464
O11 -0.00066 0.00177 0.00290
O12 0.00054 0.00352 -0.00065
O13 -0.00414 0.00257 0.00164
O14 0.00223 -0.00259 -0.00258
O15 -0.00084 0.00295 -0.00376
O16 0.00418 -0.00106 0.00269
O17 0.00034 0.00213 -0.00010
O18 0.02014 -0.00555 0.02085
O19 -0.00416 -0.00125 0.00101
O20 0.00025 0.00049 -0.00431
O21 -0.00265 0.00199 0.00318
O22 -0.00110 -0.00219 -0.00979
O23 -0.00113 0.00127 -0.00441
O24 -0.17801 0.06435 -0.14357
P1 -0.00307 -0.00078 -0.00049
V1 0.00373 0.00053 -0.00010
Cu1 0.00215 -0.00090 0.00176
Cu2 -0.00150 0.00152 0.00173
Cu3 -0.00428 0.00087 -0.00420
Cu4 0.00070 -0.00178 -0.00052
Cu5 -0.00074 -0.00080 0.00078
Cu6 -0.00135 0.00108 0.00285
Cu7 0.00019 -0.00132 0.00075
Cu8 -0.00095 0.00099 -0.00175
Cu9 0.00077 0.00012 0.00094
Cu10 0.00066 -0.00157 -0.00042
Cu11 0.00000 0.00054 -0.00094
Cu12 0.00122 -0.00163 -0.00098
Cu13 0.00009 -0.00004 -0.00022
Cu14 -0.00074 0.00076 0.00156
Cu15 0.00062 0.00188 -0.00056
Cu16 0.01982 -0.02239 -0.02673
Cu17 -0.00065 -0.00009 -0.00018
Cu18 -0.00234 0.00124 0.00167
As1 -0.00093 0.00246 -0.00513
As2 -0.00389 -0.00167 0.00168
As3 0.13775 -0.04504 0.15921
Ta1 0.00033 0.00028 -0.00250

O24 moved by -0.01500 -0.00004 -0.00004
O1 -0.00767 0.01189 0.00520
O2 -0.00308 -0.00401 0.00282
O3 -0.00138 -0.00205 0.00125
O4 -0.00042 -0.00132 -0.00103
O5 -0.00078 0.00192 -0.00273
O6 -0.00090 -0.00120 -0.00074
O7 -0.00861 -0.00638 -0.01326
O8 0.00040 -0.00187 0.00157
O9 0.00152 0.00450 -0.00385
O10 -0.00597 0.00472 0.01166
O11 -0.00026 0.00169 -0.00048
O12 0.00002 0.00362 -0.00224
O13 -0.00324 0.00208 0.00456
O14 0.00020 -0.00166 -0.00073
O15 -0.00011 0.00067 -0.00057
O16 0.00193 0.00101 0.00126
O17 0.00037 -0.00004 0.00000
O18 -0.01541 -0.00081 -0.01722
O19 0.00406 -0.00377 -0.00081
O20 0.00701 0.00166 -0.01060
O21 -0.00050 0.00187 0.00076
O22 0.01012 -0.00359 0.00680
O23 -0.00278 -0.00079 0.00077
O24 0.17668 -0.06500 0.13791
P1 -0.00298 -0.00023 -0.00387
V1 -0.00302 0.00050 -0.00133
Cu1 0.00082 -0.00002 0.00033
Cu2 -0.00246 0.00111 0.00234
Cu3 0.00141 0.00037 0.00012
Cu4 0.00126 -0.00078 -0.00082
Cu5 0.00025 -0.00056 -0.00150
Cu6 0.00074 0.00000 -0.00040
Cu7 0.00054 -0.00104 0.00127
Cu8 -0.00012 0.00446 -0.00042
Cu9 -0.00112 0.00017 0.00044
Cu10 -0.00103 -0.00205 -0.00085
Cu11 0.00051 -0.00042 0.00136
Cu12 0.00005 0.00088 -0.00087
Cu13 0.00046 -0.00046 0.00024
Cu14 -0.00140 0.00364 -0.00081
Cu15 -0.00056 0.00156 -0.00140
Cu16 -0.02046 0.01604 0.02853
Cu17 -0.00053 -0.00004 0.00022
Cu18 0.00089 -0.00359 0.00022
As1 0.00405 -0.00213 0.00538
As2 0.00177 0.00063 -0.00106
As3 -0.13137 0.04590 -0.14700
Ta1 0.00105 -0.00711 -0.00043

O24 moved by -0.00493 0.01416 -0.00009
O1 -0.00202 0.00780 0.00081
O2 0.00019 -0.00105 0.00080
O3 -0.00166 -0.00201 0.00160
O4 -0.00023 -0.00197 0.00018
O5 0.00069 0.00192 -0.00148
O6 -0.00130 -0.00146 -0.00071
O7 0.00129 -0.00103 -0.00051
O8 0.00035 -0.00065 0.00100
O9 -0.01085 0.00936 -0.01974
O10 -0.01348 0.01318 0.01889
O11 -0.00022 0.00184 0.00140
O12 0.00099 0.00385 -0.00100
O13 -0.00343 0.00212 0.00457
O14 -0.00009 -0.00147 -0.00080
O15 0.00162 -0.00138 0.00281
O16 0.00417 0.00141 0.00093
O17 0.00047 0.00239 0.00010
O18 0.00156 -0.00648 0.00060
O19 0.00161 -0.00752 0.00069
O20 0.00885 0.00185 -0.01987
O21 0.00148 0.00104 -0.00133
O22 0.00996 -0.00585 0.01182
O23 -0.00221 -0.00040 -0.00165
O24 0.11925 -0.13439 0.07944
P1 -0.00514 -0.00093 -0.00744
V1 -0.00381 0.00002 0.00079
Cu1 0.00003 -0.00052 -0.00011
Cu2 -0.00081 0.00169 0.00136
Cu3 -0.00064 0.00054 -0.00239
Cu4 0.00181 -0.00142 -0.00075
Cu5 0.00093 -0.00055 -0.00154
Cu6 -0.00119 0.00101 0.00120
Cu7 0.00127 -0.00142 0.00153
Cu8 -0.00021 0.00365 -0.00073
Cu9 -0.00236 -0.00025 0.00241
Cu10 -0.00159 -0.00149 -0.00113
Cu11 0.00152 -0.00068 0.00337
Cu12 0.00060 -0.00001 -0.00117
Cu13 0.00072 -0.00022 -0.00016
Cu14 -0.00059 0.00282 0.00020
Cu15 -0.00101 0.00109 -0.00193
Cu16 -0.02300 0.03956 0.04868
Cu17 -0.00047 -0.00017 -0.00020
Cu18 -0.00184 0.00855 -0.00492
As1 0.00156 0.00025 -0.00055
As2 -0.00046 -0.00245 0.00000
As3 -0.08613 0.07436 -0.11472
Ta1 0.00381 -0.00456 -0.00032

O24 moved by 0.00493 -0.01416 0.00009
O1 0.00422 0.00478 -0.00450
O2 -0.00157 -0.00193 0.00101
O3 -0.00097 -0.00240 0.00095
O4 -0.00064 -0.00129 -0.00026
O5 0.00020 0.00210 -0.00207
O6 0.00190 -0.00234 -0.00097
O7 -0.00436 0.00041 -0.00280
O8 0.00319 0.00080 0.00086
O9 0.01069 -0.00694 0.02023
O10 0.00570 -0.01430 -0.00237
O11 -0.00071 0.00162 0.00105
O12 -0.00041 0.00330 -0.00189
O13 -0.00394 0.00255 0.00164
O14 0.00251 -0.00279 -0.00247
O15 -0.00246 0.00478 -0.00709
O16 0.00193 -0.00145 0.00300
O17 0.00024 -0.00029 -0.00019
O18 0.00198 0.00014 0.00202
O19 -0.00168 0.00250 -0.00055
O20 -0.00167 0.00029 0.00485
O21 -0.00468 0.00285 0.00538
O22 -0.00088 0.00008 -0.01474
O23 -0.00175 0.00086 -0.00195
O24 -0.12150 0.13022 -0.07774
P1 -0.00093 -0.00004 0.00301
V1 0.00463 0.00099 -0.00238
Cu1 0.00293 -0.00041 0.00220
Cu2 -0.00222 0.00115 0.00280
Cu3 -0.00218 0.00066 -0.00154
Cu4 0.00017 -0.00109 -0.00059
Cu5 -0.00143 -0.00082 0.00081
Cu6 0.00057 0.00004 0.00119
Cu7 -0.00053 -0.00094 0.00047
Cu8 -0.00088 0.00186 -0.00136
Cu9 0.00207 0.00055 -0.00106
Cu10 0.00122 -0.00215 -0.00011
Cu11 -0.00108 0.00081 -0.00307
Cu12 0.00066 -0.00076 -0.00067
Cu13 -0.00018 -0.00027 0.00018
Cu14 -0.00155 0.00160 0.00054
Cu15 0.00106 0.00233 -0.00006
Cu16 0.02364 -0.04685 -0.04925
Cu17 -0.00069 0.00005 0.00024
Cu18 0.00017 -0.00940 0.00612
As1 0.00158 0.00010 0.00080
As2 -0.00168 0.00142 0.00062
As3 0.09166 -0.07019 0.12237
Ta1 -0.00233 -0.00222 -0.00264

O24 moved by -0.00369 -0.00564 0.01340
O1 -0.00127 0.01021 -0.00192
O2 -0.00304 -0.00304 0.00065
O3 -0.00187 -0.00499 0.00375
O4 -0.00061 -0.00160 0.00041
O5 0.00155 0.00214 -0.00032
O6 0.00203 -0.00239 -0.00131
O7 0.00458 0.00247 0.00222
O8 0.00187 -0.00030 -0.00007
O9 0.01185 -0.01238 0.00698
O10 -0.00100 -0.00345 0.00062
O11 -0.00056 0.00318 0.00296
O12 -0.00031 0.00360 -0.00168
O13 -0.00270 0.00181 0.00337
O14 0.00195 -0.00221 -0.00181
O15 -0.00240 0.00682 -0.00272
O16 0.00155 0.00018 0.00143
O17 0.00035 0.00022 -0.00068
O18 0.00187 -0.00159 -0.00384
O19 0.00077 -0.00138 -0.00496
O20 -0.00474 -0.00683 0.01513
O21 -0.00470 0.00293 0.00603
O22 0.01626 -0.00453 0.01837
O23 -0.00206 -0.00198 0.00079
O24 -0.11140 0.05774 -0.29857
P1 -0.00287 0.00006 -0.00249
V1 0.00682 0.00373 -0.00497
Cu1 -0.00087 -0.00025 -0.00171
Cu2 -0.00456 0.00009 0.00393
Cu3 -0.00135 0.00056 -0.00195
Cu4 0.00051 -0.00171 -0.00073
Cu5 0.00208 -0.00094 -0.00262
Cu6 -0.00044 0.00075 0.00231
Cu7 -0.00121 -0.00115 -0.00063
Cu8 -0.00067 0.00410 0.00207
Cu9 0.00210 0.00107 -0.00084
Cu10 0.00118 -0.00232 -0.00036
Cu11 -0.00126 0.00087 -0.00253
Cu12 0.00075 -0.00055 -0.00062
Cu13 -0.00011 -0.00025 -0.00052
Cu14 -0.00125 0.00175 0.00109
Cu15 0.00063 -0.00066 -0.00100
Cu16 -0.02150 0.02505 0.05121
Cu17 -0.00073 -0.00027 -0.00011
Cu18 0.00166 -0.00648 0.00294
As1 0.00117 0.00094 -0.00418
As2 -0.00026 0.00103 0.00225
As3 0.11229 -0.06292 0.21434
Ta1 -0.00012 -0.00715 0.00030

O24 moved by 0.00369 0.00564 -0.01340
O1 0.00349 0.00243 -0.00186
O2 0.00161 0.00002 0.00118
O3 -0.00077 0.00056 -0.00116
O4 -0.00027 -0.00165 -0.00049
O5 -0.00069 0.00189 -0.00324
O6 -0.00145 -0.00141 -0.00038
O7 -0.00769 -0.00313 -0.00548
O8 0.00169 0.00044 0.00194
O9 -0.01187 0.01489 -0.00718
O10 -0.00651 0.00196 0.01557
O11 -0.00036 0.00032 -0.00049
O12 0.00091 0.00356 -0.00121
O13 -0.00466 0.00287 0.00284
O14 0.00047 -0.00207 -0.00146
O15 0.00149 -0.00329 -0.00154
O16 0.00456 -0.00022 0.00252
O17 0.00036 0.00184 0.00058
O18 0.00169 -0.00481 0.00624
O19 -0.00081 -0.00375 0.00526
O20 0.01203 0.00924 -0.03069
O21 0.00150 0.00095 -0.00203
O22 -0.00677 -0.00100 -0.01976
O23 -0.00184 0.00248 -0.00442
O24 0.10027 -0.05632 0.29132
P1 -0.00323 -0.00112 -0.00196
V1 -0.00609 -0.00268 0.00344
Cu1 0.00367 -0.00063 0.00370
Cu2 0.00136 0.00273 0.00024
Cu3 -0.00148 0.00062 -0.00197
Cu4 0.00147 -0.00083 -0.00062
Cu5 -0.00242 -0.00042 0.00184
Cu6 -0.00024 0.00030 0.00010
Cu7 0.00196 -0.00120 0.00266
Cu8 -0.00041 0.00147 -0.00411
Cu9 -0.00240 -0.00074 0.00219
Cu10 -0.00154 -0.00134 -0.00087
Cu11 0.00171 -0.00074 0.00286
Cu12 0.00052 -0.00020 -0.00121
Cu13 0.00065 -0.00023 0.00055
Cu14 -0.00088 0.00268 -0.00034
Cu15 -0.00053 0.00400 -0.00096
Cu16 0.02206 -0.03315 -0.05155
Cu17 -0.00046 0.00015 0.00014
Cu18 -0.00322 0.00473 -0.00136
As1 0.00197 -0.00059 0.00442
As2 -0.00184 -0.00204 -0.00164
As3 -0.09851 0.06314 -0.19834
Ta1 0.00147 0.00028 -0.00326

P1 moved by 0.01500 0.00004 0.00004
O1 0.00144 0.00589 0.00302
O2 -0.00051 -0.00135 0.00156
O3 -0.00795 -0.00268 0.00207
O4 -0.00047 -0.00618 -0.00122
O5 -0.00378 -0.00048 -0.00101
O6 0.00143 0.00088 0.00052
O7 -0.00406 0.00362 -0.00037
O8 -0.00112 -0.00059 -0.00118
O9 -0.00114 0.00068 0.00006
O10 -0.00095 0.00230 0.00155
O11 -0.00255 0.00522 -0.00117
O12 0.36978 0.13305 -0.02564
O13 0.14039 -0.05166 -0.10609
O14 -0.00017 -0.00215 0.00096
O15 0.17842 -0.05469 0.15755
O16 0.00445 -0.00288 0.01299
O17 -0.00047 0.00148 -0.00073
O18 -0.00143 -0.00362 -0.00425
O19 0.06822 -0.00639 0.00271
O20 -0.00277 0.00352 -0.00580
O21 -0.00436 0.00107 0.00347
O22 0.00450 -0.00273 -0.00038
O23 -0.00433 0.00114 -0.00328
O24 0.00035 -0.00418 0.00089
P1 -0.81937 -0.01533 -0.03635
V1 0.01013 0.00009 -0.00105
Cu1 0.03531 0.00128 0.02410
Cu2 -0.00172 0.00192 -0.00052
Cu3 -0.01551 0.00025 -0.00746
Cu4 0.01671 -0.00109 0.00455
Cu5 0.01248 -0.00361 -0.01110
Cu6 -0.00020 0.00213 0.00230
Cu7 -0.00097 -0.01106 0.00014
Cu8 -0.00331 0.01205 0.01677
Cu9 -0.00011 0.00006 0.00082
Cu10 0.00001 0.01745 -0.01283
Cu11 0.00068 0.00225 0.00293
Cu12 0.01380 -0.00982 -0.02589
Cu13 0.00203 0.00675 -0.00238
Cu14 0.00003 0.00187 0.00043
Cu15 0.00197 0.00220 0.00043
Cu16 -0.00066 -0.00539 -0.00076
Cu17 -0.00211 -0.00295 0.00287
Cu18 0.00438 -0.01504 0.00944
As1 0.01278 -0.00056 0.00026
As2 0.00155 -0.00125 0.00126
As3 0.00510 0.00397 0.00462
Ta1 -0.00593 -0.00546 -0.00876

P1 moved by -0.01500 -0.00004 -0.00004
O1 0.00081 0.00668 -0.00674
O2 -0.00082 -0.00164 0.00021
O3 0.00531 -0.00156 0.00040
O4 -0.00040 0.00288 0.00115
O5 0.00465 0.00450 -0.00251
O6 -0.00083 -0.00473 -0.00228
O7 0.00094 -0.00430 -0.00293
O8 0.00469 0.00073 0.00303
O9 0.00038 0.00310 -0.00077
O10 -0.00665 -0.00379 0.01489
O11 0.00158 -0.00179 0.00359
O12 -0.41044 -0.14580 0.02661
O13 -0.14762 0.05340 0.10684
O14 0.00261 -0.00208 -0.00431
O15 -0.17550 0.05450 -0.15026
O16 0.00160 0.00287 -0.00907
O17 0.00119 0.00057 0.00062
O18 0.00460 -0.00293 0.00668
O19 -0.06850 -0.00250 -0.00189
O20 0.01007 -0.00132 -0.00919
O21 0.00118 0.00279 0.00048
O22 0.00462 -0.00309 -0.00298
O23 0.00037 -0.00066 -0.00028
O24 0.00042 0.00034 0.00241
P1 0.85092 0.04523 0.02138
V1 -0.00946 0.00074 -0.00037
Cu1 -0.03252 -0.00243 -0.02212
Cu2 -0.00146 0.00089 0.00471
Cu3 0.01281 0.00093 0.00388
Cu4 -0.01463 -0.00144 -0.00580
Cu5 -0.01300 0.00225 0.01025
Cu6 -0.00043 -0.00109 0.00007
Cu7 0.00166 0.00880 0.00190
Cu8 0.00226 -0.00668 -0.01908
Cu9 -0.00026 0.00021 0.00058
Cu10 -0.00032 -0.02110 0.01158
Cu11 -0.00015 -0.00206 -0.00244
Cu12 -0.01254 0.00914 0.02425
Cu13 -0.00157 -0.00729 0.00245
Cu14 -0.00214 0.00258 0.00029
Cu15 -0.00192 0.00125 -0.00241
Cu16 0.00061 -0.00117 0.00250
Cu17 0.00103 0.00272 -0.00270
Cu18 -0.00584 0.01302 -0.00762
As1 -0.00966 0.00101 -0.00001
As2 -0.00372 0.00024 -0.00058
As3 -0.00135 -0.00060 -0.00020
Ta1 0.00739 -0.00132 0.00581

P1 moved by -0.00493 0.01416 -0.00009
O1 0.00220 0.00965 -0.00884
O2 -0.00007 -0.00212 0.00008
O3 0.00130 -0.00717 0.00293
O4 -0.00098 -0.00526 0.00066
O5 -0.00285 0.00172 -0.00220
O6 0.00031 -0.00490 -0.00278
O7 0.00284 -0.00051 -0.00409
O8 0.00404 0.00164 0.00280
O9 -0.00002 0.00027 -0.00501
O10 -0.00400 -0.00053 0.01204
O11 0.00381 0.00134 0.00258
O12 0.00189 0.07916 -0.00485
O13 -0.10033 0.12629 0.12943
O14 -0.00346 -0.00188 0.00873
O15 -0.10935 0.11616 -0.11599
O16 0.00387 -0.00231 0.00503
O17 0.00040 0.00097 0.00041
O18 0.00083 -0.00429 0.00142
O19 -0.02244 0.44058 -0.03614
O20 0.00642 -0.00583 -0.00664
O21 -0.00037 -0.00080 0.00066
O22 0.00343 -0.00369 -0.00226
O23 -0.00174 -0.00374 0.00006
O24 0.00010 -0.00166 0.00232
P1 0.23942 -0.81285 0.02218
V1 -0.00357 0.01078 -0.00117
Cu1 0.00096 -0.00131 0.00138
Cu2 -0.00196 0.00314 0.00362
Cu3 0.00921 0.00163 0.01393
Cu4 -0.00892 -0.00462 -0.00306
Cu5 -0.01574 0.00176 0.00766
Cu6 0.00167 0.00149 0.00387
Cu7 -0.00323 0.01358 0.00416
Cu8 0.00445 -0.00830 -0.01031
Cu9 -0.00103 0.00138 0.00078
Cu10 0.00425 0.00258 -0.00276
Cu11 0.00175 0.00073 0.00094
Cu12 -0.00083 -0.00372 0.00042
Cu13 0.02110 0.00558 -0.01406
Cu14 -0.00093 0.00251 0.00034
Cu15 0.00088 0.00171 -0.00349
Cu16 -0.01033 0.02798 0.02819
Cu17 -0.01446 0.00899 -0.02582
Cu18 -0.00524 0.00889 -0.00718
As1 -0.00355 0.00894 -0.00009
As2 -0.00250 0.00200 0.00122
As3 0.00273 0.00416 0.00654
Ta1 0.00003 -0.01014 -0.00763

P1 moved by 0.00493 -0.01416 0.00009
O1 0.00007 0.00298 0.00500
O2 -0.00126 -0.00086 0.00176
O3 -0.00396 0.00273 -0.00040
O4 0.00012 0.00199 -0.00075
O5 0.00372 0.00231 -0.00135
O6 0.00029 0.00108 0.00112
O7 -0.00590 -0.00007 0.00077
O8 -0.00043 -0.00148 -0.00083
O9 -0.00075 0.00352 0.00434
O10 -0.00357 -0.00090 0.00428
O11 -0.00470 0.00215 -0.00019
O12 0.00199 -0.06989 0.00151
O13 0.09699 -0.12305 -0.13245
O14 0.00582 -0.00234 -0.01195
O15 0.11127 -0.11134 0.11716
O16 0.00221 0.00223 -0.00100
O17 0.00033 0.00109 -0.00045
O18 0.00234 -0.00226 0.00104
O19 0.02395 -0.39793 0.03190
O20 0.00069 0.00798 -0.00829
O21 -0.00281 0.00469 0.00328
O22 0.00578 -0.00217 -0.00096
O23 -0.00221 0.00422 -0.00364
O24 0.00061 -0.00212 0.00115
P1 -0.25745 0.76195 -0.01776
V1 0.00443 -0.00972 -0.00030
Cu1 0.00221 0.00036 0.00084
Cu2 -0.00121 -0.00032 0.00058
Cu3 -0.01195 -0.00040 -0.01770
Cu4 0.01078 0.00208 0.00171
Cu5 0.01510 -0.00305 -0.00843
Cu6 -0.00233 -0.00048 -0.00153
Cu7 0.00396 -0.01603 -0.00218
Cu8 -0.00545 0.01370 0.00780
Cu9 0.00068 -0.00109 0.00061
Cu10 -0.00457 -0.00616 0.00150
Cu11 -0.00123 -0.00058 -0.00048
Cu12 0.00225 0.00291 -0.00240
Cu13 -0.02051 -0.00609 0.01408
Cu14 -0.00117 0.00196 0.00037
Cu15 -0.00082 0.00174 0.00151
Cu16 0.01028 -0.03410 -0.02616
Cu17 0.01320 -0.00911 0.02566
Cu18 0.00389 -0.01105 0.00913
As1 0.00658 -0.00859 0.00037
As2 0.00035 -0.00299 -0.00069
As3 0.00102 -0.00080 -0.00214
Ta1 0.00138 0.00328 0.00460

P1 moved by -0.00369 -0.00564 0.01340
O1 0.00192 0.00911 -0.00980
O2 -0.00274 -0.00170 -0.00314
O3 0.00109 -0.00061 0.00655
O4 -0.00106 0.00144 0.00196
O5 0.00395 0.00235 0.00114
O6 -0.00098 -0.00717 -0.00772
O7 -0.00282 -0.00241 0.00071
O8 -0.00284 -0.00232 -0.00630
O9 -0.00087 0.00189 0.00007
O10 -0.00196 0.00165 -0.00025
O11 -0.00147 -0.00012 0.00346
O12 -0.16502 -0.08946 0.07426
O13 -0.12569 0.06379 0.23239
O14 0.00504 -0.00166 -0.01043
O15 0.13562 -0.09862 0.26558
O16 0.00188 0.00479 -0.00650
O17 0.00104 -0.00030 -0.00358
O18 0.00303 -0.00400 0.00303
O19 -0.01828 -0.18858 0.08120
O20 0.00282 0.00423 -0.00123
O21 -0.00216 0.00547 0.00521
O22 0.00127 -0.00315 -0.00400
O23 0.00047 0.00116 -0.00013
O24 0.00202 -0.00557 0.00005
P1 0.17980 0.33472 -0.73274
V1 -0.00009 -0.00221 -0.00686
Cu1 -0.00712 0.00105 -0.01153
Cu2 -0.00201 0.00155 0.00403
Cu3 0.01272 0.00424 0.02277
Cu4 0.01562 0.00166 -0.00042
Cu5 -0.02042 0.00120 0.00969
Cu6 -0.00060 0.00096 0.00048
Cu7 -0.00009 0.01129 -0.00139
Cu8 -0.00135 0.01443 0.02723
Cu9 0.00009 -0.00077 0.00199
Cu10 -0.00508 -0.01622 0.00453
Cu11 0.00069 -0.00049 -0.00045
Cu12 -0.00764 0.00649 0.01079
Cu13 -0.01337 -0.01186 0.00593
Cu14 -0.00223 0.00217 0.00151
Cu15 -0.00022 0.00134 0.00127
Cu16 0.00324 -0.00809 -0.01269
Cu17 0.00891 -0.00555 0.01196
Cu18 0.00656 -0.01831 0.01004
As1 -0.00055 -0.00248 -0.00409
As2 -0.00094 -0.00069 0.01185
As3 0.00170 0.00382 0.00663
Ta1 -0.00188 -0.00851 0.01697

P1 moved by 0.00369 0.00564 -0.01340
O1 0.00030 0.00352 0.00608
O2 0.00141 -0.00130 0.00493
O3 -0.00373 -0.00377 -0.00406
O4 0.00020 -0.00472 -0.00203
O5 -0.00306 0.00168 -0.00469
O6 0.00155 0.00335 0.00598
O7 -0.00031 0.00181 -0.00399
O8 0.00640 0.00248 0.00824
O9 0.00010 0.00186 -0.00073
O10 -0.00566 -0.00308 0.01657
O11 0.00050 0.00360 -0.00107
O12 0.15876 0.09436 -0.07935
O13 0.12822 -0.07019 -0.24263
O14 -0.00267 -0.00259 0.00718
O15 -0.12095 0.09694 -0.25260
O16 0.00420 -0.00481 0.01042
O17 -0.00031 0.00234 0.00351
O18 0.00014 -0.00254 -0.00062
O19 0.01753 0.19131 -0.07878
O20 0.00443 -0.00206 -0.01372
O21 -0.00099 -0.00165 -0.00130
O22 0.00792 -0.00267 0.00069
O23 -0.00437 -0.00069 -0.00340
O24 -0.00126 0.00175 0.00334
P1 -0.20397 -0.32464 0.72761
V1 0.00077 0.00322 0.00538
Cu1 0.01030 -0.00203 0.01386
Cu2 -0.00116 0.00124 0.00014
Cu3 -0.01561 -0.00317 -0.02654
Cu4 -0.01380 -0.00425 -0.00096
Cu5 0.01989 -0.00273 -0.01040
Cu6 -0.00004 0.00005 0.00185
Cu7 0.00082 -0.01353 0.00344
Cu8 0.00039 -0.00881 -0.02951
Cu9 -0.00047 0.00108 -0.00058
Cu10 0.00473 0.01250 -0.00580
Cu11 -0.00016 0.00065 0.00095
Cu12 0.00898 -0.00719 -0.01268
Cu13 0.01399 0.01142 -0.00586
Cu14 0.00012 0.00229 -0.00080
Cu15 0.00029 0.00211 -0.00322
Cu16 -0.00328 0.00153 0.01431
Cu17 -0.01011 0.00535 -0.01188
Cu18 -0.00788 0.01621 -0.00822
As1 0.00370 0.00282 0.00437
As2 -0.00123 -0.00029 -0.01125
As3 0.00201 -0.00042 -0.00222
Ta1 0.00337 0.00163 -0.01995

V1 moved by 0.01500 0.00004 0.00004
O1 0.00071 0.00603 -0.00296
O2 -0.00300 -0.00169 -0.00427
O3 0.03952 0.01545 -0.00053
O4 -0.01225 -0.00409 0.00139
O5 -0.00400 0.00342 -0.00090
O6 0.00171 -0.00186 0.00125
O7 -0.00344 0.00030 -0.00229
O8 0.00139 -0.00072 0.00062
O9 0.00255 0.00131 0.00578
O10 -0.00300 -0.00240 0.00701
O11 -0.00430 -0.00084 0.00131
O12 -0.00283 0.00238 -0.00153
O13 -0.00376 0.00621 0.00043
O14 0.00318 0.00175 0.00176
O15 -0.00111 0.00567 -0.00280
O16 0.00183 -0.00217 -0.00007
O17 -0.00037 0.00087 0.00129
O18 0.00372 -0.00218 -0.00299
O19 -0.00010 -0.00386 -0.00080
O20 0.26608 0.06652 -0.04599
O21 0.07469 -0.03521 -0.06951
O22 0.00462 -0.00316 0.00007
O23 0.09936 -0.04151 0.09857
O24 0.00374 -0.00519 0.00838
P1 0.00677 -0.00128 -0.00031
V1 -0.51318 -0.01297 0.00852
Cu1 0.00519 0.00478 -0.00054
Cu2 -0.00065 0.00061 0.00213
Cu3 0.00037 0.00042 -0.00099
Cu4 -0.00132 -0.00106 0.00113
Cu5 -0.00425 -0.00203 -0.00027
Cu6 0.00248 -0.00974 0.00871
Cu7 0.01834 -0.00011 0.01677
Cu8 -0.00066 0.00322 -0.00330
Cu9 -0.01344 -0.00021 -0.00741
Cu10 0.01486 0.00035 0.00166
Cu11 0.00969 0.00034 -0.00724
Cu12 0.00088 0.00119 0.00040
Cu13 -0.00075 -0.01016 -0.00222
Cu14 -0.00546 0.01332 0.01796
Cu15 0.00075 0.00187 -0.00111
Cu16 -0.00379 0.01225 -0.00693
Cu17 0.00061 0.00249 0.00170
Cu18 0.00601 -0.00761 -0.01976
As1 0.01156 0.00265 0.00102
As2 0.00297 0.00018 0.00219
As3 -0.00473 -0.00098 -0.00322
Ta1 0.00282 -0.00257 -0.00208

V1 moved by -0.01500 -0.00004 -0.00004
O1 0.00155 0.00656 -0.00078
O2 0.00159 -0.00127 0.00606
O3 -0.04322 -0.01964 0.00339
O4 0.01141 0.00094 -0.00156
O5 0.00497 0.00072 -0.00271
O6 -0.00117 -0.00190 -0.00306
O7 0.00039 -0.00085 -0.00103
O8 0.00217 0.00085 0.00126
O9 -0.00330 0.00228 -0.00645
O10 -0.00463 0.00099 0.00938
O11 0.00342 0.00429 0.00108
O12 0.00346 0.00483 -0.00134
O13 -0.00380 -0.00156 0.00573
O14 -0.00079 -0.00606 -0.00518
O15 0.00010 -0.00213 -0.00150
O16 0.00424 0.00215 0.00402
O17 0.00109 0.00126 -0.00133
O18 -0.00047 -0.00441 0.00567
O19 0.00000 -0.00107 0.00115
O20 -0.28122 -0.07269 0.03543
O21 -0.07790 0.03668 0.06938
O22 0.00462 -0.00270 -0.00346
O23 -0.10122 0.03904 -0.09544
O24 -0.00299 0.00132 -0.00518
P1 -0.01281 0.00028 -0.00404
V1 0.53621 0.02795 -0.01768
Cu1 -0.00257 -0.00588 0.00296
Cu2 -0.00253 0.00219 0.00205
Cu3 -0.00320 0.00077 -0.00290
Cu4 0.00340 -0.00180 -0.00285
Cu5 0.00387 0.00054 -0.00004
Cu6 -0.00313 0.01085 -0.00642
Cu7 -0.01795 -0.00231 -0.01535
Cu8 -0.00039 0.00223 0.00111
Cu9 0.01339 0.00039 0.00928
Cu10 -0.01520 -0.00397 -0.00290
Cu11 -0.00947 -0.00022 0.00780
Cu12 0.00038 -0.00197 -0.00227
Cu13 0.00130 0.00983 0.00229
Cu14 0.00325 -0.00899 -0.01760
Cu15 -0.00071 0.00154 -0.00084
Cu16 0.00377 -0.01876 0.00882
Cu17 -0.00178 -0.00259 -0.00164
Cu18 -0.00747 0.00582 0.02213
As1 -0.00863 -0.00261 -0.00073
As2 -0.00512 -0.00125 -0.00162
As3 0.00850 0.00455 0.00770
Ta1 -0.00140 -0.00423 -0.00078

V1 moved by -0.00493 0.01416 -0.00009
O1 0.00107 0.00658 0.00013
O2 -0.00074 -0.00251 0.00224
O3 0.00429 0.30617 -0.03855
O4 0.00503 -0.00515 -0.00003
O5 0.00324 -0.00797 -0.00041
O6 -0.00090 -0.00241 -0.00199
O7 -0.00259 -0.00597 -0.00104
O8 0.00205 0.00113 0.00217
O9 -0.00077 0.00412 -0.00556
O10 -0.00325 -0.00091 0.00688
O11 0.00112 0.00011 0.00093
O12 -0.00243 0.00245 -0.00182
O13 -0.00141 0.00144 0.00338
O14 0.00006 -0.00433 -0.00463
O15 0.00319 0.00272 -0.00504
O16 0.00538 0.00401 0.00469
O17 0.00078 -0.00097 -0.00527
O18 0.00084 -0.00125 0.00750
O19 -0.00050 -0.00698 -0.00005
O20 -0.01965 0.03665 -0.00398
O21 -0.06138 0.07926 0.09325
O22 0.00199 -0.00036 0.00538
O23 -0.06865 0.07235 -0.07896
O24 -0.00070 -0.00136 0.00272
P1 -0.00661 0.00987 -0.00139
V1 0.15029 -0.52495 0.01709
Cu1 0.01817 0.00272 -0.00997
Cu2 -0.00145 0.00202 0.00232
Cu3 -0.00118 0.00056 -0.00412
Cu4 -0.00865 0.01836 0.01742
Cu5 -0.01087 0.00262 -0.02034
Cu6 -0.00378 0.01085 -0.00665
Cu7 0.00020 -0.00248 0.00303
Cu8 -0.00130 0.00455 0.00006
Cu9 0.01182 -0.00001 0.01658
Cu10 -0.00982 -0.00700 -0.00189
Cu11 -0.01010 -0.00126 0.00808
Cu12 0.00353 0.00233 0.00164
Cu13 -0.00298 0.01343 0.00370
Cu14 0.00266 -0.01264 -0.00867
Cu15 -0.00124 0.00218 -0.00099
Cu16 0.00455 0.00115 0.00020
Cu17 0.00084 0.00016 0.00134
Cu18 -0.00003 -0.00742 0.00248
As1 -0.00125 0.01028 -0.00007
As2 -0.00192 0.00314 0.00308
As3 0.00263 -0.00408 -0.00311
Ta1 0.00039 -0.00120 -0.00175

V1 moved by 0.00493 -0.01416 0.00009
O1 0.00120 0.00600 -0.00380
O2 -0.00067 -0.00050 -0.00047
O3 -0.00373 -0.28635 0.03719
O4 -0.00596 0.00173 -0.00001
O5 -0.00245 0.01192 -0.00306
O6 0.00149 -0.00139 0.00031
O7 -0.00048 0.00530 -0.00225
O8 0.00146 -0.00093 -0.00015
O9 0.00007 -0.00039 0.00464
O10 -0.00431 -0.00055 0.00944
O11 -0.00210 0.00328 0.00148
O12 0.00302 0.00474 -0.00112
O13 -0.00593 0.00333 0.00272
O14 0.00235 0.00007 0.00137
O15 -0.00414 0.00103 0.00068
O16 0.00076 -0.00402 -0.00060
O17 -0.00009 0.00307 0.00523
O18 0.00248 -0.00523 -0.00506
O19 0.00040 0.00202 0.00033
O20 0.02649 -0.03382 -0.01107
O21 0.06107 -0.07633 -0.09547
O22 0.00716 -0.00542 -0.00849
O23 0.06794 -0.07180 0.08058
O24 0.00151 -0.00256 0.00074
P1 0.00050 -0.01095 -0.00285
V1 -0.15876 0.50100 -0.01338
Cu1 -0.01495 -0.00370 0.01203
Cu2 -0.00170 0.00080 0.00184
Cu3 -0.00163 0.00061 0.00023
Cu4 0.01050 -0.02050 -0.01817
Cu5 0.01008 -0.00406 0.01932
Cu6 0.00310 -0.00961 0.00895
Cu7 0.00085 0.00014 -0.00066
Cu8 0.00023 0.00093 -0.00227
Cu9 -0.01208 0.00038 -0.01484
Cu10 0.00939 0.00331 0.00063
Cu11 0.01053 0.00143 -0.00753
Cu12 -0.00227 -0.00308 -0.00349
Cu13 0.00349 -0.01390 -0.00372
Cu14 -0.00466 0.01686 0.00886
Cu15 0.00131 0.00128 -0.00099
Cu16 -0.00465 -0.00713 0.00140
Cu17 -0.00201 -0.00026 -0.00129
Cu18 -0.00117 0.00521 -0.00112
As1 0.00458 -0.00965 0.00034
As2 -0.00018 -0.00412 -0.00247
As3 0.00094 0.00733 0.00742
Ta1 0.00101 -0.00556 -0.00140

V1 moved by -0.00369 -0.00564 0.01340
O1 0.00053 0.00590 -0.00646
O2 -0.00067 -0.00214 0.00122
O3 -0.02118 -0.14199 0.05412
O4 0.00040 0.00100 0.00885
O5 0.00251 0.00367 0.00682
O6 -0.00396 -0.00290 -0.00489
O7 0.00061 0.00151 0.00140
O8 0.00143 -0.00334 -0.00232
O9 0.00300 0.00498 -0.01080
O10 -0.00349 -0.00027 0.00453
O11 -0.00013 0.00418 0.00410
O12 0.00307 0.00420 0.00122
O13 -0.00591 0.00137 0.00645
O14 0.00194 -0.01291 -0.01047
O15 -0.00188 -0.00098 0.00185
O16 -0.00591 -0.00417 -0.00483
O17 -0.00015 0.00094 0.00035
O18 0.00343 0.00107 -0.00884
O19 -0.00035 0.00037 0.00367
O20 -0.11769 -0.04736 0.04556
O21 -0.08232 0.05349 0.15448
O22 0.00881 -0.00185 -0.00818
O23 0.08807 -0.07243 0.16103
O24 0.00009 0.00071 -0.00462
P1 -0.00557 -0.00493 -0.00955
V1 0.14510 0.23049 -0.44913
Cu1 -0.01424 -0.00913 0.00538
Cu2 -0.00178 0.00063 0.00321
Cu3 -0.00030 0.00030 0.00094
Cu4 0.00859 -0.01028 -0.01768
Cu5 0.00929 -0.00317 0.00967
Cu6 0.00506 -0.01232 0.00713
Cu7 -0.00675 0.00047 -0.01582
Cu8 -0.00099 0.00321 0.00132
Cu9 0.00732 0.00444 0.01276
Cu10 0.01183 0.00096 -0.00491
Cu11 -0.01351 0.00078 0.00595
Cu12 0.00051 -0.00038 -0.00228
Cu13 -0.00217 0.01306 -0.00323
Cu14 0.00081 0.01133 0.01416
Cu15 -0.00072 0.00119 0.00058
Cu16 -0.00310 -0.01824 0.00265
Cu17 -0.00047 0.00060 -0.00046
Cu18 -0.00629 0.00696 0.00842
As1 -0.00016 -0.00315 -0.00656
As2 0.00075 0.00254 0.00848
As3 -0.00324 -0.00471 0.01886
Ta1 -0.00022 -0.00372 0.01590

V1 moved by 0.00369 0.00564 -0.01340
O1 0.00173 0.00668 0.00278
O2 -0.00071 -0.00084 0.00053
O3 0.01914 0.14465 -0.05080
O4 -0.00112 -0.00425 -0.00903
O5 -0.00161 0.00028 -0.01031
O6 0.00449 -0.00087 0.00312
O7 -0.00368 -0.00218 -0.00471
O8 0.00207 0.00354 0.00429
O9 -0.00375 -0.00127 0.01000
O10 -0.00409 -0.00116 0.01181
O11 -0.00077 -0.00075 -0.00168
O12 -0.00246 0.00297 -0.00411
O13 -0.00155 0.00331 -0.00031
O14 0.00047 0.00862 0.00716
O15 0.00091 0.00466 -0.00620
O16 0.01206 0.00416 0.00884
O17 0.00085 0.00119 -0.00036
O18 -0.00019 -0.00764 0.01140
O19 0.00025 -0.00531 -0.00335
O20 0.11911 0.04773 -0.06097
O21 0.08464 -0.05570 -0.15909
O22 0.00037 -0.00392 0.00491
O23 -0.08403 0.06897 -0.15584
O24 0.00064 -0.00461 0.00795
P1 -0.00044 0.00384 0.00527
V1 -0.15297 -0.22445 0.44690
Cu1 0.01706 0.00810 -0.00319
Cu2 -0.00140 0.00220 0.00097
Cu3 -0.00250 0.00089 -0.00481
Cu4 -0.00648 0.00729 0.01594
Cu5 -0.00973 0.00168 -0.01034
Cu6 -0.00563 0.01335 -0.00468
Cu7 0.00787 -0.00285 0.01830
Cu8 -0.00006 0.00222 -0.00355
Cu9 -0.00793 -0.00423 -0.01148
Cu10 -0.01225 -0.00462 0.00366
Cu11 0.01405 -0.00068 -0.00556
Cu12 0.00076 -0.00039 0.00040
Cu13 0.00270 -0.01345 0.00327
Cu14 -0.00292 -0.00654 -0.01316
Cu15 0.00076 0.00227 -0.00255
Cu16 0.00298 0.01210 -0.00088
Cu17 -0.00070 -0.00071 0.00053
Cu18 0.00496 -0.00920 -0.00663
As1 0.00332 0.00349 0.00683
As2 -0.00289 -0.00357 -0.00789
As3 0.00703 0.00806 -0.01449
Ta1 0.00163 -0.00308 -0.01892

Cu1 moved by 0.01500 0.00004 0.00004
O1 -0.00128 0.00556 -0.00050
O2 -0.00100 -0.00154 0.00075
O3 -0.00035 -0.01377 0.00275
O4 -0.00024 -0.00089 0.00081
O5 0.00047 0.00321 -0.00138
O6 0.00130 -0.00209 -0.00140
O7 -0.00104 -0.00060 -0.00159
O8 0.00173 -0.00007 0.00069
O9 0.00073 0.00051 -0.00182
O10 -0.00494 -0.00063 0.00787
O11 -0.00039 0.00338 0.00168
O12 0.04692 -0.00174 0.05278
O13 -0.00404 0.00182 0.00737
O14 0.00083 -0.00295 -0.00196
O15 -0.00630 0.00180 -0.00500
O16 0.00321 0.00109 -0.00018
O17 0.00060 0.00137 -0.00003
O18 0.00490 -0.00354 0.00116
O19 -0.00274 -0.00703 0.00114
O20 0.00243 0.00075 -0.00709
O21 -0.00133 0.00245 0.00302
O22 0.05392 -0.00832 0.03643
O23 -0.00075 -0.00050 -0.00039
O24 0.00109 -0.00326 -0.00135
P1 0.03094 0.01068 0.00237
V1 0.00416 0.01927 -0.00916
Cu1 -0.14780 0.00328 -0.09409
Cu2 -0.00114 0.00104 0.00245
Cu3 0.01477 0.00046 -0.01722
Cu4 0.00313 -0.00312 -0.00459
Cu5 0.01204 -0.00124 0.00373
Cu6 -0.00047 0.00053 0.00101
Cu7 0.00099 -0.00174 0.00078
Cu8 -0.00075 0.00301 -0.00029
Cu9 0.00057 0.00141 0.00089
Cu10 -0.00067 -0.00518 0.00141
Cu11 0.00049 -0.00012 -0.00014
Cu12 -0.00122 0.00088 0.00244
Cu13 0.00124 0.00020 -0.00022
Cu14 -0.00146 0.00240 0.00039
Cu15 0.00092 -0.00246 0.00071
Cu16 -0.00040 -0.00226 0.00197
Cu17 -0.00173 -0.00016 -0.00061
Cu18 -0.00045 -0.00187 0.00167
As1 0.00081 -0.00432 -0.00300
As2 -0.00096 -0.00131 0.00010
As3 -0.00963 0.00819 0.01580
Ta1 0.00293 -0.00257 -0.00014

Cu1 moved by -0.01500 -0.00004 -0.00004
O1 0.00351 0.00704 -0.00322
O2 -0.00037 -0.00145 0.00108
O3 -0.00309 0.00918 0.00049
O4 -0.00063 -0.00237 -0.00088
O5 0.00040 0.00081 -0.00218
O6 -0.00073 -0.00171 -0.00029
O7 -0.00207 -0.00004 -0.00172
O8 0.00182 0.00024 0.00122
O9 -0.00142 0.00315 0.00103
O10 -0.00267 -0.00083 0.00848
O11 -0.00052 0.00018 0.00075
O12 -0.04372 0.00883 -0.05154
O13 -0.00322 0.00281 -0.00125
O14 0.00156 -0.00130 -0.00131
O15 0.00552 0.00182 0.00070
O16 0.00288 -0.00112 0.00415
O17 0.00011 0.00072 -0.00005
O18 -0.00153 -0.00299 0.00158
O19 0.00270 0.00218 -0.00081
O20 0.00481 0.00143 -0.00791
O21 -0.00174 0.00138 0.00082
O22 -0.04671 0.00268 -0.04337
O23 -0.00317 0.00094 -0.00317
O24 -0.00026 -0.00063 0.00449
P1 -0.03694 -0.01170 -0.00620
V1 -0.00357 -0.01834 0.00793
Cu1 0.14967 -0.00412 0.09556
Cu2 -0.00202 0.00177 0.00173
Cu3 -0.01649 0.00070 0.01225
Cu4 -0.00121 0.00056 0.00330
Cu5 -0.01271 -0.00011 -0.00458
Cu6 -0.00014 0.00050 0.00134
Cu7 -0.00025 -0.00063 0.00126
Cu8 -0.00029 0.00245 -0.00193
Cu9 -0.00093 -0.00111 0.00050
Cu10 0.00035 0.00155 -0.00264
Cu11 0.00003 0.00019 0.00058
Cu12 0.00251 -0.00165 -0.00431
Cu13 -0.00070 -0.00068 0.00025
Cu14 -0.00066 0.00209 0.00030
Cu15 -0.00083 0.00588 -0.00267
Cu16 0.00025 -0.00408 -0.00009
Cu17 0.00053 0.00005 0.00069
Cu18 -0.00092 -0.00023 0.00017
As1 0.00240 0.00464 0.00321
As2 -0.00115 0.00027 0.00045
As3 0.01306 -0.00475 -0.01125
Ta1 -0.00147 -0.00423 -0.00289

Cu1 moved by -0.00493 0.01416 -0.00009
O1 0.00232 0.00646 -0.00251
O2 -0.00060 -0.00158 0.00104
O3 -0.00237 0.00157 0.00192
O4 -0.00011 -0.00306 -0.00195
O5 0.00205 0.00091 -0.00313
O6 -0.00134 -0.00109 0.00026
O7 -0.00134 -0.00093 -0.00374
O8 0.00190 0.00009 0.00102
O9 -0.00021 0.00320 0.00189
O10 -0.00399 -0.00088 0.00761
O11 0.00063 -0.00162 -0.00145
O12 -0.01591 0.01209 -0.02063
O13 -0.00301 0.00207 0.00184
O14 0.00196 -0.00192 -0.00180
O15 0.00138 0.00144 -0.00161
O16 0.00309 -0.00044 0.00287
O17 0.00010 0.00092 0.00100
O18 0.00023 -0.00399 0.00171
O19 0.00131 0.00074 -0.00044
O20 0.00324 0.00089 -0.00764
O21 -0.00155 0.00389 0.00343
O22 -0.01641 0.00788 -0.02113
O23 -0.00190 -0.00002 -0.00166
O24 -0.00023 -0.00171 0.00254
P1 -0.01281 -0.00459 -0.00141
V1 0.00411 -0.00052 -0.00354
Cu1 0.05457 -0.03550 0.03599
Cu2 -0.00174 0.00192 0.00227
Cu3 -0.00659 0.00227 0.00328
Cu4 0.00023 -0.00168 0.00025
Cu5 -0.00368 -0.00127 -0.00103
Cu6 -0.00033 0.00067 0.00155
Cu7 0.00041 -0.00041 0.00094
Cu8 -0.00045 0.00253 -0.00148
Cu9 0.00056 0.00031 0.00129
Cu10 -0.00044 -0.00002 -0.00163
Cu11 -0.00078 -0.00036 0.00041
Cu12 0.00124 -0.00141 -0.00163
Cu13 -0.00035 0.00023 -0.00008
Cu14 -0.00081 0.00212 0.00012
Cu15 -0.00395 0.00627 -0.00629
Cu16 0.00046 -0.00322 0.00084
Cu17 0.00382 -0.00022 -0.00174
Cu18 -0.00093 -0.00071 0.00078
As1 -0.00672 0.01235 0.01436
As2 -0.00111 0.00038 -0.00014
As3 0.00602 -0.00015 -0.00002
Ta1 0.00001 -0.00391 -0.00252

Cu1 moved by 0.00493 -0.01416 0.00009
O1 -0.00008 0.00617 -0.00123
O2 -0.00077 -0.00141 0.00079
O3 -0.00030 -0.00614 0.00066
O4 -0.00072 -0.00025 0.00186
O5 -0.00115 0.00311 -0.00046
O6 0.00191 -0.00274 -0.00194
O7 -0.00175 0.00030 0.00037
O8 0.00166 0.00006 0.00089
O9 -0.00050 0.00044 -0.00270
O10 -0.00361 -0.00057 0.00873
O11 -0.00157 0.00546 0.00379
O12 0.01684 -0.00442 0.01802
O13 -0.00438 0.00260 0.00418
O14 0.00045 -0.00234 -0.00147
O15 -0.00212 0.00218 -0.00267
O16 0.00300 0.00039 0.00112
O17 0.00060 0.00115 -0.00107
O18 0.00312 -0.00255 0.00093
O19 -0.00136 -0.00552 0.00074
O20 0.00402 0.00130 -0.00735
O21 -0.00151 -0.00004 0.00040
O22 0.02517 -0.01417 0.01704
O23 -0.00204 0.00045 -0.00190
O24 0.00106 -0.00220 0.00058
P1 0.00625 0.00330 -0.00268
V1 -0.00345 0.00186 0.00213
Cu1 -0.05135 0.03417 -0.03337
Cu2 -0.00143 0.00089 0.00192
Cu3 0.00382 -0.00105 -0.00725
Cu4 0.00173 -0.00091 -0.00163
Cu5 0.00329 -0.00011 0.00029
Cu6 -0.00029 0.00037 0.00083
Cu7 0.00033 -0.00194 0.00110
Cu8 -0.00060 0.00292 -0.00074
Cu9 -0.00094 0.00000 0.00009
Cu10 0.00011 -0.00357 0.00038
Cu11 0.00137 0.00008 -0.00007
Cu12 0.00006 0.00061 -0.00030
Cu13 0.00089 -0.00074 0.00011
Cu14 -0.00129 0.00235 0.00058
Cu15 0.00395 -0.00281 0.00421
Cu16 -0.00061 -0.00311 0.00105
Cu17 -0.00490 0.00013 0.00175
Cu18 -0.00045 -0.00138 0.00106
As1 0.00969 -0.01176 -0.01373
As2 -0.00099 -0.00140 0.00068
As3 -0.00260 0.00375 0.00484
Ta1 0.00142 -0.00292 -0.00053

Cu1 moved by -0.00369 -0.00564 0.01340
O1 0.00252 0.00805 -0.00432
O2 -0.00113 -0.00162 0.00021
O3 -0.00196 0.00805 0.00098
O4 -0.00058 -0.00067 0.00106
O5 -0.00009 0.00156 -0.00078
O6 0.00014 -0.00166 -0.00094
O7 -0.00127 -0.00106 -0.00073
O8 0.00174 -0.00023 0.00020
O9 0.00070 -0.00003 -0.00125
O10 -0.00407 -0.00024 0.00761
O11 -0.00151 0.00286 0.00375
O12 0.04285 -0.00148 0.05689
O13 -0.00604 0.00290 0.00721
O14 0.00122 -0.00203 -0.00143
O15 -0.00375 0.00125 -0.00417
O16 0.00238 0.00050 0.00005
O17 0.00058 0.00108 -0.00111
O18 0.00181 -0.00430 0.00288
O19 -0.00217 -0.00565 0.00123
O20 0.00446 0.00146 -0.00713
O21 -0.00242 0.00095 0.00143
O22 0.02938 -0.01087 0.03389
O23 -0.00257 0.00119 -0.00219
O24 0.00106 -0.00244 -0.00063
P1 0.00832 0.00414 -0.00778
V1 -0.00414 -0.01703 0.00283
Cu1 -0.04797 0.01448 -0.12640
Cu2 -0.00130 0.00169 0.00292
Cu3 -0.01847 0.00010 0.00680
Cu4 -0.00044 0.00116 0.00309
Cu5 -0.00003 -0.00012 -0.00654
Cu6 -0.00030 0.00067 0.00188
Cu7 0.00046 -0.00166 0.00069
Cu8 -0.00051 0.00295 0.00002
Cu9 -0.00013 0.00050 0.00036
Cu10 0.00040 -0.00457 0.00110
Cu11 0.00039 -0.00079 0.00010
Cu12 -0.00040 0.00181 0.00307
Cu13 0.00051 -0.00041 -0.00065
Cu14 -0.00114 0.00162 0.00138
Cu15 0.00256 -0.00311 0.00128
Cu16 -0.00026 -0.00276 0.00158
Cu17 -0.00222 0.00032 0.00009
Cu18 -0.00045 -0.00184 0.00157
As1 0.00428 -0.00091 -0.00658
As2 -0.00110 -0.00052 0.00162
As3 -0.00056 0.01197 0.02407
Ta1 0.00121 -0.00526 0.00082

Cu1 moved by 0.00369 0.00564 -0.01340
O1 -0.00031 0.00454 0.00060
O2 -0.00024 -0.00137 0.00162
O3 -0.00153 -0.01259 0.00190
O4 -0.00028 -0.00261 -0.00113
O5 0.00097 0.00247 -0.00278
O6 0.00043 -0.00211 -0.00074
O7 -0.00184 0.00044 -0.00257
O8 0.00182 0.00038 0.00170
O9 -0.00141 0.00370 0.00045
O10 -0.00355 -0.00122 0.00873
O11 0.00061 0.00070 -0.00133
O12 -0.03921 0.00916 -0.05801
O13 -0.00144 0.00175 -0.00127
O14 0.00116 -0.00224 -0.00184
O15 0.00299 0.00236 -0.00014
O16 0.00370 -0.00053 0.00392
O17 0.00013 0.00100 0.00101
O18 0.00166 -0.00217 -0.00030
O19 0.00214 0.00083 -0.00093
O20 0.00275 0.00071 -0.00784
O21 -0.00073 0.00285 0.00244
O22 -0.02241 0.00491 -0.03911
O23 -0.00138 -0.00074 -0.00132
O24 -0.00024 -0.00147 0.00374
P1 -0.01487 -0.00537 0.00371
V1 0.00484 0.01805 -0.00437
Cu1 0.05037 -0.01544 0.12915
Cu2 -0.00186 0.00111 0.00126
Cu3 0.01675 0.00100 -0.01121
Cu4 0.00235 -0.00369 -0.00441
Cu5 -0.00041 -0.00124 0.00578
Cu6 -0.00031 0.00036 0.00047
Cu7 0.00028 -0.00070 0.00135
Cu8 -0.00055 0.00251 -0.00223
Cu9 -0.00024 -0.00019 0.00104
Cu10 -0.00072 0.00095 -0.00236
Cu11 0.00014 0.00087 0.00035
Cu12 0.00170 -0.00257 -0.00494
Cu13 0.00004 -0.00007 0.00068
Cu14 -0.00096 0.00286 -0.00068
Cu15 -0.00252 0.00655 -0.00324
Cu16 0.00010 -0.00358 0.00031
Cu17 0.00104 -0.00042 -0.00003
Cu18 -0.00094 -0.00026 0.00027
As1 -0.00110 0.00119 0.00683
As2 -0.00101 -0.00051 -0.00106
As3 0.00381 -0.00869 -0.01959
Ta1 0.00028 -0.00154 -0.00384

Cu2 moved by 0.01500 0.00004 0.00004
O1 0.01768 -0.00017 -0.03109
O2 0.00341 -0.00158 0.00261
O3 -0.00131 -0.00205 0.00120
O4 -0.00060 -0.00298 0.00020
O5 0.00122 0.00238 -0.00025
O6 0.00012 -0.00204 -0.00042
O7 0.01404 -0.01757 -0.02470
O8 0.00251 0.00077 0.00221
O9 -0.00218 0.00322 -0.00218
O10 -0.00068 0.00032 0.00768
O11 -0.00016 0.00121 0.00104
O12 0.00005 0.00413 -0.00172
O13 -0.00453 0.00221 0.00381
O14 0.00090 -0.00169 -0.00061
O15 -0.00062 0.00239 -0.00215
O16 0.00298 -0.00280 0.00019
O17 0.00074 0.00068 0.00011
O18 -0.00008 -0.00324 -0.00104
O19 -0.00005 -0.00280 -0.00018
O20 0.00313 0.00028 -0.00652
O21 -0.00143 0.00224 0.00173
O22 0.00394 -0.00320 -0.00440
O23 -0.00062 -0.00161 -0.00073
O24 0.00142 -0.00094 -0.00118
P1 -0.00316 -0.00098 -0.00287
V1 0.00125 0.00100 -0.00053
Cu1 0.00193 -0.00047 0.00150
Cu2 -0.06393 0.03552 0.04986
Cu3 0.00088 0.00045 -0.00343
Cu4 0.00103 -0.00039 0.00004
Cu5 -0.00138 -0.00053 -0.00081
Cu6 0.00333 -0.00010 0.00228
Cu7 0.00013 -0.00103 0.00087
Cu8 0.00026 0.00233 -0.00131
Cu9 -0.00047 -0.00066 0.00138
Cu10 0.00176 -0.00359 0.00206
Cu11 0.00064 -0.00006 0.00070
Cu12 0.00085 -0.00237 -0.00182
Cu13 0.00011 -0.00027 -0.00003
Cu14 -0.00057 0.00272 0.00028
Cu15 0.00000 0.00224 -0.00086
Cu16 0.00703 -0.00571 -0.00578
Cu17 -0.00044 -0.00009 -0.00002
Cu18 -0.00283 0.00311 -0.00122
As1 -0.00020 0.00258 0.00111
As2 -0.00269 0.00564 -0.00543
As3 0.01781 -0.00259 0.01900
Ta1 -0.00125 -0.01398 0.00146

Cu2 moved by -0.01500 -0.00004 -0.00004
O1 -0.01522 0.01348 0.02806
O2 -0.00485 -0.00149 -0.00074
O3 -0.00132 -0.00239 0.00132
O4 -0.00030 -0.00017 -0.00015
O5 -0.00043 0.00165 -0.00334
O6 0.00041 -0.00178 -0.00127
O7 -0.01762 0.01642 0.02058
O8 0.00100 -0.00053 -0.00040
O9 0.00143 0.00050 0.00138
O10 -0.00682 -0.00178 0.00861
O11 -0.00080 0.00226 0.00121
O12 0.00053 0.00300 -0.00119
O13 -0.00286 0.00247 0.00241
O14 0.00150 -0.00253 -0.00265
O15 -0.00033 0.00121 -0.00219
O16 0.00309 0.00272 0.00363
O17 -0.00007 0.00138 -0.00024
O18 0.00328 -0.00330 0.00354
O19 -0.00002 -0.00209 0.00053
O20 0.00413 0.00189 -0.00843
O21 -0.00174 0.00164 0.00223
O22 0.00524 -0.00266 0.00114
O23 -0.00332 0.00204 -0.00281
O24 0.00045 -0.00273 0.00443
P1 -0.00289 -0.00010 -0.00148
V1 -0.00062 0.00008 -0.00100
Cu1 0.00105 -0.00045 0.00062
Cu2 0.06015 -0.03264 -0.04565
Cu3 -0.00365 0.00074 -0.00045
Cu4 0.00094 -0.00217 -0.00142
Cu5 0.00082 -0.00083 0.00005
Cu6 -0.00459 0.00103 -0.00009
Cu7 0.00059 -0.00133 0.00116
Cu8 -0.00132 0.00312 -0.00089
Cu9 0.00005 0.00095 -0.00001
Cu10 -0.00209 0.00003 -0.00347
Cu11 -0.00010 0.00019 -0.00024
Cu12 0.00036 0.00173 -0.00004
Cu13 0.00044 -0.00022 0.00005
Cu14 -0.00154 0.00177 0.00044
Cu15 0.00008 0.00121 -0.00109
Cu16 -0.00714 -0.00067 0.00753
Cu17 -0.00074 -0.00003 0.00006
Cu18 0.00145 -0.00512 0.00302
As1 0.00367 -0.00249 -0.00043
As2 0.00086 -0.00661 0.00616
As3 -0.01380 0.00591 -0.01427
Ta1 0.00265 0.00668 -0.00421

Cu2 moved by -0.00493 0.01416 -0.00009
O1 -0.02308 0.02909 0.06182
O2 -0.00719 -0.00198 0.00053
O3 -0.00135 -0.00274 0.00142
O4 -0.00159 0.00225 0.00089
O5 -0.00105 0.00267 -0.00316
O6 -0.00199 -0.00189 0.00064
O7 -0.02078 0.03874 0.03235
O8 0.00127 0.00199 0.00001
O9 0.00083 0.00240 0.00026
O10 -0.00472 -0.00020 0.00946
O11 -0.00167 0.00228 -0.00122
O12 0.00022 0.00128 -0.00129
O13 -0.00295 0.00217 0.00129
O14 0.00028 -0.00303 -0.00014
O15 -0.00091 0.00113 -0.00289
O16 0.00188 0.00326 0.00339
O17 -0.00137 -0.00066 -0.00010
O18 0.00218 -0.00293 0.00190
O19 0.00035 -0.00340 -0.00008
O20 0.00394 0.00152 -0.00766
O21 -0.00189 0.00198 0.00194
O22 0.00442 -0.00256 -0.00107
O23 -0.00211 0.00106 -0.00203
O24 0.00049 -0.00186 0.00137
P1 -0.00247 0.00153 -0.00085
V1 -0.00074 0.00071 -0.00174
Cu1 0.00099 -0.00006 0.00127
Cu2 0.05149 -0.10788 -0.09692
Cu3 -0.00336 -0.00025 0.00002
Cu4 0.00178 -0.00028 -0.00048
Cu5 0.00059 -0.00091 0.00120
Cu6 -0.00156 -0.00037 0.00065
Cu7 0.00050 -0.00134 0.00073
Cu8 -0.00053 0.00332 -0.00085
Cu9 -0.00227 0.00090 -0.00283
Cu10 -0.00295 0.00550 -0.00851
Cu11 0.00053 0.00000 -0.00033
Cu12 -0.00249 0.00811 0.00394
Cu13 0.00018 -0.00047 0.00010
Cu14 -0.00135 0.00283 0.00065
Cu15 0.00069 0.00182 -0.00083
Cu16 -0.00498 -0.00357 0.00310
Cu17 -0.00092 0.00004 0.00002
Cu18 -0.00129 -0.00164 0.00172
As1 0.01089 -0.00968 0.01158
As2 0.01541 0.00815 -0.00406
As3 -0.00337 -0.00041 -0.00155
Ta1 0.00197 0.02336 -0.00367

Cu2 moved by 0.00493 -0.01416 0.00009
O1 0.02468 -0.01582 -0.06227
O2 0.00591 -0.00150 0.00184
O3 -0.00128 -0.00168 0.00111
O4 0.00067 -0.00529 -0.00075
O5 0.00184 0.00138 -0.00042
O6 0.00255 -0.00191 -0.00233
O7 0.01832 -0.04094 -0.03892
O8 0.00223 -0.00180 0.00189
O9 -0.00156 0.00130 -0.00102
O10 -0.00282 -0.00122 0.00687
O11 0.00073 0.00122 0.00349
O12 0.00034 0.00583 -0.00159
O13 -0.00446 0.00251 0.00493
O14 0.00202 -0.00117 -0.00300
O15 -0.00004 0.00246 -0.00145
O16 0.00412 -0.00322 0.00041
O17 0.00208 0.00274 -0.00003
O18 0.00108 -0.00363 0.00062
O19 -0.00043 -0.00151 0.00044
O20 0.00332 0.00068 -0.00732
O21 -0.00127 0.00190 0.00203
O22 0.00480 -0.00331 -0.00212
O23 -0.00179 -0.00063 -0.00152
O24 0.00041 -0.00194 0.00195
P1 -0.00354 -0.00256 -0.00349
V1 0.00137 0.00033 0.00022
Cu1 0.00198 -0.00085 0.00083
Cu2 -0.05425 0.11116 0.10066
Cu3 0.00058 0.00144 -0.00391
Cu4 0.00017 -0.00226 -0.00088
Cu5 -0.00113 -0.00045 -0.00194
Cu6 0.00087 0.00136 0.00169
Cu7 0.00025 -0.00102 0.00129
Cu8 -0.00052 0.00214 -0.00135
Cu9 0.00189 -0.00063 0.00427
Cu10 0.00233 -0.00845 0.00647
Cu11 0.00000 0.00013 0.00076
Cu12 0.00379 -0.00895 -0.00593
Cu13 0.00036 -0.00002 -0.00009
Cu14 -0.00077 0.00165 0.00007
Cu15 -0.00062 0.00162 -0.00113
Cu16 0.00476 -0.00276 -0.00121
Cu17 -0.00026 -0.00015 0.00003
Cu18 -0.00008 -0.00048 0.00015
As1 -0.00755 0.00971 -0.01103
As2 -0.01769 -0.00928 0.00476
As3 0.00701 0.00387 0.00586
Ta1 -0.00044 -0.03000 0.00108

Cu2 moved by -0.00369 -0.00564 0.01340
O1 -0.02808 0.03210 0.08639
O2 0.00500 0.00210 0.00055
O3 -0.00141 -0.00272 0.00088
O4 -0.00143 -0.00210 0.00135
O5 -0.00162 0.00233 -0.00253
O6 0.00337 -0.00119 -0.00285
O7 -0.01672 0.02286 0.04240
O8 0.00310 0.00013 0.00189
O9 -0.00085 0.00148 0.00037
O10 -0.00533 -0.00072 0.00917
O11 -0.00068 0.00192 -0.00033
O12 0.00174 0.00494 -0.00324
O13 -0.00282 0.00218 0.00164
O14 0.00044 -0.00138 -0.00173
O15 -0.00002 0.00172 -0.00197
O16 0.00326 0.00235 0.00514
O17 0.00227 0.00377 0.00008
O18 0.00234 -0.00314 0.00225
O19 0.00072 -0.00238 -0.00041
O20 0.00406 0.00157 -0.00804
O21 -0.00152 0.00159 0.00171
O22 0.00389 -0.00304 -0.00142
O23 -0.00186 0.00013 -0.00185
O24 0.00000 -0.00306 0.00428
P1 -0.00550 -0.00053 -0.00086
V1 0.00043 0.00052 0.00079
Cu1 0.00183 -0.00033 0.00184
Cu2 0.04471 -0.04765 -0.15487
Cu3 -0.00512 0.00082 0.00068
Cu4 0.00132 -0.00166 -0.00166
Cu5 0.00151 -0.00044 0.00308
Cu6 -0.00222 0.00051 0.00043
Cu7 0.00000 -0.00144 0.00234
Cu8 -0.00098 0.00253 -0.00174
Cu9 0.00244 -0.00054 0.00457
Cu10 0.00312 -0.01029 0.00364
Cu11 -0.00020 0.00013 0.00112
Cu12 0.00088 -0.00021 -0.00671
Cu13 0.00029 -0.00024 0.00071
Cu14 -0.00095 0.00186 -0.00052
Cu15 -0.00021 0.00168 -0.00034
Cu16 -0.00592 -0.00226 0.00272
Cu17 -0.00066 -0.00017 0.00095
Cu18 0.00058 -0.00198 0.00050
As1 0.01109 0.00151 0.02017
As2 -0.01956 -0.01495 0.00414
As3 0.00210 0.00375 -0.00286
Ta1 0.00315 0.00794 -0.01182

Cu2 moved by 0.00369 0.00564 -0.01340
O1 0.02870 -0.01570 -0.08551
O2 -0.00621 -0.00563 0.00161
O3 -0.00122 -0.00169 0.00165
O4 0.00057 -0.00096 -0.00142
O5 0.00245 0.00170 -0.00105
O6 -0.00276 -0.00260 0.00113
O7 0.01419 -0.02581 -0.04774
O8 0.00046 0.00006 -0.00004
O9 0.00012 0.00222 -0.00113
O10 -0.00214 -0.00072 0.00713
O11 -0.00025 0.00155 0.00262
O12 -0.00119 0.00216 0.00035
O13 -0.00459 0.00249 0.00456
O14 0.00191 -0.00279 -0.00146
O15 -0.00093 0.00187 -0.00239
O16 0.00276 -0.00245 -0.00138
O17 -0.00155 -0.00169 -0.00019
O18 0.00090 -0.00342 0.00027
O19 -0.00081 -0.00253 0.00076
O20 0.00320 0.00062 -0.00695
O21 -0.00164 0.00229 0.00225
O22 0.00534 -0.00283 -0.00176
O23 -0.00205 0.00033 -0.00169
O24 0.00094 -0.00082 -0.00096
P1 -0.00051 -0.00050 -0.00346
V1 0.00023 0.00052 -0.00228
Cu1 0.00113 -0.00059 0.00027
Cu2 -0.04660 0.04973 0.15650
Cu3 0.00231 0.00039 -0.00455
Cu4 0.00065 -0.00088 0.00031
Cu5 -0.00203 -0.00091 -0.00379
Cu6 0.00158 0.00051 0.00193
Cu7 0.00074 -0.00092 -0.00031
Cu8 -0.00008 0.00293 -0.00046
Cu9 -0.00278 0.00079 -0.00312
Cu10 -0.00371 0.00726 -0.00526
Cu11 0.00072 0.00000 -0.00067
Cu12 0.00038 -0.00050 0.00482
Cu13 0.00025 -0.00025 -0.00069
Cu14 -0.00116 0.00261 0.00123
Cu15 0.00028 0.00176 -0.00162
Cu16 0.00575 -0.00409 -0.00082
Cu17 -0.00052 0.00006 -0.00090
Cu18 -0.00196 -0.00011 0.00137
As1 -0.00794 -0.00156 -0.01982
As2 0.01722 0.01368 -0.00348
As3 0.00151 -0.00033 0.00718
Ta1 -0.00169 -0.01529 0.00897

Cu3 moved by 0.01500 0.00004 0.00004
O1 0.00755 -0.00495 -0.00451
O2 -0.00061 0.00009 0.00134
O3 -0.00329 -0.00340 0.00256
O4 -0.00026 -0.00146 -0.00010
O5 -0.00003 0.00194 -0.00178
O6 0.00018 -0.00046 -0.00063
O7 -0.00161 -0.00063 -0.00201
O8 0.00241 -0.00026 0.00102
O9 -0.00204 -0.00046 0.00058
O10 -0.00610 -0.00106 0.00872
O11 0.00045 0.00163 0.00066
O12 0.00565 0.00406 -0.00086
O13 0.03867 0.00020 0.04135
O14 0.00206 -0.00096 -0.00230
O15 0.00003 0.00072 -0.00759
O16 0.00482 -0.00045 0.00427
O17 0.00047 0.00164 0.00062
O18 0.03650 -0.01014 0.04706
O19 0.00169 -0.00538 -0.00166
O20 0.00255 0.00100 -0.00783
O21 -0.00168 0.00121 0.00146
O22 0.00529 -0.00380 0.00080
O23 -0.00221 0.00163 -0.00439
O24 -0.00251 -0.00214 0.00082
P1 -0.01704 0.00580 0.01238
V1 0.00210 0.00135 0.00138
Cu1 0.01656 -0.00060 -0.01381
Cu2 0.00069 0.00010 -0.00201
Cu3 -0.13252 0.00200 -0.08427
Cu4 0.00149 -0.00165 -0.00025
Cu5 0.01086 -0.00073 0.00385
Cu6 -0.00186 0.00178 0.00431
Cu7 0.00123 -0.00533 0.00239
Cu8 -0.00071 0.00350 -0.00027
Cu9 0.00051 0.00047 0.00065
Cu10 -0.00035 -0.00177 -0.00050
Cu11 -0.00064 -0.00008 -0.00013
Cu12 0.00056 -0.00037 -0.00133
Cu13 0.00109 0.00089 -0.00003
Cu14 -0.00133 -0.00076 0.00227
Cu15 0.00051 0.00135 -0.00103
Cu16 -0.00036 -0.00284 0.00144
Cu17 -0.00055 0.00020 -0.00030
Cu18 -0.00051 -0.00182 0.00137
As1 0.00184 -0.00053 -0.00013
As2 -0.00238 -0.00519 -0.00268
As3 0.02900 0.01071 0.00759
Ta1 0.00381 0.01490 -0.00846

Cu3 moved by -0.01500 -0.00004 -0.00004
O1 -0.00431 0.01768 -0.00018
O2 -0.00074 -0.00307 0.00049
O3 0.00070 -0.00097 -0.00004
O4 -0.00060 -0.00184 0.00001
O5 0.00092 0.00209 -0.00178
O6 0.00038 -0.00344 -0.00107
O7 -0.00149 -0.00004 -0.00134
O8 0.00115 0.00041 0.00086
O9 0.00126 0.00413 -0.00137
O10 -0.00147 -0.00039 0.00763
O11 -0.00136 0.00182 0.00176
O12 -0.00531 0.00305 -0.00233
O13 -0.04449 0.00454 -0.03175
O14 0.00026 -0.00324 -0.00091
O15 -0.00105 0.00289 0.00336
O16 0.00126 0.00046 -0.00031
O17 0.00026 0.00041 -0.00072
O18 -0.03484 0.00386 -0.04804
O19 -0.00183 0.00052 0.00202
O20 0.00472 0.00119 -0.00716
O21 -0.00146 0.00266 0.00248
O22 0.00382 -0.00200 -0.00389
O23 -0.00175 -0.00115 0.00079
O24 0.00319 -0.00176 0.00240
P1 0.01143 -0.00697 -0.01702
V1 -0.00145 -0.00037 -0.00280
Cu1 -0.01470 -0.00031 0.01709
Cu2 -0.00385 0.00274 0.00615
Cu3 0.13003 -0.00131 0.08101
Cu4 0.00046 -0.00090 -0.00109
Cu5 -0.01127 -0.00064 -0.00443
Cu6 0.00123 -0.00073 -0.00192
Cu7 -0.00053 0.00302 -0.00038
Cu8 -0.00034 0.00196 -0.00194
Cu9 -0.00089 -0.00019 0.00074
Cu10 0.00003 -0.00192 -0.00070
Cu11 0.00119 0.00020 0.00056
Cu12 0.00070 -0.00039 -0.00049
Cu13 -0.00055 -0.00139 0.00006
Cu14 -0.00078 0.00520 -0.00156
Cu15 -0.00046 0.00211 -0.00095
Cu16 0.00020 -0.00350 0.00045
Cu17 -0.00061 -0.00024 0.00037
Cu18 -0.00087 -0.00029 0.00047
As1 0.00127 0.00092 0.00046
As2 0.00015 0.00422 0.00335
As3 -0.02530 -0.00743 -0.00360
Ta1 -0.00235 -0.02163 0.00530

Cu3 moved by -0.00493 0.01416 -0.00009
O1 0.00012 0.01028 -0.00112
O2 0.00097 -0.00272 -0.00044
O3 -0.00036 -0.00174 0.00070
O4 -0.00072 -0.00182 0.00095
O5 0.00048 0.00194 -0.00174
O6 0.00137 -0.00529 -0.00366
O7 -0.00138 -0.00030 -0.00166
O8 0.00181 -0.00049 -0.00120
O9 0.00019 0.00371 -0.00055
O10 -0.00351 -0.00087 0.00796
O11 -0.00212 0.00243 0.00227
O12 -0.00167 0.00246 -0.00142
O13 -0.02059 0.01119 -0.01484
O14 0.00092 0.00005 0.00021
O15 -0.00112 0.00165 -0.00120
O16 0.00304 -0.00022 0.00189
O17 0.00068 -0.00014 -0.00183
O18 -0.01075 0.00617 -0.01766
O19 -0.00025 -0.00041 0.00237
O20 0.00341 0.00082 -0.00806
O21 -0.00058 0.00201 0.00165
O22 0.00499 -0.00325 -0.00222
O23 -0.00175 -0.00050 -0.00079
O24 0.00153 -0.00186 0.00193
P1 0.00156 -0.00191 -0.00317
V1 -0.00041 0.00015 -0.00179
Cu1 -0.00373 0.00117 0.00633
Cu2 -0.00247 0.00096 0.00324
Cu3 0.04376 -0.03039 0.03059
Cu4 0.00088 -0.00085 -0.00045
Cu5 -0.00325 -0.00120 -0.00131
Cu6 0.00038 -0.00056 0.00051
Cu7 -0.00373 0.00349 -0.00412
Cu8 -0.00010 0.00279 -0.00109
Cu9 -0.00067 0.00058 0.00048
Cu10 0.00009 -0.00203 -0.00074
Cu11 0.00454 -0.00049 -0.00159
Cu12 0.00052 -0.00020 -0.00046
Cu13 0.00098 -0.00006 0.00053
Cu14 -0.00144 0.00378 -0.00050
Cu15 0.00018 0.00244 -0.00117
Cu16 0.00001 -0.00338 0.00074
Cu17 -0.00095 -0.00210 -0.00081
Cu18 -0.00086 -0.00078 0.00082
As1 0.00151 0.00116 -0.00011
As2 -0.00917 0.01164 0.01496
As3 -0.00701 -0.00303 0.00208
Ta1 0.00461 -0.00432 -0.00451

Cu3 moved by 0.00493 -0.01416 0.00009
O1 0.00214 0.00249 -0.00266
O2 -0.00234 -0.00025 0.00230
O3 -0.00225 -0.00267 0.00183
O4 -0.00013 -0.00146 -0.00105
O5 0.00042 0.00209 -0.00181
O6 -0.00077 0.00099 0.00203
O7 -0.00173 -0.00034 -0.00167
O8 0.00174 0.00065 0.00314
O9 -0.00095 -0.00006 -0.00018
O10 -0.00405 -0.00059 0.00838
O11 0.00121 0.00105 0.00015
O12 0.00206 0.00469 -0.00164
O13 0.01345 -0.00597 0.02174
O14 0.00139 -0.00428 -0.00337
O15 0.00013 0.00198 -0.00297
O16 0.00304 0.00021 0.00205
O17 0.00001 0.00224 0.00176
O18 0.01359 -0.01307 0.01979
O19 0.00013 -0.00438 -0.00199
O20 0.00385 0.00136 -0.00693
O21 -0.00259 0.00185 0.00228
O22 0.00426 -0.00261 -0.00087
O23 -0.00221 0.00099 -0.00284
O24 -0.00084 -0.00204 0.00131
P1 -0.00719 0.00058 -0.00162
V1 0.00109 0.00087 0.00039
Cu1 0.00665 -0.00216 -0.00411
Cu2 -0.00072 0.00189 0.00097
Cu3 -0.04667 0.03198 -0.03462
Cu4 0.00106 -0.00172 -0.00090
Cu5 0.00258 -0.00015 0.00061
Cu6 -0.00102 0.00163 0.00192
Cu7 0.00452 -0.00585 0.00624
Cu8 -0.00096 0.00266 -0.00114
Cu9 0.00030 -0.00029 0.00091
Cu10 -0.00042 -0.00163 -0.00048
Cu11 -0.00410 0.00059 0.00208
Cu12 0.00075 -0.00057 -0.00139
Cu13 -0.00042 -0.00045 -0.00049
Cu14 -0.00066 0.00064 0.00122
Cu15 -0.00013 0.00100 -0.00082
Cu16 -0.00017 -0.00296 0.00114
Cu17 -0.00025 0.00224 0.00093
Cu18 -0.00052 -0.00132 0.00102
As1 0.00158 -0.00080 0.00045
As2 0.00719 -0.01288 -0.01471
As3 0.01115 0.00657 0.00215
Ta1 -0.00319 -0.00278 0.00146

Cu3 moved by -0.00369 -0.00564 0.01340
O1 -0.00359 0.01658 0.00062
O2 -0.00116 -0.00237 0.00179
O3 -0.00021 0.00017 -0.00061
O4 -0.00022 -0.00155 -0.00097
O5 0.00001 0.00196 -0.00230
O6 -0.00080 -0.00142 0.00189
O7 -0.00151 -0.00060 -0.00231
O8 0.00202 -0.00092 0.00141
O9 -0.00177 0.00070 0.00011
O10 -0.00186 -0.00028 0.00814
O11 -0.00034 0.00171 0.00117
O12 0.00084 0.00239 0.00003
O13 0.02086 -0.00298 0.04283
O14 0.00012 -0.00332 -0.00053
O15 -0.00082 0.00165 -0.00629
O16 0.00170 0.00110 -0.00027
O17 0.00020 0.00188 0.00104
O18 0.03294 -0.01357 0.06326
O19 0.00118 -0.00616 -0.00100
O20 0.00347 0.00167 -0.00765
O21 -0.00158 0.00205 0.00208
O22 0.00439 -0.00291 0.00129
O23 -0.00259 0.00063 -0.00367
O24 -0.00102 -0.00299 0.00080
P1 -0.00426 0.01091 0.02135
V1 0.00079 -0.00143 0.00131
Cu1 -0.01601 -0.00060 0.01059
Cu2 -0.00342 0.00348 0.00600
Cu3 -0.04291 0.01644 -0.14178
Cu4 0.00137 -0.00103 0.00012
Cu5 0.00093 -0.00052 -0.00550
Cu6 -0.00096 0.00265 0.00534
Cu7 0.00294 -0.00599 0.00275
Cu8 -0.00062 0.00298 -0.00028
Cu9 -0.00016 -0.00011 0.00003
Cu10 -0.00037 -0.00266 0.00047
Cu11 -0.00110 0.00052 0.00013
Cu12 0.00044 -0.00015 0.00032
Cu13 0.00027 0.00012 -0.00035
Cu14 -0.00024 -0.00050 0.00207
Cu15 0.00009 0.00141 -0.00159
Cu16 -0.00021 -0.00273 0.00217
Cu17 -0.00071 -0.00035 -0.00003
Cu18 -0.00038 -0.00190 0.00175
As1 0.00150 0.00037 0.00157
As2 0.00162 -0.00042 -0.00602
As3 0.01575 0.00800 -0.00350
Ta1 -0.00460 -0.02194 0.00226

Cu3 moved by 0.00369 0.00564 -0.01340
O1 0.00698 -0.00389 -0.00485
O2 -0.00019 -0.00062 0.00003
O3 -0.00239 -0.00453 0.00315
O4 -0.00064 -0.00172 0.00090
O5 0.00088 0.00208 -0.00126
O6 0.00136 -0.00249 -0.00359
O7 -0.00159 -0.00004 -0.00103
O8 0.00154 0.00106 0.00045
O9 0.00098 0.00291 -0.00084
O10 -0.00568 -0.00117 0.00820
O11 -0.00057 0.00172 0.00125
O12 -0.00054 0.00468 -0.00296
O13 -0.02611 0.00796 -0.03451
O14 0.00227 -0.00088 -0.00267
O15 -0.00019 0.00197 0.00211
O16 0.00440 -0.00113 0.00417
O17 0.00051 0.00021 -0.00113
O18 -0.03283 0.00680 -0.06350
O19 -0.00130 0.00131 0.00137
O20 0.00381 0.00052 -0.00734
O21 -0.00155 0.00183 0.00186
O22 0.00488 -0.00294 -0.00428
O23 -0.00135 -0.00016 0.00007
O24 0.00162 -0.00090 0.00240
P1 -0.00117 -0.01190 -0.02578
V1 -0.00017 0.00242 -0.00273
Cu1 0.01795 -0.00024 -0.00799
Cu2 0.00029 -0.00070 -0.00183
Cu3 0.04069 -0.01566 0.13836
Cu4 0.00057 -0.00152 -0.00146
Cu5 -0.00152 -0.00086 0.00484
Cu6 0.00032 -0.00162 -0.00296
Cu7 -0.00220 0.00365 -0.00073
Cu8 -0.00043 0.00248 -0.00193
Cu9 -0.00021 0.00040 0.00136
Cu10 0.00003 -0.00101 -0.00169
Cu11 0.00163 -0.00039 0.00030
Cu12 0.00083 -0.00060 -0.00214
Cu13 0.00027 -0.00063 0.00037
Cu14 -0.00189 0.00494 -0.00135
Cu15 -0.00003 0.00203 -0.00040
Cu16 0.00005 -0.00360 -0.00029
Cu17 -0.00045 0.00028 0.00008
Cu18 -0.00099 -0.00021 0.00010
As1 0.00161 -0.00001 -0.00126
As2 -0.00381 -0.00053 0.00665
As3 -0.01172 -0.00452 0.00771
Ta1 0.00602 0.01520 -0.00524

Cu4 moved by 0.01500 0.00004 0.00004
O1 0.00113 0.00655 -0.00212
O2 0.00011 -0.00131 0.00205
O3 0.01664 -0.01006 -0.02811
O4 -0.00006 -0.00205 0.00024
O5 0.00451 0.00238 -0.00048
O6 0.00074 -0.00244 -0.00110
O7 -0.00021 0.00023 0.00000
O8 0.01699 -0.01555 -0.01775
O9 -0.00042 0.00146 -0.00082
O10 -0.00378 -0.00153 0.00900
O11 -0.00056 0.00177 0.00162
O12 -0.00504 0.00302 -0.00451
O13 -0.00398 0.00163 -0.00142
O14 0.00136 -0.00192 -0.00215
O15 -0.00188 0.00188 -0.00355
O16 0.00429 -0.00116 0.00262
O17 0.00042 -0.00032 0.00000
O18 0.00132 -0.00281 0.00099
O19 -0.00221 0.00076 -0.00233
O20 0.00645 0.00252 -0.00726
O21 -0.00167 0.00216 0.00206
O22 0.00409 -0.00313 -0.00097
O23 -0.00069 -0.00286 -0.00294
O24 0.00012 -0.00118 0.00135
P1 0.01251 -0.00537 0.01640
V1 -0.00197 -0.01008 0.00227
Cu1 0.00362 -0.00052 0.00008
Cu2 -0.00155 0.00228 0.00286
Cu3 -0.00090 0.00066 -0.00132
Cu4 -0.05818 0.03346 0.04221
Cu5 -0.00185 -0.00028 -0.00081
Cu6 -0.00012 -0.00147 0.00022
Cu7 0.00024 -0.00046 0.00126
Cu8 0.00640 0.00025 -0.00736
Cu9 -0.00019 0.00004 0.00068
Cu10 0.00027 -0.00127 -0.00092
Cu11 0.00030 0.00000 0.00019
Cu12 0.00643 -0.00059 -0.00014
Cu13 -0.00010 -0.00105 0.00084
Cu14 0.00076 -0.00088 0.00425
Cu15 -0.00027 0.00183 -0.00108
Cu16 0.00076 -0.00372 0.00048
Cu17 -0.00014 -0.00022 0.00068
Cu18 -0.00321 0.00374 -0.00198
As1 -0.00074 0.00516 -0.00523
As2 -0.00343 0.00230 0.00082
As3 0.00183 0.00126 0.00190
Ta1 0.00185 -0.00315 -0.00070

Cu4 moved by -0.01500 -0.00004 -0.00004
O1 0.00114 0.00610 -0.00162
O2 -0.00137 -0.00167 -0.00019
O3 -0.01949 0.00486 0.03001
O4 -0.00076 -0.00123 -0.00027
O5 -0.00355 0.00174 -0.00313
O6 -0.00013 -0.00137 -0.00043
O7 -0.00283 -0.00096 -0.00324
O8 -0.01296 0.01618 0.02040
O9 -0.00033 0.00225 0.00003
O10 -0.00384 0.00007 0.00731
O11 -0.00032 0.00170 0.00080
O12 0.00572 0.00415 0.00167
O13 -0.00340 0.00307 0.00770
O14 0.00106 -0.00235 -0.00114
O15 0.00020 0.00160 -0.00087
O16 0.00180 0.00118 0.00129
O17 0.00032 0.00228 -0.00020
O18 0.00188 -0.00373 0.00154
O19 0.00214 -0.00571 0.00273
O20 0.00072 -0.00032 -0.00768
O21 -0.00147 0.00168 0.00188
O22 0.00511 -0.00273 -0.00228
O23 -0.00324 0.00336 -0.00048
O24 0.00069 -0.00272 0.00193
P1 -0.01879 0.00439 -0.02108
V1 0.00269 0.01157 -0.00406
Cu1 -0.00070 -0.00043 0.00202
Cu2 -0.00164 0.00053 0.00136
Cu3 -0.00193 0.00049 -0.00258
Cu4 0.06013 -0.03605 -0.04357
Cu5 0.00137 -0.00110 0.00015
Cu6 -0.00044 0.00239 0.00217
Cu7 0.00048 -0.00191 0.00075
Cu8 -0.00747 0.00526 0.00527
Cu9 -0.00020 0.00025 0.00073
Cu10 -0.00060 -0.00241 -0.00032
Cu11 0.00025 0.00013 0.00027
Cu12 -0.00437 -0.00003 -0.00150
Cu13 0.00069 0.00057 -0.00080
Cu14 -0.00289 0.00528 -0.00338
Cu15 0.00034 0.00161 -0.00089
Cu16 -0.00091 -0.00261 0.00139
Cu17 -0.00104 0.00011 -0.00065
Cu18 0.00183 -0.00597 0.00389
As1 0.00357 -0.00485 0.00539
As2 0.00097 -0.00308 -0.00063
As3 0.00194 0.00212 0.00253
Ta1 -0.00040 -0.00372 -0.00222

Cu4 moved by -0.00493 0.01416 -0.00009
O1 0.00112 0.00575 -0.00176
O2 -0.00199 -0.00090 -0.00038
O3 -0.02583 0.02605 0.06108
O4 -0.00196 -0.00316 -0.00008
O5 -0.00582 0.00080 -0.00170
O6 -0.00087 -0.00136 -0.00290
O7 -0.00219 0.00140 -0.00265
O8 -0.01693 0.04093 0.03465
O9 0.00015 0.00105 -0.00059
O10 -0.00373 -0.00017 0.00811
O11 -0.00245 0.00156 0.00247
O12 0.00195 0.00410 -0.00064
O13 -0.00401 0.00295 0.00403
O14 0.00079 -0.00214 -0.00173
O15 0.00017 0.00173 -0.00265
O16 0.00285 0.00057 0.00175
O17 -0.00078 0.00475 0.00059
O18 0.00177 -0.00537 0.00185
O19 0.00121 -0.00219 0.00091
O20 0.00345 0.00155 -0.00644
O21 -0.00187 0.00106 0.00313
O22 0.00522 -0.00288 -0.00338
O23 -0.00440 0.00381 -0.00089
O24 0.00003 -0.00253 0.00100
P1 -0.00797 -0.00225 -0.00647
V1 0.00135 0.02353 -0.00290
Cu1 -0.00096 -0.00144 0.00303
Cu2 -0.00077 0.00239 0.00222
Cu3 -0.00194 0.00086 -0.00186
Cu4 0.05325 -0.11642 -0.09414
Cu5 0.00120 -0.00144 0.00204
Cu6 -0.00342 0.00903 0.00587
Cu7 0.00106 -0.00115 0.00121
Cu8 -0.00543 0.00226 0.00088
Cu9 -0.00035 0.00002 0.00080
Cu10 -0.00056 -0.00133 -0.00025
Cu11 -0.00009 0.00011 0.00019
Cu12 -0.00081 -0.00116 -0.00135
Cu13 -0.00170 0.00075 -0.00366
Cu14 -0.00465 0.01195 -0.00906
Cu15 0.00010 0.00163 -0.00122
Cu16 -0.00015 -0.00254 0.00128
Cu17 -0.00040 -0.00006 -0.00050
Cu18 -0.00137 -0.00163 0.00164
As1 0.01756 0.00899 -0.00409
As2 0.00808 -0.00976 0.01192
As3 0.00228 0.00355 0.00306
Ta1 -0.00019 -0.00326 -0.00242

Cu4 moved by 0.00493 -0.01416 0.00009
O1 0.00115 0.00688 -0.00198
O2 0.00072 -0.00209 0.00223
O3 0.02404 -0.03167 -0.06224
O4 0.00110 -0.00011 0.00004
O5 0.00662 0.00369 -0.00235
O6 0.00146 -0.00247 0.00136
O7 -0.00087 -0.00207 -0.00069
O8 0.01989 -0.03914 -0.02959
O9 -0.00089 0.00268 -0.00020
O10 -0.00387 -0.00131 0.00821
O11 0.00155 0.00188 -0.00005
O12 -0.00144 0.00305 -0.00228
O13 -0.00339 0.00174 0.00212
O14 0.00161 -0.00212 -0.00156
O15 -0.00124 0.00180 -0.00176
O16 0.00320 -0.00057 0.00219
O17 0.00152 -0.00288 -0.00087
O18 0.00144 -0.00114 0.00066
O19 -0.00130 -0.00268 -0.00058
O20 0.00379 0.00061 -0.00855
O21 -0.00121 0.00276 0.00074
O22 0.00399 -0.00297 0.00015
O23 0.00054 -0.00344 -0.00257
O24 0.00078 -0.00135 0.00228
P1 0.00204 0.00110 0.00229
V1 -0.00076 -0.02250 0.00105
Cu1 0.00391 0.00049 -0.00092
Cu2 -0.00241 0.00040 0.00198
Cu3 -0.00087 0.00030 -0.00202
Cu4 -0.05194 0.11385 0.09350
Cu5 -0.00170 0.00007 -0.00273
Cu6 0.00278 -0.00792 -0.00335
Cu7 -0.00033 -0.00120 0.00081
Cu8 0.00444 0.00319 -0.00311
Cu9 -0.00003 0.00027 0.00061
Cu10 0.00024 -0.00233 -0.00099
Cu11 0.00062 0.00001 0.00027
Cu12 0.00213 0.00044 -0.00047
Cu13 0.00224 -0.00121 0.00364
Cu14 0.00289 -0.00832 0.01068
Cu15 -0.00006 0.00181 -0.00074
Cu16 0.00000 -0.00380 0.00059
Cu17 -0.00077 -0.00005 0.00056
Cu18 -0.00005 -0.00045 0.00017
As1 -0.01429 -0.00850 0.00427
As2 -0.01041 0.00904 -0.01158
As3 0.00145 -0.00022 0.00136
Ta1 0.00165 -0.00358 -0.00054

Cu4 moved by -0.00369 -0.00564 0.01340
O1 0.00104 0.00575 -0.00235
O2 -0.00255 -0.00132 0.00014
O3 -0.02797 0.01979 0.07712
O4 0.00140 0.00107 -0.00009
O5 0.00554 0.00678 -0.00334
O6 0.00012 -0.00172 -0.00207
O7 -0.00044 -0.00015 -0.00097
O8 -0.01108 0.02132 0.04077
O9 0.00029 0.00192 -0.00073
O10 -0.00357 -0.00032 0.00773
O11 0.00232 0.00235 -0.00057
O12 0.00094 0.00370 -0.00055
O13 -0.00434 0.00220 0.00358
O14 0.00111 -0.00221 -0.00174
O15 -0.00248 0.00094 -0.00071
O16 0.00367 -0.00058 0.00243
O17 -0.00054 0.00055 0.00140
O18 0.00269 -0.00213 -0.00066
O19 -0.00054 -0.00296 0.00093
O20 0.00394 0.00116 -0.00700
O21 -0.00296 0.00286 0.00389
O22 0.00510 -0.00308 -0.00272
O23 -0.00273 0.00211 -0.00074
O24 0.00079 -0.00203 0.00198
P1 -0.00226 0.00131 -0.00614
V1 0.00254 0.01311 -0.01027
Cu1 -0.00188 -0.00040 0.00327
Cu2 -0.00129 0.00108 0.00113
Cu3 -0.00102 0.00079 -0.00117
Cu4 0.04064 -0.04410 -0.14299
Cu5 0.00222 -0.00053 0.00400
Cu6 0.00016 0.00013 -0.00441
Cu7 0.00017 -0.00115 0.00146
Cu8 -0.00597 0.00338 -0.00017
Cu9 -0.00023 0.00023 0.00133
Cu10 0.00003 -0.00210 -0.00132
Cu11 0.00033 0.00003 0.00112
Cu12 -0.00103 -0.00053 -0.00134
Cu13 0.00283 -0.00115 0.00378
Cu14 0.00346 -0.00885 0.00698
Cu15 -0.00034 0.00139 0.00030
Cu16 -0.00041 -0.00354 0.00049
Cu17 -0.00100 -0.00004 0.00074
Cu18 0.00057 -0.00184 0.00103
As1 -0.01547 -0.01299 0.00395
As2 0.00752 0.00155 0.01949
As3 -0.00015 0.00170 0.00333
Ta1 0.00081 -0.00349 -0.00034

Cu4 moved by 0.00369 0.00564 -0.01340
O1 0.00123 0.00688 -0.00139
O2 0.00125 -0.00166 0.00171
O3 0.02682 -0.02805 -0.07846
O4 -0.00227 -0.00437 0.00003
O5 -0.00479 -0.00228 -0.00045
O6 0.00046 -0.00209 0.00051
O7 -0.00267 -0.00053 -0.00232
O8 0.01420 -0.01915 -0.03713
O9 -0.00103 0.00182 -0.00005
O10 -0.00402 -0.00115 0.00862
O11 -0.00328 0.00110 0.00301
O12 -0.00042 0.00345 -0.00238
O13 -0.00306 0.00248 0.00256
O14 0.00130 -0.00206 -0.00154
O15 0.00142 0.00266 -0.00371
O16 0.00238 0.00056 0.00151
O17 0.00124 0.00133 -0.00152
O18 0.00053 -0.00439 0.00318
O19 0.00045 -0.00192 -0.00062
O20 0.00319 0.00101 -0.00795
O21 -0.00015 0.00095 0.00001
O22 0.00411 -0.00276 -0.00051
O23 -0.00117 -0.00157 -0.00263
O24 0.00001 -0.00186 0.00132
P1 -0.00366 -0.00243 0.00196
V1 -0.00187 -0.01149 0.00855
Cu1 0.00486 -0.00056 -0.00117
Cu2 -0.00190 0.00171 0.00306
Cu3 -0.00179 0.00038 -0.00271
Cu4 -0.03997 0.04281 0.14360
Cu5 -0.00276 -0.00086 -0.00473
Cu6 -0.00076 0.00086 0.00683
Cu7 0.00056 -0.00120 0.00056
Cu8 0.00494 0.00209 -0.00207
Cu9 -0.00015 0.00006 0.00007
Cu10 -0.00036 -0.00155 0.00009
Cu11 0.00021 0.00010 -0.00066
Cu12 0.00232 -0.00022 -0.00050
Cu13 -0.00233 0.00069 -0.00380
Cu14 -0.00522 0.01254 -0.00578
Cu15 0.00039 0.00206 -0.00227
Cu16 0.00026 -0.00279 0.00137
Cu17 -0.00016 -0.00007 -0.00069
Cu18 -0.00200 -0.00029 0.00080
As1 0.01881 0.01359 -0.00373
As2 -0.00968 -0.00215 -0.01895
As3 0.00388 0.00164 0.00106
Ta1 0.00062 -0.00334 -0.00265

Cu5 moved by 0.01500 0.00004 0.00004
O1 -0.00037 0.01257 -0.00443
O2 -0.00112 -0.00246 0.00039
O3 -0.00202 0.00603 0.00059
O4 -0.00089 -0.00266 0.00005
O5 -0.00047 0.00070 -0.00268
O6 0.00021 -0.00329 -0.00158
O7 -0.00197 -0.00006 -0.00164
O8 0.00154 0.00034 0.00085
O9 -0.00125 0.00387 0.00152
O10 -0.00160 -0.00048 0.00742
O11 -0.00065 0.00040 0.00057
O12 -0.00684 0.00404 0.00416
O13 0.05818 0.00702 -0.01539
O14 0.00273 -0.00220 -0.00093
O15 0.00057 0.00260 0.00456
O16 0.00259 -0.00056 0.00172
O17 0.00000 0.00013 -0.00016
O18 -0.00094 -0.00257 0.00457
O19 -0.00148 0.00339 0.00331
O20 0.00591 0.00159 -0.00802
O21 -0.00041 0.00218 0.00158
O22 0.06990 0.00467 -0.02415
O23 -0.00163 -0.00034 -0.00145
O24 -0.00012 -0.00085 0.00445
P1 0.00968 -0.01252 -0.02612
V1 -0.00374 -0.01205 0.00368
Cu1 0.01397 0.00018 0.00496
Cu2 -0.00269 0.00195 0.00400
Cu3 0.00956 0.00137 0.00277
Cu4 -0.00064 -0.00029 0.00211
Cu5 -0.15936 -0.00101 0.04616
Cu6 -0.00010 0.00034 0.00093
Cu7 -0.00051 0.00344 0.00142
Cu8 -0.00022 0.00207 -0.00230
Cu9 -0.00035 -0.00128 0.00093
Cu10 0.00009 -0.00112 -0.00122
Cu11 0.00120 0.00018 0.00081
Cu12 0.00107 -0.00072 -0.00147
Cu13 -0.00037 -0.00158 0.00062
Cu14 -0.00075 0.00253 -0.00003
Cu15 -0.00069 0.00610 -0.00096
Cu16 0.00035 -0.00400 -0.00023
Cu17 0.00041 -0.00011 0.00085
Cu18 -0.00106 0.00010 0.00003
As1 0.00291 0.00234 0.00120
As2 -0.00030 0.00126 0.00152
As3 0.01286 -0.00811 -0.01736
Ta1 -0.00124 -0.01318 0.00244

Cu5 moved by -0.01500 -0.00004 -0.00004
O1 0.00260 0.00009 0.00039
O2 -0.00025 -0.00052 0.00145
O3 -0.00048 -0.01054 0.00244
O4 0.00003 -0.00062 -0.00014
O5 0.00136 0.00332 -0.00090
O6 0.00034 -0.00052 -0.00012
O7 -0.00112 -0.00059 -0.00169
O8 0.00201 -0.00018 0.00105
O9 0.00053 -0.00019 -0.00230
O10 -0.00600 -0.00099 0.00892
O11 -0.00025 0.00306 0.00186
O12 0.00736 0.00312 -0.00702
O13 -0.07183 -0.00254 0.02462
O14 -0.00030 -0.00207 -0.00233
O15 -0.00153 0.00098 -0.00894
O16 0.00351 0.00052 0.00226
O17 0.00071 0.00194 0.00007
O18 0.00425 -0.00398 -0.00210
O19 0.00139 -0.00830 -0.00299
O20 0.00140 0.00060 -0.00699
O21 -0.00277 0.00172 0.00233
O22 -0.05504 -0.01020 0.01780
O23 -0.00231 0.00081 -0.00216
O24 0.00089 -0.00302 -0.00120
P1 -0.01592 0.01146 0.02197
V1 0.00435 0.01298 -0.00490
Cu1 -0.01078 -0.00110 -0.00280
Cu2 -0.00048 0.00087 0.00017
Cu3 -0.01256 -0.00021 -0.00671
Cu4 0.00259 -0.00228 -0.00344
Cu5 0.15928 -0.00038 -0.04681
Cu6 -0.00051 0.00070 0.00144
Cu7 0.00123 -0.00585 0.00061
Cu8 -0.00083 0.00340 0.00010
Cu9 -0.00001 0.00157 0.00045
Cu10 -0.00041 -0.00254 0.00000
Cu11 -0.00068 -0.00004 -0.00034
Cu12 0.00020 -0.00004 -0.00038
Cu13 0.00091 0.00110 -0.00057
Cu14 -0.00137 0.00194 0.00073
Cu15 0.00076 -0.00257 -0.00103
Cu16 -0.00051 -0.00234 0.00212
Cu17 -0.00158 0.00000 -0.00081
Cu18 -0.00031 -0.00220 0.00181
As1 0.00020 -0.00196 -0.00089
As2 -0.00182 -0.00229 -0.00095
As3 -0.00893 0.01145 0.02153
Ta1 0.00266 0.00643 -0.00558

Cu5 moved by -0.00493 0.01416 -0.00009
O1 -0.00003 0.00348 -0.00265
O2 -0.00133 -0.00061 0.00234
O3 -0.00248 -0.00507 0.00119
O4 -0.00119 -0.00185 0.00020
O5 -0.00051 0.00312 0.00012
O6 0.00018 -0.00148 -0.00034
O7 -0.00153 -0.00065 -0.00197
O8 0.00175 -0.00026 0.00069
O9 -0.00018 0.00117 -0.00068
O10 -0.00439 0.00022 0.00709
O11 -0.00050 0.00219 0.00175
O12 0.00310 0.00299 -0.00348
O13 -0.01846 0.00270 0.00848
O14 -0.00101 -0.00232 -0.00257
O15 -0.00106 0.00161 -0.00454
O16 0.00285 0.00041 0.00169
O17 -0.00046 0.00079 0.00032
O18 0.00271 -0.00358 0.00001
O19 0.00028 -0.00380 -0.00027
O20 0.00339 0.00194 -0.00915
O21 -0.00343 0.00099 0.00128
O22 -0.01077 -0.00266 0.00541
O23 -0.00215 0.00061 -0.00187
O24 0.00046 -0.00220 0.00044
P1 -0.00994 0.00474 0.00751
V1 0.00042 0.00769 -0.00379
Cu1 -0.00315 -0.00144 -0.00009
Cu2 -0.00107 0.00104 0.00167
Cu3 -0.00509 -0.00022 -0.00351
Cu4 0.00190 -0.00225 -0.00161
Cu5 0.05166 -0.01421 -0.01430
Cu6 -0.00020 0.00062 0.00153
Cu7 0.00016 -0.00349 0.00134
Cu8 -0.00067 0.00294 -0.00073
Cu9 0.00036 0.00160 -0.00001
Cu10 -0.00022 -0.00214 -0.00036
Cu11 0.00014 0.00069 -0.00007
Cu12 0.00058 -0.00032 -0.00061
Cu13 0.00068 0.00193 -0.00047
Cu14 -0.00103 0.00206 0.00051
Cu15 -0.00015 -0.00068 -0.00042
Cu16 -0.00028 -0.00289 0.00126
Cu17 -0.00060 0.00057 -0.00042
Cu18 -0.00068 -0.00132 0.00112
As1 0.00372 0.00122 0.00058
As2 0.00060 0.00032 0.00060
As3 -0.00379 0.00558 0.00907
Ta1 0.00141 0.00021 -0.00224

Cu5 moved by 0.00493 -0.01416 0.00009
O1 0.00232 0.00917 -0.00111
O2 0.00000 -0.00238 -0.00051
O3 -0.00013 0.00060 0.00143
O4 0.00034 -0.00144 -0.00029
O5 0.00134 0.00092 -0.00369
O6 0.00041 -0.00234 -0.00136
O7 -0.00158 0.00002 -0.00136
O8 0.00181 0.00041 0.00121
O9 -0.00053 0.00252 -0.00012
O10 -0.00319 -0.00166 0.00925
O11 -0.00043 0.00129 0.00067
O12 -0.00268 0.00417 0.00067
O13 0.01065 0.00185 -0.00201
O14 0.00336 -0.00180 -0.00067
O15 0.00012 0.00200 0.00027
O16 0.00321 -0.00044 0.00223
O17 0.00115 0.00128 -0.00039
O18 0.00061 -0.00299 0.00244
O19 -0.00040 -0.00101 0.00066
O20 0.00386 0.00021 -0.00583
O21 0.00035 0.00276 0.00263
O22 0.02033 -0.00304 -0.00899
O23 -0.00178 -0.00017 -0.00169
O24 0.00036 -0.00169 0.00280
P1 0.00394 -0.00601 -0.01206
V1 0.00019 -0.00657 0.00242
Cu1 0.00609 0.00052 0.00216
Cu2 -0.00209 0.00177 0.00254
Cu3 0.00231 0.00139 -0.00032
Cu4 0.00004 -0.00033 0.00023
Cu5 -0.05209 0.01275 0.01354
Cu6 -0.00041 0.00042 0.00086
Cu7 0.00055 0.00119 0.00071
Cu8 -0.00038 0.00252 -0.00148
Cu9 -0.00060 -0.00179 0.00126
Cu10 -0.00011 -0.00150 -0.00087
Cu11 0.00039 -0.00053 0.00052
Cu12 0.00069 -0.00045 -0.00126
Cu13 -0.00028 -0.00187 0.00063
Cu14 -0.00107 0.00240 0.00019
Cu15 0.00024 0.00407 -0.00156
Cu16 0.00012 -0.00345 0.00062
Cu17 -0.00057 -0.00070 0.00047
Cu18 -0.00070 -0.00078 0.00072
As1 -0.00055 -0.00085 -0.00028
As2 -0.00277 -0.00133 -0.00002
As3 0.00750 -0.00202 -0.00446
Ta1 0.00005 -0.00711 -0.00080

Cu5 moved by -0.00369 -0.00564 0.01340
O1 0.00116 0.01570 -0.00530
O2 -0.00105 -0.00219 0.00095
O3 -0.00093 0.00950 -0.00312
O4 -0.00011 -0.00132 -0.00045
O5 0.00011 0.00123 -0.00185
O6 0.00011 -0.00156 -0.00041
O7 -0.00166 -0.00069 -0.00178
O8 0.00175 -0.00042 0.00065
O9 0.00019 0.00005 -0.00175
O10 -0.00297 -0.00076 0.00971
O11 -0.00088 0.00222 0.00173
O12 0.00338 0.00380 -0.00424
O13 -0.04398 0.00067 0.02011
O14 0.00179 -0.00253 0.00014
O15 0.00028 0.00107 -0.00617
O16 0.00254 -0.00002 0.00088
O17 0.00073 0.00130 -0.00065
O18 0.00333 -0.00352 -0.00122
O19 0.00085 -0.00604 -0.00142
O20 0.00306 0.00101 -0.00550
O21 -0.00121 0.00220 0.00352
O22 -0.02889 -0.00719 0.01388
O23 -0.00244 0.00082 -0.00229
O24 0.00158 -0.00301 -0.00124
P1 -0.01472 0.00614 0.01214
V1 0.00176 -0.01643 0.00097
Cu1 0.00237 0.00033 -0.00484
Cu2 -0.00176 0.00270 0.00543
Cu3 -0.00042 0.00097 -0.00704
Cu4 0.00077 0.00088 0.00380
Cu5 0.08040 0.00582 -0.04908
Cu6 -0.00045 0.00099 0.00212
Cu7 0.00125 -0.00372 0.00024
Cu8 -0.00061 0.00317 0.00026
Cu9 0.00012 0.00089 0.00133
Cu10 -0.00009 -0.00240 -0.00020
Cu11 -0.00017 -0.00021 -0.00049
Cu12 0.00057 0.00010 0.00007
Cu13 0.00035 0.00073 0.00049
Cu14 -0.00084 0.00155 0.00100
Cu15 0.00122 -0.00064 -0.00181
Cu16 -0.00028 -0.00262 0.00219
Cu17 -0.00094 -0.00030 -0.00069
Cu18 -0.00047 -0.00239 0.00230
As1 0.00279 0.00080 -0.00007
As2 0.00008 0.00010 0.00044
As3 -0.00813 0.00896 0.01677
Ta1 0.00043 -0.01572 0.00052

Cu5 moved by 0.00369 0.00564 -0.01340
O1 0.00091 -0.00317 0.00156
O2 -0.00030 -0.00077 0.00090
O3 -0.00135 -0.01386 0.00581
O4 -0.00075 -0.00195 0.00040
O5 0.00076 0.00278 -0.00174
O6 0.00046 -0.00226 -0.00132
O7 -0.00145 0.00006 -0.00154
O8 0.00182 0.00057 0.00124
O9 -0.00091 0.00361 0.00094
O10 -0.00465 -0.00065 0.00655
O11 -0.00003 0.00126 0.00073
O12 -0.00292 0.00335 0.00144
O13 0.03394 0.00432 -0.01359
O14 0.00067 -0.00174 -0.00339
O15 -0.00121 0.00251 0.00185
O16 0.00352 -0.00002 0.00304
O17 -0.00002 0.00077 0.00054
O18 0.00001 -0.00303 0.00364
O19 -0.00094 0.00120 0.00179
O20 0.00419 0.00112 -0.00942
O21 -0.00198 0.00168 0.00043
O22 0.04103 0.00111 -0.01792
O23 -0.00150 -0.00034 -0.00124
O24 -0.00081 -0.00086 0.00449
P1 0.00854 -0.00729 -0.01666
V1 -0.00108 0.01727 -0.00244
Cu1 0.00059 -0.00125 0.00690
Cu2 -0.00140 0.00007 -0.00128
Cu3 -0.00243 0.00020 0.00324
Cu4 0.00117 -0.00340 -0.00511
Cu5 -0.08138 -0.00726 0.04876
Cu6 -0.00017 0.00006 0.00026
Cu7 -0.00052 0.00135 0.00180
Cu8 -0.00044 0.00230 -0.00246
Cu9 -0.00047 -0.00060 0.00007
Cu10 -0.00024 -0.00123 -0.00104
Cu11 0.00069 0.00035 0.00094
Cu12 0.00071 -0.00086 -0.00194
Cu13 0.00016 -0.00120 -0.00046
Cu14 -0.00127 0.00290 -0.00028
Cu15 -0.00117 0.00410 -0.00017
Cu16 0.00012 -0.00372 -0.00032
Cu17 -0.00023 0.00018 0.00075
Cu18 -0.00091 0.00029 -0.00045
As1 0.00035 -0.00045 0.00031
As2 -0.00223 -0.00111 0.00018
As3 0.01203 -0.00551 -0.01222
Ta1 0.00105 0.00910 -0.00356

Cu6 moved by 0.01500 0.00004 0.00004
O1 0.00239 0.00598 -0.00039
O2 -0.00132 -0.00173 0.00074
O3 -0.00136 -0.00240 0.00076
O4 0.00031 -0.00131 -0.00160
O5 -0.00097 0.00036 -0.00364
O6 0.00031 -0.00212 -0.00184
O7 -0.00104 -0.00275 -0.00213
O8 0.00671 -0.00866 0.00418
O9 -0.00044 0.00131 -0.00114
O10 -0.00397 -0.00168 0.00822
O11 -0.00115 0.00182 0.00171
O12 0.00013 0.00276 -0.00116
O13 -0.00383 0.00194 0.00249
O14 0.00130 -0.00207 -0.00237
O15 0.00003 0.00166 -0.00192
O16 0.00353 -0.00037 0.00276
O17 -0.00026 0.00213 -0.00101
O18 0.00067 -0.00489 -0.00180
O19 0.00092 -0.00276 0.00093
O20 0.00438 0.00156 -0.00751
O21 -0.00183 0.00174 0.00218
O22 0.00332 -0.00286 -0.00039
O23 0.00512 -0.01561 0.00341
O24 -0.00071 -0.00322 0.00070
P1 -0.00290 0.00162 -0.00154
V1 0.00325 -0.00214 0.00499
Cu1 0.00132 -0.00054 0.00098
Cu2 0.00271 0.00150 0.00118
Cu3 -0.00294 0.00078 -0.00300
Cu4 0.00113 -0.00445 -0.00145
Cu5 -0.00006 -0.00050 -0.00037
Cu6 -0.03551 0.04080 -0.00249
Cu7 0.00055 -0.00117 0.00103
Cu8 -0.00236 0.00226 -0.00073
Cu9 0.00019 0.00017 0.00080
Cu10 -0.00129 -0.00223 -0.00091
Cu11 -0.00001 0.00020 -0.00023
Cu12 0.00140 -0.00024 -0.00127
Cu13 -0.00057 -0.00018 -0.00049
Cu14 -0.00014 -0.00300 -0.00005
Cu15 -0.00012 0.00140 -0.00087
Cu16 -0.00030 -0.00346 0.00013
Cu17 -0.00035 0.00000 0.00036
Cu18 -0.00010 -0.00106 0.00115
As1 0.00746 0.00178 -0.00267
As2 0.00409 -0.00433 0.00701
As3 0.01168 0.00399 -0.00258
Ta1 0.00062 -0.00003 -0.00017

Cu6 moved by -0.01500 -0.00004 -0.00004
O1 -0.00010 0.00660 -0.00333
O2 0.00001 -0.00127 0.00112
O3 -0.00128 -0.00197 0.00176
O4 -0.00114 -0.00190 0.00150
O5 0.00187 0.00365 0.00002
O6 0.00029 -0.00168 0.00019
O7 -0.00189 0.00206 -0.00115
O8 -0.00310 0.00848 -0.00202
O9 -0.00033 0.00237 0.00039
O10 -0.00364 0.00023 0.00810
O11 0.00023 0.00164 0.00073
O12 0.00044 0.00440 -0.00174
O13 -0.00356 0.00276 0.00370
O14 0.00114 -0.00221 -0.00092
O15 -0.00100 0.00194 -0.00243
O16 0.00258 0.00036 0.00119
O17 0.00101 -0.00015 0.00099
O18 0.00254 -0.00164 0.00445
O19 -0.00103 -0.00211 -0.00058
O20 0.00280 0.00062 -0.00748
O21 -0.00133 0.00212 0.00173
O22 0.00588 -0.00301 -0.00285
O23 -0.00901 0.01653 -0.00731
O24 0.00136 -0.00063 0.00257
P1 -0.00312 -0.00273 -0.00280
V1 -0.00233 0.00311 -0.00626
Cu1 0.00165 -0.00039 0.00113
Cu2 -0.00523 0.00134 0.00318
Cu3 0.00012 0.00038 -0.00091
Cu4 0.00081 0.00194 0.00016
Cu5 -0.00046 -0.00087 -0.00033
Cu6 0.03443 -0.03979 0.00467
Cu7 0.00017 -0.00119 0.00099
Cu8 0.00137 0.00321 -0.00146
Cu9 -0.00058 0.00011 0.00059
Cu10 0.00093 -0.00144 -0.00036
Cu11 0.00054 -0.00007 0.00069
Cu12 -0.00014 -0.00053 -0.00057
Cu13 0.00112 -0.00029 0.00054
Cu14 -0.00193 0.00744 0.00072
Cu15 0.00020 0.00206 -0.00111
Cu16 -0.00021 -0.00290 0.00162
Cu17 -0.00082 -0.00011 -0.00034
Cu18 -0.00127 -0.00103 0.00069
As1 -0.00448 -0.00141 0.00290
As2 -0.00641 0.00327 -0.00662
As3 -0.00783 -0.00061 0.00708
Ta1 0.00077 -0.00676 -0.00280

Cu6 moved by -0.00493 0.01416 -0.00009
O1 0.00030 0.00472 -0.00245
O2 0.00160 -0.00148 0.00283
O3 -0.00117 -0.00215 0.00225
O4 0.00010 -0.00048 -0.00063
O5 0.00428 0.00260 -0.00165
O6 0.00110 -0.00203 0.00146
O7 -0.00170 0.00159 -0.00090
O8 -0.00743 0.05199 -0.00986
O9 0.00008 0.00376 -0.00109
O10 -0.00452 -0.00161 0.00838
O11 0.00017 0.00189 0.00087
O12 -0.00044 0.00300 -0.00182
O13 -0.00359 0.00229 0.00287
O14 0.00196 -0.00247 -0.00174
O15 -0.00176 0.00169 -0.00267
O16 0.00173 -0.00057 0.00136
O17 0.00190 -0.00169 0.00284
O18 0.00437 -0.00252 0.00442
O19 -0.00056 -0.00299 -0.00026
O20 0.00316 0.00080 -0.00685
O21 -0.00092 0.00189 0.00165
O22 0.00613 -0.00259 -0.00279
O23 -0.01671 0.07399 -0.02732
O24 0.00125 -0.00086 0.00260
P1 -0.00155 0.00026 -0.00083
V1 -0.01027 0.00819 -0.01601
Cu1 0.00155 -0.00029 0.00131
Cu2 -0.00342 0.00033 0.00185
Cu3 0.00026 -0.00016 0.00068
Cu4 -0.00090 0.00752 0.00201
Cu5 -0.00049 -0.00070 0.00011
Cu6 0.04984 -0.15521 0.04499
Cu7 0.00003 -0.00121 0.00085
Cu8 0.00390 0.00328 -0.00085
Cu9 -0.00041 0.00017 0.00036
Cu10 0.00527 -0.00058 -0.00105
Cu11 0.00076 0.00002 0.00005
Cu12 0.00048 0.00042 -0.00040
Cu13 0.00122 -0.00073 0.00183
Cu14 -0.00477 0.01486 0.00371
Cu15 0.00040 0.00221 -0.00125
Cu16 -0.00124 -0.00340 0.00053
Cu17 -0.00085 0.00005 -0.00013
Cu18 -0.00085 -0.00005 0.00065
As1 -0.00710 -0.00436 0.00329
As2 -0.01399 0.00690 -0.01936
As3 -0.00938 -0.00505 0.00685
Ta1 0.00218 -0.00126 -0.00069

Cu6 moved by 0.00493 -0.01416 0.00009
O1 0.00196 0.00790 -0.00130
O2 -0.00292 -0.00149 -0.00100
O3 -0.00146 -0.00216 0.00025
O4 -0.00097 -0.00280 0.00058
O5 -0.00333 0.00144 -0.00219
O6 -0.00053 -0.00175 -0.00310
O7 -0.00138 -0.00222 -0.00244
O8 0.01227 -0.05716 0.01424
O9 -0.00081 -0.00004 0.00030
O10 -0.00307 0.00015 0.00794
O11 -0.00108 0.00156 0.00156
O12 0.00101 0.00416 -0.00108
O13 -0.00380 0.00241 0.00331
O14 0.00045 -0.00180 -0.00154
O15 0.00081 0.00189 -0.00169
O16 0.00434 0.00056 0.00257
O17 -0.00116 0.00365 -0.00289
O18 -0.00128 -0.00405 -0.00147
O19 0.00048 -0.00190 0.00062
O20 0.00398 0.00135 -0.00812
O21 -0.00222 0.00195 0.00226
O22 0.00308 -0.00327 -0.00045
O23 0.01090 -0.06635 0.01963
O24 -0.00042 -0.00304 0.00069
P1 -0.00449 -0.00133 -0.00349
V1 0.01107 -0.00713 0.01458
Cu1 0.00141 -0.00065 0.00080
Cu2 0.00025 0.00248 0.00236
Cu3 -0.00308 0.00131 -0.00455
Cu4 0.00289 -0.01024 -0.00338
Cu5 -0.00003 -0.00067 -0.00082
Cu6 -0.05000 0.15449 -0.04147
Cu7 0.00070 -0.00115 0.00117
Cu8 -0.00503 0.00215 -0.00134
Cu9 0.00003 0.00012 0.00104
Cu10 -0.00547 -0.00302 -0.00021
Cu11 -0.00024 0.00011 0.00041
Cu12 0.00079 -0.00118 -0.00145
Cu13 -0.00066 0.00027 -0.00181
Cu14 0.00256 -0.01009 -0.00293
Cu15 -0.00034 0.00124 -0.00072
Cu16 0.00105 -0.00294 0.00132
Cu17 -0.00032 -0.00016 0.00018
Cu18 -0.00053 -0.00204 0.00118
As1 0.01023 0.00473 -0.00312
As2 0.01196 -0.00812 0.02019
As3 0.01309 0.00837 -0.00234
Ta1 -0.00072 -0.00557 -0.00228

Cu6 moved by -0.00369 -0.00564 0.01340
O1 0.00021 0.00535 -0.00106
O2 -0.00224 -0.00146 -0.00016
O3 -0.00123 -0.00356 0.00070
O4 0.00060 -0.00060 0.00120
O5 0.00594 0.00448 -0.00427
O6 -0.00077 -0.00071 -0.00309
O7 -0.00057 0.00004 -0.00051
O8 0.00841 -0.03431 0.01648
O9 0.00141 0.00310 0.00065
O10 -0.00362 -0.00009 0.00776
O11 0.00288 0.00166 -0.00096
O12 0.00007 0.00367 -0.00197
O13 -0.00382 0.00201 0.00304
O14 0.00059 -0.00224 -0.00174
O15 -0.00012 0.00140 -0.00180
O16 0.00367 0.00062 0.00253
O17 -0.00008 0.00187 -0.00165
O18 0.00565 0.00137 0.00429
O19 -0.00039 -0.00320 0.00038
O20 0.00352 0.00102 -0.00791
O21 -0.00279 0.00320 0.00196
O22 0.00778 -0.00306 -0.00368
O23 0.00447 -0.04259 0.01950
O24 0.00192 -0.00137 0.00334
P1 -0.00265 0.00122 -0.00210
V1 0.01029 -0.00651 0.00906
Cu1 0.00137 -0.00022 0.00177
Cu2 -0.00130 0.00166 0.00206
Cu3 0.00129 0.00114 0.00248
Cu4 0.00080 0.00041 -0.00555
Cu5 -0.00048 -0.00050 0.00044
Cu6 -0.00987 0.08547 -0.06380
Cu7 0.00033 -0.00124 0.00198
Cu8 -0.00342 0.00191 -0.00250
Cu9 -0.00056 0.00006 0.00152
Cu10 -0.00396 -0.00327 -0.00105
Cu11 0.00003 -0.00049 0.00217
Cu12 0.00019 -0.00037 -0.00165
Cu13 0.00261 -0.00027 0.00386
Cu14 -0.00030 0.00368 -0.00521
Cu15 -0.00057 0.00186 -0.00018
Cu16 0.00064 -0.00312 0.00120
Cu17 -0.00075 -0.00004 0.00090
Cu18 -0.00107 -0.00093 0.00037
As1 -0.01617 -0.00325 0.00439
As2 0.00813 -0.00894 0.01302
As3 -0.01769 -0.00228 0.00582
Ta1 0.00160 -0.00259 -0.00201

Cu6 moved by 0.00369 0.00564 -0.01340
O1 0.00204 0.00724 -0.00271
O2 0.00094 -0.00150 0.00202
O3 -0.00138 -0.00073 0.00177
O4 -0.00144 -0.00268 -0.00133
O5 -0.00502 -0.00068 0.00064
O6 0.00131 -0.00306 0.00143
O7 -0.00258 -0.00066 -0.00281
O8 -0.00386 0.03188 -0.01406
O9 -0.00215 0.00063 -0.00135
O10 -0.00397 -0.00137 0.00860
O11 -0.00389 0.00180 0.00342
O12 0.00048 0.00349 -0.00095
O13 -0.00357 0.00268 0.00313
O14 0.00184 -0.00204 -0.00153
O15 -0.00086 0.00219 -0.00259
O16 0.00244 -0.00065 0.00144
O17 0.00081 0.00012 0.00167
O18 -0.00265 -0.00747 -0.00135
O19 0.00031 -0.00167 -0.00003
O20 0.00368 0.00114 -0.00708
O21 -0.00031 0.00061 0.00188
O22 0.00148 -0.00279 0.00044
O23 -0.00993 0.04684 -0.02422
O24 -0.00108 -0.00251 -0.00005
P1 -0.00336 -0.00231 -0.00217
V1 -0.00958 0.00756 -0.01017
Cu1 0.00160 -0.00072 0.00035
Cu2 -0.00188 0.00112 0.00213
Cu3 -0.00407 0.00005 -0.00632
Cu4 0.00115 -0.00300 0.00430
Cu5 -0.00005 -0.00087 -0.00114
Cu6 0.00977 -0.08577 0.06630
Cu7 0.00041 -0.00112 0.00004
Cu8 0.00235 0.00353 0.00029
Cu9 0.00017 0.00023 -0.00014
Cu10 0.00369 -0.00033 -0.00018
Cu11 0.00049 0.00062 -0.00171
Cu12 0.00107 -0.00040 -0.00019
Cu13 -0.00212 -0.00020 -0.00389
Cu14 -0.00181 0.00083 0.00586
Cu15 0.00065 0.00159 -0.00181
Cu16 -0.00080 -0.00321 0.00066
Cu17 -0.00041 -0.00007 -0.00087
Cu18 -0.00030 -0.00116 0.00147
As1 0.01960 0.00366 -0.00418
As2 -0.01026 0.00773 -0.01258
As3 0.02121 0.00561 -0.00139
Ta1 -0.00019 -0.00421 -0.00103

Cu7 moved by 0.01500 0.00004 0.00004
O1 0.00162 0.00682 -0.00171
O2 0.00397 -0.00127 0.00268
O3 -0.00136 -0.00310 0.00232
O4 0.00551 -0.00779 -0.00307
O5 -0.00062 -0.00021 -0.00184
O6 0.03560 -0.00592 0.02147
O7 -0.00098 -0.00256 -0.00010
O8 0.00274 -0.00091 -0.00130
O9 -0.00279 0.00136 0.00059
O10 -0.00422 -0.00063 0.00890
O11 0.00090 0.00062 0.00027
O12 0.00049 0.00500 -0.00104
O13 -0.00340 0.00340 0.00270
O14 0.00152 -0.00184 -0.00163
O15 0.00032 0.00127 -0.00144
O16 0.00303 -0.00025 0.00186
O17 0.00142 -0.00036 -0.00171
O18 0.00076 -0.00317 0.00110
O19 0.00015 -0.00152 0.00074
O20 0.03184 -0.00614 0.04497
O21 0.00236 0.00076 0.00133
O22 0.00411 -0.00368 -0.00215
O23 -0.00295 -0.00046 -0.00091
O24 0.00022 -0.00106 0.00020
P1 -0.00429 -0.00481 -0.00483
V1 0.01846 0.00655 -0.00122
Cu1 0.00210 -0.00020 0.00145
Cu2 -0.00182 0.00146 0.00163
Cu3 -0.00051 -0.00349 -0.00053
Cu4 0.00085 -0.00058 -0.00063
Cu5 -0.00114 -0.00119 0.00019
Cu6 -0.00011 0.00023 0.00107
Cu7 -0.11520 0.00316 -0.06886
Cu8 -0.00014 0.00235 -0.00104
Cu9 0.01524 -0.00090 -0.01351
Cu10 0.00192 -0.00389 -0.00497
Cu11 0.01024 -0.00029 0.00532
Cu12 0.00058 -0.00015 -0.00147
Cu13 0.00084 -0.00039 0.00052
Cu14 -0.00109 0.00217 0.00044
Cu15 0.00073 0.00264 -0.00081
Cu16 -0.00012 -0.00541 0.00226
Cu17 -0.00108 -0.00011 0.00005
Cu18 -0.00213 0.00029 0.00344
As1 0.00483 0.02093 -0.00382
As2 -0.01339 0.00484 0.01318
As3 0.00370 0.00300 0.00269
Ta1 0.00126 -0.00456 -0.00274

Cu7 moved by -0.01500 -0.00004 -0.00004
O1 0.00065 0.00581 -0.00202
O2 -0.00511 -0.00168 -0.00066
O3 -0.00125 -0.00129 0.00023
O4 -0.00729 0.00424 0.00379
O5 0.00148 0.00422 -0.00175
O6 -0.03655 0.00219 -0.02592
O7 -0.00208 0.00190 -0.00321
O8 0.00084 0.00106 0.00304
O9 0.00201 0.00235 -0.00134
O10 -0.00340 -0.00083 0.00744
O11 -0.00178 0.00284 0.00216
O12 0.00003 0.00215 -0.00186
O13 -0.00395 0.00137 0.00349
O14 0.00086 -0.00239 -0.00162
O15 -0.00128 0.00234 -0.00289
O16 0.00306 0.00024 0.00211
O17 -0.00067 0.00237 0.00159
O18 0.00244 -0.00338 0.00144
O19 -0.00026 -0.00334 -0.00039
O20 -0.02366 0.00825 -0.05687
O21 -0.00547 0.00307 0.00243
O22 0.00508 -0.00219 -0.00105
O23 -0.00094 0.00084 -0.00261
O24 0.00058 -0.00283 0.00311
P1 -0.00164 0.00367 0.00043
V1 -0.01788 -0.00542 0.00018
Cu1 0.00087 -0.00073 0.00068
Cu2 -0.00136 0.00137 0.00254
Cu3 -0.00227 0.00461 -0.00333
Cu4 0.00109 -0.00197 -0.00071
Cu5 0.00058 -0.00017 -0.00087
Cu6 -0.00049 0.00080 0.00129
Cu7 0.11653 -0.00496 0.07038
Cu8 -0.00090 0.00312 -0.00117
Cu9 -0.01457 0.00110 0.01380
Cu10 -0.00227 0.00023 0.00379
Cu11 -0.00981 0.00043 -0.00502
Cu12 0.00070 -0.00061 -0.00040
Cu13 -0.00028 -0.00011 -0.00049
Cu14 -0.00101 0.00230 0.00026
Cu15 -0.00066 0.00082 -0.00118
Cu16 -0.00004 -0.00091 -0.00038
Cu17 -0.00010 -0.00005 -0.00005
Cu18 0.00079 -0.00241 -0.00162
As1 -0.00180 -0.02076 0.00421
As2 0.01091 -0.00579 -0.01235
As3 0.00007 0.00039 0.00168
Ta1 0.00019 -0.00230 -0.00031

Cu7 moved by -0.00493 0.01416 -0.00009
O1 0.00076 0.00576 -0.00075
O2 -0.00212 -0.00189 0.00105
O3 -0.00059 0.00003 0.00120
O4 -0.00253 0.00206 0.00186
O5 -0.00056 0.00189 -0.00169
O6 -0.01508 0.00777 -0.01457
O7 -0.00137 -0.00067 -0.00121
O8 0.00108 0.00038 0.00111
O9 0.00037 0.00170 -0.00067
O10 -0.00364 -0.00073 0.00775
O11 -0.00044 0.00281 0.00268
O12 0.00359 0.00264 -0.00350
O13 -0.00321 -0.00094 0.00153
O14 0.00025 -0.00143 -0.00092
O15 -0.00101 0.00140 -0.00662
O16 0.00321 0.00027 0.00149
O17 0.00015 0.00214 0.00133
O18 0.00115 -0.00358 0.00077
O19 0.00098 -0.00636 -0.00237
O20 -0.00810 0.01259 -0.02985
O21 -0.00577 0.00237 0.00153
O22 0.00546 -0.00278 -0.00195
O23 -0.00204 0.00021 -0.00165
O24 0.00033 -0.00252 0.00202
P1 -0.01212 0.01257 0.01434
V1 -0.00488 -0.00252 0.00139
Cu1 0.00075 0.00002 0.00052
Cu2 -0.00137 0.00127 0.00195
Cu3 -0.00568 0.00521 -0.00727
Cu4 0.00170 -0.00124 -0.00035
Cu5 0.00447 -0.00132 -0.00237
Cu6 -0.00036 0.00058 0.00114
Cu7 0.04285 -0.03827 0.03246
Cu8 -0.00066 0.00316 -0.00048
Cu9 -0.00433 0.00127 0.00549
Cu10 -0.00072 -0.00273 0.00015
Cu11 -0.00173 -0.00041 -0.00025
Cu12 0.00029 -0.00003 -0.00035
Cu13 0.00073 0.00040 -0.00018
Cu14 -0.00115 0.00215 0.00035
Cu15 0.00070 0.00180 -0.00036
Cu16 -0.00076 -0.00163 0.00042
Cu17 -0.00152 0.00008 -0.00081
Cu18 0.00070 -0.00249 0.00066
As1 0.00723 0.00214 -0.00475
As2 0.00290 -0.00229 -0.00108
As3 0.00164 0.00158 0.00190
Ta1 0.00042 -0.00242 -0.00105

Cu7 moved by 0.00493 -0.01416 0.00009
O1 0.00150 0.00687 -0.00295
O2 0.00088 -0.00108 0.00089
O3 -0.00205 -0.00435 0.00130
O4 0.00167 -0.00545 -0.00193
O5 0.00144 0.00210 -0.00190
O6 0.01528 -0.01196 0.01208
O7 -0.00172 -0.00003 -0.00210
O8 0.00249 -0.00024 0.00063
O9 -0.00114 0.00204 -0.00011
O10 -0.00399 -0.00074 0.00859
O11 -0.00040 0.00061 -0.00034
O12 -0.00298 0.00453 0.00053
O13 -0.00419 0.00595 0.00460
O14 0.00212 -0.00284 -0.00231
O15 0.00004 0.00220 0.00216
O16 0.00289 -0.00030 0.00247
O17 0.00058 -0.00015 -0.00146
O18 0.00207 -0.00296 0.00176
O19 -0.00102 0.00136 0.00264
O20 0.01579 -0.00990 0.01524
O21 0.00254 0.00149 0.00226
O22 0.00376 -0.00307 -0.00126
O23 -0.00188 0.00024 -0.00194
O24 0.00047 -0.00137 0.00130
P1 0.00591 -0.01342 -0.01824
V1 0.00516 0.00337 -0.00249
Cu1 0.00221 -0.00096 0.00160
Cu2 -0.00180 0.00153 0.00223
Cu3 0.00280 -0.00404 0.00328
Cu4 0.00026 -0.00130 -0.00097
Cu5 -0.00488 -0.00001 0.00160
Cu6 -0.00025 0.00044 0.00123
Cu7 -0.04188 0.03570 -0.03011
Cu8 -0.00039 0.00231 -0.00171
Cu9 0.00405 -0.00095 -0.00426
Cu10 0.00042 -0.00096 -0.00140
Cu11 0.00240 0.00053 0.00071
Cu12 0.00097 -0.00072 -0.00149
Cu13 -0.00016 -0.00087 0.00021
Cu14 -0.00097 0.00233 0.00036
Cu15 -0.00064 0.00167 -0.00164
Cu16 0.00059 -0.00466 0.00147
Cu17 0.00039 -0.00064 0.00071
Cu18 -0.00204 0.00034 0.00113
As1 -0.00415 -0.00147 0.00515
As2 -0.00536 0.00148 0.00209
As3 0.00210 0.00177 0.00247
Ta1 0.00107 -0.00442 -0.00204

Cu7 moved by -0.00369 -0.00564 0.01340
O1 0.00144 0.00689 -0.00293
O2 0.00009 -0.00230 0.00208
O3 -0.00139 -0.00220 0.00178
O4 -0.00316 0.00411 0.00213
O5 0.00260 0.00484 -0.00161
O6 0.01847 -0.00821 0.03224
O7 -0.00195 0.00266 -0.00348
O8 0.00203 -0.00015 -0.00116
O9 0.00047 0.00323 -0.00265
O10 -0.00418 -0.00080 0.00765
O11 -0.00027 0.00377 0.00215
O12 -0.00056 0.00294 -0.00024
O13 -0.00453 0.00236 0.00542
O14 0.00054 -0.00195 -0.00141
O15 -0.00033 0.00156 -0.00102
O16 0.00306 -0.00018 0.00193
O17 0.00111 -0.00120 -0.00117
O18 0.00148 -0.00262 0.00097
O19 -0.00045 -0.00105 0.00157
O20 0.02920 -0.01144 0.06565
O21 0.00217 0.00131 0.00309
O22 0.00433 -0.00252 -0.00130
O23 -0.00044 -0.00079 0.00000
O24 0.00027 -0.00164 0.00053
P1 0.00030 -0.00142 -0.00914
V1 0.00955 0.00605 -0.01137
Cu1 0.00133 -0.00092 0.00068
Cu2 -0.00172 0.00114 0.00348
Cu3 0.00119 -0.00418 -0.00016
Cu4 0.00096 -0.00128 -0.00018
Cu5 -0.00143 0.00020 -0.00026
Cu6 -0.00034 0.00045 0.00216
Cu7 -0.03508 0.01938 -0.13509
Cu8 -0.00040 0.00305 -0.00032
Cu9 -0.01487 0.00137 0.00872
Cu10 -0.00275 0.00079 0.00368
Cu11 -0.00002 0.00077 -0.00550
Cu12 0.00086 -0.00078 -0.00029
Cu13 -0.00015 -0.00024 -0.00081
Cu14 -0.00095 0.00227 0.00101
Cu15 -0.00025 0.00203 -0.00187
Cu16 0.00115 -0.00625 0.00267
Cu17 -0.00026 -0.00142 -0.00026
Cu18 -0.00143 0.00108 0.00622
As1 -0.00511 -0.02266 0.00290
As2 -0.00334 0.00761 0.01995
As3 0.00232 -0.00040 0.00355
Ta1 0.00045 -0.00328 0.00003

Cu7 moved by 0.00369 0.00564 -0.01340
O1 0.00083 0.00573 -0.00081
O2 -0.00132 -0.00062 -0.00021
O3 -0.00125 -0.00209 0.00073
O4 0.00144 -0.00759 -0.00185
O5 -0.00171 -0.00081 -0.00196
O6 -0.01981 0.00423 -0.03577
O7 -0.00115 -0.00327 0.00015
O8 0.00153 0.00030 0.00293
O9 -0.00124 0.00048 0.00188
O10 -0.00343 -0.00066 0.00868
O11 -0.00062 -0.00028 0.00026
O12 0.00110 0.00422 -0.00266
O13 -0.00284 0.00244 0.00078
O14 0.00186 -0.00228 -0.00184
O15 -0.00063 0.00206 -0.00331
O16 0.00304 0.00016 0.00204
O17 -0.00039 0.00324 0.00105
O18 0.00172 -0.00394 0.00156
O19 0.00036 -0.00383 -0.00123
O20 -0.01827 0.01378 -0.07656
O21 -0.00544 0.00249 0.00062
O22 0.00487 -0.00334 -0.00191
O23 -0.00344 0.00121 -0.00355
O24 0.00053 -0.00226 0.00278
P1 -0.00628 0.00028 0.00480
V1 -0.00940 -0.00512 0.01020
Cu1 0.00164 -0.00002 0.00145
Cu2 -0.00145 0.00168 0.00070
Cu3 -0.00402 0.00536 -0.00371
Cu4 0.00099 -0.00127 -0.00115
Cu5 0.00091 -0.00153 -0.00044
Cu6 -0.00027 0.00057 0.00022
Cu7 0.03475 -0.02120 0.13503
Cu8 -0.00064 0.00241 -0.00189
Cu9 0.01551 -0.00122 -0.00788
Cu10 0.00237 -0.00441 -0.00486
Cu11 0.00060 -0.00062 0.00592
Cu12 0.00042 0.00001 -0.00157
Cu13 0.00070 -0.00024 0.00083
Cu14 -0.00116 0.00221 -0.00030
Cu15 0.00032 0.00144 -0.00011
Cu16 -0.00128 -0.00010 -0.00078
Cu17 -0.00093 0.00128 0.00029
Cu18 0.00009 -0.00316 -0.00434
As1 0.00808 0.02277 -0.00260
As2 0.00084 -0.00873 -0.01935
As3 0.00145 0.00378 0.00085
Ta1 0.00099 -0.00355 -0.00306

Cu8 moved by 0.01500 0.00004 0.00004
O1 0.00100 0.00681 -0.00209
O2 -0.00174 -0.00148 -0.00077
O3 -0.00135 -0.00271 0.00052
O4 -0.00050 -0.00159 -0.00007
O5 0.00039 0.00168 -0.00107
O6 -0.00009 -0.00211 -0.00284
O7 -0.00083 -0.00156 -0.00061
O8 0.00014 0.00113 -0.00146
O9 0.01343 -0.00403 -0.01837
O10 0.00014 0.00113 0.00783
O11 -0.00043 0.00187 0.00118
O12 0.00228 0.00395 0.00055
O13 -0.00363 0.00170 0.00410
O14 0.00116 -0.00236 -0.00186
O15 0.01434 -0.01228 -0.02798
O16 0.00516 0.00027 0.00409
O17 -0.00122 0.00202 -0.00138
O18 0.00322 -0.00190 0.00120
O19 -0.00005 -0.00478 0.00000
O20 0.00377 0.00241 -0.00802
O21 -0.00249 0.00192 0.00297
O22 0.00413 -0.00214 -0.00145
O23 -0.00217 0.00136 -0.00214
O24 -0.00001 -0.00176 0.00141
P1 -0.00551 0.00356 -0.00171
V1 0.00021 -0.00035 -0.00166
Cu1 0.00126 -0.00047 0.00102
Cu2 -0.00080 0.00168 0.00192
Cu3 -0.00158 0.00098 -0.00191
Cu4 0.00791 -0.00415 -0.00612
Cu5 0.00004 -0.00073 -0.00038
Cu6 -0.00218 0.00463 -0.00088
Cu7 0.00075 -0.00118 0.00125
Cu8 -0.04898 0.03353 0.03856
Cu9 0.00123 0.00014 -0.00018
Cu10 -0.00019 -0.00103 -0.00013
Cu11 -0.00102 0.00031 -0.00057
Cu12 -0.00098 -0.00145 -0.00165
Cu13 -0.00005 -0.00005 -0.00003
Cu14 -0.00053 0.00193 0.00016
Cu15 -0.00001 0.00088 0.00036
Cu16 0.00348 -0.00890 0.00700
Cu17 -0.00037 -0.00011 0.00053
Cu18 -0.00025 -0.00450 0.00016
As1 0.00241 0.00051 -0.00007
As2 0.01278 -0.00400 0.01499
As3 0.00058 -0.00888 0.00026
Ta1 -0.00281 0.00005 -0.00462

Cu8 moved by -0.01500 -0.00004 -0.00004
O1 0.00127 0.00577 -0.00167
O2 0.00037 -0.00150 0.00256
O3 -0.00128 -0.00167 0.00202
O4 -0.00035 -0.00169 0.00000
O5 0.00051 0.00234 -0.00245
O6 0.00066 -0.00170 0.00110
O7 -0.00228 0.00091 -0.00270
O8 0.00395 -0.00080 0.00334
O9 -0.01393 0.00816 0.01799
O10 -0.00783 -0.00269 0.00858
O11 -0.00050 0.00159 0.00126
O12 -0.00185 0.00318 -0.00352
O13 -0.00381 0.00300 0.00186
O14 0.00123 -0.00190 -0.00141
O15 -0.01581 0.01552 0.02278
O16 0.00089 -0.00021 -0.00025
O17 0.00193 0.00006 0.00124
O18 0.00005 -0.00461 0.00129
O19 -0.00010 0.00006 0.00044
O20 0.00350 -0.00026 -0.00696
O21 -0.00070 0.00195 0.00104
O22 0.00504 -0.00360 -0.00172
O23 -0.00177 -0.00090 -0.00142
O24 0.00084 -0.00218 0.00173
P1 -0.00006 -0.00490 -0.00205
V1 0.00047 0.00135 0.00015
Cu1 0.00171 -0.00047 0.00109
Cu2 -0.00238 0.00114 0.00227
Cu3 -0.00122 0.00020 -0.00195
Cu4 -0.00595 0.00154 0.00467
Cu5 -0.00056 -0.00063 -0.00033
Cu6 0.00156 -0.00349 0.00321
Cu7 -0.00001 -0.00117 0.00078
Cu8 0.04731 -0.02807 -0.04057
Cu9 -0.00156 0.00016 0.00157
Cu10 -0.00012 -0.00262 -0.00113
Cu11 0.00150 -0.00016 0.00097
Cu12 0.00204 0.00065 -0.00027
Cu13 0.00059 -0.00044 0.00005
Cu14 -0.00159 0.00253 0.00057
Cu15 0.00004 0.00256 -0.00235
Cu16 -0.00360 0.00266 -0.00524
Cu17 -0.00079 0.00000 -0.00048
Cu18 -0.00119 0.00254 0.00167
As1 0.00069 -0.00013 0.00028
As2 -0.01465 0.00293 -0.01406
As3 0.00321 0.01178 0.00432
Ta1 0.00449 -0.00679 0.00170

Cu8 moved by -0.00493 0.01416 -0.00009
O1 0.00099 0.00427 -0.00167
O2 -0.00002 -0.00116 0.00164
O3 -0.00123 -0.00313 0.00132
O4 -0.00031 -0.00203 0.00007
O5 0.00088 0.00235 -0.00164
O6 -0.00035 -0.00156 -0.00067
O7 -0.00139 0.00053 -0.00206
O8 0.00310 0.00007 0.00081
O9 -0.01649 0.02763 0.04680
O10 -0.01429 -0.00542 0.01138
O11 -0.00070 0.00167 0.00110
O12 -0.00282 0.00403 -0.00313
O13 -0.00485 0.00222 -0.00180
O14 0.00050 -0.00055 0.00043
O15 -0.01750 0.03811 0.04344
O16 0.00414 0.00140 0.00104
O17 0.00171 0.00180 0.00050
O18 0.00031 -0.00512 0.00225
O19 -0.00183 0.00307 0.00053
O20 0.00309 -0.00162 -0.00591
O21 -0.00023 0.00211 -0.00056
O22 0.00511 -0.00426 -0.00170
O23 -0.00253 -0.00033 -0.00212
O24 -0.00116 -0.00164 0.00266
P1 0.00682 -0.00996 0.00928
V1 0.00087 0.00279 0.00101
Cu1 0.00182 -0.00056 0.00132
Cu2 -0.00223 0.00177 0.00204
Cu3 -0.00062 0.00078 -0.00135
Cu4 -0.00368 -0.00163 0.00060
Cu5 -0.00098 -0.00067 -0.00007
Cu6 -0.00014 -0.00043 0.00107
Cu7 -0.00013 -0.00087 0.00129
Cu8 0.04491 -0.10774 -0.09511
Cu9 -0.00253 -0.00076 0.00235
Cu10 0.00046 -0.00081 -0.00062
Cu11 0.00178 -0.00066 0.00309
Cu12 0.00080 -0.00046 -0.00116
Cu13 0.00051 -0.00047 0.00003
Cu14 -0.00104 0.00298 0.00030
Cu15 -0.00164 0.00283 -0.00506
Cu16 -0.00711 0.01302 -0.01501
Cu17 -0.00057 -0.00014 -0.00039
Cu18 -0.00458 0.01001 0.00394
As1 0.00071 0.00017 -0.00051
As2 -0.00469 -0.00302 -0.00271
As3 0.00063 0.02816 0.01118
Ta1 0.01646 0.00327 -0.00818

Cu8 moved by 0.00493 -0.01416 0.00009
O1 0.00127 0.00833 -0.00209
O2 -0.00132 -0.00182 0.00018
O3 -0.00140 -0.00127 0.00123
O4 -0.00055 -0.00125 -0.00013
O5 0.00002 0.00168 -0.00190
O6 0.00094 -0.00226 -0.00102
O7 -0.00168 -0.00116 -0.00126
O8 0.00053 0.00012 0.00111
O9 0.01527 -0.02333 -0.04465
O10 0.00693 0.00348 0.00535
O11 -0.00021 0.00180 0.00135
O12 0.00329 0.00315 0.00019
O13 -0.00258 0.00250 0.00780
O14 0.00190 -0.00373 -0.00372
O15 0.01693 -0.03540 -0.05121
O16 0.00188 -0.00136 0.00288
O17 -0.00101 0.00025 -0.00060
O18 0.00296 -0.00135 0.00029
O19 0.00169 -0.00773 0.00000
O20 0.00415 0.00373 -0.00906
O21 -0.00295 0.00176 0.00455
O22 0.00405 -0.00146 -0.00143
O23 -0.00141 0.00077 -0.00144
O24 0.00184 -0.00216 0.00043
P1 -0.01250 0.00851 -0.01312
V1 -0.00016 -0.00173 -0.00252
Cu1 0.00115 -0.00036 0.00078
Cu2 -0.00096 0.00104 0.00216
Cu3 -0.00219 0.00040 -0.00253
Cu4 0.00554 -0.00091 -0.00193
Cu5 0.00046 -0.00069 -0.00064
Cu6 -0.00046 0.00144 0.00134
Cu7 0.00086 -0.00147 0.00073
Cu8 -0.04558 0.11293 0.09338
Cu9 0.00219 0.00107 -0.00096
Cu10 -0.00078 -0.00282 -0.00062
Cu11 -0.00128 0.00080 -0.00268
Cu12 0.00042 -0.00034 -0.00071
Cu13 0.00006 -0.00001 -0.00003
Cu14 -0.00106 0.00150 0.00042
Cu15 0.00170 0.00059 0.00316
Cu16 0.00650 -0.01831 0.01581
Cu17 -0.00060 0.00003 0.00042
Cu18 0.00324 -0.01221 -0.00220
As1 0.00238 0.00019 0.00074
As2 0.00248 0.00208 0.00322
As3 0.00326 -0.02488 -0.00638
Ta1 -0.01521 -0.01015 0.00534

Cu8 moved by -0.00369 -0.00564 0.01340
O1 0.00124 0.00717 -0.00169
O2 -0.00004 -0.00137 0.00177
O3 -0.00089 -0.00243 0.00112
O4 -0.00028 -0.00179 -0.00035
O5 0.00053 0.00233 -0.00245
O6 -0.00060 -0.00202 -0.00085
O7 -0.00165 -0.00019 -0.00161
O8 0.00166 -0.00088 0.00295
O9 -0.02123 0.02664 0.07615
O10 0.00460 0.00201 0.00622
O11 -0.00059 0.00164 0.00062
O12 -0.00447 0.00342 -0.00303
O13 -0.00386 0.00225 -0.00182
O14 0.00186 -0.00260 -0.00321
O15 -0.01881 0.02742 0.05225
O16 0.00200 -0.00161 0.00221
O17 -0.00018 0.00044 0.00041
O18 0.00099 -0.00521 0.00172
O19 -0.00155 -0.00036 0.00205
O20 0.00553 0.00246 -0.00942
O21 -0.00097 0.00164 0.00008
O22 0.00463 -0.00480 -0.00255
O23 -0.00184 0.00013 -0.00150
O24 0.00057 -0.00206 0.00411
P1 0.01015 -0.00152 0.02486
V1 -0.00178 0.00038 0.00096
Cu1 0.00216 -0.00052 0.00224
Cu2 -0.00182 0.00132 0.00157
Cu3 -0.00091 0.00065 -0.00103
Cu4 -0.00544 -0.00015 0.00023
Cu5 -0.00116 -0.00068 0.00060
Cu6 0.00067 -0.00030 0.00086
Cu7 0.00047 -0.00068 0.00186
Cu8 0.03591 -0.04306 -0.16368
Cu9 -0.00304 -0.00003 0.00264
Cu10 0.00009 -0.00158 -0.00102
Cu11 0.00232 -0.00015 0.00411
Cu12 0.00026 -0.00064 -0.00114
Cu13 -0.00028 -0.00066 0.00093
Cu14 -0.00107 0.00227 -0.00024
Cu15 0.00167 0.00116 0.00237
Cu16 0.00622 -0.01827 0.00795
Cu17 -0.00032 -0.00018 0.00109
Cu18 -0.00076 0.00004 -0.00421
As1 0.00159 -0.00002 0.00136
As2 -0.00140 0.00146 -0.00448
As3 0.00163 0.01947 -0.00302
Ta1 -0.01186 -0.01058 0.00204

Cu8 moved by 0.00369 0.00564 -0.01340
O1 0.00104 0.00537 -0.00206
O2 -0.00133 -0.00161 0.00004
O3 -0.00174 -0.00198 0.00141
O4 -0.00058 -0.00149 0.00028
O5 0.00036 0.00170 -0.00111
O6 0.00119 -0.00179 -0.00082
O7 -0.00142 -0.00045 -0.00170
O8 0.00196 0.00107 -0.00104
O9 0.01948 -0.01975 -0.07303
O10 -0.01201 -0.00389 0.01011
O11 -0.00034 0.00182 0.00183
O12 0.00497 0.00374 0.00010
O13 -0.00356 0.00245 0.00781
O14 0.00054 -0.00167 -0.00003
O15 0.01863 -0.02649 -0.05980
O16 0.00406 0.00159 0.00167
O17 0.00090 0.00163 -0.00051
O18 0.00230 -0.00125 0.00077
O19 0.00146 -0.00434 -0.00175
O20 0.00171 -0.00032 -0.00556
O21 -0.00221 0.00221 0.00390
O22 0.00450 -0.00089 -0.00058
O23 -0.00210 0.00030 -0.00206
O24 0.00026 -0.00190 -0.00105
P1 -0.01607 -0.00003 -0.02918
V1 0.00247 0.00068 -0.00246
Cu1 0.00081 -0.00042 -0.00014
Cu2 -0.00136 0.00148 0.00263
Cu3 -0.00190 0.00052 -0.00284
Cu4 0.00739 -0.00242 -0.00156
Cu5 0.00064 -0.00068 -0.00131
Cu6 -0.00126 0.00134 0.00153
Cu7 0.00026 -0.00167 0.00016
Cu8 -0.03641 0.04782 0.16155
Cu9 0.00268 0.00034 -0.00125
Cu10 -0.00041 -0.00207 -0.00021
Cu11 -0.00180 0.00030 -0.00367
Cu12 0.00096 -0.00015 -0.00072
Cu13 0.00083 0.00018 -0.00093
Cu14 -0.00104 0.00220 0.00096
Cu15 -0.00158 0.00227 -0.00432
Cu16 -0.00685 0.01287 -0.00650
Cu17 -0.00085 0.00007 -0.00106
Cu18 -0.00064 -0.00208 0.00601
As1 0.00152 0.00038 -0.00112
As2 -0.00082 -0.00244 0.00504
As3 0.00215 -0.01639 0.00760
Ta1 0.01319 0.00383 -0.00502

Cu9 moved by 0.01500 0.00004 0.00004
O1 0.00121 0.00760 -0.00076
O2 0.03170 -0.00852 0.04456
O3 -0.00055 -0.00184 0.00154
O4 -0.00285 -0.00285 0.00074
O5 -0.00058 0.00204 -0.00215
O6 0.00107 -0.00303 0.00120
O7 -0.00169 0.00013 -0.00306
O8 -0.00024 0.00015 0.00079
O9 -0.00119 -0.00470 0.00031
O10 -0.00343 -0.00005 0.00813
O11 -0.00063 0.00103 0.00060
O12 0.00031 0.00363 -0.00183
O13 -0.00278 0.00224 0.00244
O14 -0.00004 -0.00163 -0.00123
O15 -0.00069 0.00205 -0.00251
O16 0.00402 -0.00085 0.00243
O17 -0.00127 -0.00074 0.00085
O18 0.00025 -0.00578 0.00196
O19 0.00023 -0.00207 0.00021
O20 0.00441 0.00007 -0.00569
O21 0.05667 -0.00971 0.04132
O22 0.00534 -0.00356 -0.00239
O23 -0.00031 -0.00131 -0.00079
O24 0.00134 -0.00394 0.00360
P1 -0.00294 -0.00140 -0.00216
V1 -0.01296 0.00847 0.00730
Cu1 0.00224 0.00060 0.00178
Cu2 -0.00185 -0.00090 0.00399
Cu3 -0.00071 0.00032 -0.00184
Cu4 0.00098 -0.00144 -0.00077
Cu5 -0.00043 -0.00018 0.00014
Cu6 0.00008 0.00041 0.00084
Cu7 0.01470 -0.00048 -0.01106
Cu8 0.00089 0.00070 -0.00479
Cu9 -0.13547 0.01220 -0.09030
Cu10 0.00008 -0.00228 -0.00033
Cu11 0.01362 -0.00076 0.00532
Cu12 -0.00022 0.00036 0.00158
Cu13 0.00239 -0.00645 0.00200
Cu14 -0.00103 0.00296 0.00053
Cu15 0.00066 0.00235 -0.00115
Cu16 -0.00032 -0.00291 0.00048
Cu17 -0.00146 -0.00059 -0.00052
Cu18 -0.00084 -0.00083 0.00022
As1 0.00298 0.00161 0.00147
As2 0.02432 0.00645 0.00729
As3 0.00517 0.02102 -0.00452
Ta1 -0.00019 -0.00763 -0.00573

Cu9 moved by -0.01500 -0.00004 -0.00004
O1 0.00106 0.00500 -0.00296
O2 -0.03405 0.00588 -0.04582
O3 -0.00207 -0.00244 0.00095
O4 0.00203 -0.00041 -0.00083
O5 0.00147 0.00200 -0.00144
O6 -0.00058 -0.00071 -0.00277
O7 -0.00141 -0.00075 -0.00029
O8 0.00367 0.00000 0.00104
O9 0.00084 0.00847 -0.00149
O10 -0.00414 -0.00139 0.00821
O11 -0.00029 0.00243 0.00181
O12 0.00025 0.00352 -0.00109
O13 -0.00459 0.00243 0.00373
O14 0.00240 -0.00271 -0.00202
O15 -0.00027 0.00154 -0.00187
O16 0.00208 0.00082 0.00153
O17 0.00193 0.00277 -0.00097
O18 0.00296 -0.00080 0.00060
O19 -0.00031 -0.00283 0.00012
O20 0.00261 0.00203 -0.00953
O21 -0.05699 0.01311 -0.03287
O22 0.00377 -0.00232 -0.00083
O23 -0.00360 0.00172 -0.00268
O24 -0.00055 0.00006 -0.00028
P1 -0.00309 0.00035 -0.00209
V1 0.01400 -0.00764 -0.00922
Cu1 0.00074 -0.00153 0.00036
Cu2 -0.00133 0.00368 0.00020
Cu3 -0.00211 0.00086 -0.00205
Cu4 0.00097 -0.00111 -0.00055
Cu5 -0.00009 -0.00110 -0.00081
Cu6 -0.00069 0.00062 0.00153
Cu7 -0.01510 -0.00186 0.01412
Cu8 -0.00192 0.00475 0.00253
Cu9 0.13393 -0.01185 0.09052
Cu10 -0.00042 -0.00138 -0.00089
Cu11 -0.01289 0.00088 -0.00472
Cu12 0.00148 -0.00112 -0.00339
Cu13 -0.00187 0.00598 -0.00199
Cu14 -0.00108 0.00152 0.00018
Cu15 -0.00059 0.00110 -0.00082
Cu16 0.00017 -0.00344 0.00140
Cu17 0.00032 0.00046 0.00053
Cu18 -0.00054 -0.00126 0.00164
As1 0.00013 -0.00127 -0.00116
As2 -0.02641 -0.00756 -0.00705
As3 -0.00133 -0.01739 0.00876
Ta1 0.00151 0.00087 0.00276

Cu9 moved by -0.00493 0.01416 -0.00009
O1 0.00077 0.00361 -0.00229
O2 -0.01196 0.00931 -0.01963
O3 -0.00066 -0.00075 0.00292
O4 0.00146 -0.00109 -0.00071
O5 0.00016 0.00199 -0.00246
O6 0.00033 -0.00189 -0.00196
O7 -0.00158 -0.00067 -0.00123
O8 0.00265 0.00013 0.00096
O9 -0.00182 0.00536 0.00119
O10 -0.00155 -0.00004 0.00774
O11 -0.00006 0.00185 0.00117
O12 0.00018 0.00351 -0.00110
O13 -0.00514 0.00267 0.00412
O14 0.00516 -0.00407 -0.00649
O15 -0.00005 0.00145 -0.00193
O16 0.00190 0.00062 -0.00049
O17 0.00111 0.00300 -0.00088
O18 0.00080 -0.00294 0.00132
O19 -0.00021 -0.00301 0.00167
O20 0.00441 0.00155 -0.01051
O21 -0.03056 0.01679 -0.02199
O22 0.00450 -0.00184 -0.00011
O23 -0.00249 0.00037 -0.00243
O24 0.00006 -0.00168 0.00180
P1 -0.00312 0.00096 -0.00260
V1 0.00480 -0.00255 0.00067
Cu1 0.00243 -0.00025 0.00177
Cu2 -0.00226 0.00265 0.00076
Cu3 -0.00133 0.00122 -0.00193
Cu4 0.00088 -0.00138 -0.00063
Cu5 -0.00161 0.00066 0.00050
Cu6 -0.00041 0.00058 0.00123
Cu7 -0.00549 -0.00066 0.00662
Cu8 -0.00100 0.00248 -0.00048
Cu9 0.05565 -0.04780 0.04420
Cu10 -0.00032 -0.00150 -0.00072
Cu11 -0.00386 -0.00019 -0.00032
Cu12 0.00103 -0.00119 -0.00171
Cu13 -0.00679 0.00775 -0.00577
Cu14 -0.00072 0.00229 0.00037
Cu15 -0.00013 0.00212 -0.00078
Cu16 0.00024 -0.00358 0.00072
Cu17 0.00493 0.00124 -0.00239
Cu18 -0.00064 -0.00090 0.00115
As1 0.00152 -0.00075 -0.00088
As2 -0.00999 -0.00562 0.00031
As3 0.00808 0.00054 -0.00294
Ta1 -0.00932 0.00962 0.01420

Cu9 moved by 0.00493 -0.01416 0.00009
O1 0.00148 0.00903 -0.00143
O2 0.01019 -0.01267 0.02088
O3 -0.00196 -0.00359 -0.00044
O4 -0.00230 -0.00220 0.00063
O5 0.00072 0.00202 -0.00113
O6 0.00030 -0.00191 0.00039
O7 -0.00152 0.00004 -0.00214
O8 0.00078 0.00001 0.00088
O9 0.00115 -0.00150 -0.00198
O10 -0.00604 -0.00144 0.00862
O11 -0.00088 0.00160 0.00123
O12 0.00040 0.00365 -0.00182
O13 -0.00224 0.00204 0.00203
O14 -0.00278 -0.00115 0.00331
O15 -0.00091 0.00215 -0.00246
O16 0.00420 -0.00068 0.00447
O17 -0.00042 -0.00100 0.00083
O18 0.00242 -0.00357 0.00124
O19 0.00013 -0.00188 -0.00138
O20 0.00263 0.00057 -0.00466
O21 0.02810 -0.01233 0.02735
O22 0.00462 -0.00403 -0.00301
O23 -0.00148 0.00007 -0.00107
O24 0.00074 -0.00216 0.00150
P1 -0.00293 -0.00203 -0.00162
V1 -0.00357 0.00342 -0.00251
Cu1 0.00056 -0.00069 0.00038
Cu2 -0.00091 0.00011 0.00344
Cu3 -0.00150 -0.00005 -0.00196
Cu4 0.00108 -0.00116 -0.00069
Cu5 0.00099 -0.00151 -0.00105
Cu6 -0.00021 0.00044 0.00115
Cu7 0.00606 -0.00179 -0.00448
Cu8 -0.00006 0.00301 -0.00170
Cu9 -0.05673 0.04881 -0.04339
Cu10 -0.00001 -0.00216 -0.00050
Cu11 0.00427 0.00033 0.00079
Cu12 0.00023 0.00045 -0.00006
Cu13 0.00745 -0.00833 0.00591
Cu14 -0.00139 0.00218 0.00034
Cu15 0.00020 0.00135 -0.00120
Cu16 -0.00040 -0.00276 0.00116
Cu17 -0.00622 -0.00142 0.00248
Cu18 -0.00075 -0.00120 0.00070
As1 0.00161 0.00114 0.00121
As2 0.00830 0.00475 0.00011
As3 -0.00428 0.00255 0.00719
Ta1 0.01086 -0.01654 -0.01753

Cu9 moved by -0.00369 -0.00564 0.01340
O1 0.00115 0.00855 -0.00110
O2 0.02307 -0.01453 0.06204
O3 -0.00061 -0.00372 0.00143
O4 0.00016 -0.00030 -0.00179
O5 0.00031 0.00267 -0.00244
O6 0.00005 -0.00158 0.00378
O7 -0.00196 0.00032 -0.00319
O8 -0.00058 -0.00054 -0.00013
O9 0.00111 0.00781 -0.00051
O10 -0.00486 -0.00162 0.00904
O11 -0.00038 0.00215 0.00116
O12 0.00017 0.00353 -0.00200
O13 -0.00366 0.00240 0.00259
O14 -0.00118 -0.00097 0.00107
O15 -0.00071 0.00172 -0.00290
O16 0.00405 -0.00175 0.00275
O17 -0.00162 -0.00093 0.00086
O18 0.00301 -0.00113 0.00162
O19 0.00004 -0.00236 -0.00104
O20 -0.00067 0.00025 -0.00245
O21 0.03941 -0.01038 0.04627
O22 0.00351 -0.00243 -0.00119
O23 -0.00085 -0.00161 -0.00113
O24 0.00041 0.00043 0.00013
P1 -0.00291 -0.00068 -0.00057
V1 -0.00354 0.01103 0.01069
Cu1 0.00100 -0.00034 0.00048
Cu2 -0.00061 -0.00138 0.00461
Cu3 -0.00175 0.00021 -0.00276
Cu4 0.00099 -0.00108 0.00003
Cu5 0.00054 -0.00179 -0.00037
Cu6 -0.00032 0.00024 0.00204
Cu7 -0.01566 -0.00124 0.00885
Cu8 -0.00164 0.00489 0.00229
Cu9 -0.05178 0.02708 -0.13424
Cu10 -0.00034 -0.00157 0.00033
Cu11 -0.00022 0.00121 -0.00580
Cu12 0.00024 0.00106 0.00228
Cu13 0.00417 -0.00603 0.00215
Cu14 -0.00114 0.00224 0.00089
Cu15 0.00031 0.00150 -0.00188
Cu16 -0.00026 -0.00315 0.00208
Cu17 -0.00256 -0.00051 0.00038
Cu18 -0.00043 -0.00162 0.00151
As1 0.00208 -0.00145 0.00197
As2 0.01575 0.00619 -0.00587
As3 -0.00432 -0.01725 0.00624
Ta1 0.00301 -0.00359 -0.00818

Cu9 moved by 0.00369 0.00564 -0.01340
O1 0.00111 0.00408 -0.00262
O2 -0.02744 0.01156 -0.06367
O3 -0.00203 -0.00070 0.00108
O4 -0.00099 -0.00296 0.00171
O5 0.00058 0.00135 -0.00113
O6 0.00057 -0.00219 -0.00527
O7 -0.00113 -0.00094 -0.00017
O8 0.00396 0.00070 0.00194
O9 -0.00137 -0.00408 -0.00045
O10 -0.00272 0.00017 0.00730
O11 -0.00053 0.00131 0.00125
O12 0.00040 0.00363 -0.00092
O13 -0.00371 0.00225 0.00357
O14 0.00356 -0.00339 -0.00437
O15 -0.00024 0.00187 -0.00148
O16 0.00205 0.00169 0.00120
O17 0.00228 0.00290 -0.00094
O18 0.00021 -0.00542 0.00092
O19 -0.00012 -0.00255 0.00137
O20 0.00764 0.00193 -0.01260
O21 -0.03986 0.01443 -0.04053
O22 0.00567 -0.00344 -0.00195
O23 -0.00308 0.00199 -0.00236
O24 0.00040 -0.00432 0.00316
P1 -0.00313 -0.00039 -0.00370
V1 0.00466 -0.00991 -0.01225
Cu1 0.00197 -0.00061 0.00164
Cu2 -0.00259 0.00415 -0.00041
Cu3 -0.00107 0.00096 -0.00113
Cu4 0.00096 -0.00147 -0.00136
Cu5 -0.00105 0.00045 -0.00033
Cu6 -0.00029 0.00078 0.00034
Cu7 0.01536 -0.00106 -0.00640
Cu8 0.00062 0.00055 -0.00453
Cu9 0.05189 -0.02716 0.13709
Cu10 0.00001 -0.00209 -0.00155
Cu11 0.00071 -0.00109 0.00633
Cu12 0.00102 -0.00182 -0.00409
Cu13 -0.00361 0.00554 -0.00214
Cu14 -0.00097 0.00224 -0.00018
Cu15 -0.00024 0.00196 -0.00010
Cu16 0.00010 -0.00320 -0.00020
Cu17 0.00139 0.00037 -0.00036
Cu18 -0.00096 -0.00048 0.00035
As1 0.00103 0.00180 -0.00166
As2 -0.01751 -0.00710 0.00634
As3 0.00815 0.02082 -0.00190
Ta1 -0.00165 -0.00315 0.00521

Cu10 moved by 0.01500 0.00004 0.00004
O1 0.00052 0.00600 -0.00379
O2 -0.00102 -0.00016 0.00028
O3 -0.00164 -0.00122 0.00051
O4 0.01432 -0.01201 -0.02316
O5 0.00168 0.00320 -0.00238
O6 -0.00031 -0.00209 -0.00034
O7 -0.00140 -0.00043 -0.00289
O8 0.00193 0.00057 0.00088
O9 -0.00033 0.00202 -0.00009
O10 -0.00178 0.00073 0.01004
O11 -0.00071 0.00262 0.00149
O12 0.00275 0.00144 0.00067
O13 -0.00394 0.00220 0.00354
O14 0.00044 -0.00160 -0.00106
O15 -0.00035 0.00247 -0.00230
O16 0.02498 -0.02513 -0.02239
O17 0.00035 0.00091 -0.00042
O18 0.00156 -0.00356 0.00227
O19 0.00014 -0.00326 0.00020
O20 0.00257 0.00003 -0.00884
O21 -0.00132 0.00191 0.00071
O22 0.00447 -0.00278 -0.00140
O23 -0.00885 0.00218 -0.00675
O24 0.00127 -0.00313 0.00290
P1 -0.00297 0.00416 -0.00568
V1 0.01532 -0.00433 0.01468
Cu1 0.00099 -0.00094 0.00136
Cu2 0.00033 -0.00076 0.00559
Cu3 -0.00159 0.00078 -0.00213
Cu4 0.00142 -0.00154 -0.00046
Cu5 -0.00001 -0.00065 -0.00018
Cu6 -0.00143 0.00574 -0.00117
Cu7 0.00242 -0.00108 -0.00121
Cu8 -0.00057 0.00338 -0.00055
Cu9 0.00006 0.00006 0.00055
Cu10 -0.05694 0.04094 0.04387
Cu11 -0.00041 0.00008 -0.00061
Cu12 0.00131 -0.00339 -0.00117
Cu13 0.00030 0.00003 0.00000
Cu14 0.00762 -0.00080 -0.00568
Cu15 -0.00014 0.00170 -0.00108
Cu16 0.00051 -0.00281 0.00116
Cu17 -0.00041 -0.00005 -0.00001
Cu18 -0.00075 -0.00212 0.00280
As1 0.00003 -0.00951 0.00040
As2 -0.00161 -0.00111 -0.00047
As3 0.00247 0.00205 0.00140
Ta1 -0.00130 -0.00076 0.00091

Cu10 moved by -0.01500 -0.00004 -0.00004
O1 0.00174 0.00643 -0.00008
O2 -0.00035 -0.00279 0.00154
O3 -0.00101 -0.00314 0.00204
O4 -0.01550 0.00814 0.02251
O5 -0.00086 0.00079 -0.00115
O6 0.00090 -0.00172 -0.00140
O7 -0.00170 -0.00019 -0.00032
O8 0.00162 -0.00042 0.00100
O9 -0.00040 0.00171 -0.00067
O10 -0.00574 -0.00217 0.00622
O11 -0.00018 0.00071 0.00087
O12 -0.00206 0.00578 -0.00359
O13 -0.00340 0.00249 0.00262
O14 0.00197 -0.00264 -0.00212
O15 -0.00057 0.00111 -0.00201
O16 -0.01850 0.02592 0.02756
O17 0.00035 0.00116 0.00031
O18 0.00167 -0.00298 0.00022
O19 -0.00019 -0.00160 0.00016
O20 0.00464 0.00214 -0.00609
O21 -0.00187 0.00196 0.00325
O22 0.00474 -0.00308 -0.00183
O23 0.00426 -0.00197 0.00325
O24 -0.00043 -0.00077 0.00040
P1 -0.00333 -0.00527 0.00129
V1 -0.01471 0.00540 -0.01645
Cu1 0.00201 0.00000 0.00079
Cu2 -0.00351 0.00344 -0.00131
Cu3 -0.00122 0.00039 -0.00174
Cu4 0.00054 -0.00100 -0.00090
Cu5 -0.00051 -0.00071 -0.00052
Cu6 0.00081 -0.00483 0.00358
Cu7 -0.00175 -0.00129 0.00324
Cu8 -0.00050 0.00208 -0.00164
Cu9 -0.00044 0.00021 0.00085
Cu10 0.05726 -0.04496 -0.04554
Cu11 0.00097 0.00004 0.00115
Cu12 0.00001 0.00252 -0.00067
Cu13 0.00024 -0.00053 0.00002
Cu14 -0.00981 0.00534 0.00652
Cu15 0.00022 0.00175 -0.00086
Cu16 -0.00067 -0.00355 0.00071
Cu17 -0.00078 -0.00007 0.00007
Cu18 -0.00024 0.00006 -0.00083
As1 0.00310 0.01038 -0.00029
As2 -0.00051 0.00010 0.00110
As3 0.00127 0.00130 0.00303
Ta1 0.00238 -0.00570 -0.00425

Cu10 moved by -0.00493 0.01416 -0.00009
O1 0.00067 0.00962 -0.00033
O2 -0.00057 -0.00415 0.00197
O3 -0.00037 -0.00071 0.00146
O4 -0.02124 0.03486 0.05267
O5 -0.00081 -0.00010 -0.00119
O6 0.00102 -0.00172 -0.00264
O7 -0.00262 -0.00021 0.00039
O8 0.00116 -0.00063 0.00032
O9 -0.00031 0.00152 -0.00062
O10 -0.00441 -0.00052 0.00916
O11 0.00013 -0.00002 0.00074
O12 -0.00505 -0.00047 -0.00025
O13 -0.00749 0.00287 0.00614
O14 0.00009 -0.00194 -0.00165
O15 -0.00308 0.00190 -0.00394
O16 -0.02956 0.06237 0.04558
O17 0.00093 0.00004 -0.00048
O18 0.00197 -0.00302 0.00155
O19 -0.00271 -0.00676 0.00079
O20 0.00408 0.00181 -0.00616
O21 -0.00268 0.00227 0.00230
O22 0.00472 -0.00299 -0.00195
O23 -0.00098 -0.00001 -0.00193
O24 0.00035 -0.00115 0.00095
P1 0.01530 0.00870 -0.00672
V1 -0.00251 -0.00237 -0.00414
Cu1 -0.00155 0.00035 -0.00259
Cu2 -0.00381 0.00810 -0.00578
Cu3 -0.00127 0.00034 -0.00281
Cu4 0.00137 -0.00050 -0.00060
Cu5 0.00033 -0.00078 -0.00088
Cu6 -0.00032 -0.00012 0.00075
Cu7 -0.00226 -0.00278 0.00329
Cu8 0.00023 0.00379 -0.00027
Cu9 -0.00070 0.00034 0.00098
Cu10 0.05981 -0.13150 -0.11169
Cu11 0.00140 -0.00064 0.00320
Cu12 -0.00460 0.01090 0.00396
Cu13 0.00106 0.00001 0.00022
Cu14 -0.00709 0.00162 0.00253
Cu15 0.00000 0.00154 -0.00099
Cu16 -0.00063 -0.00241 0.00132
Cu17 -0.00103 0.00017 -0.00043
Cu18 -0.00012 -0.00132 0.00080
As1 -0.00004 0.02675 0.00697
As2 -0.00047 0.00175 0.00148
As3 0.00121 0.00174 0.00209
Ta1 0.01246 -0.01654 0.00647

Cu10 moved by 0.00493 -0.01416 0.00009
O1 0.00159 0.00275 -0.00360
O2 -0.00079 0.00123 -0.00019
O3 -0.00225 -0.00365 0.00106
O4 0.02118 -0.03935 -0.05649
O5 0.00165 0.00406 -0.00240
O6 -0.00043 -0.00208 0.00092
O7 -0.00036 -0.00054 -0.00363
O8 0.00240 0.00079 0.00157
O9 -0.00042 0.00221 -0.00015
O10 -0.00310 -0.00091 0.00711
O11 -0.00102 0.00336 0.00161
O12 0.00561 0.00787 -0.00297
O13 0.00007 0.00181 0.00006
O14 0.00228 -0.00228 -0.00150
O15 0.00210 0.00167 -0.00045
O16 0.03419 -0.05938 -0.03684
O17 -0.00022 0.00205 0.00037
O18 0.00125 -0.00353 0.00097
O19 0.00260 0.00181 -0.00044
O20 0.00316 0.00037 -0.00880
O21 -0.00049 0.00161 0.00164
O22 0.00448 -0.00287 -0.00128
O23 -0.00310 0.00043 -0.00165
O24 0.00045 -0.00275 0.00235
P1 -0.02111 -0.00963 0.00234
V1 0.00330 0.00329 0.00275
Cu1 0.00448 -0.00126 0.00466
Cu2 0.00091 -0.00603 0.01070
Cu3 -0.00154 0.00083 -0.00107
Cu4 0.00059 -0.00205 -0.00075
Cu5 -0.00085 -0.00058 0.00018
Cu6 -0.00031 0.00119 0.00159
Cu7 0.00297 0.00040 -0.00125
Cu8 -0.00128 0.00167 -0.00192
Cu9 0.00032 -0.00007 0.00043
Cu10 -0.05965 0.12651 0.10971
Cu11 -0.00086 0.00076 -0.00269
Cu12 0.00579 -0.01151 -0.00568
Cu13 -0.00051 -0.00050 -0.00020
Cu14 0.00502 0.00283 -0.00184
Cu15 0.00007 0.00190 -0.00097
Cu16 0.00048 -0.00392 0.00055
Cu17 -0.00015 -0.00028 0.00047
Cu18 -0.00117 -0.00076 0.00108
As1 0.00309 -0.02633 -0.00700
As2 -0.00168 -0.00281 -0.00086
As3 0.00254 0.00163 0.00233
Ta1 -0.01128 0.01001 -0.00984

Cu10 moved by -0.00369 -0.00564 0.01340
O1 0.00234 0.00142 0.00248
O2 0.00025 -0.00003 -0.00157
O3 -0.00179 -0.00358 0.00201
O4 -0.02131 0.02160 0.06177
O5 -0.00007 0.00011 -0.00097
O6 0.00122 -0.00210 -0.00262
O7 -0.00119 -0.00054 0.00249
O8 0.00217 0.00050 0.00090
O9 -0.00029 0.00153 -0.00068
O10 -0.00440 -0.00043 0.00889
O11 -0.00026 -0.00070 0.00022
O12 0.00475 0.00844 -0.00269
O13 -0.00001 0.00254 0.00048
O14 -0.00184 -0.00101 -0.00058
O15 0.00230 0.00164 0.00039
O16 -0.02097 0.03707 0.04352
O17 0.00102 0.00117 -0.00080
O18 0.00137 -0.00319 0.00015
O19 0.00251 0.00195 0.00033
O20 0.00495 0.00189 -0.00634
O21 -0.00309 0.00248 0.00339
O22 0.00465 -0.00319 -0.00212
O23 0.00187 -0.00150 0.00191
O24 0.00028 -0.00223 0.00158
P1 -0.02107 -0.01165 0.00066
V1 -0.00208 0.00294 -0.00914
Cu1 0.00465 -0.00091 0.00447
Cu2 0.00122 -0.00713 0.00672
Cu3 -0.00130 0.00052 -0.00046
Cu4 0.00040 -0.00122 -0.00146
Cu5 -0.00113 -0.00060 0.00008
Cu6 -0.00013 -0.00170 0.00152
Cu7 -0.00331 -0.00122 0.00389
Cu8 -0.00037 0.00222 -0.00185
Cu9 0.00017 0.00007 0.00165
Cu10 0.03787 -0.05797 -0.13313
Cu11 0.00197 0.00009 0.00385
Cu12 0.00251 -0.00146 -0.00682
Cu13 0.00004 -0.00043 0.00045
Cu14 -0.00722 0.00372 0.00287
Cu15 0.00009 0.00181 -0.00028
Cu16 -0.00018 -0.00383 -0.00006
Cu17 -0.00061 -0.00015 0.00093
Cu18 -0.00186 -0.00029 0.00069
As1 0.00223 0.01577 -0.00651
As2 -0.00320 -0.00088 0.00218
As3 0.00191 0.00174 0.00375
Ta1 0.01491 -0.00327 0.01386

Cu10 moved by 0.00369 0.00564 -0.01340
O1 -0.00001 0.01083 -0.00626
O2 -0.00160 -0.00288 0.00337
O3 -0.00084 -0.00079 0.00051
O4 0.02135 -0.02778 -0.06482
O5 0.00087 0.00381 -0.00257
O6 -0.00063 -0.00168 0.00088
O7 -0.00186 -0.00010 -0.00559
O8 0.00138 -0.00033 0.00098
O9 -0.00044 0.00221 -0.00009
O10 -0.00318 -0.00102 0.00740
O11 -0.00060 0.00399 0.00211
O12 -0.00424 -0.00099 -0.00031
O13 -0.00743 0.00215 0.00572
O14 0.00415 -0.00322 -0.00257
O15 -0.00330 0.00194 -0.00475
O16 0.02652 -0.03469 -0.03829
O17 -0.00032 0.00093 0.00070
O18 0.00184 -0.00337 0.00237
O19 -0.00262 -0.00691 0.00002
O20 0.00234 0.00029 -0.00862
O21 -0.00011 0.00140 0.00055
O22 0.00455 -0.00268 -0.00111
O23 -0.00593 0.00189 -0.00549
O24 0.00050 -0.00165 0.00171
P1 0.01527 0.01078 -0.00501
V1 0.00284 -0.00197 0.00771
Cu1 -0.00174 0.00000 -0.00239
Cu2 -0.00416 0.00928 -0.00226
Cu3 -0.00151 0.00065 -0.00342
Cu4 0.00157 -0.00132 0.00010
Cu5 0.00061 -0.00076 -0.00079
Cu6 -0.00050 0.00273 0.00081
Cu7 0.00401 -0.00118 -0.00183
Cu8 -0.00069 0.00324 -0.00035
Cu9 -0.00054 0.00020 -0.00025
Cu10 -0.03881 0.05474 0.13321
Cu11 -0.00143 0.00002 -0.00334
Cu12 -0.00124 0.00065 0.00506
Cu13 0.00052 -0.00005 -0.00043
Cu14 0.00513 0.00076 -0.00218
Cu15 -0.00001 0.00164 -0.00168
Cu16 0.00002 -0.00251 0.00192
Cu17 -0.00057 0.00004 -0.00089
Cu18 0.00053 -0.00180 0.00116
As1 0.00085 -0.01494 0.00666
As2 0.00106 -0.00019 -0.00156
As3 0.00183 0.00161 0.00068
Ta1 -0.01346 -0.00301 -0.01679

Cu11 moved by 0.01500 0.00004 0.00004
O1 0.00055 0.00519 -0.00157
O2 -0.00382 -0.00091 0.00397
O3 -0.00123 -0.00274 0.00164
O4 -0.00066 0.00221 0.00162
O5 0.00141 0.00310 -0.00243
O6 0.06240 0.00873 -0.01421
O7 -0.00156 0.00040 -0.00195
O8 0.00142 0.00089 0.00348
O9 -0.00094 0.00491 0.00331
O10 -0.00450 -0.00162 0.00744
O11 0.00127 0.00256 0.00211
O12 -0.00011 0.00286 -0.00160
O13 -0.00379 0.00093 0.00246
O14 0.00170 -0.00362 -0.00245
O15 -0.00060 0.00202 -0.00245
O16 0.00250 0.00047 0.00194
O17 -0.00021 0.00345 0.00189
O18 0.00308 -0.00206 0.00057
O19 -0.00041 -0.00338 -0.00006
O20 0.00380 0.00141 -0.00637
O21 0.06655 0.01354 -0.01873
O22 0.00552 -0.00184 -0.00113
O23 -0.00200 0.00087 -0.00208
O24 0.00014 -0.00066 0.00046
P1 -0.00260 0.00121 -0.00082
V1 0.00996 -0.00720 -0.01671
Cu1 0.00171 -0.00151 0.00082
Cu2 -0.00122 0.00181 0.00185
Cu3 -0.00234 0.00486 -0.00195
Cu4 0.00100 -0.00164 -0.00074
Cu5 0.00068 -0.00049 -0.00049
Cu6 -0.00058 0.00095 0.00104
Cu7 0.01048 0.00015 0.00398
Cu8 -0.00179 0.00394 0.00136
Cu9 0.01291 0.00047 0.00392
Cu10 -0.00087 -0.00086 0.00152
Cu11 -0.16933 -0.00847 0.03995
Cu12 0.00082 -0.00060 -0.00110
Cu13 -0.00055 0.00591 -0.00024
Cu14 -0.00102 0.00195 0.00008
Cu15 -0.00082 0.00092 -0.00101
Cu16 0.00008 -0.00304 0.00114
Cu17 0.00024 0.00010 0.00064
Cu18 -0.00068 -0.00130 0.00138
As1 0.00021 -0.01112 0.00343
As2 0.01091 -0.01016 -0.02066
As3 0.00034 -0.01129 0.00723
Ta1 0.00192 -0.00127 -0.00045

Cu11 moved by -0.01500 -0.00004 -0.00004
O1 0.00171 0.00742 -0.00215
O2 0.00260 -0.00206 -0.00219
O3 -0.00140 -0.00153 0.00088
O4 -0.00015 -0.00558 -0.00132
O5 -0.00055 0.00094 -0.00116
O6 -0.05602 -0.01173 0.01001
O7 -0.00152 -0.00105 -0.00137
O8 0.00210 -0.00073 -0.00165
O9 0.00018 -0.00106 -0.00455
O10 -0.00310 0.00017 0.00892
O11 -0.00220 0.00090 0.00032
O12 0.00067 0.00429 -0.00134
O13 -0.00359 0.00375 0.00371
O14 0.00069 -0.00062 -0.00079
O15 -0.00036 0.00158 -0.00192
O16 0.00360 -0.00049 0.00202
O17 0.00093 -0.00142 -0.00199
O18 0.00014 -0.00449 0.00197
O19 0.00033 -0.00152 0.00038
O20 0.00339 0.00076 -0.00859
O21 -0.07702 -0.01053 0.02676
O22 0.00369 -0.00402 -0.00208
O23 -0.00192 -0.00042 -0.00145
O24 0.00066 -0.00323 0.00286
P1 -0.00343 -0.00227 -0.00346
V1 -0.00929 0.00809 0.01524
Cu1 0.00125 0.00061 0.00131
Cu2 -0.00196 0.00099 0.00232
Cu3 -0.00048 -0.00362 -0.00195
Cu4 0.00095 -0.00091 -0.00060
Cu5 -0.00120 -0.00088 -0.00021
Cu6 -0.00003 0.00009 0.00134
Cu7 -0.00956 -0.00249 -0.00192
Cu8 0.00075 0.00154 -0.00357
Cu9 -0.01360 -0.00019 -0.00259
Cu10 0.00053 -0.00281 -0.00274
Cu11 0.17114 0.00878 -0.04062
Cu12 0.00045 -0.00016 -0.00074
Cu13 0.00109 -0.00656 0.00030
Cu14 -0.00109 0.00252 0.00063
Cu15 0.00090 0.00251 -0.00099
Cu16 -0.00023 -0.00330 0.00073
Cu17 -0.00141 -0.00021 -0.00059
Cu18 -0.00069 -0.00079 0.00045
As1 0.00291 0.01145 -0.00305
As2 -0.01280 0.00912 0.02101
As3 0.00343 0.01471 -0.00293
Ta1 -0.00049 -0.00558 -0.00261

Cu11 moved by -0.00493 0.01416 -0.00009
O1 0.00046 0.00616 -0.00152
O2 0.00055 -0.00179 -0.00003
O3 -0.00167 -0.00076 0.00159
O4 -0.00168 -0.00402 -0.00188
O5 0.00012 0.00257 -0.00371
O6 -0.00879 0.00079 0.00168
O7 -0.00119 -0.00128 -0.00107
O8 0.00150 -0.00002 -0.00006
O9 -0.00162 0.00047 -0.00409
O10 -0.00409 0.00041 0.00949
O11 -0.00278 0.00083 0.00043
O12 -0.00020 0.00464 -0.00026
O13 -0.00436 0.00257 0.00357
O14 0.00149 -0.00157 -0.00079
O15 -0.00073 0.00156 -0.00260
O16 0.00313 0.00014 0.00142
O17 0.00001 0.00041 0.00000
O18 0.00115 -0.00351 0.00039
O19 -0.00083 -0.00275 0.00059
O20 0.00369 0.00115 -0.00781
O21 -0.01642 0.00374 0.00615
O22 0.00302 -0.00379 -0.00201
O23 -0.00232 0.00007 -0.00160
O24 0.00095 -0.00296 0.00279
P1 -0.00112 0.00025 -0.00204
V1 -0.00247 0.00164 0.00470
Cu1 0.00121 -0.00018 0.00017
Cu2 -0.00183 0.00116 0.00216
Cu3 -0.00123 -0.00142 -0.00175
Cu4 0.00091 -0.00112 -0.00068
Cu5 -0.00047 -0.00011 -0.00030
Cu6 -0.00008 0.00037 0.00067
Cu7 -0.00331 -0.00220 0.00043
Cu8 0.00013 0.00167 -0.00237
Cu9 -0.00533 -0.00051 0.00045
Cu10 0.00008 -0.00286 -0.00161
Cu11 0.04788 -0.01745 0.00032
Cu12 0.00060 -0.00013 -0.00063
Cu13 -0.00003 -0.00116 -0.00008
Cu14 -0.00115 0.00253 0.00043
Cu15 0.00066 0.00078 -0.00316
Cu16 -0.00013 -0.00336 0.00085
Cu17 -0.00071 0.00060 -0.00023
Cu18 -0.00050 -0.00095 0.00080
As1 0.00086 0.00893 -0.00277
As2 -0.00617 0.00303 0.00704
As3 0.00029 0.01092 -0.00259
Ta1 0.00253 -0.00349 -0.00044

Cu11 moved by 0.00493 -0.01416 0.00009
O1 0.00179 0.00646 -0.00219
O2 -0.00180 -0.00120 0.00178
O3 -0.00100 -0.00355 0.00096
O4 0.00085 0.00074 0.00190
O5 0.00070 0.00140 0.00017
O6 0.00961 -0.00453 -0.00360
O7 -0.00191 0.00064 -0.00228
O8 0.00206 0.00016 0.00191
O9 0.00087 0.00325 0.00322
O10 -0.00348 -0.00189 0.00682
O11 0.00197 0.00250 0.00197
O12 0.00073 0.00253 -0.00265
O13 -0.00303 0.00213 0.00260
O14 0.00091 -0.00270 -0.00247
O15 -0.00024 0.00205 -0.00178
O16 0.00299 -0.00018 0.00256
O17 0.00073 0.00163 -0.00014
O18 0.00211 -0.00299 0.00211
O19 0.00076 -0.00214 -0.00027
O20 0.00355 0.00103 -0.00717
O21 0.01294 0.00001 -0.00190
O22 0.00609 -0.00193 -0.00118
O23 -0.00162 0.00039 -0.00195
O24 -0.00014 -0.00092 0.00052
P1 -0.00488 -0.00132 -0.00224
V1 0.00326 -0.00083 -0.00638
Cu1 0.00165 -0.00032 0.00208
Cu2 -0.00135 0.00163 0.00203
Cu3 -0.00158 0.00252 -0.00216
Cu4 0.00104 -0.00142 -0.00065
Cu5 -0.00005 -0.00127 -0.00041
Cu6 -0.00053 0.00067 0.00170
Cu7 0.00401 -0.00015 0.00154
Cu8 -0.00117 0.00380 0.00020
Cu9 0.00499 0.00077 0.00098
Cu10 -0.00043 -0.00080 0.00035
Cu11 -0.04740 0.01756 0.00015
Cu12 0.00067 -0.00063 -0.00120
Cu13 0.00055 0.00068 0.00016
Cu14 -0.00096 0.00194 0.00029
Cu15 -0.00050 0.00239 0.00111
Cu16 -0.00003 -0.00298 0.00103
Cu17 -0.00046 -0.00071 0.00027
Cu18 -0.00088 -0.00114 0.00104
As1 0.00223 -0.00846 0.00310
As2 0.00399 -0.00386 -0.00622
As3 0.00348 -0.00767 0.00691
Ta1 -0.00112 -0.00330 -0.00261

Cu11 moved by -0.00369 -0.00564 0.01340
O1 0.00175 0.00668 -0.00270
O2 -0.00011 -0.00160 -0.00092
O3 -0.00144 -0.00254 0.00097
O4 0.00090 0.00425 -0.00107
O5 0.00116 0.00324 -0.00029
O6 -0.03261 -0.00816 0.01386
O7 -0.00276 0.00288 -0.00382
O8 0.00340 -0.00057 -0.00134
O9 0.00226 0.00760 0.00267
O10 -0.00431 -0.00136 0.00904
O11 -0.00074 0.00319 0.00248
O12 -0.00023 0.00292 -0.00134
O13 -0.00371 0.00287 0.00334
O14 0.00123 -0.00167 -0.00126
O15 -0.00076 0.00171 -0.00233
O16 0.00313 -0.00086 0.00189
O17 0.00070 -0.00068 -0.00112
O18 0.00230 -0.00107 0.00218
O19 0.00016 -0.00238 -0.00031
O20 0.00178 0.00063 -0.00798
O21 -0.04709 -0.00726 0.02348
O22 0.00454 -0.00155 -0.00001
O23 -0.00033 -0.00073 -0.00169
O24 -0.00074 0.00063 -0.00019
P1 -0.00152 0.00000 -0.00211
V1 -0.00890 0.00793 0.00892
Cu1 0.00116 0.00003 0.00138
Cu2 -0.00122 0.00097 0.00302
Cu3 -0.00142 -0.00207 -0.00297
Cu4 0.00095 -0.00125 0.00023
Cu5 -0.00002 -0.00110 -0.00094
Cu6 -0.00070 0.00011 0.00314
Cu7 0.00268 -0.00013 -0.00388
Cu8 -0.00100 0.00519 0.00321
Cu9 0.00133 0.00128 -0.00478
Cu10 -0.00082 0.00077 0.00343
Cu11 0.08209 0.02258 -0.06570
Cu12 0.00076 -0.00048 -0.00004
Cu13 0.00025 -0.00497 -0.00065
Cu14 -0.00103 0.00192 0.00119
Cu15 0.00027 0.00181 -0.00109
Cu16 0.00021 -0.00317 0.00161
Cu17 -0.00037 -0.00038 -0.00075
Cu18 -0.00040 -0.00132 0.00152
As1 0.00442 -0.01893 0.00401
As2 -0.01209 0.00520 0.01318
As3 0.00598 -0.01812 0.00613
Ta1 0.00089 -0.00203 -0.00157

Cu11 moved by 0.00369 0.00564 -0.01340
O1 0.00051 0.00592 -0.00106
O2 -0.00115 -0.00137 0.00262
O3 -0.00118 -0.00181 0.00155
O4 -0.00147 -0.00751 0.00111
O5 -0.00028 0.00077 -0.00321
O6 0.03587 0.00434 -0.01594
O7 -0.00037 -0.00344 0.00045
O8 0.00011 0.00075 0.00319
O9 -0.00352 -0.00385 -0.00387
O10 -0.00327 -0.00008 0.00732
O11 -0.00023 0.00032 -0.00005
O12 0.00077 0.00422 -0.00158
O13 -0.00368 0.00184 0.00286
O14 0.00120 -0.00260 -0.00202
O15 -0.00020 0.00190 -0.00203
O16 0.00298 0.00083 0.00207
O17 0.00001 0.00270 0.00099
O18 0.00091 -0.00548 0.00028
O19 -0.00025 -0.00250 0.00066
O20 0.00538 0.00151 -0.00693
O21 0.04001 0.01123 -0.01844
O22 0.00467 -0.00433 -0.00321
O23 -0.00353 0.00114 -0.00178
O24 0.00156 -0.00457 0.00351
P1 -0.00449 -0.00108 -0.00223
V1 0.00955 -0.00698 -0.01076
Cu1 0.00180 -0.00095 0.00077
Cu2 -0.00196 0.00182 0.00119
Cu3 -0.00138 0.00325 -0.00091
Cu4 0.00100 -0.00131 -0.00156
Cu5 -0.00051 -0.00028 0.00023
Cu6 0.00009 0.00092 -0.00077
Cu7 -0.00191 -0.00221 0.00581
Cu8 -0.00004 0.00024 -0.00546
Cu9 -0.00175 -0.00100 0.00625
Cu10 0.00046 -0.00437 -0.00461
Cu11 -0.08022 -0.02238 0.06597
Cu12 0.00051 -0.00029 -0.00179
Cu13 0.00026 0.00438 0.00068
Cu14 -0.00108 0.00256 -0.00046
Cu15 -0.00017 0.00162 -0.00090
Cu16 -0.00036 -0.00315 0.00026
Cu17 -0.00079 0.00028 0.00078
Cu18 -0.00098 -0.00077 0.00031
As1 -0.00124 0.01898 -0.00368
As2 0.01013 -0.00615 -0.01240
As3 -0.00231 0.02172 -0.00175
Ta1 0.00051 -0.00478 -0.00141

Cu12 moved by 0.01500 0.00004 0.00004
O1 0.00102 0.00677 -0.00188
O2 -0.00241 -0.00245 -0.00014
O3 -0.00010 -0.00206 0.00296
O4 -0.00116 -0.00043 -0.00121
O5 -0.00022 0.00137 -0.00177
O6 -0.00057 -0.00183 -0.00038
O7 0.00374 -0.01035 0.00184
O8 0.00284 -0.00254 0.00009
O9 0.00067 0.00204 0.00074
O10 -0.00379 -0.00035 0.00819
O11 -0.00045 0.00133 0.00012
O12 -0.00167 0.00189 -0.00399
O13 -0.00613 0.00253 0.00500
O14 0.00083 -0.00237 -0.00128
O15 -0.00232 0.00053 -0.00438
O16 0.01096 -0.02028 0.00922
O17 0.00089 0.00114 -0.00144
O18 0.00173 -0.00379 0.00149
O19 -0.00039 -0.00373 -0.00058
O20 0.00336 0.00026 -0.00743
O21 -0.00161 0.00189 0.00147
O22 0.00443 -0.00302 -0.00200
O23 -0.00159 -0.00021 -0.00115
O24 0.00099 -0.00176 0.00200
P1 0.01004 0.00236 -0.00663
V1 0.00060 0.00367 0.00054
Cu1 -0.00036 -0.00049 -0.00062
Cu2 -0.00133 -0.00182 0.00104
Cu3 -0.00148 0.00044 -0.00224
Cu4 0.00595 -0.00100 -0.00103
Cu5 0.00017 -0.00059 -0.00028
Cu6 0.00047 0.00064 0.00095
Cu7 0.00030 -0.00156 0.00109
Cu8 -0.00194 0.00239 -0.00201
Cu9 -0.00103 0.00025 0.00009
Cu10 0.00048 -0.00705 -0.00053
Cu11 0.00044 0.00010 0.00044
Cu12 -0.03593 0.04515 -0.00890
Cu13 0.00074 -0.00014 0.00003
Cu14 -0.00179 0.00202 0.00015
Cu15 0.00021 0.00173 -0.00095
Cu16 -0.00167 -0.00345 0.00134
Cu17 -0.00091 0.00016 -0.00057
Cu18 -0.00010 -0.00104 0.00107
As1 0.00762 -0.00390 0.00789
As2 0.00448 0.00108 -0.00230
As3 0.00176 0.00309 0.00287
Ta1 0.00420 -0.00665 0.00310

Cu12 moved by -0.01500 -0.00004 -0.00004
O1 0.00124 0.00577 -0.00184
O2 0.00104 -0.00056 0.00193
O3 -0.00253 -0.00227 -0.00044
O4 0.00025 -0.00274 0.00106
O5 0.00104 0.00268 -0.00183
O6 0.00116 -0.00198 -0.00135
O7 -0.00687 0.00998 -0.00540
O8 0.00056 0.00272 0.00175
O9 -0.00138 0.00168 -0.00150
O10 -0.00371 -0.00110 0.00814
O11 -0.00049 0.00213 0.00226
O12 0.00222 0.00527 0.00097
O13 -0.00125 0.00216 0.00120
O14 0.00157 -0.00187 -0.00194
O15 0.00153 0.00303 0.00001
O16 -0.00506 0.01977 -0.00498
O17 -0.00020 0.00088 0.00136
O18 0.00148 -0.00276 0.00101
O19 0.00034 -0.00113 0.00090
O20 0.00390 0.00191 -0.00754
O21 -0.00158 0.00200 0.00250
O22 0.00477 -0.00284 -0.00122
O23 -0.00237 0.00063 -0.00243
O24 -0.00017 -0.00211 0.00128
P1 -0.01613 -0.00343 0.00221
V1 0.00011 -0.00270 -0.00199
Cu1 0.00334 -0.00043 0.00275
Cu2 -0.00183 0.00459 0.00308
Cu3 -0.00133 0.00073 -0.00164
Cu4 -0.00486 -0.00163 -0.00052
Cu5 -0.00069 -0.00077 -0.00044
Cu6 -0.00108 0.00042 0.00141
Cu7 0.00042 -0.00081 0.00094
Cu8 0.00109 0.00307 -0.00012
Cu9 0.00065 0.00001 0.00129
Cu10 -0.00084 0.00341 -0.00065
Cu11 0.00008 0.00004 0.00004
Cu12 0.03805 -0.04578 0.00739
Cu13 -0.00019 -0.00035 0.00000
Cu14 -0.00028 0.00247 0.00060
Cu15 -0.00014 0.00172 -0.00100
Cu16 0.00145 -0.00289 0.00052
Cu17 -0.00027 -0.00027 0.00061
Cu18 -0.00130 -0.00108 0.00077
As1 -0.00428 0.00431 -0.00739
As2 -0.00651 -0.00211 0.00300
As3 0.00197 0.00030 0.00156
Ta1 -0.00298 -0.00009 -0.00629

Cu12 moved by -0.00493 0.01416 -0.00009
O1 0.00091 0.00410 -0.00151
O2 0.00289 -0.00195 0.00067
O3 -0.00199 -0.00406 0.00076
O4 0.00123 -0.00423 0.00295
O5 0.00271 0.00200 0.00003
O6 0.00109 -0.00182 -0.00131
O7 -0.01485 0.07720 -0.02177
O8 0.00137 0.00193 0.00170
O9 -0.00094 0.00113 -0.00131
O10 -0.00264 -0.00023 0.00833
O11 0.00042 0.00163 0.00367
O12 0.00299 0.00440 0.00153
O13 -0.00080 0.00254 0.00111
O14 0.00156 -0.00152 -0.00064
O15 0.00109 0.00306 -0.00041
O16 -0.01296 0.07980 -0.02649
O17 0.00081 0.00231 -0.00072
O18 0.00087 -0.00382 0.00088
O19 0.00090 0.00060 -0.00044
O20 0.00282 0.00035 -0.00734
O21 -0.00097 0.00179 0.00185
O22 0.00467 -0.00301 -0.00174
O23 -0.00334 -0.00058 -0.00258
O24 -0.00098 -0.00203 0.00099
P1 -0.01612 -0.00785 0.00131
V1 0.00172 0.00268 0.00062
Cu1 0.00327 -0.00103 0.00398
Cu2 -0.00365 0.01040 0.00539
Cu3 -0.00137 0.00083 -0.00153
Cu4 -0.00107 -0.00228 -0.00121
Cu5 -0.00072 -0.00076 0.00002
Cu6 -0.00042 0.00133 0.00167
Cu7 0.00060 -0.00065 0.00080
Cu8 -0.00100 0.00243 -0.00148
Cu9 0.00077 -0.00048 0.00236
Cu10 -0.00317 0.00998 0.00178
Cu11 -0.00001 0.00023 0.00008
Cu12 0.05601 -0.18848 0.05683
Cu13 -0.00013 -0.00016 -0.00020
Cu14 0.00379 0.00327 -0.00004
Cu15 -0.00020 0.00176 -0.00124
Cu16 0.00463 -0.00263 0.00072
Cu17 0.00007 -0.00008 -0.00015
Cu18 -0.00066 -0.00010 0.00074
As1 -0.01262 0.00890 -0.02063
As2 -0.00916 -0.00469 0.00380
As3 0.00329 0.00263 0.00353
Ta1 -0.01073 0.00514 -0.01534

Cu12 moved by 0.00493 -0.01416 0.00009
O1 0.00134 0.00840 -0.00218
O2 -0.00429 -0.00108 0.00133
O3 -0.00063 -0.00034 0.00178
O4 -0.00213 0.00109 -0.00309
O5 -0.00189 0.00202 -0.00360
O6 -0.00050 -0.00199 -0.00040
O7 0.01032 -0.07091 0.01533
O8 0.00218 -0.00179 0.00022
O9 0.00019 0.00259 0.00052
O10 -0.00484 -0.00120 0.00799
O11 -0.00133 0.00181 -0.00131
O12 -0.00230 0.00283 -0.00482
O13 -0.00659 0.00214 0.00509
O14 0.00082 -0.00270 -0.00256
O15 -0.00206 0.00056 -0.00396
O16 0.02089 -0.08768 0.03489
O17 -0.00009 -0.00023 0.00060
O18 0.00235 -0.00273 0.00164
O19 -0.00099 -0.00550 0.00079
O20 0.00443 0.00182 -0.00764
O21 -0.00219 0.00210 0.00209
O22 0.00453 -0.00286 -0.00148
O23 -0.00059 0.00101 -0.00098
O24 0.00178 -0.00184 0.00230
P1 0.01013 0.00683 -0.00570
V1 -0.00107 -0.00166 -0.00209
Cu1 -0.00030 0.00011 -0.00187
Cu2 0.00043 -0.00740 -0.00117
Cu3 -0.00144 0.00035 -0.00235
Cu4 0.00300 -0.00028 -0.00016
Cu5 0.00020 -0.00061 -0.00073
Cu6 -0.00019 -0.00030 0.00069
Cu7 0.00013 -0.00172 0.00123
Cu8 -0.00003 0.00302 -0.00070
Cu9 -0.00115 0.00074 -0.00095
Cu10 0.00291 -0.01390 -0.00306
Cu11 0.00053 -0.00010 0.00039
Cu12 -0.05508 0.18844 -0.05954
Cu13 0.00069 -0.00033 0.00023
Cu14 -0.00599 0.00117 0.00077
Cu15 0.00026 0.00168 -0.00073
Cu16 -0.00471 -0.00367 0.00113
Cu17 -0.00125 -0.00003 0.00019
Cu18 -0.00072 -0.00199 0.00111
As1 0.01564 -0.00830 0.02066
As2 0.00698 0.00364 -0.00310
As3 0.00046 0.00075 0.00090
Ta1 0.01211 -0.01201 0.01235

Cu12 moved by -0.00369 -0.00564 0.01340
O1 0.00186 0.00617 -0.00240
O2 0.00472 0.00071 -0.00168
O3 -0.00187 -0.00316 0.00194
O4 -0.00092 -0.00095 -0.00161
O5 -0.00104 0.00206 -0.00273
O6 0.00339 -0.00204 -0.00296
O7 0.00596 -0.04449 0.01765
O8 0.00267 0.00048 0.00189
O9 -0.00072 0.00128 0.00001
O10 -0.00455 -0.00120 0.00815
O11 -0.00151 0.00280 -0.00085
O12 0.00454 0.00746 -0.00075
O13 0.00154 0.00197 -0.00043
O14 0.00059 -0.00143 -0.00328
O15 0.00261 0.00180 0.00054
O16 0.01246 -0.05570 0.02966
O17 0.00151 0.00188 0.00109
O18 0.00168 -0.00303 0.00063
O19 0.00215 0.00004 0.00088
O20 0.00398 0.00159 -0.00788
O21 -0.00208 0.00181 0.00222
O22 0.00440 -0.00320 -0.00163
O23 -0.00144 0.00105 -0.00138
O24 0.00069 -0.00222 0.00195
P1 -0.02495 -0.00513 0.00096
V1 0.00089 0.00127 -0.00154
Cu1 0.00445 0.00022 0.00552
Cu2 -0.00167 0.00346 -0.00303
Cu3 -0.00177 0.00087 -0.00075
Cu4 0.00036 -0.00119 -0.00071
Cu5 -0.00073 -0.00054 0.00039
Cu6 -0.00086 0.00054 0.00041
Cu7 -0.00020 -0.00088 0.00175
Cu8 -0.00037 0.00254 -0.00114
Cu9 0.00198 0.00034 0.00409
Cu10 0.00058 -0.00017 -0.00568
Cu11 0.00014 0.00021 0.00115
Cu12 -0.01500 0.10985 -0.07268
Cu13 -0.00015 -0.00051 0.00082
Cu14 -0.00471 0.00078 -0.00005
Cu15 -0.00007 0.00163 0.00006
Cu16 -0.00315 -0.00442 -0.00024
Cu17 -0.00083 -0.00076 0.00208
Cu18 -0.00130 -0.00084 0.00032
As1 0.01115 -0.00888 0.01317
As2 -0.01774 -0.00354 0.00451
As3 0.00233 0.00309 0.00249
Ta1 0.01098 -0.01162 0.00909

Cu12 moved by 0.00369 0.00564 -0.01340
O1 0.00039 0.00632 -0.00125
O2 -0.00608 -0.00351 0.00349
O3 -0.00075 -0.00120 0.00060
O4 0.00003 -0.00223 0.00141
O5 0.00186 0.00195 -0.00086
O6 -0.00273 -0.00176 0.00121
O7 -0.01021 0.04705 -0.02149
O8 0.00095 -0.00036 -0.00001
O9 -0.00002 0.00242 -0.00080
O10 -0.00298 -0.00023 0.00818
O11 0.00062 0.00064 0.00322
O12 -0.00383 -0.00063 -0.00237
O13 -0.00901 0.00271 0.00665
O14 0.00175 -0.00276 0.00011
O15 -0.00361 0.00181 -0.00491
O16 -0.00481 0.05145 -0.02456
O17 -0.00082 0.00021 -0.00112
O18 0.00155 -0.00352 0.00190
O19 -0.00223 -0.00497 -0.00060
O20 0.00327 0.00059 -0.00712
O21 -0.00110 0.00208 0.00172
O22 0.00480 -0.00267 -0.00158
O23 -0.00254 -0.00060 -0.00222
O24 0.00013 -0.00166 0.00137
P1 0.01919 0.00410 -0.00528
V1 -0.00018 -0.00027 0.00013
Cu1 -0.00152 -0.00116 -0.00345
Cu2 -0.00151 -0.00060 0.00710
Cu3 -0.00104 0.00032 -0.00315
Cu4 0.00159 -0.00134 -0.00065
Cu5 0.00022 -0.00082 -0.00111
Cu6 0.00026 0.00051 0.00194
Cu7 0.00091 -0.00149 0.00030
Cu8 -0.00067 0.00291 -0.00104
Cu9 -0.00230 -0.00008 -0.00264
Cu10 -0.00090 -0.00353 0.00453
Cu11 0.00038 -0.00008 -0.00066
Cu12 0.01580 -0.10954 0.07048
Cu13 0.00071 0.00003 -0.00078
Cu14 0.00257 0.00365 0.00076
Cu15 0.00013 0.00181 -0.00202
Cu16 0.00302 -0.00189 0.00212
Cu17 -0.00035 0.00065 -0.00203
Cu18 -0.00009 -0.00127 0.00152
As1 -0.00801 0.00943 -0.01272
As2 0.01530 0.00246 -0.00383
As3 0.00140 0.00031 0.00188
Ta1 -0.00957 0.00473 -0.01234

Cu13 moved by 0.01500 0.00004 0.00004
O1 0.00136 0.00479 -0.00129
O2 -0.00180 -0.00140 0.00066
O3 -0.00120 -0.00141 0.00216
O4 -0.00159 -0.00315 0.00112
O5 0.03661 -0.00811 0.04973
O6 0.00002 -0.00261 -0.00138
O7 -0.00315 -0.00025 -0.00174
O8 0.00162 0.00053 -0.00057
O9 -0.00025 0.00264 -0.00028
O10 -0.00024 -0.00043 0.01028
O11 0.00043 0.00037 0.00225
O12 -0.00273 -0.00078 -0.00100
O13 -0.00173 0.00043 0.00092
O14 0.06408 -0.01376 0.03554
O15 0.00167 -0.00189 0.00113
O16 0.00363 -0.00114 0.00175
O17 -0.00248 -0.00050 0.00099
O18 0.00133 -0.00327 0.00110
O19 -0.00114 -0.00936 0.00151
O20 0.00466 0.00191 -0.00752
O21 -0.00183 0.00291 0.00225
O22 0.00539 -0.00285 -0.00215
O23 -0.00120 -0.00063 -0.00140
O24 0.00022 -0.00152 0.00135
P1 -0.00127 0.02194 -0.00743
V1 -0.00063 -0.00329 -0.00533
Cu1 0.00246 -0.00078 0.00146
Cu2 -0.00175 0.00125 0.00201
Cu3 -0.00059 0.00162 -0.00129
Cu4 0.00059 -0.00348 0.00117
Cu5 -0.00090 -0.00043 -0.00031
Cu6 -0.00116 0.00123 0.00388
Cu7 0.00092 -0.00052 0.00097
Cu8 -0.00084 0.00286 -0.00176
Cu9 0.00196 -0.00665 0.00279
Cu10 -0.00013 -0.00099 -0.00052
Cu11 -0.00055 -0.00052 -0.00024
Cu12 0.00110 -0.00065 -0.00138
Cu13 -0.13844 0.01626 -0.10094
Cu14 -0.00060 0.00187 0.00052
Cu15 0.01070 0.00273 -0.01072
Cu16 0.00164 -0.00561 -0.00295
Cu17 0.01222 -0.00121 0.00503
Cu18 -0.00114 -0.00035 0.00044
As1 0.02674 0.00755 0.00758
As2 0.00056 0.00114 0.00149
As3 0.00208 0.00069 0.00176
Ta1 -0.01464 0.00482 0.00836

Cu13 moved by -0.01500 -0.00004 -0.00004
O1 0.00089 0.00772 -0.00241
O2 0.00043 -0.00158 0.00119
O3 -0.00143 -0.00298 0.00036
O4 0.00079 -0.00006 -0.00115
O5 -0.03472 0.01163 -0.04996
O6 0.00055 -0.00120 -0.00031
O7 0.00018 -0.00039 -0.00150
O8 0.00194 -0.00039 0.00249
O9 -0.00048 0.00110 -0.00049
O10 -0.00713 -0.00094 0.00620
O11 -0.00121 0.00302 0.00002
O12 0.00333 0.00797 -0.00194
O13 -0.00560 0.00428 0.00528
O14 -0.06506 0.01006 -0.04352
O15 -0.00263 0.00550 -0.00551
O16 0.00241 0.00115 0.00208
O17 0.00314 0.00255 -0.00106
O18 0.00189 -0.00329 0.00142
O19 0.00069 0.00435 -0.00079
O20 0.00257 0.00025 -0.00747
O21 -0.00131 0.00112 0.00171
O22 0.00381 -0.00299 -0.00106
O23 -0.00276 0.00110 -0.00216
O24 0.00059 -0.00235 0.00196
P1 -0.00481 -0.02325 0.00323
V1 0.00144 0.00424 0.00380
Cu1 0.00052 -0.00016 0.00066
Cu2 -0.00142 0.00155 0.00217
Cu3 -0.00222 -0.00044 -0.00260
Cu4 0.00137 0.00096 -0.00253
Cu5 0.00039 -0.00101 -0.00042
Cu6 0.00055 -0.00021 -0.00157
Cu7 -0.00019 -0.00185 0.00106
Cu8 -0.00021 0.00261 -0.00045
Cu9 -0.00231 0.00690 -0.00137
Cu10 -0.00019 -0.00267 -0.00071
Cu11 0.00105 0.00067 0.00074
Cu12 0.00017 -0.00010 -0.00046
Cu13 0.14089 -0.01677 0.10207
Cu14 -0.00150 0.00261 0.00018
Cu15 -0.00980 0.00068 0.00799
Cu16 -0.00182 -0.00071 0.00487
Cu17 -0.01355 0.00113 -0.00513
Cu18 -0.00024 -0.00174 0.00140
As1 -0.02372 -0.00712 -0.00699
As2 -0.00268 -0.00214 -0.00093
As3 0.00166 0.00267 0.00261
Ta1 0.01576 -0.01149 -0.01094

Cu13 moved by -0.00493 0.01416 -0.00009
O1 0.00181 0.00813 -0.00068
O2 -0.00092 -0.00151 0.00034
O3 -0.00143 -0.00348 0.00018
O4 0.00047 0.00030 -0.00049
O5 -0.01359 0.01469 -0.02643
O6 0.00066 -0.00173 -0.00098
O7 -0.00045 -0.00024 -0.00140
O8 0.00180 -0.00045 0.00157
O9 -0.00063 0.00174 0.00067
O10 -0.00418 -0.00138 0.00632
O11 -0.00067 0.00177 -0.00004
O12 -0.00080 0.00367 -0.00120
O13 -0.00342 0.00361 0.00384
O14 -0.03212 0.01078 -0.02914
O15 -0.00077 0.00160 -0.00136
O16 0.00353 -0.00042 0.00229
O17 0.00216 0.00147 -0.00082
O18 0.00179 -0.00318 0.00157
O19 -0.00262 0.00001 0.00220
O20 0.00474 0.00130 -0.00806
O21 0.00162 -0.00225 -0.00384
O22 0.00305 -0.00253 -0.00046
O23 -0.00246 0.00070 -0.00329
O24 0.00067 -0.00198 0.00185
P1 0.00301 0.00039 -0.00739
V1 -0.00886 0.01223 0.01674
Cu1 0.00159 0.00027 0.00114
Cu2 -0.00156 0.00122 0.00200
Cu3 -0.00061 0.00083 -0.00123
Cu4 0.00034 0.00020 -0.00219
Cu5 -0.00127 0.00042 0.00086
Cu6 0.00004 -0.00022 0.00000
Cu7 0.00004 -0.00082 0.00126
Cu8 -0.00024 0.00252 -0.00136
Cu9 -0.00683 0.00840 -0.00529
Cu10 0.00009 -0.00176 -0.00063
Cu11 0.00649 0.00142 -0.00248
Cu12 0.00058 -0.00017 -0.00099
Cu13 0.06272 -0.04697 0.04987
Cu14 -0.00118 0.00240 0.00029
Cu15 -0.00406 0.00269 0.00336
Cu16 -0.00046 -0.00376 0.00124
Cu17 -0.00393 -0.00038 -0.00024
Cu18 -0.00059 -0.00099 0.00080
As1 -0.00858 -0.00537 0.00000
As2 -0.00121 -0.00122 -0.00053
As3 0.00175 0.00272 0.00170
Ta1 0.00447 -0.00467 0.00047

Cu13 moved by 0.00493 -0.01416 0.00009
O1 0.00043 0.00440 -0.00303
O2 -0.00043 -0.00146 0.00150
O3 -0.00118 -0.00091 0.00232
O4 -0.00131 -0.00351 0.00038
O5 0.01499 -0.01025 0.02367
O6 -0.00008 -0.00208 -0.00070
O7 -0.00253 -0.00039 -0.00187
O8 0.00176 0.00058 0.00037
O9 -0.00011 0.00199 -0.00140
O10 -0.00325 -0.00002 0.01015
O11 -0.00028 0.00169 0.00233
O12 0.00136 0.00342 -0.00174
O13 -0.00387 0.00104 0.00222
O14 0.03369 -0.01565 0.02448
O15 -0.00017 0.00193 -0.00300
O16 0.00255 0.00041 0.00157
O17 -0.00149 0.00060 0.00073
O18 0.00142 -0.00337 0.00096
O19 0.00248 -0.00508 -0.00184
O20 0.00247 0.00088 -0.00695
O21 -0.00482 0.00703 0.00776
O22 0.00615 -0.00334 -0.00273
O23 -0.00149 -0.00022 -0.00028
O24 0.00014 -0.00190 0.00147
P1 -0.00912 -0.00112 0.00324
V1 0.00947 -0.01114 -0.01790
Cu1 0.00140 -0.00120 0.00099
Cu2 -0.00162 0.00158 0.00216
Cu3 -0.00222 0.00036 -0.00267
Cu4 0.00162 -0.00271 0.00083
Cu5 0.00085 -0.00232 -0.00167
Cu6 -0.00064 0.00124 0.00229
Cu7 0.00068 -0.00156 0.00079
Cu8 -0.00081 0.00294 -0.00086
Cu9 0.00634 -0.00804 0.00655
Cu10 -0.00042 -0.00189 -0.00059
Cu11 -0.00583 -0.00120 0.00289
Cu12 0.00069 -0.00058 -0.00087
Cu13 -0.06149 0.04594 -0.04946
Cu14 -0.00092 0.00208 0.00041
Cu15 0.00428 0.00080 -0.00544
Cu16 0.00032 -0.00260 0.00060
Cu17 0.00288 0.00026 0.00028
Cu18 -0.00079 -0.00110 0.00103
As1 0.01125 0.00557 0.00044
As2 -0.00092 0.00019 0.00108
As3 0.00201 0.00065 0.00263
Ta1 -0.00348 -0.00198 -0.00310

Cu13 moved by -0.00369 -0.00564 0.01340
O1 0.00160 0.00524 -0.00141
O2 -0.00087 -0.00073 0.00015
O3 -0.00128 -0.00035 0.00196
O4 -0.00240 -0.00325 0.00067
O5 0.02969 -0.01346 0.06424
O6 0.00035 -0.00150 -0.00080
O7 -0.00391 -0.00110 -0.00264
O8 0.00126 0.00086 -0.00082
O9 -0.00011 0.00149 -0.00132
O10 -0.00676 0.00004 0.01239
O11 -0.00067 0.00195 0.00608
O12 0.00366 0.00783 -0.00119
O13 -0.00581 0.00424 0.00537
O14 0.04391 -0.01517 0.03963
O15 -0.00149 0.00587 -0.00524
O16 0.00478 -0.00218 0.00266
O17 0.00126 0.00293 -0.00216
O18 0.00128 -0.00339 0.00092
O19 0.00149 0.00338 0.00002
O20 0.00253 0.00038 -0.00661
O21 -0.00422 0.00419 0.00594
O22 0.00456 -0.00292 -0.00202
O23 -0.00083 -0.00162 -0.00068
O24 0.00017 -0.00231 0.00101
P1 -0.00827 -0.02351 0.00139
V1 0.00239 0.00005 -0.00854
Cu1 0.00087 -0.00080 0.00009
Cu2 -0.00158 0.00161 0.00287
Cu3 -0.00207 0.00058 -0.00266
Cu4 0.00213 -0.00417 0.00187
Cu5 0.00094 -0.00168 -0.00039
Cu6 -0.00059 0.00212 0.00500
Cu7 0.00073 -0.00161 0.00024
Cu8 -0.00056 0.00279 0.00018
Cu9 0.00341 -0.00547 0.00286
Cu10 -0.00028 -0.00198 -0.00012
Cu11 -0.00212 -0.00041 0.00068
Cu12 0.00049 -0.00055 0.00000
Cu13 -0.06219 0.02688 -0.13589
Cu14 -0.00140 0.00260 0.00131
Cu15 -0.01101 0.00078 0.00319
Cu16 -0.00166 -0.00054 0.00470
Cu17 -0.00204 0.00140 -0.00596
Cu18 0.00000 -0.00208 0.00124
As1 0.01842 0.00683 -0.00644
As2 -0.00047 -0.00275 0.00203
As3 0.00219 0.00181 0.00389
Ta1 -0.00556 0.00767 0.01234

Cu13 moved by 0.00369 0.00564 -0.01340
O1 0.00067 0.00733 -0.00230
O2 -0.00051 -0.00225 0.00169
O3 -0.00135 -0.00407 0.00056
O4 0.00160 0.00007 -0.00076
O5 -0.02564 0.01727 -0.06418
O6 0.00021 -0.00230 -0.00089
O7 0.00099 0.00045 -0.00060
O8 0.00228 -0.00073 0.00275
O9 -0.00063 0.00226 0.00054
O10 -0.00058 -0.00146 0.00398
O11 -0.00027 0.00148 -0.00388
O12 -0.00307 -0.00065 -0.00174
O13 -0.00157 0.00048 0.00078
O14 -0.04414 0.01072 -0.04430
O15 0.00053 -0.00225 0.00086
O16 0.00126 0.00224 0.00117
O17 -0.00059 -0.00088 0.00208
O18 0.00193 -0.00317 0.00160
O19 -0.00201 -0.00836 0.00048
O20 0.00472 0.00179 -0.00837
O21 0.00108 -0.00019 -0.00197
O22 0.00463 -0.00292 -0.00119
O23 -0.00314 0.00211 -0.00289
O24 0.00064 -0.00156 0.00230
P1 0.00211 0.02218 -0.00564
V1 -0.00164 0.00091 0.00703
Cu1 0.00209 -0.00012 0.00203
Cu2 -0.00160 0.00119 0.00130
Cu3 -0.00074 0.00061 -0.00124
Cu4 -0.00014 0.00166 -0.00323
Cu5 -0.00145 0.00029 -0.00031
Cu6 -0.00001 -0.00109 -0.00267
Cu7 -0.00001 -0.00076 0.00180
Cu8 -0.00049 0.00267 -0.00238
Cu9 -0.00379 0.00573 -0.00143
Cu10 -0.00004 -0.00168 -0.00111
Cu11 0.00266 0.00058 -0.00019
Cu12 0.00077 -0.00020 -0.00184
Cu13 0.06223 -0.02671 0.13401
Cu14 -0.00069 0.00187 -0.00061
Cu15 0.01190 0.00262 -0.00545
Cu16 0.00147 -0.00577 -0.00278
Cu17 0.00092 -0.00149 0.00592
Cu18 -0.00139 -0.00001 0.00061
As1 -0.01573 -0.00657 0.00683
As2 -0.00164 0.00174 -0.00146
As3 0.00155 0.00156 0.00049
Ta1 0.00657 -0.01461 -0.01537

Cu14 moved by 0.01500 0.00004 0.00004
O1 0.00099 0.00847 -0.00259
O2 0.00062 -0.00041 -0.00014
O3 -0.00114 -0.00038 -0.00136
O4 -0.00038 -0.00176 -0.00032
O5 0.00031 0.00336 -0.00215
O6 0.00010 -0.00121 -0.00084
O7 -0.00146 0.00019 -0.00162
O8 0.00197 -0.00018 -0.00047
O9 -0.00007 0.00104 -0.00055
O10 -0.00584 -0.00210 0.00735
O11 -0.00091 0.00160 0.00152
O12 -0.00009 0.00320 0.00001
O13 -0.00414 0.00253 0.00338
O14 0.00185 -0.00280 -0.00400
O15 0.00013 0.00096 -0.00111
O16 -0.00123 0.00351 -0.00289
O17 0.01315 -0.00652 -0.01827
O18 0.00509 -0.00416 0.00300
O19 -0.00007 -0.00262 0.00053
O20 0.00525 0.00255 -0.00531
O21 -0.00139 0.00165 0.00147
O22 0.00457 -0.00295 -0.00159
O23 0.01997 -0.02272 -0.02543
O24 0.00072 -0.00131 0.00177
P1 -0.00193 -0.00002 -0.00297
V1 -0.00376 0.00260 0.00139
Cu1 0.00108 -0.00035 0.00089
Cu2 -0.00110 0.00127 0.00229
Cu3 -0.00171 0.00009 -0.00132
Cu4 0.00282 -0.00453 0.00322
Cu5 0.00005 -0.00055 0.00003
Cu6 0.00056 -0.00296 0.00078
Cu7 0.00032 -0.00129 0.00106
Cu8 0.00000 0.00294 -0.00089
Cu9 -0.00016 0.00051 0.00076
Cu10 0.00860 -0.00526 -0.00661
Cu11 0.00031 -0.00002 0.00023
Cu12 -0.00013 0.00457 -0.00317
Cu13 0.00072 -0.00022 -0.00025
Cu14 -0.06365 0.03846 0.03991
Cu15 0.00183 0.00175 -0.00324
Cu16 -0.00017 -0.00249 0.00139
Cu17 -0.00135 -0.00004 -0.00060
Cu18 0.00373 -0.00211 0.00368
As1 0.00070 -0.00045 -0.00091
As2 -0.00256 -0.00936 0.00111
As3 0.00053 0.00599 -0.00093
Ta1 0.01724 -0.00850 0.01377

Cu14 moved by -0.01500 -0.00004 -0.00004
O1 0.00131 0.00416 -0.00117
O2 -0.00192 -0.00252 0.00193
O3 -0.00150 -0.00382 0.00405
O4 -0.00047 -0.00152 0.00028
O5 0.00058 0.00065 -0.00140
O6 0.00044 -0.00247 -0.00080
O7 -0.00164 -0.00082 -0.00169
O8 0.00158 0.00030 0.00225
O9 -0.00069 0.00265 -0.00024
O10 -0.00171 0.00063 0.00891
O11 -0.00003 0.00186 0.00096
O12 0.00064 0.00394 -0.00289
O13 -0.00325 0.00215 0.00281
O14 0.00060 -0.00146 0.00069
O15 -0.00112 0.00265 -0.00325
O16 0.00798 -0.00323 0.00671
O17 -0.01213 0.00909 0.01857
O18 -0.00197 -0.00248 -0.00048
O19 -0.00001 -0.00228 -0.00019
O20 0.00194 -0.00037 -0.00957
O21 -0.00177 0.00223 0.00241
O22 0.00459 -0.00291 -0.00162
O23 -0.02430 0.02249 0.02061
O24 0.00007 -0.00255 0.00148
P1 -0.00410 -0.00103 -0.00137
V1 0.00482 -0.00205 -0.00251
Cu1 0.00188 -0.00057 0.00121
Cu2 -0.00208 0.00153 0.00191
Cu3 -0.00114 0.00109 -0.00258
Cu4 -0.00083 0.00212 -0.00466
Cu5 -0.00057 -0.00081 -0.00074
Cu6 -0.00122 0.00410 0.00159
Cu7 0.00040 -0.00107 0.00094
Cu8 -0.00106 0.00254 -0.00131
Cu9 -0.00021 -0.00022 0.00064
Cu10 -0.00883 0.00155 0.00526
Cu11 0.00024 0.00016 0.00022
Cu12 0.00141 -0.00523 0.00128
Cu13 -0.00018 -0.00026 0.00027
Cu14 0.06114 -0.03360 -0.03846
Cu15 -0.00171 0.00171 0.00128
Cu16 0.00002 -0.00385 0.00046
Cu17 0.00015 -0.00007 0.00056
Cu18 -0.00589 -0.00007 -0.00212
As1 0.00241 0.00080 0.00114
As2 0.00042 0.00784 -0.00035
As3 0.00343 -0.00258 0.00541
Ta1 -0.01573 0.00157 -0.01644

Cu14 moved by -0.00493 0.01416 -0.00009
O1 0.00218 0.00712 -0.00175
O2 -0.00185 -0.00383 0.00135
O3 -0.00231 -0.00173 0.00254
O4 0.00004 -0.00249 -0.00052
O5 0.00047 -0.00028 -0.00093
O6 0.00099 -0.00375 -0.00119
O7 -0.00212 -0.00086 -0.00234
O8 0.00068 0.00056 0.00363
O9 -0.00219 -0.00057 0.00041
O10 -0.00341 0.00009 0.01003
O11 0.00024 0.00191 -0.00039
O12 0.00047 0.00389 -0.00123
O13 -0.00345 0.00220 0.00268
O14 0.00009 -0.00167 -0.00130
O15 -0.00050 0.00253 -0.00286
O16 0.00452 -0.00079 0.00224
O17 -0.01693 0.03634 0.05076
O18 -0.00364 -0.00817 0.00260
O19 -0.00004 -0.00251 -0.00026
O20 0.00398 0.00230 -0.00664
O21 -0.00334 0.00289 0.00293
O22 0.00222 -0.00282 0.00042
O23 -0.03101 0.05458 0.03666
O24 -0.00106 -0.00199 0.00079
P1 -0.00372 -0.00055 -0.00200
V1 0.01237 -0.01143 0.00646
Cu1 0.00177 -0.00057 0.00046
Cu2 -0.00130 0.00219 0.00207
Cu3 -0.00412 0.00132 -0.00554
Cu4 -0.00272 0.00940 -0.01074
Cu5 -0.00008 -0.00080 -0.00116
Cu6 -0.00553 0.01235 0.00595
Cu7 0.00031 -0.00126 0.00095
Cu8 -0.00099 0.00331 -0.00094
Cu9 0.00048 0.00032 0.00099
Cu10 -0.00591 -0.00231 0.00142
Cu11 -0.00001 0.00030 -0.00010
Cu12 0.00068 -0.00104 -0.00134
Cu13 -0.00023 -0.00021 0.00039
Cu14 0.05366 -0.12288 -0.10118
Cu15 -0.00261 0.00018 0.00136
Cu16 0.00071 -0.00221 0.00175
Cu17 0.00051 -0.00074 0.00272
Cu18 -0.00142 -0.00162 0.00061
As1 0.00216 0.00213 0.00140
As2 -0.00298 0.02580 0.00697
As3 0.01752 0.01118 -0.00310
Ta1 -0.00261 -0.00587 -0.00498

Cu14 moved by 0.00493 -0.01416 0.00009
O1 0.00006 0.00546 -0.00199
O2 0.00053 0.00090 0.00050
O3 -0.00032 -0.00244 0.00024
O4 -0.00090 -0.00080 0.00048
O5 0.00041 0.00426 -0.00259
O6 -0.00045 0.00006 -0.00043
O7 -0.00098 0.00022 -0.00097
O8 0.00277 -0.00032 -0.00181
O9 0.00147 0.00433 -0.00120
O10 -0.00415 -0.00156 0.00627
O11 -0.00118 0.00154 0.00284
O12 0.00009 0.00327 -0.00168
O13 -0.00393 0.00249 0.00351
O14 0.00233 -0.00260 -0.00197
O15 -0.00045 0.00108 -0.00151
O16 0.00165 0.00080 0.00169
O17 0.01703 -0.03301 -0.04740
O18 0.00691 0.00134 0.00027
O19 -0.00005 -0.00239 0.00060
O20 0.00318 -0.00015 -0.00827
O21 0.00023 0.00095 0.00092
O22 0.00699 -0.00302 -0.00365
O23 0.02834 -0.05672 -0.04493
O24 0.00188 -0.00184 0.00252
P1 -0.00233 -0.00053 -0.00233
V1 -0.01139 0.01215 -0.00751
Cu1 0.00121 -0.00037 0.00165
Cu2 -0.00188 0.00061 0.00211
Cu3 0.00134 -0.00016 0.00172
Cu4 0.00436 -0.01103 0.00851
Cu5 -0.00045 -0.00056 0.00044
Cu6 0.00501 -0.01150 -0.00371
Cu7 0.00041 -0.00110 0.00106
Cu8 -0.00007 0.00215 -0.00127
Cu9 -0.00086 -0.00003 0.00042
Cu10 0.00556 -0.00132 -0.00264
Cu11 0.00055 -0.00016 0.00056
Cu12 0.00060 0.00025 -0.00048
Cu13 0.00077 -0.00027 -0.00038
Cu14 -0.05622 0.12821 0.10280
Cu15 0.00269 0.00328 -0.00333
Cu16 -0.00086 -0.00414 0.00011
Cu17 -0.00169 0.00063 -0.00271
Cu18 -0.00007 -0.00052 0.00118
As1 0.00098 -0.00174 -0.00115
As2 0.00093 -0.02683 -0.00604
As3 -0.01399 -0.00801 0.00764
Ta1 0.00392 -0.00086 0.00192

Cu14 moved by -0.00369 -0.00564 0.01340
O1 0.00036 0.00463 -0.00099
O2 -0.00141 -0.00334 0.00193
O3 -0.00121 -0.00733 0.00668
O4 0.00008 -0.00163 -0.00071
O5 0.00116 0.00291 -0.00385
O6 0.00049 -0.00389 -0.00175
O7 -0.00120 -0.00002 -0.00175
O8 0.00220 -0.00027 0.00441
O9 0.00121 0.00420 -0.00018
O10 -0.00216 0.00025 0.00932
O11 0.00033 0.00151 -0.00027
O12 0.00027 0.00369 -0.00280
O13 -0.00364 0.00222 0.00259
O14 -0.00023 -0.00166 -0.00059
O15 -0.00060 0.00155 -0.00239
O16 0.00647 -0.00145 0.00498
O17 -0.01800 0.02542 0.06272
O18 0.00613 0.00142 0.00045
O19 0.00000 -0.00259 -0.00033
O20 0.00245 0.00119 -0.00709
O21 -0.00391 0.00252 0.00279
O22 0.00702 -0.00245 -0.00322
O23 -0.02435 0.03203 0.04101
O24 0.00193 -0.00191 0.00302
P1 -0.00309 -0.00070 -0.00075
V1 0.01307 0.00137 0.01264
Cu1 0.00157 -0.00067 0.00230
Cu2 -0.00196 0.00138 0.00124
Cu3 0.00151 0.00026 0.00137
Cu4 0.00497 -0.01178 0.00538
Cu5 -0.00080 -0.00065 0.00038
Cu6 0.00111 0.00012 -0.00498
Cu7 0.00047 -0.00108 0.00169
Cu8 -0.00072 0.00230 -0.00195
Cu9 -0.00031 0.00001 0.00117
Cu10 -0.00661 -0.00018 0.00192
Cu11 0.00013 0.00000 0.00111
Cu12 0.00072 -0.00243 -0.00055
Cu13 0.00045 -0.00025 0.00095
Cu14 0.03638 -0.04653 -0.13434
Cu15 -0.00359 0.00161 0.00205
Cu16 0.00021 -0.00335 0.00033
Cu17 0.00101 -0.00006 0.00309
Cu18 -0.00224 -0.00019 0.00033
As1 -0.00004 0.00017 0.00202
As2 -0.00019 0.01394 -0.00573
As3 -0.01340 -0.00962 0.00540
Ta1 -0.00205 -0.00070 -0.00905

Cu14 moved by 0.00369 0.00564 -0.01340
O1 0.00191 0.00796 -0.00274
O2 0.00013 0.00045 -0.00012
O3 -0.00153 0.00326 -0.00411
O4 -0.00093 -0.00166 0.00065
O5 -0.00029 0.00107 0.00031
O6 0.00002 0.00025 0.00015
O7 -0.00190 -0.00063 -0.00157
O8 0.00130 0.00042 -0.00271
O9 -0.00195 -0.00046 -0.00060
O10 -0.00547 -0.00171 0.00698
O11 -0.00126 0.00194 0.00273
O12 0.00029 0.00347 -0.00011
O13 -0.00374 0.00247 0.00361
O14 0.00268 -0.00260 -0.00266
O15 -0.00033 0.00205 -0.00196
O16 -0.00026 0.00149 -0.00101
O17 0.01803 -0.02054 -0.06003
O18 -0.00282 -0.00834 0.00221
O19 -0.00009 -0.00231 0.00067
O20 0.00483 0.00101 -0.00786
O21 0.00083 0.00136 0.00108
O22 0.00221 -0.00341 -0.00001
O23 0.02100 -0.03408 -0.04627
O24 -0.00110 -0.00193 0.00025
P1 -0.00295 -0.00036 -0.00358
V1 -0.01239 -0.00092 -0.01410
Cu1 0.00141 -0.00026 -0.00019
Cu2 -0.00123 0.00141 0.00295
Cu3 -0.00428 0.00089 -0.00522
Cu4 -0.00330 0.01003 -0.00708
Cu5 0.00027 -0.00072 -0.00109
Cu6 -0.00173 0.00095 0.00727
Cu7 0.00025 -0.00128 0.00032
Cu8 -0.00032 0.00317 -0.00025
Cu9 -0.00007 0.00028 0.00023
Cu10 0.00629 -0.00349 -0.00313
Cu11 0.00042 0.00014 -0.00066
Cu12 0.00057 0.00167 -0.00127
Cu13 0.00009 -0.00023 -0.00094
Cu14 -0.03820 0.05072 0.13423
Cu15 0.00368 0.00187 -0.00405
Cu16 -0.00034 -0.00298 0.00154
Cu17 -0.00220 -0.00005 -0.00309
Cu18 0.00085 -0.00192 0.00151
As1 0.00316 0.00022 -0.00178
As2 -0.00192 -0.01541 0.00645
As3 0.01697 0.01281 -0.00094
Ta1 0.00335 -0.00608 0.00600

Cu15 moved by 0.01500 0.00004 0.00004
O1 0.00138 0.00526 -0.00090
O2 -0.00186 -0.00396 0.00087
O3 -0.00100 -0.00151 0.00132
O4 0.00067 -0.00304 -0.00179
O5 0.00509 0.00213 -0.00016
O6 0.00166 -0.00314 -0.00182
O7 -0.00057 -0.00128 -0.00406
O8 0.00259 -0.00232 0.00282
O9 0.00001 0.00175 0.00010
O10 0.01646 -0.00644 0.05649
O11 0.03468 -0.00271 0.02764
O12 -0.00088 0.00343 -0.00158
O13 -0.00428 0.00156 0.00249
O14 0.00423 -0.00238 -0.00245
O15 -0.00102 0.00300 -0.00377
O16 0.00267 -0.00185 0.00413
O17 0.00901 -0.00463 -0.00488
O18 0.00205 -0.00184 0.00165
O19 -0.00264 -0.00331 0.00079
O20 0.00286 0.00131 -0.00643
O21 -0.00118 0.00239 0.00200
O22 0.00494 -0.00241 -0.00186
O23 -0.00185 -0.00007 -0.00198
O24 0.00100 -0.00283 0.00207
P1 -0.00109 0.00103 -0.00121
V1 0.00105 -0.00057 -0.00179
Cu1 0.00235 -0.00431 0.00249
Cu2 -0.00162 0.00208 0.00210
Cu3 -0.00092 0.00092 -0.00161
Cu4 0.00068 -0.00131 -0.00117
Cu5 -0.00095 -0.00114 0.00057
Cu6 -0.00047 0.00085 0.00061
Cu7 0.00106 -0.00024 0.00129
Cu8 -0.00054 0.00094 -0.00003
Cu9 0.00043 0.00020 0.00119
Cu10 -0.00034 -0.00193 -0.00065
Cu11 -0.00060 0.00040 0.00038
Cu12 0.00081 -0.00057 -0.00107
Cu13 0.01015 -0.00110 -0.00990
Cu14 0.00074 0.00003 -0.00417
Cu15 -0.10650 0.00418 -0.07379
Cu16 0.00040 -0.00349 0.00111
Cu17 0.00930 -0.00041 0.00588
Cu18 -0.00142 -0.00046 0.00254
As1 -0.01077 0.00536 0.01289
As2 0.00190 0.02105 -0.00382
As3 0.00040 -0.00243 0.00015
Ta1 0.02193 0.00378 -0.00266

Cu15 moved by -0.01500 -0.00004 -0.00004
O1 0.00086 0.00729 -0.00284
O2 0.00052 0.00099 0.00099
O3 -0.00163 -0.00291 0.00120
O4 -0.00157 -0.00017 0.00174
O5 -0.00446 0.00188 -0.00359
O6 -0.00113 -0.00066 0.00012
O7 -0.00255 0.00064 0.00089
O8 0.00094 0.00249 -0.00093
O9 -0.00073 0.00195 -0.00086
O10 -0.02432 0.00501 -0.04267
O11 -0.03411 0.00608 -0.02249
O12 0.00146 0.00373 -0.00135
O13 -0.00309 0.00313 0.00367
O14 -0.00187 -0.00181 -0.00059
O15 0.00006 0.00062 -0.00064
O16 0.00334 0.00193 -0.00030
O17 -0.00730 0.00702 0.00392
O18 0.00119 -0.00471 0.00086
O19 0.00261 -0.00156 -0.00050
O20 0.00441 0.00088 -0.00855
O21 -0.00196 0.00145 0.00191
O22 0.00422 -0.00350 -0.00134
O23 -0.00210 0.00052 -0.00161
O24 -0.00018 -0.00105 0.00121
P1 -0.00497 -0.00213 -0.00304
V1 -0.00042 0.00163 0.00039
Cu1 0.00059 0.00343 -0.00039
Cu2 -0.00155 0.00072 0.00208
Cu3 -0.00189 0.00025 -0.00228
Cu4 0.00128 -0.00126 -0.00016
Cu5 0.00047 -0.00023 -0.00132
Cu6 -0.00014 0.00019 0.00178
Cu7 -0.00033 -0.00214 0.00075
Cu8 -0.00050 0.00449 -0.00217
Cu9 -0.00082 0.00010 0.00019
Cu10 0.00002 -0.00172 -0.00058
Cu11 0.00113 -0.00021 0.00011
Cu12 0.00046 -0.00019 -0.00078
Cu13 -0.01037 0.00068 0.01083
Cu14 -0.00283 0.00445 0.00483
Cu15 0.10527 -0.00120 0.07216
Cu16 -0.00058 -0.00286 0.00078
Cu17 -0.01037 0.00028 -0.00568
Cu18 0.00001 -0.00160 -0.00064
As1 0.01426 -0.00509 -0.01288
As2 -0.00395 -0.02189 0.00430
As3 0.00323 0.00587 0.00432
Ta1 -0.02064 -0.01080 -0.00083

Cu15 moved by -0.00493 0.01416 -0.00009
O1 0.00166 0.00808 -0.00219
O2 -0.00164 -0.00153 0.00099
O3 -0.00159 -0.00315 0.00231
O4 -0.00054 -0.00042 0.00156
O5 -0.00114 0.00151 -0.00149
O6 0.00038 -0.00120 0.00036
O7 -0.00218 -0.00013 -0.00113
O8 0.00183 -0.00029 0.00141
O9 -0.00019 0.00108 -0.00214
O10 -0.01291 0.00787 -0.01253
O11 -0.01528 0.01144 -0.01346
O12 -0.00007 0.00339 -0.00185
O13 -0.00291 0.00258 0.00293
O14 -0.00270 -0.00256 -0.00182
O15 -0.00034 0.00092 -0.00177
O16 0.00288 0.00015 0.00238
O17 -0.00255 0.00474 0.00242
O18 0.00325 -0.00446 -0.00020
O19 0.00088 -0.00239 -0.00015
O20 0.00409 0.00098 -0.00804
O21 -0.00312 0.00250 0.00305
O22 0.00501 -0.00679 -0.00387
O23 -0.00179 0.00053 -0.00209
O24 0.00036 -0.00221 -0.00113
P1 -0.00321 -0.00089 -0.00266
V1 0.00022 0.00138 -0.00065
Cu1 -0.00271 0.00397 -0.00424
Cu2 -0.00109 0.00145 0.00229
Cu3 -0.00192 0.00107 -0.00222
Cu4 0.00118 -0.00132 -0.00086
Cu5 0.00404 -0.00151 -0.00241
Cu6 -0.00056 0.00078 0.00159
Cu7 0.00100 -0.00114 0.00165
Cu8 -0.00132 0.00415 -0.00192
Cu9 0.00018 0.00071 0.00070
Cu10 -0.00012 -0.00199 -0.00061
Cu11 -0.00021 -0.00096 -0.00031
Cu12 0.00059 -0.00027 -0.00096
Cu13 -0.00216 0.00132 0.00333
Cu14 -0.00162 0.00143 0.00106
Cu15 0.03760 -0.03385 0.03117
Cu16 -0.00027 -0.00288 0.00136
Cu17 -0.00263 -0.00047 -0.00046
Cu18 0.00013 -0.00172 0.00076
As1 0.00560 -0.00149 -0.00166
As2 0.00538 0.00219 -0.00496
As3 -0.00621 0.01491 0.01620
Ta1 -0.00326 -0.00555 0.00030

Cu15 moved by 0.00493 -0.01416 0.00009
O1 0.00062 0.00445 -0.00150
O2 0.00029 -0.00141 0.00087
O3 -0.00103 -0.00124 0.00018
O4 -0.00034 -0.00277 -0.00158
O5 0.00189 0.00251 -0.00217
O6 0.00013 -0.00256 -0.00198
O7 -0.00093 -0.00049 -0.00203
O8 0.00171 0.00050 0.00046
O9 -0.00057 0.00267 0.00140
O10 0.00503 -0.00976 0.02856
O11 0.01472 -0.00760 0.01665
O12 0.00064 0.00375 -0.00108
O13 -0.00448 0.00209 0.00322
O14 0.00520 -0.00167 -0.00129
O15 -0.00062 0.00269 -0.00264
O16 0.00319 -0.00019 0.00159
O17 0.00326 -0.00253 -0.00251
O18 -0.00003 -0.00210 0.00276
O19 -0.00092 -0.00251 0.00047
O20 0.00320 0.00121 -0.00694
O21 -0.00002 0.00137 0.00086
O22 0.00421 0.00049 0.00077
O23 -0.00217 -0.00007 -0.00149
O24 0.00043 -0.00165 0.00447
P1 -0.00282 -0.00016 -0.00159
V1 0.00039 -0.00035 -0.00072
Cu1 0.00575 -0.00490 0.00647
Cu2 -0.00209 0.00135 0.00188
Cu3 -0.00088 0.00011 -0.00166
Cu4 0.00077 -0.00123 -0.00048
Cu5 -0.00465 0.00011 0.00176
Cu6 -0.00004 0.00025 0.00078
Cu7 -0.00026 -0.00124 0.00041
Cu8 0.00028 0.00127 -0.00029
Cu9 -0.00058 -0.00043 0.00069
Cu10 -0.00020 -0.00167 -0.00062
Cu11 0.00071 0.00136 0.00087
Cu12 0.00068 -0.00048 -0.00089
Cu13 0.00258 -0.00182 -0.00312
Cu14 -0.00052 0.00308 -0.00031
Cu15 -0.03800 0.03781 -0.03354
Cu16 0.00011 -0.00348 0.00051
Cu17 0.00131 0.00036 0.00050
Cu18 -0.00155 -0.00035 0.00115
As1 -0.00214 0.00164 0.00151
As2 -0.00746 -0.00353 0.00544
As3 0.01010 -0.01177 -0.01214
Ta1 0.00509 -0.00111 -0.00364

Cu15 moved by -0.00369 -0.00564 0.01340
O1 0.00127 0.00413 -0.00095
O2 0.00165 0.00149 0.00132
O3 -0.00112 -0.00152 0.00035
O4 0.00038 -0.00395 -0.00121
O5 0.00123 0.00119 -0.00059
O6 0.00043 0.00046 0.00054
O7 -0.00136 -0.00052 -0.00380
O8 0.00130 0.00324 -0.00114
O9 -0.00072 0.00311 0.00080
O10 0.01455 -0.01134 0.08370
O11 0.02395 -0.00484 0.04221
O12 0.00029 0.00436 -0.00197
O13 -0.00390 0.00272 0.00320
O14 0.00517 -0.00130 0.00184
O15 -0.00075 0.00242 -0.00381
O16 0.00421 -0.00065 0.00202
O17 -0.00195 0.00732 0.00240
O18 0.00107 -0.00374 0.00232
O19 0.00093 -0.00067 -0.00199
O20 0.00339 0.00107 -0.00793
O21 -0.00156 0.00168 0.00153
O22 0.00348 -0.00153 0.00120
O23 -0.00229 0.00024 -0.00186
O24 0.00057 -0.00226 0.00235
P1 -0.00242 -0.00290 -0.00049
V1 -0.00004 0.00055 0.00120
Cu1 0.00437 -0.00520 0.00345
Cu2 -0.00167 0.00131 0.00275
Cu3 -0.00142 0.00009 -0.00264
Cu4 0.00092 -0.00151 0.00075
Cu5 -0.00169 0.00035 -0.00047
Cu6 -0.00004 0.00008 0.00200
Cu7 0.00002 -0.00091 0.00011
Cu8 0.00100 -0.00062 0.00103
Cu9 -0.00072 0.00004 -0.00036
Cu10 -0.00021 -0.00177 0.00005
Cu11 0.00078 -0.00160 -0.00053
Cu12 0.00061 -0.00058 0.00009
Cu13 -0.01138 0.00078 0.00539
Cu14 -0.00351 0.00491 0.00489
Cu15 -0.03966 0.02172 -0.14223
Cu16 0.00001 -0.00289 0.00178
Cu17 -0.00038 0.00062 -0.00585
Cu18 -0.00171 0.00062 0.00576
As1 -0.00050 0.00855 0.01994
As2 -0.00784 -0.02461 0.00282
As3 0.00509 0.00006 -0.00511
Ta1 0.01015 0.00179 -0.01482

Cu15 moved by 0.00369 0.00564 -0.01340
O1 0.00100 0.00839 -0.00278
O2 -0.00299 -0.00447 0.00052
O3 -0.00151 -0.00288 0.00218
O4 -0.00126 0.00071 0.00116
O5 -0.00048 0.00280 -0.00297
O6 0.00013 -0.00429 -0.00222
O7 -0.00174 -0.00011 0.00059
O8 0.00224 -0.00311 0.00304
O9 -0.00001 0.00061 -0.00157
O10 -0.02559 0.00972 -0.07227
O11 -0.02271 0.00849 -0.03776
O12 0.00029 0.00280 -0.00094
O13 -0.00348 0.00196 0.00297
O14 -0.00269 -0.00287 -0.00490
O15 -0.00020 0.00120 -0.00058
O16 0.00179 0.00067 0.00188
O17 0.00360 -0.00502 -0.00294
O18 0.00217 -0.00282 0.00019
O19 -0.00098 -0.00420 0.00232
O20 0.00387 0.00111 -0.00706
O21 -0.00159 0.00217 0.00239
O22 0.00570 -0.00446 -0.00441
O23 -0.00167 0.00021 -0.00172
O24 0.00024 -0.00164 0.00092
P1 -0.00364 0.00182 -0.00379
V1 0.00070 0.00048 -0.00262
Cu1 -0.00137 0.00425 -0.00133
Cu2 -0.00150 0.00150 0.00143
Cu3 -0.00139 0.00109 -0.00125
Cu4 0.00103 -0.00106 -0.00209
Cu5 0.00116 -0.00173 -0.00025
Cu6 -0.00058 0.00096 0.00037
Cu7 0.00071 -0.00147 0.00192
Cu8 -0.00207 0.00608 -0.00325
Cu9 0.00034 0.00024 0.00176
Cu10 -0.00012 -0.00189 -0.00128
Cu11 -0.00024 0.00175 0.00100
Cu12 0.00066 -0.00018 -0.00194
Cu13 0.01117 -0.00118 -0.00496
Cu14 0.00146 -0.00047 -0.00422
Cu15 0.04002 -0.01882 0.14315
Cu16 -0.00018 -0.00344 0.00010
Cu17 -0.00084 -0.00074 0.00592
Cu18 0.00029 -0.00271 -0.00394
As1 0.00397 -0.00810 -0.01969
As2 0.00586 0.02383 -0.00225
As3 -0.00140 0.00339 0.00953
Ta1 -0.00820 -0.00859 0.01166

Cu16 moved by 0.01500 0.00004 0.00004
O1 0.00122 0.00578 -0.00263
O2 -0.00070 -0.00175 0.00167
O3 -0.00143 -0.00259 0.00109
O4 -0.00191 -0.00065 -0.00127
O5 -0.00085 0.00193 -0.00358
O6 0.00031 -0.00180 -0.00085
O7 -0.00361 0.00048 -0.00387
O8 0.00258 -0.00110 0.00199
O9 -0.00023 0.00041 -0.00039
O10 -0.00416 0.00093 0.00780
O11 -0.00114 0.00166 -0.00072
O12 0.00271 0.00601 -0.00190
O13 -0.00469 0.00327 0.00352
O14 0.00071 -0.00228 -0.00093
O15 -0.00087 0.00213 -0.00302
O16 0.00308 0.00095 0.00175
O17 0.00028 0.00105 -0.00001
O18 0.00297 -0.00281 0.00342
O19 0.01390 -0.01312 -0.01992
O20 0.00779 0.00251 -0.00770
O21 -0.00155 0.00175 0.00203
O22 0.00509 -0.00345 -0.00040
O23 -0.00023 0.00015 0.00002
O24 0.02068 -0.01925 -0.02380
P1 -0.00365 -0.01121 -0.00345
V1 -0.00356 0.00403 -0.00375
Cu1 0.00116 -0.00001 0.00096
Cu2 0.00548 -0.00129 -0.00356
Cu3 -0.00168 0.00058 -0.00215
Cu4 0.00181 -0.00107 -0.00073
Cu5 0.00016 -0.00075 -0.00048
Cu6 -0.00018 -0.00068 0.00152
Cu7 0.00034 -0.00190 0.00206
Cu8 0.00300 -0.00325 0.00471
Cu9 -0.00043 0.00040 0.00054
Cu10 0.00044 -0.00220 -0.00074
Cu11 0.00042 0.00007 0.00059
Cu12 -0.00093 0.00395 -0.00295
Cu13 0.00196 -0.00007 -0.00117
Cu14 -0.00116 0.00304 0.00099
Cu15 0.00052 0.00169 -0.00075
Cu16 -0.05515 0.03555 0.04431
Cu17 -0.00163 0.00011 -0.00058
Cu18 -0.00032 -0.00486 0.00040
As1 0.01547 -0.00363 0.01399
As2 -0.00027 -0.00020 -0.00005
As3 -0.00223 0.00578 0.00008
Ta1 0.00047 -0.00429 -0.00208

Cu16 moved by -0.01500 -0.00004 -0.00004
O1 0.00103 0.00683 -0.00112
O2 -0.00067 -0.00123 0.00013
O3 -0.00120 -0.00180 0.00145
O4 0.00107 -0.00263 0.00124
O5 0.00175 0.00208 0.00005
O6 0.00027 -0.00201 -0.00086
O7 0.00001 -0.00128 0.00059
O8 0.00098 0.00127 -0.00011
O9 -0.00046 0.00318 -0.00048
O10 -0.00346 -0.00235 0.00853
O11 0.00022 0.00181 0.00319
O12 -0.00223 0.00107 -0.00098
O13 -0.00263 0.00122 0.00259
O14 0.00172 -0.00197 -0.00239
O15 -0.00007 0.00148 -0.00116
O16 0.00301 -0.00098 0.00219
O17 0.00043 0.00104 -0.00009
O18 0.00035 -0.00372 -0.00086
O19 -0.01437 0.00773 0.01993
O20 -0.00043 -0.00020 -0.00736
O21 -0.00159 0.00213 0.00191
O22 0.00415 -0.00241 -0.00263
O23 -0.00367 0.00021 -0.00347
O24 -0.01957 0.01592 0.02818
P1 -0.00243 0.01074 -0.00108
V1 0.00396 -0.00308 0.00222
Cu1 0.00180 -0.00092 0.00114
Cu2 -0.00869 0.00415 0.00787
Cu3 -0.00112 0.00060 -0.00171
Cu4 0.00014 -0.00149 -0.00062
Cu5 -0.00069 -0.00062 -0.00023
Cu6 -0.00009 0.00178 0.00097
Cu7 0.00043 -0.00045 -0.00001
Cu8 -0.00408 0.00861 -0.00682
Cu9 0.00006 -0.00011 0.00086
Cu10 -0.00075 -0.00145 -0.00051
Cu11 0.00010 0.00006 -0.00014
Cu12 0.00220 -0.00482 0.00114
Cu13 -0.00147 -0.00043 0.00120
Cu14 -0.00097 0.00143 -0.00025
Cu15 -0.00046 0.00174 -0.00122
Cu16 0.05581 -0.04200 -0.04304
Cu17 0.00050 -0.00025 0.00069
Cu18 -0.00100 0.00262 0.00144
As1 -0.01262 0.00406 -0.01406
As2 -0.00185 -0.00084 0.00070
As3 0.00560 -0.00219 0.00387
Ta1 0.00097 -0.00253 -0.00086

Cu16 moved by -0.00493 0.01416 -0.00009
O1 0.00141 0.00534 -0.00193
O2 -0.00023 -0.00106 0.00102
O3 -0.00163 -0.00364 0.00163
O4 0.00065 -0.00108 0.00043
O5 0.00115 0.00245 -0.00089
O6 0.00009 -0.00195 -0.00099
O7 -0.00033 -0.00017 -0.00160
O8 0.00174 0.00096 0.00056
O9 -0.00179 0.00425 -0.00090
O10 -0.00366 -0.00367 0.00960
O11 -0.00097 0.00207 0.00136
O12 -0.00277 -0.00005 -0.00055
O13 -0.00192 -0.00182 0.00082
O14 0.00230 -0.00161 -0.00370
O15 -0.00134 0.00158 0.00164
O16 0.00232 -0.00076 0.00171
O17 0.00043 0.00081 -0.00018
O18 0.00035 -0.00272 0.00002
O19 -0.01788 0.03112 0.04931
O20 -0.00637 -0.00577 -0.00379
O21 -0.00243 0.00298 0.00327
O22 0.00338 -0.00289 -0.00380
O23 -0.00145 0.00087 -0.00162
O24 -0.02486 0.04127 0.05304
P1 -0.00496 0.03340 0.00512
V1 0.01633 0.00860 -0.00798
Cu1 0.00244 -0.00037 0.00185
Cu2 -0.00623 0.00106 0.00375
Cu3 -0.00101 0.00049 -0.00137
Cu4 0.00019 -0.00090 -0.00101
Cu5 -0.00118 -0.00065 0.00005
Cu6 -0.00053 0.00062 0.00095
Cu7 -0.00176 -0.00017 -0.00289
Cu8 -0.00697 0.01793 -0.01471
Cu9 0.00014 -0.00026 0.00072
Cu10 -0.00002 -0.00083 -0.00081
Cu11 0.00034 -0.00008 0.00008
Cu12 0.00088 -0.00139 -0.00150
Cu13 -0.00261 -0.00168 0.00194
Cu14 -0.00039 0.00315 0.00064
Cu15 -0.00043 0.00192 -0.00077
Cu16 0.05501 -0.12824 -0.10453
Cu17 0.00107 -0.00108 0.00321
Cu18 -0.00448 0.01079 0.00404
As1 -0.00207 -0.00203 -0.00291
As2 -0.00180 -0.00071 -0.00008
As3 0.01061 -0.00537 0.01238
Ta1 0.00121 -0.00070 -0.00062

Cu16 moved by 0.00493 -0.01416 0.00009
O1 0.00085 0.00729 -0.00183
O2 -0.00114 -0.00192 0.00080
O3 -0.00100 -0.00074 0.00093
O4 -0.00150 -0.00218 -0.00050
O5 -0.00028 0.00158 -0.00267
O6 0.00048 -0.00187 -0.00073
O7 -0.00285 -0.00051 -0.00174
O8 0.00179 -0.00080 0.00132
O9 0.00111 -0.00071 -0.00003
O10 -0.00395 0.00228 0.00672
O11 0.00004 0.00140 0.00105
O12 0.00329 0.00711 -0.00237
O13 -0.00540 0.00631 0.00530
O14 0.00011 -0.00264 0.00040
O15 0.00052 0.00192 -0.00586
O16 0.00377 0.00076 0.00224
O17 0.00028 0.00127 0.00007
O18 0.00296 -0.00385 0.00253
O19 0.01848 -0.03760 -0.05263
O20 0.01348 0.00838 -0.01151
O21 -0.00072 0.00089 0.00067
O22 0.00585 -0.00297 0.00078
O23 -0.00243 -0.00048 -0.00187
O24 0.02486 -0.04407 -0.04610
P1 -0.00119 -0.03432 -0.00995
V1 -0.01552 -0.00749 0.00633
Cu1 0.00052 -0.00056 0.00026
Cu2 0.00313 0.00174 0.00041
Cu3 -0.00180 0.00069 -0.00250
Cu4 0.00178 -0.00165 -0.00034
Cu5 0.00066 -0.00072 -0.00076
Cu6 -0.00004 0.00045 0.00145
Cu7 0.00247 -0.00216 0.00485
Cu8 0.00637 -0.01351 0.01356
Cu9 -0.00053 0.00055 0.00070
Cu10 -0.00031 -0.00282 -0.00043
Cu11 0.00019 0.00021 0.00040
Cu12 0.00038 0.00066 -0.00038
Cu13 0.00312 0.00118 -0.00190
Cu14 -0.00173 0.00131 0.00008
Cu15 0.00049 0.00151 -0.00119
Cu16 -0.05546 0.12306 0.10632
Cu17 -0.00222 0.00095 -0.00313
Cu18 0.00305 -0.01276 -0.00209
As1 0.00527 0.00231 0.00326
As2 -0.00031 -0.00031 0.00072
As3 -0.00714 0.00902 -0.00824
Ta1 0.00020 -0.00617 -0.00234

Cu16 moved by -0.00369 -0.00564 0.01340
O1 0.00157 0.00606 -0.00234
O2 -0.00059 -0.00116 0.00004
O3 -0.00111 -0.00127 0.00158
O4 -0.00073 -0.00219 0.00063
O5 0.00122 0.00220 -0.00081
O6 0.00016 -0.00205 -0.00155
O7 -0.00129 -0.00124 0.00026
O8 0.00185 0.00015 0.00082
O9 -0.00155 0.00319 0.00183
O10 -0.00247 0.00060 0.00577
O11 -0.00116 0.00169 0.00165
O12 -0.00211 -0.00007 -0.00040
O13 -0.00242 -0.00157 0.00075
O14 0.00186 -0.00241 -0.00348
O15 0.00099 0.00007 0.00215
O16 0.00326 -0.00002 0.00240
O17 0.00043 0.00094 -0.00051
O18 -0.00117 -0.00301 0.00017
O19 -0.01975 0.03015 0.06747
O20 0.01089 0.00694 -0.00988
O21 -0.00105 0.00196 0.00175
O22 0.00393 -0.00255 -0.00406
O23 -0.00253 -0.00089 -0.00219
O24 -0.02276 0.02702 0.05363
P1 -0.00359 0.01554 -0.00813
V1 -0.01156 -0.00707 0.00181
Cu1 0.00214 -0.00045 0.00175
Cu2 -0.00834 0.00254 0.00370
Cu3 -0.00102 0.00060 -0.00074
Cu4 0.00058 -0.00133 -0.00100
Cu5 -0.00110 -0.00073 0.00047
Cu6 -0.00082 0.00035 0.00102
Cu7 0.00238 -0.00137 0.00416
Cu8 0.00653 -0.01441 0.00596
Cu9 -0.00064 -0.00014 0.00164
Cu10 -0.00025 -0.00166 -0.00125
Cu11 0.00036 0.00011 0.00088
Cu12 0.00148 -0.00170 -0.00105
Cu13 -0.00274 -0.00065 0.00209
Cu14 -0.00088 0.00248 -0.00009
Cu15 0.00018 0.00210 -0.00008
Cu16 0.03853 -0.05434 -0.15115
Cu17 0.00169 -0.00067 0.00379
Cu18 -0.00018 -0.00015 -0.00393
As1 0.00044 0.00204 -0.00525
As2 -0.00113 -0.00080 0.00162
As3 0.01400 0.00088 0.02750
Ta1 -0.00154 -0.00374 0.00060

Cu16 moved by 0.00369 0.00564 -0.01340
O1 0.00069 0.00658 -0.00140
O2 -0.00078 -0.00183 0.00179
O3 -0.00152 -0.00309 0.00095
O4 -0.00013 -0.00108 -0.00070
O5 -0.00034 0.00183 -0.00274
O6 0.00043 -0.00176 -0.00017
O7 -0.00190 0.00056 -0.00359
O8 0.00167 0.00000 0.00106
O9 0.00082 0.00037 -0.00259
O10 -0.00513 -0.00199 0.01054
O11 0.00021 0.00177 0.00075
O12 0.00263 0.00716 -0.00248
O13 -0.00490 0.00609 0.00538
O14 0.00055 -0.00183 0.00019
O15 -0.00195 0.00362 -0.00627
O16 0.00283 0.00002 0.00155
O17 0.00028 0.00114 0.00040
O18 0.00446 -0.00354 0.00237
O19 0.02042 -0.03841 -0.06986
O20 -0.00375 -0.00439 -0.00513
O21 -0.00211 0.00193 0.00216
O22 0.00529 -0.00329 0.00103
O23 -0.00138 0.00134 -0.00131
O24 0.02249 -0.02824 -0.04742
P1 -0.00252 -0.01607 0.00360
V1 0.01228 0.00803 -0.00324
Cu1 0.00083 -0.00048 0.00035
Cu2 0.00516 0.00028 0.00048
Cu3 -0.00179 0.00058 -0.00313
Cu4 0.00138 -0.00123 -0.00036
Cu5 0.00059 -0.00064 -0.00118
Cu6 0.00028 0.00071 0.00137
Cu7 -0.00168 -0.00098 -0.00216
Cu8 -0.00708 0.01885 -0.00774
Cu9 0.00027 0.00042 -0.00023
Cu10 -0.00008 -0.00200 0.00002
Cu11 0.00017 0.00003 -0.00041
Cu12 -0.00024 0.00094 -0.00082
Cu13 0.00327 0.00015 -0.00206
Cu14 -0.00124 0.00198 0.00080
Cu15 -0.00011 0.00133 -0.00188
Cu16 -0.03872 0.04880 0.15203
Cu17 -0.00286 0.00054 -0.00371
Cu18 -0.00118 -0.00201 0.00581
As1 0.00278 -0.00171 0.00556
As2 -0.00099 -0.00023 -0.00099
As3 -0.01033 0.00288 -0.02305
Ta1 0.00295 -0.00314 -0.00357

Cu17 moved by 0.01500 0.00004 0.00004
O1 0.00164 0.00753 -0.00196
O2 0.00031 -0.00051 0.00009
O3 -0.00172 -0.00320 0.00141
O4 -0.00090 0.00078 0.00178
O5 -0.00271 0.00270 0.00156
O6 0.00203 -0.00126 0.00000
O7 -0.00178 0.00053 0.00110
O8 0.00164 0.00087 0.00052
O9 -0.00071 0.00088 -0.00061
O10 -0.00554 -0.00134 0.00853
O11 0.07377 0.01560 -0.01388
O12 0.00271 0.00576 -0.00209
O13 -0.00316 0.00420 0.00448
O14 0.09017 0.01283 -0.03288
O15 -0.00141 0.00447 -0.00434
O16 0.00361 0.00053 0.00278
O17 -0.00099 0.00445 0.00059
O18 0.00110 -0.00411 0.00073
O19 -0.00062 0.00015 0.00458
O20 0.00253 0.00006 -0.00826
O21 -0.00126 0.00035 0.00104
O22 0.00453 -0.00443 -0.00241
O23 -0.00234 0.00070 -0.00174
O24 0.00034 -0.00185 0.00152
P1 -0.00457 -0.01577 0.00174
V1 0.00153 0.00246 0.00056
Cu1 0.00034 0.00371 0.00071
Cu2 -0.00144 0.00110 0.00193
Cu3 -0.00136 0.00021 -0.00224
Cu4 0.00143 -0.00093 -0.00087
Cu5 0.00073 -0.00035 -0.00035
Cu6 -0.00007 0.00032 0.00097
Cu7 -0.00012 -0.00235 0.00077
Cu8 -0.00031 0.00282 -0.00071
Cu9 -0.00110 0.00578 0.00057
Cu10 0.00002 -0.00224 -0.00076
Cu11 0.00109 0.00022 0.00076
Cu12 0.00031 0.00020 -0.00103
Cu13 0.01330 0.00066 0.00229
Cu14 -0.00180 0.00316 0.00233
Cu15 0.00977 0.00308 0.00253
Cu16 -0.00116 -0.00179 0.00379
Cu17 -0.20367 -0.01532 0.05340
Cu18 -0.00064 -0.00147 0.00138
As1 0.01434 -0.01017 -0.02180
As2 -0.00223 -0.01096 0.00373
As3 0.00231 0.00339 0.00343
Ta1 0.01202 -0.01149 -0.01565

Cu17 moved by -0.01500 -0.00004 -0.00004
O1 0.00063 0.00496 -0.00177
O2 -0.00166 -0.00248 0.00176
O3 -0.00091 -0.00119 0.00111
O4 0.00002 -0.00399 -0.00184
O5 0.00344 0.00132 -0.00504
O6 -0.00144 -0.00254 -0.00171
O7 -0.00129 -0.00118 -0.00435
O8 0.00191 -0.00073 0.00139
O9 -0.00003 0.00284 -0.00015
O10 -0.00196 -0.00010 0.00777
O11 -0.08207 -0.01339 0.01925
O12 -0.00214 0.00140 -0.00084
O13 -0.00424 0.00048 0.00170
O14 -0.07981 -0.01591 0.02526
O15 0.00045 -0.00087 -0.00004
O16 0.00245 -0.00054 0.00111
O17 0.00170 -0.00229 -0.00095
O18 0.00212 -0.00244 0.00181
O19 0.00052 -0.00521 -0.00381
O20 0.00472 0.00211 -0.00674
O21 -0.00187 0.00351 0.00289
O22 0.00466 -0.00142 -0.00080
O23 -0.00163 -0.00024 -0.00184
O24 0.00047 -0.00203 0.00178
P1 -0.00149 0.01465 -0.00595
V1 -0.00086 -0.00141 -0.00199
Cu1 0.00263 -0.00471 0.00143
Cu2 -0.00174 0.00170 0.00225
Cu3 -0.00143 0.00095 -0.00166
Cu4 0.00053 -0.00162 -0.00048
Cu5 -0.00126 -0.00101 -0.00037
Cu6 -0.00054 0.00072 0.00139
Cu7 0.00085 0.00002 0.00129
Cu8 -0.00074 0.00264 -0.00150
Cu9 0.00072 -0.00538 0.00080
Cu10 -0.00035 -0.00142 -0.00047
Cu11 -0.00056 -0.00009 -0.00029
Cu12 0.00096 -0.00097 -0.00082
Cu13 -0.01247 -0.00113 -0.00223
Cu14 -0.00029 0.00133 -0.00163
Cu15 -0.00991 0.00034 -0.00454
Cu16 0.00099 -0.00456 -0.00190
Cu17 0.20214 0.01525 -0.05241
Cu18 -0.00074 -0.00062 0.00046
As1 -0.01149 0.01054 0.02234
As2 0.00011 0.00999 -0.00324
As3 0.00143 -0.00003 0.00094
Ta1 -0.01056 0.00474 0.01263

Cu17 moved by -0.00493 0.01416 -0.00009
O1 0.00092 0.00673 -0.00157
O2 -0.00094 -0.00105 -0.00075
O3 -0.00182 -0.00254 0.00141
O4 -0.00127 -0.00231 0.00023
O5 0.00156 0.00171 -0.00278
O6 -0.00242 -0.00219 -0.00188
O7 -0.00206 -0.00042 -0.00259
O8 0.00221 -0.00098 0.00165
O9 -0.00099 0.00190 -0.00001
O10 -0.00325 -0.00064 0.00830
O11 -0.01097 0.00441 0.00426
O12 -0.00093 0.00264 -0.00225
O13 -0.00440 0.00033 0.00143
O14 -0.01710 -0.00087 0.00382
O15 0.00059 -0.00035 -0.00026
O16 0.00275 -0.00032 0.00239
O17 -0.00013 -0.00136 -0.00144
O18 0.00147 -0.00213 0.00260
O19 -0.00080 -0.00504 -0.00246
O20 0.00361 0.00236 -0.00609
O21 -0.00164 0.00240 0.00266
O22 0.00419 -0.00255 -0.00103
O23 -0.00198 0.00030 -0.00225
O24 0.00041 -0.00209 0.00142
P1 -0.00521 0.01273 -0.00648
V1 0.00234 0.00091 0.00066
Cu1 0.00176 -0.00202 0.00146
Cu2 -0.00166 0.00158 0.00204
Cu3 -0.00116 -0.00151 -0.00304
Cu4 0.00067 -0.00144 -0.00067
Cu5 -0.00064 -0.00016 -0.00036
Cu6 -0.00034 0.00071 0.00132
Cu7 0.00042 -0.00019 -0.00012
Cu8 -0.00065 0.00260 -0.00143
Cu9 -0.00037 -0.00054 0.00060
Cu10 -0.00022 -0.00147 -0.00058
Cu11 0.00013 0.00071 0.00005
Cu12 0.00095 -0.00053 -0.00157
Cu13 -0.00512 -0.00124 0.00020
Cu14 -0.00077 0.00124 -0.00059
Cu15 -0.00354 0.00074 -0.00168
Cu16 0.00045 -0.00461 -0.00103
Cu17 0.05149 -0.01667 -0.00433
Cu18 -0.00069 -0.00076 0.00084
As1 -0.00372 0.00380 0.00743
As2 -0.00171 0.00735 -0.00257
As3 0.00331 0.00209 0.00228
Ta1 -0.00272 -0.00131 0.00277

Cu17 moved by 0.00493 -0.01416 0.00009
O1 0.00137 0.00578 -0.00218
O2 -0.00036 -0.00188 0.00257
O3 -0.00080 -0.00186 0.00110
O4 0.00037 -0.00093 -0.00026
O5 -0.00079 0.00234 -0.00069
O6 0.00292 -0.00150 0.00023
O7 -0.00104 -0.00020 -0.00068
O8 0.00135 0.00113 0.00028
O9 0.00025 0.00183 -0.00074
O10 -0.00428 -0.00081 0.00803
O11 0.00987 -0.00100 -0.00165
O12 0.00147 0.00446 -0.00064
O13 -0.00290 0.00422 0.00475
O14 0.01977 -0.00313 -0.00734
O15 -0.00154 0.00394 -0.00413
O16 0.00333 0.00030 0.00151
O17 0.00086 0.00345 0.00136
O18 0.00176 -0.00444 -0.00009
O19 0.00070 0.00014 0.00289
O20 0.00361 -0.00018 -0.00887
O21 -0.00150 0.00148 0.00128
O22 0.00501 -0.00334 -0.00218
O23 -0.00200 0.00018 -0.00134
O24 0.00041 -0.00179 0.00188
P1 -0.00082 -0.01374 0.00228
V1 -0.00164 0.00009 -0.00209
Cu1 0.00120 0.00115 0.00067
Cu2 -0.00151 0.00121 0.00214
Cu3 -0.00158 0.00245 -0.00092
Cu4 0.00129 -0.00110 -0.00069
Cu5 0.00013 -0.00119 -0.00034
Cu6 -0.00028 0.00033 0.00103
Cu7 0.00017 -0.00166 0.00229
Cu8 -0.00041 0.00286 -0.00078
Cu9 0.00001 0.00079 0.00074
Cu10 -0.00011 -0.00219 -0.00066
Cu11 0.00039 -0.00059 0.00042
Cu12 0.00032 -0.00023 -0.00027
Cu13 0.00563 0.00078 -0.00022
Cu14 -0.00131 0.00324 0.00133
Cu15 0.00364 0.00270 -0.00022
Cu16 -0.00061 -0.00174 0.00289
Cu17 -0.05258 0.01615 0.00415
Cu18 -0.00068 -0.00134 0.00100
As1 0.00689 -0.00367 -0.00740
As2 -0.00040 -0.00845 0.00307
As3 0.00041 0.00128 0.00210
Ta1 0.00399 -0.00533 -0.00558

Cu17 moved by -0.00369 -0.00564 0.01340
O1 0.00071 0.00519 -0.00178
O2 -0.00016 -0.00011 0.00219
O3 -0.00093 -0.00168 0.00078
O4 -0.00022 -0.00312 -0.00089
O5 0.00065 0.00181 -0.00335
O6 0.00012 -0.00061 0.00028
O7 -0.00004 -0.00114 -0.00367
O8 0.00059 0.00292 -0.00117
O9 -0.00010 0.00219 -0.00105
O10 -0.00435 -0.00009 0.00780
O11 -0.04678 -0.00687 0.01867
O12 0.00215 0.00675 -0.00066
O13 -0.00496 0.00510 0.00589
O14 -0.04740 -0.01313 0.02263
O15 -0.00281 0.00672 -0.00585
O16 0.00383 -0.00038 0.00033
O17 0.00086 0.00687 -0.00152
O18 0.00124 -0.00390 0.00148
O19 0.00238 0.00342 0.00098
O20 0.00296 0.00063 -0.00670
O21 -0.00129 0.00242 0.00225
O22 0.00469 -0.00244 -0.00145
O23 -0.00204 -0.00043 -0.00161
O24 0.00025 -0.00220 0.00150
P1 0.00102 -0.02362 0.00089
V1 0.00059 0.00137 -0.00112
Cu1 0.00123 -0.00328 0.00016
Cu2 -0.00165 0.00143 0.00307
Cu3 -0.00179 0.00057 -0.00195
Cu4 0.00152 -0.00162 0.00014
Cu5 0.00026 -0.00117 -0.00094
Cu6 -0.00007 0.00049 0.00215
Cu7 0.00052 -0.00172 0.00104
Cu8 -0.00011 0.00253 -0.00001
Cu9 -0.00021 -0.00414 -0.00002
Cu10 -0.00025 -0.00225 0.00013
Cu11 0.00055 -0.00031 -0.00052
Cu12 0.00010 -0.00087 0.00114
Cu13 0.00212 0.00113 -0.00510
Cu14 -0.00140 0.00466 0.00392
Cu15 0.00288 0.00291 -0.00586
Cu16 -0.00047 -0.00028 0.00544
Cu17 0.10178 0.02430 -0.06824
Cu18 -0.00033 -0.00156 0.00169
As1 -0.01032 0.00599 0.01295
As2 0.00194 -0.01832 0.00424
As3 0.00297 0.00214 0.00253
Ta1 -0.01024 0.00366 0.00922

Cu17 moved by 0.00369 0.00564 -0.01340
O1 0.00155 0.00733 -0.00195
O2 -0.00121 -0.00286 -0.00042
O3 -0.00170 -0.00271 0.00176
O4 -0.00064 -0.00009 0.00085
O5 0.00013 0.00222 -0.00007
O6 0.00051 -0.00326 -0.00198
O7 -0.00303 0.00047 0.00041
O8 0.00299 -0.00285 0.00312
O9 -0.00063 0.00152 0.00027
O10 -0.00313 -0.00134 0.00844
O11 0.04276 0.01030 -0.01600
O12 -0.00155 0.00042 -0.00220
O13 -0.00247 -0.00038 0.00032
O14 0.05407 0.00891 -0.02695
O15 0.00182 -0.00303 0.00144
O16 0.00217 0.00041 0.00353
O17 -0.00036 -0.00483 0.00140
O18 0.00200 -0.00264 0.00106
O19 -0.00212 -0.00832 -0.00046
O20 0.00427 0.00153 -0.00829
O21 -0.00188 0.00149 0.00173
O22 0.00453 -0.00344 -0.00179
O23 -0.00193 0.00090 -0.00196
O24 0.00056 -0.00169 0.00180
P1 -0.00697 0.02226 -0.00518
V1 0.00011 -0.00037 -0.00038
Cu1 0.00173 0.00234 0.00195
Cu2 -0.00152 0.00137 0.00111
Cu3 -0.00100 0.00058 -0.00195
Cu4 0.00044 -0.00091 -0.00150
Cu5 -0.00078 -0.00018 0.00023
Cu6 -0.00054 0.00055 0.00020
Cu7 0.00017 -0.00061 0.00100
Cu8 -0.00094 0.00293 -0.00218
Cu9 -0.00013 0.00448 0.00142
Cu10 -0.00008 -0.00141 -0.00138
Cu11 -0.00003 0.00043 0.00100
Cu12 0.00116 0.00011 -0.00298
Cu13 -0.00151 -0.00160 0.00503
Cu14 -0.00068 -0.00025 -0.00325
Cu15 -0.00288 0.00052 0.00402
Cu16 0.00031 -0.00602 -0.00352
Cu17 -0.10415 -0.02448 0.06884
Cu18 -0.00105 -0.00055 0.00017
As1 0.01328 -0.00571 -0.01288
As2 -0.00413 0.01763 -0.00373
As3 0.00074 0.00124 0.00191
Ta1 0.01173 -0.01043 -0.01196

Cu18 moved by 0.01500 0.00004 0.00004
O1 0.00190 0.00666 -0.00277
O2 -0.00047 -0.00201 0.00129
O3 -0.00015 -0.00176 -0.00037
O4 0.00072 -0.00255 0.00114
O5 0.00070 0.00145 -0.00165
O6 -0.00005 -0.00223 -0.00136
O7 -0.00129 -0.00049 -0.00136
O8 0.00220 0.00012 0.00147
O9 -0.00068 0.00320 -0.00173
O10 0.00240 -0.00719 -0.00178
O11 -0.00093 0.00153 0.00055
O12 -0.00151 0.00334 -0.00229
O13 -0.00361 0.00195 0.00122
O14 0.00253 -0.00254 -0.00261
O15 -0.00352 0.00205 -0.00249
O16 0.00333 -0.00250 0.00204
O17 0.00133 0.00011 0.00089
O18 0.00059 -0.00366 0.00095
O19 -0.00113 -0.00008 -0.00184
O20 0.01122 -0.00592 -0.01773
O21 -0.00031 0.00101 0.00024
O22 0.00454 -0.00295 -0.00229
O23 -0.00093 -0.00269 -0.00199
O24 -0.00121 -0.00352 0.00328
P1 0.00212 -0.00355 0.00609
V1 0.00690 0.00339 -0.00403
Cu1 0.00172 -0.00063 0.00132
Cu2 -0.00369 0.00003 0.00235
Cu3 -0.00122 0.00047 -0.00160
Cu4 -0.00156 -0.00284 -0.00060
Cu5 -0.00064 -0.00080 -0.00026
Cu6 0.00027 0.00055 0.00093
Cu7 -0.00105 -0.00024 0.00020
Cu8 -0.00004 -0.00124 -0.00273
Cu9 -0.00034 0.00015 0.00096
Cu10 -0.00061 -0.00139 -0.00189
Cu11 0.00026 0.00027 0.00063
Cu12 0.00124 -0.00014 -0.00134
Cu13 -0.00018 -0.00030 0.00064
Cu14 0.00415 0.00323 0.00049
Cu15 -0.00070 0.00236 -0.00203
Cu16 0.00025 -0.00697 -0.00002
Cu17 -0.00053 -0.00004 0.00045
Cu18 -0.03316 0.02473 0.02658
As1 0.00164 0.00256 0.00071
As2 -0.00107 0.00182 0.00058
As3 0.00420 -0.00075 0.00665
Ta1 0.00637 -0.00203 -0.00488

Cu18 moved by -0.01500 -0.00004 -0.00004
O1 0.00033 0.00591 -0.00095
O2 -0.00089 -0.00096 0.00052
O3 -0.00244 -0.00266 0.00290
O4 -0.00160 -0.00067 -0.00119
O5 0.00019 0.00257 -0.00189
O6 0.00063 -0.00158 -0.00035
O7 -0.00182 -0.00016 -0.00196
O8 0.00136 0.00003 0.00042
O9 -0.00006 0.00055 0.00096
O10 -0.01008 0.00586 0.01866
O11 0.00001 0.00193 0.00188
O12 0.00201 0.00382 -0.00065
O13 -0.00378 0.00273 0.00492
O14 -0.00017 -0.00166 -0.00059
O15 0.00256 0.00151 -0.00194
O16 0.00260 0.00251 0.00187
O17 -0.00061 0.00190 -0.00103
O18 0.00267 -0.00291 0.00159
O19 0.00102 -0.00479 0.00215
O20 -0.00376 0.00793 0.00218
O21 -0.00280 0.00284 0.00369
O22 0.00468 -0.00293 -0.00091
O23 -0.00288 0.00313 -0.00153
O24 0.00200 -0.00033 0.00008
P1 -0.00805 0.00247 -0.01028
V1 -0.00645 -0.00239 0.00236
Cu1 0.00125 -0.00030 0.00079
Cu2 0.00057 0.00279 0.00184
Cu3 -0.00158 0.00071 -0.00228
Cu4 0.00347 0.00030 -0.00077
Cu5 0.00011 -0.00056 -0.00045
Cu6 -0.00090 0.00048 0.00145
Cu7 0.00184 -0.00211 0.00187
Cu8 -0.00098 0.00665 0.00050
Cu9 -0.00004 0.00013 0.00044
Cu10 -0.00010 -0.00230 0.00054
Cu11 0.00026 -0.00014 -0.00018
Cu12 0.00004 -0.00062 -0.00051
Cu13 0.00072 -0.00019 -0.00062
Cu14 -0.00548 0.00131 0.00049
Cu15 0.00072 0.00108 0.00003
Cu16 -0.00043 0.00069 0.00192
Cu17 -0.00063 -0.00007 -0.00039
Cu18 0.03129 -0.02688 -0.02466
As1 0.00149 -0.00225 -0.00044
As2 -0.00106 -0.00278 0.00003
As3 -0.00057 0.00415 -0.00235
Ta1 -0.00468 -0.00477 0.00191

Cu18 moved by -0.00493 0.01416 -0.00009
O1 0.00086 0.00849 -0.00191
O2 -0.00157 -0.00221 0.00084
O3 -0.00139 0.00017 0.00073
O4 -0.00120 -0.00180 -0.00051
O5 -0.00050 0.00128 -0.00143
O6 0.00073 -0.00184 -0.00074
O7 -0.00267 -0.00124 -0.00263
O8 0.00052 -0.00066 -0.00009
O9 0.00103 -0.00038 0.00306
O10 -0.00549 0.01222 0.02519
O11 0.00008 0.00161 0.00159
O12 0.00598 0.00441 0.00135
O13 -0.00337 0.00324 0.00874
O14 -0.00011 -0.00223 -0.00137
O15 -0.00057 0.01278 -0.00544
O16 0.00204 0.00199 0.00133
O17 -0.00035 0.00108 -0.00036
O18 0.00446 -0.00311 0.00287
O19 0.00286 -0.00849 0.00569
O20 0.00223 0.01708 0.01144
O21 -0.00299 0.00302 0.00357
O22 0.00548 -0.00321 0.00062
O23 -0.00405 0.00303 -0.00313
O24 0.00326 0.00768 0.00031
P1 -0.01806 0.00578 -0.02480
V1 -0.00821 -0.00893 0.00336
Cu1 0.00063 -0.00035 -0.00007
Cu2 0.00295 0.00260 0.00243
Cu3 -0.00219 0.00064 -0.00314
Cu4 0.00646 0.00029 0.00017
Cu5 0.00096 -0.00054 -0.00147
Cu6 -0.00052 0.00150 0.00180
Cu7 0.00214 -0.00246 0.00345
Cu8 -0.00406 0.01407 0.00389
Cu9 0.00005 0.00036 0.00018
Cu10 -0.00114 -0.00262 0.00002
Cu11 0.00002 0.00001 -0.00025
Cu12 0.00045 0.00049 -0.00014
Cu13 0.00111 0.00005 -0.00101
Cu14 -0.00361 0.00104 0.00064
Cu15 0.00075 0.00103 0.00102
Cu16 -0.00374 0.00855 0.00568
Cu17 -0.00101 0.00009 -0.00071
Cu18 0.03440 -0.07451 -0.03096
As1 0.00328 0.00111 0.00129
As2 0.00063 0.00016 0.00177
As3 -0.01054 0.00815 -0.01624
Ta1 -0.00606 -0.00943 0.00339

Cu18 moved by 0.00493 -0.01416 0.00009
O1 0.00143 0.00405 -0.00186
O2 0.00021 -0.00076 0.00095
O3 -0.00128 -0.00456 0.00187
O4 0.00035 -0.00149 0.00048
O5 0.00140 0.00273 -0.00208
O6 -0.00016 -0.00195 -0.00098
O7 -0.00039 0.00060 -0.00066
O8 0.00301 0.00082 0.00195
O9 -0.00179 0.00414 -0.00390
O10 -0.00257 -0.01351 -0.00725
O11 -0.00099 0.00184 0.00086
O12 -0.00533 0.00277 -0.00421
O13 -0.00403 0.00146 -0.00246
O14 0.00247 -0.00201 -0.00191
O15 -0.00075 -0.00778 0.00022
O16 0.00404 -0.00198 0.00253
O17 0.00107 0.00099 0.00022
O18 -0.00129 -0.00347 -0.00038
O19 -0.00292 0.00351 -0.00526
O20 0.00574 -0.01517 -0.02832
O21 -0.00012 0.00084 0.00043
O22 0.00372 -0.00266 -0.00388
O23 0.00012 -0.00261 -0.00029
O24 -0.00229 -0.01296 0.00380
P1 0.01182 -0.00676 0.02010
V1 0.00863 0.00993 -0.00519
Cu1 0.00234 -0.00058 0.00217
Cu2 -0.00624 0.00015 0.00177
Cu3 -0.00062 0.00054 -0.00073
Cu4 -0.00439 -0.00277 -0.00152
Cu5 -0.00148 -0.00082 0.00076
Cu6 -0.00009 -0.00046 0.00056
Cu7 -0.00133 0.00009 -0.00141
Cu8 0.00297 -0.00844 -0.00600
Cu9 -0.00046 -0.00007 0.00126
Cu10 0.00078 -0.00104 -0.00127
Cu11 0.00051 0.00012 0.00073
Cu12 0.00082 -0.00126 -0.00169
Cu13 -0.00052 -0.00054 0.00099
Cu14 0.00151 0.00345 0.00009
Cu15 -0.00078 0.00243 -0.00300
Cu16 0.00363 -0.01507 -0.00389
Cu17 -0.00017 -0.00020 0.00074
Cu18 -0.03582 0.07261 0.03308
As1 -0.00020 -0.00072 -0.00108
As2 -0.00274 -0.00121 -0.00112
As3 0.01448 -0.00488 0.02105
Ta1 0.00769 0.00267 -0.00622

Cu18 moved by -0.00369 -0.00564 0.01340
O1 0.00073 0.00665 -0.00031
O2 -0.00042 -0.00114 0.00047
O3 -0.00178 -0.00473 0.00395
O4 -0.00098 -0.00245 -0.00027
O5 0.00065 0.00241 -0.00214
O6 0.00012 -0.00213 -0.00106
O7 -0.00105 -0.00015 -0.00093
O8 0.00223 0.00018 0.00184
O9 -0.00127 0.00255 -0.00215
O10 -0.00208 0.01315 0.03527
O11 -0.00058 0.00142 0.00118
O12 -0.00377 0.00307 -0.00319
O13 -0.00443 0.00268 -0.00152
O14 0.00050 -0.00206 -0.00181
O15 0.00127 -0.00479 -0.00261
O16 0.00191 0.00048 0.00449
O17 -0.00042 0.00031 0.00008
O18 -0.00033 -0.00333 0.00026
O19 -0.00186 0.00140 -0.00330
O20 0.00327 0.01705 0.02113
O21 -0.00179 0.00263 0.00379
O22 0.00340 -0.00198 -0.00440
O23 -0.00305 0.00091 -0.00025
O24 0.00075 -0.01092 0.00204
P1 0.00855 -0.00682 0.01275
V1 -0.01746 -0.00174 -0.00088
Cu1 0.00240 -0.00035 0.00228
Cu2 -0.00453 0.00150 0.00095
Cu3 -0.00076 0.00066 -0.00064
Cu4 -0.00281 -0.00148 -0.00174
Cu5 -0.00140 -0.00077 0.00117
Cu6 -0.00024 -0.00007 0.00047
Cu7 0.00247 -0.00045 0.00649
Cu8 0.00002 0.00239 -0.00664
Cu9 -0.00087 0.00004 0.00121
Cu10 0.00192 -0.00125 -0.00002
Cu11 0.00077 0.00004 0.00100
Cu12 0.00062 -0.00095 -0.00169
Cu13 -0.00031 -0.00059 0.00027
Cu14 0.00073 0.00298 0.00064
Cu15 0.00140 0.00211 0.00398
Cu16 0.00080 -0.00371 -0.00444
Cu17 -0.00002 -0.00005 0.00105
Cu18 0.02055 -0.00407 -0.08242
As1 0.00165 0.00152 -0.00009
As2 -0.00102 0.00090 0.00009
As3 0.01240 -0.00484 0.01430
Ta1 -0.01587 -0.00624 0.00140

Cu18 moved by 0.00369 0.00564 -0.01340
O1 0.00151 0.00586 -0.00336
O2 -0.00093 -0.00184 0.00136
O3 -0.00081 0.00045 -0.00147
O4 0.00013 -0.00082 0.00022
O5 0.00022 0.00161 -0.00143
O6 0.00046 -0.00167 -0.00064
O7 -0.00204 -0.00049 -0.00239
O8 0.00133 -0.00003 0.00005
O9 0.00052 0.00119 0.00139
O10 -0.00635 -0.01304 -0.01664
O11 -0.00035 0.00203 0.00124
O12 0.00435 0.00409 0.00028
O13 -0.00293 0.00199 0.00774
O14 0.00188 -0.00215 -0.00135
O15 -0.00256 0.00911 -0.00179
O16 0.00418 -0.00052 -0.00055
O17 0.00113 0.00176 -0.00020
O18 0.00355 -0.00321 0.00226
O19 0.00179 -0.00634 0.00363
O20 0.00506 -0.01665 -0.03845
O21 -0.00138 0.00124 0.00010
O22 0.00577 -0.00386 0.00115
O23 -0.00094 -0.00041 -0.00331
O24 0.00041 0.00602 0.00140
P1 -0.01468 0.00588 -0.01711
V1 0.01822 0.00254 -0.00060
Cu1 0.00057 -0.00059 -0.00016
Cu2 0.00129 0.00128 0.00324
Cu3 -0.00205 0.00051 -0.00325
Cu4 0.00485 -0.00101 0.00039
Cu5 0.00088 -0.00059 -0.00188
Cu6 -0.00038 0.00111 0.00190
Cu7 -0.00173 -0.00195 -0.00449
Cu8 -0.00108 0.00307 0.00443
Cu9 0.00050 0.00023 0.00018
Cu10 -0.00227 -0.00240 -0.00121
Cu11 -0.00025 0.00009 -0.00054
Cu12 0.00066 0.00019 -0.00015
Cu13 0.00084 0.00011 -0.00024
Cu14 -0.00285 0.00148 0.00007
Cu15 -0.00134 0.00136 -0.00593
Cu16 -0.00095 -0.00263 0.00634
Cu17 -0.00114 -0.00006 -0.00101
Cu18 -0.02215 0.00249 0.08428
As1 0.00147 -0.00115 0.00037
As2 -0.00110 -0.00192 0.00050
As3 -0.00855 0.00807 -0.00987
Ta1 0.01725 -0.00046 -0.00447

As1 moved by 0.01500 0.00004 0.00004
O1 0.00034 0.00539 -0.00200
O2 -0.00002 -0.00047 -0.00344
O3 0.00094 -0.00717 0.00078
O4 0.03296 0.00629 -0.00157
O5 0.32521 0.11826 -0.02825
O6 0.00042 -0.00307 0.00104
O7 0.11199 -0.04671 0.12168
O8 0.00534 -0.00121 0.00645
O9 -0.00088 0.00189 -0.00158
O10 -0.00585 -0.00138 0.00380
O11 0.09795 -0.04460 -0.09708
O12 -0.00480 0.00522 -0.00035
O13 -0.00806 0.00086 0.00446
O14 0.00186 -0.00116 0.00034
O15 -0.00374 0.00208 -0.00277
O16 0.00214 -0.00046 0.00123
O17 0.00089 0.00108 0.00401
O18 0.00209 -0.00325 0.00118
O19 -0.00740 -0.00170 0.00131
O20 -0.00204 -0.00239 -0.00604
O21 -0.00335 0.00622 0.00122
O22 0.00545 0.00006 -0.00053
O23 -0.00329 0.00410 -0.00228
O24 -0.00207 -0.00283 0.00012
P1 0.00821 -0.00204 -0.00204
V1 0.01042 0.00105 0.00028
Cu1 0.00067 -0.00929 0.00009
Cu2 -0.00357 0.01051 0.01602
Cu3 -0.00112 0.00064 -0.00190
Cu4 -0.00117 0.01476 -0.01373
Cu5 0.00109 0.00208 0.00255
Cu6 0.00576 -0.00666 -0.02014
Cu7 0.00361 0.00591 -0.00244
Cu8 0.00034 0.00214 -0.00106
Cu9 0.00124 0.00060 0.00186
Cu10 -0.00166 -0.00403 -0.00125
Cu11 -0.00106 -0.00117 0.00258
Cu12 0.00657 -0.01314 0.00605
Cu13 0.02542 -0.00189 0.02537
Cu14 -0.00191 0.00257 -0.00153
Cu15 -0.01235 0.00144 -0.00680
Cu16 0.01399 -0.00215 0.00393
Cu17 0.01217 -0.00123 -0.01010
Cu18 -0.00063 0.00083 0.00183
As1 -0.61520 -0.03223 -0.00309
As2 -0.00587 -0.00176 -0.00361
As3 0.00387 0.00085 0.00302
Ta1 0.00506 -0.00286 0.00241

As1 moved by -0.01500 -0.00004 -0.00004
O1 0.00191 0.00726 -0.00168
O2 -0.00133 -0.00253 0.00535
O3 -0.00359 0.00275 0.00176
O4 -0.03432 -0.01157 0.00183
O5 -0.35527 -0.12853 0.02763
O6 0.00019 -0.00070 -0.00280
O7 -0.11294 0.04319 -0.11731
O8 -0.00185 0.00136 -0.00459
O9 0.00016 0.00181 0.00080
O10 -0.00178 -0.00008 0.01247
O11 -0.09888 0.04580 0.09502
O12 0.00538 0.00199 -0.00257
O13 0.00066 0.00383 0.00172
O14 0.00045 -0.00305 -0.00369
O15 0.00276 0.00155 -0.00159
O16 0.00396 0.00042 0.00274
O17 -0.00019 0.00096 -0.00410
O18 0.00116 -0.00331 0.00130
O19 0.00728 -0.00312 -0.00101
O20 0.00931 0.00458 -0.00891
O21 0.00016 -0.00240 0.00270
O22 0.00376 -0.00597 -0.00274
O23 -0.00065 -0.00370 -0.00127
O24 0.00291 -0.00105 0.00316
P1 -0.01423 0.00082 -0.00223
V1 -0.00979 0.00011 -0.00172
Cu1 0.00225 0.00850 0.00204
Cu2 0.00040 -0.00782 -0.01202
Cu3 -0.00169 0.00052 -0.00198
Cu4 0.00316 -0.01732 0.01238
Cu5 -0.00160 -0.00341 -0.00324
Cu6 -0.00632 0.00775 0.02264
Cu7 -0.00309 -0.00841 0.00456
Cu8 -0.00138 0.00330 -0.00114
Cu9 -0.00163 -0.00031 -0.00048
Cu10 0.00145 0.00018 -0.00021
Cu11 0.00170 0.00118 -0.00191
Cu12 -0.00538 0.01260 -0.00787
Cu13 -0.02500 0.00126 -0.02543
Cu14 -0.00019 0.00192 0.00224
Cu15 0.01256 0.00202 0.00515
Cu16 -0.01413 -0.00419 -0.00204
Cu17 -0.01354 0.00111 0.01010
Cu18 -0.00078 -0.00293 0.00000
As1 0.64794 0.05429 -0.00321
As2 0.00378 0.00078 0.00423
As3 -0.00017 0.00254 0.00144
Ta1 -0.00361 -0.00400 -0.00547

As1 moved by -0.00493 0.01416 -0.00009
O1 0.00178 0.00435 -0.00591
O2 -0.00102 -0.00046 0.00457
O3 -0.00293 -0.01053 0.00252
O4 0.00289 0.35832 -0.02180
O5 -0.00102 0.03798 -0.00362
O6 -0.00275 0.00024 0.00693
O7 -0.08089 0.08031 -0.09707
O8 0.00070 -0.00008 0.00399
O9 -0.00059 0.00206 -0.00028
O10 -0.00483 -0.00139 0.00823
O11 -0.07314 0.08750 0.11553
O12 0.00288 -0.00290 -0.00039
O13 -0.00219 -0.00012 0.00183
O14 0.00113 -0.00306 -0.00273
O15 -0.00022 -0.00094 -0.00150
O16 0.00408 0.00014 0.00347
O17 0.00148 0.00286 -0.00491
O18 0.00235 -0.00371 0.00013
O19 0.00313 -0.00661 0.00076
O20 -0.00417 0.00114 -0.00860
O21 0.00201 0.00233 0.00153
O22 0.00467 -0.00573 -0.00280
O23 0.00257 0.00043 -0.00309
O24 0.00343 -0.00079 0.00397
P1 -0.00740 0.00847 -0.00161
V1 -0.00061 0.01119 0.00071
Cu1 -0.00250 0.01298 0.00357
Cu2 0.00151 -0.01061 -0.00427
Cu3 -0.00217 0.00131 -0.00164
Cu4 0.00646 0.00392 -0.00483
Cu5 0.00132 0.00017 0.00065
Cu6 -0.00068 -0.00120 0.00316
Cu7 0.01902 0.00508 -0.01281
Cu8 -0.00050 0.00302 -0.00121
Cu9 0.00069 -0.00049 -0.00125
Cu10 -0.00913 0.02232 0.02307
Cu11 -0.00995 0.00531 -0.02154
Cu12 -0.00526 0.01124 -0.01094
Cu13 -0.00101 -0.00278 -0.00048
Cu14 -0.00136 0.00387 0.00152
Cu15 0.00903 0.00203 0.01118
Cu16 -0.00847 -0.00695 -0.00051
Cu17 -0.01462 0.00068 0.00693
Cu18 0.00153 0.00003 0.00337
As1 0.16479 -0.60884 0.00553
As2 -0.00061 -0.00657 -0.00515
As3 0.00023 0.00361 0.00259
Ta1 0.00032 0.00086 0.00323

As1 moved by 0.00493 -0.01416 0.00009
O1 0.00047 0.00831 0.00225
O2 -0.00032 -0.00251 -0.00274
O3 0.00030 0.00614 -0.00002
O4 -0.00066 -0.32871 0.01953
O5 0.00386 -0.03272 -0.00027
O6 0.00329 -0.00400 -0.00857
O7 0.08043 -0.08042 0.09873
O8 0.00283 0.00020 -0.00204
O9 -0.00013 0.00165 -0.00046
O10 -0.00279 -0.00006 0.00807
O11 0.07493 -0.08451 -0.11989
O12 -0.00239 0.01007 -0.00250
O13 -0.00525 0.00480 0.00436
O14 0.00130 -0.00118 -0.00055
O15 -0.00075 0.00453 -0.00286
O16 0.00194 -0.00010 0.00055
O17 -0.00075 -0.00078 0.00473
O18 0.00090 -0.00285 0.00240
O19 -0.00326 0.00167 -0.00041
O20 0.01145 0.00105 -0.00640
O21 -0.00512 0.00156 0.00240
O22 0.00455 -0.00016 -0.00039
O23 -0.00647 0.00006 -0.00047
O24 -0.00259 -0.00308 -0.00062
P1 0.00151 -0.00948 -0.00272
V1 0.00114 -0.01018 -0.00216
Cu1 0.00548 -0.01392 -0.00145
Cu2 -0.00463 0.01327 0.00811
Cu3 -0.00062 -0.00014 -0.00225
Cu4 -0.00447 -0.00627 0.00340
Cu5 -0.00184 -0.00152 -0.00135
Cu6 0.00020 0.00218 -0.00099
Cu7 -0.01825 -0.00744 0.01484
Cu8 -0.00054 0.00244 -0.00100
Cu9 -0.00108 0.00076 0.00264
Cu10 0.00890 -0.02578 -0.02426
Cu11 0.01042 -0.00523 0.02185
Cu12 0.00650 -0.01183 0.00917
Cu13 0.00180 0.00224 0.00073
Cu14 -0.00075 0.00062 -0.00079
Cu15 -0.00886 0.00145 -0.01299
Cu16 0.00817 0.00060 0.00236
Cu17 0.01322 -0.00078 -0.00690
Cu18 -0.00294 -0.00215 -0.00154
As1 -0.17222 0.57461 -0.00079
As2 -0.00153 0.00549 0.00571
As3 0.00347 -0.00021 0.00176
Ta1 0.00114 -0.00770 -0.00619

As1 moved by -0.00369 -0.00564 0.01340
O1 0.00001 0.00635 -0.00109
O2 0.00013 -0.00026 -0.00608
O3 -0.00203 0.00315 0.00308
O4 -0.01730 -0.15426 0.04344
O5 -0.14969 -0.07017 0.04285
O6 0.00354 -0.00006 -0.00953
O7 0.11029 -0.08196 0.19708
O8 0.00186 0.00370 -0.00805
O9 0.00005 0.00000 -0.00380
O10 -0.00319 -0.00075 0.00908
O11 -0.10212 0.06774 0.19608
O12 0.00165 0.00664 0.00379
O13 -0.00301 0.00504 0.00540
O14 -0.00090 -0.00337 -0.00492
O15 0.00192 0.00297 0.00033
O16 0.00256 -0.00221 -0.00085
O17 0.00102 0.00253 -0.00762
O18 -0.00079 -0.00406 -0.00231
O19 0.00181 -0.00023 0.00634
O20 0.00837 0.00134 -0.00547
O21 -0.00362 0.00070 0.00549
O22 0.00344 -0.00818 -0.00791
O23 -0.00266 -0.00256 0.00139
O24 -0.00452 -0.00436 -0.00522
P1 -0.00537 -0.00374 -0.00669
V1 -0.00232 -0.00388 -0.00813
Cu1 0.00057 0.00989 -0.00185
Cu2 -0.00140 0.01373 0.02397
Cu3 -0.00147 -0.00007 -0.00088
Cu4 -0.00511 -0.01492 0.00602
Cu5 -0.00046 -0.00130 -0.00146
Cu6 -0.00484 0.00609 0.01288
Cu7 -0.01189 -0.01229 0.00714
Cu8 -0.00102 0.00219 -0.00015
Cu9 0.00010 -0.00035 0.00293
Cu10 0.00436 -0.00403 -0.01365
Cu11 0.00774 -0.00339 0.01195
Cu12 0.00762 -0.01710 0.00806
Cu13 -0.00200 0.00337 -0.01314
Cu14 -0.00152 0.00236 0.00262
Cu15 0.01260 0.00431 0.02056
Cu16 0.01037 -0.00063 -0.00099
Cu17 -0.01966 0.00020 0.00864
Cu18 -0.00112 -0.00090 0.00004
As1 0.16730 0.25587 -0.54823
As2 -0.00315 -0.00431 0.01807
As3 0.00252 0.00259 0.01373
Ta1 0.00131 -0.00144 0.00706

As1 moved by 0.00369 0.00564 -0.01340
O1 0.00222 0.00628 -0.00256
O2 -0.00150 -0.00272 0.00792
O3 -0.00061 -0.00758 -0.00055
O4 0.01624 0.15677 -0.04164
O5 0.14508 0.07259 -0.04833
O6 -0.00298 -0.00371 0.00784
O7 -0.10245 0.07693 -0.18780
O8 0.00165 -0.00353 0.00993
O9 -0.00076 0.00370 0.00306
O10 -0.00443 -0.00070 0.00718
O11 0.10879 -0.07291 -0.20680
O12 -0.00108 0.00051 -0.00668
O13 -0.00438 -0.00041 0.00076
O14 0.00330 -0.00086 0.00158
O15 -0.00284 0.00062 -0.00465
O16 0.00350 0.00219 0.00488
O17 -0.00032 -0.00043 0.00751
O18 0.00404 -0.00252 0.00478
O19 -0.00189 -0.00467 -0.00604
O20 -0.00106 0.00086 -0.00952
O21 0.00038 0.00320 -0.00156
O22 0.00576 0.00230 0.00465
O23 -0.00134 0.00308 -0.00493
O24 0.00532 0.00049 0.00855
P1 -0.00071 0.00271 0.00238
V1 0.00301 0.00487 0.00667
Cu1 0.00239 -0.01069 0.00400
Cu2 -0.00165 -0.01093 -0.01993
Cu3 -0.00134 0.00126 -0.00299
Cu4 0.00704 0.01240 -0.00745
Cu5 -0.00005 -0.00002 0.00078
Cu6 0.00436 -0.00505 -0.01061
Cu7 0.01256 0.00993 -0.00502
Cu8 -0.00004 0.00326 -0.00206
Cu9 -0.00046 0.00063 -0.00152
Cu10 -0.00457 0.00013 0.01211
Cu11 -0.00716 0.00339 -0.01140
Cu12 -0.00623 0.01650 -0.00993
Cu13 0.00288 -0.00388 0.01348
Cu14 -0.00058 0.00210 -0.00192
Cu15 -0.01253 -0.00095 -0.02243
Cu16 -0.01066 -0.00574 0.00281
Cu17 0.01838 -0.00047 -0.00857
Cu18 -0.00030 -0.00122 0.00177
As1 -0.17739 -0.24644 0.54912
As2 0.00111 0.00323 -0.01747
As3 0.00116 0.00082 -0.00932
Ta1 0.00009 -0.00534 -0.01006

As2 moved by 0.01500 0.00004 0.00004
O1 0.00401 -0.00010 -0.00291
O2 0.35634 0.12597 -0.02140
O3 -0.00173 -0.00271 0.00147
O4 -0.00064 -0.00175 0.00455
O5 0.00119 0.00321 -0.00620
O6 0.09927 -0.04205 -0.08994
O7 0.00164 -0.00152 0.00334
O8 0.10554 -0.03961 0.10656
O9 -0.00859 0.00300 0.00113
O10 -0.00948 -0.00445 0.00959
O11 -0.00041 0.00062 0.00300
O12 -0.00053 0.00376 -0.00037
O13 -0.00274 0.00498 0.00399
O14 -0.00081 0.00287 -0.00353
O15 -0.00279 0.00111 -0.00355
O16 0.00204 0.00443 0.00235
O17 0.03506 0.00921 -0.00212
O18 -0.00286 -0.00095 0.00203
O19 -0.00085 -0.00204 -0.00095
O20 0.00113 0.00017 -0.01125
O21 -0.00042 0.00269 0.00398
O22 0.00099 -0.00477 -0.00063
O23 -0.00277 -0.00054 -0.00233
O24 -0.00241 -0.00229 0.00162
P1 -0.00035 -0.00112 -0.00150
V1 0.00437 0.00105 0.00271
Cu1 0.00157 -0.00049 0.00102
Cu2 -0.00339 0.01824 -0.01194
Cu3 -0.00265 -0.00852 -0.00308
Cu4 -0.00127 0.00787 0.01231
Cu5 0.00049 0.00136 0.00201
Cu6 0.00501 -0.01148 0.00793
Cu7 -0.01180 -0.00107 -0.00468
Cu8 0.01320 0.00373 0.00275
Cu9 0.02522 -0.00050 0.02604
Cu10 -0.00071 -0.00139 -0.00296
Cu11 0.01214 -0.00123 -0.00941
Cu12 0.00617 -0.00714 -0.02077
Cu13 0.00191 0.00017 0.00130
Cu14 -0.00262 -0.00018 -0.00001
Cu15 0.00309 0.00959 -0.00465
Cu16 0.00071 -0.00367 0.00087
Cu17 -0.00182 -0.00108 0.00250
Cu18 -0.00068 0.00074 0.00172
As1 -0.00329 -0.00109 -0.00409
As2 -0.64151 -0.05881 0.00183
As3 0.01374 0.00024 0.00220
Ta1 0.01224 -0.00449 -0.00051

As2 moved by -0.01500 -0.00004 -0.00004
O1 -0.00173 0.01274 -0.00084
O2 -0.32632 -0.11480 0.02104
O3 -0.00089 -0.00172 0.00102
O4 -0.00020 -0.00150 -0.00460
O5 -0.00031 0.00084 0.00257
O6 -0.09880 0.04040 0.09267
O7 -0.00468 0.00087 -0.00663
O8 -0.10381 0.04230 -0.11169
O9 0.00791 0.00065 -0.00188
O10 0.00184 0.00298 0.00671
O11 -0.00054 0.00280 -0.00051
O12 0.00106 0.00342 -0.00249
O13 -0.00466 -0.00024 0.00225
O14 0.00325 -0.00708 0.00025
O15 0.00180 0.00248 -0.00079
O16 0.00405 -0.00438 0.00160
O17 -0.03389 -0.00507 0.00172
O18 0.00607 -0.00565 0.00050
O19 0.00075 -0.00284 0.00129
O20 0.00617 0.00201 -0.00369
O21 -0.00267 0.00113 0.00004
O22 0.00821 -0.00109 -0.00258
O23 -0.00118 0.00101 -0.00124
O24 0.00324 -0.00160 0.00167
P1 -0.00563 0.00003 -0.00286
V1 -0.00371 0.00001 -0.00410
Cu1 0.00139 -0.00043 0.00109
Cu2 0.00018 -0.01542 0.01611
Cu3 -0.00012 0.00954 -0.00082
Cu4 0.00322 -0.01031 -0.01348
Cu5 -0.00103 -0.00277 -0.00273
Cu6 -0.00554 0.01231 -0.00557
Cu7 0.01237 -0.00130 0.00640
Cu8 -0.01426 0.00174 -0.00499
Cu9 -0.02545 0.00094 -0.02456
Cu10 0.00039 -0.00228 0.00172
Cu11 -0.01146 0.00138 0.00995
Cu12 -0.00494 0.00632 0.01881
Cu13 -0.00134 -0.00066 -0.00126
Cu14 0.00040 0.00483 0.00094
Cu15 -0.00283 -0.00601 0.00260
Cu16 -0.00087 -0.00265 0.00101
Cu17 0.00056 0.00107 -0.00265
Cu18 -0.00068 -0.00284 0.00012
As1 0.00636 0.00142 0.00432
As2 0.60915 0.03660 0.00393
As3 -0.01004 0.00329 0.00217
Ta1 -0.01078 -0.00247 -0.00249

As2 moved by -0.00493 0.01416 -0.00009
O1 -0.00095 -0.00253 -0.00069
O2 -0.00452 0.03349 -0.00037
O3 -0.00089 -0.00428 -0.00223
O4 0.00074 0.00033 -0.00468
O5 0.00029 0.00234 0.00237
O6 -0.07139 0.07956 0.11037
O7 -0.00253 -0.00049 0.00122
O8 -0.07399 0.07937 -0.09210
O9 0.00340 -0.00152 -0.00009
O10 -0.01344 -0.00091 0.00653
O11 -0.00338 0.00362 0.00857
O12 0.00114 0.00297 -0.00252
O13 -0.00381 -0.00008 0.00203
O14 0.00516 -0.00121 -0.00105
O15 0.00214 0.00293 -0.00040
O16 0.00829 0.00009 -0.00034
O17 -0.00421 0.32644 -0.01599
O18 0.00494 -0.01008 0.00244
O19 0.00030 -0.00329 0.00125
O20 0.00316 0.00076 -0.00732
O21 -0.00200 0.00102 0.00118
O22 0.00586 -0.00516 -0.00250
O23 -0.00145 0.00090 -0.00012
O24 0.00025 -0.00413 0.00199
P1 -0.00458 0.00188 -0.00187
V1 -0.00037 0.00422 0.00312
Cu1 0.00069 0.00018 0.00112
Cu2 0.00480 0.00648 -0.00231
Cu3 -0.00547 0.01422 0.00179
Cu4 0.00426 -0.01277 -0.00581
Cu5 0.00115 0.00004 0.00056
Cu6 -0.00566 0.01067 -0.00831
Cu7 0.00922 -0.00133 0.01261
Cu8 -0.00830 -0.00129 -0.00276
Cu9 -0.00207 -0.00245 -0.00006
Cu10 -0.00056 0.00009 0.00049
Cu11 -0.01253 0.00078 0.00698
Cu12 0.00029 -0.00181 0.00137
Cu13 0.00130 -0.00055 -0.00244
Cu14 -0.00887 0.02652 0.02370
Cu15 0.01936 0.00902 -0.01566
Cu16 -0.00004 -0.00309 0.00070
Cu17 -0.01005 0.00468 -0.02069
Cu18 0.00149 -0.00018 0.00336
As1 0.00200 -0.00583 -0.00557
As2 0.16603 -0.56804 -0.00073
As3 -0.00325 0.01063 0.00289
Ta1 -0.00196 0.00776 -0.00002

As2 moved by 0.00493 -0.01416 0.00009
O1 0.00322 0.01515 -0.00301
O2 0.00115 -0.03770 0.00251
O3 -0.00172 -0.00016 0.00469
O4 -0.00162 -0.00362 0.00470
O5 0.00059 0.00167 -0.00595
O6 0.06944 -0.08298 -0.10576
O7 -0.00054 -0.00013 -0.00459
O8 0.07520 -0.07973 0.08937
O9 -0.00410 0.00527 -0.00068
O10 0.00583 -0.00057 0.00983
O11 0.00250 -0.00021 -0.00621
O12 -0.00061 0.00420 -0.00040
O13 -0.00359 0.00480 0.00413
O14 -0.00282 -0.00307 -0.00222
O15 -0.00315 0.00066 -0.00403
O16 -0.00223 -0.00016 0.00431
O17 0.00228 -0.35749 0.01770
O18 -0.00163 0.00351 0.00007
O19 -0.00041 -0.00159 -0.00096
O20 0.00413 0.00142 -0.00764
O21 -0.00117 0.00285 0.00277
O22 0.00338 -0.00070 -0.00071
O23 -0.00242 -0.00049 -0.00351
O24 0.00057 0.00027 0.00129
P1 -0.00141 -0.00299 -0.00237
V1 0.00100 -0.00319 -0.00464
Cu1 0.00225 -0.00111 0.00100
Cu2 -0.00800 -0.00388 0.00657
Cu3 0.00264 -0.01304 -0.00565
Cu4 -0.00236 0.01038 0.00478
Cu5 -0.00167 -0.00142 -0.00126
Cu6 0.00506 -0.00978 0.01059
Cu7 -0.00860 -0.00106 -0.01074
Cu8 0.00740 0.00677 0.00056
Cu9 0.00146 0.00279 0.00124
Cu10 0.00023 -0.00376 -0.00174
Cu11 0.01327 -0.00066 -0.00652
Cu12 0.00087 0.00110 -0.00302
Cu13 -0.00073 0.00007 0.00246
Cu14 0.00665 -0.02227 -0.02303
Cu15 -0.01935 -0.00559 0.01372
Cu16 -0.00013 -0.00324 0.00118
Cu17 0.00893 -0.00475 0.02087
Cu18 -0.00284 -0.00190 -0.00151
As1 0.00111 0.00624 0.00589
As2 -0.15847 0.60193 -0.00259
As3 0.00683 -0.00732 0.00154
Ta1 0.00353 -0.01454 -0.00300

As2 moved by -0.00369 -0.00564 0.01340
O1 -0.00027 0.01222 0.00132
O2 -0.14073 -0.06892 0.04566
O3 -0.00265 -0.00196 0.00307
O4 0.00061 -0.00016 -0.00774
O5 0.00119 0.00351 -0.00892
O6 -0.10483 0.06464 0.19756
O7 -0.00159 0.00345 -0.01024
O8 0.09288 -0.07307 0.18013
O9 0.00164 0.00417 0.00595
O10 0.00190 -0.00090 0.01111
O11 0.00319 0.00339 -0.00712
O12 -0.00143 0.00264 -0.00598
O13 -0.00453 -0.00271 -0.00336
O14 -0.00109 -0.00451 0.00154
O15 -0.00538 -0.00041 -0.00927
O16 0.00153 -0.00348 0.00501
O17 -0.01463 -0.15340 0.04122
O18 0.00299 -0.00010 0.00663
O19 -0.00007 -0.00400 -0.00432
O20 0.00479 0.00091 -0.00563
O21 -0.00374 0.00032 -0.00129
O22 0.00521 -0.00018 0.00050
O23 -0.00252 -0.00207 -0.00467
O24 0.00273 -0.00078 0.00385
P1 -0.00256 -0.00006 0.00976
V1 0.00076 0.00208 0.00645
Cu1 0.00160 -0.00115 0.00215
Cu2 -0.00859 -0.01297 0.00905
Cu3 -0.00203 0.01156 -0.00459
Cu4 0.00100 0.01133 0.02078
Cu5 -0.00001 -0.00108 -0.00091
Cu6 0.00589 -0.01564 0.00991
Cu7 0.01270 0.00146 0.02226
Cu8 0.01044 0.00568 -0.00234
Cu9 -0.00279 0.00377 -0.01210
Cu10 -0.00051 -0.00188 0.00187
Cu11 -0.01761 0.00017 0.00876
Cu12 -0.00379 0.00519 0.01025
Cu13 0.00033 -0.00065 0.00238
Cu14 0.00318 -0.00004 -0.01183
Cu15 -0.01235 -0.01030 0.00512
Cu16 -0.00073 -0.00349 0.00207
Cu17 0.00672 -0.00302 0.01144
Cu18 -0.00130 -0.00060 0.00014
As1 -0.00036 -0.00319 0.01813
As2 0.17696 0.24294 -0.53116
As3 -0.00072 -0.00193 -0.00278
Ta1 -0.00147 -0.00677 -0.00981

As2 moved by 0.00369 0.00564 -0.01340
O1 0.00255 0.00044 -0.00506
O2 0.14427 0.06727 -0.04183
O3 0.00005 -0.00245 -0.00062
O4 -0.00145 -0.00314 0.00770
O5 -0.00028 0.00051 0.00535
O6 0.09788 -0.06024 -0.18623
O7 -0.00146 -0.00411 0.00693
O8 -0.09982 0.07752 -0.19102
O9 -0.00238 -0.00044 -0.00668
O10 -0.00957 -0.00059 0.00523
O11 -0.00408 0.00004 0.00955
O12 0.00195 0.00454 0.00313
O13 -0.00286 0.00743 0.00959
O14 0.00357 0.00023 -0.00478
O15 0.00441 0.00399 0.00486
O16 0.00461 0.00340 -0.00110
O17 0.01563 0.15010 -0.04323
O18 0.00022 -0.00645 -0.00414
O19 -0.00005 -0.00088 0.00461
O20 0.00249 0.00126 -0.00928
O21 0.00059 0.00352 0.00529
O22 0.00398 -0.00563 -0.00370
O23 -0.00139 0.00252 0.00104
O24 -0.00196 -0.00309 -0.00059
P1 -0.00340 -0.00106 -0.01408
V1 -0.00006 -0.00110 -0.00791
Cu1 0.00136 0.00020 -0.00005
Cu2 0.00545 0.01575 -0.00479
Cu3 -0.00077 -0.01052 0.00067
Cu4 0.00083 -0.01389 -0.02202
Cu5 -0.00052 -0.00031 0.00017
Cu6 -0.00660 0.01652 -0.00753
Cu7 -0.01197 -0.00373 -0.02030
Cu8 -0.01136 -0.00019 0.00019
Cu9 0.00212 -0.00346 0.01318
Cu10 0.00018 -0.00176 -0.00309
Cu11 0.01824 0.00010 -0.00832
Cu12 0.00493 -0.00596 -0.01201
Cu13 0.00021 0.00016 -0.00237
Cu14 -0.00540 0.00474 0.01283
Cu15 0.01246 0.01374 -0.00717
Cu16 0.00058 -0.00284 -0.00018
Cu17 -0.00792 0.00302 -0.01148
Cu18 -0.00006 -0.00148 0.00173
As1 0.00339 0.00361 -0.01786
As2 -0.16594 -0.25262 0.53140
As3 0.00450 0.00526 0.00719
Ta1 0.00285 0.00002 0.00682

As3 moved by 0.01500 0.00004 0.00004
O1 -0.00725 0.00661 -0.00053
O2 -0.00602 -0.00417 0.00140
O3 -0.00189 -0.00274 0.00497
O4 -0.00097 -0.00097 -0.00086
O5 0.00080 0.00198 -0.00200
O6 -0.00183 0.00128 -0.00300
O7 -0.00406 -0.00078 -0.00324
O8 -0.00077 0.00400 0.00238
O9 0.03370 -0.00186 0.00196
O10 -0.00871 0.00264 0.01033
O11 0.00072 0.00458 0.00247
O12 -0.00271 0.00268 -0.00581
O13 -0.00431 0.00276 0.00449
O14 -0.00111 -0.00349 -0.00109
O15 -0.00082 0.00004 -0.00316
O16 0.00135 0.00024 0.00143
O17 0.00034 -0.00278 -0.00085
O18 0.33027 0.12893 -0.02784
O19 -0.00064 -0.00362 0.00017
O20 0.00801 0.00443 -0.01296
O21 -0.00283 0.00171 0.00527
O22 0.10044 -0.04851 -0.09053
O23 0.00038 -0.00241 0.00726
O24 0.13359 -0.04705 0.13295
P1 0.00021 0.00154 -0.00054
V1 -0.00629 -0.00098 -0.00892
Cu1 -0.00990 0.00011 -0.00432
Cu2 0.01421 0.00143 0.00675
Cu3 0.02581 0.00061 0.02092
Cu4 0.00092 -0.00086 -0.00277
Cu5 0.01067 -0.00288 -0.00948
Cu6 0.00952 -0.00814 -0.02159
Cu7 0.00218 -0.00079 0.00217
Cu8 -0.00193 0.00107 -0.00234
Cu9 0.00317 0.00785 -0.00227
Cu10 0.00043 -0.00231 -0.00062
Cu11 -0.00136 -0.00209 0.00336
Cu12 0.00054 0.00110 0.00019
Cu13 0.00047 -0.00030 0.00040
Cu14 -0.00252 0.01835 -0.01028
Cu15 -0.00136 -0.00741 -0.00159
Cu16 -0.00407 0.00501 0.01704
Cu17 -0.00015 0.00164 0.00211
Cu18 0.00174 -0.01353 0.00813
As1 0.00360 -0.00083 0.00104
As2 0.01082 -0.00174 0.00014
As3 -0.63474 -0.03593 -0.01850
Ta1 0.01231 -0.00445 -0.00223

As3 moved by -0.01500 -0.00004 -0.00004
O1 0.00954 0.00589 -0.00316
O2 0.00468 0.00120 0.00040
O3 -0.00072 -0.00163 -0.00242
O4 0.00010 -0.00228 0.00080
O5 0.00006 0.00205 -0.00152
O6 0.00245 -0.00504 0.00131
O7 0.00093 0.00014 -0.00006
O8 0.00434 -0.00380 -0.00050
O9 -0.03427 0.00757 -0.00311
O10 0.00107 -0.00414 0.00601
O11 -0.00163 -0.00108 0.00000
O12 0.00331 0.00447 0.00294
O13 -0.00303 0.00189 0.00175
O14 0.00350 -0.00076 -0.00218
O15 -0.00010 0.00352 -0.00121
O16 0.00477 -0.00029 0.00252
O17 0.00037 0.00487 0.00075
O18 -0.29861 -0.12101 0.02717
O19 0.00057 -0.00134 0.00010
O20 -0.00072 -0.00222 -0.00210
O21 -0.00035 0.00213 -0.00127
O22 -0.09129 0.04493 0.09143
O23 -0.00431 0.00287 -0.01077
O24 -0.13562 0.04606 -0.13872
P1 -0.00624 -0.00257 -0.00374
V1 0.00693 0.00199 0.00742
Cu1 0.01266 -0.00107 0.00610
Cu2 -0.01744 0.00137 -0.00264
Cu3 -0.02845 0.00069 -0.02476
Cu4 0.00103 -0.00170 0.00141
Cu5 -0.01103 0.00156 0.00884
Cu6 -0.01014 0.00909 0.02380
Cu7 -0.00145 -0.00157 -0.00013
Cu8 0.00075 0.00462 0.00039
Cu9 -0.00337 -0.00744 0.00353
Cu10 -0.00077 -0.00132 -0.00062
Cu11 0.00177 0.00232 -0.00310
Cu12 0.00075 -0.00186 -0.00204
Cu13 0.00007 -0.00017 -0.00038
Cu14 0.00040 -0.01390 0.01100
Cu15 0.00145 0.01070 -0.00039
Cu16 0.00388 -0.01122 -0.01498
Cu17 -0.00103 -0.00178 -0.00207
Cu18 -0.00307 0.01126 -0.00624
As1 -0.00044 0.00116 -0.00082
As2 -0.01296 0.00060 0.00046
As3 0.61252 0.01736 0.03159
Ta1 -0.01088 -0.00218 -0.00080

As3 moved by -0.00493 0.01416 -0.00009
O1 0.00365 0.00282 0.00002
O2 -0.00338 -0.00168 0.00053
O3 -0.00024 0.00260 -0.00462
O4 -0.00068 -0.00145 -0.00023
O5 0.00114 0.00159 -0.00295
O6 0.00443 -0.00230 0.00076
O7 0.00073 0.00144 0.00003
O8 0.00573 -0.00003 -0.00132
O9 -0.01376 0.32435 -0.03192
O10 0.00082 -0.00918 0.00964
O11 -0.00042 -0.00088 -0.00034
O12 -0.00046 0.00263 -0.00175
O13 -0.00456 0.00144 0.00201
O14 0.00191 -0.00473 -0.00179
O15 -0.00072 0.00218 -0.00206
O16 0.00245 -0.00394 0.00308
O17 -0.00015 -0.00296 0.00049
O18 0.00843 0.03843 -0.00174
O19 -0.00015 -0.00430 -0.00367
O20 0.00351 0.00043 -0.00450
O21 -0.00535 0.00331 0.01039
O22 -0.07266 0.08744 0.11875
O23 -0.00097 -0.00196 0.00169
O24 -0.08877 0.07027 -0.10093
P1 -0.00196 0.00201 0.00146
V1 -0.00002 -0.00562 -0.00838
Cu1 0.01115 -0.00044 0.01524
Cu2 -0.01080 -0.00215 0.00012
Cu3 -0.00192 -0.00116 -0.00131
Cu4 0.00059 0.00033 0.00065
Cu5 -0.01289 0.00065 0.00796
Cu6 -0.00138 -0.00261 0.00265
Cu7 0.00101 -0.00098 -0.00110
Cu8 -0.00997 0.02643 0.02536
Cu9 0.01693 0.00293 -0.01126
Cu10 -0.00001 -0.00148 -0.00038
Cu11 -0.01145 0.00572 -0.02317
Cu12 0.00199 0.00055 0.00113
Cu13 -0.00074 0.00049 0.00005
Cu14 0.00346 0.00787 -0.00224
Cu15 -0.00345 0.01663 0.00143
Cu16 0.00500 -0.01170 -0.00682
Cu17 0.00087 0.00035 0.00066
Cu18 -0.00383 0.00877 -0.00658
As1 0.00010 0.00213 0.00120
As2 -0.00638 0.00835 -0.00026
As3 0.18774 -0.57242 0.01685
Ta1 -0.00459 0.00983 -0.00284

As3 moved by 0.00493 -0.01416 0.00009
O1 -0.00136 0.00983 -0.00376
O2 0.00202 -0.00131 0.00129
O3 -0.00240 -0.00703 0.00723
O4 -0.00020 -0.00182 0.00012
O5 -0.00029 0.00245 -0.00061
O6 -0.00389 -0.00153 -0.00244
O7 -0.00386 -0.00210 -0.00341
O8 -0.00223 0.00013 0.00321
O9 0.01180 -0.35371 0.03476
O10 -0.00831 0.00775 0.00665
O11 -0.00051 0.00437 0.00275
O12 0.00107 0.00453 -0.00111
O13 -0.00282 0.00324 0.00418
O14 0.00052 0.00044 -0.00148
O15 -0.00018 0.00135 -0.00238
O16 0.00364 0.00391 0.00087
O17 0.00086 0.00503 -0.00058
O18 -0.00679 -0.04632 0.00461
O19 0.00008 -0.00064 0.00396
O20 0.00372 0.00173 -0.01051
O21 0.00221 0.00054 -0.00650
O22 0.07881 -0.09224 -0.11456
O23 -0.00297 0.00245 -0.00532
O24 0.08725 -0.07512 0.09981
P1 -0.00410 -0.00310 -0.00582
V1 0.00071 0.00667 0.00694
Cu1 -0.00830 -0.00052 -0.01332
Cu2 0.00778 0.00497 0.00408
Cu3 -0.00112 0.00237 -0.00279
Cu4 0.00137 -0.00289 -0.00201
Cu5 0.01258 -0.00202 -0.00868
Cu6 0.00063 0.00372 -0.00008
Cu7 -0.00027 -0.00138 0.00314
Cu8 0.00890 -0.02117 -0.02765
Cu9 -0.01732 -0.00261 0.01267
Cu10 -0.00033 -0.00217 -0.00085
Cu11 0.01205 -0.00556 0.02378
Cu12 -0.00069 -0.00129 -0.00297
Cu13 0.00126 -0.00098 -0.00002
Cu14 -0.00560 -0.00353 0.00303
Cu15 0.00353 -0.01315 -0.00337
Cu16 -0.00521 0.00552 0.00903
Cu17 -0.00204 -0.00047 -0.00062
Cu18 0.00243 -0.01093 0.00838
As1 0.00305 -0.00180 -0.00088
As2 0.00436 -0.00936 0.00087
As3 -0.17572 0.61039 -0.01949
Ta1 0.00583 -0.01667 -0.00013

As3 moved by -0.00369 -0.00564 0.01340
O1 0.00440 0.00860 0.00359
O2 0.00304 -0.00119 0.00395
O3 -0.00060 0.00174 -0.00425
O4 0.00016 -0.00297 -0.00297
O5 -0.00176 0.00180 -0.00505
O6 -0.00086 -0.00350 0.00133
O7 -0.00605 -0.00264 -0.00841
O8 0.00097 -0.00248 0.00328
O9 -0.00827 -0.15985 0.04475
O10 -0.00438 0.00330 0.01468
O11 -0.00155 -0.00324 -0.00511
O12 0.00118 0.00308 -0.00085
O13 -0.00648 0.00133 -0.00025
O14 0.00143 0.00082 -0.00003
O15 0.00050 -0.00189 -0.00453
O16 0.00500 0.00127 0.00267
O17 -0.00033 0.00394 0.00225
O18 -0.13669 -0.07775 0.04760
O19 -0.00004 -0.00324 -0.00067
O20 0.00673 0.00346 -0.01333
O21 0.00264 0.00103 -0.00821
O22 -0.10032 0.07347 0.19492
O23 -0.00459 0.00499 -0.01089
O24 0.11504 -0.07473 0.20109
P1 -0.00252 0.00254 0.00285
V1 -0.00194 -0.00305 0.01793
Cu1 0.01385 0.00138 0.02325
Cu2 0.01105 0.00449 0.00091
Cu3 -0.00661 0.00299 -0.01452
Cu4 0.00087 -0.00135 0.00095
Cu5 -0.01659 0.00009 0.00962
Cu6 -0.00798 0.00787 0.01286
Cu7 -0.00014 -0.00151 0.00284
Cu8 0.00186 0.00173 -0.01352
Cu9 -0.01411 -0.01069 0.00605
Cu10 -0.00118 -0.00214 0.00048
Cu11 0.01004 -0.00418 0.01224
Cu12 0.00073 0.00016 -0.00107
Cu13 0.00022 -0.00108 0.00120
Cu14 -0.00510 -0.01216 0.00530
Cu15 0.00006 0.01185 -0.00420
Cu16 -0.00245 0.00647 0.02675
Cu17 -0.00023 -0.00040 -0.00022
Cu18 0.00366 -0.01649 0.00758
As1 0.00208 0.00045 0.01135
As2 -0.00342 -0.00295 -0.00413
As3 0.14975 0.24871 -0.55336
Ta1 -0.00108 -0.00808 -0.00666

As3 moved by 0.00369 0.00564 -0.01340
O1 -0.00215 0.00402 -0.00730
O2 -0.00440 -0.00180 -0.00212
O3 -0.00201 -0.00616 0.00681
O4 -0.00105 -0.00028 0.00287
O5 0.00262 0.00225 0.00153
O6 0.00151 -0.00033 -0.00298
O7 0.00296 0.00198 0.00505
O8 0.00263 0.00258 -0.00143
O9 0.00812 0.15719 -0.04714
O10 -0.00323 -0.00474 0.00161
O11 0.00065 0.00672 0.00758
O12 -0.00057 0.00408 -0.00199
O13 -0.00089 0.00333 0.00649
O14 0.00095 -0.00503 -0.00320
O15 -0.00142 0.00545 0.00011
O16 0.00105 -0.00130 0.00125
O17 0.00104 -0.00187 -0.00235
O18 0.14585 0.07327 -0.04332
O19 -0.00003 -0.00170 0.00094
O20 0.00054 -0.00130 -0.00168
O21 -0.00579 0.00284 0.01211
O22 0.10253 -0.07073 -0.18617
O23 0.00065 -0.00454 0.00736
O24 -0.12591 0.07444 -0.21017
P1 -0.00348 -0.00364 -0.00717
V1 0.00255 0.00414 -0.01938
Cu1 -0.01091 -0.00222 -0.02126
Cu2 -0.01407 -0.00165 0.00332
Cu3 0.00353 -0.00181 0.01031
Cu4 0.00108 -0.00118 -0.00228
Cu5 0.01621 -0.00131 -0.01038
Cu6 0.00728 -0.00685 -0.01038
Cu7 0.00085 -0.00085 -0.00083
Cu8 -0.00300 0.00402 0.01169
Cu9 0.01376 0.01096 -0.00476
Cu10 0.00086 -0.00152 -0.00170
Cu11 -0.00953 0.00441 -0.01190
Cu12 0.00056 -0.00090 -0.00074
Cu13 0.00033 0.00058 -0.00119
Cu14 0.00302 0.01662 -0.00450
Cu15 0.00001 -0.00856 0.00221
Cu16 0.00219 -0.01283 -0.02478
Cu17 -0.00095 0.00026 0.00024
Cu18 -0.00509 0.01433 -0.00569
As1 0.00109 -0.00014 -0.01109
As2 0.00123 0.00196 0.00472
As3 -0.13374 -0.25344 0.55803
Ta1 0.00256 0.00125 0.00369

Ta1 moved by 0.01500 0.00004 0.00004
O1 0.03695 0.03022 -0.00397
O2 -0.00547 0.00009 0.00134
O3 -0.00192 -0.00299 0.00002
O4 -0.00146 -0.00221 0.00043
O5 -0.00173 0.00199 -0.00592
O6 -0.00330 -0.00466 -0.00075
O7 -0.00224 -0.00078 -0.00242
O8 -0.00054 0.00021 0.00011
O9 -0.00014 -0.00066 -0.00133
O10 0.33300 0.08136 -0.05730
O11 0.00012 0.00156 0.00356
O12 0.00352 0.00543 -0.00480
O13 -0.00377 0.00229 0.00518
O14 0.08370 -0.04408 -0.08510
O15 0.00303 -0.00073 0.00402
O16 0.11143 -0.04778 0.11951
O17 -0.01110 -0.00075 0.00199
O18 -0.00233 -0.00501 0.00158
O19 0.00269 -0.00162 0.00500
O20 0.00451 -0.00052 -0.00919
O21 -0.00045 0.00550 0.00574
O22 0.00322 0.00035 -0.00391
O23 -0.00372 -0.00088 -0.00407
O24 0.00006 0.00123 0.00194
P1 -0.00971 -0.00372 -0.00825
V1 0.00247 0.00091 -0.00104
Cu1 0.00370 -0.00045 0.00221
Cu2 -0.00365 0.00223 0.00476
Cu3 0.00191 0.00588 -0.00505
Cu4 0.00211 -0.00185 -0.00051
Cu5 -0.00229 -0.00059 -0.00143
Cu6 -0.00036 0.00206 0.00282
Cu7 0.00090 -0.00132 0.00079
Cu8 -0.00428 0.01823 -0.00965
Cu9 -0.00102 -0.01088 -0.00156
Cu10 -0.00204 0.01026 0.01994
Cu11 0.00147 0.00241 0.00177
Cu12 0.00427 -0.01127 0.00707
Cu13 -0.01499 -0.00138 -0.01156
Cu14 0.01549 0.00452 0.00285
Cu15 0.02154 0.00484 0.01682
Cu16 -0.00033 -0.00272 -0.00147
Cu17 0.01084 0.00028 -0.00904
Cu18 0.00487 -0.00661 -0.01856
As1 0.00592 0.00133 0.00255
As2 0.01055 0.00081 0.00148
As3 0.01347 0.00019 0.00274
Ta1 -0.60491 -0.03077 0.03068

Ta1 moved by -0.01500 -0.00004 -0.00004
O1 -0.03344 -0.01799 -0.00028
O2 0.00404 -0.00324 0.00054
O3 -0.00073 -0.00138 0.00251
O4 0.00060 -0.00114 -0.00058
O5 0.00263 0.00204 0.00239
O6 0.00383 0.00086 -0.00091
O7 -0.00085 0.00013 -0.00091
O8 0.00405 -0.00016 0.00178
O9 -0.00058 0.00440 0.00055
O10 -0.31606 -0.07459 0.06725
O11 -0.00096 0.00186 -0.00104
O12 -0.00293 0.00180 0.00175
O13 -0.00368 0.00238 0.00117
O14 -0.08175 0.04288 0.08676
O15 -0.00392 0.00433 -0.00831
O16 -0.10797 0.05099 -0.12331
O17 0.01181 0.00269 -0.00206
O18 0.00552 -0.00157 0.00089
O19 -0.00276 -0.00319 -0.00466
O20 0.00276 0.00266 -0.00584
O21 -0.00271 -0.00154 -0.00166
O22 0.00609 -0.00615 0.00071
O23 -0.00023 0.00132 0.00051
O24 0.00079 -0.00504 0.00130
P1 0.00361 0.00249 0.00383
V1 -0.00174 0.00009 -0.00057
Cu1 -0.00071 -0.00050 -0.00007
Cu2 0.00031 0.00089 -0.00014
Cu3 -0.00431 -0.00449 0.00085
Cu4 -0.00015 -0.00069 -0.00085
Cu5 0.00164 -0.00067 0.00037
Cu6 -0.00021 -0.00100 -0.00043
Cu7 -0.00016 -0.00101 0.00124
Cu8 0.00306 -0.01265 0.00743
Cu9 0.00066 0.01095 0.00291
Cu10 0.00178 -0.01377 -0.02097
Cu11 -0.00094 -0.00231 -0.00132
Cu12 -0.00293 0.01035 -0.00883
Cu13 0.01525 0.00087 0.01116
Cu14 -0.01750 -0.00006 -0.00209
Cu15 -0.02096 -0.00132 -0.01800
Cu16 0.00017 -0.00360 0.00332
Cu17 -0.01167 -0.00038 0.00897
Cu18 -0.00630 0.00432 0.02004
As1 -0.00276 -0.00090 -0.00222
As2 -0.01246 -0.00147 -0.00093
As3 -0.00972 0.00307 0.00169
Ta1 0.58247 0.00943 -0.02393

Ta1 moved by -0.00493 0.01416 -0.00009
O1 0.01342 0.35387 -0.04729
O2 0.00296 -0.01098 0.00253
O3 -0.00144 -0.00211 0.00199
O4 0.00024 -0.00368 -0.00478
O5 0.00057 0.00082 -0.00076
O6 0.00181 -0.00386 -0.00138
O7 -0.00072 -0.00054 -0.00064
O8 0.00024 -0.00511 0.00123
O9 -0.00097 -0.00512 -0.00034
O10 -0.03570 0.02403 0.01867
O11 -0.00112 0.00108 -0.00032
O12 -0.00005 0.00594 0.00390
O13 -0.00671 0.00508 0.00950
O14 -0.07261 0.08110 0.12070
O15 -0.00106 0.00224 -0.00015
O16 -0.07752 0.07398 -0.09728
O17 0.00646 -0.00245 -0.00090
O18 -0.00160 -0.00485 0.00108
O19 -0.00022 0.00082 -0.00313
O20 0.00343 0.00072 -0.00836
O21 -0.00197 -0.00009 -0.00141
O22 0.00713 -0.00382 -0.00143
O23 0.00035 0.00283 0.00096
O24 0.00399 -0.00300 -0.00143
P1 -0.00265 -0.00685 -0.00922
V1 0.00043 0.00279 0.00024
Cu1 0.00154 -0.00070 -0.00118
Cu2 -0.01077 0.02432 0.02046
Cu3 0.01479 0.00411 -0.01364
Cu4 0.00086 -0.00084 -0.00064
Cu5 -0.00879 -0.00027 -0.01552
Cu6 0.00288 0.00329 0.00376
Cu7 -0.00088 -0.00051 0.00120
Cu8 0.00387 0.00528 -0.00159
Cu9 -0.00393 0.01533 0.00503
Cu10 0.00282 -0.01819 -0.01197
Cu11 0.00189 -0.00011 0.00199
Cu12 -0.00364 0.01057 -0.00991
Cu13 0.01280 0.00147 0.01805
Cu14 -0.01123 -0.00267 -0.00065
Cu15 -0.00023 0.00090 0.00065
Cu16 -0.00083 -0.00088 0.00219
Cu17 -0.01182 -0.00081 0.00798
Cu18 -0.00126 -0.00481 0.00241
As1 0.00061 0.00425 0.00336
As2 -0.00596 0.00977 0.00065
As3 -0.00300 0.01508 0.00224
Ta1 0.18358 -0.56750 0.00317

Ta1 moved by 0.00493 -0.01416 0.00009
O1 -0.01500 -0.36859 0.04809
O2 -0.00420 0.00807 -0.00075
O3 -0.00121 -0.00221 0.00048
O4 -0.00110 0.00038 0.00469
O5 0.00037 0.00322 -0.00272
O6 -0.00117 0.00012 -0.00031
O7 -0.00232 -0.00016 -0.00277
O8 0.00329 0.00532 0.00062
O9 0.00026 0.00881 -0.00038
O10 0.02871 -0.02614 -0.00223
O11 0.00021 0.00238 0.00275
O12 0.00055 0.00117 -0.00679
O13 -0.00066 -0.00048 -0.00337
O14 0.07178 -0.08418 -0.11688
O15 0.00010 0.00140 -0.00436
O16 0.07984 -0.07406 0.09557
O17 -0.00563 0.00470 0.00078
O18 0.00481 -0.00173 0.00145
O19 0.00010 -0.00578 0.00359
O20 0.00379 0.00147 -0.00660
O21 -0.00119 0.00397 0.00532
O22 0.00203 -0.00214 -0.00173
O23 -0.00436 -0.00239 -0.00465
O24 -0.00327 -0.00099 0.00472
P1 -0.00328 0.00590 0.00500
V1 0.00027 -0.00185 -0.00154
Cu1 0.00143 -0.00023 0.00330
Cu2 0.00772 -0.02202 -0.01687
Cu3 -0.01780 -0.00287 0.00983
Cu4 0.00108 -0.00173 -0.00070
Cu5 0.00841 -0.00094 0.01497
Cu6 -0.00347 -0.00225 -0.00139
Cu7 0.00159 -0.00187 0.00084
Cu8 -0.00501 -0.00027 -0.00032
Cu9 0.00358 -0.01511 -0.00362
Cu10 -0.00318 0.01479 0.01119
Cu11 -0.00136 0.00021 -0.00153
Cu12 0.00498 -0.01159 0.00813
Cu13 -0.01239 -0.00204 -0.01820
Cu14 0.00928 0.00718 0.00138
Cu15 0.00001 0.00251 -0.00300
Cu16 0.00069 -0.00548 -0.00034
Cu17 0.01081 0.00068 -0.00801
Cu18 -0.00027 0.00289 -0.00013
As1 0.00246 -0.00394 -0.00315
As2 0.00359 -0.01110 -0.00002
As3 0.00684 -0.01164 0.00216
Ta1 -0.17173 0.58858 -0.01247

Ta1 moved by -0.00369 -0.00564 0.01340
O1 -0.02433 -0.17639 0.04634
O2 0.00126 -0.00048 0.00912
O3 -0.00171 -0.00190 -0.00151
O4 -0.00127 -0.00203 0.00008
O5 0.00038 0.00091 -0.00171
O6 0.00025 0.00087 0.00222
O7 -0.00217 -0.00253 -0.00551
O8 0.00436 0.00161 0.00424
O9 -0.00085 0.00690 0.00288
O10 -0.14844 -0.04822 0.06288
O11 -0.00299 0.00085 -0.00310
O12 0.00245 0.00700 -0.01094
O13 0.00120 0.00208 -0.00477
O14 -0.10648 0.07559 0.17891
O15 -0.00111 0.00362 -0.00987
O16 0.10815 -0.08005 0.17378
O17 -0.00020 0.00311 0.00839
O18 0.00480 -0.00211 0.00347
O19 0.00257 -0.00018 -0.00909
O20 0.00407 0.00184 -0.00931
O21 0.00068 -0.00769 -0.00741
O22 0.00370 -0.00384 0.00179
O23 -0.01109 -0.00152 -0.00935
O24 -0.00181 -0.00198 0.00456
P1 -0.00719 -0.00475 0.01624
V1 -0.00108 -0.00088 0.01609
Cu1 0.00184 -0.00088 0.00397
Cu2 0.00533 -0.00923 -0.01629
Cu3 -0.01505 -0.00766 0.00373
Cu4 0.00128 -0.00188 0.00032
Cu5 0.00742 -0.00016 0.00924
Cu6 -0.00036 0.00002 -0.00011
Cu7 -0.00043 -0.00130 0.00231
Cu8 -0.00372 -0.01166 0.00209
Cu9 -0.00217 0.01177 -0.00219
Cu10 0.00156 0.00863 0.01567
Cu11 0.00011 0.00058 -0.00030
Cu12 0.00519 -0.01234 0.00666
Cu13 0.00965 0.00434 0.01541
Cu14 0.01037 0.00475 -0.00335
Cu15 -0.00890 0.00234 -0.02127
Cu16 -0.00024 -0.00360 0.00354
Cu17 -0.01291 -0.00029 0.00715
Cu18 -0.00571 0.00608 0.01137
As1 0.00375 0.00387 0.00986
As2 -0.00259 -0.00342 -0.00764
As3 -0.00120 -0.00457 -0.00401
Ta1 0.18361 0.24477 -0.49458

Ta1 moved by 0.00369 0.00564 -0.01340
O1 0.02569 0.18027 -0.05062
O2 -0.00265 -0.00247 -0.00737
O3 -0.00095 -0.00241 0.00397
O4 0.00043 -0.00128 -0.00027
O5 0.00053 0.00310 -0.00172
O6 0.00030 -0.00462 -0.00389
O7 -0.00088 0.00186 0.00213
O8 -0.00086 -0.00145 -0.00238
O9 0.00013 -0.00314 -0.00365
O10 0.14828 0.04889 -0.04681
O11 0.00212 0.00258 0.00557
O12 -0.00187 0.00019 0.00796
O13 -0.00859 0.00252 0.01102
O14 0.10264 -0.07323 -0.17313
O15 0.00021 0.00001 0.00547
O16 -0.11082 0.08427 -0.17931
O17 0.00082 -0.00103 -0.00840
O18 -0.00161 -0.00446 -0.00097
O19 -0.00269 -0.00476 0.00950
O20 0.00313 0.00031 -0.00569
O21 -0.00385 0.01160 0.01140
O22 0.00560 -0.00204 -0.00492
O23 0.00710 0.00199 0.00574
O24 0.00266 -0.00199 -0.00134
P1 0.00106 0.00377 -0.02053
V1 0.00183 0.00183 -0.01756
Cu1 0.00111 -0.00005 -0.00186
Cu2 -0.00862 0.01250 0.02092
Cu3 0.01247 0.00892 -0.00777
Cu4 0.00069 -0.00067 -0.00166
Cu5 -0.00802 -0.00103 -0.01007
Cu6 -0.00023 0.00105 0.00251
Cu7 0.00117 -0.00108 -0.00029
Cu8 0.00264 0.01690 -0.00415
Cu9 0.00184 -0.01166 0.00354
Cu10 -0.00197 -0.01261 -0.01719
Cu11 0.00040 -0.00049 0.00075
Cu12 -0.00392 0.01147 -0.00848
Cu13 -0.00885 -0.00467 -0.01516
Cu14 -0.01229 -0.00026 0.00411
Cu15 0.00860 0.00102 0.01890
Cu16 0.00007 -0.00271 -0.00165
Cu17 0.01185 0.00020 -0.00713
Cu18 0.00420 -0.00809 -0.00929
As1 -0.00065 -0.00350 -0.00959
As2 0.00049 0.00238 0.00823
As3 0.00487 0.00801 0.00839
Ta1 -0.17363 -0.25596 0.49278
```

### The modes' shifts

Each relaxed mode's eigenvector was applied to the two cells' dynamical matrices, which gives its frequency in each to first order and keeps the modes paired. The bulk modulus from the two cells is 1.9129/0.02400 = 79.7 GPa. For the highest mode the slope is (1014.24 − 1007.70)/1.9129 = 3.42 cm⁻¹ per GPa, and its Grüneisen parameter, the modulus times the slope over the frequency, is 79.7 × 3.42/1011.1 = 0.27. An error bar is half the difference between the slopes from squeezing and from stretching, so it holds both the noise and the curvature.

| cm⁻¹ | Symmetry | Squeezed | Stretched | Slope (cm⁻¹ per GPa) | Grüneisen parameter | Kinetic energy and motion |
| --- | --- | --- | --- | --- | --- | --- |
| 46.04 | A | 44.86 | 48.99 | -2.16 ± 1.01 | -3.74 | Cu 42%, O 30% |
| 51.91 | A | 53.30 | 51.40 | 0.99 ± 0.43 | 1.52 | Cu 85% |
| 53.44 | A | 55.07 | 52.56 | 1.31 ± 0.36 | 1.96 | Cu 89% |
| 57.23 | A | 59.01 | 55.95 | 1.60 ± 0.22 | 2.23 | Cu 86% |
| 59.62 | A | 61.03 | 58.61 | 1.26 ± 0.18 | 1.69 | Cu 95% |
| 60.72 | A | 62.18 | 59.83 | 1.23 ± 0.27 | 1.62 | Cu 89% |
| 63.46 | A | 65.15 | 62.17 | 1.56 ± 0.16 | 1.95 | Cu 84% |
| 67.60 | A | 68.91 | 66.60 | 1.21 ± 0.13 | 1.42 | Cu 53%, Ta 27% |
| 70.53 | A | 71.26 | 70.25 | 0.53 ± 0.22 | 0.60 | Cu 62%, Ta 15% |
| 73.67 | A | 76.17 | 71.98 | 2.19 ± 0.36 | 2.37 | Cu 90% |
| 75.01 | A | 76.55 | 73.96 | 1.35 ± 0.22 | 1.44 | Cu 63%, O 16% |
| 76.07 | A | 80.98 | 72.15 | 4.61 ± 0.37 | 4.83 | Cu 89% |
| 78.52 | A | 80.01 | 77.55 | 1.29 ± 0.23 | 1.31 | Cu 66%, O 17% |
| 81.11 | A | 83.60 | 79.23 | 2.28 ± 0.25 | 2.25 | Cu 90% |
| 82.81 | A | 84.70 | 81.23 | 1.81 ± 0.11 | 1.74 | Cu 73% |
| 83.75 | A | 85.39 | 82.57 | 1.48 ± 0.19 | 1.41 | Cu 72% |
| 85.45 | A | 87.54 | 83.78 | 1.97 ± 0.17 | 1.83 | Cu 82% |
| 86.09 | A | 87.84 | 84.63 | 1.68 ± 0.10 | 1.55 | Cu 84% |
| 87.42 | A | 88.50 | 86.69 | 0.95 ± 0.16 | 0.86 | Cu 83% |
| 89.16 | A | 90.88 | 87.70 | 1.66 ± 0.09 | 1.49 | Cu 89% |
| 91.17 | A | 92.79 | 89.94 | 1.49 ± 0.15 | 1.30 | Cu 75% |
| 92.33 | A | 93.69 | 91.33 | 1.24 ± 0.16 | 1.07 | Cu 76% |
| 96.25 | A | 98.23 | 94.58 | 1.91 ± 0.11 | 1.58 | Cu 83% |
| 98.47 | A | 100.34 | 97.11 | 1.69 ± 0.21 | 1.37 | Cu 82% |
| 99.79 | A | 102.41 | 97.67 | 2.48 ± 0.18 | 1.98 | Cu 74% |
| 101.90 | A | 103.23 | 100.80 | 1.27 ± 0.08 | 0.99 | Cu 78% |
| 103.52 | A | 105.72 | 101.64 | 2.13 ± 0.11 | 1.64 | Cu 81% |
| 105.22 | A | 106.67 | 104.12 | 1.34 ± 0.15 | 1.01 | Cu 85% |
| 105.89 | A | 107.19 | 104.78 | 1.26 ± 0.06 | 0.95 | Cu 80% |
| 108.11 | A | 109.87 | 106.78 | 1.61 ± 0.18 | 1.19 | Cu 73% |
| 108.33 | A | 109.84 | 107.02 | 1.48 ± 0.06 | 1.09 | Cu 76% |
| 111.27 | A | 112.80 | 109.94 | 1.49 ± 0.06 | 1.07 | Cu 83% |
| 111.94 | A | 114.24 | 109.92 | 2.26 ± 0.08 | 1.61 | Cu 81% |
| 114.95 | A | 116.73 | 113.43 | 1.72 ± 0.09 | 1.20 | Cu 63%, O 17% |
| 115.20 | A | 118.30 | 112.51 | 3.03 ± 0.12 | 2.09 | Cu 74% |
| 118.79 | A | 120.99 | 116.85 | 2.16 ± 0.07 | 1.45 | Cu 74%, O 15% |
| 123.81 | A | 126.56 | 121.36 | 2.72 ± 0.08 | 1.75 | Cu 68%, O 17% |
| 125.79 | A | 127.83 | 124.10 | 1.95 ± 0.12 | 1.24 | Cu 80% |
| 128.06 | A | 130.48 | 126.04 | 2.32 ± 0.14 | 1.44 | Cu 71%, O 18% |
| 131.97 | A | 133.50 | 130.84 | 1.39 ± 0.17 | 0.84 | Cu 74% |
| 133.95 | A | 135.91 | 132.33 | 1.87 ± 0.12 | 1.11 | Cu 71%, O 16% |
| 135.65 | A | 137.49 | 134.06 | 1.79 ± 0.08 | 1.05 | Cu 72%, O 19% |
| 137.90 | A | 141.11 | 135.03 | 3.18 ± 0.09 | 1.84 | Cu 78% |
| 141.42 | A | 144.03 | 139.29 | 2.48 ± 0.18 | 1.40 | Cu 72%, O 25% |
| 142.64 | A | 144.47 | 141.15 | 1.74 ± 0.13 | 0.97 | Cu 64%, O 20% |
| 144.70 | A | 148.55 | 141.32 | 3.78 ± 0.13 | 2.08 | Cu 74%, O 18% |
| 146.04 | A | 150.02 | 142.69 | 3.83 ± 0.21 | 2.09 | Cu 45%, O 42% |
| 148.62 | A | 152.20 | 145.51 | 3.49 ± 0.14 | 1.87 | Cu 72%, O 19% |
| 151.73 | A | 154.81 | 149.29 | 2.89 ± 0.24 | 1.52 | Cu 70%, O 23% |
| 152.91 | A | 157.37 | 149.24 | 4.25 ± 0.28 | 2.22 | Cu 60%, O 28% |
| 154.16 | A | 157.35 | 151.76 | 2.92 ± 0.33 | 1.51 | Cu 54%, O 37% |
| 156.56 | A | 159.88 | 153.68 | 3.24 ± 0.12 | 1.65 | Cu 75%, O 16% |
| 158.71 | A | 161.70 | 156.15 | 2.90 ± 0.13 | 1.46 | Cu 60%, O 34% |
| 161.09 | A | 164.58 | 158.19 | 3.34 ± 0.20 | 1.65 | Cu 53%, O 34% |
| 167.30 | A | 170.07 | 164.94 | 2.68 ± 0.13 | 1.28 | Cu 67%, O 28% |
| 168.84 | A | 171.99 | 166.20 | 3.02 ± 0.18 | 1.43 | Cu 49%, O 38% |
| 170.13 | A | 172.96 | 167.81 | 2.69 ± 0.19 | 1.26 | Cu 53%, O 37% |
| 173.11 | A | 176.40 | 170.30 | 3.19 ± 0.15 | 1.47 | Cu 58%, O 36% |
| 175.31 | A | 179.13 | 171.84 | 3.81 ± 0.07 | 1.73 | Cu 53%, O 32% |
| 180.08 | A | 182.32 | 178.17 | 2.17 ± 0.11 | 0.96 | Cu 50%, O 36% |
| 183.88 | A | 186.89 | 181.21 | 2.96 ± 0.09 | 1.29 | O 48%, Cu 30%, As 15% |
| 195.95 | A | 198.23 | 194.06 | 2.18 ± 0.14 | 0.89 | O 48%, Cu 34% |
| 197.38 | A | 199.95 | 195.11 | 2.53 ± 0.08 | 1.02 | O 37%, Cu 37%, As 23% |
| 199.99 | A | 202.76 | 197.59 | 2.70 ± 0.11 | 1.08 | O 44%, Cu 31% |
| 203.76 | A | 206.20 | 201.88 | 2.26 ± 0.22 | 0.88 | O 43%, Cu 36%, As 15% |
| 210.00 | A | 212.49 | 207.92 | 2.39 ± 0.14 | 0.91 | O 52%, As 17%, Cu 16% |
| 212.06 | A | 214.04 | 210.48 | 1.86 ± 0.15 | 0.70 | O 58%, Cu 21%, As 16% |
| 215.37 | A | 217.34 | 213.75 | 1.87 ± 0.13 | 0.69 | O 49%, Cu 23%, As 18% |
| 218.61 | A | 222.11 | 215.77 | 3.32 ± 0.24 | 1.21 | O 58%, As 21% |
| 228.53 | A | 230.69 | 226.91 | 1.98 ± 0.23 | 0.69 | O 63%, As 18%, Cu 16% |
| 234.60 | A | 236.20 | 233.39 | 1.47 ± 0.16 | 0.50 | O 65%, Cu 19% |
| 241.64 | A | 243.81 | 239.89 | 2.05 ± 0.16 | 0.68 | O 65%, Cu 18% |
| 245.56 | A | 247.28 | 244.71 | 1.34 ± 0.42 | 0.44 | O 84% |
| 247.87 | A | 249.10 | 247.07 | 1.06 ± 0.20 | 0.34 | O 60%, Cu 20% |
| 253.48 | A | 255.66 | 251.79 | 2.02 ± 0.19 | 0.64 | O 70% |
| 257.68 | A | 259.29 | 256.37 | 1.53 ± 0.12 | 0.47 | O 83% |
| 259.89 | A | 261.77 | 258.32 | 1.81 ± 0.11 | 0.55 | O 76%, Cu 17% |
| 264.56 | A | 267.49 | 262.13 | 2.80 ± 0.18 | 0.84 | O 81% |
| 278.77 | A | 279.63 | 278.22 | 0.74 ± 0.14 | 0.21 | O 63%, Cu 16% |
| 283.29 | A | 284.91 | 281.88 | 1.58 ± 0.06 | 0.45 | O 72%, Cu 18% |
| 286.12 | A | 284.83 | 288.32 | -1.83 ± 0.54 | -0.51 | O 73%, Cu 20% |
| 293.65 | A | 296.18 | 291.49 | 2.45 ± 0.12 | 0.67 | O 74% |
| 295.70 | A | 297.17 | 294.41 | 1.44 ± 0.05 | 0.39 | O 67%, Cu 16% |
| 297.38 | A | 299.00 | 296.01 | 1.56 ± 0.09 | 0.42 | O 75% |
| 307.67 | A | 310.40 | 305.21 | 2.71 ± 0.06 | 0.70 | O 72%, Cu 15% |
| 309.10 | A | 311.71 | 306.82 | 2.56 ± 0.09 | 0.66 | O 74% |
| 314.26 | A | 317.40 | 311.47 | 3.10 ± 0.08 | 0.79 | O 79% |
| 317.93 | A | 319.36 | 316.81 | 1.33 ± 0.12 | 0.33 | O 61%, Cu 21% |
| 337.49 | A | 340.21 | 335.03 | 2.70 ± 0.06 | 0.64 | O 63%, Cu 20% |
| 342.28 | A | 343.95 | 340.80 | 1.65 ± 0.06 | 0.38 | O 62%, Cu 22% |
| 351.54 | A | 355.09 | 348.15 | 3.63 ± 0.04 | 0.82 | O 72%, Cu 19% |
| 359.59 | A | 358.53 | 360.59 | -1.07 ± 0.01 | -0.24 | O 69% |
| 405.62 | A | 406.90 | 404.41 | 1.30 ± 0.01 | 0.26 | O 92% |
| 414.22 | A | 413.68 | 414.81 | -0.60 ± 0.05 | -0.11 | O 82% |
| 418.28 | A | 418.86 | 417.79 | 0.56 ± 0.04 | 0.11 | O 84% |
| 418.83 | A | 419.68 | 418.12 | 0.81 ± 0.05 | 0.15 | O 91% |
| 423.07 | A | 424.22 | 422.04 | 1.14 ± 0.03 | 0.21 | O 93% |
| 424.53 | A | 424.34 | 424.67 | -0.17 ± 0.03 | -0.03 | O 89% |
| 435.45 | A | 435.97 | 434.77 | 0.63 ± 0.11 | 0.11 | O 91% |
| 437.77 | A | 438.35 | 437.27 | 0.57 ± 0.02 | 0.10 | O 94% |
| 440.46 | A | 441.27 | 439.61 | 0.87 ± 0.06 | 0.16 | O 88% |
| 448.31 | A | 449.43 | 447.19 | 1.17 ± 0.04 | 0.21 | O 88% |
| 455.88 | A | 456.39 | 455.47 | 0.48 ± 0.04 | 0.08 | O 92% |
| 459.58 | A | 459.72 | 459.32 | 0.21 ± 0.08 | 0.04 | O 73%, Cu 21% |
| 467.69 | A | 467.47 | 467.84 | -0.19 ± 0.04 | -0.03 | O 88% |
| 471.98 | A | 471.57 | 472.45 | -0.46 ± 0.06 | -0.08 | O 83% |
| 474.76 | A | 475.98 | 473.52 | 1.29 ± 0.06 | 0.22 | O 79%, Cu 17% |
| 485.17 | A | 485.25 | 484.93 | 0.17 ± 0.09 | 0.03 | O 78%, Cu 20% |
| 490.97 | A | 490.54 | 490.90 | -0.19 ± 0.27 | -0.03 | O 77%, Cu 20% |
| 498.79 | A | 500.73 | 497.03 | 1.93 ± 0.03 | 0.31 | O 82%, Cu 16% |
| 503.96 | A | 505.39 | 502.56 | 1.48 ± 0.04 | 0.23 | O 78%, Cu 20% |
| 507.65 | A | 508.73 | 506.29 | 1.28 ± 0.18 | 0.20 | O 79%, Cu 19% |
| 510.85 | A | 511.86 | 509.74 | 1.11 ± 0.10 | 0.17 | O 82%, Cu 15% |
| 515.50 | A | 516.53 | 514.28 | 1.17 ± 0.15 | 0.18 | O 81%, Cu 18% |
| 536.23 | A | 535.75 | 536.93 | -0.61 ± 0.14 | -0.09 | O 75%, P 22% |
| 569.67 | A | 569.03 | 570.31 | -0.67 ± 0.02 | -0.09 | O 81% |
| 582.26 | A | 582.17 | 582.28 | -0.06 ± 0.05 | -0.01 | O 77%, P 18% |
| 686.44 | A | 690.88 | 681.80 | 4.75 ± 0.27 | 0.55 | O 89% |
| 694.30 | A | 698.04 | 690.29 | 4.05 ± 0.28 | 0.47 | O 88% |
| 700.01 | A | 702.83 | 696.86 | 3.12 ± 0.28 | 0.36 | O 93% |
| 708.41 | A | 711.57 | 704.92 | 3.48 ± 0.30 | 0.39 | O 93% |
| 715.38 | A | 720.33 | 710.32 | 5.24 ± 0.24 | 0.58 | O 94% |
| 724.75 | A | 728.82 | 720.45 | 4.38 ± 0.27 | 0.48 | O 76%, V 23% |
| 729.86 | A | 733.49 | 726.12 | 3.86 ± 0.18 | 0.42 | O 89% |
| 735.29 | A | 739.40 | 731.02 | 4.38 ± 0.23 | 0.47 | O 85% |
| 739.15 | A | 743.18 | 734.95 | 4.30 ± 0.23 | 0.46 | O 88% |
| 740.98 | A | 743.28 | 738.48 | 2.51 ± 0.19 | 0.27 | O 85% |
| 744.10 | A | 748.77 | 739.30 | 4.95 ± 0.24 | 0.53 | O 83%, As 17% |
| 762.01 | A | 765.94 | 757.93 | 4.18 ± 0.22 | 0.44 | O 81% |
| 764.20 | A | 768.60 | 759.76 | 4.62 ± 0.18 | 0.48 | O 83%, As 16% |
| 765.99 | A | 769.42 | 762.44 | 3.65 ± 0.18 | 0.38 | O 85% |
| 774.21 | A | 776.48 | 771.55 | 2.57 ± 0.29 | 0.27 | O 91% |
| 775.68 | A | 780.01 | 771.26 | 4.57 ± 0.20 | 0.47 | O 83%, As 17% |
| 778.53 | A | 780.77 | 775.93 | 2.53 ± 0.28 | 0.26 | O 86% |
| 787.10 | A | 790.45 | 783.76 | 3.49 ± 0.12 | 0.35 | O 81%, As 18% |
| 793.35 | A | 795.93 | 790.65 | 2.76 ± 0.16 | 0.28 | O 80%, As 20% |
| 798.32 | A | 801.64 | 794.91 | 3.51 ± 0.17 | 0.35 | O 80%, As 19% |
| 914.12 | A | 916.72 | 911.47 | 2.75 ± 0.12 | 0.24 | O 99%; stretches P–O |
| 971.54 | A | 976.63 | 966.32 | 5.39 ± 0.26 | 0.44 | O 60%, P 39%; stretches P–O |
| 991.60 | A | 993.26 | 990.12 | 1.64 ± 0.04 | 0.13 | O 59%, P 41%; stretches P–O |
| 1011.08 | A | 1014.24 | 1007.70 | 3.42 ± 0.23 | 0.27 | O 58%, P 42%; stretches P–O |

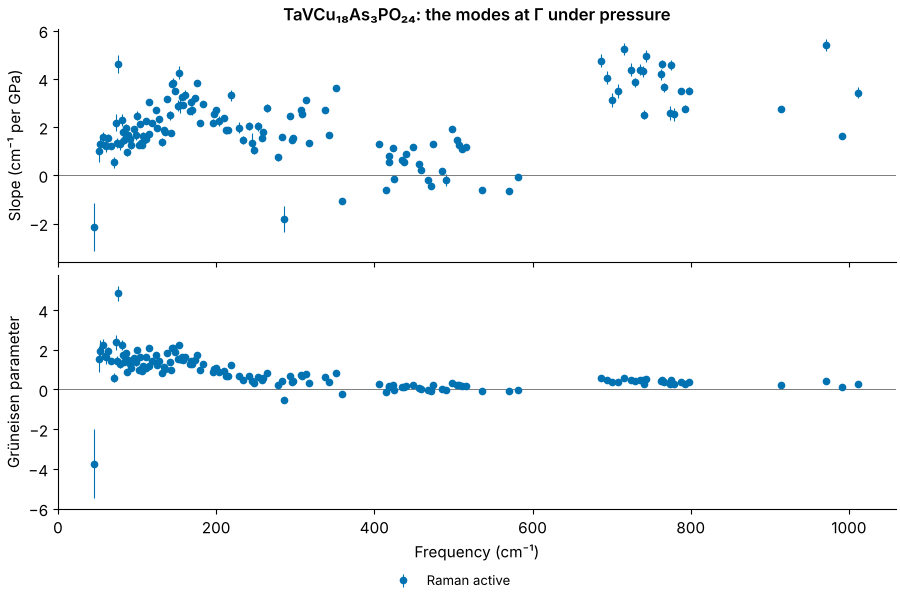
The slope with pressure (top) and the Grüneisen parameter (bottom) of each mode at Γ of polymorph S51 of TaVCu18As3PO24. An error bar is half the difference between the slopes from squeezing and from stretching.

The error bars are numerical, and rounded up. They leave out the functional's own error, which is usually the larger, and all effects of temperature.

```
Our DFT code, r²SCAN+rVV10, the forces in the squeezed cell: 48 atoms (P1 at rest), 5×5×4 k-points, 500 eV, 7 s (median of 289 runs) on one NVIDIA H100 GPU
Our DFT code, r²SCAN+rVV10, the forces in the stretched cell: 48 atoms (P1 at rest), 5×5×4 k-points, 500 eV, 7 s (median of 289 runs) on one NVIDIA H100 GPU
```

## The linear electro-optic effect: polymorph S51 of TaVCu18As3PO24

The modes are from r²SCAN+rVV10, and the response to a field from r²SCAN, in our DFT code.

A field changes the inverse of ε∞ by r times the field, which is the linear electro-optic effect. In a field too fast for the crystal to change its shape, r has two parts. The electrons' is −4d/n⁴ along a principal axis, from the second-harmonic tensor d that was calculated for the second harmonics, in r²SCAN. In pm/V, with the light's pairs xx, yy, zz, yz, xz and xy as rows and the field along x, y and z as columns, it is:

```
 1.712  -0.274  -0.678
-0.081  -1.009   0.663
-0.410   0.327   0.754
-0.234   0.568   0.366
-0.571  -0.197  -0.382
-0.276  -0.058  -0.220
```

The ions' part comes from modes that both carry a dipole p and have a Raman tensor R. A field E moves the mode by p·E/ω², which changes ε∞ by 4πR/V times that. The dipoles and tensors are those calculated for the infrared and Raman spectra. The tensors are from frozen modes in r²SCAN, in version 0.2.0. Each mode gives the following to r₁₁, the largest entry of the whole, and to its own largest entry, in pm/V:

| cm⁻¹ | Symmetry | Size of p (e/√amu) | Size of R (Å²/√amu) | To r₁₁ | Its largest |
| --- | --- | --- | --- | --- | --- |
| 46.0 | A | 0.0499 | 3.558 | 0.0668 | 0.5069 |
| 51.9 | A | 0.0446 | 1.476 | 0.1748 | 0.1748 |
| 53.4 | A | 0.0379 | 0.994 | 0.0369 | 0.0609 |
| 57.2 | A | 0.0593 | 1.664 | -0.1250 | 0.1250 |
| 59.6 | A | 0.0678 | 1.247 | 0.1125 | 0.1156 |
| 60.7 | A | 0.0140 | 1.365 | -0.0058 | 0.0233 |
| 63.5 | A | 0.1711 | 0.913 | -0.0754 | 0.1686 |
| 67.6 | A | 0.0635 | 1.278 | -0.0528 | 0.1009 |
| 70.5 | A | 0.0452 | 3.749 | 0.2274 | 0.2274 |
| 73.7 | A | 0.0377 | 0.722 | -0.0050 | 0.0254 |
| 75.0 | A | 0.0882 | 1.094 | -0.0205 | 0.0790 |
| 76.1 | A | 0.0839 | 1.483 | 0.0341 | 0.1373 |
| 78.5 | A | 0.0790 | 1.595 | 0.0006 | 0.1200 |
| 81.1 | A | 0.1299 | 1.068 | 0.0211 | 0.1749 |
| 82.8 | A | 0.0279 | 3.307 | -0.0383 | 0.0708 |
| 83.8 | A | 0.0380 | 3.695 | 0.0569 | 0.1155 |
| 85.4 | A | 0.0290 | 1.206 | -0.0047 | 0.0260 |
| 86.1 | A | 0.0659 | 0.955 | 0.0016 | 0.0400 |
| 87.4 | A | 0.0497 | 2.066 | -0.0214 | 0.0853 |
| 89.2 | A | 0.1257 | 1.278 | 0.0212 | 0.1102 |
| 91.2 | A | 0.0211 | 1.610 | -0.0136 | 0.0151 |
| 92.3 | A | 0.0622 | 2.141 | -0.0269 | 0.0815 |
| 96.2 | A | 0.0682 | 0.712 | 0.0005 | 0.0388 |
| 98.5 | A | 0.1953 | 1.115 | -0.0341 | 0.1441 |
| 99.8 | A | 0.1336 | 0.762 | 0.0119 | 0.0451 |
| 101.9 | A | 0.0431 | 1.626 | 0.0183 | 0.0444 |
| 103.5 | A | 0.2521 | 1.011 | -0.0426 | 0.1366 |
| 105.2 | A | 0.2721 | 1.596 | -0.1760 | 0.2808 |
| 105.9 | A | 0.0578 | 1.752 | 0.0211 | 0.0613 |
| 108.1 | A | 0.1527 | 2.050 | 0.0333 | 0.1667 |
| 108.3 | A | 0.1735 | 1.865 | -0.0044 | 0.1570 |
| 111.3 | A | 0.0532 | 1.819 | -0.0050 | 0.0465 |
| 111.9 | A | 0.0524 | 2.032 | 0.0288 | 0.0524 |
| 114.9 | A | 0.0658 | 1.589 | 0.0096 | 0.0469 |
| 115.2 | A | 0.0413 | 3.241 | 0.0247 | 0.1004 |
| 118.8 | A | 0.0778 | 4.045 | -0.0176 | 0.1369 |
| 123.8 | A | 0.0441 | 2.121 | -0.0107 | 0.0507 |
| 125.8 | A | 0.1081 | 1.673 | -0.0642 | 0.0642 |
| 128.1 | A | 0.0510 | 1.284 | -0.0129 | 0.0129 |
| 132.0 | A | 0.0758 | 1.658 | -0.0117 | 0.0684 |
| 133.9 | A | 0.1492 | 2.575 | 0.0545 | 0.1375 |
| 135.7 | A | 0.0636 | 1.898 | -0.0159 | 0.0222 |
| 137.9 | A | 0.1538 | 1.787 | 0.0038 | 0.0714 |
| 141.4 | A | 0.1063 | 3.699 | 0.0277 | 0.1095 |
| 142.6 | A | 0.1412 | 3.876 | 0.0238 | 0.1314 |
| 144.7 | A | 0.1502 | 2.936 | -0.0506 | 0.1237 |
| 146.0 | A | 0.5496 | 1.098 | 0.0451 | 0.1103 |
| 148.6 | A | 0.1152 | 0.903 | -0.0031 | 0.0205 |
| 151.7 | A | 0.1303 | 3.295 | -0.1185 | 0.1185 |
| 152.9 | A | 0.3223 | 1.783 | 0.0085 | 0.2220 |
| 154.2 | A | 0.0320 | 6.510 | -0.0252 | 0.0396 |
| 156.6 | A | 0.0447 | 2.464 | 0.0011 | 0.0217 |
| 158.7 | A | 0.0528 | 4.258 | 0.0021 | 0.0501 |
| 161.1 | A | 0.1414 | 2.529 | 0.0338 | 0.0864 |
| 167.3 | A | 0.2904 | 3.299 | 0.0658 | 0.2231 |
| 168.8 | A | 0.2424 | 2.784 | 0.1792 | 0.1792 |
| 170.1 | A | 0.2074 | 2.742 | -0.0367 | 0.1052 |
| 173.1 | A | 0.0345 | 1.580 | -0.0030 | 0.0099 |
| 175.3 | A | 0.2379 | 3.857 | 0.0335 | 0.1393 |
| 180.1 | A | 0.2596 | 3.969 | 0.1393 | 0.1751 |
| 183.9 | A | 0.1943 | 2.665 | -0.0368 | 0.0732 |
| 195.9 | A | 0.2857 | 2.590 | 0.0458 | 0.0951 |
| 197.4 | A | 0.1816 | 2.744 | 0.0094 | 0.0691 |
| 200.0 | A | 0.2304 | 3.905 | -0.0341 | 0.1125 |
| 203.8 | A | 0.2498 | 3.481 | -0.0447 | 0.0870 |
| 210.0 | A | 0.2020 | 2.920 | -0.0017 | 0.0666 |
| 212.1 | A | 0.0607 | 4.967 | -0.0077 | 0.0368 |
| 215.4 | A | 0.1677 | 3.080 | 0.0023 | 0.0635 |
| 218.6 | A | 0.3303 | 5.940 | -0.1057 | 0.2010 |
| 228.5 | A | 0.3257 | 3.437 | 0.0104 | 0.1413 |
| 234.6 | A | 0.1346 | 9.738 | -0.0400 | 0.1291 |
| 241.6 | A | 0.2692 | 5.068 | -0.1620 | 0.1620 |
| 245.6 | A | 0.3577 | 6.007 | -0.0859 | 0.1744 |
| 247.9 | A | 0.2390 | 8.557 | 0.0660 | 0.2073 |
| 253.5 | A | 0.1973 | 2.590 | 0.0317 | 0.0341 |
| 257.7 | A | 0.0804 | 18.545 | -0.1266 | 0.1273 |
| 259.9 | A | 0.0886 | 4.717 | 0.0039 | 0.0375 |
| 264.6 | A | 0.0750 | 5.612 | 0.0072 | 0.0393 |
| 278.8 | A | 0.2885 | 2.246 | -0.0003 | 0.0416 |
| 283.3 | A | 0.1206 | 4.013 | 0.0027 | 0.0330 |
| 286.1 | A | 0.1424 | 4.000 | 0.0035 | 0.0458 |
| 293.7 | A | 0.1716 | 3.993 | 0.0082 | 0.0591 |
| 295.7 | A | 0.1038 | 4.434 | 0.0162 | 0.0277 |
| 297.4 | A | 0.2840 | 4.231 | -0.0114 | 0.0958 |
| 307.7 | A | 0.4732 | 8.880 | -0.3275 | 0.3275 |
| 309.1 | A | 0.4376 | 5.932 | 0.0177 | 0.2591 |
| 314.3 | A | 0.1896 | 6.676 | 0.0673 | 0.1135 |
| 317.9 | A | 0.3178 | 5.163 | 0.0517 | 0.1030 |
| 337.5 | A | 0.5862 | 4.958 | 0.1297 | 0.1517 |
| 342.3 | A | 0.3701 | 4.082 | 0.0284 | 0.1176 |
| 351.5 | A | 0.0337 | 6.044 | 0.0025 | 0.0062 |
| 359.6 | A | 0.1294 | 5.204 | -0.0028 | 0.0347 |
| 405.6 | A | 0.3095 | 3.819 | -0.0298 | 0.0298 |
| 414.2 | A | 0.2382 | 6.145 | 0.0268 | 0.0410 |
| 418.3 | A | 0.4507 | 3.452 | 0.0157 | 0.0382 |
| 418.8 | A | 0.3425 | 5.589 | 0.0387 | 0.0420 |
| 423.1 | A | 0.2623 | 9.408 | -0.0174 | 0.0837 |
| 424.5 | A | 0.4872 | 3.713 | -0.0022 | 0.0414 |
| 435.4 | A | 0.1122 | 7.282 | 0.0098 | 0.0172 |
| 437.8 | A | 0.2518 | 25.299 | 0.0810 | 0.2031 |
| 440.5 | A | 0.5668 | 8.022 | -0.0609 | 0.0956 |
| 448.3 | A | 0.3300 | 3.743 | -0.0209 | 0.0259 |
| 455.9 | A | 0.2117 | 18.118 | -0.0042 | 0.1238 |
| 459.6 | A | 0.1676 | 4.133 | 0.0008 | 0.0247 |
| 467.7 | A | 0.4449 | 5.775 | -0.0296 | 0.0708 |
| 472.0 | A | 0.6106 | 4.149 | 0.0203 | 0.0664 |
| 474.8 | A | 0.8717 | 10.976 | -0.0051 | 0.2714 |
| 485.2 | A | 0.4413 | 8.890 | -0.0076 | 0.0995 |
| 491.0 | A | 0.4548 | 9.953 | 0.0254 | 0.1009 |
| 498.8 | A | 0.5128 | 3.837 | 0.0008 | 0.0334 |
| 504.0 | A | 0.4452 | 8.085 | -0.0353 | 0.1158 |
| 507.6 | A | 0.6300 | 3.850 | 0.0272 | 0.0451 |
| 510.8 | A | 0.2386 | 5.941 | 0.0100 | 0.0287 |
| 515.5 | A | 0.3941 | 7.899 | -0.0342 | 0.0656 |
| 536.2 | A | 0.4650 | 3.692 | -0.0081 | 0.0312 |
| 569.7 | A | 0.5741 | 2.702 | -0.0291 | 0.0291 |
| 582.3 | A | 0.7304 | 2.993 | 0.0019 | 0.0553 |
| 686.4 | A | 0.9871 | 14.576 | 0.0944 | 0.1791 |
| 694.3 | A | 1.0822 | 4.066 | 0.0027 | 0.0487 |
| 700.0 | A | 0.7697 | 28.885 | -0.0171 | 0.3219 |
| 708.4 | A | 0.5214 | 34.932 | -0.0890 | 0.2505 |
| 715.4 | A | 0.2273 | 16.830 | -0.0025 | 0.0413 |
| 724.8 | A | 0.8324 | 9.129 | -0.1039 | 0.1039 |
| 729.9 | A | 0.7456 | 16.112 | -0.0828 | 0.0985 |
| 735.3 | A | 0.6598 | 6.467 | -0.0090 | 0.0493 |
| 739.1 | A | 0.6250 | 17.747 | 0.0035 | 0.1764 |
| 741.0 | A | 0.5460 | 42.841 | 0.1148 | 0.2474 |
| 744.1 | A | 0.8987 | 4.654 | -0.0039 | 0.0694 |
| 762.0 | A | 0.8709 | 8.592 | -0.0109 | 0.0897 |
| 764.2 | A | 0.8960 | 6.020 | -0.0475 | 0.0587 |
| 766.0 | A | 0.3061 | 9.042 | -0.0109 | 0.0380 |
| 774.2 | A | 0.6433 | 21.305 | -0.0905 | 0.1038 |
| 775.7 | A | 0.5237 | 12.763 | 0.0661 | 0.0661 |
| 778.5 | A | 0.5183 | 23.181 | 0.0782 | 0.0935 |
| 787.1 | A | 0.7897 | 5.396 | 0.0331 | 0.0331 |
| 793.4 | A | 0.1483 | 5.177 | -0.0008 | 0.0082 |
| 798.3 | A | 0.5496 | 4.200 | 0.0129 | 0.0136 |
| 914.1 | A | 0.1043 | 7.265 | 0.0041 | 0.0046 |
| 971.5 | A | 0.8560 | 6.409 | -0.0036 | 0.0404 |
| 991.6 | A | 0.8748 | 4.869 | -0.0024 | 0.0185 |
| 1011.1 | A | 0.9676 | 5.832 | -0.0089 | 0.0229 |

Together with the electrons' part, the tensor at zero strain is:

```
 1.629  -0.702  -0.849
 0.787  -0.495   1.092
 0.383   0.231   1.297
-0.160  -0.106   0.039
-0.043   0.166   0.425
-0.336  -0.301  -0.456
```

So r₁₁ is 1.712 from the electrons plus -0.083 from the ions, or 1.629 pm/V. The estimate for d gives an error of 0.008, an error of 0.197 Å² in each atom's Raman slopes 0.024, the tests of the frequencies 0.000 and the error of ε∞ 0.000, which is 0.025 in quadrature. A slow field also strains the crystal, which adds a part that isn't included. The light's frequency is taken as zero.

The entries depend on the axes, which are the Cartesian ones of the relaxed cell. Over all directions the largest coefficient is 2.00, with the light polarised along (0.99, 0.04, -0.13) and the field along (0.80, -0.37, -0.48).

### A check with other Raman tensors

The tensors above were kept so that r agrees with the Raman spectrum. Averaged over the symmetry, they are these slopes of the cell's polarisability in Å², for a shift of one atom of each site along each axis, as xx, yy, zz, yz, xz and xy:

```
O1 x -18.131 -4.566 -11.891 -0.664 25.654 -10.603
O1 y -27.171 -18.204 -37.815 7.592 3.514 1.991
O1 z 32.405 19.892 44.845 -16.878 -1.473 -2.136
O2 x 31.709 17.282 31.228 1.531 -0.706 -2.249
O2 y 6.313 16.642 3.102 -9.488 3.194 0.964
O2 z -1.305 -20.735 -18.766 -2.370 10.448 6.346
O3 x 13.389 7.210 7.830 -0.894 -19.821 19.423
O3 y 45.647 65.004 70.047 -13.259 -8.165 -2.779
O3 z -26.914 -12.344 -38.001 30.354 11.176 -0.052
O4 x 4.509 -0.689 -14.313 0.312 -10.720 10.855
O4 y 35.291 26.971 36.110 -2.851 2.258 -2.531
O4 z -31.830 -7.658 -26.331 9.996 -5.631 0.604
O5 x -26.163 -24.156 -34.153 -3.859 3.790 4.814
O5 y -5.351 -21.830 0.666 11.399 -3.094 -4.598
O5 z 14.609 31.392 34.374 3.752 -13.446 -10.768
O6 x -21.218 -17.777 -18.118 -0.463 6.568 5.318
O6 y 13.305 31.368 17.266 3.758 -2.403 -7.010
O6 z 34.370 12.282 26.861 -1.929 -1.469 -6.855
O7 x 40.983 16.338 24.459 -3.073 9.114 -0.339
O7 y -12.427 -23.313 -18.732 9.574 -4.214 3.572
O7 z 14.751 29.972 19.639 -6.082 3.007 -8.656
O8 x -38.600 -16.627 -23.680 2.757 -7.374 2.924
O8 y 10.351 14.734 14.497 -6.529 2.378 -6.366
O8 z -19.697 -29.305 -29.523 4.899 -2.017 13.503
O9 x -1.052 6.972 10.700 -3.873 7.157 -5.832
O9 y -22.943 -38.455 -40.392 14.588 -3.853 6.205
O9 z 14.999 1.229 20.058 -7.900 5.960 -1.829
O10 x 20.008 11.360 35.116 9.031 -16.238 -3.622
O10 y 6.048 19.889 9.112 -18.219 5.358 1.389
O10 z -31.572 -32.953 -54.044 2.098 17.475 8.978
O11 x 31.111 25.554 30.910 3.692 -12.704 -2.558
O11 y -8.607 -29.769 -15.657 -4.665 1.964 6.524
O11 z -27.976 -7.556 -12.908 1.823 4.865 -0.566
O12 x -12.295 -2.833 -19.617 -4.685 10.272 -1.693
O12 y -0.633 -0.502 -1.122 1.165 0.584 -2.029
O12 z 4.210 8.710 11.485 1.549 -2.186 -4.175
O13 x -6.962 2.338 -9.024 -4.107 8.955 -2.408
O13 y -7.487 -8.678 -3.958 -2.938 0.360 -0.087
O13 z -6.073 2.049 6.650 0.645 3.368 -1.407
O14 x -39.717 -28.480 -51.308 -3.992 4.226 12.760
O14 y 9.051 18.598 14.376 10.968 6.512 -8.683
O14 z 20.694 6.438 4.158 2.475 0.857 -2.952
O15 x 10.449 7.477 10.209 3.096 0.263 -2.297
O15 y -2.223 1.380 -13.109 -4.897 13.115 4.742
O15 z -0.800 6.827 2.833 -0.115 -1.611 -7.526
O16 x -31.898 -14.491 -25.930 -8.326 -7.823 6.788
O16 y 20.563 25.233 32.860 -3.686 -1.192 -11.678
O16 z -10.839 -14.695 -11.527 -1.746 -0.613 7.457
O17 x -4.914 2.482 9.888 -0.224 10.269 -7.111
O17 y -26.759 -29.582 -33.054 1.526 0.765 4.161
O17 z 22.262 -1.542 14.670 -9.085 7.720 1.272
O18 x 42.919 18.783 51.168 0.070 -16.061 -1.212
O18 y 7.134 11.793 8.680 -7.732 -0.634 2.818
O18 z -4.315 -12.978 -22.536 -3.871 7.943 9.329
O19 x -3.771 -2.409 -5.369 1.604 -4.287 2.255
O19 y 3.633 7.917 11.220 -6.419 9.202 -2.130
O19 z -11.160 -2.247 -8.921 3.451 -2.761 -0.331
O20 x -66.515 -24.892 -56.444 0.624 18.142 -3.039
O20 y -19.497 -29.914 -28.954 14.866 2.462 -10.910
O20 z 11.119 21.123 28.391 -18.810 -19.834 -2.720
O21 x 24.430 20.108 37.115 -0.125 -6.252 -13.310
O21 y -27.349 -34.414 -32.706 -18.132 -1.977 11.848
O21 z -43.632 -27.125 -51.570 4.671 9.917 -1.747
O22 x -10.071 -10.293 -9.188 0.691 5.134 5.357
O22 y 8.140 21.236 9.471 0.642 -2.950 -6.119
O22 z 28.837 18.576 25.743 -2.799 -8.017 -5.310
O23 x 50.750 25.737 44.752 7.162 13.491 -10.921
O23 y -11.573 -14.094 -26.301 7.653 3.991 12.329
O23 z 33.354 37.509 54.830 -6.763 -6.850 -3.350
O24 x -31.573 -10.828 -22.354 4.837 -3.672 3.966
O24 y 3.962 13.773 24.663 -8.839 -6.772 -4.941
O24 z -22.206 -27.244 -35.766 8.644 0.595 10.128
P1 x 1.279 -0.542 13.426 4.158 -4.447 3.658
P1 y 0.011 1.997 -7.240 2.895 -8.111 1.936
P1 z 4.207 -3.791 -7.221 -4.318 4.404 5.321
V1 x 10.656 -15.575 -14.012 -6.834 -17.888 12.789
V1 y 17.133 -17.802 7.805 12.151 1.238 -3.070
V1 z 5.579 -6.855 -8.161 2.963 -7.628 4.149
Cu1 x -9.760 -6.617 -8.367 1.789 8.433 -4.626
Cu1 y -2.970 7.873 -0.434 2.968 2.000 -3.356
Cu1 z 4.322 4.533 -0.416 -4.347 -2.782 5.416
Cu2 x 4.548 0.742 -1.760 -1.140 -6.234 -0.582
Cu2 y 11.770 -2.085 9.246 4.348 0.998 -0.116
Cu2 z -7.267 -2.494 -8.297 3.429 -2.990 2.610
Cu3 x 8.742 2.448 9.313 0.796 -10.622 2.590
Cu3 y 4.263 -4.902 1.999 1.503 -2.380 5.556
Cu3 z -4.837 -2.781 0.083 2.434 -0.634 -2.559
Cu4 x 6.386 7.412 5.109 0.738 2.224 2.895
Cu4 y -2.200 12.529 0.977 -7.023 -1.034 -0.053
Cu4 z 2.257 -6.619 1.803 -5.560 2.464 -2.059
Cu5 x 4.620 3.782 5.785 -2.545 -3.352 -2.586
Cu5 y 6.597 5.393 5.417 3.046 -2.376 -2.173
Cu5 z -1.581 0.340 -1.192 -1.959 -2.864 -1.233
Cu6 x 5.693 -1.976 -0.752 4.650 4.400 0.315
Cu6 y 1.084 -2.454 -0.723 -2.633 4.107 0.313
Cu6 z -3.424 -6.191 1.304 4.751 -2.131 1.547
Cu7 x -7.535 4.046 4.955 3.616 3.711 -4.382
Cu7 y -6.190 -6.805 -4.182 -1.313 2.681 -3.451
Cu7 z 4.212 -1.297 -2.718 0.241 5.014 5.335
Cu8 x 7.480 -2.735 0.262 -1.647 0.920 -1.677
Cu8 y 0.095 -9.341 -5.043 5.726 -4.037 0.083
Cu8 z 1.692 4.894 1.332 2.362 -3.515 -0.080
Cu9 x 0.272 -6.115 4.632 -3.092 -0.202 3.465
Cu9 y 3.413 -4.959 -1.326 -2.911 -2.926 3.324
Cu9 z -5.756 -0.380 7.850 2.400 2.400 -1.382
Cu10 x -2.521 5.181 2.644 -1.682 -2.123 0.623
Cu10 y -14.528 -6.483 -10.756 0.092 -2.154 0.995
Cu10 z 5.812 3.664 11.991 -0.256 2.128 -2.084
Cu11 x 2.089 -0.191 -2.673 -1.122 6.599 -0.341
Cu11 y -1.192 -7.785 -5.128 -6.728 -0.148 2.104
Cu11 z 6.248 0.598 -3.614 0.286 -5.231 -0.754
Cu12 x 0.168 -0.477 -0.665 -1.767 -2.373 -1.291
Cu12 y -2.782 1.702 2.102 -0.619 -3.167 1.946
Cu12 z 5.968 4.652 6.421 -0.378 -0.262 -3.115
Cu13 x 12.613 13.961 18.272 3.167 -2.321 -4.591
Cu13 y -0.489 8.669 2.188 3.730 0.622 -3.417
Cu13 z -9.833 -7.040 -19.212 -3.530 2.657 4.520
Cu14 x 3.915 -4.219 2.825 2.295 -1.448 0.947
Cu14 y 8.372 -1.184 -3.752 2.149 2.509 -0.702
Cu14 z 2.117 6.970 -3.088 -2.613 -1.504 -0.974
Cu15 x -5.204 -11.134 -22.210 -7.090 1.246 5.965
Cu15 y -0.022 -2.732 3.334 6.273 -2.781 2.115
Cu15 z 8.668 8.240 12.979 2.192 -5.635 -5.126
Cu16 x -9.368 -1.510 -2.556 0.186 -4.224 -0.504
Cu16 y 1.569 10.614 5.471 -5.415 -0.379 2.026
Cu16 z -2.443 -4.086 -0.146 0.754 3.659 -1.844
Cu17 x 0.376 0.682 -1.766 1.996 -1.723 -2.324
Cu17 y 0.367 1.111 2.553 2.998 0.292 -0.472
Cu17 z -8.608 -4.318 -5.560 0.908 -0.821 3.844
Cu18 x -12.102 -6.019 -12.826 -2.551 1.821 0.626
Cu18 y -4.788 -4.949 1.366 6.712 -1.839 -0.218
Cu18 z 2.916 5.798 10.701 2.412 -1.053 -0.256
As1 x -23.863 -4.584 6.819 1.251 4.750 -2.412
As1 y -4.565 17.413 -8.388 -5.160 1.801 -3.400
As1 z 10.744 -16.629 -5.002 -0.756 0.556 7.090
As2 x 12.318 4.225 -6.043 -0.654 -5.917 -3.699
As2 y -3.115 -9.306 3.067 6.083 -4.444 4.672
As2 z -15.215 16.326 1.608 0.371 -0.744 -7.126
As3 x 2.036 -1.472 -13.989 -1.054 0.915 -1.883
As3 y -1.469 -2.998 6.587 2.022 4.063 -1.649
As3 z -0.208 2.359 6.523 0.654 -2.369 -3.070
Ta1 x 29.790 17.084 21.594 5.414 10.476 -10.241
Ta1 y -7.785 -9.301 -5.410 -6.971 -4.939 10.324
Ta1 z 1.138 4.490 17.388 1.551 -0.544 -5.403
```

With them the tensor at zero strain, in pm/V, is:

```
 1.622  -0.708  -0.845
 0.778  -0.500   1.092
 0.358   0.230   1.283
-0.159  -0.112   0.041
-0.041   0.155   0.415
-0.336  -0.301  -0.445
```

So they differ from the spectrum's by 1.5% in root mean square, have an estimated error of 2.1% of their largest entry, and give r₁₁ = 1.62, which is 0.4% from the first value.

The error bars are numerical, and rounded up. They leave out the functional's own error, which is usually the larger, and all effects of temperature.

## Thermal expansion and heat capacity of polymorph S51

The phonons here are calculated in the learned interatomic potential that was used for the structure search.

A harmonic crystal doesn't expand. A real one does because its frequencies change with strain, so that straining it can lower the phonons' free energy at the cost of some elastic energy. Two routes are taken. The first expands to first order about the static structure, which gives every direction. The second finds the least of the free energy over several volumes, which also gives the bulk modulus against temperature, but it keeps the static shape of the cell at each volume. Neither includes the change of frequency that the phonons' own amplitudes bring.

### Polymorph S51

The structure (P1, 48 atoms) was taken from DFT and relaxed again in the learned potential, since phonons need a structure at rest in the forces that are used. Its volume went from 11.454 to 11.936 Å³ per atom, a change of 4.2%, and the furthest that an atom moved within the cell was 0.300 Å. The conventional cell is then a = 8.318, b = 8.463 and c = 9.731 Å, with α = 107.8°, β = 104.9° and γ = 107.7°.

The force constants come from moving each of the 48 atoms of the primitive cell by ±0.02 Å along three axes, in a supercell of 3408 atoms whose shortest repeat is 36.4 Å. On a mesh of 8×8×6 wave vectors, which avoids Γ, the frequencies reach 31.50 THz and average 9.91 THz. The lowest is 0.24 THz, so none is imaginary.

The mesh's modes are spread as follows, per atom of the crystal. Each mode is divided among the elements by their shares of its kinetic energy.

| Frequency (THz) | All | O | P | V | Cu | As | Ta |
| --- | --- | --- | --- | --- | --- | --- | --- |
| 0.00 to 1.05 | 0.0179 | 0.0033 | 0.0002 | 0.0004 | 0.0102 | 0.0019 | 0.0018 |
| 1.05 to 2.10 | 0.2233 | 0.0289 | 0.0018 | 0.0028 | 0.1591 | 0.0138 | 0.0169 |
| 2.10 to 3.15 | 0.4625 | 0.0412 | 0.0022 | 0.0034 | 0.3830 | 0.0185 | 0.0143 |
| 3.15 to 4.20 | 0.3617 | 0.0567 | 0.0026 | 0.0052 | 0.2678 | 0.0183 | 0.0111 |
| 4.20 to 5.25 | 0.2326 | 0.0927 | 0.0033 | 0.0066 | 0.1063 | 0.0180 | 0.0059 |
| 5.25 to 6.30 | 0.1187 | 0.0608 | 0.0020 | 0.0047 | 0.0358 | 0.0131 | 0.0024 |
| 6.30 to 7.35 | 0.1263 | 0.0689 | 0.0015 | 0.0067 | 0.0317 | 0.0163 | 0.0013 |
| 7.35 to 8.40 | 0.1437 | 0.0959 | 0.0019 | 0.0040 | 0.0269 | 0.0143 | 0.0007 |
| 8.40 to 9.45 | 0.1278 | 0.0872 | 0.0018 | 0.0050 | 0.0254 | 0.0072 | 0.0012 |
| 9.45 to 10.50 | 0.1034 | 0.0731 | 0.0014 | 0.0025 | 0.0153 | 0.0109 | 0.0002 |
| 10.50 to 11.55 | 0.0613 | 0.0428 | 0.0034 | 0.0002 | 0.0090 | 0.0059 | 0.0001 |
| 11.55 to 12.60 | 0.0170 | 0.0156 | 0.0000 | 0.0003 | 0.0006 | 0.0005 | 0.0000 |
| 12.60 to 13.65 | 0.1041 | 0.0920 | 0.0014 | 0.0004 | 0.0052 | 0.0048 | 0.0002 |
| 13.65 to 14.70 | 0.1137 | 0.0962 | 0.0009 | 0.0008 | 0.0119 | 0.0037 | 0.0003 |
| 14.70 to 15.75 | 0.1704 | 0.1395 | 0.0011 | 0.0011 | 0.0238 | 0.0046 | 0.0003 |
| 15.75 to 16.80 | 0.0532 | 0.0431 | 0.0003 | 0.0001 | 0.0082 | 0.0013 | 0.0001 |
| 16.80 to 17.85 | 0.0208 | 0.0153 | 0.0045 | 0.0000 | 0.0010 | 0.0001 | 0.0000 |
| 17.85 to 18.90 | 0.0417 | 0.0330 | 0.0065 | 0.0000 | 0.0020 | 0.0001 | 0.0000 |
| 21.00 to 22.05 | 0.0655 | 0.0595 | 0.0000 | 0.0018 | 0.0003 | 0.0001 | 0.0038 |
| 22.05 to 23.11 | 0.0559 | 0.0442 | 0.0000 | 0.0094 | 0.0002 | 0.0004 | 0.0017 |
| 23.11 to 24.16 | 0.0866 | 0.0724 | 0.0000 | 0.0054 | 0.0003 | 0.0083 | 0.0001 |
| 24.16 to 25.21 | 0.1558 | 0.1377 | 0.0000 | 0.0014 | 0.0007 | 0.0157 | 0.0002 |
| 25.21 to 26.26 | 0.0528 | 0.0425 | 0.0000 | 0.0003 | 0.0001 | 0.0099 | 0.0000 |
| 28.36 to 29.41 | 0.0208 | 0.0205 | 0.0002 | 0.0000 | 0.0001 | 0.0000 | 0.0000 |
| 29.41 to 30.46 | 0.0208 | 0.0127 | 0.0081 | 0.0000 | 0.0000 | 0.0000 | 0.0000 |
| 30.46 to 31.51 | 0.0417 | 0.0244 | 0.0172 | 0.0000 | 0.0000 | 0.0000 | 0.0000 |

#### Heat capacity and entropy

With x = hν/kT, a mode adds k·x²eˣ/(eˣ − 1)² to the heat capacity, k[x/(eˣ − 1) − ln(1 − e⁻ˣ)] to the entropy, and hν/2 + kT ln(1 − e⁻ˣ) to the free energy. These are averaged over the mesh, and given per atom. The mean square frequency is 163.26 THz², which corresponds to a Debye temperature of (h/k)·√(5⟨ν²⟩/3) = 792 K.

| T (K) | Free energy (meV) | Energy (meV) | Entropy (k) | Cv (k) | Cv (J/(g K)) |
| --- | --- | --- | --- | --- | --- |
| 0 | 61.45 | 61.45 | 0.0000 | 0.0000 | 0.0000 |
| 30 | 61.37 | 61.69 | 0.1244 | 0.3164 | 0.0627 |
| 40 | 61.21 | 62.05 | 0.2436 | 0.5202 | 0.1030 |
| 50 | 60.95 | 62.58 | 0.3798 | 0.7039 | 0.1394 |
| 75 | 59.74 | 64.51 | 0.7376 | 1.0643 | 0.2107 |
| 100 | 57.78 | 67.10 | 1.0816 | 1.3283 | 0.2630 |
| 125 | 55.10 | 70.19 | 1.4012 | 1.5366 | 0.3043 |
| 150 | 51.76 | 73.69 | 1.6971 | 1.7092 | 0.3385 |
| 200 | 43.28 | 81.68 | 2.2282 | 1.9831 | 0.3927 |
| 250 | 32.65 | 90.69 | 2.6940 | 2.1901 | 0.4337 |
| 300 | 20.13 | 100.48 | 3.1079 | 2.3482 | 0.4650 |
| 350 | 5.93 | 110.87 | 3.4794 | 2.4692 | 0.4889 |
| 400 | −9.80 | 121.72 | 3.8155 | 2.5625 | 0.5074 |
| 450 | −26.91 | 132.92 | 4.1217 | 2.6350 | 0.5218 |
| 500 | −45.28 | 144.40 | 4.4024 | 2.6919 | 0.5331 |
| 600 | −85.42 | 167.98 | 4.9009 | 2.7736 | 0.5492 |
| 700 | −129.55 | 192.13 | 5.3328 | 2.8276 | 0.5599 |
| 800 | −177.18 | 216.66 | 5.7129 | 2.8648 | 0.5673 |
| 900 | −227.90 | 241.47 | 6.0520 | 2.8914 | 0.5725 |
| 1000 | −281.39 | 266.48 | 6.3577 | 2.9109 | 0.5764 |

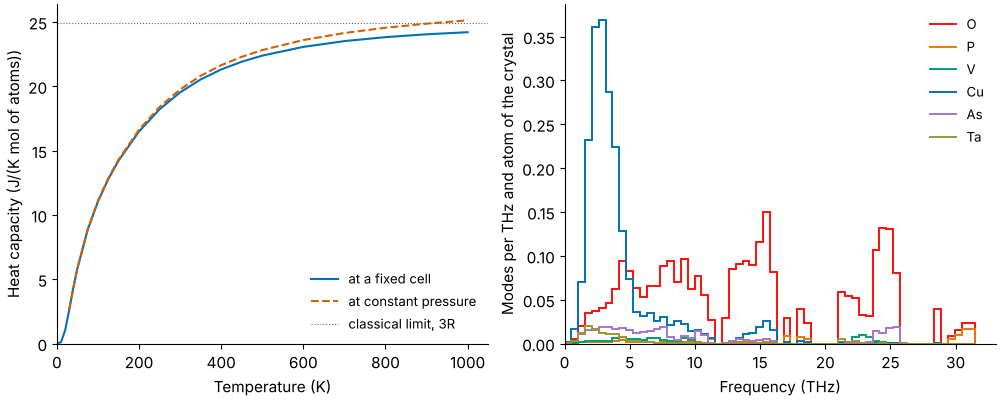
The lattice's heat capacity in S51 (left), and the density of the phonons from which it comes, divided among the elements by their shares of each mode's kinetic energy (right).

#### Stiffness

The cell was strained by ±0.6% in each of the six Voigt directions, with shears as engineering strains, and its atoms were relaxed each time. x, y and z are the Cartesian axes in which the conventional cell's unit vectors are a = (0.306, −0.952, −0.010), b = (−1.000, −0.002, 0.013), c = (0.293, 0.374, −0.880). Stresses are in GPa, and positive in tension.

| Strain | xx | yy | zz | yz | xz | xy | Energy (meV/atom) | Largest shift (Å) |
| --- | --- | --- | --- | --- | --- | --- | --- | --- |
| +xx | 0.585 | 0.256 | 0.454 | 0.004 | 0.082 | −0.053 | 0.132 | 0.017 |
| −xx | −0.616 | −0.265 | −0.475 | −0.006 | −0.083 | 0.049 | 0.138 | 0.017 |
| +yy | 0.255 | 0.625 | 0.452 | 0.058 | 0.008 | −0.109 | 0.141 | 0.016 |
| −yy | −0.265 | −0.660 | −0.472 | −0.055 | −0.012 | 0.113 | 0.147 | 0.016 |
| +zz | 0.452 | 0.451 | 1.052 | 0.043 | 0.075 | −0.071 | 0.238 | 0.017 |
| −zz | −0.475 | −0.474 | −1.086 | −0.037 | −0.070 | 0.070 | 0.242 | 0.016 |
| +yz | 0.004 | 0.054 | 0.038 | 0.161 | −0.002 | −0.007 | 0.037 | 0.010 |
| −yz | −0.006 | −0.060 | −0.043 | −0.161 | 0.003 | 0.008 | 0.036 | 0.010 |
| +xz | 0.082 | 0.009 | 0.071 | −0.002 | 0.148 | 0.006 | 0.035 | 0.009 |
| −xz | −0.083 | −0.012 | −0.074 | 0.002 | −0.150 | −0.006 | 0.035 | 0.009 |
| +xy | −0.052 | −0.112 | −0.071 | −0.007 | 0.006 | 0.094 | 0.021 | 0.005 |
| −xy | 0.051 | 0.111 | 0.071 | 0.007 | −0.006 | −0.096 | 0.023 | 0.005 |

Each column of the stiffness is the difference between two such stresses over 0.012. So C₁₁ = (0.585 − (−0.616))/0.012 = 100.1 GPa. Making the matrix symmetric and giving it the relaxed structure's symmetry changes no entry by more than 0.1 GPa.

| C (GPa) | xx | yy | zz | yz | xz | xy |
| --- | --- | --- | --- | --- | --- | --- |
| xx | 100.1 | 43.4 | 77.3 | 0.9 | 13.7 | −8.5 |
| yy | 43.4 | 107.1 | 77.0 | 9.5 | 1.7 | −18.5 |
| zz | 77.3 | 77.0 | 178.1 | 6.7 | 12.1 | −11.8 |
| yz | 0.9 | 9.5 | 6.7 | 26.8 | −0.4 | −1.2 |
| xz | 13.7 | 1.7 | 12.1 | −0.4 | 24.9 | 1.0 |
| xy | −8.5 | −18.5 | −11.8 | −1.2 | 1.0 | 15.8 |

Its least eigenvalue is 11.9 GPa, so it resists every strain. Its inverse is the compliance S, and one over the sum of S's upper left nine entries is the static bulk modulus under even pressure, 58.1 GPa.

#### Grüneisen parameters

The force constants were calculated again in each of the twelve strained cells. A mode with eigenvector e and angular frequency ω then has γᵢ = −⟨e|∂D/∂εᵢ|e⟩/(2ω²) = −∂ln ω/∂εᵢ, where D is the dynamical matrix, and its volume parameter is the mean of γ along x, y and z. The optical modes at Γ are these. Modes within 0.005 THz share their mean. No separate long-range electric term is added to the phonons, so the splitting of longitudinal from transverse optical modes is missing at Γ and rough near it.

| Mode | THz | Mostly | γ xx | γ yy | γ zz | γ volume |
| --- | --- | --- | --- | --- | --- | --- |
| 4 | 1.53 | Cu 58% | 1.93 | 5.30 | 1.80 | 3.01 |
| 5 | 1.59 | Cu 68% | 1.21 | 0.95 | 1.30 | 1.15 |
| 6 | 1.64 | Cu 73% | 2.36 | 2.80 | 2.48 | 2.55 |
| 7 | 1.71 | Cu 65% | 1.15 | 2.97 | 1.57 | 1.90 |
| 8 | 1.81 | Cu 72% | 1.98 | 1.46 | 1.26 | 1.57 |
| 9 | 1.83 | Cu 78% | 2.54 | 1.08 | 1.16 | 1.59 |
| 10 | 1.92 | Cu 89% | 1.58 | 0.75 | 0.18 | 0.84 |
| 11 | 2.01 | Cu 86% | 0.78 | 1.53 | 1.78 | 1.36 |
| 12 | 2.08 | Cu 79% | 1.23 | 0.62 | 0.31 | 0.72 |
| 13 | 2.11 | Cu 71% | 0.99 | 1.74 | 1.17 | 1.30 |
| 14 | 2.12 | Cu 84% | 1.66 | 0.45 | −0.36 | 0.58 |
| 15 | 2.22 | Cu 86% | 2.21 | 0.52 | 0.00 | 0.91 |
| 16 | 2.27 | Cu 81% | 0.89 | 1.65 | 0.48 | 1.01 |
| 17 | 2.37 | Cu 90% | 0.69 | 2.39 | 0.40 | 1.16 |
| 18 | 2.43 | Cu 84% | 1.29 | 1.24 | 0.44 | 0.99 |
| 19 | 2.45 | Cu 84% | 1.22 | 2.02 | 1.14 | 1.46 |
| 20 | 2.51 | Cu 83% | 0.94 | 1.29 | 0.28 | 0.84 |
| 21 | 2.53 | Cu 80% | 1.42 | 2.13 | 1.12 | 1.56 |
| 22 | 2.58 | Cu 84% | 1.64 | 1.93 | 1.97 | 1.85 |
| 23 | 2.60 | Cu 80% | 1.31 | 0.52 | 0.47 | 0.77 |
| 24 | 2.65 | Cu 77% | 1.99 | 1.54 | 1.01 | 1.51 |
| 25 | 2.74 | Cu 81% | 1.79 | 1.89 | 1.10 | 1.59 |
| 26 | 2.77 | Cu 88% | 1.94 | 1.45 | 1.29 | 1.56 |
| 27 | 2.81 | Cu 78% | 2.15 | 1.58 | 0.99 | 1.58 |
| 28 | 2.84 | Cu 85% | 1.86 | 1.04 | 0.79 | 1.23 |
| 29 | 2.90 | Cu 67% | 1.18 | 1.39 | 0.35 | 0.98 |
| 30 | 2.95 | Cu 87% | 2.05 | 1.64 | 1.80 | 1.83 |
| 31 | 2.96 | Cu 79% | 0.48 | 0.82 | 0.29 | 0.53 |
| 32 | 3.04 | Cu 68% | 1.20 | 1.34 | 0.86 | 1.13 |
| 33 | 3.12 | Cu 83% | 1.45 | 1.90 | 0.76 | 1.37 |
| 34 | 3.13 | Cu 81% | 1.49 | 2.38 | 1.39 | 1.75 |
| 35 | 3.21 | Cu 79% | 1.26 | 1.36 | 0.77 | 1.13 |
| 36 | 3.22 | Cu 91% | 1.65 | 1.60 | 1.00 | 1.42 |
| 37 | 3.24 | Cu 81% | 0.09 | 1.01 | 0.32 | 0.47 |
| 38 | 3.29 | Cu 75% | 1.35 | 1.89 | 1.11 | 1.45 |
| 39 | 3.36 | Cu 73% | 1.28 | 1.03 | 0.88 | 1.06 |
| 40 | 3.42 | Cu 73% | 1.75 | 0.92 | 1.04 | 1.24 |
| 41 | 3.48 | Cu 85% | 1.02 | 1.74 | 1.11 | 1.29 |
| 42 | 3.53 | Cu 84% | 1.60 | 2.43 | 1.31 | 1.78 |
| 43 | 3.68 | Cu 83% | 1.11 | 1.30 | 1.12 | 1.18 |
| 44 | 3.70 | Cu 73% | 0.95 | 1.70 | 1.18 | 1.27 |
| 45 | 3.80 | Cu 70% | 0.58 | 1.25 | 1.05 | 0.96 |
| 46 | 3.82 | Cu 71% | 0.61 | 1.09 | 0.23 | 0.64 |
| 47 | 3.88 | Cu 70% | 1.47 | 2.47 | 1.73 | 1.89 |
| 48 | 3.92 | Cu 69% | 0.93 | 1.15 | 1.23 | 1.10 |
| 49 | 3.98 | Cu 87% | 1.23 | 0.67 | 0.18 | 0.70 |
| 50 | 4.08 | Cu 64% | 0.55 | 0.45 | 0.80 | 0.60 |
| 51 | 4.13 | Cu 74% | 0.60 | 1.44 | 0.92 | 0.99 |
| 52 | 4.21 | O 48% | 0.72 | 1.61 | 0.58 | 0.97 |
| 53 | 4.26 | Cu 60% | 0.60 | 1.18 | 1.35 | 1.04 |
| 54 | 4.31 | Cu 53% | 0.90 | 1.76 | 1.50 | 1.39 |
| 55 | 4.39 | Cu 57% | 0.67 | 1.91 | 1.57 | 1.38 |
| 56 | 4.51 | Cu 50% | 0.82 | 1.56 | 0.45 | 0.94 |
| 57 | 4.55 | Cu 47% | 0.76 | 1.44 | 1.25 | 1.15 |
| 58 | 4.60 | O 51% | 0.81 | 0.79 | 0.89 | 0.83 |
| 59 | 4.79 | O 46% | 1.12 | 1.19 | 0.64 | 0.98 |
| 60 | 4.86 | Cu 41% | 0.78 | 0.77 | 1.13 | 0.89 |
| 61 | 5.01 | Cu 43% | 0.59 | 0.85 | 0.76 | 0.73 |
| 62 | 5.14 | Cu 46% | 0.70 | 0.43 | 1.03 | 0.72 |
| 63 | 5.17 | O 55% | 0.93 | 1.07 | 0.92 | 0.97 |
| 64 | 5.42 | O 46% | 0.79 | 0.76 | 0.78 | 0.78 |
| 65 | 5.73 | O 49% | 0.62 | 1.36 | 1.20 | 1.06 |
| 66 | 5.94 | O 42% | 0.32 | 0.83 | 0.98 | 0.71 |
| 67 | 6.03 | O 45% | 0.60 | 1.47 | 1.30 | 1.12 |
| 68 | 6.07 | Cu 38% | 0.58 | 0.75 | 0.95 | 0.76 |
| 69 | 6.35 | O 50% | 0.72 | 0.60 | 1.17 | 0.83 |
| 70 | 6.44 | O 51% | 1.23 | 0.62 | 0.92 | 0.92 |
| 71 | 6.61 | O 58% | 0.71 | 1.00 | 1.18 | 0.96 |
| 72 | 6.73 | O 49% | 0.39 | 0.63 | 0.71 | 0.58 |
| 73 | 7.06 | O 55% | 0.59 | 0.38 | 0.61 | 0.53 |
| 74 | 7.22 | O 63% | 1.00 | 1.25 | 1.31 | 1.18 |
| 75 | 7.51 | O 73% | 0.54 | 0.47 | 0.56 | 0.52 |
| 76 | 7.63 | O 80% | 0.64 | 0.60 | 0.61 | 0.62 |
| 77 | 7.74 | O 76% | 0.44 | 0.85 | 0.86 | 0.72 |
| 78 | 7.85 | O 57% | 0.54 | 0.61 | 0.67 | 0.61 |
| 79 | 7.91 | O 76% | 0.61 | 0.62 | 0.87 | 0.70 |
| 80 | 8.05 | O 67% | 0.38 | 1.19 | 1.01 | 0.86 |
| 81 | 8.24 | O 84% | 0.39 | 0.66 | 0.87 | 0.64 |
| 82 | 8.54 | O 55% | 0.56 | 1.19 | 1.08 | 0.94 |
| 83 | 8.70 | O 68% | 0.83 | 1.50 | 1.57 | 1.30 |
| 84 | 8.87 | O 64% | 0.92 | 0.64 | 0.74 | 0.77 |
| 85 | 9.08 | O 70% | 0.61 | 0.97 | 1.25 | 0.94 |
| 86 | 9.22 | O 65% | 0.53 | 1.06 | 1.27 | 0.95 |
| 87 | 9.41 | O 62% | 1.15 | 0.19 | 0.81 | 0.72 |
| 88 | 9.50 | O 72% | 0.84 | 0.59 | 1.49 | 0.97 |
| 89 | 9.53 | O 76% | 0.35 | 0.85 | 1.05 | 0.75 |
| 90 | 9.91 | O 62% | 0.51 | 0.43 | 1.78 | 0.91 |
| 91 | 10.00 | O 79% | 0.21 | 0.43 | 0.44 | 0.36 |
| 92 | 10.48 | O 73% | 0.73 | 0.99 | 0.83 | 0.85 |
| 93 | 10.68 | O 60% | 0.31 | 1.10 | 0.99 | 0.80 |
| 94 | 10.85 | O 73% | 1.06 | 0.96 | 0.95 | 0.99 |
| 95 | 11.41 | O 62% | −0.03 | 0.33 | 1.15 | 0.48 |
| 96 | 12.73 | O 93% | 0.23 | 0.75 | 1.38 | 0.79 |
| 97 | 13.02 | O 90% | 0.88 | 0.32 | 1.29 | 0.83 |
| 98 | 13.05 | O 91% | 0.17 | 0.44 | 0.83 | 0.48 |
| 99 | 13.28 | O 91% | 0.37 | 0.64 | 1.35 | 0.79 |
| 100 | 13.48 | O 84% | 0.74 | 0.43 | 1.30 | 0.82 |
| 101 | 13.53 | O 84% | 0.45 | 0.41 | 1.06 | 0.64 |
| 102 | 13.61 | O 87% | 0.70 | 0.34 | 1.15 | 0.73 |
| 103 | 13.88 | O 93% | 0.51 | 0.61 | 1.58 | 0.90 |
| 104 | 14.03 | O 84% | 0.35 | 0.51 | 1.17 | 0.68 |
| 105 | 14.23 | O 89% | 1.12 | 0.27 | 1.30 | 0.90 |
| 106 | 14.46 | O 80% | 0.38 | 0.60 | 1.16 | 0.71 |
| 107 | 14.67 | O 80% | 0.17 | 0.43 | 1.14 | 0.58 |
| 108 | 14.85 | O 80% | 0.58 | 0.26 | 1.29 | 0.71 |
| 109 | 14.96 | O 81% | 0.32 | 0.59 | 1.43 | 0.78 |
| 110 | 15.10 | O 89% | 0.34 | 0.30 | 1.12 | 0.59 |
| 111 | 15.20 | O 79% | 0.74 | 0.32 | 1.42 | 0.83 |
| 112 | 15.33 | O 80% | 0.36 | 0.53 | 1.35 | 0.75 |
| 113 | 15.52 | O 83% | 0.22 | 0.75 | 1.77 | 0.91 |
| 114 | 15.64 | O 82% | 0.90 | 0.28 | 1.48 | 0.88 |
| 115 | 15.86 | O 78% | 0.55 | 0.39 | 0.93 | 0.62 |
| 116 | 15.93 | O 82% | 0.46 | 0.60 | 1.28 | 0.78 |
| 117 | 16.05 | O 82% | 0.51 | 0.29 | 0.99 | 0.60 |
| 118 | 16.96 | O 73% | 0.16 | 0.21 | 0.50 | 0.29 |
| 119 | 17.93 | O 81% | −0.05 | 0.13 | 0.73 | 0.27 |
| 120 | 18.35 | O 77% | 0.08 | 0.28 | 0.37 | 0.25 |
| 121 | 21.06 | O 89% | 0.26 | 0.57 | 0.44 | 0.42 |
| 122 | 21.45 | O 88% | 0.42 | 0.40 | 0.65 | 0.49 |
| 123 | 21.80 | O 94% | 0.26 | 0.34 | 0.39 | 0.33 |
| 124 | 22.06 | O 90% | 0.34 | 0.17 | 0.32 | 0.28 |
| 125 | 22.38 | O 72% | 0.39 | 0.44 | 0.70 | 0.51 |
| 126 | 23.01 | O 76% | 0.50 | 0.37 | 0.88 | 0.58 |
| 127 | 23.57 | O 76% | 0.11 | 0.08 | 0.16 | 0.11 |
| 128 | 23.71 | O 89% | 0.59 | 0.46 | 1.17 | 0.74 |
| 129 | 23.97 | O 83% | 0.55 | 0.46 | 1.07 | 0.70 |
| 130 | 24.03 | O 87% | 0.31 | 0.35 | 0.43 | 0.36 |
| 131 | 24.29 | O 89% | 0.38 | 0.44 | 0.99 | 0.60 |
| 132 | 24.40 | O 86% | 0.39 | 0.35 | 0.79 | 0.51 |
| 133 | 24.50 | O 90% | 0.27 | 0.26 | 0.49 | 0.34 |
| 134 | 24.55 | O 94% | 0.31 | 0.32 | 0.58 | 0.41 |
| 135 | 24.76 | O 90% | 0.21 | 0.23 | 0.40 | 0.28 |
| 136 | 24.84 | O 91% | 0.13 | 0.18 | 0.25 | 0.19 |
| 137 | 24.90 | O 85% | 0.13 | 0.37 | 0.32 | 0.27 |
| 138 | 25.17 | O 81% | 0.24 | 0.38 | 0.52 | 0.38 |
| 139 | 25.31 | O 81% | 0.28 | 0.33 | 0.48 | 0.36 |
| 140 | 25.44 | O 80% | 0.25 | 0.31 | 0.40 | 0.32 |
| 141 | 28.47 | O 98% | 0.21 | 0.35 | 0.59 | 0.38 |
| 142 | 29.87 | O 61% | 0.30 | 0.40 | 0.80 | 0.50 |
| 143 | 30.74 | O 59% | 0.23 | 0.34 | 0.56 | 0.38 |
| 144 | 31.24 | O 58% | 0.17 | 0.32 | 0.42 | 0.30 |

Over the whole mesh, with the branches numbered by frequency at each wave vector:

| Branch | Range (THz) | Mean γ | Its standard deviation | Heat capacity at 300 K (k) | Mostly |
| --- | --- | --- | --- | --- | --- |
| 1 | 0.24 to 1.54 | 1.17 | 0.86 | 0.998 | Cu 58% |
| 2 | 0.28 to 1.62 | 1.39 | 0.70 | 0.997 | Cu 58% |
| 3 | 0.42 to 1.66 | 1.55 | 0.83 | 0.996 | Cu 60% |
| 4 | 1.37 to 1.72 | 1.45 | 0.57 | 0.995 | Cu 63% |
| 5 | 1.46 to 1.76 | 1.42 | 0.50 | 0.994 | Cu 67% |
| 6 | 1.50 to 1.82 | 1.31 | 0.45 | 0.994 | Cu 70% |
| 7 | 1.64 to 1.90 | 1.26 | 0.45 | 0.993 | Cu 72% |
| 8 | 1.68 to 1.94 | 1.14 | 0.43 | 0.993 | Cu 77% |
| 9 | 1.84 to 2.00 | 1.11 | 0.47 | 0.992 | Cu 79% |
| 10 | 1.92 to 2.04 | 1.06 | 0.45 | 0.992 | Cu 80% |
| 11 | 1.96 to 2.10 | 1.18 | 0.41 | 0.991 | Cu 82% |
| 12 | 2.02 to 2.14 | 1.20 | 0.38 | 0.991 | Cu 82% |
| 13 | 2.10 to 2.18 | 1.10 | 0.34 | 0.990 | Cu 83% |
| 14 | 2.13 to 2.22 | 1.03 | 0.35 | 0.990 | Cu 83% |
| 15 | 2.18 to 2.27 | 1.08 | 0.36 | 0.990 | Cu 83% |
| 16 | 2.21 to 2.33 | 1.10 | 0.34 | 0.989 | Cu 82% |
| 17 | 2.26 to 2.39 | 1.08 | 0.29 | 0.989 | Cu 82% |
| 18 | 2.30 to 2.45 | 1.38 | 0.38 | 0.988 | Cu 83% |
| 19 | 2.36 to 2.49 | 1.37 | 0.39 | 0.988 | Cu 83% |
| 20 | 2.40 to 2.54 | 1.35 | 0.37 | 0.987 | Cu 83% |
| 21 | 2.46 to 2.59 | 1.39 | 0.30 | 0.986 | Cu 83% |
| 22 | 2.52 to 2.64 | 1.46 | 0.29 | 0.986 | Cu 84% |
| 23 | 2.57 to 2.69 | 1.46 | 0.24 | 0.985 | Cu 83% |
| 24 | 2.61 to 2.72 | 1.61 | 0.24 | 0.985 | Cu 84% |
| 25 | 2.67 to 2.76 | 1.56 | 0.23 | 0.984 | Cu 84% |
| 26 | 2.71 to 2.79 | 1.57 | 0.24 | 0.984 | Cu 85% |
| 27 | 2.75 to 2.85 | 1.60 | 0.17 | 0.984 | Cu 85% |
| 28 | 2.78 to 2.87 | 1.51 | 0.19 | 0.983 | Cu 83% |
| 29 | 2.83 to 2.91 | 1.53 | 0.22 | 0.983 | Cu 83% |
| 30 | 2.86 to 2.96 | 1.51 | 0.21 | 0.982 | Cu 84% |
| 31 | 2.91 to 3.02 | 1.40 | 0.24 | 0.981 | Cu 81% |
| 32 | 2.95 to 3.09 | 1.44 | 0.24 | 0.981 | Cu 79% |
| 33 | 3.00 to 3.15 | 1.50 | 0.17 | 0.980 | Cu 80% |
| 34 | 3.10 to 3.19 | 1.63 | 0.20 | 0.979 | Cu 84% |
| 35 | 3.14 to 3.24 | 1.58 | 0.23 | 0.979 | Cu 85% |
| 36 | 3.18 to 3.29 | 1.42 | 0.24 | 0.978 | Cu 82% |
| 37 | 3.21 to 3.37 | 1.40 | 0.25 | 0.977 | Cu 81% |
| 38 | 3.26 to 3.40 | 1.36 | 0.22 | 0.977 | Cu 78% |
| 39 | 3.29 to 3.45 | 1.26 | 0.22 | 0.976 | Cu 77% |
| 40 | 3.35 to 3.49 | 1.23 | 0.22 | 0.975 | Cu 76% |
| 41 | 3.41 to 3.55 | 1.23 | 0.24 | 0.974 | Cu 77% |
| 42 | 3.49 to 3.61 | 1.06 | 0.24 | 0.973 | Cu 73% |
| 43 | 3.57 to 3.73 | 0.99 | 0.21 | 0.972 | Cu 72% |
| 44 | 3.64 to 3.79 | 0.98 | 0.19 | 0.971 | Cu 71% |
| 45 | 3.70 to 3.86 | 0.94 | 0.17 | 0.970 | Cu 72% |
| 46 | 3.79 to 3.90 | 0.95 | 0.20 | 0.969 | Cu 72% |
| 47 | 3.83 to 3.96 | 0.87 | 0.23 | 0.968 | Cu 71% |
| 48 | 3.90 to 4.01 | 0.84 | 0.21 | 0.967 | Cu 71% |
| 49 | 3.96 to 4.10 | 0.87 | 0.18 | 0.966 | Cu 71% |
| 50 | 4.02 to 4.16 | 0.89 | 0.17 | 0.965 | Cu 68% |
| 51 | 4.09 to 4.27 | 0.97 | 0.18 | 0.964 | Cu 61% |
| 52 | 4.14 to 4.31 | 0.98 | 0.17 | 0.963 | Cu 58% |
| 53 | 4.21 to 4.39 | 0.97 | 0.17 | 0.961 | Cu 54% |
| 54 | 4.32 to 4.47 | 0.96 | 0.17 | 0.960 | Cu 51% |
| 55 | 4.39 to 4.53 | 1.00 | 0.18 | 0.959 | Cu 48% |
| 56 | 4.44 to 4.64 | 1.01 | 0.17 | 0.957 | Cu 46% |
| 57 | 4.52 to 4.74 | 1.07 | 0.16 | 0.956 | Cu 45% |
| 58 | 4.61 to 4.86 | 1.12 | 0.18 | 0.954 | Cu 45% |
| 59 | 4.67 to 4.94 | 1.13 | 0.18 | 0.952 | Cu 44% |
| 60 | 4.77 to 5.06 | 1.02 | 0.15 | 0.950 | O 45% |
| 61 | 4.90 to 5.20 | 0.90 | 0.13 | 0.948 | O 45% |
| 62 | 5.06 to 5.28 | 0.94 | 0.14 | 0.945 | O 47% |
| 63 | 5.11 to 5.40 | 0.93 | 0.15 | 0.943 | O 51% |
| 64 | 5.30 to 5.51 | 0.91 | 0.15 | 0.940 | O 53% |
| 65 | 5.48 to 5.72 | 1.04 | 0.14 | 0.936 | O 54% |
| 66 | 5.64 to 5.95 | 1.05 | 0.17 | 0.931 | O 51% |
| 67 | 5.83 to 6.15 | 0.89 | 0.16 | 0.927 | O 48% |
| 68 | 5.97 to 6.37 | 0.79 | 0.11 | 0.922 | O 51% |
| 69 | 6.25 to 6.54 | 0.81 | 0.11 | 0.917 | O 53% |
| 70 | 6.31 to 6.68 | 0.80 | 0.12 | 0.913 | O 53% |
| 71 | 6.51 to 6.87 | 0.80 | 0.16 | 0.910 | O 53% |
| 72 | 6.74 to 7.01 | 0.78 | 0.13 | 0.905 | O 57% |
| 73 | 6.96 to 7.20 | 0.68 | 0.13 | 0.900 | O 57% |
| 74 | 7.08 to 7.34 | 0.63 | 0.18 | 0.896 | O 55% |
| 75 | 7.29 to 7.54 | 0.44 | 0.11 | 0.890 | O 57% |
| 76 | 7.46 to 7.71 | 0.58 | 0.10 | 0.885 | O 61% |
| 77 | 7.65 to 7.81 | 0.61 | 0.13 | 0.882 | O 63% |
| 78 | 7.75 to 7.96 | 0.69 | 0.13 | 0.878 | O 67% |
| 79 | 7.84 to 8.07 | 0.72 | 0.11 | 0.875 | O 72% |
| 80 | 7.99 to 8.30 | 0.73 | 0.09 | 0.871 | O 75% |
| 81 | 8.09 to 8.43 | 0.76 | 0.09 | 0.866 | O 73% |
| 82 | 8.44 to 8.63 | 0.88 | 0.12 | 0.858 | O 68% |
| 83 | 8.64 to 8.89 | 1.25 | 0.12 | 0.851 | O 64% |
| 84 | 8.81 to 8.99 | 1.07 | 0.11 | 0.847 | O 66% |
| 85 | 9.01 to 9.19 | 0.98 | 0.11 | 0.841 | O 70% |
| 86 | 9.14 to 9.31 | 1.05 | 0.14 | 0.837 | O 72% |
| 87 | 9.28 to 9.52 | 0.89 | 0.11 | 0.832 | O 69% |
| 88 | 9.42 to 9.58 | 0.93 | 0.08 | 0.828 | O 69% |
| 89 | 9.54 to 9.93 | 0.86 | 0.06 | 0.820 | O 73% |
| 90 | 9.87 to 10.06 | 0.68 | 0.19 | 0.812 | O 71% |
| 91 | 10.01 to 10.22 | 0.64 | 0.16 | 0.808 | O 72% |
| 92 | 10.32 to 10.60 | 0.70 | 0.06 | 0.797 | O 68% |
| 93 | 10.41 to 10.68 | 0.73 | 0.05 | 0.793 | O 70% |
| 94 | 10.53 to 10.85 | 0.80 | 0.09 | 0.788 | O 73% |
| 95 | 11.28 to 11.43 | 0.54 | 0.04 | 0.765 | O 67% |
| 96 | 12.35 to 12.72 | 0.83 | 0.06 | 0.724 | O 92% |
| 97 | 12.60 to 13.03 | 0.68 | 0.06 | 0.713 | O 92% |
| 98 | 12.84 to 13.13 | 0.64 | 0.05 | 0.705 | O 90% |
| 99 | 12.96 to 13.33 | 0.69 | 0.05 | 0.699 | O 89% |
| 100 | 13.28 to 13.54 | 0.65 | 0.13 | 0.690 | O 86% |
| 101 | 13.42 to 13.75 | 0.62 | 0.09 | 0.685 | O 84% |
| 102 | 13.63 to 14.07 | 0.81 | 0.07 | 0.674 | O 86% |
| 103 | 13.89 to 14.16 | 0.84 | 0.08 | 0.668 | O 84% |
| 104 | 14.02 to 14.34 | 0.85 | 0.08 | 0.663 | O 84% |
| 105 | 14.24 to 14.50 | 0.90 | 0.07 | 0.656 | O 85% |
| 106 | 14.41 to 14.77 | 0.77 | 0.08 | 0.648 | O 83% |
| 107 | 14.57 to 14.94 | 0.75 | 0.08 | 0.642 | O 84% |
| 108 | 14.70 to 15.12 | 0.80 | 0.07 | 0.636 | O 80% |
| 109 | 14.88 to 15.20 | 0.75 | 0.08 | 0.631 | O 81% |
| 110 | 15.08 to 15.28 | 0.67 | 0.08 | 0.625 | O 84% |
| 111 | 15.20 to 15.42 | 0.72 | 0.08 | 0.621 | O 83% |
| 112 | 15.32 to 15.49 | 0.73 | 0.08 | 0.617 | O 81% |
| 113 | 15.40 to 15.67 | 0.71 | 0.10 | 0.613 | O 82% |
| 114 | 15.50 to 15.77 | 0.76 | 0.09 | 0.609 | O 81% |
| 115 | 15.66 to 15.89 | 0.69 | 0.07 | 0.604 | O 80% |
| 116 | 15.77 to 15.98 | 0.69 | 0.04 | 0.600 | O 80% |
| 117 | 15.96 to 16.27 | 0.72 | 0.07 | 0.592 | O 83% |
| 118 | 16.97 to 17.05 | 0.29 | 0.01 | 0.558 | O 73% |
| 119 | 17.93 to 18.06 | 0.27 | 0.01 | 0.523 | O 81% |
| 120 | 18.35 to 18.55 | 0.25 | 0.01 | 0.508 | O 77% |
| 121 | 21.06 to 21.32 | 0.39 | 0.03 | 0.416 | O 89% |
| 122 | 21.37 to 21.63 | 0.45 | 0.02 | 0.405 | O 91% |
| 123 | 21.77 to 21.98 | 0.39 | 0.03 | 0.395 | O 92% |
| 124 | 22.02 to 22.24 | 0.28 | 0.02 | 0.386 | O 90% |
| 125 | 22.39 to 22.65 | 0.49 | 0.02 | 0.374 | O 73% |
| 126 | 22.85 to 23.17 | 0.57 | 0.01 | 0.359 | O 75% |
| 127 | 23.50 to 23.70 | 0.26 | 0.08 | 0.343 | O 78% |
| 128 | 23.71 to 23.82 | 0.61 | 0.05 | 0.337 | O 86% |
| 129 | 23.98 to 24.05 | 0.61 | 0.08 | 0.331 | O 84% |
| 130 | 24.04 to 24.16 | 0.43 | 0.08 | 0.328 | O 88% |
| 131 | 24.29 to 24.40 | 0.53 | 0.05 | 0.321 | O 88% |
| 132 | 24.36 to 24.47 | 0.46 | 0.08 | 0.319 | O 89% |
| 133 | 24.46 to 24.56 | 0.34 | 0.09 | 0.317 | O 92% |
| 134 | 24.56 to 24.74 | 0.44 | 0.09 | 0.313 | O 88% |
| 135 | 24.72 to 24.82 | 0.29 | 0.04 | 0.310 | O 90% |
| 136 | 24.82 to 24.89 | 0.23 | 0.04 | 0.308 | O 89% |
| 137 | 24.88 to 25.04 | 0.34 | 0.05 | 0.305 | O 85% |
| 138 | 25.14 to 25.28 | 0.38 | 0.04 | 0.299 | O 81% |
| 139 | 25.25 to 25.37 | 0.33 | 0.05 | 0.296 | O 81% |
| 140 | 25.41 to 25.79 | 0.28 | 0.02 | 0.290 | O 80% |
| 141 | 28.47 to 28.48 | 0.38 | 0.00 | 0.223 | O 98% |
| 142 | 29.87 to 30.07 | 0.50 | 0.00 | 0.194 | O 61% |
| 143 | 30.73 to 30.94 | 0.37 | 0.01 | 0.179 | O 59% |
| 144 | 31.25 to 31.50 | 0.30 | 0.01 | 0.169 | O 58% |

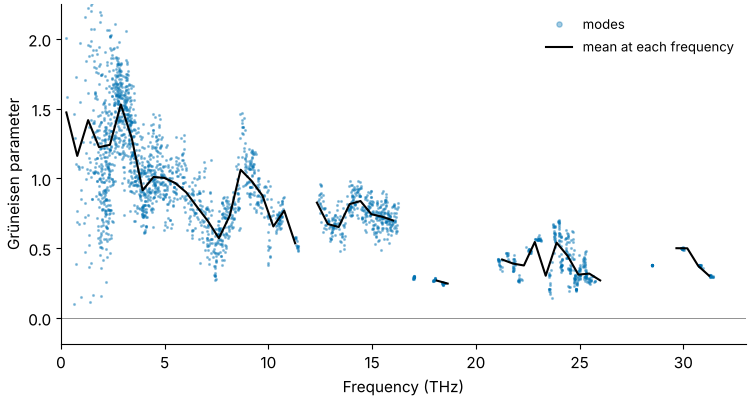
The volume Grüneisen parameters of 2,500 modes of S51 picked at random from the mesh, of which 15 lie outside the plot. A positive one softens as the crystal swells. Modes with a negative one hold 0.0% of the heat capacity at 300 K.

#### Expansion to first order

Warming at a fixed cell builds up a thermal pressure, positive in compression, whose slope with temperature is Σ c·γᵢ/V over the modes, where c is a mode's heat capacity. Letting the cell yield turns that into α = S·Σ c·γ/V. At 300 K, Cv = 2.3482 k per atom and V = 11.936 Å³ per atom, so Cv/V = 2.7161 MPa/K.

| Direction | γ, weighted by heat capacity | Thermal pressure's slope (MPa/K) | α (10⁻⁶/K) |
| --- | --- | --- | --- |
| xx | 0.928 | 2.520 | 16.62 |
| yy | 1.066 | 2.895 | 24.37 |
| zz | 0.975 | 2.649 | −1.96 |
| yz | −0.061 | −0.166 | −14.45 |
| xz | 0.118 | 0.320 | 2.43 |
| xy | −0.155 | −0.421 | 8.15 |

The first three add up to a volume coefficient of 39.0×10⁻⁶/K, and the shears are engineering strains. The tensor's principal values are −4.1, 15.6, 27.5×10⁻⁶/K. Zero-point motion alone swells the static cell by 0.50% in volume. The heat capacity at constant pressure adds T·V·α·C·α, which is 0.0277 k per atom at 300 K.

| T (K) | γ = αBV/Cv | α along a (10⁻⁶/K) | along b | along c | α volume | Volume over the static one (%) | Cp (J/(K mol of atoms)) |
| --- | --- | --- | --- | --- | --- | --- | --- |
| 30 | 1.407 | 4.54 | 4.97 | 1.57 | 8.86 | 0.512 | 2.632 |
| 40 | 1.355 | 7.25 | 7.79 | 2.72 | 14.02 | 0.523 | 4.329 |
| 50 | 1.312 | 9.55 | 9.98 | 3.86 | 18.38 | 0.540 | 5.861 |
| 75 | 1.218 | 13.53 | 13.31 | 5.94 | 25.79 | 0.596 | 8.873 |
| 100 | 1.138 | 15.94 | 14.92 | 7.05 | 30.08 | 0.666 | 11.088 |
| 125 | 1.071 | 17.50 | 15.73 | 7.60 | 32.75 | 0.745 | 12.841 |
| 150 | 1.015 | 18.55 | 16.15 | 7.89 | 34.54 | 0.829 | 14.298 |
| 200 | 0.932 | 19.87 | 16.48 | 8.15 | 36.77 | 1.008 | 16.622 |
| 250 | 0.875 | 20.63 | 16.58 | 8.26 | 38.12 | 1.195 | 18.391 |
| 300 | 0.835 | 21.13 | 16.60 | 8.34 | 39.03 | 1.388 | 19.754 |
| 350 | 0.807 | 21.46 | 16.60 | 8.40 | 39.67 | 1.585 | 20.811 |
| 400 | 0.787 | 21.71 | 16.60 | 8.45 | 40.15 | 1.785 | 21.637 |
| 450 | 0.772 | 21.88 | 16.59 | 8.48 | 40.50 | 1.986 | 22.290 |
| 500 | 0.761 | 22.02 | 16.58 | 8.51 | 40.78 | 2.190 | 22.813 |
| 600 | 0.746 | 22.21 | 16.57 | 8.56 | 41.17 | 2.599 | 23.592 |
| 700 | 0.736 | 22.33 | 16.56 | 8.59 | 41.42 | 3.012 | 24.140 |
| 800 | 0.729 | 22.41 | 16.56 | 8.61 | 41.59 | 3.428 | 24.547 |
| 900 | 0.725 | 22.46 | 16.55 | 8.63 | 41.71 | 3.844 | 24.866 |
| 1000 | 0.722 | 22.50 | 16.55 | 8.64 | 41.80 | 4.262 | 25.125 |

Under 30 K the mesh is too coarse for the few modes that count.

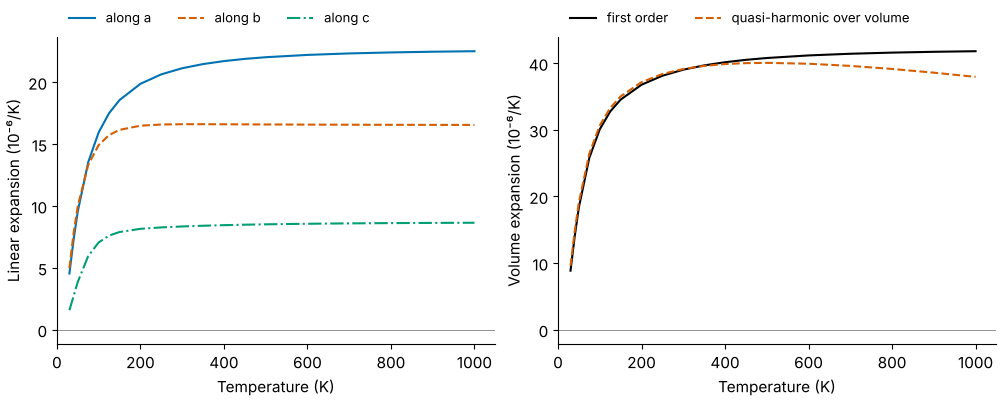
The coefficients of thermal expansion of S51, along the conventional cell's axes to first order (left) and of its volume (right). The quasi-harmonic curve ends where its least free energy leaves the volumes in the fit, or at 1,000 K.

#### The quasi-harmonic approximation over volume

At each of these volumes the cell's shape and the atoms were relaxed in the static potential, and the phonons were calculated again. Energies are in meV per atom, the static one being measured from the static minimum.

| Change (%) | Volume (Å³/atom) | Static energy | Static pressure (GPa) | Lowest mode (THz) | Mean (THz) | Phonons' free energy at 0 K | 300 K | 600 K | 900 K | In the fit |
| --- | --- | --- | --- | --- | --- | --- | --- | --- | --- | --- |
| −3.5 | 11.518 | 2.94 | 2.376 | 0.26 | 10.051 | 62.35 | 22.42 | −81.18 | −221.65 | yes |
| −2.0 | 11.697 | 0.92 | 1.271 | 0.26 | 9.983 | 61.93 | 21.39 | −83.08 | −224.44 | yes |
| −1.0 | 11.817 | 0.22 | 0.608 | 0.25 | 9.943 | 61.68 | 20.74 | −84.30 | −226.24 | yes |
| 0.0 | 11.936 | 0.00 | 0.000 | 0.25 | 9.906 | 61.45 | 20.13 | −85.42 | −227.90 | yes |
| 1.0 | 12.055 | 0.21 | −0.556 | 0.23 | 9.872 | 61.24 | 19.51 | −86.59 | −229.64 | yes |
| 2.0 | 12.175 | 0.82 | −1.060 | 0.23 | 9.839 | 61.04 | 18.87 | −87.80 | −231.43 | yes |
| 3.5 | 12.354 | 2.38 | −1.730 | 0.20 | 9.800 | 60.79 | 18.07 | −89.34 | −233.72 | yes |
| 5.0 | 12.533 | 4.65 | −2.326 | 0.18 | 9.768 | 60.60 | 17.46 | −90.48 | −235.40 | yes |
| 7.0 | 12.772 | 3.41 | −1.444 | 0.17 | 9.940 | 61.66 | 18.17 | −89.75 | −234.52 | no |
| 9.5 | 13.070 | 6.72 | −2.095 | 0.16 | 9.922 | 61.55 | 17.51 | −91.06 | −236.48 | no |

Modes that are imaginary or under 0.1 THz are left out of the sums, and take their entropy with them. So the fit uses the longest run of volumes round the static one in which a real lowest mode keeps a third of its frequency, the share that is left out changes by under 0.05%, the cell relaxed, and the results lie on smooth curves.

The static energy is fitted by a third-order Birch–Murnaghan curve, which gives the calculated pressures within 0.02 GPa, and the phonons' free energy by a parabola, which misses it at 300 K by at most 0.066 meV per atom. Their sum F is least at the equilibrium volume. There B = V·∂²F/∂V², α = (∂s/∂V)/B with s the entropy, and Cp = Cv + T·V·B·α².

| T (K) | Volume (Å³/atom) | B (GPa) | α volume (10⁻⁶/K) | The same to first order | Cp (J/(K mol of atoms)) |
| --- | --- | --- | --- | --- | --- |
| 0 | 11.9960 | 58.4 | 0.0 | 0.0 | 0.000 |
| 50 | 12.0005 | 58.2 | 19.1 | 18.4 | 5.911 |
| 75 | 12.0074 | 57.9 | 26.4 | 25.8 | 8.916 |
| 100 | 12.0160 | 57.7 | 30.7 | 30.1 | 11.123 |
| 125 | 12.0256 | 57.5 | 33.3 | 32.7 | 12.868 |
| 150 | 12.0360 | 57.2 | 35.0 | 34.5 | 14.319 |
| 200 | 12.0578 | 56.8 | 37.2 | 36.8 | 16.631 |
| 250 | 12.0807 | 56.4 | 38.4 | 38.1 | 18.387 |
| 300 | 12.1040 | 56.0 | 39.1 | 39.0 | 19.736 |
| 350 | 12.1278 | 55.7 | 39.6 | 39.7 | 20.777 |
| 400 | 12.1519 | 55.4 | 39.9 | 40.1 | 21.586 |
| 450 | 12.1763 | 55.0 | 40.0 | 40.5 | 22.220 |
| 500 | 12.2006 | 54.8 | 40.1 | 40.8 | 22.725 |
| 600 | 12.2496 | 54.2 | 39.9 | 41.2 | 23.461 |
| 700 | 12.2986 | 53.8 | 39.6 | 41.4 | 23.963 |
| 800 | 12.3470 | 53.4 | 39.1 | 41.6 | 24.319 |
| 900 | 12.3952 | 53.1 | 38.6 | 41.7 | 24.583 |
| 1000 | 12.4426 | 52.9 | 37.9 | 41.8 | 24.784 |

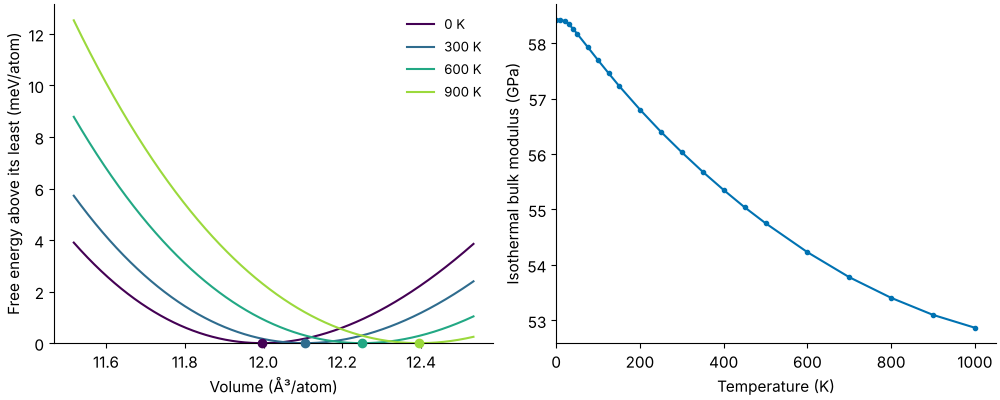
The fitted quasi-harmonic free energy of S51 against volume, each curve measured from its own lowest value, with a dot on each minimum that lies inside the range (left). The bulk modulus is the curvature at the minimum (right).

#### Error bars

The first-order calculation was repeated with a supercell of 1632 atoms, a mesh of 6×6×4 and strains of ±1.0%. Its lowest mode is 0.32 THz. At 300 K the two runs give the following.

| Run | α along a (10⁻⁶/K) | along b | along c | α volume | γ = αBV/Cv | Static B (GPa) | Cp (J/(K mol of atoms)) | Entropy (J/(K mol of atoms)) |
| --- | --- | --- | --- | --- | --- | --- | --- | --- |
| Main | 21.13 | 16.60 | 8.34 | 39.03 | 0.84 | 58.12 | 19.75 | 25.84 |
| Repeated | 20.19 | 18.01 | 8.37 | 39.92 | 0.85 | 58.15 | 19.75 | 25.84 |

The fit over volume was repeated without an outer volume.

| Fit | B (GPa) | α volume (10⁻⁶/K) |
| --- | --- | --- |
| All volumes | 56.03 | 39.13 |
| Without the smallest | 56.84 | 38.88 |
| Without the largest | 54.09 | 42.63 |

The potential was tested against r²SCAN+rVV10 in a cell of 48 atoms of S51, at rest and with every atom moved at random by about 0.06 Å along each axis, one way and then the opposite way. The part of the forces that changes sign is harmonic, and the part that keeps its sign is anharmonic.

| Part | DFT's rms force (eV/Å) | The potential's over DFT's, by least squares | Rms miss |
| --- | --- | --- | --- |
| Harmonic | 1.7000 | 1.04 | 6% |
| Anharmonic | 0.5080 | 1.05 | 8% |

Scaling each set of constants to match DFT gives a further row. The expansion goes as the cubic constants over the square of the harmonic ones, γ as their plain ratio, B as the harmonic ones, and the entropy as −1.5R times their logarithm.

| Value | Source | Arithmetic | Change |
| --- | --- | --- | --- |
| Volume expansion, first order (10⁻⁶/K) | supercell, mesh and strain | 39.92 − 39.03 | 0.89 |
| Volume expansion, first order (10⁻⁶/K) | the two theories | 39.13 − 39.03 | 0.10 |
| Volume expansion, first order (10⁻⁶/K) | the potential against DFT | 39.03 × (1.04²/1.05 − 1) | 1.17 |
| Volume expansion, quasi-harmonic over volume (10⁻⁶/K) | the two theories | 39.03 − 39.13 | −0.10 |
| Volume expansion, quasi-harmonic over volume (10⁻⁶/K) | the fit's range | 42.63 − 39.13 | 3.50 |
| Volume expansion, quasi-harmonic over volume (10⁻⁶/K) | the potential against DFT | 39.13 × (1.04²/1.05 − 1) | 1.18 |
| Grüneisen parameter, αBV/Cv | supercell, mesh and strain | 0.85 − 0.84 | 0.01 |
| Grüneisen parameter, αBV/Cv | the two theories | 0.10 × 0.0214, which is BV/Cv in 10⁶ K | 0.00 |
| Grüneisen parameter, αBV/Cv | the potential against DFT | 0.84 × (1.04/1.05 − 1) | −0.01 |
| Cp (J/(K mol of atoms)) | supercell, mesh and strain | 19.75 − 19.75 | 0.00 |
| Cp (J/(K mol of atoms)) | the expansion's bar | 2 × 1.47/47.13 × 0.23, which is Cp − Cv; 47.13 is the sum of the principal expansions without their signs | 0.01 |
| Vibrational entropy (J/(K mol of atoms)) | supercell, mesh and strain | 25.84 − 25.84 | 0.00 |
| Vibrational entropy (J/(K mol of atoms)) | the potential against DFT | 1.5R × ln 1.04 | 0.49 |
| Static bulk modulus (GPa) | supercell, mesh and strain | 58.15 − 58.12 | 0.03 |
| Static bulk modulus (GPa) | the potential against DFT | 58.12 × (1/1.04 − 1) | −2.24 |
| Bulk modulus, quasi-harmonic over volume (GPa) | the fit's range | 54.09 − 56.03 | −1.94 |
| Bulk modulus, quasi-harmonic over volume (GPa) | the potential against DFT | 56.03 × (1/1.04 − 1) | −2.16 |

A value's bar is the root of the sum of the squares of its changes, and at least one in the last place that is printed.

### The polymorph's values

| At 300 K | Value | Error bar | The bar covers |
| --- | --- | --- | --- |
| Volume expansion, first order (10⁻⁶/K) | 39.0 | ±1.5 | supercell, mesh and strain; the two theories; the potential against DFT |
| Volume expansion, quasi-harmonic over volume (10⁻⁶/K) | 39.1 | ±3.7 | the two theories; the fit's range; the potential against DFT |
| Grüneisen parameter, αBV/Cv | 0.84 | ±0.01 | supercell, mesh and strain; the two theories; the potential against DFT |
| Cp (J/(K mol of atoms)) | 19.75 | ±0.01 | supercell, mesh and strain; the expansion's bar |
| Vibrational entropy (J/(K mol of atoms)) | 25.84 | ±0.49 | supercell, mesh and strain; the potential against DFT |
| Static bulk modulus (GPa) | 58.1 | ±2.2 | supercell, mesh and strain; the potential against DFT |
| Bulk modulus, quasi-harmonic over volume (GPa) | 56.0 | ±2.9 | the fit's range; the potential against DFT |
| Cp (J/(g K)) | 0.470 | ±0.001 | supercell, mesh and strain; the expansion's bar |
| Debye temperature of the hot limit, from the mean square frequency (K) | 792 | not calculated | nothing |

The linear expansion of S51 at 300 K, to first order and in 10⁻⁶/K, is:

| Run | Along a | Along b | Along c | Least principal value | Middle | Greatest |
| --- | --- | --- | --- | --- | --- | --- |
| Main | 21.1 | 16.6 | 8.3 | −4.1 | 15.6 | 27.5 |
| Repeated with other settings | 20.2 | 18.0 | 8.4 | −4.3 | 14.9 | 29.3 |

As a test, six supercells were drawn from the harmonic phonons' own distribution of displacements, with zero-point motion. This is the rms force that the harmonic constants miss in them, as a share of the whole, at the first of 100, 300 and 600 K where it passes 40%. The test's supercell is smaller than the phonons', and has harmonic constants of its own. A large share need not shift an element's mean frequency much.

| T (K) | All atoms of S51 | O | P | V | Cu | As | Ta |
| --- | --- | --- | --- | --- | --- | --- | --- |
| 600 | 36% | 37% | 27% | 31% | 48% | 25% | 29% |

No bar covers anharmonicity beyond the quasi-harmonic level or the functional's error. The test against DFT enters only as overall ratios of the forces in a fixed cell, and strains nothing, so the potential's error can be far over these bars, most of all in the bulk modulus. For Cu in S51 48% of the rms force isn't harmonic at 600 K, so that element's motion is rough from there. No separate long-range electric term is added to the phonons, so the splitting of longitudinal from transverse optical modes is missing at Γ and rough near it. Values above room temperature assume that the phase survives.

The route over volume fits a parabola to the phonons' free energy and entropy. On the same volumes, other polynomials give:

| T (K) | Fit | Volume expansion (10⁻⁶/K) | Bulk modulus (GPa) |
| --- | --- | --- | --- |
| 900 | Parabola, as above | 38.6 | 53.1 |
| 900 | Cubic | 28.1 | 69.6 |
| 900 | Quartic | 22.3 | 88.6 |

So these quasi-harmonic values hang on the fit's order, which no bar covers. The higher orders also follow the noise more, so they don't replace the parabola's.

